# Simulated properties of ScTl8FeBr12Cl2, polymorph F1 (part 2 of 6)

The nominal charges in ScTl8FeBr12Cl2 are Sc +3, Tl +1, Fe +3, Br -1 and Cl -1. A structure search gave the polymorphs and their orderings their names. “The learned potential” is the interatomic potential of that search. PET-MAD and PET-OMat are open learned potentials, and are named wherever they're used. Our DFT code, like VASP, is a plane-wave DFT code. These logs supplement a report on the compound, whose other calculations supply the inputs that aren't derived here.

F1-131, an ordering of polymorph F1, as relaxed in r²SCAN+rVV10 with no U, in fractional coordinates:
P1; a 7.122, b 13.326, c 15.805, α 90.1, β 90.2, γ 90.9
Sc 0.193 0.745 0.030
Sc 0.183 0.746 0.486
Tl 0.316 0.405 0.458
Tl 0.734 0.955 0.452
Tl 0.738 0.958 0.067
Tl 0.308 0.398 0.057
Tl 0.693 0.598 0.956
Tl 0.262 0.045 0.945
Tl 0.254 0.043 0.566
Tl 0.681 0.604 0.554
Tl 0.283 0.107 0.257
Tl 0.044 0.549 0.262
Tl 0.727 0.896 0.749
Tl 0.954 0.452 0.756
Tl 0.559 0.792 0.265
Tl 0.766 0.264 0.256
Tl 0.448 0.202 0.755
Tl 0.239 0.736 0.756
Fe 0.813 0.256 0.527
Fe 0.811 0.254 0.984
Br 0.480 0.808 0.938
Br 0.009 0.158 0.423
Br 0.985 0.843 0.921
Br 0.527 0.195 0.443
Br 0.848 0.411 0.430
Br 0.248 0.905 0.387
Br 0.267 0.904 0.127
Br 0.847 0.409 0.083
Br 0.158 0.585 0.928
Br 0.743 0.098 0.889
Br 0.752 0.099 0.624
Br 0.149 0.586 0.588
Br 0.887 0.714 0.121
Br 0.532 0.193 0.072
Br 0.621 0.364 0.887
Br 0.108 0.288 0.614
Br 0.014 0.159 0.090
Br 0.383 0.628 0.134
Br 0.102 0.285 0.896
Br 0.627 0.367 0.627
Br 0.289 0.974 0.754
Br 0.692 0.650 0.754
Br 0.712 0.022 0.259
Br 0.303 0.353 0.258
Cl 0.987 0.841 0.587
Cl 0.894 0.711 0.402
Cl 0.461 0.806 0.570
Cl 0.366 0.638 0.389
Sc has 6 Br/Cl at 2.48–2.68 Å; Tl has 7 or 8 Br/Cl at 3.13–3.84 Å (uncounted ones from 3.51); Fe has 6 Br at 2.53–2.62 Å.
By those neighbours, no two Sc share an anion; the Tl polyhedra share corners, edges and faces with one another and form a three-dimensional network; no two Fe share an anion. All the bonds between cations and anions together form a three-dimensional network.

F1-833, an ordering of polymorph F1, as relaxed in r²SCAN+rVV10 with no U, in fractional coordinates:
P1; a 7.133, b 13.339, c 15.791, α 89.9, β 89.8, γ 89.1
Sc 0.191 0.255 0.471
Sc 0.824 0.744 0.517
Tl 0.687 0.405 0.545
Tl 0.254 0.952 0.554
Tl 0.266 0.959 0.937
Tl 0.693 0.399 0.945
Tl 0.306 0.601 0.041
Tl 0.743 0.043 0.054
Tl 0.741 0.040 0.435
Tl 0.318 0.600 0.445
Tl 0.712 0.105 0.748
Tl 0.953 0.551 0.742
Tl 0.271 0.893 0.247
Tl 0.039 0.451 0.238
Tl 0.444 0.792 0.739
Tl 0.236 0.262 0.747
Tl 0.558 0.202 0.238
Tl 0.761 0.735 0.243
Fe 0.808 0.746 0.971
Fe 0.181 0.257 0.017
Br 0.528 0.805 0.060
Br 0.987 0.156 0.582
Br 0.010 0.842 0.076
Br 0.481 0.192 0.562
Br 0.156 0.414 0.573
Br 0.755 0.902 0.617
Br 0.737 0.901 0.877
Br 0.153 0.411 0.916
Br 0.846 0.591 0.069
Br 0.240 0.102 0.114
Br 0.264 0.094 0.375
Br 0.854 0.586 0.413
Br 0.102 0.716 0.883
Br 0.467 0.194 0.931
Br 0.377 0.367 0.113
Br 0.884 0.285 0.381
Br 0.985 0.160 0.910
Br 0.623 0.634 0.873
Br 0.526 0.810 0.427
Br 0.380 0.370 0.366
Br 0.712 0.973 0.244
Br 0.300 0.648 0.244
Br 0.286 0.019 0.745
Br 0.697 0.354 0.744
Cl 0.011 0.841 0.414
Cl 0.111 0.710 0.600
Cl 0.907 0.291 0.096
Cl 0.636 0.636 0.613
Sc has 6 Br/Cl at 2.46–2.69 Å; Tl has 7 to 9 Br/Cl at 3.13–3.82 Å (uncounted ones from 3.59); Fe has 6 Br/Cl at 2.35–2.61 Å.
By those neighbours, no two Sc share an anion; the Tl polyhedra share corners, edges and faces with one another and form a three-dimensional network; no two Fe share an anion. All the bonds between cations and anions together form a three-dimensional network.

F1-1, one ordering of polymorph F1, as relaxed in r²SCAN+rVV10 with no U, in fractional coordinates:
P21; a 7.105, b 15.820, c 13.346, α 90.0, β 90.4, γ 90.0
Sc 2a 0.197 0.475 0.751
Tl 2a 0.309 0.042 0.398
Tl 2a 0.746 0.055 0.953
Tl 2a 0.735 0.437 0.957
Tl 2a 0.309 0.443 0.401
Tl 2a 0.273 0.236 0.106
Tl 2a 0.044 0.244 0.548
Tl 2a 0.553 0.240 0.797
Tl 2a 0.758 0.246 0.264
Fe 2a 0.812 0.514 0.256
Br 2a 0.842 0.074 0.410
Br 2a 0.245 0.111 0.900
Br 2a 0.269 0.376 0.909
Br 2a 0.845 0.416 0.411
Br 2a 0.891 0.382 0.720
Br 2a 0.529 0.430 0.194
Br 2a 0.624 0.613 0.368
Br 2a 0.987 0.909 0.840
Br 2a 0.894 0.102 0.711
Br 2a 0.385 0.370 0.632
Br 2a 0.288 0.744 0.975
Br 2a 0.694 0.742 0.651
Cl 2a 0.473 0.559 0.807
Cl 2a 0.003 0.074 0.155
Sc has 6 Br/Cl at 2.46–2.68 Å; Tl has 7 or 8 Br/Cl at 3.16–3.83 Å (uncounted ones from 3.57); Fe has 6 Br at 2.54–2.62 Å.
By those neighbours, no two Sc share an anion; the Tl polyhedra share corners, edges and faces with one another and form a three-dimensional network; no two Fe share an anion. All the bonds between cations and anions together form a three-dimensional network.

A calculation below may use another cell or other axes, or relax the structure again.

## Vibrations at the zone centre, in DFT: polymorph F1 of ScTl8FeBr12Cl2

Polymorph F1 of ScTl8FeBr12Cl2 has several orderings, and each that is calculated stands for those nearest to it. At 300 K, ordering F1-131 (P1) stands for 50%, ordering F1-833 (P1) stands for 26% and ordering F1-1 (P2_1) stands for 21% of the polymorph. Orderings that stand for the other 2% weren't taken further.

### Ordering F1-131 (P1)

#### The relaxed cell

A calculation with spin can converge on a state that isn't the lowest. With a U, here 4.16 eV on Fe, several fillings of a partly filled shell can each be self-consistent too. So a single point in r²SCAN+rVV10+U came before the relaxation, on a coarse k-mesh and with scf.lower_state_search set to standard. At that setting our DFT code can try other magnetic orders of the same cell and keep a lower one. It doesn't always try any, and no setting proves that a state is the lowest.

That run ended at an energy of -267913.7310 eV, with a net moment of 0.00 μB in its cell. The relaxed cell has a net moment of 0.00 μB, with opposed moments (1 Fe up, 1 Fe down).

Frequencies are curvatures of the energy at its minimum, and a low one moves a lot with a small error in the structure. So the cell and the atoms were relaxed again with the settings that give the forces: r²SCAN+rVV10 with a Hubbard U of 4.16 eV on Fe in our DFT code, with projector-augmented waves up to 500 eV and a mesh of 4×3×2 k-points through Γ. All the runs here are without spin–orbit coupling. Our DFT code's steps follow, between which the energy can also shift slightly as the basis follows the cell. The aim was forces under 0.004 eV/Å and stresses under 0.01 GPa.

| Step | Energy above the lowest (meV/atom) | Largest force component (eV/Å) | Pressure (GPa) |
| --- | --- | --- | --- |
| 1 | 0.484 | 0.1063 | 0.129 |
| 2 | 0.123 | 0.0334 | -0.008 |
| 3 | 0.064 | 0.0278 | -0.020 |
| 4 | 0.019 | 0.0156 | -0.007 |
| 5 | 0.005 | 0.0097 | 0.003 |
| 6 | 0.001 | 0.0049 | 0.000 |
| 7 | 0.000 | 0.0032 | -0.001 |
| 8 | 0.000 | 0.0032 | -0.001 |

The volume went from 31.246 to 31.240 Å³ per atom. The total energy at rest is -5581.5366 eV per atom, which compares only with runs of the same build and settings and the same U. The space group is P1 and the point group 1. The gap on this mesh is 1.33 eV. The primitive cell that it returned, averaged over that symmetry, has these vectors, as rows in Å. They fix the Cartesian axes x, y and z of every tensor below:

```
 7.0774  -0.0042  -0.0020
-0.2248  13.3743   0.0019
-0.0643  -0.0345  15.8419
```

| Atom | Fractional coordinates in the primitive cell | Moment (μB) |
| --- | --- | --- |
| Br1 | 0.48102 0.80950 0.93899 | 0.00 |
| Br2 | 0.00989 0.15934 0.42269 | -0.10 |
| Br3 | 0.98330 0.84069 0.92114 | 0.00 |
| Br4 | 0.52350 0.19402 0.44389 | -0.09 |
| Br5 | 0.84451 0.41098 0.43113 | -0.09 |
| Br6 | 0.24234 0.90631 0.38661 | 0.00 |
| Br7 | 0.26240 0.90546 0.12704 | 0.00 |
| Br8 | 0.84515 0.40941 0.08183 | 0.09 |
| Br9 | 0.16204 0.58541 0.92921 | 0.00 |
| Br10 | 0.74984 0.09688 0.88896 | 0.09 |
| Br11 | 0.75680 0.09842 0.62381 | -0.09 |
| Br12 | 0.15082 0.58705 0.58623 | 0.00 |
| Br13 | 0.88613 0.71205 0.12093 | 0.00 |
| Br14 | 0.52937 0.19107 0.07155 | 0.09 |
| Br15 | 0.61980 0.36350 0.88457 | 0.09 |
| Br16 | 0.11130 0.29005 0.61450 | -0.09 |
| Br17 | 0.01716 0.15977 0.08999 | 0.10 |
| Br18 | 0.38432 0.62904 0.13523 | 0.00 |
| Br19 | 0.10701 0.28705 0.89621 | 0.10 |
| Br20 | 0.62380 0.36615 0.62871 | -0.09 |
| Br21 | 0.28947 0.97082 0.75405 | 0.00 |
| Br22 | 0.69498 0.65263 0.75388 | 0.00 |
| Br23 | 0.71295 0.02390 0.25904 | 0.00 |
| Br24 | 0.29869 0.35113 0.25785 | 0.00 |
| Sc1 | 0.19373 0.74494 0.03092 | 0.00 |
| Sc2 | 0.18235 0.74660 0.48502 | 0.00 |
| Fe1 | 0.81215 0.25547 0.52841 | -4.04 |
| Fe2 | 0.81174 0.25320 0.98399 | 4.04 |
| Cl1 | 0.98407 0.83948 0.58629 | 0.00 |
| Cl2 | 0.89168 0.71009 0.40115 | 0.00 |
| Cl3 | 0.46180 0.80710 0.56870 | 0.00 |
| Cl4 | 0.36699 0.63913 0.38836 | 0.00 |
| Tl1 | 0.31864 0.40602 0.45619 | 0.00 |
| Tl2 | 0.73346 0.95522 0.45073 | 0.00 |
| Tl3 | 0.73971 0.95815 0.06807 | 0.00 |
| Tl4 | 0.31309 0.39877 0.05800 | 0.00 |
| Tl5 | 0.69107 0.59842 0.95494 | 0.00 |
| Tl6 | 0.25933 0.04260 0.94444 | 0.00 |
| Tl7 | 0.25163 0.04096 0.56614 | 0.00 |
| Tl8 | 0.67925 0.60475 0.55471 | 0.00 |
| Tl9 | 0.28285 0.10635 0.25761 | 0.00 |
| Tl10 | 0.04422 0.54982 0.26278 | 0.00 |
| Tl11 | 0.72960 0.89578 0.74957 | 0.00 |
| Tl12 | 0.95734 0.45318 0.75608 | 0.00 |
| Tl13 | 0.55963 0.79420 0.26498 | 0.00 |
| Tl14 | 0.76761 0.26518 0.25631 | 0.00 |
| Tl15 | 0.44447 0.20013 0.75525 | 0.00 |
| Tl16 | 0.23699 0.73375 0.75589 | 0.00 |

The spins are collinear and not all parallel, with 0.0 μB in the cell: opposed moments (1 Fe up, 1 Fe down); the magnetic calculations found this polymorph's lowest order in another arrangement of its atoms, so it isn't used here.

The U is the same as in the magnetic calculations, where it is calculated by linear response. A U belongs to its program's projectors, so this one is our DFT code's alone.

The tensors are averaged over the crystal's symmetry without its spins, which this order may break slightly.

#### Displaced cells and force constants

Each atom that symmetry doesn't relate to an earlier one was moved by 0.015 Å, in as many directions as its site's symmetry needs, and in both senses unless symmetry turns one into the other. That takes 288 cells, where there would be 288 without symmetry. Our DFT code returned these energies in eV (at zero smearing) and forces along x, y and z in eV/Å, with the shifts in Å:

```
at rest; energy -267913.758176
Br1 -0.00253 -0.00063 -0.00164
Br2 -0.00019 -0.00033 -0.00080
Br3 0.00294 -0.00101 -0.00175
Br4 -0.00010 0.00135 0.00021
Br5 0.00014 0.00007 0.00051
Br6 -0.00035 -0.00046 0.00004
Br7 0.00009 -0.00165 -0.00134
Br8 0.00006 0.00052 0.00003
Br9 -0.00025 0.00092 -0.00011
Br10 0.00002 -0.00055 -0.00006
Br11 -0.00030 -0.00110 0.00045
Br12 0.00020 0.00035 -0.00025
Br13 -0.00011 -0.00083 0.00133
Br14 0.00162 0.00098 0.00037
Br15 0.00174 0.00067 0.00022
Br16 0.00019 0.00163 0.00086
Br17 -0.00143 0.00006 0.00081
Br18 -0.00127 -0.00026 -0.00040
Br19 -0.00083 0.00119 -0.00129
Br20 0.00102 0.00091 0.00031
Br21 0.00044 -0.00188 0.00102
Br22 -0.00066 -0.00025 0.00030
Br23 -0.00117 -0.00129 0.00057
Br24 0.00010 0.00160 0.00015
Sc1 0.00155 0.00075 0.00172
Sc2 0.00221 0.00038 -0.00060
Fe1 -0.00076 0.00064 -0.00096
Fe2 -0.00171 0.00088 -0.00006
Cl1 -0.00130 -0.00018 0.00077
Cl2 0.00004 0.00068 0.00044
Cl3 -0.00070 -0.00060 0.00000
Cl4 0.00018 -0.00135 -0.00052
Tl1 0.00086 -0.00229 0.00072
Tl2 -0.00014 0.00199 -0.00209
Tl3 -0.00070 0.00193 0.00278
Tl4 0.00085 -0.00172 -0.00035
Tl5 -0.00015 -0.00054 0.00009
Tl6 0.00015 0.00072 -0.00013
Tl7 -0.00055 0.00089 -0.00191
Tl8 -0.00007 -0.00097 -0.00034
Tl9 0.00079 -0.00090 0.00097
Tl10 -0.00041 -0.00005 -0.00032
Tl11 -0.00047 0.00024 -0.00070
Tl12 0.00032 -0.00178 -0.00049
Tl13 0.00036 0.00316 0.00054
Tl14 -0.00052 -0.00267 0.00061
Tl15 -0.00005 -0.00020 -0.00012
Tl16 0.00082 0.00099 0.00041

Br1 moved by 0.01500 -0.00001 0.00000; energy -267913.757588
Br1 -0.07559 -0.01070 0.02071
Br2 -0.00012 -0.00038 -0.00091
Br3 0.03192 -0.00342 0.00138
Br4 -0.00019 0.00140 0.00015
Br5 0.00021 0.00027 0.00032
Br6 -0.00018 -0.00057 -0.00037
Br7 0.00154 -0.00593 -0.00780
Br8 0.00053 -0.00022 0.00091
Br9 0.00423 0.00782 0.00165
Br10 0.00032 -0.00020 0.00016
Br11 -0.00022 -0.00067 0.00005
Br12 0.00030 0.00058 0.00002
Br13 0.00661 -0.00071 -0.00172
Br14 0.00129 0.00116 0.00041
Br15 0.00164 -0.00074 -0.00016
Br16 0.00017 0.00168 0.00079
Br17 -0.00060 0.00096 0.00079
Br18 -0.00217 0.00154 -0.00220
Br19 -0.00048 0.00120 -0.00124
Br20 0.00111 0.00100 0.00028
Br21 0.00046 -0.00248 0.00161
Br22 0.00038 -0.00182 -0.00165
Br23 -0.00169 -0.00132 0.00211
Br24 0.00004 0.00174 0.00015
Sc1 0.02691 0.01371 -0.01670
Sc2 0.00213 0.00069 0.00003
Fe1 -0.00082 0.00034 -0.00062
Fe2 -0.00195 0.00092 -0.00027
Cl1 -0.00080 -0.00059 0.00025
Cl2 -0.00005 0.00067 0.00007
Cl3 -0.00093 -0.00074 -0.00011
Cl4 0.00023 -0.00136 -0.00089
Tl1 0.00090 -0.00244 0.00086
Tl2 -0.00014 0.00222 -0.00203
Tl3 0.00086 0.00359 0.00370
Tl4 0.00110 -0.00251 -0.00045
Tl5 0.00041 -0.00446 -0.00056
Tl6 0.00175 -0.00062 -0.00062
Tl7 -0.00055 0.00091 -0.00164
Tl8 -0.00009 -0.00100 0.00017
Tl9 0.00086 -0.00030 0.00118
Tl10 -0.00045 -0.00065 0.00017
Tl11 -0.00157 0.00024 -0.00028
Tl12 -0.00027 -0.00180 -0.00066
Tl13 0.00049 0.00375 0.00120
Tl14 -0.00045 -0.00277 0.00041
Tl15 0.00015 -0.00013 0.00004
Tl16 0.00275 0.00212 0.00133

Br1 moved by -0.01500 0.00001 0.00000; energy -267913.757655
Br1 0.07223 0.01028 -0.02543
Br2 -0.00026 -0.00029 -0.00069
Br3 -0.02615 0.00154 -0.00495
Br4 -0.00001 0.00129 0.00026
Br5 0.00007 -0.00013 0.00070
Br6 -0.00051 -0.00034 0.00045
Br7 -0.00132 0.00266 0.00515
Br8 -0.00040 0.00126 -0.00084
Br9 -0.00478 -0.00609 -0.00189
Br10 -0.00029 -0.00089 -0.00029
Br11 -0.00037 -0.00154 0.00085
Br12 0.00010 0.00011 -0.00051
Br13 -0.00687 -0.00095 0.00440
Br14 0.00195 0.00079 0.00032
Br15 0.00184 0.00206 0.00059
Br16 0.00020 0.00157 0.00093
Br17 -0.00224 -0.00083 0.00083
Br18 -0.00033 -0.00206 0.00139
Br19 -0.00118 0.00117 -0.00135
Br20 0.00093 0.00083 0.00034
Br21 0.00044 -0.00130 0.00045
Br22 -0.00170 0.00130 0.00224
Br23 -0.00065 -0.00125 -0.00096
Br24 0.00016 0.00145 0.00015
Sc1 -0.02544 -0.01310 0.02162
Sc2 0.00228 0.00008 -0.00123
Fe1 -0.00069 0.00093 -0.00129
Fe2 -0.00148 0.00085 0.00016
Cl1 -0.00180 0.00022 0.00129
Cl2 0.00013 0.00070 0.00082
Cl3 -0.00048 -0.00047 0.00011
Cl4 0.00012 -0.00134 -0.00014
Tl1 0.00081 -0.00214 0.00057
Tl2 -0.00014 0.00177 -0.00216
Tl3 -0.00221 0.00034 0.00193
Tl4 0.00060 -0.00093 -0.00026
Tl5 -0.00067 0.00325 0.00078
Tl6 -0.00149 0.00217 0.00039
Tl7 -0.00055 0.00087 -0.00219
Tl8 -0.00005 -0.00094 -0.00085
Tl9 0.00073 -0.00151 0.00076
Tl10 -0.00037 0.00056 -0.00081
Tl11 0.00065 0.00026 -0.00113
Tl12 0.00091 -0.00177 -0.00031
Tl13 0.00025 0.00256 -0.00011
Tl14 -0.00059 -0.00258 0.00080
Tl15 -0.00023 -0.00027 -0.00028
Tl16 -0.00116 -0.00017 -0.00062

Br1 moved by -0.00025 0.01500 0.00000; energy -267913.757868
Br1 -0.01177 -0.04056 0.00271
Br2 -0.00032 -0.00008 -0.00083
Br3 0.00204 -0.00415 -0.00080
Br4 -0.00003 0.00164 0.00023
Br5 0.00020 0.00047 0.00036
Br6 -0.00024 -0.00084 0.00004
Br7 -0.00267 -0.00233 0.00368
Br8 -0.00039 0.00326 -0.00083
Br9 0.00476 0.00735 0.00052
Br10 -0.00010 0.00097 0.00026
Br11 -0.00027 -0.00063 0.00016
Br12 0.00017 0.00026 0.00008
Br13 0.00273 -0.00083 -0.00093
Br14 0.00174 0.00194 0.00043
Br15 0.00169 0.00350 0.00052
Br16 0.00017 0.00192 0.00103
Br17 -0.00185 0.00264 0.00161
Br18 -0.00056 0.00142 -0.00336
Br19 -0.00124 0.00291 -0.00143
Br20 0.00116 0.00129 0.00045
Br21 -0.00061 -0.00045 -0.00199
Br22 -0.00147 -0.00006 0.00243
Br23 -0.00179 -0.00091 0.00256
Br24 -0.00005 0.00225 -0.00013
Sc1 0.01117 0.01402 -0.00583
Sc2 0.00218 0.00130 -0.00038
Fe1 -0.00080 -0.00008 -0.00095
Fe2 -0.00066 -0.00243 0.00012
Cl1 -0.00086 -0.00072 0.00049
Cl2 -0.00004 0.00041 0.00027
Cl3 -0.00085 -0.00098 0.00000
Cl4 0.00021 -0.00161 -0.00075
Tl1 0.00089 -0.00252 0.00081
Tl2 -0.00018 0.00227 -0.00233
Tl3 0.00206 0.00337 0.00385
Tl4 0.00091 -0.00362 0.00007
Tl5 -0.00498 0.00984 -0.00104
Tl6 -0.00037 0.00110 -0.00110
Tl7 -0.00050 0.00066 -0.00127
Tl8 -0.00007 -0.00093 -0.00064
Tl9 0.00079 -0.00149 0.00058
Tl10 -0.00056 -0.00041 0.00051
Tl11 -0.00099 0.00078 0.00026
Tl12 0.00041 -0.00275 -0.00153
Tl13 0.00018 0.00458 0.00084
Tl14 -0.00047 -0.00351 0.00064
Tl15 -0.00037 -0.00137 0.00005
Tl16 0.00162 0.00313 0.00057

Br1 moved by 0.00025 -0.01500 0.00000; energy -267913.757883
Br1 0.00674 0.03983 -0.00631
Br2 -0.00006 -0.00058 -0.00078
Br3 0.00392 0.00205 -0.00268
Br4 -0.00017 0.00106 0.00019
Br5 0.00009 -0.00032 0.00066
Br6 -0.00045 -0.00008 0.00003
Br7 0.00285 -0.00103 -0.00635
Br8 0.00052 -0.00222 0.00092
Br9 -0.00542 -0.00566 -0.00074
Br10 0.00013 -0.00204 -0.00039
Br11 -0.00032 -0.00158 0.00074
Br12 0.00023 0.00043 -0.00057
Br13 -0.00290 -0.00083 0.00355
Br14 0.00150 0.00000 0.00031
Br15 0.00179 -0.00218 -0.00009
Br16 0.00019 0.00133 0.00069
Br17 -0.00101 -0.00250 0.00004
Br18 -0.00199 -0.00193 0.00258
Br19 -0.00044 -0.00051 -0.00116
Br20 0.00089 0.00054 0.00016
Br21 0.00148 -0.00331 0.00398
Br22 0.00017 -0.00044 -0.00183
Br23 -0.00056 -0.00167 -0.00141
Br24 0.00025 0.00095 0.00044
Sc1 -0.00838 -0.01245 0.00951
Sc2 0.00224 -0.00053 -0.00082
Fe1 -0.00071 0.00135 -0.00097
Fe2 -0.00274 0.00419 -0.00023
Cl1 -0.00175 0.00035 0.00106
Cl2 0.00013 0.00095 0.00061
Cl3 -0.00056 -0.00022 -0.00001
Cl4 0.00015 -0.00108 -0.00028
Tl1 0.00082 -0.00206 0.00063
Tl2 -0.00010 0.00172 -0.00186
Tl3 -0.00336 0.00056 0.00181
Tl4 0.00078 0.00016 -0.00079
Tl5 0.00505 -0.01154 0.00128
Tl6 0.00058 0.00054 0.00083
Tl7 -0.00060 0.00113 -0.00254
Tl8 -0.00006 -0.00100 -0.00004
Tl9 0.00079 -0.00030 0.00135
Tl10 -0.00025 0.00030 -0.00115
Tl11 0.00005 -0.00028 -0.00168
Tl12 0.00023 -0.00082 0.00057
Tl13 0.00055 0.00175 0.00026
Tl14 -0.00057 -0.00184 0.00056
Tl15 0.00027 0.00097 -0.00028
Tl16 0.00000 -0.00114 0.00019

Br1 moved by -0.00006 -0.00003 0.01500; energy -267913.757818
Br1 0.02140 0.00448 -0.04600
Br2 -0.00026 -0.00029 -0.00017
Br3 0.00151 -0.00037 -0.00650
Br4 -0.00001 0.00139 0.00070
Br5 0.00006 -0.00013 0.00110
Br6 -0.00068 -0.00062 0.00129
Br7 -0.00576 0.00495 0.00911
Br8 -0.00013 0.00061 -0.00051
Br9 0.00042 0.00029 -0.00299
Br10 -0.00030 -0.00126 -0.00099
Br11 -0.00035 -0.00182 0.00118
Br12 0.00026 0.00093 0.00159
Br13 -0.00379 -0.00143 0.00435
Br14 0.00171 0.00112 -0.00006
Br15 0.00167 0.00059 -0.00032
Br16 0.00021 0.00165 0.00111
Br17 -0.00093 0.00126 0.00012
Br18 -0.00202 -0.00418 0.00317
Br19 -0.00079 0.00115 -0.00191
Br20 0.00092 0.00097 0.00059
Br21 0.00202 -0.00532 0.00406
Br22 -0.00240 0.00274 0.00273
Br23 -0.00140 -0.00074 0.00183
Br24 0.00022 0.00158 0.00049
Sc1 -0.01594 -0.00879 0.02270
Sc2 0.00243 0.00050 -0.00334
Fe1 -0.00069 0.00093 -0.00187
Fe2 -0.00152 0.00093 0.00153
Cl1 -0.00169 -0.00017 0.00258
Cl2 0.00042 0.00073 0.00152
Cl3 -0.00060 -0.00066 0.00087
Cl4 -0.00009 -0.00126 0.00069
Tl1 0.00094 -0.00246 -0.00001
Tl2 -0.00026 0.00224 -0.00333
Tl3 0.00269 0.00431 0.00766
Tl4 0.00089 -0.00116 0.00030
Tl5 0.00107 -0.00281 0.00219
Tl6 -0.00079 0.00205 0.00231
Tl7 -0.00054 0.00140 -0.00319
Tl8 -0.00008 -0.00113 -0.00147
Tl9 0.00082 -0.00203 0.00009
Tl10 -0.00017 0.00058 -0.00157
Tl11 -0.00020 0.00068 -0.00093
Tl12 0.00054 -0.00271 0.00002
Tl13 0.00022 0.00297 -0.00129
Tl14 -0.00056 -0.00288 0.00027
Tl15 0.00021 0.00053 0.00011
Tl16 0.00130 0.00065 0.00020

Br1 moved by 0.00006 0.00003 -0.01500; energy -267913.757870
Br1 -0.02535 -0.00558 0.04221
Br2 -0.00012 -0.00037 -0.00144
Br3 0.00443 -0.00167 0.00307
Br4 -0.00018 0.00130 -0.00029
Br5 0.00023 0.00027 -0.00009
Br6 -0.00001 -0.00030 -0.00123
Br7 0.00574 -0.00810 -0.01154
Br8 0.00025 0.00045 0.00057
Br9 -0.00090 0.00160 0.00278
Br10 0.00034 0.00017 0.00087
Br11 -0.00024 -0.00037 -0.00029
Br12 0.00014 -0.00025 -0.00211
Br13 0.00361 -0.00021 -0.00166
Br14 0.00153 0.00083 0.00079
Br15 0.00181 0.00076 0.00077
Br16 0.00016 0.00160 0.00061
Br17 -0.00192 -0.00113 0.00149
Br18 -0.00054 0.00360 -0.00391
Br19 -0.00088 0.00122 -0.00067
Br20 0.00113 0.00086 0.00003
Br21 -0.00118 0.00165 -0.00210
Br22 0.00113 -0.00333 -0.00218
Br23 -0.00093 -0.00184 -0.00072
Br24 -0.00003 0.00162 -0.00020
Sc1 0.01795 0.00982 -0.01883
Sc2 0.00198 0.00026 0.00217
Fe1 -0.00082 0.00034 -0.00004
Fe2 -0.00190 0.00082 -0.00165
Cl1 -0.00092 -0.00019 -0.00106
Cl2 -0.00034 0.00063 -0.00065
Cl3 -0.00080 -0.00054 -0.00089
Cl4 0.00045 -0.00144 -0.00174
Tl1 0.00077 -0.00211 0.00145
Tl2 -0.00002 0.00174 -0.00084
Tl3 -0.00394 -0.00028 -0.00197
Tl4 0.00080 -0.00229 -0.00100
Tl5 -0.00138 0.00175 -0.00204
Tl6 0.00109 -0.00059 -0.00258
Tl7 -0.00056 0.00037 -0.00061
Tl8 -0.00005 -0.00080 0.00081
Tl9 0.00076 0.00022 0.00186
Tl10 -0.00064 -0.00067 0.00094
Tl11 -0.00070 -0.00017 -0.00054
Tl12 0.00010 -0.00084 -0.00102
Tl13 0.00050 0.00334 0.00240
Tl14 -0.00048 -0.00247 0.00096
Tl15 -0.00031 -0.00094 -0.00037
Tl16 0.00024 0.00129 0.00049

Br2 moved by 0.01500 -0.00001 0.00000; energy -267913.757744
Br1 -0.00246 -0.00076 -0.00171
Br2 -0.05723 0.01802 0.01259
Br3 0.00285 -0.00106 -0.00186
Br4 0.02782 0.00057 0.00161
Br5 0.00061 -0.00565 0.00137
Br6 0.00123 -0.00324 0.00031
Br7 0.00006 -0.00246 -0.00184
Br8 -0.00004 0.00049 0.00049
Br9 -0.00029 0.00077 -0.00028
Br10 -0.00010 -0.00058 -0.00034
Br11 0.00262 0.00125 -0.00427
Br12 0.00017 0.00008 -0.00019
Br13 -0.00015 -0.00099 0.00137
Br14 0.00220 0.00143 0.00017
Br15 0.00164 0.00084 -0.00010
Br16 -0.00149 0.00296 0.00292
Br17 -0.00176 0.00040 0.00060
Br18 -0.00132 -0.00039 -0.00031
Br19 -0.00068 0.00130 -0.00158
Br20 0.00206 -0.00035 -0.00112
Br21 0.00069 -0.00243 0.00354
Br22 -0.00068 -0.00027 0.00007
Br23 0.00092 -0.00031 0.00306
Br24 0.00096 0.00267 -0.00046
Sc1 0.00165 0.00128 0.00201
Sc2 0.00266 0.00143 -0.00124
Fe1 0.01376 -0.01014 -0.01580
Fe2 -0.00181 0.00032 0.00045
Cl1 -0.00170 -0.00037 0.00071
Cl2 -0.00035 0.00075 0.00056
Cl3 0.00014 -0.00105 -0.00038
Cl4 0.00019 -0.00177 -0.00043
Tl1 0.00008 -0.00249 -0.00002
Tl2 0.00262 0.00512 -0.00292
Tl3 -0.00072 0.00201 0.00300
Tl4 0.00091 -0.00182 -0.00017
Tl5 -0.00017 -0.00044 0.00023
Tl6 0.00019 0.00051 -0.00021
Tl7 0.00245 -0.00148 0.00022
Tl8 -0.00020 -0.00037 -0.00024
Tl9 0.00105 -0.00138 -0.00200
Tl10 -0.00009 -0.00003 -0.00071
Tl11 -0.00063 0.00004 -0.00044
Tl12 0.00066 -0.00165 0.00004
Tl13 0.00005 0.00338 0.00033
Tl14 0.00134 -0.00465 0.00201
Tl15 -0.00056 -0.00084 0.00037
Tl16 0.00081 0.00136 0.00063

Br2 moved by -0.01500 0.00001 0.00000; energy -267913.757745
Br1 -0.00259 -0.00050 -0.00157
Br2 0.05767 -0.01917 -0.01517
Br3 0.00303 -0.00096 -0.00164
Br4 -0.02836 0.00228 -0.00106
Br5 -0.00028 0.00578 -0.00036
Br6 -0.00192 0.00228 -0.00023
Br7 0.00011 -0.00086 -0.00084
Br8 0.00016 0.00056 -0.00042
Br9 -0.00022 0.00107 0.00006
Br10 0.00014 -0.00052 0.00022
Br11 -0.00320 -0.00349 0.00520
Br12 0.00023 0.00061 -0.00030
Br13 -0.00007 -0.00067 0.00129
Br14 0.00105 0.00053 0.00057
Br15 0.00184 0.00050 0.00054
Br16 0.00184 0.00025 -0.00126
Br17 -0.00110 -0.00027 0.00102
Br18 -0.00122 -0.00013 -0.00049
Br19 -0.00099 0.00108 -0.00101
Br20 -0.00003 0.00218 0.00174
Br21 0.00020 -0.00133 -0.00147
Br22 -0.00063 -0.00024 0.00053
Br23 -0.00322 -0.00228 -0.00193
Br24 -0.00075 0.00054 0.00075
Sc1 0.00144 0.00022 0.00144
Sc2 0.00176 -0.00067 0.00004
Fe1 -0.01576 0.01212 0.01481
Fe2 -0.00161 0.00143 -0.00056
Cl1 -0.00092 0.00000 0.00083
Cl2 0.00044 0.00061 0.00032
Cl3 -0.00154 -0.00015 0.00037
Cl4 0.00017 -0.00093 -0.00061
Tl1 0.00164 -0.00209 0.00145
Tl2 -0.00299 -0.00131 -0.00123
Tl3 -0.00068 0.00184 0.00256
Tl4 0.00078 -0.00162 -0.00054
Tl5 -0.00013 -0.00064 -0.00004
Tl6 0.00011 0.00093 -0.00005
Tl7 -0.00350 0.00318 -0.00392
Tl8 0.00006 -0.00156 -0.00043
Tl9 0.00054 -0.00044 0.00384
Tl10 -0.00072 -0.00006 0.00007
Tl11 -0.00031 0.00045 -0.00096
Tl12 -0.00002 -0.00191 -0.00101
Tl13 0.00067 0.00293 0.00076
Tl14 -0.00243 -0.00063 -0.00090
Tl15 0.00047 0.00043 -0.00061
Tl16 0.00083 0.00062 0.00019

Br2 moved by -0.00025 0.01500 0.00000; energy -267913.757848
Br1 -0.00257 -0.00038 -0.00159
Br2 0.01975 -0.04307 -0.01778
Br3 0.00292 -0.00085 -0.00167
Br4 -0.00409 -0.00142 -0.00036
Br5 -0.00611 0.01523 0.00035
Br6 -0.00160 0.00380 0.00040
Br7 0.00029 -0.00106 -0.00073
Br8 0.00018 0.00056 -0.00050
Br9 -0.00017 0.00139 0.00013
Br10 0.00016 -0.00084 0.00014
Br11 0.00018 -0.00375 -0.00084
Br12 0.00032 0.00147 -0.00057
Br13 -0.00020 -0.00051 0.00135
Br14 0.00108 0.00041 0.00024
Br15 0.00176 0.00039 0.00049
Br16 0.00306 0.00443 0.00975
Br17 -0.00108 -0.00046 0.00099
Br18 -0.00108 0.00021 -0.00037
Br19 -0.00096 0.00095 -0.00106
Br20 0.00007 0.00208 0.00193
Br21 0.00024 -0.00143 -0.00162
Br22 -0.00089 0.00025 0.00060
Br23 0.00043 -0.00008 0.00345
Br24 0.00030 0.00200 -0.00131
Sc1 0.00152 -0.00009 0.00138
Sc2 0.00138 -0.00276 -0.00016
Fe1 -0.01068 0.01545 0.01016
Fe2 -0.00167 0.00165 -0.00037
Cl1 -0.00140 0.00011 0.00045
Cl2 0.00002 0.00210 0.00050
Cl3 0.00017 0.00194 -0.00100
Cl4 -0.00004 -0.00003 -0.00038
Tl1 0.00035 -0.00358 0.00096
Tl2 0.00235 0.00540 -0.00137
Tl3 -0.00056 0.00190 0.00206
Tl4 0.00087 -0.00176 -0.00006
Tl5 -0.00011 -0.00086 -0.00008
Tl6 0.00012 0.00118 0.00011
Tl7 -0.00426 0.00338 -0.00346
Tl8 0.00039 -0.00293 -0.00071
Tl9 0.00050 -0.00006 0.00170
Tl10 -0.00060 -0.00108 0.00017
Tl11 -0.00029 0.00013 -0.00035
Tl12 0.00041 -0.00258 -0.00137
Tl13 0.00036 0.00194 -0.00028
Tl14 -0.00151 -0.00041 0.00053
Tl15 -0.00007 0.00134 -0.00053
Tl16 0.00079 0.00028 0.00065

Br2 moved by 0.00025 -0.01500 0.00000; energy -267913.757859
Br1 -0.00248 -0.00088 -0.00168
Br2 -0.01931 0.04215 0.01540
Br3 0.00296 -0.00117 -0.00182
Br4 0.00394 0.00404 0.00073
Br5 0.00619 -0.01465 0.00070
Br6 0.00098 -0.00485 -0.00036
Br7 -0.00011 -0.00223 -0.00195
Br8 -0.00006 0.00048 0.00057
Br9 -0.00034 0.00044 -0.00035
Br10 -0.00012 -0.00025 -0.00027
Br11 -0.00074 0.00157 0.00170
Br12 0.00008 -0.00079 0.00008
Br13 -0.00001 -0.00115 0.00131
Br14 0.00217 0.00154 0.00050
Br15 0.00172 0.00094 -0.00005
Br16 -0.00268 -0.00120 -0.00797
Br17 -0.00177 0.00059 0.00063
Br18 -0.00145 -0.00073 -0.00043
Br19 -0.00071 0.00143 -0.00153
Br20 0.00198 -0.00026 -0.00133
Br21 0.00065 -0.00233 0.00367
Br22 -0.00042 -0.00076 0.00001
Br23 -0.00278 -0.00249 -0.00235
Br24 -0.00009 0.00120 0.00161
Sc1 0.00157 0.00159 0.00207
Sc2 0.00305 0.00355 -0.00104
Fe1 0.00856 -0.01389 -0.01134
Fe2 -0.00175 0.00010 0.00026
Cl1 -0.00120 -0.00046 0.00109
Cl2 0.00007 -0.00075 0.00038
Cl3 -0.00160 -0.00317 0.00101
Cl4 0.00040 -0.00268 -0.00066
Tl1 0.00138 -0.00095 0.00049
Tl2 -0.00284 -0.00167 -0.00278
Tl3 -0.00084 0.00195 0.00350
Tl4 0.00082 -0.00169 -0.00066
Tl5 -0.00019 -0.00022 0.00027
Tl6 0.00018 0.00026 -0.00037
Tl7 0.00324 -0.00164 -0.00026
Tl8 -0.00053 0.00101 0.00002
Tl9 0.00109 -0.00177 0.00023
Tl10 -0.00021 0.00100 -0.00081
Tl11 -0.00065 0.00035 -0.00106
Tl12 0.00023 -0.00097 0.00040
Tl13 0.00037 0.00438 0.00139
Tl14 0.00042 -0.00492 0.00061
Tl15 -0.00003 -0.00176 0.00028
Tl16 0.00085 0.00170 0.00016

Br2 moved by -0.00006 -0.00003 0.01500; energy -267913.757729
Br1 -0.00263 -0.00066 -0.00101
Br2 0.01430 -0.01708 -0.05896
Br3 0.00309 -0.00106 -0.00086
Br4 -0.00420 0.00065 -0.00399
Br5 0.00035 0.00176 -0.00276
Br6 -0.00121 0.00199 -0.00112
Br7 0.00030 -0.00045 -0.00015
Br8 -0.00021 0.00011 0.00158
Br9 -0.00014 0.00114 0.00066
Br10 0.00036 -0.00027 0.00114
Br11 -0.00513 -0.00384 0.00825
Br12 0.00028 0.00067 -0.00076
Br13 -0.00014 -0.00072 0.00164
Br14 0.00120 0.00091 0.00214
Br15 0.00203 0.00046 0.00144
Br16 0.00436 0.00957 0.01331
Br17 -0.00121 -0.00012 0.00161
Br18 -0.00111 -0.00024 -0.00010
Br19 -0.00141 0.00107 -0.00022
Br20 -0.00012 0.00246 0.00148
Br21 0.00028 -0.00275 0.00386
Br22 -0.00086 -0.00015 0.00057
Br23 0.00089 0.00295 0.00357
Br24 0.00057 -0.00044 0.00058
Sc1 0.00145 0.00022 0.00034
Sc2 0.00208 -0.00031 0.00180
Fe1 -0.01457 0.01210 0.02276
Fe2 -0.00121 0.00113 -0.00255
Cl1 -0.00135 -0.00045 0.00001
Cl2 0.00008 0.00071 -0.00024
Cl3 -0.00081 -0.00143 -0.00066
Cl4 0.00028 -0.00103 -0.00120
Tl1 0.00112 -0.00204 0.00305
Tl2 -0.00163 0.00057 0.00084
Tl3 -0.00048 0.00140 0.00137
Tl4 0.00070 -0.00142 -0.00136
Tl5 -0.00021 -0.00041 -0.00064
Tl6 0.00018 0.00030 -0.00168
Tl7 0.00557 -0.00224 0.00454
Tl8 -0.00015 -0.00139 0.00021
Tl9 -0.00123 -0.00084 0.00417
Tl10 -0.00072 0.00069 0.00020
Tl11 -0.00074 0.00113 -0.00149
Tl12 0.00061 -0.00259 -0.00184
Tl13 0.00032 0.00210 0.00081
Tl14 0.00027 -0.00302 0.00165
Tl15 -0.00010 -0.00044 -0.00200
Tl16 0.00089 0.00131 0.00000

Br2 moved by 0.00006 0.00003 -0.01500; energy -267913.757759
Br1 -0.00242 -0.00060 -0.00228
Br2 -0.01380 0.01560 0.05607
Br3 0.00279 -0.00096 -0.00264
Br4 0.00406 0.00199 0.00434
Br5 -0.00002 -0.00171 0.00377
Br6 0.00051 -0.00289 0.00122
Br7 -0.00013 -0.00287 -0.00254
Br8 0.00034 0.00095 -0.00153
Br9 -0.00036 0.00070 -0.00088
Br10 -0.00033 -0.00084 -0.00128
Br11 0.00440 0.00156 -0.00715
Br12 0.00013 0.00002 0.00026
Br13 -0.00008 -0.00094 0.00103
Br14 0.00204 0.00105 -0.00143
Br15 0.00145 0.00088 -0.00101
Br16 -0.00390 -0.00610 -0.01130
Br17 -0.00164 0.00024 0.00001
Br18 -0.00142 -0.00027 -0.00070
Br19 -0.00025 0.00131 -0.00238
Br20 0.00217 -0.00062 -0.00085
Br21 0.00060 -0.00101 -0.00185
Br22 -0.00046 -0.00035 0.00002
Br23 -0.00329 -0.00563 -0.00249
Br24 -0.00038 0.00367 -0.00028
Sc1 0.00164 0.00129 0.00312
Sc2 0.00234 0.00105 -0.00300
Fe1 0.01192 -0.00978 -0.02366
Fe2 -0.00223 0.00063 0.00246
Cl1 -0.00126 0.00010 0.00153
Cl2 0.00000 0.00066 0.00113
Cl3 -0.00058 0.00023 0.00064
Cl4 0.00007 -0.00167 0.00018
Tl1 0.00060 -0.00250 -0.00163
Tl2 0.00133 0.00339 -0.00504
Tl3 -0.00092 0.00246 0.00420
Tl4 0.00100 -0.00203 0.00066
Tl5 -0.00008 -0.00068 0.00084
Tl6 0.00012 0.00116 0.00144
Tl7 -0.00642 0.00378 -0.00808
Tl8 0.00001 -0.00054 -0.00088
Tl9 0.00294 -0.00099 -0.00241
Tl10 -0.00009 -0.00080 -0.00086
Tl11 -0.00020 -0.00063 0.00009
Tl12 0.00003 -0.00097 0.00088
Tl13 0.00041 0.00422 0.00025
Tl14 -0.00142 -0.00224 -0.00058
Tl15 0.00001 0.00003 0.00177
Tl16 0.00075 0.00067 0.00084

Br3 moved by 0.01500 -0.00001 0.00000; energy -267913.757751
Br1 0.02657 -0.00115 -0.00291
Br2 -0.00028 -0.00035 -0.00066
Br3 -0.05960 0.01818 -0.02146
Br4 0.00001 0.00125 0.00032
Br5 0.00010 -0.00016 0.00076
Br6 -0.00046 -0.00043 0.00034
Br7 0.00268 0.00074 0.00202
Br8 -0.00002 0.00028 -0.00010
Br9 0.00016 -0.00387 -0.00103
Br10 0.00134 -0.00308 -0.00051
Br11 -0.00038 -0.00202 0.00105
Br12 0.00011 0.00030 -0.00059
Br13 -0.00154 0.00049 -0.00064
Br14 0.00244 0.00045 0.00080
Br15 0.00172 0.00037 0.00014
Br16 0.00011 0.00148 0.00080
Br17 -0.00166 0.00003 0.00086
Br18 0.00159 -0.00351 0.00282
Br19 -0.00124 0.00144 -0.00144
Br20 0.00099 0.00077 0.00022
Br21 0.00260 -0.00116 -0.00109
Br22 0.00026 0.00089 0.00091
Br23 -0.00094 -0.00162 -0.00139
Br24 0.00006 0.00147 0.00044
Sc1 0.01902 -0.01211 0.02043
Sc2 0.00217 -0.00026 -0.00136
Fe1 -0.00065 0.00125 -0.00138
Fe2 -0.00122 0.00165 0.00059
Cl1 -0.00186 0.00021 0.00134
Cl2 0.00020 0.00078 0.00082
Cl3 -0.00018 -0.00016 0.00039
Cl4 0.00008 -0.00120 -0.00014
Tl1 0.00083 -0.00216 0.00052
Tl2 -0.00013 0.00186 -0.00224
Tl3 0.00134 0.00010 0.00121
Tl4 0.00073 -0.00100 -0.00036
Tl5 -0.00091 -0.00076 0.00082
Tl6 0.00377 0.00488 0.00090
Tl7 -0.00055 0.00102 -0.00216
Tl8 0.00001 -0.00109 -0.00061
Tl9 0.00066 -0.00110 0.00065
Tl10 0.00001 0.00009 -0.00087
Tl11 -0.00030 -0.00030 0.00209
Tl12 0.00063 -0.00177 -0.00005
Tl13 -0.00007 0.00250 -0.00002
Tl14 -0.00054 -0.00238 0.00034
Tl15 -0.00030 0.00002 0.00012
Tl16 0.00263 -0.00083 -0.00070

Br3 moved by -0.01500 0.00001 0.00000; energy -267913.757666
Br1 -0.03151 -0.00025 -0.00024
Br2 -0.00009 -0.00031 -0.00095
Br3 0.06483 -0.01967 0.01697
Br4 -0.00021 0.00145 0.00009
Br5 0.00019 0.00031 0.00025
Br6 -0.00024 -0.00048 -0.00027
Br7 -0.00252 -0.00402 -0.00467
Br8 0.00014 0.00077 0.00016
Br9 -0.00071 0.00573 0.00081
Br10 -0.00131 0.00202 0.00039
Br11 -0.00021 -0.00018 -0.00016
Br12 0.00029 0.00039 0.00010
Br13 0.00134 -0.00212 0.00326
Br14 0.00079 0.00151 -0.00006
Br15 0.00176 0.00096 0.00029
Br16 0.00026 0.00177 0.00092
Br17 -0.00119 0.00010 0.00076
Br18 -0.00410 0.00298 -0.00362
Br19 -0.00042 0.00094 -0.00115
Br20 0.00106 0.00106 0.00041
Br21 -0.00173 -0.00258 0.00312
Br22 -0.00158 -0.00141 -0.00032
Br23 -0.00140 -0.00096 0.00255
Br24 0.00013 0.00172 -0.00014
Sc1 -0.01543 0.01289 -0.01602
Sc2 0.00224 0.00103 0.00016
Fe1 -0.00086 0.00002 -0.00053
Fe2 -0.00220 0.00011 -0.00071
Cl1 -0.00074 -0.00057 0.00020
Cl2 -0.00012 0.00058 0.00007
Cl3 -0.00123 -0.00105 -0.00041
Cl4 0.00028 -0.00150 -0.00090
Tl1 0.00088 -0.00241 0.00091
Tl2 -0.00015 0.00213 -0.00195
Tl3 -0.00279 0.00383 0.00444
Tl4 0.00097 -0.00244 -0.00034
Tl5 0.00060 -0.00031 -0.00063
Tl6 -0.00337 -0.00323 -0.00112
Tl7 -0.00056 0.00077 -0.00167
Tl8 -0.00015 -0.00084 -0.00007
Tl9 0.00093 -0.00070 0.00130
Tl10 -0.00082 -0.00019 0.00023
Tl11 -0.00065 0.00081 -0.00358
Tl12 0.00000 -0.00179 -0.00093
Tl13 0.00080 0.00381 0.00111
Tl14 -0.00050 -0.00297 0.00088
Tl15 0.00021 -0.00042 -0.00037
Tl16 -0.00094 0.00275 0.00142

Br3 moved by -0.00025 0.01500 0.00000; energy -267913.757854
Br1 -0.00551 -0.00373 -0.00100
Br2 -0.00024 -0.00017 -0.00085
Br3 0.02248 -0.04143 0.01711
Br4 -0.00015 0.00157 0.00019
Br5 0.00022 0.00064 0.00027
Br6 -0.00021 -0.00085 -0.00015
Br7 0.00006 -0.00471 -0.00089
Br8 0.00021 0.00177 0.00038
Br9 -0.00585 0.01324 -0.00002
Br10 -0.00101 0.00412 -0.00008
Br11 -0.00011 -0.00058 -0.00008
Br12 0.00033 0.00043 0.00018
Br13 0.00209 0.00101 -0.00577
Br14 0.00239 0.00358 0.00160
Br15 0.00150 0.00212 0.00012
Br16 0.00010 0.00192 0.00088
Br17 -0.00155 0.00016 0.00103
Br18 -0.00312 0.00277 -0.00342
Br19 -0.00107 0.00269 -0.00137
Br20 0.00121 0.00137 0.00030
Br21 0.00190 -0.00115 -0.00145
Br22 -0.00051 0.00004 0.00179
Br23 -0.00133 -0.00110 0.00274
Br24 -0.00017 0.00231 -0.00016
Sc1 -0.00904 0.01521 -0.00983
Sc2 0.00221 0.00132 -0.00013
Fe1 -0.00074 -0.00014 -0.00064
Fe2 -0.00243 -0.00171 -0.00068
Cl1 -0.00086 -0.00074 0.00039
Cl2 -0.00009 0.00043 0.00016
Cl3 -0.00114 -0.00117 -0.00003
Cl4 0.00021 -0.00160 -0.00086
Tl1 0.00091 -0.00264 0.00090
Tl2 -0.00015 0.00239 -0.00220
Tl3 -0.00346 0.00418 0.00388
Tl4 0.00129 -0.00389 0.00003
Tl5 -0.00081 -0.00189 -0.00035
Tl6 0.00341 0.00484 -0.00094
Tl7 -0.00044 0.00081 -0.00121
Tl8 -0.00004 -0.00101 -0.00061
Tl9 0.00096 -0.00099 0.00069
Tl10 -0.00032 -0.00093 0.00057
Tl11 -0.00090 0.00122 -0.00157
Tl12 0.00012 -0.00289 -0.00101
Tl13 0.00020 0.00472 0.00106
Tl14 -0.00057 -0.00332 0.00025
Tl15 -0.00011 -0.00139 0.00074
Tl16 0.00009 0.00317 0.00006

Br3 moved by 0.00025 -0.01500 0.00000; energy -267913.757885
Br1 0.00043 0.00254 -0.00231
Br2 -0.00014 -0.00049 -0.00075
Br3 -0.01741 0.03951 -0.02133
Br4 -0.00005 0.00112 0.00023
Br5 0.00006 -0.00049 0.00075
Br6 -0.00048 -0.00006 0.00022
Br7 0.00010 0.00138 -0.00181
Br8 -0.00008 -0.00071 -0.00030
Br9 0.00553 -0.01175 -0.00017
Br10 0.00098 -0.00506 -0.00007
Br11 -0.00048 -0.00163 0.00099
Br12 0.00008 0.00027 -0.00067
Br13 -0.00231 -0.00264 0.00846
Br14 0.00087 -0.00161 -0.00084
Br15 0.00198 -0.00078 0.00032
Br16 0.00027 0.00133 0.00084
Br17 -0.00131 -0.00005 0.00059
Br18 0.00056 -0.00328 0.00259
Br19 -0.00060 -0.00030 -0.00122
Br20 0.00084 0.00046 0.00032
Br21 -0.00099 -0.00264 0.00346
Br22 -0.00082 -0.00055 -0.00120
Br23 -0.00101 -0.00149 -0.00159
Br24 0.00036 0.00088 0.00048
Sc1 0.01271 -0.01393 0.01400
Sc2 0.00220 -0.00056 -0.00107
Fe1 -0.00077 0.00142 -0.00127
Fe2 -0.00100 0.00345 0.00055
Cl1 -0.00175 0.00038 0.00115
Cl2 0.00018 0.00094 0.00073
Cl3 -0.00027 -0.00004 0.00003
Cl4 0.00014 -0.00110 -0.00018
Tl1 0.00080 -0.00194 0.00053
Tl2 -0.00013 0.00161 -0.00200
Tl3 0.00199 -0.00027 0.00177
Tl4 0.00040 0.00044 -0.00076
Tl5 0.00049 0.00073 0.00056
Tl6 -0.00288 -0.00311 0.00072
Tl7 -0.00067 0.00098 -0.00261
Tl8 -0.00009 -0.00093 -0.00007
Tl9 0.00063 -0.00080 0.00125
Tl10 -0.00049 0.00083 -0.00120
Tl11 -0.00004 -0.00072 0.00015
Tl12 0.00052 -0.00069 0.00004
Tl13 0.00053 0.00160 0.00003
Tl14 -0.00047 -0.00202 0.00095
Tl15 0.00001 0.00098 -0.00097
Tl16 0.00159 -0.00120 0.00069

Br3 moved by -0.00006 -0.00003 0.01500; energy -267913.757723
Br1 0.00050 0.00040 -0.00643
Br2 -0.00030 -0.00026 0.00008
Br3 -0.01652 0.01834 -0.05878
Br4 0.00007 0.00139 0.00080
Br5 0.00002 -0.00037 0.00138
Br6 -0.00072 -0.00061 0.00138
Br7 0.00361 0.00087 0.00395
Br8 -0.00009 0.00011 -0.00057
Br9 -0.00057 -0.00043 -0.00372
Br10 0.00047 -0.00257 -0.00133
Br11 -0.00054 -0.00255 0.00183
Br12 0.00051 0.00078 0.00134
Br13 -0.00323 -0.00700 0.01128
Br14 0.00161 0.00173 -0.00028
Br15 0.00163 0.00034 -0.00047
Br16 0.00015 0.00155 0.00112
Br17 -0.00137 0.00029 0.00005
Br18 0.00151 -0.00431 0.00354
Br19 -0.00085 0.00126 -0.00198
Br20 0.00090 0.00086 0.00062
Br21 -0.00100 -0.00585 0.00347
Br22 -0.00124 0.00211 0.00078
Br23 -0.00104 -0.00035 0.00304
Br24 0.00039 0.00122 0.00050
Sc1 0.01785 -0.01209 0.02801
Sc2 0.00176 0.00003 -0.00394
Fe1 -0.00064 0.00144 -0.00239
Fe2 -0.00153 0.00152 0.00206
Cl1 -0.00188 0.00012 0.00221
Cl2 0.00066 0.00076 0.00184
Cl3 -0.00011 -0.00035 0.00190
Cl4 -0.00013 -0.00111 0.00096
Tl1 0.00091 -0.00234 -0.00017
Tl2 -0.00022 0.00231 -0.00384
Tl3 -0.00569 0.00395 0.00876
Tl4 0.00096 -0.00106 0.00035
Tl5 -0.00031 -0.00087 0.00287
Tl6 0.00172 0.00233 0.00306
Tl7 -0.00074 0.00152 -0.00352
Tl8 0.00010 -0.00129 -0.00158
Tl9 0.00109 -0.00183 0.00010
Tl10 -0.00070 0.00103 -0.00183
Tl11 0.00176 -0.00014 0.00326
Tl12 0.00061 -0.00259 0.00014
Tl13 0.00053 0.00301 -0.00152
Tl14 -0.00062 -0.00289 0.00017
Tl15 0.00013 0.00100 0.00020
Tl16 0.00053 0.00058 0.00128

Br3 moved by 0.00006 0.00003 -0.01500; energy -267913.757782
Br1 -0.00560 -0.00160 0.00310
Br2 -0.00008 -0.00040 -0.00170
Br3 0.02150 -0.01950 0.05415
Br4 -0.00027 0.00130 -0.00039
Br5 0.00026 0.00051 -0.00037
Br6 0.00002 -0.00030 -0.00132
Br7 -0.00335 -0.00414 -0.00651
Br8 0.00021 0.00094 0.00063
Br9 0.00002 0.00236 0.00350
Br10 -0.00043 0.00145 0.00123
Br11 -0.00005 0.00036 -0.00095
Br12 -0.00011 -0.00010 -0.00185
Br13 0.00297 0.00517 -0.00840
Br14 0.00161 0.00021 0.00100
Br15 0.00186 0.00100 0.00092
Br16 0.00023 0.00170 0.00060
Br17 -0.00149 -0.00018 0.00157
Br18 -0.00404 0.00379 -0.00432
Br19 -0.00082 0.00110 -0.00060
Br20 0.00115 0.00097 0.00000
Br21 0.00193 0.00219 -0.00148
Br22 -0.00007 -0.00267 -0.00018
Br23 -0.00129 -0.00224 -0.00193
Br24 -0.00019 0.00196 -0.00021
Sc1 -0.01355 0.01253 -0.02353
Sc2 0.00266 0.00073 0.00277
Fe1 -0.00087 -0.00017 0.00049
Fe2 -0.00188 0.00025 -0.00218
Cl1 -0.00073 -0.00048 -0.00067
Cl2 -0.00058 0.00061 -0.00097
Cl3 -0.00131 -0.00086 -0.00193
Cl4 0.00048 -0.00159 -0.00200
Tl1 0.00080 -0.00223 0.00162
Tl2 -0.00007 0.00167 -0.00033
Tl3 0.00406 0.00012 -0.00294
Tl4 0.00073 -0.00239 -0.00105
Tl5 0.00000 -0.00026 -0.00269
Tl6 -0.00140 -0.00085 -0.00334
Tl7 -0.00037 0.00025 -0.00029
Tl8 -0.00024 -0.00064 0.00091
Tl9 0.00050 0.00003 0.00186
Tl10 -0.00012 -0.00112 0.00120
Tl11 -0.00286 0.00069 -0.00490
Tl12 0.00003 -0.00096 -0.00114
Tl13 0.00019 0.00330 0.00262
Tl14 -0.00042 -0.00245 0.00107
Tl15 -0.00023 -0.00142 -0.00047
Tl16 0.00120 0.00134 -0.00060

Br4 moved by 0.01500 -0.00001 0.00000; energy -267913.757650
Br1 -0.00262 -0.00056 -0.00155
Br2 0.02807 -0.00395 -0.00488
Br3 0.00304 -0.00106 -0.00157
Br4 -0.07029 -0.00578 -0.01963
Br5 0.00536 0.00827 -0.00150
Br6 -0.00005 -0.00019 -0.00011
Br7 0.00014 -0.00110 -0.00085
Br8 0.00015 0.00069 -0.00022
Br9 -0.00018 0.00107 0.00009
Br10 0.00021 -0.00058 0.00038
Br11 0.00223 -0.00668 0.00854
Br12 0.00072 -0.00032 -0.00117
Br13 -0.00011 -0.00075 0.00141
Br14 0.00140 0.00082 0.00045
Br15 0.00183 0.00063 0.00061
Br16 0.00382 0.00165 0.00170
Br17 -0.00083 -0.00045 0.00133
Br18 -0.00117 -0.00017 -0.00038
Br19 -0.00095 0.00115 -0.00098
Br20 0.00015 0.00334 0.00294
Br21 -0.00012 -0.00188 -0.00048
Br22 -0.00071 -0.00025 0.00026
Br23 -0.00111 -0.00181 0.00006
Br24 0.00117 0.00014 0.00191
Sc1 0.00143 0.00042 0.00134
Sc2 0.00184 0.00050 -0.00033
Fe1 0.02458 0.01141 0.01495
Fe2 -0.00184 0.00123 -0.00065
Cl1 -0.00049 0.00054 0.00075
Cl2 0.00044 0.00078 0.00045
Cl3 -0.00109 -0.00046 -0.00013
Cl4 0.00021 -0.00273 -0.00023
Tl1 0.00126 -0.00640 0.00157
Tl2 0.00115 0.00084 -0.00165
Tl3 -0.00067 0.00194 0.00252
Tl4 0.00083 -0.00173 -0.00084
Tl5 -0.00011 -0.00068 -0.00005
Tl6 0.00013 0.00093 -0.00018
Tl7 0.00079 0.00250 -0.00241
Tl8 0.00023 -0.00163 -0.00015
Tl9 -0.00032 -0.00092 0.00038
Tl10 -0.00106 -0.00003 -0.00017
Tl11 -0.00040 0.00086 -0.00086
Tl12 0.00016 -0.00234 -0.00096
Tl13 0.00060 0.00320 0.00040
Tl14 0.00104 -0.00175 -0.00008
Tl15 0.00024 0.00036 -0.00061
Tl16 0.00090 0.00091 0.00061

Br4 moved by -0.01500 0.00001 0.00000; energy -267913.757663
Br1 -0.00243 -0.00069 -0.00172
Br2 -0.02811 0.00313 0.00316
Br3 0.00283 -0.00096 -0.00192
Br4 0.06808 0.00766 0.01867
Br5 -0.00501 -0.00799 0.00249
Br6 -0.00065 -0.00074 0.00018
Br7 0.00004 -0.00221 -0.00182
Br8 -0.00002 0.00035 0.00029
Br9 -0.00033 0.00076 -0.00030
Br10 -0.00018 -0.00052 -0.00050
Br11 -0.00285 0.00443 -0.00757
Br12 -0.00032 0.00101 0.00067
Br13 -0.00010 -0.00091 0.00125
Br14 0.00184 0.00113 0.00029
Br15 0.00165 0.00071 -0.00017
Br16 -0.00345 0.00161 0.00004
Br17 -0.00203 0.00058 0.00030
Br18 -0.00136 -0.00035 -0.00043
Br19 -0.00072 0.00123 -0.00161
Br20 0.00186 -0.00152 -0.00233
Br21 0.00101 -0.00188 0.00253
Br22 -0.00061 -0.00025 0.00035
Br23 -0.00124 -0.00074 0.00110
Br24 -0.00097 0.00306 -0.00162
Sc1 0.00166 0.00108 0.00211
Sc2 0.00258 0.00025 -0.00087
Fe1 -0.02435 -0.00926 -0.01544
Fe2 -0.00158 0.00053 0.00054
Cl1 -0.00213 -0.00090 0.00078
Cl2 -0.00036 0.00059 0.00044
Cl3 -0.00031 -0.00074 0.00011
Cl4 0.00014 0.00004 -0.00081
Tl1 0.00042 0.00195 -0.00012
Tl2 -0.00139 0.00307 -0.00251
Tl3 -0.00072 0.00191 0.00303
Tl4 0.00087 -0.00171 0.00013
Tl5 -0.00018 -0.00040 0.00024
Tl6 0.00017 0.00051 -0.00008
Tl7 -0.00195 -0.00079 -0.00135
Tl8 -0.00037 -0.00031 -0.00053
Tl9 0.00187 -0.00090 0.00155
Tl10 0.00024 -0.00007 -0.00046
Tl11 -0.00054 -0.00037 -0.00055
Tl12 0.00049 -0.00122 -0.00002
Tl13 0.00012 0.00311 0.00069
Tl14 -0.00204 -0.00356 0.00120
Tl15 -0.00033 -0.00077 0.00036
Tl16 0.00074 0.00107 0.00021

Br4 moved by -0.00025 0.01500 0.00000; energy -267913.757886
Br1 -0.00247 -0.00034 -0.00160
Br2 -0.00158 -0.00297 -0.00140
Br3 0.00284 -0.00078 -0.00171
Br4 -0.00566 -0.04011 -0.00334
Br5 0.00616 0.00750 -0.00054
Br6 -0.00049 0.00085 -0.00016
Br7 0.00013 -0.00118 -0.00101
Br8 0.00004 0.00039 -0.00024
Br9 -0.00020 0.00125 0.00008
Br10 0.00012 -0.00084 -0.00002
Br11 -0.00345 -0.00147 -0.00522
Br12 -0.00038 0.00299 0.00078
Br13 -0.00013 -0.00053 0.00120
Br14 0.00146 0.00068 0.00036
Br15 0.00177 0.00039 0.00047
Br16 0.00098 0.00122 0.00186
Br17 -0.00099 -0.00046 0.00098
Br18 -0.00113 0.00010 -0.00049
Br19 -0.00090 0.00095 -0.00111
Br20 0.00219 0.00408 0.00550
Br21 -0.00017 -0.00143 -0.00088
Br22 -0.00080 0.00028 0.00064
Br23 -0.00194 0.00001 0.00329
Br24 -0.00058 0.00158 -0.00157
Sc1 0.00148 0.00002 0.00166
Sc2 0.00344 -0.00375 -0.00094
Fe1 0.00667 0.01256 0.00458
Fe2 -0.00175 0.00161 -0.00029
Cl1 -0.00201 0.00248 0.00016
Cl2 -0.00034 0.00217 0.00045
Cl3 -0.00048 0.00056 -0.00014
Cl4 -0.00002 0.00165 -0.00081
Tl1 -0.00418 0.00974 0.00158
Tl2 -0.00023 0.00216 -0.00108
Tl3 -0.00066 0.00176 0.00216
Tl4 0.00084 -0.00168 -0.00011
Tl5 -0.00013 -0.00072 -0.00003
Tl6 0.00010 0.00101 0.00011
Tl7 0.00206 0.00234 -0.00258
Tl8 -0.00010 -0.00263 -0.00069
Tl9 0.00036 -0.00051 0.00003
Tl10 -0.00023 -0.00093 0.00079
Tl11 -0.00053 -0.00033 -0.00026
Tl12 0.00011 -0.00197 -0.00137
Tl13 0.00003 0.00195 0.00037
Tl14 0.00003 -0.00083 0.00054
Tl15 -0.00010 0.00107 -0.00025
Tl16 0.00083 0.00010 0.00026

Br4 moved by 0.00025 -0.01500 0.00000; energy -267913.757849
Br1 -0.00258 -0.00092 -0.00168
Br2 0.00108 0.00240 -0.00018
Br3 0.00304 -0.00123 -0.00179
Br4 0.00548 0.04212 0.00339
Br5 -0.00571 -0.00720 0.00155
Br6 -0.00020 -0.00178 0.00023
Br7 0.00004 -0.00212 -0.00167
Br8 0.00009 0.00065 0.00032
Br9 -0.00031 0.00058 -0.00030
Br10 -0.00009 -0.00025 -0.00011
Br11 0.00286 -0.00066 0.00612
Br12 0.00078 -0.00229 -0.00125
Br13 -0.00008 -0.00113 0.00145
Br14 0.00178 0.00128 0.00038
Br15 0.00171 0.00094 -0.00004
Br16 -0.00062 0.00202 -0.00016
Br17 -0.00187 0.00059 0.00065
Br18 -0.00141 -0.00062 -0.00031
Br19 -0.00076 0.00143 -0.00148
Br20 -0.00012 -0.00224 -0.00482
Br21 0.00107 -0.00233 0.00293
Br22 -0.00051 -0.00079 -0.00003
Br23 -0.00038 -0.00259 -0.00221
Br24 0.00078 0.00160 0.00188
Sc1 0.00161 0.00148 0.00179
Sc2 0.00096 0.00450 -0.00025
Fe1 -0.00788 -0.01132 -0.00629
Fe2 -0.00166 0.00015 0.00018
Cl1 -0.00059 -0.00287 0.00142
Cl2 0.00043 -0.00083 0.00043
Cl3 -0.00092 -0.00176 0.00014
Cl4 0.00038 -0.00433 -0.00024
Tl1 0.00551 -0.01365 -0.00010
Tl2 0.00003 0.00165 -0.00313
Tl3 -0.00074 0.00209 0.00341
Tl4 0.00085 -0.00176 -0.00061
Tl5 -0.00017 -0.00036 0.00022
Tl6 0.00020 0.00043 -0.00037
Tl7 -0.00326 -0.00063 -0.00116
Tl8 -0.00004 0.00072 0.00001
Tl9 0.00123 -0.00131 0.00192
Tl10 -0.00059 0.00085 -0.00142
Tl11 -0.00041 0.00081 -0.00115
Tl12 0.00053 -0.00158 0.00040
Tl13 0.00070 0.00436 0.00074
Tl14 -0.00105 -0.00452 0.00062
Tl15 0.00000 -0.00148 0.00002
Tl16 0.00081 0.00189 0.00055

Br4 moved by -0.00006 -0.00003 0.01500; energy -267913.757872
Br1 -0.00258 -0.00061 -0.00115
Br2 0.00098 -0.00082 -0.00491
Br3 0.00305 -0.00103 -0.00116
Br4 -0.01943 -0.00227 -0.04085
Br5 -0.00056 0.00053 -0.00195
Br6 -0.00003 0.00003 -0.00084
Br7 0.00013 -0.00097 -0.00069
Br8 0.00002 0.00009 0.00153
Br9 -0.00016 0.00109 0.00046
Br10 0.00032 -0.00037 0.00094
Br11 0.00675 -0.00873 0.01214
Br12 0.00036 0.00025 -0.00073
Br13 -0.00013 -0.00080 0.00155
Br14 0.00153 0.00099 0.00102
Br15 0.00198 0.00054 0.00118
Br16 0.00089 0.00225 0.00191
Br17 -0.00116 0.00009 0.00244
Br18 -0.00116 -0.00028 -0.00018
Br19 -0.00116 0.00104 -0.00048
Br20 0.00246 0.00692 0.00643
Br21 0.00067 -0.00222 0.00204
Br22 -0.00076 -0.00026 0.00057
Br23 -0.00226 0.00151 0.00305
Br24 0.00160 -0.00096 0.00213
Sc1 0.00145 0.00046 0.00083
Sc2 0.00194 0.00042 0.00091
Fe1 0.01259 0.00743 0.01588
Fe2 -0.00194 0.00098 -0.00205
Cl1 -0.00167 -0.00126 0.00014
Cl2 0.00002 0.00073 -0.00014
Cl3 -0.00074 -0.00069 -0.00039
Cl4 0.00026 -0.00133 -0.00102
Tl1 -0.00021 -0.00029 0.00253
Tl2 0.00070 0.00091 0.00007
Tl3 -0.00073 0.00152 0.00177
Tl4 0.00087 -0.00156 -0.00127
Tl5 -0.00021 -0.00040 -0.00050
Tl6 0.00023 0.00046 -0.00114
Tl7 -0.00398 -0.00150 0.00214
Tl8 -0.00007 -0.00147 0.00023
Tl9 0.00084 -0.00107 0.00115
Tl10 -0.00066 0.00073 0.00010
Tl11 -0.00040 0.00118 -0.00147
Tl12 -0.00004 -0.00226 -0.00169
Tl13 0.00017 0.00255 0.00078
Tl14 -0.00082 -0.00266 0.00028
Tl15 0.00018 -0.00003 -0.00171
Tl16 0.00085 0.00114 0.00010

Br4 moved by 0.00006 0.00003 -0.01500; energy -267913.757868
Br1 -0.00247 -0.00064 -0.00214
Br2 -0.00145 0.00019 0.00338
Br3 0.00283 -0.00099 -0.00235
Br4 0.01829 0.00485 0.04076
Br5 0.00081 -0.00044 0.00298
Br6 -0.00066 -0.00095 0.00093
Br7 0.00005 -0.00235 -0.00200
Br8 0.00011 0.00097 -0.00150
Br9 -0.00035 0.00075 -0.00068
Br10 -0.00029 -0.00073 -0.00108
Br11 -0.00712 0.00635 -0.01098
Br12 0.00004 0.00043 0.00023
Br13 -0.00009 -0.00086 0.00111
Br14 0.00170 0.00096 -0.00029
Br15 0.00150 0.00079 -0.00076
Br16 -0.00055 0.00100 -0.00017
Br17 -0.00170 0.00003 -0.00085
Br18 -0.00137 -0.00023 -0.00063
Br19 -0.00050 0.00134 -0.00212
Br20 -0.00037 -0.00496 -0.00569
Br21 0.00022 -0.00154 -0.00004
Br22 -0.00056 -0.00024 0.00003
Br23 -0.00004 -0.00417 -0.00198
Br24 -0.00144 0.00422 -0.00188
Sc1 0.00164 0.00104 0.00262
Sc2 0.00247 0.00035 -0.00211
Fe1 -0.01319 -0.00578 -0.01746
Fe2 -0.00147 0.00078 0.00197
Cl1 -0.00094 0.00090 0.00140
Cl2 0.00006 0.00065 0.00103
Cl3 -0.00066 -0.00051 0.00038
Cl4 0.00009 -0.00139 0.00000
Tl1 0.00194 -0.00433 -0.00114
Tl2 -0.00098 0.00307 -0.00427
Tl3 -0.00067 0.00234 0.00381
Tl4 0.00082 -0.00189 0.00057
Tl5 -0.00009 -0.00069 0.00069
Tl6 0.00006 0.00099 0.00091
Tl7 0.00275 0.00314 -0.00587
Tl8 -0.00006 -0.00046 -0.00090
Tl9 0.00069 -0.00076 0.00072
Tl10 -0.00015 -0.00083 -0.00076
Tl11 -0.00053 -0.00069 0.00007
Tl12 0.00068 -0.00130 0.00073
Tl13 0.00056 0.00377 0.00029
Tl14 -0.00014 -0.00264 0.00083
Tl15 -0.00027 -0.00037 0.00148
Tl16 0.00079 0.00084 0.00073

Br5 moved by 0.01500 -0.00001 0.00000; energy -267913.757998
Br1 -0.00245 -0.00057 -0.00172
Br2 0.00023 -0.00648 -0.00063
Br3 0.00289 -0.00093 -0.00187
Br4 0.00508 0.00729 -0.00043
Br5 -0.02393 -0.00241 0.00647
Br6 -0.00029 -0.00041 0.00006
Br7 0.00009 -0.00157 -0.00136
Br8 0.00003 0.00034 0.00000
Br9 -0.00027 0.00091 -0.00019
Br10 0.00002 -0.00058 -0.00007
Br11 -0.00021 -0.00085 0.00036
Br12 0.00111 0.00145 0.00074
Br13 -0.00015 -0.00055 0.00095
Br14 0.00171 0.00096 0.00043
Br15 0.00172 0.00068 0.00015
Br16 0.00217 -0.00006 0.00348
Br17 -0.00151 0.00017 0.00108
Br18 -0.00106 -0.00008 -0.00074
Br19 -0.00083 0.00114 -0.00133
Br20 0.00414 0.00182 -0.00616
Br21 0.00042 -0.00169 0.00097
Br22 -0.00073 -0.00026 -0.00051
Br23 -0.00114 -0.00092 0.00050
Br24 0.00093 0.00137 -0.00056
Sc1 0.00148 0.00053 0.00207
Sc2 0.00217 -0.00030 -0.00092
Fe1 0.00503 0.00159 -0.00146
Fe2 -0.00173 0.00097 -0.00008
Cl1 -0.00140 -0.00002 0.00092
Cl2 0.00006 0.00095 0.00059
Cl3 -0.00018 -0.00101 0.00018
Cl4 -0.00019 -0.00093 -0.00059
Tl1 0.00559 -0.00036 0.00203
Tl2 0.00019 0.00205 -0.00227
Tl3 -0.00071 0.00181 0.00278
Tl4 0.00085 -0.00163 -0.00009
Tl5 -0.00013 -0.00051 0.00033
Tl6 0.00015 0.00066 -0.00010
Tl7 -0.00082 0.00086 -0.00189
Tl8 0.00024 -0.00241 -0.00158
Tl9 0.00060 -0.00079 0.00097
Tl10 0.00013 0.00031 -0.00106
Tl11 -0.00045 0.00027 -0.00065
Tl12 0.00061 -0.00186 -0.00061
Tl13 0.00032 0.00299 0.00058
Tl14 -0.00023 -0.00236 0.00102
Tl15 -0.00030 -0.00045 -0.00012
Tl16 0.00076 0.00086 0.00033

Br5 moved by -0.01500 0.00001 0.00000; energy -267913.757995
Br1 -0.00260 -0.00068 -0.00156
Br2 -0.00066 0.00583 -0.00097
Br3 0.00299 -0.00109 -0.00163
Br4 -0.00529 -0.00475 0.00087
Br5 0.02386 0.00261 -0.00563
Br6 -0.00041 -0.00049 0.00001
Br7 0.00009 -0.00173 -0.00131
Br8 0.00010 0.00071 0.00007
Br9 -0.00024 0.00093 -0.00003
Br10 0.00001 -0.00052 -0.00006
Br11 -0.00038 -0.00133 0.00052
Br12 -0.00070 -0.00073 -0.00121
Br13 -0.00006 -0.00110 0.00171
Br14 0.00153 0.00099 0.00031
Br15 0.00177 0.00065 0.00029
Br16 -0.00182 0.00327 -0.00172
Br17 -0.00134 -0.00004 0.00055
Br18 -0.00147 -0.00044 -0.00007
Br19 -0.00084 0.00123 -0.00126
Br20 -0.00203 -0.00003 0.00687
Br21 0.00047 -0.00207 0.00107
Br22 -0.00058 -0.00024 0.00112
Br23 -0.00120 -0.00165 0.00063
Br24 -0.00072 0.00180 0.00082
Sc1 0.00162 0.00096 0.00137
Sc2 0.00225 0.00104 -0.00028
Fe1 -0.00654 -0.00031 -0.00043
Fe2 -0.00169 0.00079 -0.00004
Cl1 -0.00121 -0.00033 0.00063
Cl2 0.00002 0.00042 0.00030
Cl3 -0.00122 -0.00019 -0.00019
Cl4 0.00053 -0.00175 -0.00045
Tl1 -0.00352 -0.00417 -0.00057
Tl2 -0.00048 0.00194 -0.00193
Tl3 -0.00069 0.00204 0.00278
Tl4 0.00085 -0.00181 -0.00061
Tl5 -0.00016 -0.00057 -0.00014
Tl6 0.00015 0.00078 -0.00016
Tl7 -0.00028 0.00092 -0.00192
Tl8 -0.00038 0.00051 0.00092
Tl9 0.00099 -0.00101 0.00097
Tl10 -0.00094 -0.00039 0.00040
Tl11 -0.00049 0.00021 -0.00075
Tl12 0.00003 -0.00170 -0.00037
Tl13 0.00041 0.00331 0.00052
Tl14 -0.00081 -0.00298 0.00019
Tl15 0.00021 0.00005 -0.00012
Tl16 0.00088 0.00111 0.00049

Br5 moved by -0.00025 0.01500 0.00000; energy -267913.757760
Br1 -0.00233 -0.00023 -0.00183
Br2 -0.00581 0.01440 0.00092
Br3 0.00271 -0.00045 -0.00219
Br4 0.00786 0.00865 0.00075
Br5 -0.00188 -0.05515 0.01186
Br6 -0.00038 0.00118 -0.00015
Br7 0.00011 -0.00099 -0.00123
Br8 -0.00012 -0.00046 -0.00017
Br9 -0.00030 0.00073 -0.00038
Br10 -0.00018 -0.00052 -0.00045
Br11 0.00058 0.00166 -0.00130
Br12 0.00137 0.00194 0.00155
Br13 -0.00017 0.00020 0.00022
Br14 0.00183 0.00091 0.00088
Br15 0.00161 0.00032 -0.00010
Br16 -0.00343 0.00167 -0.00239
Br17 -0.00145 0.00010 0.00121
Br18 -0.00037 0.00070 -0.00191
Br19 -0.00073 0.00102 -0.00151
Br20 0.00369 -0.00170 -0.00402
Br21 0.00049 -0.00100 0.00041
Br22 -0.00027 0.00036 0.00280
Br23 -0.00108 -0.00023 0.00085
Br24 0.00037 0.00022 0.00007
Sc1 0.00146 -0.00045 0.00305
Sc2 0.00192 -0.00255 -0.00091
Fe1 -0.00010 0.02173 -0.01160
Fe2 -0.00168 0.00161 0.00019
Cl1 -0.00159 0.00114 0.00120
Cl2 0.00042 0.00329 0.00077
Cl3 -0.00145 0.00204 -0.00009
Cl4 0.00011 -0.00088 0.00004
Tl1 -0.00020 0.00115 -0.00095
Tl2 -0.00053 -0.00030 -0.00214
Tl3 -0.00068 0.00127 0.00259
Tl4 0.00076 -0.00104 0.00017
Tl5 -0.00026 -0.00014 0.00021
Tl6 0.00010 0.00038 0.00007
Tl7 -0.00034 -0.00108 -0.00074
Tl8 -0.00061 0.00048 -0.00069
Tl9 0.00100 -0.00101 -0.00014
Tl10 -0.00143 -0.00042 0.00119
Tl11 -0.00040 -0.00117 -0.00050
Tl12 0.00029 -0.00049 -0.00027
Tl13 0.00041 0.00173 0.00060
Tl14 -0.00002 0.00142 0.00323
Tl15 -0.00020 -0.00026 0.00096
Tl16 0.00088 0.00021 -0.00014

Br5 moved by 0.00025 -0.01500 0.00000; energy -267913.757748
Br1 -0.00272 -0.00102 -0.00144
Br2 0.00562 -0.01549 -0.00256
Br3 0.00317 -0.00157 -0.00131
Br4 -0.00824 -0.00612 -0.00034
Br5 0.00240 0.05727 -0.01220
Br6 -0.00031 -0.00209 0.00021
Br7 0.00007 -0.00230 -0.00144
Br8 0.00024 0.00150 0.00024
Br9 -0.00021 0.00111 0.00016
Br10 0.00021 -0.00057 0.00032
Br11 -0.00118 -0.00388 0.00220
Br12 -0.00095 -0.00124 -0.00201
Br13 -0.00004 -0.00184 0.00244
Br14 0.00141 0.00105 -0.00014
Br15 0.00187 0.00101 0.00054
Br16 0.00382 0.00160 0.00412
Br17 -0.00141 0.00003 0.00042
Br18 -0.00216 -0.00121 0.00109
Br19 -0.00094 0.00135 -0.00107
Br20 -0.00162 0.00358 0.00457
Br21 0.00040 -0.00276 0.00164
Br22 -0.00104 -0.00086 -0.00216
Br23 -0.00126 -0.00232 0.00028
Br24 -0.00018 0.00296 0.00025
Sc1 0.00163 0.00193 0.00041
Sc2 0.00249 0.00332 -0.00028
Fe1 -0.00161 -0.02210 0.01114
Fe2 -0.00174 0.00015 -0.00032
Cl1 -0.00102 -0.00150 0.00034
Cl2 -0.00033 -0.00184 0.00012
Cl3 0.00003 -0.00322 0.00007
Cl4 0.00024 -0.00182 -0.00107
Tl1 0.00190 -0.00572 0.00241
Tl2 0.00025 0.00428 -0.00204
Tl3 -0.00072 0.00258 0.00297
Tl4 0.00093 -0.00240 -0.00089
Tl5 -0.00004 -0.00094 -0.00002
Tl6 0.00020 0.00106 -0.00033
Tl7 -0.00077 0.00285 -0.00308
Tl8 0.00041 -0.00229 0.00010
Tl9 0.00058 -0.00081 0.00208
Tl10 0.00062 0.00036 -0.00185
Tl11 -0.00054 0.00165 -0.00092
Tl12 0.00035 -0.00306 -0.00070
Tl13 0.00031 0.00458 0.00049
Tl14 -0.00106 -0.00687 -0.00219
Tl15 0.00010 -0.00015 -0.00121
Tl16 0.00076 0.00177 0.00096

Br5 moved by -0.00006 -0.00003 0.01500; energy -267913.757867
Br1 -0.00272 -0.00078 -0.00105
Br2 0.00068 -0.00045 -0.00406
Br3 0.00319 -0.00125 -0.00087
Br4 -0.00212 0.00027 -0.00227
Br5 0.00644 0.01287 -0.04173
Br6 -0.00027 -0.00074 -0.00061
Br7 0.00009 -0.00183 -0.00115
Br8 0.00010 0.00073 0.00087
Br9 -0.00016 0.00111 0.00063
Br10 0.00040 -0.00039 0.00095
Br11 -0.00094 -0.00358 0.00144
Br12 0.00123 0.00196 0.00015
Br13 -0.00003 -0.00161 0.00254
Br14 0.00192 0.00129 0.00202
Br15 0.00199 0.00061 0.00131
Br16 0.00498 -0.00099 0.00574
Br17 -0.00186 0.00052 0.00224
Br18 -0.00198 -0.00105 0.00118
Br19 -0.00119 0.00107 -0.00036
Br20 -0.00714 -0.00126 0.01453
Br21 0.00027 -0.00237 0.00147
Br22 -0.00065 -0.00035 0.00126
Br23 -0.00084 0.00132 -0.00016
Br24 -0.00060 0.00214 0.00041
Sc1 0.00159 0.00153 -0.00010
Sc2 0.00289 0.00117 0.00218
Fe1 -0.00145 -0.00899 0.01367
Fe2 -0.00156 0.00098 -0.00230
Cl1 -0.00116 -0.00050 0.00020
Cl2 -0.00033 -0.00069 -0.00068
Cl3 -0.00154 0.00007 -0.00052
Cl4 0.00027 -0.00176 -0.00187
Tl1 0.00171 -0.00370 0.00410
Tl2 -0.00015 0.00255 -0.00071
Tl3 -0.00070 0.00182 0.00219
Tl4 0.00080 -0.00178 -0.00145
Tl5 -0.00018 -0.00060 -0.00096
Tl6 0.00019 0.00048 -0.00117
Tl7 -0.00055 0.00165 -0.00145
Tl8 -0.00147 0.00076 0.00321
Tl9 0.00052 -0.00155 0.00185
Tl10 -0.00034 0.00011 -0.00003
Tl11 -0.00055 0.00067 -0.00128
Tl12 0.00002 -0.00241 -0.00192
Tl13 0.00010 0.00348 0.00088
Tl14 0.00019 -0.00238 0.00367
Tl15 -0.00002 0.00090 -0.00184
Tl16 0.00090 0.00096 -0.00015

Br5 moved by 0.00006 0.00003 -0.01500; energy -267913.757856
Br1 -0.00233 -0.00047 -0.00224
Br2 -0.00108 -0.00012 0.00247
Br3 0.00268 -0.00077 -0.00264
Br4 0.00196 0.00251 0.00268
Br5 -0.00586 -0.01166 0.04198
Br6 -0.00043 -0.00018 0.00069
Br7 0.00008 -0.00147 -0.00152
Br8 0.00002 0.00032 -0.00080
Br9 -0.00035 0.00072 -0.00086
Br10 -0.00036 -0.00071 -0.00108
Br11 0.00035 0.00138 -0.00053
Br12 -0.00081 -0.00126 -0.00063
Br13 -0.00019 -0.00003 0.00011
Br14 0.00131 0.00066 -0.00131
Br15 0.00150 0.00072 -0.00088
Br16 -0.00452 0.00417 -0.00393
Br17 -0.00098 -0.00041 -0.00064
Br18 -0.00054 0.00055 -0.00201
Br19 -0.00048 0.00131 -0.00224
Br20 0.00893 0.00300 -0.01356
Br21 0.00062 -0.00140 0.00055
Br22 -0.00066 -0.00015 -0.00069
Br23 -0.00151 -0.00395 0.00130
Br24 0.00081 0.00104 -0.00010
Sc1 0.00150 -0.00004 0.00357
Sc2 0.00153 -0.00039 -0.00340
Fe1 -0.00017 0.00918 -0.01500
Fe2 -0.00186 0.00077 0.00221
Cl1 -0.00144 0.00014 0.00135
Cl2 0.00042 0.00205 0.00159
Cl3 0.00014 -0.00129 0.00051
Cl4 0.00008 -0.00094 0.00086
Tl1 -0.00001 -0.00090 -0.00271
Tl2 -0.00013 0.00144 -0.00349
Tl3 -0.00069 0.00204 0.00338
Tl4 0.00090 -0.00166 0.00075
Tl5 -0.00012 -0.00048 0.00116
Tl6 0.00011 0.00097 0.00092
Tl7 -0.00055 0.00013 -0.00236
Tl8 0.00127 -0.00255 -0.00381
Tl9 0.00107 -0.00025 0.00007
Tl10 -0.00045 -0.00016 -0.00068
Tl11 -0.00039 -0.00018 -0.00012
Tl12 0.00062 -0.00116 0.00097
Tl13 0.00063 0.00284 0.00020
Tl14 -0.00128 -0.00310 -0.00267
Tl15 -0.00008 -0.00129 0.00161
Tl16 0.00074 0.00103 0.00099

Br6 moved by 0.01500 -0.00001 0.00000; energy -267913.758019
Br1 -0.00236 -0.00052 -0.00197
Br2 0.00139 -0.00156 -0.00166
Br3 0.00283 -0.00087 -0.00212
Br4 0.00020 0.00121 0.00053
Br5 0.00020 0.00004 0.00059
Br6 -0.02062 -0.00358 0.00501
Br7 -0.00006 -0.00150 -0.00144
Br8 0.00005 0.00049 0.00001
Br9 -0.00027 0.00074 -0.00050
Br10 -0.00005 -0.00056 -0.00026
Br11 -0.00057 -0.00096 0.00056
Br12 0.00067 0.00186 -0.00146
Br13 0.00113 -0.00120 0.00008
Br14 0.00169 0.00099 0.00034
Br15 0.00175 0.00066 0.00004
Br16 0.00015 0.00157 0.00082
Br17 -0.00148 0.00022 0.00061
Br18 -0.00204 -0.00092 -0.00111
Br19 -0.00082 0.00124 -0.00148
Br20 0.00104 0.00102 0.00023
Br21 0.00050 -0.00186 0.00070
Br22 -0.00058 -0.00029 -0.00010
Br23 0.00017 -0.00077 0.00039
Br24 0.00007 0.00183 0.00036
Sc1 0.00119 0.00020 0.00272
Sc2 0.00779 0.00130 -0.00202
Fe1 -0.00102 0.00045 -0.00070
Fe2 -0.00167 0.00081 0.00021
Cl1 0.00142 0.00010 -0.00322
Cl2 0.00621 0.00830 0.00014
Cl3 0.00061 -0.00342 0.00547
Cl4 -0.00080 -0.00321 0.00032
Tl1 0.00094 -0.00237 0.00038
Tl2 -0.00111 0.00265 -0.00211
Tl3 -0.00075 0.00163 0.00313
Tl4 0.00084 -0.00150 -0.00030
Tl5 -0.00009 -0.00042 0.00052
Tl6 0.00012 0.00069 0.00013
Tl7 -0.00042 0.00162 -0.00107
Tl8 -0.00063 -0.00105 0.00033
Tl9 0.00070 -0.00067 0.00041
Tl10 -0.00010 -0.00020 -0.00114
Tl11 -0.00080 0.00032 -0.00028
Tl12 0.00027 -0.00187 -0.00008
Tl13 0.00375 0.00135 -0.00229
Tl14 -0.00054 -0.00284 0.00033
Tl15 0.00000 -0.00017 0.00013
Tl16 0.00107 0.00104 0.00082

Br6 moved by -0.01500 0.00001 0.00000; energy -267913.758030
Br1 -0.00269 -0.00073 -0.00131
Br2 -0.00176 0.00097 0.00006
Br3 0.00305 -0.00114 -0.00138
Br4 -0.00040 0.00150 -0.00011
Br5 0.00008 0.00012 0.00043
Br6 0.01972 0.00284 -0.00486
Br7 0.00024 -0.00180 -0.00123
Br8 0.00008 0.00056 0.00006
Br9 -0.00024 0.00110 0.00028
Br10 0.00008 -0.00053 0.00014
Br11 -0.00002 -0.00124 0.00036
Br12 -0.00027 -0.00112 0.00093
Br13 -0.00132 -0.00046 0.00256
Br14 0.00155 0.00096 0.00039
Br15 0.00174 0.00067 0.00040
Br16 0.00022 0.00168 0.00090
Br17 -0.00138 -0.00010 0.00100
Br18 -0.00051 0.00040 0.00029
Br19 -0.00085 0.00113 -0.00111
Br20 0.00100 0.00082 0.00039
Br21 0.00039 -0.00190 0.00132
Br22 -0.00074 -0.00021 0.00070
Br23 -0.00250 -0.00179 0.00071
Br24 0.00013 0.00136 -0.00006
Sc1 0.00190 0.00129 0.00074
Sc2 -0.00333 -0.00051 0.00084
Fe1 -0.00049 0.00081 -0.00123
Fe2 -0.00175 0.00095 -0.00032
Cl1 -0.00400 -0.00052 0.00481
Cl2 -0.00619 -0.00710 0.00078
Cl3 -0.00206 0.00218 -0.00544
Cl4 0.00112 0.00056 -0.00134
Tl1 0.00078 -0.00222 0.00105
Tl2 0.00094 0.00137 -0.00205
Tl3 -0.00065 0.00223 0.00244
Tl4 0.00085 -0.00194 -0.00041
Tl5 -0.00020 -0.00067 -0.00032
Tl6 0.00018 0.00076 -0.00038
Tl7 -0.00070 0.00015 -0.00277
Tl8 0.00050 -0.00089 -0.00100
Tl9 0.00088 -0.00117 0.00155
Tl10 -0.00072 0.00010 0.00049
Tl11 -0.00013 0.00017 -0.00113
Tl12 0.00036 -0.00169 -0.00089
Tl13 -0.00286 0.00486 0.00320
Tl14 -0.00050 -0.00251 0.00089
Tl15 -0.00009 -0.00023 -0.00037
Tl16 0.00057 0.00095 0.00001

Br6 moved by -0.00025 0.01500 0.00000; energy -267913.757720
Br1 -0.00264 -0.00101 -0.00179
Br2 -0.00302 0.00403 0.00168
Br3 0.00297 -0.00141 -0.00190
Br4 0.00018 0.00267 0.00070
Br5 0.00018 0.00172 0.00023
Br6 -0.00306 -0.06012 0.02404
Br7 0.00018 -0.00276 -0.00165
Br8 0.00013 0.00113 0.00018
Br9 -0.00026 0.00101 -0.00021
Br10 -0.00001 -0.00086 -0.00033
Br11 -0.00036 -0.00112 0.00077
Br12 0.00057 0.00646 -0.00533
Br13 -0.00091 -0.00087 0.00215
Br14 0.00213 0.00141 -0.00029
Br15 0.00180 0.00126 -0.00016
Br16 0.00015 0.00305 0.00104
Br17 -0.00224 0.00059 -0.00036
Br18 -0.00100 -0.00017 0.00016
Br19 -0.00071 0.00153 -0.00165
Br20 0.00075 0.00202 0.00075
Br21 0.00093 -0.00379 0.00309
Br22 -0.00082 -0.00029 -0.00067
Br23 -0.00031 -0.00190 -0.00019
Br24 -0.00038 0.00493 0.00074
Sc1 0.00192 0.00197 0.00138
Sc2 0.00502 0.02512 -0.01231
Fe1 -0.00014 -0.00129 -0.00272
Fe2 -0.00173 -0.00014 0.00084
Cl1 0.00162 -0.00348 -0.00232
Cl2 0.00851 0.00688 0.00066
Cl3 -0.00552 -0.00121 -0.00660
Cl4 -0.00311 0.00891 0.00096
Tl1 0.00108 -0.00486 0.00032
Tl2 -0.00001 0.00490 -0.00423
Tl3 -0.00068 0.00281 0.00327
Tl4 0.00093 -0.00239 -0.00015
Tl5 -0.00014 -0.00084 0.00027
Tl6 0.00020 0.00100 -0.00004
Tl7 -0.00055 0.00515 -0.00184
Tl8 0.00008 -0.00240 0.00104
Tl9 0.00141 0.00050 -0.00109
Tl10 -0.00041 -0.00204 -0.00180
Tl11 -0.00070 0.00139 0.00011
Tl12 0.00012 -0.00292 0.00021
Tl13 -0.00212 0.00784 0.00088
Tl14 -0.00056 -0.00358 0.00075
Tl15 -0.00026 -0.00070 -0.00052
Tl16 0.00080 0.00188 0.00195

Br6 moved by 0.00025 -0.01500 0.00000; energy -267913.757725
Br1 -0.00241 -0.00024 -0.00148
Br2 0.00255 -0.00457 -0.00322
Br3 0.00291 -0.00061 -0.00159
Br4 -0.00036 0.00003 -0.00028
Br5 0.00010 -0.00156 0.00079
Br6 0.00275 0.06087 -0.02544
Br7 0.00000 -0.00055 -0.00100
Br8 0.00000 -0.00008 -0.00011
Br9 -0.00025 0.00084 0.00000
Br10 0.00005 -0.00024 0.00020
Br11 -0.00023 -0.00111 0.00013
Br12 -0.00017 -0.00583 0.00487
Br13 0.00068 -0.00078 0.00053
Br14 0.00112 0.00054 0.00102
Br15 0.00168 0.00008 0.00060
Br16 0.00022 0.00020 0.00068
Br17 -0.00062 -0.00046 0.00196
Br18 -0.00152 -0.00034 -0.00095
Br19 -0.00095 0.00085 -0.00094
Br20 0.00130 -0.00019 -0.00012
Br21 -0.00004 0.00002 -0.00105
Br22 -0.00050 -0.00021 0.00128
Br23 -0.00201 -0.00071 0.00132
Br24 0.00057 -0.00170 -0.00043
Sc1 0.00117 -0.00048 0.00204
Sc2 -0.00098 -0.02612 0.01265
Fe1 -0.00137 0.00259 0.00078
Fe2 -0.00169 0.00189 -0.00094
Cl1 -0.00422 0.00317 0.00383
Cl2 -0.00860 -0.00559 0.00022
Cl3 0.00413 0.00008 0.00659
Cl4 0.00354 -0.01188 -0.00200
Tl1 0.00063 0.00029 0.00111
Tl2 -0.00028 -0.00088 0.00007
Tl3 -0.00072 0.00105 0.00228
Tl4 0.00077 -0.00106 -0.00056
Tl5 -0.00016 -0.00025 -0.00009
Tl6 0.00010 0.00046 -0.00021
Tl7 -0.00055 -0.00328 -0.00185
Tl8 -0.00021 0.00045 -0.00172
Tl9 0.00020 -0.00213 0.00286
Tl10 -0.00039 0.00192 0.00117
Tl11 -0.00023 -0.00089 -0.00152
Tl12 0.00052 -0.00065 -0.00120
Tl13 0.00296 -0.00158 0.00011
Tl14 -0.00048 -0.00176 0.00047
Tl15 0.00016 0.00030 0.00027
Tl16 0.00084 0.00009 -0.00113

Br6 moved by -0.00006 -0.00003 0.01500; energy -267913.757818
Br1 -0.00294 -0.00063 -0.00038
Br2 0.00009 0.00003 -0.00198
Br3 0.00324 -0.00119 -0.00040
Br4 -0.00024 0.00114 -0.00068
Br5 0.00017 -0.00011 -0.00014
Br6 0.00465 0.02495 -0.04776
Br7 0.00002 -0.00127 0.00206
Br8 0.00010 0.00046 0.00026
Br9 -0.00023 0.00127 0.00099
Br10 0.00026 -0.00025 0.00084
Br11 -0.00040 -0.00066 0.00002
Br12 0.00004 -0.00351 0.00294
Br13 -0.00146 -0.00031 0.00303
Br14 0.00113 0.00067 0.00103
Br15 0.00189 0.00053 0.00107
Br16 -0.00052 0.00258 0.00059
Br17 -0.00089 -0.00048 0.00199
Br18 -0.00059 0.00038 0.00041
Br19 -0.00107 0.00093 -0.00057
Br20 0.00105 0.00061 0.00007
Br21 0.00072 -0.00238 0.00368
Br22 -0.00056 -0.00067 0.00130
Br23 -0.00200 -0.00228 0.00067
Br24 0.00023 -0.00069 -0.00055
Sc1 0.00189 0.00009 -0.00112
Sc2 -0.00086 -0.01525 0.01898
Fe1 -0.00045 0.00076 0.00069
Fe2 -0.00171 0.00145 -0.00157
Cl1 -0.00541 -0.00098 0.00670
Cl2 -0.00250 0.00030 -0.00376
Cl3 0.00581 -0.00542 0.00944
Cl4 0.00120 -0.00187 -0.00408
Tl1 0.00060 -0.00179 0.00201
Tl2 0.00103 0.00074 0.00202
Tl3 -0.00058 0.00207 0.00147
Tl4 0.00080 -0.00177 -0.00086
Tl5 -0.00026 -0.00068 -0.00101
Tl6 0.00024 0.00056 -0.00178
Tl7 -0.00079 0.00390 0.00418
Tl8 -0.00037 0.00030 0.00025
Tl9 0.00009 -0.00093 0.00265
Tl10 -0.00057 -0.00020 0.00069
Tl11 -0.00045 -0.00018 -0.00244
Tl12 0.00049 -0.00132 -0.00158
Tl13 -0.00099 0.00257 0.00220
Tl14 -0.00036 -0.00191 0.00126
Tl15 -0.00046 -0.00088 -0.00122
Tl16 0.00087 0.00133 -0.00162

Br6 moved by 0.00006 0.00003 -0.01500; energy -267913.757822
Br1 -0.00211 -0.00063 -0.00290
Br2 -0.00045 -0.00073 0.00036
Br3 0.00263 -0.00083 -0.00311
Br4 0.00004 0.00153 0.00109
Br5 0.00012 0.00025 0.00116
Br6 -0.00541 -0.02499 0.04688
Br7 0.00016 -0.00204 -0.00484
Br8 0.00002 0.00059 -0.00018
Br9 -0.00028 0.00057 -0.00121
Br10 -0.00023 -0.00085 -0.00097
Br11 -0.00019 -0.00155 0.00087
Br12 0.00036 0.00422 -0.00343
Br13 0.00126 -0.00135 -0.00038
Br14 0.00211 0.00128 -0.00029
Br15 0.00159 0.00081 -0.00064
Br16 0.00088 0.00068 0.00112
Br17 -0.00196 0.00060 -0.00037
Br18 -0.00194 -0.00090 -0.00121
Br19 -0.00059 0.00145 -0.00202
Br20 0.00100 0.00122 0.00054
Br21 0.00017 -0.00139 -0.00164
Br22 -0.00075 0.00016 -0.00070
Br23 -0.00032 -0.00028 0.00047
Br24 -0.00004 0.00392 0.00086
Sc1 0.00119 0.00142 0.00458
Sc2 0.00504 0.01486 -0.01963
Fe1 -0.00106 0.00053 -0.00258
Fe2 -0.00170 0.00030 0.00146
Cl1 0.00271 0.00057 -0.00505
Cl2 0.00264 0.00114 0.00464
Cl3 -0.00706 0.00408 -0.00926
Cl4 -0.00086 -0.00075 0.00305
Tl1 0.00111 -0.00279 -0.00058
Tl2 -0.00130 0.00327 -0.00620
Tl3 -0.00082 0.00178 0.00409
Tl4 0.00089 -0.00167 0.00015
Tl5 -0.00004 -0.00040 0.00120
Tl6 0.00007 0.00088 0.00154
Tl7 -0.00031 -0.00186 -0.00764
Tl8 0.00024 -0.00224 -0.00091
Tl9 0.00150 -0.00079 -0.00078
Tl10 -0.00025 0.00010 -0.00135
Tl11 -0.00048 0.00067 0.00104
Tl12 0.00015 -0.00224 0.00061
Tl13 0.00182 0.00368 -0.00120
Tl14 -0.00069 -0.00344 -0.00006
Tl15 0.00036 0.00047 0.00097
Tl16 0.00077 0.00065 0.00244

Br7 moved by 0.01500 -0.00001 0.00000; energy -267913.758018
Br1 -0.00112 -0.00338 -0.00742
Br2 -0.00021 -0.00013 -0.00059
Br3 0.00555 -0.00101 0.00171
Br4 -0.00005 0.00139 0.00025
Br5 0.00014 0.00009 0.00052
Br6 -0.00050 -0.00037 -0.00004
Br7 -0.02111 -0.00761 -0.00473
Br8 0.00012 0.00060 0.00002
Br9 0.00026 0.00249 0.00116
Br10 -0.00020 -0.00039 -0.00024
Br11 -0.00035 -0.00109 0.00066
Br12 0.00020 0.00018 0.00005
Br13 0.00631 0.00688 0.00155
Br14 0.00198 0.00099 0.00004
Br15 0.00175 0.00082 0.00026
Br16 0.00020 0.00168 0.00101
Br17 0.00016 -0.00052 0.00154
Br18 -0.00205 -0.00211 -0.00105
Br19 -0.00084 0.00114 -0.00129
Br20 0.00103 0.00093 0.00048
Br21 0.00047 -0.00186 0.00129
Br22 -0.00053 -0.00034 0.00064
Br23 0.00020 -0.00049 0.00119
Br24 0.00005 0.00183 0.00002
Sc1 0.00719 0.00296 0.00344
Sc2 0.00194 -0.00002 -0.00142
Fe1 -0.00070 0.00051 -0.00121
Fe2 -0.00190 0.00054 -0.00016
Cl1 -0.00139 -0.00009 0.00108
Cl2 0.00107 0.00035 0.00137
Cl3 -0.00057 -0.00053 0.00028
Cl4 -0.00056 -0.00193 0.00003
Tl1 0.00085 -0.00215 0.00069
Tl2 -0.00020 0.00174 -0.00254
Tl3 -0.00054 0.00258 0.00260
Tl4 0.00093 -0.00187 -0.00004
Tl5 -0.00066 -0.00063 -0.00061
Tl6 0.00044 0.00134 -0.00068
Tl7 -0.00059 0.00088 -0.00216
Tl8 -0.00003 -0.00085 -0.00071
Tl9 0.00069 -0.00104 0.00119
Tl10 -0.00009 -0.00029 0.00043
Tl11 -0.00078 0.00033 -0.00103
Tl12 0.00027 -0.00187 -0.00085
Tl13 0.00251 0.00238 0.00266
Tl14 -0.00052 -0.00292 0.00082
Tl15 0.00001 -0.00018 -0.00032
Tl16 0.00111 0.00103 0.00013

Br7 moved by -0.01500 0.00001 0.00000; energy -267913.758017
Br1 -0.00398 0.00210 0.00410
Br2 -0.00016 -0.00053 -0.00102
Br3 0.00035 -0.00106 -0.00526
Br4 -0.00015 0.00130 0.00017
Br5 0.00014 0.00005 0.00050
Br6 -0.00020 -0.00055 0.00011
Br7 0.02106 0.00444 0.00205
Br8 0.00000 0.00045 0.00005
Br9 -0.00077 -0.00060 -0.00133
Br10 0.00023 -0.00070 0.00010
Br11 -0.00024 -0.00112 0.00024
Br12 0.00020 0.00051 -0.00054
Br13 -0.00661 -0.00872 0.00109
Br14 0.00125 0.00098 0.00069
Br15 0.00173 0.00052 0.00017
Br16 0.00017 0.00157 0.00071
Br17 -0.00301 0.00070 0.00007
Br18 -0.00051 0.00164 0.00023
Br19 -0.00082 0.00124 -0.00130
Br20 0.00101 0.00090 0.00015
Br21 0.00042 -0.00190 0.00076
Br22 -0.00079 -0.00016 -0.00003
Br23 -0.00252 -0.00207 -0.00002
Br24 0.00014 0.00136 0.00028
Sc1 -0.00404 -0.00144 -0.00001
Sc2 0.00247 0.00077 0.00021
Fe1 -0.00081 0.00076 -0.00070
Fe2 -0.00151 0.00120 0.00006
Cl1 -0.00122 -0.00027 0.00047
Cl2 -0.00098 0.00101 -0.00047
Cl3 -0.00083 -0.00068 -0.00029
Cl4 0.00090 -0.00077 -0.00105
Tl1 0.00086 -0.00242 0.00075
Tl2 -0.00009 0.00225 -0.00165
Tl3 -0.00067 0.00132 0.00293
Tl4 0.00076 -0.00159 -0.00066
Tl5 0.00037 -0.00046 0.00081
Tl6 -0.00014 0.00010 0.00044
Tl7 -0.00052 0.00091 -0.00167
Tl8 -0.00010 -0.00108 0.00003
Tl9 0.00089 -0.00080 0.00072
Tl10 -0.00073 0.00019 -0.00107
Tl11 -0.00015 0.00016 -0.00038
Tl12 0.00037 -0.00170 -0.00013
Tl13 -0.00168 0.00387 -0.00144
Tl14 -0.00052 -0.00243 0.00039
Tl15 -0.00010 -0.00022 0.00008
Tl16 0.00053 0.00096 0.00068

Br7 moved by -0.00025 0.01500 0.00000; energy -267913.757708
Br1 -0.00684 -0.00127 0.00497
Br2 -0.00099 0.00024 0.00041
Br3 0.00528 -0.00399 0.00072
Br4 0.00046 0.00182 0.00090
Br5 0.00022 0.00073 0.00033
Br6 -0.00019 -0.00157 0.00041
Br7 -0.00539 -0.06047 -0.02661
Br8 0.00012 0.00216 0.00029
Br9 0.00004 0.00678 0.00480
Br10 0.00005 -0.00061 -0.00043
Br11 -0.00034 -0.00146 0.00076
Br12 0.00019 0.00044 -0.00005
Br13 0.00820 0.00474 0.00084
Br14 0.00201 0.00247 -0.00031
Br15 0.00147 0.00174 -0.00020
Br16 0.00029 0.00196 0.00122
Br17 -0.00390 0.00395 -0.00148
Br18 -0.00371 0.00943 -0.00207
Br19 -0.00083 0.00254 -0.00144
Br20 0.00109 0.00148 0.00073
Br21 0.00085 -0.00364 -0.00067
Br22 -0.00084 -0.00022 0.00124
Br23 0.00004 -0.00165 0.00153
Br24 -0.00033 0.00501 -0.00035
Sc1 0.00534 0.02738 0.01417
Sc2 0.00247 0.00166 -0.00040
Fe1 -0.00080 -0.00042 -0.00189
Fe2 -0.00114 -0.00101 0.00177
Cl1 -0.00130 -0.00055 0.00097
Cl2 -0.00062 0.00058 -0.00021
Cl3 -0.00077 -0.00097 0.00018
Cl4 0.00046 -0.00138 -0.00108
Tl1 0.00096 -0.00293 0.00051
Tl2 -0.00011 0.00284 -0.00262
Tl3 -0.00039 0.00471 0.00504
Tl4 0.00098 -0.00427 -0.00012
Tl5 0.00000 -0.00187 -0.00109
Tl6 0.00004 0.00408 0.00080
Tl7 -0.00051 0.00115 -0.00211
Tl8 -0.00005 -0.00122 -0.00056
Tl9 0.00114 0.00004 0.00273
Tl10 -0.00048 -0.00184 0.00117
Tl11 -0.00062 0.00130 -0.00155
Tl12 0.00013 -0.00282 -0.00117
Tl13 -0.00163 0.00755 0.00019
Tl14 -0.00055 -0.00367 0.00050
Tl15 -0.00022 -0.00063 0.00019
Tl16 0.00073 0.00168 -0.00098

Br7 moved by 0.00025 -0.01500 0.00000; energy -267913.757749
Br1 0.00179 0.00009 -0.00824
Br2 0.00061 -0.00090 -0.00200
Br3 0.00060 0.00202 -0.00418
Br4 -0.00065 0.00087 -0.00048
Br5 0.00006 -0.00058 0.00069
Br6 -0.00050 0.00065 -0.00036
Br7 0.00604 0.05893 0.02539
Br8 0.00001 -0.00110 -0.00022
Br9 -0.00054 -0.00499 -0.00505
Br10 -0.00002 -0.00050 0.00031
Br11 -0.00025 -0.00076 0.00015
Br12 0.00021 0.00026 -0.00045
Br13 -0.00857 -0.00647 0.00182
Br14 0.00125 -0.00049 0.00103
Br15 0.00201 -0.00040 0.00063
Br16 0.00008 0.00129 0.00050
Br17 0.00096 -0.00373 0.00305
Br18 0.00124 -0.01021 0.00127
Br19 -0.00083 -0.00016 -0.00115
Br20 0.00096 0.00035 -0.00011
Br21 0.00004 -0.00014 0.00269
Br22 -0.00048 -0.00028 -0.00064
Br23 -0.00236 -0.00096 -0.00040
Br24 0.00052 -0.00178 0.00065
Sc1 -0.00270 -0.02773 -0.01229
Sc2 0.00194 -0.00091 -0.00077
Fe1 -0.00072 0.00168 -0.00004
Fe2 -0.00227 0.00278 -0.00186
Cl1 -0.00131 0.00018 0.00057
Cl2 0.00069 0.00080 0.00108
Cl3 -0.00063 -0.00023 -0.00019
Cl4 -0.00010 -0.00131 0.00004
Tl1 0.00076 -0.00165 0.00092
Tl2 -0.00017 0.00116 -0.00156
Tl3 -0.00101 -0.00081 0.00050
Tl4 0.00071 0.00083 -0.00058
Tl5 -0.00029 0.00077 0.00129
Tl6 0.00026 -0.00255 -0.00115
Tl7 -0.00059 0.00064 -0.00170
Tl8 -0.00008 -0.00073 -0.00012
Tl9 0.00045 -0.00168 -0.00062
Tl10 -0.00033 0.00172 -0.00182
Tl11 -0.00032 -0.00080 0.00014
Tl12 0.00051 -0.00075 0.00020
Tl13 0.00245 -0.00129 0.00101
Tl14 -0.00050 -0.00167 0.00072
Tl15 0.00012 0.00023 -0.00044
Tl16 0.00091 0.00029 0.00180

Br7 moved by -0.00006 -0.00003 0.01500; energy -267913.757811
Br1 -0.00891 0.00421 0.00856
Br2 -0.00068 0.00027 0.00039
Br3 0.00623 -0.00050 0.00343
Br4 0.00039 0.00169 0.00086
Br5 0.00012 0.00018 0.00069
Br6 -0.00045 -0.00078 0.00354
Br7 -0.00327 -0.02709 -0.04725
Br8 0.00004 0.00078 -0.00061
Br9 -0.00020 0.00453 0.00285
Br10 0.00001 -0.00105 -0.00052
Br11 -0.00054 -0.00140 0.00140
Br12 0.00018 0.00002 0.00090
Br13 0.00174 -0.00082 -0.00254
Br14 0.00181 0.00121 -0.00048
Br15 0.00172 0.00100 0.00000
Br16 0.00040 0.00189 0.00154
Br17 -0.00171 -0.00023 -0.00025
Br18 -0.00200 -0.00010 -0.00360
Br19 -0.00022 0.00038 -0.00159
Br20 0.00091 0.00110 0.00113
Br21 0.00027 -0.00174 0.00336
Br22 -0.00084 0.00032 0.00141
Br23 0.00020 -0.00020 0.00089
Br24 -0.00003 0.00385 -0.00042
Sc1 0.00494 0.01587 0.02041
Sc2 0.00192 0.00121 -0.00345
Fe1 -0.00075 0.00002 -0.00243
Fe2 -0.00197 0.00072 0.00156
Cl1 -0.00165 -0.00005 0.00215
Cl2 0.00137 0.00008 0.00207
Cl3 -0.00026 -0.00065 0.00122
Cl4 -0.00058 -0.00210 0.00033
Tl1 0.00091 -0.00231 0.00022
Tl2 -0.00025 0.00179 -0.00347
Tl3 -0.00237 0.00309 0.00695
Tl4 0.00108 -0.00217 0.00086
Tl5 0.00016 -0.00189 0.00085
Tl6 0.00060 -0.00075 0.00431
Tl7 -0.00066 0.00103 -0.00365
Tl8 0.00002 -0.00080 -0.00153
Tl9 0.00133 -0.00081 0.00263
Tl10 -0.00027 0.00003 0.00055
Tl11 -0.00043 0.00086 -0.00247
Tl12 0.00018 -0.00228 -0.00149
Tl13 0.00117 0.00413 0.00208
Tl14 -0.00066 -0.00346 0.00125
Tl15 0.00028 0.00039 -0.00108
Tl16 0.00071 0.00053 -0.00157

Br7 moved by 0.00006 0.00003 -0.01500; energy -267913.757846
Br1 0.00403 -0.00562 -0.01207
Br2 0.00030 -0.00093 -0.00199
Br3 -0.00043 -0.00155 -0.00702
Br4 -0.00058 0.00101 -0.00045
Br5 0.00017 -0.00003 0.00032
Br6 -0.00025 -0.00013 -0.00336
Br7 0.00338 0.02469 0.04543
Br8 0.00009 0.00026 0.00067
Br9 -0.00030 -0.00268 -0.00307
Br10 0.00003 -0.00005 0.00041
Br11 -0.00006 -0.00081 -0.00049
Br12 0.00022 0.00067 -0.00138
Br13 -0.00189 -0.00077 0.00520
Br14 0.00142 0.00073 0.00121
Br15 0.00176 0.00033 0.00045
Br16 -0.00002 0.00137 0.00019
Br17 -0.00113 0.00031 0.00188
Br18 -0.00054 -0.00034 0.00278
Br19 -0.00145 0.00201 -0.00099
Br20 0.00114 0.00073 -0.00050
Br21 0.00063 -0.00203 -0.00133
Br22 -0.00047 -0.00083 -0.00080
Br23 -0.00250 -0.00236 0.00024
Br24 0.00023 -0.00063 0.00071
Sc1 -0.00209 -0.01548 -0.01746
Sc2 0.00249 -0.00044 0.00224
Fe1 -0.00076 0.00125 0.00051
Fe2 -0.00145 0.00105 -0.00171
Cl1 -0.00096 -0.00031 -0.00060
Cl2 -0.00127 0.00128 -0.00117
Cl3 -0.00114 -0.00055 -0.00122
Cl4 0.00092 -0.00060 -0.00136
Tl1 0.00080 -0.00227 0.00121
Tl2 -0.00003 0.00219 -0.00072
Tl3 0.00100 0.00079 -0.00138
Tl4 0.00061 -0.00128 -0.00156
Tl5 -0.00046 0.00081 -0.00068
Tl6 -0.00030 0.00240 -0.00486
Tl7 -0.00045 0.00075 -0.00018
Tl8 -0.00015 -0.00113 0.00085
Tl9 0.00026 -0.00091 -0.00063
Tl10 -0.00055 -0.00013 -0.00117
Tl11 -0.00051 -0.00038 0.00105
Tl12 0.00046 -0.00129 0.00050
Tl13 -0.00034 0.00213 -0.00088
Tl14 -0.00039 -0.00189 -0.00001
Tl15 -0.00038 -0.00080 0.00083
Tl16 0.00093 0.00146 0.00238

Br8 moved by 0.01500 -0.00001 0.00000; energy -267913.757987
Br1 -0.00206 -0.00108 -0.00183
Br2 -0.00029 -0.00021 -0.00109
Br3 0.00286 -0.00086 -0.00190
Br4 -0.00001 0.00132 0.00016
Br5 0.00011 -0.00011 0.00055
Br6 -0.00036 -0.00039 0.00008
Br7 0.00015 -0.00159 -0.00136
Br8 -0.02523 -0.00082 -0.00538
Br9 0.00054 0.00206 -0.00101
Br10 0.00010 -0.00027 0.00003
Br11 -0.00029 -0.00113 0.00046
Br12 0.00018 0.00034 -0.00018
Br13 -0.00005 -0.00057 0.00123
Br14 0.00698 0.00678 0.00086
Br15 0.00492 0.00158 0.00676
Br16 0.00019 0.00157 0.00089
Br17 -0.00077 -0.00637 0.00069
Br18 -0.00148 0.00008 -0.00026
Br19 0.00095 -0.00042 -0.00369
Br20 0.00100 0.00093 0.00037
Br21 0.00043 -0.00168 0.00105
Br22 -0.00069 -0.00033 0.00109
Br23 -0.00113 -0.00088 0.00064
Br24 0.00086 0.00133 0.00096
Sc1 0.00153 0.00007 0.00197
Sc2 0.00216 0.00020 -0.00089
Fe1 -0.00078 0.00073 -0.00093
Fe2 0.00404 0.00171 0.00040
Cl1 -0.00135 -0.00012 0.00087
Cl2 0.00001 0.00086 0.00072
Cl3 -0.00063 -0.00056 0.00007
Cl4 0.00033 -0.00119 -0.00026
Tl1 0.00085 -0.00223 0.00043
Tl2 -0.00015 0.00191 -0.00211
Tl3 -0.00035 0.00200 0.00293
Tl4 0.00672 0.00008 -0.00187
Tl5 0.00015 -0.00195 0.00150
Tl6 -0.00014 0.00074 -0.00011
Tl7 -0.00056 0.00084 -0.00194
Tl8 -0.00005 -0.00095 -0.00056
Tl9 0.00059 -0.00078 0.00092
Tl10 -0.00002 -0.00008 -0.00020
Tl11 -0.00045 0.00028 -0.00074
Tl12 0.00059 -0.00188 -0.00034
Tl13 0.00032 0.00299 0.00047
Tl14 -0.00020 -0.00235 0.00014
Tl15 -0.00029 -0.00047 -0.00012
Tl16 0.00076 0.00087 0.00051

Br8 moved by -0.01500 0.00001 0.00000; energy -267913.757988
Br1 -0.00299 -0.00018 -0.00145
Br2 -0.00009 -0.00045 -0.00053
Br3 0.00302 -0.00115 -0.00160
Br4 -0.00018 0.00137 0.00025
Br5 0.00018 0.00025 0.00047
Br6 -0.00033 -0.00052 0.00000
Br7 0.00003 -0.00170 -0.00131
Br8 0.02490 0.00196 0.00563
Br9 -0.00103 -0.00019 0.00077
Br10 -0.00006 -0.00080 -0.00013
Br11 -0.00030 -0.00108 0.00044
Br12 0.00022 0.00035 -0.00031
Br13 -0.00016 -0.00108 0.00143
Br14 -0.00375 -0.00499 -0.00014
Br15 -0.00137 -0.00029 -0.00640
Br16 0.00018 0.00167 0.00083
Br17 -0.00214 0.00648 0.00092
Br18 -0.00107 -0.00058 -0.00055
Br19 -0.00264 0.00277 0.00106
Br20 0.00105 0.00090 0.00025
Br21 0.00046 -0.00208 0.00099
Br22 -0.00062 -0.00017 -0.00049
Br23 -0.00120 -0.00169 0.00049
Br24 -0.00064 0.00184 -0.00062
Sc1 0.00156 0.00141 0.00148
Sc2 0.00225 0.00055 -0.00031
Fe1 -0.00073 0.00055 -0.00098
Fe2 -0.00747 0.00005 -0.00054
Cl1 -0.00126 -0.00024 0.00068
Cl2 0.00008 0.00050 0.00017
Cl3 -0.00077 -0.00065 -0.00008
Cl4 0.00003 -0.00150 -0.00078
Tl1 0.00086 -0.00234 0.00100
Tl2 -0.00013 0.00208 -0.00208
Tl3 -0.00105 0.00185 0.00264
Tl4 -0.00457 -0.00349 0.00112
Tl5 -0.00044 0.00089 -0.00132
Tl6 0.00044 0.00071 -0.00014
Tl7 -0.00055 0.00094 -0.00188
Tl8 -0.00008 -0.00098 -0.00012
Tl9 0.00100 -0.00103 0.00102
Tl10 -0.00079 0.00000 -0.00044
Tl11 -0.00049 0.00021 -0.00067
Tl12 0.00004 -0.00168 -0.00063
Tl13 0.00041 0.00332 0.00061
Tl14 -0.00083 -0.00299 0.00108
Tl15 0.00019 0.00007 -0.00013
Tl16 0.00088 0.00111 0.00031

Br8 moved by -0.00025 0.01500 0.00000; energy -267913.757769
Br1 -0.00327 0.00212 -0.00155
Br2 -0.00022 -0.00029 -0.00123
Br3 0.00270 0.00022 -0.00216
Br4 0.00007 0.00122 -0.00023
Br5 -0.00004 -0.00091 0.00071
Br6 -0.00038 0.00015 -0.00003
Br7 0.00017 -0.00002 -0.00107
Br8 -0.00082 -0.05450 -0.00934
Br9 0.00083 0.00244 -0.00161
Br10 0.00096 0.00222 0.00176
Br11 -0.00048 -0.00107 0.00080
Br12 0.00017 0.00016 -0.00005
Br13 0.00002 0.00192 0.00108
Br14 0.00967 0.00874 -0.00036
Br15 0.00446 -0.00195 0.00463
Br16 0.00030 0.00144 0.00106
Br17 -0.00741 0.01496 -0.00097
Br18 -0.00151 0.00027 -0.00093
Br19 -0.00430 0.00120 0.00177
Br20 0.00090 0.00059 0.00060
Br21 0.00049 -0.00099 0.00152
Br22 -0.00036 0.00042 -0.00218
Br23 -0.00112 -0.00025 0.00033
Br24 0.00043 0.00030 0.00027
Sc1 0.00131 -0.00194 0.00203
Sc2 0.00216 -0.00069 -0.00167
Fe1 -0.00075 0.00136 -0.00118
Fe2 -0.00119 0.02116 0.01004
Cl1 -0.00151 0.00031 0.00111
Cl2 0.00000 0.00150 0.00134
Cl3 -0.00054 -0.00023 0.00014
Cl4 0.00081 -0.00050 0.00066
Tl1 0.00076 -0.00167 0.00021
Tl2 -0.00013 0.00145 -0.00197
Tl3 -0.00110 -0.00048 0.00278
Tl4 -0.00063 0.00175 0.00136
Tl5 -0.00070 0.00097 -0.00010
Tl6 0.00033 -0.00136 -0.00130
Tl7 -0.00059 0.00059 -0.00210
Tl8 -0.00015 -0.00065 -0.00033
Tl9 0.00099 -0.00103 0.00206
Tl10 -0.00143 -0.00066 -0.00241
Tl11 -0.00038 -0.00109 -0.00087
Tl12 0.00024 -0.00050 -0.00066
Tl13 0.00042 0.00187 0.00037
Tl14 0.00015 0.00144 -0.00211
Tl15 -0.00022 -0.00027 -0.00118
Tl16 0.00091 0.00028 0.00091

Br8 moved by 0.00025 -0.01500 0.00000; energy -267913.757743
Br1 -0.00179 -0.00335 -0.00172
Br2 -0.00015 -0.00037 -0.00039
Br3 0.00318 -0.00224 -0.00134
Br4 -0.00027 0.00147 0.00064
Br5 0.00033 0.00105 0.00031
Br6 -0.00031 -0.00106 0.00010
Br7 0.00002 -0.00328 -0.00160
Br8 0.00119 0.05747 0.01075
Br9 -0.00132 -0.00059 0.00137
Br10 -0.00093 -0.00333 -0.00189
Br11 -0.00011 -0.00114 0.00010
Br12 0.00023 0.00053 -0.00045
Br13 -0.00023 -0.00348 0.00158
Br14 -0.00663 -0.00695 0.00110
Br15 -0.00096 0.00334 -0.00412
Br16 0.00007 0.00181 0.00065
Br17 0.00476 -0.01527 0.00262
Br18 -0.00102 -0.00078 0.00013
Br19 0.00266 0.00120 -0.00437
Br20 0.00115 0.00124 0.00002
Br21 0.00040 -0.00277 0.00051
Br22 -0.00095 -0.00092 0.00275
Br23 -0.00122 -0.00230 0.00080
Br24 -0.00024 0.00288 0.00001
Sc1 0.00178 0.00344 0.00141
Sc2 0.00226 0.00144 0.00047
Fe1 -0.00076 -0.00008 -0.00072
Fe2 -0.00240 -0.02100 -0.01158
Cl1 -0.00110 -0.00067 0.00043
Cl2 0.00008 -0.00013 -0.00045
Cl3 -0.00086 -0.00097 -0.00015
Cl4 -0.00045 -0.00219 -0.00169
Tl1 0.00095 -0.00289 0.00123
Tl2 -0.00015 0.00254 -0.00222
Tl3 -0.00029 0.00433 0.00277
Tl4 0.00231 -0.00517 -0.00209
Tl5 0.00034 -0.00192 0.00017
Tl6 -0.00003 0.00280 0.00105
Tl7 -0.00052 0.00119 -0.00172
Tl8 0.00002 -0.00128 -0.00034
Tl9 0.00059 -0.00079 -0.00013
Tl10 0.00061 0.00060 0.00178
Tl11 -0.00055 0.00157 -0.00054
Tl12 0.00040 -0.00305 -0.00031
Tl13 0.00030 0.00443 0.00072
Tl14 -0.00123 -0.00689 0.00350
Tl15 0.00012 -0.00015 0.00093
Tl16 0.00073 0.00170 -0.00009

Br8 moved by -0.00006 -0.00003 0.01500; energy -267913.757873
Br1 -0.00165 -0.00149 -0.00218
Br2 0.00027 -0.00086 0.00077
Br3 0.00281 -0.00068 -0.00234
Br4 -0.00036 0.00106 0.00173
Br5 0.00011 -0.00013 0.00134
Br6 -0.00037 -0.00032 0.00026
Br7 0.00007 -0.00140 -0.00198
Br8 -0.00520 -0.00896 -0.04032
Br9 -0.00116 -0.00051 0.00005
Br10 0.00074 0.00189 0.00098
Br11 -0.00068 -0.00126 0.00145
Br12 0.00010 0.00017 0.00048
Br13 0.00022 0.00062 0.00029
Br14 0.00346 0.00194 -0.00229
Br15 0.00970 0.00265 0.01401
Br16 0.00055 0.00173 0.00180
Br17 -0.00225 0.00014 -0.00258
Br18 -0.00148 0.00016 -0.00166
Br19 -0.00537 0.00357 0.00321
Br20 0.00080 0.00099 0.00141
Br21 0.00063 -0.00141 0.00149
Br22 -0.00064 -0.00031 0.00139
Br23 -0.00151 -0.00409 -0.00005
Br24 0.00088 0.00109 0.00051
Sc1 0.00087 -0.00002 0.00465
Sc2 0.00219 -0.00024 -0.00227
Fe1 -0.00088 0.00052 -0.00323
Fe2 -0.00124 0.00881 0.01407
Cl1 -0.00154 0.00001 0.00156
Cl2 -0.00004 0.00133 0.00150
Cl3 -0.00051 -0.00048 0.00055
Cl4 0.00070 -0.00063 0.00086
Tl1 0.00090 -0.00230 -0.00044
Tl2 -0.00014 0.00215 -0.00273
Tl3 -0.00068 0.00137 0.00422
Tl4 -0.00038 -0.00024 0.00315
Tl5 0.00133 -0.00241 0.00412
Tl6 0.00008 0.00002 0.00037
Tl7 -0.00060 0.00116 -0.00303
Tl8 -0.00002 -0.00094 -0.00137
Tl9 0.00109 -0.00022 0.00181
Tl10 -0.00083 -0.00096 -0.00092
Tl11 -0.00037 -0.00009 -0.00129
Tl12 0.00057 -0.00118 -0.00190
Tl13 0.00062 0.00297 0.00073
Tl14 -0.00144 -0.00291 0.00376
Tl15 -0.00010 -0.00126 -0.00184
Tl16 0.00073 0.00099 -0.00009

Br8 moved by 0.00006 0.00003 -0.01500; energy -267913.757868
Br1 -0.00340 0.00023 -0.00110
Br2 -0.00064 0.00019 -0.00235
Br3 0.00307 -0.00134 -0.00115
Br4 0.00015 0.00163 -0.00129
Br5 0.00018 0.00028 -0.00032
Br6 -0.00032 -0.00060 -0.00018
Br7 0.00010 -0.00190 -0.00070
Br8 0.00565 0.01103 0.04120
Br9 0.00067 0.00236 -0.00027
Br10 -0.00070 -0.00298 -0.00110
Br11 0.00009 -0.00095 -0.00054
Br12 0.00030 0.00052 -0.00097
Br13 -0.00042 -0.00228 0.00235
Br14 -0.00019 0.00010 0.00303
Br15 -0.00647 -0.00141 -0.01392
Br16 -0.00017 0.00153 -0.00007
Br17 -0.00063 0.00008 0.00418
Br18 -0.00105 -0.00068 0.00084
Br19 0.00379 -0.00126 -0.00588
Br20 0.00125 0.00084 -0.00078
Br21 0.00026 -0.00236 0.00056
Br22 -0.00067 -0.00020 -0.00076
Br23 -0.00083 0.00146 0.00117
Br24 -0.00066 0.00209 -0.00020
Sc1 0.00222 0.00153 -0.00118
Sc2 0.00223 0.00099 0.00105
Fe1 -0.00064 0.00076 0.00129
Fe2 -0.00228 -0.00811 -0.01476
Cl1 -0.00107 -0.00038 0.00000
Cl2 0.00012 0.00005 -0.00060
Cl3 -0.00089 -0.00072 -0.00055
Cl4 -0.00033 -0.00205 -0.00187
Tl1 0.00082 -0.00228 0.00186
Tl2 -0.00014 0.00184 -0.00146
Tl3 -0.00072 0.00248 0.00136
Tl4 0.00206 -0.00322 -0.00381
Tl5 -0.00171 0.00150 -0.00403
Tl6 0.00022 0.00142 -0.00064
Tl7 -0.00051 0.00063 -0.00081
Tl8 -0.00011 -0.00099 0.00068
Tl9 0.00050 -0.00158 0.00015
Tl10 0.00002 0.00089 0.00031
Tl11 -0.00057 0.00059 -0.00013
Tl12 0.00008 -0.00239 0.00090
Tl13 0.00011 0.00335 0.00037
Tl14 0.00034 -0.00257 -0.00234
Tl15 0.00000 0.00087 0.00158
Tl16 0.00091 0.00100 0.00090

Br9 moved by 0.01500 -0.00001 0.00000; energy -267913.758018
Br1 0.00198 0.00461 -0.00094
Br2 -0.00022 -0.00025 -0.00069
Br3 0.00339 -0.00669 -0.00205
Br4 -0.00003 0.00141 0.00030
Br5 0.00013 0.00003 0.00061
Br6 -0.00036 -0.00046 0.00006
Br7 0.00060 -0.00139 -0.00131
Br8 0.00084 0.00160 -0.00086
Br9 -0.02070 -0.00119 -0.00641
Br10 0.00006 -0.00056 -0.00011
Br11 -0.00030 -0.00103 0.00048
Br12 0.00013 0.00010 -0.00017
Br13 0.00096 -0.00192 0.00006
Br14 0.00210 0.00047 0.00020
Br15 0.00154 0.00085 0.00039
Br16 0.00010 0.00198 0.00133
Br17 -0.00147 0.00019 0.00072
Br18 0.00075 0.00055 0.00479
Br19 -0.00081 0.00158 -0.00139
Br20 0.00135 0.00116 0.00073
Br21 0.00051 -0.00143 0.00107
Br22 -0.00011 -0.00041 0.00071
Br23 -0.00119 -0.00108 0.00065
Br24 0.00003 0.00153 0.00104
Sc1 0.00657 0.00142 0.00235
Sc2 0.00219 0.00047 -0.00063
Fe1 -0.00084 0.00045 -0.00130
Fe2 -0.00176 0.00035 0.00012
Cl1 -0.00136 -0.00011 0.00059
Cl2 0.00006 0.00064 0.00051
Cl3 -0.00063 -0.00062 -0.00005
Cl4 0.00015 -0.00134 -0.00041
Tl1 0.00087 -0.00224 0.00043
Tl2 -0.00015 0.00192 -0.00215
Tl3 -0.00102 0.00191 0.00276
Tl4 0.00119 -0.00308 0.00100
Tl5 0.00388 0.00110 -0.00166
Tl6 0.00058 0.00079 0.00003
Tl7 -0.00055 0.00076 -0.00190
Tl8 -0.00008 -0.00086 -0.00056
Tl9 0.00082 -0.00087 0.00090
Tl10 -0.00007 -0.00015 -0.00025
Tl11 -0.00068 0.00030 -0.00073
Tl12 0.00096 -0.00132 0.00044
Tl13 0.00013 0.00287 0.00053
Tl14 -0.00056 -0.00277 0.00066
Tl15 -0.00008 -0.00035 -0.00011
Tl16 0.00112 0.00111 0.00019

Br9 moved by -0.01500 0.00001 0.00000; energy -267913.758023
Br1 -0.00703 -0.00571 -0.00232
Br2 -0.00015 -0.00041 -0.00091
Br3 0.00253 0.00469 -0.00144
Br4 -0.00017 0.00129 0.00011
Br5 0.00016 0.00011 0.00041
Br6 -0.00033 -0.00045 0.00001
Br7 -0.00043 -0.00198 -0.00141
Br8 -0.00073 -0.00058 0.00095
Br9 0.02060 0.00303 0.00611
Br10 -0.00002 -0.00054 -0.00002
Br11 -0.00029 -0.00118 0.00042
Br12 0.00027 0.00060 -0.00032
Br13 -0.00115 0.00030 0.00263
Br14 0.00114 0.00148 0.00054
Br15 0.00196 0.00045 0.00005
Br16 0.00027 0.00127 0.00038
Br17 -0.00139 -0.00007 0.00090
Br18 -0.00334 -0.00104 -0.00553
Br19 -0.00085 0.00080 -0.00120
Br20 0.00070 0.00067 -0.00010
Br21 0.00038 -0.00234 0.00096
Br22 -0.00121 -0.00008 -0.00014
Br23 -0.00115 -0.00150 0.00048
Br24 0.00017 0.00166 -0.00074
Sc1 -0.00349 0.00003 0.00107
Sc2 0.00222 0.00028 -0.00057
Fe1 -0.00067 0.00083 -0.00061
Fe2 -0.00166 0.00142 -0.00025
Cl1 -0.00125 -0.00025 0.00095
Cl2 0.00002 0.00073 0.00037
Cl3 -0.00078 -0.00058 0.00005
Cl4 0.00020 -0.00135 -0.00062
Tl1 0.00084 -0.00234 0.00101
Tl2 -0.00013 0.00207 -0.00203
Tl3 -0.00038 0.00195 0.00280
Tl4 0.00050 -0.00040 -0.00170
Tl5 -0.00457 -0.00221 0.00189
Tl6 -0.00027 0.00066 -0.00029
Tl7 -0.00055 0.00103 -0.00192
Tl8 -0.00005 -0.00107 -0.00011
Tl9 0.00076 -0.00093 0.00105
Tl10 -0.00074 0.00005 -0.00039
Tl11 -0.00026 0.00019 -0.00069
Tl12 -0.00032 -0.00226 -0.00144
Tl13 0.00060 0.00344 0.00056
Tl14 -0.00048 -0.00257 0.00055
Tl15 -0.00001 -0.00005 -0.00013
Tl16 0.00052 0.00087 0.00062

Br9 moved by -0.00025 0.01500 0.00000; energy -267913.757719
Br1 0.00443 0.00597 -0.00226
Br2 -0.00034 0.00014 -0.00058
Br3 -0.00194 0.01167 -0.00314
Br4 0.00006 0.00169 0.00037
Br5 0.00013 -0.00012 0.00070
Br6 -0.00053 -0.00038 0.00039
Br7 0.00164 0.00429 0.00230
Br8 0.00116 0.00203 -0.00136
Br9 -0.00218 -0.06211 -0.01757
Br10 0.00012 0.00099 0.00018
Br11 -0.00031 -0.00055 0.00040
Br12 -0.00004 -0.00066 -0.00005
Br13 -0.00328 -0.00143 0.00362
Br14 0.00083 0.00367 0.00049
Br15 0.00152 0.00112 -0.00049
Br16 0.00010 0.00251 0.00183
Br17 -0.00159 0.00124 0.00051
Br18 0.00043 -0.00289 0.00263
Br19 -0.00061 0.00450 -0.00160
Br20 0.00190 0.00186 0.00163
Br21 0.00056 -0.00079 0.00071
Br22 -0.00033 -0.00155 0.00032
Br23 -0.00120 -0.00038 0.00126
Br24 0.00048 0.00198 -0.00229
Sc1 0.00237 0.02867 0.01840
Sc2 0.00224 0.00116 -0.00095
Fe1 -0.00081 -0.00025 -0.00191
Fe2 -0.00200 -0.00136 0.00038
Cl1 -0.00128 -0.00022 0.00046
Cl2 0.00017 0.00049 0.00073
Cl3 -0.00056 -0.00075 -0.00039
Cl4 0.00006 -0.00169 -0.00017
Tl1 0.00076 -0.00195 0.00068
Tl2 -0.00020 0.00166 -0.00234
Tl3 -0.00052 -0.00032 0.00149
Tl4 0.00018 0.00013 -0.00069
Tl5 -0.00141 0.00320 0.00184
Tl6 -0.00024 -0.00193 -0.00018
Tl7 -0.00051 0.00027 -0.00168
Tl8 -0.00016 -0.00037 -0.00074
Tl9 0.00093 -0.00244 0.00059
Tl10 -0.00055 0.00120 -0.00066
Tl11 -0.00022 0.00001 0.00054
Tl12 -0.00038 -0.00200 -0.00177
Tl13 0.00031 0.00314 -0.00049
Tl14 -0.00045 -0.00335 0.00106
Tl15 -0.00004 -0.00143 -0.00019
Tl16 0.00128 0.00533 -0.00202

Br9 moved by 0.00025 -0.01500 0.00000; energy -267913.757701
Br1 -0.00933 -0.00711 -0.00102
Br2 -0.00004 -0.00080 -0.00102
Br3 0.00766 -0.01334 -0.00037
Br4 -0.00025 0.00101 0.00004
Br5 0.00015 0.00027 0.00032
Br6 -0.00017 -0.00054 -0.00031
Br7 -0.00145 -0.00753 -0.00495
Br8 -0.00106 -0.00099 0.00146
Br9 0.00144 0.06207 0.01583
Br10 -0.00009 -0.00208 -0.00031
Br11 -0.00028 -0.00166 0.00051
Br12 0.00044 0.00136 -0.00044
Br13 0.00305 -0.00026 -0.00097
Br14 0.00242 -0.00174 0.00024
Br15 0.00196 0.00021 0.00093
Br16 0.00027 0.00074 -0.00011
Br17 -0.00126 -0.00112 0.00111
Br18 -0.00298 0.00233 -0.00350
Br19 -0.00106 -0.00224 -0.00100
Br20 0.00014 -0.00004 -0.00102
Br21 0.00033 -0.00300 0.00132
Br22 -0.00098 0.00104 0.00031
Br23 -0.00114 -0.00220 -0.00012
Br24 -0.00029 0.00121 0.00263
Sc1 0.00090 -0.02549 -0.01338
Sc2 0.00218 -0.00040 -0.00026
Fe1 -0.00071 0.00153 -0.00001
Fe2 -0.00141 0.00310 -0.00050
Cl1 -0.00132 -0.00015 0.00109
Cl2 -0.00008 0.00088 0.00016
Cl3 -0.00084 -0.00045 0.00039
Cl4 0.00029 -0.00101 -0.00086
Tl1 0.00096 -0.00263 0.00074
Tl2 -0.00009 0.00233 -0.00185
Tl3 -0.00088 0.00418 0.00406
Tl4 0.00159 -0.00372 0.00011
Tl5 0.00113 -0.00430 -0.00163
Tl6 0.00053 0.00338 -0.00006
Tl7 -0.00059 0.00152 -0.00214
Tl8 0.00002 -0.00157 0.00005
Tl9 0.00065 0.00063 0.00134
Tl10 -0.00027 -0.00131 0.00002
Tl11 -0.00072 0.00049 -0.00194
Tl12 0.00101 -0.00159 0.00077
Tl13 0.00042 0.00319 0.00158
Tl14 -0.00059 -0.00199 0.00014
Tl15 -0.00006 0.00103 -0.00005
Tl16 0.00039 -0.00323 0.00266

Br9 moved by -0.00006 -0.00003 0.01500; energy -267913.757848
Br1 -0.00080 -0.00004 -0.00452
Br2 -0.00035 -0.00010 -0.00004
Br3 0.00204 -0.00100 -0.00535
Br4 0.00010 0.00153 0.00077
Br5 0.00006 -0.00020 0.00125
Br6 -0.00074 -0.00057 0.00113
Br7 0.00133 0.00328 0.00164
Br8 -0.00084 -0.00099 0.00020
Br9 -0.00658 -0.01626 -0.04368
Br10 -0.00003 -0.00033 -0.00071
Br11 -0.00030 -0.00099 0.00072
Br12 0.00012 0.00015 0.00070
Br13 -0.00389 0.00075 0.00442
Br14 0.00252 0.00011 -0.00013
Br15 0.00156 0.00105 -0.00115
Br16 0.00004 0.00251 0.00215
Br17 -0.00151 0.00037 0.00028
Br18 0.00458 0.00138 0.01084
Br19 -0.00052 0.00259 -0.00235
Br20 0.00192 0.00185 0.00206
Br21 0.00012 -0.00506 0.00029
Br22 -0.00035 -0.00068 0.00028
Br23 -0.00103 -0.00062 0.00102
Br24 0.00012 0.00141 0.00133
Sc1 0.00257 0.01397 0.02029
Sc2 0.00201 0.00037 -0.00346
Fe1 -0.00080 -0.00001 -0.00261
Fe2 -0.00224 0.00036 0.00254
Cl1 -0.00104 -0.00050 0.00211
Cl2 0.00050 0.00071 0.00161
Cl3 -0.00085 -0.00088 0.00154
Cl4 -0.00011 -0.00126 0.00082
Tl1 0.00089 -0.00222 -0.00049
Tl2 -0.00020 0.00210 -0.00319
Tl3 -0.00082 0.00114 0.00340
Tl4 0.00240 -0.00361 0.00398
Tl5 -0.00111 0.00105 0.00383
Tl6 0.00019 0.00021 0.00131
Tl7 -0.00056 0.00098 -0.00264
Tl8 -0.00003 -0.00089 -0.00152
Tl9 0.00092 -0.00149 0.00024
Tl10 -0.00004 0.00078 -0.00194
Tl11 -0.00024 0.00088 0.00010
Tl12 0.00055 -0.00190 0.00025
Tl13 0.00038 0.00196 -0.00121
Tl14 -0.00062 -0.00264 0.00004
Tl15 0.00025 -0.00034 0.00023
Tl16 0.00044 0.00109 0.00361

Br9 moved by 0.00006 0.00003 -0.01500; energy -267913.757855
Br1 -0.00428 -0.00130 0.00124
Br2 -0.00002 -0.00056 -0.00158
Br3 0.00386 -0.00111 0.00186
Br4 -0.00029 0.00116 -0.00037
Br5 0.00023 0.00034 -0.00024
Br6 0.00005 -0.00034 -0.00106
Br7 -0.00115 -0.00659 -0.00430
Br8 0.00096 0.00203 -0.00012
Br9 0.00581 0.01704 0.04276
Br10 0.00006 -0.00076 0.00059
Br11 -0.00029 -0.00122 0.00018
Br12 0.00028 0.00054 -0.00119
Br13 0.00364 -0.00236 -0.00172
Br14 0.00072 0.00184 0.00086
Br15 0.00191 0.00028 0.00161
Br16 0.00034 0.00072 -0.00045
Br17 -0.00134 -0.00024 0.00134
Br18 -0.00692 -0.00181 -0.01137
Br19 -0.00115 -0.00021 -0.00021
Br20 0.00011 -0.00004 -0.00146
Br21 0.00078 0.00136 0.00176
Br22 -0.00097 0.00018 0.00033
Br23 -0.00130 -0.00195 0.00009
Br24 0.00007 0.00178 -0.00106
Sc1 0.00062 -0.01130 -0.01624
Sc2 0.00241 0.00040 0.00229
Fe1 -0.00071 0.00130 0.00071
Fe2 -0.00118 0.00138 -0.00267
Cl1 -0.00158 0.00015 -0.00058
Cl2 -0.00041 0.00065 -0.00074
Cl3 -0.00055 -0.00031 -0.00157
Cl4 0.00046 -0.00144 -0.00186
Tl1 0.00082 -0.00235 0.00194
Tl2 -0.00008 0.00188 -0.00099
Tl3 -0.00058 0.00273 0.00218
Tl4 -0.00063 -0.00002 -0.00458
Tl5 0.00082 -0.00211 -0.00368
Tl6 0.00011 0.00125 -0.00158
Tl7 -0.00055 0.00080 -0.00118
Tl8 -0.00010 -0.00105 0.00085
Tl9 0.00066 -0.00032 0.00171
Tl10 -0.00077 -0.00087 0.00131
Tl11 -0.00070 -0.00039 -0.00153
Tl12 0.00005 -0.00173 -0.00131
Tl13 0.00034 0.00435 0.00231
Tl14 -0.00043 -0.00271 0.00120
Tl15 -0.00034 -0.00007 -0.00050
Tl16 0.00124 0.00103 -0.00300

Br10 moved by 0.01500 -0.00001 0.00000; energy -267913.757998
Br1 -0.00222 -0.00075 -0.00195
Br2 -0.00031 -0.00019 -0.00046
Br3 0.00426 -0.00201 -0.00129
Br4 0.00009 0.00145 0.00051
Br5 0.00015 -0.00012 0.00089
Br6 -0.00041 -0.00049 0.00028
Br7 -0.00013 -0.00162 -0.00134
Br8 0.00015 0.00146 0.00075
Br9 -0.00022 0.00102 -0.00015
Br10 -0.02364 -0.00380 -0.00210
Br11 -0.00046 -0.00097 0.00046
Br12 0.00020 0.00033 -0.00026
Br13 -0.00013 -0.00087 0.00133
Br14 0.00372 -0.00204 -0.00635
Br15 0.00126 -0.00209 -0.00040
Br16 0.00135 0.00142 0.00187
Br17 0.00160 0.00031 0.00518
Br18 -0.00128 -0.00010 -0.00034
Br19 0.00760 0.01129 -0.00117
Br20 0.00024 0.00018 0.00092
Br21 0.00123 -0.00154 0.00107
Br22 -0.00069 0.00010 0.00010
Br23 -0.00111 -0.00131 0.00087
Br24 0.00019 0.00156 0.00057
Sc1 0.00146 0.00058 0.00170
Sc2 0.00225 0.00028 -0.00092
Fe1 -0.00113 0.00007 -0.00180
Fe2 0.00401 0.00093 0.00062
Cl1 -0.00138 -0.00003 0.00100
Cl2 0.00006 0.00072 0.00063
Cl3 -0.00062 -0.00057 0.00006
Cl4 0.00017 -0.00134 -0.00033
Tl1 0.00090 -0.00217 0.00032
Tl2 -0.00018 0.00195 -0.00239
Tl3 -0.00054 0.00271 0.00205
Tl4 0.00039 -0.00190 -0.00108
Tl5 -0.00006 -0.00068 0.00043
Tl6 -0.00024 0.00132 -0.00016
Tl7 -0.00061 0.00058 -0.00230
Tl8 -0.00008 -0.00079 -0.00039
Tl9 0.00046 -0.00082 0.00054
Tl10 -0.00042 -0.00011 -0.00068
Tl11 -0.00055 0.00010 -0.00044
Tl12 0.00064 -0.00198 0.00036
Tl13 0.00040 0.00318 0.00031
Tl14 -0.00026 -0.00267 0.00015
Tl15 0.00307 -0.00143 0.00268
Tl16 0.00080 0.00082 0.00067

Br10 moved by -0.01500 0.00001 0.00000; energy -267913.757997
Br1 -0.00283 -0.00053 -0.00132
Br2 -0.00007 -0.00047 -0.00115
Br3 0.00161 -0.00007 -0.00221
Br4 -0.00029 0.00124 -0.00010
Br5 0.00014 0.00027 0.00013
Br6 -0.00028 -0.00042 -0.00021
Br7 0.00031 -0.00169 -0.00132
Br8 -0.00002 -0.00043 -0.00070
Br9 -0.00029 0.00081 -0.00006
Br10 0.02377 0.00243 0.00197
Br11 -0.00012 -0.00124 0.00045
Br12 0.00020 0.00036 -0.00024
Br13 -0.00009 -0.00078 0.00133
Br14 -0.00043 0.00403 0.00714
Br15 0.00226 0.00338 0.00084
Br16 -0.00099 0.00183 -0.00016
Br17 -0.00447 -0.00014 -0.00349
Br18 -0.00125 -0.00042 -0.00046
Br19 -0.00916 -0.00870 -0.00140
Br20 0.00181 0.00165 -0.00031
Br21 -0.00035 -0.00222 0.00095
Br22 -0.00063 -0.00061 0.00050
Br23 -0.00123 -0.00127 0.00024
Br24 0.00000 0.00163 -0.00027
Sc1 0.00163 0.00094 0.00173
Sc2 0.00217 0.00048 -0.00026
Fe1 -0.00038 0.00121 -0.00010
Fe2 -0.00744 0.00086 -0.00069
Cl1 -0.00122 -0.00034 0.00054
Cl2 0.00003 0.00064 0.00025
Cl3 -0.00078 -0.00063 -0.00007
Cl4 0.00018 -0.00136 -0.00071
Tl1 0.00082 -0.00241 0.00112
Tl2 -0.00010 0.00204 -0.00179
Tl3 -0.00085 0.00115 0.00350
Tl4 0.00130 -0.00154 0.00037
Tl5 -0.00023 -0.00039 -0.00025
Tl6 0.00043 0.00008 -0.00006
Tl7 -0.00049 0.00121 -0.00151
Tl8 -0.00006 -0.00115 -0.00028
Tl9 0.00112 -0.00099 0.00141
Tl10 -0.00039 0.00002 0.00005
Tl11 -0.00039 0.00041 -0.00096
Tl12 0.00000 -0.00158 -0.00134
Tl13 0.00032 0.00313 0.00078
Tl14 -0.00078 -0.00268 0.00107
Tl15 -0.00331 0.00111 -0.00309
Tl16 0.00084 0.00117 0.00015

Br10 moved by -0.00025 0.01500 0.00000; energy -267913.757759
Br1 -0.00219 0.00087 -0.00234
Br2 -0.00022 -0.00063 -0.00052
Br3 0.00042 0.00349 -0.00374
Br4 -0.00013 0.00105 0.00038
Br5 0.00012 0.00010 0.00066
Br6 -0.00036 -0.00076 0.00033
Br7 0.00024 -0.00169 -0.00183
Br8 0.00032 0.00329 0.00247
Br9 -0.00027 0.00245 0.00011
Br10 -0.00294 -0.05539 -0.01797
Br11 -0.00016 -0.00204 0.00085
Br12 0.00027 0.00087 -0.00031
Br13 -0.00013 0.00058 0.00109
Br14 -0.00375 0.00048 0.00811
Br15 -0.00181 0.01324 -0.00129
Br16 -0.00045 0.00150 0.00031
Br17 0.00084 -0.00246 0.00313
Br18 -0.00152 0.00076 -0.00080
Br19 0.01008 0.00921 -0.00176
Br20 0.00124 0.00090 -0.00006
Br21 0.00127 -0.00229 0.00188
Br22 -0.00092 0.00251 -0.00018
Br23 -0.00061 -0.00297 -0.00146
Br24 -0.00004 0.00168 0.00094
Sc1 0.00215 -0.00153 0.00365
Sc2 0.00227 -0.00054 -0.00160
Fe1 -0.00046 0.00172 -0.00097
Fe2 0.00051 0.02219 0.00959
Cl1 -0.00218 0.00029 0.00211
Cl2 0.00010 0.00099 0.00078
Cl3 -0.00029 -0.00018 0.00066
Cl4 0.00023 -0.00090 -0.00018
Tl1 0.00087 -0.00247 0.00049
Tl2 -0.00012 0.00222 -0.00228
Tl3 -0.00090 0.00549 0.00342
Tl4 0.00091 -0.00277 -0.00144
Tl5 -0.00004 -0.00308 0.00034
Tl6 0.00039 0.00318 0.00205
Tl7 -0.00053 0.00172 -0.00254
Tl8 0.00001 -0.00152 -0.00058
Tl9 0.00059 0.00012 0.00025
Tl10 -0.00048 -0.00088 -0.00075
Tl11 -0.00016 -0.00050 -0.00057
Tl12 0.00027 -0.00320 0.00075
Tl13 0.00017 0.00270 0.00090
Tl14 -0.00060 -0.00198 -0.00066
Tl15 -0.00288 0.00422 -0.00159
Tl16 0.00085 -0.00003 0.00018

Br10 moved by 0.00025 -0.01500 0.00000; energy -267913.757784
Br1 -0.00288 -0.00215 -0.00092
Br2 -0.00016 -0.00003 -0.00108
Br3 0.00555 -0.00564 0.00029
Br4 -0.00006 0.00165 0.00003
Br5 0.00017 0.00004 0.00036
Br6 -0.00034 -0.00015 -0.00026
Br7 -0.00007 -0.00159 -0.00084
Br8 -0.00020 -0.00223 -0.00239
Br9 -0.00024 -0.00062 -0.00033
Br10 0.00258 0.05258 0.01651
Br11 -0.00043 -0.00017 0.00008
Br12 0.00013 -0.00019 -0.00019
Br13 -0.00008 -0.00224 0.00158
Br14 0.00697 0.00140 -0.00736
Br15 0.00517 -0.01153 0.00171
Br16 0.00084 0.00174 0.00142
Br17 -0.00370 0.00255 -0.00155
Br18 -0.00101 -0.00128 0.00000
Br19 -0.01151 -0.00671 -0.00083
Br20 0.00080 0.00091 0.00069
Br21 -0.00040 -0.00145 0.00016
Br22 -0.00039 -0.00304 0.00079
Br23 -0.00173 0.00040 0.00260
Br24 0.00024 0.00151 -0.00063
Sc1 0.00094 0.00302 -0.00023
Sc2 0.00214 0.00131 0.00042
Fe1 -0.00105 -0.00044 -0.00096
Fe2 -0.00357 -0.01879 -0.00832
Cl1 -0.00041 -0.00066 -0.00059
Cl2 -0.00002 0.00037 0.00011
Cl3 -0.00112 -0.00103 -0.00068
Cl4 0.00012 -0.00180 -0.00085
Tl1 0.00084 -0.00210 0.00094
Tl2 -0.00016 0.00176 -0.00191
Tl3 -0.00051 -0.00171 0.00224
Tl4 0.00078 -0.00066 0.00072
Tl5 -0.00026 0.00200 -0.00016
Tl6 -0.00009 -0.00176 -0.00229
Tl7 -0.00058 0.00005 -0.00129
Tl8 -0.00015 -0.00040 -0.00009
Tl9 0.00100 -0.00194 0.00169
Tl10 -0.00033 0.00079 0.00010
Tl11 -0.00079 0.00089 -0.00093
Tl12 0.00036 -0.00034 -0.00172
Tl13 0.00056 0.00361 0.00018
Tl14 -0.00045 -0.00337 0.00188
Tl15 0.00269 -0.00458 0.00126
Tl16 0.00079 0.00201 0.00065

Br10 moved by -0.00006 -0.00003 0.01500; energy -267913.757846
Br1 -0.00230 -0.00029 -0.00257
Br2 -0.00046 -0.00013 0.00040
Br3 0.00248 -0.00100 -0.00303
Br4 0.00034 0.00140 0.00121
Br5 0.00014 -0.00031 0.00152
Br6 -0.00055 -0.00073 0.00094
Br7 -0.00008 -0.00202 -0.00180
Br8 0.00014 0.00234 0.00107
Br9 -0.00030 0.00117 -0.00075
Br10 -0.00187 -0.01810 -0.04409
Br11 -0.00035 -0.00143 0.00310
Br12 0.00018 0.00038 -0.00003
Br13 0.00055 -0.00169 0.00099
Br14 -0.00662 0.00651 0.01293
Br15 0.00107 0.00105 -0.00265
Br16 0.00164 0.00130 0.00235
Br17 0.00300 0.00114 0.00776
Br18 -0.00130 0.00001 -0.00063
Br19 0.00139 0.00173 -0.00520
Br20 0.00028 0.00021 0.00110
Br21 0.00123 -0.00114 0.00114
Br22 -0.00070 0.00161 -0.00029
Br23 -0.00139 -0.00088 0.00308
Br24 0.00000 0.00211 0.00110
Sc1 0.00122 0.00048 0.00374
Sc2 0.00229 -0.00011 -0.00219
Fe1 -0.00117 0.00095 -0.00319
Fe2 0.00026 0.01107 0.01541
Cl1 -0.00190 0.00030 0.00207
Cl2 0.00021 0.00086 0.00113
Cl3 -0.00031 -0.00033 0.00067
Cl4 0.00006 -0.00123 0.00022
Tl1 0.00094 -0.00212 -0.00033
Tl2 -0.00026 0.00208 -0.00371
Tl3 -0.00032 -0.00100 0.00822
Tl4 0.00106 -0.00281 0.00031
Tl5 0.00010 -0.00108 0.00120
Tl6 -0.00105 0.00174 0.00357
Tl7 -0.00061 0.00073 -0.00327
Tl8 -0.00004 -0.00092 -0.00078
Tl9 0.00083 -0.00041 -0.00066
Tl10 -0.00048 -0.00032 -0.00118
Tl11 -0.00002 -0.00073 -0.00013
Tl12 0.00045 -0.00171 0.00045
Tl13 0.00068 0.00368 -0.00037
Tl14 -0.00063 -0.00304 -0.00127
Tl15 0.00143 0.00048 0.00153
Tl16 0.00074 0.00023 0.00090

Br10 moved by 0.00006 0.00003 -0.01500; energy -267913.757853
Br1 -0.00274 -0.00094 -0.00071
Br2 0.00009 -0.00053 -0.00202
Br3 0.00338 -0.00096 -0.00048
Br4 -0.00054 0.00130 -0.00081
Br5 0.00015 0.00046 -0.00051
Br6 -0.00015 -0.00019 -0.00087
Br7 0.00026 -0.00128 -0.00088
Br8 -0.00002 -0.00129 -0.00100
Br9 -0.00021 0.00068 0.00054
Br10 0.00204 0.01617 0.04292
Br11 -0.00024 -0.00078 -0.00228
Br12 0.00023 0.00030 -0.00046
Br13 -0.00075 0.00003 0.00166
Br14 0.00964 -0.00439 -0.01192
Br15 0.00243 0.00019 0.00310
Br16 -0.00128 0.00195 -0.00064
Br17 -0.00573 -0.00097 -0.00598
Br18 -0.00123 -0.00052 -0.00019
Br19 -0.00314 0.00056 0.00261
Br20 0.00177 0.00162 -0.00047
Br21 -0.00037 -0.00264 0.00089
Br22 -0.00062 -0.00215 0.00091
Br23 -0.00095 -0.00169 -0.00195
Br24 0.00019 0.00109 -0.00081
Sc1 0.00186 0.00100 -0.00026
Sc2 0.00213 0.00088 0.00101
Fe1 -0.00034 0.00032 0.00128
Fe2 -0.00348 -0.00830 -0.01500
Cl1 -0.00070 -0.00067 -0.00054
Cl2 -0.00013 0.00051 -0.00025
Cl3 -0.00110 -0.00088 -0.00068
Cl4 0.00029 -0.00147 -0.00126
Tl1 0.00077 -0.00246 0.00177
Tl2 -0.00002 0.00191 -0.00047
Tl3 -0.00108 0.00462 -0.00233
Tl4 0.00064 -0.00064 -0.00101
Tl5 -0.00039 0.00000 -0.00102
Tl6 0.00133 -0.00031 -0.00384
Tl7 -0.00050 0.00105 -0.00055
Tl8 -0.00010 -0.00102 0.00010
Tl9 0.00075 -0.00139 0.00261
Tl10 -0.00033 0.00022 0.00055
Tl11 -0.00092 0.00118 -0.00133
Tl12 0.00019 -0.00185 -0.00144
Tl13 0.00005 0.00264 0.00147
Tl14 -0.00042 -0.00231 0.00250
Tl15 -0.00164 -0.00082 -0.00188
Tl16 0.00090 0.00176 -0.00010

Br11 moved by 0.01500 -0.00001 0.00000; energy -267913.758002
Br1 -0.00245 -0.00060 -0.00169
Br2 0.00271 0.00020 -0.00559
Br3 0.00286 -0.00083 -0.00199
Br4 0.00246 -0.00174 0.00711
Br5 0.00023 0.00094 -0.00012
Br6 -0.00062 -0.00053 -0.00008
Br7 0.00003 -0.00169 -0.00157
Br8 0.00006 0.00034 -0.00035
Br9 -0.00026 0.00091 -0.00011
Br10 -0.00015 -0.00041 -0.00012
Br11 -0.02286 -0.00455 0.00307
Br12 0.00022 0.00044 -0.00016
Br13 -0.00008 -0.00078 0.00112
Br14 0.00181 0.00108 0.00004
Br15 0.00094 -0.00006 -0.00045
Br16 0.00828 0.01148 0.00061
Br17 -0.00155 0.00020 0.00047
Br18 -0.00127 -0.00026 -0.00061
Br19 0.00027 0.00101 -0.00229
Br20 0.00065 -0.00173 0.00091
Br21 0.00137 -0.00156 0.00108
Br22 -0.00068 0.00013 0.00050
Br23 -0.00110 -0.00135 0.00030
Br24 0.00021 0.00153 -0.00023
Sc1 0.00159 0.00065 0.00207
Sc2 0.00218 0.00040 -0.00049
Fe1 0.00475 0.00041 -0.00174
Fe2 -0.00204 0.00033 0.00082
Cl1 -0.00042 -0.00091 0.00045
Cl2 -0.00005 0.00066 0.00042
Cl3 -0.00055 -0.00097 0.00024
Cl4 0.00018 -0.00125 -0.00058
Tl1 0.00040 -0.00241 0.00142
Tl2 -0.00005 0.00291 -0.00115
Tl3 -0.00074 0.00188 0.00307
Tl4 0.00089 -0.00160 0.00004
Tl5 -0.00015 -0.00033 0.00015
Tl6 0.00009 0.00038 0.00021
Tl7 -0.00123 0.00137 -0.00224
Tl8 -0.00001 -0.00102 -0.00067
Tl9 0.00043 -0.00084 0.00141
Tl10 -0.00044 -0.00013 0.00004
Tl11 -0.00068 0.00034 -0.00122
Tl12 0.00063 -0.00193 -0.00128
Tl13 0.00036 0.00321 0.00080
Tl14 -0.00024 -0.00270 0.00111
Tl15 0.00316 -0.00143 -0.00287
Tl16 0.00081 0.00083 0.00013

Br11 moved by -0.01500 0.00001 0.00000; energy -267913.758011
Br1 -0.00260 -0.00065 -0.00158
Br2 -0.00311 -0.00082 0.00392
Br3 0.00302 -0.00119 -0.00150
Br4 -0.00261 0.00448 -0.00677
Br5 0.00006 -0.00082 0.00116
Br6 -0.00007 -0.00040 0.00013
Br7 0.00015 -0.00161 -0.00109
Br8 0.00006 0.00071 0.00042
Br9 -0.00025 0.00093 -0.00010
Br10 0.00019 -0.00068 -0.00001
Br11 0.02227 0.00204 -0.00217
Br12 0.00018 0.00025 -0.00033
Br13 -0.00013 -0.00088 0.00154
Br14 0.00143 0.00087 0.00070
Br15 0.00255 0.00140 0.00090
Br16 -0.00781 -0.00802 0.00108
Br17 -0.00130 -0.00008 0.00116
Br18 -0.00127 -0.00026 -0.00019
Br19 -0.00195 0.00137 -0.00029
Br20 0.00143 0.00351 -0.00030
Br21 -0.00049 -0.00221 0.00098
Br22 -0.00063 -0.00064 0.00010
Br23 -0.00124 -0.00124 0.00084
Br24 -0.00001 0.00166 0.00054
Sc1 0.00150 0.00085 0.00137
Sc2 0.00224 0.00038 -0.00069
Fe1 -0.00626 0.00088 -0.00021
Fe2 -0.00138 0.00144 -0.00094
Cl1 -0.00219 0.00051 0.00109
Cl2 0.00012 0.00071 0.00046
Cl3 -0.00085 -0.00025 -0.00025
Cl4 0.00017 -0.00145 -0.00046
Tl1 0.00131 -0.00216 0.00001
Tl2 -0.00022 0.00109 -0.00302
Tl3 -0.00066 0.00198 0.00248
Tl4 0.00081 -0.00185 -0.00075
Tl5 -0.00014 -0.00075 0.00004
Tl6 0.00021 0.00107 -0.00047
Tl7 0.00010 0.00037 -0.00160
Tl8 -0.00013 -0.00090 0.00000
Tl9 0.00114 -0.00096 0.00053
Tl10 -0.00037 0.00004 -0.00069
Tl11 -0.00026 0.00018 -0.00021
Tl12 0.00002 -0.00162 0.00032
Tl13 0.00037 0.00310 0.00028
Tl14 -0.00080 -0.00265 0.00010
Tl15 -0.00341 0.00111 0.00279
Tl16 0.00083 0.00116 0.00069

Br11 moved by -0.00025 0.01500 0.00000; energy -267913.757764
Br1 -0.00210 -0.00015 -0.00235
Br2 0.00212 -0.00298 -0.00340
Br3 0.00203 -0.00050 -0.00319
Br4 -0.00571 0.00087 -0.00748
Br5 0.00038 0.00284 -0.00196
Br6 -0.00020 -0.00046 0.00049
Br7 0.00010 -0.00199 -0.00163
Br8 0.00003 0.00056 -0.00012
Br9 -0.00018 0.00148 0.00001
Br10 0.00016 -0.00149 -0.00040
Br11 -0.00341 -0.05412 0.01852
Br12 0.00021 0.00175 -0.00043
Br13 -0.00005 -0.00044 0.00093
Br14 0.00155 0.00065 0.00021
Br15 0.00199 0.00070 0.00064
Br16 0.01105 0.00988 0.00110
Br17 -0.00145 -0.00024 0.00058
Br18 -0.00113 0.00033 -0.00076
Br19 -0.00149 0.00105 -0.00071
Br20 -0.00244 0.01285 0.00182
Br21 0.00114 -0.00240 0.00023
Br22 -0.00093 0.00312 0.00077
Br23 -0.00066 -0.00323 0.00290
Br24 -0.00004 0.00160 -0.00068
Sc1 0.00157 -0.00029 0.00277
Sc2 0.00290 -0.00220 -0.00215
Fe1 0.00089 0.01988 -0.00902
Fe2 -0.00140 0.00195 -0.00015
Cl1 -0.00326 0.00326 0.00245
Cl2 -0.00003 0.00212 0.00061
Cl3 -0.00048 0.00058 0.00046
Cl4 -0.00008 -0.00027 -0.00015
Tl1 0.00094 -0.00336 0.00186
Tl2 -0.00006 0.00652 -0.00206
Tl3 -0.00067 0.00218 0.00285
Tl4 0.00086 -0.00192 -0.00013
Tl5 -0.00006 -0.00118 0.00034
Tl6 0.00020 0.00164 0.00041
Tl7 -0.00028 0.00349 -0.00407
Tl8 0.00006 -0.00332 -0.00062
Tl9 0.00053 0.00025 0.00171
Tl10 -0.00054 -0.00098 0.00023
Tl11 -0.00003 0.00090 -0.00190
Tl12 0.00027 -0.00332 -0.00182
Tl13 0.00009 0.00248 -0.00001
Tl14 -0.00056 -0.00190 0.00188
Tl15 -0.00264 0.00393 0.00096
Tl16 0.00079 -0.00007 0.00047

Br11 moved by 0.00025 -0.01500 0.00000; energy -267913.757805
Br1 -0.00296 -0.00111 -0.00091
Br2 -0.00251 0.00228 0.00183
Br3 0.00386 -0.00152 -0.00029
Br4 0.00549 0.00176 0.00787
Br5 -0.00010 -0.00268 0.00297
Br6 -0.00049 -0.00045 -0.00041
Br7 0.00007 -0.00130 -0.00104
Br8 0.00009 0.00048 0.00018
Br9 -0.00033 0.00036 -0.00023
Br10 -0.00012 0.00039 0.00025
Br11 0.00248 0.05030 -0.01636
Br12 0.00020 -0.00107 -0.00006
Br13 -0.00016 -0.00121 0.00173
Br14 0.00169 0.00130 0.00053
Br15 0.00148 0.00062 -0.00021
Br16 -0.01044 -0.00650 0.00062
Br17 -0.00140 0.00037 0.00104
Br18 -0.00140 -0.00085 -0.00004
Br19 -0.00016 0.00133 -0.00189
Br20 0.00437 -0.01067 -0.00118
Br21 -0.00027 -0.00134 0.00181
Br22 -0.00038 -0.00366 -0.00017
Br23 -0.00168 0.00066 -0.00179
Br24 0.00024 0.00159 0.00099
Sc1 0.00152 0.00179 0.00066
Sc2 0.00151 0.00296 0.00098
Fe1 -0.00209 -0.01701 0.00578
Fe2 -0.00203 -0.00019 0.00005
Cl1 0.00072 -0.00372 -0.00094
Cl2 0.00011 -0.00076 0.00027
Cl3 -0.00094 -0.00180 -0.00048
Cl4 0.00043 -0.00243 -0.00089
Tl1 0.00078 -0.00121 -0.00041
Tl2 -0.00023 -0.00263 -0.00225
Tl3 -0.00073 0.00167 0.00272
Tl4 0.00084 -0.00152 -0.00058
Tl5 -0.00024 0.00011 -0.00015
Tl6 0.00010 -0.00020 -0.00066
Tl7 -0.00082 -0.00173 0.00023
Tl8 -0.00020 0.00139 -0.00004
Tl9 0.00106 -0.00206 0.00023
Tl10 -0.00028 0.00089 -0.00087
Tl11 -0.00093 -0.00058 0.00064
Tl12 0.00037 -0.00022 0.00083
Tl13 0.00064 0.00384 0.00111
Tl14 -0.00048 -0.00344 -0.00067
Tl15 0.00246 -0.00429 -0.00112
Tl16 0.00085 0.00205 0.00034

Br11 moved by -0.00006 -0.00003 0.01500; energy -267913.757848
Br1 -0.00293 -0.00093 -0.00090
Br2 -0.00487 -0.00166 0.00681
Br3 0.00355 -0.00154 -0.00035
Br4 0.00785 -0.00410 0.01165
Br5 0.00006 -0.00169 0.00150
Br6 -0.00025 -0.00013 -0.00038
Br7 0.00030 -0.00134 -0.00038
Br8 0.00007 0.00088 0.00103
Br9 -0.00022 0.00086 0.00016
Br10 0.00002 -0.00016 0.00267
Br11 0.00250 0.01614 -0.04388
Br12 0.00026 0.00020 -0.00098
Br13 -0.00034 -0.00102 0.00213
Br14 0.00119 0.00093 0.00144
Br15 0.00248 0.00133 0.00102
Br16 -0.00224 0.00081 -0.00291
Br17 -0.00114 -0.00016 0.00198
Br18 -0.00113 -0.00034 0.00048
Br19 -0.00217 0.00146 0.00012
Br20 0.00165 0.00057 -0.00244
Br21 -0.00025 -0.00259 0.00099
Br22 -0.00062 -0.00259 -0.00024
Br23 -0.00101 -0.00185 0.00317
Br24 0.00018 0.00110 0.00109
Sc1 0.00149 0.00132 -0.00005
Sc2 0.00249 0.00046 0.00133
Fe1 -0.00232 -0.00809 0.01359
Fe2 -0.00137 0.00055 -0.00230
Cl1 -0.00087 -0.00030 -0.00053
Cl2 -0.00059 0.00149 0.00007
Cl3 -0.00088 -0.00083 -0.00105
Cl4 0.00020 -0.00152 -0.00077
Tl1 0.00063 -0.00126 0.00141
Tl2 -0.00012 0.00592 0.00402
Tl3 -0.00057 0.00181 0.00113
Tl4 0.00076 -0.00192 -0.00141
Tl5 -0.00019 -0.00059 -0.00040
Tl6 0.00022 0.00088 -0.00139
Tl7 0.00009 -0.00004 0.00189
Tl8 -0.00028 -0.00059 0.00087
Tl9 0.00079 -0.00136 -0.00066
Tl10 -0.00029 0.00026 -0.00116
Tl11 -0.00102 0.00023 0.00046
Tl12 0.00016 -0.00182 0.00043
Tl13 0.00001 0.00245 -0.00052
Tl14 -0.00050 -0.00226 -0.00122
Tl15 -0.00172 -0.00079 0.00157
Tl16 0.00093 0.00181 0.00093

Br11 moved by 0.00006 0.00003 -0.01500; energy -267913.757829
Br1 -0.00213 -0.00033 -0.00237
Br2 0.00463 0.00104 -0.00860
Br3 0.00233 -0.00048 -0.00314
Br4 -0.00827 0.00695 -0.01148
Br5 0.00023 0.00183 -0.00048
Br6 -0.00045 -0.00078 0.00047
Br7 -0.00012 -0.00196 -0.00228
Br8 0.00005 0.00018 -0.00096
Br9 -0.00029 0.00098 -0.00038
Br10 0.00001 -0.00093 -0.00271
Br11 -0.00294 -0.01909 0.04583
Br12 0.00014 0.00050 0.00049
Br13 0.00013 -0.00063 0.00053
Br14 0.00204 0.00102 -0.00070
Br15 0.00101 0.00000 -0.00058
Br16 0.00253 0.00236 0.00463
Br17 -0.00171 0.00028 -0.00035
Br18 -0.00141 -0.00018 -0.00128
Br19 0.00049 0.00092 -0.00270
Br20 0.00041 0.00117 0.00305
Br21 0.00112 -0.00118 0.00104
Br22 -0.00070 0.00205 0.00083
Br23 -0.00132 -0.00073 -0.00204
Br24 0.00001 0.00209 -0.00078
Sc1 0.00160 0.00018 0.00349
Sc2 0.00192 0.00028 -0.00255
Fe1 0.00099 0.01036 -0.01601
Fe2 -0.00205 0.00120 0.00218
Cl1 -0.00176 -0.00002 0.00209
Cl2 0.00069 -0.00013 0.00083
Cl3 -0.00052 -0.00036 0.00105
Cl4 0.00015 -0.00118 -0.00025
Tl1 0.00109 -0.00332 0.00001
Tl2 -0.00017 -0.00221 -0.00856
Tl3 -0.00083 0.00205 0.00442
Tl4 0.00093 -0.00153 0.00069
Tl5 -0.00010 -0.00049 0.00059
Tl6 0.00008 0.00057 0.00113
Tl7 -0.00120 0.00180 -0.00570
Tl8 0.00014 -0.00135 -0.00154
Tl9 0.00079 -0.00044 0.00259
Tl10 -0.00052 -0.00036 0.00051
Tl11 0.00007 0.00018 -0.00180
Tl12 0.00048 -0.00174 -0.00138
Tl13 0.00073 0.00387 0.00161
Tl14 -0.00054 -0.00308 0.00242
Tl15 0.00151 0.00044 -0.00172
Tl16 0.00071 0.00018 -0.00009

Br12 moved by 0.01500 -0.00001 0.00000; energy -267913.758028
Br1 -0.00242 -0.00066 -0.00158
Br2 -0.00021 -0.00021 -0.00073
Br3 0.00285 -0.00089 -0.00144
Br4 0.00043 0.00077 0.00037
Br5 0.00104 0.00123 0.00152
Br6 0.00012 -0.00012 -0.00010
Br7 0.00009 -0.00166 -0.00135
Br8 0.00004 0.00050 -0.00006
Br9 -0.00032 0.00068 -0.00019
Br10 0.00002 -0.00048 -0.00009
Br11 -0.00028 -0.00110 0.00051
Br12 -0.01983 -0.00251 0.00617
Br13 -0.00010 -0.00087 0.00127
Br14 0.00170 0.00104 0.00028
Br15 0.00204 0.00091 -0.00016
Br16 0.00018 0.00200 0.00095
Br17 -0.00147 0.00014 0.00069
Br18 -0.00128 -0.00027 -0.00046
Br19 -0.00092 0.00159 -0.00180
Br20 0.00085 0.00111 0.00019
Br21 0.00054 -0.00142 0.00097
Br22 0.00034 -0.00048 -0.00042
Br23 -0.00118 -0.00112 0.00051
Br24 0.00001 0.00149 -0.00086
Sc1 0.00149 0.00088 0.00171
Sc2 0.00746 0.00156 -0.00146
Fe1 -0.00087 0.00008 -0.00114
Fe2 -0.00181 0.00068 0.00030
Cl1 -0.00100 -0.00533 0.00130
Cl2 0.00124 -0.00073 0.00215
Cl3 0.00366 0.00429 -0.00092
Cl4 0.00249 -0.00035 -0.00569
Tl1 0.00136 -0.00380 -0.00080
Tl2 -0.00051 0.00203 -0.00213
Tl3 -0.00070 0.00185 0.00280
Tl4 0.00086 -0.00168 -0.00005
Tl5 -0.00016 -0.00043 0.00037
Tl6 0.00015 0.00057 -0.00015
Tl7 -0.00021 0.00094 -0.00204
Tl8 0.00271 0.00064 0.00117
Tl9 0.00082 -0.00086 0.00105
Tl10 -0.00006 -0.00018 -0.00042
Tl11 -0.00067 0.00036 -0.00066
Tl12 0.00107 -0.00136 -0.00146
Tl13 0.00009 0.00294 0.00060
Tl14 -0.00057 -0.00276 0.00056
Tl15 -0.00008 -0.00038 -0.00016
Tl16 0.00103 0.00135 0.00090

Br12 moved by -0.01500 0.00001 0.00000; energy -267913.758020
Br1 -0.00263 -0.00060 -0.00171
Br2 -0.00016 -0.00045 -0.00088
Br3 0.00303 -0.00113 -0.00206
Br4 -0.00062 0.00192 0.00004
Br5 -0.00077 -0.00112 -0.00053
Br6 -0.00082 -0.00086 0.00022
Br7 0.00009 -0.00164 -0.00132
Br8 0.00008 0.00055 0.00013
Br9 -0.00018 0.00116 -0.00003
Br10 0.00002 -0.00062 -0.00004
Br11 -0.00031 -0.00111 0.00039
Br12 0.02061 0.00322 -0.00655
Br13 -0.00011 -0.00078 0.00139
Br14 0.00154 0.00091 0.00046
Br15 0.00144 0.00042 0.00060
Br16 0.00019 0.00125 0.00077
Br17 -0.00139 -0.00002 0.00093
Br18 -0.00126 -0.00025 -0.00034
Br19 -0.00075 0.00079 -0.00079
Br20 0.00120 0.00070 0.00044
Br21 0.00035 -0.00236 0.00107
Br22 -0.00168 -0.00001 0.00107
Br23 -0.00116 -0.00146 0.00062
Br24 0.00019 0.00170 0.00116
Sc1 0.00160 0.00061 0.00173
Sc2 -0.00305 -0.00086 0.00028
Fe1 -0.00064 0.00121 -0.00077
Fe2 -0.00161 0.00108 -0.00041
Cl1 -0.00156 0.00496 0.00024
Cl2 -0.00112 0.00213 -0.00130
Cl3 -0.00507 -0.00535 0.00089
Cl4 -0.00220 -0.00231 0.00459
Tl1 0.00036 -0.00082 0.00221
Tl2 0.00022 0.00196 -0.00206
Tl3 -0.00070 0.00201 0.00276
Tl4 0.00083 -0.00177 -0.00066
Tl5 -0.00014 -0.00065 -0.00018
Tl6 0.00016 0.00088 -0.00010
Tl7 -0.00089 0.00085 -0.00178
Tl8 -0.00319 -0.00260 -0.00188
Tl9 0.00077 -0.00094 0.00089
Tl10 -0.00075 0.00008 -0.00022
Tl11 -0.00026 0.00012 -0.00074
Tl12 -0.00043 -0.00221 0.00051
Tl13 0.00064 0.00337 0.00049
Tl14 -0.00047 -0.00258 0.00066
Tl15 -0.00001 -0.00002 -0.00009
Tl16 0.00061 0.00063 -0.00008

Br12 moved by -0.00025 0.01500 0.00000; energy -267913.757712
Br1 -0.00229 -0.00071 -0.00105
Br2 -0.00045 0.00079 -0.00048
Br3 0.00290 -0.00094 -0.00132
Br4 -0.00076 0.00397 0.00012
Br5 0.00121 0.00166 0.00209
Br6 0.00114 0.00573 -0.00382
Br7 -0.00007 -0.00156 -0.00166
Br8 0.00006 0.00034 -0.00014
Br9 -0.00050 -0.00009 -0.00030
Br10 0.00000 -0.00002 -0.00002
Br11 -0.00020 0.00031 0.00031
Br12 -0.00248 -0.06246 0.01765
Br13 0.00004 -0.00103 0.00107
Br14 0.00180 0.00132 0.00020
Br15 0.00256 0.00158 -0.00104
Br16 0.00044 0.00528 0.00117
Br17 -0.00157 0.00055 0.00056
Br18 -0.00137 -0.00064 -0.00071
Br19 -0.00093 0.00217 -0.00234
Br20 0.00095 0.00135 0.00105
Br21 0.00053 -0.00078 0.00128
Br22 -0.00036 -0.00152 0.00041
Br23 -0.00118 -0.00032 -0.00006
Br24 0.00051 0.00215 0.00264
Sc1 0.00158 0.00153 0.00198
Sc2 0.00329 0.02812 -0.01681
Fe1 -0.00104 -0.00160 -0.00154
Fe2 -0.00180 0.00000 0.00095
Cl1 -0.00635 0.01216 0.00189
Cl2 -0.00378 0.00000 -0.00244
Cl3 0.00655 0.00569 0.00056
Cl4 0.00247 -0.00423 -0.00423
Tl1 0.00002 -0.00063 0.00097
Tl2 0.00010 -0.00034 -0.00090
Tl3 -0.00076 0.00153 0.00298
Tl4 0.00076 -0.00135 -0.00033
Tl5 -0.00026 0.00017 0.00054
Tl6 0.00018 0.00003 -0.00034
Tl7 -0.00088 -0.00179 -0.00202
Tl8 -0.00133 0.00288 -0.00228
Tl9 0.00090 -0.00252 0.00136
Tl10 -0.00054 0.00137 -0.00004
Tl11 -0.00019 -0.00005 -0.00194
Tl12 -0.00017 -0.00202 0.00051
Tl13 0.00018 0.00310 0.00170
Tl14 -0.00046 -0.00338 0.00015
Tl15 -0.00004 -0.00144 -0.00002
Tl16 0.00162 0.00562 0.00370

Br12 moved by 0.00025 -0.01500 0.00000; energy -267913.757711
Br1 -0.00276 -0.00055 -0.00223
Br2 0.00008 -0.00145 -0.00113
Br3 0.00298 -0.00109 -0.00219
Br4 0.00058 -0.00130 0.00030
Br5 -0.00095 -0.00152 -0.00110
Br6 -0.00182 -0.00659 0.00387
Br7 0.00025 -0.00174 -0.00101
Br8 0.00006 0.00071 0.00021
Br9 -0.00001 0.00193 0.00009
Br10 0.00003 -0.00108 -0.00010
Br11 -0.00039 -0.00252 0.00060
Br12 0.00263 0.06129 -0.01664
Br13 -0.00025 -0.00062 0.00158
Br14 0.00144 0.00063 0.00053
Br15 0.00092 -0.00025 0.00149
Br16 -0.00008 -0.00217 0.00056
Br17 -0.00128 -0.00043 0.00106
Br18 -0.00117 0.00012 -0.00010
Br19 -0.00073 0.00021 -0.00024
Br20 0.00109 0.00048 -0.00043
Br21 0.00035 -0.00302 0.00076
Br22 -0.00095 0.00102 0.00017
Br23 -0.00116 -0.00226 0.00118
Br24 -0.00032 0.00104 -0.00237
Sc1 0.00151 -0.00004 0.00148
Sc2 0.00132 -0.02565 0.01404
Fe1 -0.00046 0.00287 -0.00037
Fe2 -0.00162 0.00176 -0.00106
Cl1 0.00359 -0.01219 -0.00034
Cl2 0.00384 0.00133 0.00333
Cl3 -0.00781 -0.00679 -0.00057
Cl4 -0.00212 0.00148 0.00326
Tl1 0.00177 -0.00408 0.00034
Tl2 -0.00038 0.00433 -0.00327
Tl3 -0.00064 0.00234 0.00259
Tl4 0.00094 -0.00210 -0.00038
Tl5 -0.00003 -0.00126 -0.00033
Tl6 0.00013 0.00143 0.00009
Tl7 -0.00024 0.00358 -0.00181
Tl8 0.00121 -0.00482 0.00158
Tl9 0.00068 0.00072 0.00059
Tl10 -0.00028 -0.00148 -0.00060
Tl11 -0.00074 0.00056 0.00052
Tl12 0.00080 -0.00158 -0.00145
Tl13 0.00055 0.00323 -0.00061
Tl14 -0.00059 -0.00197 0.00107
Tl15 -0.00006 0.00104 -0.00023
Tl16 0.00007 -0.00351 -0.00268

Br12 moved by -0.00006 -0.00003 0.01500; energy -267913.757830
Br1 -0.00226 -0.00029 0.00022
Br2 -0.00013 -0.00066 -0.00131
Br3 0.00259 -0.00058 -0.00015
Br4 -0.00102 0.00234 -0.00028
Br5 0.00111 0.00186 0.00090
Br6 -0.00155 -0.00560 0.00321
Br7 0.00039 -0.00144 -0.00019
Br8 0.00013 0.00073 0.00077
Br9 -0.00017 0.00112 0.00083
Br10 0.00001 -0.00061 0.00015
Br11 -0.00021 -0.00129 -0.00029
Br12 0.00652 0.01719 -0.04566
Br13 -0.00060 -0.00093 0.00256
Br14 0.00142 0.00083 0.00098
Br15 0.00090 -0.00026 0.00184
Br16 -0.00013 0.00023 -0.00026
Br17 -0.00123 -0.00013 0.00162
Br18 -0.00104 -0.00036 0.00089
Br19 -0.00065 0.00024 0.00006
Br20 0.00105 0.00055 -0.00119
Br21 0.00076 0.00141 0.00013
Br22 -0.00130 0.00021 0.00032
Br23 -0.00130 -0.00190 0.00126
Br24 0.00008 0.00177 0.00150
Sc1 0.00180 0.00097 -0.00120
Sc2 0.00115 -0.01121 0.01674
Fe1 -0.00020 0.00104 0.00168
Fe2 -0.00164 0.00151 -0.00171
Cl1 0.00005 -0.00098 -0.00304
Cl2 0.00461 -0.00129 0.00444
Cl3 -0.00310 -0.00190 -0.00297
Cl4 -0.00606 -0.00321 0.01063
Tl1 -0.00075 -0.00090 0.00472
Tl2 -0.00008 0.00294 -0.00170
Tl3 -0.00065 0.00166 0.00158
Tl4 0.00080 -0.00180 -0.00158
Tl5 -0.00019 -0.00056 -0.00106
Tl6 0.00013 0.00056 -0.00076
Tl7 -0.00055 0.00152 -0.00027
Tl8 0.00089 -0.00258 0.00377
Tl9 0.00069 -0.00032 0.00013
Tl10 -0.00070 -0.00085 -0.00214
Tl11 -0.00074 -0.00044 0.00037
Tl12 -0.00028 -0.00191 0.00099
Tl13 0.00056 0.00426 -0.00144
Tl14 -0.00044 -0.00274 -0.00010
Tl15 -0.00034 -0.00011 0.00033
Tl16 0.00169 0.00192 0.00468

Br12 moved by 0.00006 0.00003 -0.01500; energy -267913.757834
Br1 -0.00279 -0.00095 -0.00348
Br2 -0.00024 0.00000 -0.00029
Br3 0.00328 -0.00143 -0.00333
Br4 0.00082 0.00035 0.00069
Br5 -0.00084 -0.00172 0.00011
Br6 0.00086 0.00468 -0.00315
Br7 -0.00021 -0.00186 -0.00248
Br8 0.00000 0.00032 -0.00069
Br9 -0.00033 0.00072 -0.00105
Br10 0.00003 -0.00049 -0.00028
Br11 -0.00038 -0.00092 0.00118
Br12 -0.00638 -0.01762 0.04581
Br13 0.00039 -0.00073 0.00011
Br14 0.00182 0.00112 -0.00023
Br15 0.00256 0.00158 -0.00138
Br16 0.00050 0.00303 0.00196
Br17 -0.00162 0.00025 0.00001
Br18 -0.00149 -0.00016 -0.00169
Br19 -0.00101 0.00212 -0.00263
Br20 0.00099 0.00128 0.00179
Br21 0.00014 -0.00511 0.00189
Br22 -0.00003 -0.00071 0.00028
Br23 -0.00104 -0.00067 -0.00012
Br24 0.00012 0.00143 -0.00117
Sc1 0.00129 0.00053 0.00462
Sc2 0.00337 0.01314 -0.01854
Fe1 -0.00132 0.00022 -0.00358
Fe2 -0.00178 0.00026 0.00158
Cl1 -0.00263 0.00052 0.00458
Cl2 -0.00459 0.00271 -0.00361
Cl3 0.00167 0.00061 0.00297
Cl4 0.00661 0.00060 -0.01194
Tl1 0.00255 -0.00386 -0.00339
Tl2 -0.00020 0.00106 -0.00251
Tl3 -0.00075 0.00219 0.00398
Tl4 0.00089 -0.00164 0.00086
Tl5 -0.00011 -0.00052 0.00125
Tl6 0.00017 0.00089 0.00050
Tl7 -0.00055 0.00027 -0.00354
Tl8 -0.00103 0.00066 -0.00441
Tl9 0.00089 -0.00149 0.00180
Tl10 -0.00011 0.00077 0.00148
Tl11 -0.00020 0.00093 -0.00176
Tl12 0.00086 -0.00173 -0.00185
Tl13 0.00017 0.00205 0.00252
Tl14 -0.00061 -0.00262 0.00130
Tl15 0.00025 -0.00031 -0.00056
Tl16 0.00000 0.00024 -0.00361

Br13 moved by 0.01500 -0.00001 0.00000; energy -267913.757661
Br1 0.00426 0.00232 -0.00533
Br2 -0.00023 -0.00043 -0.00084
Br3 0.00148 0.00116 -0.00483
Br4 -0.00011 0.00132 0.00019
Br5 0.00010 0.00002 0.00058
Br6 0.00087 -0.00123 -0.00131
Br7 0.00659 0.00692 0.00053
Br8 0.00012 0.00066 0.00036
Br9 0.00080 -0.00225 -0.00390
Br10 0.00000 -0.00057 0.00059
Br11 -0.00027 -0.00105 0.00021
Br12 0.00021 0.00049 -0.00074
Br13 -0.06882 -0.00966 0.02559
Br14 0.00202 0.00047 0.00042
Br15 0.00169 0.00181 0.00040
Br16 0.00023 0.00156 0.00074
Br17 -0.00182 -0.00012 0.00081
Br18 0.01772 -0.00335 0.00177
Br19 -0.00105 0.00120 -0.00130
Br20 0.00096 0.00093 0.00016
Br21 0.00048 -0.00143 0.00049
Br22 -0.00065 -0.00103 0.00124
Br23 -0.00118 -0.00157 0.00104
Br24 0.00008 0.00168 0.00030
Sc1 0.03428 0.00471 -0.01835
Sc2 0.00221 0.00022 0.00083
Fe1 -0.00080 0.00065 -0.00077
Fe2 -0.00136 0.00066 -0.00008
Cl1 -0.00111 -0.00031 0.00010
Cl2 -0.00019 0.00078 0.00003
Cl3 -0.00084 -0.00067 -0.00043
Cl4 0.00066 -0.00058 -0.00131
Tl1 0.00084 -0.00249 0.00073
Tl2 -0.00007 0.00236 -0.00170
Tl3 -0.00067 0.00225 0.00187
Tl4 0.00067 -0.00102 -0.00045
Tl5 0.00082 0.00125 0.00087
Tl6 0.00006 -0.00034 0.00007
Tl7 -0.00050 0.00097 -0.00137
Tl8 -0.00006 -0.00116 -0.00005
Tl9 0.00074 -0.00122 0.00036
Tl10 0.00194 -0.00299 0.00176
Tl11 -0.00046 0.00007 0.00031
Tl12 0.00069 -0.00161 -0.00017
Tl13 -0.00029 0.00258 -0.00147
Tl14 -0.00053 -0.00256 0.00056
Tl15 -0.00025 -0.00048 -0.00009
Tl16 0.00070 0.00106 0.00158

Br13 moved by -0.01500 0.00001 0.00000; energy -267913.757675
Br1 -0.00924 -0.00353 0.00199
Br2 -0.00015 -0.00023 -0.00077
Br3 0.00436 -0.00320 0.00138
Br4 -0.00009 0.00137 0.00023
Br5 0.00019 0.00014 0.00042
Br6 -0.00159 0.00032 0.00140
Br7 -0.00633 -0.01006 -0.00319
Br8 0.00000 0.00041 -0.00028
Br9 -0.00131 0.00405 0.00364
Br10 0.00004 -0.00052 -0.00071
Br11 -0.00032 -0.00116 0.00069
Br12 0.00019 0.00020 0.00025
Br13 0.06642 0.00763 -0.02131
Br14 0.00122 0.00148 0.00032
Br15 0.00179 -0.00048 0.00004
Br16 0.00013 0.00169 0.00097
Br17 -0.00104 0.00025 0.00082
Br18 -0.02021 0.00262 -0.00252
Br19 -0.00062 0.00117 -0.00128
Br20 0.00108 0.00089 0.00046
Br21 0.00041 -0.00233 0.00154
Br22 -0.00067 0.00052 -0.00063
Br23 -0.00115 -0.00100 0.00009
Br24 0.00009 0.00155 0.00001
Sc1 -0.02904 -0.00273 0.02007
Sc2 0.00221 0.00055 -0.00202
Fe1 -0.00072 0.00062 -0.00114
Fe2 -0.00206 0.00109 -0.00004
Cl1 -0.00150 -0.00006 0.00144
Cl2 0.00027 0.00058 0.00085
Cl3 -0.00056 -0.00053 0.00042
Cl4 -0.00032 -0.00214 0.00027
Tl1 0.00087 -0.00209 0.00072
Tl2 -0.00021 0.00162 -0.00249
Tl3 -0.00075 0.00161 0.00368
Tl4 0.00102 -0.00241 -0.00027
Tl5 -0.00114 -0.00236 -0.00076
Tl6 0.00025 0.00178 -0.00032
Tl7 -0.00060 0.00081 -0.00245
Tl8 -0.00008 -0.00078 -0.00062
Tl9 0.00084 -0.00060 0.00158
Tl10 -0.00272 0.00280 -0.00233
Tl11 -0.00048 0.00042 -0.00172
Tl12 -0.00005 -0.00194 -0.00080
Tl13 0.00095 0.00376 0.00264
Tl14 -0.00051 -0.00279 0.00065
Tl15 0.00015 0.00007 -0.00015
Tl16 0.00094 0.00093 -0.00075

Br13 moved by -0.00025 0.01500 0.00000; energy -267913.757965
Br1 -0.00256 -0.00069 -0.00216
Br2 -0.00034 -0.00001 -0.00070
Br3 0.00428 0.00078 -0.00779
Br4 -0.00002 0.00165 0.00024
Br5 0.00042 0.00110 -0.00028
Br6 -0.00073 -0.00050 0.00057
Br7 0.00786 0.00397 -0.00136
Br8 0.00031 0.00319 0.00147
Br9 -0.00137 0.00038 0.00150
Br10 -0.00003 0.00086 -0.00094
Br11 -0.00025 -0.00072 0.00026
Br12 0.00015 0.00014 -0.00034
Br13 -0.00761 -0.02736 0.00945
Br14 0.00160 0.00270 0.00029
Br15 0.00160 0.00189 0.00022
Br16 0.00013 0.00177 0.00076
Br17 -0.00119 0.00156 0.00079
Br18 -0.00311 -0.00097 -0.00003
Br19 -0.00085 0.00156 -0.00130
Br20 0.00108 0.00107 0.00014
Br21 0.00060 -0.00178 0.00049
Br22 -0.00072 -0.00105 0.00154
Br23 -0.00120 -0.00119 0.00119
Br24 -0.00120 0.00390 0.00053
Sc1 0.00620 0.00870 -0.00285
Sc2 0.00212 0.00136 -0.00037
Fe1 -0.00067 -0.00031 -0.00062
Fe2 -0.00171 -0.00150 -0.00025
Cl1 -0.00120 -0.00044 0.00068
Cl2 0.00016 0.00013 0.00041
Cl3 -0.00072 -0.00088 -0.00009
Cl4 -0.00073 -0.00278 -0.00100
Tl1 0.00103 -0.00256 0.00128
Tl2 -0.00020 0.00201 -0.00249
Tl3 -0.00174 0.00289 0.00185
Tl4 0.00105 -0.00275 -0.00066
Tl5 0.00118 0.00232 0.00202
Tl6 0.00010 -0.00009 0.00055
Tl7 -0.00053 0.00068 -0.00177
Tl8 -0.00005 -0.00085 -0.00033
Tl9 0.00094 -0.00219 0.00033
Tl10 -0.00146 0.00297 -0.00330
Tl11 -0.00023 0.00050 -0.00005
Tl12 0.00042 -0.00202 -0.00068
Tl13 -0.00093 0.00512 0.00148
Tl14 -0.00048 -0.00363 0.00039
Tl15 -0.00001 -0.00075 0.00008
Tl16 0.00061 0.00182 0.00083

Br13 moved by 0.00025 -0.01500 0.00000; energy -267913.757990
Br1 -0.00256 -0.00060 -0.00107
Br2 -0.00003 -0.00065 -0.00091
Br3 0.00162 -0.00284 0.00425
Br4 -0.00018 0.00104 0.00017
Br5 -0.00013 -0.00096 0.00130
Br6 0.00004 -0.00042 -0.00051
Br7 -0.00752 -0.00721 -0.00133
Br8 -0.00020 -0.00222 -0.00144
Br9 0.00088 0.00148 -0.00172
Br10 0.00006 -0.00195 0.00079
Br11 -0.00034 -0.00149 0.00064
Br12 0.00025 0.00056 -0.00015
Br13 0.00741 0.02572 -0.00682
Br14 0.00163 -0.00072 0.00044
Br15 0.00188 -0.00054 0.00022
Br16 0.00024 0.00148 0.00096
Br17 -0.00165 -0.00143 0.00083
Br18 0.00057 0.00050 -0.00078
Br19 -0.00081 0.00082 -0.00129
Br20 0.00096 0.00076 0.00049
Br21 0.00029 -0.00199 0.00155
Br22 -0.00060 0.00055 -0.00093
Br23 -0.00114 -0.00140 -0.00007
Br24 0.00140 -0.00072 -0.00023
Sc1 -0.00317 -0.00728 0.00631
Sc2 0.00230 -0.00061 -0.00083
Fe1 -0.00084 0.00159 -0.00130
Fe2 -0.00171 0.00325 0.00016
Cl1 -0.00141 0.00007 0.00086
Cl2 -0.00008 0.00124 0.00048
Cl3 -0.00068 -0.00032 0.00008
Cl4 0.00110 0.00010 -0.00002
Tl1 0.00068 -0.00201 0.00015
Tl2 -0.00009 0.00198 -0.00170
Tl3 0.00025 0.00117 0.00366
Tl4 0.00065 -0.00071 -0.00005
Tl5 -0.00153 -0.00343 -0.00192
Tl6 0.00020 0.00156 -0.00079
Tl7 -0.00058 0.00110 -0.00205
Tl8 -0.00009 -0.00109 -0.00035
Tl9 0.00064 0.00040 0.00160
Tl10 0.00073 -0.00320 0.00286
Tl11 -0.00070 0.00000 -0.00137
Tl12 0.00022 -0.00155 -0.00030
Tl13 0.00164 0.00118 -0.00037
Tl14 -0.00057 -0.00172 0.00083
Tl15 -0.00008 0.00034 -0.00033
Tl16 0.00103 0.00016 -0.00002

Br13 moved by -0.00006 -0.00003 0.01500; energy -267913.757865
Br1 -0.00563 -0.00293 0.00136
Br2 -0.00014 -0.00031 -0.00050
Br3 0.00103 -0.00808 0.00797
Br4 -0.00002 0.00122 0.00043
Br5 -0.00024 -0.00105 0.00173
Br6 -0.00160 0.00034 0.00175
Br7 0.00023 -0.00222 -0.00523
Br8 -0.00004 0.00027 -0.00100
Br9 -0.00152 0.00320 0.00295
Br10 0.00002 -0.00080 -0.00040
Br11 -0.00051 -0.00151 0.00125
Br12 0.00014 0.00009 0.00098
Br13 0.02318 0.00779 -0.04250
Br14 0.00167 0.00086 -0.00026
Br15 0.00156 0.00273 0.00016
Br16 0.00030 0.00177 0.00154
Br17 -0.00159 -0.00005 0.00011
Br18 -0.00271 0.00035 -0.00488
Br19 -0.00081 0.00115 -0.00155
Br20 0.00097 0.00097 0.00117
Br21 0.00030 -0.00271 0.00192
Br22 -0.00096 -0.00056 0.00265
Br23 -0.00102 -0.00075 -0.00033
Br24 0.00212 -0.00129 -0.00076
Sc1 -0.01640 -0.00184 0.02183
Sc2 0.00207 0.00000 -0.00401
Fe1 -0.00078 0.00134 -0.00230
Fe2 -0.00123 0.00089 0.00152
Cl1 -0.00175 0.00010 0.00217
Cl2 0.00032 0.00070 0.00185
Cl3 -0.00027 -0.00043 0.00110
Cl4 0.00020 -0.00121 0.00148
Tl1 0.00066 -0.00177 -0.00031
Tl2 -0.00018 0.00153 -0.00286
Tl3 -0.00061 0.00145 0.00583
Tl4 0.00088 -0.00208 0.00142
Tl5 0.00257 0.00220 0.00631
Tl6 0.00052 0.00214 0.00071
Tl7 -0.00064 0.00094 -0.00312
Tl8 0.00004 -0.00092 -0.00204
Tl9 0.00088 -0.00062 0.00156
Tl10 -0.00064 -0.00115 0.00326
Tl11 -0.00081 0.00094 -0.00232
Tl12 0.00040 -0.00254 -0.00177
Tl13 -0.00026 0.00326 0.00235
Tl14 -0.00063 -0.00227 0.00124
Tl15 -0.00005 -0.00007 -0.00085
Tl16 0.00097 0.00092 -0.00160

Br13 moved by 0.00006 0.00003 -0.01500; energy -267913.757821
Br1 0.00055 0.00168 -0.00465
Br2 -0.00023 -0.00035 -0.00111
Br3 0.00493 0.00624 -0.01171
Br4 -0.00017 0.00147 -0.00002
Br5 0.00052 0.00119 -0.00070
Br6 0.00089 -0.00124 -0.00166
Br7 -0.00014 -0.00115 0.00253
Br8 0.00016 0.00079 0.00107
Br9 0.00105 -0.00138 -0.00321
Br10 0.00002 -0.00031 0.00029
Br11 -0.00008 -0.00070 -0.00034
Br12 0.00026 0.00060 -0.00147
Br13 -0.02427 -0.00946 0.04599
Br14 0.00158 0.00108 0.00100
Br15 0.00193 -0.00141 0.00028
Br16 0.00007 0.00148 0.00019
Br17 -0.00127 0.00016 0.00150
Br18 0.00014 -0.00084 0.00403
Br19 -0.00086 0.00122 -0.00103
Br20 0.00108 0.00085 -0.00054
Br21 0.00059 -0.00105 0.00012
Br22 -0.00035 0.00006 -0.00203
Br23 -0.00132 -0.00182 0.00145
Br24 -0.00190 0.00444 0.00106
Sc1 0.02062 0.00355 -0.01881
Sc2 0.00234 0.00076 0.00279
Fe1 -0.00073 -0.00006 0.00038
Fe2 -0.00219 0.00088 -0.00165
Cl1 -0.00087 -0.00046 -0.00062
Cl2 -0.00023 0.00066 -0.00093
Cl3 -0.00113 -0.00078 -0.00111
Cl4 0.00015 -0.00149 -0.00250
Tl1 0.00105 -0.00280 0.00174
Tl2 -0.00010 0.00245 -0.00133
Tl3 -0.00080 0.00247 -0.00025
Tl4 0.00082 -0.00137 -0.00212
Tl5 -0.00306 -0.00351 -0.00644
Tl6 -0.00022 -0.00069 -0.00098
Tl7 -0.00046 0.00084 -0.00070
Tl8 -0.00017 -0.00102 0.00135
Tl9 0.00070 -0.00117 0.00039
Tl10 -0.00013 0.00091 -0.00375
Tl11 -0.00012 -0.00045 0.00091
Tl12 0.00024 -0.00102 0.00078
Tl13 0.00091 0.00309 -0.00117
Tl14 -0.00042 -0.00307 -0.00001
Tl15 -0.00005 -0.00033 0.00060
Tl16 0.00067 0.00106 0.00241

Br14 moved by 0.01500 -0.00001 0.00000; energy -267913.757678
Br1 -0.00285 -0.00051 -0.00155
Br2 0.00038 -0.00086 -0.00122
Br3 0.00376 -0.00023 -0.00174
Br4 -0.00032 0.00119 0.00012
Br5 0.00023 0.00028 0.00081
Br6 -0.00028 0.00005 -0.00045
Br7 0.00045 -0.00127 -0.00113
Br8 0.00546 0.00882 0.00191
Br9 0.00022 0.00013 0.00079
Br10 0.00207 -0.00589 -0.00824
Br11 -0.00010 -0.00117 0.00002
Br12 0.00028 0.00053 -0.00044
Br13 0.00029 -0.00084 0.00138
Br14 -0.06832 -0.00510 0.01905
Br15 0.00081 0.00289 -0.00209
Br16 0.00007 0.00160 0.00056
Br17 0.02743 -0.00329 0.00469
Br18 -0.00131 -0.00168 -0.00083
Br19 0.00246 0.00131 -0.00233
Br20 0.00110 0.00088 -0.00006
Br21 -0.00006 -0.00187 0.00244
Br22 -0.00073 -0.00019 0.00034
Br23 -0.00116 -0.00175 0.00101
Br24 0.00112 0.00029 -0.00140
Sc1 0.00118 0.00097 0.00144
Sc2 0.00211 0.00005 -0.00019
Fe1 -0.00084 0.00099 -0.00042
Fe2 0.02225 0.01131 -0.01589
Cl1 -0.00119 -0.00022 0.00059
Cl2 0.00004 0.00076 0.00034
Cl3 -0.00080 -0.00053 -0.00010
Cl4 0.00026 -0.00124 -0.00058
Tl1 0.00083 -0.00230 0.00118
Tl2 -0.00011 0.00204 -0.00180
Tl3 0.00103 0.00010 0.00236
Tl4 0.00171 -0.00668 -0.00089
Tl5 0.00010 -0.00129 -0.00003
Tl6 0.00150 0.00224 0.00070
Tl7 -0.00058 0.00112 -0.00185
Tl8 -0.00003 -0.00111 -0.00019
Tl9 -0.00035 -0.00089 0.00152
Tl10 -0.00096 -0.00004 -0.00042
Tl11 -0.00042 0.00082 -0.00054
Tl12 0.00021 -0.00238 -0.00001
Tl13 0.00058 0.00323 0.00070
Tl14 0.00130 -0.00151 0.00183
Tl15 0.00025 0.00034 0.00041
Tl16 0.00090 0.00091 0.00021

Br14 moved by -0.01500 0.00001 0.00000; energy -267913.757638
Br1 -0.00220 -0.00074 -0.00172
Br2 -0.00077 0.00021 -0.00039
Br3 0.00211 -0.00179 -0.00175
Br4 0.00012 0.00151 0.00029
Br5 0.00006 -0.00014 0.00020
Br6 -0.00042 -0.00097 0.00053
Br7 -0.00028 -0.00204 -0.00154
Br8 -0.00528 -0.00765 -0.00182
Br9 -0.00073 0.00171 -0.00101
Br10 -0.00208 0.00476 0.00805
Br11 -0.00049 -0.00104 0.00088
Br12 0.00012 0.00016 -0.00005
Br13 -0.00051 -0.00081 0.00128
Br14 0.06970 0.00625 -0.01698
Br15 0.00264 -0.00157 0.00255
Br16 0.00030 0.00165 0.00115
Br17 -0.02995 0.00326 -0.00297
Br18 -0.00123 0.00118 0.00003
Br19 -0.00412 0.00107 -0.00027
Br20 0.00095 0.00094 0.00068
Br21 0.00095 -0.00189 -0.00042
Br22 -0.00059 -0.00031 0.00027
Br23 -0.00119 -0.00080 0.00009
Br24 -0.00092 0.00291 0.00172
Sc1 0.00191 0.00052 0.00200
Sc2 0.00230 0.00071 -0.00101
Fe1 -0.00067 0.00028 -0.00149
Fe2 -0.02405 -0.00871 0.01438
Cl1 -0.00142 -0.00014 0.00095
Cl2 0.00005 0.00060 0.00055
Cl3 -0.00060 -0.00067 0.00008
Cl4 0.00010 -0.00146 -0.00046
Tl1 0.00088 -0.00227 0.00026
Tl2 -0.00017 0.00194 -0.00237
Tl3 -0.00239 0.00365 0.00318
Tl4 -0.00006 0.00339 0.00015
Tl5 -0.00040 0.00021 0.00022
Tl6 -0.00125 -0.00086 -0.00102
Tl7 -0.00052 0.00066 -0.00196
Tl8 -0.00011 -0.00083 -0.00048
Tl9 0.00191 -0.00092 0.00042
Tl10 0.00015 -0.00006 -0.00022
Tl11 -0.00052 -0.00033 -0.00087
Tl12 0.00043 -0.00119 -0.00096
Tl13 0.00014 0.00308 0.00039
Tl14 -0.00230 -0.00380 -0.00051
Tl15 -0.00035 -0.00075 -0.00065
Tl16 0.00074 0.00107 0.00061

Br14 moved by -0.00025 0.01500 0.00000; energy -267913.757867
Br1 -0.00233 0.00035 -0.00149
Br2 0.00025 -0.00087 -0.00087
Br3 0.00240 0.00156 -0.00100
Br4 -0.00025 0.00105 0.00022
Br5 0.00012 0.00000 0.00081
Br6 -0.00034 -0.00003 -0.00025
Br7 0.00009 -0.00019 -0.00109
Br8 0.00595 0.00841 0.00097
Br9 -0.00077 0.00363 -0.00099
Br10 -0.00306 -0.00093 0.00551
Br11 -0.00020 -0.00143 0.00042
Br12 0.00026 0.00068 -0.00039
Br13 -0.00061 0.00086 0.00123
Br14 -0.00291 -0.04224 0.00327
Br15 0.00268 0.00371 -0.00459
Br16 0.00012 0.00141 0.00069
Br17 -0.00257 -0.00269 0.00162
Br18 -0.00134 0.00255 0.00006
Br19 0.00014 0.00073 -0.00227
Br20 0.00104 0.00066 0.00006
Br21 -0.00009 -0.00147 0.00279
Br22 -0.00080 0.00029 0.00007
Br23 -0.00181 -0.00002 -0.00213
Br24 -0.00044 0.00159 0.00161
Sc1 0.00273 -0.00301 0.00194
Sc2 0.00216 -0.00034 -0.00057
Fe1 -0.00078 0.00135 -0.00077
Fe2 0.00545 0.01254 -0.00568
Cl1 -0.00141 0.00003 0.00077
Cl2 0.00005 0.00094 0.00055
Cl3 -0.00065 -0.00033 -0.00001
Cl4 0.00026 -0.00102 -0.00041
Tl1 0.00085 -0.00227 0.00048
Tl2 -0.00010 0.00187 -0.00155
Tl3 -0.00165 0.00313 0.00170
Tl4 -0.00522 0.01081 -0.00172
Tl5 -0.00014 -0.00229 0.00045
Tl6 0.00267 0.00203 0.00090
Tl7 -0.00061 0.00120 -0.00216
Tl8 -0.00004 -0.00116 -0.00026
Tl9 0.00033 -0.00054 0.00188
Tl10 -0.00020 -0.00081 -0.00116
Tl11 -0.00052 -0.00017 -0.00106
Tl12 0.00017 -0.00205 0.00035
Tl13 0.00004 0.00203 0.00067
Tl14 0.00026 -0.00073 0.00094
Tl15 -0.00008 0.00104 0.00006
Tl16 0.00086 0.00015 0.00041

Br14 moved by 0.00025 -0.01500 0.00000; energy -267913.757842
Br1 -0.00271 -0.00159 -0.00179
Br2 -0.00063 0.00022 -0.00074
Br3 0.00349 -0.00360 -0.00252
Br4 0.00005 0.00165 0.00019
Br5 0.00016 0.00014 0.00019
Br6 -0.00036 -0.00089 0.00033
Br7 0.00009 -0.00313 -0.00157
Br8 -0.00566 -0.00719 -0.00089
Br9 0.00026 -0.00178 0.00076
Br10 0.00309 -0.00009 -0.00563
Br11 -0.00040 -0.00078 0.00049
Br12 0.00014 0.00000 -0.00011
Br13 0.00041 -0.00255 0.00144
Br14 0.00614 0.04358 -0.00216
Br15 0.00082 -0.00236 0.00497
Br16 0.00026 0.00184 0.00103
Br17 -0.00040 0.00290 -0.00003
Br18 -0.00119 -0.00306 -0.00085
Br19 -0.00181 0.00165 -0.00030
Br20 0.00100 0.00116 0.00056
Br21 0.00098 -0.00229 -0.00077
Br22 -0.00051 -0.00079 0.00053
Br23 -0.00051 -0.00256 0.00330
Br24 0.00063 0.00159 -0.00132
Sc1 0.00034 0.00450 0.00150
Sc2 0.00226 0.00110 -0.00063
Fe1 -0.00074 -0.00007 -0.00114
Fe2 -0.00858 -0.01081 0.00536
Cl1 -0.00120 -0.00040 0.00077
Cl2 0.00003 0.00043 0.00033
Cl3 -0.00075 -0.00088 -0.00001
Cl4 0.00009 -0.00168 -0.00062
Tl1 0.00086 -0.00230 0.00096
Tl2 -0.00018 0.00212 -0.00264
Tl3 0.00038 0.00050 0.00389
Tl4 0.00650 -0.01360 0.00095
Tl5 -0.00016 0.00123 -0.00025
Tl6 -0.00247 -0.00064 -0.00124
Tl7 -0.00050 0.00058 -0.00166
Tl8 -0.00010 -0.00077 -0.00042
Tl9 0.00125 -0.00129 0.00005
Tl10 -0.00062 0.00074 0.00050
Tl11 -0.00042 0.00065 -0.00034
Tl12 0.00047 -0.00150 -0.00133
Tl13 0.00069 0.00428 0.00040
Tl14 -0.00127 -0.00462 0.00034
Tl15 -0.00001 -0.00145 -0.00032
Tl16 0.00077 0.00183 0.00042

Br14 moved by -0.00006 -0.00003 0.01500; energy -267913.757868
Br1 -0.00248 -0.00057 -0.00207
Br2 -0.00039 -0.00046 0.00100
Br3 0.00337 0.00021 -0.00238
Br4 -0.00002 0.00134 0.00086
Br5 0.00020 0.00059 0.00219
Br6 -0.00037 -0.00112 0.00070
Br7 -0.00024 -0.00233 -0.00219
Br8 0.00051 -0.00028 -0.00264
Br9 -0.00042 0.00103 -0.00060
Br10 -0.00661 0.00700 0.01223
Br11 -0.00063 -0.00127 0.00152
Br12 0.00011 0.00018 0.00036
Br13 -0.00005 -0.00090 0.00070
Br14 0.01939 0.00405 -0.04121
Br15 0.00060 -0.00492 0.00588
Br16 0.00053 0.00176 0.00170
Br17 -0.00318 0.00084 -0.00372
Br18 -0.00136 -0.00034 -0.00096
Br19 -0.00202 0.00064 -0.00038
Br20 0.00079 0.00103 0.00134
Br21 0.00025 -0.00147 0.00221
Br22 -0.00055 -0.00025 0.00061
Br23 -0.00008 -0.00424 0.00327
Br24 -0.00115 0.00394 0.00181
Sc1 0.00184 0.00079 0.00337
Sc2 0.00228 0.00071 -0.00151
Fe1 -0.00051 0.00057 -0.00308
Fe2 -0.01384 -0.00563 0.01682
Cl1 -0.00141 -0.00017 0.00140
Cl2 0.00005 0.00066 0.00068
Cl3 -0.00064 -0.00062 0.00049
Cl4 0.00008 -0.00135 -0.00027
Tl1 0.00085 -0.00247 -0.00020
Tl2 -0.00011 0.00239 -0.00313
Tl3 -0.00161 0.00318 0.00494
Tl4 0.00214 -0.00389 0.00148
Tl5 -0.00012 0.00002 0.00066
Tl6 0.00345 0.00281 0.00407
Tl7 -0.00065 0.00119 -0.00307
Tl8 0.00000 -0.00111 -0.00097
Tl9 0.00078 -0.00067 0.00106
Tl10 -0.00021 -0.00087 0.00015
Tl11 -0.00048 -0.00059 -0.00150
Tl12 0.00060 -0.00128 -0.00172
Tl13 0.00054 0.00381 0.00077
Tl14 0.00027 -0.00235 0.00099
Tl15 -0.00029 -0.00034 -0.00176
Tl16 0.00081 0.00080 0.00010

Br14 moved by 0.00006 0.00003 -0.01500; energy -267913.757854
Br1 -0.00257 -0.00068 -0.00121
Br2 0.00002 -0.00020 -0.00258
Br3 0.00251 -0.00223 -0.00111
Br4 -0.00018 0.00135 -0.00044
Br5 0.00008 -0.00043 -0.00114
Br6 -0.00032 0.00019 -0.00062
Br7 0.00041 -0.00098 -0.00049
Br8 -0.00042 0.00126 0.00269
Br9 -0.00008 0.00080 0.00039
Br10 0.00687 -0.00828 -0.01264
Br11 0.00003 -0.00094 -0.00061
Br12 0.00029 0.00051 -0.00085
Br13 -0.00016 -0.00074 0.00195
Br14 -0.01719 -0.00223 0.04255
Br15 0.00292 0.00638 -0.00556
Br16 -0.00015 0.00149 0.00003
Br17 0.00024 -0.00068 0.00527
Br18 -0.00118 -0.00019 0.00015
Br19 0.00033 0.00174 -0.00222
Br20 0.00125 0.00080 -0.00070
Br21 0.00064 -0.00229 -0.00015
Br22 -0.00076 -0.00026 0.00000
Br23 -0.00222 0.00158 -0.00208
Br24 0.00131 -0.00069 -0.00147
Sc1 0.00125 0.00072 0.00008
Sc2 0.00213 0.00006 0.00031
Fe1 -0.00100 0.00071 0.00114
Fe2 0.01140 0.00780 -0.01735
Cl1 -0.00120 -0.00020 0.00016
Cl2 0.00003 0.00071 0.00021
Cl3 -0.00076 -0.00058 -0.00050
Cl4 0.00027 -0.00134 -0.00076
Tl1 0.00086 -0.00211 0.00163
Tl2 -0.00017 0.00160 -0.00106
Tl3 0.00020 0.00067 0.00064
Tl4 -0.00042 0.00041 -0.00213
Tl5 -0.00017 -0.00110 -0.00047
Tl6 -0.00327 -0.00152 -0.00443
Tl7 -0.00045 0.00060 -0.00077
Tl8 -0.00013 -0.00083 0.00028
Tl9 0.00076 -0.00115 0.00094
Tl10 -0.00060 0.00076 -0.00077
Tl11 -0.00046 0.00109 0.00008
Tl12 0.00003 -0.00228 0.00073
Tl13 0.00019 0.00251 0.00033
Tl14 -0.00121 -0.00294 0.00036
Tl15 0.00020 -0.00006 0.00149
Tl16 0.00083 0.00118 0.00071

Br15 moved by 0.01500 -0.00001 0.00000; energy -267913.757862
Br1 -0.00262 -0.00069 -0.00171
Br2 -0.00029 -0.00031 -0.00051
Br3 0.00292 -0.00125 -0.00186
Br4 -0.00001 0.00137 0.00044
Br5 0.00012 -0.00006 0.00075
Br6 -0.00034 -0.00039 0.00019
Br7 0.00009 -0.00192 -0.00136
Br8 0.00319 0.00329 0.00816
Br9 -0.00047 0.00070 -0.00028
Br10 -0.00049 -0.00404 -0.00075
Br11 -0.00109 -0.00087 0.00118
Br12 0.00050 0.00117 -0.00108
Br13 -0.00016 -0.00097 0.00114
Br14 0.00071 0.00190 -0.00081
Br15 -0.04361 0.00997 -0.01779
Br16 0.00050 0.00088 0.00067
Br17 -0.00031 -0.00084 0.00200
Br18 -0.00131 -0.00057 -0.00043
Br19 0.02001 -0.00192 -0.00334
Br20 0.00055 0.00102 0.00045
Br21 0.00095 0.00016 0.00056
Br22 -0.00100 -0.00066 0.00068
Br23 -0.00113 -0.00148 0.00075
Br24 0.00007 0.00203 -0.00111
Sc1 0.00164 0.00125 0.00190
Sc2 0.00222 -0.00019 -0.00058
Fe1 -0.00043 0.00065 -0.00150
Fe2 0.01363 -0.01123 0.01305
Cl1 -0.00135 0.00001 0.00091
Cl2 -0.00003 0.00074 0.00050
Cl3 -0.00060 -0.00047 0.00011
Cl4 0.00027 -0.00133 -0.00053
Tl1 0.00077 -0.00209 0.00082
Tl2 -0.00017 0.00191 -0.00239
Tl3 -0.00053 0.00235 0.00270
Tl4 0.00109 -0.00238 -0.00073
Tl5 0.00028 0.00164 0.00159
Tl6 -0.00010 0.00134 0.00056
Tl7 -0.00069 0.00066 -0.00254
Tl8 0.00005 -0.00093 -0.00042
Tl9 0.00061 -0.00103 0.00063
Tl10 -0.00067 -0.00008 -0.00048
Tl11 -0.00038 0.00030 -0.00046
Tl12 0.00597 0.00005 -0.00306
Tl13 0.00038 0.00328 0.00052
Tl14 -0.00032 -0.00264 0.00002
Tl15 0.00087 0.00114 0.00314
Tl16 0.00072 0.00054 0.00030

Br15 moved by -0.01500 0.00001 0.00000; energy -267913.757814
Br1 -0.00242 -0.00058 -0.00157
Br2 -0.00009 -0.00035 -0.00110
Br3 0.00296 -0.00077 -0.00164
Br4 -0.00019 0.00132 -0.00003
Br5 0.00017 0.00021 0.00026
Br6 -0.00035 -0.00052 -0.00012
Br7 0.00008 -0.00138 -0.00132
Br8 -0.00311 -0.00223 -0.00804
Br9 -0.00005 0.00115 0.00007
Br10 0.00051 0.00297 0.00062
Br11 0.00051 -0.00135 -0.00029
Br12 -0.00010 -0.00047 0.00057
Br13 -0.00006 -0.00069 0.00151
Br14 0.00254 0.00007 0.00152
Br15 0.04641 -0.00785 0.01756
Br16 -0.00012 0.00236 0.00106
Br17 -0.00254 0.00097 -0.00039
Br18 -0.00123 0.00006 -0.00038
Br19 -0.02148 0.00409 0.00083
Br20 0.00150 0.00081 0.00018
Br21 -0.00006 -0.00393 0.00148
Br22 -0.00031 0.00016 -0.00007
Br23 -0.00120 -0.00110 0.00038
Br24 0.00012 0.00116 0.00144
Sc1 0.00145 0.00023 0.00155
Sc2 0.00219 0.00095 -0.00062
Fe1 -0.00108 0.00063 -0.00042
Fe2 -0.01665 0.01228 -0.01243
Cl1 -0.00126 -0.00037 0.00063
Cl2 0.00011 0.00062 0.00039
Cl3 -0.00080 -0.00074 -0.00011
Cl4 0.00008 -0.00137 -0.00050
Tl1 0.00094 -0.00248 0.00061
Tl2 -0.00011 0.00209 -0.00179
Tl3 -0.00087 0.00151 0.00286
Tl4 0.00057 -0.00105 0.00007
Tl5 -0.00061 -0.00273 -0.00141
Tl6 0.00040 0.00011 -0.00082
Tl7 -0.00041 0.00113 -0.00128
Tl8 -0.00018 -0.00100 -0.00026
Tl9 0.00097 -0.00077 0.00131
Tl10 -0.00014 -0.00002 -0.00015
Tl11 -0.00056 0.00019 -0.00096
Tl12 -0.00512 -0.00349 0.00188
Tl13 0.00035 0.00304 0.00057
Tl14 -0.00073 -0.00271 0.00120
Tl15 -0.00096 -0.00158 -0.00342
Tl16 0.00092 0.00144 0.00051

Br15 moved by -0.00025 0.01500 0.00000; energy -267913.757818
Br1 -0.00394 0.00221 -0.00172
Br2 -0.00002 -0.00060 -0.00102
Br3 0.00265 0.00045 -0.00208
Br4 -0.00014 0.00107 0.00007
Br5 0.00016 -0.00027 0.00045
Br6 -0.00035 0.00013 -0.00010
Br7 0.00024 -0.00056 -0.00100
Br8 0.00093 -0.00217 0.00189
Br9 -0.00005 0.00138 0.00028
Br10 -0.00264 0.01167 0.00039
Br11 -0.00102 -0.00108 0.00110
Br12 0.00044 0.00125 -0.00115
Br13 0.00105 0.00042 0.00343
Br14 0.00386 0.00402 -0.00521
Br15 0.01099 -0.04803 0.00616
Br16 0.00094 0.00045 0.00065
Br17 -0.00281 0.00126 -0.00084
Br18 -0.00151 -0.00030 0.00018
Br19 -0.00553 0.00084 -0.00061
Br20 0.00113 -0.00024 -0.00041
Br21 0.00073 0.00067 0.00097
Br22 -0.00062 0.00091 -0.00052
Br23 -0.00132 -0.00082 0.00018
Br24 0.00034 0.00091 0.00068
Sc1 0.00147 -0.00095 0.00113
Sc2 0.00218 -0.00074 -0.00029
Fe1 -0.00104 0.00164 -0.00074
Fe2 -0.01111 0.01853 -0.01059
Cl1 -0.00145 0.00028 0.00086
Cl2 0.00008 0.00086 0.00040
Cl3 -0.00061 -0.00021 -0.00003
Cl4 0.00017 -0.00124 -0.00063
Tl1 0.00086 -0.00199 0.00088
Tl2 -0.00015 0.00168 -0.00203
Tl3 -0.00085 0.00010 0.00300
Tl4 0.00062 0.00021 -0.00077
Tl5 0.00136 0.00470 0.00171
Tl6 0.00016 -0.00099 -0.00034
Tl7 -0.00071 0.00061 -0.00262
Tl8 -0.00003 -0.00102 0.00024
Tl9 0.00081 -0.00112 0.00174
Tl10 -0.00040 0.00044 -0.00073
Tl11 -0.00033 -0.00143 -0.00092
Tl12 0.00107 0.00014 0.00001
Tl13 0.00045 0.00248 0.00031
Tl14 -0.00047 -0.00203 0.00133
Tl15 0.00349 0.00680 0.00547
Tl16 0.00090 -0.00032 0.00080

Br15 moved by 0.00025 -0.01500 0.00000; energy -267913.757795
Br1 -0.00114 -0.00342 -0.00156
Br2 -0.00036 -0.00006 -0.00059
Br3 0.00323 -0.00245 -0.00142
Br4 -0.00006 0.00162 0.00034
Br5 0.00013 0.00041 0.00057
Br6 -0.00034 -0.00105 0.00018
Br7 -0.00006 -0.00272 -0.00167
Br8 -0.00084 0.00318 -0.00190
Br9 -0.00046 0.00046 -0.00050
Br10 0.00280 -0.01313 -0.00052
Br11 0.00042 -0.00112 -0.00019
Br12 -0.00004 -0.00056 0.00066
Br13 -0.00124 -0.00205 -0.00073
Br14 -0.00063 -0.00209 0.00602
Br15 -0.00828 0.05005 -0.00652
Br16 -0.00057 0.00279 0.00107
Br17 -0.00005 -0.00114 0.00246
Br18 -0.00103 -0.00023 -0.00097
Br19 0.00385 0.00159 -0.00200
Br20 0.00092 0.00207 0.00105
Br21 0.00016 -0.00441 0.00107
Br22 -0.00068 -0.00139 0.00110
Br23 -0.00102 -0.00175 0.00095
Br24 -0.00015 0.00228 -0.00038
Sc1 0.00161 0.00244 0.00230
Sc2 0.00223 0.00150 -0.00091
Fe1 -0.00047 -0.00037 -0.00117
Fe2 0.00848 -0.01736 0.01141
Cl1 -0.00115 -0.00064 0.00068
Cl2 0.00000 0.00051 0.00048
Cl3 -0.00079 -0.00099 0.00002
Cl4 0.00018 -0.00146 -0.00040
Tl1 0.00085 -0.00259 0.00056
Tl2 -0.00013 0.00231 -0.00216
Tl3 -0.00055 0.00374 0.00255
Tl4 0.00108 -0.00363 0.00007
Tl5 -0.00158 -0.00540 -0.00138
Tl6 0.00014 0.00240 0.00008
Tl7 -0.00039 0.00117 -0.00120
Tl8 -0.00011 -0.00091 -0.00091
Tl9 0.00078 -0.00069 0.00020
Tl10 -0.00041 -0.00052 0.00008
Tl11 -0.00060 0.00190 -0.00047
Tl12 -0.00041 -0.00366 -0.00102
Tl13 0.00028 0.00383 0.00078
Tl14 -0.00057 -0.00332 -0.00011
Tl15 -0.00376 -0.00745 -0.00601
Tl16 0.00074 0.00230 0.00003

Br15 moved by -0.00006 -0.00003 0.01500; energy -267913.757805
Br1 -0.00289 -0.00034 -0.00218
Br2 -0.00051 -0.00006 0.00042
Br3 0.00286 -0.00111 -0.00244
Br4 0.00029 0.00161 0.00117
Br5 0.00007 -0.00025 0.00160
Br6 -0.00053 -0.00084 0.00089
Br7 0.00013 -0.00207 -0.00156
Br8 0.00675 0.00506 0.01418
Br9 -0.00008 0.00021 -0.00148
Br10 -0.00060 -0.00204 -0.00294
Br11 -0.00097 -0.00069 0.00124
Br12 -0.00018 -0.00093 0.00136
Br13 0.00007 -0.00083 0.00126
Br14 -0.00072 -0.00391 0.00614
Br15 -0.01621 0.00724 -0.04977
Br16 0.00089 0.00213 0.00247
Br17 -0.00001 -0.00155 0.00203
Br18 -0.00127 0.00028 -0.00071
Br19 0.00161 0.00150 -0.00535
Br20 0.00086 0.00159 0.00370
Br21 0.00115 0.00113 0.00011
Br22 -0.00051 -0.00142 -0.00007
Br23 -0.00098 -0.00200 0.00131
Br24 0.00026 0.00155 0.00239
Sc1 0.00176 0.00128 0.00308
Sc2 0.00224 0.00121 -0.00222
Fe1 -0.00079 -0.00045 -0.00335
Fe2 0.00810 -0.01073 0.01922
Cl1 -0.00119 -0.00019 0.00107
Cl2 0.00017 0.00080 0.00124
Cl3 -0.00069 -0.00075 0.00026
Cl4 0.00014 -0.00126 0.00041
Tl1 0.00091 -0.00230 -0.00095
Tl2 -0.00021 0.00200 -0.00304
Tl3 -0.00066 0.00308 0.00321
Tl4 -0.00132 -0.00247 0.00281
Tl5 0.00118 0.00273 0.00313
Tl6 0.00008 0.00171 0.00186
Tl7 -0.00068 0.00037 -0.00300
Tl8 -0.00016 -0.00052 -0.00102
Tl9 0.00083 -0.00030 -0.00045
Tl10 -0.00053 -0.00093 -0.00175
Tl11 -0.00028 0.00053 -0.00010
Tl12 -0.00182 -0.00271 0.00079
Tl13 0.00043 0.00331 -0.00005
Tl14 -0.00054 -0.00228 -0.00156
Tl15 0.00268 0.00225 0.00564
Tl16 0.00085 0.00137 0.00102

Br15 moved by 0.00006 0.00003 -0.01500; energy -267913.757804
Br1 -0.00215 -0.00093 -0.00109
Br2 0.00014 -0.00060 -0.00203
Br3 0.00301 -0.00091 -0.00105
Br4 -0.00049 0.00108 -0.00077
Br5 0.00021 0.00040 -0.00059
Br6 -0.00016 -0.00007 -0.00082
Br7 0.00004 -0.00124 -0.00111
Br8 -0.00640 -0.00391 -0.01374
Br9 -0.00043 0.00163 0.00128
Br10 0.00062 0.00101 0.00282
Br11 0.00038 -0.00152 -0.00034
Br12 0.00058 0.00163 -0.00187
Br13 -0.00029 -0.00083 0.00138
Br14 0.00392 0.00575 -0.00529
Br15 0.01884 -0.00501 0.04924
Br16 -0.00052 0.00112 -0.00075
Br17 -0.00284 0.00168 -0.00040
Br18 -0.00126 -0.00080 -0.00011
Br19 -0.00334 0.00093 0.00274
Br20 0.00119 0.00023 -0.00321
Br21 -0.00027 -0.00493 0.00193
Br22 -0.00080 0.00093 0.00068
Br23 -0.00136 -0.00058 -0.00019
Br24 -0.00006 0.00164 -0.00208
Sc1 0.00133 0.00022 0.00038
Sc2 0.00217 -0.00045 0.00103
Fe1 -0.00073 0.00174 0.00145
Fe2 -0.01067 0.01155 -0.01861
Cl1 -0.00142 -0.00017 0.00047
Cl2 -0.00009 0.00056 -0.00036
Cl3 -0.00072 -0.00046 -0.00027
Cl4 0.00021 -0.00144 -0.00144
Tl1 0.00080 -0.00228 0.00239
Tl2 -0.00008 0.00199 -0.00115
Tl3 -0.00074 0.00078 0.00237
Tl4 0.00287 -0.00095 -0.00334
Tl5 -0.00146 -0.00373 -0.00295
Tl6 0.00022 -0.00027 -0.00213
Tl7 -0.00043 0.00142 -0.00081
Tl8 0.00003 -0.00142 0.00035
Tl9 0.00075 -0.00150 0.00239
Tl10 -0.00028 0.00082 0.00111
Tl11 -0.00066 -0.00004 -0.00132
Tl12 0.00260 -0.00078 -0.00186
Tl13 0.00029 0.00300 0.00115
Tl14 -0.00050 -0.00306 0.00278
Tl15 -0.00289 -0.00284 -0.00604
Tl16 0.00079 0.00062 -0.00021

Br16 moved by 0.01500 -0.00001 0.00000; energy -267913.757698
Br1 -0.00254 -0.00064 -0.00162
Br2 -0.00183 0.00252 0.00334
Br3 0.00286 -0.00110 -0.00179
Br4 0.00354 0.00220 0.00092
Br5 0.00214 -0.00350 0.00523
Br6 -0.00038 -0.00049 -0.00066
Br7 0.00011 -0.00155 -0.00113
Br8 0.00007 0.00064 0.00039
Br9 -0.00034 0.00083 -0.00027
Br10 0.00120 -0.00118 0.00141
Br11 0.00769 0.00966 -0.00186
Br12 0.00019 0.00059 -0.00055
Br13 -0.00005 -0.00089 0.00144
Br14 0.00150 0.00090 0.00071
Br15 0.00206 0.00144 0.00093
Br16 -0.06351 -0.00776 -0.01674
Br17 -0.00127 -0.00007 0.00138
Br18 -0.00134 -0.00023 -0.00027
Br19 -0.00107 0.00124 -0.00101
Br20 0.02154 -0.00332 -0.00228
Br21 0.00038 -0.00212 0.00067
Br22 -0.00058 -0.00013 0.00026
Br23 -0.00119 -0.00093 0.00098
Br24 -0.00003 0.00077 -0.00098
Sc1 0.00152 0.00077 0.00156
Sc2 0.00259 0.00000 -0.00059
Fe1 0.02655 0.00492 0.01517
Fe2 -0.00167 0.00076 -0.00116
Cl1 -0.00173 -0.00032 0.00078
Cl2 -0.00020 0.00066 0.00039
Cl3 -0.00036 -0.00088 -0.00003
Cl4 0.00004 -0.00010 -0.00071
Tl1 0.00223 0.00024 -0.00051
Tl2 -0.00026 0.00108 -0.00234
Tl3 -0.00065 0.00204 0.00233
Tl4 0.00086 -0.00191 -0.00051
Tl5 -0.00017 -0.00076 0.00013
Tl6 0.00021 0.00106 -0.00044
Tl7 -0.00040 0.00118 -0.00106
Tl8 -0.00026 -0.00048 -0.00036
Tl9 0.00090 -0.00102 0.00012
Tl10 0.00003 0.00006 -0.00051
Tl11 -0.00049 -0.00011 -0.00018
Tl12 0.00244 -0.00470 -0.00271
Tl13 0.00017 0.00289 0.00057
Tl14 -0.00063 -0.00263 -0.00046
Tl15 -0.00068 -0.00072 0.00163
Tl16 0.00080 0.00109 0.00037

Br16 moved by -0.01500 0.00001 0.00000; energy -267913.757681
Br1 -0.00251 -0.00062 -0.00166
Br2 0.00150 -0.00315 -0.00490
Br3 0.00302 -0.00092 -0.00171
Br4 -0.00374 0.00048 -0.00054
Br5 -0.00186 0.00369 -0.00427
Br6 -0.00031 -0.00043 0.00074
Br7 0.00007 -0.00176 -0.00155
Br8 0.00006 0.00041 -0.00033
Br9 -0.00018 0.00100 0.00004
Br10 -0.00114 0.00008 -0.00151
Br11 -0.00840 -0.01209 0.00279
Br12 0.00020 0.00008 0.00007
Br13 -0.00015 -0.00077 0.00121
Br14 0.00173 0.00105 0.00003
Br15 0.00144 -0.00008 -0.00049
Br16 0.06621 0.01146 0.02005
Br17 -0.00159 0.00020 0.00024
Br18 -0.00119 -0.00028 -0.00054
Br19 -0.00060 0.00114 -0.00159
Br20 -0.01970 0.00538 0.00296
Br21 0.00050 -0.00165 0.00137
Br22 -0.00070 -0.00041 0.00035
Br23 -0.00115 -0.00165 0.00015
Br24 0.00023 0.00242 0.00127
Sc1 0.00157 0.00074 0.00189
Sc2 0.00182 0.00077 -0.00062
Fe1 -0.03021 -0.00417 -0.01876
Fe2 -0.00176 0.00098 0.00105
Cl1 -0.00088 -0.00005 0.00077
Cl2 0.00029 0.00071 0.00050
Cl3 -0.00105 -0.00033 0.00002
Cl4 0.00031 -0.00259 -0.00032
Tl1 -0.00049 -0.00478 0.00186
Tl2 -0.00003 0.00291 -0.00185
Tl3 -0.00075 0.00182 0.00323
Tl4 0.00084 -0.00154 -0.00019
Tl5 -0.00013 -0.00032 0.00007
Tl6 0.00010 0.00039 0.00018
Tl7 -0.00070 0.00059 -0.00276
Tl8 0.00012 -0.00146 -0.00032
Tl9 0.00069 -0.00078 0.00182
Tl10 -0.00085 -0.00016 -0.00013
Tl11 -0.00045 0.00062 -0.00123
Tl12 -0.00183 0.00121 0.00179
Tl13 0.00056 0.00342 0.00052
Tl14 -0.00041 -0.00271 0.00168
Tl15 0.00065 0.00028 -0.00181
Tl16 0.00084 0.00090 0.00045

Br16 moved by -0.00025 0.01500 0.00000; energy -267913.757957
Br1 -0.00247 -0.00033 -0.00161
Br2 0.00119 0.00248 0.00694
Br3 0.00279 -0.00072 -0.00182
Br4 -0.00013 0.00093 0.00083
Br5 -0.00156 0.00013 -0.00216
Br6 -0.00040 0.00096 0.00099
Br7 0.00014 -0.00132 -0.00108
Br8 0.00001 0.00034 0.00013
Br9 0.00011 0.00182 0.00080
Br10 -0.00021 -0.00066 -0.00042
Br11 0.00921 0.00701 -0.00022
Br12 0.00059 0.00414 -0.00165
Br13 -0.00017 -0.00068 0.00147
Br14 0.00159 0.00076 0.00049
Br15 0.00099 -0.00054 0.00071
Br16 -0.00829 -0.03096 -0.00715
Br17 -0.00132 -0.00016 0.00091
Br18 -0.00121 -0.00009 -0.00018
Br19 -0.00078 0.00076 -0.00124
Br20 -0.00215 0.00042 0.00016
Br21 0.00044 -0.00193 0.00030
Br22 -0.00190 0.00186 0.00000
Br23 -0.00101 -0.00118 0.00116
Br24 -0.00006 0.00073 -0.00113
Sc1 0.00160 -0.00018 0.00126
Sc2 0.00219 -0.00239 -0.00018
Fe1 0.00420 0.00884 0.00321
Fe2 -0.00183 0.00157 -0.00039
Cl1 -0.00115 0.00135 0.00076
Cl2 0.00004 0.00111 0.00039
Cl3 -0.00063 0.00098 0.00000
Cl4 -0.00002 -0.00006 -0.00056
Tl1 0.00285 0.00118 -0.00174
Tl2 -0.00016 0.00127 -0.00277
Tl3 -0.00068 0.00179 0.00255
Tl4 0.00086 -0.00161 -0.00039
Tl5 0.00001 -0.00080 -0.00045
Tl6 0.00011 0.00083 0.00016
Tl7 -0.00150 0.00179 -0.00114
Tl8 0.00006 -0.00172 -0.00007
Tl9 0.00103 -0.00059 0.00027
Tl10 -0.00025 -0.00031 -0.00011
Tl11 -0.00037 -0.00096 0.00000
Tl12 -0.00088 0.00183 0.00289
Tl13 0.00040 0.00258 0.00033
Tl14 -0.00071 -0.00189 0.00014
Tl15 -0.00141 0.00162 -0.00088
Tl16 0.00085 0.00000 0.00046

Br16 moved by 0.00025 -0.01500 0.00000; energy -267913.757908
Br1 -0.00258 -0.00092 -0.00166
Br2 -0.00158 -0.00311 -0.00861
Br3 0.00308 -0.00130 -0.00167
Br4 -0.00005 0.00177 -0.00040
Br5 0.00184 0.00000 0.00316
Br6 -0.00030 -0.00189 -0.00095
Br7 0.00003 -0.00198 -0.00159
Br8 0.00011 0.00071 -0.00006
Br9 -0.00061 0.00003 -0.00100
Br10 0.00024 -0.00043 0.00029
Br11 -0.01002 -0.00933 0.00113
Br12 -0.00017 -0.00332 0.00112
Br13 -0.00004 -0.00097 0.00119
Br14 0.00165 0.00119 0.00024
Br15 0.00248 0.00185 -0.00026
Br16 0.00878 0.03421 0.00894
Br17 -0.00153 0.00028 0.00072
Br18 -0.00132 -0.00042 -0.00062
Br19 -0.00089 0.00161 -0.00134
Br20 0.00424 0.00135 0.00045
Br21 0.00044 -0.00183 0.00174
Br22 0.00058 -0.00235 0.00060
Br23 -0.00133 -0.00139 -0.00003
Br24 0.00026 0.00246 0.00143
Sc1 0.00149 0.00167 0.00218
Sc2 0.00223 0.00316 -0.00100
Fe1 -0.00570 -0.00749 -0.00513
Fe2 -0.00159 0.00019 0.00027
Cl1 -0.00147 -0.00173 0.00079
Cl2 0.00003 0.00025 0.00049
Cl3 -0.00076 -0.00220 -0.00002
Cl4 0.00038 -0.00265 -0.00048
Tl1 -0.00107 -0.00572 0.00307
Tl2 -0.00013 0.00271 -0.00140
Tl3 -0.00072 0.00206 0.00301
Tl4 0.00083 -0.00184 -0.00032
Tl5 -0.00030 -0.00028 0.00063
Tl6 0.00019 0.00062 -0.00042
Tl7 0.00048 -0.00021 -0.00272
Tl8 -0.00020 -0.00020 -0.00060
Tl9 0.00056 -0.00122 0.00166
Tl10 -0.00056 0.00022 -0.00053
Tl11 -0.00057 0.00144 -0.00141
Tl12 0.00143 -0.00526 -0.00368
Tl13 0.00032 0.00374 0.00076
Tl14 -0.00034 -0.00346 0.00107
Tl15 0.00133 -0.00201 0.00065
Tl16 0.00079 0.00198 0.00035

Br16 moved by -0.00006 -0.00003 0.01500; energy -267913.757855
Br1 -0.00260 -0.00046 -0.00139
Br2 0.00187 0.00843 0.01134
Br3 0.00288 -0.00099 -0.00149
Br4 0.00072 0.00236 0.00124
Br5 0.00271 -0.00310 0.00529
Br6 -0.00039 -0.00028 -0.00022
Br7 0.00024 -0.00129 -0.00066
Br8 0.00009 0.00073 0.00097
Br9 0.00023 0.00190 0.00120
Br10 0.00104 -0.00109 0.00144
Br11 -0.00054 -0.00088 -0.00333
Br12 0.00029 0.00064 -0.00135
Br13 -0.00022 -0.00093 0.00201
Br14 0.00132 0.00080 0.00120
Br15 0.00155 0.00045 0.00183
Br16 -0.01752 -0.00662 -0.04348
Br17 -0.00113 -0.00017 0.00190
Br18 -0.00122 -0.00028 0.00043
Br19 -0.00115 0.00111 0.00016
Br20 0.00290 0.00033 -0.00368
Br21 0.00029 -0.00206 0.00023
Br22 -0.00251 0.00246 -0.00054
Br23 -0.00102 -0.00062 0.00133
Br24 0.00044 0.00200 0.00224
Sc1 0.00156 0.00008 0.00031
Sc2 0.00170 0.00039 0.00110
Fe1 0.01366 0.00355 0.01741
Fe2 -0.00150 0.00129 -0.00248
Cl1 -0.00116 -0.00012 0.00011
Cl2 0.00006 0.00065 0.00018
Cl3 -0.00075 -0.00049 -0.00060
Cl4 0.00049 -0.00325 -0.00069
Tl1 -0.00290 -0.00602 0.00728
Tl2 -0.00043 0.00088 -0.00136
Tl3 -0.00062 0.00194 0.00183
Tl4 0.00074 -0.00176 -0.00188
Tl5 0.00003 -0.00105 -0.00080
Tl6 0.00015 0.00114 -0.00067
Tl7 -0.00070 0.00137 0.00070
Tl8 0.00001 -0.00060 0.00136
Tl9 0.00120 -0.00146 -0.00038
Tl10 -0.00048 0.00064 -0.00147
Tl11 -0.00059 -0.00014 -0.00026
Tl12 0.00022 -0.00012 0.00299
Tl13 0.00042 0.00309 -0.00005
Tl14 -0.00065 -0.00273 -0.00129
Tl15 0.00032 -0.00021 0.00115
Tl16 0.00091 0.00051 0.00083

Br16 moved by 0.00006 0.00003 -0.01500; energy -267913.757825
Br1 -0.00245 -0.00079 -0.00189
Br2 -0.00234 -0.00933 -0.01326
Br3 0.00300 -0.00103 -0.00201
Br4 -0.00091 0.00032 -0.00084
Br5 -0.00249 0.00331 -0.00436
Br6 -0.00031 -0.00063 0.00031
Br7 -0.00006 -0.00201 -0.00201
Br8 0.00003 0.00032 -0.00089
Br9 -0.00073 -0.00005 -0.00141
Br10 -0.00099 -0.00002 -0.00154
Br11 0.00004 -0.00124 0.00419
Br12 0.00011 0.00004 0.00086
Br13 0.00001 -0.00073 0.00066
Br14 0.00191 0.00115 -0.00046
Br15 0.00193 0.00088 -0.00138
Br16 0.01872 0.00985 0.04616
Br17 -0.00172 0.00029 -0.00026
Br18 -0.00131 -0.00023 -0.00123
Br19 -0.00052 0.00127 -0.00271
Br20 -0.00079 0.00146 0.00425
Br21 0.00059 -0.00170 0.00179
Br22 0.00117 -0.00292 0.00114
Br23 -0.00132 -0.00196 -0.00019
Br24 -0.00025 0.00119 -0.00192
Sc1 0.00153 0.00140 0.00312
Sc2 0.00272 0.00036 -0.00231
Fe1 -0.01622 -0.00247 -0.01973
Fe2 -0.00191 0.00047 0.00235
Cl1 -0.00145 -0.00023 0.00143
Cl2 0.00003 0.00072 0.00071
Cl3 -0.00066 -0.00070 0.00059
Cl4 -0.00015 0.00057 -0.00035
Tl1 0.00483 0.00169 -0.00616
Tl2 0.00016 0.00310 -0.00284
Tl3 -0.00078 0.00191 0.00372
Tl4 0.00095 -0.00169 0.00116
Tl5 -0.00032 -0.00003 0.00098
Tl6 0.00015 0.00031 0.00042
Tl7 -0.00041 0.00037 -0.00450
Tl8 -0.00015 -0.00134 -0.00203
Tl9 0.00038 -0.00034 0.00231
Tl10 -0.00034 -0.00073 0.00082
Tl11 -0.00035 0.00061 -0.00114
Tl12 0.00037 -0.00330 -0.00383
Tl13 0.00031 0.00322 0.00114
Tl14 -0.00039 -0.00261 0.00250
Tl15 -0.00036 -0.00021 -0.00134
Tl16 0.00073 0.00147 0.00000

Br17 moved by 0.01500 -0.00001 0.00000; energy -267913.757721
Br1 -0.00170 -0.00103 -0.00114
Br2 -0.00052 0.00001 -0.00059
Br3 0.00270 -0.00114 -0.00169
Br4 0.00051 0.00180 0.00048
Br5 0.00006 0.00005 0.00007
Br6 -0.00040 -0.00128 0.00057
Br7 0.00167 -0.00408 -0.00163
Br8 0.00077 -0.00556 -0.00078
Br9 -0.00029 0.00076 -0.00019
Br10 0.00306 0.00176 0.00430
Br11 -0.00042 -0.00114 0.00074
Br12 0.00016 0.00020 -0.00005
Br13 -0.00050 -0.00060 0.00117
Br14 0.03014 0.00044 -0.00129
Br15 0.00285 -0.00069 0.00164
Br16 0.00035 0.00173 0.00115
Br17 -0.05907 0.01617 -0.01279
Br18 -0.00131 -0.00050 -0.00048
Br19 -0.00266 0.00239 -0.00312
Br20 0.00093 0.00109 0.00065
Br21 0.00068 -0.00240 -0.00114
Br22 -0.00069 -0.00028 0.00052
Br23 0.00073 -0.00081 -0.00126
Br24 0.00093 0.00269 0.00082
Sc1 0.00199 0.00158 0.00231
Sc2 0.00230 0.00095 -0.00093
Fe1 -0.00091 0.00006 -0.00146
Fe2 0.01270 -0.00911 0.01401
Cl1 -0.00141 -0.00023 0.00091
Cl2 -0.00002 0.00052 0.00042
Cl3 -0.00062 -0.00073 0.00008
Cl4 0.00015 -0.00150 -0.00059
Tl1 0.00093 -0.00240 0.00052
Tl2 -0.00016 0.00207 -0.00231
Tl3 0.00271 0.00598 0.00362
Tl4 0.00020 -0.00197 0.00036
Tl5 -0.00028 0.00010 -0.00002
Tl6 0.00261 -0.00119 -0.00226
Tl7 -0.00051 0.00070 -0.00190
Tl8 -0.00009 -0.00088 -0.00048
Tl9 0.00090 -0.00137 0.00389
Tl10 -0.00010 -0.00010 0.00005
Tl11 -0.00059 0.00009 -0.00098
Tl12 0.00061 -0.00165 -0.00099
Tl13 0.00009 0.00341 0.00076
Tl14 0.00124 -0.00440 -0.00047
Tl15 -0.00054 -0.00081 -0.00063
Tl16 0.00080 0.00130 0.00017

Br17 moved by -0.01500 0.00001 0.00000; energy -267913.757759
Br1 -0.00334 -0.00022 -0.00213
Br2 0.00014 -0.00067 -0.00102
Br3 0.00317 -0.00089 -0.00181
Br4 -0.00070 0.00089 -0.00007
Br5 0.00023 0.00010 0.00095
Br6 -0.00030 0.00035 -0.00049
Br7 -0.00149 0.00074 -0.00104
Br8 -0.00060 0.00660 0.00086
Br9 -0.00021 0.00108 -0.00002
Br10 -0.00302 -0.00288 -0.00446
Br11 -0.00017 -0.00108 0.00017
Br12 0.00024 0.00049 -0.00044
Br13 0.00029 -0.00105 0.00149
Br14 -0.02724 0.00165 0.00190
Br15 0.00062 0.00203 -0.00120
Br16 0.00003 0.00152 0.00057
Br17 0.05708 -0.01653 0.01538
Br18 -0.00123 -0.00002 -0.00032
Br19 0.00098 -0.00005 0.00059
Br20 0.00111 0.00074 -0.00003
Br21 0.00021 -0.00136 0.00316
Br22 -0.00062 -0.00022 0.00008
Br23 -0.00303 -0.00178 0.00238
Br24 -0.00073 0.00051 -0.00050
Sc1 0.00110 -0.00009 0.00114
Sc2 0.00211 -0.00018 -0.00027
Fe1 -0.00061 0.00121 -0.00045
Fe2 -0.01665 0.01156 -0.01505
Cl1 -0.00120 -0.00013 0.00064
Cl2 0.00010 0.00084 0.00047
Cl3 -0.00079 -0.00047 -0.00009
Cl4 0.00021 -0.00120 -0.00045
Tl1 0.00078 -0.00218 0.00092
Tl2 -0.00012 0.00192 -0.00187
Tl3 -0.00422 -0.00233 0.00190
Tl4 0.00151 -0.00148 -0.00107
Tl5 -0.00001 -0.00118 0.00021
Tl6 -0.00225 0.00256 0.00189
Tl7 -0.00060 0.00108 -0.00191
Tl8 -0.00004 -0.00106 -0.00019
Tl9 0.00070 -0.00045 -0.00186
Tl10 -0.00071 0.00000 -0.00069
Tl11 -0.00035 0.00040 -0.00043
Tl12 0.00002 -0.00191 0.00001
Tl13 0.00064 0.00290 0.00033
Tl14 -0.00233 -0.00089 0.00180
Tl15 0.00045 0.00040 0.00038
Tl16 0.00084 0.00069 0.00065

Br17 moved by -0.00025 0.01500 0.00000; energy -267913.757862
Br1 -0.00166 0.00196 -0.00045
Br2 0.00015 -0.00086 -0.00098
Br3 0.00291 -0.00090 -0.00151
Br4 -0.00062 0.00080 0.00022
Br5 0.00025 0.00011 0.00098
Br6 -0.00019 0.00009 -0.00051
Br7 -0.00052 0.00216 -0.00158
Br8 -0.00647 0.01585 0.00007
Br9 -0.00012 0.00210 0.00020
Br10 0.00021 -0.00307 0.00093
Br11 -0.00015 -0.00141 0.00023
Br12 0.00029 0.00083 -0.00044
Br13 -0.00028 0.00066 0.00123
Br14 -0.00211 -0.00189 0.00115
Br15 0.00082 0.00187 -0.00141
Br16 0.00005 0.00140 0.00062
Br17 0.01628 -0.04168 0.01637
Br18 -0.00150 0.00110 -0.00046
Br19 0.00191 0.00389 -0.01004
Br20 0.00105 0.00064 0.00001
Br21 0.00025 -0.00153 0.00326
Br22 -0.00092 0.00031 0.00004
Br23 -0.00017 -0.00052 -0.00157
Br24 0.00028 0.00207 0.00163
Sc1 0.00078 -0.00233 0.00128
Sc2 0.00219 -0.00046 -0.00027
Fe1 -0.00068 0.00141 -0.00061
Fe2 -0.01074 0.01458 -0.00999
Cl1 -0.00133 -0.00002 0.00071
Cl2 -0.00001 0.00098 0.00042
Cl3 -0.00075 -0.00036 -0.00004
Cl4 0.00031 -0.00093 -0.00053
Tl1 0.00088 -0.00232 0.00042
Tl2 -0.00003 0.00198 -0.00145
Tl3 0.00265 0.00636 0.00210
Tl4 0.00047 -0.00281 -0.00074
Tl5 0.00029 -0.00264 0.00056
Tl6 -0.00294 0.00293 0.00143
Tl7 -0.00060 0.00132 -0.00209
Tl8 -0.00003 -0.00126 -0.00019
Tl9 0.00049 -0.00008 0.00018
Tl10 -0.00049 -0.00100 -0.00067
Tl11 -0.00031 0.00023 -0.00096
Tl12 0.00044 -0.00261 0.00040
Tl13 0.00032 0.00207 0.00125
Tl14 -0.00135 -0.00058 0.00044
Tl15 -0.00005 0.00128 0.00032
Tl16 0.00076 0.00030 0.00005

Br17 moved by 0.00025 -0.01500 0.00000; energy -267913.757861
Br1 -0.00342 -0.00323 -0.00284
Br2 -0.00053 0.00020 -0.00062
Br3 0.00297 -0.00111 -0.00198
Br4 0.00043 0.00189 0.00019
Br5 0.00004 0.00003 0.00003
Br6 -0.00051 -0.00100 0.00058
Br7 0.00075 -0.00558 -0.00106
Br8 0.00638 -0.01437 -0.00003
Br9 -0.00039 -0.00027 -0.00042
Br10 -0.00015 0.00200 -0.00102
Br11 -0.00044 -0.00080 0.00067
Br12 0.00012 -0.00015 -0.00006
Br13 0.00007 -0.00232 0.00143
Br14 0.00540 0.00378 -0.00038
Br15 0.00267 -0.00055 0.00187
Br16 0.00032 0.00185 0.00110
Br17 -0.01831 0.04155 -0.01404
Br18 -0.00104 -0.00163 -0.00033
Br19 -0.00357 -0.00153 0.00739
Br20 0.00100 0.00119 0.00061
Br21 0.00064 -0.00223 -0.00124
Br22 -0.00039 -0.00081 0.00056
Br23 -0.00218 -0.00205 0.00272
Br24 -0.00008 0.00112 -0.00132
Sc1 0.00232 0.00385 0.00217
Sc2 0.00223 0.00122 -0.00093
Fe1 -0.00084 -0.00014 -0.00130
Fe2 0.00676 -0.01256 0.00920
Cl1 -0.00128 -0.00034 0.00083
Cl2 0.00009 0.00038 0.00047
Cl3 -0.00065 -0.00084 0.00003
Cl4 0.00004 -0.00177 -0.00050
Tl1 0.00083 -0.00226 0.00102
Tl2 -0.00025 0.00201 -0.00274
Tl3 -0.00429 -0.00279 0.00343
Tl4 0.00126 -0.00056 0.00002
Tl5 -0.00059 0.00157 -0.00036
Tl6 0.00332 -0.00152 -0.00178
Tl7 -0.00051 0.00046 -0.00173
Tl8 -0.00011 -0.00067 -0.00049
Tl9 0.00110 -0.00175 0.00177
Tl10 -0.00033 0.00092 0.00003
Tl11 -0.00062 0.00025 -0.00044
Tl12 0.00020 -0.00094 -0.00138
Tl13 0.00041 0.00425 -0.00018
Tl14 0.00026 -0.00475 0.00085
Tl15 -0.00005 -0.00169 -0.00057
Tl16 0.00088 0.00168 0.00078

Br17 moved by -0.00006 -0.00003 0.01500; energy -267913.757789
Br1 -0.00254 0.00016 -0.00232
Br2 -0.00040 -0.00015 -0.00001
Br3 0.00299 -0.00079 -0.00251
Br4 0.00042 0.00152 0.00187
Br5 0.00041 0.00048 0.00196
Br6 -0.00054 -0.00163 0.00122
Br7 0.00082 -0.00389 -0.00241
Br8 -0.00002 -0.00133 -0.00334
Br9 -0.00034 0.00062 -0.00064
Br10 0.00428 0.00183 0.00672
Br11 -0.00064 -0.00134 0.00162
Br12 0.00008 0.00009 0.00056
Br13 -0.00011 -0.00084 0.00063
Br14 0.00537 0.00185 -0.00408
Br15 0.00293 -0.00096 0.00143
Br16 0.00076 0.00173 0.00195
Br17 -0.01493 0.01467 -0.05226
Br18 -0.00137 -0.00054 -0.00109
Br19 -0.00475 -0.00648 0.01117
Br20 0.00077 0.00113 0.00154
Br21 0.00060 -0.00099 0.00368
Br22 -0.00044 -0.00043 0.00060
Br23 -0.00245 -0.00487 0.00273
Br24 -0.00035 0.00374 0.00077
Sc1 0.00171 0.00146 0.00405
Sc2 0.00228 0.00098 -0.00198
Fe1 -0.00130 0.00034 -0.00340
Fe2 0.00976 -0.00818 0.02117
Cl1 -0.00143 -0.00014 0.00163
Cl2 0.00005 0.00058 0.00076
Cl3 -0.00058 -0.00059 0.00062
Cl4 0.00004 -0.00141 -0.00019
Tl1 0.00102 -0.00260 -0.00033
Tl2 -0.00033 0.00246 -0.00343
Tl3 0.00076 0.00343 0.00562
Tl4 0.00058 -0.00203 0.00208
Tl5 -0.00006 -0.00005 0.00062
Tl6 -0.00507 0.00298 0.00583
Tl7 -0.00061 0.00129 -0.00354
Tl8 -0.00001 -0.00107 -0.00108
Tl9 0.00294 -0.00110 0.00457
Tl10 -0.00011 -0.00083 0.00019
Tl11 -0.00019 -0.00047 -0.00145
Tl12 -0.00002 -0.00091 -0.00190
Tl13 0.00040 0.00420 0.00076
Tl14 -0.00114 -0.00259 0.00159
Tl15 0.00002 0.00001 -0.00204
Tl16 0.00075 0.00067 0.00005

Br17 moved by 0.00006 0.00003 -0.01500; energy -267913.757758
Br1 -0.00249 -0.00140 -0.00094
Br2 0.00003 -0.00051 -0.00161
Br3 0.00289 -0.00122 -0.00098
Br4 -0.00061 0.00117 -0.00143
Br5 -0.00012 -0.00032 -0.00092
Br6 -0.00015 0.00069 -0.00113
Br7 -0.00064 0.00061 -0.00028
Br8 0.00019 0.00228 0.00342
Br9 -0.00016 0.00122 0.00043
Br10 -0.00437 -0.00298 -0.00703
Br11 0.00005 -0.00087 -0.00071
Br12 0.00032 0.00060 -0.00105
Br13 -0.00010 -0.00080 0.00202
Br14 -0.00207 0.00006 0.00487
Br15 0.00055 0.00230 -0.00100
Br16 -0.00038 0.00152 -0.00022
Br17 0.01286 -0.01534 0.05512
Br18 -0.00116 0.00002 0.00027
Br19 0.00317 0.00908 -0.01407
Br20 0.00127 0.00070 -0.00091
Br21 0.00028 -0.00277 -0.00162
Br22 -0.00088 -0.00008 0.00001
Br23 0.00007 0.00221 -0.00157
Br24 0.00054 -0.00051 -0.00046
Sc1 0.00138 0.00002 -0.00060
Sc2 0.00214 -0.00021 0.00078
Fe1 -0.00023 0.00093 0.00146
Fe2 -0.01429 0.01089 -0.02225
Cl1 -0.00118 -0.00022 -0.00008
Cl2 0.00003 0.00079 0.00013
Cl3 -0.00082 -0.00062 -0.00062
Cl4 0.00031 -0.00129 -0.00084
Tl1 0.00070 -0.00198 0.00176
Tl2 0.00004 0.00153 -0.00076
Tl3 -0.00217 0.00040 -0.00003
Tl4 0.00112 -0.00137 -0.00278
Tl5 -0.00023 -0.00103 -0.00044
Tl6 0.00561 -0.00176 -0.00635
Tl7 -0.00050 0.00051 -0.00030
Tl8 -0.00012 -0.00087 0.00039
Tl9 -0.00122 -0.00074 -0.00244
Tl10 -0.00070 0.00072 -0.00081
Tl11 -0.00074 0.00096 0.00003
Tl12 0.00066 -0.00265 0.00091
Tl13 0.00033 0.00212 0.00035
Tl14 0.00001 -0.00268 -0.00024
Tl15 -0.00011 -0.00042 0.00178
Tl16 0.00089 0.00132 0.00076

Br18 moved by 0.01500 -0.00001 0.00000; energy -267913.757824
Br1 -0.00345 0.00007 -0.00238
Br2 -0.00024 -0.00015 -0.00065
Br3 0.00578 -0.00281 0.00105
Br4 0.00000 0.00149 0.00031
Br5 0.00035 0.00097 -0.00020
Br6 -0.00112 -0.00021 0.00071
Br7 -0.00067 -0.00416 -0.00207
Br8 -0.00014 0.00027 -0.00018
Br9 0.00181 0.00266 0.00564
Br10 0.00000 -0.00080 -0.00010
Br11 -0.00029 -0.00097 0.00059
Br12 0.00019 0.00024 -0.00002
Br13 0.01885 -0.00223 -0.00006
Br14 0.00158 0.00090 0.00028
Br15 0.00170 0.00042 0.00021
Br16 0.00011 0.00168 0.00090
Br17 -0.00146 -0.00017 0.00071
Br18 -0.04550 0.01078 -0.02019
Br19 -0.00090 0.00104 -0.00154
Br20 0.00112 0.00092 0.00030
Br21 0.00043 -0.00209 0.00120
Br22 -0.00073 0.00018 -0.00070
Br23 -0.00074 0.00067 0.00003
Br24 -0.00027 0.00124 0.00054
Sc1 0.01747 -0.01306 0.01633
Sc2 0.00251 0.00060 -0.00117
Fe1 -0.00071 0.00005 -0.00091
Fe2 -0.00157 0.00128 0.00014
Cl1 -0.00138 -0.00019 0.00106
Cl2 0.00044 -0.00024 0.00028
Cl3 -0.00065 -0.00062 0.00024
Cl4 -0.00022 -0.00136 -0.00035
Tl1 0.00100 -0.00227 0.00062
Tl2 -0.00030 0.00168 -0.00275
Tl3 -0.00095 0.00250 0.00343
Tl4 0.00136 0.00051 0.00129
Tl5 -0.00049 -0.00108 0.00030
Tl6 0.00032 0.00114 -0.00017
Tl7 -0.00058 0.00081 -0.00221
Tl8 -0.00015 -0.00080 -0.00031
Tl9 0.00089 -0.00084 0.00120
Tl10 0.00565 0.00166 -0.00313
Tl11 -0.00071 0.00019 -0.00114
Tl12 0.00008 -0.00184 -0.00062
Tl13 0.00118 0.00406 0.00329
Tl14 -0.00061 -0.00306 0.00050
Tl15 -0.00002 -0.00010 -0.00014
Tl16 0.00106 0.00105 -0.00012

Br18 moved by -0.01500 0.00001 0.00000; energy -267913.757860
Br1 -0.00160 -0.00132 -0.00090
Br2 -0.00014 -0.00051 -0.00096
Br3 0.00009 0.00078 -0.00452
Br4 -0.00019 0.00120 0.00010
Br5 -0.00006 -0.00083 0.00123
Br6 0.00042 -0.00070 -0.00063
Br7 0.00087 0.00083 -0.00060
Br8 0.00028 0.00077 0.00024
Br9 -0.00228 -0.00082 -0.00587
Br10 0.00003 -0.00029 -0.00003
Br11 -0.00030 -0.00124 0.00031
Br12 0.00021 0.00045 -0.00047
Br13 -0.01908 0.00081 0.00264
Br14 0.00165 0.00106 0.00046
Br15 0.00178 0.00090 0.00023
Br16 0.00026 0.00157 0.00082
Br17 -0.00139 0.00029 0.00092
Br18 0.04339 -0.01206 0.01993
Br19 -0.00076 0.00135 -0.00103
Br20 0.00093 0.00091 0.00032
Br21 0.00046 -0.00167 0.00084
Br22 -0.00058 -0.00068 0.00128
Br23 -0.00160 -0.00325 0.00110
Br24 0.00047 0.00196 -0.00024
Sc1 -0.01468 0.01521 -0.01359
Sc2 0.00190 0.00016 -0.00002
Fe1 -0.00080 0.00124 -0.00100
Fe2 -0.00185 0.00048 -0.00025
Cl1 -0.00122 -0.00017 0.00049
Cl2 -0.00036 0.00161 0.00060
Cl3 -0.00075 -0.00059 -0.00025
Cl4 0.00057 -0.00134 -0.00069
Tl1 0.00071 -0.00230 0.00082
Tl2 0.00002 0.00230 -0.00144
Tl3 -0.00045 0.00134 0.00214
Tl4 0.00037 -0.00395 -0.00199
Tl5 0.00022 -0.00001 -0.00014
Tl6 -0.00002 0.00031 -0.00009
Tl7 -0.00053 0.00098 -0.00161
Tl8 0.00001 -0.00113 -0.00037
Tl9 0.00069 -0.00096 0.00074
Tl10 -0.00670 -0.00188 0.00272
Tl11 -0.00023 0.00029 -0.00027
Tl12 0.00056 -0.00172 -0.00036
Tl13 -0.00044 0.00229 -0.00217
Tl14 -0.00043 -0.00228 0.00072
Tl15 -0.00007 -0.00030 -0.00011
Tl16 0.00058 0.00094 0.00093

Br18 moved by -0.00025 0.01500 0.00000; energy -267913.757787
Br1 -0.00071 0.00107 -0.00552
Br2 -0.00032 0.00014 -0.00079
Br3 -0.00036 0.00200 -0.00585
Br4 -0.00001 0.00171 0.00018
Br5 0.00032 0.00102 -0.00028
Br6 -0.00099 -0.00039 0.00066
Br7 -0.00181 0.00832 -0.00120
Br8 0.00040 0.00106 0.00046
Br9 0.00052 -0.00170 0.00142
Br10 0.00018 0.00048 0.00021
Br11 -0.00029 -0.00052 0.00036
Br12 0.00019 -0.00003 -0.00035
Br13 -0.00341 -0.00162 0.00194
Br14 0.00021 0.00374 0.00029
Br15 0.00143 0.00064 0.00076
Br16 0.00021 0.00179 0.00083
Br17 -0.00167 0.00142 0.00054
Br18 0.01126 -0.05144 0.01103
Br19 0.00044 0.00245 0.00075
Br20 0.00103 0.00101 0.00021
Br21 0.00040 -0.00144 0.00055
Br22 -0.00041 -0.00088 0.00059
Br23 -0.00099 0.00111 0.00057
Br24 0.00026 0.00351 -0.00090
Sc1 -0.01061 0.02246 -0.01233
Sc2 0.00202 0.00157 -0.00043
Fe1 -0.00078 -0.00037 -0.00066
Fe2 -0.00188 -0.00064 -0.00046
Cl1 -0.00114 -0.00044 0.00058
Cl2 0.00078 -0.00067 0.00031
Cl3 -0.00074 -0.00088 -0.00010
Cl4 0.00021 -0.00239 -0.00125
Tl1 0.00089 -0.00234 0.00144
Tl2 -0.00032 0.00159 -0.00280
Tl3 -0.00082 0.00006 0.00258
Tl4 0.00241 0.00358 0.00124
Tl5 -0.00025 0.00162 -0.00044
Tl6 0.00001 -0.00121 0.00019
Tl7 -0.00054 0.00050 -0.00180
Tl8 -0.00006 -0.00066 -0.00015
Tl9 0.00103 -0.00291 0.00060
Tl10 -0.00008 0.00201 0.00016
Tl11 -0.00032 -0.00006 0.00022
Tl12 0.00028 -0.00125 -0.00090
Tl13 0.00362 0.01015 0.00567
Tl14 -0.00044 -0.00396 0.00102
Tl15 -0.00002 -0.00088 -0.00031
Tl16 0.00085 0.00170 0.00119

Br18 moved by 0.00025 -0.01500 0.00000; energy -267913.757797
Br1 -0.00434 -0.00232 0.00220
Br2 -0.00006 -0.00080 -0.00081
Br3 0.00623 -0.00400 0.00236
Br4 -0.00018 0.00098 0.00023
Br5 -0.00003 -0.00086 0.00129
Br6 0.00030 -0.00053 -0.00059
Br7 0.00190 -0.01134 -0.00149
Br8 -0.00027 -0.00001 -0.00039
Br9 -0.00100 0.00356 -0.00158
Br10 -0.00015 -0.00158 -0.00033
Br11 -0.00030 -0.00169 0.00054
Br12 0.00021 0.00072 -0.00015
Br13 0.00320 -0.00010 0.00073
Br14 0.00306 -0.00183 0.00045
Br15 0.00206 0.00071 -0.00033
Br16 0.00016 0.00146 0.00088
Br17 -0.00119 -0.00131 0.00108
Br18 -0.01301 0.05039 -0.01094
Br19 -0.00213 -0.00009 -0.00338
Br20 0.00102 0.00082 0.00041
Br21 0.00049 -0.00233 0.00148
Br22 -0.00091 0.00037 0.00003
Br23 -0.00135 -0.00371 0.00056
Br24 -0.00008 -0.00036 0.00124
Sc1 0.01292 -0.02037 0.01476
Sc2 0.00239 -0.00080 -0.00076
Fe1 -0.00074 0.00164 -0.00125
Fe2 -0.00153 0.00239 0.00036
Cl1 -0.00147 0.00008 0.00096
Cl2 -0.00069 0.00204 0.00057
Cl3 -0.00067 -0.00033 0.00009
Cl4 0.00014 -0.00031 0.00019
Tl1 0.00082 -0.00224 -0.00001
Tl2 0.00004 0.00240 -0.00139
Tl3 -0.00057 0.00383 0.00299
Tl4 -0.00080 -0.00742 -0.00212
Tl5 -0.00004 -0.00272 0.00061
Tl6 0.00029 0.00268 -0.00043
Tl7 -0.00057 0.00128 -0.00201
Tl8 -0.00007 -0.00128 -0.00052
Tl9 0.00055 0.00112 0.00133
Tl10 -0.00076 -0.00215 -0.00076
Tl11 -0.00061 0.00055 -0.00162
Tl12 0.00036 -0.00233 -0.00007
Tl13 -0.00273 -0.00360 -0.00429
Tl14 -0.00060 -0.00138 0.00018
Tl15 -0.00007 0.00048 0.00008
Tl16 0.00079 0.00030 -0.00037

Br18 moved by -0.00006 -0.00003 0.01500; energy -267913.757807
Br1 -0.00431 -0.00361 0.00188
Br2 -0.00010 -0.00030 -0.00050
Br3 0.00615 -0.00397 0.00218
Br4 -0.00007 0.00125 0.00043
Br5 -0.00019 -0.00144 0.00211
Br6 -0.00105 0.00008 0.00084
Br7 -0.00054 -0.00337 -0.00453
Br8 0.00021 0.00000 -0.00122
Br9 0.00481 0.00403 0.01085
Br10 0.00008 -0.00095 -0.00028
Br11 -0.00050 -0.00147 0.00133
Br12 0.00014 0.00004 0.00104
Br13 0.00198 -0.00044 -0.00309
Br14 0.00119 0.00142 -0.00019
Br15 0.00171 0.00125 -0.00007
Br16 0.00032 0.00185 0.00169
Br17 -0.00150 -0.00001 0.00013
Br18 -0.02071 0.00999 -0.04861
Br19 -0.00053 0.00124 -0.00124
Br20 0.00104 0.00106 0.00130
Br21 0.00056 -0.00276 0.00185
Br22 -0.00053 -0.00032 0.00242
Br23 -0.00053 0.00187 -0.00063
Br24 0.00024 -0.00023 -0.00011
Sc1 0.01229 -0.01282 0.02338
Sc2 0.00213 -0.00071 -0.00387
Fe1 -0.00074 0.00150 -0.00250
Fe2 -0.00156 0.00124 0.00108
Cl1 -0.00169 0.00013 0.00219
Cl2 0.00081 0.00111 0.00237
Cl3 -0.00031 -0.00039 0.00115
Cl4 -0.00013 -0.00061 0.00298
Tl1 0.00076 -0.00180 -0.00018
Tl2 -0.00029 0.00138 -0.00326
Tl3 -0.00075 0.00294 0.00489
Tl4 0.00228 0.00171 0.00327
Tl5 -0.00116 -0.00167 0.00222
Tl6 0.00022 0.00190 0.00030
Tl7 -0.00063 0.00098 -0.00300
Tl8 0.00000 -0.00090 -0.00214
Tl9 0.00099 -0.00053 0.00173
Tl10 -0.00285 -0.00096 0.00129
Tl11 -0.00053 0.00096 -0.00228
Tl12 0.00007 -0.00277 -0.00215
Tl13 0.00285 0.00501 0.00622
Tl14 -0.00052 -0.00230 0.00135
Tl15 0.00005 0.00000 -0.00080
Tl16 0.00084 0.00138 -0.00180

Br18 moved by 0.00006 0.00003 -0.01500; energy -267913.757815
Br1 -0.00073 0.00241 -0.00520
Br2 -0.00028 -0.00036 -0.00111
Br3 -0.00027 0.00194 -0.00569
Br4 -0.00012 0.00144 -0.00002
Br5 0.00048 0.00158 -0.00109
Br6 0.00035 -0.00099 -0.00077
Br7 0.00073 0.00001 0.00186
Br8 -0.00008 0.00105 0.00128
Br9 -0.00550 -0.00226 -0.01136
Br10 -0.00004 -0.00015 0.00016
Br11 -0.00009 -0.00074 -0.00043
Br12 0.00026 0.00065 -0.00153
Br13 -0.00216 -0.00127 0.00578
Br14 0.00204 0.00054 0.00092
Br15 0.00177 0.00009 0.00052
Br16 0.00005 0.00140 0.00003
Br17 -0.00135 0.00013 0.00149
Br18 0.01912 -0.01145 0.04864
Br19 -0.00112 0.00115 -0.00133
Br20 0.00101 0.00077 -0.00068
Br21 0.00033 -0.00099 0.00019
Br22 -0.00078 -0.00018 -0.00181
Br23 -0.00180 -0.00441 0.00175
Br24 -0.00005 0.00340 0.00041
Sc1 -0.01007 0.01536 -0.02069
Sc2 0.00229 0.00146 0.00267
Fe1 -0.00077 -0.00021 0.00058
Fe2 -0.00186 0.00051 -0.00120
Cl1 -0.00092 -0.00049 -0.00064
Cl2 -0.00072 0.00025 -0.00148
Cl3 -0.00109 -0.00081 -0.00115
Cl4 0.00048 -0.00207 -0.00390
Tl1 0.00096 -0.00277 0.00161
Tl2 0.00001 0.00260 -0.00094
Tl3 -0.00065 0.00092 0.00067
Tl4 -0.00061 -0.00527 -0.00398
Tl5 0.00097 0.00058 -0.00219
Tl6 0.00008 -0.00046 -0.00056
Tl7 -0.00048 0.00080 -0.00082
Tl8 -0.00014 -0.00103 0.00146
Tl9 0.00059 -0.00127 0.00022
Tl10 0.00188 0.00079 -0.00181
Tl11 -0.00041 -0.00047 0.00087
Tl12 0.00057 -0.00078 0.00117
Tl13 -0.00202 0.00148 -0.00497
Tl14 -0.00052 -0.00305 -0.00012
Tl15 -0.00014 -0.00041 0.00055
Tl16 0.00080 0.00060 0.00261

Br19 moved by 0.01500 -0.00001 0.00000; energy -267913.757691
Br1 -0.00218 -0.00102 -0.00160
Br2 -0.00003 -0.00045 -0.00138
Br3 0.00253 -0.00126 -0.00177
Br4 -0.00021 0.00127 -0.00012
Br5 0.00015 0.00018 0.00015
Br6 -0.00033 -0.00034 -0.00020
Br7 0.00008 -0.00165 -0.00072
Br8 0.00185 -0.00291 -0.00452
Br9 -0.00024 0.00113 0.00021
Br10 0.00833 0.01027 0.00225
Br11 0.00083 -0.00176 -0.00089
Br12 0.00011 0.00024 -0.00006
Br13 -0.00031 -0.00085 0.00135
Br14 0.00490 0.00200 -0.00078
Br15 0.02238 -0.00356 0.00274
Br16 -0.00005 0.00168 0.00055
Br17 -0.00322 0.00278 -0.00317
Br18 -0.00133 0.00102 -0.00011
Br19 -0.06338 -0.00814 0.01583
Br20 0.00131 0.00164 -0.00038
Br21 0.00041 -0.00209 0.00135
Br22 -0.00060 -0.00018 0.00037
Br23 -0.00121 -0.00089 0.00015
Br24 -0.00001 0.00085 0.00131
Sc1 0.00192 0.00045 0.00172
Sc2 0.00219 0.00041 -0.00046
Fe1 -0.00068 0.00057 0.00010
Fe2 0.02490 0.00495 -0.01611
Cl1 -0.00136 -0.00027 0.00078
Cl2 0.00011 0.00063 0.00035
Cl3 -0.00072 -0.00062 -0.00003
Cl4 0.00011 -0.00133 -0.00061
Tl1 0.00087 -0.00247 0.00088
Tl2 -0.00010 0.00209 -0.00165
Tl3 -0.00084 0.00094 0.00296
Tl4 0.00235 0.00064 0.00113
Tl5 -0.00032 0.00011 0.00002
Tl6 0.00022 0.00087 -0.00074
Tl7 -0.00052 0.00118 -0.00158
Tl8 -0.00009 -0.00116 -0.00036
Tl9 0.00089 -0.00104 0.00184
Tl10 -0.00004 0.00006 -0.00009
Tl11 -0.00047 0.00000 -0.00119
Tl12 0.00226 -0.00474 0.00166
Tl13 0.00018 0.00288 0.00051
Tl14 -0.00060 -0.00264 0.00174
Tl15 -0.00083 -0.00062 -0.00187
Tl16 0.00081 0.00111 0.00043

Br19 moved by -0.01500 0.00001 0.00000; energy -267913.757705
Br1 -0.00288 -0.00023 -0.00168
Br2 -0.00034 -0.00021 -0.00023
Br3 0.00335 -0.00077 -0.00173
Br4 0.00002 0.00142 0.00054
Br5 0.00014 -0.00003 0.00087
Br6 -0.00036 -0.00058 0.00027
Br7 0.00010 -0.00165 -0.00195
Br8 -0.00173 0.00400 0.00464
Br9 -0.00028 0.00069 -0.00043
Br10 -0.00843 -0.01160 -0.00240
Br11 -0.00140 -0.00046 0.00177
Br12 0.00029 0.00044 -0.00042
Br13 0.00011 -0.00081 0.00131
Br14 -0.00167 -0.00006 0.00154
Br15 -0.01911 0.00513 -0.00236
Br16 0.00042 0.00157 0.00118
Br17 0.00041 -0.00264 0.00474
Br18 -0.00120 -0.00154 -0.00070
Br19 0.06400 0.01095 -0.02001
Br20 0.00076 0.00021 0.00101
Br21 0.00048 -0.00168 0.00069
Br22 -0.00069 -0.00036 0.00023
Br23 -0.00112 -0.00169 0.00098
Br24 0.00021 0.00234 -0.00100
Sc1 0.00117 0.00106 0.00174
Sc2 0.00223 0.00037 -0.00075
Fe1 -0.00084 0.00070 -0.00202
Fe2 -0.03040 -0.00371 0.01766
Cl1 -0.00124 -0.00010 0.00076
Cl2 -0.00002 0.00073 0.00054
Cl3 -0.00068 -0.00059 0.00002
Cl4 0.00024 -0.00137 -0.00042
Tl1 0.00085 -0.00211 0.00055
Tl2 -0.00019 0.00191 -0.00253
Tl3 -0.00056 0.00292 0.00260
Tl4 -0.00064 -0.00405 -0.00175
Tl5 0.00002 -0.00120 0.00017
Tl6 0.00009 0.00056 0.00049
Tl7 -0.00058 0.00060 -0.00224
Tl8 -0.00005 -0.00078 -0.00033
Tl9 0.00070 -0.00077 0.00010
Tl10 -0.00078 -0.00016 -0.00055
Tl11 -0.00047 0.00051 -0.00022
Tl12 -0.00165 0.00125 -0.00269
Tl13 0.00055 0.00343 0.00057
Tl14 -0.00044 -0.00270 -0.00053
Tl15 0.00079 0.00019 0.00157
Tl16 0.00083 0.00089 0.00039

Br19 moved by -0.00025 0.01500 0.00000; energy -267913.757950
Br1 -0.00251 0.00108 -0.00167
Br2 -0.00008 -0.00056 -0.00092
Br3 0.00319 0.00049 -0.00167
Br4 -0.00014 0.00110 0.00006
Br5 0.00010 -0.00009 0.00040
Br6 -0.00029 -0.00012 -0.00022
Br7 0.00004 -0.00030 -0.00215
Br8 -0.00157 0.00055 0.00252
Br9 0.00015 0.00435 0.00131
Br10 0.00977 0.00734 0.00054
Br11 -0.00049 -0.00124 0.00074
Br12 0.00060 0.00134 -0.00119
Br13 -0.00009 -0.00046 0.00130
Br14 0.00170 0.00050 -0.00017
Br15 -0.00159 0.00029 0.00045
Br16 0.00024 0.00120 0.00078
Br17 -0.00018 0.00276 -0.00686
Br18 -0.00142 0.00098 -0.00036
Br19 -0.00927 -0.03139 0.00728
Br20 0.00024 -0.00031 -0.00028
Br21 0.00045 -0.00191 0.00169
Br22 -0.00197 0.00191 0.00058
Br23 -0.00104 -0.00118 0.00002
Br24 -0.00005 0.00085 0.00139
Sc1 0.00148 -0.00176 0.00150
Sc2 0.00226 -0.00063 -0.00011
Fe1 -0.00089 0.00135 -0.00057
Fe2 0.00315 0.00906 -0.00427
Cl1 -0.00146 0.00013 0.00087
Cl2 -0.00002 0.00083 0.00028
Cl3 -0.00064 -0.00029 -0.00001
Cl4 0.00024 -0.00118 -0.00076
Tl1 0.00086 -0.00217 0.00080
Tl2 -0.00012 0.00187 -0.00190
Tl3 -0.00073 0.00122 0.00343
Tl4 0.00283 0.00138 0.00218
Tl5 0.00003 -0.00138 -0.00020
Tl6 -0.00108 0.00202 -0.00130
Tl7 -0.00059 0.00102 -0.00222
Tl8 0.00007 -0.00121 0.00015
Tl9 0.00104 -0.00063 0.00168
Tl10 -0.00026 -0.00026 -0.00039
Tl11 -0.00039 -0.00079 -0.00133
Tl12 -0.00081 0.00204 -0.00387
Tl13 0.00038 0.00263 0.00077
Tl14 -0.00070 -0.00193 0.00109
Tl15 -0.00130 0.00150 0.00048
Tl16 0.00086 0.00000 0.00013

Br19 moved by 0.00025 -0.01500 0.00000; energy -267913.757914
Br1 -0.00253 -0.00235 -0.00160
Br2 -0.00030 -0.00010 -0.00069
Br3 0.00268 -0.00252 -0.00183
Br4 -0.00006 0.00159 0.00035
Br5 0.00019 0.00024 0.00062
Br6 -0.00040 -0.00080 0.00029
Br7 0.00014 -0.00301 -0.00050
Br8 0.00168 0.00048 -0.00244
Br9 -0.00064 -0.00239 -0.00150
Br10 -0.00995 -0.00854 -0.00067
Br11 -0.00010 -0.00097 0.00017
Br12 -0.00020 -0.00064 0.00068
Br13 -0.00013 -0.00120 0.00137
Br14 0.00156 0.00146 0.00089
Br15 0.00512 0.00099 -0.00001
Br16 0.00013 0.00205 0.00094
Br17 -0.00269 -0.00260 0.00854
Br18 -0.00111 -0.00151 -0.00044
Br19 0.00770 0.03379 -0.00993
Br20 0.00179 0.00212 0.00090
Br21 0.00044 -0.00184 0.00035
Br22 0.00065 -0.00240 0.00003
Br23 -0.00130 -0.00140 0.00111
Br24 0.00025 0.00233 -0.00109
Sc1 0.00162 0.00327 0.00192
Sc2 0.00216 0.00138 -0.00108
Fe1 -0.00062 -0.00007 -0.00134
Fe2 -0.00656 -0.00722 0.00417
Cl1 -0.00115 -0.00049 0.00067
Cl2 0.00010 0.00054 0.00060
Cl3 -0.00076 -0.00091 0.00000
Cl4 0.00011 -0.00152 -0.00028
Tl1 0.00085 -0.00241 0.00064
Tl2 -0.00016 0.00212 -0.00229
Tl3 -0.00068 0.00262 0.00212
Tl4 -0.00108 -0.00480 -0.00280
Tl5 -0.00033 0.00032 0.00039
Tl6 0.00148 -0.00080 0.00110
Tl7 -0.00051 0.00076 -0.00160
Tl8 -0.00020 -0.00073 -0.00082
Tl9 0.00055 -0.00118 0.00027
Tl10 -0.00055 0.00017 -0.00024
Tl11 -0.00055 0.00127 -0.00007
Tl12 0.00136 -0.00546 0.00270
Tl13 0.00034 0.00368 0.00032
Tl14 -0.00034 -0.00342 0.00013
Tl15 0.00121 -0.00189 -0.00074
Tl16 0.00078 0.00198 0.00070

Br19 moved by -0.00006 -0.00003 0.01500; energy -267913.757813
Br1 -0.00248 -0.00075 -0.00226
Br2 -0.00047 -0.00010 0.00027
Br3 0.00279 -0.00108 -0.00244
Br4 0.00022 0.00154 0.00103
Br5 0.00011 -0.00015 0.00145
Br6 -0.00053 -0.00081 0.00076
Br7 0.00009 -0.00179 -0.00165
Br8 -0.00234 0.00360 0.00463
Br9 -0.00035 0.00060 -0.00118
Br10 0.00012 -0.00103 -0.00396
Br11 -0.00129 -0.00053 0.00186
Br12 -0.00030 -0.00071 0.00109
Br13 -0.00011 -0.00083 0.00106
Br14 0.00058 -0.00003 0.00129
Br15 -0.00039 0.00132 -0.00382
Br16 0.00048 0.00168 0.00228
Br17 -0.00332 -0.00883 0.01360
Br18 -0.00152 0.00180 -0.00036
Br19 0.01778 0.01021 -0.04714
Br20 0.00124 0.00117 0.00194
Br21 0.00056 -0.00170 0.00029
Br22 0.00120 -0.00291 -0.00028
Br23 -0.00127 -0.00189 0.00128
Br24 -0.00024 0.00133 0.00238
Sc1 0.00204 0.00071 0.00351
Sc2 0.00219 0.00113 -0.00202
Fe1 -0.00097 0.00019 -0.00336
Fe2 -0.01756 -0.00235 0.01912
Cl1 -0.00125 -0.00024 0.00103
Cl2 0.00016 0.00074 0.00112
Cl3 -0.00064 -0.00079 0.00025
Cl4 0.00010 -0.00134 0.00032
Tl1 0.00097 -0.00230 -0.00084
Tl2 -0.00022 0.00198 -0.00305
Tl3 -0.00038 0.00312 0.00352
Tl4 0.00501 0.00207 0.00691
Tl5 -0.00020 -0.00087 0.00174
Tl6 0.00042 -0.00005 0.00246
Tl7 -0.00054 0.00051 -0.00251
Tl8 -0.00022 -0.00054 -0.00121
Tl9 0.00035 -0.00034 -0.00041
Tl10 -0.00028 -0.00060 -0.00140
Tl11 -0.00037 0.00060 -0.00025
Tl12 0.00024 -0.00341 0.00243
Tl13 0.00033 0.00316 -0.00012
Tl14 -0.00041 -0.00262 -0.00127
Tl15 -0.00008 -0.00039 0.00095
Tl16 0.00073 0.00153 0.00096

Br19 moved by 0.00006 0.00003 -0.01500; energy -267913.757857
Br1 -0.00258 -0.00049 -0.00101
Br2 0.00010 -0.00056 -0.00189
Br3 0.00309 -0.00093 -0.00105
Br4 -0.00042 0.00115 -0.00062
Br5 0.00018 0.00029 -0.00044
Br6 -0.00017 -0.00010 -0.00069
Br7 0.00009 -0.00150 -0.00104
Br8 0.00241 -0.00249 -0.00448
Br9 -0.00016 0.00123 0.00097
Br10 0.00001 0.00002 0.00387
Br11 0.00072 -0.00169 -0.00097
Br12 0.00071 0.00141 -0.00159
Br13 -0.00010 -0.00082 0.00159
Br14 0.00267 0.00198 -0.00054
Br15 0.00394 -0.00004 0.00431
Br16 -0.00011 0.00157 -0.00060
Br17 0.00039 0.00871 -0.01166
Br18 -0.00102 -0.00230 -0.00045
Br19 -0.01858 -0.00785 0.04349
Br20 0.00080 0.00065 -0.00133
Br21 0.00033 -0.00206 0.00176
Br22 -0.00254 0.00244 0.00089
Br23 -0.00107 -0.00069 -0.00015
Br24 0.00044 0.00186 -0.00209
Sc1 0.00105 0.00078 -0.00005
Sc2 0.00222 -0.00038 0.00084
Fe1 -0.00053 0.00109 0.00147
Fe2 0.01303 0.00390 -0.01878
Cl1 -0.00136 -0.00013 0.00051
Cl2 -0.00008 0.00063 -0.00023
Cl3 -0.00077 -0.00041 -0.00026
Cl4 0.00026 -0.00136 -0.00136
Tl1 0.00074 -0.00228 0.00228
Tl2 -0.00006 0.00202 -0.00113
Tl3 -0.00101 0.00073 0.00206
Tl4 -0.00310 -0.00527 -0.00728
Tl5 -0.00010 -0.00021 -0.00155
Tl6 -0.00012 0.00144 -0.00273
Tl7 -0.00057 0.00128 -0.00131
Tl8 0.00009 -0.00141 0.00054
Tl9 0.00122 -0.00147 0.00237
Tl10 -0.00054 0.00051 0.00076
Tl11 -0.00057 -0.00012 -0.00118
Tl12 0.00035 -0.00001 -0.00354
Tl13 0.00040 0.00315 0.00122
Tl14 -0.00063 -0.00273 0.00250
Tl15 0.00003 -0.00003 -0.00125
Tl16 0.00091 0.00045 -0.00015

Br20 moved by 0.01500 -0.00001 0.00000; energy -267913.757845
Br1 -0.00244 -0.00049 -0.00175
Br2 0.00086 -0.00127 -0.00195
Br3 0.00290 -0.00083 -0.00188
Br4 -0.00095 0.00249 0.00162
Br5 0.00321 0.00279 -0.00754
Br6 -0.00033 -0.00073 0.00006
Br7 0.00010 -0.00158 -0.00145
Br8 0.00004 0.00040 -0.00019
Br9 0.00007 0.00180 0.00080
Br10 -0.00076 -0.00034 -0.00081
Br11 -0.00069 -0.00451 0.00106
Br12 0.00002 0.00028 -0.00022
Br13 -0.00016 -0.00077 0.00128
Br14 0.00169 0.00100 0.00014
Br15 0.00127 0.00076 0.00004
Br16 0.02090 -0.00133 0.00274
Br17 -0.00152 0.00008 0.00056
Br18 -0.00117 -0.00025 -0.00039
Br19 -0.00056 0.00042 -0.00108
Br20 -0.04523 0.00991 0.01656
Br21 0.00094 0.00016 0.00150
Br22 -0.00107 -0.00071 -0.00012
Br23 -0.00117 -0.00146 0.00039
Br24 0.00007 0.00214 0.00157
Sc1 0.00156 0.00015 0.00167
Sc2 0.00227 0.00085 -0.00071
Fe1 0.01436 -0.01129 -0.01400
Fe2 -0.00134 0.00090 0.00044
Cl1 -0.00131 -0.00042 0.00087
Cl2 -0.00010 0.00050 0.00071
Cl3 -0.00071 -0.00076 0.00006
Cl4 0.00018 -0.00174 -0.00047
Tl1 0.00119 -0.00312 0.00116
Tl2 0.00003 0.00240 -0.00202
Tl3 -0.00073 0.00184 0.00306
Tl4 0.00076 -0.00152 -0.00051
Tl5 0.00000 -0.00052 0.00015
Tl6 0.00000 0.00048 0.00046
Tl7 -0.00082 0.00150 -0.00260
Tl8 0.00033 0.00069 -0.00154
Tl9 0.00060 -0.00107 0.00127
Tl10 -0.00073 -0.00006 -0.00023
Tl11 -0.00037 0.00037 -0.00093
Tl12 0.00706 0.00063 0.00310
Tl13 0.00038 0.00329 0.00054
Tl14 -0.00030 -0.00267 0.00116
Tl15 0.00095 0.00110 -0.00314
Tl16 0.00071 0.00050 0.00054

Br20 moved by -0.01500 0.00001 0.00000; energy -267913.757818
Br1 -0.00261 -0.00076 -0.00153
Br2 -0.00123 0.00061 0.00035
Br3 0.00297 -0.00119 -0.00162
Br4 0.00077 0.00022 -0.00119
Br5 -0.00296 -0.00264 0.00850
Br6 -0.00037 -0.00018 0.00001
Br7 0.00008 -0.00171 -0.00122
Br8 0.00009 0.00065 0.00026
Br9 -0.00058 0.00004 -0.00101
Br10 0.00081 -0.00076 0.00069
Br11 0.00008 0.00232 -0.00016
Br12 0.00037 0.00042 -0.00028
Br13 -0.00005 -0.00089 0.00138
Br14 0.00154 0.00095 0.00060
Br15 0.00222 0.00057 0.00039
Br16 -0.02034 0.00437 -0.00110
Br17 -0.00134 0.00004 0.00106
Br18 -0.00136 -0.00027 -0.00042
Br19 -0.00111 0.00196 -0.00152
Br20 0.04657 -0.00733 -0.01531
Br21 -0.00005 -0.00392 0.00053
Br22 -0.00024 0.00021 0.00072
Br23 -0.00117 -0.00112 0.00074
Br24 0.00013 0.00105 -0.00129
Sc1 0.00153 0.00134 0.00177
Sc2 0.00214 -0.00010 -0.00049
Fe1 -0.01549 0.01188 0.01136
Fe2 -0.00208 0.00085 -0.00055
Cl1 -0.00130 0.00006 0.00067
Cl2 0.00018 0.00086 0.00019
Cl3 -0.00068 -0.00045 -0.00007
Cl4 0.00017 -0.00095 -0.00056
Tl1 0.00048 -0.00144 0.00022
Tl2 -0.00032 0.00159 -0.00217
Tl3 -0.00067 0.00202 0.00250
Tl4 0.00093 -0.00193 -0.00020
Tl5 -0.00030 -0.00056 0.00004
Tl6 0.00030 0.00097 -0.00071
Tl7 -0.00028 0.00029 -0.00121
Tl8 -0.00049 -0.00264 0.00087
Tl9 0.00098 -0.00073 0.00067
Tl10 -0.00008 -0.00004 -0.00041
Tl11 -0.00057 0.00012 -0.00047
Tl12 -0.00619 -0.00405 -0.00384
Tl13 0.00034 0.00302 0.00055
Tl14 -0.00074 -0.00268 0.00005
Tl15 -0.00104 -0.00154 0.00293
Tl16 0.00093 0.00148 0.00028

Br20 moved by -0.00025 0.01500 0.00000; energy -267913.757838
Br1 -0.00244 -0.00025 -0.00158
Br2 -0.00147 0.00083 0.00075
Br3 0.00279 -0.00056 -0.00180
Br4 0.00235 0.00452 0.00610
Br5 0.00100 -0.00262 -0.00145
Br6 -0.00025 0.00066 -0.00027
Br7 0.00011 -0.00109 -0.00115
Br8 0.00008 0.00020 0.00011
Br9 -0.00002 0.00186 0.00082
Br10 -0.00071 -0.00057 -0.00076
Br11 -0.00285 0.01049 0.00015
Br12 0.00041 0.00079 -0.00061
Br13 -0.00008 -0.00067 0.00139
Br14 0.00159 0.00073 0.00049
Br15 0.00185 -0.00049 0.00090
Br16 -0.00452 0.00116 0.00025
Br17 -0.00125 -0.00021 0.00103
Br18 -0.00126 -0.00016 -0.00026
Br19 -0.00012 -0.00001 -0.00104
Br20 0.01003 -0.04566 -0.00763
Br21 0.00071 0.00063 0.00102
Br22 -0.00060 0.00127 0.00131
Br23 -0.00129 -0.00084 0.00099
Br24 0.00034 0.00087 -0.00052
Sc1 0.00153 -0.00031 0.00136
Sc2 0.00218 -0.00157 -0.00003
Fe1 -0.01018 0.01822 0.00979
Fe2 -0.00197 0.00187 -0.00027
Cl1 -0.00158 0.00130 0.00111
Cl2 0.00144 0.00189 -0.00151
Cl3 -0.00210 0.00200 0.00005
Cl4 -0.00019 -0.00126 -0.00123
Tl1 0.00057 -0.00031 0.00121
Tl2 -0.00028 0.00025 -0.00238
Tl3 -0.00071 0.00162 0.00265
Tl4 0.00086 -0.00145 -0.00050
Tl5 -0.00010 -0.00060 -0.00055
Tl6 -0.00002 0.00043 0.00055
Tl7 -0.00047 -0.00059 -0.00176
Tl8 0.00096 0.00302 -0.00134
Tl9 0.00079 -0.00109 0.00017
Tl10 -0.00039 0.00035 0.00014
Tl11 -0.00035 -0.00161 -0.00038
Tl12 0.00132 0.00041 -0.00073
Tl13 0.00039 0.00243 0.00079
Tl14 -0.00049 -0.00201 -0.00008
Tl15 0.00351 0.00654 -0.00523
Tl16 0.00090 -0.00042 -0.00009

Br20 moved by 0.00025 -0.01500 0.00000; energy -267913.757807
Br1 -0.00261 -0.00100 -0.00169
Br2 0.00110 -0.00149 -0.00236
Br3 0.00308 -0.00146 -0.00170
Br4 -0.00256 -0.00185 -0.00577
Br5 -0.00075 0.00272 0.00254
Br6 -0.00045 -0.00156 0.00034
Br7 0.00007 -0.00221 -0.00152
Br8 0.00005 0.00085 -0.00005
Br9 -0.00049 -0.00003 -0.00104
Br10 0.00074 -0.00052 0.00063
Br11 0.00237 -0.01305 0.00074
Br12 -0.00001 -0.00010 0.00012
Br13 -0.00013 -0.00099 0.00127
Br14 0.00165 0.00123 0.00025
Br15 0.00163 0.00182 -0.00048
Br16 0.00487 0.00214 0.00148
Br17 -0.00160 0.00034 0.00059
Br18 -0.00127 -0.00036 -0.00055
Br19 -0.00155 0.00238 -0.00155
Br20 -0.00870 0.04822 0.00903
Br21 0.00019 -0.00437 0.00102
Br22 -0.00070 -0.00174 -0.00067
Br23 -0.00105 -0.00173 0.00013
Br24 -0.00014 0.00232 0.00084
Sc1 0.00156 0.00181 0.00208
Sc2 0.00223 0.00232 -0.00115
Fe1 0.00944 -0.01752 -0.01263
Fe2 -0.00145 -0.00011 0.00016
Cl1 -0.00103 -0.00164 0.00043
Cl2 -0.00132 -0.00051 0.00235
Cl3 0.00067 -0.00316 -0.00006
Cl4 0.00054 -0.00145 0.00019
Tl1 0.00114 -0.00425 0.00022
Tl2 0.00000 0.00372 -0.00179
Tl3 -0.00069 0.00223 0.00291
Tl4 0.00083 -0.00200 -0.00021
Tl5 -0.00019 -0.00048 0.00073
Tl6 0.00032 0.00101 -0.00081
Tl7 -0.00064 0.00234 -0.00206
Tl8 -0.00104 -0.00464 0.00055
Tl9 0.00079 -0.00073 0.00177
Tl10 -0.00042 -0.00043 -0.00078
Tl11 -0.00058 0.00209 -0.00104
Tl12 -0.00066 -0.00394 -0.00022
Tl13 0.00033 0.00388 0.00030
Tl14 -0.00055 -0.00334 0.00129
Tl15 -0.00377 -0.00719 0.00527
Tl16 0.00074 0.00240 0.00090

Br20 moved by -0.00006 -0.00003 0.01500; energy -267913.757803
Br1 -0.00256 -0.00048 -0.00136
Br2 -0.00162 0.00128 0.00036
Br3 0.00284 -0.00102 -0.00144
Br4 0.00252 0.00648 0.00621
Br5 -0.00627 -0.00429 0.01437
Br6 -0.00043 -0.00003 -0.00019
Br7 0.00026 -0.00123 -0.00051
Br8 0.00013 0.00082 0.00113
Br9 0.00016 0.00225 0.00166
Br10 0.00064 -0.00091 0.00073
Br11 0.00031 0.00042 -0.00229
Br12 0.00008 0.00108 -0.00175
Br13 -0.00025 -0.00100 0.00218
Br14 0.00124 0.00072 0.00139
Br15 0.00188 -0.00007 0.00373
Br16 -0.00254 0.00148 -0.00311
Br17 -0.00109 -0.00023 0.00204
Br18 -0.00127 -0.00036 0.00059
Br19 -0.00153 0.00060 0.00034
Br20 0.01667 -0.00664 -0.04982
Br21 -0.00023 -0.00474 0.00004
Br22 -0.00084 0.00124 -0.00008
Br23 -0.00134 -0.00056 0.00133
Br24 -0.00006 0.00176 0.00243
Sc1 0.00153 -0.00009 0.00000
Sc2 0.00199 -0.00021 0.00083
Fe1 -0.00977 0.01124 0.01784
Fe2 -0.00170 0.00197 -0.00251
Cl1 -0.00126 -0.00007 0.00008
Cl2 -0.00019 0.00063 0.00036
Cl3 -0.00031 -0.00085 -0.00057
Cl4 0.00023 -0.00194 -0.00087
Tl1 0.00293 -0.00172 0.00393
Tl2 -0.00018 0.00092 -0.00166
Tl3 -0.00064 0.00191 0.00182
Tl4 0.00078 -0.00173 -0.00205
Tl5 -0.00003 -0.00106 -0.00067
Tl6 0.00027 0.00127 -0.00113
Tl7 -0.00044 -0.00011 0.00018
Tl8 -0.00109 -0.00375 0.00266
Tl9 0.00075 -0.00154 -0.00048
Tl10 -0.00020 0.00101 -0.00184
Tl11 -0.00067 -0.00016 -0.00008
Tl12 0.00345 -0.00031 0.00163
Tl13 0.00033 0.00296 -0.00002
Tl14 -0.00052 -0.00306 -0.00156
Tl15 -0.00273 -0.00244 0.00521
Tl16 0.00078 0.00057 0.00091

Br20 moved by 0.00006 0.00003 -0.01500; energy -267913.757788
Br1 -0.00249 -0.00077 -0.00192
Br2 0.00124 -0.00193 -0.00197
Br3 0.00303 -0.00100 -0.00206
Br4 -0.00276 -0.00391 -0.00591
Br5 0.00679 0.00454 -0.01372
Br6 -0.00027 -0.00089 0.00027
Br7 -0.00008 -0.00207 -0.00215
Br8 0.00000 0.00023 -0.00106
Br9 -0.00067 -0.00040 -0.00186
Br10 -0.00060 -0.00018 -0.00086
Br11 -0.00091 -0.00257 0.00319
Br12 0.00033 -0.00039 0.00124
Br13 0.00004 -0.00065 0.00048
Br14 0.00199 0.00123 -0.00065
Br15 0.00160 0.00139 -0.00317
Br16 0.00285 0.00182 0.00486
Br17 -0.00176 0.00035 -0.00041
Br18 -0.00126 -0.00016 -0.00139
Br19 -0.00014 0.00178 -0.00292
Br20 -0.01551 0.00935 0.05146
Br21 0.00112 0.00094 0.00199
Br22 -0.00047 -0.00173 0.00068
Br23 -0.00100 -0.00202 -0.00019
Br24 0.00026 0.00142 -0.00213
Sc1 0.00156 0.00157 0.00344
Sc2 0.00243 0.00097 -0.00204
Fe1 0.00912 -0.01093 -0.02050
Fe2 -0.00173 -0.00019 0.00238
Cl1 -0.00135 -0.00030 0.00146
Cl2 0.00027 0.00073 0.00054
Cl3 -0.00109 -0.00037 0.00055
Cl4 0.00013 -0.00076 -0.00015
Tl1 -0.00137 -0.00283 -0.00268
Tl2 -0.00011 0.00307 -0.00254
Tl3 -0.00076 0.00194 0.00374
Tl4 0.00091 -0.00172 0.00133
Tl5 -0.00026 -0.00003 0.00086
Tl6 0.00004 0.00018 0.00087
Tl7 -0.00067 0.00189 -0.00399
Tl8 0.00097 0.00190 -0.00333
Tl9 0.00084 -0.00026 0.00241
Tl10 -0.00062 -0.00112 0.00119
Tl11 -0.00027 0.00065 -0.00132
Tl12 -0.00265 -0.00318 -0.00249
Tl13 0.00040 0.00335 0.00110
Tl14 -0.00052 -0.00228 0.00277
Tl15 0.00252 0.00188 -0.00532
Tl16 0.00086 0.00142 -0.00007

Br21 moved by 0.01500 -0.00001 0.00000; energy -267913.758086
Br1 -0.00252 -0.00167 -0.00003
Br2 0.00007 -0.00054 -0.00096
Br3 0.00511 0.00045 -0.00315
Br4 -0.00067 0.00072 0.00043
Br5 0.00012 0.00011 0.00033
Br6 -0.00029 0.00004 0.00031
Br7 0.00012 -0.00123 -0.00152
Br8 0.00005 0.00057 0.00021
Br9 -0.00019 0.00103 -0.00044
Br10 0.00082 0.00032 0.00076
Br11 0.00064 -0.00036 -0.00025
Br12 0.00030 0.00043 0.00007
Br13 -0.00007 -0.00067 0.00119
Br14 0.00111 0.00043 0.00017
Br15 0.00224 0.00095 0.00092
Br16 0.00013 0.00162 0.00071
Br17 -0.00118 -0.00014 0.00096
Br18 -0.00129 -0.00031 -0.00029
Br19 -0.00087 0.00119 -0.00118
Br20 0.00151 0.00118 -0.00035
Br21 -0.01243 -0.00670 0.00107
Br22 -0.00174 -0.00138 0.00037
Br23 -0.00116 -0.00132 0.00056
Br24 0.00012 0.00155 0.00015
Sc1 0.00230 0.00071 0.00170
Sc2 0.00269 0.00036 -0.00041
Fe1 -0.00062 0.00080 -0.00018
Fe2 -0.00161 0.00098 -0.00080
Cl1 0.00083 0.00078 0.00127
Cl2 0.00008 0.00082 0.00050
Cl3 -0.00079 -0.00131 -0.00121
Cl4 0.00016 -0.00139 -0.00064
Tl1 0.00087 -0.00225 0.00079
Tl2 -0.00005 0.00195 -0.00198
Tl3 -0.00065 0.00194 0.00273
Tl4 0.00086 -0.00170 -0.00042
Tl5 -0.00031 -0.00064 -0.00012
Tl6 0.00001 0.00093 0.00066
Tl7 -0.00112 0.00102 -0.00258
Tl8 -0.00018 -0.00102 -0.00010
Tl9 0.00075 -0.00082 0.00095
Tl10 -0.00038 -0.00009 -0.00032
Tl11 0.00515 -0.00110 -0.00084
Tl12 0.00006 -0.00184 -0.00049
Tl13 0.00042 0.00308 0.00054
Tl14 -0.00047 -0.00259 0.00059
Tl15 0.00128 0.00378 -0.00009
Tl16 0.00075 0.00131 0.00037

Br21 moved by -0.01500 0.00001 0.00000; energy -267913.758076
Br1 -0.00254 0.00041 -0.00323
Br2 -0.00042 -0.00014 -0.00063
Br3 0.00078 -0.00252 -0.00024
Br4 0.00046 0.00197 -0.00002
Br5 0.00016 0.00003 0.00068
Br6 -0.00040 -0.00094 -0.00024
Br7 0.00006 -0.00205 -0.00116
Br8 0.00007 0.00048 -0.00015
Br9 -0.00032 0.00080 0.00021
Br10 -0.00077 -0.00137 -0.00085
Br11 -0.00122 -0.00180 0.00111
Br12 0.00011 0.00025 -0.00055
Br13 -0.00014 -0.00099 0.00148
Br14 0.00212 0.00152 0.00057
Br15 0.00123 0.00037 -0.00050
Br16 0.00024 0.00163 0.00101
Br17 -0.00165 0.00025 0.00064
Br18 -0.00125 -0.00021 -0.00051
Br19 -0.00080 0.00119 -0.00141
Br20 0.00052 0.00064 0.00099
Br21 0.01273 0.00309 0.00095
Br22 0.00042 0.00082 0.00023
Br23 -0.00118 -0.00126 0.00057
Br24 0.00008 0.00163 0.00015
Sc1 0.00077 0.00080 0.00172
Sc2 0.00170 0.00041 -0.00076
Fe1 -0.00090 0.00046 -0.00172
Fe2 -0.00181 0.00076 0.00067
Cl1 -0.00342 -0.00119 0.00017
Cl2 0.00000 0.00055 0.00037
Cl3 -0.00062 0.00011 0.00119
Cl4 0.00020 -0.00131 -0.00040
Tl1 0.00085 -0.00233 0.00064
Tl2 -0.00023 0.00203 -0.00220
Tl3 -0.00074 0.00191 0.00282
Tl4 0.00083 -0.00174 -0.00029
Tl5 0.00001 -0.00043 0.00031
Tl6 0.00029 0.00050 -0.00097
Tl7 0.00001 0.00074 -0.00118
Tl8 0.00004 -0.00090 -0.00057
Tl9 0.00084 -0.00099 0.00099
Tl10 -0.00044 0.00000 -0.00032
Tl11 -0.00549 0.00146 -0.00058
Tl12 0.00057 -0.00171 -0.00048
Tl13 0.00031 0.00324 0.00055
Tl14 -0.00057 -0.00275 0.00062
Tl15 -0.00138 -0.00412 -0.00016
Tl16 0.00088 0.00072 0.00045

Br21 moved by -0.00025 0.01500 0.00000; energy -267913.757876
Br1 -0.00310 0.00081 -0.00513
Br2 -0.00073 0.00010 -0.00167
Br3 0.00360 -0.00027 -0.00574
Br4 -0.00010 0.00180 -0.00013
Br5 0.00034 0.00095 0.00003
Br6 -0.00033 -0.00236 -0.00046
Br7 0.00010 -0.00340 -0.00119
Br8 0.00026 0.00141 0.00052
Br9 0.00020 0.00203 -0.00328
Br10 0.00035 -0.00099 0.00068
Br11 0.00001 -0.00165 -0.00024
Br12 0.00067 0.00147 0.00298
Br13 0.00034 -0.00072 0.00050
Br14 0.00163 0.00138 0.00078
Br15 0.00380 0.00324 0.00328
Br16 -0.00005 0.00156 0.00068
Br17 -0.00194 0.00040 0.00169
Br18 -0.00147 0.00019 -0.00128
Br19 -0.00103 0.00114 -0.00111
Br20 0.00307 0.00345 -0.00254
Br21 -0.00437 -0.03803 0.00305
Br22 -0.00161 0.00057 0.00036
Br23 -0.00116 -0.00180 0.00049
Br24 -0.00004 0.00195 0.00016
Sc1 0.00158 0.00129 0.00516
Sc2 0.00225 0.00119 -0.00401
Fe1 -0.00086 0.00096 0.00004
Fe2 -0.00187 0.00124 -0.00115
Cl1 -0.00089 0.00028 0.00436
Cl2 0.00047 0.00071 0.00122
Cl3 -0.00114 0.00050 0.00308
Cl4 -0.00005 -0.00099 0.00035
Tl1 0.00118 -0.00345 0.00074
Tl2 -0.00018 0.00338 -0.00249
Tl3 -0.00073 0.00343 0.00330
Tl4 0.00114 -0.00290 -0.00043
Tl5 -0.00003 -0.00219 0.00079
Tl6 -0.00003 0.00303 0.00459
Tl7 -0.00086 0.00330 -0.00749
Tl8 0.00005 -0.00239 -0.00112
Tl9 0.00064 -0.00059 0.00101
Tl10 -0.00047 -0.00072 -0.00029
Tl11 -0.00258 0.00279 -0.00073
Tl12 -0.00032 -0.00479 -0.00051
Tl13 0.00015 0.00377 0.00059
Tl14 -0.00042 -0.00281 0.00061
Tl15 0.00181 0.00957 -0.00019
Tl16 0.00271 0.01214 0.00017

Br21 moved by 0.00025 -0.01500 0.00000; energy -267913.757931
Br1 -0.00193 -0.00207 0.00190
Br2 0.00038 -0.00079 0.00008
Br3 0.00225 -0.00173 0.00224
Br4 -0.00012 0.00087 0.00055
Br5 -0.00005 -0.00081 0.00098
Br6 -0.00037 0.00146 0.00054
Br7 0.00007 0.00011 -0.00148
Br8 -0.00014 -0.00037 -0.00044
Br9 -0.00071 -0.00019 0.00312
Br10 -0.00031 -0.00013 -0.00080
Br11 -0.00060 -0.00058 0.00115
Br12 -0.00027 -0.00078 -0.00354
Br13 -0.00055 -0.00093 0.00216
Br14 0.00159 0.00054 -0.00005
Br15 -0.00028 -0.00189 -0.00278
Br16 0.00042 0.00167 0.00103
Br17 -0.00089 -0.00030 -0.00008
Br18 -0.00106 -0.00070 0.00049
Br19 -0.00063 0.00122 -0.00147
Br20 -0.00099 -0.00161 0.00310
Br21 0.00505 0.03458 -0.00104
Br22 0.00031 -0.00104 0.00024
Br23 -0.00118 -0.00078 0.00065
Br24 0.00023 0.00124 0.00014
Sc1 0.00151 0.00016 -0.00172
Sc2 0.00217 -0.00049 0.00281
Fe1 -0.00066 0.00038 -0.00193
Fe2 -0.00156 0.00058 0.00101
Cl1 -0.00175 -0.00062 -0.00281
Cl2 -0.00038 0.00066 -0.00033
Cl3 -0.00024 -0.00170 -0.00312
Cl4 0.00040 -0.00170 -0.00139
Tl1 0.00053 -0.00111 0.00071
Tl2 -0.00011 0.00061 -0.00170
Tl3 -0.00067 0.00042 0.00227
Tl4 0.00055 -0.00053 -0.00029
Tl5 -0.00026 0.00109 -0.00061
Tl6 0.00032 -0.00159 -0.00472
Tl7 -0.00027 -0.00152 0.00354
Tl8 -0.00018 0.00044 0.00045
Tl9 0.00095 -0.00121 0.00093
Tl10 -0.00035 0.00062 -0.00035
Tl11 0.00170 -0.00236 -0.00068
Tl12 0.00097 0.00125 -0.00046
Tl13 0.00058 0.00253 0.00050
Tl14 -0.00062 -0.00252 0.00061
Tl15 -0.00168 -0.00929 -0.00005
Tl16 -0.00118 -0.01108 0.00066

Br21 moved by -0.00006 -0.00003 0.01500; energy -267913.757834
Br1 -0.00192 -0.00365 0.00147
Br2 0.00229 -0.00291 0.00204
Br3 0.00078 -0.00354 0.00074
Br4 -0.00159 -0.00057 0.00124
Br5 0.00009 -0.00054 0.00097
Br6 -0.00065 0.00159 0.00269
Br7 0.00035 -0.00334 0.00101
Br8 0.00009 0.00103 0.00049
Br9 -0.00020 0.00061 -0.00085
Br10 0.00007 0.00031 0.00005
Br11 -0.00024 -0.00190 0.00044
Br12 0.00015 0.00060 -0.00111
Br13 -0.00063 -0.00137 0.00223
Br14 0.00307 0.00280 0.00156
Br15 0.00127 0.00060 -0.00072
Br16 -0.00016 0.00090 0.00009
Br17 -0.00360 0.00230 0.00347
Br18 -0.00109 -0.00072 0.00042
Br19 -0.00050 0.00187 -0.00203
Br20 0.00149 0.00092 -0.00064
Br21 0.00068 0.00004 -0.04658
Br22 -0.00064 -0.00020 -0.00039
Br23 -0.00116 -0.00130 0.00203
Br24 0.00012 0.00155 0.00102
Sc1 0.00211 0.00304 0.00043
Sc2 0.00167 -0.00217 -0.00158
Fe1 -0.00103 0.00267 0.00066
Fe2 -0.00144 -0.00099 0.00136
Cl1 0.00037 0.00188 0.00261
Cl2 0.00058 0.00127 0.00119
Cl3 -0.00116 0.00199 0.00243
Cl4 -0.00007 -0.00079 0.00026
Tl1 0.00078 -0.00174 0.00034
Tl2 -0.00014 0.00178 -0.00332
Tl3 -0.00072 0.00206 0.00150
Tl4 0.00090 -0.00225 -0.00075
Tl5 -0.00030 0.00014 0.00051
Tl6 -0.00017 0.00337 0.01225
Tl7 -0.00019 -0.00227 0.01162
Tl8 0.00009 -0.00155 0.00011
Tl9 0.00081 -0.00086 -0.00118
Tl10 -0.00039 0.00000 -0.00141
Tl11 -0.00075 0.00017 0.00197
Tl12 0.00033 -0.00178 0.00070
Tl13 0.00047 0.00304 -0.00114
Tl14 -0.00055 -0.00263 -0.00198
Tl15 -0.00009 -0.00038 0.00139
Tl16 0.00083 0.00090 0.00238

Br21 moved by 0.00006 0.00003 -0.01500; energy -267913.757803
Br1 -0.00309 0.00231 -0.00468
Br2 -0.00272 0.00230 -0.00368
Br3 0.00502 0.00146 -0.00421
Br4 0.00142 0.00329 -0.00082
Br5 0.00019 0.00070 0.00005
Br6 -0.00004 -0.00255 -0.00263
Br7 -0.00017 0.00001 -0.00367
Br8 0.00004 0.00003 -0.00043
Br9 -0.00030 0.00123 0.00060
Br10 -0.00003 -0.00141 -0.00019
Br11 -0.00034 -0.00032 0.00048
Br12 0.00025 0.00010 0.00066
Br13 0.00042 -0.00029 0.00042
Br14 0.00020 -0.00082 -0.00082
Br15 0.00220 0.00073 0.00113
Br16 0.00054 0.00236 0.00165
Br17 0.00070 -0.00214 -0.00182
Br18 -0.00145 0.00020 -0.00124
Br19 -0.00116 0.00052 -0.00057
Br20 0.00054 0.00091 0.00129
Br21 0.00045 -0.00427 0.04870
Br22 -0.00068 -0.00028 0.00100
Br23 -0.00118 -0.00129 -0.00090
Br24 0.00008 0.00165 -0.00072
Sc1 0.00100 -0.00153 0.00306
Sc2 0.00276 0.00295 0.00033
Fe1 -0.00047 -0.00141 -0.00264
Fe2 -0.00197 0.00273 -0.00141
Cl1 -0.00303 -0.00228 -0.00107
Cl2 -0.00050 0.00009 -0.00030
Cl3 -0.00022 -0.00326 -0.00249
Cl4 0.00042 -0.00191 -0.00128
Tl1 0.00093 -0.00285 0.00108
Tl2 -0.00014 0.00223 -0.00088
Tl3 -0.00068 0.00181 0.00408
Tl4 0.00080 -0.00121 0.00005
Tl5 0.00001 -0.00123 -0.00030
Tl6 0.00041 -0.00164 -0.01169
Tl7 -0.00100 0.00438 -0.01637
Tl8 -0.00022 -0.00039 -0.00081
Tl9 0.00077 -0.00095 0.00313
Tl10 -0.00042 -0.00010 0.00077
Tl11 -0.00021 0.00031 -0.00338
Tl12 0.00031 -0.00181 -0.00168
Tl13 0.00025 0.00328 0.00223
Tl14 -0.00048 -0.00273 0.00319
Tl15 0.00000 -0.00003 -0.00164
Tl16 0.00082 0.00108 -0.00156

Br22 moved by 0.01500 -0.00001 0.00000; energy -267913.758095
Br1 -0.00148 -0.00142 -0.00338
Br2 -0.00022 -0.00056 -0.00100
Br3 0.00386 -0.00083 -0.00231
Br4 -0.00015 0.00120 0.00011
Br5 0.00007 0.00046 0.00051
Br6 -0.00027 -0.00062 0.00013
Br7 0.00022 -0.00183 -0.00152
Br8 0.00003 0.00082 0.00005
Br9 0.00030 0.00125 0.00023
Br10 -0.00001 -0.00082 -0.00011
Br11 -0.00032 -0.00139 0.00050
Br12 0.00123 0.00065 -0.00090
Br13 -0.00010 -0.00089 0.00103
Br14 0.00155 0.00083 0.00047
Br15 0.00139 0.00069 0.00037
Br16 0.00024 0.00038 -0.00099
Br17 -0.00146 -0.00021 0.00103
Br18 -0.00134 -0.00001 -0.00028
Br19 -0.00079 -0.00012 0.00058
Br20 0.00061 0.00096 0.00012
Br21 -0.00063 -0.00283 0.00103
Br22 -0.01002 0.00586 0.00062
Br23 -0.00114 -0.00144 0.00052
Br24 0.00006 0.00159 0.00014
Sc1 0.00114 0.00006 0.00205
Sc2 0.00187 -0.00031 -0.00079
Fe1 0.00004 0.00085 -0.00035
Fe2 -0.00090 0.00112 -0.00067
Cl1 -0.00068 -0.00001 0.00120
Cl2 -0.00012 0.00051 0.00081
Cl3 0.00016 -0.00111 0.00138
Cl4 0.00014 -0.00110 -0.00065
Tl1 0.00078 -0.00248 0.00103
Tl2 -0.00008 0.00234 -0.00223
Tl3 -0.00062 0.00234 0.00299
Tl4 0.00079 -0.00192 -0.00065
Tl5 0.00056 -0.00097 0.00028
Tl6 0.00001 0.00132 0.00002
Tl7 -0.00067 0.00144 -0.00208
Tl8 0.00074 -0.00129 -0.00039
Tl9 0.00075 -0.00072 0.00098
Tl10 -0.00032 -0.00023 -0.00033
Tl11 -0.00005 0.00143 -0.00076
Tl12 0.00390 -0.00488 -0.00045
Tl13 0.00031 0.00313 0.00055
Tl14 -0.00052 -0.00267 0.00060
Tl15 -0.00014 0.00032 -0.00012
Tl16 0.00128 0.00107 0.00065

Br22 moved by -0.01500 0.00001 0.00000; energy -267913.758114
Br1 -0.00356 0.00018 0.00014
Br2 -0.00016 -0.00009 -0.00060
Br3 0.00202 -0.00117 -0.00114
Br4 -0.00005 0.00149 0.00031
Br5 0.00022 -0.00030 0.00051
Br6 -0.00043 -0.00030 -0.00006
Br7 -0.00004 -0.00147 -0.00115
Br8 0.00009 0.00024 0.00002
Br9 -0.00079 0.00058 -0.00040
Br10 0.00005 -0.00029 -0.00003
Br11 -0.00027 -0.00083 0.00041
Br12 -0.00080 0.00003 0.00035
Br13 -0.00012 -0.00078 0.00163
Br14 0.00169 0.00112 0.00026
Br15 0.00209 0.00065 0.00008
Br16 0.00013 0.00287 0.00270
Br17 -0.00139 0.00033 0.00059
Br18 -0.00119 -0.00051 -0.00053
Br19 -0.00088 0.00249 -0.00316
Br20 0.00143 0.00088 0.00050
Br21 0.00153 -0.00088 0.00100
Br22 0.00884 -0.00627 -0.00002
Br23 -0.00120 -0.00114 0.00061
Br24 0.00014 0.00160 0.00016
Sc1 0.00195 0.00144 0.00136
Sc2 0.00254 0.00107 -0.00036
Fe1 -0.00154 0.00042 -0.00156
Fe2 -0.00251 0.00064 0.00055
Cl1 -0.00193 -0.00034 0.00031
Cl2 0.00019 0.00084 0.00008
Cl3 -0.00155 -0.00009 -0.00142
Cl4 0.00023 -0.00160 -0.00038
Tl1 0.00093 -0.00210 0.00041
Tl2 -0.00021 0.00164 -0.00195
Tl3 -0.00078 0.00151 0.00257
Tl4 0.00090 -0.00153 -0.00006
Tl5 -0.00084 -0.00010 -0.00009
Tl6 0.00029 0.00012 -0.00028
Tl7 -0.00044 0.00033 -0.00173
Tl8 -0.00086 -0.00063 -0.00027
Tl9 0.00083 -0.00109 0.00096
Tl10 -0.00049 0.00014 -0.00032
Tl11 -0.00090 -0.00096 -0.00065
Tl12 -0.00314 0.00113 -0.00053
Tl13 0.00042 0.00319 0.00054
Tl14 -0.00052 -0.00268 0.00062
Tl15 0.00004 -0.00074 -0.00012
Tl16 0.00007 0.00094 0.00016

Br22 moved by -0.00025 0.01500 0.00000; energy -267913.757987
Br1 -0.00411 -0.00045 0.00144
Br2 -0.00020 0.00017 -0.00070
Br3 0.00408 -0.00070 0.00066
Br4 -0.00010 0.00189 0.00019
Br5 0.00013 0.00070 0.00041
Br6 -0.00039 -0.00050 -0.00038
Br7 -0.00001 -0.00162 -0.00076
Br8 -0.00002 0.00120 -0.00002
Br9 -0.00043 -0.00038 -0.00055
Br10 0.00038 0.00225 0.00183
Br11 0.00010 0.00231 -0.00187
Br12 -0.00006 -0.00093 0.00022
Br13 -0.00088 -0.00165 0.00102
Br14 0.00167 0.00152 0.00038
Br15 0.00134 0.00180 -0.00095
Br16 0.00033 0.00375 0.00357
Br17 -0.00145 0.00062 0.00064
Br18 -0.00083 -0.00088 -0.00048
Br19 -0.00074 0.00336 -0.00398
Br20 0.00057 0.00240 0.00179
Br21 -0.00065 -0.00110 0.00106
Br22 0.00539 -0.02489 -0.00117
Br23 -0.00122 -0.00104 0.00059
Br24 0.00008 0.00182 0.00015
Sc1 0.00198 0.00359 -0.00017
Sc2 0.00254 0.00314 0.00128
Fe1 -0.00149 -0.00237 -0.00141
Fe2 -0.00251 -0.00184 0.00050
Cl1 -0.00020 -0.00026 -0.00138
Cl2 -0.00083 -0.00015 0.00073
Cl3 -0.00199 -0.00083 -0.00244
Cl4 0.00067 -0.00197 -0.00044
Tl1 0.00084 -0.00234 0.00014
Tl2 -0.00011 0.00167 -0.00131
Tl3 -0.00070 0.00151 0.00203
Tl4 0.00083 -0.00176 0.00022
Tl5 0.00021 0.00184 -0.00102
Tl6 0.00014 -0.00059 -0.00097
Tl7 -0.00055 -0.00030 -0.00099
Tl8 0.00021 0.00149 0.00134
Tl9 0.00083 -0.00123 0.00098
Tl10 -0.00045 -0.00005 -0.00032
Tl11 0.00153 0.00752 -0.00065
Tl12 -0.00345 0.00144 -0.00056
Tl13 0.00028 0.00354 0.00053
Tl14 -0.00053 -0.00294 0.00065
Tl15 0.00018 -0.00240 -0.00016
Tl16 -0.00040 0.00365 0.00032

Br22 moved by 0.00025 -0.01500 0.00000; energy -267913.757996
Br1 -0.00096 -0.00080 -0.00468
Br2 -0.00017 -0.00084 -0.00092
Br3 0.00181 -0.00133 -0.00415
Br4 -0.00010 0.00081 0.00021
Br5 0.00015 -0.00051 0.00060
Br6 -0.00030 -0.00042 0.00045
Br7 0.00018 -0.00169 -0.00192
Br8 0.00014 -0.00012 0.00009
Br9 -0.00008 0.00222 0.00033
Br10 -0.00034 -0.00332 -0.00194
Br11 -0.00068 -0.00449 0.00275
Br12 0.00045 0.00162 -0.00071
Br13 0.00067 -0.00002 0.00163
Br14 0.00155 0.00043 0.00037
Br15 0.00215 -0.00049 0.00141
Br16 0.00005 -0.00051 -0.00188
Br17 -0.00140 -0.00050 0.00099
Br18 -0.00169 0.00036 -0.00034
Br19 -0.00092 -0.00100 0.00142
Br20 0.00148 -0.00059 -0.00119
Br21 0.00152 -0.00270 0.00098
Br22 -0.00702 0.02401 0.00176
Br23 -0.00112 -0.00155 0.00053
Br24 0.00011 0.00137 0.00016
Sc1 0.00111 -0.00207 0.00362
Sc2 0.00187 -0.00235 -0.00249
Fe1 -0.00002 0.00361 -0.00046
Fe2 -0.00090 0.00357 -0.00065
Cl1 -0.00239 -0.00012 0.00291
Cl2 0.00090 0.00150 0.00017
Cl3 0.00057 -0.00038 0.00241
Cl4 -0.00030 -0.00073 -0.00058
Tl1 0.00087 -0.00226 0.00130
Tl2 -0.00017 0.00234 -0.00287
Tl3 -0.00070 0.00236 0.00353
Tl4 0.00086 -0.00171 -0.00094
Tl5 -0.00049 -0.00293 0.00127
Tl6 0.00016 0.00206 0.00071
Tl7 -0.00056 0.00210 -0.00283
Tl8 -0.00033 -0.00341 -0.00207
Tl9 0.00075 -0.00057 0.00096
Tl10 -0.00036 -0.00006 -0.00032
Tl11 -0.00240 -0.00632 -0.00078
Tl12 0.00438 -0.00535 -0.00041
Tl13 0.00045 0.00279 0.00056
Tl14 -0.00051 -0.00241 0.00056
Tl15 -0.00027 0.00199 -0.00009
Tl16 0.00201 -0.00160 0.00051

Br22 moved by -0.00006 -0.00003 0.01500; energy -267913.757929
Br1 -0.00449 0.00150 0.00084
Br2 -0.00042 -0.00004 -0.00052
Br3 0.00356 0.00051 -0.00127
Br4 -0.00014 0.00168 0.00048
Br5 -0.00067 0.00251 0.00149
Br6 -0.00074 -0.00144 0.00104
Br7 0.00042 -0.00070 -0.00023
Br8 0.00086 -0.00196 0.00111
Br9 0.00017 0.00093 -0.00013
Br10 -0.00019 -0.00105 -0.00068
Br11 -0.00010 -0.00065 -0.00006
Br12 -0.00054 0.00045 -0.00022
Br13 0.00084 0.00044 0.00368
Br14 0.00166 0.00074 0.00067
Br15 0.00212 -0.00014 -0.00016
Br16 0.00014 0.00133 0.00003
Br17 -0.00121 -0.00020 0.00110
Br18 -0.00227 0.00001 0.00172
Br19 -0.00076 0.00147 -0.00190
Br20 0.00060 0.00189 -0.00006
Br21 0.00053 -0.00183 0.00032
Br22 -0.00028 -0.00155 -0.03322
Br23 -0.00119 -0.00129 0.00146
Br24 0.00008 0.00162 0.00138
Sc1 0.00183 -0.00010 0.00054
Sc2 0.00203 0.00179 -0.00149
Fe1 -0.00045 -0.00074 -0.00029
Fe2 -0.00195 0.00228 0.00058
Cl1 -0.00169 -0.00158 0.00099
Cl2 -0.00148 -0.00086 0.00280
Cl3 0.00084 -0.00231 0.00154
Cl4 0.00160 -0.00184 0.00183
Tl1 0.00059 -0.00364 -0.00008
Tl2 -0.00016 0.00281 -0.00287
Tl3 -0.00072 0.00111 0.00202
Tl4 0.00100 -0.00065 -0.00109
Tl5 -0.00218 -0.00264 0.00748
Tl6 0.00011 0.00005 0.00028
Tl7 -0.00051 0.00147 -0.00149
Tl8 0.00227 0.00172 0.00873
Tl9 0.00080 -0.00094 0.00007
Tl10 -0.00034 0.00000 -0.00272
Tl11 -0.00055 0.00015 0.00147
Tl12 0.00033 -0.00173 0.00205
Tl13 0.00044 0.00323 -0.00143
Tl14 -0.00052 -0.00269 -0.00089
Tl15 -0.00006 -0.00019 0.00101
Tl16 0.00077 0.00106 0.00412

Br22 moved by 0.00006 0.00003 -0.01500; energy -267913.757919
Br1 -0.00060 -0.00269 -0.00407
Br2 0.00004 -0.00062 -0.00107
Br3 0.00234 -0.00250 -0.00224
Br4 -0.00005 0.00101 -0.00006
Br5 0.00096 -0.00241 -0.00047
Br6 0.00005 0.00053 -0.00096
Br7 -0.00024 -0.00259 -0.00245
Br8 -0.00072 0.00295 -0.00104
Br9 -0.00068 0.00090 -0.00009
Br10 0.00022 -0.00007 0.00053
Br11 -0.00050 -0.00158 0.00099
Br12 0.00096 0.00023 -0.00026
Br13 -0.00103 -0.00207 -0.00101
Br14 0.00159 0.00121 0.00006
Br15 0.00137 0.00147 0.00059
Br16 0.00023 0.00193 0.00171
Br17 -0.00165 0.00031 0.00051
Br18 -0.00029 -0.00052 -0.00251
Br19 -0.00091 0.00092 -0.00072
Br20 0.00144 -0.00007 0.00070
Br21 0.00037 -0.00196 0.00171
Br22 -0.00095 0.00130 0.03394
Br23 -0.00115 -0.00129 -0.00033
Br24 0.00012 0.00156 -0.00108
Sc1 0.00126 0.00157 0.00295
Sc2 0.00239 -0.00106 0.00023
Fe1 -0.00106 0.00205 -0.00167
Fe2 -0.00147 -0.00049 -0.00065
Cl1 -0.00092 0.00124 0.00058
Cl2 0.00160 0.00225 -0.00192
Cl3 -0.00227 0.00115 -0.00157
Cl4 -0.00128 -0.00084 -0.00288
Tl1 0.00113 -0.00091 0.00151
Tl2 -0.00013 0.00117 -0.00133
Tl3 -0.00068 0.00274 0.00356
Tl4 0.00070 -0.00278 0.00039
Tl5 0.00184 0.00138 -0.00665
Tl6 0.00019 0.00140 -0.00052
Tl7 -0.00060 0.00031 -0.00235
Tl8 -0.00247 -0.00386 -0.01019
Tl9 0.00079 -0.00087 0.00187
Tl10 -0.00047 -0.00008 0.00208
Tl11 -0.00040 0.00037 -0.00289
Tl12 0.00030 -0.00185 -0.00302
Tl13 0.00029 0.00307 0.00252
Tl14 -0.00052 -0.00265 0.00211
Tl15 -0.00003 -0.00021 -0.00125
Tl16 0.00088 0.00095 -0.00329

Br23 moved by 0.01500 -0.00001 0.00000; energy -267913.758045
Br1 -0.00304 -0.00125 -0.00188
Br2 0.00187 0.00133 0.00134
Br3 0.00316 -0.00116 -0.00162
Br4 -0.00003 0.00056 -0.00091
Br5 0.00017 0.00016 0.00084
Br6 0.00098 0.00039 -0.00077
Br7 0.00143 -0.00046 -0.00001
Br8 0.00010 0.00058 -0.00030
Br9 -0.00027 0.00089 0.00003
Br10 0.00008 0.00001 -0.00028
Br11 -0.00023 -0.00061 0.00060
Br12 0.00019 0.00034 -0.00038
Br13 -0.00012 -0.00086 0.00148
Br14 0.00164 0.00033 0.00143
Br15 0.00177 0.00052 0.00040
Br16 0.00017 0.00179 0.00102
Br17 0.00044 0.00112 -0.00048
Br18 -0.00084 -0.00007 0.00024
Br19 -0.00088 0.00132 -0.00140
Br20 0.00102 0.00080 0.00014
Br21 0.00046 -0.00187 0.00102
Br22 -0.00063 -0.00030 0.00028
Br23 -0.01613 -0.00680 -0.00001
Br24 -0.00072 0.00033 0.00012
Sc1 0.00167 0.00083 0.00098
Sc2 0.00242 0.00062 0.00004
Fe1 0.00003 0.00077 -0.00091
Fe2 -0.00119 0.00102 -0.00017
Cl1 -0.00115 -0.00027 0.00056
Cl2 -0.00010 0.00070 0.00021
Cl3 -0.00117 -0.00115 0.00015
Cl4 0.00067 -0.00117 -0.00114
Tl1 0.00072 -0.00235 0.00095
Tl2 -0.00034 0.00222 -0.00350
Tl3 -0.00090 0.00218 0.00398
Tl4 0.00072 -0.00182 -0.00058
Tl5 -0.00014 -0.00044 0.00005
Tl6 0.00021 0.00070 -0.00017
Tl7 -0.00052 0.00090 -0.00189
Tl8 -0.00007 -0.00090 -0.00025
Tl9 0.00707 -0.00252 0.00100
Tl10 -0.00066 -0.00001 -0.00034
Tl11 -0.00051 0.00027 -0.00070
Tl12 0.00036 -0.00179 -0.00049
Tl13 0.00199 0.00731 0.00036
Tl14 -0.00058 -0.00298 0.00059
Tl15 -0.00001 -0.00031 -0.00012
Tl16 0.00086 0.00108 0.00047

Br23 moved by -0.01500 0.00001 0.00000; energy -267913.758077
Br1 -0.00200 0.00000 -0.00140
Br2 -0.00227 -0.00194 -0.00285
Br3 0.00270 -0.00084 -0.00186
Br4 -0.00016 0.00213 0.00133
Br5 0.00012 -0.00001 0.00017
Br6 -0.00169 -0.00136 0.00089
Br7 -0.00128 -0.00290 -0.00272
Br8 0.00003 0.00048 0.00038
Br9 -0.00023 0.00095 -0.00024
Br10 -0.00004 -0.00112 0.00016
Br11 -0.00037 -0.00163 0.00029
Br12 0.00021 0.00036 -0.00012
Br13 -0.00009 -0.00080 0.00118
Br14 0.00160 0.00162 -0.00070
Br15 0.00170 0.00082 0.00003
Br16 0.00021 0.00147 0.00071
Br17 -0.00332 -0.00095 0.00202
Br18 -0.00169 -0.00044 -0.00103
Br19 -0.00079 0.00106 -0.00120
Br20 0.00102 0.00104 0.00049
Br21 0.00043 -0.00189 0.00101
Br22 -0.00068 -0.00020 0.00032
Br23 0.01442 0.00404 0.00113
Br24 0.00091 0.00290 0.00018
Sc1 0.00142 0.00068 0.00247
Sc2 0.00200 0.00016 -0.00125
Fe1 -0.00152 0.00050 -0.00102
Fe2 -0.00220 0.00073 0.00007
Cl1 -0.00148 -0.00008 0.00097
Cl2 0.00018 0.00066 0.00068
Cl3 -0.00022 -0.00004 -0.00016
Cl4 -0.00031 -0.00151 0.00009
Tl1 0.00099 -0.00224 0.00048
Tl2 0.00007 0.00179 -0.00072
Tl3 -0.00049 0.00169 0.00163
Tl4 0.00097 -0.00164 -0.00012
Tl5 -0.00015 -0.00065 0.00014
Tl6 0.00009 0.00075 -0.00008
Tl7 -0.00059 0.00089 -0.00194
Tl8 -0.00007 -0.00104 -0.00042
Tl9 -0.00613 0.00090 0.00093
Tl10 -0.00015 -0.00009 -0.00031
Tl11 -0.00043 0.00022 -0.00071
Tl12 0.00028 -0.00178 -0.00049
Tl13 -0.00126 -0.00107 0.00073
Tl14 -0.00045 -0.00241 0.00063
Tl15 -0.00009 -0.00009 -0.00013
Tl16 0.00078 0.00090 0.00035

Br23 moved by -0.00025 0.01500 0.00000; energy -267913.757907
Br1 -0.00254 -0.00023 -0.00108
Br2 0.00078 0.00085 0.00347
Br3 0.00260 -0.00081 -0.00080
Br4 -0.00064 0.00265 0.00309
Br5 0.00051 0.00112 0.00317
Br6 0.00014 -0.00105 -0.00095
Br7 0.00085 -0.00199 -0.00028
Br8 0.00047 0.00156 -0.00277
Br9 -0.00004 0.00184 0.00055
Br10 -0.00001 -0.00225 0.00035
Br11 -0.00035 -0.00307 -0.00012
Br12 0.00037 0.00132 -0.00085
Br13 -0.00039 -0.00072 0.00186
Br14 0.00113 0.00225 -0.00258
Br15 0.00155 0.00113 -0.00050
Br16 0.00054 0.00173 0.00153
Br17 -0.00096 0.00081 -0.00271
Br18 0.00067 0.00217 0.00271
Br19 -0.00043 0.00130 -0.00189
Br20 0.00086 0.00135 0.00105
Br21 0.00042 -0.00239 0.00101
Br22 -0.00081 0.00000 0.00030
Br23 -0.00624 -0.03473 0.00022
Br24 -0.00040 0.00263 0.00019
Sc1 0.00138 0.00088 0.00004
Sc2 0.00188 0.00044 0.00124
Fe1 -0.00052 0.00103 -0.00349
Fe2 -0.00156 0.00132 0.00237
Cl1 -0.00175 0.00013 -0.00021
Cl2 -0.00040 0.00090 -0.00017
Cl3 -0.00068 -0.00015 -0.00060
Cl4 0.00253 0.00110 -0.00369
Tl1 0.00099 -0.00379 0.00014
Tl2 -0.00003 0.00447 -0.00611
Tl3 -0.00081 0.00430 0.00697
Tl4 0.00094 -0.00328 0.00016
Tl5 0.00010 -0.00172 -0.00014
Tl6 0.00012 0.00217 0.00021
Tl7 -0.00061 0.00239 -0.00220
Tl8 0.00020 -0.00215 -0.00002
Tl9 -0.00208 0.00194 0.00090
Tl10 -0.00088 -0.00304 -0.00028
Tl11 -0.00061 0.00061 -0.00062
Tl12 0.00025 -0.00248 -0.00050
Tl13 0.00192 0.01175 0.00021
Tl14 0.00085 0.00646 0.00056
Tl15 -0.00022 0.00037 -0.00011
Tl16 0.00090 0.00088 0.00039

Br23 moved by 0.00025 -0.01500 0.00000; energy -267913.757946
Br1 -0.00249 -0.00100 -0.00219
Br2 -0.00112 -0.00154 -0.00506
Br3 0.00326 -0.00119 -0.00268
Br4 0.00043 0.00004 -0.00263
Br5 -0.00022 -0.00098 -0.00210
Br6 -0.00084 0.00016 0.00102
Br7 -0.00068 -0.00129 -0.00239
Br8 -0.00034 -0.00051 0.00277
Br9 -0.00046 0.00001 -0.00078
Br10 0.00004 0.00114 -0.00046
Br11 -0.00024 0.00084 0.00101
Br12 0.00003 -0.00062 0.00037
Br13 0.00018 -0.00092 0.00079
Br14 0.00209 -0.00030 0.00327
Br15 0.00193 0.00020 0.00093
Br16 -0.00017 0.00151 0.00019
Br17 -0.00186 -0.00071 0.00432
Br18 -0.00324 -0.00271 -0.00358
Br19 -0.00124 0.00107 -0.00070
Br20 0.00119 0.00047 -0.00042
Br21 0.00047 -0.00137 0.00102
Br22 -0.00051 -0.00050 0.00031
Br23 0.00414 0.03198 0.00087
Br24 0.00059 0.00053 0.00012
Sc1 0.00172 0.00056 0.00344
Sc2 0.00255 0.00025 -0.00248
Fe1 -0.00100 0.00029 0.00157
Fe2 -0.00186 0.00049 -0.00247
Cl1 -0.00088 -0.00047 0.00174
Cl2 0.00049 0.00048 0.00107
Cl3 -0.00071 -0.00103 0.00058
Cl4 -0.00222 -0.00381 0.00272
Tl1 0.00072 -0.00078 0.00128
Tl2 -0.00024 -0.00047 0.00204
Tl3 -0.00057 -0.00044 -0.00151
Tl4 0.00076 -0.00015 -0.00085
Tl5 -0.00040 0.00063 0.00034
Tl6 0.00018 -0.00072 -0.00047
Tl7 -0.00050 -0.00060 -0.00161
Tl8 -0.00033 0.00020 -0.00067
Tl9 0.00358 -0.00368 0.00104
Tl10 0.00006 0.00293 -0.00036
Tl11 -0.00032 -0.00012 -0.00078
Tl12 0.00039 -0.00108 -0.00048
Tl13 -0.00143 -0.00612 0.00090
Tl14 -0.00180 -0.01104 0.00065
Tl15 0.00013 -0.00077 -0.00014
Tl16 0.00074 0.00110 0.00043

Br23 moved by -0.00006 -0.00003 0.01500; energy -267913.757828
Br1 -0.00101 0.00137 -0.00036
Br2 0.00234 0.00263 0.00224
Br3 0.00099 0.00110 0.00072
Br4 -0.00063 0.00412 0.00275
Br5 0.00008 0.00035 -0.00024
Br6 -0.00052 -0.00121 0.00013
Br7 0.00068 -0.00068 -0.00100
Br8 0.00014 0.00029 -0.00055
Br9 -0.00017 0.00160 0.00036
Br10 0.00033 -0.00255 0.00244
Br11 -0.00056 0.00126 0.00307
Br12 0.00014 -0.00029 0.00044
Br13 0.00037 -0.00019 0.00045
Br14 0.00206 -0.00169 0.00301
Br15 0.00192 0.00028 0.00097
Br16 0.00060 0.00223 0.00162
Br17 -0.00322 -0.00210 0.00295
Br18 -0.00181 -0.00027 -0.00159
Br19 -0.00125 0.00064 -0.00057
Br20 0.00085 0.00134 0.00107
Br21 0.00044 -0.00196 0.00248
Br22 -0.00070 -0.00023 0.00120
Br23 -0.00177 -0.00133 -0.04697
Br24 0.00012 0.00158 -0.00058
Sc1 0.00170 -0.00161 0.00340
Sc2 0.00196 0.00288 0.00102
Fe1 -0.00104 -0.00137 -0.00168
Fe2 -0.00128 0.00270 -0.00087
Cl1 0.00112 -0.00252 0.00308
Cl2 -0.00036 -0.00005 -0.00038
Cl3 -0.00237 -0.00263 0.00112
Cl4 0.00061 -0.00163 -0.00140
Tl1 0.00101 -0.00292 0.00119
Tl2 -0.00061 -0.00117 0.01002
Tl3 -0.00105 0.00452 0.01523
Tl4 0.00071 -0.00104 0.00010
Tl5 -0.00008 -0.00108 -0.00025
Tl6 0.00014 0.00094 -0.00139
Tl7 -0.00057 0.00064 -0.00324
Tl8 -0.00015 -0.00036 -0.00081
Tl9 0.00097 -0.00100 0.00366
Tl10 -0.00040 -0.00002 0.00082
Tl11 -0.00044 0.00039 -0.00300
Tl12 0.00032 -0.00181 -0.00172
Tl13 0.00014 0.00292 0.00219
Tl14 -0.00055 -0.00278 0.00280
Tl15 -0.00004 -0.00020 -0.00191
Tl16 0.00084 0.00090 -0.00198

Br23 moved by 0.00006 0.00003 -0.01500; energy -267913.757810
Br1 -0.00407 -0.00265 -0.00292
Br2 -0.00263 -0.00323 -0.00382
Br3 0.00493 -0.00316 -0.00424
Br4 0.00040 -0.00136 -0.00228
Br5 0.00021 -0.00021 0.00123
Br6 -0.00018 0.00030 -0.00008
Br7 -0.00052 -0.00262 -0.00165
Br8 -0.00001 0.00075 0.00065
Br9 -0.00034 0.00022 -0.00057
Br10 -0.00029 0.00149 -0.00258
Br11 -0.00003 -0.00343 -0.00215
Br12 0.00026 0.00096 -0.00094
Br13 -0.00058 -0.00147 0.00223
Br14 0.00114 0.00372 -0.00234
Br15 0.00156 0.00105 -0.00053
Br16 -0.00023 0.00103 0.00009
Br17 0.00044 0.00227 -0.00135
Br18 -0.00072 -0.00025 0.00081
Br19 -0.00042 0.00174 -0.00200
Br20 0.00120 0.00049 -0.00045
Br21 0.00045 -0.00180 -0.00045
Br22 -0.00061 -0.00028 -0.00059
Br23 -0.00075 -0.00086 0.04816
Br24 0.00007 0.00158 0.00089
Sc1 0.00138 0.00312 -0.00002
Sc2 0.00245 -0.00209 -0.00214
Fe1 -0.00048 0.00264 -0.00019
Fe2 -0.00215 -0.00095 0.00072
Cl1 -0.00368 0.00211 -0.00151
Cl2 0.00044 0.00141 0.00125
Cl3 0.00093 0.00139 -0.00113
Cl4 -0.00025 -0.00107 0.00034
Tl1 0.00070 -0.00165 0.00027
Tl2 0.00035 0.00487 -0.01338
Tl3 -0.00029 -0.00095 -0.01055
Tl4 0.00099 -0.00241 -0.00083
Tl5 -0.00021 0.00001 0.00043
Tl6 0.00017 0.00049 0.00112
Tl7 -0.00053 0.00112 -0.00056
Tl8 0.00001 -0.00156 0.00014
Tl9 0.00063 -0.00079 -0.00171
Tl10 -0.00042 -0.00006 -0.00146
Tl11 -0.00049 0.00009 0.00158
Tl12 0.00032 -0.00174 0.00074
Tl13 0.00058 0.00339 -0.00110
Tl14 -0.00050 -0.00255 -0.00159
Tl15 -0.00004 -0.00021 0.00167
Tl16 0.00079 0.00110 0.00281

Br24 moved by 0.01500 -0.00001 0.00000; energy -267913.758113
Br1 -0.00259 -0.00078 -0.00151
Br2 0.00067 -0.00013 -0.00031
Br3 0.00290 -0.00128 -0.00146
Br4 0.00097 0.00068 0.00175
Br5 0.00096 0.00036 -0.00017
Br6 -0.00038 -0.00093 0.00017
Br7 0.00004 -0.00208 -0.00146
Br8 0.00080 0.00088 0.00078
Br9 -0.00032 0.00130 -0.00008
Br10 0.00011 -0.00069 -0.00016
Br11 -0.00018 -0.00124 0.00054
Br12 0.00011 0.00075 -0.00027
Br13 -0.00011 -0.00213 0.00334
Br14 0.00264 0.00045 -0.00088
Br15 0.00171 0.00091 0.00038
Br16 0.00006 0.00147 0.00120
Br17 -0.00059 0.00025 0.00035
Br18 -0.00163 -0.00010 -0.00026
Br19 -0.00094 0.00104 -0.00163
Br20 0.00098 0.00116 0.00015
Br21 0.00047 -0.00202 0.00104
Br22 -0.00070 -0.00027 0.00029
Br23 -0.00199 -0.00182 0.00059
Br24 -0.00841 0.00767 0.00011
Sc1 0.00248 0.00112 0.00092
Sc2 0.00310 0.00088 0.00035
Fe1 -0.00101 -0.00014 -0.00101
Fe2 -0.00188 0.00013 0.00004
Cl1 -0.00132 -0.00047 0.00048
Cl2 0.00007 -0.00065 -0.00157
Cl3 -0.00079 -0.00078 -0.00015
Cl4 -0.00024 -0.00134 -0.00088
Tl1 0.00159 -0.00267 0.00054
Tl2 -0.00028 0.00248 -0.00214
Tl3 -0.00083 0.00248 0.00285
Tl4 0.00161 -0.00210 -0.00019
Tl5 -0.00023 -0.00074 -0.00026
Tl6 0.00022 0.00108 0.00002
Tl7 -0.00048 0.00124 -0.00205
Tl8 -0.00017 -0.00116 0.00004
Tl9 0.00095 0.00020 0.00095
Tl10 0.00354 -0.00354 -0.00051
Tl11 -0.00051 0.00041 -0.00071
Tl12 0.00040 -0.00197 -0.00049
Tl13 0.00014 0.00370 0.00053
Tl14 -0.00165 -0.00238 0.00049
Tl15 -0.00010 -0.00024 -0.00013
Tl16 0.00082 0.00099 0.00041

Br24 moved by -0.01500 0.00001 0.00000; energy -267913.758110
Br1 -0.00246 -0.00048 -0.00177
Br2 -0.00104 -0.00055 -0.00126
Br3 0.00298 -0.00075 -0.00203
Br4 -0.00117 0.00200 -0.00130
Br5 -0.00069 -0.00021 0.00124
Br6 -0.00031 0.00002 -0.00010
Br7 0.00014 -0.00121 -0.00120
Br8 -0.00070 0.00018 -0.00076
Br9 -0.00018 0.00053 -0.00013
Br10 -0.00008 -0.00041 0.00003
Br11 -0.00041 -0.00097 0.00037
Br12 0.00029 -0.00007 -0.00023
Br13 -0.00010 0.00047 -0.00069
Br14 0.00060 0.00149 0.00158
Br15 0.00176 0.00042 0.00006
Br16 0.00032 0.00179 0.00051
Br17 -0.00226 -0.00014 0.00123
Br18 -0.00089 -0.00043 -0.00055
Br19 -0.00072 0.00135 -0.00095
Br20 0.00105 0.00068 0.00047
Br21 0.00042 -0.00175 0.00100
Br22 -0.00062 -0.00023 0.00032
Br23 -0.00036 -0.00080 0.00054
Br24 0.00859 -0.00462 0.00018
Sc1 0.00060 0.00038 0.00252
Sc2 0.00131 -0.00011 -0.00155
Fe1 -0.00051 0.00142 -0.00093
Fe2 -0.00154 0.00162 -0.00013
Cl1 -0.00129 0.00010 0.00107
Cl2 0.00002 0.00202 0.00247
Cl3 -0.00062 -0.00043 0.00014
Cl4 0.00059 -0.00136 -0.00015
Tl1 0.00011 -0.00192 0.00089
Tl2 0.00000 0.00151 -0.00206
Tl3 -0.00057 0.00138 0.00272
Tl4 0.00008 -0.00136 -0.00051
Tl5 -0.00006 -0.00034 0.00045
Tl6 0.00009 0.00037 -0.00027
Tl7 -0.00062 0.00054 -0.00177
Tl8 0.00004 -0.00077 -0.00072
Tl9 0.00065 -0.00199 0.00099
Tl10 -0.00447 0.00367 -0.00012
Tl11 -0.00043 0.00008 -0.00070
Tl12 0.00024 -0.00159 -0.00049
Tl13 0.00060 0.00262 0.00056
Tl14 0.00078 -0.00297 0.00073
Tl15 0.00001 -0.00017 -0.00012
Tl16 0.00082 0.00100 0.00041

Br24 moved by -0.00025 0.01500 0.00000; energy -267913.758004
Br1 -0.00238 0.00003 -0.00166
Br2 0.00086 0.00009 -0.00286
Br3 0.00281 -0.00029 -0.00213
Br4 -0.00157 0.00132 -0.00240
Br5 -0.00008 -0.00130 0.00106
Br6 -0.00011 0.00285 -0.00224
Br7 0.00033 0.00174 0.00090
Br8 -0.00020 -0.00077 -0.00048
Br9 -0.00032 0.00128 -0.00029
Br10 -0.00001 -0.00045 0.00045
Br11 -0.00036 -0.00110 -0.00005
Br12 0.00010 0.00088 -0.00008
Br13 -0.00004 0.00151 -0.00158
Br14 0.00030 0.00096 0.00269
Br15 0.00217 -0.00001 0.00018
Br16 -0.00063 0.00075 0.00125
Br17 -0.00036 0.00055 0.00294
Br18 -0.00162 0.00169 -0.00223
Br19 -0.00157 0.00045 -0.00155
Br20 0.00156 0.00020 0.00048
Br21 0.00040 -0.00152 0.00097
Br22 -0.00066 -0.00003 0.00034
Br23 -0.00243 -0.00024 0.00056
Br24 0.00654 -0.02438 0.00022
Sc1 0.00073 -0.00232 0.00280
Sc2 0.00122 -0.00288 -0.00150
Fe1 -0.00034 0.00341 0.00052
Fe2 -0.00144 0.00342 -0.00156
Cl1 -0.00141 0.00057 0.00104
Cl2 0.00019 0.00306 0.00331
Cl3 -0.00058 0.00009 -0.00002
Cl4 -0.00002 -0.00011 0.00083
Tl1 0.00124 0.00035 0.00262
Tl2 -0.00011 0.00084 -0.00131
Tl3 -0.00066 0.00059 0.00195
Tl4 0.00110 0.00085 -0.00201
Tl5 -0.00017 -0.00037 0.00078
Tl6 0.00015 0.00030 -0.00087
Tl7 -0.00055 0.00056 -0.00111
Tl8 -0.00007 -0.00095 -0.00105
Tl9 0.00301 0.00484 0.00106
Tl10 -0.00510 0.00461 -0.00013
Tl11 -0.00040 -0.00014 -0.00067
Tl12 0.00030 -0.00166 -0.00054
Tl13 0.00076 0.00061 0.00046
Tl14 -0.00124 -0.00064 0.00066
Tl15 -0.00013 0.00012 -0.00015
Tl16 0.00078 0.00067 0.00040

Br24 moved by 0.00025 -0.01500 0.00000; energy -267913.757954
Br1 -0.00267 -0.00128 -0.00163
Br2 -0.00125 -0.00074 0.00126
Br3 0.00306 -0.00173 -0.00138
Br4 0.00139 0.00137 0.00284
Br5 0.00038 0.00145 -0.00005
Br6 -0.00059 -0.00381 0.00236
Br7 -0.00015 -0.00508 -0.00361
Br8 0.00034 0.00182 0.00056
Br9 -0.00018 0.00053 0.00007
Br10 0.00005 -0.00064 -0.00058
Br11 -0.00023 -0.00111 0.00095
Br12 0.00031 -0.00022 -0.00042
Br13 -0.00017 -0.00315 0.00420
Br14 0.00295 0.00099 -0.00198
Br15 0.00130 0.00135 0.00027
Br16 0.00101 0.00251 0.00046
Br17 -0.00252 -0.00043 -0.00133
Br18 -0.00091 -0.00217 0.00139
Br19 -0.00008 0.00194 -0.00103
Br20 0.00047 0.00164 0.00013
Br21 0.00049 -0.00224 0.00106
Br22 -0.00065 -0.00048 0.00027
Br23 0.00011 -0.00231 0.00057
Br24 -0.00601 0.02789 0.00008
Sc1 0.00236 0.00385 0.00068
Sc2 0.00319 0.00367 0.00026
Fe1 -0.00117 -0.00216 -0.00243
Fe2 -0.00198 -0.00169 0.00144
Cl1 -0.00120 -0.00093 0.00052
Cl2 -0.00010 -0.00168 -0.00239
Cl3 -0.00082 -0.00129 0.00002
Cl4 0.00037 -0.00258 -0.00185
Tl1 0.00045 -0.00494 -0.00112
Tl2 -0.00017 0.00314 -0.00289
Tl3 -0.00074 0.00325 0.00363
Tl4 0.00058 -0.00431 0.00124
Tl5 -0.00012 -0.00070 -0.00059
Tl6 0.00015 0.00114 0.00062
Tl7 -0.00055 0.00121 -0.00271
Tl8 -0.00006 -0.00097 0.00037
Tl9 -0.00147 -0.00731 0.00088
Tl10 0.00394 -0.00431 -0.00050
Tl11 -0.00053 0.00063 -0.00074
Tl12 0.00034 -0.00190 -0.00044
Tl13 -0.00003 0.00571 0.00063
Tl14 0.00022 -0.00477 0.00056
Tl15 0.00004 -0.00054 -0.00010
Tl16 0.00086 0.00132 0.00042

Br24 moved by -0.00006 -0.00003 0.01500; energy -267913.757913
Br1 -0.00253 -0.00091 -0.00129
Br2 -0.00081 -0.00182 -0.00038
Br3 0.00323 -0.00132 -0.00138
Br4 0.00169 -0.00037 0.00224
Br5 -0.00056 -0.00002 0.00076
Br6 -0.00014 0.00014 -0.00068
Br7 -0.00004 -0.00214 -0.00189
Br8 0.00084 0.00067 0.00039
Br9 0.00063 -0.00150 0.00109
Br10 0.00043 0.00024 0.00090
Br11 -0.00068 -0.00195 0.00138
Br12 -0.00082 0.00285 0.00109
Br13 0.00004 -0.00045 0.00043
Br14 0.00007 0.00240 0.00199
Br15 0.00048 0.00117 0.00244
Br16 -0.00095 0.00032 0.00293
Br17 -0.00078 0.00153 0.00144
Br18 -0.00088 -0.00132 -0.00065
Br19 0.00031 0.00244 0.00094
Br20 0.00246 0.00025 0.00260
Br21 0.00045 -0.00187 0.00189
Br22 -0.00067 -0.00026 0.00153
Br23 -0.00120 -0.00125 -0.00017
Br24 0.00002 0.00157 -0.03515
Sc1 0.00110 0.00230 0.00241
Sc2 0.00249 -0.00136 0.00028
Fe1 -0.00103 0.00153 -0.00143
Fe2 -0.00155 0.00006 -0.00068
Cl1 -0.00159 0.00024 0.00108
Cl2 -0.00008 0.00053 -0.00034
Cl3 -0.00071 -0.00023 0.00027
Cl4 -0.00020 -0.00054 -0.00109
Tl1 0.00331 0.00088 0.00980
Tl2 -0.00007 0.00259 -0.00163
Tl3 -0.00077 0.00123 0.00317
Tl4 -0.00139 -0.00434 0.00782
Tl5 0.00003 0.00065 -0.00067
Tl6 0.00019 -0.00008 -0.00089
Tl7 -0.00059 0.00164 -0.00263
Tl8 -0.00032 -0.00219 -0.00111
Tl9 0.00081 -0.00107 0.00292
Tl10 -0.00070 0.00006 0.00208
Tl11 -0.00045 0.00025 -0.00161
Tl12 0.00027 -0.00173 -0.00302
Tl13 0.00036 0.00316 0.00168
Tl14 -0.00048 -0.00272 0.00432
Tl15 -0.00006 -0.00017 -0.00206
Tl16 0.00081 0.00089 -0.00112

Br24 moved by 0.00006 0.00003 -0.01500; energy -267913.757909
Br1 -0.00253 -0.00034 -0.00198
Br2 0.00042 0.00113 -0.00123
Br3 0.00265 -0.00069 -0.00210
Br4 -0.00185 0.00301 -0.00179
Br5 0.00083 0.00018 0.00025
Br6 -0.00055 -0.00103 0.00072
Br7 0.00022 -0.00113 -0.00075
Br8 -0.00073 0.00038 -0.00032
Br9 -0.00115 0.00339 -0.00130
Br10 -0.00040 -0.00134 -0.00102
Br11 0.00009 -0.00027 -0.00048
Br12 0.00120 -0.00211 -0.00159
Br13 -0.00025 -0.00122 0.00226
Br14 0.00319 -0.00048 -0.00128
Br15 0.00303 0.00015 -0.00202
Br16 0.00130 0.00291 -0.00121
Br17 -0.00209 -0.00144 0.00019
Br18 -0.00166 0.00082 -0.00014
Br19 -0.00201 -0.00008 -0.00354
Br20 -0.00039 0.00156 -0.00197
Br21 0.00044 -0.00189 0.00015
Br22 -0.00065 -0.00024 -0.00092
Br23 -0.00115 -0.00131 0.00130
Br24 0.00007 0.00135 0.03546
Sc1 0.00199 -0.00084 0.00098
Sc2 0.00193 0.00208 -0.00142
Fe1 -0.00048 -0.00024 -0.00043
Fe2 -0.00187 0.00171 0.00051
Cl1 -0.00102 -0.00060 0.00045
Cl2 0.00017 0.00082 0.00120
Cl3 -0.00070 -0.00097 -0.00029
Cl4 0.00055 -0.00215 0.00003
Tl1 -0.00152 -0.00524 -0.00763
Tl2 -0.00021 0.00140 -0.00254
Tl3 -0.00063 0.00262 0.00237
Tl4 0.00315 0.00108 -0.00927
Tl5 -0.00034 -0.00175 0.00084
Tl6 0.00012 0.00153 0.00062
Tl7 -0.00051 0.00014 -0.00117
Tl8 0.00018 0.00024 0.00045
Tl9 0.00079 -0.00077 -0.00099
Tl10 -0.00011 -0.00013 -0.00272
Tl11 -0.00049 0.00024 0.00020
Tl12 0.00036 -0.00184 0.00204
Tl13 0.00037 0.00315 -0.00059
Tl14 -0.00057 -0.00266 -0.00310
Tl15 -0.00004 -0.00022 0.00181
Tl16 0.00082 0.00108 0.00194

Sc1 moved by 0.01500 -0.00001 0.00000; energy -267913.757338
Br1 0.02451 0.01004 -0.01920
Br2 -0.00008 -0.00035 -0.00090
Br3 0.01995 -0.01131 0.01359
Br4 -0.00021 0.00128 0.00011
Br5 0.00007 -0.00001 0.00055
Br6 -0.00070 -0.00009 0.00039
Br7 0.00565 0.00235 0.00213
Br8 0.00004 0.00029 -0.00064
Br9 0.00477 0.00183 0.00095
Br10 -0.00007 0.00005 -0.00038
Br11 -0.00025 -0.00108 0.00040
Br12 0.00015 0.00038 0.00001
Br13 0.03047 0.00415 -0.01621
Br14 0.00126 0.00216 0.00066
Br15 0.00184 0.00061 0.00044
Br16 0.00017 0.00168 0.00087
Br17 -0.00099 -0.00070 0.00097
Br18 0.01498 -0.01204 0.01113
Br19 -0.00046 0.00112 -0.00080
Br20 0.00104 0.00090 0.00029
Br21 0.00121 -0.00184 0.00158
Br22 -0.00106 0.00017 0.00060
Br23 -0.00104 -0.00146 0.00072
Br24 0.00103 0.00081 -0.00029
Sc1 -0.11313 0.00222 0.00456
Sc2 0.00200 0.00052 -0.00097
Fe1 -0.00075 0.00073 -0.00086
Fe2 -0.00245 0.00091 -0.00034
Cl1 -0.00137 -0.00014 0.00119
Cl2 0.00003 0.00062 0.00072
Cl3 -0.00078 -0.00063 -0.00020
Cl4 0.00047 -0.00155 -0.00049
Tl1 0.00077 -0.00220 0.00076
Tl2 -0.00012 0.00191 -0.00204
Tl3 0.00465 -0.00057 0.00329
Tl4 0.00030 -0.00365 -0.00204
Tl5 0.01050 -0.00201 0.00339
Tl6 -0.00356 0.00141 -0.00129
Tl7 -0.00051 0.00086 -0.00198
Tl8 -0.00007 -0.00087 -0.00052
Tl9 0.00111 -0.00012 0.00160
Tl10 -0.00580 0.00309 -0.00123
Tl11 0.00315 0.00051 -0.00086
Tl12 0.00052 -0.00180 -0.00044
Tl13 0.00552 0.00411 0.00084
Tl14 -0.00056 -0.00267 0.00065
Tl15 0.00010 -0.00030 -0.00004
Tl16 -0.00228 0.00068 -0.00070

Sc1 moved by -0.01500 0.00001 0.00000; energy -267913.757288
Br1 -0.02785 -0.01041 0.01446
Br2 -0.00029 -0.00031 -0.00071
Br3 -0.01451 0.00988 -0.01789
Br4 0.00002 0.00141 0.00030
Br5 0.00021 0.00017 0.00046
Br6 0.00001 -0.00082 -0.00031
Br7 -0.00559 -0.00583 -0.00494
Br8 0.00008 0.00077 0.00071
Br9 -0.00529 0.00023 -0.00102
Br10 0.00010 -0.00115 0.00026
Br11 -0.00034 -0.00113 0.00050
Br12 0.00026 0.00031 -0.00050
Br13 -0.03286 -0.00630 0.02056
Br14 0.00198 -0.00022 0.00007
Br15 0.00165 0.00074 0.00001
Br16 0.00021 0.00157 0.00084
Br17 -0.00187 0.00082 0.00064
Br18 -0.01717 0.01097 -0.01131
Br19 -0.00121 0.00125 -0.00179
Br20 0.00101 0.00093 0.00032
Br21 -0.00032 -0.00193 0.00047
Br22 -0.00026 -0.00067 0.00003
Br23 -0.00129 -0.00112 0.00040
Br24 -0.00085 0.00240 0.00060
Sc1 0.11693 -0.00112 -0.00121
Sc2 0.00242 0.00025 -0.00023
Fe1 -0.00076 0.00054 -0.00105
Fe2 -0.00096 0.00085 0.00022
Cl1 -0.00124 -0.00022 0.00035
Cl2 0.00006 0.00074 0.00017
Cl3 -0.00063 -0.00057 0.00019
Cl4 -0.00012 -0.00115 -0.00055
Tl1 0.00095 -0.00238 0.00067
Tl2 -0.00017 0.00208 -0.00215
Tl3 -0.00606 0.00452 0.00230
Tl4 0.00138 0.00023 0.00132
Tl5 -0.01079 0.00079 -0.00329
Tl6 0.00385 0.00004 0.00107
Tl7 -0.00060 0.00093 -0.00184
Tl8 -0.00007 -0.00107 -0.00016
Tl9 0.00047 -0.00171 0.00033
Tl10 0.00501 -0.00322 0.00061
Tl11 -0.00408 -0.00002 -0.00053
Tl12 0.00014 -0.00175 -0.00052
Tl13 -0.00481 0.00220 0.00026
Tl14 -0.00048 -0.00268 0.00057
Tl15 -0.00019 -0.00010 -0.00021
Tl16 0.00391 0.00127 0.00152

Sc1 moved by -0.00025 0.01500 0.00000; energy -267913.757316
Br1 0.01047 0.01256 -0.01060
Br2 0.00034 -0.00116 -0.00134
Br3 -0.01008 0.01365 -0.01465
Br4 -0.00042 0.00061 -0.00009
Br5 -0.00007 -0.00112 0.00129
Br6 -0.00089 0.00076 -0.00064
Br7 0.00243 0.02680 0.01512
Br8 -0.00061 -0.00217 -0.00074
Br9 0.00029 0.02714 0.01184
Br10 -0.00016 -0.00283 -0.00032
Br11 -0.00040 -0.00215 0.00102
Br12 0.00034 0.00113 -0.00003
Br13 0.00318 0.00716 -0.00108
Br14 0.00184 -0.00279 0.00039
Br15 0.00225 -0.00102 0.00075
Br16 0.00020 0.00070 0.00020
Br17 -0.00060 -0.00301 0.00153
Br18 -0.01532 0.02085 -0.01426
Br19 -0.00115 -0.00134 -0.00134
Br20 0.00042 -0.00015 -0.00052
Br21 0.00039 -0.00132 0.00330
Br22 -0.00133 0.00256 -0.00053
Br23 -0.00110 -0.00113 -0.00180
Br24 0.00045 -0.00148 0.00172
Sc1 0.00472 -0.11518 0.01277
Sc2 0.00236 -0.00225 -0.00146
Fe1 -0.00068 0.00285 -0.00059
Fe2 -0.00177 0.00638 -0.00078
Cl1 -0.00194 0.00068 0.00130
Cl2 -0.00006 0.00161 0.00094
Cl3 -0.00038 0.00027 0.00011
Cl4 0.00022 -0.00015 0.00083
Tl1 0.00082 -0.00184 0.00022
Tl2 -0.00012 0.00151 -0.00160
Tl3 -0.00155 0.00540 0.00497
Tl4 -0.00056 0.00605 -0.00175
Tl5 0.00167 -0.00480 0.00385
Tl6 0.00163 0.00942 -0.00414
Tl7 -0.00069 0.00146 -0.00259
Tl8 -0.00006 -0.00127 -0.00043
Tl9 0.00071 0.00485 0.00411
Tl10 0.00171 0.00170 -0.00470
Tl11 -0.00183 0.00072 -0.00466
Tl12 0.00216 0.00036 0.00330
Tl13 0.00281 -0.00573 0.00065
Tl14 -0.00062 -0.00065 0.00047
Tl15 0.00005 0.00176 -0.00044
Tl16 0.00090 -0.00541 0.00040

Sc1 moved by 0.00025 -0.01500 0.00000; energy -267913.757294
Br1 -0.01544 -0.01403 0.00726
Br2 -0.00072 0.00050 -0.00027
Br3 0.01547 -0.01542 0.01052
Br4 0.00023 0.00208 0.00050
Br5 0.00035 0.00126 -0.00027
Br6 0.00019 -0.00167 0.00071
Br7 -0.00184 -0.02825 -0.01626
Br8 0.00074 0.00322 0.00080
Br9 -0.00097 -0.02701 -0.01354
Br10 0.00020 0.00174 0.00021
Br11 -0.00019 -0.00006 -0.00012
Br12 0.00006 -0.00044 -0.00046
Br13 -0.00318 -0.00877 0.00362
Br14 0.00139 0.00475 0.00035
Br15 0.00123 0.00236 -0.00031
Br16 0.00017 0.00255 0.00152
Br17 -0.00225 0.00311 0.00009
Br18 0.01347 -0.02189 0.01431
Br19 -0.00052 0.00371 -0.00124
Br20 0.00162 0.00198 0.00115
Br21 0.00050 -0.00244 -0.00125
Br22 0.00002 -0.00307 0.00114
Br23 -0.00124 -0.00146 0.00293
Br24 -0.00025 0.00466 -0.00143
Sc1 -0.00237 0.11690 -0.00941
Sc2 0.00205 0.00301 0.00027
Fe1 -0.00084 -0.00158 -0.00132
Fe2 -0.00165 -0.00463 0.00064
Cl1 -0.00067 -0.00105 0.00025
Cl2 0.00014 -0.00024 -0.00006
Cl3 -0.00103 -0.00148 -0.00012
Cl4 0.00014 -0.00254 -0.00187
Tl1 0.00090 -0.00274 0.00121
Tl2 -0.00017 0.00248 -0.00259
Tl3 0.00013 -0.00155 0.00058
Tl4 0.00228 -0.00955 0.00106
Tl5 -0.00197 0.00379 -0.00365
Tl6 -0.00132 -0.00789 0.00381
Tl7 -0.00042 0.00032 -0.00123
Tl8 -0.00007 -0.00066 -0.00024
Tl9 0.00088 -0.00666 -0.00217
Tl10 -0.00254 -0.00178 0.00407
Tl11 0.00090 -0.00024 0.00328
Tl12 -0.00152 -0.00392 -0.00428
Tl13 -0.00206 0.01202 0.00043
Tl14 -0.00042 -0.00469 0.00075
Tl15 -0.00014 -0.00217 0.00019
Tl16 0.00074 0.00742 0.00044

Sc1 moved by -0.00006 -0.00003 0.01500; energy -267913.757267
Br1 -0.02138 -0.00850 0.01893
Br2 0.00010 -0.00067 -0.00219
Br3 0.02061 -0.01216 0.02357
Br4 -0.00048 0.00128 -0.00069
Br5 0.00050 0.00140 -0.00133
Br6 0.00064 -0.00078 -0.00281
Br7 0.00190 0.01198 0.01783
Br8 0.00031 0.00085 0.00296
Br9 0.00034 0.01625 0.01788
Br10 0.00000 0.00139 0.00195
Br11 0.00005 -0.00004 -0.00131
Br12 0.00019 0.00059 -0.00316
Br13 -0.01989 -0.00587 0.02182
Br14 0.00134 0.00120 0.00201
Br15 0.00191 0.00009 0.00157
Br16 0.00002 0.00117 -0.00054
Br17 -0.00085 -0.00037 0.00313
Br18 0.01405 -0.01402 0.02202
Br19 -0.00084 0.00098 0.00048
Br20 0.00097 0.00055 -0.00141
Br21 0.00043 0.00156 -0.00030
Br22 -0.00031 -0.00214 -0.00090
Br23 -0.00191 -0.00300 0.00226
Br24 -0.00070 0.00265 0.00087
Sc1 0.00490 0.01215 -0.12270
Sc2 0.00246 0.00093 0.00644
Fe1 -0.00081 0.00003 0.00200
Fe2 -0.00205 0.00005 -0.00476
Cl1 -0.00047 -0.00063 -0.00245
Cl2 -0.00123 0.00051 -0.00285
Cl3 -0.00145 -0.00080 -0.00267
Cl4 0.00085 -0.00152 -0.00390
Tl1 0.00089 -0.00274 0.00257
Tl2 0.00002 0.00246 0.00023
Tl3 0.00017 0.00092 -0.00851
Tl4 -0.00071 -0.00346 -0.00674
Tl5 0.00019 0.00337 -0.00956
Tl6 -0.00113 -0.00562 -0.00660
Tl7 -0.00040 0.00045 0.00083
Tl8 -0.00022 -0.00103 0.00271
Tl9 0.00061 0.00236 0.00292
Tl10 -0.00142 -0.00461 0.00501
Tl11 0.00064 -0.00193 0.00496
Tl12 0.00125 0.00079 0.00230
Tl13 0.00172 0.00677 0.00734
Tl14 -0.00037 -0.00276 0.00027
Tl15 -0.00034 -0.00122 0.00062
Tl16 -0.00008 0.00115 0.00991

Sc1 moved by 0.00006 0.00003 -0.01500; energy -267913.757214
Br1 0.01720 0.00764 -0.02260
Br2 -0.00047 0.00001 0.00059
Br3 -0.01576 0.01106 -0.02799
Br4 0.00029 0.00141 0.00110
Br5 -0.00021 -0.00125 0.00234
Br6 -0.00134 -0.00014 0.00288
Br7 -0.00153 -0.01437 -0.02003
Br8 -0.00018 0.00021 -0.00289
Br9 -0.00093 -0.01541 -0.01866
Br10 0.00003 -0.00249 -0.00207
Br11 -0.00065 -0.00217 0.00222
Br12 0.00021 0.00010 0.00267
Br13 0.01877 0.00402 -0.01880
Br14 0.00190 0.00075 -0.00128
Br15 0.00157 0.00124 -0.00113
Br16 0.00035 0.00208 0.00226
Br17 -0.00200 0.00049 -0.00151
Br18 -0.01581 0.01258 -0.02209
Br19 -0.00082 0.00139 -0.00307
Br20 0.00107 0.00127 0.00203
Br21 0.00045 -0.00532 0.00234
Br22 -0.00100 0.00164 0.00152
Br23 -0.00042 0.00042 -0.00115
Br24 0.00090 0.00054 -0.00057
Sc1 -0.00168 -0.01072 0.12649
Sc2 0.00196 -0.00017 -0.00764
Fe1 -0.00070 0.00124 -0.00392
Fe2 -0.00137 0.00171 0.00464
Cl1 -0.00213 0.00027 0.00399
Cl2 0.00132 0.00086 0.00374
Cl3 0.00004 -0.00040 0.00266
Cl4 -0.00050 -0.00117 0.00286
Tl1 0.00083 -0.00183 -0.00114
Tl2 -0.00030 0.00153 -0.00442
Tl3 -0.00157 0.00291 0.01407
Tl4 0.00240 0.00003 0.00603
Tl5 -0.00049 -0.00444 0.00980
Tl6 0.00144 0.00706 0.00636
Tl7 -0.00071 0.00134 -0.00465
Tl8 0.00009 -0.00091 -0.00339
Tl9 0.00098 -0.00417 -0.00099
Tl10 0.00060 0.00448 -0.00563
Tl11 -0.00158 0.00243 -0.00635
Tl12 -0.00060 -0.00436 -0.00327
Tl13 -0.00095 -0.00045 -0.00622
Tl14 -0.00067 -0.00259 0.00095
Tl15 0.00025 0.00082 -0.00086
Tl16 0.00173 0.00083 -0.00920

Sc2 moved by 0.01500 -0.00001 0.00000; energy -267913.757196
Br1 -0.00260 -0.00066 -0.00141
Br2 0.00026 -0.00116 -0.00093
Br3 0.00291 -0.00101 -0.00220
Br4 -0.00046 0.00257 -0.00006
Br5 0.00010 -0.00021 0.00119
Br6 0.00516 0.00253 -0.00280
Br7 -0.00017 -0.00139 -0.00163
Br8 0.00002 0.00048 0.00002
Br9 -0.00027 0.00095 -0.00031
Br10 0.00006 -0.00048 0.00002
Br11 -0.00032 -0.00041 0.00073
Br12 0.00546 0.00152 -0.00140
Br13 -0.00011 -0.00092 0.00119
Br14 0.00152 0.00092 0.00044
Br15 0.00175 0.00064 0.00025
Br16 0.00057 0.00161 0.00035
Br17 -0.00133 0.00004 0.00088
Br18 -0.00097 -0.00044 -0.00048
Br19 -0.00085 0.00124 -0.00131
Br20 0.00109 0.00090 0.00009
Br21 0.00094 -0.00183 0.00048
Br22 -0.00100 0.00007 0.00011
Br23 -0.00096 -0.00162 0.00033
Br24 0.00099 0.00064 0.00043
Sc1 0.00134 0.00090 0.00197
Sc2 -0.13270 0.00582 -0.00122
Fe1 -0.00143 0.00067 -0.00067
Fe2 -0.00172 0.00093 -0.00017
Cl1 0.01892 -0.01170 -0.01675
Cl2 0.03450 0.00680 0.01995
Cl3 0.02956 0.01048 0.01808
Cl4 0.02094 -0.01530 -0.01456
Tl1 0.00035 -0.00469 0.00241
Tl2 0.00651 -0.00093 -0.00202
Tl3 -0.00068 0.00186 0.00274
Tl4 0.00079 -0.00168 -0.00038
Tl5 -0.00014 -0.00046 0.00023
Tl6 0.00020 0.00071 -0.00008
Tl7 -0.00445 0.00152 -0.00074
Tl8 0.01337 -0.00281 -0.00413
Tl9 0.00114 -0.00018 0.00046
Tl10 -0.00652 0.00317 0.00091
Tl11 0.00390 0.00045 -0.00092
Tl12 0.00054 -0.00180 -0.00053
Tl13 0.00652 0.00451 -0.00064
Tl14 -0.00057 -0.00262 0.00059
Tl15 0.00011 -0.00029 -0.00021
Tl16 -0.00226 0.00064 0.00170

Sc2 moved by -0.01500 0.00001 0.00000; energy -267913.757126
Br1 -0.00245 -0.00060 -0.00186
Br2 -0.00064 0.00049 -0.00067
Br3 0.00297 -0.00101 -0.00130
Br4 0.00027 0.00011 0.00047
Br5 0.00018 0.00037 -0.00017
Br6 -0.00595 -0.00364 0.00303
Br7 0.00035 -0.00191 -0.00105
Br8 0.00011 0.00058 0.00006
Br9 -0.00024 0.00089 0.00009
Br10 -0.00002 -0.00061 -0.00014
Br11 -0.00027 -0.00180 0.00016
Br12 -0.00505 -0.00061 0.00076
Br13 -0.00010 -0.00074 0.00147
Br14 0.00171 0.00103 0.00029
Br15 0.00173 0.00069 0.00019
Br16 -0.00020 0.00163 0.00136
Br17 -0.00152 0.00008 0.00074
Br18 -0.00157 -0.00008 -0.00033
Br19 -0.00081 0.00114 -0.00128
Br20 0.00096 0.00095 0.00053
Br21 -0.00005 -0.00193 0.00155
Br22 -0.00032 -0.00058 0.00047
Br23 -0.00137 -0.00096 0.00082
Br24 -0.00080 0.00257 -0.00013
Sc1 0.00175 0.00060 0.00147
Sc2 0.13786 -0.00539 0.00020
Fe1 -0.00008 0.00060 -0.00124
Fe2 -0.00170 0.00083 0.00005
Cl1 -0.02214 0.01213 0.01932
Cl2 -0.03712 -0.00615 -0.02109
Cl3 -0.02874 -0.01063 -0.01638
Cl4 -0.02009 0.01184 0.01268
Tl1 0.00135 0.00013 -0.00097
Tl2 -0.00680 0.00501 -0.00219
Tl3 -0.00072 0.00200 0.00283
Tl4 0.00090 -0.00176 -0.00033
Tl5 -0.00015 -0.00063 -0.00004
Tl6 0.00010 0.00074 -0.00017
Tl7 0.00333 0.00026 -0.00311
Tl8 -0.01349 0.00073 0.00355
Tl9 0.00044 -0.00165 0.00149
Tl10 0.00574 -0.00329 -0.00157
Tl11 -0.00483 0.00004 -0.00049
Tl12 0.00011 -0.00175 -0.00046
Tl13 -0.00581 0.00180 0.00170
Tl14 -0.00048 -0.00273 0.00063
Tl15 -0.00021 -0.00011 -0.00003
Tl16 0.00389 0.00132 -0.00089

Sc2 moved by -0.00025 0.01500 0.00000; energy -267913.757231
Br1 -0.00222 0.00030 -0.00152
Br2 0.00086 -0.00346 -0.00148
Br3 0.00230 -0.00008 -0.00209
Br4 0.00002 -0.00279 0.00024
Br5 -0.00052 -0.00287 0.00127
Br6 0.00066 0.02602 -0.01566
Br7 -0.00030 -0.00038 -0.00050
Br8 -0.00011 -0.00054 -0.00059
Br9 -0.00016 0.00170 -0.00012
Br10 -0.00009 -0.00148 -0.00056
Br11 -0.00028 -0.00369 0.00053
Br12 0.00124 0.02636 -0.01161
Br13 -0.00027 0.00016 0.00095
Br14 0.00129 0.00025 0.00069
Br15 0.00117 -0.00046 0.00104
Br16 -0.00021 -0.00116 0.00087
Br17 -0.00087 -0.00077 0.00141
Br18 -0.00105 0.00093 -0.00149
Br19 -0.00081 0.00018 -0.00054
Br20 0.00150 -0.00103 -0.00028
Br21 0.00041 -0.00104 -0.00154
Br22 -0.00133 0.00248 0.00173
Br23 -0.00094 -0.00119 0.00305
Br24 0.00058 -0.00166 -0.00157
Sc1 0.00168 -0.00189 0.00226
Sc2 0.00968 -0.12615 -0.01957
Fe1 -0.00084 0.00669 -0.00011
Fe2 -0.00161 0.00303 -0.00059
Cl1 -0.01578 0.01785 0.01616
Cl2 0.00485 0.01097 0.00399
Cl3 0.01179 0.01448 0.00847
Cl4 -0.01600 0.02330 0.01564
Tl1 -0.00087 0.00609 0.00240
Tl2 -0.00195 0.00622 -0.00498
Tl3 -0.00063 0.00137 0.00198
Tl4 0.00081 -0.00123 0.00004
Tl5 -0.00017 -0.00082 -0.00009
Tl6 0.00002 0.00125 0.00053
Tl7 0.00102 0.01078 0.00267
Tl8 0.00166 -0.00531 -0.00467
Tl9 0.00086 0.00503 -0.00224
Tl10 0.00166 0.00227 0.00493
Tl11 -0.00216 0.00046 0.00399
Tl12 0.00215 0.00094 -0.00449
Tl13 0.00278 -0.00654 0.00078
Tl14 -0.00060 -0.00056 0.00070
Tl15 0.00005 0.00190 0.00030
Tl16 0.00075 -0.00590 -0.00035

Sc2 moved by 0.00025 -0.01500 0.00000; energy -267913.757219
Br1 -0.00283 -0.00155 -0.00176
Br2 -0.00122 0.00278 -0.00013
Br3 0.00358 -0.00194 -0.00141
Br4 -0.00023 0.00549 0.00018
Br5 0.00082 0.00302 -0.00024
Br6 -0.00100 -0.02516 0.01424
Br7 0.00048 -0.00292 -0.00216
Br8 0.00024 0.00159 0.00065
Br9 -0.00035 0.00014 -0.00010
Br10 0.00012 0.00038 0.00044
Br11 -0.00031 0.00149 0.00036
Br12 -0.00103 -0.02742 0.01259
Br13 0.00006 -0.00181 0.00171
Br14 0.00195 0.00170 0.00005
Br15 0.00231 0.00179 -0.00061
Br16 0.00058 0.00440 0.00084
Br17 -0.00199 0.00089 0.00022
Br18 -0.00148 -0.00145 0.00068
Br19 -0.00085 0.00219 -0.00205
Br20 0.00055 0.00285 0.00090
Br21 0.00047 -0.00272 0.00356
Br22 0.00003 -0.00299 -0.00113
Br23 -0.00140 -0.00140 -0.00192
Br24 -0.00038 0.00484 0.00189
Sc1 0.00141 0.00338 0.00118
Sc2 -0.00594 0.12724 0.01841
Fe1 -0.00067 -0.00542 -0.00178
Fe2 -0.00181 -0.00127 0.00047
Cl1 0.01251 -0.01788 -0.01382
Cl2 -0.00457 -0.00953 -0.00297
Cl3 -0.01311 -0.01590 -0.00842
Cl4 0.01722 -0.02662 -0.01770
Tl1 0.00261 -0.01072 -0.00099
Tl2 0.00164 -0.00224 0.00081
Tl3 -0.00076 0.00249 0.00359
Tl4 0.00089 -0.00221 -0.00075
Tl5 -0.00013 -0.00026 0.00028
Tl6 0.00028 0.00020 -0.00078
Tl7 -0.00211 -0.00890 -0.00641
Tl8 -0.00181 0.00346 0.00397
Tl9 0.00073 -0.00684 0.00418
Tl10 -0.00249 -0.00235 -0.00558
Tl11 0.00123 0.00002 -0.00543
Tl12 -0.00151 -0.00450 0.00351
Tl13 -0.00202 0.01282 0.00033
Tl14 -0.00044 -0.00478 0.00050
Tl15 -0.00014 -0.00231 -0.00054
Tl16 0.00089 0.00791 0.00115

Sc2 moved by -0.00006 -0.00003 0.01500; energy -267913.757138
Br1 -0.00190 -0.00040 -0.00439
Br2 -0.00083 0.00011 0.00159
Br3 0.00218 -0.00056 -0.00511
Br4 0.00017 0.00101 0.00172
Br5 -0.00017 -0.00024 0.00329
Br6 -0.00172 -0.01256 0.01909
Br7 -0.00072 -0.00148 -0.00419
Br8 -0.00022 -0.00055 -0.00163
Br9 -0.00028 0.00057 -0.00299
Br10 -0.00031 -0.00156 -0.00167
Br11 -0.00020 -0.00267 0.00239
Br12 -0.00074 -0.01567 0.01768
Br13 0.00132 -0.00057 -0.00206
Br14 0.00203 0.00102 -0.00054
Br15 0.00176 0.00098 -0.00141
Br16 0.00020 0.00204 0.00257
Br17 -0.00176 0.00038 -0.00057
Br18 -0.00184 -0.00010 -0.00367
Br19 -0.00069 0.00168 -0.00272
Br20 0.00091 0.00147 0.00175
Br21 0.00062 -0.00530 0.00006
Br22 -0.00087 0.00163 -0.00056
Br23 -0.00052 0.00058 0.00215
Br24 0.00104 0.00075 0.00101
Sc1 0.00118 -0.00012 0.00876
Sc2 0.00213 -0.01839 -0.13779
Fe1 -0.00051 0.00128 -0.00536
Fe2 -0.00164 0.00139 0.00280
Cl1 -0.02078 0.01352 0.03092
Cl2 0.02001 0.00624 0.02396
Cl3 0.01772 0.00722 0.02174
Cl4 -0.01631 0.01364 0.02506
Tl1 0.00234 -0.00051 -0.00556
Tl2 -0.00064 0.00390 -0.01391
Tl3 -0.00085 0.00154 0.00501
Tl4 0.00085 -0.00114 0.00136
Tl5 0.00002 -0.00053 0.00302
Tl6 0.00005 0.00117 0.00233
Tl7 0.00074 0.00748 -0.00894
Tl8 -0.00019 -0.00481 -0.01145
Tl9 0.00087 -0.00438 0.00302
Tl10 0.00061 0.00547 0.00545
Tl11 -0.00195 0.00260 0.00545
Tl12 -0.00066 -0.00457 0.00249
Tl13 -0.00198 -0.00104 0.00793
Tl14 -0.00066 -0.00267 0.00034
Tl15 0.00026 0.00076 0.00053
Tl16 0.00191 0.00137 0.01109

Sc2 moved by 0.00006 0.00003 -0.01500; energy -267913.757157
Br1 -0.00316 -0.00086 0.00111
Br2 0.00046 -0.00077 -0.00320
Br3 0.00370 -0.00146 0.00161
Br4 -0.00037 0.00168 -0.00130
Br5 0.00046 0.00039 -0.00227
Br6 0.00120 0.01259 -0.01955
Br7 0.00090 -0.00182 0.00152
Br8 0.00035 0.00160 0.00170
Br9 -0.00022 0.00127 0.00277
Br10 0.00035 0.00046 0.00154
Br11 -0.00039 0.00046 -0.00148
Br12 0.00105 0.01534 -0.01759
Br13 -0.00153 -0.00108 0.00472
Br14 0.00121 0.00093 0.00128
Br15 0.00172 0.00035 0.00185
Br16 0.00017 0.00121 -0.00085
Br17 -0.00109 -0.00026 0.00219
Br18 -0.00069 -0.00041 0.00287
Br19 -0.00098 0.00070 0.00013
Br20 0.00113 0.00036 -0.00113
Br21 0.00027 0.00153 0.00197
Br22 -0.00044 -0.00212 0.00116
Br23 -0.00181 -0.00316 -0.00101
Br24 -0.00085 0.00245 -0.00070
Sc1 0.00191 0.00161 -0.00531
Sc2 0.00251 0.01913 0.13641
Fe1 -0.00100 -0.00001 0.00345
Fe2 -0.00178 0.00037 -0.00291
Cl1 0.01693 -0.01277 -0.02832
Cl2 -0.02100 -0.00513 -0.02347
Cl3 -0.01820 -0.00803 -0.02137
Cl4 0.01766 -0.01746 -0.02698
Tl1 -0.00063 -0.00405 0.00699
Tl2 0.00037 0.00006 0.00974
Tl3 -0.00055 0.00232 0.00055
Tl4 0.00085 -0.00231 -0.00207
Tl5 -0.00032 -0.00055 -0.00282
Tl6 0.00025 0.00028 -0.00258
Tl7 -0.00184 -0.00571 0.00511
Tl8 0.00005 0.00290 0.01071
Tl9 0.00072 0.00256 -0.00107
Tl10 -0.00144 -0.00560 -0.00611
Tl11 0.00101 -0.00210 -0.00687
Tl12 0.00131 0.00101 -0.00348
Tl13 0.00276 0.00736 -0.00687
Tl14 -0.00038 -0.00268 0.00088
Tl15 -0.00036 -0.00117 -0.00077
Tl16 -0.00025 0.00062 -0.01016

Fe1 moved by 0.01500 -0.00001 0.00000; energy -267913.757375
Br1 -0.00259 -0.00067 -0.00158
Br2 0.01477 -0.00999 -0.01438
Br3 0.00304 -0.00099 -0.00163
Br4 0.02350 0.00862 0.01255
Br5 0.00592 0.00080 -0.00003
Br6 -0.00061 0.00015 0.00035
Br7 0.00014 -0.00169 -0.00133
Br8 0.00003 0.00053 -0.00008
Br9 -0.00034 0.00086 -0.00015
Br10 -0.00035 -0.00026 -0.00048
Br11 0.00524 0.00055 -0.00124
Br12 0.00009 0.00005 0.00031
Br13 -0.00015 -0.00074 0.00130
Br14 0.00154 0.00096 0.00061
Br15 0.00207 0.00039 0.00019
Br16 0.02961 0.00731 0.01671
Br17 -0.00158 0.00014 0.00028
Br18 -0.00122 -0.00028 -0.00039
Br19 -0.00075 0.00106 -0.00152
Br20 0.01579 -0.00839 -0.00882
Br21 0.00058 -0.00198 0.00073
Br22 0.00014 -0.00098 0.00061
Br23 -0.00039 -0.00103 0.00030
Br24 -0.00015 0.00200 -0.00012
Sc1 0.00155 0.00083 0.00167
Sc2 0.00153 0.00028 -0.00036
Fe1 -0.10611 0.00432 -0.00421
Fe2 -0.00189 0.00103 0.00022
Cl1 -0.00079 -0.00083 0.00062
Cl2 0.00042 0.00072 0.00004
Cl3 -0.00095 0.00025 -0.00018
Cl4 0.00025 -0.00133 -0.00069
Tl1 0.00927 -0.00378 -0.00205
Tl2 -0.00311 0.00266 -0.00110
Tl3 -0.00064 0.00186 0.00275
Tl4 0.00086 -0.00163 -0.00018
Tl5 -0.00022 -0.00045 0.00005
Tl6 0.00015 0.00063 -0.00011
Tl7 0.00347 -0.00162 -0.00216
Tl8 -0.00046 -0.00259 0.00114
Tl9 0.00437 -0.00042 0.00179
Tl10 -0.00018 -0.00010 -0.00037
Tl11 -0.00006 0.00083 -0.00117
Tl12 -0.00449 0.00088 0.00033
Tl13 0.00050 0.00302 0.00046
Tl14 -0.00314 -0.00269 0.00121
Tl15 0.00453 0.00074 -0.00033
Tl16 0.00081 0.00099 0.00043

Fe1 moved by -0.01500 0.00001 0.00000; energy -267913.757400
Br1 -0.00246 -0.00059 -0.00170
Br2 -0.01476 0.00878 0.01204
Br3 0.00284 -0.00103 -0.00186
Br4 -0.02543 -0.00674 -0.01346
Br5 -0.00565 -0.00088 0.00120
Br6 -0.00008 -0.00107 -0.00027
Br7 0.00004 -0.00161 -0.00135
Br8 0.00009 0.00052 0.00016
Br9 -0.00017 0.00097 -0.00007
Br10 0.00039 -0.00084 0.00036
Br11 -0.00578 -0.00259 0.00201
Br12 0.00032 0.00063 -0.00080
Br13 -0.00007 -0.00091 0.00136
Br14 0.00170 0.00100 0.00012
Br15 0.00142 0.00095 0.00024
Br16 -0.02715 -0.00355 -0.01344
Br17 -0.00128 -0.00001 0.00134
Br18 -0.00131 -0.00024 -0.00042
Br19 -0.00091 0.00133 -0.00108
Br20 -0.01406 0.01075 0.01001
Br21 0.00030 -0.00178 0.00130
Br22 -0.00144 0.00046 0.00000
Br23 -0.00194 -0.00154 0.00085
Br24 0.00035 0.00119 0.00044
Sc1 0.00154 0.00067 0.00178
Sc2 0.00288 0.00048 -0.00085
Fe1 0.10411 -0.00271 0.00217
Fe2 -0.00153 0.00072 -0.00033
Cl1 -0.00181 0.00047 0.00092
Cl2 -0.00034 0.00065 0.00085
Cl3 -0.00046 -0.00145 0.00017
Cl4 0.00011 -0.00138 -0.00034
Tl1 -0.00757 -0.00071 0.00343
Tl2 0.00283 0.00133 -0.00305
Tl3 -0.00076 0.00200 0.00280
Tl4 0.00083 -0.00181 -0.00053
Tl5 -0.00008 -0.00063 0.00014
Tl6 0.00015 0.00081 -0.00015
Tl7 -0.00456 0.00335 -0.00165
Tl8 0.00033 0.00063 -0.00182
Tl9 -0.00280 -0.00138 0.00016
Tl10 -0.00065 0.00000 -0.00026
Tl11 -0.00087 -0.00032 -0.00025
Tl12 0.00511 -0.00443 -0.00130
Tl13 0.00023 0.00330 0.00063
Tl14 0.00210 -0.00264 0.00002
Tl15 -0.00460 -0.00113 0.00008
Tl16 0.00083 0.00100 0.00040

Fe1 moved by -0.00025 0.01500 0.00000; energy -267913.757462
Br1 -0.00282 -0.00135 -0.00135
Br2 -0.01131 0.01419 0.01004
Br3 0.00355 -0.00178 -0.00094
Br4 0.00979 0.01341 0.00664
Br5 0.00110 0.02278 -0.00918
Br6 -0.00052 -0.00242 0.00014
Br7 -0.00004 -0.00270 -0.00196
Br8 0.00015 0.00124 -0.00008
Br9 -0.00044 0.00003 -0.00076
Br10 -0.00054 0.00052 0.00025
Br11 -0.00076 0.01655 -0.00810
Br12 -0.00037 -0.00189 0.00015
Br13 -0.00009 -0.00178 0.00203
Br14 0.00198 0.00169 0.00030
Br15 0.00174 0.00167 -0.00087
Br16 0.00415 0.00972 0.00359
Br17 -0.00200 0.00082 0.00052
Br18 -0.00186 -0.00127 0.00045
Br19 -0.00090 0.00190 -0.00174
Br20 -0.01112 0.01899 0.01192
Br21 0.00061 -0.00158 0.00306
Br22 -0.00046 -0.00322 -0.00111
Br23 -0.00104 -0.00092 -0.00143
Br24 -0.00068 0.00436 0.00105
Sc1 0.00164 0.00296 0.00112
Sc2 0.00226 0.00644 0.00005
Fe1 0.00473 -0.09581 -0.01503
Fe2 -0.00154 -0.00110 0.00061
Cl1 -0.00030 -0.00299 0.00009
Cl2 -0.00040 -0.00184 0.00049
Cl3 -0.00076 -0.00403 -0.00002
Cl4 0.00056 -0.00306 -0.00086
Tl1 0.00223 -0.00612 -0.00223
Tl2 0.00107 0.00863 0.00136
Tl3 -0.00080 0.00232 0.00344
Tl4 0.00084 -0.00204 -0.00040
Tl5 -0.00017 -0.00016 0.00035
Tl6 0.00016 0.00017 -0.00061
Tl7 -0.00198 0.00346 -0.00385
Tl8 -0.00130 0.00524 0.00114
Tl9 -0.00062 -0.00041 0.00456
Tl10 0.00148 0.00207 -0.00391
Tl11 -0.00043 0.00563 -0.00366
Tl12 0.00211 -0.00029 0.00332
Tl13 0.00043 0.00517 0.00089
Tl14 -0.00030 -0.00821 0.00038
Tl15 0.00216 -0.00787 -0.00056
Tl16 0.00079 0.00289 0.00072

Fe1 moved by 0.00025 -0.01500 0.00000; energy -267913.757443
Br1 -0.00223 0.00009 -0.00193
Br2 0.01142 -0.01510 -0.01225
Br3 0.00233 -0.00024 -0.00255
Br4 -0.01005 -0.01057 -0.00627
Br5 -0.00063 -0.02105 0.00887
Br6 -0.00017 0.00149 -0.00006
Br7 0.00021 -0.00060 -0.00072
Br8 -0.00003 -0.00019 0.00015
Br9 -0.00007 0.00181 0.00055
Br10 0.00058 -0.00161 -0.00039
Br11 -0.00013 -0.02027 0.01022
Br12 0.00076 0.00258 -0.00065
Br13 -0.00012 0.00012 0.00063
Br14 0.00126 0.00026 0.00044
Br15 0.00174 -0.00035 0.00131
Br16 -0.00398 -0.00658 -0.00200
Br17 -0.00086 -0.00070 0.00110
Br18 -0.00067 0.00076 -0.00125
Br19 -0.00077 0.00048 -0.00085
Br20 0.01253 -0.01668 -0.01054
Br21 0.00028 -0.00217 -0.00103
Br22 -0.00086 0.00272 0.00170
Br23 -0.00129 -0.00166 0.00257
Br24 0.00087 -0.00117 -0.00073
Sc1 0.00145 -0.00147 0.00232
Sc2 0.00215 -0.00568 -0.00126
Fe1 -0.00572 0.09684 0.01326
Fe2 -0.00188 0.00286 -0.00072
Cl1 -0.00231 0.00264 0.00146
Cl2 0.00049 0.00321 0.00040
Cl3 -0.00064 0.00282 0.00001
Cl4 -0.00020 0.00036 -0.00017
Tl1 -0.00051 0.00150 0.00367
Tl2 -0.00136 -0.00471 -0.00559
Tl3 -0.00059 0.00153 0.00212
Tl4 0.00085 -0.00140 -0.00031
Tl5 -0.00012 -0.00092 -0.00016
Tl6 0.00014 0.00127 0.00036
Tl7 0.00090 -0.00167 0.00002
Tl8 0.00115 -0.00716 -0.00181
Tl9 0.00220 -0.00139 -0.00260
Tl10 -0.00230 -0.00216 0.00327
Tl11 -0.00050 -0.00514 0.00225
Tl12 -0.00146 -0.00328 -0.00429
Tl13 0.00029 0.00114 0.00020
Tl14 -0.00074 0.00285 0.00085
Tl15 -0.00226 0.00749 0.00029
Tl16 0.00085 -0.00091 0.00011

Fe1 moved by -0.00006 -0.00003 0.01500; energy -267913.757368
Br1 -0.00219 -0.00061 -0.00255
Br2 -0.01503 0.00973 0.02196
Br3 0.00251 -0.00070 -0.00319
Br4 0.01463 0.00683 0.01676
Br5 -0.00036 -0.01091 0.01459
Br6 -0.00008 -0.00220 0.00167
Br7 -0.00017 -0.00258 -0.00281
Br8 0.00009 0.00029 -0.00222
Br9 -0.00060 -0.00004 -0.00177
Br10 -0.00083 -0.00057 -0.00230
Br11 -0.00116 -0.00894 0.01547
Br12 0.00002 -0.00024 0.00238
Br13 0.00008 -0.00048 -0.00001
Br14 0.00216 0.00117 -0.00174
Br15 0.00120 0.00087 -0.00218
Br16 0.01743 0.00613 0.01959
Br17 -0.00193 0.00040 -0.00162
Br18 -0.00122 0.00004 -0.00195
Br19 0.00023 0.00159 -0.00371
Br20 -0.01205 0.01233 0.01979
Br21 0.00121 -0.00088 0.00266
Br22 -0.00005 -0.00071 0.00099
Br23 -0.00112 -0.00382 -0.00018
Br24 0.00006 0.00306 -0.00034
Sc1 0.00164 0.00111 0.00469
Sc2 0.00249 0.00121 -0.00501
Fe1 -0.00367 -0.01336 -0.10670
Fe2 -0.00195 0.00025 0.00467
Cl1 -0.00197 0.00034 0.00285
Cl2 -0.00002 0.00105 0.00203
Cl3 -0.00047 -0.00087 0.00146
Cl4 0.00007 -0.00109 0.00069
Tl1 0.00053 -0.00492 -0.00804
Tl2 0.00083 0.00646 -0.00814
Tl3 -0.00084 0.00220 0.00483
Tl4 0.00096 -0.00168 0.00196
Tl5 -0.00017 -0.00015 0.00156
Tl6 0.00010 0.00045 0.00162
Tl7 -0.00055 0.00219 -0.01166
Tl8 0.00126 0.00026 -0.00560
Tl9 -0.00053 0.00086 0.00604
Tl10 -0.00145 -0.00223 0.00227
Tl11 -0.00041 -0.00275 0.00124
Tl12 0.00131 0.00181 0.00410
Tl13 0.00045 0.00385 0.00111
Tl14 0.00027 -0.00246 0.00871
Tl15 -0.00145 -0.00339 0.00572
Tl16 0.00072 0.00109 0.00029

Fe1 moved by 0.00006 0.00003 -0.01500; energy -267913.757396
Br1 -0.00286 -0.00064 -0.00073
Br2 0.01563 -0.01128 -0.02444
Br3 0.00337 -0.00132 -0.00030
Br4 -0.01552 -0.00443 -0.01660
Br5 0.00073 0.01194 -0.01408
Br6 -0.00062 0.00128 -0.00159
Br7 0.00034 -0.00073 0.00013
Br8 0.00004 0.00075 0.00230
Br9 0.00009 0.00187 0.00155
Br10 0.00086 -0.00053 0.00218
Br11 0.00042 0.00597 -0.01414
Br12 0.00038 0.00092 -0.00288
Br13 -0.00029 -0.00117 0.00267
Br14 0.00108 0.00079 0.00248
Br15 0.00228 0.00046 0.00262
Br16 -0.01624 -0.00271 -0.01758
Br17 -0.00092 -0.00028 0.00324
Br18 -0.00131 -0.00056 0.00114
Br19 -0.00189 0.00079 0.00111
Br20 0.01336 -0.00966 -0.01852
Br21 -0.00033 -0.00287 -0.00064
Br22 -0.00126 0.00020 -0.00040
Br23 -0.00121 0.00124 0.00132
Br24 0.00014 0.00013 0.00066
Sc1 0.00145 0.00039 -0.00124
Sc2 0.00192 -0.00045 0.00380
Fe1 0.00189 0.01466 0.10501
Fe2 -0.00147 0.00151 -0.00479
Cl1 -0.00064 -0.00070 -0.00131
Cl2 0.00011 0.00032 -0.00113
Cl3 -0.00093 -0.00033 -0.00147
Cl4 0.00028 -0.00162 -0.00172
Tl1 0.00118 0.00032 0.00951
Tl2 -0.00112 -0.00246 0.00396
Tl3 -0.00056 0.00165 0.00073
Tl4 0.00073 -0.00177 -0.00267
Tl5 -0.00013 -0.00093 -0.00137
Tl6 0.00020 0.00100 -0.00187
Tl7 -0.00057 -0.00039 0.00784
Tl8 -0.00139 -0.00221 0.00493
Tl9 0.00211 -0.00266 -0.00409
Tl10 0.00063 0.00213 -0.00291
Tl11 -0.00052 0.00325 -0.00265
Tl12 -0.00068 -0.00536 -0.00507
Tl13 0.00028 0.00246 -0.00002
Tl14 -0.00132 -0.00288 -0.00758
Tl15 0.00133 0.00299 -0.00595
Tl16 0.00092 0.00090 0.00054

Fe2 moved by 0.01500 -0.00001 0.00000; energy -267913.757371
Br1 -0.00276 0.00041 -0.00144
Br2 -0.00029 -0.00029 -0.00029
Br3 0.00343 -0.00171 -0.00157
Br4 -0.00023 0.00130 -0.00003
Br5 0.00012 0.00010 0.00066
Br6 -0.00030 -0.00048 0.00003
Br7 -0.00010 -0.00109 -0.00160
Br8 0.00581 0.00110 0.00050
Br9 -0.00030 0.00062 -0.00064
Br10 0.00577 0.00165 0.00188
Br11 -0.00063 -0.00080 0.00079
Br12 0.00010 0.00025 -0.00017
Br13 0.00025 -0.00082 0.00181
Br14 0.02397 0.00799 -0.01150
Br15 0.01672 -0.00861 0.00935
Br16 0.00023 0.00151 0.00106
Br17 0.01347 -0.00873 0.01324
Br18 -0.00113 -0.00043 -0.00025
Br19 0.02783 0.00676 -0.01725
Br20 0.00139 0.00066 0.00033
Br21 0.00054 -0.00204 0.00129
Br22 0.00016 -0.00105 0.00006
Br23 -0.00066 -0.00113 0.00099
Br24 -0.00007 0.00187 0.00030
Sc1 0.00080 0.00067 0.00138
Sc2 0.00220 0.00049 -0.00053
Fe1 -0.00094 0.00080 -0.00120
Fe2 -0.10572 0.00383 0.00342
Cl1 -0.00118 -0.00019 0.00063
Cl2 0.00001 0.00073 0.00045
Cl3 -0.00078 -0.00065 -0.00008
Cl4 0.00021 -0.00138 -0.00053
Tl1 0.00087 -0.00220 0.00058
Tl2 -0.00009 0.00194 -0.00209
Tl3 -0.00386 0.00265 0.00183
Tl4 0.00955 -0.00267 0.00250
Tl5 -0.00064 -0.00238 -0.00140
Tl6 0.00450 -0.00180 0.00014
Tl7 -0.00054 0.00082 -0.00191
Tl8 -0.00012 -0.00090 -0.00029
Tl9 0.00441 -0.00057 0.00047
Tl10 -0.00026 -0.00009 -0.00034
Tl11 -0.00012 0.00083 -0.00021
Tl12 -0.00423 0.00089 -0.00150
Tl13 0.00050 0.00305 0.00062
Tl14 -0.00322 -0.00279 -0.00025
Tl15 0.00452 0.00085 0.00031
Tl16 0.00078 0.00101 0.00044

Fe2 moved by -0.01500 0.00001 0.00000; energy -267913.757425
Br1 -0.00229 -0.00166 -0.00183
Br2 -0.00009 -0.00037 -0.00131
Br3 0.00245 -0.00030 -0.00192
Br4 0.00003 0.00140 0.00044
Br5 0.00016 0.00004 0.00035
Br6 -0.00039 -0.00044 0.00004
Br7 0.00028 -0.00221 -0.00108
Br8 -0.00570 -0.00027 -0.00058
Br9 -0.00020 0.00121 0.00042
Br10 -0.00568 -0.00258 -0.00189
Br11 0.00004 -0.00141 0.00011
Br12 0.00030 0.00043 -0.00031
Br13 -0.00046 -0.00083 0.00085
Br14 -0.02233 -0.00682 0.01353
Br15 -0.01357 0.01049 -0.00950
Br16 0.00014 0.00175 0.00066
Br17 -0.01589 0.00830 -0.01088
Br18 -0.00141 -0.00010 -0.00056
Br19 -0.02747 -0.00389 0.01311
Br20 0.00066 0.00117 0.00030
Br21 0.00034 -0.00173 0.00075
Br22 -0.00146 0.00053 0.00054
Br23 -0.00167 -0.00145 0.00012
Br24 0.00027 0.00133 -0.00001
Sc1 0.00229 0.00083 0.00207
Sc2 0.00222 0.00028 -0.00067
Fe1 -0.00058 0.00047 -0.00071
Fe2 0.10171 -0.00179 -0.00337
Cl1 -0.00143 -0.00018 0.00091
Cl2 0.00007 0.00063 0.00044
Cl3 -0.00062 -0.00056 0.00007
Cl4 0.00015 -0.00132 -0.00050
Tl1 0.00084 -0.00237 0.00085
Tl2 -0.00020 0.00205 -0.00209
Tl3 0.00247 0.00122 0.00370
Tl4 -0.00786 -0.00069 -0.00315
Tl5 0.00035 0.00128 0.00159
Tl6 -0.00419 0.00320 -0.00041
Tl7 -0.00056 0.00096 -0.00190
Tl8 -0.00001 -0.00104 -0.00039
Tl9 -0.00284 -0.00123 0.00145
Tl10 -0.00056 -0.00002 -0.00032
Tl11 -0.00082 -0.00032 -0.00119
Tl12 0.00485 -0.00444 0.00051
Tl13 0.00022 0.00326 0.00047
Tl14 0.00219 -0.00254 0.00146
Tl15 -0.00460 -0.00124 -0.00055
Tl16 0.00086 0.00098 0.00038

Fe2 moved by -0.00025 0.01500 0.00000; energy -267913.757470
Br1 -0.00248 -0.00396 -0.00159
Br2 -0.00074 0.00044 -0.00056
Br3 0.00370 -0.00356 -0.00112
Br4 0.00025 0.00208 0.00031
Br5 0.00023 0.00080 0.00061
Br6 -0.00042 -0.00148 0.00061
Br7 -0.00024 -0.00357 -0.00150
Br8 0.00090 0.02238 0.00918
Br9 -0.00079 -0.00132 -0.00061
Br10 -0.00019 0.01913 0.00900
Br11 -0.00085 -0.00005 0.00012
Br12 0.00001 -0.00053 0.00037
Br13 -0.00032 -0.00320 0.00132
Br14 0.01120 0.01277 -0.00604
Br15 -0.01058 0.01882 -0.01147
Br16 0.00008 0.00231 0.00127
Br17 -0.01177 0.01349 -0.00866
Br18 -0.00087 -0.00176 -0.00004
Br19 0.00293 0.00926 -0.00406
Br20 0.00104 0.00190 0.00139
Br21 0.00055 -0.00154 -0.00084
Br22 -0.00043 -0.00294 0.00169
Br23 -0.00103 -0.00088 0.00238
Br24 -0.00064 0.00413 -0.00068
Sc1 0.00159 0.00626 0.00092
Sc2 0.00226 0.00253 -0.00008
Fe1 -0.00060 -0.00134 -0.00158
Fe2 0.00312 -0.09495 0.01299
Cl1 -0.00069 -0.00092 0.00001
Cl2 0.00002 -0.00015 -0.00013
Cl3 -0.00099 -0.00129 -0.00030
Cl4 -0.00025 -0.00228 -0.00125
Tl1 0.00087 -0.00259 0.00076
Tl2 -0.00023 0.00233 -0.00259
Tl3 0.00063 0.00877 -0.00063
Tl4 0.00269 -0.00579 0.00266
Tl5 -0.00134 0.00631 -0.00144
Tl6 -0.00075 0.00329 0.00172
Tl7 -0.00054 0.00034 -0.00144
Tl8 -0.00010 -0.00060 -0.00058
Tl9 -0.00055 -0.00034 -0.00258
Tl10 0.00099 0.00161 0.00272
Tl11 -0.00053 0.00480 0.00191
Tl12 0.00191 -0.00030 -0.00411
Tl13 0.00040 0.00492 0.00037
Tl14 -0.00041 -0.00815 0.00090
Tl15 0.00221 -0.00795 0.00034
Tl16 0.00075 0.00275 0.00034

Fe2 moved by 0.00025 -0.01500 0.00000; energy -267913.757444
Br1 -0.00256 0.00270 -0.00169
Br2 0.00036 -0.00109 -0.00105
Br3 0.00218 0.00155 -0.00238
Br4 -0.00045 0.00061 0.00010
Br5 0.00005 -0.00066 0.00041
Br6 -0.00028 0.00056 -0.00054
Br7 0.00042 0.00026 -0.00117
Br8 -0.00060 -0.01979 -0.00783
Br9 0.00028 0.00315 0.00040
Br10 -0.00010 -0.02178 -0.01040
Br11 0.00026 -0.00216 0.00079
Br12 0.00040 0.00122 -0.00086
Br13 0.00011 0.00155 0.00134
Br14 -0.00803 -0.01068 0.00683
Br15 0.01341 -0.01700 0.01114
Br16 0.00030 0.00093 0.00046
Br17 0.00937 -0.01359 0.01082
Br18 -0.00166 0.00125 -0.00076
Br19 -0.00479 -0.00698 0.00160
Br20 0.00100 -0.00008 -0.00077
Br21 0.00033 -0.00221 0.00288
Br22 -0.00088 0.00244 -0.00108
Br23 -0.00130 -0.00171 -0.00126
Br24 0.00084 -0.00094 0.00097
Sc1 0.00150 -0.00476 0.00254
Sc2 0.00216 -0.00176 -0.00112
Fe1 -0.00091 0.00262 -0.00033
Fe2 -0.00590 0.09649 -0.01310
Cl1 -0.00192 0.00056 0.00154
Cl2 0.00006 0.00151 0.00102
Cl3 -0.00042 0.00009 0.00029
Cl4 0.00061 -0.00042 0.00021
Tl1 0.00085 -0.00198 0.00068
Tl2 -0.00006 0.00166 -0.00160
Tl3 -0.00204 -0.00498 0.00625
Tl4 -0.00099 0.00230 -0.00338
Tl5 0.00103 -0.00737 0.00162
Tl6 0.00107 -0.00184 -0.00196
Tl7 -0.00057 0.00144 -0.00239
Tl8 -0.00003 -0.00133 -0.00010
Tl9 0.00213 -0.00146 0.00450
Tl10 -0.00182 -0.00170 -0.00336
Tl11 -0.00041 -0.00431 -0.00332
Tl12 -0.00126 -0.00328 0.00314
Tl13 0.00032 0.00139 0.00072
Tl14 -0.00063 0.00279 0.00029
Tl15 -0.00231 0.00756 -0.00057
Tl16 0.00089 -0.00077 0.00047

Fe2 moved by -0.00006 -0.00003 0.01500; energy -267913.757382
Br1 -0.00274 -0.00045 -0.00005
Br2 0.00031 -0.00064 -0.00331
Br3 0.00359 -0.00160 0.00037
Br4 -0.00069 0.00110 -0.00181
Br5 0.00012 0.00033 -0.00175
Br6 -0.00008 0.00044 -0.00147
Br7 -0.00002 0.00016 0.00030
Br8 0.00056 0.01172 0.01470
Br9 -0.00007 0.00136 0.00250
Br10 0.00058 0.00796 0.01492
Br11 0.00059 -0.00119 -0.00179
Br12 0.00056 0.00136 -0.00189
Br13 -0.00012 -0.00103 0.00291
Br14 -0.01401 -0.00503 0.01761
Br15 0.01408 -0.00971 0.01884
Br16 -0.00091 0.00128 -0.00156
Br17 0.01354 -0.00970 0.02294
Br18 -0.00107 -0.00067 0.00073
Br19 -0.01738 -0.00327 0.01747
Br20 0.00151 0.00071 -0.00214
Br21 -0.00029 -0.00297 0.00241
Br22 -0.00127 0.00032 0.00091
Br23 -0.00128 0.00113 -0.00024
Br24 0.00018 0.00009 -0.00045
Sc1 0.00126 0.00002 -0.00297
Sc2 0.00210 -0.00015 0.00225
Fe1 -0.00048 0.00131 0.00378
Fe2 0.00195 0.01424 -0.10575
Cl1 -0.00091 -0.00043 -0.00058
Cl2 -0.00010 0.00043 -0.00081
Cl3 -0.00102 -0.00058 -0.00087
Cl4 0.00020 -0.00157 -0.00197
Tl1 0.00073 -0.00229 0.00307
Tl2 -0.00001 0.00175 -0.00003
Tl3 -0.00166 -0.00307 -0.00296
Tl4 0.00142 0.00110 -0.00905
Tl5 -0.00163 -0.00187 -0.00527
Tl6 0.00046 -0.00030 -0.00955
Tl7 -0.00050 0.00116 0.00000
Tl8 -0.00005 -0.00132 0.00107
Tl9 0.00199 -0.00267 0.00617
Tl10 0.00026 0.00180 0.00199
Tl11 -0.00062 0.00280 0.00109
Tl12 -0.00033 -0.00545 0.00405
Tl13 0.00023 0.00247 0.00125
Tl14 -0.00120 -0.00285 0.00881
Tl15 0.00134 0.00290 0.00592
Tl16 0.00090 0.00090 0.00018

Fe2 moved by 0.00006 0.00003 -0.01500; energy -267913.757385
Br1 -0.00231 -0.00080 -0.00323
Br2 -0.00069 -0.00002 0.00170
Br3 0.00229 -0.00041 -0.00387
Br4 0.00050 0.00159 0.00222
Br5 0.00017 -0.00018 0.00276
Br6 -0.00062 -0.00135 0.00155
Br7 0.00019 -0.00346 -0.00298
Br8 -0.00035 -0.00981 -0.01414
Br9 -0.00044 0.00047 -0.00271
Br10 -0.00070 -0.00985 -0.01548
Br11 -0.00118 -0.00102 0.00269
Br12 -0.00015 -0.00067 0.00140
Br13 -0.00009 -0.00062 -0.00026
Br14 0.01647 0.00664 -0.01654
Br15 -0.01133 0.01187 -0.01903
Br16 0.00129 0.00197 0.00328
Br17 -0.01545 0.00901 -0.02050
Br18 -0.00146 0.00014 -0.00154
Br19 0.01660 0.00583 -0.02041
Br20 0.00053 0.00112 0.00276
Br21 0.00117 -0.00079 -0.00035
Br22 -0.00004 -0.00083 -0.00030
Br23 -0.00105 -0.00371 0.00136
Br24 0.00001 0.00310 0.00074
Sc1 0.00183 0.00148 0.00642
Sc2 0.00231 0.00092 -0.00345
Fe1 -0.00104 -0.00004 -0.00569
Fe2 -0.00558 -0.01243 0.10534
Cl1 -0.00169 0.00006 0.00212
Cl2 0.00018 0.00094 0.00170
Cl3 -0.00038 -0.00063 0.00086
Cl4 0.00016 -0.00112 0.00093
Tl1 0.00098 -0.00229 -0.00164
Tl2 -0.00027 0.00224 -0.00415
Tl3 0.00026 0.00694 0.00851
Tl4 0.00027 -0.00456 0.00830
Tl5 0.00133 0.00077 0.00546
Tl6 -0.00017 0.00177 0.00930
Tl7 -0.00060 0.00062 -0.00382
Tl8 -0.00009 -0.00061 -0.00174
Tl9 -0.00041 0.00086 -0.00425
Tl10 -0.00108 -0.00190 -0.00264
Tl11 -0.00031 -0.00230 -0.00249
Tl12 0.00097 0.00191 -0.00503
Tl13 0.00050 0.00384 -0.00015
Tl14 0.00015 -0.00249 -0.00752
Tl15 -0.00145 -0.00330 -0.00618
Tl16 0.00074 0.00108 0.00064

Cl1 moved by 0.01500 -0.00001 0.00000; energy -267913.757748
Br1 -0.00203 -0.00018 -0.00202
Br2 -0.00057 -0.00043 -0.00085
Br3 0.00238 -0.00058 -0.00232
Br4 0.00072 0.00065 -0.00015
Br5 0.00005 -0.00022 0.00065
Br6 0.00235 0.00251 -0.00401
Br7 0.00001 -0.00165 -0.00168
Br8 0.00002 0.00032 -0.00020
Br9 -0.00031 0.00094 0.00016
Br10 -0.00006 -0.00143 -0.00066
Br11 0.00059 -0.00307 0.00089
Br12 0.00046 -0.00462 0.00109
Br13 0.00009 -0.00072 0.00089
Br14 0.00173 0.00087 0.00026
Br15 0.00170 0.00052 0.00033
Br16 -0.00024 0.00178 0.00100
Br17 -0.00153 0.00004 0.00068
Br18 -0.00135 -0.00009 -0.00079
Br19 -0.00089 0.00104 -0.00124
Br20 0.00102 0.00063 0.00035
Br21 0.00256 -0.00141 0.00273
Br22 -0.00004 0.00085 -0.00007
Br23 -0.00100 -0.00172 0.00295
Br24 0.00008 0.00150 -0.00013
Sc1 0.00148 0.00012 0.00255
Sc2 0.02306 -0.01389 -0.02001
Fe1 -0.00025 0.00166 -0.00162
Fe2 -0.00159 0.00149 0.00033
Cl1 -0.05582 0.02224 0.02489
Cl2 -0.00262 0.00222 0.00238
Cl3 0.02068 -0.00160 0.00049
Cl4 0.00430 -0.00565 -0.00488
Tl1 0.00066 -0.00136 0.00078
Tl2 0.00196 0.00083 -0.00179
Tl3 -0.00069 0.00174 0.00279
Tl4 0.00083 -0.00159 -0.00016
Tl5 -0.00006 -0.00068 0.00036
Tl6 0.00017 0.00083 0.00005
Tl7 0.00218 0.00294 -0.00270
Tl8 -0.00119 -0.00175 -0.00130
Tl9 0.00061 -0.00121 0.00132
Tl10 0.00005 0.00017 0.00030
Tl11 -0.00071 -0.00019 -0.00224
Tl12 0.00069 -0.00171 -0.00100
Tl13 -0.00030 0.00230 0.00120
Tl14 -0.00053 -0.00233 0.00084
Tl15 -0.00036 0.00002 -0.00031
Tl16 0.00172 -0.00013 -0.00010

Cl1 moved by -0.01500 0.00001 0.00000; energy -267913.757792
Br1 -0.00303 -0.00108 -0.00126
Br2 0.00020 -0.00022 -0.00075
Br3 0.00351 -0.00144 -0.00117
Br4 -0.00092 0.00205 0.00057
Br5 0.00024 0.00036 0.00037
Br6 -0.00307 -0.00342 0.00407
Br7 0.00017 -0.00165 -0.00099
Br8 0.00011 0.00073 0.00027
Br9 -0.00020 0.00090 -0.00038
Br10 0.00010 0.00035 0.00054
Br11 -0.00118 0.00088 0.00001
Br12 -0.00010 0.00533 -0.00158
Br13 -0.00031 -0.00094 0.00177
Br14 0.00151 0.00108 0.00047
Br15 0.00178 0.00082 0.00011
Br16 0.00061 0.00147 0.00072
Br17 -0.00132 0.00008 0.00094
Br18 -0.00119 -0.00043 -0.00001
Br19 -0.00077 0.00134 -0.00135
Br20 0.00103 0.00119 0.00027
Br21 -0.00169 -0.00234 -0.00069
Br22 -0.00128 -0.00136 0.00069
Br23 -0.00134 -0.00086 -0.00185
Br24 0.00011 0.00170 0.00044
Sc1 0.00161 0.00139 0.00089
Sc2 -0.01799 0.01374 0.01762
Fe1 -0.00127 -0.00038 -0.00029
Fe2 -0.00183 0.00026 -0.00045
Cl1 0.05227 -0.02191 -0.02213
Cl2 0.00271 -0.00082 -0.00144
Cl3 -0.02177 0.00028 -0.00059
Cl4 -0.00392 0.00295 0.00384
Tl1 0.00105 -0.00322 0.00065
Tl2 -0.00232 0.00322 -0.00248
Tl3 -0.00071 0.00211 0.00278
Tl4 0.00086 -0.00185 -0.00055
Tl5 -0.00023 -0.00040 -0.00017
Tl6 0.00013 0.00062 -0.00030
Tl7 -0.00320 -0.00098 -0.00115
Tl8 0.00103 -0.00017 0.00063
Tl9 0.00098 -0.00060 0.00062
Tl10 -0.00085 -0.00027 -0.00095
Tl11 -0.00025 0.00070 0.00090
Tl12 -0.00005 -0.00186 0.00003
Tl13 0.00103 0.00402 -0.00011
Tl14 -0.00051 -0.00302 0.00037
Tl15 0.00027 -0.00042 0.00007
Tl16 -0.00004 0.00208 0.00100

Cl1 moved by -0.00025 0.01500 0.00000; energy -267913.757865
Br1 -0.00294 -0.00118 -0.00163
Br2 -0.00037 -0.00005 -0.00108
Br3 0.00334 -0.00157 -0.00144
Br4 0.00062 0.00405 -0.00087
Br5 0.00030 0.00141 0.00019
Br6 -0.00010 -0.00384 -0.00066
Br7 0.00018 -0.00201 -0.00120
Br8 0.00013 0.00102 0.00023
Br9 -0.00018 0.00089 -0.00044
Br10 0.00018 -0.00006 0.00044
Br11 -0.00104 0.00246 0.00031
Br12 -0.00486 0.01236 -0.00102
Br13 -0.00023 -0.00109 0.00162
Br14 0.00158 0.00119 0.00038
Br15 0.00193 0.00113 0.00021
Br16 0.00005 0.00317 0.00091
Br17 -0.00148 0.00022 0.00085
Br18 -0.00128 -0.00052 -0.00008
Br19 -0.00092 0.00150 -0.00135
Br20 0.00078 0.00239 0.00043
Br21 0.00140 -0.00143 0.00308
Br22 -0.00051 -0.00033 -0.00110
Br23 -0.00127 -0.00099 -0.00179
Br24 -0.00019 0.00234 0.00057
Sc1 0.00159 0.00163 0.00126
Sc2 -0.00966 0.01812 0.01240
Fe1 -0.00142 -0.00221 -0.00043
Fe2 -0.00172 0.00013 -0.00031
Cl1 0.02120 -0.04086 -0.02168
Cl2 0.00269 0.00312 0.00866
Cl3 -0.00480 -0.00371 -0.00089
Cl4 -0.00268 0.00265 0.00354
Tl1 0.00138 -0.00463 0.00016
Tl2 -0.00270 0.00407 -0.00231
Tl3 -0.00071 0.00234 0.00302
Tl4 0.00088 -0.00204 -0.00055
Tl5 -0.00012 -0.00060 0.00039
Tl6 0.00026 0.00063 -0.00079
Tl7 0.00117 0.00287 -0.00074
Tl8 -0.00115 -0.00263 0.00024
Tl9 0.00098 -0.00106 0.00127
Tl10 -0.00030 -0.00103 -0.00144
Tl11 -0.00054 0.00170 -0.00044
Tl12 0.00007 -0.00298 0.00023
Tl13 0.00027 0.00500 -0.00004
Tl14 -0.00056 -0.00337 0.00090
Tl15 -0.00009 -0.00142 -0.00092
Tl16 0.00080 0.00325 0.00191

Cl1 moved by 0.00025 -0.01500 0.00000; energy -267913.757868
Br1 -0.00211 -0.00008 -0.00165
Br2 -0.00001 -0.00062 -0.00053
Br3 0.00254 -0.00045 -0.00206
Br4 -0.00080 -0.00134 0.00126
Br5 -0.00001 -0.00125 0.00082
Br6 -0.00062 0.00290 0.00076
Br7 0.00000 -0.00129 -0.00147
Br8 0.00000 0.00003 -0.00017
Br9 -0.00032 0.00096 0.00022
Br10 -0.00014 -0.00105 -0.00057
Br11 0.00040 -0.00456 0.00061
Br12 0.00543 -0.01200 0.00051
Br13 0.00002 -0.00057 0.00104
Br14 0.00166 0.00076 0.00035
Br15 0.00155 0.00020 0.00023
Br16 0.00031 0.00010 0.00081
Br17 -0.00138 -0.00010 0.00077
Br18 -0.00126 0.00001 -0.00072
Br19 -0.00075 0.00088 -0.00124
Br20 0.00126 -0.00055 0.00020
Br21 -0.00050 -0.00235 -0.00103
Br22 -0.00081 -0.00017 0.00171
Br23 -0.00107 -0.00159 0.00291
Br24 0.00038 0.00085 -0.00028
Sc1 0.00151 -0.00013 0.00219
Sc2 0.01484 -0.01767 -0.01449
Fe1 -0.00010 0.00347 -0.00147
Fe2 -0.00170 0.00163 0.00020
Cl1 -0.02470 0.04078 0.02414
Cl2 -0.00261 -0.00173 -0.00783
Cl3 0.00334 0.00255 0.00091
Cl4 0.00301 -0.00534 -0.00455
Tl1 0.00033 0.00005 0.00129
Tl2 0.00234 -0.00002 -0.00196
Tl3 -0.00068 0.00152 0.00255
Tl4 0.00081 -0.00141 -0.00016
Tl5 -0.00018 -0.00049 -0.00020
Tl6 0.00005 0.00082 0.00054
Tl7 -0.00211 -0.00086 -0.00309
Tl8 0.00099 0.00062 -0.00093
Tl9 0.00060 -0.00074 0.00067
Tl10 -0.00051 0.00092 0.00080
Tl11 -0.00041 -0.00120 -0.00096
Tl12 0.00057 -0.00060 -0.00122
Tl13 0.00046 0.00132 0.00113
Tl14 -0.00049 -0.00197 0.00033
Tl15 -0.00001 0.00102 0.00065
Tl16 0.00087 -0.00129 -0.00103

Cl1 moved by -0.00006 -0.00003 0.01500; energy -267913.757750
Br1 -0.00305 -0.00093 0.00019
Br2 -0.00024 -0.00066 -0.00156
Br3 0.00351 -0.00138 -0.00030
Br4 -0.00013 0.00071 -0.00041
Br5 0.00029 0.00051 -0.00006
Br6 -0.00432 -0.00359 0.00584
Br7 0.00040 -0.00144 0.00005
Br8 0.00016 0.00087 0.00082
Br9 -0.00044 0.00060 0.00124
Br10 0.00025 0.00082 0.00125
Br11 -0.00061 0.00058 -0.00087
Br12 0.00072 0.00151 -0.00406
Br13 -0.00078 -0.00093 0.00273
Br14 0.00144 0.00097 0.00099
Br15 0.00188 0.00076 0.00052
Br16 0.00020 0.00160 0.00020
Br17 -0.00129 0.00000 0.00168
Br18 -0.00098 -0.00045 0.00102
Br19 -0.00082 0.00129 -0.00103
Br20 0.00112 0.00126 -0.00039
Br21 0.00100 0.00176 0.00287
Br22 -0.00021 -0.00241 0.00051
Br23 -0.00137 -0.00227 0.00287
Br24 -0.00019 0.00185 0.00047
Sc1 0.00197 0.00128 -0.00151
Sc2 -0.01515 0.01445 0.02846
Fe1 -0.00090 -0.00004 0.00113
Fe2 -0.00185 0.00011 -0.00142
Cl1 0.02181 -0.02217 -0.05729
Cl2 0.00345 0.00770 0.01044
Cl3 -0.00433 -0.00170 -0.00451
Cl4 -0.00361 0.00358 0.00437
Tl1 0.00077 -0.00297 0.00140
Tl2 0.00447 0.00048 0.00348
Tl3 -0.00062 0.00162 0.00112
Tl4 0.00079 -0.00175 -0.00115
Tl5 -0.00032 -0.00020 -0.00100
Tl6 0.00030 0.00008 -0.00169
Tl7 -0.00208 -0.00067 0.00204
Tl8 0.00012 -0.00083 0.00282
Tl9 0.00054 0.00017 0.00003
Tl10 -0.00013 -0.00120 -0.00189
Tl11 -0.00153 0.00055 0.00195
Tl12 0.00002 -0.00109 0.00010
Tl13 0.00043 0.00323 -0.00165
Tl14 -0.00044 -0.00244 0.00015
Tl15 -0.00025 -0.00150 0.00017
Tl16 -0.00001 0.00229 -0.00011

Cl1 moved by 0.00006 0.00003 -0.01500; energy -267913.757720
Br1 -0.00201 -0.00033 -0.00345
Br2 -0.00013 -0.00001 -0.00004
Br3 0.00237 -0.00064 -0.00319
Br4 -0.00009 0.00197 0.00084
Br5 0.00000 -0.00036 0.00109
Br6 0.00373 0.00271 -0.00590
Br7 -0.00022 -0.00185 -0.00271
Br8 -0.00003 0.00018 -0.00075
Br9 -0.00008 0.00123 -0.00144
Br10 -0.00021 -0.00189 -0.00137
Br11 0.00002 -0.00280 0.00175
Br12 -0.00036 -0.00073 0.00356
Br13 0.00056 -0.00073 -0.00006
Br14 0.00179 0.00098 -0.00025
Br15 0.00160 0.00057 -0.00008
Br16 0.00018 0.00164 0.00151
Br17 -0.00156 0.00012 -0.00004
Br18 -0.00155 -0.00007 -0.00182
Br19 -0.00084 0.00109 -0.00156
Br20 0.00092 0.00058 0.00100
Br21 -0.00008 -0.00543 -0.00080
Br22 -0.00109 0.00187 0.00010
Br23 -0.00096 -0.00031 -0.00170
Br24 0.00039 0.00134 -0.00016
Sc1 0.00113 0.00022 0.00493
Sc2 0.02100 -0.01495 -0.03079
Fe1 -0.00061 0.00133 -0.00304
Fe2 -0.00157 0.00164 0.00129
Cl1 -0.02550 0.02286 0.06018
Cl2 -0.00343 -0.00652 -0.00978
Cl3 0.00285 0.00053 0.00453
Cl4 0.00397 -0.00629 -0.00544
Tl1 0.00095 -0.00160 0.00002
Tl2 -0.00498 0.00372 -0.00790
Tl3 -0.00078 0.00223 0.00443
Tl4 0.00090 -0.00169 0.00043
Tl5 0.00002 -0.00088 0.00118
Tl6 0.00000 0.00135 0.00142
Tl7 0.00099 0.00250 -0.00583
Tl8 -0.00027 -0.00115 -0.00349
Tl9 0.00105 -0.00198 0.00190
Tl10 -0.00069 0.00111 0.00124
Tl11 0.00047 -0.00001 -0.00316
Tl12 0.00061 -0.00246 -0.00106
Tl13 0.00029 0.00308 0.00273
Tl14 -0.00060 -0.00291 0.00105
Tl15 0.00015 0.00109 -0.00039
Tl16 0.00168 -0.00033 0.00101

Cl2 moved by 0.01500 -0.00001 0.00000; energy -267913.757656
Br1 -0.00262 -0.00071 -0.00126
Br2 -0.00058 -0.00036 -0.00076
Br3 0.00310 -0.00114 -0.00113
Br4 0.00030 0.00097 0.00019
Br5 0.00017 0.00045 0.00013
Br6 0.00588 0.00827 -0.00250
Br7 0.00110 -0.00229 -0.00002
Br8 0.00003 0.00049 -0.00004
Br9 -0.00024 0.00104 0.00035
Br10 0.00003 -0.00048 0.00011
Br11 -0.00038 -0.00117 -0.00019
Br12 0.00138 -0.00346 0.00436
Br13 -0.00034 -0.00071 0.00161
Br14 0.00161 0.00099 0.00038
Br15 0.00167 0.00070 0.00035
Br16 -0.00006 0.00163 0.00087
Br17 -0.00149 0.00001 0.00082
Br18 -0.00088 0.00047 0.00037
Br19 -0.00077 0.00113 -0.00118
Br20 0.00089 0.00229 0.00008
Br21 0.00048 -0.00145 0.00156
Br22 -0.00082 -0.00112 -0.00123
Br23 -0.00131 -0.00173 0.00016
Br24 0.00011 0.00176 0.00003
Sc1 0.00153 0.00066 0.00044
Sc2 0.03935 0.00605 0.02111
Fe1 -0.00038 0.00019 -0.00101
Fe2 -0.00174 0.00085 -0.00020
Cl1 -0.00400 0.00241 0.00417
Cl2 -0.06986 -0.01104 -0.02633
Cl3 0.00830 0.00294 0.00489
Cl4 0.01618 -0.00603 -0.00348
Tl1 0.00051 -0.00149 0.00073
Tl2 -0.00008 0.00281 -0.00105
Tl3 -0.00063 0.00224 0.00247
Tl4 0.00082 -0.00196 -0.00037
Tl5 -0.00013 -0.00073 -0.00005
Tl6 0.00019 0.00079 -0.00058
Tl7 -0.00061 -0.00026 -0.00226
Tl8 0.00128 0.00111 -0.00016
Tl9 0.00071 -0.00137 0.00163
Tl10 0.00214 -0.00241 -0.00177
Tl11 -0.00047 0.00013 -0.00176
Tl12 0.00079 -0.00160 -0.00083
Tl13 -0.00106 0.00329 0.00175
Tl14 -0.00053 -0.00260 0.00062
Tl15 -0.00027 -0.00053 -0.00013
Tl16 0.00068 0.00098 -0.00088

Cl2 moved by -0.01500 0.00001 0.00000; energy -267913.757669
Br1 -0.00243 -0.00054 -0.00202
Br2 0.00021 -0.00030 -0.00085
Br3 0.00278 -0.00088 -0.00236
Br4 -0.00050 0.00172 0.00022
Br5 0.00012 -0.00029 0.00087
Br6 -0.00652 -0.00905 0.00255
Br7 -0.00094 -0.00101 -0.00267
Br8 0.00010 0.00057 0.00012
Br9 -0.00027 0.00079 -0.00056
Br10 0.00000 -0.00061 -0.00023
Br11 -0.00021 -0.00103 0.00109
Br12 -0.00098 0.00412 -0.00483
Br13 0.00013 -0.00095 0.00106
Br14 0.00163 0.00096 0.00036
Br15 0.00181 0.00063 0.00009
Br16 0.00043 0.00162 0.00084
Br17 -0.00137 0.00012 0.00080
Br18 -0.00167 -0.00101 -0.00117
Br19 -0.00090 0.00125 -0.00141
Br20 0.00116 -0.00047 0.00054
Br21 0.00040 -0.00231 0.00048
Br22 -0.00050 0.00062 0.00185
Br23 -0.00102 -0.00084 0.00097
Br24 0.00006 0.00147 0.00028
Sc1 0.00157 0.00086 0.00300
Sc2 -0.03227 -0.00457 -0.02022
Fe1 -0.00113 0.00107 -0.00088
Fe2 -0.00168 0.00090 0.00008
Cl1 0.00133 -0.00280 -0.00268
Cl2 0.06711 0.01179 0.02519
Cl3 -0.00959 -0.00409 -0.00484
Cl4 -0.01560 0.00318 0.00241
Tl1 0.00121 -0.00307 0.00071
Tl2 -0.00023 0.00119 -0.00312
Tl3 -0.00077 0.00161 0.00310
Tl4 0.00087 -0.00149 -0.00035
Tl5 -0.00017 -0.00035 0.00023
Tl6 0.00011 0.00065 0.00032
Tl7 -0.00049 0.00204 -0.00156
Tl8 -0.00148 -0.00308 -0.00042
Tl9 0.00087 -0.00045 0.00031
Tl10 -0.00290 0.00221 0.00104
Tl11 -0.00048 0.00035 0.00035
Tl12 -0.00015 -0.00196 -0.00015
Tl13 0.00172 0.00304 -0.00070
Tl14 -0.00051 -0.00276 0.00059
Tl15 0.00018 0.00012 -0.00012
Tl16 0.00096 0.00100 0.00169

Cl2 moved by -0.00025 0.01500 0.00000; energy -267913.757991
Br1 -0.00254 -0.00089 -0.00160
Br2 -0.00011 0.00110 -0.00078
Br3 0.00303 -0.00126 -0.00169
Br4 -0.00001 0.00286 0.00025
Br5 0.00041 0.00260 -0.00083
Br6 0.00734 0.00580 -0.00030
Br7 -0.00026 -0.00175 -0.00196
Br8 0.00024 0.00134 0.00067
Br9 -0.00030 0.00072 -0.00008
Br10 0.00005 -0.00024 0.00011
Br11 -0.00032 0.00034 0.00129
Br12 -0.00124 -0.00027 -0.00233
Br13 0.00000 -0.00138 0.00135
Br14 0.00170 0.00123 0.00035
Br15 0.00180 0.00084 0.00034
Br16 0.00017 0.00206 0.00083
Br17 -0.00158 0.00036 0.00070
Br18 -0.00219 -0.00164 0.00000
Br19 -0.00088 0.00133 -0.00124
Br20 0.00084 0.00210 0.00026
Br21 0.00058 -0.00187 0.00160
Br22 -0.00082 -0.00106 -0.00123
Br23 -0.00115 -0.00108 -0.00016
Br24 -0.00123 0.00394 0.00001
Sc1 0.00149 0.00167 0.00157
Sc2 0.00807 0.01060 0.00479
Fe1 -0.00073 -0.00188 -0.00061
Fe2 -0.00166 0.00005 -0.00031
Cl1 0.00028 0.00220 0.00786
Cl2 -0.01025 -0.02541 -0.00737
Cl3 0.00016 -0.00057 0.00089
Cl4 -0.00271 -0.00304 -0.00119
Tl1 0.00108 -0.00335 0.00096
Tl2 -0.00039 0.00109 -0.00165
Tl3 -0.00076 0.00200 0.00321
Tl4 0.00096 -0.00193 -0.00084
Tl5 -0.00011 -0.00046 0.00016
Tl6 0.00017 0.00054 -0.00025
Tl7 -0.00067 -0.00016 -0.00270
Tl8 0.00153 0.00231 -0.00173
Tl9 0.00094 -0.00236 0.00167
Tl10 -0.00037 0.00220 0.00129
Tl11 -0.00017 0.00054 -0.00155
Tl12 0.00041 -0.00208 -0.00023
Tl13 -0.00090 0.00541 -0.00001
Tl14 -0.00048 -0.00368 0.00070
Tl15 -0.00003 -0.00076 -0.00031
Tl16 0.00061 0.00190 0.00010

Cl2 moved by 0.00025 -0.01500 0.00000; energy -267913.757971
Br1 -0.00251 -0.00036 -0.00168
Br2 -0.00026 -0.00175 -0.00083
Br3 0.00284 -0.00076 -0.00181
Br4 -0.00020 -0.00015 0.00016
Br5 -0.00013 -0.00253 0.00188
Br6 -0.00786 -0.00664 0.00037
Br7 0.00044 -0.00155 -0.00071
Br8 -0.00012 -0.00030 -0.00061
Br9 -0.00021 0.00112 -0.00013
Br10 -0.00002 -0.00086 -0.00024
Br11 -0.00027 -0.00254 -0.00036
Br12 0.00166 0.00098 0.00184
Br13 -0.00021 -0.00027 0.00131
Br14 0.00154 0.00072 0.00039
Br15 0.00168 0.00049 0.00010
Br16 0.00021 0.00120 0.00089
Br17 -0.00127 -0.00024 0.00092
Br18 -0.00033 0.00113 -0.00082
Br19 -0.00078 0.00105 -0.00135
Br20 0.00120 -0.00026 0.00036
Br21 0.00031 -0.00190 0.00044
Br22 -0.00049 0.00056 0.00183
Br23 -0.00119 -0.00151 0.00129
Br24 0.00144 -0.00076 0.00030
Sc1 0.00161 -0.00018 0.00188
Sc2 -0.00368 -0.00994 -0.00599
Fe1 -0.00079 0.00315 -0.00133
Fe2 -0.00176 0.00171 0.00020
Cl1 -0.00285 -0.00260 -0.00626
Cl2 0.01031 0.02685 0.00826
Cl3 -0.00166 -0.00067 -0.00096
Cl4 0.00304 0.00040 0.00018
Tl1 0.00064 -0.00124 0.00047
Tl2 0.00005 0.00303 -0.00252
Tl3 -0.00064 0.00186 0.00236
Tl4 0.00073 -0.00151 0.00013
Tl5 -0.00018 -0.00062 0.00004
Tl6 0.00013 0.00090 0.00000
Tl7 -0.00043 0.00196 -0.00113
Tl8 -0.00172 -0.00428 0.00113
Tl9 0.00065 0.00056 0.00027
Tl10 -0.00039 -0.00241 -0.00208
Tl11 -0.00077 -0.00005 0.00015
Tl12 0.00023 -0.00149 -0.00074
Tl13 0.00161 0.00090 0.00107
Tl14 -0.00057 -0.00166 0.00052
Tl15 -0.00006 0.00036 0.00007
Tl16 0.00103 0.00008 0.00073

Cl2 moved by -0.00006 -0.00003 0.01500; energy -267913.757833
Br1 -0.00290 -0.00080 -0.00056
Br2 -0.00007 -0.00027 -0.00149
Br3 0.00331 -0.00128 -0.00035
Br4 -0.00010 0.00135 -0.00038
Br5 0.00029 0.00040 -0.00062
Br6 -0.00075 -0.00033 -0.00414
Br7 0.00100 -0.00227 0.00028
Br8 0.00034 0.00141 0.00109
Br9 -0.00018 0.00121 0.00106
Br10 0.00021 -0.00021 0.00063
Br11 -0.00032 -0.00094 0.00007
Br12 0.00195 -0.00251 0.00379
Br13 -0.00051 -0.00087 0.00270
Br14 0.00152 0.00108 0.00060
Br15 0.00179 0.00063 0.00102
Br16 0.00013 0.00157 0.00059
Br17 -0.00145 0.00004 0.00113
Br18 -0.00143 -0.00039 0.00151
Br19 -0.00093 0.00103 -0.00062
Br20 0.00129 -0.00103 0.00022
Br21 0.00051 -0.00111 0.00176
Br22 -0.00029 0.00004 0.00266
Br23 -0.00141 -0.00191 -0.00024
Br24 -0.00190 0.00439 -0.00062
Sc1 0.00181 0.00125 -0.00155
Sc2 0.02321 0.00431 0.02333
Fe1 -0.00117 0.00069 0.00063
Fe2 -0.00171 0.00031 -0.00131
Cl1 0.00066 0.00818 0.01100
Cl2 -0.02594 -0.00752 -0.04641
Cl3 0.00374 0.00206 0.00322
Cl4 0.00074 -0.00238 -0.00536
Tl1 0.00084 -0.00168 0.00265
Tl2 -0.00005 0.00183 0.00099
Tl3 -0.00066 0.00236 0.00210
Tl4 0.00097 -0.00223 -0.00128
Tl5 -0.00026 -0.00059 -0.00156
Tl6 0.00022 0.00069 -0.00115
Tl7 -0.00092 -0.00055 -0.00100
Tl8 -0.00371 -0.00413 0.00622
Tl9 0.00068 -0.00115 0.00145
Tl10 0.00100 -0.00037 0.00198
Tl11 -0.00006 -0.00048 -0.00238
Tl12 0.00029 -0.00095 -0.00181
Tl13 -0.00001 0.00374 0.00160
Tl14 -0.00041 -0.00307 0.00114
Tl15 -0.00006 -0.00028 -0.00079
Tl16 0.00067 0.00073 -0.00181

Cl2 moved by 0.00006 0.00003 -0.01500; energy -267913.757824
Br1 -0.00215 -0.00045 -0.00273
Br2 -0.00031 -0.00040 -0.00012
Br3 0.00256 -0.00073 -0.00316
Br4 -0.00010 0.00133 0.00079
Br5 0.00000 -0.00024 0.00163
Br6 -0.00003 -0.00066 0.00424
Br7 -0.00083 -0.00102 -0.00296
Br8 -0.00022 -0.00038 -0.00103
Br9 -0.00032 0.00063 -0.00129
Br10 -0.00017 -0.00089 -0.00076
Br11 -0.00027 -0.00128 0.00082
Br12 -0.00150 0.00317 -0.00423
Br13 0.00031 -0.00079 -0.00008
Br14 0.00172 0.00087 0.00013
Br15 0.00169 0.00071 -0.00058
Br16 0.00024 0.00168 0.00112
Br17 -0.00140 0.00008 0.00050
Br18 -0.00110 -0.00012 -0.00233
Br19 -0.00074 0.00135 -0.00197
Br20 0.00076 0.00285 0.00040
Br21 0.00038 -0.00265 0.00027
Br22 -0.00102 -0.00054 -0.00208
Br23 -0.00093 -0.00067 0.00138
Br24 0.00212 -0.00124 0.00093
Sc1 0.00127 0.00024 0.00502
Sc2 -0.01749 -0.00325 -0.02408
Fe1 -0.00035 0.00060 -0.00253
Fe2 -0.00171 0.00146 0.00120
Cl1 -0.00318 -0.00834 -0.00922
Cl2 0.02497 0.00877 0.04638
Cl3 -0.00516 -0.00327 -0.00322
Cl4 -0.00045 -0.00029 0.00436
Tl1 0.00088 -0.00290 -0.00122
Tl2 -0.00024 0.00222 -0.00519
Tl3 -0.00074 0.00149 0.00347
Tl4 0.00072 -0.00121 0.00058
Tl5 -0.00003 -0.00049 0.00176
Tl6 0.00009 0.00075 0.00090
Tl7 -0.00019 0.00233 -0.00280
Tl8 0.00335 0.00196 -0.00657
Tl9 0.00090 -0.00065 0.00047
Tl10 -0.00179 0.00017 -0.00275
Tl11 -0.00087 0.00097 0.00098
Tl12 0.00035 -0.00262 0.00084
Tl13 0.00069 0.00259 -0.00058
Tl14 -0.00063 -0.00227 0.00007
Tl15 -0.00004 -0.00012 0.00055
Tl16 0.00096 0.00126 0.00264

Cl3 moved by 0.01500 -0.00001 0.00000; energy -267913.757667
Br1 -0.00275 -0.00078 -0.00154
Br2 0.00066 0.00057 -0.00090
Br3 0.00347 -0.00144 -0.00115
Br4 -0.00049 0.00156 0.00017
Br5 0.00066 -0.00067 -0.00034
Br6 0.00101 -0.00525 0.00646
Br7 0.00022 -0.00172 -0.00090
Br8 0.00013 0.00069 0.00022
Br9 -0.00018 0.00106 -0.00027
Br10 0.00010 -0.00013 0.00033
Br11 -0.00014 -0.00087 0.00028
Br12 0.00455 0.00755 -0.00258
Br13 -0.00024 -0.00085 0.00176
Br14 0.00152 0.00102 0.00042
Br15 0.00184 0.00076 0.00023
Br16 0.00053 0.00169 0.00082
Br17 -0.00134 0.00001 0.00093
Br18 -0.00122 -0.00029 -0.00001
Br19 -0.00085 0.00125 -0.00123
Br20 0.00100 -0.00048 0.00070
Br21 0.00036 -0.00235 0.00054
Br22 0.00019 -0.00152 0.00187
Br23 -0.00165 -0.00128 -0.00110
Br24 0.00002 0.00172 0.00014
Sc1 0.00147 0.00107 0.00099
Sc2 0.03030 0.01278 0.01664
Fe1 -0.00101 0.00058 -0.00073
Fe2 -0.00179 0.00059 -0.00038
Cl1 0.01976 -0.00384 -0.00272
Cl2 0.00894 0.00173 0.00491
Cl3 -0.06671 -0.01149 -0.02406
Cl4 -0.00178 0.00104 0.00189
Tl1 0.00124 -0.00311 0.00078
Tl2 0.00044 0.00242 -0.00155
Tl3 -0.00069 0.00215 0.00275
Tl4 0.00088 -0.00187 -0.00051
Tl5 -0.00019 -0.00053 -0.00043
Tl6 0.00014 0.00074 -0.00035
Tl7 0.00077 0.00079 -0.00136
Tl8 -0.00018 -0.00316 0.00061
Tl9 0.00089 -0.00019 0.00071
Tl10 -0.00041 -0.00080 -0.00091
Tl11 -0.00187 -0.00011 -0.00200
Tl12 -0.00034 -0.00185 -0.00021
Tl13 0.00063 0.00384 -0.00011
Tl14 -0.00044 -0.00277 0.00081
Tl15 0.00018 -0.00011 -0.00028
Tl16 0.00235 0.00185 0.00068

Cl3 moved by -0.01500 0.00001 0.00000; energy -267913.757677
Br1 -0.00230 -0.00048 -0.00174
Br2 -0.00102 -0.00123 -0.00069
Br3 0.00242 -0.00059 -0.00235
Br4 0.00029 0.00114 0.00025
Br5 -0.00037 0.00081 0.00135
Br6 -0.00166 0.00436 -0.00641
Br7 -0.00004 -0.00158 -0.00178
Br8 0.00000 0.00036 -0.00015
Br9 -0.00033 0.00078 0.00004
Br10 -0.00006 -0.00096 -0.00045
Br11 -0.00045 -0.00133 0.00063
Br12 -0.00418 -0.00695 0.00211
Br13 0.00003 -0.00081 0.00090
Br14 0.00172 0.00093 0.00031
Br15 0.00164 0.00057 0.00020
Br16 -0.00016 0.00155 0.00090
Br17 -0.00151 0.00011 0.00069
Br18 -0.00131 -0.00023 -0.00080
Br19 -0.00081 0.00113 -0.00136
Br20 0.00104 0.00229 -0.00007
Br21 0.00054 -0.00144 0.00148
Br22 -0.00151 0.00101 -0.00125
Br23 -0.00069 -0.00129 0.00220
Br24 0.00018 0.00147 0.00016
Sc1 0.00162 0.00043 0.00247
Sc2 -0.02800 -0.01310 -0.01959
Fe1 -0.00051 0.00070 -0.00118
Fe2 -0.00163 0.00116 0.00027
Cl1 -0.02268 0.00358 0.00431
Cl2 -0.00895 -0.00038 -0.00407
Cl3 0.06763 0.01136 0.02579
Cl4 0.00218 -0.00373 -0.00291
Tl1 0.00047 -0.00146 0.00065
Tl2 -0.00066 0.00161 -0.00267
Tl3 -0.00071 0.00170 0.00282
Tl4 0.00081 -0.00157 -0.00020
Tl5 -0.00011 -0.00055 0.00063
Tl6 0.00016 0.00071 0.00011
Tl7 -0.00192 0.00109 -0.00248
Tl8 0.00011 0.00111 -0.00131
Tl9 0.00070 -0.00161 0.00123
Tl10 -0.00041 0.00071 0.00027
Tl11 0.00096 0.00060 0.00058
Tl12 0.00097 -0.00171 -0.00077
Tl13 0.00011 0.00247 0.00120
Tl14 -0.00060 -0.00257 0.00041
Tl15 -0.00027 -0.00028 0.00004
Tl16 -0.00075 0.00010 0.00024

Cl3 moved by -0.00025 0.01500 0.00000; energy -267913.757890
Br1 -0.00266 -0.00101 -0.00170
Br2 -0.00066 0.00221 -0.00164
Br3 0.00338 -0.00156 -0.00150
Br4 0.00005 0.00250 0.00012
Br5 -0.00027 0.00270 0.00120
Br6 -0.00317 -0.00110 -0.00483
Br7 0.00016 -0.00202 -0.00139
Br8 0.00011 0.00089 0.00015
Br9 -0.00027 0.00077 -0.00039
Br10 0.00005 -0.00013 0.00021
Br11 -0.00066 0.00008 0.00022
Br12 0.00488 0.00649 -0.00143
Br13 -0.00017 -0.00111 0.00150
Br14 0.00169 0.00125 0.00035
Br15 0.00187 0.00105 0.00008
Br16 -0.00010 0.00322 0.00097
Br17 -0.00156 0.00030 0.00082
Br18 -0.00128 -0.00053 -0.00019
Br19 -0.00085 0.00150 -0.00149
Br20 0.00087 0.00351 0.00007
Br21 -0.00027 -0.00079 0.00367
Br22 -0.00118 -0.00046 -0.00145
Br23 -0.00172 -0.00086 -0.00143
Br24 -0.00008 0.00228 0.00052
Sc1 0.00152 0.00162 0.00154
Sc2 0.01209 0.01557 0.00666
Fe1 0.00011 -0.00277 -0.00123
Fe2 -0.00175 0.00019 -0.00003
Cl1 -0.00255 -0.00330 -0.00030
Cl2 0.00344 0.00077 0.00306
Cl3 -0.01098 -0.03763 -0.00650
Cl4 0.00112 0.00095 0.00373
Tl1 0.00094 -0.00434 0.00017
Tl2 0.00144 0.00259 -0.00194
Tl3 -0.00074 0.00223 0.00310
Tl4 0.00087 -0.00194 -0.00045
Tl5 -0.00013 -0.00053 0.00045
Tl6 0.00019 0.00050 -0.00073
Tl7 -0.00019 -0.00019 -0.00097
Tl8 -0.00355 0.00755 0.00088
Tl9 0.00078 -0.00155 0.00139
Tl10 -0.00055 -0.00046 -0.00132
Tl11 -0.00126 0.00110 -0.00211
Tl12 0.00037 -0.00284 0.00063
Tl13 0.00023 0.00480 0.00025
Tl14 -0.00047 -0.00352 0.00059
Tl15 -0.00034 -0.00141 -0.00031
Tl16 0.00124 0.00341 0.00101

Cl3 moved by 0.00025 -0.01500 0.00000; energy -267913.757905
Br1 -0.00239 -0.00025 -0.00158
Br2 0.00027 -0.00285 0.00001
Br3 0.00250 -0.00046 -0.00200
Br4 -0.00025 0.00018 0.00029
Br5 0.00056 -0.00257 -0.00020
Br6 0.00247 0.00012 0.00490
Br7 0.00002 -0.00128 -0.00128
Br8 0.00002 0.00016 -0.00008
Br9 -0.00023 0.00107 0.00017
Br10 -0.00001 -0.00097 -0.00033
Br11 0.00007 -0.00228 0.00068
Br12 -0.00462 -0.00592 0.00094
Br13 -0.00004 -0.00055 0.00116
Br14 0.00155 0.00070 0.00039
Br15 0.00161 0.00028 0.00037
Br16 0.00046 0.00005 0.00075
Br17 -0.00130 -0.00018 0.00080
Br18 -0.00125 0.00002 -0.00061
Br19 -0.00082 0.00088 -0.00110
Br20 0.00117 -0.00169 0.00056
Br21 0.00114 -0.00297 -0.00159
Br22 -0.00013 -0.00004 0.00206
Br23 -0.00063 -0.00172 0.00254
Br24 0.00027 0.00091 -0.00022
Sc1 0.00158 -0.00012 0.00191
Sc2 -0.00804 -0.01473 -0.00812
Fe1 -0.00160 0.00405 -0.00068
Fe2 -0.00166 0.00157 -0.00009
Cl1 0.00004 0.00287 0.00183
Cl2 -0.00330 0.00059 -0.00214
Cl3 0.00964 0.03689 0.00681
Cl4 -0.00079 -0.00364 -0.00480
Tl1 0.00077 -0.00025 0.00128
Tl2 -0.00165 0.00146 -0.00231
Tl3 -0.00066 0.00164 0.00246
Tl4 0.00082 -0.00150 -0.00026
Tl5 -0.00017 -0.00055 -0.00026
Tl6 0.00011 0.00095 0.00047
Tl7 -0.00097 0.00211 -0.00283
Tl8 0.00375 -0.01003 -0.00160
Tl9 0.00080 -0.00024 0.00055
Tl10 -0.00026 0.00035 0.00067
Tl11 0.00031 -0.00059 0.00071
Tl12 0.00027 -0.00074 -0.00162
Tl13 0.00050 0.00152 0.00082
Tl14 -0.00057 -0.00183 0.00064
Tl15 0.00025 0.00100 0.00005
Tl16 0.00037 -0.00143 -0.00013

Cl3 moved by -0.00006 -0.00003 0.01500; energy -267913.757867
Br1 -0.00263 -0.00062 -0.00075
Br2 -0.00057 -0.00135 -0.00145
Br3 0.00334 -0.00103 0.00018
Br4 -0.00022 0.00120 -0.00018
Br5 0.00033 0.00000 0.00000
Br6 0.00502 -0.00688 0.00927
Br7 0.00037 -0.00146 -0.00011
Br8 0.00014 0.00067 0.00059
Br9 -0.00031 0.00052 0.00146
Br10 0.00008 0.00013 0.00061
Br11 -0.00005 -0.00063 -0.00060
Br12 -0.00072 0.00088 -0.00321
Br13 -0.00053 -0.00092 0.00244
Br14 0.00153 0.00097 0.00086
Br15 0.00185 0.00064 0.00048
Br16 0.00016 0.00163 0.00026
Br17 -0.00134 0.00003 0.00144
Br18 -0.00102 -0.00035 0.00075
Br19 -0.00086 0.00118 -0.00104
Br20 0.00109 0.00098 -0.00026
Br21 -0.00077 0.00124 0.00351
Br22 0.00076 -0.00268 0.00187
Br23 -0.00101 -0.00188 0.00171
Br24 -0.00004 0.00157 0.00044
Sc1 0.00135 0.00086 -0.00096
Sc2 0.01872 0.00879 0.02076
Fe1 -0.00093 0.00063 0.00051
Fe2 -0.00178 0.00058 -0.00093
Cl1 -0.00081 -0.00106 -0.00375
Cl2 0.00488 0.00169 0.00365
Cl3 -0.02476 -0.00744 -0.04118
Cl4 0.00116 0.00397 0.00423
Tl1 0.00082 -0.00291 0.00136
Tl2 -0.00254 0.00063 0.00179
Tl3 -0.00059 0.00167 0.00156
Tl4 0.00078 -0.00163 -0.00101
Tl5 -0.00017 -0.00032 -0.00095
Tl6 0.00011 0.00019 -0.00132
Tl7 0.00038 -0.00025 0.00103
Tl8 -0.00133 0.00119 0.00258
Tl9 0.00080 0.00026 0.00006
Tl10 -0.00066 -0.00075 -0.00159
Tl11 -0.00143 -0.00055 -0.00174
Tl12 0.00010 -0.00090 -0.00003
Tl13 0.00077 0.00337 -0.00163
Tl14 -0.00049 -0.00247 0.00025
Tl15 -0.00032 -0.00097 0.00013
Tl16 0.00134 0.00159 -0.00111

Cl3 moved by 0.00006 0.00003 -0.01500; energy -267913.757865
Br1 -0.00242 -0.00063 -0.00252
Br2 0.00019 0.00069 -0.00015
Br3 0.00254 -0.00099 -0.00365
Br4 0.00002 0.00149 0.00060
Br5 -0.00005 0.00016 0.00102
Br6 -0.00589 0.00610 -0.00941
Br7 -0.00019 -0.00184 -0.00255
Br8 -0.00001 0.00038 -0.00051
Br9 -0.00020 0.00130 -0.00165
Br10 -0.00005 -0.00121 -0.00073
Br11 -0.00054 -0.00157 0.00149
Br12 0.00115 -0.00014 0.00270
Br13 0.00032 -0.00074 0.00023
Br14 0.00171 0.00098 -0.00012
Br15 0.00163 0.00069 -0.00005
Br16 0.00021 0.00161 0.00145
Br17 -0.00151 0.00010 0.00019
Br18 -0.00151 -0.00017 -0.00154
Br19 -0.00081 0.00120 -0.00155
Br20 0.00095 0.00086 0.00087
Br21 0.00162 -0.00492 -0.00141
Br22 -0.00204 0.00212 -0.00123
Br23 -0.00132 -0.00070 -0.00056
Br24 0.00024 0.00162 -0.00012
Sc1 0.00173 0.00064 0.00437
Sc2 -0.01545 -0.00851 -0.02235
Fe1 -0.00058 0.00064 -0.00242
Fe2 -0.00164 0.00117 0.00081
Cl1 -0.00172 0.00068 0.00526
Cl2 -0.00477 -0.00031 -0.00278
Cl3 0.02451 0.00645 0.04167
Cl4 -0.00086 -0.00676 -0.00534
Tl1 0.00090 -0.00167 0.00007
Tl2 0.00238 0.00350 -0.00607
Tl3 -0.00081 0.00218 0.00398
Tl4 0.00091 -0.00181 0.00029
Tl5 -0.00012 -0.00076 0.00113
Tl6 0.00019 0.00124 0.00105
Tl7 -0.00149 0.00206 -0.00484
Tl8 0.00120 -0.00311 -0.00321
Tl9 0.00078 -0.00207 0.00187
Tl10 -0.00015 0.00066 0.00094
Tl11 0.00051 0.00105 0.00037
Tl12 0.00054 -0.00264 -0.00092
Tl13 -0.00005 0.00294 0.00270
Tl14 -0.00055 -0.00288 0.00095
Tl15 0.00023 0.00055 -0.00036
Tl16 0.00025 0.00037 0.00201

Cl4 moved by 0.01500 -0.00001 0.00000; energy -267913.757841
Br1 -0.00247 -0.00060 -0.00191
Br2 -0.00018 -0.00055 -0.00069
Br3 0.00284 -0.00098 -0.00205
Br4 -0.00007 0.00115 0.00029
Br5 -0.00021 0.00000 0.00061
Br6 -0.00130 -0.00382 0.00106
Br7 -0.00064 -0.00138 -0.00209
Br8 0.00021 0.00115 0.00055
Br9 -0.00028 0.00081 -0.00039
Br10 0.00001 -0.00049 -0.00018
Br11 -0.00029 -0.00136 0.00047
Br12 0.00257 0.00269 -0.00656
Br13 0.00039 -0.00173 0.00135
Br14 0.00170 0.00107 0.00027
Br15 0.00184 0.00066 0.00018
Br16 0.00005 0.00142 0.00117
Br17 -0.00146 0.00020 0.00068
Br18 -0.00166 -0.00023 -0.00071
Br19 -0.00090 0.00125 -0.00137
Br20 0.00102 0.00055 0.00035
Br21 0.00043 -0.00210 0.00077
Br22 -0.00070 0.00024 0.00175
Br23 -0.00068 0.00109 0.00100
Br24 -0.00032 0.00139 -0.00022
Sc1 0.00184 0.00080 0.00240
Sc2 0.02249 -0.01546 -0.01707
Fe1 -0.00069 0.00102 -0.00106
Fe2 -0.00168 0.00045 -0.00004
Cl1 0.00280 -0.00297 -0.00302
Cl2 0.01583 -0.00184 0.00113
Cl3 -0.00269 0.00031 0.00099
Cl4 -0.04461 0.01514 0.02350
Tl1 0.00148 -0.00072 -0.00069
Tl2 -0.00056 0.00259 -0.00294
Tl3 -0.00084 0.00169 0.00339
Tl4 0.00096 -0.00165 -0.00028
Tl5 -0.00022 -0.00037 0.00004
Tl6 0.00012 0.00065 0.00017
Tl7 -0.00034 0.00144 -0.00178
Tl8 -0.00053 -0.00155 -0.00084
Tl9 0.00094 -0.00080 0.00066
Tl10 0.00471 0.00128 0.00145
Tl11 -0.00079 0.00015 -0.00013
Tl12 0.00000 -0.00188 -0.00026
Tl13 0.00136 0.00340 -0.00166
Tl14 -0.00061 -0.00313 0.00068
Tl15 -0.00001 -0.00005 -0.00008
Tl16 0.00111 0.00109 0.00109

Cl4 moved by -0.01500 0.00001 0.00000; energy -267913.757832
Br1 -0.00258 -0.00066 -0.00137
Br2 -0.00020 -0.00011 -0.00091
Br3 0.00304 -0.00104 -0.00144
Br4 -0.00014 0.00156 0.00012
Br5 0.00051 0.00014 0.00041
Br6 0.00062 0.00287 -0.00099
Br7 0.00081 -0.00192 -0.00059
Br8 -0.00009 -0.00011 -0.00049
Br9 -0.00023 0.00103 0.00018
Br10 0.00002 -0.00060 0.00005
Br11 -0.00030 -0.00085 0.00043
Br12 -0.00212 -0.00199 0.00609
Br13 -0.00060 0.00008 0.00131
Br14 0.00154 0.00089 0.00046
Br15 0.00165 0.00067 0.00025
Br16 0.00033 0.00183 0.00053
Br17 -0.00140 -0.00007 0.00095
Br18 -0.00088 -0.00029 -0.00008
Br19 -0.00077 0.00113 -0.00121
Br20 0.00102 0.00127 0.00026
Br21 0.00046 -0.00166 0.00126
Br22 -0.00061 -0.00073 -0.00112
Br23 -0.00166 -0.00367 0.00013
Br24 0.00051 0.00180 0.00054
Sc1 0.00125 0.00071 0.00105
Sc2 -0.01854 0.01711 0.01683
Fe1 -0.00083 0.00026 -0.00085
Fe2 -0.00174 0.00131 -0.00008
Cl1 -0.00542 0.00259 0.00455
Cl2 -0.01595 0.00338 -0.00018
Cl3 0.00128 -0.00153 -0.00101
Cl4 0.04569 -0.01877 -0.02534
Tl1 0.00026 -0.00385 0.00212
Tl2 0.00028 0.00138 -0.00125
Tl3 -0.00056 0.00216 0.00217
Tl4 0.00073 -0.00180 -0.00043
Tl5 -0.00008 -0.00072 0.00014
Tl6 0.00018 0.00080 -0.00043
Tl7 -0.00077 0.00035 -0.00204
Tl8 0.00043 -0.00039 0.00018
Tl9 0.00064 -0.00101 0.00128
Tl10 -0.00573 -0.00149 -0.00229
Tl11 -0.00014 0.00033 -0.00128
Tl12 0.00063 -0.00167 -0.00071
Tl13 -0.00060 0.00295 0.00271
Tl14 -0.00043 -0.00221 0.00053
Tl15 -0.00008 -0.00035 -0.00016
Tl16 0.00053 0.00089 -0.00027

Cl4 moved by -0.00025 0.01500 0.00000; energy -267913.757766
Br1 -0.00254 -0.00089 -0.00154
Br2 -0.00061 0.00099 -0.00048
Br3 0.00309 -0.00126 -0.00150
Br4 -0.00147 0.00429 0.00024
Br5 0.00056 0.00056 0.00010
Br6 -0.00226 0.01010 -0.00052
Br7 -0.00047 -0.00170 -0.00207
Br8 0.00022 0.00136 0.00074
Br9 -0.00025 0.00059 -0.00001
Br10 0.00003 -0.00010 0.00006
Br11 -0.00019 -0.00002 0.00028
Br12 0.00115 -0.00251 -0.00207
Br13 0.00066 -0.00224 0.00147
Br14 0.00173 0.00130 0.00037
Br15 0.00176 0.00078 0.00031
Br16 0.00142 0.00293 -0.00103
Br17 -0.00158 0.00047 0.00075
Br18 -0.00127 -0.00130 0.00034
Br19 -0.00081 0.00136 -0.00128
Br20 0.00063 0.00102 -0.00027
Br21 0.00041 -0.00153 0.00159
Br22 -0.00041 -0.00088 -0.00023
Br23 -0.00101 0.00111 0.00028
Br24 0.00011 0.00282 0.00095
Sc1 0.00134 0.00195 0.00153
Sc2 -0.01219 0.02573 0.01585
Fe1 -0.00073 -0.00108 -0.00070
Fe2 -0.00174 -0.00005 -0.00029
Cl1 -0.00567 0.00380 0.00576
Cl2 -0.00482 -0.00110 -0.00065
Cl3 0.00172 0.00172 0.00538
Cl4 0.01833 -0.05303 -0.01684
Tl1 0.00175 0.00037 0.00032
Tl2 -0.00018 -0.00002 -0.00184
Tl3 -0.00085 0.00172 0.00343
Tl4 0.00089 -0.00181 -0.00100
Tl5 -0.00012 -0.00028 -0.00006
Tl6 0.00016 0.00037 -0.00025
Tl7 -0.00070 -0.00116 -0.00249
Tl8 -0.00024 0.00138 0.00020
Tl9 0.00096 -0.00298 0.00147
Tl10 -0.00047 0.00215 -0.00109
Tl11 -0.00030 -0.00001 -0.00181
Tl12 0.00031 -0.00135 -0.00008
Tl13 0.00325 0.00962 -0.00318
Tl14 -0.00045 -0.00401 0.00026
Tl15 -0.00003 -0.00090 0.00002
Tl16 0.00087 0.00173 -0.00040

Cl4 moved by 0.00025 -0.01500 0.00000; energy -267913.757811
Br1 -0.00251 -0.00036 -0.00173
Br2 0.00023 -0.00166 -0.00112
Br3 0.00279 -0.00076 -0.00199
Br4 0.00130 -0.00165 0.00018
Br5 -0.00028 -0.00040 0.00091
Br6 0.00146 -0.01073 0.00061
Br7 0.00066 -0.00160 -0.00059
Br8 -0.00009 -0.00031 -0.00067
Br9 -0.00026 0.00126 -0.00020
Br10 0.00001 -0.00100 -0.00018
Br11 -0.00040 -0.00220 0.00062
Br12 -0.00072 0.00324 0.00152
Br13 -0.00087 0.00058 0.00119
Br14 0.00151 0.00065 0.00037
Br15 0.00173 0.00056 0.00013
Br16 -0.00107 0.00030 0.00279
Br17 -0.00127 -0.00035 0.00087
Br18 -0.00126 0.00078 -0.00112
Br19 -0.00086 0.00102 -0.00130
Br20 0.00142 0.00082 0.00091
Br21 0.00048 -0.00224 0.00045
Br22 -0.00090 0.00037 0.00082
Br23 -0.00133 -0.00372 0.00084
Br24 0.00007 0.00035 -0.00067
Sc1 0.00175 -0.00044 0.00190
Sc2 0.01560 -0.02428 -0.01582
Fe1 -0.00077 0.00235 -0.00123
Fe2 -0.00168 0.00180 0.00017
Cl1 0.00306 -0.00414 -0.00422
Cl2 0.00493 0.00241 0.00151
Cl3 -0.00312 -0.00292 -0.00534
Cl4 -0.01703 0.04958 0.01474
Tl1 -0.00008 -0.00526 0.00122
Tl2 -0.00010 0.00404 -0.00235
Tl3 -0.00055 0.00214 0.00213
Tl4 0.00081 -0.00164 0.00030
Tl5 -0.00018 -0.00081 0.00025
Tl6 0.00014 0.00108 -0.00001
Tl7 -0.00041 0.00296 -0.00135
Tl8 0.00011 -0.00334 -0.00085
Tl9 0.00062 0.00119 0.00048
Tl10 -0.00037 -0.00230 0.00041
Tl11 -0.00064 0.00051 0.00040
Tl12 0.00033 -0.00223 -0.00090
Tl13 -0.00235 -0.00308 0.00400
Tl14 -0.00059 -0.00133 0.00097
Tl15 -0.00006 0.00050 -0.00027
Tl16 0.00077 0.00026 0.00123

Cl4 moved by -0.00006 -0.00003 0.01500; energy -267913.757769
Br1 -0.00290 -0.00086 -0.00043
Br2 -0.00010 -0.00019 -0.00149
Br3 0.00332 -0.00134 -0.00027
Br4 0.00019 0.00107 -0.00030
Br5 0.00007 0.00063 -0.00086
Br6 0.00050 0.00100 -0.00352
Br7 0.00063 -0.00220 -0.00048
Br8 0.00032 0.00170 0.00140
Br9 -0.00015 0.00126 0.00123
Br10 0.00021 -0.00021 0.00068
Br11 -0.00036 -0.00073 0.00019
Br12 -0.00504 -0.00353 0.01118
Br13 -0.00090 -0.00133 0.00331
Br14 0.00156 0.00107 0.00062
Br15 0.00173 0.00055 0.00114
Br16 0.00000 0.00159 0.00068
Br17 -0.00150 0.00004 0.00114
Br18 -0.00109 -0.00097 0.00298
Br19 -0.00093 0.00094 -0.00045
Br20 0.00106 0.00021 -0.00006
Br21 0.00033 -0.00101 0.00178
Br22 -0.00079 -0.00019 0.00265
Br23 -0.00179 -0.00450 -0.00031
Br24 -0.00027 0.00292 -0.00040
Sc1 0.00158 0.00209 -0.00165
Sc2 -0.01201 0.01746 0.02587
Fe1 -0.00093 0.00029 0.00025
Fe2 -0.00173 0.00016 -0.00151
Cl1 -0.00567 0.00379 0.00568
Cl2 -0.00293 -0.00006 -0.00444
Cl3 0.00172 0.00373 0.00482
Cl4 0.02526 -0.01727 -0.05375
Tl1 -0.00030 -0.00464 0.00418
Tl2 -0.00005 0.00078 0.00025
Tl3 -0.00060 0.00245 0.00176
Tl4 0.00092 -0.00233 -0.00121
Tl5 -0.00021 -0.00058 -0.00172
Tl6 0.00020 0.00065 -0.00110
Tl7 -0.00061 -0.00046 -0.00140
Tl8 0.00127 0.00027 0.00231
Tl9 0.00056 -0.00124 0.00162
Tl10 0.00066 0.00038 0.00095
Tl11 -0.00035 -0.00051 -0.00237
Tl12 0.00057 -0.00058 -0.00220
Tl13 -0.00160 0.00278 0.00491
Tl14 -0.00051 -0.00301 0.00120
Tl15 -0.00014 -0.00040 -0.00073
Tl16 0.00079 0.00035 -0.00213

Cl4 moved by 0.00006 0.00003 -0.01500; energy -267913.757790
Br1 -0.00215 -0.00039 -0.00286
Br2 -0.00028 -0.00047 -0.00011
Br3 0.00255 -0.00067 -0.00323
Br4 -0.00040 0.00164 0.00072
Br5 0.00021 -0.00048 0.00188
Br6 -0.00118 -0.00197 0.00359
Br7 -0.00045 -0.00109 -0.00219
Br8 -0.00020 -0.00066 -0.00134
Br9 -0.00036 0.00057 -0.00146
Br10 -0.00017 -0.00089 -0.00081
Br11 -0.00023 -0.00147 0.00071
Br12 0.00526 0.00414 -0.01139
Br13 0.00069 -0.00033 -0.00066
Br14 0.00168 0.00088 0.00012
Br15 0.00175 0.00078 -0.00071
Br16 0.00038 0.00167 0.00102
Br17 -0.00135 0.00008 0.00049
Br18 -0.00144 0.00046 -0.00390
Br19 -0.00073 0.00143 -0.00214
Br20 0.00098 0.00162 0.00067
Br21 0.00056 -0.00275 0.00025
Br22 -0.00052 -0.00032 -0.00205
Br23 -0.00054 0.00196 0.00145
Br24 0.00046 0.00026 0.00072
Sc1 0.00152 -0.00061 0.00511
Sc2 0.01531 -0.01545 -0.02619
Fe1 -0.00058 0.00098 -0.00216
Fe2 -0.00169 0.00161 0.00140
Cl1 0.00306 -0.00416 -0.00411
Cl2 0.00307 0.00138 0.00530
Cl3 -0.00310 -0.00486 -0.00476
Cl4 -0.02384 0.01341 0.05171
Tl1 0.00201 -0.00004 -0.00275
Tl2 -0.00024 0.00322 -0.00444
Tl3 -0.00080 0.00140 0.00381
Tl4 0.00077 -0.00110 0.00050
Tl5 -0.00009 -0.00050 0.00191
Tl6 0.00010 0.00079 0.00084
Tl7 -0.00050 0.00224 -0.00241
Tl8 -0.00128 -0.00222 -0.00282
Tl9 0.00102 -0.00056 0.00030
Tl10 -0.00159 -0.00054 -0.00170
Tl11 -0.00058 0.00100 0.00096
Tl12 0.00008 -0.00296 0.00123
Tl13 0.00243 0.00368 -0.00397
Tl14 -0.00053 -0.00234 0.00001
Tl15 0.00004 -0.00001 0.00050
Tl16 0.00085 0.00163 0.00295

Tl1 moved by 0.01500 -0.00001 0.00000; energy -267913.758061
Br1 -0.00248 -0.00059 -0.00156
Br2 -0.00098 -0.00085 -0.00055
Br3 0.00292 -0.00096 -0.00169
Br4 0.00034 -0.00356 -0.00088
Br5 0.00450 -0.00088 0.00134
Br6 -0.00027 -0.00022 -0.00021
Br7 0.00009 -0.00155 -0.00128
Br8 0.00006 0.00042 0.00007
Br9 -0.00024 0.00082 -0.00008
Br10 0.00006 -0.00053 0.00002
Br11 -0.00075 -0.00102 0.00021
Br12 0.00070 -0.00051 -0.00188
Br13 -0.00012 -0.00065 0.00113
Br14 0.00160 0.00097 0.00036
Br15 0.00165 0.00067 0.00027
Br16 0.00152 0.00358 -0.00296
Br17 -0.00135 0.00009 0.00097
Br18 -0.00113 -0.00022 -0.00050
Br19 -0.00082 0.00120 -0.00118
Br20 0.00142 0.00062 0.00250
Br21 0.00045 -0.00155 0.00094
Br22 -0.00073 -0.00027 0.00003
Br23 -0.00130 -0.00115 0.00072
Br24 0.00084 0.00199 0.00255
Sc1 0.00145 0.00070 0.00175
Sc2 0.00172 -0.00140 0.00087
Fe1 0.00767 0.00207 -0.00118
Fe2 -0.00169 0.00089 -0.00018
Cl1 -0.00150 0.00034 0.00069
Cl2 -0.00031 0.00089 0.00042
Cl3 -0.00031 -0.00051 -0.00004
Cl4 0.00077 -0.00040 -0.00166
Tl1 -0.01613 0.00146 0.00094
Tl2 0.00039 0.00141 -0.00196
Tl3 -0.00071 0.00181 0.00268
Tl4 0.00086 -0.00163 -0.00064
Tl5 -0.00014 -0.00046 0.00011
Tl6 0.00015 0.00066 -0.00018
Tl7 -0.00113 0.00082 -0.00146
Tl8 0.00145 0.00052 0.00032
Tl9 0.00042 -0.00122 0.00068
Tl10 -0.00038 -0.00083 0.00120
Tl11 -0.00047 0.00016 -0.00071
Tl12 0.00124 -0.00174 -0.00086
Tl13 0.00040 0.00307 0.00054
Tl14 0.00027 -0.00248 0.00041
Tl15 -0.00070 -0.00057 -0.00001
Tl16 0.00072 0.00061 -0.00009

Tl1 moved by -0.01500 0.00001 0.00000; energy -267913.758033
Br1 -0.00257 -0.00066 -0.00172
Br2 0.00058 0.00021 -0.00105
Br3 0.00296 -0.00106 -0.00181
Br4 -0.00049 0.00613 0.00130
Br5 -0.00461 0.00107 -0.00041
Br6 -0.00043 -0.00068 0.00029
Br7 0.00009 -0.00175 -0.00139
Br8 0.00007 0.00062 -0.00001
Br9 -0.00027 0.00102 -0.00014
Br10 -0.00002 -0.00056 -0.00015
Br11 0.00016 -0.00117 0.00068
Br12 -0.00030 0.00123 0.00141
Br13 -0.00009 -0.00100 0.00153
Br14 0.00165 0.00098 0.00037
Br15 0.00183 0.00066 0.00016
Br16 -0.00119 -0.00038 0.00475
Br17 -0.00150 0.00003 0.00065
Br18 -0.00141 -0.00029 -0.00030
Br19 -0.00085 0.00118 -0.00141
Br20 0.00070 0.00117 -0.00180
Br21 0.00044 -0.00221 0.00109
Br22 -0.00058 -0.00023 0.00057
Br23 -0.00103 -0.00142 0.00041
Br24 -0.00063 0.00119 -0.00228
Sc1 0.00164 0.00079 0.00169
Sc2 0.00273 0.00212 -0.00210
Fe1 -0.00918 -0.00097 -0.00062
Fe2 -0.00173 0.00087 0.00007
Cl1 -0.00111 -0.00070 0.00086
Cl2 0.00039 0.00046 0.00047
Cl3 -0.00108 -0.00069 0.00004
Cl4 -0.00044 -0.00225 0.00063
Tl1 0.01818 -0.00579 0.00033
Tl2 -0.00068 0.00257 -0.00223
Tl3 -0.00069 0.00205 0.00288
Tl4 0.00084 -0.00182 -0.00005
Tl5 -0.00016 -0.00062 0.00008
Tl6 0.00015 0.00079 -0.00007
Tl7 0.00002 0.00096 -0.00236
Tl8 -0.00160 -0.00240 -0.00097
Tl9 0.00116 -0.00057 0.00126
Tl10 -0.00038 0.00074 -0.00187
Tl11 -0.00046 0.00032 -0.00069
Tl12 -0.00059 -0.00182 -0.00011
Tl13 0.00032 0.00323 0.00056
Tl14 -0.00132 -0.00289 0.00076
Tl15 0.00060 0.00016 -0.00022
Tl16 0.00091 0.00137 0.00090

Tl1 moved by -0.00025 0.01500 0.00000; energy -267913.757925
Br1 -0.00268 -0.00086 -0.00182
Br2 -0.00037 -0.00165 -0.00059
Br3 0.00306 -0.00136 -0.00181
Br4 -0.00410 0.01271 0.00222
Br5 0.00196 0.00355 -0.00088
Br6 -0.00043 -0.00304 0.00054
Br7 0.00022 -0.00229 -0.00136
Br8 0.00012 0.00114 0.00003
Br9 -0.00020 0.00127 -0.00004
Br10 0.00013 -0.00074 0.00011
Br11 -0.00042 -0.00219 0.00148
Br12 -0.00133 0.00213 0.00131
Br13 -0.00031 -0.00111 0.00184
Br14 0.00160 0.00099 0.00018
Br15 0.00194 0.00097 0.00021
Br16 0.00262 0.00505 -0.00283
Br17 -0.00154 0.00003 0.00050
Br18 -0.00125 -0.00030 0.00009
Br19 -0.00101 0.00131 -0.00130
Br20 0.00019 0.00288 0.00083
Br21 0.00048 -0.00306 0.00157
Br22 -0.00085 -0.00030 -0.00106
Br23 -0.00122 -0.00281 -0.00007
Br24 -0.00029 0.00423 0.00313
Sc1 0.00164 0.00120 0.00127
Sc2 -0.00021 0.00882 0.00118
Fe1 -0.00241 -0.00317 -0.00356
Fe2 -0.00162 0.00058 -0.00005
Cl1 -0.00037 -0.00252 0.00008
Cl2 0.00084 -0.00036 0.00106
Cl3 -0.00154 -0.00266 -0.00064
Cl4 0.00175 0.00164 -0.00286
Tl1 0.00464 -0.03099 0.00192
Tl2 -0.00024 0.00531 -0.00258
Tl3 -0.00068 0.00254 0.00301
Tl4 0.00093 -0.00216 0.00006
Tl5 -0.00007 -0.00096 0.00025
Tl6 0.00018 0.00110 -0.00017
Tl7 -0.00022 0.00405 -0.00344
Tl8 0.00150 -0.00029 0.00193
Tl9 0.00085 0.00050 0.00259
Tl10 -0.00179 -0.00113 -0.00352
Tl11 -0.00056 0.00135 -0.00060
Tl12 0.00014 -0.00393 -0.00037
Tl13 0.00105 0.00549 -0.00087
Tl14 -0.00093 -0.00333 0.00230
Tl15 -0.00021 0.00016 -0.00115
Tl16 0.00101 0.00226 0.00194

Tl1 moved by 0.00025 -0.01500 0.00000; energy -267913.757993
Br1 -0.00237 -0.00039 -0.00146
Br2 0.00000 0.00097 -0.00103
Br3 0.00281 -0.00066 -0.00169
Br4 0.00426 -0.01069 -0.00187
Br5 -0.00170 -0.00342 0.00191
Br6 -0.00027 0.00211 -0.00046
Br7 -0.00004 -0.00101 -0.00131
Br8 0.00000 -0.00009 0.00004
Br9 -0.00030 0.00058 -0.00017
Br10 -0.00010 -0.00037 -0.00023
Br11 -0.00018 -0.00004 -0.00058
Br12 0.00166 -0.00130 -0.00170
Br13 0.00010 -0.00054 0.00082
Br14 0.00164 0.00096 0.00055
Br15 0.00155 0.00036 0.00023
Br16 -0.00236 -0.00187 0.00471
Br17 -0.00132 0.00009 0.00112
Br18 -0.00128 -0.00021 -0.00089
Br19 -0.00066 0.00107 -0.00129
Br20 0.00187 -0.00105 -0.00021
Br21 0.00040 -0.00071 0.00046
Br22 -0.00047 -0.00021 0.00165
Br23 -0.00111 0.00021 0.00121
Br24 0.00048 -0.00103 -0.00291
Sc1 0.00145 0.00029 0.00217
Sc2 0.00458 -0.00797 -0.00233
Fe1 0.00095 0.00456 0.00170
Fe2 -0.00179 0.00118 -0.00006
Cl1 -0.00223 0.00215 0.00145
Cl2 -0.00075 0.00173 -0.00016
Cl3 0.00013 0.00145 0.00062
Cl4 -0.00136 -0.00400 0.00169
Tl1 -0.00315 0.02660 -0.00054
Tl2 -0.00005 -0.00131 -0.00160
Tl3 -0.00071 0.00133 0.00255
Tl4 0.00077 -0.00130 -0.00074
Tl5 -0.00023 -0.00013 -0.00006
Tl6 0.00012 0.00035 -0.00009
Tl7 -0.00089 -0.00227 -0.00036
Tl8 -0.00160 -0.00167 -0.00258
Tl9 0.00073 -0.00228 -0.00067
Tl10 0.00097 0.00098 0.00286
Tl11 -0.00037 -0.00085 -0.00080
Tl12 0.00050 0.00034 -0.00061
Tl13 -0.00032 0.00084 0.00194
Tl14 -0.00011 -0.00198 -0.00109
Tl15 0.00011 -0.00055 0.00090
Tl16 0.00063 -0.00027 -0.00110

Tl1 moved by -0.00006 -0.00003 0.01500; energy -267913.757993
Br1 -0.00238 -0.00053 -0.00236
Br2 -0.00092 -0.00010 0.00153
Br3 0.00275 -0.00082 -0.00264
Br4 0.00075 0.00221 0.00206
Br5 0.00142 -0.00160 0.00393
Br6 -0.00068 -0.00084 0.00133
Br7 0.00006 -0.00185 -0.00183
Br8 -0.00022 0.00001 -0.00112
Br9 -0.00055 0.00088 -0.00133
Br10 -0.00038 -0.00078 -0.00112
Br11 0.00042 0.00005 0.00116
Br12 -0.00134 0.00070 0.00386
Br13 -0.00010 -0.00026 0.00031
Br14 0.00207 0.00075 -0.00054
Br15 0.00184 0.00083 -0.00145
Br16 -0.00109 -0.00091 0.00774
Br17 -0.00163 -0.00024 -0.00023
Br18 -0.00137 0.00046 -0.00130
Br19 -0.00067 0.00127 -0.00285
Br20 0.00155 0.00140 0.00370
Br21 0.00052 -0.00186 0.00065
Br22 -0.00035 -0.00083 -0.00048
Br23 -0.00093 -0.00185 0.00102
Br24 -0.00009 0.00336 0.00847
Sc1 0.00159 0.00025 0.00358
Sc2 0.00391 0.00208 -0.00689
Fe1 -0.00356 -0.00235 -0.00981
Fe2 -0.00185 0.00091 0.00229
Cl1 -0.00124 -0.00074 0.00146
Cl2 0.00005 0.00093 0.00237
Cl3 -0.00064 -0.00115 0.00064
Cl4 -0.00123 -0.00179 0.00294
Tl1 0.00132 -0.00090 -0.02505
Tl2 -0.00019 0.00219 -0.00327
Tl3 -0.00067 0.00213 0.00327
Tl4 0.00112 -0.00203 0.00344
Tl5 -0.00016 -0.00067 0.00134
Tl6 0.00011 0.00094 0.00086
Tl7 -0.00035 -0.00015 -0.00284
Tl8 0.00037 0.00107 -0.00194
Tl9 0.00054 0.00237 0.00057
Tl10 0.00243 -0.00424 0.00121
Tl11 -0.00043 0.00036 -0.00014
Tl12 -0.00003 -0.00079 0.00276
Tl13 0.00019 0.00254 0.00038
Tl14 -0.00130 -0.00068 0.00047
Tl15 0.00037 -0.00151 0.00203
Tl16 0.00093 0.00182 0.00181

Tl1 moved by 0.00006 0.00003 -0.01500; energy -267913.757970
Br1 -0.00267 -0.00072 -0.00091
Br2 0.00055 -0.00056 -0.00314
Br3 0.00313 -0.00119 -0.00085
Br4 -0.00095 0.00051 -0.00163
Br5 -0.00113 0.00172 -0.00289
Br6 -0.00001 -0.00006 -0.00126
Br7 0.00012 -0.00145 -0.00084
Br8 0.00035 0.00104 0.00119
Br9 0.00004 0.00095 0.00111
Br10 0.00042 -0.00031 0.00099
Br11 -0.00100 -0.00225 -0.00025
Br12 0.00166 0.00012 -0.00424
Br13 -0.00011 -0.00140 0.00235
Br14 0.00116 0.00121 0.00128
Br15 0.00164 0.00050 0.00189
Br16 0.00130 0.00397 -0.00572
Br17 -0.00123 0.00036 0.00186
Br18 -0.00117 -0.00098 0.00049
Br19 -0.00100 0.00111 0.00027
Br20 0.00061 0.00040 -0.00290
Br21 0.00037 -0.00190 0.00139
Br22 -0.00096 0.00032 0.00110
Br23 -0.00141 -0.00072 0.00010
Br24 0.00026 -0.00037 -0.00893
Sc1 0.00150 0.00125 -0.00014
Sc2 0.00053 -0.00135 0.00566
Fe1 0.00200 0.00364 0.00777
Fe2 -0.00157 0.00084 -0.00242
Cl1 -0.00137 0.00039 0.00009
Cl2 0.00003 0.00043 -0.00149
Cl3 -0.00077 -0.00005 -0.00065
Cl4 0.00158 -0.00082 -0.00399
Tl1 0.00060 -0.00347 0.02678
Tl2 -0.00010 0.00181 -0.00092
Tl3 -0.00073 0.00173 0.00230
Tl4 0.00057 -0.00141 -0.00418
Tl5 -0.00014 -0.00041 -0.00115
Tl6 0.00019 0.00050 -0.00112
Tl7 -0.00075 0.00193 -0.00100
Tl8 -0.00051 -0.00302 0.00122
Tl9 0.00105 -0.00421 0.00138
Tl10 -0.00329 0.00421 -0.00184
Tl11 -0.00051 0.00013 -0.00127
Tl12 0.00066 -0.00276 -0.00372
Tl13 0.00054 0.00377 0.00072
Tl14 0.00027 -0.00469 0.00078
Tl15 -0.00046 0.00110 -0.00227
Tl16 0.00071 0.00016 -0.00100

Tl2 moved by 0.01500 -0.00001 0.00000; energy -267913.758069
Br1 -0.00253 -0.00067 -0.00176
Br2 0.00267 0.00240 -0.00229
Br3 0.00295 -0.00102 -0.00182
Br4 0.00116 0.00126 0.00105
Br5 0.00048 -0.00031 0.00050
Br6 -0.00142 -0.00034 0.00116
Br7 0.00003 -0.00162 -0.00145
Br8 0.00005 0.00053 0.00003
Br9 -0.00026 0.00087 -0.00017
Br10 -0.00002 -0.00053 -0.00018
Br11 -0.00022 -0.00102 0.00047
Br12 -0.00017 0.00058 -0.00020
Br13 -0.00004 -0.00088 0.00129
Br14 0.00165 0.00102 0.00040
Br15 0.00171 0.00066 0.00015
Br16 0.00008 0.00160 0.00056
Br17 -0.00145 0.00017 0.00063
Br18 -0.00143 -0.00044 -0.00055
Br19 -0.00079 0.00121 -0.00137
Br20 0.00120 0.00078 0.00028
Br21 0.00053 -0.00191 0.00101
Br22 -0.00059 -0.00022 0.00029
Br23 -0.00138 -0.00120 0.00009
Br24 -0.00004 0.00162 0.00022
Sc1 0.00157 0.00077 0.00188
Sc2 0.00886 -0.00137 -0.00104
Fe1 -0.00373 0.00178 0.00002
Fe2 -0.00165 0.00079 0.00008
Cl1 0.00089 -0.00273 0.00557
Cl2 0.00013 0.00046 0.00054
Cl3 -0.00019 0.00091 -0.00243
Cl4 -0.00025 -0.00138 -0.00042
Tl1 0.00139 -0.00238 0.00068
Tl2 -0.01407 0.00048 -0.00614
Tl3 -0.00069 0.00202 0.00312
Tl4 0.00084 -0.00170 -0.00037
Tl5 -0.00015 -0.00051 0.00015
Tl6 0.00013 0.00070 -0.00002
Tl7 0.00434 0.00074 -0.00198
Tl8 -0.00085 -0.00057 -0.00017
Tl9 0.00179 -0.00144 0.00099
Tl10 -0.00019 -0.00013 -0.00052
Tl11 -0.00114 0.00027 -0.00043
Tl12 0.00029 -0.00173 -0.00043
Tl13 0.00029 0.00449 0.00189
Tl14 -0.00099 -0.00277 0.00028
Tl15 -0.00009 -0.00015 0.00001
Tl16 0.00128 0.00091 0.00042

Tl2 moved by -0.01500 0.00001 0.00000; energy -267913.758074
Br1 -0.00253 -0.00059 -0.00152
Br2 -0.00294 -0.00288 0.00064
Br3 0.00293 -0.00100 -0.00167
Br4 -0.00138 0.00148 -0.00064
Br5 -0.00020 0.00046 0.00052
Br6 0.00062 -0.00058 -0.00116
Br7 0.00014 -0.00168 -0.00122
Br8 0.00007 0.00052 0.00003
Br9 -0.00024 0.00097 -0.00005
Br10 0.00006 -0.00057 0.00006
Br11 -0.00038 -0.00119 0.00042
Br12 0.00057 0.00012 -0.00031
Br13 -0.00018 -0.00077 0.00137
Br14 0.00159 0.00093 0.00034
Br15 0.00177 0.00068 0.00028
Br16 0.00030 0.00164 0.00115
Br17 -0.00140 -0.00005 0.00099
Br18 -0.00111 -0.00008 -0.00025
Br19 -0.00088 0.00117 -0.00122
Br20 0.00085 0.00105 0.00035
Br21 0.00035 -0.00185 0.00100
Br22 -0.00072 -0.00028 0.00032
Br23 -0.00098 -0.00140 0.00106
Br24 0.00024 0.00157 0.00008
Sc1 0.00152 0.00072 0.00156
Sc2 -0.00446 0.00200 -0.00008
Fe1 0.00221 -0.00054 -0.00192
Fe2 -0.00176 0.00096 -0.00019
Cl1 -0.00339 0.00224 -0.00388
Cl2 -0.00001 0.00089 0.00035
Cl3 -0.00129 -0.00220 0.00248
Cl4 0.00059 -0.00129 -0.00061
Tl1 0.00032 -0.00221 0.00076
Tl2 0.01374 0.00360 0.00172
Tl3 -0.00072 0.00184 0.00246
Tl4 0.00085 -0.00175 -0.00034
Tl5 -0.00015 -0.00057 0.00004
Tl6 0.00017 0.00075 -0.00023
Tl7 -0.00545 0.00110 -0.00176
Tl8 0.00072 -0.00137 -0.00051
Tl9 -0.00019 -0.00034 0.00093
Tl10 -0.00062 0.00003 -0.00012
Tl11 0.00021 0.00023 -0.00098
Tl12 0.00035 -0.00184 -0.00054
Tl13 0.00049 0.00183 -0.00082
Tl14 -0.00005 -0.00259 0.00093
Tl15 0.00001 -0.00026 -0.00026
Tl16 0.00035 0.00107 0.00041

Tl2 moved by -0.00025 0.01500 0.00000; energy -267913.758055
Br1 -0.00230 -0.00035 -0.00139
Br2 0.00308 0.00334 -0.00219
Br3 0.00280 -0.00062 -0.00143
Br4 -0.00128 0.00167 -0.00090
Br5 0.00019 -0.00221 0.00106
Br6 0.00030 0.00242 -0.00123
Br7 -0.00017 -0.00081 -0.00153
Br8 -0.00002 -0.00002 0.00019
Br9 -0.00033 0.00058 0.00000
Br10 -0.00003 -0.00031 0.00002
Br11 0.00063 0.00355 0.00462
Br12 0.00024 -0.00200 0.00068
Br13 0.00026 -0.00081 0.00087
Br14 0.00167 0.00086 0.00076
Br15 0.00165 0.00035 0.00022
Br16 -0.00073 0.00089 -0.00026
Br17 -0.00135 0.00005 0.00128
Br18 -0.00158 -0.00067 -0.00102
Br19 -0.00074 0.00107 -0.00131
Br20 0.00143 -0.00081 -0.00077
Br21 0.00041 -0.00050 0.00079
Br22 -0.00031 -0.00058 0.00112
Br23 -0.00096 0.00119 -0.00249
Br24 0.00059 0.00045 0.00075
Sc1 0.00146 0.00027 0.00218
Sc2 -0.00084 0.00461 0.00132
Fe1 -0.00002 0.00733 0.00354
Fe2 -0.00176 0.00121 -0.00030
Cl1 -0.00250 0.00187 -0.00089
Cl2 0.00086 -0.00034 0.00024
Cl3 -0.00034 -0.00009 -0.00135
Cl4 0.00079 -0.00337 -0.00174
Tl1 0.00026 0.00102 0.00092
Tl2 -0.00157 -0.01823 -0.00105
Tl3 -0.00063 0.00098 0.00171
Tl4 0.00076 -0.00114 -0.00054
Tl5 -0.00021 -0.00012 -0.00007
Tl6 0.00012 0.00020 -0.00033
Tl7 -0.00072 -0.00405 0.00022
Tl8 -0.00019 0.00286 -0.00165
Tl9 0.00064 -0.00210 -0.00043
Tl10 -0.00090 0.00212 0.00073
Tl11 -0.00007 -0.00160 -0.00226
Tl12 0.00033 -0.00051 -0.00037
Tl13 0.00147 0.00285 0.00461
Tl14 -0.00065 -0.00137 -0.00135
Tl15 -0.00049 -0.00032 0.00075
Tl16 0.00074 0.00119 -0.00175

Tl2 moved by 0.00025 -0.01500 0.00000; energy -267913.757997
Br1 -0.00275 -0.00091 -0.00190
Br2 -0.00326 -0.00375 0.00053
Br3 0.00308 -0.00140 -0.00207
Br4 0.00099 0.00120 0.00130
Br5 0.00009 0.00236 -0.00004
Br6 -0.00101 -0.00338 0.00132
Br7 0.00034 -0.00249 -0.00114
Br8 0.00014 0.00107 -0.00012
Br9 -0.00018 0.00125 -0.00022
Br10 0.00006 -0.00078 -0.00015
Br11 -0.00120 -0.00562 -0.00352
Br12 0.00016 0.00268 -0.00118
Br13 -0.00047 -0.00085 0.00179
Br14 0.00157 0.00110 -0.00003
Br15 0.00183 0.00099 0.00021
Br16 0.00110 0.00236 0.00196
Br17 -0.00151 0.00008 0.00034
Br18 -0.00096 0.00015 0.00021
Br19 -0.00092 0.00132 -0.00128
Br20 0.00062 0.00264 0.00138
Br21 0.00048 -0.00327 0.00124
Br22 -0.00101 0.00007 -0.00052
Br23 -0.00140 -0.00375 0.00352
Br24 -0.00039 0.00275 -0.00044
Sc1 0.00163 0.00124 0.00126
Sc2 0.00532 -0.00380 -0.00252
Fe1 -0.00146 -0.00599 -0.00537
Fe2 -0.00165 0.00054 0.00019
Cl1 -0.00004 -0.00227 0.00251
Cl2 -0.00075 0.00157 0.00062
Cl3 -0.00113 -0.00118 0.00143
Cl4 -0.00043 0.00067 0.00071
Tl1 0.00144 -0.00558 0.00052
Tl2 0.00111 0.02182 -0.00335
Tl3 -0.00077 0.00289 0.00388
Tl4 0.00093 -0.00231 -0.00017
Tl5 -0.00009 -0.00096 0.00026
Tl6 0.00018 0.00125 0.00008
Tl7 -0.00038 0.00579 -0.00405
Tl8 0.00005 -0.00482 0.00100
Tl9 0.00096 0.00026 0.00235
Tl10 0.00009 -0.00222 -0.00139
Tl11 -0.00087 0.00210 0.00085
Tl12 0.00031 -0.00305 -0.00060
Tl13 -0.00075 0.00352 -0.00353
Tl14 -0.00039 -0.00399 0.00254
Tl15 0.00040 -0.00009 -0.00099
Tl16 0.00089 0.00079 0.00257

Tl2 moved by -0.00006 -0.00003 0.01500; energy -267913.757921
Br1 -0.00246 -0.00086 -0.00288
Br2 -0.00105 0.00034 0.00214
Br3 0.00279 -0.00111 -0.00351
Br4 0.00033 0.00238 0.00238
Br5 -0.00003 0.00002 0.00189
Br6 -0.00038 -0.00262 0.00413
Br7 -0.00035 -0.00218 -0.00271
Br8 0.00005 0.00065 -0.00060
Br9 -0.00031 0.00067 -0.00121
Br10 -0.00028 -0.00074 -0.00168
Br11 0.00065 -0.00089 0.00691
Br12 0.00017 0.00153 0.00016
Br13 0.00029 -0.00121 0.00057
Br14 0.00190 0.00153 -0.00066
Br15 0.00144 0.00073 -0.00073
Br16 -0.00006 0.00094 0.00161
Br17 -0.00165 0.00070 -0.00052
Br18 -0.00192 -0.00097 -0.00157
Br19 -0.00039 0.00139 -0.00225
Br20 0.00110 0.00062 0.00076
Br21 0.00055 -0.00228 -0.00020
Br22 -0.00080 0.00053 -0.00046
Br23 -0.00256 -0.00524 0.01184
Br24 0.00006 0.00238 0.00060
Sc1 0.00160 0.00124 0.00405
Sc2 0.00226 -0.00250 -0.01247
Fe1 0.00023 0.00411 -0.00705
Fe2 -0.00171 0.00039 0.00200
Cl1 -0.00089 -0.00041 0.00655
Cl2 0.00109 0.00111 0.00354
Cl3 -0.00019 -0.00046 0.00399
Cl4 -0.00066 -0.00110 0.00182
Tl1 0.00099 -0.00279 -0.00046
Tl2 -0.00403 0.00302 -0.03178
Tl3 -0.00102 0.00301 0.00678
Tl4 0.00093 -0.00183 0.00013
Tl5 -0.00008 -0.00050 0.00112
Tl6 0.00008 0.00098 0.00160
Tl7 -0.00050 0.00344 -0.00387
Tl8 0.00040 -0.00284 -0.00121
Tl9 0.00268 -0.00312 0.00111
Tl10 -0.00034 -0.00004 -0.00090
Tl11 -0.00086 -0.00053 0.00309
Tl12 0.00041 -0.00204 0.00034
Tl13 0.00297 0.00905 0.00289
Tl14 -0.00068 -0.00567 0.00022
Tl15 -0.00075 0.00090 0.00165
Tl16 0.00099 0.00026 0.00284

Tl2 moved by 0.00006 0.00003 -0.01500; energy -267913.757982
Br1 -0.00258 -0.00039 -0.00039
Br2 0.00067 -0.00100 -0.00375
Br3 0.00308 -0.00090 0.00001
Br4 -0.00052 0.00033 -0.00196
Br5 0.00031 0.00012 -0.00088
Br6 -0.00032 0.00170 -0.00407
Br7 0.00053 -0.00111 0.00005
Br8 0.00008 0.00039 0.00067
Br9 -0.00019 0.00117 0.00100
Br10 0.00032 -0.00036 0.00156
Br11 -0.00122 -0.00110 -0.00566
Br12 0.00023 -0.00085 -0.00064
Br13 -0.00050 -0.00044 0.00209
Br14 0.00133 0.00042 0.00140
Br15 0.00204 0.00060 0.00117
Br16 0.00042 0.00231 0.00012
Br17 -0.00120 -0.00059 0.00215
Br18 -0.00061 0.00046 0.00076
Br19 -0.00128 0.00098 -0.00033
Br20 0.00095 0.00120 -0.00013
Br21 0.00034 -0.00149 0.00225
Br22 -0.00052 -0.00103 0.00108
Br23 0.00021 0.00298 -0.01154
Br24 0.00014 0.00080 -0.00031
Sc1 0.00149 0.00025 -0.00060
Sc2 0.00214 0.00329 0.01120
Fe1 -0.00174 -0.00283 0.00506
Fe2 -0.00171 0.00138 -0.00212
Cl1 -0.00157 -0.00009 -0.00480
Cl2 -0.00097 0.00020 -0.00266
Cl3 -0.00130 -0.00084 -0.00390
Cl4 0.00103 -0.00159 -0.00287
Tl1 0.00073 -0.00180 0.00189
Tl2 0.00373 0.00074 0.02794
Tl3 -0.00038 0.00084 -0.00125
Tl4 0.00076 -0.00161 -0.00084
Tl5 -0.00022 -0.00058 -0.00093
Tl6 0.00022 0.00047 -0.00186
Tl7 -0.00060 -0.00165 -0.00001
Tl8 -0.00053 0.00091 0.00051
Tl9 -0.00112 0.00133 0.00085
Tl10 -0.00048 -0.00005 0.00028
Tl11 -0.00008 0.00100 -0.00448
Tl12 0.00023 -0.00152 -0.00132
Tl13 -0.00229 -0.00283 -0.00180
Tl14 -0.00036 0.00036 0.00102
Tl15 0.00065 -0.00130 -0.00190
Tl16 0.00065 0.00172 -0.00204

Tl3 moved by 0.01500 -0.00001 0.00000; energy -267913.758047
Br1 -0.00102 0.00206 0.00165
Br2 -0.00021 -0.00019 -0.00058
Br3 0.00504 -0.00376 -0.00669
Br4 -0.00008 0.00139 0.00018
Br5 0.00014 0.00009 0.00050
Br6 -0.00039 -0.00044 0.00016
Br7 0.00006 -0.00134 -0.00298
Br8 0.00041 0.00013 0.00006
Br9 -0.00058 0.00110 -0.00022
Br10 0.00017 -0.00074 0.00032
Br11 -0.00033 -0.00107 0.00058
Br12 0.00020 0.00028 -0.00020
Br13 -0.00005 -0.00183 0.00142
Br14 0.00332 0.00003 -0.00053
Br15 0.00191 0.00052 0.00026
Br16 0.00024 0.00165 0.00094
Br17 0.00210 0.00369 0.00231
Br18 -0.00152 -0.00038 -0.00046
Br19 -0.00097 0.00116 -0.00098
Br20 0.00099 0.00090 0.00037
Br21 0.00049 -0.00191 0.00101
Br22 -0.00058 -0.00025 0.00028
Br23 -0.00138 -0.00143 0.00016
Br24 -0.00003 0.00163 0.00008
Sc1 0.00690 -0.00007 0.00258
Sc2 0.00222 0.00045 -0.00075
Fe1 -0.00069 0.00053 -0.00110
Fe2 -0.00488 0.00214 -0.00103
Cl1 -0.00130 -0.00020 0.00085
Cl2 0.00011 0.00062 0.00048
Cl3 -0.00069 -0.00064 0.00011
Cl4 0.00004 -0.00150 -0.00041
Tl1 0.00085 -0.00227 0.00074
Tl2 -0.00013 0.00207 -0.00242
Tl3 -0.01638 0.00009 0.00608
Tl4 0.00143 -0.00170 -0.00033
Tl5 -0.00081 -0.00016 -0.00010
Tl6 0.00467 0.00040 0.00019
Tl7 -0.00057 0.00086 -0.00203
Tl8 -0.00006 -0.00093 -0.00039
Tl9 0.00189 -0.00158 0.00094
Tl10 -0.00020 -0.00012 -0.00015
Tl11 -0.00099 0.00023 -0.00091
Tl12 0.00029 -0.00171 -0.00054
Tl13 0.00021 0.00423 -0.00051
Tl14 -0.00104 -0.00277 0.00091
Tl15 -0.00010 -0.00015 -0.00027
Tl16 0.00132 0.00091 0.00042

Tl3 moved by -0.01500 0.00001 0.00000; energy -267913.758068
Br1 -0.00410 -0.00341 -0.00500
Br2 -0.00017 -0.00047 -0.00102
Br3 0.00091 0.00163 0.00306
Br4 -0.00012 0.00130 0.00024
Br5 0.00015 0.00006 0.00051
Br6 -0.00030 -0.00048 -0.00009
Br7 -0.00007 -0.00196 0.00040
Br8 -0.00029 0.00092 0.00001
Br9 0.00007 0.00075 0.00001
Br10 -0.00014 -0.00035 -0.00044
Br11 -0.00026 -0.00114 0.00033
Br12 0.00020 0.00041 -0.00030
Br13 -0.00013 0.00015 0.00124
Br14 -0.00011 0.00200 0.00127
Br15 0.00157 0.00082 0.00018
Br16 0.00013 0.00160 0.00078
Br17 -0.00483 -0.00336 -0.00066
Br18 -0.00102 -0.00012 -0.00035
Br19 -0.00069 0.00121 -0.00161
Br20 0.00106 0.00092 0.00025
Br21 0.00040 -0.00185 0.00105
Br22 -0.00074 -0.00025 0.00033
Br23 -0.00097 -0.00118 0.00094
Br24 0.00023 0.00155 0.00023
Sc1 -0.00382 0.00143 0.00079
Sc2 0.00219 0.00031 -0.00045
Fe1 -0.00082 0.00074 -0.00082
Fe2 0.00145 -0.00042 0.00091
Cl1 -0.00131 -0.00017 0.00069
Cl2 -0.00003 0.00074 0.00040
Cl3 -0.00071 -0.00056 -0.00012
Cl4 0.00032 -0.00120 -0.00062
Tl1 0.00086 -0.00230 0.00069
Tl2 -0.00016 0.00193 -0.00178
Tl3 0.01504 0.00383 -0.00029
Tl4 0.00026 -0.00175 -0.00038
Tl5 0.00051 -0.00093 0.00029
Tl6 -0.00437 0.00109 -0.00053
Tl7 -0.00053 0.00092 -0.00180
Tl8 -0.00007 -0.00101 -0.00029
Tl9 -0.00029 -0.00019 0.00102
Tl10 -0.00061 0.00002 -0.00049
Tl11 0.00006 0.00027 -0.00050
Tl12 0.00035 -0.00185 -0.00044
Tl13 0.00055 0.00209 0.00162
Tl14 0.00000 -0.00259 0.00031
Tl15 0.00002 -0.00026 0.00003
Tl16 0.00031 0.00107 0.00040

Tl3 moved by -0.00025 0.01500 0.00000; energy -267913.758029
Br1 -0.00097 0.00072 0.00056
Br2 -0.00010 -0.00035 -0.00134
Br3 0.00107 0.00122 0.00021
Br4 -0.00008 0.00118 -0.00020
Br5 0.00003 -0.00058 0.00039
Br6 -0.00064 0.00042 0.00018
Br7 0.00070 0.00109 -0.00016
Br8 0.00013 -0.00187 -0.00053
Br9 -0.00027 -0.00134 -0.00090
Br10 0.00080 0.00313 -0.00295
Br11 -0.00035 -0.00085 0.00033
Br12 0.00012 -0.00006 -0.00051
Br13 0.00024 -0.00005 0.00085
Br14 -0.00025 0.00239 0.00164
Br15 0.00216 -0.00114 0.00137
Br16 0.00030 0.00149 0.00087
Br17 0.00279 0.00479 0.00235
Br18 -0.00068 -0.00213 0.00061
Br19 -0.00182 0.00047 -0.00011
Br20 0.00093 0.00060 0.00029
Br21 0.00046 -0.00037 0.00115
Br22 -0.00024 -0.00067 -0.00051
Br23 -0.00093 0.00110 0.00335
Br24 0.00065 0.00028 -0.00055
Sc1 -0.00106 0.00422 0.00071
Sc2 0.00214 -0.00018 -0.00099
Fe1 -0.00083 0.00103 -0.00068
Fe2 -0.00093 0.00779 -0.00507
Cl1 -0.00149 0.00022 0.00047
Cl2 0.00035 0.00076 0.00088
Cl3 -0.00048 -0.00030 -0.00026
Cl4 -0.00006 -0.00156 0.00001
Tl1 0.00073 -0.00169 0.00092
Tl2 -0.00005 0.00105 -0.00102
Tl3 -0.00240 -0.02163 -0.00046
Tl4 0.00028 0.00179 -0.00041
Tl5 -0.00027 0.00308 0.00122
Tl6 -0.00017 -0.00425 -0.00246
Tl7 -0.00056 0.00038 -0.00165
Tl8 -0.00012 -0.00059 -0.00013
Tl9 0.00064 -0.00207 0.00246
Tl10 -0.00096 0.00221 -0.00155
Tl11 -0.00017 -0.00145 0.00063
Tl12 0.00031 -0.00048 -0.00066
Tl13 0.00134 0.00241 -0.00277
Tl14 -0.00060 -0.00121 0.00275
Tl15 -0.00049 -0.00036 -0.00101
Tl16 0.00079 0.00139 0.00265

Tl3 moved by 0.00025 -0.01500 0.00000; energy -267913.757972
Br1 -0.00417 -0.00205 -0.00394
Br2 -0.00027 -0.00030 -0.00027
Br3 0.00486 -0.00326 -0.00378
Br4 -0.00012 0.00152 0.00062
Br5 0.00026 0.00073 0.00062
Br6 -0.00005 -0.00133 -0.00011
Br7 -0.00056 -0.00444 -0.00253
Br8 0.00000 0.00292 0.00059
Br9 -0.00024 0.00316 0.00069
Br10 -0.00076 -0.00411 0.00267
Br11 -0.00024 -0.00136 0.00058
Br12 0.00028 0.00075 0.00002
Br13 -0.00040 -0.00182 0.00186
Br14 0.00336 -0.00021 -0.00089
Br15 0.00132 0.00248 -0.00092
Br16 0.00007 0.00176 0.00085
Br17 -0.00541 -0.00438 -0.00068
Br18 -0.00185 0.00161 -0.00142
Br19 0.00015 0.00190 -0.00247
Br20 0.00111 0.00123 0.00033
Br21 0.00043 -0.00339 0.00089
Br22 -0.00107 0.00017 0.00112
Br23 -0.00144 -0.00366 -0.00213
Br24 -0.00045 0.00292 0.00084
Sc1 0.00420 -0.00266 0.00274
Sc2 0.00228 0.00095 -0.00021
Fe1 -0.00069 0.00024 -0.00124
Fe2 -0.00247 -0.00595 0.00487
Cl1 -0.00112 -0.00059 0.00108
Cl2 -0.00027 0.00060 0.00000
Cl3 -0.00093 -0.00090 0.00025
Cl4 0.00041 -0.00114 -0.00104
Tl1 0.00098 -0.00289 0.00052
Tl2 -0.00023 0.00295 -0.00320
Tl3 0.00084 0.02509 0.00621
Tl4 0.00141 -0.00522 -0.00030
Tl5 -0.00003 -0.00417 -0.00105
Tl6 0.00047 0.00565 0.00221
Tl7 -0.00055 0.00141 -0.00218
Tl8 -0.00002 -0.00134 -0.00055
Tl9 0.00096 0.00022 -0.00051
Tl10 0.00015 -0.00231 0.00092
Tl11 -0.00076 0.00194 -0.00204
Tl12 0.00033 -0.00308 -0.00033
Tl13 -0.00062 0.00396 0.00387
Tl14 -0.00044 -0.00415 -0.00150
Tl15 0.00040 -0.00005 0.00076
Tl16 0.00085 0.00059 -0.00183

Tl3 moved by -0.00006 -0.00003 0.01500; energy -267913.757982
Br1 -0.00171 0.00034 0.00310
Br2 0.00003 -0.00105 -0.00222
Br3 0.00140 -0.00005 0.00400
Br4 -0.00036 0.00071 -0.00082
Br5 0.00014 -0.00012 -0.00008
Br6 0.00000 0.00004 -0.00127
Br7 -0.00008 0.00060 0.00284
Br8 0.00021 0.00054 0.00147
Br9 -0.00028 -0.00036 0.00050
Br10 -0.00070 0.00010 0.00506
Br11 0.00000 -0.00104 -0.00119
Br12 0.00022 0.00054 -0.00145
Br13 -0.00099 -0.00178 0.00436
Br14 0.00121 -0.00012 0.00251
Br15 0.00166 0.00090 0.00063
Br16 -0.00027 0.00139 -0.00009
Br17 -0.00059 -0.00061 0.00363
Br18 -0.00062 -0.00045 0.00171
Br19 -0.00065 0.00185 -0.00057
Br20 0.00130 0.00079 -0.00065
Br21 0.00040 -0.00137 -0.00027
Br22 -0.00045 -0.00099 -0.00047
Br23 -0.00001 0.00313 0.01392
Br24 0.00016 0.00075 0.00056
Sc1 0.00201 0.00296 -0.00952
Sc2 0.00216 -0.00043 0.00163
Fe1 -0.00078 0.00130 0.00110
Fe2 -0.00264 -0.00259 -0.00574
Cl1 -0.00130 0.00005 -0.00089
Cl2 -0.00027 0.00111 -0.00024
Cl3 -0.00073 -0.00028 -0.00122
Cl4 0.00079 -0.00068 -0.00154
Tl1 0.00076 -0.00206 0.00120
Tl2 0.00019 0.00091 0.00194
Tl3 0.00257 -0.00138 -0.02870
Tl4 0.00071 -0.00127 -0.00149
Tl5 -0.00065 0.00129 -0.00089
Tl6 0.00036 -0.00172 -0.00160
Tl7 -0.00046 0.00063 -0.00005
Tl8 -0.00012 -0.00105 0.00074
Tl9 -0.00118 0.00142 0.00101
Tl10 -0.00043 -0.00001 -0.00080
Tl11 -0.00022 0.00053 0.00232
Tl12 0.00025 -0.00146 0.00032
Tl13 -0.00195 -0.00213 0.00244
Tl14 -0.00035 0.00053 0.00009
Tl15 0.00062 -0.00126 0.00163
Tl16 0.00063 0.00187 0.00303

Tl3 moved by 0.00006 0.00003 -0.01500; energy -267913.757900
Br1 -0.00345 -0.00171 -0.00651
Br2 -0.00040 0.00038 0.00061
Br3 0.00463 -0.00211 -0.00772
Br4 0.00016 0.00197 0.00123
Br5 0.00014 0.00026 0.00110
Br6 -0.00069 -0.00095 0.00134
Br7 0.00024 -0.00392 -0.00551
Br8 -0.00009 0.00051 -0.00140
Br9 -0.00023 0.00220 -0.00072
Br10 0.00075 -0.00103 -0.00549
Br11 -0.00059 -0.00118 0.00209
Br12 0.00018 0.00015 0.00095
Br13 0.00082 0.00006 -0.00171
Br14 0.00204 0.00209 -0.00179
Br15 0.00182 0.00043 -0.00020
Br16 0.00064 0.00186 0.00181
Br17 -0.00227 0.00074 -0.00201
Br18 -0.00191 -0.00007 -0.00251
Br19 -0.00102 0.00053 -0.00203
Br20 0.00074 0.00104 0.00127
Br21 0.00049 -0.00239 0.00230
Br22 -0.00086 0.00049 0.00106
Br23 -0.00237 -0.00539 -0.01188
Br24 0.00004 0.00243 -0.00024
Sc1 0.00106 -0.00144 0.01305
Sc2 0.00225 0.00118 -0.00283
Fe1 -0.00073 -0.00001 -0.00301
Fe2 -0.00078 0.00436 0.00572
Cl1 -0.00131 -0.00041 0.00243
Cl2 0.00035 0.00026 0.00113
Cl3 -0.00067 -0.00092 0.00120
Cl4 -0.00043 -0.00200 0.00050
Tl1 0.00096 -0.00251 0.00023
Tl2 -0.00047 0.00307 -0.00610
Tl3 -0.00392 0.00507 0.03385
Tl4 0.00099 -0.00219 0.00078
Tl5 0.00036 -0.00237 0.00109
Tl6 -0.00006 0.00318 0.00140
Tl7 -0.00065 0.00115 -0.00377
Tl8 -0.00002 -0.00089 -0.00141
Tl9 0.00273 -0.00320 0.00091
Tl10 -0.00038 -0.00008 0.00013
Tl11 -0.00072 -0.00006 -0.00374
Tl12 0.00039 -0.00210 -0.00129
Tl13 0.00264 0.00836 -0.00136
Tl14 -0.00069 -0.00584 0.00111
Tl15 -0.00072 0.00086 -0.00188
Tl16 0.00101 0.00011 -0.00219

Tl4 moved by 0.01500 -0.00001 0.00000; energy -267913.758047
Br1 -0.00227 -0.00056 -0.00159
Br2 -0.00012 -0.00030 -0.00095
Br3 0.00281 -0.00056 -0.00163
Br4 -0.00012 0.00134 0.00023
Br5 0.00014 -0.00002 0.00046
Br6 -0.00035 -0.00038 -0.00001
Br7 0.00017 -0.00151 -0.00110
Br8 0.00546 -0.00082 -0.00112
Br9 0.00009 0.00023 0.00140
Br10 -0.00044 -0.00048 0.00015
Br11 -0.00026 -0.00109 0.00037
Br12 0.00022 0.00026 -0.00029
Br13 -0.00028 -0.00063 0.00136
Br14 0.00254 -0.00496 0.00164
Br15 0.00204 0.00043 -0.00192
Br16 0.00019 0.00164 0.00076
Br17 -0.00210 -0.00035 0.00053
Br18 -0.00079 0.00138 0.00105
Br19 0.00065 0.00314 0.00273
Br20 0.00093 0.00093 0.00025
Br21 0.00046 -0.00158 0.00107
Br22 -0.00071 -0.00027 0.00046
Br23 -0.00129 -0.00119 0.00042
Br24 0.00087 0.00187 -0.00210
Sc1 0.00102 -0.00070 0.00018
Sc2 0.00215 0.00034 -0.00060
Fe1 -0.00074 0.00063 -0.00084
Fe2 0.00699 0.00278 0.00050
Cl1 -0.00132 -0.00015 0.00072
Cl2 0.00002 0.00080 0.00057
Cl3 -0.00067 -0.00058 -0.00007
Cl4 0.00029 -0.00131 -0.00044
Tl1 0.00087 -0.00221 0.00098
Tl2 -0.00015 0.00191 -0.00201
Tl3 -0.00011 0.00136 0.00264
Tl4 -0.01786 0.00204 -0.00165
Tl5 0.00129 0.00059 -0.00025
Tl6 -0.00049 0.00065 -0.00055
Tl7 -0.00055 0.00084 -0.00185
Tl8 -0.00006 -0.00090 -0.00033
Tl9 0.00038 -0.00118 0.00120
Tl10 -0.00048 -0.00062 -0.00148
Tl11 -0.00048 0.00018 -0.00068
Tl12 0.00114 -0.00180 -0.00013
Tl13 0.00043 0.00313 0.00058
Tl14 0.00038 -0.00242 0.00078
Tl15 -0.00067 -0.00057 -0.00024
Tl16 0.00075 0.00068 0.00082

Tl4 moved by -0.01500 0.00001 0.00000; energy -267913.758020
Br1 -0.00277 -0.00070 -0.00169
Br2 -0.00026 -0.00036 -0.00066
Br3 0.00306 -0.00145 -0.00187
Br4 -0.00007 0.00136 0.00018
Br5 0.00014 0.00016 0.00056
Br6 -0.00034 -0.00054 0.00008
Br7 0.00000 -0.00178 -0.00158
Br8 -0.00583 0.00193 0.00128
Br9 -0.00060 0.00163 -0.00164
Br10 0.00048 -0.00060 -0.00026
Br11 -0.00034 -0.00112 0.00054
Br12 0.00018 0.00044 -0.00020
Br13 0.00007 -0.00103 0.00130
Br14 0.00077 0.00675 -0.00090
Br15 0.00152 0.00088 0.00228
Br16 0.00018 0.00161 0.00097
Br17 -0.00078 0.00047 0.00108
Br18 -0.00178 -0.00185 -0.00185
Br19 -0.00235 -0.00081 -0.00539
Br20 0.00111 0.00090 0.00038
Br21 0.00043 -0.00217 0.00097
Br22 -0.00061 -0.00024 0.00016
Br23 -0.00104 -0.00137 0.00071
Br24 -0.00066 0.00132 0.00243
Sc1 0.00210 0.00216 0.00330
Sc2 0.00226 0.00042 -0.00060
Fe1 -0.00077 0.00064 -0.00108
Fe2 -0.01042 -0.00120 -0.00073
Cl1 -0.00129 -0.00021 0.00083
Cl2 0.00006 0.00057 0.00032
Cl3 -0.00073 -0.00063 0.00006
Cl4 0.00006 -0.00139 -0.00059
Tl1 0.00085 -0.00237 0.00043
Tl2 -0.00013 0.00208 -0.00218
Tl3 -0.00129 0.00248 0.00292
Tl4 0.01998 -0.00521 0.00107
Tl5 -0.00161 -0.00162 0.00042
Tl6 0.00080 0.00078 0.00029
Tl7 -0.00055 0.00094 -0.00197
Tl8 -0.00008 -0.00103 -0.00036
Tl9 0.00120 -0.00061 0.00074
Tl10 -0.00030 0.00054 0.00085
Tl11 -0.00046 0.00031 -0.00073
Tl12 -0.00050 -0.00176 -0.00085
Tl13 0.00028 0.00317 0.00050
Tl14 -0.00143 -0.00295 0.00048
Tl15 0.00057 0.00016 -0.00001
Tl16 0.00088 0.00130 0.00001

Tl4 moved by -0.00025 0.01500 0.00000; energy -267913.757914
Br1 -0.00332 -0.00253 -0.00108
Br2 -0.00029 -0.00037 -0.00050
Br3 0.00366 -0.00317 -0.00108
Br4 -0.00011 0.00139 0.00037
Br5 0.00023 0.00076 0.00045
Br6 -0.00012 -0.00112 -0.00001
Br7 -0.00006 -0.00421 -0.00179
Br8 0.00174 0.00403 0.00155
Br9 -0.00164 0.00291 -0.00199
Br10 -0.00016 -0.00162 -0.00115
Br11 -0.00017 -0.00131 0.00026
Br12 0.00025 0.00073 -0.00033
Br13 0.00060 -0.00184 0.00098
Br14 -0.00324 0.01286 -0.00176
Br15 0.00108 0.00258 -0.00050
Br16 0.00000 0.00174 0.00083
Br17 -0.00167 -0.00109 0.00049
Br18 0.00100 0.00547 0.00318
Br19 0.00144 0.00425 0.00225
Br20 0.00123 0.00119 0.00031
Br21 0.00046 -0.00307 0.00050
Br22 -0.00085 -0.00028 0.00137
Br23 -0.00126 -0.00286 0.00125
Br24 -0.00029 0.00417 -0.00247
Sc1 -0.00039 0.00858 -0.00001
Sc2 0.00225 0.00087 -0.00001
Fe1 -0.00067 0.00032 -0.00092
Fe2 -0.00282 -0.00316 0.00271
Cl1 -0.00117 -0.00049 0.00075
Cl2 -0.00019 0.00047 -0.00008
Cl3 -0.00085 -0.00082 0.00009
Cl4 0.00025 -0.00143 -0.00114
Tl1 0.00095 -0.00272 0.00039
Tl2 -0.00011 0.00259 -0.00220
Tl3 -0.00069 0.00545 0.00325
Tl4 0.00464 -0.03303 -0.00257
Tl5 0.00090 -0.00015 -0.00184
Tl6 0.00047 0.00409 0.00155
Tl7 -0.00053 0.00124 -0.00183
Tl8 0.00000 -0.00133 -0.00042
Tl9 0.00077 0.00047 -0.00073
Tl10 -0.00168 -0.00128 0.00251
Tl11 -0.00056 0.00122 -0.00083
Tl12 0.00015 -0.00380 -0.00053
Tl13 0.00090 0.00555 0.00190
Tl14 -0.00093 -0.00345 -0.00122
Tl15 -0.00019 0.00014 0.00091
Tl16 0.00098 0.00210 -0.00089

Tl4 moved by 0.00025 -0.01500 0.00000; energy -267913.757966
Br1 -0.00173 0.00127 -0.00219
Br2 -0.00009 -0.00030 -0.00111
Br3 0.00222 0.00115 -0.00241
Br4 -0.00009 0.00130 0.00004
Br5 0.00005 -0.00061 0.00056
Br6 -0.00057 0.00021 0.00008
Br7 0.00023 0.00090 -0.00088
Br8 -0.00164 -0.00300 -0.00150
Br9 0.00106 -0.00092 0.00165
Br10 0.00018 0.00051 0.00103
Br11 -0.00042 -0.00091 0.00065
Br12 0.00015 -0.00003 -0.00017
Br13 -0.00080 0.00018 0.00168
Br14 0.00686 -0.01157 0.00257
Br15 0.00241 -0.00125 0.00094
Br16 0.00037 0.00151 0.00089
Br17 -0.00119 0.00116 0.00115
Br18 -0.00346 -0.00556 -0.00379
Br19 -0.00321 -0.00194 -0.00499
Br20 0.00082 0.00064 0.00032
Br21 0.00042 -0.00070 0.00154
Br22 -0.00047 -0.00022 -0.00076
Br23 -0.00108 0.00027 -0.00012
Br24 0.00048 -0.00097 0.00285
Sc1 0.00345 -0.00700 0.00342
Sc2 0.00217 -0.00011 -0.00118
Fe1 -0.00085 0.00096 -0.00100
Fe2 -0.00055 0.00503 -0.00289
Cl1 -0.00144 0.00013 0.00080
Cl2 0.00028 0.00090 0.00096
Cl3 -0.00055 -0.00038 -0.00010
Cl4 0.00010 -0.00126 0.00010
Tl1 0.00076 -0.00186 0.00102
Tl2 -0.00017 0.00141 -0.00198
Tl3 -0.00072 -0.00159 0.00231
Tl4 -0.00322 0.02966 0.00185
Tl5 -0.00118 -0.00096 0.00202
Tl6 -0.00017 -0.00265 -0.00183
Tl7 -0.00057 0.00055 -0.00199
Tl8 -0.00013 -0.00061 -0.00026
Tl9 0.00081 -0.00225 0.00269
Tl10 0.00085 0.00114 -0.00313
Tl11 -0.00038 -0.00072 -0.00059
Tl12 0.00049 0.00022 -0.00044
Tl13 -0.00017 0.00078 -0.00079
Tl14 -0.00012 -0.00187 0.00244
Tl15 0.00009 -0.00053 -0.00115
Tl16 0.00066 -0.00011 0.00170

Tl4 moved by -0.00006 -0.00003 0.01500; energy -267913.757973
Br1 -0.00262 -0.00019 -0.00099
Br2 0.00000 -0.00002 -0.00182
Br3 0.00293 -0.00061 -0.00105
Br4 -0.00058 0.00159 -0.00072
Br5 0.00041 0.00061 -0.00059
Br6 -0.00029 -0.00025 -0.00047
Br7 0.00040 -0.00140 -0.00012
Br8 -0.00145 0.00221 0.00350
Br9 0.00107 0.00061 0.00412
Br10 -0.00071 -0.00164 0.00059
Br11 0.00010 -0.00087 -0.00060
Br12 0.00051 0.00037 -0.00146
Br13 -0.00020 -0.00114 0.00311
Br14 0.00110 -0.00036 0.00216
Br15 0.00139 0.00023 0.00322
Br16 0.00002 0.00159 -0.00066
Br17 -0.00071 -0.00031 0.00325
Br18 0.00037 0.00148 0.00322
Br19 0.00052 0.00359 0.00563
Br20 0.00087 0.00077 -0.00138
Br21 0.00038 -0.00194 0.00061
Br22 -0.00095 0.00032 -0.00044
Br23 -0.00140 -0.00078 0.00103
Br24 0.00025 -0.00012 0.00909
Sc1 -0.00012 -0.00071 -0.00465
Sc2 0.00218 0.00078 0.00112
Fe1 -0.00058 0.00060 0.00136
Fe2 0.00105 0.00396 -0.00865
Cl1 -0.00111 -0.00037 -0.00002
Cl2 0.00003 0.00019 -0.00049
Cl3 -0.00086 -0.00070 -0.00066
Cl4 0.00025 -0.00200 -0.00137
Tl1 0.00056 -0.00189 0.00454
Tl2 -0.00016 0.00181 -0.00161
Tl3 -0.00068 0.00188 0.00165
Tl4 -0.00036 -0.00382 -0.02677
Tl5 -0.00045 -0.00256 -0.00139
Tl6 -0.00004 0.00195 -0.00094
Tl7 -0.00051 0.00068 -0.00086
Tl8 -0.00005 -0.00083 0.00086
Tl9 0.00105 -0.00415 0.00058
Tl10 -0.00295 0.00368 0.00102
Tl11 -0.00053 0.00016 -0.00016
Tl12 0.00073 -0.00290 0.00269
Tl13 0.00056 0.00379 0.00055
Tl14 0.00027 -0.00466 0.00035
Tl15 -0.00043 0.00105 0.00205
Tl16 0.00073 0.00033 0.00159

Tl4 moved by 0.00006 0.00003 -0.01500; energy -267913.757985
Br1 -0.00243 -0.00106 -0.00229
Br2 -0.00038 -0.00063 0.00021
Br3 0.00295 -0.00141 -0.00245
Br4 0.00038 0.00110 0.00113
Br5 -0.00012 -0.00046 0.00160
Br6 -0.00040 -0.00066 0.00054
Br7 -0.00022 -0.00188 -0.00255
Br8 0.00159 -0.00119 -0.00346
Br9 -0.00164 0.00136 -0.00445
Br10 0.00075 0.00055 -0.00073
Br11 -0.00069 -0.00134 0.00150
Br12 -0.00011 0.00031 0.00097
Br13 -0.00002 -0.00053 -0.00044
Br14 0.00213 0.00234 -0.00144
Br15 0.00219 0.00109 -0.00294
Br16 0.00035 0.00166 0.00237
Br17 -0.00214 0.00042 -0.00162
Br18 -0.00290 -0.00189 -0.00401
Br19 -0.00235 -0.00141 -0.00853
Br20 0.00118 0.00106 0.00200
Br21 0.00051 -0.00181 0.00142
Br22 -0.00036 -0.00083 0.00104
Br23 -0.00094 -0.00179 0.00011
Br24 -0.00007 0.00314 -0.00802
Sc1 0.00323 0.00218 0.00812
Sc2 0.00223 -0.00001 -0.00231
Fe1 -0.00093 0.00068 -0.00327
Fe2 -0.00452 -0.00219 0.00868
Cl1 -0.00149 0.00001 0.00156
Cl2 0.00005 0.00117 0.00137
Cl3 -0.00055 -0.00051 0.00065
Cl4 0.00010 -0.00071 0.00034
Tl1 0.00115 -0.00268 -0.00308
Tl2 -0.00013 0.00218 -0.00258
Tl3 -0.00072 0.00199 0.00392
Tl4 0.00225 0.00053 0.02576
Tl5 0.00015 0.00147 0.00162
Tl6 0.00035 -0.00051 0.00071
Tl7 -0.00060 0.00110 -0.00295
Tl8 -0.00008 -0.00110 -0.00153
Tl9 0.00054 0.00231 0.00135
Tl10 0.00210 -0.00372 -0.00167
Tl11 -0.00041 0.00033 -0.00124
Tl12 -0.00010 -0.00065 -0.00368
Tl13 0.00016 0.00251 0.00052
Tl14 -0.00130 -0.00071 0.00084
Tl15 0.00034 -0.00147 -0.00230
Tl16 0.00091 0.00165 -0.00076

Tl5 moved by 0.01500 -0.00001 0.00000; energy -267913.758040
Br1 -0.00202 -0.00557 -0.00042
Br2 -0.00021 -0.00029 -0.00087
Br3 0.00219 -0.00168 -0.00190
Br4 -0.00006 0.00137 0.00014
Br5 0.00016 -0.00004 0.00048
Br6 -0.00029 -0.00045 -0.00007
Br7 -0.00042 -0.00152 -0.00103
Br8 0.00036 0.00000 0.00156
Br9 0.00419 -0.00032 -0.00110
Br10 0.00010 -0.00044 0.00018
Br11 -0.00030 -0.00101 0.00040
Br12 0.00019 0.00023 -0.00029
Br13 0.00089 0.00055 0.00417
Br14 0.00187 0.00099 0.00040
Br15 0.00220 0.00212 0.00154
Br16 0.00016 0.00178 0.00104
Br17 -0.00156 0.00050 0.00090
Br18 -0.00165 -0.00036 -0.00144
Br19 -0.00100 0.00137 -0.00135
Br20 0.00118 0.00096 0.00043
Br21 0.00028 -0.00178 0.00086
Br22 0.00004 0.00012 -0.00172
Br23 -0.00116 -0.00104 0.00063
Br24 0.00001 0.00157 0.00033
Sc1 0.01220 0.00286 0.00219
Sc2 0.00221 0.00036 -0.00042
Fe1 -0.00083 0.00061 -0.00097
Fe2 -0.00221 -0.00030 -0.00155
Cl1 -0.00122 -0.00015 0.00060
Cl2 0.00006 0.00072 0.00033
Cl3 -0.00074 -0.00058 -0.00003
Cl4 0.00010 -0.00132 -0.00058
Tl1 0.00087 -0.00221 0.00071
Tl2 -0.00014 0.00194 -0.00202
Tl3 -0.00136 0.00179 0.00228
Tl4 0.00231 -0.00068 -0.00063
Tl5 -0.01796 0.00262 -0.00126
Tl6 0.00075 0.00015 -0.00025
Tl7 -0.00056 0.00078 -0.00180
Tl8 -0.00007 -0.00087 0.00002
Tl9 0.00078 -0.00097 0.00099
Tl10 0.00042 -0.00015 -0.00004
Tl11 -0.00088 -0.00014 -0.00048
Tl12 0.00016 -0.00247 -0.00196
Tl13 -0.00029 0.00284 0.00052
Tl14 -0.00057 -0.00296 0.00104
Tl15 0.00002 -0.00025 -0.00010
Tl16 0.00178 0.00129 0.00059

Tl5 moved by -0.01500 0.00001 0.00000; energy -267913.758047
Br1 -0.00310 0.00445 -0.00285
Br2 -0.00017 -0.00037 -0.00074
Br3 0.00371 -0.00035 -0.00158
Br4 -0.00013 0.00132 0.00027
Br5 0.00013 0.00018 0.00054
Br6 -0.00040 -0.00047 0.00014
Br7 0.00060 -0.00180 -0.00165
Br8 -0.00023 0.00103 -0.00148
Br9 -0.00426 0.00209 0.00080
Br10 -0.00007 -0.00067 -0.00031
Br11 -0.00029 -0.00120 0.00049
Br12 0.00021 0.00046 -0.00021
Br13 -0.00107 -0.00218 -0.00147
Br14 0.00136 0.00096 0.00035
Br15 0.00131 -0.00083 -0.00111
Br16 0.00021 0.00147 0.00068
Br17 -0.00129 -0.00038 0.00073
Br18 -0.00094 -0.00014 0.00069
Br19 -0.00066 0.00101 -0.00124
Br20 0.00088 0.00087 0.00020
Br21 0.00060 -0.00200 0.00117
Br22 -0.00136 -0.00061 0.00230
Br23 -0.00117 -0.00154 0.00050
Br24 0.00019 0.00162 -0.00004
Sc1 -0.00910 -0.00115 0.00140
Sc2 0.00220 0.00040 -0.00077
Fe1 -0.00068 0.00066 -0.00094
Fe2 -0.00123 0.00209 0.00141
Cl1 -0.00139 -0.00021 0.00094
Cl2 0.00003 0.00065 0.00056
Cl3 -0.00066 -0.00062 0.00002
Cl4 0.00025 -0.00138 -0.00046
Tl1 0.00085 -0.00237 0.00073
Tl2 -0.00014 0.00205 -0.00216
Tl3 -0.00004 0.00207 0.00329
Tl4 -0.00059 -0.00282 -0.00005
Tl5 0.01727 -0.00395 0.00134
Tl6 -0.00045 0.00130 0.00000
Tl7 -0.00055 0.00101 -0.00201
Tl8 -0.00007 -0.00106 -0.00067
Tl9 0.00080 -0.00083 0.00096
Tl10 -0.00124 0.00005 -0.00059
Tl11 -0.00006 0.00061 -0.00093
Tl12 0.00044 -0.00111 0.00096
Tl13 0.00102 0.00348 0.00058
Tl14 -0.00047 -0.00238 0.00017
Tl15 -0.00011 -0.00015 -0.00013
Tl16 -0.00013 0.00072 0.00019

Tl5 moved by -0.00025 0.01500 0.00000; energy -267913.757953
Br1 -0.00655 0.01040 -0.00397
Br2 -0.00009 -0.00065 -0.00067
Br3 0.00273 -0.00228 -0.00206
Br4 -0.00023 0.00116 0.00035
Br5 0.00017 0.00047 0.00045
Br6 -0.00022 -0.00075 -0.00010
Br7 0.00001 -0.00296 -0.00270
Br8 -0.00133 0.00188 -0.00189
Br9 0.00135 0.00473 0.00151
Br10 -0.00013 -0.00309 -0.00061
Br11 -0.00009 -0.00175 0.00040
Br12 0.00031 0.00106 -0.00026
Br13 0.00173 0.00209 0.00422
Br14 0.00087 -0.00080 0.00092
Br15 0.00389 0.00552 0.00336
Br16 -0.00003 0.00136 0.00034
Br17 -0.00079 -0.00204 0.00129
Br18 -0.00180 0.00191 -0.00151
Br19 -0.00018 0.00035 -0.00162
Br20 0.00104 0.00085 -0.00021
Br21 0.00034 -0.00352 0.00171
Br22 -0.00110 0.00213 -0.00171
Br23 -0.00106 -0.00246 0.00001
Br24 -0.00010 0.00175 0.00134
Sc1 -0.00007 -0.00367 0.00563
Sc2 0.00229 0.00010 -0.00059
Fe1 -0.00067 0.00102 -0.00057
Fe2 -0.00351 0.00767 -0.00133
Cl1 -0.00144 -0.00023 0.00111
Cl2 -0.00015 0.00076 0.00040
Cl3 -0.00069 -0.00059 0.00022
Cl4 0.00035 -0.00108 -0.00056
Tl1 0.00093 -0.00270 0.00059
Tl2 -0.00011 0.00241 -0.00205
Tl3 -0.00030 0.00556 0.00464
Tl4 0.00192 -0.00130 -0.00235
Tl5 0.00354 -0.02906 -0.00238
Tl6 0.00009 0.00455 0.00053
Tl7 -0.00055 0.00156 -0.00213
Tl8 0.00004 -0.00142 -0.00084
Tl9 0.00067 0.00017 0.00083
Tl10 -0.00037 -0.00201 -0.00021
Tl11 -0.00047 0.00174 -0.00250
Tl12 -0.00083 -0.00290 0.00252
Tl13 0.00009 0.00354 0.00153
Tl14 -0.00039 -0.00161 -0.00086
Tl15 0.00057 0.00208 0.00125
Tl16 0.00032 0.00009 -0.00148

Tl5 moved by 0.00025 -0.01500 0.00000; energy -267913.757970
Br1 0.00116 -0.01102 0.00062
Br2 -0.00029 -0.00001 -0.00094
Br3 0.00315 0.00031 -0.00145
Br4 0.00004 0.00153 0.00006
Br5 0.00012 -0.00033 0.00057
Br6 -0.00047 -0.00016 0.00017
Br7 0.00017 -0.00032 0.00002
Br8 0.00153 -0.00098 0.00208
Br9 -0.00182 -0.00286 -0.00171
Br10 0.00017 0.00200 0.00049
Br11 -0.00051 -0.00046 0.00050
Br12 0.00009 -0.00037 -0.00023
Br13 -0.00185 -0.00367 -0.00142
Br14 0.00238 0.00275 -0.00019
Br15 -0.00048 -0.00460 -0.00309
Br16 0.00041 0.00189 0.00137
Br17 -0.00207 0.00217 0.00032
Br18 -0.00074 -0.00241 0.00070
Br19 -0.00149 0.00203 -0.00096
Br20 0.00100 0.00097 0.00083
Br21 0.00055 -0.00023 0.00034
Br22 -0.00021 -0.00262 0.00223
Br23 -0.00127 -0.00011 0.00111
Br24 0.00030 0.00143 -0.00105
Sc1 0.00310 0.00503 -0.00212
Sc2 0.00212 0.00065 -0.00061
Fe1 -0.00085 0.00026 -0.00135
Fe2 0.00012 -0.00598 0.00125
Cl1 -0.00117 -0.00012 0.00043
Cl2 0.00023 0.00061 0.00049
Cl3 -0.00071 -0.00061 -0.00023
Cl4 0.00000 -0.00162 -0.00048
Tl1 0.00078 -0.00187 0.00085
Tl2 -0.00018 0.00157 -0.00214
Tl3 -0.00109 -0.00170 0.00095
Tl4 -0.00025 -0.00211 0.00166
Tl5 -0.00359 0.02790 0.00258
Tl6 0.00022 -0.00310 -0.00079
Tl7 -0.00055 0.00022 -0.00169
Tl8 -0.00018 -0.00051 0.00019
Tl9 0.00091 -0.00198 0.00112
Tl10 -0.00044 0.00194 -0.00044
Tl11 -0.00047 -0.00127 0.00107
Tl12 0.00148 -0.00061 -0.00351
Tl13 0.00064 0.00276 -0.00045
Tl14 -0.00065 -0.00374 0.00209
Tl15 -0.00067 -0.00250 -0.00152
Tl16 0.00132 0.00186 0.00229

Tl5 moved by -0.00006 -0.00003 0.01500; energy -267913.758006
Br1 -0.00319 -0.00181 0.00048
Br2 -0.00006 -0.00050 -0.00154
Br3 0.00366 -0.00144 0.00104
Br4 -0.00024 0.00122 -0.00039
Br5 0.00038 0.00019 -0.00055
Br6 0.00007 -0.00027 -0.00107
Br7 -0.00062 -0.00285 -0.00057
Br8 0.00150 0.00035 0.00416
Br9 -0.00205 0.00263 0.00366
Br10 0.00036 -0.00030 0.00105
Br11 -0.00024 -0.00086 -0.00004
Br12 0.00047 0.00078 -0.00140
Br13 0.00077 0.00123 0.00785
Br14 0.00150 0.00133 0.00093
Br15 0.00324 0.00217 0.00326
Br16 0.00021 0.00109 -0.00003
Br17 -0.00154 0.00052 0.00134
Br18 -0.00108 -0.00078 0.00188
Br19 -0.00091 0.00090 0.00035
Br20 0.00107 0.00028 -0.00045
Br21 0.00023 -0.00119 0.00142
Br22 -0.00047 -0.00132 0.00704
Br23 -0.00122 -0.00153 0.00023
Br24 -0.00026 0.00228 -0.00060
Sc1 0.00487 0.00455 -0.00802
Sc2 0.00235 0.00020 0.00232
Fe1 -0.00080 0.00089 0.00051
Fe2 -0.00321 -0.00067 -0.00544
Cl1 -0.00104 0.00011 -0.00032
Cl2 -0.00010 0.00074 -0.00121
Cl3 -0.00123 -0.00026 -0.00105
Cl4 0.00012 -0.00150 -0.00233
Tl1 0.00087 -0.00214 0.00196
Tl2 -0.00009 0.00183 -0.00107
Tl3 -0.00089 0.00305 0.00178
Tl4 0.00051 -0.00366 -0.00188
Tl5 -0.00149 -0.00307 -0.02271
Tl6 0.00016 0.00043 -0.00121
Tl7 -0.00058 0.00070 -0.00137
Tl8 -0.00036 -0.00062 0.00327
Tl9 0.00073 -0.00094 0.00149
Tl10 -0.00013 -0.00141 0.00273
Tl11 -0.00039 -0.00289 -0.00097
Tl12 -0.00205 0.00199 0.00094
Tl13 -0.00018 0.00457 0.00277
Tl14 -0.00057 -0.00332 0.00181
Tl15 0.00005 0.00020 -0.00024
Tl16 0.00181 -0.00091 0.00018

Tl5 moved by 0.00006 0.00003 -0.01500; energy -267913.758002
Br1 -0.00186 0.00053 -0.00374
Br2 -0.00032 -0.00016 -0.00006
Br3 0.00221 -0.00057 -0.00453
Br4 0.00005 0.00148 0.00080
Br5 -0.00009 -0.00004 0.00157
Br6 -0.00076 -0.00065 0.00114
Br7 0.00080 -0.00045 -0.00209
Br8 -0.00132 0.00058 -0.00399
Br9 0.00154 -0.00077 -0.00385
Br10 -0.00032 -0.00081 -0.00118
Br11 -0.00035 -0.00136 0.00094
Br12 -0.00007 -0.00009 0.00091
Br13 -0.00084 -0.00271 -0.00488
Br14 0.00174 0.00062 -0.00019
Br15 0.00024 -0.00093 -0.00282
Br16 0.00016 0.00217 0.00175
Br17 -0.00131 -0.00040 0.00029
Br18 -0.00153 0.00027 -0.00254
Br19 -0.00076 0.00149 -0.00294
Br20 0.00097 0.00155 0.00107
Br21 0.00066 -0.00259 0.00061
Br22 -0.00084 0.00098 -0.00711
Br23 -0.00112 -0.00105 0.00091
Br24 0.00045 0.00092 0.00092
Sc1 -0.00173 -0.00307 0.01131
Sc2 0.00207 0.00057 -0.00352
Fe1 -0.00071 0.00038 -0.00243
Fe2 -0.00023 0.00245 0.00529
Cl1 -0.00157 -0.00048 0.00186
Cl2 0.00018 0.00062 0.00210
Cl3 -0.00017 -0.00095 0.00104
Cl4 0.00023 -0.00120 0.00130
Tl1 0.00084 -0.00245 -0.00053
Tl2 -0.00020 0.00216 -0.00312
Tl3 -0.00051 0.00080 0.00376
Tl4 0.00119 0.00022 0.00113
Tl5 0.00100 0.00184 0.02314
Tl6 0.00014 0.00101 0.00096
Tl7 -0.00053 0.00109 -0.00245
Tl8 0.00022 -0.00131 -0.00397
Tl9 0.00085 -0.00086 0.00044
Tl10 -0.00068 0.00130 -0.00336
Tl11 -0.00055 0.00341 -0.00042
Tl12 0.00272 -0.00561 -0.00191
Tl13 0.00091 0.00175 -0.00168
Tl14 -0.00047 -0.00202 -0.00060
Tl15 -0.00014 -0.00060 0.00002
Tl16 -0.00019 0.00291 0.00067

Tl6 moved by 0.01500 -0.00001 0.00000; energy -267913.758069
Br1 -0.00089 -0.00110 -0.00258
Br2 -0.00015 -0.00036 -0.00077
Br3 0.00645 0.00209 -0.00018
Br4 -0.00011 0.00130 0.00029
Br5 0.00014 0.00003 0.00055
Br6 -0.00038 -0.00040 0.00012
Br7 0.00038 -0.00176 -0.00089
Br8 -0.00022 0.00069 -0.00004
Br9 0.00017 0.00054 -0.00006
Br10 -0.00026 -0.00032 -0.00129
Br11 -0.00035 -0.00106 0.00052
Br12 0.00020 0.00037 -0.00027
Br13 -0.00020 -0.00088 0.00170
Br14 0.00304 0.00362 0.00377
Br15 0.00149 0.00066 0.00015
Br16 0.00024 0.00159 0.00086
Br17 0.00096 -0.00297 -0.00445
Br18 -0.00109 -0.00040 -0.00033
Br19 -0.00078 -0.00007 -0.00102
Br20 0.00088 0.00074 0.00042
Br21 0.00031 -0.00205 0.00073
Br22 -0.00079 -0.00026 0.00027
Br23 -0.00111 -0.00132 0.00054
Br24 0.00016 0.00159 0.00019
Sc1 -0.00215 0.00218 0.00043
Sc2 0.00226 0.00026 -0.00070
Fe1 -0.00075 0.00065 -0.00101
Fe2 0.00265 0.00010 0.00031
Cl1 -0.00129 -0.00008 0.00092
Cl2 0.00008 0.00070 0.00051
Cl3 -0.00071 -0.00056 -0.00005
Cl4 0.00015 -0.00134 -0.00047
Tl1 0.00085 -0.00226 0.00068
Tl2 -0.00016 0.00196 -0.00217
Tl3 0.00382 0.00167 0.00305
Tl4 0.00020 -0.00141 -0.00055
Tl5 0.00045 -0.00059 0.00011
Tl6 -0.01432 -0.00108 0.00333
Tl7 -0.00055 0.00100 -0.00223
Tl8 -0.00008 -0.00095 -0.00030
Tl9 0.00027 -0.00085 0.00080
Tl10 -0.00044 0.00000 -0.00036
Tl11 0.00056 -0.00017 -0.00054
Tl12 0.00051 -0.00187 -0.00028
Tl13 0.00036 0.00318 0.00045
Tl14 -0.00004 -0.00275 0.00058
Tl15 -0.00003 0.00106 -0.00141
Tl16 0.00028 0.00089 0.00068

Tl6 moved by -0.01500 0.00001 0.00000; energy -267913.758065
Br1 -0.00414 -0.00021 -0.00070
Br2 -0.00023 -0.00030 -0.00084
Br3 -0.00069 -0.00432 -0.00334
Br4 -0.00008 0.00140 0.00012
Br5 0.00015 0.00012 0.00047
Br6 -0.00032 -0.00051 -0.00005
Br7 -0.00020 -0.00155 -0.00179
Br8 0.00035 0.00034 0.00010
Br9 -0.00067 0.00130 -0.00015
Br10 0.00040 -0.00078 0.00109
Br11 -0.00024 -0.00115 0.00038
Br12 0.00021 0.00032 -0.00023
Br13 -0.00002 -0.00077 0.00096
Br14 0.00027 -0.00157 -0.00296
Br15 0.00199 0.00065 0.00030
Br16 0.00013 0.00166 0.00086
Br17 -0.00390 0.00321 0.00622
Br18 -0.00144 -0.00013 -0.00047
Br19 -0.00091 0.00248 -0.00156
Br20 0.00117 0.00109 0.00020
Br21 0.00059 -0.00169 0.00132
Br22 -0.00052 -0.00024 0.00034
Br23 -0.00122 -0.00126 0.00057
Br24 0.00003 0.00160 0.00011
Sc1 0.00525 -0.00064 0.00302
Sc2 0.00215 0.00051 -0.00049
Fe1 -0.00076 0.00063 -0.00091
Fe2 -0.00605 0.00178 -0.00036
Cl1 -0.00132 -0.00029 0.00062
Cl2 0.00000 0.00066 0.00038
Cl3 -0.00069 -0.00064 0.00003
Cl4 0.00020 -0.00136 -0.00057
Tl1 0.00086 -0.00232 0.00076
Tl2 -0.00012 0.00202 -0.00202
Tl3 -0.00522 0.00215 0.00259
Tl4 0.00149 -0.00203 -0.00016
Tl5 -0.00075 -0.00048 0.00008
Tl6 0.01465 0.00248 -0.00382
Tl7 -0.00055 0.00077 -0.00157
Tl8 -0.00006 -0.00099 -0.00037
Tl9 0.00131 -0.00096 0.00114
Tl10 -0.00037 -0.00009 -0.00028
Tl11 -0.00151 0.00064 -0.00089
Tl12 0.00013 -0.00169 -0.00070
Tl13 0.00036 0.00313 0.00064
Tl14 -0.00100 -0.00259 0.00064
Tl15 -0.00011 -0.00147 0.00114
Tl16 0.00136 0.00111 0.00014

Tl6 moved by -0.00025 0.01500 0.00000; energy -267913.758020
Br1 -0.00389 -0.00046 -0.00032
Br2 -0.00040 0.00013 -0.00124
Br3 0.00682 0.00283 -0.00018
Br4 0.00011 0.00164 -0.00006
Br5 0.00009 -0.00027 0.00026
Br6 -0.00038 -0.00019 -0.00013
Br7 0.00071 0.00162 -0.00284
Br8 0.00008 -0.00155 -0.00068
Br9 -0.00019 -0.00173 -0.00063
Br10 0.00066 0.00195 0.00100
Br11 -0.00064 -0.00019 0.00060
Br12 0.00005 -0.00036 -0.00041
Br13 -0.00116 -0.00167 0.00272
Br14 0.00319 0.00233 0.00253
Br15 0.00236 -0.00101 0.00121
Br16 0.00052 0.00174 0.00128
Br17 -0.00337 0.00232 0.00331
Br18 -0.00086 -0.00220 0.00077
Br19 -0.00071 0.00274 -0.00207
Br20 0.00079 0.00063 0.00085
Br21 0.00068 0.00042 0.00348
Br22 -0.00006 -0.00157 -0.00037
Br23 -0.00119 0.00015 0.00079
Br24 0.00045 0.00118 -0.00066
Sc1 0.00228 0.00934 -0.00452
Sc2 0.00219 0.00091 -0.00015
Fe1 -0.00085 0.00008 -0.00123
Fe2 -0.00431 0.00339 -0.00110
Cl1 -0.00120 -0.00028 0.00013
Cl2 0.00011 0.00050 0.00041
Cl3 -0.00069 -0.00083 -0.00053
Cl4 0.00010 -0.00170 -0.00059
Tl1 0.00079 -0.00192 0.00094
Tl2 -0.00017 0.00147 -0.00184
Tl3 -0.00113 -0.00300 0.00031
Tl4 0.00080 0.00165 0.00090
Tl5 -0.00073 0.00327 -0.00019
Tl6 -0.00131 -0.02139 -0.00350
Tl7 -0.00038 -0.00026 -0.00054
Tl8 -0.00018 -0.00035 -0.00007
Tl9 0.00114 -0.00275 0.00216
Tl10 -0.00046 0.00119 -0.00043
Tl11 -0.00054 -0.00082 0.00097
Tl12 -0.00016 0.00046 -0.00176
Tl13 0.00002 0.00311 -0.00024
Tl14 -0.00059 -0.00244 0.00292
Tl15 0.00092 -0.00095 -0.00378
Tl16 0.00070 0.00284 0.00251

Tl6 moved by 0.00025 -0.01500 0.00000; energy -267913.757997
Br1 -0.00105 -0.00099 -0.00298
Br2 0.00002 -0.00079 -0.00038
Br3 -0.00117 -0.00515 -0.00336
Br4 -0.00031 0.00106 0.00047
Br5 0.00020 0.00042 0.00075
Br6 -0.00031 -0.00073 0.00020
Br7 -0.00053 -0.00504 0.00030
Br8 0.00004 0.00261 0.00074
Br9 -0.00031 0.00357 0.00042
Br10 -0.00060 -0.00300 -0.00111
Br11 0.00005 -0.00202 0.00030
Br12 0.00035 0.00105 -0.00008
Br13 0.00096 0.00001 -0.00008
Br14 0.00013 -0.00031 -0.00170
Br15 0.00112 0.00235 -0.00076
Br16 -0.00015 0.00152 0.00044
Br17 0.00046 -0.00217 -0.00160
Br18 -0.00168 0.00168 -0.00158
Br19 -0.00102 -0.00013 -0.00058
Br20 0.00126 0.00121 -0.00023
Br21 0.00023 -0.00421 -0.00154
Br22 -0.00125 0.00106 0.00098
Br23 -0.00114 -0.00273 0.00033
Br24 -0.00026 0.00201 0.00095
Sc1 0.00078 -0.00794 0.00807
Sc2 0.00222 -0.00014 -0.00104
Fe1 -0.00067 0.00119 -0.00068
Fe2 0.00084 -0.00169 0.00099
Cl1 -0.00141 -0.00009 0.00141
Cl2 -0.00003 0.00086 0.00048
Cl3 -0.00072 -0.00038 0.00052
Cl4 0.00025 -0.00100 -0.00045
Tl1 0.00092 -0.00266 0.00050
Tl2 -0.00011 0.00252 -0.00235
Tl3 -0.00028 0.00690 0.00525
Tl4 0.00090 -0.00507 -0.00159
Tl5 0.00044 -0.00437 0.00038
Tl6 0.00179 0.02320 0.00309
Tl7 -0.00072 0.00203 -0.00326
Tl8 0.00005 -0.00158 -0.00062
Tl9 0.00044 0.00094 -0.00022
Tl10 -0.00035 -0.00128 -0.00020
Tl11 -0.00041 0.00134 -0.00240
Tl12 0.00080 -0.00401 0.00077
Tl13 0.00070 0.00321 0.00133
Tl14 -0.00046 -0.00291 -0.00170
Tl15 -0.00100 0.00049 0.00353
Tl16 0.00094 -0.00084 -0.00173

Tl6 moved by -0.00006 -0.00003 0.01500; energy -267913.757947
Br1 -0.00304 -0.00161 0.00081
Br2 -0.00026 -0.00009 -0.00237
Br3 0.00393 -0.00185 0.00145
Br4 -0.00015 0.00159 -0.00082
Br5 0.00017 0.00028 -0.00053
Br6 -0.00009 -0.00037 -0.00162
Br7 -0.00048 -0.00076 0.00339
Br8 0.00008 -0.00065 0.00054
Br9 -0.00009 0.00087 0.00133
Br10 -0.00002 0.00163 0.00364
Br11 0.00005 -0.00057 -0.00081
Br12 0.00018 0.00014 -0.00088
Br13 0.00009 -0.00015 0.00217
Br14 0.00252 0.00210 0.00466
Br15 0.00243 0.00047 0.00221
Br16 -0.00013 0.00191 0.00031
Br17 -0.00359 0.00172 0.00703
Br18 -0.00131 0.00006 0.00003
Br19 -0.00147 0.00001 0.00130
Br20 0.00161 0.00160 -0.00069
Br21 0.00129 0.00262 0.01258
Br22 -0.00051 -0.00109 0.00070
Br23 -0.00121 -0.00096 -0.00069
Br24 0.00024 0.00085 -0.00060
Sc1 0.00037 -0.00328 -0.00480
Sc2 0.00225 0.00103 0.00185
Fe1 -0.00073 0.00016 0.00078
Fe2 -0.00144 0.00272 -0.00952
Cl1 -0.00113 -0.00084 -0.00078
Cl2 -0.00041 0.00055 -0.00058
Cl3 -0.00093 -0.00121 -0.00119
Cl4 0.00048 -0.00146 -0.00148
Tl1 0.00080 -0.00233 0.00171
Tl2 -0.00004 0.00179 -0.00037
Tl3 -0.00036 -0.00039 0.00125
Tl4 0.00043 -0.00005 -0.00119
Tl5 -0.00028 0.00011 -0.00099
Tl6 0.00377 -0.00238 -0.03028
Tl7 -0.00017 -0.00044 0.00218
Tl8 -0.00016 -0.00079 0.00017
Tl9 0.00106 -0.00027 0.00398
Tl10 -0.00052 0.00015 0.00041
Tl11 -0.00198 0.00209 -0.00061
Tl12 0.00028 -0.00155 -0.00107
Tl13 0.00100 0.00219 0.00221
Tl14 -0.00069 -0.00195 0.00318
Tl15 -0.00278 -0.00585 0.00194
Tl16 0.00092 0.00425 0.00003

Tl6 moved by 0.00006 0.00003 -0.01500; energy -267913.757949
Br1 -0.00202 0.00034 -0.00408
Br2 -0.00011 -0.00057 0.00076
Br3 0.00196 -0.00017 -0.00494
Br4 -0.00005 0.00110 0.00123
Br5 0.00011 -0.00013 0.00156
Br6 -0.00060 -0.00054 0.00170
Br7 0.00065 -0.00268 -0.00578
Br8 0.00005 0.00169 -0.00046
Br9 -0.00041 0.00097 -0.00155
Br10 0.00007 -0.00271 -0.00378
Br11 -0.00064 -0.00165 0.00171
Br12 0.00023 0.00056 0.00038
Br13 -0.00030 -0.00150 0.00050
Br14 0.00081 -0.00004 -0.00381
Br15 0.00104 0.00086 -0.00178
Br16 0.00050 0.00134 0.00140
Br17 0.00057 -0.00144 -0.00517
Br18 -0.00122 -0.00057 -0.00082
Br19 -0.00024 0.00242 -0.00388
Br20 0.00043 0.00022 0.00131
Br21 -0.00035 -0.00671 -0.01138
Br22 -0.00081 0.00059 -0.00010
Br23 -0.00113 -0.00162 0.00183
Br24 -0.00004 0.00234 0.00091
Sc1 0.00271 0.00476 0.00815
Sc2 0.00216 -0.00028 -0.00305
Fe1 -0.00078 0.00113 -0.00270
Fe2 -0.00196 -0.00097 0.00933
Cl1 -0.00148 0.00049 0.00233
Cl2 0.00050 0.00082 0.00147
Cl3 -0.00047 0.00001 0.00118
Cl4 -0.00012 -0.00123 0.00045
Tl1 0.00091 -0.00224 -0.00028
Tl2 -0.00024 0.00220 -0.00383
Tl3 -0.00104 0.00424 0.00425
Tl4 0.00126 -0.00340 0.00046
Tl5 -0.00002 -0.00118 0.00118
Tl6 -0.00349 0.00397 0.03039
Tl7 -0.00094 0.00223 -0.00603
Tl8 0.00002 -0.00115 -0.00084
Tl9 0.00052 -0.00152 -0.00202
Tl10 -0.00030 -0.00025 -0.00106
Tl11 0.00106 -0.00162 -0.00077
Tl12 0.00036 -0.00202 0.00012
Tl13 -0.00027 0.00412 -0.00112
Tl14 -0.00035 -0.00339 -0.00197
Tl15 0.00274 0.00553 -0.00219
Tl16 0.00072 -0.00230 0.00081

Tl7 moved by 0.01500 -0.00001 0.00000; energy -267913.758067
Br1 -0.00253 -0.00058 -0.00163
Br2 0.00275 -0.00397 0.00512
Br3 0.00295 -0.00089 -0.00193
Br4 0.00131 0.00408 -0.00319
Br5 -0.00012 0.00028 0.00051
Br6 -0.00020 -0.00046 -0.00020
Br7 0.00006 -0.00161 -0.00144
Br8 0.00006 0.00049 -0.00001
Br9 -0.00025 0.00096 -0.00011
Br10 -0.00004 -0.00053 -0.00012
Br11 -0.00095 -0.00084 0.00113
Br12 0.00054 0.00003 -0.00025
Br13 -0.00006 -0.00081 0.00124
Br14 0.00159 0.00092 0.00027
Br15 0.00160 0.00050 0.00010
Br16 0.00032 0.00064 0.00071
Br17 -0.00138 0.00002 0.00076
Br18 -0.00129 -0.00025 -0.00047
Br19 -0.00080 0.00115 -0.00128
Br20 0.00075 0.00098 0.00042
Br21 -0.00012 -0.00217 0.00140
Br22 -0.00077 -0.00025 0.00035
Br23 -0.00113 -0.00135 0.00055
Br24 0.00017 0.00160 0.00011
Sc1 0.00159 0.00062 0.00188
Sc2 -0.00168 0.00190 0.00067
Fe1 0.00326 -0.00068 -0.00096
Fe2 -0.00170 0.00089 0.00000
Cl1 0.00133 0.00142 -0.00074
Cl2 -0.00002 0.00057 0.00008
Cl3 0.00066 -0.00021 0.00094
Cl4 0.00039 -0.00149 -0.00057
Tl1 0.00028 -0.00196 0.00092
Tl2 0.00476 0.00189 -0.00207
Tl3 -0.00072 0.00192 0.00288
Tl4 0.00085 -0.00170 -0.00031
Tl5 -0.00015 -0.00054 0.00007
Tl6 0.00015 0.00089 0.00025
Tl7 -0.01395 0.00019 -0.00646
Tl8 0.00050 -0.00108 -0.00036
Tl9 0.00027 -0.00084 0.00112
Tl10 -0.00045 -0.00001 -0.00026
Tl11 0.00078 -0.00006 -0.00094
Tl12 0.00049 -0.00189 -0.00070
Tl13 0.00035 0.00320 0.00065
Tl14 -0.00009 -0.00276 0.00072
Tl15 0.00021 0.00106 0.00100
Tl16 0.00040 0.00077 0.00018

Tl7 moved by -0.01500 0.00001 0.00000; energy -267913.758083
Br1 -0.00252 -0.00068 -0.00165
Br2 -0.00320 0.00344 -0.00688
Br3 0.00293 -0.00113 -0.00156
Br4 -0.00143 -0.00128 0.00352
Br5 0.00041 -0.00014 0.00052
Br6 -0.00048 -0.00046 0.00029
Br7 0.00012 -0.00169 -0.00123
Br8 0.00007 0.00056 0.00008
Br9 -0.00025 0.00088 -0.00010
Br10 0.00008 -0.00057 -0.00001
Br11 0.00037 -0.00136 -0.00016
Br12 -0.00014 0.00066 -0.00025
Br13 -0.00015 -0.00085 0.00142
Br14 0.00165 0.00103 0.00047
Br15 0.00188 0.00083 0.00034
Br16 0.00002 0.00262 0.00100
Br17 -0.00148 0.00011 0.00087
Br18 -0.00124 -0.00027 -0.00033
Br19 -0.00086 0.00123 -0.00131
Br20 0.00129 0.00083 0.00019
Br21 0.00102 -0.00156 0.00060
Br22 -0.00054 -0.00025 0.00026
Br23 -0.00121 -0.00124 0.00060
Br24 0.00003 0.00159 0.00020
Sc1 0.00150 0.00088 0.00156
Sc2 0.00611 -0.00109 -0.00188
Fe1 -0.00476 0.00207 -0.00102
Fe2 -0.00172 0.00087 -0.00011
Cl1 -0.00404 -0.00195 0.00231
Cl2 0.00009 0.00080 0.00081
Cl3 -0.00203 -0.00104 -0.00095
Cl4 -0.00003 -0.00122 -0.00047
Tl1 0.00143 -0.00260 0.00052
Tl2 -0.00504 0.00206 -0.00220
Tl3 -0.00068 0.00193 0.00268
Tl4 0.00085 -0.00174 -0.00040
Tl5 -0.00014 -0.00054 0.00012
Tl6 0.00015 0.00055 -0.00052
Tl7 0.01294 0.00147 0.00290
Tl8 -0.00064 -0.00084 -0.00031
Tl9 0.00131 -0.00097 0.00082
Tl10 -0.00037 -0.00008 -0.00038
Tl11 -0.00173 0.00053 -0.00044
Tl12 0.00016 -0.00167 -0.00028
Tl13 0.00037 0.00312 0.00044
Tl14 -0.00095 -0.00258 0.00049
Tl15 -0.00035 -0.00147 -0.00122
Tl16 0.00124 0.00123 0.00064

Tl7 moved by -0.00025 0.01500 0.00000; energy -267913.758035
Br1 -0.00250 -0.00086 -0.00112
Br2 -0.00260 0.00222 -0.00396
Br3 0.00306 -0.00110 -0.00111
Br4 0.00157 0.00285 -0.00210
Br5 0.00012 -0.00189 0.00127
Br6 0.00039 0.00370 0.00285
Br7 0.00007 -0.00140 -0.00119
Br8 0.00001 0.00023 0.00030
Br9 -0.00039 0.00029 -0.00002
Br10 -0.00030 0.00029 -0.00022
Br11 0.00023 0.00153 -0.00048
Br12 0.00024 -0.00233 0.00037
Br13 -0.00003 -0.00104 0.00138
Br14 0.00185 0.00129 0.00066
Br15 0.00151 0.00039 -0.00031
Br16 0.00045 0.00276 0.00139
Br17 -0.00162 0.00049 0.00121
Br18 -0.00135 -0.00065 -0.00031
Br19 -0.00054 0.00132 -0.00168
Br20 0.00164 -0.00054 -0.00070
Br21 0.00061 0.00053 -0.00225
Br22 -0.00010 -0.00145 0.00088
Br23 -0.00116 0.00021 0.00033
Br24 0.00045 0.00128 0.00091
Sc1 0.00151 0.00132 0.00127
Sc2 0.00290 0.01015 0.00594
Fe1 -0.00333 0.00316 0.00033
Fe2 -0.00178 0.00033 0.00021
Cl1 0.00053 0.00157 -0.00076
Cl2 -0.00110 -0.00039 -0.00099
Cl3 -0.00085 -0.00183 -0.00117
Cl4 0.00071 -0.00340 -0.00186
Tl1 0.00080 0.00087 -0.00032
Tl2 -0.00041 -0.00291 0.00044
Tl3 -0.00073 0.00141 0.00252
Tl4 0.00080 -0.00138 -0.00057
Tl5 -0.00026 0.00013 -0.00010
Tl6 0.00027 -0.00043 -0.00148
Tl7 -0.00089 -0.01956 0.00124
Tl8 -0.00066 0.00250 -0.00019
Tl9 0.00112 -0.00283 -0.00018
Tl10 -0.00044 0.00122 -0.00027
Tl11 -0.00056 -0.00071 -0.00246
Tl12 -0.00011 0.00032 0.00072
Tl13 -0.00010 0.00317 0.00144
Tl14 -0.00063 -0.00248 -0.00162
Tl15 0.00090 -0.00110 0.00334
Tl16 0.00072 0.00278 -0.00155

Tl7 moved by 0.00025 -0.01500 0.00000; energy -267913.758007
Br1 -0.00255 -0.00040 -0.00215
Br2 0.00216 -0.00285 0.00226
Br3 0.00282 -0.00092 -0.00238
Br4 -0.00168 -0.00008 0.00241
Br5 0.00017 0.00205 -0.00024
Br6 -0.00108 -0.00475 -0.00294
Br7 0.00011 -0.00190 -0.00148
Br8 0.00012 0.00082 -0.00023
Br9 -0.00012 0.00155 -0.00020
Br10 0.00033 -0.00138 0.00010
Br11 -0.00080 -0.00370 0.00137
Br12 0.00017 0.00303 -0.00087
Br13 -0.00018 -0.00062 0.00128
Br14 0.00139 0.00066 0.00007
Br15 0.00198 0.00095 0.00075
Br16 -0.00013 0.00070 0.00038
Br17 -0.00124 -0.00036 0.00042
Br18 -0.00118 0.00013 -0.00049
Br19 -0.00113 0.00106 -0.00091
Br20 0.00041 0.00238 0.00131
Br21 0.00031 -0.00431 0.00440
Br22 -0.00121 0.00094 -0.00028
Br23 -0.00117 -0.00278 0.00080
Br24 -0.00025 0.00192 -0.00060
Sc1 0.00158 0.00018 0.00217
Sc2 0.00149 -0.00950 -0.00726
Fe1 0.00177 -0.00193 -0.00224
Fe2 -0.00164 0.00142 -0.00032
Cl1 -0.00330 -0.00217 0.00234
Cl2 0.00120 0.00176 0.00190
Cl3 -0.00049 0.00049 0.00117
Cl4 -0.00037 0.00070 0.00085
Tl1 0.00092 -0.00543 0.00174
Tl2 0.00012 0.00694 -0.00462
Tl3 -0.00067 0.00244 0.00304
Tl4 0.00089 -0.00206 -0.00014
Tl5 -0.00003 -0.00121 0.00029
Tl6 0.00003 0.00186 0.00120
Tl7 -0.00004 0.02163 -0.00483
Tl8 0.00053 -0.00446 -0.00049
Tl9 0.00046 0.00102 0.00212
Tl10 -0.00038 -0.00132 -0.00037
Tl11 -0.00039 0.00123 0.00106
Tl12 0.00075 -0.00388 -0.00168
Tl13 0.00082 0.00316 -0.00035
Tl14 -0.00041 -0.00286 0.00283
Tl15 -0.00099 0.00063 -0.00358
Tl16 0.00092 -0.00078 0.00240

Tl7 moved by -0.00006 -0.00003 0.01500; energy -267913.757892
Br1 -0.00225 0.00002 -0.00293
Br2 0.00179 -0.00181 0.00537
Br3 0.00269 -0.00031 -0.00337
Br4 -0.00060 0.00066 0.00418
Br5 0.00016 0.00125 0.00096
Br6 0.00050 -0.00054 0.00577
Br7 -0.00016 -0.00186 -0.00308
Br8 0.00003 0.00033 -0.00108
Br9 -0.00024 0.00115 -0.00084
Br10 -0.00038 -0.00119 -0.00143
Br11 -0.00061 -0.00326 0.00425
Br12 0.00007 0.00025 0.00139
Br13 0.00043 -0.00067 0.00012
Br14 0.00167 0.00072 -0.00079
Br15 0.00111 -0.00005 -0.00088
Br16 0.00102 0.00246 0.00346
Br17 -0.00142 -0.00012 -0.00081
Br18 -0.00156 -0.00016 -0.00149
Br19 -0.00050 0.00088 -0.00189
Br20 0.00032 0.00105 0.00240
Br21 -0.00022 -0.00760 0.01547
Br22 -0.00083 0.00067 0.00074
Br23 -0.00115 -0.00159 -0.00078
Br24 -0.00004 0.00239 -0.00058
Sc1 0.00148 0.00006 0.00447
Sc2 0.00340 0.00491 -0.00758
Fe1 -0.00101 -0.00131 -0.01068
Fe2 -0.00171 0.00136 0.00185
Cl1 -0.00209 0.00096 0.00472
Cl2 -0.00031 -0.00011 0.00134
Cl3 -0.00015 0.00032 0.00293
Cl4 0.00030 -0.00191 -0.00001
Tl1 0.00131 -0.00384 -0.00019
Tl2 -0.00027 0.00414 -0.00399
Tl3 -0.00081 0.00219 0.00465
Tl4 0.00091 -0.00164 0.00069
Tl5 -0.00004 -0.00076 0.00063
Tl6 -0.00018 0.00208 0.00400
Tl7 -0.00519 0.00403 -0.03602
Tl8 0.00005 -0.00143 -0.00157
Tl9 0.00046 -0.00173 0.00417
Tl10 -0.00033 -0.00025 0.00046
Tl11 0.00121 -0.00185 -0.00062
Tl12 0.00034 -0.00200 -0.00112
Tl13 -0.00052 0.00432 0.00234
Tl14 -0.00028 -0.00345 0.00327
Tl15 0.00290 0.00583 0.00205
Tl16 0.00069 -0.00262 0.00004

Tl7 moved by 0.00006 0.00003 -0.01500; energy -267913.757951
Br1 -0.00280 -0.00126 -0.00035
Br2 -0.00234 0.00132 -0.00723
Br3 0.00318 -0.00170 -0.00013
Br4 0.00049 0.00214 -0.00386
Br5 0.00013 -0.00110 0.00005
Br6 -0.00120 -0.00057 -0.00605
Br7 0.00034 -0.00144 0.00040
Br8 0.00009 0.00071 0.00114
Br9 -0.00027 0.00069 0.00062
Br10 0.00041 0.00008 0.00130
Br11 0.00002 0.00106 -0.00333
Br12 0.00033 0.00045 -0.00188
Br13 -0.00064 -0.00098 0.00253
Br14 0.00156 0.00123 0.00152
Br15 0.00237 0.00138 0.00132
Br16 -0.00068 0.00085 -0.00174
Br17 -0.00143 0.00024 0.00243
Br18 -0.00097 -0.00036 0.00068
Br19 -0.00116 0.00149 -0.00070
Br20 0.00171 0.00077 -0.00176
Br21 0.00118 0.00347 -0.01250
Br22 -0.00049 -0.00117 -0.00013
Br23 -0.00119 -0.00099 0.00190
Br24 0.00024 0.00079 0.00088
Sc1 0.00162 0.00142 -0.00101
Sc2 0.00101 -0.00416 0.00648
Fe1 -0.00048 0.00257 0.00884
Fe2 -0.00171 0.00041 -0.00197
Cl1 -0.00052 -0.00134 -0.00318
Cl2 0.00039 0.00147 -0.00047
Cl3 -0.00126 -0.00155 -0.00295
Cl4 0.00005 -0.00078 -0.00103
Tl1 0.00040 -0.00075 0.00164
Tl2 -0.00001 -0.00016 -0.00013
Tl3 -0.00059 0.00167 0.00092
Tl4 0.00079 -0.00180 -0.00140
Tl5 -0.00025 -0.00032 -0.00045
Tl6 0.00048 -0.00063 -0.00422
Tl7 0.00408 -0.00200 0.03178
Tl8 -0.00018 -0.00050 0.00089
Tl9 0.00112 -0.00006 -0.00225
Tl10 -0.00048 0.00015 -0.00110
Tl11 -0.00212 0.00232 -0.00082
Tl12 0.00030 -0.00157 0.00013
Tl13 0.00126 0.00199 -0.00125
Tl14 -0.00076 -0.00190 -0.00204
Tl15 -0.00294 -0.00615 -0.00230
Tl16 0.00094 0.00457 0.00077

Tl8 moved by 0.01500 -0.00001 0.00000; energy -267913.758036
Br1 -0.00255 -0.00063 -0.00165
Br2 -0.00031 0.00012 -0.00088
Br3 0.00302 -0.00098 -0.00157
Br4 0.00020 0.00132 0.00020
Br5 0.00046 -0.00044 -0.00087
Br6 -0.00092 -0.00033 -0.00026
Br7 0.00013 -0.00163 -0.00125
Br8 0.00008 0.00044 0.00008
Br9 -0.00027 0.00083 -0.00007
Br10 0.00001 -0.00047 -0.00003
Br11 -0.00024 -0.00098 0.00024
Br12 0.00335 -0.00091 0.00076
Br13 -0.00009 -0.00081 0.00144
Br14 0.00166 0.00101 0.00044
Br15 0.00186 0.00071 0.00012
Br16 0.00000 0.00175 0.00094
Br17 -0.00145 0.00010 0.00087
Br18 -0.00135 -0.00026 -0.00033
Br19 -0.00085 0.00132 -0.00145
Br20 0.00145 0.00190 -0.00071
Br21 0.00033 -0.00177 0.00117
Br22 0.00014 0.00003 0.00268
Br23 -0.00117 -0.00102 0.00049
Br24 0.00000 0.00159 -0.00009
Sc1 0.00154 0.00075 0.00156
Sc2 0.01565 0.00246 -0.00073
Fe1 -0.00116 -0.00059 0.00038
Fe2 -0.00177 0.00085 -0.00004
Cl1 -0.00240 -0.00128 0.00095
Cl2 0.00146 0.00236 -0.00312
Cl3 -0.00090 -0.00419 -0.00128
Cl4 -0.00035 -0.00152 0.00073
Tl1 0.00239 -0.00075 0.00115
Tl2 -0.00093 0.00186 -0.00163
Tl3 -0.00070 0.00188 0.00273
Tl4 0.00086 -0.00166 -0.00034
Tl5 -0.00015 -0.00043 -0.00021
Tl6 0.00014 0.00061 -0.00022
Tl7 0.00002 0.00031 -0.00179
Tl8 -0.01861 0.00122 0.00049
Tl9 0.00078 -0.00098 0.00096
Tl10 0.00060 -0.00016 -0.00071
Tl11 -0.00096 -0.00008 -0.00093
Tl12 0.00022 -0.00242 0.00085
Tl13 -0.00041 0.00282 0.00071
Tl14 -0.00057 -0.00296 0.00020
Tl15 -0.00001 -0.00030 -0.00011
Tl16 0.00178 0.00132 0.00016

Tl8 moved by -0.01500 0.00001 0.00000; energy -267913.758040
Br1 -0.00251 -0.00062 -0.00163
Br2 -0.00006 -0.00079 -0.00073
Br3 0.00286 -0.00104 -0.00192
Br4 -0.00041 0.00138 0.00021
Br5 -0.00016 0.00057 0.00187
Br6 0.00022 -0.00060 0.00035
Br7 0.00005 -0.00167 -0.00142
Br8 0.00005 0.00061 -0.00001
Br9 -0.00024 0.00101 -0.00014
Br10 0.00003 -0.00063 -0.00009
Br11 -0.00035 -0.00124 0.00066
Br12 -0.00255 0.00154 -0.00118
Br13 -0.00011 -0.00085 0.00123
Br14 0.00158 0.00094 0.00030
Br15 0.00163 0.00063 0.00031
Br16 0.00038 0.00150 0.00078
Br17 -0.00140 0.00002 0.00076
Br18 -0.00119 -0.00026 -0.00047
Br19 -0.00082 0.00106 -0.00114
Br20 0.00062 -0.00011 0.00134
Br21 0.00055 -0.00200 0.00086
Br22 -0.00146 -0.00053 -0.00205
Br23 -0.00117 -0.00156 0.00064
Br24 0.00020 0.00160 0.00040
Sc1 0.00155 0.00074 0.00187
Sc2 -0.01122 -0.00147 -0.00062
Fe1 -0.00038 0.00189 -0.00227
Fe2 -0.00165 0.00091 -0.00008
Cl1 -0.00018 0.00089 0.00058
Cl2 -0.00130 -0.00093 0.00392
Cl3 -0.00060 0.00311 0.00127
Cl4 0.00061 -0.00115 -0.00182
Tl1 -0.00066 -0.00389 0.00025
Tl2 0.00064 0.00213 -0.00256
Tl3 -0.00070 0.00198 0.00283
Tl4 0.00084 -0.00179 -0.00037
Tl5 -0.00015 -0.00065 0.00037
Tl6 0.00016 0.00084 -0.00004
Tl7 -0.00112 0.00148 -0.00203
Tl8 0.01814 -0.00342 -0.00101
Tl9 0.00080 -0.00083 0.00098
Tl10 -0.00141 0.00006 0.00006
Tl11 0.00003 0.00055 -0.00047
Tl12 0.00038 -0.00115 -0.00180
Tl13 0.00114 0.00350 0.00037
Tl14 -0.00047 -0.00238 0.00102
Tl15 -0.00008 -0.00010 -0.00014
Tl16 -0.00013 0.00070 0.00071

Tl8 moved by -0.00025 0.01500 0.00000; energy -267913.757968
Br1 -0.00256 -0.00059 -0.00180
Br2 0.00040 -0.00230 -0.00122
Br3 0.00281 -0.00105 -0.00207
Br4 -0.00076 -0.00034 -0.00030
Br5 -0.00128 0.00137 0.00213
Br6 -0.00041 -0.00188 0.00131
Br7 0.00020 -0.00189 -0.00117
Br8 0.00008 0.00084 0.00006
Br9 -0.00015 0.00152 -0.00003
Br10 0.00020 -0.00110 -0.00002
Br11 -0.00035 -0.00346 0.00083
Br12 0.00178 0.00425 -0.00187
Br13 -0.00029 -0.00071 0.00138
Br14 0.00148 0.00078 0.00022
Br15 0.00177 0.00061 0.00066
Br16 0.00068 0.00087 0.00122
Br17 -0.00134 -0.00023 0.00071
Br18 -0.00110 0.00006 -0.00034
Br19 -0.00102 0.00094 -0.00086
Br20 0.00266 0.00458 -0.00241
Br21 0.00039 -0.00329 0.00043
Br22 -0.00100 0.00218 0.00310
Br23 -0.00110 -0.00246 0.00117
Br24 -0.00009 0.00160 -0.00105
Sc1 0.00165 0.00044 0.00166
Sc2 0.00017 -0.00414 -0.00451
Fe1 -0.00234 0.00680 0.00025
Fe2 -0.00164 0.00125 -0.00041
Cl1 -0.00208 -0.00178 0.00093
Cl2 0.00217 0.00402 -0.00260
Cl3 -0.00299 0.00850 0.00221
Cl4 -0.00040 0.00101 0.00071
Tl1 0.00227 -0.00159 0.00275
Tl2 0.00028 0.00585 -0.00398
Tl3 -0.00066 0.00230 0.00270
Tl4 0.00091 -0.00208 -0.00022
Tl5 -0.00005 -0.00099 0.00043
Tl6 0.00017 0.00134 0.00006
Tl7 -0.00068 0.00438 -0.00237
Tl8 0.00265 -0.02669 0.00138
Tl9 0.00068 0.00018 0.00106
Tl10 -0.00045 -0.00211 -0.00037
Tl11 -0.00046 0.00179 0.00130
Tl12 -0.00079 -0.00275 -0.00316
Tl13 0.00017 0.00359 -0.00071
Tl14 -0.00040 -0.00167 0.00190
Tl15 0.00048 0.00185 -0.00131
Tl16 0.00033 0.00018 0.00219

Tl8 moved by 0.00025 -0.01500 0.00000; energy -267913.757997
Br1 -0.00250 -0.00066 -0.00147
Br2 -0.00078 0.00164 -0.00038
Br3 0.00307 -0.00097 -0.00142
Br4 0.00057 0.00303 0.00072
Br5 0.00165 -0.00136 -0.00121
Br6 -0.00028 0.00098 -0.00123
Br7 -0.00003 -0.00140 -0.00150
Br8 0.00005 0.00020 0.00001
Br9 -0.00036 0.00031 -0.00019
Br10 -0.00017 0.00001 -0.00011
Br11 -0.00024 0.00126 0.00007
Br12 -0.00136 -0.00354 0.00137
Br13 0.00009 -0.00095 0.00128
Br14 0.00176 0.00117 0.00052
Br15 0.00171 0.00072 -0.00023
Br16 -0.00031 0.00238 0.00049
Br17 -0.00152 0.00035 0.00091
Br18 -0.00144 -0.00057 -0.00047
Br19 -0.00064 0.00144 -0.00173
Br20 -0.00066 -0.00310 0.00318
Br21 0.00050 -0.00046 0.00160
Br22 -0.00031 -0.00270 -0.00241
Br23 -0.00124 -0.00011 -0.00003
Br24 0.00029 0.00159 0.00137
Sc1 0.00144 0.00105 0.00178
Sc2 0.00417 0.00475 0.00324
Fe1 0.00086 -0.00559 -0.00219
Fe2 -0.00178 0.00052 0.00030
Cl1 -0.00054 0.00146 0.00063
Cl2 -0.00197 -0.00259 0.00334
Cl3 0.00128 -0.00914 -0.00215
Cl4 0.00074 -0.00370 -0.00175
Tl1 -0.00059 -0.00296 -0.00134
Tl2 -0.00056 -0.00185 -0.00023
Tl3 -0.00074 0.00155 0.00286
Tl4 0.00078 -0.00136 -0.00049
Tl5 -0.00025 -0.00008 -0.00027
Tl6 0.00013 0.00010 -0.00031
Tl7 -0.00043 -0.00260 -0.00145
Tl8 -0.00258 0.02468 -0.00204
Tl9 0.00090 -0.00199 0.00088
Tl10 -0.00037 0.00204 -0.00026
Tl11 -0.00047 -0.00132 -0.00269
Tl12 0.00144 -0.00076 0.00220
Tl13 0.00056 0.00271 0.00180
Tl14 -0.00064 -0.00368 -0.00070
Tl15 -0.00058 -0.00228 0.00108
Tl16 0.00131 0.00177 -0.00137

Tl8 moved by -0.00006 -0.00003 0.01500; energy -267913.757979
Br1 -0.00201 -0.00092 -0.00278
Br2 -0.00009 -0.00069 -0.00026
Br3 0.00267 -0.00129 -0.00299
Br4 0.00010 0.00100 0.00078
Br5 -0.00108 -0.00040 0.00398
Br6 0.00032 0.00093 0.00062
Br7 -0.00028 -0.00188 -0.00253
Br8 -0.00016 0.00053 -0.00100
Br9 -0.00048 0.00052 -0.00129
Br10 -0.00004 -0.00080 -0.00050
Br11 -0.00063 -0.00140 0.00165
Br12 0.00171 -0.00155 0.00384
Br13 0.00018 -0.00082 -0.00036
Br14 0.00176 0.00106 -0.00026
Br15 0.00166 0.00125 -0.00046
Br16 0.00016 0.00189 0.00256
Br17 -0.00157 0.00021 0.00007
Br18 -0.00124 -0.00007 -0.00220
Br19 -0.00085 0.00168 -0.00217
Br20 -0.00018 -0.00011 0.00331
Br21 0.00068 -0.00267 0.00148
Br22 -0.00070 0.00153 0.01016
Br23 -0.00108 -0.00097 0.00008
Br24 0.00048 0.00089 -0.00063
Sc1 0.00137 0.00065 0.00478
Sc2 -0.00166 -0.00401 -0.01161
Fe1 0.00072 0.00214 -0.00622
Fe2 -0.00166 0.00063 0.00135
Cl1 -0.00226 0.00040 0.00393
Cl2 0.00024 -0.00068 0.00670
Cl3 0.00026 0.00065 0.00289
Cl4 -0.00037 -0.00083 0.00196
Tl1 0.00149 -0.00003 -0.00084
Tl2 0.00003 0.00066 -0.00294
Tl3 -0.00075 0.00214 0.00386
Tl4 0.00086 -0.00180 0.00084
Tl5 0.00020 -0.00105 0.00373
Tl6 0.00019 0.00100 0.00038
Tl7 -0.00058 0.00103 -0.00314
Tl8 0.00064 0.00069 -0.02594
Tl9 0.00085 -0.00090 0.00155
Tl10 -0.00093 0.00137 0.00294
Tl11 -0.00053 0.00376 -0.00111
Tl12 0.00270 -0.00561 0.00070
Tl13 0.00080 0.00150 0.00308
Tl14 -0.00047 -0.00207 0.00181
Tl15 -0.00015 -0.00057 -0.00029
Tl16 -0.00031 0.00298 0.00052

Tl8 moved by 0.00006 0.00003 -0.01500; energy -267913.757991
Br1 -0.00304 -0.00034 -0.00050
Br2 -0.00028 0.00003 -0.00135
Br3 0.00321 -0.00073 -0.00051
Br4 -0.00029 0.00169 -0.00037
Br5 0.00142 0.00044 -0.00304
Br6 -0.00102 -0.00185 -0.00056
Br7 0.00046 -0.00143 -0.00015
Br8 0.00028 0.00052 0.00106
Br9 -0.00003 0.00132 0.00107
Br10 0.00007 -0.00030 0.00038
Br11 0.00004 -0.00082 -0.00075
Br12 -0.00131 0.00227 -0.00435
Br13 -0.00039 -0.00084 0.00302
Br14 0.00147 0.00089 0.00099
Br15 0.00182 0.00009 0.00090
Br16 0.00021 0.00136 -0.00083
Br17 -0.00128 -0.00009 0.00155
Br18 -0.00130 -0.00045 0.00140
Br19 -0.00082 0.00070 -0.00043
Br20 0.00223 0.00185 -0.00268
Br21 0.00021 -0.00111 0.00056
Br22 -0.00059 -0.00186 -0.00874
Br23 -0.00125 -0.00162 0.00104
Br24 -0.00028 0.00230 0.00092
Sc1 0.00172 0.00085 -0.00133
Sc2 0.00614 0.00476 0.01058
Fe1 -0.00225 -0.00085 0.00432
Fe2 -0.00176 0.00112 -0.00146
Cl1 -0.00035 -0.00075 -0.00238
Cl2 0.00000 0.00222 -0.00612
Cl3 -0.00168 -0.00185 -0.00292
Cl4 0.00063 -0.00185 -0.00315
Tl1 0.00022 -0.00454 0.00232
Tl2 -0.00032 0.00332 -0.00122
Tl3 -0.00065 0.00172 0.00171
Tl4 0.00083 -0.00164 -0.00154
Tl5 -0.00049 -0.00004 -0.00351
Tl6 0.00012 0.00045 -0.00063
Tl7 -0.00053 0.00074 -0.00068
Tl8 -0.00098 -0.00285 0.02486
Tl9 0.00074 -0.00090 0.00040
Tl10 0.00012 -0.00148 -0.00359
Tl11 -0.00041 -0.00323 -0.00032
Tl12 -0.00202 0.00199 -0.00168
Tl13 -0.00008 0.00483 -0.00200
Tl14 -0.00057 -0.00328 -0.00059
Tl15 0.00006 0.00017 0.00003
Tl16 0.00193 -0.00098 0.00028

Tl9 moved by 0.01500 -0.00001 0.00000; energy -267913.758062
Br1 -0.00246 -0.00062 -0.00161
Br2 0.00003 -0.00060 -0.00282
Br3 0.00280 -0.00084 -0.00145
Br4 -0.00118 0.00090 0.00029
Br5 -0.00005 0.00027 0.00022
Br6 -0.00043 0.00015 -0.00067
Br7 -0.00001 -0.00130 -0.00080
Br8 -0.00014 0.00072 0.00033
Br9 -0.00023 0.00106 0.00002
Br10 -0.00031 -0.00077 -0.00002
Br11 -0.00065 -0.00138 0.00045
Br12 0.00022 0.00046 -0.00034
Br13 -0.00016 -0.00067 0.00142
Br14 0.00050 0.00050 0.00036
Br15 0.00156 0.00068 0.00026
Br16 0.00029 0.00186 0.00127
Br17 -0.00136 -0.00022 0.00282
Br18 -0.00116 -0.00002 -0.00020
Br19 -0.00074 0.00143 -0.00173
Br20 0.00083 0.00091 0.00027
Br21 0.00040 -0.00204 0.00104
Br22 -0.00070 -0.00021 0.00031
Br23 0.00576 -0.00412 0.00076
Br24 0.00024 0.00386 0.00017
Sc1 0.00187 0.00067 0.00155
Sc2 0.00256 0.00045 -0.00053
Fe1 0.00282 -0.00071 -0.00226
Fe2 0.00191 -0.00040 0.00116
Cl1 -0.00150 0.00001 0.00052
Cl2 -0.00004 0.00083 0.00034
Cl3 -0.00060 -0.00060 0.00001
Cl4 0.00033 -0.00117 -0.00075
Tl1 0.00048 -0.00224 0.00044
Tl2 0.00085 0.00184 -0.00016
Tl3 0.00039 0.00178 0.00080
Tl4 0.00044 -0.00175 -0.00009
Tl5 -0.00016 -0.00066 0.00004
Tl6 -0.00037 0.00106 0.00014
Tl7 -0.00107 0.00122 -0.00224
Tl8 -0.00008 -0.00108 -0.00028
Tl9 -0.01602 0.00131 0.00098
Tl10 -0.00017 -0.00043 -0.00031
Tl11 -0.00055 0.00034 -0.00070
Tl12 0.00041 -0.00196 -0.00049
Tl13 -0.00027 0.00122 0.00062
Tl14 0.00496 -0.00052 0.00063
Tl15 -0.00013 -0.00020 -0.00012
Tl16 0.00086 0.00100 0.00039

Tl9 moved by -0.01500 0.00001 0.00000; energy -267913.758041
Br1 -0.00259 -0.00062 -0.00167
Br2 -0.00048 -0.00001 0.00135
Br3 0.00307 -0.00117 -0.00204
Br4 0.00101 0.00180 0.00015
Br5 0.00034 -0.00013 0.00078
Br6 -0.00025 -0.00105 0.00074
Br7 0.00019 -0.00199 -0.00186
Br8 0.00027 0.00032 -0.00025
Br9 -0.00028 0.00078 -0.00024
Br10 0.00034 -0.00034 -0.00010
Br11 0.00006 -0.00084 0.00045
Br12 0.00018 0.00023 -0.00015
Br13 -0.00006 -0.00098 0.00124
Br14 0.00276 0.00146 0.00035
Br15 0.00192 0.00065 0.00018
Br16 0.00008 0.00139 0.00044
Br17 -0.00156 0.00039 -0.00134
Br18 -0.00136 -0.00049 -0.00060
Br19 -0.00092 0.00094 -0.00086
Br20 0.00122 0.00092 0.00036
Br21 0.00049 -0.00172 0.00100
Br22 -0.00061 -0.00029 0.00030
Br23 -0.00743 0.00132 0.00038
Br24 -0.00006 -0.00062 0.00014
Sc1 0.00123 0.00084 0.00192
Sc2 0.00186 0.00032 -0.00068
Fe1 -0.00434 0.00199 0.00036
Fe2 -0.00534 0.00215 -0.00127
Cl1 -0.00112 -0.00036 0.00103
Cl2 0.00012 0.00054 0.00055
Cl3 -0.00079 -0.00059 -0.00002
Cl4 0.00003 -0.00152 -0.00029
Tl1 0.00123 -0.00234 0.00097
Tl2 -0.00113 0.00212 -0.00397
Tl3 -0.00179 0.00206 0.00470
Tl4 0.00125 -0.00169 -0.00060
Tl5 -0.00014 -0.00042 0.00015
Tl6 0.00067 0.00038 -0.00039
Tl7 -0.00004 0.00056 -0.00158
Tl8 -0.00006 -0.00086 -0.00039
Tl9 0.01702 -0.00310 0.00095
Tl10 -0.00063 0.00031 -0.00033
Tl11 -0.00039 0.00015 -0.00071
Tl12 0.00023 -0.00160 -0.00049
Tl13 0.00097 0.00504 0.00047
Tl14 -0.00598 -0.00470 0.00058
Tl15 0.00003 -0.00020 -0.00013
Tl16 0.00078 0.00098 0.00043

Tl9 moved by -0.00025 0.01500 0.00000; energy -267913.758000
Br1 -0.00192 -0.00121 -0.00276
Br2 -0.00067 0.00053 -0.00069
Br3 0.00275 -0.00111 -0.00268
Br4 -0.00008 0.00176 0.00006
Br5 0.00026 -0.00002 -0.00014
Br6 -0.00011 0.00074 0.00007
Br7 -0.00003 -0.00090 -0.00138
Br8 0.00019 0.00041 0.00072
Br9 -0.00023 -0.00062 -0.00069
Br10 0.00011 0.00048 0.00043
Br11 -0.00023 0.00005 0.00000
Br12 0.00024 -0.00128 0.00033
Br13 -0.00041 -0.00213 0.00160
Br14 0.00167 0.00137 0.00060
Br15 0.00161 0.00046 0.00082
Br16 0.00007 0.00194 0.00029
Br17 -0.00190 0.00090 0.00059
Br18 -0.00121 -0.00228 -0.00004
Br19 -0.00096 0.00146 -0.00073
Br20 0.00085 0.00074 -0.00032
Br21 0.00053 -0.00157 0.00106
Br22 -0.00047 -0.00058 0.00027
Br23 -0.00295 0.00152 0.00046
Br24 0.00120 0.00799 0.00002
Sc1 0.00233 0.00650 0.00499
Sc2 0.00294 0.00631 -0.00404
Fe1 -0.00033 0.00114 0.00081
Fe2 -0.00144 0.00145 -0.00182
Cl1 -0.00160 -0.00035 0.00185
Cl2 -0.00041 -0.00079 0.00019
Cl3 0.00000 -0.00125 0.00115
Cl4 0.00028 -0.00343 -0.00086
Tl1 0.00054 -0.00090 0.00404
Tl2 -0.00071 0.00082 -0.00436
Tl3 -0.00141 0.00079 0.00512
Tl4 0.00057 -0.00037 -0.00361
Tl5 -0.00022 0.00053 0.00006
Tl6 0.00022 -0.00112 0.00049
Tl7 -0.00048 -0.00103 -0.00274
Tl8 -0.00014 0.00012 -0.00033
Tl9 0.00321 -0.02243 0.00125
Tl10 -0.00187 0.00402 -0.00030
Tl11 -0.00038 -0.00029 -0.00073
Tl12 0.00042 -0.00110 -0.00048
Tl13 -0.00102 0.00676 0.00059
Tl14 0.00051 -0.00451 0.00057
Tl15 -0.00014 -0.00076 -0.00013
Tl16 0.00084 0.00126 0.00043

Tl9 moved by 0.00025 -0.01500 0.00000; energy -267913.758029
Br1 -0.00313 -0.00004 -0.00051
Br2 0.00028 -0.00118 -0.00091
Br3 0.00314 -0.00091 -0.00081
Br4 -0.00010 0.00095 0.00037
Br5 0.00003 0.00019 0.00115
Br6 -0.00061 -0.00187 0.00018
Br7 0.00020 -0.00260 -0.00146
Br8 -0.00006 0.00066 -0.00063
Br9 -0.00028 0.00245 0.00049
Br10 -0.00007 -0.00159 -0.00056
Br11 -0.00036 -0.00227 0.00091
Br12 0.00016 0.00196 -0.00083
Br13 0.00020 0.00048 0.00107
Br14 0.00159 0.00060 0.00012
Br15 0.00186 0.00089 -0.00038
Br16 0.00031 0.00132 0.00143
Br17 -0.00097 -0.00077 0.00102
Br18 -0.00132 0.00176 -0.00076
Br19 -0.00069 0.00092 -0.00187
Br20 0.00118 0.00110 0.00095
Br21 0.00036 -0.00220 0.00097
Br22 -0.00084 0.00008 0.00034
Br23 0.00068 -0.00413 0.00067
Br24 -0.00099 -0.00412 0.00029
Sc1 0.00075 -0.00503 -0.00158
Sc2 0.00147 -0.00558 0.00287
Fe1 -0.00118 0.00010 -0.00275
Fe2 -0.00198 0.00027 0.00174
Cl1 -0.00100 -0.00002 -0.00031
Cl2 0.00050 0.00215 0.00069
Cl3 -0.00141 0.00004 -0.00117
Cl4 0.00008 0.00074 -0.00018
Tl1 0.00118 -0.00367 -0.00255
Tl2 0.00043 0.00319 0.00016
Tl3 0.00001 0.00310 0.00046
Tl4 0.00112 -0.00308 0.00285
Tl5 -0.00008 -0.00162 0.00013
Tl6 0.00009 0.00258 -0.00075
Tl7 -0.00062 0.00283 -0.00108
Tl8 0.00001 -0.00205 -0.00034
Tl9 -0.00173 0.02039 0.00068
Tl10 0.00104 -0.00409 -0.00034
Tl11 -0.00056 0.00079 -0.00068
Tl12 0.00022 -0.00246 -0.00049
Tl13 0.00178 -0.00045 0.00050
Tl14 -0.00154 -0.00090 0.00065
Tl15 0.00005 0.00035 -0.00011
Tl16 0.00080 0.00072 0.00039

Tl9 moved by -0.00006 -0.00003 0.01500; energy -267913.758034
Br1 -0.00232 -0.00101 -0.00253
Br2 -0.00321 0.00040 0.00259
Br3 0.00261 -0.00129 -0.00263
Br4 -0.00065 0.00040 0.00046
Br5 0.00014 -0.00104 0.00140
Br6 -0.00093 -0.00252 0.00179
Br7 0.00032 -0.00005 0.00026
Br8 0.00001 0.00161 0.00086
Br9 -0.00033 0.00054 -0.00085
Br10 -0.00042 -0.00128 -0.00170
Br11 0.00015 -0.00036 -0.00117
Br12 0.00028 0.00074 -0.00108
Br13 -0.00071 -0.00147 0.00191
Br14 0.00220 0.00191 0.00040
Br15 0.00140 0.00143 -0.00121
Br16 -0.00066 0.00091 -0.00049
Br17 0.00134 -0.00064 0.00420
Br18 -0.00104 -0.00061 0.00034
Br19 0.00004 0.00190 -0.00268
Br20 0.00132 0.00012 -0.00113
Br21 0.00042 -0.00184 -0.00114
Br22 -0.00065 -0.00024 -0.00060
Br23 -0.00114 -0.00137 0.00325
Br24 0.00006 0.00168 0.00211
Sc1 0.00218 0.00388 0.00368
Sc2 0.00169 -0.00286 0.00145
Fe1 0.00005 0.00425 0.00415
Fe2 -0.00221 -0.00265 0.00512
Cl1 -0.00095 0.00012 -0.00016
Cl2 0.00070 0.00140 0.00094
Cl3 -0.00096 -0.00018 -0.00091
Cl4 -0.00014 -0.00085 0.00015
Tl1 0.00057 -0.00066 0.00030
Tl2 -0.00011 0.00060 -0.00198
Tl3 -0.00074 0.00341 0.00285
Tl4 0.00108 -0.00342 -0.00073
Tl5 -0.00013 -0.00069 0.00062
Tl6 -0.00002 0.00190 0.00286
Tl7 -0.00040 -0.00026 0.00132
Tl8 -0.00008 -0.00088 0.00023
Tl9 0.00102 -0.00053 -0.01988
Tl10 -0.00036 -0.00005 -0.00172
Tl11 -0.00049 0.00017 0.00065
Tl12 0.00034 -0.00179 0.00119
Tl13 0.00050 0.00303 -0.00201
Tl14 -0.00058 -0.00269 -0.00408
Tl15 -0.00003 -0.00020 0.00189
Tl16 0.00082 0.00104 0.00170

Tl9 moved by 0.00006 0.00003 -0.01500; energy -267913.758005
Br1 -0.00273 -0.00024 -0.00076
Br2 0.00263 -0.00097 -0.00399
Br3 0.00326 -0.00072 -0.00087
Br4 0.00051 0.00231 0.00003
Br5 0.00015 0.00118 -0.00038
Br6 0.00022 0.00146 -0.00163
Br7 -0.00016 -0.00340 -0.00301
Br8 0.00011 -0.00057 -0.00080
Br9 -0.00018 0.00129 0.00063
Br10 0.00045 0.00018 0.00158
Br11 -0.00074 -0.00185 0.00207
Br12 0.00012 -0.00005 0.00059
Br13 0.00050 -0.00018 0.00075
Br14 0.00109 0.00006 0.00027
Br15 0.00208 -0.00010 0.00164
Br16 0.00104 0.00233 0.00221
Br17 -0.00441 0.00085 -0.00281
Br18 -0.00150 0.00010 -0.00116
Br19 -0.00170 0.00047 0.00009
Br20 0.00072 0.00171 0.00176
Br21 0.00046 -0.00191 0.00317
Br22 -0.00066 -0.00026 0.00121
Br23 -0.00116 -0.00124 -0.00212
Br24 0.00011 0.00154 -0.00180
Sc1 0.00091 -0.00240 -0.00024
Sc2 0.00273 0.00361 -0.00265
Fe1 -0.00155 -0.00295 -0.00601
Fe2 -0.00120 0.00444 -0.00528
Cl1 -0.00166 -0.00048 0.00171
Cl2 -0.00062 -0.00003 -0.00005
Cl3 -0.00044 -0.00102 0.00091
Cl4 0.00048 -0.00184 -0.00117
Tl1 0.00114 -0.00390 0.00112
Tl2 -0.00017 0.00338 -0.00223
Tl3 -0.00066 0.00043 0.00274
Tl4 0.00062 -0.00001 0.00004
Tl5 -0.00016 -0.00039 -0.00043
Tl6 0.00032 -0.00047 -0.00314
Tl7 -0.00070 0.00203 -0.00511
Tl8 -0.00006 -0.00106 -0.00091
Tl9 0.00088 -0.00118 0.02182
Tl10 -0.00044 -0.00007 0.00108
Tl11 -0.00045 0.00032 -0.00206
Tl12 0.00030 -0.00177 -0.00217
Tl13 0.00023 0.00331 0.00310
Tl14 -0.00049 -0.00268 0.00529
Tl15 -0.00006 -0.00020 -0.00214
Tl16 0.00082 0.00094 -0.00088

Tl10 moved by 0.01500 -0.00001 0.00000; energy -267913.758038
Br1 -0.00256 -0.00078 -0.00140
Br2 0.00013 -0.00052 -0.00112
Br3 0.00336 -0.00092 -0.00203
Br4 -0.00075 0.00151 -0.00005
Br5 0.00067 -0.00096 0.00059
Br6 -0.00003 -0.00046 -0.00012
Br7 0.00042 -0.00172 -0.00119
Br8 0.00044 -0.00051 -0.00040
Br9 0.00009 0.00079 0.00026
Br10 0.00000 -0.00062 -0.00014
Br11 -0.00033 -0.00124 0.00057
Br12 0.00055 0.00022 -0.00054
Br13 0.00223 -0.00187 0.00107
Br14 0.00106 0.00118 0.00056
Br15 0.00148 0.00067 0.00009
Br16 0.00063 0.00179 0.00079
Br17 -0.00112 -0.00001 0.00111
Br18 0.00503 0.00023 -0.00285
Br19 -0.00046 0.00134 -0.00116
Br20 0.00070 0.00092 0.00052
Br21 0.00048 -0.00194 0.00103
Br22 -0.00057 -0.00029 0.00037
Br23 -0.00143 -0.00177 0.00057
Br24 0.00416 -0.00296 -0.00014
Sc1 -0.00388 0.00279 0.00069
Sc2 -0.00394 0.00235 0.00041
Fe1 -0.00052 0.00254 -0.00199
Fe2 -0.00156 0.00229 0.00061
Cl1 -0.00085 -0.00007 0.00106
Cl2 0.00256 0.00075 0.00186
Cl3 -0.00070 -0.00075 -0.00026
Cl4 0.00551 -0.00126 0.00072
Tl1 0.00085 -0.00367 0.00359
Tl2 0.00007 0.00150 -0.00203
Tl3 -0.00049 0.00138 0.00275
Tl4 0.00075 -0.00300 -0.00289
Tl5 0.00069 -0.00049 0.00038
Tl6 0.00012 0.00067 -0.00024
Tl7 -0.00059 0.00086 -0.00183
Tl8 0.00094 -0.00099 -0.00086
Tl9 0.00102 -0.00235 0.00101
Tl10 -0.01796 0.00322 0.00039
Tl11 -0.00038 0.00032 -0.00073
Tl12 0.00024 -0.00185 -0.00054
Tl13 0.00312 0.00420 0.00058
Tl14 0.00007 -0.00148 0.00075
Tl15 0.00000 -0.00017 -0.00016
Tl16 0.00078 0.00115 0.00039

Tl10 moved by -0.01500 0.00001 0.00000; energy -267913.758053
Br1 -0.00249 -0.00047 -0.00187
Br2 -0.00050 -0.00014 -0.00049
Br3 0.00253 -0.00110 -0.00146
Br4 0.00055 0.00118 0.00047
Br5 -0.00040 0.00107 0.00048
Br6 -0.00066 -0.00046 0.00019
Br7 -0.00023 -0.00159 -0.00148
Br8 -0.00032 0.00153 0.00044
Br9 -0.00059 0.00105 -0.00047
Br10 0.00003 -0.00047 0.00001
Br11 -0.00026 -0.00098 0.00034
Br12 -0.00015 0.00047 0.00004
Br13 -0.00243 0.00025 0.00156
Br14 0.00217 0.00077 0.00017
Br15 0.00200 0.00066 0.00034
Br16 -0.00025 0.00147 0.00093
Br17 -0.00173 0.00013 0.00052
Br18 -0.00731 -0.00065 0.00183
Br19 -0.00120 0.00104 -0.00143
Br20 0.00134 0.00090 0.00010
Br21 0.00041 -0.00182 0.00100
Br22 -0.00074 -0.00021 0.00024
Br23 -0.00091 -0.00082 0.00056
Br24 -0.00384 0.00595 0.00044
Sc1 0.00693 -0.00128 0.00274
Sc2 0.00832 -0.00158 -0.00159
Fe1 -0.00100 -0.00125 0.00007
Fe2 -0.00186 -0.00052 -0.00072
Cl1 -0.00175 -0.00030 0.00049
Cl2 -0.00248 0.00065 -0.00095
Cl3 -0.00071 -0.00046 0.00025
Cl4 -0.00494 -0.00134 -0.00157
Tl1 0.00085 -0.00092 -0.00213
Tl2 -0.00035 0.00248 -0.00216
Tl3 -0.00090 0.00248 0.00281
Tl4 0.00093 -0.00046 0.00217
Tl5 -0.00098 -0.00059 -0.00018
Tl6 0.00018 0.00078 -0.00002
Tl7 -0.00051 0.00092 -0.00199
Tl8 -0.00107 -0.00095 0.00019
Tl9 0.00057 0.00055 0.00093
Tl10 0.01662 -0.00335 -0.00100
Tl11 -0.00056 0.00017 -0.00068
Tl12 0.00039 -0.00171 -0.00043
Tl13 -0.00238 0.00215 0.00051
Tl14 -0.00111 -0.00386 0.00046
Tl15 -0.00009 -0.00023 -0.00009
Tl16 0.00086 0.00084 0.00043

Tl10 moved by -0.00025 0.01500 0.00000; energy -267913.758020
Br1 -0.00312 -0.00099 -0.00102
Br2 -0.00018 -0.00137 -0.00006
Br3 0.00307 -0.00188 -0.00068
Br4 -0.00007 0.00046 0.00098
Br5 0.00048 -0.00031 0.00067
Br6 -0.00051 -0.00244 -0.00013
Br7 -0.00016 -0.00343 -0.00125
Br8 0.00001 -0.00010 -0.00090
Br9 -0.00036 0.00217 0.00071
Br10 -0.00005 -0.00139 -0.00033
Br11 -0.00038 -0.00204 0.00075
Br12 0.00007 0.00177 -0.00105
Br13 -0.00308 0.00232 0.00019
Br14 0.00164 0.00020 -0.00045
Br15 0.00171 0.00115 -0.00065
Br16 0.00029 0.00136 0.00155
Br17 -0.00148 -0.00089 0.00003
Br18 0.00042 0.00186 -0.00126
Br19 -0.00073 0.00097 -0.00185
Br20 0.00101 0.00130 0.00137
Br21 0.00040 -0.00255 0.00106
Br22 -0.00084 -0.00025 0.00034
Br23 -0.00113 -0.00426 0.00058
Br24 -0.00342 0.00587 0.00024
Sc1 0.00480 0.00249 -0.00277
Sc2 0.00556 0.00269 0.00493
Fe1 -0.00081 0.00272 -0.00311
Fe2 -0.00174 0.00251 0.00178
Cl1 -0.00109 -0.00115 -0.00039
Cl2 -0.00235 0.00303 0.00024
Cl3 -0.00146 -0.00101 -0.00071
Cl4 0.00150 0.00092 -0.00002
Tl1 0.00007 -0.00332 -0.00354
Tl2 -0.00023 0.00416 -0.00208
Tl3 -0.00077 0.00419 0.00282
Tl4 0.00027 -0.00291 0.00336
Tl5 -0.00027 -0.00251 -0.00127
Tl6 0.00020 0.00196 0.00008
Tl7 -0.00052 0.00216 -0.00210
Tl8 -0.00020 -0.00304 0.00108
Tl9 0.00042 0.00316 0.00099
Tl10 0.00304 -0.02064 0.00165
Tl11 -0.00064 0.00092 -0.00073
Tl12 0.00023 -0.00277 -0.00057
Tl13 -0.00029 0.00622 0.00050
Tl14 -0.00017 0.00133 0.00085
Tl15 -0.00001 0.00033 -0.00019
Tl16 0.00084 0.00100 0.00037

Tl10 moved by 0.00025 -0.01500 0.00000; energy -267913.758021
Br1 -0.00192 -0.00026 -0.00226
Br2 -0.00019 0.00071 -0.00156
Br3 0.00280 -0.00013 -0.00283
Br4 -0.00013 0.00223 -0.00058
Br5 -0.00021 0.00042 0.00040
Br6 -0.00019 0.00153 0.00019
Br7 0.00034 0.00014 -0.00141
Br8 0.00011 0.00112 0.00094
Br9 -0.00015 -0.00034 -0.00093
Br10 0.00008 0.00029 0.00021
Br11 -0.00021 -0.00017 0.00015
Br12 0.00034 -0.00108 0.00056
Br13 0.00278 -0.00379 0.00226
Br14 0.00160 0.00176 0.00120
Br15 0.00177 0.00018 0.00109
Br16 0.00008 0.00189 0.00017
Br17 -0.00137 0.00102 0.00160
Br18 -0.00291 -0.00234 0.00038
Br19 -0.00094 0.00140 -0.00073
Br20 0.00103 0.00053 -0.00075
Br21 0.00049 -0.00121 0.00097
Br22 -0.00047 -0.00025 0.00027
Br23 -0.00121 0.00170 0.00055
Br24 0.00392 -0.00307 0.00005
Sc1 -0.00169 -0.00103 0.00624
Sc2 -0.00111 -0.00197 -0.00614
Fe1 -0.00070 -0.00144 0.00120
Fe2 -0.00167 -0.00075 -0.00190
Cl1 -0.00152 0.00079 0.00194
Cl2 0.00235 -0.00150 0.00082
Cl3 0.00005 -0.00018 0.00071
Cl4 -0.00110 -0.00357 -0.00092
Tl1 0.00164 -0.00123 0.00502
Tl2 -0.00006 -0.00018 -0.00210
Tl3 -0.00062 -0.00035 0.00274
Tl4 0.00143 -0.00051 -0.00411
Tl5 -0.00004 0.00144 0.00147
Tl6 0.00010 -0.00052 -0.00034
Tl7 -0.00059 -0.00038 -0.00171
Tl8 0.00006 0.00111 -0.00177
Tl9 0.00116 -0.00499 0.00095
Tl10 -0.00409 0.02060 -0.00230
Tl11 -0.00029 -0.00044 -0.00068
Tl12 0.00041 -0.00079 -0.00040
Tl13 0.00101 0.00008 0.00058
Tl14 -0.00089 -0.00672 0.00037
Tl15 -0.00008 -0.00074 -0.00005
Tl16 0.00080 0.00098 0.00045

Tl10 moved by -0.00006 -0.00003 0.01500; energy -267913.758020
Br1 -0.00203 0.00021 -0.00289
Br2 -0.00058 0.00016 -0.00027
Br3 0.00239 -0.00013 -0.00327
Br4 0.00005 0.00246 0.00065
Br5 -0.00062 0.00155 0.00088
Br6 -0.00117 -0.00196 0.00106
Br7 0.00084 -0.00015 -0.00047
Br8 0.00017 -0.00158 -0.00061
Br9 -0.00018 0.00058 -0.00173
Br10 -0.00035 -0.00098 -0.00093
Br11 0.00007 -0.00055 -0.00038
Br12 0.00010 0.00062 -0.00206
Br13 0.00190 -0.00378 0.00476
Br14 0.00152 0.00015 0.00082
Br15 0.00158 0.00026 -0.00121
Br16 -0.00001 0.00184 -0.00029
Br17 -0.00106 -0.00028 0.00131
Br18 -0.00415 0.00019 0.00109
Br19 -0.00061 0.00112 -0.00237
Br20 0.00111 0.00138 -0.00121
Br21 0.00045 -0.00185 -0.00007
Br22 -0.00066 -0.00025 -0.00210
Br23 -0.00118 -0.00125 0.00171
Br24 -0.00008 0.00175 0.00255
Sc1 0.00065 -0.00365 0.00703
Sc2 0.00349 0.00567 0.00519
Fe1 -0.00082 -0.00297 0.00164
Fe2 -0.00172 0.00390 0.00225
Cl1 -0.00068 -0.00129 -0.00079
Cl2 -0.00141 0.00242 0.00287
Cl3 -0.00129 -0.00161 -0.00127
Cl4 0.00209 -0.00202 0.00087
Tl1 0.00240 -0.00547 0.00223
Tl2 -0.00034 0.00306 -0.00269
Tl3 -0.00053 0.00070 0.00232
Tl4 -0.00030 0.00107 0.00100
Tl5 0.00012 -0.00041 0.00314
Tl6 0.00011 0.00061 0.00061
Tl7 -0.00049 0.00094 -0.00113
Tl8 -0.00046 -0.00102 0.00293
Tl9 0.00080 -0.00087 -0.00043
Tl10 0.00027 0.00179 -0.02036
Tl11 -0.00049 0.00023 0.00081
Tl12 0.00034 -0.00180 0.00161
Tl13 0.00053 0.00313 -0.00444
Tl14 -0.00056 -0.00275 -0.00230
Tl15 -0.00003 -0.00026 0.00139
Tl16 0.00083 0.00115 0.00254

Tl10 moved by 0.00006 0.00003 -0.01500; energy -267913.758030
Br1 -0.00302 -0.00147 -0.00039
Br2 0.00020 -0.00082 -0.00133
Br3 0.00349 -0.00189 -0.00023
Br4 -0.00025 0.00024 -0.00022
Br5 0.00085 -0.00148 0.00024
Br6 0.00047 0.00103 -0.00098
Br7 -0.00066 -0.00317 -0.00221
Br8 -0.00007 0.00259 0.00062
Br9 -0.00033 0.00126 0.00152
Br10 0.00038 -0.00012 0.00080
Br11 -0.00066 -0.00166 0.00129
Br12 0.00030 0.00007 0.00155
Br13 -0.00219 0.00232 -0.00226
Br14 0.00172 0.00181 -0.00009
Br15 0.00191 0.00108 0.00164
Br16 0.00038 0.00142 0.00201
Br17 -0.00179 0.00040 0.00031
Br18 0.00176 -0.00062 -0.00202
Br19 -0.00106 0.00126 -0.00022
Br20 0.00093 0.00045 0.00183
Br21 0.00044 -0.00192 0.00210
Br22 -0.00065 -0.00025 0.00270
Br23 -0.00115 -0.00134 -0.00058
Br24 0.00033 0.00136 -0.00225
Sc1 0.00246 0.00518 -0.00361
Sc2 0.00096 -0.00486 -0.00636
Fe1 -0.00070 0.00423 -0.00355
Fe2 -0.00170 -0.00216 -0.00237
Cl1 -0.00192 0.00092 0.00234
Cl2 0.00142 -0.00089 -0.00184
Cl3 -0.00011 0.00040 0.00126
Cl4 -0.00161 -0.00058 -0.00178
Tl1 -0.00066 0.00085 -0.00081
Tl2 0.00006 0.00094 -0.00150
Tl3 -0.00087 0.00317 0.00325
Tl4 0.00202 -0.00455 -0.00170
Tl5 -0.00043 -0.00067 -0.00296
Tl6 0.00019 0.00084 -0.00086
Tl7 -0.00061 0.00085 -0.00269
Tl8 0.00032 -0.00091 -0.00360
Tl9 0.00078 -0.00090 0.00237
Tl10 -0.00123 -0.00225 0.01970
Tl11 -0.00044 0.00026 -0.00222
Tl12 0.00030 -0.00176 -0.00258
Tl13 0.00019 0.00318 0.00552
Tl14 -0.00048 -0.00256 0.00351
Tl15 -0.00006 -0.00015 -0.00164
Tl16 0.00081 0.00084 -0.00172

Tl11 moved by 0.01500 -0.00001 0.00000; energy -267913.758057
Br1 -0.00364 -0.00117 -0.00139
Br2 -0.00034 -0.00016 -0.00107
Br3 0.00315 -0.00146 0.00064
Br4 -0.00004 0.00128 0.00027
Br5 0.00017 0.00015 0.00043
Br6 -0.00068 -0.00070 0.00005
Br7 -0.00022 -0.00180 -0.00130
Br8 0.00009 0.00061 0.00014
Br9 -0.00046 0.00117 0.00011
Br10 -0.00006 -0.00023 0.00039
Br11 -0.00051 -0.00066 -0.00009
Br12 0.00000 0.00062 -0.00051
Br13 -0.00010 -0.00059 0.00098
Br14 0.00166 0.00093 0.00036
Br15 0.00183 0.00080 0.00040
Br16 0.00017 0.00172 0.00074
Br17 -0.00154 0.00021 0.00108
Br18 -0.00151 -0.00012 -0.00046
Br19 -0.00083 0.00127 -0.00120
Br20 0.00112 0.00103 0.00011
Br21 0.00546 -0.00385 0.00077
Br22 -0.00023 0.00169 0.00024
Br23 -0.00121 -0.00144 0.00059
Br24 0.00006 0.00166 0.00017
Sc1 0.00516 -0.00055 0.00285
Sc2 0.00657 -0.00124 -0.00207
Fe1 -0.00035 0.00067 -0.00089
Fe2 -0.00136 0.00081 -0.00022
Cl1 -0.00150 -0.00027 -0.00030
Cl2 0.00005 0.00099 0.00085
Cl3 -0.00213 -0.00141 -0.00099
Cl4 -0.00015 -0.00118 -0.00040
Tl1 0.00085 -0.00238 0.00076
Tl2 -0.00081 0.00239 -0.00248
Tl3 -0.00122 0.00222 0.00303
Tl4 0.00084 -0.00182 -0.00041
Tl5 -0.00056 -0.00055 0.00017
Tl6 0.00118 0.00068 -0.00162
Tl7 0.00070 0.00084 -0.00028
Tl8 -0.00056 -0.00097 -0.00039
Tl9 0.00071 -0.00082 0.00095
Tl10 -0.00031 -0.00022 -0.00034
Tl11 -0.01526 0.00253 -0.00059
Tl12 0.00041 -0.00192 -0.00046
Tl13 0.00027 0.00316 0.00053
Tl14 -0.00048 -0.00266 0.00059
Tl15 -0.00052 -0.00193 -0.00012
Tl16 0.00615 0.00268 0.00039

Tl11 moved by -0.01500 0.00001 0.00000; energy -267913.758068
Br1 -0.00142 -0.00009 -0.00187
Br2 -0.00003 -0.00051 -0.00053
Br3 0.00280 -0.00061 -0.00398
Br4 -0.00017 0.00140 0.00014
Br5 0.00012 0.00000 0.00058
Br6 -0.00001 -0.00021 0.00002
Br7 0.00040 -0.00149 -0.00138
Br8 0.00004 0.00044 -0.00007
Br9 -0.00004 0.00068 -0.00034
Br10 0.00010 -0.00086 -0.00052
Br11 -0.00009 -0.00156 0.00100
Br12 0.00041 0.00008 0.00003
Br13 -0.00011 -0.00106 0.00168
Br14 0.00157 0.00102 0.00038
Br15 0.00165 0.00053 0.00003
Br16 0.00021 0.00153 0.00098
Br17 -0.00130 -0.00010 0.00053
Br18 -0.00102 -0.00040 -0.00034
Br19 -0.00083 0.00110 -0.00139
Br20 0.00092 0.00079 0.00051
Br21 -0.00519 0.00026 0.00128
Br22 -0.00109 -0.00224 0.00037
Br23 -0.00113 -0.00114 0.00054
Br24 0.00014 0.00153 0.00013
Sc1 -0.00207 0.00205 0.00060
Sc2 -0.00216 0.00200 0.00087
Fe1 -0.00117 0.00059 -0.00100
Fe2 -0.00206 0.00093 0.00009
Cl1 -0.00103 -0.00013 0.00170
Cl2 0.00004 0.00038 0.00004
Cl3 0.00070 0.00021 0.00096
Cl4 0.00050 -0.00152 -0.00063
Tl1 0.00086 -0.00219 0.00068
Tl2 0.00053 0.00161 -0.00170
Tl3 -0.00018 0.00164 0.00253
Tl4 0.00086 -0.00163 -0.00029
Tl5 0.00026 -0.00053 0.00000
Tl6 -0.00089 0.00079 0.00142
Tl7 -0.00181 0.00097 -0.00361
Tl8 0.00043 -0.00096 -0.00026
Tl9 0.00087 -0.00099 0.00099
Tl10 -0.00050 0.00013 -0.00030
Tl11 0.01486 -0.00202 -0.00085
Tl12 0.00021 -0.00162 -0.00051
Tl13 0.00045 0.00315 0.00056
Tl14 -0.00057 -0.00268 0.00063
Tl15 0.00046 0.00158 -0.00013
Tl16 -0.00453 -0.00082 0.00043

Tl11 moved by -0.00025 0.01500 0.00000; energy -267913.758025
Br1 -0.00252 -0.00010 -0.00121
Br2 -0.00039 -0.00044 0.00008
Br3 0.00239 -0.00004 -0.00219
Br4 0.00052 0.00079 0.00114
Br5 0.00017 -0.00133 0.00093
Br6 -0.00027 0.00069 -0.00039
Br7 0.00018 -0.00059 -0.00071
Br8 0.00009 -0.00080 -0.00031
Br9 -0.00020 0.00067 0.00052
Br10 -0.00013 -0.00119 -0.00097
Br11 -0.00020 -0.00026 0.00040
Br12 0.00032 0.00003 -0.00092
Br13 -0.00028 -0.00059 0.00203
Br14 0.00219 0.00058 -0.00047
Br15 0.00179 -0.00100 0.00050
Br16 -0.00018 0.00041 0.00049
Br17 -0.00158 0.00004 0.00009
Br18 -0.00131 -0.00057 0.00031
Br19 -0.00109 0.00016 -0.00094
Br20 0.00114 -0.00093 -0.00009
Br21 -0.00095 0.00072 0.00096
Br22 0.00052 0.00628 0.00022
Br23 -0.00114 -0.00092 0.00072
Br24 0.00027 0.00121 0.00016
Sc1 0.00175 0.00127 -0.00049
Sc2 0.00234 0.00065 0.00179
Fe1 -0.00019 0.00604 -0.00396
Fe2 -0.00114 0.00546 0.00252
Cl1 -0.00173 0.00126 0.00105
Cl2 -0.00007 0.00096 -0.00029
Cl3 -0.00104 0.00024 -0.00080
Cl4 0.00009 -0.00162 -0.00128
Tl1 0.00078 -0.00119 0.00083
Tl2 -0.00011 0.00013 -0.00285
Tl3 -0.00071 0.00022 0.00307
Tl4 0.00078 -0.00075 -0.00044
Tl5 -0.00052 0.00096 -0.00303
Tl6 -0.00028 -0.00038 0.00174
Tl7 -0.00087 -0.00010 -0.00401
Tl8 -0.00037 0.00058 0.00313
Tl9 0.00089 -0.00144 0.00089
Tl10 -0.00033 0.00064 -0.00034
Tl11 0.00209 -0.02024 0.00127
Tl12 -0.00097 0.00207 -0.00048
Tl13 0.00032 0.00260 0.00051
Tl14 -0.00053 -0.00245 0.00054
Tl15 -0.00139 0.00312 0.00011
Tl16 0.00187 -0.00082 0.00017

Tl11 moved by 0.00025 -0.01500 0.00000; energy -267913.758015
Br1 -0.00254 -0.00117 -0.00205
Br2 0.00001 -0.00022 -0.00168
Br3 0.00351 -0.00199 -0.00128
Br4 -0.00071 0.00191 -0.00072
Br5 0.00012 0.00149 0.00009
Br6 -0.00042 -0.00160 0.00046
Br7 0.00000 -0.00270 -0.00195
Br8 0.00003 0.00186 0.00038
Br9 -0.00031 0.00115 -0.00074
Br10 0.00017 0.00021 0.00095
Br11 -0.00037 -0.00174 0.00033
Br12 0.00007 0.00064 0.00044
Br13 0.00006 -0.00107 0.00064
Br14 0.00105 0.00137 0.00120
Br15 0.00169 0.00233 -0.00007
Br16 0.00055 0.00284 0.00124
Br17 -0.00128 0.00008 0.00153
Br18 -0.00122 0.00004 -0.00111
Br19 -0.00058 0.00222 -0.00166
Br20 0.00090 0.00276 0.00072
Br21 0.00179 -0.00446 0.00108
Br22 -0.00187 -0.00754 0.00040
Br23 -0.00120 -0.00165 0.00041
Br24 -0.00007 0.00198 0.00015
Sc1 0.00134 0.00026 0.00390
Sc2 0.00207 0.00015 -0.00296
Fe1 -0.00132 -0.00474 0.00202
Fe2 -0.00228 -0.00368 -0.00261
Cl1 -0.00085 -0.00163 0.00046
Cl2 0.00015 0.00039 0.00117
Cl3 -0.00038 -0.00146 0.00076
Cl4 0.00027 -0.00109 0.00024
Tl1 0.00093 -0.00339 0.00060
Tl2 -0.00017 0.00384 -0.00133
Tl3 -0.00069 0.00362 0.00249
Tl4 0.00091 -0.00269 -0.00027
Tl5 0.00022 -0.00204 0.00326
Tl6 0.00057 0.00180 -0.00201
Tl7 -0.00024 0.00185 0.00021
Tl8 0.00024 -0.00252 -0.00386
Tl9 0.00070 -0.00037 0.00105
Tl10 -0.00048 -0.00073 -0.00031
Tl11 -0.00294 0.02114 -0.00263
Tl12 0.00162 -0.00565 -0.00049
Tl13 0.00041 0.00371 0.00058
Tl14 -0.00051 -0.00290 0.00068
Tl15 0.00126 -0.00351 -0.00036
Tl16 -0.00025 0.00287 0.00066

Tl11 moved by -0.00006 -0.00003 0.01500; energy -267913.758022
Br1 -0.00211 0.00034 -0.00180
Br2 0.00007 0.00002 -0.00160
Br3 0.00588 -0.00187 0.00247
Br4 -0.00026 0.00179 -0.00057
Br5 0.00019 0.00030 -0.00008
Br6 0.00008 0.00036 -0.00170
Br7 -0.00024 -0.00251 -0.00310
Br8 0.00003 0.00036 -0.00054
Br9 -0.00027 0.00217 0.00072
Br10 0.00028 -0.00031 0.00057
Br11 -0.00079 -0.00232 0.00154
Br12 0.00024 -0.00087 0.00081
Br13 0.00091 -0.00015 -0.00028
Br14 0.00178 0.00062 -0.00042
Br15 0.00199 0.00045 0.00084
Br16 0.00071 0.00234 0.00130
Br17 -0.00170 -0.00021 0.00007
Br18 -0.00170 0.00066 -0.00198
Br19 -0.00132 0.00055 -0.00083
Br20 0.00079 0.00124 0.00093
Br21 0.00026 -0.00189 0.00369
Br22 -0.00071 -0.00022 0.00248
Br23 -0.00116 -0.00122 -0.00172
Br24 0.00009 0.00163 -0.00075
Sc1 0.00136 -0.00324 0.00739
Sc2 0.00198 0.00507 0.00555
Fe1 -0.00122 -0.00234 0.00099
Fe2 -0.00122 0.00349 0.00173
Cl1 -0.00278 0.00001 0.00321
Cl2 -0.00101 -0.00018 -0.00124
Cl3 -0.00200 -0.00204 -0.00109
Cl4 0.00075 -0.00244 -0.00218
Tl1 0.00085 -0.00219 0.00128
Tl2 0.00013 0.00045 0.00167
Tl3 -0.00090 0.00327 0.00582
Tl4 0.00087 -0.00184 0.00018
Tl5 0.00008 -0.00233 -0.00019
Tl6 0.00032 0.00242 -0.00006
Tl7 -0.00081 -0.00086 -0.00180
Tl8 -0.00030 0.00101 -0.00073
Tl9 0.00079 -0.00092 0.00233
Tl10 -0.00043 -0.00007 0.00120
Tl11 -0.00045 0.00222 -0.01974
Tl12 0.00034 -0.00186 -0.00195
Tl13 0.00030 0.00326 0.00249
Tl14 -0.00051 -0.00271 0.00195
Tl15 0.00002 -0.00022 -0.00258
Tl16 0.00075 0.00080 -0.00430

Tl11 moved by 0.00006 0.00003 -0.01500; energy -267913.758044
Br1 -0.00298 -0.00162 -0.00141
Br2 -0.00045 -0.00069 -0.00002
Br3 0.00021 -0.00024 -0.00569
Br4 0.00005 0.00090 0.00098
Br5 0.00009 -0.00014 0.00108
Br6 -0.00078 -0.00128 0.00177
Br7 0.00041 -0.00080 0.00043
Br8 0.00010 0.00069 0.00062
Br9 -0.00023 -0.00031 -0.00092
Br10 -0.00024 -0.00068 -0.00063
Br11 0.00022 0.00025 -0.00072
Br12 0.00016 0.00158 -0.00132
Br13 -0.00112 -0.00150 0.00294
Br14 0.00146 0.00133 0.00116
Br15 0.00149 0.00088 -0.00039
Br16 -0.00034 0.00091 0.00041
Br17 -0.00115 0.00032 0.00156
Br18 -0.00083 -0.00117 0.00118
Br19 -0.00035 0.00182 -0.00175
Br20 0.00125 0.00058 -0.00032
Br21 0.00057 -0.00184 -0.00165
Br22 -0.00059 -0.00030 -0.00188
Br23 -0.00117 -0.00138 0.00286
Br24 0.00010 0.00156 0.00105
Sc1 0.00172 0.00470 -0.00390
Sc2 0.00244 -0.00435 -0.00680
Fe1 -0.00029 0.00362 -0.00289
Fe2 -0.00220 -0.00173 -0.00185
Cl1 0.00037 -0.00045 -0.00190
Cl2 0.00110 0.00156 0.00213
Cl3 0.00057 0.00082 0.00103
Cl4 -0.00040 -0.00025 0.00115
Tl1 0.00087 -0.00239 0.00016
Tl2 -0.00042 0.00356 -0.00590
Tl3 -0.00050 0.00060 -0.00023
Tl4 0.00082 -0.00160 -0.00089
Tl5 -0.00038 0.00123 0.00035
Tl6 -0.00002 -0.00096 -0.00023
Tl7 -0.00030 0.00266 -0.00199
Tl8 0.00016 -0.00297 0.00007
Tl9 0.00079 -0.00088 -0.00039
Tl10 -0.00038 -0.00003 -0.00184
Tl11 -0.00082 -0.00177 0.01829
Tl12 0.00029 -0.00169 0.00097
Tl13 0.00042 0.00305 -0.00140
Tl14 -0.00053 -0.00263 -0.00073
Tl15 -0.00013 -0.00021 0.00234
Tl16 0.00092 0.00121 0.00512

Tl12 moved by 0.01500 -0.00001 0.00000; energy -267913.758045
Br1 -0.00311 -0.00055 -0.00142
Br2 0.00015 -0.00024 -0.00051
Br3 0.00325 -0.00120 -0.00146
Br4 -0.00026 0.00114 -0.00015
Br5 0.00043 0.00005 0.00022
Br6 -0.00039 -0.00066 0.00021
Br7 0.00004 -0.00184 -0.00147
Br8 0.00034 0.00045 0.00028
Br9 0.00039 0.00026 0.00017
Br10 0.00034 -0.00059 0.00007
Br11 0.00001 -0.00115 0.00030
Br12 0.00095 -0.00011 -0.00085
Br13 0.00026 -0.00072 0.00141
Br14 0.00151 0.00082 0.00065
Br15 0.00718 0.00145 -0.00188
Br16 0.00232 0.00048 0.00077
Br17 -0.00113 0.00019 0.00047
Br18 -0.00151 -0.00030 -0.00065
Br19 0.00112 0.00012 -0.00132
Br20 0.00752 0.00196 0.00328
Br21 0.00019 -0.00253 0.00102
Br22 0.00281 -0.00402 0.00032
Br23 -0.00113 -0.00136 0.00056
Br24 0.00018 0.00158 0.00011
Sc1 0.00174 0.00258 0.00265
Sc2 0.00242 0.00220 -0.00157
Fe1 -0.00554 0.00233 0.00001
Fe2 -0.00623 0.00238 -0.00072
Cl1 -0.00093 -0.00042 0.00048
Cl2 0.00051 0.00078 0.00042
Cl3 -0.00135 -0.00057 -0.00023
Cl4 -0.00014 -0.00137 -0.00028
Tl1 0.00177 -0.00245 0.00038
Tl2 -0.00017 0.00201 -0.00200
Tl3 -0.00073 0.00191 0.00271
Tl4 0.00167 -0.00188 0.00006
Tl5 -0.00028 -0.00170 -0.00229
Tl6 0.00034 0.00025 -0.00017
Tl7 -0.00039 0.00046 -0.00189
Tl8 -0.00014 -0.00207 0.00201
Tl9 0.00089 -0.00080 0.00099
Tl10 -0.00048 -0.00014 -0.00031
Tl11 -0.00037 -0.00105 -0.00068
Tl12 -0.01768 0.00031 -0.00120
Tl13 0.00042 0.00321 0.00055
Tl14 -0.00057 -0.00256 0.00063
Tl15 0.00218 0.00084 -0.00016
Tl16 0.00163 0.00250 0.00047

Tl12 moved by -0.01500 0.00001 0.00000; energy -267913.758032
Br1 -0.00193 -0.00070 -0.00186
Br2 -0.00053 -0.00042 -0.00109
Br3 0.00262 -0.00081 -0.00204
Br4 0.00007 0.00156 0.00057
Br5 -0.00015 0.00009 0.00081
Br6 -0.00030 -0.00025 -0.00014
Br7 0.00014 -0.00146 -0.00120
Br8 -0.00022 0.00060 -0.00022
Br9 -0.00089 0.00162 -0.00033
Br10 -0.00030 -0.00050 -0.00020
Br11 -0.00060 -0.00106 0.00061
Br12 -0.00054 0.00084 0.00030
Br13 -0.00047 -0.00094 0.00124
Br14 0.00173 0.00113 0.00008
Br15 -0.00391 -0.00021 0.00249
Br16 -0.00195 0.00273 0.00091
Br17 -0.00172 -0.00006 0.00115
Br18 -0.00102 -0.00021 -0.00015
Br19 -0.00279 0.00222 -0.00123
Br20 -0.00572 -0.00024 -0.00288
Br21 0.00070 -0.00123 0.00102
Br22 -0.00424 0.00369 0.00028
Br23 -0.00121 -0.00122 0.00057
Br24 0.00002 0.00161 0.00020
Sc1 0.00136 -0.00110 0.00079
Sc2 0.00200 -0.00146 0.00038
Fe1 0.00406 -0.00107 -0.00194
Fe2 0.00285 -0.00063 0.00062
Cl1 -0.00168 0.00006 0.00107
Cl2 -0.00043 0.00058 0.00047
Cl3 -0.00004 -0.00064 0.00022
Cl4 0.00049 -0.00133 -0.00076
Tl1 -0.00006 -0.00212 0.00106
Tl2 -0.00011 0.00198 -0.00219
Tl3 -0.00067 0.00194 0.00285
Tl4 0.00002 -0.00157 -0.00077
Tl5 -0.00001 0.00063 0.00249
Tl6 -0.00004 0.00120 -0.00009
Tl7 -0.00072 0.00132 -0.00193
Tl8 0.00002 0.00015 -0.00271
Tl9 0.00070 -0.00101 0.00095
Tl10 -0.00033 0.00005 -0.00034
Tl11 -0.00057 0.00154 -0.00073
Tl12 0.01883 -0.00381 0.00028
Tl13 0.00031 0.00310 0.00054
Tl14 -0.00047 -0.00279 0.00058
Tl15 -0.00228 -0.00128 -0.00009
Tl16 0.00000 -0.00052 0.00035

Tl12 moved by -0.00025 0.01500 0.00000; energy -267913.757986
Br1 -0.00253 -0.00160 -0.00258
Br2 -0.00007 -0.00114 -0.00162
Br3 0.00294 -0.00211 -0.00258
Br4 -0.00066 0.00114 -0.00028
Br5 0.00006 0.00136 -0.00011
Br6 -0.00044 -0.00159 0.00049
Br7 0.00000 -0.00269 -0.00183
Br8 -0.00004 0.00180 0.00064
Br9 0.00021 0.00075 -0.00017
Br10 -0.00019 -0.00199 -0.00001
Br11 -0.00046 -0.00266 0.00041
Br12 0.00062 0.00016 -0.00036
Br13 0.00005 -0.00106 0.00057
Br14 0.00103 0.00069 0.00087
Br15 0.00339 0.00256 -0.00066
Br16 -0.00275 0.00505 0.00234
Br17 -0.00131 -0.00078 0.00169
Br18 -0.00132 0.00028 -0.00140
Br19 -0.00381 0.00481 -0.00289
Br20 0.00322 0.00309 0.00167
Br21 0.00039 -0.00490 0.00103
Br22 -0.00385 0.00332 0.00035
Br23 -0.00117 -0.00200 0.00053
Br24 -0.00009 0.00172 0.00021
Sc1 0.00152 0.00285 0.00429
Sc2 0.00218 0.00306 -0.00337
Fe1 0.00197 0.00217 0.00263
Fe2 0.00102 0.00240 -0.00372
Cl1 -0.00124 -0.00137 0.00147
Cl2 0.00021 0.00039 0.00128
Cl3 -0.00076 -0.00165 0.00087
Cl4 0.00008 -0.00091 0.00067
Tl1 0.00088 -0.00443 0.00171
Tl2 -0.00009 0.00327 -0.00235
Tl3 -0.00063 0.00323 0.00310
Tl4 0.00082 -0.00373 -0.00149
Tl5 -0.00083 -0.00169 0.00394
Tl6 0.00006 0.00297 0.00012
Tl7 -0.00067 0.00301 -0.00213
Tl8 -0.00071 -0.00197 -0.00420
Tl9 0.00061 -0.00023 0.00096
Tl10 -0.00048 -0.00104 -0.00034
Tl11 -0.00062 0.00413 -0.00078
Tl12 0.00276 -0.02347 -0.00073
Tl13 0.00036 0.00374 0.00049
Tl14 -0.00049 -0.00269 0.00059
Tl15 -0.00040 0.00242 -0.00011
Tl16 0.00120 0.00532 0.00079

Tl12 moved by 0.00025 -0.01500 0.00000; energy -267913.758039
Br1 -0.00252 0.00034 -0.00071
Br2 -0.00031 0.00047 0.00001
Br3 0.00293 0.00009 -0.00093
Br4 0.00046 0.00154 0.00068
Br5 0.00023 -0.00121 0.00113
Br6 -0.00026 0.00067 -0.00042
Br7 0.00018 -0.00062 -0.00084
Br8 0.00017 -0.00075 -0.00057
Br9 -0.00070 0.00112 0.00001
Br10 0.00022 0.00088 -0.00013
Br11 -0.00013 0.00044 0.00050
Br12 -0.00020 0.00057 -0.00020
Br13 -0.00026 -0.00059 0.00209
Br14 0.00221 0.00126 -0.00012
Br15 0.00004 -0.00127 0.00117
Br16 0.00322 -0.00198 -0.00083
Br17 -0.00155 0.00089 -0.00006
Br18 -0.00121 -0.00079 0.00059
Br19 0.00224 -0.00263 0.00052
Br20 -0.00123 -0.00130 -0.00113
Br21 0.00050 0.00112 0.00101
Br22 0.00227 -0.00349 0.00025
Br23 -0.00117 -0.00059 0.00060
Br24 0.00029 0.00148 0.00009
Sc1 0.00157 -0.00136 -0.00084
Sc2 0.00224 -0.00231 0.00216
Fe1 -0.00351 -0.00086 -0.00453
Fe2 -0.00446 -0.00062 0.00359
Cl1 -0.00138 0.00100 0.00009
Cl2 -0.00013 0.00098 -0.00039
Cl3 -0.00064 0.00045 -0.00087
Cl4 0.00028 -0.00179 -0.00170
Tl1 0.00084 -0.00016 -0.00026
Tl2 -0.00020 0.00073 -0.00184
Tl3 -0.00077 0.00063 0.00246
Tl4 0.00088 0.00028 0.00078
Tl5 0.00053 0.00058 -0.00372
Tl6 0.00025 -0.00151 -0.00036
Tl7 -0.00044 -0.00121 -0.00170
Tl8 0.00057 0.00001 0.00349
Tl9 0.00097 -0.00158 0.00098
Tl10 -0.00034 0.00094 -0.00030
Tl11 -0.00032 -0.00362 -0.00063
Tl12 -0.00196 0.01993 -0.00023
Tl13 0.00037 0.00258 0.00060
Tl14 -0.00056 -0.00266 0.00063
Tl15 0.00031 -0.00281 -0.00014
Tl16 0.00046 -0.00328 0.00003

Tl12 moved by -0.00006 -0.00003 0.01500; energy -267913.757999
Br1 -0.00270 -0.00168 -0.00111
Br2 0.00033 -0.00120 -0.00216
Br3 0.00338 -0.00152 -0.00110
Br4 -0.00057 0.00045 -0.00101
Br5 0.00003 0.00029 -0.00093
Br6 0.00006 0.00026 -0.00106
Br7 -0.00027 -0.00234 -0.00233
Br8 0.00021 0.00035 -0.00137
Br9 0.00072 -0.00029 0.00073
Br10 0.00087 0.00071 0.00089
Br11 -0.00110 -0.00244 0.00135
Br12 -0.00075 0.00136 0.00110
Br13 0.00021 -0.00102 0.00006
Br14 0.00209 0.00182 -0.00086
Br15 -0.00082 0.00109 0.00160
Br16 -0.00201 0.00477 0.00418
Br17 -0.00193 0.00095 -0.00059
Br18 -0.00140 -0.00068 -0.00206
Br19 0.00138 -0.00216 0.00177
Br20 0.00438 0.00066 0.00230
Br21 0.00044 -0.00189 0.00221
Br22 -0.00065 -0.00027 0.00283
Br23 -0.00117 -0.00130 -0.00066
Br24 0.00010 0.00155 -0.00238
Sc1 0.00159 0.00454 0.00451
Sc2 0.00217 -0.00362 0.00238
Fe1 0.00007 0.00443 0.00362
Fe2 -0.00272 -0.00279 0.00449
Cl1 -0.00182 0.00054 0.00135
Cl2 -0.00030 0.00093 -0.00088
Cl3 -0.00043 0.00053 0.00044
Cl4 0.00040 -0.00094 -0.00223
Tl1 0.00049 -0.00217 0.00395
Tl2 -0.00009 0.00211 -0.00126
Tl3 -0.00075 0.00176 0.00359
Tl4 0.00121 -0.00176 0.00284
Tl5 -0.00161 0.00248 0.00151
Tl6 0.00036 -0.00055 -0.00073
Tl7 -0.00076 0.00208 -0.00253
Tl8 0.00125 -0.00360 0.00086
Tl9 0.00079 -0.00090 0.00265
Tl10 -0.00046 -0.00013 0.00178
Tl11 -0.00044 0.00023 -0.00216
Tl12 -0.00032 -0.00184 -0.02302
Tl13 0.00030 0.00320 0.00212
Tl14 -0.00051 -0.00267 0.00303
Tl15 -0.00006 -0.00014 -0.00484
Tl16 0.00082 0.00082 -0.00286

Tl12 moved by 0.00006 0.00003 -0.01500; energy -267913.758014
Br1 -0.00236 0.00042 -0.00216
Br2 -0.00071 0.00054 0.00055
Br3 0.00250 -0.00050 -0.00238
Br4 0.00037 0.00224 0.00142
Br5 0.00026 -0.00014 0.00195
Br6 -0.00075 -0.00117 0.00113
Br7 0.00045 -0.00096 -0.00034
Br8 -0.00008 0.00070 0.00144
Br9 -0.00116 0.00220 -0.00083
Br10 -0.00083 -0.00180 -0.00101
Br11 0.00051 0.00024 -0.00045
Br12 0.00123 -0.00057 -0.00174
Br13 -0.00042 -0.00064 0.00260
Br14 0.00114 0.00013 0.00160
Br15 0.00417 0.00016 -0.00105
Br16 0.00248 -0.00172 -0.00263
Br17 -0.00093 -0.00082 0.00222
Br18 -0.00114 0.00016 0.00126
Br19 -0.00296 0.00435 -0.00421
Br20 -0.00250 0.00107 -0.00182
Br21 0.00045 -0.00186 -0.00017
Br22 -0.00072 -0.00014 -0.00223
Br23 -0.00117 -0.00128 0.00179
Br24 0.00010 0.00165 0.00268
Sc1 0.00150 -0.00302 -0.00106
Sc2 0.00225 0.00441 -0.00359
Fe1 -0.00160 -0.00318 -0.00555
Fe2 -0.00072 0.00452 -0.00459
Cl1 -0.00078 -0.00090 0.00019
Cl2 0.00039 0.00043 0.00177
Cl3 -0.00098 -0.00174 -0.00046
Cl4 -0.00005 -0.00177 0.00120
Tl1 0.00124 -0.00241 -0.00253
Tl2 -0.00020 0.00188 -0.00292
Tl3 -0.00065 0.00210 0.00197
Tl4 0.00049 -0.00169 -0.00354
Tl5 0.00129 -0.00352 -0.00134
Tl6 -0.00005 0.00199 0.00047
Tl7 -0.00034 -0.00030 -0.00129
Tl8 -0.00141 0.00170 -0.00152
Tl9 0.00079 -0.00091 -0.00071
Tl10 -0.00035 0.00004 -0.00242
Tl11 -0.00049 0.00022 0.00075
Tl12 0.00104 -0.00139 0.02211
Tl13 0.00043 0.00312 -0.00103
Tl14 -0.00053 -0.00268 -0.00182
Tl15 -0.00003 -0.00026 0.00459
Tl16 0.00082 0.00113 0.00368

Tl13 moved by 0.01500 -0.00001 0.00000; energy -267913.758055
Br1 -0.00241 -0.00081 -0.00178
Br2 -0.00050 -0.00034 -0.00084
Br3 0.00250 -0.00119 -0.00158
Br4 0.00014 0.00102 0.00002
Br5 0.00010 0.00013 0.00025
Br6 0.00285 -0.00288 -0.00127
Br7 0.00211 -0.00362 -0.00065
Br8 0.00002 0.00058 0.00029
Br9 -0.00049 0.00086 -0.00009
Br10 0.00005 -0.00074 0.00025
Br11 -0.00030 -0.00138 0.00009
Br12 -0.00008 0.00015 -0.00005
Br13 -0.00069 -0.00215 0.00069
Br14 0.00184 0.00065 0.00054
Br15 0.00176 0.00075 0.00029
Br16 -0.00001 0.00166 0.00092
Br17 -0.00170 0.00001 0.00084
Br18 -0.00047 0.00290 0.00200
Br19 -0.00102 0.00120 -0.00133
Br20 0.00104 0.00095 0.00028
Br21 0.00050 -0.00209 0.00113
Br22 -0.00071 -0.00034 0.00038
Br23 0.00045 0.00042 0.00036
Br24 -0.00014 0.00199 0.00015
Sc1 0.00674 0.00327 0.00308
Sc2 0.00840 0.00288 -0.00292
Fe1 -0.00062 0.00071 -0.00087
Fe2 -0.00157 0.00092 -0.00019
Cl1 -0.00197 -0.00029 0.00084
Cl2 -0.00132 -0.00062 0.00012
Cl3 -0.00044 -0.00074 0.00040
Cl4 0.00113 0.00143 -0.00247
Tl1 0.00089 -0.00160 0.00054
Tl2 -0.00025 0.00310 0.00053
Tl3 -0.00088 0.00291 0.00049
Tl4 0.00092 -0.00118 -0.00015
Tl5 -0.00081 -0.00083 -0.00046
Tl6 0.00015 0.00038 0.00051
Tl7 -0.00056 0.00043 -0.00280
Tl8 -0.00085 -0.00118 0.00010
Tl9 0.00017 -0.00231 0.00110
Tl10 0.00236 -0.00067 -0.00014
Tl11 -0.00056 0.00020 -0.00076
Tl12 0.00037 -0.00178 -0.00055
Tl13 -0.01637 -0.00175 0.00198
Tl14 -0.00044 -0.00174 0.00063
Tl15 -0.00022 -0.00032 -0.00017
Tl16 0.00087 0.00106 0.00030

Tl13 moved by -0.01500 0.00001 0.00000; energy -267913.758043
Br1 -0.00264 -0.00044 -0.00150
Br2 0.00012 -0.00032 -0.00076
Br3 0.00337 -0.00084 -0.00192
Br4 -0.00034 0.00167 0.00040
Br5 0.00019 0.00002 0.00077
Br6 -0.00376 0.00209 0.00153
Br7 -0.00208 0.00040 -0.00217
Br8 0.00011 0.00047 -0.00022
Br9 -0.00002 0.00098 -0.00013
Br10 -0.00002 -0.00036 -0.00038
Br11 -0.00029 -0.00083 0.00081
Br12 0.00047 0.00054 -0.00044
Br13 0.00055 0.00045 0.00188
Br14 0.00140 0.00130 0.00020
Br15 0.00173 0.00058 0.00015
Br16 0.00038 0.00158 0.00080
Br17 -0.00115 0.00011 0.00078
Br18 -0.00210 -0.00348 -0.00289
Br19 -0.00065 0.00117 -0.00126
Br20 0.00100 0.00088 0.00034
Br21 0.00039 -0.00167 0.00090
Br22 -0.00060 -0.00017 0.00022
Br23 -0.00279 -0.00297 0.00077
Br24 0.00032 0.00120 0.00016
Sc1 -0.00359 -0.00179 0.00036
Sc2 -0.00393 -0.00214 0.00175
Fe1 -0.00089 0.00057 -0.00104
Fe2 -0.00185 0.00084 0.00008
Cl1 -0.00064 -0.00008 0.00071
Cl2 0.00147 0.00194 0.00084
Cl3 -0.00096 -0.00047 -0.00041
Cl4 -0.00083 -0.00420 0.00154
Tl1 0.00082 -0.00297 0.00089
Tl2 -0.00005 0.00089 -0.00472
Tl3 -0.00053 0.00095 0.00508
Tl4 0.00077 -0.00225 -0.00056
Tl5 0.00051 -0.00026 0.00064
Tl6 0.00015 0.00107 -0.00076
Tl7 -0.00054 0.00135 -0.00101
Tl8 0.00071 -0.00076 -0.00077
Tl9 0.00142 0.00052 0.00084
Tl10 -0.00315 0.00054 -0.00051
Tl11 -0.00038 0.00029 -0.00065
Tl12 0.00027 -0.00178 -0.00042
Tl13 0.01735 0.00811 -0.00094
Tl14 -0.00060 -0.00362 0.00059
Tl15 0.00013 -0.00009 -0.00008
Tl16 0.00077 0.00092 0.00052

Tl13 moved by -0.00025 0.01500 0.00000; energy -267913.758008
Br1 -0.00193 0.00081 -0.00182
Br2 0.00004 -0.00155 -0.00187
Br3 0.00229 0.00055 -0.00189
Br4 -0.00006 0.00014 -0.00040
Br5 -0.00002 -0.00135 0.00083
Br6 -0.00219 0.00429 -0.00046
Br7 -0.00071 0.00281 -0.00037
Br8 -0.00010 -0.00076 -0.00017
Br9 -0.00054 0.00088 -0.00131
Br10 0.00004 -0.00100 0.00045
Br11 -0.00024 -0.00178 -0.00026
Br12 0.00000 0.00027 0.00086
Br13 -0.00065 0.00115 0.00140
Br14 0.00169 -0.00015 0.00102
Br15 0.00186 -0.00001 0.00037
Br16 -0.00008 0.00104 0.00079
Br17 -0.00117 -0.00103 0.00186
Br18 -0.00046 0.00646 0.00122
Br19 -0.00111 0.00066 -0.00129
Br20 0.00116 0.00018 0.00011
Br21 0.00036 -0.00126 0.00090
Br22 -0.00068 0.00012 0.00038
Br23 0.00312 0.00802 0.00036
Br24 0.00064 -0.00096 0.00016
Sc1 0.00239 -0.00816 0.00531
Sc2 0.00344 -0.00932 -0.00479
Fe1 -0.00090 0.00266 -0.00025
Fe2 -0.00182 0.00265 -0.00074
Cl1 -0.00215 0.00165 0.00085
Cl2 0.00023 0.00295 0.00106
Cl3 -0.00002 0.00106 0.00021
Cl4 0.00031 0.00484 -0.00081
Tl1 0.00077 0.00003 0.00011
Tl2 0.00120 0.00164 0.00384
Tl3 0.00037 0.00114 -0.00245
Tl4 0.00082 0.00066 0.00028
Tl5 -0.00045 -0.00015 0.00152
Tl6 0.00017 0.00068 -0.00110
Tl7 -0.00051 0.00090 -0.00073
Tl8 -0.00040 -0.00052 -0.00202
Tl9 -0.00112 0.00271 0.00082
Tl10 0.00057 0.00306 -0.00034
Tl11 -0.00046 -0.00031 -0.00060
Tl12 0.00038 -0.00119 -0.00044
Tl13 -0.00426 -0.02563 -0.00145
Tl14 -0.00052 0.00068 0.00052
Tl15 -0.00017 0.00012 -0.00005
Tl16 0.00084 0.00034 0.00040

Tl13 moved by 0.00025 -0.01500 0.00000; energy -267913.757915
Br1 -0.00312 -0.00205 -0.00147
Br2 -0.00042 0.00089 0.00025
Br3 0.00358 -0.00256 -0.00160
Br4 -0.00014 0.00254 0.00081
Br5 0.00030 0.00150 0.00018
Br6 0.00143 -0.00516 0.00060
Br7 0.00084 -0.00607 -0.00235
Br8 0.00022 0.00180 0.00024
Br9 0.00003 0.00095 0.00108
Br10 -0.00001 -0.00010 -0.00057
Br11 -0.00035 -0.00043 0.00116
Br12 0.00041 0.00041 -0.00134
Br13 0.00051 -0.00281 0.00120
Br14 0.00155 0.00209 -0.00027
Br15 0.00162 0.00134 0.00007
Br16 0.00045 0.00221 0.00093
Br17 -0.00168 0.00114 -0.00022
Br18 -0.00222 -0.00722 -0.00228
Br19 -0.00056 0.00172 -0.00130
Br20 0.00089 0.00164 0.00050
Br21 0.00053 -0.00250 0.00114
Br22 -0.00063 -0.00063 0.00023
Br23 -0.00521 -0.00993 0.00075
Br24 -0.00044 0.00414 0.00015
Sc1 0.00067 0.00965 -0.00184
Sc2 0.00095 0.01007 0.00356
Fe1 -0.00062 -0.00137 -0.00165
Fe2 -0.00160 -0.00088 0.00062
Cl1 -0.00046 -0.00200 0.00070
Cl2 -0.00007 -0.00160 -0.00011
Cl3 -0.00138 -0.00225 -0.00022
Cl4 -0.00011 -0.00776 0.00000
Tl1 0.00094 -0.00460 0.00133
Tl2 -0.00147 0.00231 -0.00796
Tl3 -0.00176 0.00268 0.00795
Tl4 0.00087 -0.00409 -0.00100
Tl5 0.00016 -0.00092 -0.00132
Tl6 0.00013 0.00076 0.00084
Tl7 -0.00059 0.00088 -0.00309
Tl8 0.00027 -0.00140 0.00133
Tl9 0.00267 -0.00448 0.00111
Tl10 -0.00139 -0.00314 -0.00030
Tl11 -0.00048 0.00080 -0.00081
Tl12 0.00026 -0.00236 -0.00053
Tl13 0.00508 0.03169 0.00258
Tl14 -0.00052 -0.00600 0.00070
Tl15 0.00008 -0.00053 -0.00020
Tl16 0.00080 0.00164 0.00042

Tl13 moved by -0.00006 -0.00003 0.01500; energy -267913.757986
Br1 -0.00187 -0.00033 -0.00348
Br2 -0.00041 -0.00117 -0.00052
Br3 0.00238 -0.00050 -0.00382
Br4 -0.00025 0.00116 0.00045
Br5 0.00017 0.00013 0.00085
Br6 -0.00317 -0.00009 0.00179
Br7 0.00207 -0.00199 0.00008
Br8 -0.00001 0.00035 0.00021
Br9 -0.00027 -0.00011 -0.00187
Br10 -0.00022 -0.00019 -0.00099
Br11 -0.00004 -0.00166 -0.00061
Br12 0.00026 0.00151 -0.00223
Br13 -0.00209 0.00003 0.00303
Br14 0.00178 0.00112 0.00058
Br15 0.00171 0.00043 -0.00038
Br16 0.00022 0.00141 0.00027
Br17 -0.00121 0.00078 0.00101
Br18 0.00140 0.00462 0.00512
Br19 -0.00086 0.00141 -0.00196
Br20 0.00102 0.00116 -0.00025
Br21 0.00044 -0.00184 -0.00067
Br22 -0.00065 -0.00026 -0.00167
Br23 -0.00137 -0.00162 0.00221
Br24 0.00008 0.00152 0.00129
Sc1 0.00180 0.00087 0.00847
Sc2 0.00098 0.00060 0.00683
Fe1 -0.00084 0.00098 -0.00040
Fe2 -0.00163 0.00070 0.00065
Cl1 -0.00064 -0.00076 -0.00141
Cl2 0.00133 0.00013 0.00158
Cl3 -0.00136 -0.00090 -0.00218
Cl4 -0.00208 -0.00510 0.00398
Tl1 0.00085 -0.00371 0.00055
Tl2 0.00123 0.00612 0.00024
Tl3 -0.00176 -0.00139 0.00470
Tl4 0.00088 -0.00038 -0.00034
Tl5 -0.00017 0.00044 0.00232
Tl6 0.00006 -0.00006 0.00153
Tl7 -0.00045 0.00179 -0.00011
Tl8 0.00011 -0.00222 0.00221
Tl9 0.00088 -0.00086 -0.00158
Tl10 -0.00039 -0.00009 -0.00530
Tl11 -0.00048 0.00021 0.00124
Tl12 0.00032 -0.00184 0.00109
Tl13 0.00205 0.00140 -0.02583
Tl14 -0.00055 -0.00271 -0.00072
Tl15 -0.00005 -0.00018 0.00119
Tl16 0.00081 0.00110 0.00286

Tl13 moved by 0.00006 0.00003 -0.01500; energy -267913.757969
Br1 -0.00318 -0.00092 0.00021
Br2 0.00003 0.00050 -0.00108
Br3 0.00350 -0.00152 0.00032
Br4 0.00005 0.00153 -0.00003
Br5 0.00011 0.00002 0.00017
Br6 0.00233 -0.00076 -0.00161
Br7 -0.00203 -0.00124 -0.00288
Br8 0.00014 0.00070 -0.00015
Br9 -0.00024 0.00195 0.00165
Br10 0.00026 -0.00091 0.00086
Br11 -0.00055 -0.00055 0.00152
Br12 0.00015 -0.00081 0.00174
Br13 0.00201 -0.00176 -0.00048
Br14 0.00146 0.00083 0.00015
Br15 0.00177 0.00090 0.00082
Br16 0.00016 0.00184 0.00145
Br17 -0.00165 -0.00066 0.00060
Br18 -0.00406 -0.00537 -0.00608
Br19 -0.00081 0.00097 -0.00063
Br20 0.00102 0.00067 0.00087
Br21 0.00045 -0.00193 0.00271
Br22 -0.00066 -0.00024 0.00228
Br23 -0.00096 -0.00087 -0.00108
Br24 0.00011 0.00168 -0.00098
Sc1 0.00126 0.00063 -0.00506
Sc2 0.00338 0.00017 -0.00799
Fe1 -0.00067 0.00030 -0.00153
Fe2 -0.00179 0.00106 -0.00075
Cl1 -0.00196 0.00039 0.00296
Cl2 -0.00113 0.00117 -0.00060
Cl3 -0.00004 -0.00030 0.00216
Cl4 0.00230 0.00221 -0.00488
Tl1 0.00086 -0.00088 0.00089
Tl2 -0.00149 -0.00206 -0.00443
Tl3 0.00038 0.00530 0.00087
Tl4 0.00081 -0.00307 -0.00037
Tl5 -0.00012 -0.00153 -0.00214
Tl6 0.00024 0.00151 -0.00178
Tl7 -0.00066 -0.00001 -0.00371
Tl8 -0.00023 0.00028 -0.00288
Tl9 0.00072 -0.00096 0.00353
Tl10 -0.00043 -0.00001 0.00466
Tl11 -0.00045 0.00028 -0.00265
Tl12 0.00032 -0.00173 -0.00206
Tl13 -0.00102 0.00520 0.02698
Tl14 -0.00050 -0.00267 0.00193
Tl15 -0.00004 -0.00022 -0.00143
Tl16 0.00083 0.00088 -0.00204

Tl14 moved by 0.01500 -0.00001 0.00000; energy -267913.758099
Br1 -0.00246 -0.00057 -0.00167
Br2 0.00172 -0.00129 0.00009
Br3 0.00292 -0.00106 -0.00184
Br4 0.00142 0.00190 -0.00010
Br5 0.00043 0.00059 0.00124
Br6 -0.00036 -0.00049 0.00020
Br7 0.00009 -0.00167 -0.00146
Br8 0.00038 0.00122 -0.00086
Br9 -0.00029 0.00099 -0.00020
Br10 0.00028 -0.00062 -0.00017
Br11 -0.00002 -0.00114 0.00047
Br12 0.00015 0.00041 -0.00016
Br13 -0.00011 -0.00079 0.00123
Br14 0.00340 0.00176 0.00108
Br15 0.00194 0.00072 0.00020
Br16 0.00008 0.00144 0.00073
Br17 0.00038 -0.00074 0.00020
Br18 -0.00136 -0.00019 -0.00040
Br19 -0.00091 0.00101 -0.00119
Br20 0.00124 0.00095 0.00031
Br21 0.00049 -0.00178 0.00099
Br22 -0.00066 -0.00026 0.00030
Br23 -0.00124 0.00002 0.00054
Br24 -0.00122 0.00087 0.00019
Sc1 0.00151 0.00065 0.00186
Sc2 0.00216 0.00030 -0.00073
Fe1 -0.00337 0.00082 -0.00019
Fe2 -0.00441 0.00096 -0.00073
Cl1 -0.00131 -0.00022 0.00085
Cl2 0.00003 0.00072 0.00055
Cl3 -0.00062 -0.00055 0.00003
Cl4 0.00009 -0.00128 -0.00050
Tl1 0.00165 -0.00268 -0.00004
Tl2 -0.00061 0.00186 -0.00226
Tl3 -0.00122 0.00184 0.00296
Tl4 0.00175 -0.00211 0.00040
Tl5 -0.00019 -0.00042 0.00005
Tl6 0.00063 0.00067 -0.00030
Tl7 -0.00012 0.00079 -0.00167
Tl8 -0.00012 -0.00085 -0.00029
Tl9 0.00626 0.00016 0.00095
Tl10 0.00017 0.00034 -0.00035
Tl11 -0.00042 0.00024 -0.00069
Tl12 0.00027 -0.00175 -0.00048
Tl13 0.00044 0.00316 0.00052
Tl14 -0.00965 -0.00473 0.00004
Tl15 -0.00001 -0.00015 -0.00011
Tl16 0.00079 0.00094 0.00042

Tl14 moved by -0.01500 0.00001 0.00000; energy -267913.758113
Br1 -0.00260 -0.00068 -0.00160
Br2 -0.00205 0.00058 -0.00161
Br3 0.00296 -0.00096 -0.00165
Br4 -0.00165 0.00077 0.00057
Br5 -0.00015 -0.00045 -0.00023
Br6 -0.00033 -0.00042 -0.00013
Br7 0.00008 -0.00162 -0.00120
Br8 -0.00026 -0.00018 0.00092
Br9 -0.00021 0.00084 -0.00001
Br10 -0.00024 -0.00048 0.00004
Br11 -0.00057 -0.00106 0.00043
Br12 0.00025 0.00028 -0.00033
Br13 -0.00010 -0.00088 0.00144
Br14 -0.00020 0.00017 -0.00041
Br15 0.00153 0.00062 0.00024
Br16 0.00030 0.00182 0.00098
Br17 -0.00319 0.00081 0.00134
Br18 -0.00117 -0.00034 -0.00040
Br19 -0.00075 0.00137 -0.00140
Br20 0.00080 0.00088 0.00030
Br21 0.00040 -0.00199 0.00105
Br22 -0.00066 -0.00024 0.00031
Br23 -0.00111 -0.00262 0.00059
Br24 0.00121 0.00238 0.00011
Sc1 0.00158 0.00085 0.00157
Sc2 0.00225 0.00047 -0.00046
Fe1 0.00187 0.00047 -0.00175
Fe2 0.00099 0.00082 0.00064
Cl1 -0.00129 -0.00015 0.00069
Cl2 0.00005 0.00064 0.00033
Cl3 -0.00078 -0.00065 -0.00004
Cl4 0.00026 -0.00143 -0.00053
Tl1 0.00006 -0.00189 0.00153
Tl2 0.00033 0.00214 -0.00194
Tl3 -0.00018 0.00202 0.00263
Tl4 -0.00007 -0.00133 -0.00117
Tl5 -0.00010 -0.00067 0.00014
Tl6 -0.00033 0.00078 0.00004
Tl7 -0.00099 0.00100 -0.00215
Tl8 -0.00001 -0.00109 -0.00039
Tl9 -0.00468 -0.00209 0.00099
Tl10 -0.00101 -0.00040 -0.00029
Tl11 -0.00051 0.00025 -0.00072
Tl12 0.00037 -0.00181 -0.00050
Tl13 0.00029 0.00317 0.00057
Tl14 0.00883 -0.00048 0.00119
Tl15 -0.00009 -0.00026 -0.00014
Tl16 0.00085 0.00104 0.00040

Tl14 moved by -0.00025 0.01500 0.00000; energy -267913.757967
Br1 -0.00262 -0.00146 -0.00184
Br2 -0.00221 0.00189 -0.00119
Br3 0.00323 -0.00165 -0.00196
Br4 0.00077 0.00319 0.00023
Br5 0.00047 0.00425 0.00094
Br6 -0.00051 -0.00137 0.00079
Br7 -0.00016 -0.00266 -0.00212
Br8 0.00040 0.00473 -0.00019
Br9 -0.00035 0.00024 -0.00007
Br10 0.00002 0.00014 -0.00043
Br11 -0.00032 -0.00034 0.00086
Br12 0.00011 -0.00036 -0.00031
Br13 0.00001 -0.00178 0.00174
Br14 0.00273 0.00292 0.00064
Br15 0.00177 0.00131 0.00061
Br16 0.00023 0.00241 0.00080
Br17 -0.00320 0.00212 0.00084
Br18 -0.00166 -0.00155 -0.00002
Br19 -0.00080 0.00194 -0.00124
Br20 0.00103 0.00158 -0.00008
Br21 0.00052 -0.00203 0.00107
Br22 -0.00065 -0.00052 0.00028
Br23 -0.00148 0.00706 0.00047
Br24 0.00041 0.00370 0.00013
Sc1 0.00156 0.00277 0.00163
Sc2 0.00227 0.00249 -0.00058
Fe1 -0.00074 -0.00489 -0.00078
Fe2 -0.00180 -0.00459 -0.00023
Cl1 -0.00096 -0.00087 0.00100
Cl2 0.00012 -0.00033 0.00004
Cl3 -0.00080 -0.00145 0.00020
Cl4 -0.00029 -0.00270 -0.00086
Tl1 0.00105 -0.00296 0.00273
Tl2 -0.00022 0.00330 -0.00508
Tl3 -0.00078 0.00340 0.00594
Tl4 0.00109 -0.00251 -0.00233
Tl5 -0.00043 0.00051 -0.00056
Tl6 0.00006 0.00096 0.00060
Tl7 -0.00065 0.00109 -0.00269
Tl8 -0.00035 0.00003 0.00027
Tl9 0.00277 -0.00266 0.00097
Tl10 0.00079 0.00399 -0.00040
Tl11 -0.00046 0.00047 -0.00075
Tl12 0.00043 -0.00180 -0.00049
Tl13 0.00130 0.00650 0.00053
Tl14 -0.00249 -0.02512 0.00058
Tl15 0.00002 -0.00079 -0.00014
Tl16 0.00079 0.00142 0.00045

Tl14 moved by 0.00025 -0.01500 0.00000; energy -267913.758044
Br1 -0.00243 0.00021 -0.00143
Br2 0.00187 -0.00258 -0.00037
Br3 0.00265 -0.00036 -0.00153
Br4 -0.00098 -0.00051 0.00021
Br5 -0.00015 -0.00402 0.00023
Br6 -0.00018 0.00046 -0.00073
Br7 0.00034 -0.00064 -0.00054
Br8 -0.00025 -0.00359 0.00010
Br9 -0.00016 0.00161 -0.00014
Br10 0.00001 -0.00125 0.00030
Br11 -0.00027 -0.00188 0.00004
Br12 0.00029 0.00106 -0.00018
Br13 -0.00022 0.00013 0.00093
Br14 0.00050 -0.00098 0.00006
Br15 0.00171 0.00002 -0.00018
Br16 0.00014 0.00084 0.00092
Br17 0.00037 -0.00202 0.00074
Br18 -0.00087 0.00104 -0.00077
Br19 -0.00087 0.00044 -0.00135
Br20 0.00102 0.00025 0.00070
Br21 0.00037 -0.00174 0.00097
Br22 -0.00067 0.00002 0.00032
Br23 -0.00092 -0.01039 0.00067
Br24 -0.00023 -0.00047 0.00018
Sc1 0.00154 -0.00128 0.00180
Sc2 0.00215 -0.00173 -0.00060
Fe1 -0.00078 0.00617 -0.00116
Fe2 -0.00164 0.00635 0.00013
Cl1 -0.00165 0.00051 0.00053
Cl2 -0.00004 0.00170 0.00084
Cl3 -0.00060 0.00025 -0.00021
Cl4 0.00064 0.00000 -0.00018
Tl1 0.00067 -0.00163 -0.00131
Tl2 -0.00006 0.00068 0.00094
Tl3 -0.00062 0.00045 -0.00043
Tl4 0.00060 -0.00095 0.00164
Tl5 0.00014 -0.00160 0.00074
Tl6 0.00024 0.00050 -0.00085
Tl7 -0.00045 0.00071 -0.00113
Tl8 0.00022 -0.00197 -0.00094
Tl9 -0.00122 0.00092 0.00097
Tl10 -0.00157 -0.00409 -0.00024
Tl11 -0.00048 0.00002 -0.00066
Tl12 0.00021 -0.00177 -0.00049
Tl13 -0.00058 -0.00021 0.00056
Tl14 0.00147 0.02041 0.00063
Tl15 -0.00012 0.00038 -0.00011
Tl16 0.00085 0.00056 0.00037

Tl14 moved by -0.00006 -0.00003 0.01500; energy -267913.758034
Br1 -0.00272 -0.00059 -0.00198
Br2 0.00131 -0.00039 0.00039
Br3 0.00267 -0.00136 -0.00221
Br4 -0.00078 0.00127 -0.00001
Br5 0.00058 0.00286 0.00381
Br6 -0.00063 -0.00032 0.00070
Br7 0.00030 -0.00175 -0.00071
Br8 -0.00039 -0.00222 0.00296
Br9 -0.00020 0.00138 -0.00069
Br10 -0.00045 -0.00182 -0.00195
Br11 0.00021 0.00019 -0.00137
Br12 0.00015 -0.00011 -0.00095
Br13 -0.00015 -0.00105 0.00194
Br14 0.00273 0.00126 0.00061
Br15 0.00115 0.00137 -0.00195
Br16 -0.00089 0.00114 -0.00104
Br17 -0.00252 -0.00020 0.00166
Br18 -0.00138 0.00016 0.00032
Br19 0.00029 0.00168 -0.00317
Br20 0.00158 0.00024 -0.00185
Br21 0.00043 -0.00188 -0.00157
Br22 -0.00066 -0.00021 -0.00120
Br23 -0.00119 -0.00141 0.00276
Br24 -0.00004 0.00166 0.00386
Sc1 0.00159 0.00060 0.00139
Sc2 0.00219 0.00048 -0.00088
Fe1 -0.00014 0.00042 0.00723
Fe2 -0.00254 0.00118 0.00806
Cl1 -0.00107 0.00011 0.00033
Cl2 0.00006 0.00078 0.00099
Cl3 -0.00050 -0.00062 -0.00035
Cl4 0.00025 -0.00171 0.00009
Tl1 0.00067 -0.00058 0.00055
Tl2 -0.00047 0.00004 -0.00251
Tl3 -0.00040 0.00405 0.00229
Tl4 0.00099 -0.00353 -0.00059
Tl5 0.00029 -0.00200 0.00130
Tl6 0.00012 0.00303 0.00245
Tl7 -0.00044 -0.00134 0.00074
Tl8 -0.00048 0.00033 0.00086
Tl9 0.00080 -0.00092 -0.00372
Tl10 -0.00026 0.00017 -0.00322
Tl11 -0.00049 0.00017 0.00064
Tl12 0.00035 -0.00180 0.00194
Tl13 0.00039 0.00307 -0.00078
Tl14 -0.00111 -0.00268 -0.01952
Tl15 -0.00002 -0.00021 0.00259
Tl16 0.00082 0.00105 0.00174

Tl14 moved by 0.00006 0.00003 -0.01500; energy -267913.758015
Br1 -0.00233 -0.00067 -0.00130
Br2 -0.00159 -0.00035 -0.00185
Br3 0.00321 -0.00066 -0.00130
Br4 0.00051 0.00138 0.00055
Br5 -0.00025 -0.00255 -0.00254
Br6 -0.00007 -0.00060 -0.00061
Br7 -0.00013 -0.00155 -0.00197
Br8 0.00056 0.00344 -0.00314
Br9 -0.00031 0.00045 0.00047
Br10 0.00048 0.00074 0.00182
Br11 -0.00080 -0.00238 0.00227
Br12 0.00025 0.00080 0.00046
Br13 -0.00006 -0.00061 0.00070
Br14 0.00042 0.00063 -0.00003
Br15 0.00233 -0.00005 0.00239
Br16 0.00126 0.00210 0.00276
Br17 -0.00025 0.00025 -0.00017
Br18 -0.00116 -0.00068 -0.00115
Br19 -0.00197 0.00069 0.00058
Br20 0.00047 0.00158 0.00247
Br21 0.00046 -0.00188 0.00360
Br22 -0.00065 -0.00030 0.00180
Br23 -0.00116 -0.00127 -0.00163
Br24 0.00019 0.00156 -0.00356
Sc1 0.00150 0.00089 0.00207
Sc2 0.00223 0.00028 -0.00034
Fe1 -0.00135 0.00085 -0.00905
Fe2 -0.00086 0.00057 -0.00827
Cl1 -0.00154 -0.00047 0.00122
Cl2 0.00003 0.00059 -0.00009
Cl3 -0.00090 -0.00058 0.00035
Cl4 0.00010 -0.00100 -0.00110
Tl1 0.00104 -0.00398 0.00086
Tl2 0.00018 0.00394 -0.00171
Tl3 -0.00100 -0.00021 0.00331
Tl4 0.00070 0.00011 -0.00009
Tl5 -0.00058 0.00093 -0.00111
Tl6 0.00018 -0.00160 -0.00271
Tl7 -0.00067 0.00311 -0.00456
Tl8 0.00034 -0.00226 -0.00154
Tl9 0.00081 -0.00085 0.00566
Tl10 -0.00054 -0.00030 0.00258
Tl11 -0.00045 0.00031 -0.00205
Tl12 0.00029 -0.00176 -0.00291
Tl13 0.00035 0.00327 0.00187
Tl14 -0.00004 -0.00273 0.02076
Tl15 -0.00007 -0.00020 -0.00284
Tl16 0.00082 0.00093 -0.00092

Tl15 moved by 0.01500 -0.00001 0.00000; energy -267913.758048
Br1 -0.00234 -0.00094 -0.00138
Br2 -0.00070 -0.00036 -0.00086
Br3 0.00268 -0.00107 -0.00157
Br4 0.00019 0.00130 0.00043
Br5 -0.00011 -0.00008 0.00053
Br6 -0.00030 -0.00066 -0.00037
Br7 0.00015 -0.00182 -0.00100
Br8 -0.00018 0.00035 -0.00001
Br9 -0.00029 0.00093 0.00019
Br10 0.00330 -0.00334 0.00157
Br11 0.00309 -0.00366 -0.00125
Br12 0.00016 0.00035 -0.00054
Br13 -0.00030 -0.00080 0.00133
Br14 0.00192 0.00094 0.00012
Br15 0.00267 0.00433 0.00306
Br16 -0.00051 0.00026 0.00116
Br17 -0.00192 0.00005 0.00087
Br18 -0.00124 -0.00023 -0.00031
Br19 -0.00167 -0.00007 -0.00132
Br20 0.00204 0.00461 -0.00235
Br21 0.00178 -0.00013 0.00098
Br22 -0.00074 -0.00003 0.00029
Br23 -0.00113 -0.00146 0.00057
Br24 0.00005 0.00151 0.00014
Sc1 0.00169 0.00085 0.00143
Sc2 0.00237 0.00047 -0.00029
Fe1 0.00379 0.00294 -0.00233
Fe2 0.00283 0.00323 0.00136
Cl1 -0.00162 -0.00023 0.00057
Cl2 -0.00018 0.00069 0.00043
Cl3 -0.00048 -0.00089 -0.00028
Cl4 0.00021 -0.00133 -0.00061
Tl1 0.00021 -0.00246 0.00112
Tl2 -0.00019 0.00155 -0.00280
Tl3 -0.00076 0.00148 0.00345
Tl4 0.00023 -0.00187 -0.00074
Tl5 -0.00008 0.00007 0.00019
Tl6 0.00020 0.00168 -0.00288
Tl7 -0.00026 0.00183 0.00101
Tl8 -0.00003 -0.00044 -0.00044
Tl9 0.00071 -0.00100 0.00098
Tl10 -0.00036 -0.00001 -0.00030
Tl11 -0.00096 -0.00109 -0.00063
Tl12 0.00254 -0.00209 -0.00049
Tl13 0.00019 0.00303 0.00054
Tl14 -0.00048 -0.00260 0.00063
Tl15 -0.01702 -0.00589 -0.00058
Tl16 0.00086 0.00208 0.00038

Tl15 moved by -0.01500 0.00001 0.00000; energy -267913.758051
Br1 -0.00272 -0.00031 -0.00190
Br2 0.00033 -0.00030 -0.00074
Br3 0.00319 -0.00095 -0.00193
Br4 -0.00038 0.00139 -0.00002
Br5 0.00040 0.00023 0.00048
Br6 -0.00039 -0.00025 0.00044
Br7 0.00003 -0.00148 -0.00167
Br8 0.00031 0.00069 0.00009
Br9 -0.00022 0.00091 -0.00040
Br10 -0.00308 0.00213 -0.00151
Br11 -0.00348 0.00133 0.00197
Br12 0.00024 0.00033 0.00005
Br13 0.00009 -0.00085 0.00133
Br14 0.00132 0.00100 0.00061
Br15 0.00084 -0.00293 -0.00254
Br16 0.00082 0.00303 0.00049
Br17 -0.00093 0.00008 0.00075
Br18 -0.00129 -0.00029 -0.00050
Br19 -0.00006 0.00248 -0.00120
Br20 0.00005 -0.00270 0.00288
Br21 -0.00089 -0.00365 0.00106
Br22 -0.00057 -0.00048 0.00032
Br23 -0.00121 -0.00112 0.00056
Br24 0.00015 0.00168 0.00016
Sc1 0.00140 0.00065 0.00202
Sc2 0.00205 0.00029 -0.00091
Fe1 -0.00534 -0.00164 0.00040
Fe2 -0.00629 -0.00145 -0.00146
Cl1 -0.00099 -0.00014 0.00097
Cl2 0.00026 0.00067 0.00046
Cl3 -0.00093 -0.00031 0.00027
Cl4 0.00014 -0.00137 -0.00043
Tl1 0.00151 -0.00211 0.00030
Tl2 -0.00009 0.00244 -0.00139
Tl3 -0.00064 0.00238 0.00212
Tl4 0.00147 -0.00157 0.00004
Tl5 -0.00021 -0.00116 0.00000
Tl6 0.00012 -0.00024 0.00263
Tl7 -0.00083 -0.00006 -0.00483
Tl8 -0.00010 -0.00150 -0.00024
Tl9 0.00087 -0.00080 0.00096
Tl10 -0.00045 -0.00008 -0.00034
Tl11 0.00002 0.00157 -0.00077
Tl12 -0.00192 -0.00144 -0.00049
Tl13 0.00054 0.00329 0.00055
Tl14 -0.00056 -0.00274 0.00059
Tl15 0.01664 0.00545 0.00034
Tl16 0.00077 -0.00009 0.00044

Tl15 moved by -0.00025 0.01500 0.00000; energy -267913.757949
Br1 -0.00246 -0.00179 -0.00092
Br2 -0.00081 0.00121 -0.00104
Br3 0.00316 -0.00218 -0.00055
Br4 0.00046 0.00263 0.00037
Br5 -0.00011 0.00002 0.00160
Br6 -0.00032 -0.00096 -0.00063
Br7 0.00011 -0.00207 -0.00075
Br8 -0.00020 0.00047 -0.00103
Br9 -0.00041 -0.00031 -0.00025
Br10 -0.00127 0.00386 0.00059
Br11 -0.00159 0.00301 -0.00016
Br12 0.00002 -0.00089 -0.00014
Br13 -0.00037 -0.00138 0.00145
Br14 0.00216 0.00223 0.00024
Br15 0.00317 0.00788 0.00287
Br16 -0.00034 0.00345 0.00082
Br17 -0.00202 0.00153 0.00103
Br18 -0.00117 -0.00093 -0.00020
Br19 -0.00125 0.00290 -0.00144
Br20 0.00240 0.00787 -0.00190
Br21 0.00426 0.00726 0.00088
Br22 -0.00013 -0.00244 0.00031
Br23 -0.00128 -0.00072 0.00057
Br24 0.00007 0.00193 0.00018
Sc1 0.00145 0.00271 0.00072
Sc2 0.00211 0.00248 0.00036
Fe1 0.00011 -0.00706 -0.00413
Fe2 -0.00073 -0.00689 0.00300
Cl1 -0.00108 -0.00140 -0.00051
Cl2 -0.00028 0.00012 0.00036
Cl3 -0.00062 -0.00180 -0.00076
Cl4 0.00032 -0.00204 -0.00071
Tl1 0.00050 -0.00194 -0.00059
Tl2 -0.00009 0.00189 -0.00098
Tl3 -0.00064 0.00179 0.00171
Tl4 0.00049 -0.00139 0.00091
Tl5 -0.00020 0.00173 0.00050
Tl6 0.00140 0.00003 -0.00574
Tl7 0.00070 0.00005 0.00400
Tl8 -0.00016 0.00108 -0.00071
Tl9 0.00079 -0.00145 0.00097
Tl10 -0.00038 0.00049 -0.00037
Tl11 -0.00220 0.00353 -0.00072
Tl12 0.00135 0.00085 -0.00042
Tl13 0.00025 0.00348 0.00056
Tl14 -0.00047 -0.00326 0.00060
Tl15 -0.00551 -0.03003 -0.00040
Tl16 0.00078 0.00449 0.00045

Tl15 moved by 0.00025 -0.01500 0.00000; energy -267913.757954
Br1 -0.00259 0.00054 -0.00237
Br2 0.00044 -0.00188 -0.00057
Br3 0.00272 0.00017 -0.00296
Br4 -0.00066 0.00006 0.00004
Br5 0.00039 0.00013 -0.00058
Br6 -0.00038 0.00004 0.00071
Br7 0.00007 -0.00123 -0.00193
Br8 0.00032 0.00059 0.00110
Br9 -0.00010 0.00215 0.00003
Br10 0.00136 -0.00499 -0.00066
Br11 0.00105 -0.00526 0.00101
Br12 0.00038 0.00159 -0.00035
Br13 0.00017 -0.00028 0.00120
Br14 0.00107 -0.00028 0.00050
Br15 0.00046 -0.00629 -0.00218
Br16 0.00064 -0.00020 0.00084
Br17 -0.00082 -0.00142 0.00059
Br18 -0.00137 0.00042 -0.00061
Br19 -0.00048 -0.00053 -0.00109
Br20 -0.00020 -0.00579 0.00229
Br21 -0.00361 -0.01168 0.00116
Br22 -0.00119 0.00195 0.00029
Br23 -0.00106 -0.00187 0.00056
Br24 0.00013 0.00127 0.00013
Sc1 0.00164 -0.00122 0.00274
Sc2 0.00230 -0.00173 -0.00157
Fe1 -0.00159 0.00835 0.00223
Fe2 -0.00266 0.00866 -0.00313
Cl1 -0.00153 0.00104 0.00207
Cl2 0.00036 0.00125 0.00053
Cl3 -0.00078 0.00060 0.00076
Cl4 0.00003 -0.00065 -0.00032
Tl1 0.00121 -0.00264 0.00203
Tl2 -0.00020 0.00210 -0.00321
Tl3 -0.00075 0.00208 0.00386
Tl4 0.00120 -0.00206 -0.00162
Tl5 -0.00010 -0.00282 -0.00031
Tl6 -0.00112 0.00146 0.00555
Tl7 -0.00182 0.00177 -0.00788
Tl8 0.00003 -0.00303 0.00003
Tl9 0.00079 -0.00035 0.00097
Tl10 -0.00044 -0.00059 -0.00027
Tl11 0.00130 -0.00308 -0.00069
Tl12 -0.00070 -0.00442 -0.00056
Tl13 0.00048 0.00284 0.00052
Tl14 -0.00057 -0.00209 0.00062
Tl15 0.00531 0.02984 0.00014
Tl16 0.00086 -0.00254 0.00037

Tl15 moved by -0.00006 -0.00003 0.01500; energy -267913.757974
Br1 -0.00237 -0.00046 -0.00140
Br2 0.00030 -0.00073 -0.00269
Br3 0.00318 -0.00014 -0.00141
Br4 -0.00059 0.00120 -0.00139
Br5 0.00015 0.00116 -0.00122
Br6 -0.00010 -0.00085 -0.00106
Br7 -0.00011 -0.00133 -0.00230
Br8 0.00007 -0.00053 -0.00167
Br9 -0.00024 0.00085 0.00026
Br10 0.00297 -0.00196 0.00170
Br11 -0.00305 -0.00015 0.00204
Br12 0.00017 0.00045 0.00020
Br13 -0.00008 -0.00062 0.00060
Br14 0.00214 0.00117 -0.00126
Br15 0.00509 0.00655 0.00615
Br16 0.00185 0.00092 0.00207
Br17 -0.00193 0.00049 -0.00109
Br18 -0.00129 -0.00045 -0.00108
Br19 -0.00261 0.00180 -0.00016
Br20 -0.00196 -0.00431 0.00551
Br21 0.00046 -0.00202 0.00253
Br22 -0.00065 -0.00029 0.00143
Br23 -0.00117 -0.00128 -0.00123
Br24 0.00009 0.00157 -0.00178
Sc1 0.00163 0.00043 0.00246
Sc2 0.00212 0.00080 0.00006
Fe1 -0.00096 0.00022 0.00487
Fe2 -0.00128 0.00135 0.00600
Cl1 -0.00149 -0.00096 0.00104
Cl2 0.00004 0.00049 -0.00023
Cl3 -0.00086 -0.00079 0.00024
Cl4 0.00021 -0.00120 -0.00113
Tl1 0.00096 -0.00331 0.00286
Tl2 -0.00001 0.00287 -0.00032
Tl3 -0.00085 0.00104 0.00453
Tl4 0.00073 -0.00069 0.00182
Tl5 -0.00013 0.00084 -0.00003
Tl6 -0.00115 -0.00298 0.00195
Tl7 0.00054 0.00434 0.00026
Tl8 -0.00005 -0.00216 -0.00050
Tl9 0.00079 -0.00091 0.00298
Tl10 -0.00044 -0.00012 0.00119
Tl11 -0.00047 0.00049 -0.00316
Tl12 0.00028 -0.00177 -0.00520
Tl13 0.00032 0.00323 0.00186
Tl14 -0.00051 -0.00269 0.00332
Tl15 -0.00061 -0.00054 -0.02676
Tl16 0.00083 0.00099 -0.00088

Tl15 moved by 0.00006 0.00003 -0.01500; energy -267913.757978
Br1 -0.00268 -0.00080 -0.00187
Br2 -0.00068 0.00007 0.00107
Br3 0.00270 -0.00187 -0.00208
Br4 0.00039 0.00149 0.00181
Br5 0.00014 -0.00101 0.00223
Br6 -0.00060 -0.00006 0.00113
Br7 0.00029 -0.00196 -0.00037
Br8 0.00006 0.00158 0.00174
Br9 -0.00027 0.00098 -0.00047
Br10 -0.00278 0.00079 -0.00170
Br11 0.00262 -0.00214 -0.00125
Br12 0.00023 0.00024 -0.00070
Br13 -0.00014 -0.00104 0.00206
Br14 0.00109 0.00078 0.00199
Br15 -0.00146 -0.00498 -0.00556
Br16 -0.00160 0.00239 -0.00043
Br17 -0.00092 -0.00037 0.00272
Br18 -0.00125 -0.00007 0.00028
Br19 0.00082 0.00063 -0.00235
Br20 0.00413 0.00636 -0.00501
Br21 0.00042 -0.00183 -0.00050
Br22 -0.00066 -0.00023 -0.00083
Br23 -0.00117 -0.00130 0.00236
Br24 0.00010 0.00162 0.00208
Sc1 0.00146 0.00107 0.00097
Sc2 0.00230 -0.00003 -0.00124
Fe1 -0.00052 0.00107 -0.00682
Fe2 -0.00210 0.00041 -0.00608
Cl1 -0.00111 0.00060 0.00049
Cl2 0.00004 0.00087 0.00111
Cl3 -0.00054 -0.00042 -0.00026
Cl4 0.00014 -0.00150 0.00009
Tl1 0.00075 -0.00126 -0.00143
Tl2 -0.00027 0.00112 -0.00387
Tl3 -0.00055 0.00281 0.00103
Tl4 0.00095 -0.00275 -0.00253
Tl5 -0.00016 -0.00191 0.00022
Tl6 0.00142 0.00437 -0.00221
Tl7 -0.00167 -0.00262 -0.00407
Tl8 -0.00008 0.00023 -0.00017
Tl9 0.00079 -0.00089 -0.00104
Tl10 -0.00037 0.00002 -0.00183
Tl11 -0.00049 0.00002 0.00176
Tl12 0.00037 -0.00179 0.00423
Tl13 0.00041 0.00308 -0.00077
Tl14 -0.00053 -0.00266 -0.00211
Tl15 0.00017 -0.00016 0.02649
Tl16 0.00081 0.00103 0.00170

Tl16 moved by 0.01500 -0.00001 0.00000; energy -267913.758115
Br1 -0.00055 0.00023 -0.00107
Br2 -0.00020 -0.00036 -0.00073
Br3 0.00470 -0.00171 -0.00203
Br4 -0.00002 0.00136 0.00024
Br5 0.00008 0.00013 0.00059
Br6 -0.00010 -0.00048 0.00008
Br7 0.00038 -0.00173 -0.00144
Br8 0.00000 0.00061 -0.00005
Br9 0.00005 0.00137 -0.00051
Br10 0.00000 -0.00052 -0.00015
Br11 -0.00031 -0.00113 0.00056
Br12 0.00041 0.00112 0.00060
Br13 -0.00023 -0.00105 0.00148
Br14 0.00170 0.00102 0.00036
Br15 0.00164 0.00075 0.00025
Br16 0.00016 0.00165 0.00095
Br17 -0.00144 0.00000 0.00074
Br18 -0.00103 -0.00022 -0.00039
Br19 -0.00085 0.00123 -0.00139
Br20 0.00092 0.00100 0.00027
Br21 0.00039 0.00006 0.00103
Br22 0.00012 -0.00150 0.00025
Br23 -0.00113 -0.00121 0.00059
Br24 0.00009 0.00155 0.00015
Sc1 -0.00155 0.00077 0.00079
Sc2 -0.00087 0.00026 0.00048
Fe1 -0.00076 0.00061 -0.00106
Fe2 -0.00175 0.00081 0.00002
Cl1 -0.00045 -0.00019 -0.00009
Cl2 -0.00010 0.00047 0.00030
Cl3 0.00087 -0.00014 0.00052
Cl4 0.00047 -0.00130 -0.00055
Tl1 0.00076 -0.00210 0.00082
Tl2 0.00032 0.00193 -0.00192
Tl3 -0.00020 0.00190 0.00259
Tl4 0.00078 -0.00156 -0.00045
Tl5 0.00081 -0.00103 0.00113
Tl6 -0.00039 0.00059 -0.00004
Tl7 -0.00097 0.00078 -0.00202
Tl8 0.00089 -0.00145 -0.00148
Tl9 0.00083 -0.00088 0.00097
Tl10 -0.00045 -0.00002 -0.00031
Tl11 0.00487 0.00145 -0.00077
Tl12 0.00115 -0.00142 -0.00049
Tl13 0.00041 0.00318 0.00053
Tl14 -0.00055 -0.00270 0.00060
Tl15 -0.00001 -0.00025 -0.00011
Tl16 -0.00895 -0.00190 0.00017

Tl16 moved by -0.01500 0.00001 0.00000; energy -267913.758092
Br1 -0.00446 -0.00146 -0.00215
Br2 -0.00018 -0.00030 -0.00088
Br3 0.00113 -0.00027 -0.00138
Br4 -0.00017 0.00133 0.00018
Br5 0.00020 0.00001 0.00043
Br6 -0.00059 -0.00044 -0.00001
Br7 -0.00020 -0.00157 -0.00123
Br8 0.00012 0.00044 0.00012
Br9 -0.00055 0.00048 0.00029
Br10 0.00003 -0.00058 0.00002
Br11 -0.00028 -0.00108 0.00035
Br12 -0.00001 -0.00043 -0.00109
Br13 0.00001 -0.00061 0.00118
Br14 0.00154 0.00093 0.00038
Br15 0.00184 0.00059 0.00019
Br16 0.00021 0.00160 0.00077
Br17 -0.00141 0.00013 0.00088
Br18 -0.00150 -0.00030 -0.00042
Br19 -0.00082 0.00115 -0.00120
Br20 0.00113 0.00084 0.00035
Br21 0.00051 -0.00380 0.00101
Br22 -0.00109 0.00089 0.00036
Br23 -0.00121 -0.00137 0.00054
Br24 0.00010 0.00164 0.00016
Sc1 0.00464 0.00071 0.00263
Sc2 0.00528 0.00049 -0.00164
Fe1 -0.00075 0.00067 -0.00086
Fe2 -0.00167 0.00095 -0.00013
Cl1 -0.00220 -0.00015 0.00159
Cl2 0.00018 0.00089 0.00059
Cl3 -0.00223 -0.00105 -0.00058
Cl4 -0.00011 -0.00140 -0.00049
Tl1 0.00095 -0.00247 0.00061
Tl2 -0.00061 0.00206 -0.00227
Tl3 -0.00120 0.00195 0.00297
Tl4 0.00091 -0.00188 -0.00026
Tl5 -0.00110 -0.00006 -0.00088
Tl6 0.00070 0.00085 -0.00023
Tl7 -0.00014 0.00099 -0.00178
Tl8 -0.00102 -0.00049 0.00075
Tl9 0.00075 -0.00092 0.00097
Tl10 -0.00037 -0.00007 -0.00033
Tl11 -0.00581 -0.00084 -0.00065
Tl12 -0.00048 -0.00218 -0.00049
Tl13 0.00031 0.00314 0.00056
Tl14 -0.00049 -0.00265 0.00061
Tl15 -0.00010 -0.00018 -0.00014
Tl16 0.01021 0.00383 0.00060

Tl16 moved by -0.00025 0.01500 0.00000; energy -267913.757991
Br1 -0.00141 0.00152 -0.00195
Br2 0.00019 -0.00104 -0.00048
Br3 0.00110 0.00117 -0.00211
Br4 -0.00018 0.00045 0.00035
Br5 0.00002 -0.00072 0.00047
Br6 -0.00031 0.00044 0.00038
Br7 0.00012 -0.00095 -0.00179
Br8 -0.00006 -0.00019 0.00002
Br9 -0.00015 0.00514 0.00002
Br10 -0.00016 -0.00157 -0.00084
Br11 -0.00046 -0.00217 0.00127
Br12 0.00055 0.00486 0.00050
Br13 -0.00004 0.00001 0.00126
Br14 0.00154 0.00013 0.00017
Br15 0.00129 -0.00065 0.00058
Br16 0.00028 0.00064 0.00038
Br17 -0.00112 -0.00062 0.00048
Br18 -0.00122 0.00044 -0.00001
Br19 -0.00072 0.00020 -0.00076
Br20 0.00054 -0.00051 -0.00012
Br21 0.00079 0.01016 0.00095
Br22 -0.00058 0.00238 0.00037
Br23 -0.00108 -0.00140 0.00046
Br24 0.00010 0.00127 0.00006
Sc1 0.00130 -0.00567 0.00187
Sc2 0.00192 -0.00653 -0.00024
Fe1 -0.00076 0.00254 -0.00086
Fe2 -0.00169 0.00265 -0.00014
Cl1 -0.00243 0.00209 0.00208
Cl2 0.00003 0.00160 0.00018
Cl3 0.00015 0.00183 0.00059
Cl4 0.00027 -0.00062 -0.00115
Tl1 0.00048 -0.00103 0.00154
Tl2 -0.00023 0.00219 -0.00283
Tl3 -0.00079 0.00232 0.00366
Tl4 0.00054 -0.00062 -0.00101
Tl5 0.00012 -0.00141 -0.00184
Tl6 0.00005 0.00257 0.00318
Tl7 -0.00078 0.00268 -0.00553
Tl8 0.00023 -0.00174 0.00167
Tl9 0.00080 -0.00063 0.00102
Tl10 -0.00025 -0.00004 -0.00017
Tl11 0.00121 -0.00162 -0.00091
Tl12 0.00181 0.00254 -0.00062
Tl13 0.00043 0.00250 0.00065
Tl14 -0.00057 -0.00225 0.00067
Tl15 0.00104 0.00335 -0.00013
Tl16 -0.00193 -0.02571 -0.00136

Tl16 moved by 0.00025 -0.01500 0.00000; energy -267913.757966
Br1 -0.00363 -0.00276 -0.00130
Br2 -0.00056 0.00037 -0.00112
Br3 0.00475 -0.00316 -0.00135
Br4 -0.00002 0.00224 0.00006
Br5 0.00027 0.00085 0.00055
Br6 -0.00039 -0.00135 -0.00031
Br7 0.00005 -0.00234 -0.00087
Br8 0.00018 0.00123 0.00004
Br9 -0.00038 -0.00340 -0.00007
Br10 0.00019 0.00047 0.00070
Br11 -0.00013 -0.00004 -0.00036
Br12 -0.00018 -0.00426 -0.00118
Br13 -0.00017 -0.00166 0.00140
Br14 0.00170 0.00182 0.00056
Br15 0.00219 0.00198 -0.00015
Br16 0.00009 0.00261 0.00134
Br17 -0.00173 0.00074 0.00113
Br18 -0.00132 -0.00096 -0.00079
Br19 -0.00094 0.00218 -0.00183
Br20 0.00151 0.00234 0.00075
Br21 0.00018 -0.01300 0.00108
Br22 -0.00070 -0.00291 0.00024
Br23 -0.00126 -0.00118 0.00067
Br24 0.00010 0.00192 0.00025
Sc1 0.00180 0.00716 0.00154
Sc2 0.00251 0.00728 -0.00092
Fe1 -0.00075 -0.00126 -0.00106
Fe2 -0.00173 -0.00088 0.00004
Cl1 -0.00020 -0.00242 -0.00056
Cl2 0.00005 -0.00023 0.00070
Cl3 -0.00155 -0.00302 -0.00062
Cl4 0.00008 -0.00208 0.00012
Tl1 0.00123 -0.00354 -0.00011
Tl2 -0.00006 0.00179 -0.00136
Tl3 -0.00061 0.00152 0.00190
Tl4 0.00115 -0.00282 0.00030
Tl5 -0.00042 0.00034 0.00201
Tl6 0.00024 -0.00111 -0.00338
Tl7 -0.00033 -0.00088 0.00165
Tl8 -0.00036 -0.00018 -0.00233
Tl9 0.00078 -0.00117 0.00092
Tl10 -0.00056 -0.00006 -0.00047
Tl11 -0.00211 0.00204 -0.00050
Tl12 -0.00120 -0.00610 -0.00035
Tl13 0.00030 0.00381 0.00044
Tl14 -0.00047 -0.00310 0.00055
Tl15 -0.00113 -0.00372 -0.00011
Tl16 0.00351 0.02690 0.00220

Tl16 moved by -0.00006 -0.00003 0.01500; energy -267913.758031
Br1 -0.00152 -0.00040 -0.00171
Br2 0.00003 -0.00008 -0.00123
Br3 0.00183 -0.00132 -0.00074
Br4 0.00010 0.00121 -0.00011
Br5 0.00006 -0.00047 -0.00007
Br6 0.00005 0.00108 -0.00199
Br7 -0.00019 -0.00305 -0.00331
Br8 0.00016 0.00103 -0.00046
Br9 -0.00049 -0.00151 0.00331
Br10 0.00028 -0.00078 0.00045
Br11 -0.00057 -0.00104 0.00095
Br12 0.00066 0.00343 0.00376
Br13 0.00106 -0.00039 -0.00067
Br14 0.00141 0.00097 0.00007
Br15 0.00164 0.00105 0.00084
Br16 0.00014 0.00168 0.00127
Br17 -0.00167 -0.00031 0.00046
Br18 -0.00180 0.00051 -0.00261
Br19 -0.00081 0.00091 -0.00074
Br20 0.00116 0.00043 0.00079
Br21 0.00041 -0.00212 0.00299
Br22 -0.00039 -0.00036 0.00401
Br23 -0.00111 -0.00131 -0.00183
Br24 0.00009 0.00159 -0.00138
Sc1 0.00044 0.00072 0.01133
Sc2 0.00350 -0.00033 0.00996
Fe1 -0.00074 0.00094 -0.00107
Fe2 -0.00168 0.00081 -0.00030
Cl1 -0.00187 0.00128 0.00017
Cl2 -0.00124 0.00035 -0.00178
Cl3 -0.00047 -0.00002 -0.00161
Cl4 0.00085 -0.00215 -0.00305
Tl1 0.00037 -0.00078 0.00212
Tl2 -0.00014 -0.00016 0.00034
Tl3 -0.00069 0.00418 0.00540
Tl4 0.00125 -0.00302 0.00082
Tl5 0.00005 -0.00243 -0.00017
Tl6 0.00043 0.00285 -0.00054
Tl7 -0.00078 -0.00108 -0.00225
Tl8 -0.00035 0.00080 -0.00020
Tl9 0.00077 -0.00088 0.00226
Tl10 -0.00043 -0.00009 0.00181
Tl11 -0.00053 -0.00002 -0.00541
Tl12 0.00037 -0.00140 -0.00376
Tl13 0.00025 0.00315 0.00299
Tl14 -0.00051 -0.00264 0.00194
Tl15 -0.00009 -0.00018 -0.00141
Tl16 0.00068 -0.00063 -0.01965

Tl16 moved by 0.00006 0.00003 -0.01500; energy -267913.758019
Br1 -0.00345 -0.00080 -0.00143
Br2 -0.00040 -0.00058 -0.00039
Br3 0.00397 -0.00064 -0.00262
Br4 -0.00030 0.00149 0.00051
Br5 0.00023 0.00063 0.00108
Br6 -0.00075 -0.00201 0.00206
Br7 0.00036 -0.00026 0.00064
Br8 -0.00004 0.00002 0.00053
Br9 -0.00006 0.00319 -0.00329
Br10 -0.00024 -0.00032 -0.00056
Br11 -0.00001 -0.00117 -0.00006
Br12 -0.00032 -0.00294 -0.00454
Br13 -0.00126 -0.00127 0.00333
Br14 0.00182 0.00098 0.00067
Br15 0.00185 0.00029 -0.00039
Br16 0.00023 0.00157 0.00044
Br17 -0.00119 0.00043 0.00117
Br18 -0.00074 -0.00102 0.00180
Br19 -0.00086 0.00147 -0.00184
Br20 0.00089 0.00141 -0.00019
Br21 0.00049 -0.00155 -0.00095
Br22 -0.00088 -0.00018 -0.00340
Br23 -0.00122 -0.00127 0.00296
Br24 0.00010 0.00161 0.00168
Sc1 0.00263 0.00077 -0.00777
Sc2 0.00088 0.00109 -0.01129
Fe1 -0.00077 0.00034 -0.00083
Fe2 -0.00174 0.00095 0.00017
Cl1 -0.00077 -0.00163 0.00129
Cl2 0.00134 0.00102 0.00268
Cl3 -0.00090 -0.00116 0.00151
Cl4 -0.00050 -0.00054 0.00203
Tl1 0.00135 -0.00380 -0.00069
Tl2 -0.00014 0.00416 -0.00453
Tl3 -0.00071 -0.00031 0.00017
Tl4 0.00044 -0.00043 -0.00154
Tl5 -0.00034 0.00133 0.00033
Tl6 -0.00012 -0.00139 0.00025
Tl7 -0.00032 0.00288 -0.00153
Tl8 0.00022 -0.00275 -0.00045
Tl9 0.00081 -0.00092 -0.00032
Tl10 -0.00039 -0.00001 -0.00245
Tl11 -0.00043 0.00047 0.00401
Tl12 0.00027 -0.00213 0.00278
Tl13 0.00048 0.00317 -0.00190
Tl14 -0.00053 -0.00271 -0.00072
Tl15 -0.00002 -0.00025 0.00116
Tl16 0.00104 0.00279 0.02041
```

The force constants are Φ(iα, jβ) = −ΔF(jβ)/Δu(iα), with the forces at rest taken off. In the first cell the force on Br1 changes by -0.07307 eV/Å along its shift, so its spring that way is 0.07307/0.015 = 4.871 eV/Å² from this one sense. The two senses are averaged, and symmetry supplies the other atoms.

An exact Φ is symmetric, and each row sums to zero over the atoms, since moving the whole crystal costs nothing. The raw one is asymmetric by 7.9e-05 eV/Å² in root mean square and 0.0024 at most, and its sums miss zero by up to 0.00028. Both faults were taken out. That repair, weighted by the masses and applied to a mode's eigenvector, measures the mode's noise, which is taken as no less than the root-mean-square asymmetry divided by the mode's mean mass, weighted by the squared displacements. For the lowest mode its size is 1.46e-06 eV/Å²/amu, which is worth 521.47 × √1.46e-06 = 0.6 cm⁻¹. A mode whose frequency is under its own noise can't be told from zero.

Each site's own block of Φ gives the springs that hold it when all other atoms stand still, and the frequencies at which it would rattle alone:

| Site | Atoms | Principal springs (eV/Å²) | Lone frequencies (cm⁻¹) |
| --- | --- | --- | --- |
| Br1 | 1 | 2.09 2.51 5.95 | 84 92 142 |
| Br2 | 1 | 1.87 2.91 5.70 | 80 100 139 |
| Br3 | 1 | 1.75 2.68 6.16 | 77 95 145 |
| Br4 | 1 | 2.08 2.65 5.36 | 84 95 135 |
| Br5 | 1 | 1.47 2.41 4.26 | 71 91 120 |
| Br6 | 1 | 1.28 1.91 5.34 | 66 81 135 |
| Br7 | 1 | 1.34 1.76 5.39 | 68 77 135 |
| Br8 | 1 | 1.55 2.48 4.10 | 73 92 118 |
| Br9 | 1 | 1.26 2.31 4.83 | 65 89 128 |
| Br10 | 1 | 1.56 2.05 4.48 | 73 84 123 |
| Br11 | 1 | 1.48 2.04 4.46 | 71 83 123 |
| Br12 | 1 | 1.25 2.37 4.90 | 65 90 129 |
| Br13 | 1 | 1.54 2.05 5.63 | 73 84 138 |
| Br14 | 1 | 2.19 2.79 5.27 | 86 97 134 |
| Br15 | 1 | 1.94 2.95 4.68 | 81 100 126 |
| Br16 | 1 | 1.90 2.32 5.28 | 80 89 134 |
| Br17 | 1 | 1.95 2.78 5.48 | 82 97 137 |
| Br18 | 1 | 1.75 2.76 5.08 | 77 97 132 |
| Br19 | 1 | 1.87 2.36 5.21 | 80 90 133 |
| Br20 | 1 | 2.13 2.74 4.68 | 85 97 126 |
| Br21 | 1 | 0.77 2.47 3.20 | 51 92 104 |
| Br22 | 1 | 0.49 1.75 2.26 | 41 77 88 |
| Br23 | 1 | 0.92 2.33 3.17 | 56 89 104 |
| Br24 | 1 | 0.44 1.86 2.35 | 39 80 90 |
| Sc1 | 1 | 7.15 7.74 8.82 | 208 216 231 |
| Sc2 | 1 | 7.41 9.05 10.14 | 212 234 248 |
| Fe1 | 1 | 5.67 7.08 7.74 | 166 186 194 |
| Fe2 | 1 | 5.71 6.97 7.65 | 167 184 193 |
| Cl1 | 1 | 1.53 2.19 6.49 | 108 130 223 |
| Cl2 | 1 | 1.54 1.97 5.91 | 109 123 213 |
| Cl3 | 1 | 1.75 2.25 5.74 | 116 131 210 |
| Cl4 | 1 | 1.58 2.49 5.85 | 110 138 212 |
| Tl1 | 1 | 1.07 1.71 2.00 | 38 48 52 |
| Tl2 | 1 | 0.84 1.36 2.06 | 33 43 52 |
| Tl3 | 1 | 0.96 1.55 2.19 | 36 45 54 |
| Tl4 | 1 | 1.17 1.75 2.19 | 39 48 54 |
| Tl5 | 1 | 1.08 1.53 2.00 | 38 45 52 |
| Tl6 | 1 | 0.87 1.48 2.13 | 34 44 53 |
| Tl7 | 1 | 0.82 1.35 2.36 | 33 42 56 |
| Tl8 | 1 | 1.17 1.63 1.83 | 39 47 49 |
| Tl9 | 1 | 1.04 1.39 1.48 | 37 43 44 |
| Tl10 | 1 | 0.98 1.33 1.55 | 36 42 45 |
| Tl11 | 1 | 0.94 1.21 1.50 | 35 40 45 |
| Tl12 | 1 | 1.15 1.50 1.52 | 39 45 45 |
| Tl13 | 1 | 0.98 1.76 2.07 | 36 48 52 |
| Tl14 | 1 | 0.59 1.34 1.54 | 28 42 45 |
| Tl15 | 1 | 0.98 1.77 2.15 | 36 49 53 |
| Tl16 | 1 | 0.61 1.31 1.82 | 28 42 49 |

#### The modes

Dividing Φ by the square roots of the two masses gives the dynamical matrix, whose eigenvalues are the squared frequencies. Three are the crystal's rigid translations, which leaves 141 optical modes. The matrix was first split by the point group's representations, so that each mode has a label however close two frequencies lie. By symmetry the optical modes are 141A, allowed in both Raman and infrared spectra.

For the highest mode the eigenvalue is 0.3351 eV/Å²/amu, and 521.47 × √0.3351 = 301.9 cm⁻¹. These are transverse frequencies, without the field of a long polar wave. The number of atoms that take part is the inverse of the sum of the squares of their shares of the kinetic energy.

| Mode | cm⁻¹ | THz | Symmetry | Allowed in | Atoms taking part | Kinetic energy and motion |
| --- | --- | --- | --- | --- | --- | --- |
| 1 | 16.7 | 0.50 | A | Raman and infrared | 12.2 | Tl 77%, Br 19% |
| 2 | 18.0 | 0.54 | A | Raman and infrared | 7.6 | Tl 80%, Br 16% |
| 3 | 18.5 | 0.56 | A | Raman and infrared | 20.6 | Tl 62%, Br 33% |
| 4 | 19.1 | 0.57 | A | Raman and infrared | 10.9 | Tl 75%, Br 23% |
| 5 | 20.4 | 0.61 | A | Raman and infrared | 14.1 | Tl 72%, Br 24% |
| 6 | 22.1 | 0.66 | A | Raman and infrared | 19.9 | Tl 63%, Br 31% |
| 7 | 22.5 | 0.67 | A | Raman and infrared | 10.5 | Tl 84% |
| 8 | 23.9 | 0.72 | A | Raman and infrared | 18.5 | Tl 70%, Br 29% |
| 9 | 25.1 | 0.75 | A | Raman and infrared | 19.1 | Tl 67%, Br 30% |
| 10 | 25.6 | 0.77 | A | Raman and infrared | 17.6 | Tl 77%, Br 19% |
| 11 | 26.1 | 0.78 | A | Raman and infrared | 15.5 | Tl 72%, Br 27% |
| 12 | 26.6 | 0.80 | A | Raman and infrared | 18.5 | Tl 80%, Br 19% |
| 13 | 27.4 | 0.82 | A | Raman and infrared | 17.6 | Tl 79%, Br 19% |
| 14 | 27.5 | 0.83 | A | Raman and infrared | 18.1 | Tl 75%, Br 23% |
| 15 | 28.7 | 0.86 | A | Raman and infrared | 12.5 | Tl 81% |
| 16 | 29.4 | 0.88 | A | Raman and infrared | 12.9 | Tl 84% |
| 17 | 29.7 | 0.89 | A | Raman and infrared | 19.9 | Tl 76%, Br 23% |
| 18 | 30.6 | 0.92 | A | Raman and infrared | 12.7 | Tl 88% |
| 19 | 31.1 | 0.93 | A | Raman and infrared | 9.7 | Tl 87% |
| 20 | 31.4 | 0.94 | A | Raman and infrared | 17.3 | Tl 88% |
| 21 | 31.6 | 0.95 | A | Raman and infrared | 14.2 | Tl 87% |
| 22 | 32.1 | 0.96 | A | Raman and infrared | 11.0 | Tl 89% |
| 23 | 32.8 | 0.98 | A | Raman and infrared | 14.0 | Tl 90% |
| 24 | 33.2 | 1.00 | A | Raman and infrared | 10.9 | Tl 89% |
| 25 | 33.5 | 1.01 | A | Raman and infrared | 13.8 | Tl 91% |
| 26 | 34.1 | 1.02 | A | Raman and infrared | 10.3 | Tl 89% |
| 27 | 34.5 | 1.04 | A | Raman and infrared | 11.1 | Tl 87% |
| 28 | 35.1 | 1.05 | A | Raman and infrared | 11.6 | Tl 89% |
| 29 | 35.5 | 1.07 | A | Raman and infrared | 9.5 | Tl 88% |
| 30 | 36.1 | 1.08 | A | Raman and infrared | 10.1 | Tl 86% |
| 31 | 36.7 | 1.10 | A | Raman and infrared | 14.0 | Tl 70%, Br 28% |
| 32 | 38.0 | 1.14 | A | Raman and infrared | 17.9 | Tl 79%, Br 19% |
| 33 | 38.5 | 1.15 | A | Raman and infrared | 18.6 | Tl 76%, Br 22% |
| 34 | 39.7 | 1.19 | A | Raman and infrared | 21.5 | Tl 67%, Br 31% |
| 35 | 39.9 | 1.20 | A | Raman and infrared | 10.1 | Tl 89% |
| 36 | 40.9 | 1.23 | A | Raman and infrared | 13.4 | Tl 68%, Br 31% |
| 37 | 42.0 | 1.26 | A | Raman and infrared | 8.7 | Tl 81%, Br 18% |
| 38 | 42.5 | 1.28 | A | Raman and infrared | 14.3 | Tl 80%, Br 18% |
| 39 | 42.7 | 1.28 | A | Raman and infrared | 13.4 | Tl 78%, Br 20% |
| 40 | 43.2 | 1.29 | A | Raman and infrared | 14.5 | Tl 81%, Br 18% |
| 41 | 43.8 | 1.31 | A | Raman and infrared | 16.1 | Tl 78%, Br 21% |
| 42 | 46.7 | 1.40 | A | Raman and infrared | 21.1 | Tl 49%, Br 48% |
| 43 | 47.1 | 1.41 | A | Raman and infrared | 20.6 | Br 49%, Tl 47% |
| 44 | 48.1 | 1.44 | A | Raman and infrared | 19.8 | Tl 56%, Br 42% |
| 45 | 48.9 | 1.47 | A | Raman and infrared | 21.5 | Tl 56%, Br 41% |
| 46 | 49.1 | 1.47 | A | Raman and infrared | 25.7 | Tl 60%, Br 38% |
| 47 | 49.9 | 1.49 | A | Raman and infrared | 21.7 | Br 50%, Tl 46% |
| 48 | 50.1 | 1.50 | A | Raman and infrared | 19.2 | Tl 70%, Br 29% |
| 49 | 51.5 | 1.55 | A | Raman and infrared | 18.5 | Br 51%, Tl 44% |
| 50 | 51.7 | 1.55 | A | Raman and infrared | 15.9 | Br 55%, Tl 39% |
| 51 | 52.4 | 1.57 | A | Raman and infrared | 26.4 | Br 49%, Tl 43% |
| 52 | 53.6 | 1.61 | A | Raman and infrared | 26.5 | Br 56%, Tl 42% |
| 53 | 54.0 | 1.62 | A | Raman and infrared | 18.1 | Br 57%, Tl 40% |
| 54 | 54.6 | 1.64 | A | Raman and infrared | 19.9 | Tl 53%, Br 45% |
| 55 | 55.6 | 1.67 | A | Raman and infrared | 18.6 | Br 59%, Tl 34% |
| 56 | 56.5 | 1.69 | A | Raman and infrared | 25.5 | Br 62%, Tl 32% |
| 57 | 56.9 | 1.71 | A | Raman and infrared | 23.2 | Br 53%, Tl 40% |
| 58 | 57.4 | 1.72 | A | Raman and infrared | 19.9 | Br 57%, Tl 36% |
| 59 | 58.9 | 1.77 | A | Raman and infrared | 29.9 | Br 51%, Tl 43% |
| 60 | 59.6 | 1.79 | A | Raman and infrared | 21.6 | Br 53%, Tl 44% |
| 61 | 61.0 | 1.83 | A | Raman and infrared | 31.3 | Br 68%, Tl 24% |
| 62 | 62.3 | 1.87 | A | Raman and infrared | 10.1 | Br 77%, Tl 21% |
| 63 | 63.0 | 1.89 | A | Raman and infrared | 21.8 | Br 53%, Tl 46% |
| 64 | 63.9 | 1.91 | A | Raman and infrared | 24.9 | Br 66%, Tl 30% |
| 65 | 64.7 | 1.94 | A | Raman and infrared | 15.6 | Br 84% |
| 66 | 65.5 | 1.96 | A | Raman and infrared | 18.6 | Br 68%, Tl 17% |
| 67 | 66.6 | 2.00 | A | Raman and infrared | 21.2 | Br 75%, Tl 22% |
| 68 | 68.5 | 2.05 | A | Raman and infrared | 14.7 | Br 71%, Tl 21% |
| 69 | 69.0 | 2.07 | A | Raman and infrared | 17.9 | Br 77%, Tl 16% |
| 70 | 69.5 | 2.08 | A | Raman and infrared | 25.2 | Br 75%, Tl 18% |
| 71 | 71.0 | 2.13 | A | Raman and infrared | 13.5 | Br 67%, Cl 18% |
| 72 | 72.8 | 2.18 | A | Raman and infrared | 23.4 | Br 68%, Tl 19% |
| 73 | 73.7 | 2.21 | A | Raman and infrared | 16.5 | Br 72% |
| 74 | 76.2 | 2.28 | A | Raman and infrared | 14.4 | Br 88% |
| 75 | 77.4 | 2.32 | A | Raman and infrared | 13.8 | Br 74% |
| 76 | 77.8 | 2.33 | A | Raman and infrared | 14.1 | Br 89% |
| 77 | 78.8 | 2.36 | A | Raman and infrared | 11.0 | Br 89% |
| 78 | 79.8 | 2.39 | A | Raman and infrared | 8.4 | Br 44%, Cl 44% |
| 79 | 80.5 | 2.41 | A | Raman and infrared | 20.0 | Br 82% |
| 80 | 82.3 | 2.47 | A | Raman and infrared | 11.4 | Br 86% |
| 81 | 83.3 | 2.50 | A | Raman and infrared | 11.3 | Br 91% |
| 82 | 84.4 | 2.53 | A | Raman and infrared | 11.6 | Br 92% |
| 83 | 85.0 | 2.55 | A | Raman and infrared | 12.2 | Br 89% |
| 84 | 86.4 | 2.59 | A | Raman and infrared | 14.0 | Br 56%, Cl 35% |
| 85 | 87.3 | 2.62 | A | Raman and infrared | 16.9 | Br 80% |
| 86 | 89.2 | 2.67 | A | Raman and infrared | 3.5 | Br 90% |
| 87 | 91.4 | 2.74 | A | Raman and infrared | 20.3 | Br 76%, Cl 15% |
| 88 | 92.7 | 2.78 | A | Raman and infrared | 9.6 | Br 85% |
| 89 | 93.4 | 2.80 | A | Raman and infrared | 12.9 | Br 87% |
| 90 | 94.9 | 2.85 | A | Raman and infrared | 7.1 | Br 87% |
| 91 | 98.1 | 2.94 | A | Raman and infrared | 16.3 | Br 83% |
| 92 | 98.6 | 2.96 | A | Raman and infrared | 15.2 | Br 81% |
| 93 | 99.2 | 2.98 | A | Raman and infrared | 7.9 | Br 96% |
| 94 | 100.0 | 3.00 | A | Raman and infrared | 9.1 | Br 91% |
| 95 | 101.2 | 3.03 | A | Raman and infrared | 11.2 | Br 87% |
| 96 | 103.4 | 3.10 | A | Raman and infrared | 15.2 | Br 91% |
| 97 | 105.3 | 3.16 | A | Raman and infrared | 12.3 | Br 84% |
| 98 | 106.6 | 3.20 | A | Raman and infrared | 11.6 | Br 93% |
| 99 | 107.9 | 3.23 | A | Raman and infrared | 14.8 | Br 64%, Cl 32% |
| 100 | 108.7 | 3.26 | A | Raman and infrared | 18.2 | Br 78%, Cl 17% |
| 101 | 109.2 | 3.27 | A | Raman and infrared | 11.2 | Br 95% |
| 102 | 109.3 | 3.28 | A | Raman and infrared | 16.0 | Br 89% |
| 103 | 110.8 | 3.32 | A | Raman and infrared | 16.8 | Br 92% |
| 104 | 113.4 | 3.40 | A | Raman and infrared | 8.3 | Br 92% |
| 105 | 113.6 | 3.41 | A | Raman and infrared | 11.1 | Br 93% |
| 106 | 113.8 | 3.41 | A | Raman and infrared | 13.9 | Br 94% |
| 107 | 115.7 | 3.47 | A | Raman and infrared | 14.0 | Br 90% |
| 108 | 116.7 | 3.50 | A | Raman and infrared | 14.0 | Br 88% |
| 109 | 117.4 | 3.52 | A | Raman and infrared | 5.4 | Br 91% |
| 110 | 118.0 | 3.54 | A | Raman and infrared | 9.4 | Br 92% |
| 111 | 119.4 | 3.58 | A | Raman and infrared | 14.0 | Br 91% |
| 112 | 121.6 | 3.65 | A | Raman and infrared | 12.1 | Br 91% |
| 113 | 122.7 | 3.68 | A | Raman and infrared | 5.3 | Cl 74%, Br 24% |
| 114 | 124.2 | 3.72 | A | Raman and infrared | 9.5 | Br 92% |
| 115 | 126.6 | 3.79 | A | Raman and infrared | 7.4 | Br 90% |
| 116 | 127.7 | 3.83 | A | Raman and infrared | 8.2 | Br 91% |
| 117 | 128.6 | 3.86 | A | Raman and infrared | 4.1 | Br 98% |
| 118 | 132.0 | 3.96 | A | Raman and infrared | 6.1 | Br 94% |
| 119 | 136.9 | 4.10 | A | Raman and infrared | 5.8 | Br 77%, Cl 18% |
| 120 | 139.4 | 4.18 | A | Raman and infrared | 6.1 | Cl 61%, Br 28% |
| 121 | 141.1 | 4.23 | A | Raman and infrared | 4.0 | Cl 80% |
| 122 | 149.0 | 4.47 | A | Raman and infrared | 3.8 | Cl 75%, Br 22% |
| 123 | 153.1 | 4.59 | A | Raman and infrared | 4.0 | Cl 82% |
| 124 | 162.1 | 4.86 | A | Raman and infrared | 3.4 | Cl 85% |
| 125 | 167.3 | 5.02 | A | Raman and infrared | 7.0 | Br 98% |
| 126 | 168.1 | 5.04 | A | Raman and infrared | 6.9 | Br 98% |
| 127 | 172.7 | 5.18 | A | Raman and infrared | 5.9 | Br 99% |
| 128 | 181.1 | 5.43 | A | Raman and infrared | 3.3 | Fe 76%, Br 22%; stretches Fe–Br |
| 129 | 186.6 | 5.59 | A | Raman and infrared | 3.6 | Fe 72%, Br 22%; stretches Fe–Br |
| 130 | 199.3 | 5.97 | A | Raman and infrared | 4.9 | Cl 88% |
| 131 | 203.4 | 6.10 | A | Raman and infrared | 1.7 | Fe 77%, Br 22%; stretches Fe–Br |
| 132 | 205.9 | 6.17 | A | Raman and infrared | 1.8 | Fe 76%, Br 22%; stretches Fe–Br |
| 133 | 212.0 | 6.36 | A | Raman and infrared | 3.6 | Fe 70%, Br 24%; stretches Fe–Br |
| 134 | 218.2 | 6.54 | A | Raman and infrared | 5.0 | Fe 54%, Br 22%, Sc 21%; stretches Fe–Br |
| 135 | 226.0 | 6.77 | A | Raman and infrared | 3.6 | Sc 72%, Br 16% |
| 136 | 234.8 | 7.04 | A | Raman and infrared | 1.8 | Sc 79%, Br 17% |
| 137 | 240.9 | 7.22 | A | Raman and infrared | 4.8 | Sc 62%, Br 18% |
| 138 | 254.0 | 7.62 | A | Raman and infrared | 2.1 | Sc 72%, Br 18% |
| 139 | 256.0 | 7.67 | A | Raman and infrared | 4.9 | Cl 87%; stretches Sc–Cl |
| 140 | 280.8 | 8.42 | A | Raman and infrared | 2.3 | Sc 62%, Cl 38%; stretches Sc–Cl |
| 141 | 301.9 | 9.05 | A | Raman and infrared | 2.5 | Sc 62%, Cl 36%; stretches Sc–Cl |

The eigenvectors of the lowest and highest modes follow, weighted by mass and of unit length, with one partner of any degenerate set:

| Atom | 17 cm⁻¹ (A) | 18 cm⁻¹ (A) | 19 cm⁻¹ (A) | 281 cm⁻¹ (A) | 302 cm⁻¹ (A) |
| --- | --- | --- | --- | --- | --- |
| Br1 | 0.122 0.003 0.022 | 0.020 0.013 -0.008 | -0.024 -0.079 0.034 | 0.007 0.002 -0.008 | 0.023 0.013 -0.027 |
| Br2 | -0.121 0.023 -0.012 | -0.015 -0.025 0.001 | 0.023 0.078 -0.023 | 0.000 -0.001 0.004 | -0.001 -0.007 0.010 |
| Br3 | 0.115 -0.029 0.000 | 0.032 0.054 -0.022 | -0.025 -0.057 0.006 | -0.007 0.004 -0.014 | -0.024 0.017 -0.035 |
| Br4 | -0.123 -0.011 0.065 | -0.020 -0.020 -0.037 | 0.021 0.056 0.057 | 0.000 0.009 0.002 | 0.003 -0.014 0.007 |
| Br5 | -0.115 0.005 -0.017 | -0.043 -0.021 -0.003 | 0.015 0.078 -0.046 | -0.001 -0.001 0.008 | -0.004 -0.016 0.017 |
| Br6 | -0.043 0.006 -0.008 | -0.086 -0.019 -0.014 | 0.149 0.119 0.080 | -0.008 -0.021 0.017 | -0.005 0.013 0.011 |
| Br7 | 0.083 -0.006 -0.010 | 0.034 0.032 -0.010 | -0.080 -0.102 0.047 | -0.004 -0.001 -0.011 | -0.005 0.003 -0.016 |
| Br8 | 0.064 -0.005 -0.012 | 0.086 0.028 0.003 | -0.023 -0.082 -0.041 | -0.001 -0.002 -0.003 | -0.002 -0.012 -0.013 |
| Br9 | 0.137 -0.011 -0.019 | -0.009 0.031 0.000 | -0.040 -0.072 -0.018 | 0.000 -0.005 -0.009 | 0.000 -0.002 -0.017 |
| Br10 | 0.052 -0.012 -0.003 | 0.072 0.041 -0.006 | -0.108 -0.102 0.032 | 0.000 -0.001 -0.002 | -0.002 -0.014 -0.014 |
| Br11 | -0.044 0.015 0.019 | -0.053 -0.019 -0.009 | 0.145 0.117 0.054 | -0.002 0.006 0.004 | 0.001 -0.023 0.014 |
| Br12 | -0.089 0.007 -0.026 | -0.123 -0.013 -0.013 | 0.011 0.069 -0.028 | 0.002 -0.004 0.005 | 0.002 -0.004 0.017 |
| Br13 | 0.111 -0.013 0.004 | -0.025 0.084 -0.026 | -0.059 -0.131 -0.045 | 0.009 0.001 -0.010 | 0.020 0.009 -0.027 |
| Br14 | 0.067 -0.014 -0.005 | 0.101 0.032 0.043 | -0.013 -0.074 0.053 | 0.001 0.001 -0.002 | 0.002 -0.003 -0.005 |
| Br15 | 0.041 -0.011 -0.001 | 0.066 0.005 0.015 | -0.035 -0.104 -0.016 | -0.001 0.002 -0.004 | -0.002 -0.002 -0.006 |
| Br16 | -0.081 0.020 -0.007 | -0.036 -0.034 0.006 | 0.068 0.166 -0.073 | 0.004 0.003 0.001 | 0.000 -0.007 0.010 |
| Br17 | 0.067 0.003 -0.012 | 0.102 0.008 0.000 | -0.018 -0.082 -0.009 | -0.001 0.001 -0.003 | -0.001 -0.001 -0.008 |
| Br18 | 0.108 -0.027 -0.003 | -0.043 0.023 0.013 | -0.038 -0.093 -0.011 | -0.003 0.001 -0.010 | -0.015 0.017 -0.034 |
| Br19 | 0.044 0.002 -0.017 | 0.079 0.042 0.019 | -0.051 -0.145 -0.053 | 0.001 0.002 -0.004 | 0.003 -0.001 -0.007 |
| Br20 | -0.076 0.032 0.009 | -0.033 -0.031 -0.007 | 0.046 0.098 -0.018 | -0.001 0.003 0.002 | 0.001 -0.004 0.006 |
| Br21 | 0.067 -0.030 0.004 | -0.035 0.023 0.001 | -0.012 0.001 0.035 | 0.002 -0.004 -0.003 | 0.002 -0.016 -0.011 |
| Br22 | 0.022 0.022 -0.024 | -0.065 -0.027 -0.009 | 0.003 -0.006 0.001 | -0.003 0.003 -0.003 | -0.003 0.019 0.000 |
| Br23 | -0.064 0.027 0.010 | 0.144 -0.069 0.000 | 0.070 -0.033 0.036 | 0.002 0.001 0.001 | 0.004 0.009 0.012 |
| Br24 | 0.062 -0.017 -0.009 | -0.152 0.013 -0.007 | -0.059 -0.012 -0.020 | 0.006 -0.006 0.004 | 0.005 -0.014 -0.002 |
| Sc1 | 0.088 -0.016 -0.002 | 0.001 0.026 -0.009 | -0.032 -0.065 0.002 | -0.007 -0.005 0.055 | -0.006 -0.063 0.134 |
| Sc2 | -0.057 0.007 -0.020 | -0.081 -0.008 -0.003 | 0.029 0.079 0.016 | -0.764 0.076 -0.149 | 0.081 -0.451 -0.621 |
| Fe1 | -0.080 0.020 0.001 | -0.025 -0.021 -0.008 | 0.041 0.086 -0.012 | -0.006 -0.007 -0.011 | 0.002 0.038 -0.035 |
| Fe2 | 0.047 -0.007 -0.009 | 0.074 0.016 0.009 | -0.029 -0.083 -0.005 | -0.001 -0.002 0.012 | 0.001 0.019 0.030 |
| Cl1 | -0.069 0.006 -0.031 | -0.050 0.010 0.007 | 0.002 0.049 0.007 | 0.154 -0.147 -0.191 | -0.237 0.178 0.260 |
| Cl2 | -0.033 -0.015 -0.029 | -0.086 0.001 0.020 | 0.039 0.108 -0.021 | 0.372 0.095 0.265 | 0.129 0.048 0.106 |
| Cl3 | -0.066 -0.005 0.009 | -0.062 -0.024 -0.001 | 0.005 0.041 0.061 | 0.197 0.071 0.145 | 0.193 0.086 0.140 |
| Cl4 | -0.027 0.011 -0.005 | -0.086 -0.012 -0.009 | 0.026 0.071 0.008 | 0.074 -0.077 -0.062 | -0.188 0.178 0.212 |
| Tl1 | -0.170 0.007 -0.005 | -0.116 -0.055 -0.053 | 0.161 0.186 -0.110 | 0.000 -0.008 -0.001 | 0.000 0.015 -0.012 |
| Tl2 | -0.384 0.086 0.059 | -0.165 -0.050 0.045 | -0.191 0.191 0.125 | 0.013 -0.006 -0.007 | -0.004 0.008 -0.029 |
| Tl3 | 0.259 -0.030 0.055 | 0.107 0.031 -0.023 | 0.010 -0.166 0.055 | 0.000 0.000 0.003 | -0.001 -0.001 0.009 |
| Tl4 | 0.116 -0.026 -0.039 | 0.156 0.055 0.044 | -0.116 -0.179 -0.056 | 0.000 0.001 0.002 | 0.000 0.004 0.008 |
| Tl5 | 0.234 0.013 -0.028 | -0.003 0.020 -0.007 | -0.134 -0.192 -0.051 | 0.000 0.000 0.005 | 0.001 -0.003 0.011 |
| Tl6 | 0.201 -0.034 0.023 | 0.215 0.041 0.033 | 0.074 -0.161 0.066 | 0.000 0.001 0.003 | 0.000 0.006 0.011 |
| Tl7 | -0.421 0.009 0.081 | -0.071 -0.025 -0.001 | -0.229 0.226 0.120 | -0.009 0.004 -0.001 | 0.005 0.023 -0.013 |
| Tl8 | -0.120 0.026 -0.058 | -0.242 -0.095 -0.007 | 0.123 0.190 -0.031 | 0.027 -0.006 -0.015 | 0.000 -0.013 -0.029 |
| Tl9 | -0.163 -0.031 0.057 | 0.381 0.046 0.058 | 0.152 -0.001 -0.032 | 0.001 -0.001 -0.001 | 0.000 0.001 -0.001 |
| Tl10 | 0.074 -0.046 -0.053 | -0.202 0.054 -0.055 | 0.020 0.073 0.078 | -0.016 0.010 0.001 | 0.005 0.012 0.013 |
| Tl11 | 0.183 0.044 0.089 | -0.155 -0.038 0.044 | -0.064 -0.005 -0.019 | 0.009 0.003 0.006 | -0.003 0.003 0.012 |
| Tl12 | -0.019 0.019 -0.025 | -0.026 -0.007 -0.025 | 0.018 0.003 0.036 | -0.001 -0.003 0.003 | 0.001 -0.003 -0.001 |
| Tl13 | 0.051 -0.007 0.012 | -0.112 -0.006 0.034 | 0.024 -0.008 -0.089 | 0.012 0.003 -0.002 | -0.001 -0.023 0.009 |
| Tl14 | -0.220 0.035 -0.038 | 0.540 -0.106 -0.039 | 0.186 -0.035 -0.025 | 0.000 0.000 -0.001 | 0.000 0.004 0.000 |
| Tl15 | -0.021 -0.004 0.005 | 0.007 0.017 0.041 | 0.019 0.001 -0.137 | 0.001 -0.001 0.000 | 0.000 0.008 0.002 |
| Tl16 | 0.229 -0.051 -0.064 | -0.185 0.030 -0.048 | -0.066 0.000 0.023 | -0.007 0.002 0.009 | 0.002 -0.011 0.013 |

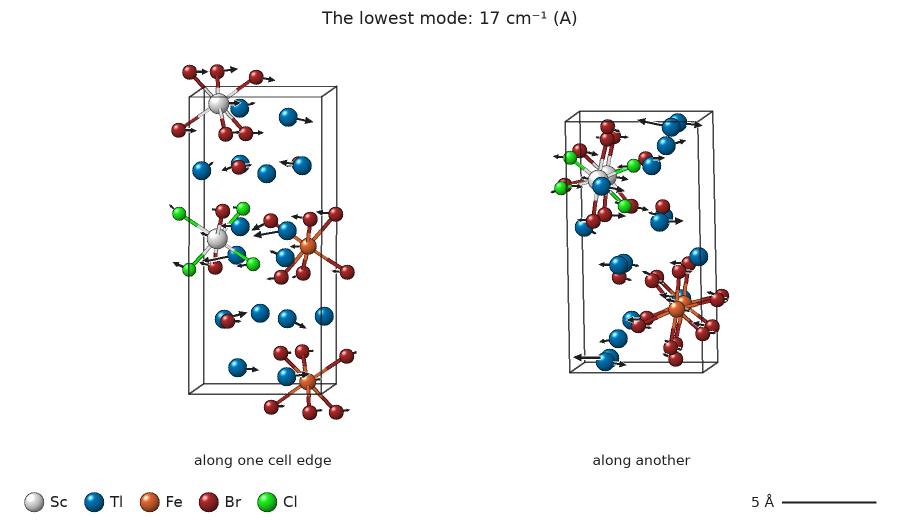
The lowest mode of ordering F1-131 (P1), at 17 cm⁻¹ (A). Its kinetic energy and motion: Tl 77%, Br 19%. The arrows give the atoms' displacements, much enlarged and seen along two edges of the cell. Those under 15% of the largest are left out.

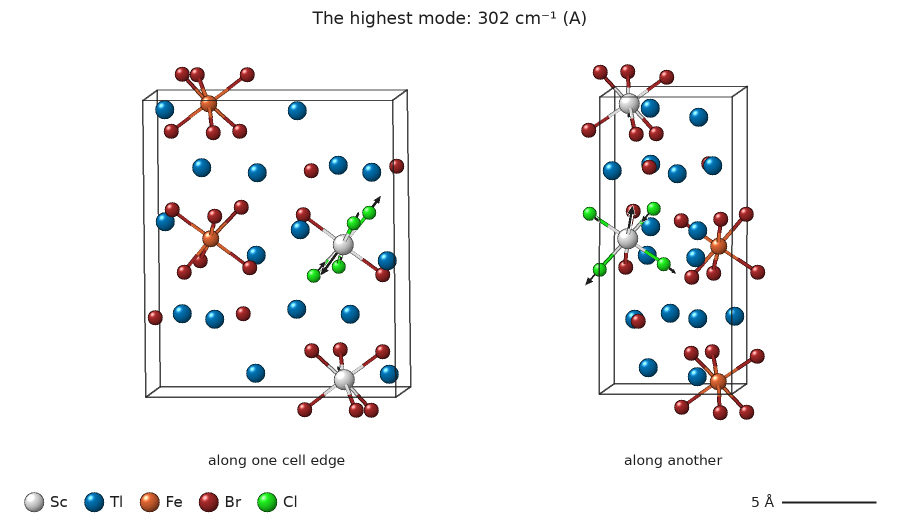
The highest mode of ordering F1-131 (P1), at 302 cm⁻¹ (A). Its kinetic energy and motion: Sc 62%, Cl 36%; stretches Sc–Cl. The arrows give the atoms' displacements, much enlarged and seen along two edges of the cell. Those under 15% of the largest are left out.

#### Convergence and error bars

To test the settings, a mode was frozen in, by 0.03 Å for the atom that moves most, in both senses. The table has its normal coordinate Q in Å √amu, and the returned forces projected on it, in eV/(Å √amu). The frequency is 521.47 times the root of (F₋ − F₊)/2Q.

| Mode | k-mesh | Cutoff (eV) | Q | F₊ | F₋ | cm⁻¹ |
| --- | --- | --- | --- | --- | --- | --- |
| 52 cm⁻¹ (A) | 4×3×2 | 500 | 0.80333 | -0.007846 | 0.007860 | 51.56 |
| 52 cm⁻¹ (A) | 6×4×3 | 500 | 0.80333 | -0.007848 | 0.007858 | 51.56 |
| 52 cm⁻¹ (A) | 4×3×2 | 650 | 0.80333 | -0.007854 | 0.007859 | 51.57 |
| 302 cm⁻¹ (A) | 4×3×2 | 500 | 0.26072 | -0.086721 | 0.088772 | 302.52 |
| 302 cm⁻¹ (A) | 6×4×3 | 500 | 0.26072 | -0.086719 | 0.088774 | 302.52 |
| 302 cm⁻¹ (A) | 4×3×2 | 650 | 0.26072 | -0.086767 | 0.088796 | 302.58 |

So the mode at 52 cm⁻¹ (A) moves by 0.00 for the finer mesh, 0.01 for the higher cutoff, 0.02 for freezing the mode in place of single atoms and 0.01 for the noise in the force constants, which add in quadrature to ±0.1 cm⁻¹.

So the mode at 302 cm⁻¹ (A) moves by 0.00 for the finer mesh, 0.06 for the higher cutoff, 0.66 for freezing the mode in place of single atoms and 0.02 for the noise in the force constants, which add in quadrature to ±0.7 cm⁻¹.

The error bars are numerical, and rounded up. They leave out the functional's own error, which is usually the larger, and all effects of temperature.

#### Against the learned potential

The search kept no frequencies for this cell, so they can't be compared.

### Ordering F1-833 (P1)

#### The relaxed cell

A calculation with spin can converge on a state that isn't the lowest. With a U, here 4.15 eV on Fe, several fillings of a partly filled shell can each be self-consistent too. So a single point in r²SCAN+rVV10+U came before the relaxation, on a coarse k-mesh and with scf.lower_state_search set to standard. At that setting our DFT code can try other magnetic orders of the same cell and keep a lower one. It doesn't always try any, and no setting proves that a state is the lowest.

That run ended at an energy of -267913.6661 eV, with a net moment of 0.00 μB in its cell. It left the order that it started from, going from parallel moments on 2 Fe to opposed moments (1 Fe up, 1 Fe down). The relaxed cell has a net moment of 0.00 μB, with opposed moments (1 Fe up, 1 Fe down). The table has each atom that was given a starting moment or ended either run with at least 0.3 μB. These moments needn't add up to the cell's.

| Atom | Start (μB) | After the single point (μB) | Relaxed (μB) |
|---|---:|---:|---:|
| Fe1 | 3.88 | 4.04 | 4.04 |
| Fe2 | 3.88 | -4.00 | -4.01 |

Frequencies are curvatures of the energy at its minimum, and a low one moves a lot with a small error in the structure. So the cell and the atoms were relaxed again with the settings that give the forces: r²SCAN+rVV10 with a Hubbard U of 4.15 eV on Fe in our DFT code, with projector-augmented waves up to 500 eV and a mesh of 4×2×2 k-points through Γ. All the runs here are without spin–orbit coupling. Our DFT code's steps follow, between which the energy can also shift slightly as the basis follows the cell. The aim was forces under 0.004 eV/Å and stresses under 0.01 GPa.

| Step | Energy above the lowest (meV/atom) | Largest force component (eV/Å) | Pressure (GPa) |
| --- | --- | --- | --- |
| 1 | 0.526 | 0.1179 | 0.093 |
| 2 | 0.182 | 0.0400 | -0.002 |
| 3 | 0.091 | 0.0261 | -0.025 |
| 4 | 0.029 | 0.0158 | -0.019 |
| 5 | 0.009 | 0.0104 | -0.003 |
| 6 | 0.002 | 0.0079 | 0.006 |
| 7 | 0.002 | 0.0080 | -0.002 |
| 8 | 0.000 | 0.0037 | 0.000 |
| 9 | 0.005 | 0.0037 | 0.000 |

The volume went from 31.299 to 31.249 Å³ per atom. The total energy at rest is -5581.5353 eV per atom, which compares only with runs of the same build and settings and the same U. The space group is P1 and the point group 1. The gap on this mesh is 1.32 eV. The primitive cell that it returned, averaged over that symmetry, has these vectors, as rows in Å. They fix the Cartesian axes x, y and z of every tensor below:

```
 7.0793   0.0130   0.0028
 0.2352  13.3827   0.0013
 0.0616   0.0380  15.8327
```

| Atom | Fractional coordinates in the primitive cell | Moment (μB) |
| --- | --- | --- |
| Cl1 | 0.01445 0.83862 0.41461 | 0.00 |
| Cl2 | 0.11358 0.70776 0.59987 | 0.00 |
| Cl3 | 0.90226 0.29420 0.09633 | -0.09 |
| Cl4 | 0.63539 0.63700 0.61381 | 0.00 |
| Sc1 | 0.19124 0.25499 0.47021 | 0.00 |
| Sc2 | 0.82506 0.74359 0.51809 | 0.00 |
| Fe1 | 0.80815 0.74691 0.97105 | 4.04 |
| Fe2 | 0.17975 0.25630 0.01732 | -4.01 |
| Br1 | 0.52578 0.80771 0.06000 | 0.10 |
| Br2 | 0.98569 0.15791 0.58081 | 0.00 |
| Br3 | 0.01296 0.83926 0.07678 | 0.10 |
| Br4 | 0.48270 0.19079 0.56049 | 0.00 |
| Br5 | 0.15775 0.41405 0.57128 | 0.00 |
| Br6 | 0.76031 0.90300 0.61643 | 0.00 |
| Br7 | 0.74484 0.90328 0.87731 | 0.09 |
| Br8 | 0.15568 0.41120 0.91701 | -0.09 |
| Br9 | 0.84093 0.59030 0.06805 | 0.09 |
| Br10 | 0.23147 0.10000 0.11362 | -0.09 |
| Br11 | 0.25948 0.09322 0.37485 | 0.00 |
| Br12 | 0.85274 0.58575 0.41497 | 0.00 |
| Br13 | 0.10537 0.71324 0.88268 | 0.09 |
| Br14 | 0.46702 0.19195 0.93186 | -0.09 |
| Br15 | 0.37857 0.36478 0.11457 | -0.09 |
| Br16 | 0.88244 0.28637 0.38114 | 0.00 |
| Br17 | 0.98018 0.16205 0.91049 | -0.10 |
| Br18 | 0.61931 0.63656 0.87108 | 0.09 |
| Br19 | 0.52598 0.81019 0.42876 | 0.00 |
| Br20 | 0.38068 0.36944 0.36455 | 0.00 |
| Br21 | 0.71373 0.97054 0.24566 | 0.00 |
| Br22 | 0.29568 0.65006 0.24512 | 0.00 |
| Br23 | 0.28683 0.02302 0.74415 | 0.00 |
| Br24 | 0.70003 0.35150 0.74313 | 0.00 |
| Tl1 | 0.68340 0.40483 0.54530 | 0.00 |
| Tl2 | 0.25310 0.95469 0.55369 | 0.00 |
| Tl3 | 0.26124 0.95938 0.93488 | 0.00 |
| Tl4 | 0.68733 0.39945 0.94366 | 0.00 |
| Tl5 | 0.30986 0.60032 0.04335 | 0.00 |
| Tl6 | 0.74430 0.04221 0.05537 | 0.00 |
| Tl7 | 0.74396 0.03818 0.43463 | 0.00 |
| Tl8 | 0.32193 0.59954 0.44368 | 0.00 |
| Tl9 | 0.71549 0.10446 0.74627 | 0.00 |
| Tl10 | 0.95422 0.55048 0.74130 | 0.00 |
| Tl11 | 0.27031 0.89349 0.24769 | 0.00 |
| Tl12 | 0.03635 0.45150 0.23881 | 0.00 |
| Tl13 | 0.44160 0.79401 0.73786 | 0.00 |
| Tl14 | 0.23318 0.26466 0.74556 | 0.00 |
| Tl15 | 0.56138 0.19998 0.23855 | 0.00 |
| Tl16 | 0.76513 0.73286 0.24362 | 0.00 |

The spins are collinear and not all parallel, with 0.0 μB in the cell: opposed moments (1 Fe up, 1 Fe down), reached from a parallel start; the magnetic calculations found this polymorph's lowest order in another arrangement of its atoms, so it isn't used here.

The U is a setting of these runs; the magnetic calculations give 4.16 eV on Fe for this polymorph, calculated by linear response. A U belongs to its program's projectors, so this one is our DFT code's alone.

The tensors are averaged over the crystal's symmetry without its spins, which this order may break slightly.

#### Displaced cells and force constants

Each atom that symmetry doesn't relate to an earlier one was moved by 0.015 Å, in as many directions as its site's symmetry needs, and in both senses unless symmetry turns one into the other. That takes 288 cells, where there would be 288 without symmetry. Our DFT code returned these energies in eV (at zero smearing) and forces along x, y and z in eV/Å, with the shifts in Å:

```
at rest; energy -267913.693851
Cl1 -0.00017 0.00025 0.00049
Cl2 0.00054 -0.00058 -0.00030
Cl3 0.00051 0.00061 0.00042
Cl4 -0.00027 -0.00067 0.00111
Sc1 -0.00074 -0.00064 0.00010
Sc2 0.00015 0.00045 -0.00369
Fe1 0.00009 -0.00029 -0.00066
Fe2 -0.00041 -0.00052 -0.00056
Br1 0.00036 -0.00015 0.00034
Br2 0.00020 0.00022 -0.00087
Br3 -0.00069 -0.00049 0.00079
Br4 0.00002 0.00026 -0.00033
Br5 0.00003 0.00036 -0.00016
Br6 0.00067 0.00048 0.00109
Br7 0.00013 -0.00022 -0.00059
Br8 -0.00017 0.00055 -0.00018
Br9 -0.00019 -0.00020 0.00037
Br10 0.00004 -0.00039 0.00063
Br11 -0.00002 -0.00007 0.00007
Br12 -0.00005 0.00095 0.00048
Br13 -0.00016 -0.00046 -0.00035
Br14 -0.00020 0.00025 0.00010
Br15 -0.00047 0.00027 0.00053
Br16 0.00019 0.00012 0.00088
Br17 0.00064 0.00041 -0.00014
Br18 0.00012 0.00018 -0.00048
Br19 -0.00064 -0.00115 0.00076
Br20 0.00030 0.00047 0.00004
Br21 -0.00008 -0.00099 0.00068
Br22 0.00005 -0.00045 0.00013
Br23 0.00012 -0.00015 -0.00080
Br24 0.00001 0.00044 -0.00068
Tl1 0.00025 -0.00028 0.00031
Tl2 -0.00011 0.00002 0.00042
Tl3 0.00002 0.00083 -0.00002
Tl4 0.00008 -0.00042 0.00006
Tl5 -0.00021 -0.00017 -0.00045
Tl6 0.00006 0.00075 -0.00114
Tl7 0.00012 -0.00020 0.00025
Tl8 0.00030 0.00032 0.00018
Tl9 0.00027 -0.00034 0.00071
Tl10 -0.00045 0.00033 0.00078
Tl11 -0.00007 -0.00006 0.00034
Tl12 0.00027 -0.00063 -0.00062
Tl13 0.00026 0.00012 -0.00006
Tl14 -0.00002 -0.00033 0.00089
Tl15 -0.00042 0.00057 -0.00110
Tl16 -0.00027 0.00064 0.00027

Cl1 moved by 0.01500 0.00003 0.00001; energy -267913.693431
Cl1 -0.05574 -0.02022 0.02270
Cl2 -0.00172 -0.00214 0.00173
Cl3 0.00043 0.00077 0.00048
Cl4 0.00372 0.00313 -0.00279
Sc1 -0.00029 -0.00174 -0.00055
Sc2 0.01877 0.01459 -0.02297
Fe1 -0.00001 0.00026 0.00000
Fe2 -0.00033 -0.00107 -0.00021
Br1 0.00088 -0.00055 0.00003
Br2 -0.00012 0.00036 -0.00093
Br3 -0.00114 -0.00087 0.00042
Br4 0.00074 0.00082 -0.00069
Br5 -0.00003 0.00064 -0.00007
Br6 0.00309 -0.00212 -0.00283
Br7 0.00004 -0.00018 -0.00090
Br8 -0.00020 0.00073 -0.00041
Br9 -0.00023 -0.00023 0.00063
Br10 -0.00002 0.00037 0.00012
Br11 0.00109 0.00190 0.00040
Br12 0.00017 0.00560 0.00164
Br13 0.00003 -0.00059 -0.00072
Br14 -0.00011 0.00035 0.00001
Br15 -0.00051 0.00040 0.00062
Br16 -0.00017 0.00000 0.00106
Br17 0.00055 0.00044 -0.00026
Br18 0.00003 0.00001 -0.00084
Br19 0.02401 -0.00076 0.00196
Br20 0.00029 0.00082 0.00014
Br21 0.00171 -0.00139 0.00218
Br22 0.00061 -0.00150 -0.00019
Br23 0.00037 0.00032 0.00156
Br24 0.00000 0.00055 -0.00098
Tl1 0.00010 -0.00115 0.00041
Tl2 0.00211 0.00110 0.00086
Tl3 0.00005 0.00101 -0.00006
Tl4 0.00007 -0.00051 0.00024
Tl5 -0.00015 -0.00007 -0.00023
Tl6 0.00007 0.00068 -0.00098
Tl7 0.00290 -0.00261 -0.00062
Tl8 -0.00066 0.00095 -0.00064
Tl9 0.00009 -0.00010 0.00107
Tl10 -0.00004 0.00017 0.00140
Tl11 -0.00056 0.00029 -0.00101
Tl12 0.00059 -0.00065 -0.00112
Tl13 -0.00038 0.00088 0.00055
Tl14 -0.00003 -0.00066 0.00114
Tl15 -0.00070 0.00031 -0.00125
Tl16 0.00066 0.00167 -0.00009

Cl1 moved by -0.01500 -0.00003 -0.00001; energy -267913.693432
Cl1 0.05614 0.02135 -0.02286
Cl2 0.00279 0.00100 -0.00237
Cl3 0.00058 0.00046 0.00037
Cl4 -0.00428 -0.00446 0.00500
Sc1 -0.00118 0.00046 0.00074
Sc2 -0.01899 -0.01455 0.01670
Fe1 0.00019 -0.00083 -0.00132
Fe2 -0.00049 0.00002 -0.00091
Br1 -0.00015 0.00024 0.00066
Br2 0.00052 0.00008 -0.00081
Br3 -0.00024 -0.00012 0.00116
Br4 -0.00070 -0.00029 0.00001
Br5 0.00008 0.00007 -0.00025
Br6 -0.00172 0.00309 0.00502
Br7 0.00022 -0.00026 -0.00028
Br8 -0.00013 0.00037 0.00004
Br9 -0.00015 -0.00017 0.00013
Br10 0.00009 -0.00114 0.00113
Br11 -0.00113 -0.00202 -0.00026
Br12 -0.00022 -0.00367 -0.00069
Br13 -0.00036 -0.00034 0.00003
Br14 -0.00029 0.00016 0.00019
Br15 -0.00042 0.00013 0.00044
Br16 0.00054 0.00023 0.00071
Br17 0.00073 0.00038 -0.00002
Br18 0.00020 0.00035 -0.00012
Br19 -0.02552 -0.00166 -0.00035
Br20 0.00031 0.00013 -0.00007
Br21 -0.00185 -0.00057 -0.00084
Br22 -0.00050 0.00059 0.00044
Br23 -0.00014 -0.00061 -0.00313
Br24 0.00003 0.00033 -0.00039
Tl1 0.00040 0.00058 0.00021
Tl2 -0.00226 -0.00100 0.00006
Tl3 0.00000 0.00065 0.00003
Tl4 0.00009 -0.00033 -0.00012
Tl5 -0.00028 -0.00028 -0.00067
Tl6 0.00005 0.00083 -0.00131
Tl7 -0.00275 0.00240 0.00115
Tl8 0.00129 -0.00028 0.00100
Tl9 0.00046 -0.00059 0.00036
Tl10 -0.00087 0.00049 0.00015
Tl11 0.00042 -0.00039 0.00164
Tl12 -0.00006 -0.00060 -0.00013
Tl13 0.00090 -0.00064 -0.00067
Tl14 -0.00001 0.00001 0.00064
Tl15 -0.00015 0.00083 -0.00095
Tl16 -0.00123 -0.00042 0.00056

Cl1 moved by 0.00026 0.01500 0.00000; energy -267913.693544
Cl1 -0.02140 -0.04082 0.02339
Cl2 -0.00227 0.00171 -0.00817
Cl3 0.00053 0.00093 0.00049
Cl4 0.00298 0.00348 -0.00300
Sc1 0.00007 -0.00423 -0.00053
Sc2 0.01143 0.01884 -0.01783
Fe1 0.00003 0.00049 -0.00023
Fe2 -0.00040 -0.00129 -0.00033
Br1 0.00081 -0.00066 0.00034
Br2 0.00028 0.00046 -0.00059
Br3 -0.00103 -0.00103 0.00060
Br4 -0.00076 0.00306 0.00083
Br5 -0.00016 0.00173 0.00020
Br6 0.00035 -0.00288 0.00165
Br7 0.00003 -0.00054 -0.00076
Br8 -0.00023 0.00105 -0.00039
Br9 -0.00025 -0.00024 0.00070
Br10 -0.00010 0.00007 0.00017
Br11 0.00053 0.00341 0.00001
Br12 0.00505 0.01311 0.00122
Br13 -0.00001 -0.00073 -0.00065
Br14 -0.00018 0.00047 0.00010
Br15 -0.00068 0.00071 0.00055
Br16 0.00029 0.00170 0.00082
Br17 0.00070 0.00059 -0.00018
Br18 0.00012 -0.00011 -0.00082
Br19 0.00307 -0.00448 0.00160
Br20 0.00055 0.00199 -0.00004
Br21 -0.00113 -0.00060 -0.00134
Br22 -0.00015 -0.00051 0.00152
Br23 0.00033 0.00021 0.00171
Br24 0.00029 0.00119 -0.00112
Tl1 -0.00029 -0.00266 0.00091
Tl2 0.00256 0.00196 0.00057
Tl3 0.00005 0.00124 -0.00028
Tl4 0.00005 -0.00070 0.00025
Tl5 -0.00024 -0.00021 -0.00074
Tl6 -0.00004 0.00069 -0.00047
Tl7 -0.00166 0.00227 -0.00076
Tl8 0.00145 -0.00131 -0.00050
Tl9 0.00007 -0.00046 0.00042
Tl10 -0.00054 -0.00057 0.00195
Tl11 -0.00030 0.00141 0.00041
Tl12 0.00049 -0.00172 -0.00134
Tl13 0.00029 0.00192 0.00053
Tl14 0.00003 -0.00106 0.00061
Tl15 -0.00038 -0.00066 -0.00031
Tl16 -0.00023 0.00279 -0.00119

Cl1 moved by -0.00026 -0.01500 0.00000; energy -267913.693535
Cl1 0.02199 0.04165 -0.02343
Cl2 0.00336 -0.00285 0.00762
Cl3 0.00049 0.00030 0.00035
Cl4 -0.00349 -0.00483 0.00519
Sc1 -0.00153 0.00291 0.00071
Sc2 -0.01191 -0.01831 0.01144
Fe1 0.00015 -0.00106 -0.00110
Fe2 -0.00041 0.00024 -0.00080
Br1 -0.00008 0.00035 0.00035
Br2 0.00012 -0.00004 -0.00114
Br3 -0.00034 0.00004 0.00098
Br4 0.00077 -0.00251 -0.00148
Br5 0.00021 -0.00100 -0.00052
Br6 0.00102 0.00382 0.00050
Br7 0.00023 0.00010 -0.00042
Br8 -0.00010 0.00005 0.00003
Br9 -0.00014 -0.00015 0.00005
Br10 0.00017 -0.00086 0.00108
Br11 -0.00053 -0.00345 0.00011
Br12 -0.00530 -0.01155 -0.00025
Br13 -0.00031 -0.00020 -0.00005
Br14 -0.00023 0.00003 0.00010
Br15 -0.00026 -0.00017 0.00051
Br16 0.00008 -0.00146 0.00094
Br17 0.00058 0.00023 -0.00010
Br18 0.00012 0.00048 -0.00014
Br19 -0.00429 0.00223 -0.00011
Br20 0.00005 -0.00102 0.00011
Br21 0.00095 -0.00139 0.00268
Br22 0.00027 -0.00038 -0.00127
Br23 -0.00010 -0.00050 -0.00330
Br24 -0.00026 -0.00031 -0.00024
Tl1 0.00080 0.00209 -0.00032
Tl2 -0.00270 -0.00186 0.00036
Tl3 -0.00001 0.00042 0.00024
Tl4 0.00011 -0.00014 -0.00014
Tl5 -0.00019 -0.00014 -0.00018
Tl6 0.00016 0.00082 -0.00181
Tl7 0.00172 -0.00242 0.00128
Tl8 -0.00084 0.00189 0.00087
Tl9 0.00048 -0.00022 0.00100
Tl10 -0.00037 0.00122 -0.00040
Tl11 0.00016 -0.00150 0.00027
Tl12 0.00003 0.00045 0.00011
Tl13 0.00022 -0.00168 -0.00065
Tl14 -0.00006 0.00040 0.00116
Tl15 -0.00047 0.00180 -0.00186
Tl16 -0.00034 -0.00153 0.00167

Cl1 moved by 0.00006 0.00004 0.01500; energy -267913.693418
Cl1 0.02288 0.02366 -0.05861
Cl2 0.00405 -0.00721 0.00920
Cl3 0.00052 0.00051 0.00072
Cl4 -0.00444 -0.00569 0.00615
Sc1 -0.00091 0.00020 0.00246
Sc2 -0.01782 -0.01620 0.02800
Fe1 0.00048 -0.00083 -0.00332
Fe2 -0.00049 0.00016 -0.00191
Br1 -0.00020 0.00010 0.00200
Br2 0.00014 0.00058 -0.00167
Br3 -0.00021 -0.00015 0.00197
Br4 0.00006 0.00072 -0.00109
Br5 0.00017 -0.00004 -0.00076
Br6 -0.00350 0.00356 0.00720
Br7 0.00047 -0.00043 0.00067
Br8 -0.00008 0.00022 0.00060
Br9 -0.00037 0.00012 0.00163
Br10 0.00022 -0.00160 0.00185
Br11 -0.00043 -0.00183 -0.00117
Br12 0.00045 -0.00005 -0.00335
Br13 -0.00079 -0.00029 0.00089
Br14 -0.00036 0.00027 0.00069
Br15 -0.00030 0.00018 0.00087
Br16 0.00012 0.00004 0.00015
Br17 0.00075 0.00046 0.00071
Br18 0.00042 0.00038 0.00090
Br19 -0.00365 0.00000 -0.00385
Br20 0.00041 0.00013 -0.00067
Br21 0.00078 -0.00433 0.00252
Br22 0.00030 0.00164 0.00041
Br23 0.00001 0.00084 0.00162
Br24 -0.00024 0.00017 -0.00039
Tl1 0.00017 0.00042 0.00101
Tl2 0.00450 0.00171 0.00632
Tl3 0.00010 0.00114 -0.00159
Tl4 0.00004 -0.00044 -0.00067
Tl5 -0.00035 -0.00044 -0.00149
Tl6 0.00021 0.00131 -0.00268
Tl7 -0.00154 0.00162 0.00408
Tl8 0.00042 0.00006 0.00315
Tl9 0.00001 -0.00135 -0.00020
Tl10 -0.00023 0.00136 -0.00085
Tl11 -0.00041 -0.00008 0.00219
Tl12 -0.00003 -0.00128 -0.00014
Tl13 0.00032 0.00012 -0.00225
Tl14 0.00006 -0.00057 0.00044
Tl15 -0.00058 0.00184 -0.00098
Tl16 -0.00114 -0.00069 -0.00076

Cl1 moved by -0.00006 -0.00004 -0.01500; energy -267913.693411
Cl1 -0.02211 -0.02203 0.05809
Cl2 -0.00291 0.00587 -0.00959
Cl3 0.00049 0.00072 0.00013
Cl4 0.00390 0.00434 -0.00389
Sc1 -0.00056 -0.00147 -0.00226
Sc2 0.01669 0.01574 -0.03413
Fe1 -0.00031 0.00026 0.00202
Fe2 -0.00032 -0.00121 0.00079
Br1 0.00093 -0.00041 -0.00134
Br2 0.00026 -0.00016 -0.00007
Br3 -0.00117 -0.00084 -0.00039
Br4 -0.00002 -0.00020 0.00040
Br5 -0.00011 0.00076 0.00043
Br6 0.00475 -0.00256 -0.00489
Br7 -0.00022 0.00000 -0.00186
Br8 -0.00026 0.00088 -0.00097
Br9 -0.00001 -0.00052 -0.00090
Br10 -0.00015 0.00084 -0.00061
Br11 0.00039 0.00168 0.00133
Br12 -0.00051 0.00203 0.00430
Br13 0.00047 -0.00064 -0.00159
Br14 -0.00005 0.00023 -0.00050
Br15 -0.00063 0.00035 0.00019
Br16 0.00025 0.00018 0.00162
Br17 0.00052 0.00036 -0.00100
Br18 -0.00019 -0.00001 -0.00187
Br19 0.00245 -0.00226 0.00534
Br20 0.00018 0.00082 0.00076
Br21 -0.00096 0.00244 -0.00120
Br22 -0.00020 -0.00257 -0.00016
Br23 0.00022 -0.00114 -0.00326
Br24 0.00027 0.00070 -0.00099
Tl1 0.00033 -0.00099 -0.00039
Tl2 -0.00450 -0.00144 -0.00522
Tl3 -0.00005 0.00050 0.00157
Tl4 0.00013 -0.00040 0.00080
Tl5 -0.00007 0.00010 0.00059
Tl6 -0.00009 0.00018 0.00040
Tl7 0.00176 -0.00196 -0.00361
Tl8 0.00020 0.00054 -0.00280
Tl9 0.00053 0.00066 0.00164
Tl10 -0.00067 -0.00069 0.00242
Tl11 0.00036 0.00000 -0.00168
Tl12 0.00056 0.00004 -0.00112
Tl13 0.00020 0.00011 0.00214
Tl14 -0.00009 -0.00008 0.00136
Tl15 -0.00026 -0.00071 -0.00124
Tl16 0.00057 0.00195 0.00122

Cl2 moved by 0.01500 0.00003 0.00001; energy -267913.693315
Cl1 -0.00239 -0.00254 0.00399
Cl2 -0.07151 0.01182 -0.02767
Cl3 0.00057 0.00066 0.00054
Cl4 0.01492 0.00375 -0.00196
Sc1 -0.00038 -0.00006 0.00012
Sc2 0.04113 -0.00600 0.01950
Fe1 0.00008 -0.00034 -0.00179
Fe2 -0.00043 -0.00047 -0.00072
Br1 0.00028 -0.00008 0.00069
Br2 -0.00022 0.00032 -0.00086
Br3 -0.00054 -0.00036 0.00135
Br4 0.00039 0.00053 -0.00038
Br5 0.00002 -0.00009 -0.00062
Br6 0.00685 -0.00805 -0.00164
Br7 0.00108 0.00040 0.00060
Br8 -0.00020 0.00057 -0.00024
Br9 -0.00018 -0.00030 0.00080
Br10 0.00006 -0.00047 0.00081
Br11 -0.00001 -0.00015 -0.00051
Br12 0.00108 0.00474 0.00498
Br13 -0.00039 -0.00053 -0.00005
Br14 -0.00021 0.00024 0.00011
Br15 -0.00055 0.00023 0.00066
Br16 -0.00006 0.00009 0.00088
Br17 0.00058 0.00044 -0.00013
Br18 0.00055 -0.00061 0.00042
Br19 0.00726 -0.00423 0.00476
Br20 0.00018 -0.00098 -0.00027
Br21 -0.00002 -0.00140 0.00122
Br22 -0.00017 0.00040 -0.00119
Br23 -0.00004 0.00028 -0.00121
Br24 -0.00002 0.00026 -0.00083
Tl1 -0.00006 -0.00109 0.00039
Tl2 0.00012 -0.00089 0.00148
Tl3 0.00008 0.00053 -0.00032
Tl4 0.00007 -0.00019 0.00004
Tl5 -0.00020 0.00000 -0.00063
Tl6 0.00010 0.00070 -0.00159
Tl7 0.00002 0.00095 -0.00007
Tl8 0.00157 -0.00131 0.00073
Tl9 0.00020 0.00013 0.00135
Tl10 0.00225 0.00264 -0.00073
Tl11 -0.00010 0.00009 -0.00080
Tl12 0.00070 -0.00082 -0.00099
Tl13 -0.00138 0.00000 0.00100
Tl14 -0.00004 -0.00037 0.00089
Tl15 -0.00064 0.00091 -0.00111
Tl16 -0.00038 0.00065 -0.00099

Cl2 moved by -0.01500 -0.00003 -0.00001; energy -267913.693283
Cl1 0.00212 0.00301 -0.00297
Cl2 0.07572 -0.01370 0.02930
Cl3 0.00045 0.00057 0.00029
Cl4 -0.01564 -0.00523 0.00421
Sc1 -0.00109 -0.00123 0.00006
Sc2 -0.04381 0.00769 -0.02916
Fe1 0.00009 -0.00022 0.00047
Fe2 -0.00039 -0.00058 -0.00040
Br1 0.00045 -0.00023 -0.00001
Br2 0.00062 0.00012 -0.00088
Br3 -0.00084 -0.00063 0.00022
Br4 -0.00036 0.00000 -0.00029
Br5 0.00002 0.00084 0.00031
Br6 -0.00556 0.00914 0.00385
Br7 -0.00080 -0.00084 -0.00176
Br8 -0.00013 0.00054 -0.00014
Br9 -0.00020 -0.00010 -0.00005
Br10 0.00002 -0.00031 0.00044
Br11 -0.00004 0.00001 0.00066
Br12 -0.00116 -0.00288 -0.00406
Br13 0.00006 -0.00040 -0.00066
Br14 -0.00020 0.00027 0.00008
Br15 -0.00038 0.00031 0.00040
Br16 0.00044 0.00014 0.00089
Br17 0.00070 0.00038 -0.00015
Br18 -0.00030 0.00096 -0.00139
Br19 -0.00862 0.00197 -0.00330
Br20 0.00041 0.00192 0.00035
Br21 -0.00014 -0.00057 0.00013
Br22 0.00028 -0.00130 0.00144
Br23 0.00027 -0.00056 -0.00040
Br24 0.00007 0.00065 -0.00054
Tl1 0.00056 0.00054 0.00022
Tl2 -0.00032 0.00095 -0.00065
Tl3 -0.00004 0.00112 0.00028
Tl4 0.00009 -0.00065 0.00009
Tl5 -0.00023 -0.00034 -0.00027
Tl6 0.00003 0.00081 -0.00069
Tl7 0.00021 -0.00135 0.00058
Tl8 -0.00091 0.00193 -0.00045
Tl9 0.00035 -0.00083 0.00007
Tl10 -0.00321 -0.00208 0.00237
Tl11 -0.00004 -0.00021 0.00149
Tl12 -0.00017 -0.00043 -0.00024
Tl13 0.00195 0.00025 -0.00109
Tl14 0.00000 -0.00030 0.00089
Tl15 -0.00020 0.00023 -0.00108
Tl16 -0.00016 0.00063 0.00154

Cl2 moved by 0.00026 0.01500 0.00000; energy -267913.693643
Cl1 -0.00180 0.00249 -0.00602
Cl2 0.01204 -0.02732 0.00787
Cl3 0.00054 0.00076 0.00038
Cl4 0.00240 -0.00234 0.00177
Sc1 -0.00074 -0.00351 -0.00020
Sc2 -0.00729 0.01111 -0.01002
Fe1 0.00017 0.00042 -0.00050
Fe2 -0.00047 -0.00136 -0.00031
Br1 0.00037 -0.00038 0.00028
Br2 0.00007 0.00186 -0.00090
Br3 -0.00078 -0.00072 0.00075
Br4 -0.00009 0.00180 -0.00039
Br5 -0.00030 0.00354 0.00122
Br6 -0.00697 0.00654 0.00152
Br7 0.00044 -0.00030 -0.00005
Br8 -0.00036 0.00136 -0.00083
Br9 -0.00013 -0.00040 0.00037
Br10 0.00000 -0.00007 0.00045
Br11 0.00003 0.00133 -0.00068
Br12 0.00140 0.00029 0.00243
Br13 -0.00029 -0.00095 -0.00041
Br14 -0.00030 0.00052 0.00013
Br15 -0.00053 0.00043 0.00043
Br16 0.00020 0.00059 0.00090
Br17 0.00081 0.00071 -0.00004
Br18 0.00104 -0.00118 -0.00081
Br19 -0.00110 -0.00119 -0.00006
Br20 0.00047 0.00180 0.00016
Br21 -0.00021 -0.00095 0.00010
Br22 0.00026 -0.00125 0.00152
Br23 0.00010 0.00001 -0.00006
Br24 0.00122 0.00262 -0.00054
Tl1 0.00002 -0.00138 0.00009
Tl2 0.00017 -0.00044 -0.00026
Tl3 0.00008 0.00090 -0.00042
Tl4 -0.00003 -0.00060 0.00052
Tl5 -0.00024 -0.00008 -0.00051
Tl6 0.00004 0.00059 -0.00101
Tl7 0.00029 -0.00116 0.00104
Tl8 -0.00107 0.00333 0.00127
Tl9 0.00016 -0.00167 -0.00001
Tl10 -0.00038 0.00237 -0.00042
Tl11 -0.00031 0.00024 0.00115
Tl12 0.00017 -0.00087 -0.00088
Tl13 0.00152 0.00237 0.00053
Tl14 -0.00007 -0.00134 0.00083
Tl15 -0.00042 -0.00002 -0.00093
Tl16 -0.00014 0.00150 0.00060

Cl2 moved by -0.00026 -0.01500 0.00000; energy -267913.693660
Cl1 0.00143 -0.00203 0.00694
Cl2 -0.01096 0.02625 -0.00848
Cl3 0.00047 0.00047 0.00047
Cl4 -0.00291 0.00105 0.00043
Sc1 -0.00073 0.00222 0.00042
Sc2 0.00766 -0.01034 0.00267
Fe1 0.00001 -0.00100 -0.00083
Fe2 -0.00035 0.00032 -0.00082
Br1 0.00035 0.00008 0.00041
Br2 0.00033 -0.00142 -0.00083
Br3 -0.00060 -0.00027 0.00083
Br4 0.00013 -0.00126 -0.00028
Br5 0.00036 -0.00293 -0.00158
Br6 0.00815 -0.00551 0.00066
Br7 -0.00018 -0.00014 -0.00113
Br8 0.00003 -0.00026 0.00047
Br9 -0.00025 0.00001 0.00038
Br10 0.00007 -0.00071 0.00081
Br11 -0.00008 -0.00146 0.00080
Br12 -0.00150 0.00163 -0.00149
Br13 -0.00003 0.00003 -0.00028
Br14 -0.00010 -0.00002 0.00007
Br15 -0.00040 0.00010 0.00064
Br16 0.00016 -0.00035 0.00086
Br17 0.00047 0.00010 -0.00024
Br18 -0.00082 0.00156 -0.00014
Br19 -0.00010 -0.00114 0.00163
Br20 0.00013 -0.00085 -0.00008
Br21 0.00006 -0.00103 0.00126
Br22 -0.00016 0.00036 -0.00127
Br23 0.00014 -0.00032 -0.00154
Br24 -0.00120 -0.00176 -0.00083
Tl1 0.00048 0.00080 0.00053
Tl2 -0.00033 0.00063 0.00108
Tl3 -0.00004 0.00076 0.00039
Tl4 0.00020 -0.00024 -0.00041
Tl5 -0.00019 -0.00027 -0.00040
Tl6 0.00008 0.00092 -0.00128
Tl7 -0.00005 0.00079 -0.00053
Tl8 0.00172 -0.00271 -0.00098
Tl9 0.00039 0.00100 0.00143
Tl10 -0.00057 -0.00181 0.00211
Tl11 0.00016 -0.00035 -0.00047
Tl12 0.00037 -0.00039 -0.00036
Tl13 -0.00099 -0.00214 -0.00062
Tl14 0.00003 0.00069 0.00094
Tl15 -0.00043 0.00116 -0.00126
Tl16 -0.00040 -0.00022 -0.00007

Cl2 moved by 0.00006 0.00004 0.01500; energy -267913.693499
Cl1 0.00184 -0.00760 0.00978
Cl2 -0.02759 0.00802 -0.04646
Cl3 0.00039 0.00074 0.00110
Cl4 0.00065 0.00050 -0.00365
Sc1 -0.00118 -0.00078 0.00193
Sc2 0.02342 -0.00413 0.02184
Fe1 0.00026 -0.00082 -0.00337
Fe2 -0.00040 0.00007 -0.00184
Br1 0.00003 0.00003 0.00129
Br2 0.00037 0.00018 -0.00165
Br3 -0.00036 -0.00024 0.00200
Br4 0.00000 0.00026 -0.00102
Br5 0.00016 0.00003 -0.00134
Br6 0.00026 0.00036 -0.00316
Br7 0.00102 0.00036 0.00087
Br8 0.00013 -0.00039 0.00090
Br9 -0.00014 -0.00046 0.00144
Br10 0.00023 -0.00075 0.00132
Br11 -0.00002 -0.00021 -0.00030
Br12 0.00162 0.00375 0.00428
Br13 -0.00051 -0.00036 0.00091
Br14 -0.00027 0.00013 0.00030
Br15 -0.00041 0.00031 0.00134
Br16 0.00016 0.00015 0.00065
Br17 0.00060 0.00039 0.00015
Br18 -0.00003 0.00030 0.00150
Br19 0.00319 -0.00358 0.00377
Br20 0.00057 0.00248 0.00009
Br21 0.00001 -0.00170 0.00146
Br22 0.00040 -0.00070 0.00231
Br23 -0.00019 0.00043 -0.00165
Br24 -0.00191 -0.00228 -0.00154
Tl1 0.00021 -0.00087 0.00224
Tl2 -0.00009 0.00008 0.00360
Tl3 0.00005 0.00042 -0.00063
Tl4 0.00023 0.00006 -0.00082
Tl5 -0.00029 -0.00009 -0.00203
Tl6 0.00012 0.00078 -0.00217
Tl7 -0.00021 0.00128 0.00115
Tl8 -0.00276 0.00286 0.00600
Tl9 0.00016 -0.00010 0.00121
Tl10 0.00073 0.00059 0.00295
Tl11 0.00023 0.00060 -0.00137
Tl12 0.00025 -0.00133 -0.00195
Tl13 -0.00016 -0.00032 0.00094
Tl14 0.00008 0.00008 0.00140
Tl15 -0.00045 0.00061 -0.00182
Tl16 -0.00040 0.00084 -0.00197

Cl2 moved by -0.00006 -0.00004 -0.01500; energy -267913.693503
Cl1 -0.00226 0.00828 -0.00903
Cl2 0.02984 -0.00932 0.04674
Cl3 0.00062 0.00049 -0.00025
Cl4 -0.00112 -0.00182 0.00584
Sc1 -0.00029 -0.00050 -0.00175
Sc2 -0.02452 0.00533 -0.02967
Fe1 -0.00007 0.00024 0.00202
Fe2 -0.00042 -0.00111 0.00070
Br1 0.00069 -0.00033 -0.00060
Br2 0.00003 0.00024 -0.00009
Br3 -0.00101 -0.00075 -0.00041
Br4 0.00003 0.00026 0.00035
Br5 -0.00011 0.00070 0.00102
Br6 0.00117 0.00053 0.00531
Br7 -0.00075 -0.00079 -0.00204
Br8 -0.00046 0.00148 -0.00126
Br9 -0.00024 0.00006 -0.00069
Br10 -0.00016 -0.00004 -0.00006
Br11 -0.00003 0.00005 0.00045
Br12 -0.00177 -0.00188 -0.00338
Br13 0.00018 -0.00056 -0.00158
Br14 -0.00014 0.00037 -0.00011
Br15 -0.00052 0.00023 -0.00027
Br16 0.00021 0.00009 0.00112
Br17 0.00068 0.00042 -0.00043
Br18 0.00027 0.00007 -0.00245
Br19 -0.00444 0.00128 -0.00226
Br20 0.00002 -0.00154 -0.00001
Br21 -0.00016 -0.00027 -0.00010
Br22 -0.00029 -0.00020 -0.00204
Br23 0.00042 -0.00072 0.00003
Br24 0.00191 0.00312 0.00016
Tl1 0.00029 0.00030 -0.00163
Tl2 -0.00012 0.00002 -0.00274
Tl3 -0.00001 0.00123 0.00060
Tl4 -0.00006 -0.00090 0.00093
Tl5 -0.00014 -0.00026 0.00111
Tl6 0.00000 0.00072 -0.00012
Tl7 0.00046 -0.00167 -0.00066
Tl8 0.00357 -0.00243 -0.00595
Tl9 0.00039 -0.00057 0.00023
Tl10 -0.00166 -0.00003 -0.00127
Tl11 -0.00039 -0.00072 0.00205
Tl12 0.00028 0.00008 0.00070
Tl13 0.00072 0.00058 -0.00100
Tl14 -0.00012 -0.00072 0.00039
Tl15 -0.00039 0.00053 -0.00038
Tl16 -0.00014 0.00044 0.00249

Cl3 moved by 0.01500 0.00003 0.00001; energy -267913.693320
Cl1 -0.00025 0.00027 0.00050
Cl2 0.00060 -0.00055 -0.00041
Cl3 -0.07194 0.01514 0.02401
Cl4 -0.00034 -0.00071 0.00096
Sc1 -0.00062 -0.00072 0.00127
Sc2 0.00013 0.00059 -0.00347
Fe1 0.00048 0.00034 -0.00074
Fe2 0.03990 -0.00908 -0.02416
Br1 0.00072 0.00010 0.00037
Br2 0.00039 0.00039 -0.00149
Br3 -0.00113 -0.00041 0.00072
Br4 -0.00010 0.00041 -0.00072
Br5 0.00003 0.00027 -0.00053
Br6 0.00069 0.00030 0.00086
Br7 0.00012 -0.00035 0.00002
Br8 0.00185 0.00444 -0.00553
Br9 -0.00014 -0.00068 0.00082
Br10 0.00759 -0.01146 0.00351
Br11 0.00077 0.00046 -0.00094
Br12 -0.00007 0.00089 0.00049
Br13 -0.00039 -0.00045 -0.00031
Br14 0.00341 -0.00092 -0.00152
Br15 0.01861 0.00534 0.00384
Br16 -0.00004 0.00009 0.00054
Br17 -0.00149 -0.00211 -0.00364
Br18 0.00001 -0.00129 -0.00018
Br19 -0.00062 -0.00120 0.00075
Br20 0.00046 0.00005 -0.00059
Br21 -0.00017 -0.00073 0.00094
Br22 -0.00013 -0.00092 0.00022
Br23 0.00003 -0.00057 -0.00123
Br24 -0.00014 0.00131 0.00089
Tl1 0.00025 -0.00013 0.00042
Tl2 -0.00009 -0.00001 0.00083
Tl3 -0.00009 0.00184 0.00025
Tl4 0.00142 -0.00239 0.00011
Tl5 -0.00042 -0.00082 -0.00053
Tl6 0.00009 -0.00030 -0.00201
Tl7 0.00015 -0.00046 0.00052
Tl8 0.00030 0.00055 0.00024
Tl9 0.00034 -0.00027 0.00160
Tl10 0.00003 0.00025 0.00098
Tl11 -0.00012 0.00041 -0.00018
Tl12 0.00278 0.00228 0.00162
Tl13 0.00007 0.00046 -0.00011
Tl14 -0.00013 -0.00035 0.00205
Tl15 -0.00252 0.00000 -0.00133
Tl16 -0.00028 0.00067 0.00030

Cl3 moved by -0.01500 -0.00003 -0.00001; energy -267913.693320
Cl1 -0.00009 0.00022 0.00047
Cl2 0.00048 -0.00061 -0.00019
Cl3 0.06982 -0.01316 -0.02100
Cl4 -0.00019 -0.00063 0.00125
Sc1 -0.00084 -0.00058 -0.00107
Sc2 0.00017 0.00031 -0.00390
Fe1 -0.00030 -0.00090 -0.00059
Fe2 -0.03783 0.00716 0.02080
Br1 0.00000 -0.00041 0.00032
Br2 0.00001 0.00004 -0.00025
Br3 -0.00025 -0.00058 0.00085
Br4 0.00014 0.00013 0.00005
Br5 0.00002 0.00045 0.00020
Br6 0.00066 0.00066 0.00132
Br7 0.00014 -0.00009 -0.00120
Br8 -0.00218 -0.00330 0.00511
Br9 -0.00024 0.00026 -0.00006
Br10 -0.00743 0.01046 -0.00223
Br11 -0.00084 -0.00061 0.00110
Br12 -0.00001 0.00100 0.00045
Br13 0.00006 -0.00047 -0.00038
Br14 -0.00381 0.00141 0.00170
Br15 -0.01925 -0.00462 -0.00271
Br16 0.00042 0.00015 0.00122
Br17 0.00272 0.00296 0.00342
Br18 0.00022 0.00167 -0.00077
Br19 -0.00065 -0.00111 0.00077
Br20 0.00012 0.00092 0.00066
Br21 0.00002 -0.00126 0.00041
Br22 0.00021 -0.00001 0.00004
Br23 0.00021 0.00028 -0.00038
Br24 0.00017 -0.00044 -0.00227
Tl1 0.00025 -0.00043 0.00020
Tl2 -0.00013 0.00005 0.00001
Tl3 0.00013 -0.00018 -0.00028
Tl4 -0.00131 0.00159 -0.00007
Tl5 0.00000 0.00046 -0.00039
Tl6 0.00001 0.00179 -0.00028
Tl7 0.00009 0.00007 -0.00002
Tl8 0.00031 0.00010 0.00013
Tl9 0.00021 -0.00041 -0.00018
Tl10 -0.00093 0.00041 0.00058
Tl11 -0.00003 -0.00051 0.00086
Tl12 -0.00222 -0.00346 -0.00280
Tl13 0.00045 -0.00022 -0.00001
Tl14 0.00010 -0.00030 -0.00026
Tl15 0.00165 0.00114 -0.00086
Tl16 -0.00026 0.00062 0.00024

Cl3 moved by 0.00026 0.01500 0.00000; energy -267913.693629
Cl1 -0.00002 0.00056 0.00038
Cl2 0.00059 -0.00044 -0.00018
Cl3 0.01338 -0.03055 -0.00875
Cl4 -0.00032 -0.00050 0.00131
Sc1 -0.00067 0.00022 -0.00032
Sc2 0.00012 -0.00053 -0.00411
Fe1 -0.00001 -0.00250 -0.00027
Fe2 -0.00762 0.00994 0.00504
Br1 0.00024 0.00113 0.00039
Br2 0.00008 -0.00003 -0.00070
Br3 -0.00081 0.00084 0.00082
Br4 0.00006 -0.00002 -0.00017
Br5 0.00006 0.00018 -0.00003
Br6 0.00063 0.00083 0.00133
Br7 0.00015 0.00096 -0.00007
Br8 0.00174 0.00049 -0.00311
Br9 -0.00050 0.00245 -0.00102
Br10 -0.00967 0.00871 -0.00054
Br11 0.00019 -0.00021 -0.00030
Br12 -0.00035 0.00189 0.00138
Br13 -0.00011 -0.00017 -0.00037
Br14 -0.00061 -0.00018 0.00066
Br15 0.00285 -0.00073 0.00025
Br16 0.00012 -0.00041 0.00098
Br17 -0.00056 0.00387 0.00837
Br18 0.00025 0.00127 -0.00055
Br19 -0.00072 -0.00084 0.00075
Br20 0.00106 -0.00068 0.00060
Br21 -0.00013 -0.00083 0.00004
Br22 0.00128 0.00168 -0.00004
Br23 -0.00001 0.00004 -0.00023
Br24 0.00014 -0.00035 -0.00200
Tl1 0.00025 -0.00015 0.00025
Tl2 -0.00012 -0.00014 0.00023
Tl3 0.00019 -0.00013 -0.00063
Tl4 -0.00174 0.00279 -0.00179
Tl5 -0.00040 -0.00097 -0.00018
Tl6 0.00022 -0.00038 -0.00067
Tl7 0.00015 -0.00011 0.00054
Tl8 0.00017 0.00010 -0.00027
Tl9 -0.00004 -0.00018 -0.00008
Tl10 -0.00058 0.00012 0.00092
Tl11 -0.00015 -0.00129 0.00094
Tl12 0.00060 0.00209 0.00175
Tl13 0.00029 -0.00040 -0.00020
Tl14 0.00023 0.00053 0.00035
Tl15 0.00032 0.00238 -0.00108
Tl16 -0.00028 -0.00030 0.00042

Cl3 moved by -0.00026 -0.01500 0.00000; energy -267913.693610
Cl1 -0.00032 -0.00006 0.00060
Cl2 0.00050 -0.00072 -0.00042
Cl3 -0.01253 0.03177 0.00963
Cl4 -0.00021 -0.00083 0.00091
Sc1 -0.00080 -0.00150 0.00051
Sc2 0.00018 0.00142 -0.00327
Fe1 0.00019 0.00193 -0.00103
Fe2 0.00683 -0.01087 -0.00619
Br1 0.00047 -0.00144 0.00030
Br2 0.00032 0.00046 -0.00103
Br3 -0.00056 -0.00183 0.00076
Br4 -0.00003 0.00055 -0.00049
Br5 -0.00001 0.00054 -0.00029
Br6 0.00072 0.00013 0.00086
Br7 0.00011 -0.00140 -0.00113
Br8 -0.00207 0.00059 0.00273
Br9 0.00010 -0.00276 0.00173
Br10 0.00997 -0.00963 0.00181
Br11 -0.00024 0.00007 0.00044
Br12 0.00025 0.00002 -0.00041
Br13 -0.00021 -0.00075 -0.00032
Br14 0.00017 0.00069 -0.00044
Br15 -0.00383 0.00121 0.00080
Br16 0.00025 0.00063 0.00079
Br17 0.00186 -0.00303 -0.00873
Br18 -0.00002 -0.00092 -0.00041
Br19 -0.00055 -0.00146 0.00076
Br20 -0.00045 0.00162 -0.00051
Br21 -0.00002 -0.00113 0.00131
Br22 -0.00117 -0.00256 0.00029
Br23 0.00025 -0.00033 -0.00137
Br24 -0.00011 0.00122 0.00063
Tl1 0.00025 -0.00041 0.00036
Tl2 -0.00010 0.00018 0.00062
Tl3 -0.00014 0.00177 0.00061
Tl4 0.00185 -0.00360 0.00183
Tl5 -0.00003 0.00064 -0.00072
Tl6 -0.00015 0.00178 -0.00162
Tl7 0.00009 -0.00029 -0.00003
Tl8 0.00043 0.00055 0.00063
Tl9 0.00059 -0.00051 0.00149
Tl10 -0.00033 0.00054 0.00063
Tl11 0.00000 0.00117 -0.00026
Tl12 -0.00002 -0.00323 -0.00283
Tl13 0.00023 0.00064 0.00007
Tl14 -0.00027 -0.00119 0.00142
Tl15 -0.00117 -0.00123 -0.00110
Tl16 -0.00026 0.00159 0.00012

Cl3 moved by 0.00006 0.00004 0.01500; energy -267913.693497
Cl1 -0.00011 0.00032 0.00078
Cl2 0.00067 -0.00063 0.00038
Cl3 0.02222 -0.00893 -0.04751
Cl4 -0.00034 -0.00070 0.00197
Sc1 -0.00107 -0.00003 -0.00284
Sc2 0.00015 -0.00036 -0.00518
Fe1 0.00050 -0.00042 0.00100
Fe2 -0.02092 0.00458 0.02315
Br1 0.00035 -0.00011 -0.00024
Br2 -0.00015 -0.00006 0.00041
Br3 -0.00073 -0.00045 0.00018
Br4 0.00038 0.00004 0.00067
Br5 -0.00003 0.00058 0.00087
Br6 0.00048 0.00089 0.00182
Br7 0.00009 0.00000 -0.00106
Br8 -0.00304 -0.00294 0.00521
Br9 -0.00033 0.00028 -0.00076
Br10 0.00062 -0.00059 -0.00328
Br11 -0.00074 -0.00059 0.00134
Br12 -0.00049 0.00206 0.00190
Br13 -0.00010 -0.00048 -0.00068
Br14 -0.00164 0.00129 0.00092
Br15 -0.00128 -0.00044 -0.00341
Br16 0.00057 -0.00001 0.00211
Br17 -0.00098 0.00963 0.01212
Br18 -0.00012 -0.00162 -0.00064
Br19 -0.00059 -0.00094 0.00101
Br20 0.00060 0.00009 0.00168
Br21 0.00011 -0.00126 0.00002
Br22 0.00206 0.00246 -0.00044
Br23 0.00005 0.00060 -0.00011
Br24 -0.00031 0.00062 0.00148
Tl1 0.00038 -0.00022 -0.00131
Tl2 -0.00014 -0.00006 -0.00055
Tl3 0.00037 -0.00046 0.00085
Tl4 0.00394 -0.00370 0.00706
Tl5 -0.00024 0.00023 0.00127
Tl6 0.00005 0.00078 0.00144
Tl7 0.00011 0.00015 -0.00036
Tl8 0.00015 -0.00012 -0.00073
Tl9 -0.00020 -0.00095 -0.00075
Tl10 -0.00042 0.00099 -0.00029
Tl11 0.00003 -0.00047 0.00071
Tl12 -0.00081 -0.00029 0.00163
Tl13 0.00028 0.00003 -0.00063
Tl14 0.00017 -0.00044 -0.00109
Tl15 0.00081 0.00158 -0.00091
Tl16 -0.00034 0.00007 0.00081

Cl3 moved by -0.00006 -0.00004 -0.01500; energy -267913.693479
Cl1 -0.00022 0.00018 0.00019
Cl2 0.00042 -0.00053 -0.00097
Cl3 -0.02235 0.01027 0.04945
Cl4 -0.00019 -0.00063 0.00025
Sc1 -0.00041 -0.00125 0.00301
Sc2 0.00016 0.00124 -0.00220
Fe1 -0.00032 -0.00016 -0.00234
Fe2 0.02148 -0.00597 -0.02475
Br1 0.00038 -0.00019 0.00092
Br2 0.00054 0.00048 -0.00213
Br3 -0.00065 -0.00053 0.00139
Br4 -0.00034 0.00049 -0.00133
Br5 0.00008 0.00014 -0.00119
Br6 0.00086 0.00007 0.00037
Br7 0.00017 -0.00043 -0.00012
Br8 0.00278 0.00411 -0.00568
Br9 -0.00005 -0.00068 0.00150
Br10 -0.00063 -0.00010 0.00449
Br11 0.00069 0.00044 -0.00118
Br12 0.00039 -0.00015 -0.00093
Br13 -0.00022 -0.00044 -0.00002
Br14 0.00123 -0.00079 -0.00072
Br15 0.00027 0.00093 0.00442
Br16 -0.00019 0.00024 -0.00032
Br17 0.00233 -0.00907 -0.01270
Br18 0.00035 0.00200 -0.00032
Br19 -0.00069 -0.00135 0.00051
Br20 0.00000 0.00085 -0.00160
Br21 -0.00027 -0.00072 0.00132
Br22 -0.00193 -0.00331 0.00068
Br23 0.00019 -0.00089 -0.00149
Br24 0.00034 0.00025 -0.00283
Tl1 0.00013 -0.00035 0.00191
Tl2 -0.00008 0.00010 0.00139
Tl3 -0.00033 0.00211 -0.00090
Tl4 -0.00402 0.00310 -0.00726
Tl5 -0.00019 -0.00057 -0.00217
Tl6 0.00007 0.00068 -0.00371
Tl7 0.00013 -0.00053 0.00086
Tl8 0.00045 0.00076 0.00108
Tl9 0.00075 0.00027 0.00217
Tl10 -0.00048 -0.00033 0.00184
Tl11 -0.00018 0.00034 -0.00001
Tl12 0.00136 -0.00084 -0.00274
Tl13 0.00024 0.00021 0.00050
Tl14 -0.00021 -0.00021 0.00285
Tl15 -0.00165 -0.00044 -0.00124
Tl16 -0.00020 0.00121 -0.00026

Cl4 moved by 0.01500 0.00003 0.00001; energy -267913.693502
Cl1 0.00384 0.00341 -0.00371
Cl2 0.01592 0.00188 0.00049
Cl3 0.00043 0.00056 0.00035
Cl4 -0.04635 -0.01898 0.02620
Sc1 -0.00068 -0.00111 -0.00008
Sc2 0.02183 0.01765 -0.02150
Fe1 0.00041 -0.00022 -0.00006
Fe2 -0.00037 -0.00005 -0.00056
Br1 0.00044 -0.00018 0.00007
Br2 0.00021 0.00049 -0.00075
Br3 -0.00077 -0.00052 0.00053
Br4 0.00006 0.00053 -0.00025
Br5 -0.00026 0.00043 -0.00005
Br6 -0.00034 0.00390 0.00214
Br7 -0.00054 -0.00047 -0.00127
Br8 0.00001 -0.00016 0.00040
Br9 -0.00021 -0.00008 0.00009
Br10 0.00003 -0.00046 0.00052
Br11 -0.00003 0.00022 0.00010
Br12 0.00201 -0.00136 -0.00577
Br13 0.00027 0.00030 -0.00024
Br14 -0.00011 0.00014 0.00000
Br15 -0.00036 0.00027 0.00051
Br16 0.00006 0.00032 0.00120
Br17 0.00060 0.00028 -0.00028
Br18 -0.00033 0.00018 -0.00073
Br19 -0.00199 -0.00209 0.00185
Br20 0.00030 0.00080 0.00013
Br21 -0.00013 -0.00079 0.00046
Br22 0.00011 -0.00090 0.00131
Br23 0.00062 -0.00248 -0.00036
Br24 -0.00040 0.00071 -0.00109
Tl1 0.00090 -0.00195 -0.00114
Tl2 -0.00055 -0.00068 -0.00046
Tl3 -0.00011 0.00105 0.00057
Tl4 0.00020 -0.00047 0.00015
Tl5 -0.00029 -0.00033 -0.00048
Tl6 0.00004 0.00082 -0.00085
Tl7 0.00039 -0.00075 0.00038
Tl8 -0.00048 0.00078 -0.00065
Tl9 0.00042 -0.00048 0.00042
Tl10 0.00507 -0.00112 0.00293
Tl11 -0.00043 0.00000 0.00091
Tl12 -0.00001 -0.00049 -0.00037
Tl13 0.00109 0.00034 -0.00193
Tl14 -0.00011 0.00011 0.00099
Tl15 -0.00040 0.00043 -0.00106
Tl16 -0.00001 0.00052 0.00096

Cl4 moved by -0.01500 -0.00003 -0.00001; energy -267913.693514
Cl1 -0.00416 -0.00293 0.00469
Cl2 -0.01465 -0.00288 -0.00115
Cl3 0.00058 0.00067 0.00049
Cl4 0.04506 0.01667 -0.02314
Sc1 -0.00079 -0.00017 0.00027
Sc2 -0.02102 -0.01582 0.01313
Fe1 -0.00022 -0.00035 -0.00127
Fe2 -0.00045 -0.00099 -0.00057
Br1 0.00029 -0.00012 0.00061
Br2 0.00019 -0.00006 -0.00099
Br3 -0.00060 -0.00047 0.00105
Br4 -0.00001 0.00002 -0.00042
Br5 0.00030 0.00028 -0.00029
Br6 0.00167 -0.00298 0.00004
Br7 0.00080 0.00004 0.00010
Br8 -0.00034 0.00125 -0.00076
Br9 -0.00017 -0.00032 0.00066
Br10 0.00004 -0.00032 0.00073
Br11 -0.00002 -0.00036 0.00004
Br12 -0.00215 0.00326 0.00670
Br13 -0.00060 -0.00122 -0.00046
Br14 -0.00029 0.00036 0.00020
Br15 -0.00057 0.00027 0.00056
Br16 0.00031 -0.00008 0.00057
Br17 0.00068 0.00054 0.00000
Br18 0.00057 0.00018 -0.00025
Br19 0.00072 -0.00022 -0.00033
Br20 0.00030 0.00013 -0.00005
Br21 -0.00003 -0.00118 0.00090
Br22 0.00000 0.00001 -0.00108
Br23 -0.00039 0.00219 -0.00125
Br24 0.00043 0.00017 -0.00029
Tl1 -0.00042 0.00138 0.00176
Tl2 0.00033 0.00071 0.00130
Tl3 0.00015 0.00060 -0.00061
Tl4 -0.00004 -0.00036 -0.00003
Tl5 -0.00014 -0.00001 -0.00043
Tl6 0.00009 0.00068 -0.00143
Tl7 -0.00015 0.00036 0.00012
Tl8 0.00105 -0.00013 0.00101
Tl9 0.00012 -0.00021 0.00101
Tl10 -0.00577 0.00166 -0.00117
Tl11 0.00028 -0.00012 -0.00022
Tl12 0.00055 -0.00076 -0.00088
Tl13 -0.00060 -0.00007 0.00184
Tl14 0.00007 -0.00076 0.00079
Tl15 -0.00045 0.00071 -0.00113
Tl16 -0.00053 0.00076 -0.00043

Cl4 moved by 0.00026 0.01500 0.00000; energy -267913.693454
Cl1 0.00369 0.00440 -0.00462
Cl2 0.00529 -0.00234 0.00087
Cl3 0.00047 0.00078 0.00038
Cl4 -0.01929 -0.05202 0.01747
Sc1 -0.00081 -0.00263 -0.00034
Sc2 0.01551 0.02571 -0.01987
Fe1 0.00026 0.00064 -0.00043
Fe2 -0.00039 -0.00150 -0.00028
Br1 0.00039 -0.00039 0.00021
Br2 0.00062 0.00174 -0.00121
Br3 -0.00083 -0.00073 0.00055
Br4 0.00134 0.00328 -0.00039
Br5 -0.00031 0.00084 0.00031
Br6 0.00272 0.01119 0.00171
Br7 0.00065 -0.00024 0.00006
Br8 -0.00033 0.00145 -0.00097
Br9 -0.00019 -0.00055 0.00028
Br10 0.00004 0.00010 0.00047
Br11 -0.00016 0.00109 0.00031
Br12 -0.00100 -0.00196 0.00227
Br13 -0.00085 -0.00169 -0.00068
Br14 -0.00032 0.00059 0.00009
Br15 -0.00048 0.00038 0.00043
Br16 -0.00087 0.00144 0.00270
Br17 0.00080 0.00083 -0.00011
Br18 0.00019 -0.00090 -0.00103
Br19 -0.00291 0.00100 -0.00415
Br20 0.00061 0.00055 0.00062
Br21 -0.00003 -0.00056 0.00003
Br22 -0.00016 -0.00114 0.00062
Br23 -0.00004 0.00221 -0.00052
Br24 -0.00003 0.00179 -0.00159
Tl1 -0.00064 0.00202 0.00083
Tl2 -0.00025 -0.00194 0.00009
Tl3 0.00016 0.00063 -0.00063
Tl4 0.00004 -0.00046 0.00074
Tl5 -0.00023 0.00009 -0.00029
Tl6 0.00005 0.00041 -0.00097
Tl7 0.00030 -0.00227 0.00074
Tl8 0.00039 0.00270 -0.00047
Tl9 0.00013 -0.00239 0.00021
Tl10 -0.00041 0.00261 0.00164
Tl11 -0.00017 -0.00032 0.00152
Tl12 0.00028 -0.00018 -0.00102
Tl13 -0.00228 0.00619 0.00328
Tl14 -0.00012 -0.00167 0.00125
Tl15 -0.00047 -0.00016 -0.00122
Tl16 -0.00036 0.00139 0.00110

Cl4 moved by -0.00026 -0.01500 0.00000; energy -267913.693478
Cl1 -0.00403 -0.00388 0.00560
Cl2 -0.00423 0.00112 -0.00145
Cl3 0.00054 0.00045 0.00046
Cl4 0.01778 0.04994 -0.01420
Sc1 -0.00067 0.00135 0.00055
Sc2 -0.01418 -0.02413 0.01129
Fe1 -0.00007 -0.00121 -0.00088
Fe2 -0.00042 0.00045 -0.00085
Br1 0.00033 0.00009 0.00048
Br2 -0.00021 -0.00132 -0.00052
Br3 -0.00055 -0.00026 0.00103
Br4 -0.00133 -0.00280 -0.00027
Br5 0.00037 -0.00012 -0.00063
Br6 -0.00127 -0.00994 0.00046
Br7 -0.00039 -0.00021 -0.00125
Br8 0.00000 -0.00034 0.00060
Br9 -0.00019 0.00015 0.00047
Br10 0.00003 -0.00088 0.00078
Br11 0.00011 -0.00125 -0.00017
Br12 0.00089 0.00389 -0.00126
Br13 0.00052 0.00077 -0.00002
Br14 -0.00008 -0.00009 0.00011
Br15 -0.00046 0.00016 0.00063
Br16 0.00126 -0.00122 -0.00098
Br17 0.00048 -0.00002 -0.00016
Br18 0.00004 0.00127 0.00004
Br19 0.00163 -0.00329 0.00562
Br20 -0.00001 0.00041 -0.00056
Br21 -0.00013 -0.00143 0.00132
Br22 0.00027 0.00024 -0.00036
Br23 0.00027 -0.00253 -0.00108
Br24 0.00007 -0.00093 0.00025
Tl1 0.00119 -0.00289 -0.00033
Tl2 0.00002 0.00201 0.00075
Tl3 -0.00012 0.00103 0.00060
Tl4 0.00012 -0.00039 -0.00063
Tl5 -0.00020 -0.00044 -0.00062
Tl6 0.00007 0.00110 -0.00131
Tl7 -0.00006 0.00190 -0.00022
Tl8 0.00020 -0.00208 0.00081
Tl9 0.00042 0.00171 0.00120
Tl10 -0.00047 -0.00201 -0.00005
Tl11 0.00002 0.00021 -0.00083
Tl12 0.00025 -0.00109 -0.00023
Tl13 0.00263 -0.00573 -0.00315
Tl14 0.00008 0.00102 0.00052
Tl15 -0.00037 0.00130 -0.00097
Tl16 -0.00018 -0.00010 -0.00057

Cl4 moved by 0.00006 0.00004 0.01500; energy -267913.693489
Cl1 -0.00404 -0.00377 0.00549
Cl2 -0.00250 0.00013 -0.00501
Cl3 0.00036 0.00081 0.00128
Cl4 0.02362 0.01401 -0.04930
Sc1 -0.00090 -0.00033 0.00149
Sc2 -0.01357 -0.01499 0.02136
Fe1 0.00009 -0.00151 -0.00346
Fe2 -0.00041 0.00028 -0.00207
Br1 -0.00002 0.00011 0.00146
Br2 0.00035 0.00008 -0.00168
Br3 -0.00035 -0.00019 0.00208
Br4 0.00030 0.00057 -0.00095
Br5 -0.00004 -0.00018 -0.00165
Br6 0.00156 -0.00085 -0.00249
Br7 0.00064 0.00024 0.00018
Br8 0.00012 -0.00077 0.00131
Br9 -0.00011 -0.00056 0.00162
Br10 0.00023 -0.00077 0.00140
Br11 -0.00006 -0.00043 -0.00015
Br12 -0.00517 0.00467 0.01162
Br13 -0.00090 0.00023 0.00151
Br14 -0.00022 0.00013 0.00031
Br15 -0.00047 0.00038 0.00148
Br16 0.00002 0.00014 0.00078
Br17 0.00055 0.00038 0.00016
Br18 0.00034 0.00100 0.00241
Br19 0.00167 -0.00506 0.00519
Br20 0.00037 0.00115 -0.00019
Br21 -0.00019 -0.00185 0.00157
Br22 -0.00008 -0.00052 0.00235
Br23 -0.00055 0.00296 -0.00172
Br24 -0.00032 -0.00096 -0.00126
Tl1 -0.00088 0.00192 0.00392
Tl2 -0.00005 0.00126 0.00279
Tl3 0.00011 0.00034 -0.00095
Tl4 0.00018 0.00011 -0.00075
Tl5 -0.00024 -0.00010 -0.00218
Tl6 0.00011 0.00082 -0.00215
Tl7 0.00011 0.00116 0.00078
Tl8 0.00115 -0.00099 0.00203
Tl9 0.00004 0.00000 0.00142
Tl10 0.00098 -0.00031 0.00218
Tl11 -0.00006 0.00064 -0.00142
Tl12 0.00052 -0.00166 -0.00236
Tl13 -0.00150 0.00028 0.00415
Tl14 -0.00002 0.00005 0.00151
Tl15 -0.00055 0.00075 -0.00179
Tl16 -0.00027 0.00119 -0.00229

Cl4 moved by -0.00006 -0.00004 -0.01500; energy -267913.693452
Cl1 0.00369 0.00425 -0.00454
Cl2 0.00353 -0.00133 0.00444
Cl3 0.00065 0.00042 -0.00044
Cl4 -0.02527 -0.01644 0.05247
Sc1 -0.00057 -0.00096 -0.00131
Sc2 0.01498 0.01709 -0.02957
Fe1 0.00008 0.00092 0.00213
Fe2 -0.00041 -0.00132 0.00094
Br1 0.00074 -0.00041 -0.00077
Br2 0.00005 0.00035 -0.00006
Br3 -0.00103 -0.00080 -0.00050
Br4 -0.00026 -0.00002 0.00027
Br5 0.00009 0.00089 0.00131
Br6 -0.00023 0.00175 0.00467
Br7 -0.00038 -0.00067 -0.00137
Br8 -0.00045 0.00186 -0.00167
Br9 -0.00027 0.00016 -0.00086
Br10 -0.00016 -0.00001 -0.00014
Br11 0.00001 0.00029 0.00030
Br12 0.00526 -0.00284 -0.01095
Br13 0.00057 -0.00115 -0.00220
Br14 -0.00019 0.00037 -0.00012
Br15 -0.00046 0.00015 -0.00041
Br16 0.00034 0.00010 0.00100
Br17 0.00072 0.00044 -0.00044
Br18 -0.00010 -0.00062 -0.00328
Br19 -0.00297 0.00283 -0.00373
Br20 0.00023 -0.00020 0.00028
Br21 0.00004 -0.00013 -0.00021
Br22 0.00019 -0.00038 -0.00209
Br23 0.00078 -0.00322 0.00011
Br24 0.00034 0.00182 -0.00012
Tl1 0.00139 -0.00260 -0.00330
Tl2 -0.00017 -0.00121 -0.00194
Tl3 -0.00007 0.00131 0.00091
Tl4 -0.00002 -0.00094 0.00087
Tl5 -0.00018 -0.00024 0.00127
Tl6 0.00001 0.00068 -0.00014
Tl7 0.00013 -0.00156 -0.00029
Tl8 -0.00066 0.00162 -0.00181
Tl9 0.00050 -0.00068 0.00002
Tl10 -0.00176 0.00090 -0.00050
Tl11 -0.00009 -0.00076 0.00211
Tl12 0.00000 0.00042 0.00111
Tl13 0.00191 0.00009 -0.00414
Tl14 -0.00002 -0.00070 0.00028
Tl15 -0.00030 0.00038 -0.00042
Tl16 -0.00026 0.00009 0.00283

Sc1 moved by 0.01500 0.00003 0.00001; energy -267913.692974
Cl1 0.00027 0.00104 0.00031
Cl2 0.00089 -0.00059 -0.00075
Cl3 0.00062 0.00069 0.00009
Cl4 -0.00021 -0.00075 0.00094
Sc1 -0.11616 -0.00342 -0.00224
Sc2 -0.00050 0.00045 -0.00343
Fe1 0.00010 -0.00045 -0.00072
Fe2 -0.00063 -0.00067 -0.00018
Br1 0.00026 -0.00009 0.00042
Br2 0.01685 0.01062 -0.01655
Br3 -0.00058 -0.00047 0.00089
Br4 0.02683 -0.00995 0.01649
Br5 0.00526 -0.00077 -0.00136
Br6 0.00045 -0.00015 0.00135
Br7 0.00016 -0.00015 -0.00060
Br8 -0.00020 0.00050 -0.00034
Br9 -0.00027 -0.00009 0.00028
Br10 -0.00042 -0.00073 0.00017
Br11 0.00536 -0.00372 -0.00306
Br12 -0.00013 0.00127 0.00111
Br13 -0.00020 -0.00051 -0.00035
Br14 -0.00029 0.00028 0.00037
Br15 -0.00011 0.00058 0.00051
Br16 0.03185 -0.00504 0.01867
Br17 0.00052 0.00037 -0.00072
Br18 0.00013 0.00021 -0.00045
Br19 -0.00097 -0.00244 0.00043
Br20 0.01660 0.01245 -0.01228
Br21 0.00011 -0.00087 0.00054
Br22 0.00094 0.00029 0.00053
Br23 0.00088 -0.00031 -0.00126
Br24 -0.00043 -0.00003 -0.00097
Tl1 0.01043 0.00166 -0.00285
Tl2 -0.00367 -0.00030 0.00187
Tl3 0.00008 0.00086 0.00003
Tl4 0.00009 -0.00049 0.00023
Tl5 -0.00030 -0.00026 -0.00049
Tl6 0.00008 0.00083 -0.00113
Tl7 0.00515 0.00252 -0.00032
Tl8 -0.00018 0.00234 0.00183
Tl9 0.00428 -0.00077 0.00151
Tl10 -0.00021 0.00039 0.00071
Tl11 0.00026 -0.00091 -0.00029
Tl12 -0.00503 -0.00362 0.00043
Tl13 0.00038 0.00024 -0.00017
Tl14 -0.00300 -0.00025 0.00170
Tl15 0.00491 -0.00041 -0.00118
Tl16 -0.00029 0.00061 0.00029

Sc1 moved by -0.01500 -0.00003 -0.00001; energy -267913.692992
Cl1 -0.00061 -0.00054 0.00067
Cl2 0.00019 -0.00055 0.00015
Cl3 0.00039 0.00055 0.00075
Cl4 -0.00032 -0.00060 0.00127
Sc1 0.11544 0.00252 0.00262
Sc2 0.00081 0.00044 -0.00394
Fe1 0.00008 -0.00012 -0.00061
Fe2 -0.00018 -0.00039 -0.00095
Br1 0.00046 -0.00022 0.00027
Br2 -0.01685 -0.01076 0.01560
Br3 -0.00080 -0.00052 0.00068
Br4 -0.02504 0.00960 -0.01571
Br5 -0.00521 0.00126 0.00090
Br6 0.00090 0.00111 0.00083
Br7 0.00009 -0.00029 -0.00058
Br8 -0.00013 0.00060 -0.00003
Br9 -0.00011 -0.00032 0.00047
Br10 0.00049 -0.00006 0.00108
Br11 -0.00552 0.00376 0.00333
Br12 0.00004 0.00061 -0.00016
Br13 -0.00013 -0.00041 -0.00034
Br14 -0.00012 0.00023 -0.00017
Br15 -0.00083 -0.00004 0.00056
Br16 -0.03376 0.00576 -0.01864
Br17 0.00075 0.00044 0.00044
Br18 0.00010 0.00016 -0.00051
Br19 -0.00030 0.00015 0.00109
Br20 -0.01567 -0.01096 0.01173
Br21 -0.00025 -0.00111 0.00082
Br22 -0.00084 -0.00120 -0.00029
Br23 -0.00065 0.00001 -0.00035
Br24 0.00045 0.00090 -0.00042
Tl1 -0.00992 -0.00209 0.00355
Tl2 0.00344 0.00034 -0.00106
Tl3 -0.00004 0.00079 -0.00005
Tl4 0.00007 -0.00035 -0.00011
Tl5 -0.00013 -0.00008 -0.00042
Tl6 0.00004 0.00067 -0.00115
Tl7 -0.00493 -0.00301 0.00079
Tl8 0.00078 -0.00171 -0.00146
Tl9 -0.00373 0.00009 -0.00010
Tl10 -0.00068 0.00026 0.00082
Tl11 -0.00041 0.00081 0.00098
Tl12 0.00559 0.00240 -0.00170
Tl13 0.00013 0.00000 0.00005
Tl14 0.00295 -0.00037 0.00008
Tl15 -0.00576 0.00156 -0.00103
Tl16 -0.00025 0.00068 0.00025

Sc1 moved by 0.00026 0.01500 0.00000; energy -267913.692973
Cl1 -0.00125 -0.00328 0.00133
Cl2 0.00114 -0.00345 -0.00044
Cl3 0.00044 0.00148 0.00102
Cl4 -0.00073 -0.00265 0.00143
Sc1 -0.00588 -0.11646 0.01246
Sc2 -0.00003 0.00761 -0.00434
Fe1 0.00003 0.00188 -0.00025
Fe2 -0.00060 -0.00294 -0.00131
Br1 0.00068 -0.00086 0.00009
Br2 0.01295 0.01489 -0.01387
Br3 -0.00126 -0.00133 0.00019
Br4 -0.01269 0.01357 -0.00885
Br5 -0.00110 0.02885 0.01377
Br6 0.00057 -0.00196 0.00092
Br7 0.00028 -0.00120 -0.00001
Br8 -0.00028 0.00139 0.00001
Br9 0.00000 -0.00134 0.00113
Br10 0.00050 0.00082 -0.00003
Br11 -0.00162 0.02519 0.01376
Br12 0.00068 -0.00171 -0.00006
Br13 -0.00020 -0.00141 -0.00106
Br14 -0.00058 0.00105 0.00017
Br15 -0.00054 0.00152 0.00180
Br16 -0.00270 0.00807 -0.00109
Br17 0.00125 0.00128 0.00006
Br18 0.00073 -0.00091 -0.00128
Br19 -0.00075 -0.00561 0.00067
Br20 0.01501 0.02207 -0.01523
Br21 -0.00016 -0.00101 -0.00175
Br22 -0.00020 -0.00366 0.00191
Br23 0.00023 0.00018 0.00160
Br24 0.00080 0.00340 -0.00188
Tl1 -0.00130 -0.00451 0.00397
Tl2 -0.00143 0.00842 -0.00350
Tl3 0.00015 0.00129 -0.00077
Tl4 0.00011 -0.00069 0.00012
Tl5 -0.00020 0.00024 -0.00090
Tl6 0.00006 0.00024 -0.00051
Tl7 0.00136 0.00326 0.00245
Tl8 0.00204 0.00829 -0.00154
Tl9 0.00187 0.00010 -0.00343
Tl10 -0.00237 0.00271 0.00479
Tl11 -0.00002 0.00605 0.00363
Tl12 -0.00174 0.00096 -0.00506
Tl13 0.00014 0.00232 -0.00045
Tl14 -0.00033 -0.00661 0.00105
Tl15 -0.00280 -0.00833 -0.00068
Tl16 -0.00027 0.00285 -0.00004

Sc1 moved by -0.00026 -0.01500 0.00000; energy -267913.692994
Cl1 0.00092 0.00379 -0.00036
Cl2 -0.00006 0.00230 -0.00016
Cl3 0.00057 -0.00025 -0.00018
Cl4 0.00020 0.00132 0.00078
Sc1 0.00373 0.11490 -0.01232
Sc2 0.00034 -0.00671 -0.00301
Fe1 0.00016 -0.00245 -0.00108
Fe2 -0.00021 0.00190 0.00018
Br1 0.00004 0.00056 0.00059
Br2 -0.01305 -0.01471 0.01279
Br3 -0.00012 0.00034 0.00139
Br4 0.01278 -0.01283 0.00823
Br5 0.00095 -0.02637 -0.01259
Br6 0.00078 0.00291 0.00125
Br7 -0.00002 0.00076 -0.00117
Br8 -0.00006 -0.00029 -0.00037
Br9 -0.00038 0.00095 -0.00038
Br10 -0.00043 -0.00161 0.00129
Br11 0.00197 -0.02714 -0.01508
Br12 -0.00077 0.00362 0.00102
Br13 -0.00012 0.00049 0.00036
Br14 0.00017 -0.00055 0.00002
Br15 -0.00039 -0.00099 -0.00073
Br16 0.00329 -0.00788 0.00299
Br17 0.00003 -0.00047 -0.00034
Br18 -0.00050 0.00128 0.00032
Br19 -0.00054 0.00330 0.00084
Br20 -0.01374 -0.02062 0.01445
Br21 0.00001 -0.00096 0.00311
Br22 0.00031 0.00277 -0.00164
Br23 -0.00001 -0.00048 -0.00322
Br24 -0.00076 -0.00252 0.00050
Tl1 0.00180 0.00388 -0.00337
Tl2 0.00122 -0.00847 0.00443
Tl3 -0.00010 0.00036 0.00074
Tl4 0.00005 -0.00014 0.00001
Tl5 -0.00023 -0.00058 0.00000
Tl6 0.00006 0.00127 -0.00177
Tl7 -0.00114 -0.00364 -0.00194
Tl8 -0.00141 -0.00759 0.00188
Tl9 -0.00131 -0.00077 0.00483
Tl10 0.00147 -0.00205 -0.00324
Tl11 -0.00013 -0.00617 -0.00295
Tl12 0.00225 -0.00223 0.00380
Tl13 0.00037 -0.00208 0.00033
Tl14 0.00030 0.00593 0.00071
Tl15 0.00198 0.00950 -0.00151
Tl16 -0.00027 -0.00157 0.00056

Sc1 moved by 0.00006 0.00004 0.01500; energy -267913.692918
Cl1 -0.00082 -0.00036 0.00285
Cl2 0.00058 -0.00090 0.00154
Cl3 0.00167 0.00018 -0.00251
Cl4 -0.00044 -0.00112 0.00251
Sc1 -0.00347 0.01153 -0.12460
Sc2 0.00029 -0.00035 -0.00881
Fe1 0.00019 -0.00086 0.00229
Fe2 -0.00056 0.00027 0.00528
Br1 0.00074 -0.00017 -0.00056
Br2 -0.01876 -0.01227 0.02600
Br3 -0.00102 -0.00084 -0.00060
Br4 0.01896 -0.00746 0.01948
Br5 -0.00097 0.01714 0.01865
Br6 0.00090 0.00247 0.00294
Br7 -0.00025 0.00081 -0.00229
Br8 -0.00014 0.00079 -0.00285
Br9 -0.00052 0.00108 -0.00144
Br10 -0.00104 -0.00039 -0.00216
Br11 -0.00161 0.01151 0.01769
Br12 -0.00024 0.00145 0.00357
Br13 0.00002 -0.00091 -0.00184
Br14 0.00037 0.00003 -0.00236
Br15 -0.00119 0.00005 -0.00252
Br16 0.01962 -0.00474 0.02108
Br17 0.00007 0.00005 -0.00306
Br18 0.00013 -0.00018 -0.00221
Br19 -0.00035 -0.00090 0.00262
Br20 -0.01469 -0.01275 0.02252
Br21 0.00075 -0.00242 0.00241
Br22 0.00082 0.00044 0.00093
Br23 0.00014 0.00309 -0.00206
Br24 -0.00007 -0.00146 -0.00170
Tl1 0.00006 0.00337 -0.00952
Tl2 0.00142 -0.00608 -0.00664
Tl3 -0.00015 0.00045 0.00247
Tl4 0.00019 -0.00043 0.00286
Tl5 -0.00026 -0.00068 0.00127
Tl6 -0.00001 0.00106 0.00109
Tl7 -0.00046 -0.00140 -0.01084
Tl8 0.00180 -0.00147 -0.00618
Tl9 -0.00107 -0.00247 0.00662
Tl10 -0.00139 0.00292 0.00366
Tl11 0.00006 0.00330 0.00240
Tl12 0.00130 -0.00491 0.00472
Tl13 0.00047 -0.00082 0.00070
Tl14 0.00080 -0.00032 0.01092
Tl15 -0.00153 0.00416 0.00557
Tl16 -0.00035 0.00054 0.00013

Sc1 moved by -0.00006 -0.00004 -0.01500; energy -267913.692917
Cl1 0.00048 0.00086 -0.00188
Cl2 0.00051 -0.00026 -0.00214
Cl3 -0.00066 0.00105 0.00335
Cl4 -0.00009 -0.00022 -0.00029
Sc1 0.00219 -0.01285 0.12448
Sc2 0.00003 0.00125 0.00145
Fe1 0.00000 0.00028 -0.00361
Fe2 -0.00026 -0.00131 -0.00641
Br1 -0.00002 -0.00013 0.00125
Br2 0.01812 0.01175 -0.02677
Br3 -0.00036 -0.00014 0.00217
Br4 -0.01811 0.00763 -0.01980
Br5 0.00092 -0.01540 -0.01840
Br6 0.00045 -0.00151 -0.00076
Br7 0.00051 -0.00124 0.00110
Br8 -0.00020 0.00031 0.00248
Br9 0.00014 -0.00148 0.00219
Br10 0.00111 -0.00039 0.00341
Br11 0.00174 -0.01251 -0.01798
Br12 0.00015 0.00044 -0.00261
Br13 -0.00035 -0.00002 0.00114
Br14 -0.00078 0.00047 0.00255
Br15 0.00026 0.00048 0.00359
Br16 -0.02016 0.00514 -0.01965
Br17 0.00121 0.00077 0.00277
Br18 0.00011 0.00055 0.00125
Br19 -0.00093 -0.00140 -0.00110
Br20 0.01609 0.01466 -0.02322
Br21 -0.00090 0.00045 -0.00105
Br22 -0.00072 -0.00134 -0.00067
Br23 0.00009 -0.00338 0.00045
Br24 0.00010 0.00233 0.00032
Tl1 0.00043 -0.00394 0.01008
Tl2 -0.00163 0.00613 0.00746
Tl3 0.00019 0.00120 -0.00250
Tl4 -0.00002 -0.00041 -0.00273
Tl5 -0.00017 0.00033 -0.00217
Tl6 0.00013 0.00044 -0.00337
Tl7 0.00071 0.00103 0.01135
Tl8 -0.00119 0.00210 0.00654
Tl9 0.00162 0.00178 -0.00521
Tl10 0.00050 -0.00226 -0.00211
Tl11 -0.00021 -0.00341 -0.00171
Tl12 -0.00078 0.00369 -0.00598
Tl13 0.00004 0.00105 -0.00082
Tl14 -0.00083 -0.00033 -0.00902
Tl15 0.00072 -0.00303 -0.00779
Tl16 -0.00019 0.00075 0.00040

Sc2 moved by 0.01500 0.00003 0.00001; energy -267913.692875
Cl1 0.01898 0.01199 -0.01735
Cl2 0.04455 -0.00920 0.02468
Cl3 0.00049 0.00058 0.00041
Cl4 0.02092 0.01345 -0.01287
Sc1 -0.00139 -0.00080 0.00022
Sc2 -0.13054 -0.00800 -0.00200
Fe1 -0.00005 -0.00034 -0.00034
Fe2 -0.00041 -0.00064 -0.00060
Br1 0.00027 -0.00014 0.00056
Br2 0.00069 0.00099 -0.00098
Br3 -0.00079 -0.00054 0.00027
Br4 -0.00030 -0.00093 -0.00057
Br5 -0.00003 0.00086 0.00049
Br6 0.00652 -0.00342 -0.00227
Br7 -0.00014 -0.00048 -0.00089
Br8 -0.00022 0.00062 -0.00023
Br9 -0.00021 -0.00026 0.00018
Br10 0.00006 -0.00036 0.00062
Br11 -0.00020 -0.00050 0.00050
Br12 0.00525 0.00059 -0.00016
Br13 -0.00014 -0.00034 -0.00054
Br14 -0.00029 0.00031 0.00014
Br15 -0.00045 0.00031 0.00057
Br16 0.00056 0.00017 0.00044
Br17 0.00073 0.00043 -0.00010
Br18 0.00042 0.00039 -0.00075
Br19 0.01835 -0.00769 0.01135
Br20 0.00040 0.00070 -0.00005
Br21 0.00058 -0.00086 0.00003
Br22 -0.00030 -0.00089 0.00004
Br23 0.00030 0.00014 -0.00123
Br24 0.00090 0.00133 -0.00037
Tl1 -0.00022 0.00225 0.00193
Tl2 0.00585 0.00431 0.00082
Tl3 0.00003 0.00087 0.00001
Tl4 0.00002 -0.00049 0.00006
Tl5 -0.00021 -0.00025 -0.00031
Tl6 0.00012 0.00074 -0.00104
Tl7 -0.00376 -0.00086 0.00131
Tl8 0.01204 0.00094 -0.00415
Tl9 0.00065 -0.00100 0.00023
Tl10 -0.00653 -0.00285 0.00211
Tl11 0.00417 -0.00038 0.00062
Tl12 0.00043 -0.00058 -0.00067
Tl13 0.00626 -0.00131 -0.00104
Tl14 -0.00006 -0.00040 0.00093
Tl15 -0.00025 0.00060 -0.00120
Tl16 -0.00305 0.00096 0.00122

Sc2 moved by -0.01500 -0.00003 -0.00001; energy -267913.692879
Cl1 -0.01880 -0.01076 0.01739
Cl2 -0.04040 0.00723 -0.02301
Cl3 0.00052 0.00065 0.00043
Cl4 -0.02194 -0.01557 0.01596
Sc1 -0.00009 -0.00049 -0.00003
Sc2 0.12919 0.00906 -0.00646
Fe1 0.00023 -0.00023 -0.00098
Fe2 -0.00040 -0.00041 -0.00052
Br1 0.00045 -0.00017 0.00012
Br2 -0.00028 -0.00056 -0.00076
Br3 -0.00059 -0.00045 0.00131
Br4 0.00033 0.00145 -0.00010
Br5 0.00008 -0.00013 -0.00081
Br6 -0.00506 0.00419 0.00432
Br7 0.00040 0.00004 -0.00028
Br8 -0.00012 0.00049 -0.00014
Br9 -0.00017 -0.00013 0.00058
Br10 0.00001 -0.00043 0.00063
Br11 0.00016 0.00036 -0.00035
Br12 -0.00533 0.00152 0.00126
Br13 -0.00019 -0.00059 -0.00016
Br14 -0.00012 0.00019 0.00006
Br15 -0.00048 0.00022 0.00049
Br16 -0.00019 0.00006 0.00132
Br17 0.00055 0.00039 -0.00017
Br18 -0.00018 -0.00003 -0.00022
Br19 -0.02120 0.00614 -0.01102
Br20 0.00020 0.00027 0.00014
Br21 -0.00074 -0.00112 0.00133
Br22 0.00041 0.00000 0.00024
Br23 -0.00007 -0.00044 -0.00039
Br24 -0.00086 -0.00044 -0.00099
Tl1 0.00073 -0.00279 -0.00133
Tl2 -0.00606 -0.00417 0.00005
Tl3 0.00002 0.00079 -0.00004
Tl4 0.00014 -0.00035 0.00006
Tl5 -0.00022 -0.00010 -0.00060
Tl6 0.00001 0.00076 -0.00125
Tl7 0.00402 0.00047 -0.00077
Tl8 -0.01145 -0.00043 0.00441
Tl9 -0.00010 0.00030 0.00119
Tl10 0.00560 0.00348 -0.00054
Tl11 -0.00433 0.00026 0.00008
Tl12 0.00009 -0.00066 -0.00055
Tl13 -0.00574 0.00155 0.00094
Tl14 0.00003 -0.00026 0.00085
Tl15 -0.00059 0.00054 -0.00099
Tl16 0.00253 0.00030 -0.00067

Sc2 moved by 0.00026 0.01500 0.00000; energy -267913.692917
Cl1 0.01504 0.01896 -0.01632
Cl2 -0.00566 0.01017 -0.00466
Cl3 0.00065 -0.00036 -0.00038
Cl4 0.01636 0.02391 -0.01480
Sc1 -0.00075 0.00651 -0.00073
Sc2 -0.01010 -0.12480 0.01457
Fe1 -0.00008 -0.00259 -0.00114
Fe2 -0.00052 0.00173 -0.00004
Br1 0.00003 0.00068 0.00023
Br2 -0.00084 -0.00316 -0.00009
Br3 -0.00011 0.00039 0.00097
Br4 -0.00008 -0.00412 -0.00031
Br5 0.00069 -0.00256 -0.00087
Br6 -0.00054 0.02752 0.01663
Br7 0.00044 0.00093 -0.00139
Br8 0.00002 -0.00056 0.00052
Br9 -0.00029 0.00066 0.00037
Br10 0.00009 -0.00136 0.00110
Br11 0.00015 -0.00271 0.00002
Br12 -0.00097 0.02692 0.01241
Br13 0.00000 0.00046 0.00012
Br14 0.00015 -0.00049 -0.00022
Br15 0.00014 -0.00081 -0.00029
Br16 0.00050 -0.00272 0.00078
Br17 0.00006 -0.00046 -0.00069
Br18 -0.00013 0.00142 0.00053
Br19 -0.01043 0.01093 -0.00528
Br20 -0.00018 -0.00152 0.00038
Br21 0.00008 -0.00032 0.00320
Br22 0.00085 0.00243 -0.00126
Br23 -0.00018 -0.00009 -0.00326
Br24 -0.00043 -0.00268 0.00116
Tl1 0.00202 0.00828 -0.00154
Tl2 0.00278 0.00428 0.00335
Tl3 -0.00005 0.00031 0.00079
Tl4 0.00011 -0.00004 -0.00038
Tl5 -0.00019 -0.00047 -0.00027
Tl6 0.00018 0.00121 -0.00179
Tl7 -0.00189 0.00920 -0.00415
Tl8 -0.00193 -0.00395 0.00441
Tl9 0.00020 0.00531 0.00384
Tl10 -0.00255 0.00239 -0.00477
Tl11 0.00152 0.00022 -0.00427
Tl12 -0.00148 0.00170 0.00340
Tl13 -0.00218 -0.00945 -0.00003
Tl14 0.00008 0.00185 0.00073
Tl15 -0.00049 0.00274 -0.00142
Tl16 -0.00014 -0.00590 0.00083

Sc2 moved by -0.00026 -0.01500 0.00000; energy -267913.692903
Cl1 -0.01470 -0.01808 0.01641
Cl2 0.00655 -0.01124 0.00395
Cl3 0.00036 0.00159 0.00122
Cl4 -0.01778 -0.02586 0.01803
Sc1 -0.00071 -0.00780 0.00091
Sc2 0.01108 0.12584 -0.02190
Fe1 0.00026 0.00201 -0.00019
Fe2 -0.00030 -0.00277 -0.00108
Br1 0.00069 -0.00098 0.00046
Br2 0.00123 0.00358 -0.00164
Br3 -0.00127 -0.00138 0.00061
Br4 0.00012 0.00465 -0.00036
Br5 -0.00065 0.00327 0.00054
Br6 0.00152 -0.02481 -0.01296
Br7 -0.00018 -0.00136 0.00020
Br8 -0.00036 0.00166 -0.00089
Br9 -0.00009 -0.00106 0.00037
Br10 -0.00002 0.00058 0.00015
Br11 -0.00019 0.00257 0.00013
Br12 0.00104 -0.02672 -0.01295
Br13 -0.00032 -0.00138 -0.00081
Br14 -0.00056 0.00099 0.00041
Br15 -0.00107 0.00134 0.00136
Br16 -0.00012 0.00294 0.00099
Br17 0.00122 0.00127 0.00041
Br18 0.00036 -0.00105 -0.00149
Br19 0.00911 -0.01340 0.00677
Br20 0.00077 0.00247 -0.00030
Br21 -0.00023 -0.00165 -0.00184
Br22 -0.00075 -0.00333 0.00152
Br23 0.00040 -0.00021 0.00165
Br24 0.00045 0.00355 -0.00254
Tl1 -0.00154 -0.00890 0.00217
Tl2 -0.00297 -0.00425 -0.00252
Tl3 0.00009 0.00135 -0.00082
Tl4 0.00005 -0.00080 0.00050
Tl5 -0.00024 0.00012 -0.00064
Tl6 -0.00006 0.00030 -0.00049
Tl7 0.00211 -0.00950 0.00457
Tl8 0.00254 0.00467 -0.00403
Tl9 0.00035 -0.00599 -0.00241
Tl10 0.00167 -0.00171 0.00633
Tl11 -0.00168 -0.00034 0.00498
Tl12 0.00200 -0.00295 -0.00464
Tl13 0.00267 0.00965 -0.00012
Tl14 -0.00011 -0.00250 0.00106
Tl15 -0.00035 -0.00160 -0.00078
Tl16 -0.00040 0.00721 -0.00027

Sc2 moved by 0.00006 0.00004 0.01500; energy -267913.692783
Cl1 -0.01927 -0.01337 0.03099
Cl2 0.02561 -0.00751 0.02567
Cl3 0.00072 0.00019 -0.00107
Cl4 -0.01794 -0.01638 0.02701
Sc1 -0.00048 -0.00130 -0.00503
Sc2 0.00158 0.01838 -0.13873
Fe1 -0.00024 0.00060 0.00519
Fe2 -0.00038 -0.00103 0.00235
Br1 0.00102 -0.00039 -0.00219
Br2 -0.00061 -0.00042 0.00160
Br3 -0.00136 -0.00093 -0.00215
Br4 0.00025 0.00051 0.00146
Br5 -0.00030 0.00077 0.00285
Br6 -0.00120 0.01357 0.02036
Br7 -0.00073 -0.00035 -0.00323
Br8 -0.00045 0.00169 -0.00190
Br9 -0.00019 0.00019 -0.00233
Br10 -0.00030 0.00060 -0.00099
Br11 0.00002 0.00169 0.00192
Br12 -0.00074 0.01629 0.01863
Br13 0.00118 -0.00093 -0.00346
Br14 0.00016 0.00021 -0.00077
Br15 -0.00045 -0.00003 -0.00114
Br16 0.00026 -0.00016 0.00254
Br17 0.00032 0.00012 -0.00149
Br18 -0.00049 0.00000 -0.00365
Br19 0.01200 -0.00610 0.01641
Br20 0.00011 0.00000 0.00134
Br21 -0.00004 0.00220 -0.00043
Br22 0.00013 -0.00224 -0.00092
Br23 0.00089 -0.00191 0.00085
Br24 0.00092 0.00140 0.00027
Tl1 0.00171 -0.00215 -0.00613
Tl2 0.00017 -0.00162 -0.01145
Tl3 -0.00010 0.00120 0.00205
Tl4 0.00004 -0.00093 0.00166
Tl5 -0.00009 -0.00028 0.00238
Tl6 -0.00004 0.00036 0.00133
Tl7 0.00141 -0.00681 -0.00655
Tl8 -0.00041 0.00365 -0.01004
Tl9 0.00033 0.00299 0.00276
Tl10 0.00065 -0.00511 0.00696
Tl11 -0.00145 -0.00221 0.00650
Tl12 -0.00066 0.00188 0.00251
Tl13 -0.00212 0.00411 0.00733
Tl14 -0.00013 -0.00036 0.00068
Tl15 -0.00012 -0.00034 -0.00021
Tl16 0.00078 0.00025 0.01029

Sc2 moved by -0.00006 -0.00004 -0.01500; energy -267913.692892
Cl1 0.02017 0.01505 -0.03115
Cl2 -0.02332 0.00606 -0.02585
Cl3 0.00029 0.00104 0.00191
Cl4 0.01642 0.01395 -0.02394
Sc1 -0.00099 0.00001 0.00523
Sc2 -0.00194 -0.01743 0.13159
Fe1 0.00042 -0.00117 -0.00651
Fe2 -0.00044 -0.00002 -0.00348
Br1 -0.00029 0.00009 0.00288
Br2 0.00101 0.00084 -0.00334
Br3 -0.00002 -0.00006 0.00373
Br4 -0.00021 0.00001 -0.00213
Br5 0.00035 -0.00005 -0.00319
Br6 0.00237 -0.01166 -0.01765
Br7 0.00099 -0.00009 0.00205
Br8 0.00012 -0.00059 0.00153
Br9 -0.00019 -0.00059 0.00308
Br10 0.00037 -0.00139 0.00224
Br11 -0.00006 -0.00183 -0.00178
Br12 0.00073 -0.01544 -0.01830
Br13 -0.00150 0.00001 0.00276
Br14 -0.00057 0.00029 0.00097
Br15 -0.00048 0.00057 0.00220
Br16 0.00011 0.00039 -0.00078
Br17 0.00095 0.00069 0.00121
Br18 0.00072 0.00037 0.00268
Br19 -0.01390 0.00408 -0.01516
Br20 0.00049 0.00096 -0.00126
Br21 -0.00012 -0.00418 0.00179
Br22 -0.00002 0.00135 0.00118
Br23 -0.00067 0.00161 -0.00246
Br24 -0.00089 -0.00052 -0.00165
Tl1 -0.00121 0.00160 0.00675
Tl2 -0.00041 0.00163 0.01229
Tl3 0.00014 0.00046 -0.00208
Tl4 0.00012 0.00009 -0.00154
Tl5 -0.00034 -0.00007 -0.00329
Tl6 0.00017 0.00115 -0.00362
Tl7 -0.00117 0.00641 0.00708
Tl8 0.00102 -0.00299 0.01048
Tl9 0.00022 -0.00369 -0.00134
Tl10 -0.00154 0.00573 -0.00538
Tl11 0.00131 0.00210 -0.00580
Tl12 0.00119 -0.00314 -0.00375
Tl13 0.00259 -0.00387 -0.00742
Tl14 0.00010 -0.00029 0.00110
Tl15 -0.00073 0.00149 -0.00199
Tl16 -0.00134 0.00103 -0.00986

Fe1 moved by 0.01500 0.00003 0.00001; energy -267913.693080
Cl1 -0.00027 0.00019 0.00089
Cl2 0.00053 -0.00051 -0.00013
Cl3 0.00090 0.00050 0.00083
Cl4 0.00005 -0.00051 0.00111
Sc1 -0.00073 -0.00071 0.00019
Sc2 0.00002 0.00028 -0.00401
Fe1 -0.10302 -0.00300 0.00219
Fe2 -0.00119 -0.00054 -0.00089
Br1 0.02305 -0.00718 -0.01214
Br2 0.00031 0.00020 -0.00098
Br3 0.01481 0.00845 0.01388
Br4 -0.00008 0.00032 -0.00043
Br5 -0.00007 0.00043 -0.00012
Br6 0.00030 0.00015 0.00144
Br7 0.00582 -0.00263 0.00181
Br8 -0.00016 0.00073 -0.00078
Br9 0.00541 -0.00082 0.00080
Br10 -0.00001 -0.00100 0.00045
Br11 0.00004 -0.00011 0.00000
Br12 -0.00009 0.00095 0.00069
Br13 0.02755 -0.00530 -0.01559
Br14 -0.00048 -0.00078 0.00037
Br15 -0.00038 0.00039 0.00075
Br16 0.00016 0.00004 0.00090
Br17 0.00110 0.00114 0.00002
Br18 0.01477 0.00943 0.00805
Br19 -0.00074 -0.00111 0.00051
Br20 0.00033 0.00049 0.00003
Br21 0.00066 -0.00112 0.00103
Br22 -0.00019 -0.00083 0.00033
Br23 0.00022 -0.00005 -0.00059
Br24 0.00090 0.00128 -0.00100
Tl1 0.00018 -0.00036 0.00035
Tl2 -0.00009 0.00011 0.00044
Tl3 0.00430 0.00292 0.00041
Tl4 -0.00035 0.00124 -0.00142
Tl5 0.00862 0.00085 0.00241
Tl6 -0.00329 0.00045 -0.00225
Tl7 0.00018 -0.00012 0.00024
Tl8 0.00029 0.00023 0.00004
Tl9 0.00067 -0.00099 0.00128
Tl10 -0.00524 -0.00241 0.00000
Tl11 0.00325 -0.00041 0.00002
Tl12 0.00048 -0.00058 -0.00057
Tl13 0.00484 -0.00091 0.00012
Tl14 -0.00006 -0.00032 0.00090
Tl15 -0.00030 0.00066 -0.00100
Tl16 -0.00301 0.00089 -0.00055

Fe1 moved by -0.01500 -0.00003 -0.00001; energy -267913.693080
Cl1 -0.00007 0.00030 0.00009
Cl2 0.00055 -0.00066 -0.00046
Cl3 0.00011 0.00072 0.00001
Cl4 -0.00058 -0.00084 0.00111
Sc1 -0.00074 -0.00058 0.00000
Sc2 0.00029 0.00063 -0.00336
Fe1 0.10261 0.00211 -0.00345
Fe2 0.00037 -0.00051 -0.00023
Br1 -0.02392 0.00764 0.01413
Br2 0.00009 0.00023 -0.00075
Br3 -0.01573 -0.00887 -0.01153
Br4 0.00011 0.00021 -0.00024
Br5 0.00012 0.00030 -0.00020
Br6 0.00105 0.00081 0.00073
Br7 -0.00550 0.00202 -0.00286
Br8 -0.00017 0.00038 0.00041
Br9 -0.00581 0.00064 -0.00019
Br10 0.00008 0.00022 0.00079
Br11 -0.00008 -0.00003 0.00014
Br12 0.00000 0.00096 0.00026
Br13 -0.02590 0.00390 0.01337
Br14 0.00007 0.00128 -0.00016
Br15 -0.00055 0.00016 0.00031
Br16 0.00021 0.00019 0.00087
Br17 0.00018 -0.00033 -0.00030
Br18 -0.01486 -0.00959 -0.00959
Br19 -0.00054 -0.00119 0.00101
Br20 0.00027 0.00045 0.00006
Br21 -0.00081 -0.00086 0.00031
Br22 0.00030 -0.00007 -0.00009
Br23 0.00000 -0.00024 -0.00101
Br24 -0.00086 -0.00039 -0.00037
Tl1 0.00032 -0.00020 0.00026
Tl2 -0.00013 -0.00007 0.00040
Tl3 -0.00424 -0.00122 -0.00045
Tl4 0.00052 -0.00205 0.00155
Tl5 -0.00905 -0.00128 -0.00326
Tl6 0.00342 0.00105 -0.00006
Tl7 0.00006 -0.00027 0.00027
Tl8 0.00032 0.00042 0.00032
Tl9 -0.00013 0.00029 0.00015
Tl10 0.00431 0.00306 0.00155
Tl11 -0.00340 0.00029 0.00065
Tl12 0.00004 -0.00067 -0.00069
Tl13 -0.00431 0.00114 -0.00024
Tl14 0.00003 -0.00033 0.00087
Tl15 -0.00055 0.00048 -0.00119
Tl16 0.00248 0.00037 0.00108

Fe1 moved by 0.00026 0.01500 0.00000; energy -267913.693118
Cl1 0.00037 0.00101 -0.00005
Cl2 0.00048 0.00014 -0.00083
Cl3 0.00114 -0.00162 0.00030
Cl4 -0.00020 0.00026 -0.00011
Sc1 -0.00091 0.00153 -0.00048
Sc2 0.00010 -0.00186 -0.00280
Fe1 -0.00377 -0.09736 -0.01239
Fe2 -0.00058 0.00424 0.00033
Br1 -0.00921 0.01152 0.00705
Br2 -0.00036 -0.00050 -0.00012
Br3 0.01026 0.01306 0.01089
Br4 0.00035 -0.00049 0.00005
Br5 0.00022 -0.00056 -0.00081
Br6 0.00130 0.00162 0.00153
Br7 -0.00061 0.02158 -0.01224
Br8 0.00039 -0.00166 0.00039
Br9 -0.00085 0.02057 -0.00762
Br10 0.00007 -0.00220 0.00084
Br11 0.00010 -0.00113 -0.00055
Br12 -0.00016 0.00164 0.00036
Br13 -0.00397 0.00753 0.00241
Br14 -0.00020 -0.00292 0.00008
Br15 -0.00084 -0.00116 -0.00002
Br16 0.00019 -0.00081 0.00154
Br17 -0.00008 -0.00193 -0.00068
Br18 0.01162 0.01772 0.01014
Br19 -0.00104 -0.00033 0.00062
Br20 0.00086 -0.00051 0.00083
Br21 -0.00014 -0.00038 -0.00120
Br22 0.00077 0.00217 0.00079
Br23 0.00007 0.00035 0.00124
Br24 -0.00027 -0.00230 -0.00194
Tl1 0.00030 0.00016 0.00060
Tl2 -0.00008 -0.00052 0.00005
Tl3 0.00056 0.00355 -0.00173
Tl4 0.00123 0.00601 0.00150
Tl5 -0.00189 -0.00404 -0.00349
Tl6 -0.00096 0.00757 0.00229
Tl7 0.00021 0.00023 0.00083
Tl8 0.00025 0.00000 0.00025
Tl9 0.00034 0.00465 -0.00223
Tl10 -0.00220 0.00199 0.00435
Tl11 0.00114 0.00044 0.00386
Tl12 -0.00157 0.00131 -0.00406
Tl13 -0.00169 -0.00744 -0.00003
Tl14 0.00004 0.00136 0.00099
Tl15 -0.00057 0.00242 -0.00077
Tl16 -0.00021 -0.00490 0.00006

Fe1 moved by -0.00026 -0.01500 0.00000; energy -267913.693126
Cl1 -0.00071 -0.00052 0.00103
Cl2 0.00061 -0.00130 0.00023
Cl3 -0.00013 0.00284 0.00054
Cl4 -0.00033 -0.00159 0.00232
Sc1 -0.00056 -0.00281 0.00067
Sc2 0.00020 0.00275 -0.00457
Fe1 0.00459 0.09698 0.01110
Fe2 -0.00024 -0.00529 -0.00144
Br1 0.00988 -0.01197 -0.00633
Br2 0.00076 0.00093 -0.00162
Br3 -0.01119 -0.01384 -0.00878
Br4 -0.00031 0.00102 -0.00072
Br5 -0.00017 0.00128 0.00048
Br6 0.00005 -0.00066 0.00066
Br7 0.00051 -0.02040 0.00975
Br8 -0.00073 0.00277 -0.00076
Br9 0.00065 -0.02255 0.00967
Br10 0.00001 0.00142 0.00040
Br11 -0.00015 0.00099 0.00070
Br12 0.00007 0.00026 0.00059
Br13 0.00345 -0.00836 -0.00298
Br14 -0.00020 0.00343 0.00012
Br15 -0.00009 0.00170 0.00108
Br16 0.00018 0.00104 0.00023
Br17 0.00135 0.00274 0.00040
Br18 -0.01203 -0.01784 -0.01186
Br19 -0.00023 -0.00198 0.00090
Br20 -0.00026 0.00145 -0.00075
Br21 0.00000 -0.00159 0.00254
Br22 -0.00066 -0.00307 -0.00054
Br23 0.00016 -0.00065 -0.00284
Br24 0.00030 0.00318 0.00058
Tl1 0.00020 -0.00072 0.00002
Tl2 -0.00014 0.00057 0.00079
Tl3 -0.00049 -0.00190 0.00171
Tl4 -0.00108 -0.00687 -0.00139
Tl5 0.00146 0.00375 0.00257
Tl6 0.00107 -0.00600 -0.00452
Tl7 0.00003 -0.00062 -0.00033
Tl8 0.00035 0.00065 0.00011
Tl9 0.00021 -0.00533 0.00366
Tl10 0.00130 -0.00132 -0.00280
Tl11 -0.00129 -0.00056 -0.00319
Tl12 0.00210 -0.00256 0.00282
Tl13 0.00220 0.00766 -0.00007
Tl14 -0.00007 -0.00201 0.00079
Tl15 -0.00028 -0.00128 -0.00142
Tl16 -0.00033 0.00620 0.00045

Fe1 moved by 0.00006 0.00004 0.01500; energy -267913.693044
Cl1 0.00049 0.00067 -0.00219
Cl2 -0.00058 -0.00039 -0.00299
Cl3 0.00043 0.00099 0.00209
Cl4 0.00034 -0.00045 -0.00170
Sc1 -0.00079 -0.00022 0.00304
Sc2 0.00047 -0.00004 0.00217
Fe1 0.00246 -0.01238 -0.10700
Fe2 -0.00060 0.00015 -0.00466
Br1 -0.01569 0.00600 0.01824
Br2 0.00059 0.00052 -0.00225
Br3 0.01497 0.00924 0.02334
Br4 -0.00034 0.00032 -0.00129
Br5 0.00039 -0.00064 -0.00183
Br6 0.00157 0.00063 -0.00131
Br7 0.00113 -0.00901 0.01525
Br8 0.00003 0.00019 0.00233
Br9 0.00030 -0.01177 0.01463
Br10 -0.00007 -0.00210 0.00239
Br11 0.00023 -0.00107 -0.00148
Br12 -0.00008 0.00074 -0.00195
Br13 -0.01590 0.00341 0.01797
Br14 -0.00037 0.00001 0.00145
Br15 -0.00035 0.00067 0.00176
Br16 -0.00002 0.00044 -0.00040
Br17 0.00114 0.00076 0.00186
Br18 0.01221 0.01080 0.01802
Br19 -0.00120 -0.00101 -0.00154
Br20 0.00026 0.00077 -0.00141
Br21 -0.00011 -0.00363 -0.00019
Br22 0.00015 0.00103 -0.00043
Br23 -0.00057 0.00117 0.00083
Br24 -0.00064 -0.00036 -0.00011
Tl1 0.00026 0.00007 0.00190
Tl2 -0.00011 -0.00025 0.00239
Tl3 0.00079 0.00204 -0.00957
Tl4 -0.00133 0.00078 -0.00517
Tl5 0.00032 -0.00302 -0.00932
Tl6 -0.00114 0.00591 -0.00718
Tl7 0.00026 0.00017 0.00247
Tl8 0.00015 0.00030 0.00256
Tl9 0.00017 -0.00318 0.00265
Tl10 -0.00122 0.00429 0.00538
Tl11 0.00104 0.00172 0.00543
Tl12 0.00124 -0.00276 0.00179
Tl13 0.00128 -0.00328 0.00585
Tl14 0.00011 -0.00026 0.00059
Tl15 -0.00061 0.00138 -0.00064
Tl16 -0.00108 0.00066 0.00821

Fe1 moved by -0.00006 -0.00004 -0.01500; energy -267913.693065
Cl1 -0.00084 -0.00018 0.00316
Cl2 0.00167 -0.00077 0.00239
Cl3 0.00058 0.00023 -0.00125
Cl4 -0.00087 -0.00089 0.00391
Sc1 -0.00068 -0.00107 -0.00285
Sc2 -0.00016 0.00094 -0.00954
Fe1 -0.00245 0.01173 0.10537
Fe2 -0.00022 -0.00120 0.00354
Br1 0.01562 -0.00596 -0.01721
Br2 -0.00019 -0.00009 0.00052
Br3 -0.01538 -0.00940 -0.02092
Br4 0.00037 0.00021 0.00062
Br5 -0.00034 0.00136 0.00151
Br6 -0.00022 0.00032 0.00349
Br7 -0.00104 0.00938 -0.01685
Br8 -0.00037 0.00092 -0.00269
Br9 -0.00060 0.01053 -0.01340
Br10 0.00014 0.00131 -0.00114
Br11 -0.00027 0.00093 0.00162
Br12 -0.00001 0.00116 0.00290
Br13 0.01643 -0.00451 -0.01900
Br14 -0.00003 0.00050 -0.00125
Br15 -0.00058 -0.00013 -0.00070
Br16 0.00039 -0.00021 0.00216
Br17 0.00014 0.00005 -0.00214
Br18 -0.01272 -0.01127 -0.01963
Br19 -0.00008 -0.00130 0.00305
Br20 0.00034 0.00018 0.00149
Br21 -0.00004 0.00165 0.00153
Br22 -0.00005 -0.00193 0.00067
Br23 0.00079 -0.00147 -0.00241
Br24 0.00067 0.00125 -0.00125
Tl1 0.00024 -0.00063 -0.00128
Tl2 -0.00011 0.00029 -0.00155
Tl3 -0.00075 -0.00040 0.00954
Tl4 0.00149 -0.00160 0.00529
Tl5 -0.00075 0.00269 0.00837
Tl6 0.00126 -0.00441 0.00489
Tl7 -0.00002 -0.00056 -0.00196
Tl8 0.00045 0.00035 -0.00220
Tl9 0.00038 0.00248 -0.00122
Tl10 0.00031 -0.00365 -0.00384
Tl11 -0.00119 -0.00183 -0.00475
Tl12 -0.00072 0.00151 -0.00304
Tl13 -0.00079 0.00352 -0.00598
Tl14 -0.00015 -0.00040 0.00118
Tl15 -0.00024 -0.00024 -0.00155
Tl16 0.00054 0.00062 -0.00759

Fe2 moved by 0.01500 0.00003 0.00001; energy -267913.692988
Cl1 -0.00009 0.00025 0.00040
Cl2 0.00053 -0.00064 -0.00029
Cl3 0.03796 -0.00686 -0.01985
Cl4 -0.00023 -0.00066 0.00111
Sc1 -0.00096 -0.00084 -0.00004
Sc2 0.00015 0.00035 -0.00365
Fe1 -0.00068 -0.00043 -0.00086
Fe2 -0.11445 -0.00102 0.00786
Br1 0.00006 -0.00113 0.00052
Br2 0.00010 0.00017 -0.00036
Br3 -0.00019 0.00023 0.00090
Br4 -0.00011 0.00032 -0.00064
Br5 0.00001 0.00034 -0.00006
Br6 0.00071 0.00051 0.00108
Br7 0.00001 -0.00072 -0.00086
Br8 0.00562 0.00041 0.00001
Br9 -0.00019 0.00012 -0.00027
Br10 0.00608 -0.00208 0.00232
Br11 -0.00024 -0.00026 0.00029
Br12 -0.00014 0.00109 0.00059
Br13 0.00024 -0.00048 0.00014
Br14 0.02230 -0.00698 -0.01150
Br15 0.01618 0.01065 0.01090
Br16 0.00020 0.00016 0.00101
Br17 0.01416 0.00820 0.01108
Br18 0.00023 0.00042 -0.00030
Br19 -0.00072 -0.00111 0.00070
Br20 0.00070 0.00064 -0.00018
Br21 0.00011 -0.00064 0.00093
Br22 0.00096 0.00031 -0.00014
Br23 0.00058 -0.00038 -0.00042
Br24 -0.00011 0.00015 -0.00070
Tl1 0.00026 -0.00036 0.00025
Tl2 -0.00005 0.00005 0.00046
Tl3 -0.00317 -0.00008 -0.00078
Tl4 0.00987 -0.00008 0.00382
Tl5 -0.00070 0.00163 -0.00197
Tl6 0.00428 0.00335 -0.00124
Tl7 0.00013 -0.00014 0.00030
Tl8 0.00024 0.00031 0.00022
Tl9 0.00404 -0.00060 0.00017
Tl10 -0.00034 0.00036 0.00076
Tl11 0.00028 -0.00049 0.00069
Tl12 -0.00489 -0.00380 -0.00233
Tl13 0.00038 0.00022 0.00001
Tl14 -0.00283 -0.00026 0.00006
Tl15 0.00399 -0.00076 -0.00043
Tl16 -0.00030 0.00059 0.00028

Fe2 moved by -0.01500 -0.00003 -0.00001; energy -267913.692994
Cl1 -0.00025 0.00025 0.00057
Cl2 0.00056 -0.00052 -0.00031
Cl3 -0.03976 0.00893 0.02281
Cl4 -0.00031 -0.00068 0.00110
Sc1 -0.00051 -0.00045 0.00024
Sc2 0.00016 0.00056 -0.00372
Fe1 0.00087 -0.00014 -0.00048
Fe2 0.11489 -0.00020 -0.00985
Br1 0.00066 0.00083 0.00016
Br2 0.00031 0.00026 -0.00138
Br3 -0.00119 -0.00121 0.00068
Br4 0.00014 0.00021 -0.00004
Br5 0.00005 0.00038 -0.00026
Br6 0.00063 0.00044 0.00110
Br7 0.00025 0.00028 -0.00032
Br8 -0.00595 0.00048 -0.00023
Br9 -0.00019 -0.00054 0.00102
Br10 -0.00607 0.00148 -0.00120
Br11 0.00019 0.00012 -0.00015
Br12 0.00005 0.00080 0.00035
Br13 -0.00056 -0.00043 -0.00083
Br14 -0.02108 0.00669 0.01046
Br15 -0.01669 -0.00950 -0.00918
Br16 0.00017 0.00008 0.00075
Br17 -0.01328 -0.00791 -0.01206
Br18 0.00000 -0.00006 -0.00065
Br19 -0.00056 -0.00119 0.00082
Br20 -0.00010 0.00031 0.00025
Br21 -0.00026 -0.00134 0.00041
Br22 -0.00087 -0.00122 0.00039
Br23 -0.00036 0.00009 -0.00117
Br24 0.00013 0.00073 -0.00066
Tl1 0.00024 -0.00020 0.00037
Tl2 -0.00017 -0.00001 0.00038
Tl3 0.00320 0.00174 0.00078
Tl4 -0.00971 -0.00067 -0.00377
Tl5 0.00026 -0.00200 0.00105
Tl6 -0.00417 -0.00190 -0.00104
Tl7 0.00011 -0.00025 0.00020
Tl8 0.00036 0.00034 0.00014
Tl9 -0.00348 -0.00007 0.00128
Tl10 -0.00056 0.00030 0.00080
Tl11 -0.00043 0.00040 -0.00001
Tl12 0.00544 0.00256 0.00109
Tl13 0.00013 0.00002 -0.00014
Tl14 0.00278 -0.00038 0.00173
Tl15 -0.00484 0.00191 -0.00176
Tl16 -0.00024 0.00070 0.00026

Fe2 moved by 0.00026 0.01500 0.00000; energy -267913.693120
Cl1 -0.00071 -0.00051 0.00118
Cl2 0.00060 -0.00142 0.00029
Cl3 -0.00685 0.01094 0.00526
Cl4 0.00021 -0.00165 0.00191
Sc1 -0.00087 -0.00306 0.00089
Sc2 0.00004 0.00270 -0.00420
Fe1 0.00006 0.00447 -0.00001
Fe2 -0.00298 -0.09694 -0.01601
Br1 0.00028 -0.00338 0.00030
Br2 0.00082 0.00103 -0.00131
Br3 -0.00143 -0.00279 0.00019
Br4 -0.00033 0.00115 -0.00050
Br5 -0.00007 0.00109 -0.00029
Br6 0.00076 -0.00058 0.00051
Br7 0.00051 -0.00217 -0.00038
Br8 -0.00049 0.02120 -0.00830
Br9 0.00039 -0.00252 0.00105
Br10 0.00074 0.01839 -0.00865
Br11 0.00044 0.00100 0.00062
Br12 0.00013 0.00003 -0.00019
Br13 0.00012 -0.00265 -0.00039
Br14 -0.00936 0.01206 0.00587
Br15 0.01189 0.01813 0.01191
Br16 0.00031 0.00094 0.00055
Br17 0.01100 0.01399 0.00952
Br18 -0.00025 -0.00130 -0.00097
Br19 -0.00029 -0.00191 0.00110
Br20 0.00025 0.00156 -0.00125
Br21 -0.00039 -0.00064 0.00245
Br22 -0.00027 -0.00331 -0.00121
Br23 -0.00013 0.00022 -0.00269
Br24 0.00072 0.00304 0.00020
Tl1 0.00023 -0.00064 0.00029
Tl2 -0.00003 0.00045 0.00094
Tl3 -0.00128 0.00764 0.00328
Tl4 -0.00213 -0.00438 -0.00349
Tl5 0.00098 0.00654 0.00089
Tl6 0.00175 0.00400 -0.00301
Tl7 0.00010 -0.00067 -0.00022
Tl8 0.00037 0.00079 0.00047
Tl9 0.00166 0.00031 0.00444
Tl10 -0.00206 0.00214 -0.00234
Tl11 -0.00020 0.00472 -0.00215
Tl12 -0.00126 0.00131 0.00355
Tl13 0.00017 0.00189 0.00011
Tl14 -0.00020 -0.00611 0.00067
Tl15 -0.00268 -0.00750 -0.00128
Tl16 -0.00025 0.00241 0.00039

Fe2 moved by -0.00026 -0.01500 0.00000; energy -267913.693136
Cl1 0.00037 0.00101 -0.00020
Cl2 0.00049 0.00026 -0.00089
Cl3 0.00805 -0.00987 -0.00455
Cl4 -0.00074 0.00032 0.00030
Sc1 -0.00060 0.00178 -0.00070
Sc2 0.00027 -0.00180 -0.00318
Fe1 0.00013 -0.00505 -0.00133
Fe2 0.00153 0.09588 0.01490
Br1 0.00044 0.00306 0.00039
Br2 -0.00042 -0.00060 -0.00043
Br3 0.00006 0.00181 0.00139
Br4 0.00036 -0.00062 -0.00017
Br5 0.00013 -0.00038 -0.00004
Br6 0.00059 0.00153 0.00167
Br7 -0.00026 0.00172 -0.00080
Br8 0.00004 -0.01865 0.00669
Br9 -0.00076 0.00212 -0.00031
Br10 -0.00040 -0.02071 0.01117
Br11 -0.00048 -0.00114 -0.00049
Br12 -0.00023 0.00187 0.00115
Br13 -0.00044 0.00174 -0.00030
Br14 0.00903 -0.01143 -0.00572
Br15 -0.01217 -0.01715 -0.01013
Br16 0.00006 -0.00071 0.00121
Br17 -0.01018 -0.01340 -0.01035
Br18 0.00048 0.00167 0.00001
Br19 -0.00099 -0.00039 0.00042
Br20 0.00035 -0.00062 0.00133
Br21 0.00024 -0.00133 -0.00110
Br22 0.00037 0.00241 0.00145
Br23 0.00036 -0.00051 0.00109
Br24 -0.00069 -0.00216 -0.00157
Tl1 0.00027 0.00008 0.00032
Tl2 -0.00019 -0.00041 -0.00010
Tl3 0.00134 -0.00605 -0.00336
Tl4 0.00230 0.00349 0.00363
Tl5 -0.00140 -0.00686 -0.00179
Tl6 -0.00165 -0.00250 0.00071
Tl7 0.00014 0.00028 0.00073
Tl8 0.00024 -0.00014 -0.00011
Tl9 -0.00111 -0.00099 -0.00299
Tl10 0.00117 -0.00148 0.00390
Tl11 0.00005 -0.00484 0.00284
Tl12 0.00178 -0.00258 -0.00480
Tl13 0.00035 -0.00165 -0.00023
Tl14 0.00017 0.00544 0.00113
Tl15 0.00185 0.00866 -0.00093
Tl16 -0.00029 -0.00113 0.00015

Fe2 moved by 0.00006 0.00004 0.01500; energy -267913.693027
Cl1 0.00018 0.00047 -0.00086
Cl2 0.00038 -0.00033 -0.00157
Cl3 -0.02240 0.00676 0.02455
Cl4 -0.00027 -0.00039 -0.00040
Sc1 -0.00035 -0.00140 0.00595
Sc2 0.00011 0.00097 -0.00077
Fe1 -0.00024 0.00062 -0.00476
Fe2 0.00832 -0.01638 -0.10920
Br1 0.00020 -0.00046 0.00171
Br2 0.00086 0.00057 -0.00371
Br3 -0.00008 -0.00020 0.00286
Br4 -0.00060 0.00055 -0.00269
Br5 0.00005 0.00008 -0.00255
Br6 0.00094 -0.00048 -0.00040
Br7 0.00009 -0.00199 0.00112
Br8 -0.00004 -0.00933 0.01363
Br9 0.00007 -0.00069 0.00290
Br10 0.00090 -0.00897 0.01637
Br11 0.00068 0.00004 -0.00224
Br12 0.00026 -0.00006 -0.00118
Br13 -0.00016 -0.00020 0.00127
Br14 -0.01346 0.00530 0.01570
Br15 0.01200 0.01116 0.01925
Br16 -0.00103 0.00032 -0.00190
Br17 0.01455 0.00959 0.02147
Br18 0.00023 0.00052 0.00077
Br19 -0.00101 -0.00116 -0.00015
Br20 0.00074 0.00069 -0.00258
Br21 -0.00072 0.00026 0.00210
Br22 -0.00065 -0.00114 0.00072
Br23 -0.00008 -0.00275 -0.00151
Br24 0.00012 0.00199 -0.00121
Tl1 0.00010 -0.00034 0.00280
Tl2 -0.00008 0.00042 0.00255
Tl3 -0.00080 0.00572 -0.00579
Tl4 0.00069 -0.00318 -0.00924
Tl5 -0.00165 0.00106 -0.00577
Tl6 -0.00040 0.00237 -0.01070
Tl7 0.00021 -0.00044 0.00216
Tl8 0.00030 0.00073 0.00165
Tl9 0.00160 0.00151 0.00603
Tl10 0.00042 -0.00166 0.00314
Tl11 -0.00004 -0.00274 0.00209
Tl12 -0.00036 0.00378 0.00434
Tl13 0.00006 0.00086 0.00050
Tl14 -0.00087 -0.00001 0.00909
Tl15 0.00143 -0.00286 0.00456
Tl16 -0.00019 0.00078 -0.00008

Fe2 moved by -0.00006 -0.00004 -0.01500; energy -267913.693043
Cl1 -0.00052 0.00002 0.00184
Cl2 0.00071 -0.00083 0.00097
Cl3 0.02230 -0.00525 -0.02335
Cl4 -0.00027 -0.00095 0.00261
Sc1 -0.00112 0.00011 -0.00575
Sc2 0.00020 -0.00008 -0.00660
Fe1 0.00043 -0.00119 0.00343
Fe2 -0.00858 0.01533 0.10833
Br1 0.00052 0.00016 -0.00102
Br2 -0.00046 -0.00014 0.00198
Br3 -0.00130 -0.00078 -0.00128
Br4 0.00063 -0.00002 0.00203
Br5 0.00000 0.00063 0.00222
Br6 0.00040 0.00143 0.00258
Br7 0.00017 0.00155 -0.00230
Br8 -0.00035 0.01130 -0.01454
Br9 -0.00044 0.00028 -0.00215
Br10 -0.00069 0.00739 -0.01467
Br11 -0.00072 -0.00018 0.00238
Br12 -0.00035 0.00195 0.00213
Br13 -0.00017 -0.00072 -0.00196
Br14 0.01372 -0.00510 -0.01576
Br15 -0.01221 -0.00985 -0.01761
Br16 0.00140 -0.00008 0.00366
Br17 -0.01422 -0.00963 -0.02261
Br18 0.00001 -0.00016 -0.00173
Br19 -0.00027 -0.00114 0.00167
Br20 -0.00014 0.00025 0.00266
Br21 0.00057 -0.00223 -0.00077
Br22 0.00076 0.00023 -0.00047
Br23 0.00030 0.00245 -0.00009
Br24 -0.00009 -0.00112 -0.00014
Tl1 0.00040 -0.00022 -0.00218
Tl2 -0.00014 -0.00038 -0.00171
Tl3 0.00084 -0.00405 0.00577
Tl4 -0.00053 0.00232 0.00941
Tl5 0.00122 -0.00143 0.00487
Tl6 0.00052 -0.00084 0.00842
Tl7 0.00003 0.00005 -0.00165
Tl8 0.00030 -0.00008 -0.00129
Tl9 -0.00105 -0.00219 -0.00459
Tl10 -0.00132 0.00232 -0.00158
Tl11 -0.00010 0.00264 -0.00141
Tl12 0.00089 -0.00502 -0.00558
Tl13 0.00046 -0.00062 -0.00062
Tl14 0.00085 -0.00064 -0.00740
Tl15 -0.00225 0.00400 -0.00674
Tl16 -0.00035 0.00050 0.00062

Br1 moved by 0.01500 0.00003 0.00001; energy -267913.693333
Cl1 0.00034 0.00068 -0.00008
Cl2 0.00046 -0.00057 -0.00063
Cl3 0.00086 0.00049 0.00041
Cl4 -0.00019 -0.00064 0.00073
Sc1 -0.00084 -0.00032 0.00048
Sc2 0.00007 0.00012 -0.00303
Fe1 0.02439 -0.01064 -0.01709
Fe2 -0.00071 -0.00060 -0.00073
Br1 -0.06973 0.00633 0.01972
Br2 0.00030 0.00026 -0.00102
Br3 0.02821 0.00290 0.00456
Br4 -0.00008 0.00020 -0.00044
Br5 0.00010 0.00019 -0.00035
Br6 0.00087 0.00057 0.00064
Br7 0.00202 0.00521 -0.00873
Br8 0.00032 0.00135 0.00072
Br9 0.00538 -0.00880 0.00224
Br10 0.00034 -0.00057 0.00080
Br11 0.00002 -0.00059 -0.00039
Br12 0.00007 0.00073 0.00078
Br13 0.00309 -0.00065 -0.00142
Br14 -0.00052 0.00007 0.00016
Br15 -0.00054 0.00167 0.00014
Br16 0.00017 0.00003 0.00080
Br17 0.00144 -0.00038 -0.00012
Br18 -0.00080 -0.00193 -0.00273
Br19 -0.00088 -0.00098 0.00066
Br20 0.00039 0.00039 0.00000
Br21 -0.00009 -0.00043 0.00123
Br22 0.00116 0.00103 -0.00165
Br23 -0.00040 -0.00010 0.00076
Br24 -0.00004 0.00035 -0.00065
Tl1 0.00030 -0.00014 0.00045
Tl2 -0.00013 -0.00019 0.00050
Tl3 0.00161 -0.00082 0.00072
Tl4 0.00034 0.00031 -0.00007
Tl5 0.00058 0.00454 -0.00104
Tl6 0.00145 0.00211 -0.00151
Tl7 0.00013 -0.00020 0.00057
Tl8 0.00028 0.00032 0.00068
Tl9 0.00036 -0.00094 0.00089
Tl10 -0.00057 0.00094 0.00125
Tl11 -0.00113 -0.00001 0.00099
Tl12 -0.00035 -0.00062 -0.00076
Tl13 0.00048 -0.00048 0.00047
Tl14 0.00006 -0.00026 0.00065
Tl15 -0.00020 0.00050 -0.00095
Tl16 0.00162 -0.00045 0.00140

Br1 moved by -0.01500 -0.00003 -0.00001; energy -267913.693332
Cl1 -0.00069 -0.00019 0.00105
Cl2 0.00063 -0.00060 0.00003
Cl3 0.00014 0.00073 0.00044
Cl4 -0.00034 -0.00070 0.00148
Sc1 -0.00063 -0.00096 -0.00028
Sc2 0.00024 0.00078 -0.00434
Fe1 -0.02259 0.00924 0.01434
Fe2 -0.00010 -0.00044 -0.00040
Br1 0.06857 -0.00582 -0.01767
Br2 0.00010 0.00017 -0.00071
Br3 -0.02926 -0.00373 -0.00289
Br4 0.00012 0.00033 -0.00023
Br5 -0.00005 0.00053 0.00003
Br6 0.00048 0.00039 0.00153
Br7 -0.00180 -0.00561 0.00749
Br8 -0.00065 -0.00026 -0.00109
Br9 -0.00571 0.00827 -0.00146
Br10 -0.00027 -0.00021 0.00045
Br11 -0.00006 0.00045 0.00053
Br12 -0.00016 0.00117 0.00017
Br13 -0.00341 -0.00028 0.00071
Br14 0.00012 0.00043 0.00004
Br15 -0.00039 -0.00115 0.00093
Br16 0.00020 0.00021 0.00096
Br17 -0.00018 0.00120 -0.00015
Br18 0.00100 0.00231 0.00179
Br19 -0.00039 -0.00132 0.00086
Br20 0.00021 0.00055 0.00008
Br21 -0.00008 -0.00158 0.00009
Br22 -0.00105 -0.00194 0.00192
Br23 0.00064 -0.00020 -0.00239
Br24 0.00007 0.00052 -0.00073
Tl1 0.00021 -0.00043 0.00016
Tl2 -0.00009 0.00023 0.00035
Tl3 -0.00162 0.00255 -0.00081
Tl4 -0.00018 -0.00115 0.00020
Tl5 -0.00105 -0.00503 0.00011
Tl6 -0.00129 -0.00051 -0.00079
Tl7 0.00011 -0.00019 -0.00005
Tl8 0.00032 0.00032 -0.00032
Tl9 0.00019 0.00026 0.00053
Tl10 -0.00033 -0.00028 0.00031
Tl11 0.00096 -0.00010 -0.00030
Tl12 0.00088 -0.00063 -0.00049
Tl13 0.00003 0.00071 -0.00059
Tl14 -0.00010 -0.00039 0.00113
Tl15 -0.00065 0.00065 -0.00124
Tl16 -0.00211 0.00169 -0.00076

Br1 moved by 0.00026 0.01500 0.00000; energy -267913.693538
Cl1 -0.00056 -0.00025 0.00073
Cl2 0.00062 -0.00081 -0.00012
Cl3 0.00077 0.00190 0.00046
Cl4 -0.00029 -0.00091 0.00136
Sc1 -0.00067 -0.00135 0.00008
Sc2 0.00017 0.00128 -0.00391
Fe1 -0.00679 0.01143 0.00494
Fe2 -0.00140 -0.00373 -0.00087
Br1 0.00530 -0.04156 -0.00196
Br2 0.00030 0.00043 -0.00084
Br3 0.00058 -0.00329 -0.00006
Br4 -0.00003 0.00056 -0.00032
Br5 -0.00004 0.00070 -0.00001
Br6 0.00057 0.00014 0.00112
Br7 0.00337 -0.00051 -0.00654
Br8 0.00034 0.00316 0.00074
Br9 -0.00627 0.00783 -0.00054
Br10 0.00054 0.00070 0.00041
Br11 -0.00005 0.00037 0.00036
Br12 -0.00002 0.00088 0.00013
Br13 -0.00113 -0.00091 0.00061
Br14 -0.00037 0.00116 0.00005
Br15 -0.00046 0.00294 0.00020
Br16 0.00020 0.00040 0.00076
Br17 0.00112 0.00291 -0.00107
Br18 -0.00080 0.00299 0.00415
Br19 -0.00047 -0.00151 0.00075
Br20 0.00016 0.00083 -0.00006
Br21 0.00083 0.00041 0.00355
Br22 0.00067 -0.00045 -0.00146
Br23 0.00070 0.00020 -0.00279
Br24 0.00015 0.00097 -0.00044
Tl1 0.00021 -0.00050 0.00021
Tl2 -0.00008 0.00030 0.00065
Tl3 -0.00288 0.00232 -0.00107
Tl4 0.00006 -0.00209 -0.00031
Tl5 0.00524 0.01128 0.00080
Tl6 0.00032 0.00157 0.00014
Tl7 0.00010 -0.00038 -0.00036
Tl8 0.00033 0.00036 0.00041
Tl9 0.00030 -0.00082 0.00108
Tl10 -0.00025 0.00002 -0.00001
Tl11 0.00035 0.00028 -0.00060
Tl12 0.00017 -0.00145 0.00039
Tl13 0.00029 0.00137 -0.00031
Tl14 -0.00008 -0.00114 0.00086
Tl15 -0.00006 -0.00063 -0.00126
Tl16 -0.00108 0.00257 0.00000

Br1 moved by -0.00026 -0.01500 0.00000; energy -267913.693539
Cl1 0.00021 0.00073 0.00024
Cl2 0.00047 -0.00035 -0.00048
Cl3 0.00025 -0.00065 0.00038
Cl4 -0.00024 -0.00043 0.00085
Sc1 -0.00080 0.00006 0.00011
Sc2 0.00014 -0.00038 -0.00346
Fe1 0.00725 -0.01197 -0.00647
Fe2 0.00057 0.00268 -0.00026
Br1 -0.00456 0.04192 0.00304
Br2 0.00010 0.00000 -0.00090
Br3 -0.00208 0.00222 0.00161
Br4 0.00007 -0.00003 -0.00035
Br5 0.00009 0.00002 -0.00032
Br6 0.00078 0.00081 0.00107
Br7 -0.00311 0.00000 0.00536
Br8 -0.00067 -0.00208 -0.00113
Br9 0.00606 -0.00840 0.00130
Br10 -0.00046 -0.00147 0.00085
Br11 0.00000 -0.00051 -0.00021
Br12 -0.00007 0.00103 0.00081
Br13 0.00080 -0.00001 -0.00130
Br14 -0.00004 -0.00067 0.00015
Br15 -0.00047 -0.00242 0.00087
Br16 0.00017 -0.00016 0.00100
Br17 0.00017 -0.00207 0.00076
Br18 0.00105 -0.00263 -0.00516
Br19 -0.00081 -0.00080 0.00077
Br20 0.00043 0.00012 0.00014
Br21 -0.00097 -0.00239 -0.00216
Br22 -0.00056 -0.00043 0.00171
Br23 -0.00046 -0.00050 0.00116
Br24 -0.00012 -0.00009 -0.00093
Tl1 0.00029 -0.00007 0.00040
Tl2 -0.00014 -0.00025 0.00020
Tl3 0.00282 -0.00060 0.00096
Tl4 0.00010 0.00123 0.00044
Tl5 -0.00608 -0.01227 -0.00178
Tl6 -0.00011 0.00013 -0.00239
Tl7 0.00014 -0.00001 0.00085
Tl8 0.00027 0.00028 -0.00004
Tl9 0.00025 0.00015 0.00035
Tl10 -0.00065 0.00062 0.00156
Tl11 -0.00050 -0.00037 0.00128
Tl12 0.00036 0.00018 -0.00165
Tl13 0.00022 -0.00112 0.00018
Tl14 0.00004 0.00048 0.00094
Tl15 -0.00078 0.00177 -0.00095
Tl16 0.00057 -0.00129 0.00059

Br1 moved by 0.00006 0.00004 0.01500; energy -267913.693539
Cl1 -0.00049 0.00025 0.00217
Cl2 0.00090 -0.00065 0.00065
Cl3 0.00053 0.00066 -0.00017
Cl4 -0.00054 -0.00080 0.00223
Sc1 -0.00066 -0.00089 -0.00081
Sc2 0.00038 0.00033 -0.00624
Fe1 -0.01248 0.00642 0.01684
Fe2 -0.00023 -0.00058 0.00080
Br1 0.01829 -0.00299 -0.04199
Br2 0.00009 0.00020 -0.00024
Br3 -0.00228 -0.00127 -0.00380
Br4 0.00008 0.00025 0.00020
Br5 -0.00007 0.00051 0.00042
Br6 0.00035 0.00066 0.00225
Br7 -0.00654 -0.00815 0.01175
Br8 -0.00032 0.00050 -0.00063
Br9 0.00027 0.00065 -0.00238
Br10 -0.00023 0.00011 -0.00023
Br11 -0.00004 0.00059 0.00072
Br12 0.00004 0.00038 0.00227
Br13 -0.00142 0.00009 0.00053
Br14 -0.00017 0.00012 -0.00027
Br15 -0.00056 0.00039 0.00002
Br16 0.00021 0.00014 0.00110
Br17 0.00112 -0.00063 -0.00073
Br18 -0.00102 0.00548 0.00508
Br19 -0.00061 -0.00107 0.00151
Br20 0.00019 0.00043 0.00026
Br21 0.00127 0.00231 0.00365
Br22 -0.00140 -0.00308 0.00208
Br23 -0.00008 -0.00056 0.00035
Br24 0.00013 0.00047 -0.00033
Tl1 0.00034 -0.00009 -0.00039
Tl2 -0.00017 -0.00028 -0.00073
Tl3 0.00340 -0.00155 0.00423
Tl4 0.00010 -0.00093 0.00060
Tl5 0.00117 0.00225 0.00145
Tl6 -0.00083 -0.00047 0.00111
Tl7 0.00014 -0.00068 -0.00093
Tl8 0.00028 0.00053 -0.00080
Tl9 0.00026 0.00059 -0.00009
Tl10 -0.00014 -0.00024 -0.00043
Tl11 -0.00006 -0.00042 0.00021
Tl12 0.00046 0.00023 -0.00004
Tl13 0.00009 0.00037 -0.00158
Tl14 -0.00005 -0.00017 0.00057
Tl15 -0.00015 -0.00016 -0.00080
Tl16 0.00046 0.00075 0.00058

Br1 moved by -0.00006 -0.00004 -0.01500; energy -267913.693525
Cl1 0.00014 0.00024 -0.00117
Cl2 0.00020 -0.00051 -0.00123
Cl3 0.00048 0.00056 0.00100
Cl4 0.00000 -0.00054 0.00000
Sc1 -0.00081 -0.00039 0.00100
Sc2 -0.00006 0.00056 -0.00117
Fe1 0.01366 -0.00740 -0.01859
Fe2 -0.00059 -0.00047 -0.00192
Br1 -0.01863 0.00281 0.04328
Br2 0.00031 0.00023 -0.00149
Br3 0.00082 0.00025 0.00530
Br4 -0.00004 0.00028 -0.00086
Br5 0.00012 0.00021 -0.00074
Br6 0.00100 0.00030 -0.00005
Br7 0.00702 0.00790 -0.01322
Br8 -0.00001 0.00062 0.00027
Br9 -0.00070 -0.00098 0.00311
Br10 0.00029 -0.00089 0.00148
Br11 0.00000 -0.00072 -0.00057
Br12 -0.00013 0.00150 -0.00128
Br13 0.00108 -0.00101 -0.00124
Br14 -0.00023 0.00037 0.00047
Br15 -0.00038 0.00016 0.00104
Br16 0.00015 0.00009 0.00066
Br17 0.00016 0.00144 0.00046
Br18 0.00129 -0.00523 -0.00615
Br19 -0.00067 -0.00123 0.00001
Br20 0.00041 0.00052 -0.00018
Br21 -0.00138 -0.00420 -0.00223
Br22 0.00146 0.00211 -0.00178
Br23 0.00031 0.00025 -0.00192
Br24 -0.00010 0.00041 -0.00103
Tl1 0.00017 -0.00047 0.00100
Tl2 -0.00005 0.00031 0.00156
Tl3 -0.00348 0.00336 -0.00437
Tl4 0.00006 0.00009 -0.00048
Tl5 -0.00158 -0.00256 -0.00230
Tl6 0.00095 0.00199 -0.00338
Tl7 0.00011 0.00028 0.00142
Tl8 0.00033 0.00012 0.00115
Tl9 0.00029 -0.00127 0.00151
Tl10 -0.00077 0.00090 0.00197
Tl11 -0.00013 0.00032 0.00053
Tl12 0.00007 -0.00147 -0.00119
Tl13 0.00043 -0.00014 0.00144
Tl14 0.00001 -0.00048 0.00119
Tl15 -0.00069 0.00129 -0.00137
Tl16 -0.00090 0.00048 0.00009

Br2 moved by 0.01500 0.00003 0.00001; energy -267913.693389
Cl1 -0.00049 0.00034 0.00043
Cl2 0.00012 -0.00070 -0.00013
Cl3 0.00069 0.00049 0.00008
Cl4 -0.00026 -0.00025 0.00126
Sc1 0.01634 0.01245 -0.01892
Sc2 0.00064 -0.00060 -0.00449
Fe1 0.00020 -0.00084 -0.00027
Fe2 -0.00051 0.00009 0.00009
Br1 0.00046 -0.00006 0.00023
Br2 -0.06195 -0.01937 0.01964
Br3 -0.00078 -0.00048 0.00064
Br4 0.02862 0.00094 0.00090
Br5 0.00026 0.00500 0.00075
Br6 0.00201 0.00331 0.00139
Br7 0.00004 0.00059 -0.00113
Br8 -0.00025 0.00057 0.00021
Br9 -0.00023 0.00001 0.00013
Br10 -0.00009 -0.00034 0.00031
Br11 0.00247 -0.00242 -0.00336
Br12 -0.00008 0.00122 0.00056
Br13 -0.00022 -0.00032 -0.00030
Br14 0.00038 -0.00022 -0.00023
Br15 -0.00060 0.00007 0.00012
Br16 -0.00119 -0.00128 0.00303
Br17 0.00025 0.00005 -0.00046
Br18 0.00009 0.00031 -0.00039
Br19 0.00031 -0.00057 0.00029
Br20 0.00319 0.00366 -0.00325
Br21 0.00014 -0.00056 0.00272
Br22 0.00001 -0.00034 -0.00018
Br23 0.00251 -0.00094 0.00156
Br24 0.00087 -0.00072 -0.00123
Tl1 -0.00060 -0.00010 -0.00047
Tl2 0.00343 -0.00428 -0.00067
Tl3 0.00001 0.00072 0.00022
Tl4 0.00015 -0.00031 0.00027
Tl5 -0.00023 -0.00028 -0.00027
Tl6 0.00009 0.00090 -0.00109
Tl7 0.00219 0.00149 0.00167
Tl8 0.00017 -0.00041 0.00022
Tl9 0.00069 0.00032 -0.00275
Tl10 -0.00014 0.00028 0.00031
Tl11 -0.00017 0.00016 0.00070
Tl12 0.00066 -0.00074 -0.00003
Tl13 -0.00004 -0.00010 -0.00029
Tl14 0.00194 0.00173 0.00217
Tl15 -0.00085 0.00120 -0.00054
Tl16 -0.00028 0.00032 0.00057

Br2 moved by -0.01500 -0.00003 -0.00001; energy -267913.693385
Cl1 0.00015 0.00016 0.00055
Cl2 0.00097 -0.00046 -0.00047
Cl3 0.00032 0.00074 0.00077
Cl4 -0.00027 -0.00109 0.00096
Sc1 -0.01735 -0.01302 0.01816
Sc2 -0.00034 0.00149 -0.00287
Fe1 -0.00002 0.00028 -0.00105
Fe2 -0.00030 -0.00115 -0.00122
Br1 0.00026 -0.00025 0.00045
Br2 0.06176 0.01929 -0.02042
Br3 -0.00059 -0.00051 0.00094
Br4 -0.02847 -0.00025 -0.00170
Br5 -0.00025 -0.00430 -0.00107
Br6 -0.00067 -0.00239 0.00079
Br7 0.00022 -0.00104 -0.00004
Br8 -0.00008 0.00053 -0.00059
Br9 -0.00015 -0.00041 0.00062
Br10 0.00016 -0.00045 0.00094
Br11 -0.00253 0.00226 0.00349
Br12 -0.00001 0.00068 0.00040
Br13 -0.00011 -0.00060 -0.00040
Br14 -0.00080 0.00073 0.00043
Br15 -0.00033 0.00046 0.00095
Br16 0.00157 0.00149 -0.00122
Br17 0.00103 0.00077 0.00019
Br18 0.00015 0.00006 -0.00058
Br19 -0.00159 -0.00173 0.00123
Br20 -0.00257 -0.00271 0.00332
Br21 -0.00030 -0.00142 -0.00139
Br22 0.00009 -0.00056 0.00043
Br23 -0.00230 0.00062 -0.00315
Br24 -0.00085 0.00161 -0.00012
Tl1 0.00109 -0.00048 0.00108
Tl2 -0.00356 0.00413 0.00147
Tl3 0.00003 0.00093 -0.00025
Tl4 0.00001 -0.00053 -0.00015
Tl5 -0.00020 -0.00007 -0.00064
Tl6 0.00003 0.00060 -0.00119
Tl7 -0.00201 -0.00195 -0.00125
Tl8 0.00043 0.00106 0.00014
Tl9 -0.00016 -0.00102 0.00428
Tl10 -0.00076 0.00038 0.00124
Tl11 0.00003 -0.00028 -0.00001
Tl12 -0.00012 -0.00052 -0.00121
Tl13 0.00056 0.00034 0.00016
Tl14 -0.00193 -0.00232 -0.00028
Tl15 0.00001 -0.00006 -0.00165
Tl16 -0.00026 0.00097 -0.00004

Br2 moved by 0.00026 0.01500 0.00000; energy -267913.693537
Cl1 -0.00003 0.00050 0.00085
Cl2 0.00063 0.00105 -0.00033
Cl3 0.00068 0.00037 0.00014
Cl4 0.00000 0.00085 0.00098
Sc1 0.01052 0.01431 -0.01268
Sc2 0.00094 -0.00294 -0.00432
Fe1 0.00008 -0.00101 -0.00035
Fe2 -0.00046 0.00030 -0.00020
Br1 0.00041 0.00006 0.00033
Br2 -0.02056 -0.04182 0.01958
Br3 -0.00064 -0.00035 0.00075
Br4 0.00314 -0.00288 0.00025
Br5 0.00573 0.01321 -0.00016
Br6 0.00223 0.00531 0.00084
Br7 -0.00007 0.00023 -0.00112
Br8 -0.00028 0.00060 0.00031
Br9 -0.00027 0.00036 0.00014
Br10 -0.00012 -0.00073 0.00044
Br11 -0.00015 -0.00309 0.00066
Br12 -0.00021 0.00225 0.00083
Br13 -0.00004 -0.00017 -0.00034
Br14 0.00032 -0.00030 0.00021
Br15 -0.00051 -0.00001 0.00019
Br16 -0.00215 0.00178 -0.00637
Br17 0.00031 -0.00012 -0.00029
Br18 -0.00011 0.00067 -0.00054
Br19 -0.00156 0.00183 0.00228
Br20 0.00229 0.00361 -0.00308
Br21 0.00007 -0.00070 0.00299
Br22 0.00029 0.00027 -0.00024
Br23 -0.00157 0.00088 -0.00360
Br24 -0.00025 0.00090 0.00091
Tl1 0.00096 -0.00162 -0.00006
Tl2 -0.00339 0.00432 -0.00077
Tl3 -0.00012 0.00081 0.00071
Tl4 0.00004 -0.00049 -0.00026
Tl5 -0.00026 -0.00051 -0.00026
Tl6 0.00009 0.00119 -0.00135
Tl7 0.00302 0.00198 0.00127
Tl8 -0.00025 -0.00197 0.00064
Tl9 0.00071 0.00064 -0.00019
Tl10 -0.00024 -0.00085 0.00017
Tl11 -0.00024 -0.00015 -0.00002
Tl12 0.00017 -0.00147 0.00030
Tl13 0.00032 -0.00118 0.00091
Tl14 0.00093 0.00198 0.00057
Tl15 -0.00025 0.00217 -0.00062
Tl16 -0.00017 -0.00007 -0.00008

Br2 moved by -0.00026 -0.01500 0.00000; energy -267913.693530
Cl1 -0.00030 0.00001 0.00012
Cl2 0.00045 -0.00222 -0.00026
Cl3 0.00033 0.00086 0.00070
Cl4 -0.00054 -0.00221 0.00124
Sc1 -0.01140 -0.01536 0.01213
Sc2 -0.00064 0.00386 -0.00304
Fe1 0.00011 0.00044 -0.00097
Fe2 -0.00036 -0.00135 -0.00093
Br1 0.00032 -0.00037 0.00036
Br2 0.02013 0.04219 -0.02057
Br3 -0.00074 -0.00063 0.00082
Br4 -0.00313 0.00335 -0.00089
Br5 -0.00550 -0.01214 -0.00020
Br6 -0.00096 -0.00452 0.00138
Br7 0.00033 -0.00066 -0.00006
Br8 -0.00006 0.00050 -0.00069
Br9 -0.00011 -0.00076 0.00061
Br10 0.00019 -0.00005 0.00081
Br11 0.00008 0.00297 -0.00050
Br12 0.00012 -0.00036 0.00012
Br13 -0.00029 -0.00075 -0.00035
Br14 -0.00072 0.00080 -0.00002
Br15 -0.00042 0.00054 0.00087
Br16 0.00251 -0.00157 0.00810
Br17 0.00097 0.00094 0.00001
Br18 0.00035 -0.00030 -0.00042
Br19 0.00031 -0.00416 -0.00079
Br20 -0.00171 -0.00266 0.00319
Br21 -0.00023 -0.00127 -0.00166
Br22 -0.00019 -0.00117 0.00049
Br23 0.00183 -0.00115 0.00202
Br24 0.00026 -0.00002 -0.00227
Tl1 -0.00048 0.00112 0.00067
Tl2 0.00342 -0.00459 0.00158
Tl3 0.00016 0.00084 -0.00074
Tl4 0.00012 -0.00034 0.00038
Tl5 -0.00017 0.00017 -0.00064
Tl6 0.00004 0.00031 -0.00092
Tl7 -0.00286 -0.00242 -0.00086
Tl8 0.00085 0.00263 -0.00026
Tl9 -0.00016 -0.00134 0.00162
Tl10 -0.00066 0.00152 0.00137
Tl11 0.00009 0.00002 0.00071
Tl12 0.00036 0.00023 -0.00154
Tl13 0.00019 0.00142 -0.00105
Tl14 -0.00092 -0.00261 0.00129
Tl15 -0.00059 -0.00103 -0.00157
Tl16 -0.00037 0.00136 0.00062

Br2 moved by 0.00006 0.00004 0.01500; energy -267913.693406
Cl1 -0.00023 0.00053 -0.00031
Cl2 0.00055 -0.00061 -0.00108
Cl3 -0.00012 0.00079 0.00169
Cl4 -0.00014 -0.00101 0.00030
Sc1 -0.01610 -0.01307 0.02594
Sc2 0.00005 0.00120 -0.00122
Fe1 -0.00003 0.00046 -0.00205
Fe2 0.00011 -0.00097 -0.00342
Br1 0.00020 -0.00012 0.00097
Br2 0.01947 0.01933 -0.05836
Br3 -0.00056 -0.00044 0.00167
Br4 -0.00327 0.00111 -0.00490
Br5 0.00032 -0.00117 -0.00373
Br6 0.00007 -0.00172 -0.00019
Br7 0.00042 -0.00153 0.00069
Br8 -0.00046 0.00104 0.00140
Br9 -0.00008 -0.00061 0.00125
Br10 0.00042 -0.00068 0.00196
Br11 -0.00363 0.00255 0.00546
Br12 0.00006 0.00054 -0.00007
Br13 -0.00016 -0.00056 -0.00007
Br14 -0.00073 0.00045 0.00203
Br15 -0.00011 0.00055 0.00197
Br16 0.00345 -0.00578 0.01073
Br17 0.00096 0.00066 0.00080
Br18 0.00025 0.00016 -0.00017
Br19 -0.00060 -0.00035 0.00016
Br20 -0.00258 -0.00356 0.00414
Br21 -0.00022 -0.00009 0.00323
Br22 -0.00020 -0.00075 0.00052
Br23 0.00174 -0.00467 0.00192
Br24 0.00041 0.00282 -0.00036
Tl1 0.00040 -0.00047 0.00307
Tl2 -0.00182 0.00176 0.00383
Tl3 0.00025 0.00142 -0.00155
Tl4 -0.00006 -0.00075 -0.00100
Tl5 -0.00028 -0.00025 -0.00130
Tl6 0.00009 0.00116 -0.00283
Tl7 0.00480 0.00156 0.00582
Tl8 0.00019 0.00096 0.00083
Tl9 -0.00226 -0.00075 0.00517
Tl10 -0.00075 -0.00038 0.00141
Tl11 -0.00033 -0.00098 -0.00060
Tl12 0.00058 0.00031 -0.00225
Tl13 0.00009 0.00131 0.00028
Tl14 0.00070 -0.00038 0.00178
Tl15 -0.00070 0.00053 -0.00324
Tl16 -0.00018 0.00041 -0.00030

Br2 moved by -0.00006 -0.00004 -0.01500; energy -267913.693427
Cl1 -0.00011 -0.00003 0.00129
Cl2 0.00054 -0.00054 0.00048
Cl3 0.00112 0.00044 -0.00084
Cl4 -0.00038 -0.00033 0.00191
Sc1 0.01584 0.01288 -0.02681
Sc2 0.00026 -0.00033 -0.00615
Fe1 0.00021 -0.00103 0.00072
Fe2 -0.00091 -0.00008 0.00226
Br1 0.00052 -0.00018 -0.00028
Br2 -0.01999 -0.01979 0.05778
Br3 -0.00082 -0.00055 -0.00009
Br4 0.00325 -0.00063 0.00428
Br5 -0.00031 0.00179 0.00341
Br6 0.00129 0.00269 0.00234
Br7 -0.00016 0.00107 -0.00186
Br8 0.00012 0.00007 -0.00175
Br9 -0.00030 0.00021 -0.00050
Br10 -0.00035 -0.00011 -0.00070
Br11 0.00368 -0.00273 -0.00544
Br12 -0.00015 0.00136 0.00103
Br13 -0.00016 -0.00037 -0.00063
Br14 0.00032 0.00005 -0.00180
Br15 -0.00082 -0.00001 -0.00089
Br16 -0.00314 0.00619 -0.00919
Br17 0.00031 0.00015 -0.00109
Br18 -0.00001 0.00021 -0.00079
Br19 -0.00070 -0.00194 0.00138
Br20 0.00318 0.00451 -0.00408
Br21 0.00007 -0.00189 -0.00185
Br22 0.00030 -0.00014 -0.00025
Br23 -0.00146 0.00427 -0.00348
Br24 -0.00038 -0.00190 -0.00101
Tl1 0.00009 -0.00005 -0.00244
Tl2 0.00162 -0.00175 -0.00297
Tl3 -0.00020 0.00024 0.00151
Tl4 0.00022 -0.00009 0.00111
Tl5 -0.00016 -0.00010 0.00039
Tl6 0.00003 0.00036 0.00053
Tl7 -0.00478 -0.00216 -0.00557
Tl8 0.00042 -0.00031 -0.00048
Tl9 0.00264 0.00002 -0.00352
Tl10 -0.00016 0.00103 0.00016
Tl11 0.00018 0.00087 0.00128
Tl12 -0.00005 -0.00157 0.00100
Tl13 0.00042 -0.00107 -0.00037
Tl14 -0.00064 -0.00020 0.00013
Tl15 -0.00015 0.00061 0.00103
Tl16 -0.00035 0.00087 0.00082

Br3 moved by 0.01500 0.00003 0.00001; energy -267913.693402
Cl1 -0.00062 -0.00009 0.00097
Cl2 0.00069 -0.00067 0.00003
Cl3 0.00006 0.00050 0.00038
Cl4 -0.00035 -0.00081 0.00145
Sc1 -0.00062 -0.00122 -0.00023
Sc2 0.00006 0.00104 -0.00436
Fe1 0.01508 0.00985 0.01397
Fe2 0.00010 -0.00128 0.00005
Br1 0.02893 0.00059 -0.00139
Br2 0.00011 0.00027 -0.00073
Br3 -0.05902 -0.01703 -0.01222
Br4 0.00010 0.00039 -0.00022
Br5 -0.00001 0.00051 0.00003
Br6 0.00054 0.00048 0.00142
Br7 0.00330 -0.00265 0.00379
Br8 -0.00023 0.00076 -0.00031
Br9 0.00050 0.00593 -0.00052
Br10 0.00120 0.00194 0.00017
Br11 -0.00003 0.00087 0.00064
Br12 -0.00015 0.00098 0.00009
Br13 -0.00204 -0.00165 -0.00219
Br14 0.00072 0.00081 0.00061
Br15 -0.00047 0.00053 0.00050
Br16 0.00012 0.00027 0.00084
Br17 0.00037 0.00047 -0.00006
Br18 0.00124 0.00157 0.00100
Br19 -0.00001 -0.00167 0.00118
Br20 0.00027 0.00057 -0.00006
Br21 0.00179 -0.00178 -0.00147
Br22 0.00092 -0.00160 0.00082
Br23 0.00034 0.00023 -0.00308
Br24 -0.00003 0.00047 -0.00047
Tl1 0.00023 -0.00038 0.00016
Tl2 -0.00007 0.00017 0.00037
Tl3 0.00271 0.00319 -0.00222
Tl4 -0.00007 -0.00104 -0.00002
Tl5 -0.00090 0.00005 0.00027
Tl6 0.00363 -0.00354 -0.00058
Tl7 0.00011 -0.00033 0.00002
Tl8 0.00040 0.00048 -0.00007
Tl9 0.00011 -0.00015 0.00044
Tl10 -0.00012 0.00017 0.00029
Tl11 -0.00005 0.00042 0.00264
Tl12 0.00059 -0.00060 -0.00025
Tl13 -0.00018 0.00073 -0.00059
Tl14 -0.00003 -0.00061 0.00067
Tl15 -0.00073 0.00043 -0.00078
Tl16 0.00153 0.00244 -0.00094

Br3 moved by -0.01500 -0.00003 -0.00001; energy -267913.693418
Cl1 0.00028 0.00058 0.00001
Cl2 0.00040 -0.00049 -0.00062
Cl3 0.00095 0.00073 0.00046
Cl4 -0.00018 -0.00053 0.00077
Sc1 -0.00085 -0.00007 0.00042
Sc2 0.00025 -0.00014 -0.00301
Fe1 -0.01545 -0.01113 -0.01625
Fe2 -0.00091 0.00023 -0.00117
Br1 -0.02855 -0.00105 0.00195
Br2 0.00029 0.00016 -0.00100
Br3 0.05854 0.01654 0.01480
Br4 -0.00006 0.00014 -0.00045
Br5 0.00007 0.00021 -0.00036
Br6 0.00080 0.00048 0.00077
Br7 -0.00304 0.00223 -0.00501
Br8 -0.00011 0.00035 -0.00006
Br9 -0.00084 -0.00632 0.00127
Br10 -0.00113 -0.00269 0.00107
Br11 -0.00001 -0.00100 -0.00049
Br12 0.00006 0.00092 0.00086
Br13 0.00170 0.00076 0.00156
Br14 -0.00112 -0.00031 -0.00041
Br15 -0.00046 0.00000 0.00057
Br16 0.00025 -0.00003 0.00093
Br17 0.00090 0.00034 -0.00022
Br18 -0.00101 -0.00121 -0.00196
Br19 -0.00126 -0.00063 0.00034
Br20 0.00033 0.00037 0.00013
Br21 -0.00191 -0.00019 0.00281
Br22 -0.00081 0.00068 -0.00055
Br23 -0.00011 -0.00052 0.00145
Br24 0.00006 0.00041 -0.00090
Tl1 0.00028 -0.00019 0.00046
Tl2 -0.00015 -0.00012 0.00048
Tl3 -0.00260 -0.00145 0.00207
Tl4 0.00023 0.00020 0.00014
Tl5 0.00048 -0.00040 -0.00118
Tl6 -0.00361 0.00526 -0.00175
Tl7 0.00013 -0.00006 0.00050
Tl8 0.00021 0.00017 0.00043
Tl9 0.00043 -0.00053 0.00099
Tl10 -0.00078 0.00048 0.00126
Tl11 -0.00008 -0.00052 -0.00187
Tl12 -0.00006 -0.00065 -0.00099
Tl13 0.00069 -0.00049 0.00046
Tl14 0.00000 -0.00005 0.00111
Tl15 -0.00011 0.00072 -0.00141
Tl16 -0.00212 -0.00121 0.00159

Br3 moved by 0.00026 0.01500 0.00000; energy -267913.693525
Cl1 -0.00056 -0.00029 0.00085
Cl2 0.00068 -0.00081 -0.00004
Cl3 0.00059 0.00195 0.00046
Cl4 -0.00029 -0.00091 0.00142
Sc1 -0.00071 -0.00149 -0.00026
Sc2 0.00010 0.00134 -0.00414
Fe1 0.00870 0.01307 0.00852
Fe2 0.00034 -0.00286 -0.00026
Br1 0.00421 -0.00292 -0.00044
Br2 0.00022 0.00036 -0.00081
Br3 -0.01800 -0.04270 -0.01409
Br4 0.00007 0.00051 -0.00028
Br5 -0.00006 0.00087 0.00006
Br6 0.00051 0.00012 0.00131
Br7 -0.00007 -0.00287 -0.00172
Br8 -0.00029 0.00168 -0.00049
Br9 0.00621 0.01481 0.00025
Br10 0.00080 0.00340 0.00055
Br11 -0.00023 0.00054 0.00070
Br12 -0.00017 0.00100 -0.00001
Br13 -0.00286 0.00229 0.00847
Br14 -0.00114 0.00292 -0.00112
Br15 -0.00028 0.00153 0.00064
Br16 0.00028 0.00044 0.00091
Br17 0.00076 0.00052 -0.00040
Br18 0.00101 0.00138 0.00120
Br19 -0.00007 -0.00180 0.00077
Br20 0.00011 0.00096 0.00008
Br21 -0.00142 -0.00017 0.00325
Br22 -0.00013 -0.00008 -0.00134
Br23 0.00028 0.00005 -0.00318
Br24 0.00027 0.00102 -0.00043
Tl1 0.00020 -0.00062 0.00014
Tl2 -0.00009 0.00044 0.00056
Tl3 0.00357 0.00345 -0.00189
Tl4 -0.00036 -0.00248 -0.00036
Tl5 0.00020 -0.00145 -0.00014
Tl6 -0.00355 0.00579 0.00010
Tl7 0.00001 -0.00024 -0.00044
Tl8 0.00030 0.00030 0.00047
Tl9 0.00008 -0.00038 0.00101
Tl10 -0.00056 -0.00057 -0.00008
Tl11 0.00032 0.00080 0.00111
Tl12 0.00048 -0.00164 -0.00017
Tl13 0.00034 0.00160 -0.00057
Tl14 0.00003 -0.00096 0.00129
Tl15 -0.00030 -0.00066 -0.00194
Tl16 0.00047 0.00278 0.00048

Br3 moved by -0.00026 -0.01500 0.00000; energy -267913.693539
Cl1 0.00021 0.00078 0.00013
Cl2 0.00041 -0.00035 -0.00056
Cl3 0.00043 -0.00071 0.00038
Cl4 -0.00024 -0.00043 0.00080
Sc1 -0.00076 0.00021 0.00045
Sc2 0.00020 -0.00044 -0.00324
Fe1 -0.00909 -0.01389 -0.01052
Fe2 -0.00114 0.00180 -0.00087
Br1 -0.00344 0.00268 0.00116
Br2 0.00019 0.00007 -0.00092
Br3 0.01746 0.04191 0.01639
Br4 -0.00004 0.00002 -0.00039
Br5 0.00011 -0.00015 -0.00039
Br6 0.00084 0.00083 0.00087
Br7 0.00035 0.00240 0.00057
Br8 -0.00005 -0.00057 0.00012
Br9 -0.00681 -0.01564 0.00047
Br10 -0.00068 -0.00405 0.00072
Br11 0.00018 -0.00069 -0.00056
Br12 0.00008 0.00090 0.00096
Br13 0.00254 -0.00319 -0.00922
Br14 0.00071 -0.00240 0.00130
Br15 -0.00065 -0.00099 0.00043
Br16 0.00009 -0.00020 0.00086
Br17 0.00052 0.00029 0.00012
Br18 -0.00077 -0.00100 -0.00215
Br19 -0.00120 -0.00051 0.00074
Br20 0.00048 0.00000 0.00000
Br21 0.00125 -0.00182 -0.00187
Br22 0.00024 -0.00081 0.00159
Br23 -0.00005 -0.00035 0.00156
Br24 -0.00024 -0.00014 -0.00095
Tl1 0.00030 0.00005 0.00047
Tl2 -0.00013 -0.00039 0.00029
Tl3 -0.00343 -0.00175 0.00175
Tl4 0.00052 0.00164 0.00050
Tl5 -0.00059 0.00103 -0.00078
Tl6 0.00341 -0.00396 -0.00240
Tl7 0.00022 -0.00014 0.00095
Tl8 0.00030 0.00035 -0.00011
Tl9 0.00047 -0.00029 0.00042
Tl10 -0.00034 0.00122 0.00163
Tl11 -0.00046 -0.00089 -0.00041
Tl12 0.00005 0.00037 -0.00108
Tl13 0.00017 -0.00135 0.00044
Tl14 -0.00007 0.00030 0.00050
Tl15 -0.00055 0.00180 -0.00027
Tl16 -0.00105 -0.00151 0.00013

Br3 moved by 0.00006 0.00004 0.01500; energy -267913.693452
Cl1 -0.00054 0.00006 0.00168
Cl2 0.00111 -0.00063 0.00091
Cl3 0.00044 0.00064 -0.00018
Cl4 -0.00053 -0.00091 0.00241
Sc1 -0.00063 -0.00125 -0.00129
Sc2 -0.00037 0.00064 -0.00664
Fe1 0.01228 0.00892 0.02099
Fe2 -0.00029 -0.00113 0.00151
Br1 0.00424 -0.00103 -0.00420
Br2 0.00005 0.00018 0.00002
Br3 -0.01400 -0.01527 -0.05371
Br4 0.00015 0.00024 0.00030
Br5 -0.00010 0.00061 0.00062
Br6 0.00033 0.00070 0.00239
Br7 0.00446 -0.00274 0.00616
Br8 -0.00027 0.00089 -0.00071
Br9 -0.00027 0.00177 -0.00298
Br10 0.00056 0.00184 -0.00053
Br11 -0.00023 0.00128 0.00135
Br12 0.00026 0.00054 0.00196
Br13 -0.00413 0.00732 0.01229
Br14 -0.00022 -0.00075 -0.00047
Br15 -0.00056 0.00056 -0.00009
Br16 0.00020 0.00023 0.00116
Br17 0.00069 0.00024 -0.00083
Br18 0.00131 0.00178 0.00076
Br19 -0.00013 -0.00130 0.00270
Br20 0.00016 0.00047 0.00030
Br21 -0.00205 0.00295 0.00355
Br22 -0.00037 -0.00255 0.00072
Br23 0.00034 -0.00095 0.00176
Br24 0.00025 0.00067 -0.00036
Tl1 0.00031 -0.00015 -0.00050
Tl2 -0.00010 -0.00041 -0.00126
Tl3 -0.00562 -0.00197 0.00600
Tl4 0.00018 -0.00088 0.00057
Tl5 -0.00050 0.00018 0.00194
Tl6 0.00170 -0.00091 0.00171
Tl7 -0.00010 -0.00081 -0.00121
Tl8 0.00049 0.00071 -0.00089
Tl9 0.00058 0.00049 -0.00008
Tl10 -0.00077 -0.00064 -0.00055
Tl11 0.00211 0.00026 0.00345
Tl12 0.00055 0.00015 -0.00001
Tl13 0.00038 0.00010 -0.00188
Tl14 -0.00011 -0.00007 0.00051
Tl15 -0.00031 -0.00052 -0.00074
Tl16 -0.00091 0.00044 0.00143

Br3 moved by -0.00006 -0.00004 -0.01500; energy -267913.693422
Cl1 0.00020 0.00043 -0.00070
Cl2 -0.00002 -0.00053 -0.00150
Cl3 0.00057 0.00058 0.00102
Cl4 0.00000 -0.00044 -0.00018
Sc1 -0.00084 -0.00004 0.00148
Sc2 0.00067 0.00025 -0.00076
Fe1 -0.01324 -0.01046 -0.02329
Fe2 -0.00052 0.00009 -0.00263
Br1 -0.00346 0.00077 0.00494
Br2 0.00035 0.00025 -0.00175
Br3 0.01346 0.01507 0.05649
Br4 -0.00011 0.00029 -0.00096
Br5 0.00015 0.00010 -0.00094
Br6 0.00102 0.00026 -0.00020
Br7 -0.00433 0.00237 -0.00752
Br8 -0.00007 0.00022 0.00035
Br9 -0.00007 -0.00206 0.00373
Br10 -0.00049 -0.00264 0.00176
Br11 0.00018 -0.00140 -0.00119
Br12 -0.00034 0.00135 -0.00099
Br13 0.00389 -0.00847 -0.01330
Br14 -0.00017 0.00124 0.00068
Br15 -0.00038 -0.00002 0.00115
Br16 0.00017 0.00001 0.00060
Br17 0.00059 0.00056 0.00056
Br18 -0.00107 -0.00141 -0.00172
Br19 -0.00113 -0.00101 -0.00114
Br20 0.00043 0.00047 -0.00022
Br21 0.00183 -0.00484 -0.00214
Br22 0.00047 0.00161 -0.00045
Br23 -0.00011 0.00065 -0.00334
Br24 -0.00023 0.00021 -0.00100
Tl1 0.00019 -0.00040 0.00110
Tl2 -0.00012 0.00044 0.00208
Tl3 0.00591 0.00385 -0.00628
Tl4 -0.00002 0.00004 -0.00046
Tl5 0.00008 -0.00057 -0.00283
Tl6 -0.00159 0.00243 -0.00397
Tl7 0.00033 0.00040 0.00171
Tl8 0.00012 -0.00005 0.00125
Tl9 -0.00003 -0.00118 0.00150
Tl10 -0.00012 0.00130 0.00209
Tl11 -0.00211 -0.00033 -0.00258
Tl12 -0.00002 -0.00139 -0.00122
Tl13 0.00014 0.00014 0.00174
Tl14 0.00007 -0.00058 0.00126
Tl15 -0.00054 0.00166 -0.00143
Tl16 0.00028 0.00076 -0.00077

Br4 moved by 0.01500 0.00003 0.00001; energy -267913.693309
Cl1 0.00056 -0.00053 0.00053
Cl2 0.00092 -0.00069 -0.00031
Cl3 0.00039 0.00066 0.00078
Cl4 -0.00023 0.00067 0.00139
Sc1 0.02437 -0.01338 0.01783
Sc2 -0.00017 0.00034 -0.00346
Fe1 0.00000 0.00004 -0.00102
Fe2 -0.00053 -0.00086 -0.00118
Br1 0.00026 -0.00020 0.00040
Br2 0.02869 0.00277 -0.00420
Br3 -0.00061 -0.00044 0.00092
Br4 -0.07209 0.01078 -0.02294
Br5 0.00430 -0.00642 -0.00201
Br6 0.00102 0.00021 0.00093
Br7 0.00022 -0.00074 -0.00013
Br8 -0.00009 0.00037 -0.00045
Br9 -0.00012 -0.00040 0.00058
Br10 0.00024 -0.00037 0.00107
Br11 0.00169 0.00442 0.00672
Br12 0.00048 0.00157 -0.00038
Br13 -0.00016 -0.00052 -0.00028
Br14 -0.00041 0.00039 0.00016
Br15 -0.00037 0.00031 0.00093
Br16 0.00728 0.00021 0.00388
Br17 0.00123 0.00092 0.00035
Br18 0.00020 0.00010 -0.00047
Br19 -0.00103 -0.00132 0.00067
Br20 -0.00057 -0.00143 0.00199
Br21 -0.00064 -0.00099 -0.00086
Br22 0.00001 -0.00054 0.00012
Br23 0.00019 0.00041 -0.00138
Br24 0.00109 0.00198 0.00112
Tl1 0.00047 0.00325 0.00107
Tl2 0.00112 0.00073 0.00092
Tl3 0.00004 0.00080 -0.00024
Tl4 0.00006 -0.00040 -0.00040
Tl5 -0.00018 -0.00003 -0.00060
Tl6 0.00004 0.00053 -0.00119
Tl7 0.00178 -0.00185 -0.00040
Tl8 0.00061 0.00109 0.00030
Tl9 -0.00076 -0.00049 0.00050
Tl10 -0.00107 0.00035 0.00098
Tl11 -0.00003 -0.00071 0.00011
Tl12 0.00020 -0.00006 -0.00112
Tl13 0.00047 0.00007 -0.00019
Tl14 0.00167 -0.00137 0.00034
Tl15 -0.00032 -0.00001 -0.00176
Tl16 -0.00021 0.00075 0.00042

Br4 moved by -0.01500 -0.00003 -0.00001; energy -267913.693299
Cl1 -0.00088 0.00102 0.00045
Cl2 0.00017 -0.00046 -0.00028
Cl3 0.00063 0.00057 0.00006
Cl4 -0.00030 -0.00200 0.00084
Sc1 -0.02751 0.01298 -0.01910
Sc2 0.00047 0.00055 -0.00392
Fe1 0.00018 -0.00061 -0.00030
Fe2 -0.00029 -0.00019 0.00006
Br1 0.00046 -0.00010 0.00028
Br2 -0.02840 -0.00248 0.00255
Br3 -0.00077 -0.00055 0.00066
Br4 0.07387 -0.01107 0.02369
Br5 -0.00429 0.00723 0.00171
Br6 0.00034 0.00074 0.00125
Br7 0.00004 0.00030 -0.00105
Br8 -0.00025 0.00073 0.00007
Br9 -0.00026 0.00000 0.00017
Br10 -0.00017 -0.00041 0.00018
Br11 -0.00170 -0.00460 -0.00661
Br12 -0.00057 0.00033 0.00134
Br13 -0.00016 -0.00041 -0.00041
Br14 0.00000 0.00011 0.00003
Br15 -0.00056 0.00023 0.00013
Br16 -0.00696 0.00003 -0.00215
Br17 0.00005 -0.00010 -0.00063
Br18 0.00004 0.00027 -0.00050
Br19 -0.00025 -0.00098 0.00085
Br20 0.00120 0.00237 -0.00191
Br21 0.00048 -0.00099 0.00220
Br22 0.00010 -0.00035 0.00013
Br23 0.00005 -0.00068 -0.00024
Br24 -0.00108 -0.00110 -0.00248
Tl1 0.00007 -0.00369 -0.00048
Tl2 -0.00138 -0.00078 -0.00009
Tl3 0.00001 0.00085 0.00022
Tl4 0.00010 -0.00044 0.00052
Tl5 -0.00025 -0.00032 -0.00030
Tl6 0.00008 0.00097 -0.00109
Tl7 -0.00148 0.00139 0.00083
Tl8 0.00000 -0.00044 0.00006
Tl9 0.00133 -0.00020 0.00093
Tl10 0.00017 0.00031 0.00057
Tl11 -0.00011 0.00059 0.00057
Tl12 0.00032 -0.00120 -0.00012
Tl13 0.00005 0.00016 0.00007
Tl14 -0.00176 0.00075 0.00154
Tl15 -0.00052 0.00115 -0.00043
Tl16 -0.00033 0.00054 0.00012

Br4 moved by 0.00026 0.01500 0.00000; energy -267913.693569
Cl1 0.00039 0.00300 0.00093
Cl2 0.00081 0.00093 -0.00030
Cl3 0.00064 0.00033 0.00020
Cl4 -0.00002 0.00240 0.00140
Sc1 -0.01021 0.01245 -0.00722
Sc2 -0.00103 -0.00392 -0.00342
Fe1 0.00015 -0.00104 -0.00062
Fe2 -0.00036 0.00035 -0.00029
Br1 0.00029 0.00015 0.00033
Br2 0.00134 -0.00282 -0.00006
Br3 -0.00056 -0.00025 0.00076
Br4 0.00971 -0.03820 0.00447
Br5 -0.00506 0.00643 0.00046
Br6 0.00086 0.00205 0.00131
Br7 0.00007 0.00030 -0.00095
Br8 -0.00013 0.00038 0.00014
Br9 -0.00024 0.00020 0.00019
Br10 -0.00007 -0.00073 0.00062
Br11 0.00285 -0.00063 0.00535
Br12 0.00052 0.00371 -0.00052
Br13 -0.00014 -0.00014 -0.00016
Br14 -0.00004 -0.00010 0.00011
Br15 -0.00050 -0.00004 0.00026
Br16 -0.00254 0.00008 -0.00139
Br17 0.00011 -0.00021 -0.00036
Br18 -0.00003 0.00058 -0.00035
Br19 -0.00074 0.00001 0.00087
Br20 -0.00052 0.00214 -0.00306
Br21 0.00057 -0.00050 0.00274
Br22 0.00020 0.00024 -0.00030
Br23 0.00105 0.00124 -0.00363
Br24 0.00084 0.00060 0.00153
Tl1 0.00462 0.01065 -0.00081
Tl2 -0.00021 -0.00054 -0.00040
Tl3 -0.00002 0.00064 0.00063
Tl4 0.00008 -0.00037 -0.00029
Tl5 -0.00024 -0.00037 -0.00033
Tl6 0.00011 0.00104 -0.00141
Tl7 -0.00265 0.00118 0.00090
Tl8 0.00022 -0.00160 0.00072
Tl9 0.00070 0.00032 0.00160
Tl10 -0.00058 -0.00065 -0.00044
Tl11 -0.00005 -0.00077 -0.00008
Tl12 0.00039 -0.00088 0.00031
Tl13 0.00057 -0.00114 0.00008
Tl14 -0.00068 0.00179 0.00090
Tl15 -0.00023 0.00202 -0.00087
Tl16 -0.00024 -0.00028 0.00044

Br4 moved by -0.00026 -0.01500 0.00000; energy -267913.693564
Cl1 -0.00074 -0.00252 0.00002
Cl2 0.00027 -0.00212 -0.00029
Cl3 0.00037 0.00090 0.00064
Cl4 -0.00052 -0.00372 0.00082
Sc1 0.00845 -0.01382 0.00720
Sc2 0.00135 0.00481 -0.00395
Fe1 0.00004 0.00046 -0.00071
Fe2 -0.00046 -0.00140 -0.00083
Br1 0.00043 -0.00045 0.00035
Br2 -0.00086 0.00333 -0.00170
Br3 -0.00081 -0.00074 0.00081
Br4 -0.00969 0.03816 -0.00482
Br5 0.00497 -0.00558 -0.00079
Br6 0.00049 -0.00111 0.00088
Br7 0.00019 -0.00074 -0.00023
Br8 -0.00020 0.00071 -0.00051
Br9 -0.00014 -0.00060 0.00055
Br10 0.00015 -0.00005 0.00063
Br11 -0.00290 0.00055 -0.00521
Br12 -0.00060 -0.00180 0.00145
Br13 -0.00018 -0.00078 -0.00053
Br14 -0.00037 0.00061 0.00009
Br15 -0.00043 0.00058 0.00080
Br16 0.00295 0.00017 0.00319
Br17 0.00118 0.00103 0.00007
Br18 0.00027 -0.00022 -0.00061
Br19 -0.00054 -0.00230 0.00064
Br20 0.00110 -0.00120 0.00312
Br21 -0.00074 -0.00147 -0.00141
Br22 -0.00010 -0.00114 0.00055
Br23 -0.00084 -0.00154 0.00207
Br24 -0.00080 0.00027 -0.00290
Tl1 -0.00377 -0.01059 0.00137
Tl2 -0.00007 0.00043 0.00126
Tl3 0.00006 0.00101 -0.00067
Tl4 0.00008 -0.00046 0.00041
Tl5 -0.00019 0.00003 -0.00058
Tl6 0.00001 0.00046 -0.00086
Tl7 0.00299 -0.00165 -0.00048
Tl8 0.00038 0.00227 -0.00035
Tl9 -0.00016 -0.00102 -0.00017
Tl10 -0.00032 0.00133 0.00197
Tl11 -0.00010 0.00064 0.00077
Tl12 0.00015 -0.00036 -0.00155
Tl13 -0.00005 0.00138 -0.00022
Tl14 0.00062 -0.00244 0.00094
Tl15 -0.00062 -0.00089 -0.00133
Tl16 -0.00029 0.00157 0.00011

Br4 moved by 0.00006 0.00004 0.01500; energy -267913.693524
Cl1 -0.00052 0.00142 -0.00025
Cl2 0.00050 -0.00062 -0.00099
Cl3 0.00012 0.00078 0.00143
Cl4 -0.00018 -0.00073 0.00049
Sc1 0.01492 -0.00927 0.01956
Sc2 -0.00008 0.00047 -0.00188
Fe1 -0.00001 0.00010 -0.00162
Fe2 -0.00071 -0.00069 -0.00294
Br1 0.00026 -0.00014 0.00088
Br2 0.00165 0.00078 -0.00551
Br3 -0.00058 -0.00044 0.00142
Br4 -0.02303 0.00522 -0.04319
Br5 -0.00061 -0.00037 -0.00294
Br6 0.00100 -0.00019 0.00012
Br7 0.00024 -0.00108 0.00023
Br8 -0.00022 0.00108 0.00145
Br9 -0.00011 -0.00042 0.00098
Br10 0.00041 -0.00064 0.00184
Br11 0.00586 0.00655 0.01016
Br12 0.00013 0.00101 -0.00003
Br13 -0.00018 -0.00047 -0.00009
Br14 -0.00029 0.00026 0.00083
Br15 -0.00017 0.00039 0.00167
Br16 0.00365 -0.00043 0.00404
Br17 0.00102 0.00045 0.00189
Br18 0.00021 0.00022 -0.00023
Br19 -0.00069 -0.00100 0.00033
Br20 0.00112 -0.00356 0.00379
Br21 0.00016 -0.00051 0.00197
Br22 -0.00006 -0.00044 0.00047
Br23 -0.00128 -0.00322 0.00180
Br24 0.00168 0.00346 0.00142
Tl1 -0.00077 -0.00240 0.00256
Tl2 0.00069 0.00109 0.00300
Tl3 -0.00001 0.00129 -0.00115
Tl4 0.00011 -0.00061 -0.00092
Tl5 -0.00028 -0.00031 -0.00112
Tl6 0.00016 0.00108 -0.00240
Tl7 -0.00311 0.00191 0.00457
Tl8 0.00026 0.00092 0.00078
Tl9 0.00047 -0.00042 0.00126
Tl10 -0.00071 -0.00050 0.00127
Tl11 -0.00007 -0.00123 -0.00060
Tl12 0.00004 -0.00006 -0.00196
Tl13 0.00003 0.00079 0.00021
Tl14 -0.00047 -0.00035 0.00061
Tl15 -0.00036 0.00043 -0.00304
Tl16 -0.00023 0.00044 -0.00015

Br4 moved by -0.00006 -0.00004 -0.01500; energy -267913.693531
Cl1 0.00018 -0.00092 0.00123
Cl2 0.00059 -0.00053 0.00038
Cl3 0.00089 0.00045 -0.00058
Cl4 -0.00035 -0.00063 0.00171
Sc1 -0.01742 0.00842 -0.01974
Sc2 0.00039 0.00043 -0.00548
Fe1 0.00019 -0.00067 0.00029
Fe2 -0.00011 -0.00037 0.00178
Br1 0.00046 -0.00017 -0.00019
Br2 -0.00118 -0.00032 0.00370
Br3 -0.00080 -0.00055 0.00016
Br4 0.02408 -0.00480 0.04297
Br5 0.00070 0.00104 0.00260
Br6 0.00035 0.00114 0.00205
Br7 0.00001 0.00063 -0.00140
Br8 -0.00012 0.00003 -0.00179
Br9 -0.00027 0.00002 -0.00023
Br10 -0.00034 -0.00014 -0.00058
Br11 -0.00611 -0.00685 -0.01025
Br12 -0.00022 0.00088 0.00099
Br13 -0.00014 -0.00045 -0.00060
Br14 -0.00011 0.00024 -0.00063
Br15 -0.00076 0.00014 -0.00059
Br16 -0.00324 0.00066 -0.00230
Br17 0.00026 0.00037 -0.00213
Br18 0.00002 0.00015 -0.00074
Br19 -0.00059 -0.00129 0.00119
Br20 -0.00056 0.00458 -0.00377
Br21 -0.00031 -0.00146 -0.00059
Br22 0.00016 -0.00046 -0.00020
Br23 0.00147 0.00284 -0.00335
Br24 -0.00162 -0.00250 -0.00274
Tl1 0.00127 0.00181 -0.00190
Tl2 -0.00092 -0.00106 -0.00214
Tl3 0.00005 0.00037 0.00110
Tl4 0.00005 -0.00023 0.00104
Tl5 -0.00015 -0.00004 0.00021
Tl6 -0.00003 0.00043 0.00011
Tl7 0.00348 -0.00246 -0.00418
Tl8 0.00034 -0.00026 -0.00043
Tl9 0.00014 -0.00031 0.00026
Tl10 -0.00020 0.00115 0.00030
Tl11 -0.00008 0.00112 0.00128
Tl12 0.00050 -0.00119 0.00070
Tl13 0.00048 -0.00055 -0.00031
Tl14 0.00035 -0.00025 0.00129
Tl15 -0.00049 0.00071 0.00083
Tl16 -0.00031 0.00084 0.00067

Br5 moved by 0.01500 0.00003 0.00001; energy -267913.693701
Cl1 -0.00022 0.00007 0.00063
Cl2 0.00054 -0.00091 -0.00016
Cl3 0.00051 0.00065 0.00036
Cl4 -0.00054 -0.00099 0.00105
Sc1 0.00450 -0.00168 -0.00082
Sc2 0.00010 0.00110 -0.00401
Fe1 0.00000 -0.00009 -0.00030
Fe2 -0.00043 -0.00062 -0.00054
Br1 0.00044 -0.00022 0.00025
Br2 0.00048 0.00585 -0.00058
Br3 -0.00073 -0.00058 0.00067
Br4 0.00432 -0.00488 -0.00101
Br5 -0.02000 0.00280 0.00649
Br6 0.00074 0.00047 0.00115
Br7 0.00013 -0.00029 -0.00062
Br8 -0.00022 0.00077 -0.00027
Br9 -0.00021 -0.00016 0.00027
Br10 0.00004 -0.00037 0.00061
Br11 0.00049 -0.00035 0.00002
Br12 0.00091 -0.00018 0.00153
Br13 -0.00025 -0.00083 -0.00085
Br14 -0.00012 0.00027 0.00014
Br15 -0.00051 0.00025 0.00042
Br16 0.00132 0.00124 0.00223
Br17 0.00055 0.00030 0.00011
Br18 0.00042 -0.00005 -0.00089
Br19 -0.00012 -0.00056 0.00096
Br20 0.00226 -0.00033 -0.00489
Br21 -0.00010 -0.00118 0.00058
Br22 -0.00006 -0.00036 -0.00084
Br23 0.00016 -0.00051 -0.00084
Br24 0.00087 0.00067 -0.00126
Tl1 0.00360 -0.00215 0.00178
Tl2 0.00030 -0.00008 0.00019
Tl3 0.00002 0.00096 -0.00002
Tl4 0.00007 -0.00052 0.00032
Tl5 -0.00020 -0.00023 -0.00015
Tl6 0.00005 0.00082 -0.00109
Tl7 -0.00019 -0.00018 0.00028
Tl8 0.00076 0.00186 -0.00140
Tl9 0.00003 -0.00040 0.00067
Tl10 0.00017 -0.00007 -0.00007
Tl11 -0.00004 -0.00010 0.00043
Tl12 0.00060 -0.00054 -0.00070
Tl13 0.00022 0.00026 -0.00007
Tl14 0.00034 -0.00056 0.00110
Tl15 -0.00066 0.00085 -0.00108
Tl16 -0.00032 0.00075 0.00022

Br5 moved by -0.01500 -0.00003 -0.00001; energy -267913.693698
Cl1 -0.00012 0.00043 0.00034
Cl2 0.00054 -0.00026 -0.00043
Cl3 0.00050 0.00058 0.00048
Cl4 0.00002 -0.00033 0.00117
Sc1 -0.00597 0.00045 0.00103
Sc2 0.00021 -0.00023 -0.00336
Fe1 0.00018 -0.00048 -0.00103
Fe2 -0.00039 -0.00042 -0.00059
Br1 0.00028 -0.00009 0.00043
Br2 -0.00003 -0.00542 -0.00117
Br3 -0.00065 -0.00041 0.00091
Br4 -0.00427 0.00527 0.00032
Br5 0.02041 -0.00212 -0.00673
Br6 0.00061 0.00049 0.00104
Br7 0.00013 -0.00014 -0.00056
Br8 -0.00012 0.00032 -0.00009
Br9 -0.00017 -0.00023 0.00048
Br10 0.00003 -0.00042 0.00065
Br11 -0.00055 0.00027 0.00017
Br12 -0.00102 0.00211 -0.00060
Br13 -0.00008 -0.00009 0.00016
Br14 -0.00029 0.00023 0.00005
Br15 -0.00043 0.00028 0.00064
Br16 -0.00092 -0.00104 -0.00051
Br17 0.00073 0.00051 -0.00040
Br18 -0.00018 0.00042 -0.00007
Br19 -0.00116 -0.00174 0.00055
Br20 -0.00172 0.00125 0.00491
Br21 -0.00006 -0.00079 0.00077
Br22 0.00017 -0.00053 0.00109
Br23 0.00007 0.00022 -0.00077
Br24 -0.00086 0.00019 -0.00007
Tl1 -0.00342 0.00162 -0.00120
Tl2 -0.00052 0.00012 0.00065
Tl3 0.00003 0.00070 -0.00001
Tl4 0.00009 -0.00031 -0.00020
Tl5 -0.00023 -0.00012 -0.00075
Tl6 0.00007 0.00068 -0.00120
Tl7 0.00042 -0.00021 0.00022
Tl8 -0.00016 -0.00118 0.00174
Tl9 0.00052 -0.00028 0.00076
Tl10 -0.00107 0.00074 0.00164
Tl11 -0.00010 -0.00003 0.00026
Tl12 -0.00007 -0.00071 -0.00054
Tl13 0.00030 -0.00003 -0.00005
Tl14 -0.00038 -0.00009 0.00069
Tl15 -0.00018 0.00030 -0.00111
Tl16 -0.00021 0.00053 0.00032

Br5 moved by 0.00026 0.01500 0.00000; energy -267913.693397
Cl1 0.00011 0.00160 0.00008
Cl2 0.00007 0.00271 -0.00063
Cl3 0.00042 0.00044 0.00064
Cl4 -0.00020 -0.00020 0.00057
Sc1 -0.00162 0.02610 0.01550
Sc2 0.00066 -0.00245 -0.00328
Fe1 0.00016 -0.00121 -0.00166
Fe2 -0.00043 0.00021 -0.00084
Br1 0.00019 0.00019 0.00049
Br2 0.00475 0.01273 -0.00238
Br3 -0.00054 0.00001 0.00104
Br4 -0.00667 0.00624 -0.00104
Br5 0.00213 -0.06062 -0.01622
Br6 0.00071 0.00211 0.00131
Br7 0.00011 0.00034 -0.00068
Br8 0.00000 -0.00042 0.00003
Br9 -0.00018 -0.00039 0.00056
Br10 0.00024 -0.00038 0.00099
Br11 -0.00153 0.00578 0.00362
Br12 -0.00130 0.00260 -0.00132
Br13 -0.00005 0.00050 0.00071
Br14 -0.00036 0.00015 -0.00037
Br15 -0.00033 -0.00007 0.00085
Br16 0.00351 -0.00038 0.00335
Br17 0.00065 0.00040 -0.00051
Br18 -0.00076 0.00115 0.00087
Br19 0.00008 0.00190 0.00093
Br20 -0.00149 -0.00218 0.00319
Br21 -0.00007 -0.00003 0.00138
Br22 -0.00043 0.00006 -0.00249
Br23 0.00000 0.00087 -0.00117
Br24 -0.00027 -0.00094 -0.00068
Tl1 0.00138 0.00349 0.00207
Tl2 0.00031 -0.00253 0.00031
Tl3 -0.00001 0.00021 0.00023
Tl4 0.00017 0.00020 -0.00041
Tl5 -0.00011 0.00020 -0.00048
Tl6 0.00011 0.00041 -0.00138
Tl7 -0.00015 -0.00246 -0.00104
Tl8 0.00118 0.00214 -0.00010
Tl9 0.00003 -0.00054 0.00205
Tl10 0.00031 0.00002 -0.00054
Tl11 -0.00016 -0.00167 -0.00005
Tl12 0.00036 0.00067 -0.00089
Tl13 0.00024 -0.00124 -0.00009
Tl14 -0.00050 0.00385 -0.00112
Tl15 -0.00041 0.00056 -0.00215
Tl16 -0.00032 -0.00013 0.00077

Br5 moved by -0.00026 -0.01500 0.00000; energy -267913.693377
Cl1 -0.00045 -0.00111 0.00089
Cl2 0.00101 -0.00376 0.00004
Cl3 0.00059 0.00079 0.00020
Cl4 -0.00033 -0.00114 0.00165
Sc1 0.00034 -0.02911 -0.01690
Sc2 -0.00034 0.00337 -0.00410
Fe1 0.00003 0.00063 0.00033
Fe2 -0.00039 -0.00126 -0.00028
Br1 0.00053 -0.00050 0.00019
Br2 -0.00451 -0.01265 0.00067
Br3 -0.00084 -0.00099 0.00054
Br4 0.00684 -0.00582 0.00037
Br5 -0.00232 0.06327 0.01744
Br6 0.00063 -0.00116 0.00088
Br7 0.00015 -0.00077 -0.00051
Br8 -0.00033 0.00151 -0.00040
Br9 -0.00020 -0.00002 0.00018
Br10 -0.00016 -0.00040 0.00026
Br11 0.00150 -0.00598 -0.00350
Br12 0.00118 -0.00070 0.00225
Br13 -0.00027 -0.00142 -0.00141
Br14 -0.00005 0.00035 0.00055
Br15 -0.00060 0.00060 0.00022
Br16 -0.00316 0.00064 -0.00158
Br17 0.00063 0.00042 0.00022
Br18 0.00098 -0.00078 -0.00182
Br19 -0.00135 -0.00418 0.00059
Br20 0.00208 0.00317 -0.00305
Br21 -0.00009 -0.00194 -0.00004
Br22 0.00053 -0.00095 0.00271
Br23 0.00023 -0.00113 -0.00043
Br24 0.00030 0.00181 -0.00071
Tl1 -0.00087 -0.00403 -0.00147
Tl2 -0.00054 0.00257 0.00053
Tl3 0.00005 0.00144 -0.00026
Tl4 -0.00001 -0.00103 0.00054
Tl5 -0.00032 -0.00054 -0.00042
Tl6 0.00001 0.00109 -0.00089
Tl7 0.00039 0.00206 0.00155
Tl8 -0.00050 -0.00136 0.00034
Tl9 0.00053 -0.00016 -0.00063
Tl10 -0.00121 0.00068 0.00212
Tl11 0.00002 0.00156 0.00075
Tl12 0.00017 -0.00191 -0.00036
Tl13 0.00028 0.00147 -0.00003
Tl14 0.00049 -0.00461 0.00308
Tl15 -0.00044 0.00056 -0.00004
Tl16 -0.00022 0.00142 -0.00023

Br5 moved by 0.00006 0.00004 0.01500; energy -267913.693526
Cl1 -0.00008 0.00060 -0.00011
Cl2 0.00008 0.00083 -0.00149
Cl3 0.00014 0.00075 0.00146
Cl4 -0.00015 -0.00020 -0.00039
Sc1 -0.00183 0.01202 0.01833
Sc2 0.00080 -0.00026 -0.00066
Fe1 0.00014 -0.00094 -0.00234
Fe2 -0.00030 -0.00065 -0.00296
Br1 0.00017 0.00000 0.00093
Br2 0.00114 0.00032 -0.00445
Br3 -0.00050 -0.00027 0.00157
Br4 -0.00186 0.00096 -0.00310
Br5 0.00649 -0.01618 -0.04312
Br6 0.00077 0.00069 0.00037
Br7 0.00015 -0.00010 -0.00035
Br8 -0.00011 0.00029 0.00065
Br9 -0.00011 -0.00045 0.00112
Br10 0.00044 -0.00057 0.00167
Br11 -0.00123 0.00482 0.00295
Br12 0.00099 -0.00076 0.00084
Br13 0.00000 0.00044 0.00102
Br14 0.00009 -0.00004 0.00171
Br15 -0.00019 0.00035 0.00176
Br16 0.00398 0.00172 0.00403
Br17 0.00019 -0.00006 0.00137
Br18 -0.00075 0.00113 0.00125
Br19 -0.00146 -0.00202 0.00029
Br20 -0.00530 0.00206 0.01063
Br21 -0.00023 -0.00044 0.00122
Br22 0.00007 -0.00060 0.00127
Br23 0.00037 -0.00277 -0.00155
Br24 -0.00077 -0.00019 -0.00053
Tl1 0.00112 0.00128 0.00424
Tl2 -0.00019 -0.00046 0.00189
Tl3 0.00001 0.00092 -0.00061
Tl4 0.00006 -0.00036 -0.00108
Tl5 -0.00023 -0.00006 -0.00160
Tl6 0.00010 0.00098 -0.00229
Tl7 0.00020 -0.00096 0.00081
Tl8 -0.00136 -0.00132 0.00439
Tl9 -0.00002 0.00028 0.00165
Tl10 -0.00066 0.00028 0.00141
Tl11 -0.00019 -0.00064 -0.00043
Tl12 -0.00004 0.00009 -0.00231
Tl13 0.00000 -0.00021 0.00031
Tl14 0.00075 -0.00043 0.00353
Tl15 -0.00051 -0.00056 -0.00286
Tl16 -0.00019 0.00070 -0.00042

Br5 moved by -0.00006 -0.00004 -0.01500; energy -267913.693527
Cl1 -0.00026 -0.00011 0.00108
Cl2 0.00101 -0.00200 0.00087
Cl3 0.00087 0.00048 -0.00061
Cl4 -0.00039 -0.00114 0.00258
Sc1 0.00047 -0.01449 -0.01874
Sc2 -0.00050 0.00118 -0.00669
Fe1 0.00005 0.00036 0.00100
Fe2 -0.00051 -0.00040 0.00181
Br1 0.00055 -0.00031 -0.00023
Br2 -0.00072 0.00020 0.00270
Br3 -0.00088 -0.00072 0.00001
Br4 0.00186 -0.00035 0.00243
Br5 -0.00669 0.01797 0.04350
Br6 0.00058 0.00026 0.00180
Br7 0.00011 -0.00034 -0.00083
Br8 -0.00023 0.00082 -0.00101
Br9 -0.00027 0.00006 -0.00036
Br10 -0.00037 -0.00022 -0.00041
Br11 0.00118 -0.00496 -0.00283
Br12 -0.00110 0.00266 0.00011
Br13 -0.00032 -0.00135 -0.00170
Br14 -0.00049 0.00054 -0.00149
Br15 -0.00074 0.00019 -0.00068
Br16 -0.00366 -0.00153 -0.00231
Br17 0.00108 0.00087 -0.00163
Br18 0.00097 -0.00074 -0.00219
Br19 0.00018 -0.00029 0.00123
Br20 0.00608 -0.00119 -0.01082
Br21 0.00008 -0.00154 0.00015
Br22 0.00004 -0.00030 -0.00098
Br23 -0.00013 0.00243 -0.00007
Br24 0.00078 0.00105 -0.00085
Tl1 -0.00061 -0.00187 -0.00358
Tl2 -0.00003 0.00050 -0.00103
Tl3 0.00003 0.00074 0.00057
Tl4 0.00010 -0.00048 0.00120
Tl5 -0.00020 -0.00029 0.00068
Tl6 0.00002 0.00053 -0.00001
Tl7 0.00004 0.00056 -0.00033
Tl8 0.00204 0.00215 -0.00413
Tl9 0.00056 -0.00096 -0.00020
Tl10 -0.00029 0.00044 0.00023
Tl11 0.00005 0.00053 0.00111
Tl12 0.00057 -0.00135 0.00104
Tl13 0.00051 0.00045 -0.00042
Tl14 -0.00074 -0.00035 -0.00156
Tl15 -0.00033 0.00171 0.00065
Tl16 -0.00035 0.00059 0.00094

Br6 moved by 0.01500 0.00003 0.00001; energy -267913.693707
Cl1 0.00222 -0.00016 -0.00366
Cl2 0.00678 -0.00832 -0.00078
Cl3 0.00052 0.00057 0.00023
Cl4 -0.00125 0.00138 0.00200
Sc1 -0.00096 -0.00076 0.00033
Sc2 0.00591 -0.00061 -0.00547
Fe1 -0.00029 0.00034 0.00022
Fe2 -0.00037 -0.00044 -0.00030
Br1 0.00056 -0.00026 0.00002
Br2 0.00154 0.00182 -0.00149
Br3 -0.00082 -0.00066 0.00045
Br4 0.00036 0.00046 -0.00002
Br5 0.00009 0.00040 -0.00007
Br6 -0.01984 0.00353 0.00670
Br7 -0.00002 -0.00040 -0.00065
Br8 -0.00018 0.00059 -0.00018
Br9 -0.00020 0.00003 -0.00004
Br10 -0.00003 -0.00039 0.00043
Br11 -0.00022 0.00004 -0.00019
Br12 0.00041 -0.00066 -0.00081
Br13 0.00106 -0.00028 -0.00145
Br14 -0.00013 0.00023 0.00008
Br15 -0.00046 0.00028 0.00034
Br16 0.00012 0.00018 0.00080
Br17 0.00058 0.00025 -0.00031
Br18 -0.00076 0.00087 -0.00123
Br19 0.00134 0.00118 0.00633
Br20 0.00032 0.00040 -0.00008
Br21 -0.00004 -0.00102 0.00039
Br22 0.00016 -0.00035 -0.00025
Br23 0.00139 -0.00068 -0.00081
Br24 -0.00002 0.00021 -0.00044
Tl1 0.00034 -0.00026 -0.00004
Tl2 -0.00153 -0.00038 0.00030
Tl3 -0.00002 0.00117 0.00029
Tl4 0.00007 -0.00065 0.00008
Tl5 -0.00018 -0.00032 -0.00006
Tl6 0.00003 0.00083 -0.00087
Tl7 0.00038 -0.00089 0.00107
Tl8 -0.00025 0.00040 0.00090
Tl9 0.00029 -0.00045 0.00014
Tl10 -0.00014 0.00045 -0.00007
Tl11 -0.00044 -0.00002 0.00079
Tl12 0.00021 -0.00058 -0.00017
Tl13 0.00390 0.00199 -0.00293
Tl14 -0.00005 -0.00018 0.00053
Tl15 -0.00041 0.00055 -0.00080
Tl16 0.00000 0.00059 0.00075

Br6 moved by -0.01500 -0.00003 -0.00001; energy -267913.693686
Cl1 -0.00258 0.00061 0.00459
Cl2 -0.00563 0.00700 0.00015
Cl3 0.00049 0.00066 0.00061
Cl4 0.00075 -0.00268 0.00021
Sc1 -0.00051 -0.00054 -0.00012
Sc2 -0.00565 0.00153 -0.00192
Fe1 0.00047 -0.00093 -0.00156
Fe2 -0.00045 -0.00061 -0.00083
Br1 0.00016 -0.00004 0.00067
Br2 -0.00114 -0.00134 -0.00025
Br3 -0.00056 -0.00033 0.00113
Br4 -0.00032 0.00009 -0.00066
Br5 -0.00004 0.00032 -0.00026
Br6 0.02131 -0.00239 -0.00460
Br7 0.00028 -0.00004 -0.00053
Br8 -0.00016 0.00051 -0.00019
Br9 -0.00019 -0.00043 0.00079
Br10 0.00010 -0.00039 0.00083
Br11 0.00018 -0.00017 0.00032
Br12 -0.00050 0.00260 0.00180
Br13 -0.00140 -0.00064 0.00076
Br14 -0.00028 0.00027 0.00012
Br15 -0.00047 0.00026 0.00072
Br16 0.00025 0.00006 0.00096
Br17 0.00069 0.00057 0.00004
Br18 0.00101 -0.00051 0.00028
Br19 -0.00257 -0.00353 -0.00487
Br20 0.00028 0.00055 0.00016
Br21 -0.00011 -0.00095 0.00098
Br22 -0.00006 -0.00055 0.00051
Br23 -0.00117 0.00040 -0.00076
Br24 0.00004 0.00067 -0.00094
Tl1 0.00016 -0.00032 0.00066
Tl2 0.00130 0.00046 0.00053
Tl3 0.00007 0.00048 -0.00033
Tl4 0.00009 -0.00019 0.00004
Tl5 -0.00025 -0.00002 -0.00085
Tl6 0.00009 0.00068 -0.00141
Tl7 -0.00013 0.00049 -0.00056
Tl8 0.00085 0.00025 -0.00054
Tl9 0.00026 -0.00026 0.00126
Tl10 -0.00076 0.00020 0.00163
Tl11 0.00029 -0.00009 -0.00010
Tl12 0.00032 -0.00068 -0.00108
Tl13 -0.00357 -0.00187 0.00299
Tl14 0.00001 -0.00048 0.00124
Tl15 -0.00044 0.00060 -0.00140
Tl16 -0.00054 0.00070 -0.00022

Br6 moved by 0.00026 0.01500 0.00000; energy -267913.693412
Cl1 -0.00273 -0.00304 0.00351
Cl2 -0.00787 0.00542 -0.00038
Cl3 0.00032 0.00097 0.00083
Cl4 0.00310 0.00973 -0.00022
Sc1 -0.00137 -0.00306 0.00211
Sc2 -0.00341 0.02578 0.00809
Fe1 -0.00025 0.00087 -0.00049
Fe2 -0.00037 -0.00158 -0.00152
Br1 0.00046 -0.00049 0.00051
Br2 0.00312 0.00518 -0.00313
Br3 -0.00069 -0.00085 0.00100
Br4 -0.00025 0.00186 -0.00101
Br5 0.00002 0.00200 0.00005
Br6 0.00320 -0.05888 -0.02246
Br7 0.00008 -0.00124 -0.00021
Br8 -0.00024 0.00116 -0.00032
Br9 -0.00018 -0.00013 0.00052
Br10 0.00006 -0.00069 0.00093
Br11 -0.00011 -0.00011 -0.00040
Br12 -0.00016 0.00684 0.00552
Br13 0.00057 -0.00061 -0.00105
Br14 -0.00072 0.00069 0.00078
Br15 -0.00051 0.00083 0.00096
Br16 0.00019 0.00149 0.00064
Br17 0.00143 0.00097 0.00102
Br18 -0.00015 0.00020 -0.00098
Br19 0.00378 -0.00214 0.00658
Br20 0.00057 0.00162 -0.00032
Br21 -0.00053 -0.00278 -0.00132
Br22 0.00020 -0.00043 0.00108
Br23 -0.00068 -0.00071 -0.00003
Br24 0.00046 0.00349 -0.00128
Tl1 0.00002 -0.00291 0.00076
Tl2 -0.00018 0.00291 0.00273
Tl3 0.00001 0.00168 -0.00057
Tl4 0.00000 -0.00104 -0.00014
Tl5 -0.00023 -0.00043 -0.00066
Tl6 0.00001 0.00104 -0.00127
Tl7 0.00022 0.00367 0.00085
Tl8 0.00028 -0.00098 -0.00112
Tl9 -0.00025 0.00055 0.00209
Tl10 -0.00041 -0.00150 0.00229
Tl11 0.00007 0.00106 -0.00051
Tl12 0.00045 -0.00165 -0.00134
Tl13 0.00312 0.00501 -0.00085
Tl14 0.00000 -0.00130 0.00070
Tl15 -0.00023 0.00009 -0.00080
Tl16 -0.00025 0.00146 -0.00116

Br6 moved by -0.00026 -0.01500 0.00000; energy -267913.693389
Cl1 0.00238 0.00358 -0.00250
Cl2 0.00912 -0.00666 -0.00022
Cl3 0.00068 0.00027 0.00002
Cl4 -0.00371 -0.01135 0.00243
Sc1 -0.00011 0.00179 -0.00189
Sc2 0.00411 -0.02664 -0.01699
Fe1 0.00043 -0.00145 -0.00082
Fe2 -0.00045 0.00053 0.00038
Br1 0.00027 0.00019 0.00017
Br2 -0.00262 -0.00460 0.00135
Br3 -0.00069 -0.00014 0.00057
Br4 0.00027 -0.00131 0.00032
Br5 0.00004 -0.00127 -0.00038
Br6 -0.00225 0.06150 0.02610
Br7 0.00018 0.00080 -0.00100
Br8 -0.00010 -0.00005 -0.00004
Br9 -0.00021 -0.00026 0.00022
Br10 0.00001 -0.00010 0.00032
Br11 0.00007 -0.00005 0.00055
Br12 0.00007 -0.00500 -0.00460
Br13 -0.00089 -0.00031 0.00034
Br14 0.00031 -0.00019 -0.00057
Br15 -0.00042 -0.00029 0.00011
Br16 0.00018 -0.00126 0.00112
Br17 -0.00015 -0.00015 -0.00128
Br18 0.00037 0.00018 0.00000
Br19 -0.00506 -0.00010 -0.00504
Br20 0.00002 -0.00067 0.00040
Br21 0.00037 0.00079 0.00266
Br22 -0.00010 -0.00046 -0.00082
Br23 0.00090 0.00039 -0.00158
Br24 -0.00043 -0.00258 -0.00009
Tl1 0.00048 0.00235 -0.00014
Tl2 -0.00003 -0.00283 -0.00191
Tl3 0.00003 -0.00001 0.00054
Tl4 0.00016 0.00019 0.00025
Tl5 -0.00020 0.00007 -0.00024
Tl6 0.00011 0.00047 -0.00101
Tl7 0.00001 -0.00398 -0.00045
Tl8 0.00032 0.00161 0.00149
Tl9 0.00077 -0.00108 -0.00051
Tl10 -0.00051 0.00214 -0.00075
Tl11 -0.00022 -0.00117 0.00119
Tl12 0.00008 0.00040 0.00010
Tl13 -0.00272 -0.00482 0.00084
Tl14 -0.00004 0.00065 0.00108
Tl15 -0.00061 0.00105 -0.00139
Tl16 -0.00028 -0.00018 0.00170

Br6 moved by 0.00006 0.00004 0.01500; energy -267913.693524
Cl1 -0.00405 0.00086 0.00647
Cl2 -0.00223 -0.00008 -0.00452
Cl3 0.00027 0.00086 0.00114
Cl4 0.00080 0.00001 -0.00248
Sc1 -0.00048 -0.00081 0.00194
Sc2 -0.00304 0.01479 0.01504
Fe1 0.00044 0.00015 -0.00306
Fe2 -0.00042 -0.00111 -0.00206
Br1 -0.00009 -0.00012 0.00150
Br2 0.00051 -0.00006 -0.00214
Br3 -0.00036 -0.00028 0.00208
Br4 -0.00014 0.00048 -0.00130
Br5 0.00008 0.00057 -0.00088
Br6 0.00634 -0.02357 -0.04450
Br7 0.00018 -0.00054 0.00276
Br8 -0.00014 0.00063 0.00000
Br9 -0.00018 -0.00060 0.00148
Br10 0.00027 -0.00071 0.00152
Br11 0.00009 -0.00051 -0.00029
Br12 -0.00002 0.00473 0.00369
Br13 -0.00152 -0.00074 0.00114
Br14 -0.00067 0.00056 0.00074
Br15 -0.00031 0.00042 0.00137
Br16 -0.00040 -0.00072 0.00063
Br17 0.00116 0.00094 0.00101
Br18 0.00085 -0.00039 0.00033
Br19 0.00571 0.00290 0.01016
Br20 0.00033 0.00078 -0.00010
Br21 0.00016 -0.00062 0.00332
Br22 0.00019 0.00005 0.00126
Br23 -0.00064 0.00079 -0.00078
Br24 0.00013 0.00252 -0.00143
Tl1 0.00001 -0.00085 0.00160
Tl2 0.00030 0.00141 0.00460
Tl3 0.00013 0.00068 -0.00126
Tl4 0.00005 -0.00038 -0.00037
Tl5 -0.00030 -0.00001 -0.00157
Tl6 0.00013 0.00090 -0.00283
Tl7 -0.00013 -0.00223 0.00520
Tl8 0.00003 -0.00101 0.00071
Tl9 -0.00040 -0.00041 0.00218
Tl10 -0.00059 0.00054 0.00181
Tl11 -0.00016 0.00045 -0.00157
Tl12 0.00042 -0.00107 -0.00176
Tl13 -0.00153 0.00045 0.00178
Tl14 0.00013 -0.00109 0.00152
Tl15 -0.00080 0.00116 -0.00216
Tl16 -0.00014 0.00029 -0.00190

Br6 moved by -0.00006 -0.00004 -0.01500; energy -267913.693487
Cl1 0.00380 -0.00041 -0.00562
Cl2 0.00325 -0.00101 0.00393
Cl3 0.00073 0.00038 -0.00030
Cl4 -0.00132 -0.00127 0.00469
Sc1 -0.00100 -0.00046 -0.00178
Sc2 0.00359 -0.01502 -0.02296
Fe1 -0.00026 -0.00071 0.00173
Fe2 -0.00040 0.00005 0.00092
Br1 0.00080 -0.00018 -0.00080
Br2 -0.00012 0.00045 0.00041
Br3 -0.00101 -0.00070 -0.00050
Br4 0.00018 0.00004 0.00063
Br5 -0.00003 0.00013 0.00055
Br6 -0.00494 0.02543 0.04762
Br7 0.00008 0.00010 -0.00384
Br8 -0.00019 0.00048 -0.00037
Br9 -0.00021 0.00020 -0.00073
Br10 -0.00020 -0.00007 -0.00027
Br11 -0.00014 0.00036 0.00045
Br12 -0.00008 -0.00281 -0.00274
Br13 0.00119 -0.00019 -0.00184
Br14 0.00026 -0.00005 -0.00054
Br15 -0.00062 0.00011 -0.00030
Br16 0.00078 0.00096 0.00114
Br17 0.00012 -0.00012 -0.00129
Br18 -0.00062 0.00076 -0.00130
Br19 -0.00715 -0.00533 -0.00884
Br20 0.00026 0.00016 0.00019
Br21 -0.00032 -0.00136 -0.00197
Br22 -0.00008 -0.00095 -0.00100
Br23 0.00085 -0.00107 -0.00083
Br24 -0.00011 -0.00161 0.00005
Tl1 0.00049 0.00028 -0.00099
Tl2 -0.00053 -0.00134 -0.00375
Tl3 -0.00008 0.00098 0.00122
Tl4 0.00012 -0.00046 0.00049
Tl5 -0.00013 -0.00034 0.00066
Tl6 -0.00001 0.00061 0.00054
Tl7 0.00036 0.00207 -0.00502
Tl8 0.00058 0.00166 -0.00037
Tl9 0.00093 -0.00020 -0.00069
Tl10 -0.00031 0.00011 -0.00024
Tl11 0.00001 -0.00057 0.00226
Tl12 0.00011 -0.00018 0.00051
Tl13 0.00193 -0.00028 -0.00181
Tl14 -0.00016 0.00043 0.00028
Tl15 -0.00004 -0.00002 -0.00004
Tl16 -0.00040 0.00100 0.00242

Br7 moved by 0.01500 0.00003 0.00001; energy -267913.693686
Cl1 -0.00026 0.00015 0.00083
Cl2 0.00148 -0.00029 0.00058
Cl3 0.00049 0.00064 0.00038
Cl4 -0.00093 -0.00014 0.00162
Sc1 -0.00070 -0.00050 -0.00028
Sc2 -0.00011 0.00076 -0.00454
Fe1 0.00574 -0.00091 0.00041
Fe2 -0.00053 -0.00015 -0.00061
Br1 0.00230 0.00303 -0.00644
Br2 0.00012 0.00001 -0.00058
Br3 0.00247 -0.00079 0.00520
Br4 0.00010 0.00020 -0.00022
Br5 0.00003 0.00034 -0.00015
Br6 0.00052 0.00043 0.00115
Br7 -0.02215 0.00482 -0.00165
Br8 -0.00014 0.00046 -0.00022
Br9 -0.00010 -0.00111 0.00106
Br10 -0.00018 -0.00059 0.00037
Br11 -0.00008 -0.00002 0.00032
Br12 -0.00005 0.00110 0.00078
Br13 0.00795 -0.01014 -0.00035
Br14 0.00010 0.00042 -0.00022
Br15 -0.00046 0.00010 0.00055
Br16 0.00022 0.00006 0.00107
Br17 0.00197 0.00092 0.00041
Br18 -0.00042 0.00299 -0.00112
Br19 -0.00050 -0.00122 0.00107
Br20 0.00030 0.00045 0.00024
Br21 -0.00003 -0.00097 0.00099
Br22 0.00017 -0.00040 0.00047
Br23 0.00120 -0.00065 -0.00050
Br24 -0.00004 0.00002 -0.00082
Tl1 0.00025 -0.00039 0.00024
Tl2 -0.00016 0.00024 0.00001
Tl3 -0.00006 0.00021 0.00006
Tl4 0.00015 -0.00027 0.00040
Tl5 -0.00068 -0.00001 -0.00110
Tl6 0.00024 0.00004 -0.00171
Tl7 0.00009 -0.00020 -0.00005
Tl8 0.00034 0.00022 -0.00019
Tl9 0.00007 -0.00029 0.00096
Tl10 -0.00015 0.00056 0.00148
Tl11 -0.00037 -0.00018 -0.00005
Tl12 0.00022 -0.00053 -0.00094
Tl13 0.00194 0.00052 0.00138
Tl14 -0.00002 -0.00010 0.00111
Tl15 -0.00037 0.00052 -0.00129
Tl16 0.00001 0.00063 -0.00008

Br7 moved by -0.01500 -0.00003 -0.00001; energy -267913.693682
Cl1 -0.00008 0.00035 0.00014
Cl2 -0.00040 -0.00088 -0.00119
Cl3 0.00051 0.00059 0.00046
Cl4 0.00041 -0.00120 0.00059
Sc1 -0.00077 -0.00079 0.00048
Sc2 0.00042 0.00012 -0.00282
Fe1 -0.00557 0.00032 -0.00170
Fe2 -0.00028 -0.00091 -0.00053
Br1 -0.00153 -0.00337 0.00717
Br2 0.00029 0.00042 -0.00116
Br3 -0.00387 -0.00025 -0.00355
Br4 -0.00007 0.00033 -0.00045
Br5 0.00003 0.00038 -0.00018
Br6 0.00083 0.00053 0.00104
Br7 0.02251 -0.00503 0.00041
Br8 -0.00020 0.00065 -0.00015
Br9 -0.00028 0.00073 -0.00033
Br10 0.00025 -0.00019 0.00089
Br11 0.00004 -0.00013 -0.00018
Br12 -0.00004 0.00079 0.00017
Br13 -0.00817 0.00901 -0.00033
Br14 -0.00051 0.00010 0.00042
Br15 -0.00047 0.00044 0.00052
Br16 0.00015 0.00018 0.00069
Br17 -0.00070 -0.00006 -0.00069
Br18 0.00068 -0.00258 0.00016
Br19 -0.00078 -0.00108 0.00044
Br20 0.00030 0.00050 -0.00017
Br21 -0.00012 -0.00100 0.00035
Br22 -0.00006 -0.00049 -0.00022
Br23 -0.00098 0.00036 -0.00113
Br24 0.00007 0.00087 -0.00054
Tl1 0.00025 -0.00017 0.00038
Tl2 -0.00006 -0.00020 0.00084
Tl3 -0.00004 0.00149 -0.00005
Tl4 0.00001 -0.00058 -0.00028
Tl5 0.00025 -0.00034 0.00019
Tl6 -0.00011 0.00146 -0.00059
Tl7 0.00015 -0.00019 0.00056
Tl8 0.00026 0.00042 0.00055
Tl9 0.00048 -0.00043 0.00049
Tl10 -0.00075 0.00009 0.00007
Tl11 0.00022 0.00007 0.00074
Tl12 0.00031 -0.00073 -0.00030
Tl13 -0.00152 -0.00034 -0.00161
Tl14 -0.00002 -0.00055 0.00067
Tl15 -0.00048 0.00062 -0.00090
Tl16 -0.00055 0.00066 0.00062

Br7 moved by 0.00026 0.01500 0.00000; energy -267913.693444
Cl1 -0.00014 -0.00007 0.00028
Cl2 0.00118 -0.00066 0.00030
Cl3 0.00038 0.00180 0.00063
Cl4 -0.00053 -0.00066 0.00158
Sc1 -0.00066 -0.00162 0.00112
Sc2 -0.00012 0.00160 -0.00384
Fe1 -0.00198 0.01988 -0.00918
Fe2 -0.00091 -0.00245 -0.00234
Br1 0.00580 -0.00041 -0.00781
Br2 0.00102 0.00064 -0.00217
Br3 -0.00307 -0.00307 -0.00169
Br4 -0.00051 0.00080 -0.00119
Br5 -0.00005 0.00092 -0.00004
Br6 0.00049 -0.00054 0.00079
Br7 0.00455 -0.05391 0.01891
Br8 -0.00019 0.00203 -0.00043
Br9 -0.00044 0.00262 -0.00207
Br10 0.00019 -0.00038 0.00102
Br11 -0.00005 -0.00045 -0.00023
Br12 -0.00002 0.00099 0.00028
Br13 -0.01058 0.00729 0.00026
Br14 -0.00060 0.00145 0.00064
Br15 -0.00021 0.00126 0.00098
Br16 0.00013 0.00048 0.00050
Br17 0.00290 0.00411 0.00193
Br18 0.00344 0.01265 0.00110
Br19 -0.00060 -0.00150 0.00055
Br20 0.00017 0.00104 -0.00031
Br21 -0.00051 -0.00281 0.00262
Br22 0.00018 -0.00041 -0.00069
Br23 -0.00080 -0.00060 -0.00167
Br24 0.00040 0.00345 -0.00032
Tl1 0.00015 -0.00090 0.00054
Tl2 -0.00017 0.00088 0.00097
Tl3 -0.00024 0.00334 -0.00209
Tl4 -0.00003 -0.00284 -0.00018
Tl5 -0.00032 -0.00135 0.00063
Tl6 -0.00003 0.00486 -0.00167
Tl7 0.00009 0.00006 0.00040
Tl8 0.00031 0.00011 0.00041
Tl9 -0.00030 0.00022 -0.00024
Tl10 -0.00039 -0.00126 -0.00052
Tl11 0.00009 0.00098 0.00115
Tl12 0.00045 -0.00151 -0.00012
Tl13 0.00191 0.00388 0.00022
Tl14 0.00001 -0.00129 0.00104
Tl15 -0.00019 0.00001 -0.00159
Tl16 -0.00022 0.00135 0.00158

Br7 moved by -0.00026 -0.01500 0.00000; energy -267913.693441
Cl1 -0.00021 0.00056 0.00070
Cl2 -0.00009 -0.00050 -0.00088
Cl3 0.00063 -0.00057 0.00021
Cl4 0.00000 -0.00066 0.00065
Sc1 -0.00081 0.00033 -0.00092
Sc2 0.00042 -0.00071 -0.00355
Fe1 0.00255 -0.02216 0.00927
Fe2 0.00009 0.00141 0.00119
Br1 -0.00509 0.00018 0.00851
Br2 -0.00060 -0.00021 0.00042
Br3 0.00169 0.00212 0.00323
Br4 0.00053 -0.00026 0.00051
Br5 0.00010 -0.00020 -0.00028
Br6 0.00086 0.00149 0.00142
Br7 -0.00471 0.05524 -0.02143
Br8 -0.00015 -0.00092 0.00006
Br9 0.00006 -0.00303 0.00283
Br10 -0.00012 -0.00041 0.00023
Br11 0.00000 0.00030 0.00037
Br12 -0.00007 0.00091 0.00068
Br13 0.01048 -0.00833 -0.00096
Br14 0.00018 -0.00094 -0.00043
Br15 -0.00072 -0.00071 0.00009
Br16 0.00024 -0.00025 0.00126
Br17 -0.00155 -0.00320 -0.00216
Br18 -0.00332 -0.01266 -0.00209
Br19 -0.00067 -0.00080 0.00097
Br20 0.00043 -0.00008 0.00038
Br21 0.00035 0.00082 -0.00125
Br22 -0.00007 -0.00049 0.00094
Br23 0.00101 0.00029 0.00007
Br24 -0.00037 -0.00254 -0.00105
Tl1 0.00035 0.00033 0.00008
Tl2 -0.00005 -0.00083 -0.00014
Tl3 0.00029 -0.00165 0.00208
Tl4 0.00018 0.00200 0.00029
Tl5 -0.00011 0.00099 -0.00154
Tl6 0.00015 -0.00327 -0.00050
Tl7 0.00015 -0.00044 0.00010
Tl8 0.00030 0.00053 -0.00005
Tl9 0.00083 -0.00075 0.00154
Tl10 -0.00052 0.00190 0.00208
Tl11 -0.00023 -0.00109 -0.00046
Tl12 0.00008 0.00026 -0.00113
Tl13 -0.00148 -0.00369 -0.00043
Tl14 -0.00005 0.00064 0.00074
Tl15 -0.00065 0.00113 -0.00061
Tl16 -0.00032 -0.00007 -0.00104

Br7 moved by 0.00006 0.00004 0.01500; energy -267913.693506
Cl1 -0.00048 0.00009 0.00175
Cl2 0.00172 -0.00006 0.00115
Cl3 0.00112 0.00114 -0.00006
Cl4 -0.00095 0.00000 0.00189
Sc1 -0.00075 -0.00007 -0.00159
Sc2 -0.00015 -0.00033 -0.00632
Fe1 0.00257 -0.01179 0.01564
Fe2 -0.00068 -0.00031 0.00116
Br1 -0.00783 -0.00604 0.01296
Br2 -0.00034 -0.00030 0.00041
Br3 0.00378 -0.00175 0.00771
Br4 0.00047 -0.00010 0.00048
Br5 -0.00001 0.00028 0.00008
Br6 0.00061 0.00087 0.00434
Br7 -0.00096 0.02027 -0.04568
Br8 -0.00020 0.00028 -0.00076
Br9 -0.00012 -0.00191 0.00130
Br10 0.00019 0.00002 0.00010
Br11 -0.00022 0.00022 0.00102
Br12 -0.00006 0.00128 0.00148
Br13 0.00181 -0.00089 -0.00402
Br14 -0.00002 -0.00003 -0.00078
Br15 -0.00052 -0.00001 0.00022
Br16 0.00043 -0.00008 0.00162
Br17 0.00026 0.00040 -0.00122
Br18 -0.00049 0.00012 -0.00336
Br19 -0.00026 -0.00114 0.00191
Br20 0.00016 0.00038 0.00084
Br21 -0.00022 -0.00141 0.00312
Br22 -0.00005 -0.00097 0.00102
Br23 0.00112 -0.00105 -0.00055
Br24 -0.00010 -0.00145 -0.00111
Tl1 0.00030 -0.00026 -0.00017
Tl2 -0.00013 0.00014 -0.00093
Tl3 -0.00160 0.00000 0.00375
Tl4 0.00030 0.00002 0.00110
Tl5 -0.00001 0.00090 0.00030
Tl6 0.00028 0.00407 0.00436
Tl7 0.00000 -0.00033 -0.00143
Tl8 0.00038 0.00016 -0.00085
Tl9 0.00089 0.00000 0.00144
Tl10 -0.00033 0.00025 0.00157
Tl11 -0.00008 -0.00056 -0.00121
Tl12 0.00017 -0.00027 -0.00133
Tl13 0.00053 -0.00112 0.00066
Tl14 -0.00014 0.00045 0.00142
Tl15 -0.00006 -0.00013 -0.00200
Tl16 -0.00032 0.00107 -0.00141

Br7 moved by -0.00006 -0.00004 -0.01500; energy -267913.693529
Cl1 0.00014 0.00041 -0.00079
Cl2 -0.00065 -0.00110 -0.00176
Cl3 -0.00009 0.00010 0.00089
Cl4 0.00042 -0.00134 0.00033
Sc1 -0.00072 -0.00123 0.00180
Sc2 0.00046 0.00124 -0.00104
Fe1 -0.00217 0.01019 -0.01646
Fe2 -0.00013 -0.00073 -0.00226
Br1 0.00834 0.00556 -0.01200
Br2 0.00075 0.00074 -0.00215
Br3 -0.00503 0.00072 -0.00597
Br4 -0.00044 0.00063 -0.00115
Br5 0.00006 0.00044 -0.00040
Br6 0.00074 0.00009 -0.00226
Br7 0.00130 -0.01989 0.04348
Br8 -0.00013 0.00081 0.00040
Br9 -0.00026 0.00151 -0.00055
Br10 -0.00012 -0.00081 0.00114
Br11 0.00018 -0.00036 -0.00088
Br12 -0.00003 0.00061 -0.00054
Br13 -0.00220 0.00005 0.00333
Br14 -0.00038 0.00052 0.00097
Br15 -0.00042 0.00055 0.00084
Br16 -0.00006 0.00032 0.00014
Br17 0.00100 0.00037 0.00093
Br18 0.00074 0.00034 0.00241
Br19 -0.00102 -0.00117 -0.00040
Br20 0.00044 0.00057 -0.00077
Br21 0.00006 -0.00057 -0.00177
Br22 0.00015 0.00007 -0.00077
Br23 -0.00091 0.00078 -0.00106
Br24 0.00013 0.00236 -0.00025
Tl1 0.00020 -0.00030 0.00078
Tl2 -0.00009 -0.00010 0.00178
Tl3 0.00162 0.00168 -0.00379
Tl4 -0.00013 -0.00086 -0.00098
Tl5 -0.00042 -0.00124 -0.00119
Tl6 -0.00015 -0.00231 -0.00631
Tl7 0.00024 -0.00006 0.00194
Tl8 0.00022 0.00050 0.00121
Tl9 -0.00036 -0.00063 -0.00007
Tl10 -0.00057 0.00041 -0.00004
Tl11 -0.00007 0.00044 0.00190
Tl12 0.00037 -0.00098 0.00010
Tl13 -0.00010 0.00131 -0.00087
Tl14 0.00011 -0.00111 0.00034
Tl15 -0.00078 0.00127 -0.00019
Tl16 -0.00022 0.00022 0.00196

Br8 moved by 0.01500 0.00003 0.00001; energy -267913.693662
Cl1 -0.00021 0.00018 0.00058
Cl2 0.00051 -0.00077 -0.00001
Cl3 0.00254 0.00247 -0.00249
Cl4 -0.00009 -0.00084 0.00139
Sc1 -0.00077 -0.00074 0.00013
Sc2 0.00010 0.00063 -0.00397
Fe1 0.00010 0.00026 -0.00047
Fe2 0.00538 -0.00086 -0.00044
Br1 0.00085 0.00035 0.00019
Br2 0.00012 0.00011 -0.00115
Br3 -0.00075 -0.00061 0.00069
Br4 0.00010 0.00030 -0.00038
Br5 -0.00002 0.00052 -0.00010
Br6 0.00067 0.00041 0.00112
Br7 0.00016 -0.00023 -0.00063
Br8 -0.02495 0.00141 -0.00496
Br9 0.00060 -0.00132 -0.00054
Br10 0.00009 -0.00053 0.00065
Br11 -0.00002 -0.00006 0.00007
Br12 -0.00006 0.00094 0.00054
Br13 -0.00013 -0.00072 -0.00045
Br14 0.00509 -0.00586 0.00081
Br15 0.00270 -0.00072 0.00681
Br16 0.00018 0.00018 0.00091
Br17 0.00149 0.00681 -0.00027
Br18 -0.00018 -0.00010 -0.00035
Br19 -0.00058 -0.00120 0.00082
Br20 0.00028 0.00047 0.00012
Br21 -0.00010 -0.00117 0.00071
Br22 -0.00001 -0.00039 0.00093
Br23 0.00016 -0.00053 -0.00073
Br24 0.00078 0.00063 0.00004
Tl1 0.00025 -0.00035 0.00004
Tl2 -0.00012 0.00011 0.00042
Tl3 0.00038 0.00076 0.00010
Tl4 0.00508 -0.00210 -0.00134
Tl5 0.00007 0.00125 0.00087
Tl6 -0.00025 0.00074 -0.00110
Tl7 0.00012 -0.00014 0.00024
Tl8 0.00032 0.00031 -0.00004
Tl9 0.00007 -0.00045 0.00065
Tl10 0.00004 0.00022 0.00114
Tl11 -0.00006 -0.00011 0.00031
Tl12 0.00054 -0.00047 -0.00043
Tl13 0.00021 0.00026 -0.00010
Tl14 0.00028 -0.00063 0.00041
Tl15 -0.00064 0.00081 -0.00109
Tl16 -0.00032 0.00075 0.00036

Br8 moved by -0.01500 -0.00003 -0.00001; energy -267913.693665
Cl1 -0.00013 0.00031 0.00040
Cl2 0.00058 -0.00039 -0.00059
Cl3 -0.00150 -0.00127 0.00337
Cl4 -0.00044 -0.00050 0.00083
Sc1 -0.00070 -0.00053 0.00007
Sc2 0.00021 0.00026 -0.00340
Fe1 0.00009 -0.00085 -0.00086
Fe2 -0.00619 -0.00019 -0.00067
Br1 -0.00013 -0.00065 0.00050
Br2 0.00029 0.00032 -0.00058
Br3 -0.00063 -0.00037 0.00089
Br4 -0.00006 0.00023 -0.00028
Br5 0.00008 0.00019 -0.00022
Br6 0.00068 0.00055 0.00106
Br7 0.00010 -0.00020 -0.00056
Br8 0.02506 -0.00022 0.00440
Br9 -0.00100 0.00095 0.00131
Br10 -0.00002 -0.00023 0.00058
Br11 -0.00002 -0.00008 0.00007
Br12 -0.00003 0.00096 0.00042
Br13 -0.00020 -0.00020 -0.00025
Br14 -0.00550 0.00620 -0.00059
Br15 -0.00370 0.00121 -0.00566
Br16 0.00019 0.00006 0.00086
Br17 -0.00016 -0.00600 0.00000
Br18 0.00042 0.00049 -0.00061
Br19 -0.00070 -0.00110 0.00070
Br20 0.00032 0.00047 -0.00004
Br21 -0.00005 -0.00080 0.00065
Br22 0.00012 -0.00050 -0.00067
Br23 0.00008 0.00025 -0.00088
Br24 -0.00077 0.00023 -0.00145
Tl1 0.00026 -0.00022 0.00058
Tl2 -0.00010 -0.00007 0.00042
Tl3 -0.00033 0.00089 -0.00014
Tl4 -0.00536 0.00129 0.00150
Tl5 -0.00050 -0.00157 -0.00177
Tl6 0.00037 0.00077 -0.00118
Tl7 0.00012 -0.00025 0.00027
Tl8 0.00029 0.00034 0.00040
Tl9 0.00047 -0.00023 0.00077
Tl10 -0.00094 0.00045 0.00040
Tl11 -0.00009 -0.00002 0.00038
Tl12 0.00000 -0.00078 -0.00082
Tl13 0.00031 -0.00003 -0.00002
Tl14 -0.00032 -0.00002 0.00137
Tl15 -0.00020 0.00033 -0.00110
Tl16 -0.00022 0.00053 0.00018

Br8 moved by 0.00026 0.01500 0.00000; energy -267913.693449
Cl1 0.00001 0.00074 0.00015
Cl2 0.00056 0.00023 -0.00123
Cl3 0.00440 0.00054 -0.00316
Cl4 -0.00097 0.00024 -0.00021
Sc1 -0.00079 0.00020 0.00033
Sc2 0.00022 -0.00067 -0.00255
Fe1 0.00027 -0.00249 -0.00102
Fe2 -0.00032 0.01864 -0.01023
Br1 0.00118 0.00247 0.00027
Br2 0.00022 0.00027 -0.00038
Br3 -0.00049 0.00063 0.00112
Br4 -0.00016 0.00011 0.00019
Br5 0.00025 -0.00061 -0.00043
Br6 0.00071 0.00108 0.00117
Br7 0.00003 0.00125 -0.00086
Br8 0.00021 -0.05391 0.00923
Br9 -0.00132 0.00140 0.00190
Br10 -0.00082 0.00242 -0.00117
Br11 0.00012 -0.00002 -0.00023
Br12 -0.00003 0.00077 0.00028
Br13 -0.00034 0.00229 0.00002
Br14 -0.00846 0.00845 0.00064
Br15 -0.00325 -0.00221 -0.00376
Br16 0.00008 -0.00010 0.00068
Br17 0.00663 0.01484 0.00146
Br18 0.00024 0.00065 0.00023
Br19 -0.00083 -0.00076 0.00060
Br20 0.00040 0.00015 -0.00027
Br21 -0.00010 -0.00012 0.00016
Br22 -0.00026 0.00013 0.00247
Br23 0.00007 0.00101 -0.00058
Br24 -0.00027 -0.00087 -0.00076
Tl1 0.00036 0.00038 0.00079
Tl2 -0.00012 -0.00057 0.00025
Tl3 0.00037 -0.00154 0.00000
Tl4 0.00144 0.00289 -0.00160
Tl5 0.00040 0.00139 -0.00013
Tl6 -0.00017 -0.00136 0.00009
Tl7 0.00015 -0.00054 0.00039
Tl8 0.00036 0.00064 0.00020
Tl9 0.00008 -0.00053 -0.00036
Tl10 0.00058 -0.00016 0.00259
Tl11 -0.00011 -0.00139 0.00050
Tl12 0.00031 0.00061 -0.00042
Tl13 0.00027 -0.00114 0.00010
Tl14 -0.00067 0.00408 0.00388
Tl15 -0.00014 0.00050 -0.00009
Tl16 -0.00031 -0.00003 -0.00025

Br8 moved by -0.00026 -0.01500 0.00000; energy -267913.693423
Cl1 -0.00035 -0.00024 0.00082
Cl2 0.00053 -0.00139 0.00063
Cl3 -0.00341 0.00071 0.00401
Cl4 0.00043 -0.00157 0.00241
Sc1 -0.00068 -0.00147 -0.00014
Sc2 0.00009 0.00155 -0.00482
Fe1 -0.00009 0.00192 -0.00031
Fe2 -0.00038 -0.02120 0.01050
Br1 -0.00044 -0.00275 0.00041
Br2 0.00018 0.00017 -0.00134
Br3 -0.00089 -0.00161 0.00046
Br4 0.00019 0.00042 -0.00085
Br5 -0.00020 0.00132 0.00010
Br6 0.00064 -0.00012 0.00102
Br7 0.00023 -0.00169 -0.00032
Br8 -0.00073 0.05685 -0.01091
Br9 0.00092 -0.00179 -0.00112
Br10 0.00090 -0.00322 0.00242
Br11 -0.00016 -0.00013 0.00037
Br12 -0.00006 0.00112 0.00068
Br13 0.00000 -0.00311 -0.00072
Br14 0.00825 -0.00812 -0.00044
Br15 0.00230 0.00280 0.00476
Br16 0.00029 0.00033 0.00109
Br17 -0.00556 -0.01446 -0.00177
Br18 -0.00001 -0.00028 -0.00119
Br19 -0.00045 -0.00154 0.00091
Br20 0.00020 0.00080 0.00035
Br21 -0.00006 -0.00185 0.00120
Br22 0.00036 -0.00103 -0.00218
Br23 0.00016 -0.00127 -0.00103
Br24 0.00031 0.00174 -0.00058
Tl1 0.00014 -0.00093 -0.00019
Tl2 -0.00010 0.00061 0.00059
Tl3 -0.00033 0.00319 -0.00002
Tl4 -0.00126 -0.00371 0.00174
Tl5 -0.00076 -0.00161 -0.00065
Tl6 0.00029 0.00286 -0.00238
Tl7 0.00009 0.00014 0.00011
Tl8 0.00024 0.00001 0.00015
Tl9 0.00047 -0.00017 0.00179
Tl10 -0.00148 0.00085 -0.00105
Tl11 -0.00004 0.00127 0.00018
Tl12 0.00022 -0.00185 -0.00082
Tl13 0.00025 0.00137 -0.00022
Tl14 0.00067 -0.00485 -0.00229
Tl15 -0.00070 0.00063 -0.00210
Tl16 -0.00023 0.00131 0.00078

Br8 moved by 0.00006 0.00004 0.01500; energy -267913.693534
Cl1 -0.00039 0.00004 0.00126
Cl2 0.00049 -0.00122 0.00078
Cl3 -0.00485 -0.00224 0.00592
Cl4 0.00031 -0.00146 0.00258
Sc1 -0.00089 -0.00045 -0.00255
Sc2 0.00011 0.00114 -0.00539
Fe1 -0.00050 0.00030 0.00184
Fe2 -0.00022 -0.00851 0.01382
Br1 0.00127 0.00077 -0.00012
Br2 0.00059 0.00070 0.00069
Br3 -0.00081 -0.00080 0.00026
Br4 -0.00024 0.00059 0.00127
Br5 -0.00006 0.00057 0.00067
Br6 0.00068 0.00034 0.00128
Br7 0.00010 -0.00046 -0.00117
Br8 -0.00508 0.01111 -0.04222
Br9 -0.00115 0.00135 0.00067
Br10 0.00071 -0.00305 0.00176
Br11 -0.00032 0.00013 0.00111
Br12 -0.00013 0.00112 0.00120
Br13 0.00013 -0.00189 -0.00139
Br14 0.00196 -0.00109 -0.00261
Br15 0.00774 -0.00182 0.01429
Br16 0.00062 0.00008 0.00194
Br17 -0.00023 0.00026 -0.00353
Br18 0.00000 -0.00021 -0.00177
Br19 -0.00044 -0.00127 0.00133
Br20 0.00008 0.00036 0.00124
Br21 0.00009 -0.00150 0.00118
Br22 0.00007 -0.00044 0.00119
Br23 -0.00026 0.00268 -0.00148
Br24 0.00069 0.00094 -0.00041
Tl1 0.00030 -0.00026 -0.00086
Tl2 -0.00008 -0.00019 -0.00021
Tl3 0.00003 0.00141 0.00140
Tl4 -0.00102 -0.00184 0.00349
Tl5 0.00128 0.00178 0.00356
Tl6 0.00007 0.00145 -0.00071
Tl7 0.00007 -0.00049 -0.00084
Tl8 0.00036 0.00031 -0.00087
Tl9 0.00059 -0.00100 0.00163
Tl10 -0.00080 0.00105 0.00053
Tl11 -0.00004 0.00034 -0.00026
Tl12 0.00054 -0.00130 -0.00203
Tl13 0.00052 0.00029 0.00020
Tl14 -0.00089 0.00003 0.00434
Tl15 -0.00066 0.00169 -0.00277
Tl16 -0.00033 0.00064 -0.00022

Br8 moved by -0.00006 -0.00004 -0.01500; energy -267913.693544
Cl1 0.00005 0.00045 -0.00030
Cl2 0.00059 0.00007 -0.00139
Cl3 0.00575 0.00340 -0.00498
Cl4 -0.00085 0.00014 -0.00039
Sc1 -0.00058 -0.00084 0.00278
Sc2 0.00020 -0.00026 -0.00196
Fe1 0.00068 -0.00086 -0.00318
Fe2 -0.00052 0.00639 -0.01433
Br1 -0.00055 -0.00109 0.00080
Br2 -0.00020 -0.00028 -0.00245
Br3 -0.00057 -0.00019 0.00132
Br4 0.00028 -0.00007 -0.00197
Br5 0.00012 0.00015 -0.00099
Br6 0.00067 0.00062 0.00091
Br7 0.00016 0.00002 -0.00001
Br8 0.00447 -0.00894 0.04102
Br9 0.00075 -0.00174 0.00008
Br10 -0.00064 0.00227 -0.00050
Br11 0.00027 -0.00028 -0.00098
Br12 0.00004 0.00078 -0.00026
Br13 -0.00046 0.00097 0.00072
Br14 -0.00240 0.00168 0.00280
Br15 -0.00842 0.00226 -0.01288
Br16 -0.00025 0.00016 -0.00018
Br17 0.00153 0.00065 0.00327
Br18 0.00023 0.00057 0.00083
Br19 -0.00084 -0.00103 0.00017
Br20 0.00052 0.00059 -0.00118
Br21 -0.00024 -0.00048 0.00016
Br22 0.00004 -0.00046 -0.00096
Br23 0.00050 -0.00303 -0.00011
Br24 -0.00068 -0.00007 -0.00097
Tl1 0.00021 -0.00030 0.00148
Tl2 -0.00014 0.00024 0.00106
Tl3 0.00001 0.00024 -0.00144
Tl4 0.00120 0.00098 -0.00341
Tl5 -0.00164 -0.00196 -0.00438
Tl6 0.00005 0.00005 -0.00156
Tl7 0.00017 0.00010 0.00136
Tl8 0.00025 0.00034 0.00125
Tl9 -0.00005 0.00032 -0.00022
Tl10 -0.00012 -0.00037 0.00097
Tl11 -0.00011 -0.00045 0.00096
Tl12 -0.00001 0.00004 0.00081
Tl13 -0.00001 -0.00005 -0.00034
Tl14 0.00090 -0.00084 -0.00278
Tl15 -0.00017 -0.00054 0.00059
Tl16 -0.00021 0.00065 0.00077

Br9 moved by 0.01500 0.00003 0.00001; energy -267913.693660
Cl1 -0.00021 0.00019 0.00030
Cl2 0.00055 -0.00052 -0.00025
Cl3 0.00056 0.00032 0.00028
Cl4 -0.00028 -0.00067 0.00119
Sc1 -0.00081 -0.00045 -0.00024
Sc2 0.00014 0.00035 -0.00369
Fe1 0.00570 -0.00109 -0.00025
Fe2 -0.00041 0.00005 -0.00031
Br1 0.00590 -0.00632 0.00081
Br2 0.00016 0.00014 -0.00076
Br3 -0.00005 0.00603 0.00066
Br4 0.00009 0.00021 -0.00025
Br5 0.00001 0.00037 -0.00009
Br6 0.00067 0.00049 0.00111
Br7 0.00022 -0.00048 -0.00052
Br8 0.00064 -0.00060 -0.00114
Br9 -0.02544 0.00176 -0.00568
Br10 0.00006 -0.00041 0.00058
Br11 -0.00003 -0.00015 0.00011
Br12 -0.00010 0.00114 0.00052
Br13 0.00161 0.00113 -0.00274
Br14 0.00028 0.00072 -0.00008
Br15 -0.00082 -0.00007 0.00067
Br16 0.00015 -0.00013 0.00124
Br17 0.00057 0.00029 -0.00025
Br18 0.00336 -0.00074 0.00611
Br19 -0.00055 -0.00113 0.00070
Br20 0.00049 0.00031 0.00035
Br21 -0.00002 -0.00142 0.00075
Br22 0.00069 -0.00025 0.00080
Br23 0.00010 -0.00035 -0.00075
Br24 -0.00005 0.00046 0.00014
Tl1 0.00027 -0.00030 0.00006
Tl2 -0.00012 0.00008 0.00038
Tl3 -0.00025 0.00084 -0.00004
Tl4 0.00040 0.00111 0.00145
Tl5 0.00561 -0.00194 -0.00199
Tl6 0.00043 0.00065 -0.00097
Tl7 0.00012 -0.00009 0.00025
Tl8 0.00030 0.00025 -0.00007
Tl9 0.00029 -0.00036 0.00066
Tl10 -0.00017 0.00044 0.00090
Tl11 -0.00024 -0.00017 0.00031
Tl12 0.00081 -0.00103 0.00010
Tl13 0.00001 0.00040 -0.00005
Tl14 -0.00006 -0.00021 0.00098
Tl15 -0.00047 0.00073 -0.00113
Tl16 -0.00008 0.00041 -0.00016

Br9 moved by -0.01500 -0.00003 -0.00001; energy -267913.693668
Cl1 -0.00013 0.00030 0.00067
Cl2 0.00053 -0.00064 -0.00035
Cl3 0.00046 0.00091 0.00056
Cl4 -0.00025 -0.00067 0.00103
Sc1 -0.00066 -0.00083 0.00043
Sc2 0.00017 0.00054 -0.00368
Fe1 -0.00552 0.00052 -0.00109
Fe2 -0.00041 -0.00109 -0.00081
Br1 -0.00518 0.00618 -0.00015
Br2 0.00024 0.00029 -0.00097
Br3 -0.00138 -0.00701 0.00090
Br4 -0.00005 0.00031 -0.00042
Br5 0.00005 0.00035 -0.00024
Br6 0.00068 0.00046 0.00108
Br7 0.00004 0.00002 -0.00065
Br8 -0.00096 0.00167 0.00075
Br9 0.02460 -0.00225 0.00661
Br10 0.00001 -0.00038 0.00067
Br11 -0.00002 0.00000 0.00004
Br12 0.00001 0.00076 0.00043
Br13 -0.00196 -0.00202 0.00200
Br14 -0.00068 -0.00022 0.00027
Br15 -0.00012 0.00058 0.00040
Br16 0.00022 0.00037 0.00052
Br17 0.00070 0.00052 -0.00003
Br18 -0.00306 0.00115 -0.00716
Br19 -0.00073 -0.00117 0.00081
Br20 0.00011 0.00063 -0.00027
Br21 -0.00013 -0.00057 0.00060
Br22 -0.00057 -0.00063 -0.00051
Br23 0.00014 0.00005 -0.00085
Br24 0.00008 0.00041 -0.00151
Tl1 0.00024 -0.00026 0.00055
Tl2 -0.00010 -0.00004 0.00047
Tl3 0.00030 0.00082 0.00000
Tl4 -0.00024 -0.00198 -0.00134
Tl5 -0.00559 0.00156 0.00104
Tl6 -0.00032 0.00086 -0.00131
Tl7 0.00012 -0.00030 0.00025
Tl8 0.00031 0.00040 0.00042
Tl9 0.00026 -0.00032 0.00076
Tl10 -0.00073 0.00022 0.00066
Tl11 0.00009 0.00005 0.00038
Tl12 -0.00028 -0.00024 -0.00133
Tl13 0.00050 -0.00016 -0.00007
Tl14 0.00002 -0.00044 0.00080
Tl15 -0.00038 0.00041 -0.00106
Tl16 -0.00046 0.00087 0.00070

Br9 moved by 0.00026 0.01500 0.00000; energy -267913.693413
Cl1 -0.00020 0.00020 0.00080
Cl2 0.00045 -0.00078 -0.00056
Cl3 0.00004 0.00317 0.00089
Cl4 -0.00014 -0.00102 0.00075
Sc1 -0.00062 -0.00178 0.00137
Sc2 0.00009 0.00130 -0.00329
Fe1 -0.00067 0.02209 -0.01258
Fe2 -0.00008 -0.00285 -0.00104
Br1 -0.00819 0.00809 0.00118
Br2 0.00041 0.00077 -0.00128
Br3 0.00552 0.01496 0.00266
Br4 -0.00018 0.00066 -0.00055
Br5 0.00006 0.00017 -0.00042
Br6 0.00090 0.00053 0.00069
Br7 -0.00080 0.00263 -0.00230
Br8 -0.00128 0.00214 0.00133
Br9 0.00160 -0.05863 0.01183
Br10 0.00007 0.00107 0.00037
Br11 -0.00004 0.00057 0.00017
Br12 0.00018 -0.00007 0.00024
Br13 0.00337 -0.00047 -0.00349
Br14 0.00059 0.00287 0.00000
Br15 -0.00035 0.00069 0.00131
Br16 0.00022 0.00110 -0.00017
Br17 0.00083 0.00151 0.00017
Br18 -0.00256 -0.00242 -0.00489
Br19 -0.00083 -0.00126 0.00125
Br20 -0.00054 0.00139 -0.00133
Br21 -0.00017 0.00003 0.00092
Br22 -0.00025 -0.00174 0.00006
Br23 0.00008 0.00072 -0.00139
Br24 -0.00033 0.00092 0.00170
Tl1 0.00034 0.00005 0.00040
Tl2 -0.00007 -0.00031 0.00064
Tl3 -0.00012 -0.00128 0.00115
Tl4 0.00075 0.00129 0.00029
Tl5 0.00112 0.00318 -0.00215
Tl6 0.00046 -0.00156 -0.00111
Tl7 0.00009 -0.00084 0.00008
Tl8 0.00040 0.00099 0.00064
Tl9 0.00015 -0.00168 0.00095
Tl10 -0.00037 0.00161 0.00110
Tl11 -0.00027 -0.00019 -0.00075
Tl12 0.00120 -0.00091 0.00083
Tl13 0.00036 -0.00001 0.00100
Tl14 -0.00008 -0.00103 0.00039
Tl15 -0.00039 -0.00074 -0.00105
Tl16 -0.00075 0.00483 0.00323

Br9 moved by -0.00026 -0.01500 0.00000; energy -267913.693429
Cl1 -0.00014 0.00029 0.00017
Cl2 0.00064 -0.00038 -0.00004
Cl3 0.00098 -0.00204 -0.00005
Cl4 -0.00039 -0.00032 0.00146
Sc1 -0.00085 0.00051 -0.00118
Sc2 0.00022 -0.00041 -0.00407
Fe1 0.00066 -0.02102 0.00981
Fe2 -0.00074 0.00179 -0.00009
Br1 0.00872 -0.00823 -0.00049
Br2 -0.00001 -0.00034 -0.00046
Br3 -0.00670 -0.01550 -0.00105
Br4 0.00022 -0.00014 -0.00012
Br5 -0.00001 0.00055 0.00009
Br6 0.00045 0.00042 0.00149
Br7 0.00105 -0.00305 0.00112
Br8 0.00097 -0.00105 -0.00172
Br9 -0.00174 0.05628 -0.00973
Br10 0.00001 -0.00186 0.00089
Br11 -0.00001 -0.00072 -0.00003
Br12 -0.00028 0.00198 0.00072
Br13 -0.00367 -0.00048 0.00278
Br14 -0.00101 -0.00239 0.00020
Br15 -0.00059 -0.00016 -0.00025
Br16 0.00015 -0.00087 0.00194
Br17 0.00045 -0.00070 -0.00045
Br18 0.00281 0.00274 0.00400
Br19 -0.00045 -0.00104 0.00026
Br20 0.00114 -0.00045 0.00142
Br21 0.00002 -0.00205 0.00044
Br22 0.00035 0.00085 0.00018
Br23 0.00015 -0.00102 -0.00022
Br24 0.00036 -0.00005 -0.00311
Tl1 0.00016 -0.00062 0.00022
Tl2 -0.00016 0.00036 0.00021
Tl3 0.00016 0.00294 -0.00118
Tl4 -0.00066 -0.00226 -0.00028
Tl5 -0.00156 -0.00354 0.00122
Tl6 -0.00033 0.00307 -0.00118
Tl7 0.00015 0.00045 0.00043
Tl8 0.00020 -0.00036 -0.00027
Tl9 0.00040 0.00100 0.00048
Tl10 -0.00053 -0.00096 0.00045
Tl11 0.00012 0.00009 0.00144
Tl12 -0.00067 -0.00038 -0.00205
Tl13 0.00015 0.00026 -0.00113
Tl14 0.00004 0.00038 0.00139
Tl15 -0.00045 0.00189 -0.00114
Tl16 0.00018 -0.00344 -0.00251

Br9 moved by 0.00006 0.00004 0.01500; energy -267913.693548
Cl1 0.00008 0.00057 0.00176
Cl2 0.00097 -0.00060 0.00077
Cl3 0.00095 -0.00076 -0.00072
Cl4 -0.00055 -0.00076 0.00236
Sc1 -0.00083 0.00012 -0.00173
Sc2 -0.00005 0.00046 -0.00640
Fe1 0.00056 -0.00837 0.01307
Fe2 -0.00105 0.00016 0.00197
Br1 0.00223 -0.00115 -0.00240
Br2 -0.00004 -0.00002 0.00002
Br3 -0.00158 -0.00058 -0.00257
Br4 0.00022 0.00008 0.00028
Br5 -0.00008 0.00055 0.00058
Br6 0.00026 0.00064 0.00220
Br7 0.00083 -0.00267 0.00033
Br8 -0.00109 0.00207 0.00011
Br9 -0.00628 0.01005 -0.04074
Br10 -0.00005 -0.00063 0.00003
Br11 -0.00003 -0.00024 0.00029
Br12 -0.00010 0.00110 0.00139
Br13 -0.00465 -0.00280 0.00418
Br14 0.00066 0.00108 -0.00036
Br15 -0.00061 -0.00008 -0.00079
Br16 0.00014 -0.00067 0.00207
Br17 0.00053 0.00014 -0.00065
Br18 0.00813 -0.00186 0.01352
Br19 -0.00102 -0.00072 0.00243
Br20 0.00098 -0.00030 0.00154
Br21 -0.00045 0.00214 -0.00004
Br22 0.00061 0.00002 0.00029
Br23 0.00029 -0.00072 -0.00036
Br24 0.00002 0.00044 0.00043
Tl1 0.00030 -0.00028 -0.00084
Tl2 -0.00010 -0.00022 -0.00070
Tl3 -0.00010 0.00155 0.00046
Tl4 0.00157 0.00161 0.00398
Tl5 -0.00128 -0.00161 0.00284
Tl6 0.00010 0.00123 0.00027
Tl7 0.00010 -0.00035 -0.00045
Tl8 0.00036 0.00032 -0.00090
Tl9 0.00039 0.00009 0.00009
Tl10 -0.00017 -0.00040 -0.00062
Tl11 0.00015 -0.00071 0.00120
Tl12 0.00023 -0.00057 -0.00017
Tl13 0.00027 0.00127 -0.00178
Tl14 -0.00011 -0.00034 0.00035
Tl15 -0.00011 0.00074 -0.00070
Tl16 -0.00063 0.00101 0.00415

Br9 moved by -0.00006 -0.00004 -0.01500; energy -267913.693533
Cl1 -0.00042 -0.00007 -0.00077
Cl2 0.00012 -0.00057 -0.00135
Cl3 0.00007 0.00199 0.00154
Cl4 0.00002 -0.00058 -0.00013
Sc1 -0.00064 -0.00139 0.00190
Sc2 0.00035 0.00044 -0.00100
Fe1 -0.00048 0.00884 -0.01495
Fe2 0.00024 -0.00122 -0.00308
Br1 -0.00147 0.00076 0.00309
Br2 0.00044 0.00045 -0.00174
Br3 0.00017 -0.00051 0.00413
Br4 -0.00019 0.00045 -0.00094
Br5 0.00013 0.00017 -0.00090
Br6 0.00109 0.00033 -0.00001
Br7 -0.00057 0.00223 -0.00152
Br8 0.00077 -0.00098 -0.00048
Br9 0.00621 -0.01146 0.04224
Br10 0.00012 -0.00015 0.00121
Br11 -0.00001 0.00010 -0.00015
Br12 0.00001 0.00080 -0.00044
Br13 0.00441 0.00195 -0.00496
Br14 -0.00106 -0.00057 0.00056
Br15 -0.00033 0.00062 0.00183
Br16 0.00023 0.00089 -0.00029
Br17 0.00075 0.00068 0.00037
Br18 -0.00815 0.00232 -0.01484
Br19 -0.00027 -0.00158 -0.00089
Br20 -0.00037 0.00124 -0.00144
Br21 0.00028 -0.00405 0.00138
Br22 -0.00049 -0.00091 -0.00003
Br23 -0.00006 0.00043 -0.00124
Br24 0.00000 0.00044 -0.00177
Tl1 0.00020 -0.00028 0.00144
Tl2 -0.00012 0.00025 0.00153
Tl3 0.00014 0.00011 -0.00051
Tl4 -0.00148 -0.00262 -0.00395
Tl5 0.00083 0.00129 -0.00371
Tl6 0.00002 0.00028 -0.00254
Tl7 0.00014 -0.00004 0.00094
Tl8 0.00024 0.00033 0.00126
Tl9 0.00016 -0.00077 0.00133
Tl10 -0.00073 0.00106 0.00215
Tl11 -0.00029 0.00059 -0.00050
Tl12 0.00033 -0.00073 -0.00100
Tl13 0.00024 -0.00104 0.00165
Tl14 0.00007 -0.00032 0.00141
Tl15 -0.00073 0.00040 -0.00147
Tl16 0.00005 0.00042 -0.00338

Br10 moved by 0.01500 0.00003 0.00001; energy -267913.693682
Cl1 -0.00023 0.00012 0.00067
Cl2 0.00056 -0.00061 -0.00011
Cl3 0.00798 -0.00922 0.00102
Cl4 -0.00027 -0.00066 0.00131
Sc1 -0.00119 -0.00016 -0.00099
Sc2 0.00018 0.00050 -0.00402
Fe1 0.00004 -0.00025 -0.00077
Fe2 0.00567 -0.00001 0.00018
Br1 0.00066 0.00033 0.00008
Br2 0.00007 0.00006 -0.00048
Br3 0.00048 0.00021 0.00131
Br4 0.00023 0.00015 0.00004
Br5 0.00003 0.00056 0.00025
Br6 0.00061 0.00051 0.00133
Br7 -0.00009 -0.00007 -0.00044
Br8 -0.00011 -0.00032 0.00050
Br9 -0.00016 -0.00017 0.00029
Br10 -0.02254 0.00150 -0.00166
Br11 -0.00018 -0.00025 0.00028
Br12 -0.00005 0.00099 0.00049
Br13 -0.00025 -0.00044 -0.00035
Br14 0.00243 0.00317 -0.00692
Br15 -0.00085 0.00326 -0.00018
Br16 0.00156 0.00056 0.00227
Br17 0.00330 -0.00007 0.00437
Br18 0.00013 0.00009 -0.00041
Br19 -0.00056 -0.00117 0.00080
Br20 -0.00039 0.00113 0.00064
Br21 0.00070 -0.00129 0.00041
Br22 0.00003 -0.00071 -0.00008
Br23 0.00021 -0.00008 -0.00058
Br24 0.00012 0.00047 -0.00030
Tl1 0.00032 -0.00042 -0.00015
Tl2 -0.00014 0.00008 0.00012
Tl3 0.00023 0.00005 -0.00081
Tl4 -0.00047 -0.00030 -0.00057
Tl5 -0.00016 -0.00017 -0.00010
Tl6 -0.00092 0.00039 -0.00091
Tl7 0.00007 0.00017 -0.00008
Tl8 0.00029 0.00010 0.00012
Tl9 -0.00008 -0.00037 0.00027
Tl10 -0.00048 0.00036 0.00042
Tl11 -0.00017 0.00005 0.00067
Tl12 0.00052 -0.00052 0.00021
Tl13 0.00025 0.00010 -0.00032
Tl14 0.00029 -0.00034 0.00044
Tl15 0.00259 0.00193 0.00117
Tl16 -0.00028 0.00076 0.00056

Br10 moved by -0.01500 -0.00003 -0.00001; energy -267913.693681
Cl1 -0.00012 0.00037 0.00031
Cl2 0.00052 -0.00055 -0.00049
Cl3 -0.00704 0.01064 -0.00021
Cl4 -0.00026 -0.00068 0.00091
Sc1 -0.00028 -0.00111 0.00117
Sc2 0.00013 0.00040 -0.00336
Fe1 0.00014 -0.00031 -0.00054
Fe2 -0.00648 -0.00101 -0.00134
Br1 0.00006 -0.00066 0.00060
Br2 0.00033 0.00037 -0.00125
Br3 -0.00185 -0.00124 0.00027
Br4 -0.00019 0.00038 -0.00071
Br5 0.00003 0.00016 -0.00057
Br6 0.00074 0.00045 0.00086
Br7 0.00034 -0.00038 -0.00076
Br8 -0.00023 0.00140 -0.00085
Br9 -0.00022 -0.00023 0.00046
Br10 0.02260 -0.00256 0.00291
Br11 0.00013 0.00010 -0.00014
Br12 -0.00004 0.00090 0.00047
Br13 -0.00006 -0.00048 -0.00035
Br14 -0.00289 -0.00262 0.00705
Br15 -0.00012 -0.00277 0.00124
Br16 -0.00117 -0.00032 -0.00049
Br17 -0.00200 0.00092 -0.00470
Br18 0.00010 0.00027 -0.00056
Br19 -0.00072 -0.00113 0.00072
Br20 0.00098 -0.00017 -0.00055
Br21 -0.00086 -0.00069 0.00095
Br22 0.00007 -0.00020 0.00033
Br23 0.00002 -0.00022 -0.00101
Br24 -0.00009 0.00041 -0.00106
Tl1 0.00019 -0.00015 0.00075
Tl2 -0.00009 -0.00004 0.00071
Tl3 -0.00019 0.00161 0.00079
Tl4 0.00063 -0.00053 0.00069
Tl5 -0.00027 -0.00016 -0.00080
Tl6 0.00102 0.00108 -0.00140
Tl7 0.00016 -0.00056 0.00057
Tl8 0.00031 0.00055 0.00024
Tl9 0.00063 -0.00031 0.00115
Tl10 -0.00042 0.00030 0.00113
Tl11 0.00002 -0.00015 0.00000
Tl12 0.00001 -0.00073 -0.00144
Tl13 0.00027 0.00013 0.00019
Tl14 -0.00032 -0.00031 0.00133
Tl15 -0.00326 -0.00070 -0.00320
Tl16 -0.00026 0.00053 -0.00003

Br10 moved by 0.00026 0.01500 0.00000; energy -267913.693452
Cl1 0.00058 0.00070 -0.00072
Cl2 0.00046 -0.00026 -0.00065
Cl3 -0.01047 0.00988 0.00020
Cl4 -0.00034 -0.00018 0.00073
Sc1 -0.00108 0.00059 0.00009
Sc2 0.00019 -0.00052 -0.00270
Fe1 -0.00051 -0.00209 -0.00235
Fe2 -0.00226 0.01988 -0.00946
Br1 0.00019 0.00094 0.00083
Br2 0.00025 -0.00012 -0.00115
Br3 0.00160 0.00315 0.00299
Br4 0.00004 -0.00008 -0.00058
Br5 0.00005 0.00036 -0.00033
Br6 0.00067 0.00018 0.00078
Br7 -0.00007 -0.00019 -0.00017
Br8 -0.00032 0.00337 -0.00284
Br9 -0.00021 0.00126 0.00013
Br10 0.00193 -0.05319 0.01938
Br11 -0.00011 -0.00110 -0.00049
Br12 -0.00010 0.00147 0.00056
Br13 -0.00014 0.00087 -0.00013
Br14 0.00526 -0.00054 -0.00713
Br15 0.00365 0.01215 0.00175
Br16 0.00085 0.00006 0.00149
Br17 -0.00162 -0.00213 -0.00268
Br18 0.00036 0.00113 -0.00002
Br19 -0.00115 -0.00068 0.00000
Br20 0.00014 0.00041 0.00041
Br21 -0.00048 -0.00149 0.00004
Br22 0.00035 0.00238 0.00059
Br23 -0.00042 -0.00189 0.00130
Br24 0.00014 0.00048 -0.00150
Tl1 0.00025 -0.00046 0.00055
Tl2 -0.00017 0.00023 0.00062
Tl3 0.00009 0.00443 -0.00076
Tl4 0.00012 -0.00149 0.00121
Tl5 -0.00033 -0.00258 -0.00071
Tl6 -0.00013 0.00304 -0.00338
Tl7 0.00012 0.00059 0.00086
Tl8 0.00021 -0.00027 0.00041
Tl9 0.00053 0.00068 0.00146
Tl10 -0.00030 -0.00055 0.00123
Tl11 -0.00032 -0.00082 0.00022
Tl12 0.00033 -0.00217 -0.00193
Tl13 0.00043 -0.00032 -0.00043
Tl14 0.00001 0.00044 0.00224
Tl15 0.00198 0.00477 -0.00035
Tl16 -0.00026 -0.00030 0.00042

Br10 moved by -0.00026 -0.01500 0.00000; energy -267913.693472
Cl1 -0.00093 -0.00021 0.00172
Cl2 0.00063 -0.00090 0.00006
Cl3 0.01122 -0.00850 0.00063
Cl4 -0.00019 -0.00116 0.00148
Sc1 -0.00039 -0.00187 0.00013
Sc2 0.00012 0.00142 -0.00468
Fe1 0.00070 0.00151 0.00105
Fe2 0.00115 -0.01930 0.00696
Br1 0.00054 -0.00125 -0.00016
Br2 0.00015 0.00056 -0.00059
Br3 -0.00306 -0.00425 -0.00147
Br4 -0.00001 0.00061 -0.00010
Br5 0.00000 0.00035 0.00000
Br6 0.00067 0.00078 0.00141
Br7 0.00033 -0.00023 -0.00101
Br8 -0.00001 -0.00225 0.00246
Br9 -0.00017 -0.00167 0.00062
Br10 -0.00151 0.05067 -0.01676
Br11 0.00007 0.00096 0.00060
Br12 0.00001 0.00043 0.00040
Br13 -0.00019 -0.00180 -0.00057
Br14 -0.00566 0.00098 0.00732
Br15 -0.00445 -0.01127 -0.00068
Br16 -0.00049 0.00017 0.00026
Br17 0.00290 0.00291 0.00244
Br18 -0.00013 -0.00077 -0.00095
Br19 -0.00011 -0.00163 0.00153
Br20 0.00046 0.00052 -0.00034
Br21 0.00034 -0.00047 0.00131
Br22 -0.00025 -0.00331 -0.00034
Br23 0.00066 0.00160 -0.00293
Br24 -0.00012 0.00039 0.00013
Tl1 0.00026 -0.00009 0.00006
Tl2 -0.00005 -0.00020 0.00022
Tl3 -0.00004 -0.00285 0.00063
Tl4 0.00004 0.00067 -0.00108
Tl5 -0.00009 0.00223 -0.00019
Tl6 0.00024 -0.00156 0.00108
Tl7 0.00012 -0.00099 -0.00035
Tl8 0.00040 0.00093 -0.00005
Tl9 0.00001 -0.00137 -0.00004
Tl10 -0.00060 0.00121 0.00033
Tl11 0.00019 0.00061 0.00056
Tl12 0.00020 0.00094 0.00067
Tl13 0.00008 0.00056 0.00031
Tl14 -0.00005 -0.00109 -0.00046
Tl15 -0.00273 -0.00360 -0.00177
Tl16 -0.00027 0.00159 0.00011

Br10 moved by 0.00006 0.00004 0.01500; energy -267913.693542
Cl1 -0.00068 -0.00020 0.00172
Cl2 0.00073 -0.00077 0.00039
Cl3 0.00342 -0.00067 -0.00347
Cl4 -0.00037 -0.00082 0.00188
Sc1 -0.00119 -0.00129 -0.00269
Sc2 0.00015 0.00093 -0.00531
Fe1 -0.00008 -0.00007 0.00109
Fe2 0.00130 -0.00990 0.01469
Br1 0.00054 -0.00037 -0.00051
Br2 -0.00012 0.00003 0.00047
Br3 -0.00112 -0.00054 -0.00034
Br4 0.00046 0.00025 0.00088
Br5 0.00000 0.00073 0.00088
Br6 0.00047 0.00079 0.00199
Br7 -0.00013 0.00018 -0.00110
Br8 -0.00013 -0.00124 0.00095
Br9 -0.00023 -0.00045 -0.00022
Br10 -0.00241 0.01719 -0.04174
Br11 0.00006 0.00016 0.00335
Br12 -0.00007 0.00091 0.00071
Br13 0.00047 0.00027 -0.00070
Br14 -0.00825 -0.00457 0.01166
Br15 -0.00127 -0.00020 -0.00239
Br16 0.00164 0.00070 0.00265
Br17 0.00509 -0.00066 0.00709
Br18 0.00009 -0.00013 -0.00075
Br19 -0.00019 -0.00147 0.00150
Br20 -0.00028 0.00110 0.00072
Br21 0.00026 -0.00187 0.00063
Br22 0.00000 -0.00231 -0.00044
Br23 0.00000 -0.00046 0.00171
Br24 -0.00006 -0.00005 0.00030
Tl1 0.00036 -0.00043 -0.00082
Tl2 -0.00015 -0.00013 -0.00125
Tl3 0.00010 0.00347 0.00491
Tl4 0.00024 0.00067 0.00069
Tl5 0.00000 0.00034 0.00065
Tl6 -0.00026 -0.00020 0.00267
Tl7 0.00002 -0.00005 -0.00109
Tl8 0.00036 0.00030 -0.00027
Tl9 0.00028 -0.00085 -0.00092
Tl10 -0.00057 0.00064 -0.00006
Tl11 0.00029 0.00121 0.00072
Tl12 0.00033 -0.00085 0.00034
Tl13 0.00058 -0.00041 -0.00092
Tl14 -0.00006 -0.00001 -0.00096
Tl15 0.00074 -0.00030 -0.00010
Tl16 -0.00037 0.00141 0.00083

Br10 moved by -0.00006 -0.00004 -0.01500; energy -267913.693518
Cl1 0.00033 0.00069 -0.00074
Cl2 0.00036 -0.00040 -0.00099
Cl3 -0.00233 0.00181 0.00432
Cl4 -0.00016 -0.00052 0.00034
Sc1 -0.00028 0.00000 0.00288
Sc2 0.00016 -0.00002 -0.00207
Fe1 0.00026 -0.00051 -0.00244
Fe2 -0.00229 0.00988 -0.01635
Br1 0.00018 0.00007 0.00120
Br2 0.00052 0.00040 -0.00220
Br3 -0.00024 -0.00041 0.00193
Br4 -0.00043 0.00028 -0.00154
Br5 0.00005 -0.00001 -0.00120
Br6 0.00087 0.00017 0.00020
Br7 0.00039 -0.00061 -0.00007
Br8 -0.00021 0.00234 -0.00132
Br9 -0.00015 0.00006 0.00097
Br10 0.00236 -0.01880 0.04403
Br11 -0.00010 -0.00031 -0.00311
Br12 -0.00002 0.00099 0.00024
Br13 -0.00081 -0.00120 0.00001
Br14 0.00806 0.00522 -0.01171
Br15 0.00031 0.00066 0.00345
Br16 -0.00126 -0.00046 -0.00087
Br17 -0.00394 0.00152 -0.00755
Br18 0.00015 0.00050 -0.00021
Br19 -0.00108 -0.00084 0.00002
Br20 0.00088 -0.00015 -0.00064
Br21 -0.00041 -0.00012 0.00071
Br22 0.00010 0.00139 0.00069
Br23 0.00024 0.00017 -0.00332
Br24 0.00009 0.00093 -0.00166
Tl1 0.00014 -0.00014 0.00142
Tl2 -0.00007 0.00017 0.00209
Tl3 -0.00004 -0.00204 -0.00526
Tl4 -0.00008 -0.00151 -0.00059
Tl5 -0.00043 -0.00068 -0.00155
Tl6 0.00038 0.00168 -0.00494
Tl7 0.00021 -0.00034 0.00159
Tl8 0.00025 0.00035 0.00063
Tl9 0.00027 0.00018 0.00234
Tl10 -0.00033 0.00001 0.00160
Tl11 -0.00042 -0.00135 0.00001
Tl12 0.00020 -0.00041 -0.00157
Tl13 -0.00007 0.00065 0.00079
Tl14 0.00002 -0.00065 0.00273
Tl15 -0.00148 0.00148 -0.00202
Tl16 -0.00017 -0.00012 -0.00028

Br11 moved by 0.01500 0.00003 0.00001; energy -267913.693699
Cl1 0.00094 0.00073 0.00007
Cl2 0.00056 -0.00052 -0.00029
Cl3 0.00131 0.00082 -0.00030
Cl4 -0.00027 -0.00080 0.00107
Sc1 0.00473 -0.00248 -0.00155
Sc2 -0.00002 0.00062 -0.00365
Fe1 0.00015 -0.00016 -0.00041
Fe2 -0.00063 -0.00005 0.00014
Br1 0.00040 -0.00018 0.00032
Br2 0.00271 0.00008 -0.00450
Br3 -0.00069 -0.00070 0.00059
Br4 0.00169 0.00313 0.00568
Br5 0.00055 -0.00118 -0.00137
Br6 0.00048 0.00039 0.00122
Br7 0.00007 -0.00024 -0.00079
Br8 -0.00017 0.00069 -0.00048
Br9 -0.00019 -0.00021 0.00037
Br10 -0.00012 -0.00048 0.00071
Br11 -0.02030 0.00561 0.00348
Br12 0.00000 0.00081 0.00052
Br13 -0.00015 -0.00051 -0.00052
Br14 -0.00011 0.00018 -0.00015
Br15 -0.00133 0.00098 -0.00008
Br16 0.00663 -0.00751 0.00071
Br17 0.00058 0.00033 -0.00041
Br18 0.00012 0.00017 -0.00066
Br19 -0.00027 -0.00117 0.00112
Br20 -0.00044 0.00236 0.00066
Br21 0.00123 -0.00172 0.00014
Br22 0.00002 -0.00064 0.00029
Br23 0.00013 -0.00022 -0.00121
Br24 0.00015 0.00054 -0.00103
Tl1 -0.00023 -0.00022 0.00103
Tl2 0.00007 -0.00058 0.00104
Tl3 -0.00002 0.00085 0.00024
Tl4 0.00011 -0.00052 0.00040
Tl5 -0.00022 -0.00034 -0.00042
Tl6 -0.00001 0.00103 -0.00070
Tl7 -0.00032 -0.00095 0.00020
Tl8 0.00039 0.00044 -0.00013
Tl9 -0.00008 -0.00039 0.00103
Tl10 -0.00050 0.00043 0.00114
Tl11 -0.00026 0.00011 0.00009
Tl12 0.00061 -0.00042 -0.00139
Tl13 0.00032 0.00005 0.00017
Tl14 0.00026 -0.00032 0.00126
Tl15 0.00238 0.00133 -0.00364
Tl16 -0.00026 0.00088 0.00005

Br11 moved by -0.01500 -0.00003 -0.00001; energy -267913.693701
Cl1 -0.00128 -0.00029 0.00091
Cl2 0.00053 -0.00064 -0.00030
Cl3 -0.00029 0.00041 0.00113
Cl4 -0.00026 -0.00054 0.00115
Sc1 -0.00614 0.00118 0.00176
Sc2 0.00033 0.00029 -0.00374
Fe1 0.00003 -0.00041 -0.00091
Fe2 -0.00019 -0.00099 -0.00126
Br1 0.00032 -0.00013 0.00036
Br2 -0.00229 0.00040 0.00282
Br3 -0.00068 -0.00029 0.00099
Br4 -0.00170 -0.00256 -0.00630
Br5 -0.00050 0.00185 0.00101
Br6 0.00087 0.00056 0.00098
Br7 0.00019 -0.00019 -0.00039
Br8 -0.00017 0.00041 0.00011
Br9 -0.00019 -0.00018 0.00038
Br10 0.00019 -0.00030 0.00055
Br11 0.02007 -0.00592 -0.00331
Br12 -0.00009 0.00108 0.00044
Br13 -0.00017 -0.00041 -0.00018
Br14 -0.00030 0.00032 0.00035
Br15 0.00039 -0.00043 0.00114
Br16 -0.00636 0.00792 0.00107
Br17 0.00070 0.00049 0.00013
Br18 0.00012 0.00019 -0.00031
Br19 -0.00101 -0.00116 0.00040
Br20 0.00101 -0.00145 -0.00057
Br21 -0.00136 -0.00027 0.00118
Br22 0.00009 -0.00025 -0.00003
Br23 0.00010 -0.00008 -0.00041
Br24 -0.00012 0.00034 -0.00034
Tl1 0.00074 -0.00034 -0.00042
Tl2 -0.00030 0.00063 -0.00022
Tl3 0.00006 0.00081 -0.00027
Tl4 0.00005 -0.00032 -0.00027
Tl5 -0.00021 -0.00001 -0.00049
Tl6 0.00013 0.00048 -0.00157
Tl7 0.00070 0.00052 0.00033
Tl8 0.00022 0.00022 0.00049
Tl9 0.00063 -0.00029 0.00040
Tl10 -0.00040 0.00023 0.00042
Tl11 0.00012 -0.00019 0.00063
Tl12 -0.00009 -0.00083 0.00014
Tl13 0.00019 0.00018 -0.00029
Tl14 -0.00030 -0.00034 0.00053
Tl15 -0.00310 -0.00012 0.00131
Tl16 -0.00028 0.00041 0.00049

Br11 moved by 0.00026 0.01500 0.00000; energy -267913.693403
Cl1 0.00177 0.00361 -0.00128
Cl2 0.00046 0.00082 -0.00043
Cl3 0.00105 0.00047 -0.00011
Cl4 0.00002 0.00049 0.00075
Sc1 -0.00466 0.02646 0.01278
Sc2 -0.00027 -0.00218 -0.00192
Fe1 0.00006 -0.00134 -0.00165
Fe2 -0.00060 0.00056 -0.00045
Br1 -0.00015 0.00029 0.00099
Br2 -0.00209 -0.00280 0.00171
Br3 0.00024 0.00010 0.00211
Br4 0.00456 -0.00039 0.00646
Br5 -0.00029 0.00624 0.00471
Br6 0.00078 0.00045 0.00066
Br7 0.00018 -0.00059 -0.00030
Br8 -0.00016 0.00060 0.00002
Br9 -0.00027 0.00045 0.00020
Br10 -0.00014 -0.00142 0.00088
Br11 0.00573 -0.06004 -0.02556
Br12 -0.00012 0.00247 0.00066
Br13 -0.00028 -0.00011 0.00004
Br14 -0.00015 -0.00006 0.00030
Br15 -0.00076 0.00029 0.00000
Br16 -0.00825 0.00566 0.00042
Br17 0.00063 0.00009 0.00013
Br18 0.00003 0.00078 -0.00008
Br19 -0.00120 0.00080 -0.00001
Br20 0.00285 0.01041 -0.00162
Br21 -0.00119 -0.00132 0.00163
Br22 0.00040 0.00324 -0.00048
Br23 -0.00039 -0.00198 -0.00282
Br24 0.00018 0.00046 0.00031
Tl1 0.00009 -0.00148 -0.00090
Tl2 -0.00022 0.00403 0.00112
Tl3 -0.00002 0.00112 -0.00011
Tl4 0.00005 -0.00067 -0.00019
Tl5 -0.00030 -0.00083 -0.00067
Tl6 0.00001 0.00166 -0.00169
Tl7 -0.00016 0.00265 0.00247
Tl8 0.00005 -0.00235 0.00054
Tl9 0.00050 0.00081 -0.00019
Tl10 -0.00027 -0.00074 0.00000
Tl11 -0.00022 0.00123 0.00251
Tl12 0.00030 -0.00236 0.00088
Tl13 0.00049 -0.00046 0.00033
Tl14 0.00007 0.00041 -0.00055
Tl15 0.00190 0.00493 -0.00178
Tl16 -0.00022 -0.00045 0.00021

Br11 moved by -0.00026 -0.01500 0.00000; energy -267913.693414
Cl1 -0.00217 -0.00319 0.00228
Cl2 0.00063 -0.00198 -0.00016
Cl3 -0.00005 0.00076 0.00096
Cl4 -0.00055 -0.00184 0.00147
Sc1 0.00275 -0.02594 -0.01109
Sc2 0.00058 0.00307 -0.00547
Fe1 0.00012 0.00078 0.00033
Fe2 -0.00021 -0.00160 -0.00069
Br1 0.00088 -0.00060 -0.00032
Br2 0.00250 0.00319 -0.00348
Br3 -0.00163 -0.00109 -0.00055
Br4 -0.00452 0.00085 -0.00712
Br5 0.00034 -0.00547 -0.00500
Br6 0.00057 0.00052 0.00152
Br7 0.00008 0.00017 -0.00088
Br8 -0.00018 0.00049 -0.00038
Br9 -0.00011 -0.00085 0.00055
Br10 0.00021 0.00064 0.00040
Br11 -0.00534 0.05820 0.02433
Br12 0.00003 -0.00058 0.00030
Br13 -0.00004 -0.00081 -0.00074
Br14 -0.00026 0.00057 -0.00010
Br15 -0.00016 0.00023 0.00108
Br16 0.00845 -0.00535 0.00134
Br17 0.00065 0.00073 -0.00040
Br18 0.00020 -0.00042 -0.00088
Br19 -0.00005 -0.00312 0.00154
Br20 -0.00218 -0.00920 0.00169
Br21 0.00106 -0.00064 -0.00027
Br22 -0.00030 -0.00418 0.00074
Br23 0.00063 0.00170 0.00122
Br24 -0.00016 0.00041 -0.00168
Tl1 0.00042 0.00093 0.00151
Tl2 0.00000 -0.00408 -0.00016
Tl3 0.00006 0.00053 0.00008
Tl4 0.00011 -0.00016 0.00031
Tl5 -0.00012 0.00049 -0.00023
Tl6 0.00012 -0.00016 -0.00060
Tl7 0.00040 -0.00308 -0.00195
Tl8 0.00056 0.00300 -0.00019
Tl9 0.00005 -0.00150 0.00162
Tl10 -0.00063 0.00140 0.00154
Tl11 0.00008 -0.00154 -0.00202
Tl12 0.00024 0.00112 -0.00212
Tl13 0.00002 0.00069 -0.00046
Tl14 -0.00011 -0.00106 0.00233
Tl15 -0.00265 -0.00373 -0.00052
Tl16 -0.00032 0.00172 0.00033

Br11 moved by 0.00006 0.00004 0.01500; energy -267913.693502
Cl1 0.00018 0.00022 -0.00077
Cl2 -0.00005 -0.00131 -0.00067
Cl3 -0.00050 0.00026 0.00168
Cl4 -0.00023 -0.00043 0.00088
Sc1 -0.00407 0.01441 0.01817
Sc2 0.00058 0.00037 -0.00182
Fe1 0.00002 -0.00091 -0.00221
Fe2 -0.00019 0.00003 -0.00287
Br1 -0.00010 0.00014 0.00099
Br2 -0.00327 0.00087 0.00464
Br3 -0.00013 0.00013 0.00206
Br4 0.00677 0.00552 0.00998
Br5 -0.00005 0.00392 0.00273
Br6 0.00042 0.00001 0.00071
Br7 0.00038 -0.00052 0.00036
Br8 -0.00016 0.00025 0.00086
Br9 -0.00016 -0.00010 0.00059
Br10 0.00024 -0.00094 0.00381
Br11 0.00333 -0.02560 -0.04667
Br12 0.00000 0.00114 -0.00029
Br13 -0.00040 -0.00023 0.00040
Br14 -0.00056 0.00026 0.00116
Br15 0.00040 -0.00044 0.00138
Br16 -0.00165 0.00004 -0.00298
Br17 0.00091 0.00055 0.00112
Br18 0.00029 0.00032 0.00040
Br19 -0.00087 -0.00091 -0.00029
Br20 0.00099 0.00045 -0.00304
Br21 -0.00131 -0.00005 0.00090
Br22 0.00013 0.00206 -0.00049
Br23 0.00039 0.00023 0.00177
Br24 0.00017 0.00103 0.00039
Tl1 -0.00009 -0.00158 0.00110
Tl2 -0.00052 -0.00265 0.00598
Tl3 0.00016 0.00099 -0.00168
Tl4 0.00001 -0.00029 -0.00101
Tl5 -0.00026 -0.00015 -0.00097
Tl6 0.00010 0.00061 -0.00250
Tl7 0.00145 0.00099 0.00435
Tl8 0.00006 -0.00011 0.00148
Tl9 0.00024 0.00021 -0.00115
Tl10 -0.00034 -0.00016 -0.00021
Tl11 -0.00044 0.00054 0.00240
Tl12 0.00006 -0.00061 0.00022
Tl13 -0.00009 0.00082 -0.00112
Tl14 0.00008 -0.00076 -0.00121
Tl15 -0.00175 0.00162 0.00065
Tl16 -0.00017 -0.00017 0.00082

Br11 moved by -0.00006 -0.00004 -0.01500; energy -267913.693505
Cl1 -0.00051 0.00031 0.00174
Cl2 0.00112 0.00014 0.00006
Cl3 0.00152 0.00097 -0.00084
Cl4 -0.00030 -0.00091 0.00133
Sc1 0.00237 -0.01463 -0.01750
Sc2 -0.00026 0.00051 -0.00552
Fe1 0.00016 0.00034 0.00089
Fe2 -0.00063 -0.00109 0.00175
Br1 0.00083 -0.00045 -0.00031
Br2 0.00358 -0.00040 -0.00627
Br3 -0.00125 -0.00112 -0.00048
Br4 -0.00656 -0.00483 -0.01043
Br5 0.00011 -0.00322 -0.00305
Br6 0.00093 0.00095 0.00145
Br7 -0.00012 0.00009 -0.00154
Br8 -0.00017 0.00085 -0.00123
Br9 -0.00022 -0.00030 0.00016
Br10 -0.00018 0.00017 -0.00266
Br11 -0.00345 0.02464 0.04596
Br12 -0.00009 0.00077 0.00125
Br13 0.00008 -0.00069 -0.00110
Br14 0.00016 0.00025 -0.00097
Br15 -0.00134 0.00098 -0.00031
Br16 0.00209 0.00013 0.00475
Br17 0.00037 0.00027 -0.00141
Br18 -0.00005 0.00004 -0.00137
Br19 -0.00042 -0.00137 0.00181
Br20 -0.00041 0.00043 0.00313
Br21 0.00118 -0.00194 0.00046
Br22 -0.00003 -0.00300 0.00076
Br23 -0.00015 -0.00052 -0.00338
Br24 -0.00014 -0.00015 -0.00176
Tl1 0.00059 0.00102 -0.00046
Tl2 0.00029 0.00246 -0.00480
Tl3 -0.00011 0.00067 0.00166
Tl4 0.00016 -0.00055 0.00114
Tl5 -0.00017 -0.00019 0.00006
Tl6 0.00002 0.00090 0.00022
Tl7 -0.00119 -0.00141 -0.00385
Tl8 0.00054 0.00077 -0.00112
Tl9 0.00031 -0.00089 0.00258
Tl10 -0.00057 0.00082 0.00177
Tl11 0.00030 -0.00075 -0.00178
Tl12 0.00047 -0.00063 -0.00149
Tl13 0.00060 -0.00058 0.00100
Tl14 -0.00012 0.00011 0.00300
Tl15 0.00101 -0.00042 -0.00296
Tl16 -0.00036 0.00146 -0.00030

Br12 moved by 0.01500 0.00003 0.00001; energy -267913.693695
Cl1 0.00000 0.00544 0.00096
Cl2 0.00165 0.00087 0.00141
Cl3 0.00048 0.00032 -0.00001
Cl4 0.00184 -0.00164 -0.00407
Sc1 -0.00082 0.00009 -0.00010
Sc2 0.00544 -0.00062 -0.00442
Fe1 0.00005 -0.00040 -0.00070
Fe2 -0.00051 -0.00034 -0.00026
Br1 0.00048 -0.00013 0.00043
Br2 0.00017 0.00005 -0.00076
Br3 -0.00079 -0.00062 0.00109
Br4 0.00054 0.00082 -0.00016
Br5 0.00100 -0.00091 0.00090
Br6 0.00113 0.00034 0.00110
Br7 0.00013 -0.00019 -0.00060
Br8 -0.00019 0.00056 -0.00027
Br9 -0.00024 0.00003 0.00032
Br10 0.00003 -0.00045 0.00060
Br11 0.00002 -0.00015 0.00011
Br12 -0.02086 0.00293 0.00613
Br13 -0.00016 -0.00042 -0.00040
Br14 -0.00014 0.00019 0.00003
Br15 -0.00020 0.00007 0.00023
Br16 0.00021 -0.00017 0.00096
Br17 0.00060 0.00034 -0.00023
Br18 0.00010 0.00018 -0.00053
Br19 0.00347 -0.00555 0.00001
Br20 0.00016 0.00013 -0.00014
Br21 0.00001 -0.00150 0.00061
Br22 0.00121 -0.00006 -0.00093
Br23 0.00009 -0.00031 -0.00087
Br24 -0.00009 0.00053 -0.00170
Tl1 0.00073 0.00127 -0.00117
Tl2 -0.00045 -0.00002 0.00044
Tl3 0.00002 0.00089 0.00000
Tl4 0.00010 -0.00044 0.00033
Tl5 -0.00021 -0.00025 -0.00015
Tl6 0.00005 0.00086 -0.00117
Tl7 0.00048 -0.00025 0.00014
Tl8 0.00429 -0.00154 0.00197
Tl9 0.00030 -0.00040 0.00078
Tl10 -0.00009 0.00045 0.00066
Tl11 -0.00030 -0.00022 0.00033
Tl12 0.00081 -0.00090 -0.00130
Tl13 0.00000 0.00033 -0.00003
Tl14 -0.00007 -0.00022 0.00082
Tl15 -0.00047 0.00077 -0.00109
Tl16 -0.00002 0.00027 0.00072

Br12 moved by -0.01500 -0.00003 -0.00001; energy -267913.693698
Cl1 -0.00038 -0.00495 0.00003
Cl2 -0.00060 -0.00199 -0.00198
Cl3 0.00053 0.00091 0.00085
Cl4 -0.00231 0.00033 0.00635
Sc1 -0.00065 -0.00136 0.00029
Sc2 -0.00513 0.00146 -0.00298
Fe1 0.00013 -0.00017 -0.00063
Fe2 -0.00031 -0.00070 -0.00087
Br1 0.00025 -0.00017 0.00027
Br2 0.00023 0.00038 -0.00097
Br3 -0.00059 -0.00037 0.00049
Br4 -0.00050 -0.00029 -0.00051
Br5 -0.00093 0.00160 -0.00119
Br6 0.00023 0.00055 0.00103
Br7 0.00013 -0.00024 -0.00058
Br8 -0.00015 0.00054 -0.00010
Br9 -0.00014 -0.00043 0.00043
Br10 0.00004 -0.00034 0.00065
Br11 -0.00007 0.00000 0.00003
Br12 0.02036 -0.00100 -0.00527
Br13 -0.00017 -0.00050 -0.00030
Br14 -0.00027 0.00031 0.00017
Br15 -0.00073 0.00047 0.00083
Br16 0.00016 0.00041 0.00080
Br17 0.00068 0.00047 -0.00005
Br18 0.00013 0.00018 -0.00044
Br19 -0.00475 0.00339 0.00153
Br20 0.00042 0.00079 0.00022
Br21 -0.00016 -0.00049 0.00074
Br22 -0.00108 -0.00082 0.00113
Br23 0.00014 0.00001 -0.00073
Br24 0.00011 0.00034 0.00034
Tl1 -0.00022 -0.00187 0.00181
Tl2 0.00023 0.00007 0.00040
Tl3 0.00002 0.00077 -0.00004
Tl4 0.00006 -0.00040 -0.00021
Tl5 -0.00022 -0.00009 -0.00075
Tl6 0.00007 0.00065 -0.00111
Tl7 -0.00025 -0.00013 0.00036
Tl8 -0.00330 0.00216 -0.00156
Tl9 0.00025 -0.00027 0.00065
Tl10 -0.00081 0.00020 0.00089
Tl11 0.00015 0.00010 0.00035
Tl12 -0.00028 -0.00036 0.00004
Tl13 0.00051 -0.00009 -0.00009
Tl14 0.00003 -0.00043 0.00096
Tl15 -0.00038 0.00038 -0.00110
Tl16 -0.00051 0.00101 -0.00019

Br12 moved by 0.00026 0.01500 0.00000; energy -267913.693407
Cl1 0.00452 0.01276 -0.00060
Cl2 0.00439 -0.00131 0.00253
Cl3 0.00045 0.00154 0.00151
Cl4 -0.00253 -0.00360 0.00476
Sc1 -0.00040 -0.00331 0.00061
Sc2 -0.00035 0.02809 0.01290
Fe1 0.00008 0.00040 -0.00088
Fe2 -0.00026 -0.00144 -0.00156
Br1 0.00014 -0.00022 -0.00021
Br2 0.00047 0.00151 -0.00128
Br3 -0.00067 -0.00045 0.00040
Br4 0.00063 0.00301 -0.00028
Br5 -0.00109 0.00200 -0.00184
Br6 -0.00097 0.00645 0.00486
Br7 0.00028 -0.00018 -0.00026
Br8 -0.00017 0.00038 -0.00001
Br9 0.00000 -0.00122 0.00053
Br10 0.00008 0.00013 0.00059
Br11 -0.00016 0.00145 0.00025
Br12 0.00179 -0.06053 -0.01752
Br13 -0.00032 -0.00062 -0.00011
Br14 -0.00037 0.00060 0.00025
Br15 -0.00134 0.00115 0.00173
Br16 -0.00002 0.00345 0.00066
Br17 0.00080 0.00088 0.00007
Br18 0.00025 -0.00016 -0.00018
Br19 -0.00727 0.00471 0.00013
Br20 0.00043 0.00091 -0.00050
Br21 -0.00016 0.00005 0.00035
Br22 -0.00024 -0.00175 0.00002
Br23 0.00015 0.00081 -0.00014
Br24 -0.00042 0.00096 -0.00332
Tl1 0.00113 0.00136 0.00024
Tl2 -0.00042 -0.00231 -0.00088
Tl3 0.00008 0.00048 -0.00024
Tl4 0.00018 -0.00006 0.00007
Tl5 -0.00011 0.00048 -0.00088
Tl6 0.00003 0.00016 -0.00093
Tl7 0.00046 -0.00285 0.00034
Tl8 0.00155 0.00428 0.00207
Tl9 0.00017 -0.00189 0.00033
Tl10 -0.00034 0.00174 0.00051
Tl11 -0.00026 -0.00030 0.00164
Tl12 0.00106 -0.00089 -0.00203
Tl13 0.00045 0.00011 -0.00122
Tl14 -0.00010 -0.00106 0.00136
Tl15 -0.00048 -0.00072 -0.00121
Tl16 -0.00116 0.00503 -0.00260

Br12 moved by -0.00026 -0.01500 0.00000; energy -267913.693388
Cl1 -0.00471 -0.01193 0.00157
Cl2 -0.00328 0.00011 -0.00313
Cl3 0.00056 -0.00032 -0.00068
Cl4 0.00201 0.00220 -0.00261
Sc1 -0.00107 0.00201 -0.00041
Sc2 0.00050 -0.02553 -0.01869
Fe1 0.00010 -0.00097 -0.00045
Fe2 -0.00055 0.00040 0.00043
Br1 0.00058 -0.00008 0.00090
Br2 -0.00007 -0.00108 -0.00046
Br3 -0.00071 -0.00055 0.00119
Br4 -0.00061 -0.00250 -0.00039
Br5 0.00117 -0.00129 0.00154
Br6 0.00230 -0.00544 -0.00266
Br7 -0.00003 -0.00026 -0.00092
Br8 -0.00016 0.00073 -0.00035
Br9 -0.00038 0.00083 0.00022
Br10 -0.00001 -0.00091 0.00067
Br11 0.00012 -0.00160 -0.00011
Br12 -0.00166 0.06061 0.01694
Br13 -0.00001 -0.00031 -0.00059
Br14 -0.00004 -0.00010 -0.00005
Br15 0.00041 -0.00062 -0.00067
Br16 0.00040 -0.00334 0.00109
Br17 0.00048 -0.00007 -0.00034
Br18 -0.00001 0.00053 -0.00078
Br19 0.00587 -0.00692 0.00139
Br20 0.00016 0.00003 0.00057
Br21 0.00001 -0.00206 0.00100
Br22 0.00033 0.00086 0.00026
Br23 0.00008 -0.00112 -0.00146
Br24 0.00045 -0.00009 0.00199
Tl1 -0.00071 -0.00205 0.00049
Tl2 0.00019 0.00236 0.00172
Tl3 -0.00004 0.00119 0.00020
Tl4 -0.00002 -0.00079 0.00005
Tl5 -0.00032 -0.00083 -0.00003
Tl6 0.00009 0.00135 -0.00135
Tl7 -0.00022 0.00247 0.00018
Tl8 -0.00096 -0.00364 -0.00169
Tl9 0.00038 0.00121 0.00108
Tl10 -0.00056 -0.00109 0.00105
Tl11 0.00012 0.00020 -0.00095
Tl12 -0.00053 -0.00039 0.00076
Tl13 0.00007 0.00014 0.00110
Tl14 0.00007 0.00041 0.00042
Tl15 -0.00036 0.00187 -0.00098
Tl16 0.00058 -0.00363 0.00294

Br12 moved by 0.00006 0.00004 0.01500; energy -267913.693513
Cl1 0.00100 0.00096 -0.00334
Cl2 0.00510 0.00133 0.00355
Cl3 0.00052 0.00150 0.00182
Cl4 -0.00660 0.00124 0.01253
Sc1 -0.00010 -0.00121 0.00318
Sc2 -0.00061 0.01380 0.01511
Fe1 0.00030 -0.00040 -0.00308
Fe2 -0.00029 -0.00119 -0.00221
Br1 0.00066 -0.00050 0.00210
Br2 0.00028 0.00057 -0.00142
Br3 -0.00107 -0.00097 0.00226
Br4 -0.00084 -0.00069 -0.00084
Br5 0.00110 -0.00145 0.00021
Br6 -0.00064 0.00557 0.00431
Br7 0.00043 -0.00042 0.00041
Br8 -0.00011 0.00035 0.00054
Br9 -0.00014 -0.00044 0.00129
Br10 0.00005 -0.00031 0.00086
Br11 0.00002 0.00011 -0.00069
Br12 0.00576 -0.01709 -0.04568
Br13 -0.00058 -0.00030 0.00073
Br14 -0.00038 0.00039 0.00067
Br15 -0.00136 0.00114 0.00210
Br16 -0.00018 0.00151 -0.00022
Br17 0.00083 0.00059 0.00063
Br18 0.00034 0.00027 0.00070
Br19 -0.00255 -0.00029 -0.00191
Br20 0.00043 0.00087 -0.00136
Br21 0.00018 -0.00400 -0.00015
Br22 -0.00101 -0.00104 0.00047
Br23 -0.00001 0.00042 -0.00016
Br24 0.00002 0.00026 0.00060
Tl1 -0.00150 -0.00194 0.00445
Tl2 -0.00017 -0.00084 0.00086
Tl3 0.00007 0.00109 -0.00112
Tl4 0.00005 -0.00037 -0.00109
Tl5 -0.00025 -0.00013 -0.00160
Tl6 0.00005 0.00094 -0.00175
Tl7 0.00013 -0.00080 0.00184
Tl8 0.00132 0.00197 0.00421
Tl9 0.00018 -0.00089 -0.00013
Tl10 -0.00076 0.00106 -0.00106
Tl11 -0.00028 0.00064 0.00138
Tl12 0.00024 -0.00078 0.00004
Tl13 0.00046 -0.00092 -0.00200
Tl14 0.00007 -0.00027 0.00017
Tl15 -0.00068 0.00039 -0.00079
Tl16 0.00055 0.00028 0.00359

Br12 moved by -0.00006 -0.00004 -0.01500; energy -267913.693502
Cl1 -0.00136 -0.00056 0.00432
Cl2 -0.00396 -0.00244 -0.00409
Cl3 0.00049 -0.00029 -0.00100
Cl4 0.00588 -0.00248 -0.01005
Sc1 -0.00137 -0.00010 -0.00300
Sc2 0.00083 -0.01169 -0.02183
Fe1 -0.00012 -0.00017 0.00178
Fe2 -0.00053 0.00016 0.00110
Br1 0.00005 0.00020 -0.00144
Br2 0.00012 -0.00014 -0.00032
Br3 -0.00030 -0.00001 -0.00070
Br4 0.00087 0.00123 0.00017
Br5 -0.00103 0.00216 -0.00052
Br6 0.00199 -0.00462 -0.00212
Br7 -0.00018 -0.00001 -0.00160
Br8 -0.00023 0.00075 -0.00092
Br9 -0.00024 0.00005 -0.00054
Br10 0.00003 -0.00047 0.00039
Br11 -0.00006 -0.00025 0.00084
Br12 -0.00560 0.01784 0.04591
Br13 0.00026 -0.00063 -0.00143
Br14 -0.00002 0.00011 -0.00048
Br15 0.00045 -0.00062 -0.00106
Br16 0.00055 -0.00126 0.00201
Br17 0.00045 0.00023 -0.00092
Br18 -0.00010 0.00010 -0.00167
Br19 0.00131 -0.00209 0.00342
Br20 0.00017 0.00009 0.00146
Br21 -0.00034 0.00208 0.00152
Br22 0.00115 0.00015 -0.00021
Br23 0.00025 -0.00071 -0.00145
Br24 0.00001 0.00062 -0.00200
Tl1 0.00192 0.00120 -0.00373
Tl2 -0.00005 0.00089 0.00001
Tl3 -0.00002 0.00055 0.00110
Tl4 0.00011 -0.00047 0.00122
Tl5 -0.00018 -0.00021 0.00070
Tl6 0.00007 0.00056 -0.00053
Tl7 0.00011 0.00042 -0.00134
Tl8 -0.00071 -0.00130 -0.00389
Tl9 0.00037 0.00020 0.00157
Tl10 -0.00015 -0.00039 0.00263
Tl11 0.00013 -0.00076 -0.00072
Tl12 0.00033 -0.00054 -0.00139
Tl13 0.00005 0.00115 0.00188
Tl14 -0.00011 -0.00039 0.00163
Tl15 -0.00016 0.00075 -0.00142
Tl16 -0.00114 0.00116 -0.00328

Br13 moved by 0.01500 0.00003 0.00001; energy -267913.693385
Cl1 0.00002 0.00039 -0.00015
Cl2 0.00031 -0.00071 -0.00064
Cl3 0.00028 0.00067 0.00048
Cl4 0.00018 -0.00137 0.00037
Sc1 -0.00077 -0.00069 0.00028
Sc2 0.00017 0.00062 -0.00235
Fe1 0.02580 -0.00420 -0.01610
Fe2 -0.00001 -0.00026 -0.00056
Br1 0.00361 -0.00117 -0.00090
Br2 0.00014 0.00034 -0.00086
Br3 -0.00253 -0.00317 -0.00321
Br4 0.00001 0.00029 -0.00035
Br5 -0.00006 0.00048 0.00001
Br6 0.00192 0.00119 -0.00028
Br7 0.00813 -0.01076 0.00140
Br8 -0.00013 0.00040 0.00010
Br9 0.00158 0.00327 -0.00415
Br10 -0.00006 -0.00036 0.00127
Br11 -0.00001 -0.00019 -0.00017
Br12 -0.00004 0.00079 0.00006
Br13 -0.06162 0.00815 0.01638
Br14 0.00019 0.00071 0.00011
Br15 -0.00055 -0.00100 0.00077
Br16 0.00023 0.00019 0.00077
Br17 0.00026 0.00055 -0.00018
Br18 0.02086 0.00447 0.00213
Br19 -0.00078 -0.00107 0.00035
Br20 0.00023 0.00045 -0.00009
Br21 -0.00010 -0.00139 0.00026
Br22 -0.00003 0.00033 0.00127
Br23 0.00013 0.00013 -0.00039
Br24 0.00007 0.00035 -0.00063
Tl1 0.00023 -0.00009 0.00029
Tl2 -0.00008 -0.00032 0.00079
Tl3 -0.00001 0.00052 -0.00080
Tl4 -0.00011 -0.00100 0.00001
Tl5 0.00120 -0.00253 0.00104
Tl6 -0.00001 0.00172 -0.00097
Tl7 0.00017 -0.00029 0.00073
Tl8 0.00031 0.00052 0.00036
Tl9 0.00024 -0.00008 0.00017
Tl10 0.00156 0.00335 0.00302
Tl11 0.00001 0.00006 0.00125
Tl12 0.00068 -0.00075 -0.00042
Tl13 -0.00064 0.00044 -0.00158
Tl14 -0.00003 -0.00045 0.00091
Tl15 -0.00062 0.00086 -0.00114
Tl16 -0.00037 0.00059 0.00136

Br13 moved by -0.01500 -0.00003 -0.00001; energy -267913.693379
Cl1 -0.00036 0.00010 0.00112
Cl2 0.00077 -0.00046 0.00005
Cl3 0.00073 0.00056 0.00036
Cl4 -0.00070 0.00001 0.00185
Sc1 -0.00070 -0.00061 -0.00009
Sc2 0.00013 0.00029 -0.00502
Fe1 -0.02765 0.00413 0.01641
Fe2 -0.00081 -0.00080 -0.00056
Br1 -0.00289 0.00088 0.00162
Br2 0.00026 0.00009 -0.00087
Br3 0.00120 0.00215 0.00474
Br4 0.00002 0.00024 -0.00031
Br5 0.00011 0.00025 -0.00032
Br6 -0.00054 -0.00022 0.00244
Br7 -0.00800 0.01055 -0.00260
Br8 -0.00020 0.00072 -0.00048
Br9 -0.00197 -0.00371 0.00495
Br10 0.00013 -0.00042 -0.00002
Br11 -0.00003 0.00005 0.00031
Br12 -0.00005 0.00110 0.00090
Br13 0.06353 -0.00947 -0.01863
Br14 -0.00060 -0.00021 0.00009
Br15 -0.00039 0.00154 0.00029
Br16 0.00014 0.00004 0.00100
Br17 0.00102 0.00027 -0.00010
Br18 -0.02084 -0.00434 -0.00314
Br19 -0.00049 -0.00124 0.00117
Br20 0.00037 0.00050 0.00017
Br21 -0.00006 -0.00058 0.00110
Br22 0.00014 -0.00123 -0.00101
Br23 0.00010 -0.00041 -0.00121
Br24 -0.00002 0.00057 -0.00075
Tl1 0.00027 -0.00048 0.00032
Tl2 -0.00014 0.00036 0.00006
Tl3 0.00007 0.00114 0.00078
Tl4 0.00026 0.00017 0.00011
Tl5 -0.00161 0.00214 -0.00186
Tl6 0.00013 -0.00022 -0.00132
Tl7 0.00007 -0.00010 -0.00023
Tl8 0.00030 0.00013 -0.00001
Tl9 0.00030 -0.00062 0.00126
Tl10 -0.00249 -0.00277 -0.00152
Tl11 -0.00016 -0.00018 -0.00056
Tl12 -0.00015 -0.00050 -0.00083
Tl13 0.00120 -0.00018 0.00140
Tl14 -0.00001 -0.00021 0.00087
Tl15 -0.00023 0.00027 -0.00105
Tl16 -0.00017 0.00070 -0.00083

Br13 moved by 0.00026 0.01500 0.00000; energy -267913.693616
Cl1 -0.00029 -0.00001 0.00065
Cl2 0.00048 -0.00107 -0.00021
Cl3 0.00051 0.00091 0.00040
Cl4 0.00050 -0.00191 0.00178
Sc1 -0.00078 -0.00159 -0.00034
Sc2 0.00027 0.00136 -0.00414
Fe1 -0.00405 0.00763 0.00301
Fe2 -0.00042 -0.00272 -0.00031
Br1 0.00024 -0.00063 0.00086
Br2 0.00034 0.00050 -0.00096
Br3 -0.00195 0.00221 0.00864
Br4 -0.00004 0.00059 -0.00035
Br5 -0.00035 0.00133 0.00073
Br6 0.00087 0.00034 0.00079
Br7 -0.00942 0.00762 -0.00101
Br8 -0.00043 0.00321 -0.00159
Br9 0.00141 -0.00015 -0.00208
Br10 0.00005 0.00095 0.00138
Br11 -0.00007 0.00027 0.00030
Br12 -0.00001 0.00079 0.00063
Br13 0.00766 -0.03099 -0.00879
Br14 -0.00021 0.00195 0.00016
Br15 -0.00031 0.00141 0.00054
Br16 0.00024 0.00026 0.00103
Br17 0.00046 0.00170 -0.00017
Br18 0.00352 -0.00019 -0.00072
Br19 -0.00058 -0.00142 0.00091
Br20 0.00025 0.00064 0.00025
Br21 -0.00023 -0.00087 0.00121
Br22 0.00017 -0.00122 -0.00106
Br23 0.00017 -0.00014 -0.00144
Br24 0.00133 0.00270 -0.00108
Tl1 0.00008 -0.00060 -0.00025
Tl2 -0.00008 0.00011 0.00074
Tl3 0.00104 0.00150 0.00082
Tl4 -0.00008 -0.00117 0.00035
Tl5 -0.00215 0.00302 -0.00310
Tl6 0.00008 0.00002 -0.00174
Tl7 0.00011 -0.00034 0.00005
Tl8 0.00031 0.00044 0.00010
Tl9 0.00012 -0.00146 0.00135
Tl10 0.00072 0.00379 0.00443
Tl11 -0.00031 0.00018 -0.00034
Tl12 0.00014 -0.00085 -0.00049
Tl13 0.00122 0.00169 -0.00056
Tl14 -0.00007 -0.00122 0.00114
Tl15 -0.00044 0.00005 -0.00128
Tl16 -0.00010 0.00140 -0.00023

Br13 moved by -0.00026 -0.01500 0.00000; energy -267913.693630
Cl1 -0.00005 0.00051 0.00032
Cl2 0.00061 -0.00009 -0.00040
Cl3 0.00049 0.00033 0.00044
Cl4 -0.00104 0.00059 0.00043
Sc1 -0.00069 0.00031 0.00054
Sc2 0.00003 -0.00047 -0.00323
Fe1 0.00423 -0.00827 -0.00433
Fe2 -0.00039 0.00166 -0.00084
Br1 0.00050 0.00031 -0.00019
Br2 0.00006 -0.00007 -0.00077
Br3 0.00055 -0.00323 -0.00701
Br4 0.00007 -0.00006 -0.00032
Br5 0.00040 -0.00062 -0.00106
Br6 0.00047 0.00062 0.00139
Br7 0.00948 -0.00796 -0.00017
Br8 0.00010 -0.00219 0.00126
Br9 -0.00180 -0.00023 0.00284
Br10 0.00002 -0.00172 -0.00011
Br11 0.00003 -0.00042 -0.00016
Br12 -0.00008 0.00111 0.00032
Br13 -0.00787 0.03004 0.00804
Br14 -0.00018 -0.00143 0.00004
Br15 -0.00062 -0.00086 0.00053
Br16 0.00013 -0.00002 0.00073
Br17 0.00080 -0.00088 -0.00011
Br18 -0.00325 0.00062 -0.00023
Br19 -0.00070 -0.00088 0.00061
Br20 0.00034 0.00031 -0.00018
Br21 0.00007 -0.00112 0.00014
Br22 -0.00007 0.00033 0.00131
Br23 0.00006 -0.00016 -0.00017
Br24 -0.00131 -0.00183 -0.00028
Tl1 0.00042 0.00004 0.00087
Tl2 -0.00014 -0.00007 0.00010
Tl3 -0.00091 0.00034 -0.00080
Tl4 0.00024 0.00031 -0.00023
Tl5 0.00178 -0.00340 0.00229
Tl6 0.00003 0.00150 -0.00055
Tl7 0.00013 -0.00005 0.00045
Tl8 0.00030 0.00020 0.00026
Tl9 0.00043 0.00079 0.00008
Tl10 -0.00171 -0.00327 -0.00308
Tl11 0.00016 -0.00029 0.00103
Tl12 0.00039 -0.00041 -0.00075
Tl13 -0.00071 -0.00147 0.00043
Tl14 0.00003 0.00057 0.00065
Tl15 -0.00041 0.00109 -0.00091
Tl16 -0.00044 -0.00012 0.00078

Br13 moved by 0.00006 0.00004 0.01500; energy -267913.693505
Cl1 -0.00054 -0.00004 0.00172
Cl2 0.00084 -0.00066 0.00093
Cl3 0.00054 0.00059 0.00009
Cl4 -0.00015 -0.00100 0.00295
Sc1 -0.00074 -0.00135 -0.00138
Sc2 -0.00003 0.00092 -0.00678
Fe1 -0.01484 0.00277 0.01804
Fe2 0.00008 -0.00058 0.00106
Br1 -0.00069 0.00082 0.00123
Br2 0.00025 0.00022 -0.00059
Br3 -0.00264 0.00850 0.01374
Br4 0.00008 0.00045 -0.00008
Br5 -0.00048 0.00143 0.00120
Br6 -0.00042 -0.00019 0.00257
Br7 0.00017 0.00033 -0.00425
Br8 -0.00027 0.00093 -0.00124
Br9 -0.00258 -0.00331 0.00498
Br10 0.00003 -0.00017 0.00027
Br11 -0.00019 0.00032 0.00081
Br12 -0.00010 0.00119 0.00155
Br13 0.01756 -0.00921 -0.04597
Br14 -0.00017 0.00039 -0.00046
Br15 -0.00071 -0.00178 0.00041
Br16 0.00032 0.00004 0.00157
Br17 0.00054 0.00050 -0.00077
Br18 -0.00178 -0.00047 -0.00465
Br19 -0.00027 -0.00132 0.00175
Br20 0.00025 0.00044 0.00087
Br21 -0.00021 -0.00031 0.00145
Br22 -0.00026 -0.00013 0.00234
Br23 0.00017 -0.00051 -0.00156
Br24 0.00207 0.00349 -0.00146
Tl1 0.00006 -0.00078 -0.00071
Tl2 -0.00008 0.00042 -0.00025
Tl3 0.00022 0.00139 0.00259
Tl4 0.00003 -0.00009 0.00174
Tl5 0.00385 -0.00397 0.00694
Tl6 0.00040 -0.00049 -0.00036
Tl7 0.00004 -0.00022 -0.00079
Tl8 0.00041 0.00035 -0.00137
Tl9 0.00036 -0.00070 0.00122
Tl10 -0.00056 0.00170 0.00422
Tl11 -0.00048 -0.00066 -0.00107
Tl12 0.00034 0.00005 -0.00171
Tl13 0.00027 0.00041 0.00096
Tl14 -0.00013 -0.00081 0.00145
Tl15 -0.00048 0.00050 -0.00168
Tl16 -0.00012 0.00063 -0.00153

Br13 moved by -0.00006 -0.00004 -0.01500; energy -267913.693521
Cl1 0.00021 0.00054 -0.00076
Cl2 0.00024 -0.00051 -0.00156
Cl3 0.00047 0.00064 0.00075
Cl4 -0.00038 -0.00033 -0.00075
Sc1 -0.00073 0.00008 0.00159
Sc2 0.00034 -0.00003 -0.00057
Fe1 0.01394 -0.00314 -0.01891
Fe2 -0.00089 -0.00046 -0.00217
Br1 0.00142 -0.00112 -0.00054
Br2 0.00015 0.00021 -0.00115
Br3 0.00118 -0.00925 -0.01184
Br4 -0.00005 0.00008 -0.00059
Br5 0.00054 -0.00072 -0.00153
Br6 0.00178 0.00115 -0.00041
Br7 0.00018 -0.00085 0.00309
Br8 -0.00007 0.00018 0.00087
Br9 0.00214 0.00285 -0.00415
Br10 0.00004 -0.00062 0.00097
Br11 0.00015 -0.00047 -0.00068
Br12 0.00001 0.00071 -0.00061
Br13 -0.01705 0.00831 0.04422
Br14 -0.00024 0.00010 0.00066
Br15 -0.00023 0.00230 0.00065
Br16 0.00005 0.00020 0.00019
Br17 0.00074 0.00031 0.00049
Br18 0.00208 0.00088 0.00374
Br19 -0.00101 -0.00098 -0.00024
Br20 0.00034 0.00051 -0.00080
Br21 0.00005 -0.00167 -0.00010
Br22 0.00036 -0.00076 -0.00210
Br23 0.00007 0.00022 -0.00003
Br24 -0.00208 -0.00266 0.00010
Tl1 0.00044 0.00022 0.00133
Tl2 -0.00014 -0.00039 0.00109
Tl3 -0.00017 0.00032 -0.00264
Tl4 0.00013 -0.00075 -0.00163
Tl5 -0.00405 0.00337 -0.00751
Tl6 -0.00027 0.00200 -0.00191
Tl7 0.00020 -0.00017 0.00130
Tl8 0.00019 0.00030 0.00175
Tl9 0.00019 0.00003 0.00020
Tl10 -0.00039 -0.00119 -0.00281
Tl11 0.00033 0.00055 0.00176
Tl12 0.00019 -0.00130 0.00047
Tl13 0.00029 -0.00016 -0.00114
Tl14 0.00009 0.00017 0.00032
Tl15 -0.00037 0.00065 -0.00051
Tl16 -0.00042 0.00065 0.00208

Br14 moved by 0.01500 0.00003 0.00001; energy -267913.693343
Cl1 -0.00008 0.00027 0.00033
Cl2 0.00054 -0.00068 -0.00037
Cl3 0.00411 0.00017 -0.00102
Cl4 -0.00018 -0.00079 0.00109
Sc1 -0.00082 -0.00102 0.00067
Sc2 0.00007 0.00080 -0.00332
Fe1 -0.00019 -0.00029 -0.00083
Fe2 0.02048 -0.00966 -0.01354
Br1 0.00004 -0.00031 0.00037
Br2 0.00080 0.00073 -0.00140
Br3 0.00024 -0.00143 0.00076
Br4 -0.00019 0.00043 -0.00042
Br5 0.00011 0.00020 0.00013
Br6 0.00075 -0.00004 0.00062
Br7 0.00044 -0.00062 -0.00041
Br8 0.00511 -0.00782 0.00198
Br9 0.00029 0.00060 0.00123
Br10 0.00271 0.00500 -0.00752
Br11 0.00007 -0.00002 -0.00029
Br12 0.00002 0.00078 0.00030
Br13 0.00023 -0.00048 -0.00032
Br14 -0.06730 0.00578 0.01664
Br15 -0.00181 -0.00215 -0.00212
Br16 0.00010 0.00014 0.00058
Br17 0.02950 0.00382 0.00387
Br18 0.00006 0.00150 -0.00088
Br19 -0.00074 -0.00122 0.00068
Br20 0.00034 0.00056 -0.00030
Br21 -0.00052 -0.00103 0.00209
Br22 0.00000 -0.00051 0.00015
Br23 0.00018 0.00037 -0.00032
Br24 0.00096 0.00168 -0.00221
Tl1 0.00023 -0.00030 0.00074
Tl2 -0.00012 0.00001 0.00067
Tl3 0.00176 0.00271 -0.00034
Tl4 0.00083 0.00424 -0.00051
Tl5 0.00006 0.00060 -0.00053
Tl6 0.00127 -0.00065 -0.00031
Tl7 0.00012 -0.00040 0.00029
Tl8 0.00034 0.00047 0.00031
Tl9 -0.00084 -0.00044 0.00132
Tl10 -0.00104 0.00035 0.00062
Tl11 0.00002 -0.00062 0.00051
Tl12 0.00011 -0.00008 -0.00017
Tl13 0.00048 0.00005 0.00006
Tl14 0.00169 -0.00142 0.00178
Tl15 -0.00002 -0.00002 -0.00069
Tl16 -0.00019 0.00074 0.00006

Br14 moved by -0.01500 -0.00003 -0.00001; energy -267913.693340
Cl1 -0.00026 0.00023 0.00064
Cl2 0.00055 -0.00048 -0.00023
Cl3 -0.00311 0.00107 0.00187
Cl4 -0.00036 -0.00055 0.00112
Sc1 -0.00065 -0.00027 -0.00048
Sc2 0.00024 0.00010 -0.00405
Fe1 0.00037 -0.00029 -0.00049
Fe2 -0.02292 0.00946 0.01375
Br1 0.00068 0.00000 0.00031
Br2 -0.00039 -0.00029 -0.00034
Br3 -0.00160 0.00044 0.00081
Br4 0.00022 0.00010 -0.00025
Br5 -0.00006 0.00051 -0.00045
Br6 0.00060 0.00099 0.00155
Br7 -0.00017 0.00017 -0.00078
Br8 -0.00549 0.00905 -0.00238
Br9 -0.00067 -0.00099 -0.00048
Br10 -0.00261 -0.00583 0.00884
Br11 -0.00012 -0.00013 0.00043
Br12 -0.00011 0.00112 0.00066
Br13 -0.00055 -0.00044 -0.00038
Br14 0.06875 -0.00607 -0.01769
Br15 0.00091 0.00266 0.00316
Br16 0.00027 0.00010 0.00119
Br17 -0.02855 -0.00316 -0.00426
Br18 0.00018 -0.00112 -0.00009
Br19 -0.00053 -0.00108 0.00084
Br20 0.00026 0.00039 0.00038
Br21 0.00036 -0.00095 -0.00072
Br22 0.00010 -0.00039 0.00011
Br23 0.00007 -0.00064 -0.00125
Br24 -0.00094 -0.00079 0.00083
Tl1 0.00027 -0.00026 -0.00013
Tl2 -0.00010 0.00003 0.00017
Tl3 -0.00175 -0.00116 0.00033
Tl4 -0.00063 -0.00493 0.00066
Tl5 -0.00048 -0.00095 -0.00037
Tl6 -0.00109 0.00209 -0.00191
Tl7 0.00012 0.00000 0.00021
Tl8 0.00026 0.00018 0.00005
Tl9 0.00141 -0.00025 0.00010
Tl10 0.00014 0.00032 0.00094
Tl11 -0.00017 0.00051 0.00018
Tl12 0.00041 -0.00118 -0.00108
Tl13 0.00004 0.00018 -0.00019
Tl14 -0.00178 0.00080 -0.00010
Tl15 -0.00082 0.00116 -0.00150
Tl16 -0.00034 0.00055 0.00048

Br14 moved by 0.00026 0.01500 0.00000; energy -267913.693533
Cl1 -0.00007 0.00047 0.00050
Cl2 0.00053 -0.00032 -0.00042
Cl3 -0.00058 0.00019 0.00143
Cl4 -0.00037 -0.00033 0.00099
Sc1 -0.00071 0.00014 -0.00011
Sc2 0.00021 -0.00028 -0.00371
Fe1 -0.00093 -0.00344 -0.00090
Fe2 -0.00704 0.01117 0.00451
Br1 0.00018 0.00077 0.00022
Br2 -0.00026 -0.00031 -0.00067
Br3 -0.00013 0.00213 -0.00020
Br4 0.00016 -0.00009 -0.00032
Br5 0.00005 0.00025 -0.00045
Br6 0.00065 0.00091 0.00139
Br7 0.00029 0.00096 -0.00087
Br8 -0.00620 0.00888 -0.00154
Br9 0.00029 0.00245 0.00122
Br10 0.00298 -0.00107 -0.00443
Br11 -0.00009 -0.00038 0.00007
Br12 -0.00010 0.00129 0.00062
Br13 0.00029 0.00121 -0.00021
Br14 0.00463 -0.04290 -0.00324
Br15 -0.00152 0.00399 0.00621
Br16 0.00024 -0.00012 0.00103
Br17 0.00159 -0.00249 -0.00095
Br18 0.00018 0.00276 -0.00078
Br19 -0.00068 -0.00087 0.00077
Br20 0.00029 0.00021 0.00029
Br21 0.00042 -0.00060 -0.00102
Br22 0.00018 0.00009 0.00037
Br23 0.00071 0.00101 0.00175
Br24 0.00052 0.00040 -0.00214
Tl1 0.00025 -0.00025 0.00056
Tl2 -0.00013 -0.00015 -0.00013
Tl3 0.00104 0.00239 0.00121
Tl4 0.00559 0.01119 0.00103
Tl5 -0.00022 -0.00197 -0.00077
Tl6 -0.00239 0.00188 -0.00208
Tl7 0.00015 0.00008 0.00049
Tl8 0.00026 0.00011 0.00009
Tl9 0.00072 0.00012 -0.00018
Tl10 -0.00059 -0.00053 0.00166
Tl11 -0.00002 -0.00044 0.00068
Tl12 0.00052 -0.00092 -0.00148
Tl13 0.00058 -0.00095 -0.00023
Tl14 -0.00069 0.00167 0.00073
Tl15 -0.00049 0.00188 -0.00128
Tl16 -0.00031 -0.00017 0.00030

Br14 moved by -0.00026 -0.01500 0.00000; energy -267913.693528
Cl1 -0.00027 0.00003 0.00047
Cl2 0.00056 -0.00085 -0.00018
Cl3 0.00161 0.00103 -0.00061
Cl4 -0.00016 -0.00101 0.00122
Sc1 -0.00076 -0.00143 0.00031
Sc2 0.00010 0.00118 -0.00365
Fe1 0.00113 0.00287 -0.00043
Fe2 0.00590 -0.01223 -0.00541
Br1 0.00055 -0.00107 0.00047
Br2 0.00067 0.00075 -0.00106
Br3 -0.00127 -0.00314 0.00181
Br4 -0.00012 0.00062 -0.00034
Br5 0.00001 0.00046 0.00013
Br6 0.00070 0.00004 0.00079
Br7 -0.00003 -0.00141 -0.00032
Br8 0.00570 -0.00761 0.00115
Br9 -0.00066 -0.00283 -0.00045
Br10 -0.00290 0.00036 0.00567
Br11 0.00004 0.00024 0.00007
Br12 0.00001 0.00060 0.00034
Br13 -0.00063 -0.00216 -0.00049
Br14 -0.00497 0.04279 0.00307
Br15 0.00056 -0.00344 -0.00508
Br16 0.00013 0.00036 0.00073
Br17 -0.00019 0.00340 0.00071
Br18 0.00005 -0.00238 -0.00019
Br19 -0.00060 -0.00143 0.00075
Br20 0.00031 0.00074 -0.00022
Br21 -0.00059 -0.00137 0.00239
Br22 -0.00008 -0.00098 -0.00011
Br23 -0.00049 -0.00130 -0.00340
Br24 -0.00050 0.00046 0.00078
Tl1 0.00025 -0.00031 0.00004
Tl2 -0.00009 0.00019 0.00098
Tl3 -0.00113 -0.00099 -0.00127
Tl4 -0.00504 -0.01141 -0.00087
Tl5 -0.00021 0.00164 -0.00014
Tl6 0.00261 -0.00043 -0.00012
Tl7 0.00009 -0.00048 0.00001
Tl8 0.00034 0.00054 0.00026
Tl9 -0.00018 -0.00082 0.00160
Tl10 -0.00032 0.00120 -0.00009
Tl11 -0.00012 0.00032 0.00001
Tl12 0.00001 -0.00032 0.00024
Tl13 -0.00007 0.00119 0.00012
Tl14 0.00063 -0.00233 0.00099
Tl15 -0.00034 -0.00075 -0.00090
Tl16 -0.00023 0.00146 0.00022

Br14 moved by 0.00006 0.00004 0.01500; energy -267913.693552
Cl1 -0.00026 0.00025 0.00108
Cl2 0.00056 -0.00055 -0.00009
Cl3 -0.00108 0.00119 0.00124
Cl4 -0.00037 -0.00068 0.00133
Sc1 -0.00047 -0.00057 -0.00234
Sc2 0.00020 0.00013 -0.00455
Fe1 0.00035 -0.00031 0.00068
Fe2 -0.01177 0.00565 0.01533
Br1 0.00042 -0.00020 -0.00003
Br2 -0.00013 0.00034 0.00103
Br3 -0.00017 -0.00171 0.00021
Br4 0.00008 0.00027 0.00039
Br5 0.00007 -0.00010 0.00142
Br6 0.00065 0.00115 0.00172
Br7 -0.00019 0.00032 -0.00146
Br8 0.00056 0.00104 -0.00288
Br9 -0.00036 -0.00029 -0.00008
Br10 -0.00704 -0.00756 0.01244
Br11 -0.00027 0.00013 0.00113
Br12 -0.00012 0.00110 0.00105
Br13 -0.00015 -0.00040 -0.00091
Br14 0.01720 -0.00336 -0.04013
Br15 -0.00181 0.00688 0.00710
Br16 0.00055 0.00002 0.00182
Br17 -0.00056 -0.00034 -0.00446
Br18 0.00004 0.00024 -0.00098
Br19 -0.00058 -0.00114 0.00127
Br20 0.00008 0.00031 0.00108
Br21 -0.00028 -0.00138 0.00181
Br22 0.00015 -0.00045 0.00046
Br23 0.00110 0.00265 0.00162
Br24 -0.00116 -0.00176 0.00086
Tl1 0.00025 -0.00006 -0.00061
Tl2 -0.00002 -0.00046 -0.00060
Tl3 -0.00088 -0.00040 0.00211
Tl4 0.00120 0.00150 0.00178
Tl5 -0.00019 -0.00075 0.00010
Tl6 0.00354 -0.00152 0.00290
Tl7 0.00001 -0.00050 -0.00087
Tl8 0.00038 0.00048 -0.00044
Tl9 0.00030 -0.00048 0.00080
Tl10 -0.00025 0.00114 0.00128
Tl11 -0.00015 0.00073 -0.00040
Tl12 0.00068 -0.00109 -0.00176
Tl13 0.00046 -0.00052 0.00019
Tl14 0.00052 -0.00048 0.00109
Tl15 -0.00081 0.00076 -0.00270
Tl16 -0.00027 0.00080 -0.00002

Br14 moved by -0.00006 -0.00004 -0.01500; energy -267913.693552
Cl1 -0.00008 0.00025 -0.00011
Cl2 0.00053 -0.00061 -0.00050
Cl3 0.00211 0.00004 -0.00039
Cl4 -0.00016 -0.00066 0.00089
Sc1 -0.00101 -0.00071 0.00257
Sc2 0.00011 0.00077 -0.00282
Fe1 -0.00017 -0.00025 -0.00202
Fe2 0.01007 -0.00631 -0.01610
Br1 0.00030 -0.00010 0.00071
Br2 0.00053 0.00009 -0.00280
Br3 -0.00120 0.00073 0.00136
Br4 -0.00004 0.00025 -0.00107
Br5 -0.00002 0.00083 -0.00178
Br6 0.00069 -0.00021 0.00045
Br7 0.00045 -0.00076 0.00028
Br8 -0.00085 0.00000 0.00253
Br9 -0.00002 -0.00011 0.00082
Br10 0.00689 0.00661 -0.01093
Br11 0.00023 -0.00028 -0.00100
Br12 0.00003 0.00080 -0.00010
Br13 -0.00018 -0.00052 0.00022
Br14 -0.01666 0.00371 0.03982
Br15 0.00083 -0.00620 -0.00591
Br16 -0.00019 0.00022 -0.00006
Br17 0.00193 0.00118 0.00426
Br18 0.00019 0.00011 0.00002
Br19 -0.00070 -0.00117 0.00024
Br20 0.00053 0.00064 -0.00102
Br21 0.00013 -0.00059 -0.00049
Br22 -0.00004 -0.00045 -0.00021
Br23 -0.00090 -0.00303 -0.00329
Br24 0.00121 0.00269 -0.00227
Tl1 0.00025 -0.00051 0.00124
Tl2 -0.00020 0.00052 0.00146
Tl3 0.00092 0.00205 -0.00217
Tl4 -0.00106 -0.00238 -0.00171
Tl5 -0.00024 0.00041 -0.00100
Tl6 -0.00329 0.00288 -0.00509
Tl7 0.00023 0.00012 0.00139
Tl8 0.00023 0.00017 0.00081
Tl9 0.00030 -0.00023 0.00057
Tl10 -0.00066 -0.00050 0.00026
Tl11 0.00000 -0.00085 0.00109
Tl12 -0.00015 -0.00016 0.00053
Tl13 0.00006 0.00077 -0.00033
Tl14 -0.00065 -0.00011 0.00055
Tl15 -0.00003 0.00039 0.00053
Tl16 -0.00027 0.00048 0.00057

Br15 moved by 0.01500 0.00003 0.00001; energy -267913.693506
Cl1 -0.00022 0.00004 0.00065
Cl2 0.00046 -0.00064 -0.00024
Cl3 0.01931 0.00353 -0.00048
Cl4 -0.00016 -0.00068 0.00110
Sc1 -0.00038 -0.00073 -0.00063
Sc2 0.00017 0.00105 -0.00368
Fe1 0.00018 -0.00067 -0.00054
Fe2 0.01578 0.01087 0.01107
Br1 0.00028 -0.00015 0.00025
Br2 0.00006 0.00017 -0.00051
Br3 -0.00069 -0.00031 0.00070
Br4 0.00011 0.00023 -0.00004
Br5 -0.00001 0.00050 0.00012
Br6 0.00068 0.00043 0.00125
Br7 0.00014 0.00004 -0.00064
Br8 0.00306 -0.00229 0.00787
Br9 -0.00054 -0.00007 0.00023
Br10 -0.00032 0.00370 -0.00018
Br11 -0.00089 -0.00036 0.00095
Br12 0.00022 0.00008 -0.00042
Br13 -0.00024 -0.00030 -0.00059
Br14 -0.00158 -0.00074 -0.00118
Br15 -0.04539 -0.00833 -0.01694
Br16 0.00060 0.00110 0.00078
Br17 0.00193 0.00155 0.00130
Br18 0.00008 0.00055 -0.00047
Br19 -0.00055 -0.00128 0.00086
Br20 -0.00023 0.00035 0.00042
Br21 0.00051 -0.00344 0.00025
Br22 -0.00038 -0.00007 0.00051
Br23 0.00019 0.00007 -0.00060
Br24 -0.00004 -0.00007 -0.00219
Tl1 0.00015 -0.00050 0.00043
Tl2 -0.00013 0.00011 0.00007
Tl3 0.00023 0.00037 -0.00011
Tl4 0.00036 0.00040 -0.00061
Tl5 0.00026 -0.00226 0.00102
Tl6 -0.00028 0.00024 -0.00025
Tl7 -0.00003 0.00005 -0.00043
Tl8 0.00043 0.00025 0.00010
Tl9 0.00005 -0.00020 0.00034
Tl10 -0.00077 0.00033 0.00062
Tl11 0.00005 -0.00009 0.00062
Tl12 0.00659 -0.00263 -0.00329
Tl13 0.00028 -0.00002 -0.00008
Tl14 0.00024 -0.00034 0.00027
Tl15 0.00082 -0.00104 0.00217
Tl16 -0.00039 0.00123 0.00017

Br15 moved by -0.01500 -0.00003 -0.00001; energy -267913.693515
Cl1 -0.00012 0.00046 0.00032
Cl2 0.00063 -0.00052 -0.00035
Cl3 -0.01857 -0.00248 0.00124
Cl4 -0.00037 -0.00066 0.00112
Sc1 -0.00109 -0.00056 0.00082
Sc2 0.00014 -0.00016 -0.00370
Fe1 0.00000 0.00009 -0.00078
Fe2 -0.01708 -0.01269 -0.01301
Br1 0.00043 -0.00017 0.00043
Br2 0.00034 0.00026 -0.00122
Br3 -0.00068 -0.00068 0.00088
Br4 -0.00008 0.00030 -0.00063
Br5 0.00007 0.00022 -0.00044
Br6 0.00067 0.00052 0.00094
Br7 0.00012 -0.00048 -0.00054
Br8 -0.00335 0.00339 -0.00828
Br9 0.00017 -0.00032 0.00051
Br10 0.00042 -0.00446 0.00142
Br11 0.00083 0.00021 -0.00080
Br12 -0.00031 0.00183 0.00138
Br13 -0.00008 -0.00062 -0.00010
Br14 0.00115 0.00127 0.00141
Br15 0.04537 0.00968 0.01871
Br16 -0.00023 -0.00086 0.00098
Br17 -0.00066 -0.00073 -0.00157
Br18 0.00015 -0.00017 -0.00049
Br19 -0.00073 -0.00102 0.00066
Br20 0.00082 0.00059 -0.00036
Br21 -0.00066 0.00147 0.00110
Br22 0.00048 -0.00083 -0.00027
Br23 0.00005 -0.00037 -0.00100
Br24 0.00007 0.00094 0.00079
Tl1 0.00035 -0.00006 0.00019
Tl2 -0.00009 -0.00006 0.00077
Tl3 -0.00019 0.00128 0.00007
Tl4 -0.00016 -0.00122 0.00069
Tl5 -0.00066 0.00190 -0.00192
Tl6 0.00041 0.00128 -0.00203
Tl7 0.00027 -0.00044 0.00093
Tl8 0.00017 0.00040 0.00026
Tl9 0.00050 -0.00048 0.00108
Tl10 -0.00014 0.00033 0.00093
Tl11 -0.00019 -0.00002 0.00008
Tl12 -0.00631 0.00151 0.00228
Tl13 0.00023 0.00025 -0.00004
Tl14 -0.00028 -0.00031 0.00151
Tl15 -0.00166 0.00214 -0.00432
Tl16 -0.00015 0.00005 0.00037

Br15 moved by 0.00026 0.01500 0.00000; energy -267913.693487
Cl1 -0.00004 0.00068 0.00040
Cl2 0.00050 -0.00042 -0.00026
Cl3 0.00583 -0.00037 -0.00029
Cl4 -0.00026 -0.00056 0.00122
Sc1 -0.00042 0.00060 -0.00013
Sc2 0.00020 -0.00061 -0.00398
Fe1 0.00021 -0.00173 -0.00025
Fe2 0.00952 0.01687 0.00963
Br1 0.00179 0.00253 0.00045
Br2 0.00000 -0.00005 -0.00058
Br3 -0.00043 0.00077 0.00107
Br4 0.00006 -0.00005 -0.00020
Br5 0.00001 0.00002 -0.00008
Br6 0.00068 0.00104 0.00125
Br7 -0.00004 0.00078 -0.00088
Br8 -0.00106 -0.00201 -0.00204
Br9 -0.00052 0.00024 0.00002
Br10 0.00296 0.01117 0.00014
Br11 0.00067 -0.00006 -0.00063
Br12 -0.00024 0.00182 0.00134
Br13 -0.00145 0.00071 -0.00241
Br14 -0.00263 0.00397 0.00656
Br15 -0.00980 -0.04848 -0.00566
Br16 -0.00068 -0.00131 0.00089
Br17 0.00198 0.00164 0.00154
Br18 0.00043 0.00019 -0.00105
Br19 -0.00074 -0.00076 0.00078
Br20 0.00010 -0.00066 0.00096
Br21 -0.00036 0.00179 0.00069
Br22 0.00001 0.00082 0.00094
Br23 0.00029 0.00035 -0.00041
Br24 -0.00024 -0.00023 -0.00124
Tl1 0.00022 0.00002 0.00014
Tl2 -0.00010 -0.00031 0.00034
Tl3 0.00015 -0.00098 -0.00019
Tl4 0.00031 0.00142 0.00043
Tl5 -0.00167 0.00523 -0.00193
Tl6 -0.00008 -0.00092 -0.00097
Tl7 0.00026 -0.00048 0.00092
Tl8 0.00024 0.00023 -0.00040
Tl9 0.00026 -0.00057 -0.00008
Tl10 -0.00047 0.00080 0.00119
Tl11 -0.00019 -0.00173 0.00050
Tl12 -0.00080 0.00130 -0.00089
Tl13 0.00022 -0.00054 0.00019
Tl14 -0.00006 0.00033 0.00012
Tl15 -0.00438 0.00818 -0.00702
Tl16 -0.00029 -0.00068 -0.00014

Br15 moved by -0.00026 -0.01500 0.00000; energy -267913.693476
Cl1 -0.00030 -0.00019 0.00057
Cl2 0.00058 -0.00075 -0.00034
Cl3 -0.00479 0.00165 0.00115
Cl4 -0.00026 -0.00078 0.00100
Sc1 -0.00106 -0.00189 0.00033
Sc2 0.00011 0.00151 -0.00339
Fe1 -0.00002 0.00115 -0.00106
Fe2 -0.01113 -0.01847 -0.01164
Br1 -0.00103 -0.00279 0.00024
Br2 0.00040 0.00049 -0.00115
Br3 -0.00095 -0.00174 0.00050
Br4 -0.00002 0.00058 -0.00046
Br5 0.00004 0.00069 -0.00025
Br6 0.00067 -0.00008 0.00093
Br7 0.00030 -0.00120 -0.00031
Br8 0.00075 0.00307 0.00174
Br9 0.00014 -0.00063 0.00073
Br10 -0.00302 -0.01229 0.00111
Br11 -0.00071 -0.00008 0.00077
Br12 0.00015 0.00008 -0.00039
Br13 0.00110 -0.00162 0.00167
Br14 0.00224 -0.00350 -0.00646
Br15 0.00962 0.04969 0.00746
Br16 0.00105 0.00154 0.00088
Br17 -0.00071 -0.00083 -0.00182
Br18 -0.00019 0.00016 0.00008
Br19 -0.00054 -0.00155 0.00074
Br20 0.00050 0.00161 -0.00090
Br21 0.00020 -0.00374 0.00066
Br22 0.00008 -0.00169 -0.00066
Br23 -0.00005 -0.00064 -0.00120
Br24 0.00026 0.00110 -0.00011
Tl1 0.00028 -0.00058 0.00047
Tl2 -0.00012 0.00035 0.00051
Tl3 -0.00011 0.00261 0.00017
Tl4 -0.00014 -0.00224 -0.00032
Tl5 0.00117 -0.00520 0.00088
Tl6 0.00020 0.00240 -0.00130
Tl7 -0.00002 0.00009 -0.00042
Tl8 0.00036 0.00043 0.00076
Tl9 0.00028 -0.00012 0.00151
Tl10 -0.00043 -0.00012 0.00036
Tl11 0.00004 0.00161 0.00017
Tl12 0.00131 -0.00252 -0.00033
Tl13 0.00029 0.00078 -0.00031
Tl14 0.00002 -0.00099 0.00165
Tl15 0.00373 -0.00730 0.00513
Tl16 -0.00025 0.00196 0.00066

Br15 moved by 0.00006 0.00004 0.01500; energy -267913.693474
Cl1 -0.00008 0.00027 0.00083
Cl2 0.00067 -0.00069 0.00051
Cl3 0.00390 0.00031 -0.00350
Cl4 -0.00029 -0.00077 0.00206
Sc1 -0.00076 0.00064 -0.00297
Sc2 0.00019 -0.00038 -0.00536
Fe1 0.00031 -0.00085 0.00057
Fe2 0.00927 0.00996 0.01754
Br1 -0.00004 -0.00049 -0.00017
Br2 -0.00022 -0.00012 0.00057
Br3 -0.00072 -0.00039 0.00017
Br4 0.00042 -0.00001 0.00080
Br5 -0.00008 0.00068 0.00106
Br6 0.00048 0.00091 0.00193
Br7 0.00014 0.00023 -0.00090
Br8 0.00597 -0.00379 0.01324
Br9 -0.00006 0.00058 -0.00095
Br10 -0.00066 0.00091 -0.00230
Br11 -0.00063 -0.00060 0.00092
Br12 -0.00035 0.00216 0.00206
Br13 0.00008 -0.00046 -0.00046
Br14 -0.00285 0.00588 0.00655
Br15 -0.01805 -0.00570 -0.05058
Br16 0.00094 -0.00024 0.00264
Br17 0.00205 0.00211 0.00111
Br18 0.00012 -0.00038 -0.00087
Br19 -0.00063 -0.00100 0.00101
Br20 0.00022 -0.00011 0.00488
Br21 0.00065 -0.00421 -0.00012
Br22 0.00027 0.00090 -0.00020
Br23 0.00036 0.00063 -0.00005
Br24 0.00017 0.00047 0.00166
Tl1 0.00031 -0.00024 -0.00150
Tl2 -0.00014 -0.00006 -0.00057
Tl3 0.00003 -0.00037 0.00046
Tl4 -0.00232 0.00024 0.00363
Tl5 0.00106 -0.00336 0.00249
Tl6 -0.00003 -0.00027 0.00102
Tl7 0.00001 0.00029 -0.00085
Tl8 0.00022 -0.00022 -0.00055
Tl9 0.00031 -0.00095 -0.00074
Tl10 -0.00062 0.00125 -0.00065
Tl11 0.00013 -0.00035 0.00093
Tl12 -0.00272 0.00047 0.00117
Tl13 0.00034 -0.00007 -0.00060
Tl14 -0.00002 -0.00073 -0.00127
Tl15 0.00286 -0.00234 0.00449
Tl16 -0.00024 0.00026 0.00090

Br15 moved by -0.00006 -0.00004 -0.01500; energy -267913.693454
Cl1 -0.00026 0.00023 0.00015
Cl2 0.00041 -0.00047 -0.00110
Cl3 -0.00283 0.00096 0.00436
Cl4 -0.00024 -0.00057 0.00016
Sc1 -0.00071 -0.00190 0.00315
Sc2 0.00012 0.00127 -0.00202
Fe1 -0.00013 0.00028 -0.00190
Fe2 -0.01094 -0.01190 -0.01933
Br1 0.00075 0.00016 0.00085
Br2 0.00061 0.00055 -0.00230
Br3 -0.00065 -0.00060 0.00141
Br4 -0.00038 0.00054 -0.00147
Br5 0.00013 0.00004 -0.00138
Br6 0.00086 0.00005 0.00026
Br7 0.00012 -0.00067 -0.00028
Br8 -0.00653 0.00499 -0.01396
Br9 -0.00032 -0.00098 0.00169
Br10 0.00074 -0.00163 0.00355
Br11 0.00059 0.00045 -0.00078
Br12 0.00026 -0.00025 -0.00110
Br13 -0.00040 -0.00047 -0.00021
Br14 0.00249 -0.00551 -0.00647
Br15 0.01793 0.00710 0.05254
Br16 -0.00057 0.00048 -0.00087
Br17 -0.00077 -0.00129 -0.00139
Br18 0.00011 0.00074 -0.00008
Br19 -0.00065 -0.00130 0.00051
Br20 0.00038 0.00106 -0.00463
Br21 -0.00080 0.00219 0.00146
Br22 -0.00016 -0.00178 0.00045
Br23 -0.00012 -0.00093 -0.00155
Br24 -0.00015 0.00040 -0.00303
Tl1 0.00019 -0.00032 0.00211
Tl2 -0.00008 0.00011 0.00141
Tl3 0.00001 0.00203 -0.00050
Tl4 0.00264 -0.00105 -0.00370
Tl5 -0.00150 0.00310 -0.00338
Tl6 0.00015 0.00177 -0.00329
Tl7 0.00023 -0.00068 0.00134
Tl8 0.00039 0.00086 0.00091
Tl9 0.00023 0.00027 0.00217
Tl10 -0.00029 -0.00060 0.00220
Tl11 -0.00027 0.00024 -0.00023
Tl12 0.00310 -0.00165 -0.00232
Tl13 0.00017 0.00031 0.00047
Tl14 -0.00001 0.00008 0.00305
Tl15 -0.00358 0.00330 -0.00655
Tl16 -0.00029 0.00102 -0.00035

Br16 moved by 0.01500 0.00003 0.00001; energy -267913.693333
Cl1 -0.00052 0.00036 0.00042
Cl2 0.00029 -0.00056 -0.00032
Cl3 0.00027 0.00056 0.00081
Cl4 -0.00039 -0.00173 0.00095
Sc1 0.03319 -0.00444 0.02076
Sc2 0.00053 0.00075 -0.00361
Fe1 0.00006 -0.00028 -0.00087
Fe2 -0.00039 -0.00040 -0.00178
Br1 0.00034 -0.00014 0.00037
Br2 -0.00120 -0.00208 0.00241
Br3 -0.00075 -0.00040 0.00081
Br4 0.00717 -0.00263 0.00312
Br5 0.00114 0.00369 0.00366
Br6 0.00061 0.00049 0.00050
Br7 0.00017 -0.00028 -0.00034
Br8 -0.00017 0.00045 0.00025
Br9 -0.00022 -0.00017 0.00033
Br10 0.00139 0.00025 0.00206
Br11 0.00652 -0.00861 -0.00181
Br12 -0.00002 0.00073 0.00011
Br13 -0.00012 -0.00041 -0.00021
Br14 -0.00029 0.00031 0.00047
Br15 -0.00006 -0.00060 0.00129
Br16 -0.06969 0.00885 -0.02460
Br17 0.00077 0.00050 0.00046
Br18 0.00007 0.00016 -0.00031
Br19 -0.00018 -0.00069 0.00069
Br20 0.01907 0.00363 -0.00221
Br21 -0.00016 -0.00070 0.00017
Br22 -0.00001 -0.00060 -0.00004
Br23 0.00017 -0.00054 -0.00026
Br24 -0.00008 0.00120 -0.00162
Tl1 0.00124 -0.00218 0.00002
Tl2 -0.00017 0.00105 0.00021
Tl3 0.00008 0.00074 -0.00052
Tl4 0.00009 -0.00026 -0.00019
Tl5 -0.00023 0.00005 -0.00048
Tl6 0.00010 0.00040 -0.00153
Tl7 0.00007 -0.00065 0.00120
Tl8 0.00010 -0.00035 0.00027
Tl9 0.00030 -0.00014 -0.00037
Tl10 -0.00007 0.00014 0.00045
Tl11 -0.00010 0.00036 0.00096
Tl12 0.00251 0.00213 -0.00255
Tl13 0.00006 0.00038 -0.00012
Tl14 -0.00011 -0.00036 -0.00034
Tl15 -0.00113 0.00148 0.00106
Tl16 -0.00028 0.00054 0.00031

Br16 moved by -0.01500 -0.00003 -0.00001; energy -267913.693339
Cl1 0.00018 0.00013 0.00055
Cl2 0.00079 -0.00060 -0.00028
Cl3 0.00074 0.00068 0.00005
Cl4 -0.00014 0.00039 0.00127
Sc1 -0.03241 0.00269 -0.01880
Sc2 -0.00022 0.00016 -0.00375
Fe1 0.00012 -0.00028 -0.00046
Fe2 -0.00042 -0.00066 0.00065
Br1 0.00038 -0.00017 0.00031
Br2 0.00155 0.00253 -0.00419
Br3 -0.00063 -0.00059 0.00077
Br4 -0.00707 0.00312 -0.00372
Br5 -0.00109 -0.00293 -0.00395
Br6 0.00074 0.00047 0.00168
Br7 0.00009 -0.00017 -0.00084
Br8 -0.00016 0.00065 -0.00062
Br9 -0.00016 -0.00024 0.00043
Br10 -0.00134 -0.00104 -0.00083
Br11 -0.00648 0.00831 0.00194
Br12 -0.00006 0.00114 0.00083
Br13 -0.00021 -0.00051 -0.00049
Br14 -0.00011 0.00020 -0.00027
Br15 -0.00089 0.00116 -0.00022
Br16 0.06779 -0.00823 0.02470
Br17 0.00051 0.00031 -0.00074
Br18 0.00017 0.00020 -0.00065
Br19 -0.00109 -0.00161 0.00083
Br20 -0.01844 -0.00247 0.00224
Br21 0.00001 -0.00129 0.00118
Br22 0.00009 -0.00033 0.00028
Br23 0.00006 0.00024 -0.00134
Br24 0.00011 -0.00032 0.00025
Tl1 -0.00077 0.00164 0.00067
Tl2 -0.00005 -0.00100 0.00064
Tl3 -0.00004 0.00092 0.00049
Tl4 0.00007 -0.00058 0.00030
Tl5 -0.00020 -0.00040 -0.00043
Tl6 0.00001 0.00111 -0.00075
Tl7 0.00015 0.00025 -0.00069
Tl8 0.00050 0.00099 0.00009
Tl9 0.00024 -0.00054 0.00179
Tl10 -0.00083 0.00051 0.00110
Tl11 -0.00004 -0.00046 -0.00027
Tl12 -0.00194 -0.00330 0.00124
Tl13 0.00045 -0.00014 0.00000
Tl14 0.00008 -0.00029 0.00211
Tl15 0.00022 -0.00038 -0.00334
Tl16 -0.00026 0.00075 0.00023

Br16 moved by 0.00026 0.01500 0.00000; energy -267913.693651
Cl1 -0.00029 0.00183 0.00041
Cl2 0.00051 -0.00011 -0.00027
Cl3 0.00047 0.00009 0.00030
Cl4 -0.00007 0.00063 0.00112
Sc1 -0.00561 0.00741 -0.00451
Sc2 0.00022 -0.00237 -0.00396
Fe1 0.00002 -0.00121 -0.00034
Fe2 -0.00037 0.00031 -0.00039
Br1 0.00027 0.00013 0.00037
Br2 -0.00120 0.00189 -0.00677
Br3 -0.00054 -0.00017 0.00090
Br4 0.00020 0.00018 -0.00085
Br5 0.00120 -0.00012 0.00153
Br6 0.00073 0.00185 0.00025
Br7 0.00007 0.00015 -0.00079
Br8 -0.00011 0.00033 -0.00022
Br9 -0.00045 0.00079 -0.00041
Br10 0.00050 -0.00044 0.00123
Br11 -0.00755 0.00538 0.00001
Br12 -0.00034 0.00440 0.00187
Br13 -0.00009 -0.00032 -0.00043
Br14 -0.00018 0.00001 0.00000
Br15 0.00053 -0.00120 0.00018
Br16 0.00757 -0.02697 0.00861
Br17 0.00055 0.00017 -0.00015
Br18 0.00004 0.00035 -0.00065
Br19 -0.00055 0.00074 0.00078
Br20 0.00213 -0.00023 0.00030
Br21 -0.00009 -0.00087 0.00130
Br22 0.00129 0.00172 0.00042
Br23 -0.00006 -0.00005 -0.00136
Br24 0.00016 -0.00040 0.00067
Tl1 -0.00111 0.00275 0.00184
Tl2 -0.00004 -0.00073 0.00112
Tl3 0.00001 0.00065 0.00013
Tl4 0.00006 -0.00031 0.00004
Tl5 -0.00037 -0.00039 0.00006
Tl6 0.00010 0.00076 -0.00156
Tl7 0.00075 0.00043 -0.00061
Tl8 0.00006 -0.00076 -0.00006
Tl9 0.00004 -0.00005 0.00137
Tl10 -0.00057 0.00005 0.00051
Tl11 -0.00019 -0.00136 -0.00035
Tl12 0.00111 0.00261 -0.00328
Tl13 0.00022 -0.00046 0.00015
Tl14 0.00018 0.00049 0.00126
Tl15 0.00101 0.00281 0.00006
Tl16 -0.00024 -0.00040 0.00017

Br16 moved by -0.00026 -0.01500 0.00000; energy -267913.693648
Cl1 -0.00004 -0.00134 0.00056
Cl2 0.00058 -0.00106 -0.00033
Cl3 0.00054 0.00113 0.00054
Cl4 -0.00047 -0.00198 0.00110
Sc1 0.00405 -0.00861 0.00467
Sc2 0.00009 0.00328 -0.00343
Fe1 0.00017 0.00063 -0.00098
Fe2 -0.00044 -0.00135 -0.00074
Br1 0.00045 -0.00044 0.00032
Br2 0.00162 -0.00143 0.00508
Br3 -0.00084 -0.00081 0.00068
Br4 -0.00023 0.00038 0.00013
Br5 -0.00113 0.00082 -0.00185
Br6 0.00062 -0.00090 0.00196
Br7 0.00019 -0.00058 -0.00040
Br8 -0.00023 0.00077 -0.00015
Br9 0.00006 -0.00118 0.00115
Br10 -0.00043 -0.00034 0.00003
Br11 0.00767 -0.00560 0.00014
Br12 0.00025 -0.00239 -0.00088
Br13 -0.00024 -0.00060 -0.00027
Br14 -0.00022 0.00049 0.00019
Br15 -0.00145 0.00172 0.00088
Br16 -0.00717 0.02714 -0.00681
Br17 0.00073 0.00064 -0.00014
Br18 0.00020 0.00002 -0.00031
Br19 -0.00074 -0.00307 0.00074
Br20 -0.00154 0.00112 -0.00022
Br21 -0.00006 -0.00109 0.00005
Br22 -0.00118 -0.00261 -0.00016
Br23 0.00029 -0.00024 -0.00025
Br24 -0.00013 0.00127 -0.00204
Tl1 0.00156 -0.00327 -0.00114
Tl2 -0.00017 0.00076 -0.00029
Tl3 0.00004 0.00101 -0.00016
Tl4 0.00010 -0.00053 0.00009
Tl5 -0.00006 0.00004 -0.00096
Tl6 0.00002 0.00074 -0.00072
Tl7 -0.00058 -0.00102 0.00117
Tl8 0.00055 0.00142 0.00041
Tl9 0.00051 -0.00065 0.00006
Tl10 -0.00034 0.00061 0.00105
Tl11 0.00004 0.00123 0.00104
Tl12 -0.00051 -0.00373 0.00186
Tl13 0.00030 0.00069 -0.00028
Tl14 -0.00022 -0.00115 0.00053
Tl15 -0.00186 -0.00165 -0.00229
Tl16 -0.00029 0.00168 0.00037

Br16 moved by 0.00006 0.00004 0.01500; energy -267913.693537
Cl1 0.00000 0.00020 -0.00025
Cl2 0.00053 -0.00055 -0.00054
Cl3 0.00017 0.00072 0.00163
Cl4 0.00005 0.00117 0.00099
Sc1 0.01858 -0.00310 0.02066
Sc2 -0.00029 0.00034 -0.00201
Fe1 0.00011 0.00036 -0.00194
Fe2 -0.00028 -0.00085 -0.00334
Br1 0.00028 -0.00027 0.00056
Br2 0.00237 -0.00716 0.00922
Br3 -0.00073 -0.00046 0.00107
Br4 0.00305 -0.00209 0.00285
Br5 0.00142 0.00282 0.00304
Br6 0.00060 0.00025 0.00082
Br7 0.00032 -0.00060 0.00015
Br8 -0.00014 0.00035 0.00087
Br9 0.00017 -0.00125 0.00155
Br10 0.00141 0.00020 0.00238
Br11 -0.00023 -0.00051 -0.00379
Br12 0.00003 0.00073 -0.00064
Br13 -0.00028 -0.00031 0.00034
Br14 -0.00051 0.00041 0.00104
Br15 -0.00056 0.00026 0.00229
Br16 -0.02514 0.00825 -0.04288
Br17 0.00095 0.00060 0.00105
Br18 0.00019 0.00026 0.00035
Br19 -0.00067 -0.00126 0.00006
Br20 0.00173 0.00097 -0.00427
Br21 -0.00032 -0.00053 -0.00023
Br22 -0.00180 -0.00298 -0.00083
Br23 0.00031 -0.00094 0.00012
Br24 0.00036 0.00010 0.00154
Tl1 -0.00246 0.00269 0.00588
Tl2 -0.00051 0.00141 0.00134
Tl3 0.00012 0.00085 -0.00110
Tl4 0.00000 -0.00039 -0.00148
Tl5 -0.00004 0.00033 -0.00134
Tl6 0.00006 0.00035 -0.00187
Tl7 0.00009 -0.00060 0.00326
Tl8 0.00029 -0.00011 0.00197
Tl9 0.00068 0.00030 -0.00095
Tl10 -0.00053 -0.00045 -0.00051
Tl11 -0.00016 0.00022 0.00092
Tl12 0.00066 -0.00173 0.00250
Tl13 0.00027 0.00026 -0.00076
Tl14 -0.00018 -0.00035 -0.00130
Tl15 0.00022 0.00110 0.00080
Tl16 -0.00022 0.00102 0.00078

Br16 moved by -0.00006 -0.00004 -0.01500; energy -267913.693514
Cl1 -0.00035 0.00031 0.00123
Cl2 0.00055 -0.00060 -0.00006
Cl3 0.00085 0.00052 -0.00081
Cl4 -0.00058 -0.00250 0.00122
Sc1 -0.01892 0.00163 -0.02007
Sc2 0.00059 0.00054 -0.00534
Fe1 0.00007 -0.00094 0.00062
Fe2 -0.00054 -0.00020 0.00223
Br1 0.00044 -0.00003 0.00012
Br2 -0.00188 0.00741 -0.01071
Br3 -0.00064 -0.00052 0.00051
Br4 -0.00304 0.00262 -0.00350
Br5 -0.00133 -0.00208 -0.00332
Br6 0.00075 0.00071 0.00134
Br7 -0.00006 0.00017 -0.00133
Br8 -0.00019 0.00076 -0.00125
Br9 -0.00055 0.00086 -0.00081
Br10 -0.00136 -0.00099 -0.00115
Br11 0.00010 0.00044 0.00396
Br12 -0.00012 0.00115 0.00159
Br13 -0.00005 -0.00061 -0.00104
Br14 0.00010 0.00009 -0.00085
Br15 -0.00037 0.00027 -0.00123
Br16 0.02462 -0.00798 0.04385
Br17 0.00033 0.00022 -0.00134
Br18 0.00005 0.00011 -0.00132
Br19 -0.00061 -0.00103 0.00146
Br20 -0.00118 -0.00005 0.00440
Br21 0.00016 -0.00146 0.00160
Br22 0.00193 0.00212 0.00110
Br23 -0.00008 0.00064 -0.00173
Br24 -0.00033 0.00077 -0.00292
Tl1 0.00279 -0.00304 -0.00498
Tl2 0.00028 -0.00137 -0.00048
Tl3 -0.00007 0.00080 0.00108
Tl4 0.00016 -0.00045 0.00161
Tl5 -0.00039 -0.00068 0.00044
Tl6 0.00006 0.00117 -0.00041
Tl7 0.00014 0.00015 -0.00278
Tl8 0.00031 0.00077 -0.00161
Tl9 -0.00013 -0.00099 0.00239
Tl10 -0.00037 0.00111 0.00207
Tl11 0.00001 -0.00035 -0.00025
Tl12 -0.00008 0.00061 -0.00389
Tl13 0.00024 -0.00002 0.00064
Tl14 0.00014 -0.00031 0.00308
Tl15 -0.00115 0.00000 -0.00308
Tl16 -0.00032 0.00026 -0.00026

Br17 moved by 0.01500 0.00003 0.00001; energy -267913.693427
Cl1 -0.00026 0.00031 0.00060
Cl2 0.00048 -0.00041 -0.00034
Cl3 -0.00160 -0.00057 -0.00124
Cl4 -0.00031 -0.00051 0.00103
Sc1 -0.00085 -0.00003 -0.00047
Sc2 0.00024 -0.00013 -0.00400
Fe1 0.00055 -0.00102 -0.00016
Fe2 0.01356 0.01019 0.01422
Br1 0.00117 0.00031 0.00081
Br2 -0.00019 -0.00011 -0.00054
Br3 -0.00095 -0.00037 0.00084
Br4 0.00060 -0.00028 0.00004
Br5 -0.00006 0.00037 -0.00060
Br6 0.00062 0.00126 0.00161
Br7 0.00146 0.00197 -0.00097
Br8 0.00064 0.00666 -0.00109
Br9 -0.00026 -0.00001 0.00026
Br10 0.00268 -0.00271 0.00515
Br11 -0.00008 -0.00008 0.00034
Br12 -0.00008 0.00111 0.00067
Br13 -0.00054 -0.00062 -0.00045
Br14 0.02900 0.00070 -0.00119
Br15 0.00083 0.00159 0.00194
Br16 0.00032 0.00003 0.00119
Br17 -0.05728 -0.01721 -0.01497
Br18 0.00009 0.00043 -0.00051
Br19 -0.00055 -0.00101 0.00084
Br20 0.00026 0.00029 0.00034
Br21 0.00007 -0.00047 -0.00158
Br22 0.00003 -0.00040 0.00033
Br23 0.00216 -0.00069 -0.00269
Br24 0.00091 -0.00066 0.00006
Tl1 0.00034 -0.00015 0.00009
Tl2 -0.00011 -0.00008 0.00018
Tl3 0.00317 -0.00276 0.00083
Tl4 -0.00056 -0.00019 0.00075
Tl5 -0.00036 -0.00084 -0.00055
Tl6 0.00280 0.00267 -0.00330
Tl7 0.00015 -0.00001 0.00028
Tl8 0.00027 0.00020 0.00004
Tl9 0.00072 0.00043 0.00394
Tl10 -0.00012 0.00032 0.00113
Tl11 -0.00022 0.00011 0.00009
Tl12 0.00059 -0.00079 -0.00110
Tl13 0.00002 -0.00014 0.00015
Tl14 0.00193 0.00168 -0.00050
Tl15 -0.00100 0.00130 -0.00155
Tl16 -0.00028 0.00031 0.00006

Br17 moved by -0.01500 -0.00003 -0.00001; energy -267913.693412
Cl1 -0.00008 0.00019 0.00037
Cl2 0.00061 -0.00075 -0.00026
Cl3 0.00262 0.00176 0.00201
Cl4 -0.00023 -0.00083 0.00119
Sc1 -0.00062 -0.00126 0.00067
Sc2 0.00006 0.00103 -0.00337
Fe1 -0.00037 0.00044 -0.00117
Fe2 -0.01388 -0.01057 -0.01445
Br1 -0.00045 -0.00062 -0.00013
Br2 0.00059 0.00054 -0.00120
Br3 -0.00042 -0.00062 0.00074
Br4 -0.00058 0.00081 -0.00072
Br5 0.00012 0.00034 0.00028
Br6 0.00073 -0.00032 0.00056
Br7 -0.00121 -0.00245 -0.00020
Br8 -0.00101 -0.00556 0.00071
Br9 -0.00012 -0.00039 0.00049
Br10 -0.00262 0.00191 -0.00387
Br11 0.00004 -0.00006 -0.00020
Br12 -0.00001 0.00079 0.00028
Br13 0.00021 -0.00030 -0.00025
Br14 -0.02907 -0.00005 0.00153
Br15 -0.00176 -0.00106 -0.00087
Br16 0.00005 0.00021 0.00057
Br17 0.05774 0.01755 0.01378
Br18 0.00015 -0.00006 -0.00046
Br19 -0.00073 -0.00129 0.00068
Br20 0.00034 0.00065 -0.00027
Br21 -0.00023 -0.00151 0.00295
Br22 0.00008 -0.00050 -0.00008
Br23 -0.00196 0.00038 0.00109
Br24 -0.00089 0.00155 -0.00144
Tl1 0.00016 -0.00041 0.00052
Tl2 -0.00012 0.00012 0.00066
Tl3 -0.00303 0.00422 -0.00083
Tl4 0.00070 -0.00065 -0.00063
Tl5 -0.00007 0.00050 -0.00035
Tl6 -0.00274 -0.00124 0.00113
Tl7 0.00009 -0.00038 0.00022
Tl8 0.00033 0.00045 0.00032
Tl9 -0.00020 -0.00114 -0.00262
Tl10 -0.00078 0.00034 0.00042
Tl11 0.00008 -0.00023 0.00060
Tl12 -0.00005 -0.00046 -0.00014
Tl13 0.00050 0.00037 -0.00028
Tl14 -0.00191 -0.00226 0.00216
Tl15 0.00015 -0.00016 -0.00064
Tl16 -0.00026 0.00097 0.00048

Br17 moved by 0.00026 0.01500 0.00000; energy -267913.693542
Cl1 -0.00014 0.00043 0.00054
Cl2 0.00057 -0.00027 -0.00031
Cl3 -0.00208 0.00408 0.00978
Cl4 -0.00040 -0.00024 0.00108
Sc1 -0.00077 0.00024 -0.00028
Sc2 0.00018 -0.00043 -0.00397
Fe1 0.00083 -0.00264 -0.00030
Fe2 0.00815 0.01334 0.00958
Br1 -0.00041 0.00235 -0.00068
Br2 -0.00017 -0.00031 -0.00060
Br3 -0.00063 -0.00037 0.00063
Br4 0.00053 -0.00037 -0.00029
Br5 -0.00008 0.00035 -0.00063
Br6 0.00051 0.00106 0.00163
Br7 0.00062 0.00341 -0.00060
Br8 0.00633 0.01541 -0.00044
Br9 -0.00031 0.00091 0.00010
Br10 -0.00042 -0.00294 -0.00039
Br11 -0.00010 -0.00039 0.00022
Br12 -0.00011 0.00143 0.00066
Br13 -0.00003 0.00082 -0.00026
Br14 0.00378 -0.00278 -0.00071
Br15 0.00069 0.00150 0.00224
Br16 0.00028 -0.00012 0.00108
Br17 -0.01806 -0.04138 -0.01602
Br18 0.00030 0.00147 -0.00040
Br19 -0.00059 -0.00090 0.00078
Br20 0.00030 0.00019 0.00032
Br21 0.00005 -0.00058 -0.00172
Br22 0.00029 0.00009 0.00040
Br23 -0.00087 0.00084 0.00139
Br24 -0.00020 0.00093 -0.00223
Tl1 0.00023 -0.00028 0.00064
Tl2 -0.00020 -0.00005 -0.00021
Tl3 -0.00281 0.00451 0.00067
Tl4 0.00044 -0.00148 0.00044
Tl5 -0.00064 -0.00223 -0.00090
Tl6 0.00361 0.00288 -0.00300
Tl7 0.00014 0.00021 0.00047
Tl8 0.00025 0.00001 0.00005
Tl9 0.00082 0.00045 0.00181
Tl10 -0.00032 -0.00064 0.00116
Tl11 -0.00025 -0.00011 0.00055
Tl12 0.00021 -0.00148 -0.00159
Tl13 0.00031 -0.00096 -0.00067
Tl14 0.00092 0.00193 0.00092
Tl15 -0.00057 0.00215 -0.00150
Tl16 -0.00020 -0.00004 0.00059

Br17 moved by -0.00026 -0.01500 0.00000; energy -267913.693531
Cl1 -0.00020 0.00007 0.00044
Cl2 0.00051 -0.00089 -0.00029
Cl3 0.00309 -0.00287 -0.00886
Cl4 -0.00013 -0.00110 0.00114
Sc1 -0.00070 -0.00153 0.00047
Sc2 0.00013 0.00133 -0.00340
Fe1 -0.00066 0.00208 -0.00103
Fe2 -0.00839 -0.01412 -0.01001
Br1 0.00115 -0.00267 0.00138
Br2 0.00057 0.00075 -0.00113
Br3 -0.00075 -0.00060 0.00095
Br4 -0.00050 0.00091 -0.00038
Br5 0.00013 0.00037 0.00031
Br6 0.00084 -0.00010 0.00055
Br7 -0.00040 -0.00397 -0.00060
Br8 -0.00646 -0.01388 0.00010
Br9 -0.00007 -0.00132 0.00065
Br10 0.00047 0.00218 0.00161
Br11 0.00006 0.00025 -0.00008
Br12 0.00002 0.00047 0.00029
Br13 -0.00030 -0.00175 -0.00044
Br14 -0.00424 0.00322 0.00087
Br15 -0.00164 -0.00098 -0.00119
Br16 0.00009 0.00036 0.00069
Br17 0.01855 0.04189 0.01498
Br18 -0.00007 -0.00111 -0.00057
Br19 -0.00069 -0.00140 0.00074
Br20 0.00030 0.00076 -0.00024
Br21 -0.00021 -0.00140 0.00309
Br22 -0.00018 -0.00099 -0.00014
Br23 0.00111 -0.00113 -0.00302
Br24 0.00021 -0.00006 0.00086
Tl1 0.00028 -0.00028 -0.00004
Tl2 -0.00002 0.00009 0.00106
Tl3 0.00307 -0.00311 -0.00067
Tl4 -0.00032 0.00072 -0.00030
Tl5 0.00021 0.00189 -0.00002
Tl6 -0.00357 -0.00142 0.00083
Tl7 0.00010 -0.00060 0.00003
Tl8 0.00035 0.00065 0.00031
Tl9 -0.00028 -0.00115 -0.00041
Tl10 -0.00058 0.00131 0.00040
Tl11 0.00011 -0.00002 0.00013
Tl12 0.00032 0.00023 0.00035
Tl13 0.00020 0.00120 0.00056
Tl14 -0.00091 -0.00257 0.00078
Tl15 -0.00027 -0.00101 -0.00069
Tl16 -0.00034 0.00133 -0.00006

Br17 moved by 0.00006 0.00004 0.01500; energy -267913.693426
Cl1 -0.00029 0.00021 0.00134
Cl2 0.00055 -0.00048 -0.00001
Cl3 -0.00310 0.00935 0.01299
Cl4 -0.00041 -0.00064 0.00141
Sc1 -0.00131 -0.00042 -0.00281
Sc2 0.00019 -0.00010 -0.00504
Fe1 0.00025 -0.00085 0.00134
Fe2 0.01177 0.00978 0.02199
Br1 0.00037 -0.00106 -0.00025
Br2 -0.00013 0.00007 0.00008
Br3 -0.00061 -0.00075 0.00009
Br4 0.00050 0.00004 0.00166
Br5 0.00028 -0.00001 0.00133
Br6 0.00050 0.00163 0.00224
Br7 0.00068 0.00184 -0.00167
Br8 -0.00031 0.00218 -0.00359
Br9 -0.00030 0.00012 -0.00014
Br10 0.00465 -0.00308 0.00804
Br11 -0.00029 0.00019 0.00133
Br12 -0.00014 0.00116 0.00125
Br13 -0.00020 -0.00048 -0.00098
Br14 0.00396 -0.00068 -0.00432
Br15 0.00098 0.00194 0.00179
Br16 0.00078 0.00010 0.00208
Br17 -0.01436 -0.01541 -0.05672
Br18 0.00002 0.00046 -0.00113
Br19 -0.00053 -0.00118 0.00140
Br20 0.00006 0.00029 0.00129
Br21 0.00013 -0.00193 0.00351
Br22 0.00025 -0.00033 0.00044
Br23 -0.00099 0.00357 0.00132
Br24 -0.00046 -0.00178 0.00003
Tl1 0.00044 0.00010 -0.00080
Tl2 -0.00023 -0.00054 -0.00096
Tl3 0.00148 -0.00063 0.00280
Tl4 -0.00018 -0.00007 0.00252
Tl5 -0.00012 -0.00066 0.00006
Tl6 -0.00581 -0.00205 0.00532
Tl7 0.00006 -0.00065 -0.00143
Tl8 0.00037 0.00044 -0.00056
Tl9 0.00272 0.00013 0.00440
Tl10 -0.00014 0.00114 0.00134
Tl11 0.00014 0.00072 -0.00040
Tl12 0.00005 -0.00153 -0.00200
Tl13 0.00036 -0.00094 0.00022
Tl14 -0.00073 -0.00049 0.00218
Tl15 -0.00058 0.00032 -0.00289
Tl16 -0.00033 0.00098 -0.00008

Br17 moved by -0.00006 -0.00004 -0.01500; energy -267913.693436
Cl1 -0.00005 0.00028 -0.00037
Cl2 0.00054 -0.00069 -0.00059
Cl3 0.00403 -0.00788 -0.01185
Cl4 -0.00012 -0.00070 0.00081
Sc1 -0.00015 -0.00086 0.00303
Sc2 0.00012 0.00101 -0.00233
Fe1 -0.00007 0.00026 -0.00267
Fe2 -0.01147 -0.00984 -0.02211
Br1 0.00034 0.00076 0.00093
Br2 0.00053 0.00037 -0.00181
Br3 -0.00077 -0.00023 0.00148
Br4 -0.00048 0.00049 -0.00236
Br5 -0.00023 0.00073 -0.00167
Br6 0.00085 -0.00069 -0.00007
Br7 -0.00042 -0.00226 0.00050
Br8 -0.00007 -0.00117 0.00322
Br9 -0.00008 -0.00051 0.00088
Br10 -0.00445 0.00223 -0.00660
Br11 0.00025 -0.00035 -0.00120
Br12 0.00005 0.00074 -0.00030
Br13 -0.00012 -0.00043 0.00029
Br14 -0.00442 0.00113 0.00445
Br15 -0.00191 -0.00139 -0.00072
Br16 -0.00042 0.00014 -0.00032
Br17 0.01483 0.01542 0.05518
Br18 0.00022 -0.00010 0.00017
Br19 -0.00075 -0.00112 0.00011
Br20 0.00054 0.00066 -0.00123
Br21 -0.00028 -0.00004 -0.00218
Br22 -0.00014 -0.00057 -0.00020
Br23 0.00126 -0.00395 -0.00296
Br24 0.00049 0.00270 -0.00141
Tl1 0.00006 -0.00067 0.00142
Tl2 0.00001 0.00060 0.00181
Tl3 -0.00142 0.00226 -0.00286
Tl4 0.00033 -0.00073 -0.00241
Tl5 -0.00031 0.00031 -0.00096
Tl6 0.00568 0.00331 -0.00732
Tl7 0.00017 0.00027 0.00194
Tl8 0.00023 0.00020 0.00093
Tl9 -0.00233 -0.00086 -0.00317
Tl10 -0.00077 -0.00050 0.00020
Tl11 -0.00029 -0.00083 0.00110
Tl12 0.00048 0.00027 0.00077
Tl13 0.00015 0.00119 -0.00036
Tl14 0.00080 -0.00008 -0.00054
Tl15 -0.00027 0.00082 0.00071
Tl16 -0.00021 0.00030 0.00063

Br18 moved by 0.01500 0.00003 0.00001; energy -267913.693511
Cl1 -0.00026 0.00025 0.00079
Cl2 0.00096 0.00034 -0.00045
Cl3 0.00039 0.00076 0.00018
Cl4 -0.00072 -0.00059 0.00133
Sc1 -0.00072 -0.00002 0.00011
Sc2 0.00045 0.00020 -0.00429
Fe1 0.01510 0.01166 0.01211
Fe2 -0.00029 -0.00089 -0.00045
Br1 -0.00053 -0.00106 -0.00080
Br2 0.00017 -0.00001 -0.00074
Br3 0.00043 0.00038 0.00197
Br4 0.00010 0.00011 -0.00024
Br5 0.00033 -0.00052 -0.00102
Br6 -0.00020 0.00024 0.00182
Br7 -0.00043 0.00318 -0.00122
Br8 -0.00047 0.00068 -0.00029
Br9 0.00300 -0.00295 0.00854
Br10 0.00005 -0.00014 0.00059
Br11 -0.00002 -0.00016 0.00024
Br12 -0.00006 0.00108 0.00070
Br13 0.02079 0.00267 -0.00233
Br14 -0.00026 0.00033 0.00003
Br15 -0.00050 0.00058 0.00053
Br16 0.00013 0.00004 0.00095
Br17 0.00061 0.00060 -0.00024
Br18 -0.04553 -0.00923 -0.01786
Br19 -0.00058 -0.00114 0.00101
Br20 0.00039 0.00045 0.00005
Br21 -0.00009 -0.00081 0.00086
Br22 0.00001 -0.00090 -0.00112
Br23 0.00056 -0.00219 -0.00138
Br24 -0.00041 0.00081 -0.00028
Tl1 0.00039 -0.00030 0.00024
Tl2 -0.00026 0.00034 -0.00025
Tl3 -0.00022 0.00024 0.00064
Tl4 0.00053 -0.00230 0.00136
Tl5 0.00001 0.00053 -0.00096
Tl6 0.00023 0.00034 -0.00121
Tl7 0.00009 -0.00010 -0.00006
Tl8 0.00022 0.00010 0.00028
Tl9 0.00038 -0.00037 0.00097
Tl10 0.00568 -0.00159 -0.00220
Tl11 -0.00026 0.00007 -0.00001
Tl12 -0.00003 -0.00059 -0.00075
Tl13 0.00138 -0.00127 0.00346
Tl14 -0.00010 0.00013 0.00080
Tl15 -0.00039 0.00046 -0.00111
Tl16 -0.00004 0.00060 -0.00027

Br18 moved by -0.01500 -0.00003 -0.00001; energy -267913.693511
Cl1 -0.00008 0.00025 0.00018
Cl2 0.00012 -0.00150 -0.00014
Cl3 0.00061 0.00047 0.00066
Cl4 0.00019 -0.00075 0.00089
Sc1 -0.00075 -0.00125 0.00009
Sc2 -0.00014 0.00070 -0.00308
Fe1 -0.01453 -0.01154 -0.01270
Fe2 -0.00052 -0.00015 -0.00067
Br1 0.00127 0.00074 0.00147
Br2 0.00023 0.00044 -0.00100
Br3 -0.00181 -0.00137 -0.00040
Br4 -0.00006 0.00042 -0.00043
Br5 -0.00027 0.00123 0.00069
Br6 0.00156 0.00072 0.00035
Br7 0.00067 -0.00365 0.00003
Br8 0.00013 0.00041 -0.00007
Br9 -0.00342 0.00255 -0.00774
Br10 0.00002 -0.00064 0.00066
Br11 -0.00002 0.00001 -0.00010
Br12 -0.00003 0.00082 0.00026
Br13 -0.02091 -0.00338 0.00171
Br14 -0.00014 0.00019 0.00017
Br15 -0.00043 -0.00005 0.00053
Br16 0.00024 0.00020 0.00081
Br17 0.00067 0.00022 -0.00004
Br18 0.04507 0.00883 0.01628
Br19 -0.00070 -0.00116 0.00050
Br20 0.00021 0.00049 0.00003
Br21 -0.00007 -0.00117 0.00049
Br22 0.00010 0.00001 0.00140
Br23 -0.00032 0.00190 -0.00022
Br24 0.00044 0.00006 -0.00108
Tl1 0.00011 -0.00026 0.00038
Tl2 0.00004 -0.00030 0.00109
Tl3 0.00026 0.00141 -0.00068
Tl4 -0.00040 0.00148 -0.00124
Tl5 -0.00048 -0.00089 0.00011
Tl6 -0.00010 0.00117 -0.00107
Tl7 0.00015 -0.00029 0.00056
Tl8 0.00039 0.00054 0.00008
Tl9 0.00016 -0.00031 0.00045
Tl10 -0.00637 0.00212 0.00353
Tl11 0.00011 -0.00019 0.00070
Tl12 0.00057 -0.00066 -0.00049
Tl13 -0.00086 0.00154 -0.00362
Tl14 0.00006 -0.00078 0.00098
Tl15 -0.00045 0.00068 -0.00108
Tl16 -0.00050 0.00068 0.00081

Br18 moved by 0.00026 0.01500 0.00000; energy -267913.693493
Cl1 -0.00034 -0.00005 0.00069
Cl2 -0.00023 -0.00192 -0.00018
Cl3 -0.00096 0.00173 -0.00137
Cl4 -0.00027 -0.00175 0.00193
Sc1 -0.00071 -0.00173 -0.00026
Sc2 0.00037 0.00167 -0.00389
Fe1 0.01021 0.01781 0.01098
Fe2 -0.00017 -0.00202 -0.00023
Br1 -0.00179 0.00269 0.00571
Br2 0.00032 0.00069 -0.00090
Br3 0.00072 0.00069 0.00240
Br4 -0.00006 0.00067 -0.00030
Br5 -0.00021 0.00131 0.00076
Br6 0.00135 0.00047 0.00053
Br7 0.00294 0.01264 -0.00075
Br8 -0.00047 0.00102 -0.00058
Br9 -0.00109 -0.00279 -0.00160
Br10 -0.00005 0.00055 0.00031
Br11 -0.00003 0.00053 0.00021
Br12 -0.00004 0.00061 0.00057
Br13 0.00460 -0.00092 -0.00108
Br14 0.00109 0.00278 0.00015
Br15 -0.00011 0.00029 -0.00002
Br16 0.00016 0.00028 0.00096
Br17 0.00088 0.00169 0.00014
Br18 -0.01000 -0.04788 -0.00757
Br19 -0.00058 -0.00144 0.00085
Br20 0.00030 0.00058 0.00016
Br21 0.00001 -0.00059 0.00107
Br22 -0.00017 -0.00109 -0.00039
Br23 -0.00002 0.00201 -0.00069
Br24 -0.00003 0.00179 0.00014
Tl1 0.00021 -0.00040 -0.00037
Tl2 0.00006 -0.00036 0.00107
Tl3 0.00007 -0.00078 0.00020
Tl4 -0.00114 0.00390 -0.00103
Tl5 -0.00003 0.00169 -0.00002
Tl6 0.00016 -0.00091 -0.00139
Tl7 0.00013 -0.00052 0.00015
Tl8 0.00031 0.00065 0.00001
Tl9 0.00010 -0.00204 0.00100
Tl10 -0.00105 0.00212 0.00034
Tl11 -0.00010 -0.00024 -0.00040
Tl12 0.00022 -0.00023 -0.00018
Tl13 -0.00377 0.00714 -0.00629
Tl14 -0.00008 -0.00156 0.00047
Tl15 -0.00038 -0.00010 -0.00088
Tl16 -0.00034 0.00131 -0.00042

Br18 moved by -0.00026 -0.01500 0.00000; energy -267913.693491
Cl1 0.00000 0.00054 0.00028
Cl2 0.00132 0.00076 -0.00042
Cl3 0.00200 -0.00052 0.00225
Cl4 -0.00026 0.00041 0.00029
Sc1 -0.00076 0.00044 0.00046
Sc2 -0.00006 -0.00078 -0.00349
Fe1 -0.00926 -0.01782 -0.01137
Fe2 -0.00066 0.00098 -0.00091
Br1 0.00250 -0.00297 -0.00496
Br2 0.00008 -0.00026 -0.00084
Br3 -0.00210 -0.00168 -0.00082
Br4 0.00010 -0.00014 -0.00037
Br5 0.00026 -0.00059 -0.00108
Br6 -0.00001 0.00048 0.00166
Br7 -0.00257 -0.01270 -0.00042
Br8 0.00013 0.00007 0.00021
Br9 0.00067 0.00243 0.00227
Br10 0.00012 -0.00135 0.00094
Br11 -0.00001 -0.00068 -0.00007
Br12 -0.00005 0.00129 0.00039
Br13 -0.00494 -0.00006 0.00037
Br14 -0.00153 -0.00232 0.00005
Br15 -0.00083 0.00026 0.00110
Br16 0.00021 -0.00004 0.00081
Br17 0.00040 -0.00089 -0.00041
Br18 0.00947 0.04756 0.00583
Br19 -0.00069 -0.00086 0.00066
Br20 0.00029 0.00037 -0.00008
Br21 -0.00017 -0.00139 0.00029
Br22 0.00028 0.00019 0.00064
Br23 0.00026 -0.00234 -0.00092
Br24 0.00007 -0.00094 -0.00154
Tl1 0.00029 -0.00017 0.00099
Tl2 -0.00028 0.00041 -0.00023
Tl3 -0.00003 0.00247 -0.00023
Tl4 0.00136 -0.00508 0.00128
Tl5 -0.00040 -0.00206 -0.00089
Tl6 -0.00004 0.00244 -0.00090
Tl7 0.00011 0.00013 0.00036
Tl8 0.00030 0.00000 0.00035
Tl9 0.00046 0.00137 0.00044
Tl10 0.00016 -0.00149 0.00119
Tl11 -0.00005 0.00013 0.00109
Tl12 0.00031 -0.00104 -0.00107
Tl13 0.00412 -0.00670 0.00588
Tl14 0.00004 0.00092 0.00132
Tl15 -0.00046 0.00125 -0.00132
Tl16 -0.00020 -0.00002 0.00096

Br18 moved by 0.00006 0.00004 0.01500; energy -267913.693470
Cl1 -0.00053 -0.00008 0.00187
Cl2 0.00144 -0.00093 0.00167
Cl3 0.00079 0.00054 0.00025
Cl4 -0.00051 -0.00120 0.00391
Sc1 -0.00070 -0.00144 -0.00162
Sc2 -0.00012 0.00146 -0.00685
Fe1 0.00939 0.01113 0.01856
Fe2 -0.00023 -0.00102 0.00069
Br1 -0.00194 0.00460 0.00602
Br2 0.00030 0.00015 -0.00056
Br3 0.00079 0.00116 0.00203
Br4 0.00003 0.00040 -0.00008
Br5 -0.00039 0.00170 0.00155
Br6 -0.00008 0.00000 0.00191
Br7 -0.00051 0.00140 -0.00348
Br8 -0.00004 0.00126 -0.00148
Br9 0.00657 -0.00484 0.01475
Br10 0.00011 0.00007 0.00035
Br11 -0.00020 0.00033 0.00096
Br12 -0.00009 0.00125 0.00166
Br13 0.00254 -0.00077 -0.00457
Br14 -0.00059 -0.00002 -0.00040
Br15 -0.00045 -0.00030 0.00013
Br16 0.00035 -0.00005 0.00172
Br17 0.00061 0.00050 -0.00079
Br18 -0.01755 -0.00682 -0.05038
Br19 -0.00028 -0.00134 0.00185
Br20 0.00031 0.00037 0.00099
Br21 0.00008 -0.00020 0.00144
Br22 0.00021 -0.00037 0.00231
Br23 0.00074 -0.00342 -0.00195
Br24 0.00026 0.00194 -0.00101
Tl1 0.00014 -0.00077 -0.00053
Tl2 -0.00025 0.00064 -0.00079
Tl3 -0.00003 -0.00019 0.00202
Tl4 0.00126 -0.00336 0.00303
Tl5 -0.00233 0.00056 0.00287
Tl6 0.00011 -0.00044 -0.00068
Tl7 0.00005 -0.00025 -0.00077
Tl8 0.00042 0.00032 -0.00154
Tl9 0.00050 -0.00065 0.00138
Tl10 -0.00294 0.00121 0.00237
Tl11 -0.00007 -0.00071 -0.00111
Tl12 0.00005 0.00040 -0.00210
Tl13 0.00336 -0.00220 0.00632
Tl14 -0.00002 -0.00067 0.00153
Tl15 -0.00038 0.00036 -0.00161
Tl16 -0.00023 0.00028 -0.00181

Br18 moved by -0.00006 -0.00004 -0.01500; energy -267913.693490
Cl1 0.00019 0.00058 -0.00091
Cl2 -0.00036 -0.00023 -0.00228
Cl3 0.00021 0.00069 0.00058
Cl4 -0.00002 -0.00013 -0.00179
Sc1 -0.00077 0.00016 0.00183
Sc2 0.00042 -0.00058 -0.00051
Fe1 -0.00835 -0.01074 -0.01913
Fe2 -0.00058 -0.00003 -0.00181
Br1 0.00262 -0.00480 -0.00522
Br2 0.00010 0.00028 -0.00118
Br3 -0.00218 -0.00216 -0.00045
Br4 0.00000 0.00013 -0.00059
Br5 0.00044 -0.00100 -0.00189
Br6 0.00143 0.00096 0.00027
Br7 0.00076 -0.00190 0.00229
Br8 -0.00029 -0.00015 0.00112
Br9 -0.00673 0.00433 -0.01363
Br10 -0.00004 -0.00085 0.00090
Br11 0.00015 -0.00048 -0.00082
Br12 0.00000 0.00064 -0.00072
Br13 -0.00292 -0.00020 0.00385
Br14 0.00019 0.00054 0.00060
Br15 -0.00047 0.00083 0.00092
Br16 0.00002 0.00029 0.00004
Br17 0.00066 0.00032 0.00051
Br18 0.01693 0.00628 0.04843
Br19 -0.00100 -0.00096 -0.00034
Br20 0.00029 0.00058 -0.00092
Br21 -0.00023 -0.00177 -0.00010
Br22 -0.00010 -0.00052 -0.00205
Br23 -0.00052 0.00317 0.00036
Br24 -0.00023 -0.00109 -0.00035
Tl1 0.00036 0.00021 0.00115
Tl2 0.00003 -0.00061 0.00164
Tl3 0.00007 0.00186 -0.00206
Tl4 -0.00109 0.00244 -0.00292
Tl5 0.00176 -0.00093 -0.00359
Tl6 0.00001 0.00194 -0.00159
Tl7 0.00019 -0.00015 0.00128
Tl8 0.00018 0.00033 0.00191
Tl9 0.00005 -0.00004 0.00003
Tl10 0.00218 -0.00063 -0.00093
Tl11 -0.00008 0.00059 0.00180
Tl12 0.00048 -0.00164 0.00086
Tl13 -0.00297 0.00263 -0.00663
Tl14 -0.00002 0.00002 0.00023
Tl15 -0.00046 0.00077 -0.00057
Tl16 -0.00031 0.00100 0.00236

Br19 moved by 0.01500 0.00003 0.00001; energy -267913.693351
Cl1 0.02471 0.00355 -0.00269
Cl2 0.00851 -0.00122 0.00350
Cl3 0.00052 0.00053 0.00047
Cl4 -0.00164 -0.00291 0.00343
Sc1 -0.00107 -0.00074 0.00040
Sc2 0.02068 -0.01006 0.00984
Fe1 -0.00001 -0.00069 -0.00122
Fe2 -0.00049 -0.00018 -0.00093
Br1 0.00012 0.00002 0.00038
Br2 0.00115 -0.00073 -0.00082
Br3 -0.00007 0.00005 0.00129
Br4 -0.00037 0.00017 -0.00038
Br5 0.00054 0.00107 -0.00099
Br6 0.00261 0.00488 0.00753
Br7 0.00027 -0.00019 -0.00021
Br8 -0.00010 0.00036 0.00001
Br9 -0.00010 -0.00039 0.00000
Br10 0.00012 -0.00091 0.00107
Br11 0.00035 -0.00065 -0.00015
Br12 0.00409 -0.00573 -0.00146
Br13 -0.00031 -0.00040 0.00003
Br14 -0.00031 0.00021 0.00016
Br15 -0.00038 0.00017 0.00054
Br16 0.00064 0.00020 0.00085
Br17 0.00073 0.00046 -0.00003
Br18 0.00017 0.00024 -0.00012
Br19 -0.06633 0.00597 -0.01737
Br20 0.00030 0.00189 0.00048
Br21 -0.00001 -0.00013 -0.00037
Br22 0.00111 0.00106 0.00179
Br23 -0.00042 -0.00016 -0.00236
Br24 -0.00005 0.00030 -0.00070
Tl1 0.00059 0.00050 0.00036
Tl2 0.00143 -0.00184 -0.00062
Tl3 0.00002 0.00061 -0.00002
Tl4 0.00012 -0.00027 -0.00006
Tl5 -0.00024 -0.00015 -0.00089
Tl6 0.00005 0.00071 -0.00133
Tl7 0.00195 0.00126 0.00068
Tl8 0.00089 0.00465 0.00067
Tl9 0.00036 -0.00096 0.00047
Tl10 -0.00050 0.00099 0.00020
Tl11 -0.00107 -0.00019 -0.00001
Tl12 -0.00034 -0.00054 -0.00035
Tl13 0.00054 -0.00050 -0.00072
Tl14 0.00006 -0.00023 0.00105
Tl15 -0.00015 0.00045 -0.00122
Tl16 0.00136 -0.00052 -0.00014

Br19 moved by -0.01500 -0.00003 -0.00001; energy -267913.693379
Cl1 -0.02481 -0.00293 0.00362
Cl2 -0.00735 0.00005 -0.00406
Cl3 0.00049 0.00070 0.00037
Cl4 0.00107 0.00158 -0.00123
Sc1 -0.00039 -0.00053 -0.00020
Sc2 -0.01887 0.01016 -0.01597
Fe1 0.00019 0.00012 -0.00011
Fe2 -0.00033 -0.00087 -0.00020
Br1 0.00061 -0.00033 0.00031
Br2 -0.00076 0.00116 -0.00092
Br3 -0.00131 -0.00105 0.00029
Br4 0.00041 0.00036 -0.00029
Br5 -0.00049 -0.00035 0.00067
Br6 -0.00130 -0.00389 -0.00531
Br7 -0.00001 -0.00025 -0.00097
Br8 -0.00023 0.00074 -0.00038
Br9 -0.00028 -0.00001 0.00075
Br10 -0.00005 0.00013 0.00018
Br11 -0.00039 0.00051 0.00029
Br12 -0.00414 0.00754 0.00239
Br13 -0.00002 -0.00052 -0.00072
Br14 -0.00010 0.00029 0.00004
Br15 -0.00056 0.00037 0.00053
Br16 -0.00027 0.00003 0.00091
Br17 0.00055 0.00035 -0.00025
Br18 0.00006 0.00013 -0.00084
Br19 0.06337 -0.00755 0.01764
Br20 0.00030 -0.00096 -0.00041
Br21 -0.00016 -0.00187 0.00175
Br22 -0.00100 -0.00197 -0.00155
Br23 0.00066 -0.00013 0.00078
Br24 0.00007 0.00057 -0.00067
Tl1 -0.00009 -0.00106 0.00025
Tl2 -0.00172 0.00196 0.00154
Tl3 0.00003 0.00105 -0.00002
Tl4 0.00004 -0.00057 0.00018
Tl5 -0.00018 -0.00020 -0.00002
Tl6 0.00007 0.00080 -0.00096
Tl7 -0.00167 -0.00153 -0.00016
Tl8 -0.00033 -0.00414 -0.00028
Tl9 0.00018 0.00028 0.00095
Tl10 -0.00040 -0.00032 0.00134
Tl11 0.00090 0.00009 0.00068
Tl12 0.00087 -0.00071 -0.00089
Tl13 -0.00003 0.00074 0.00060
Tl14 -0.00009 -0.00042 0.00073
Tl15 -0.00070 0.00070 -0.00097
Tl16 -0.00185 0.00176 0.00058

Br19 moved by 0.00026 0.01500 0.00000; energy -267913.693526
Cl1 0.00067 -0.00309 0.00157
Cl2 -0.00244 -0.00057 -0.00267
Cl3 0.00046 0.00092 0.00062
Cl4 -0.00121 0.00146 -0.00278
Sc1 -0.00204 -0.00507 0.00037
Sc2 -0.00628 0.01257 -0.00844
Fe1 0.00013 0.00053 -0.00053
Fe2 -0.00037 -0.00128 -0.00058
Br1 0.00053 -0.00051 0.00043
Br2 0.00080 0.00319 -0.00007
Br3 -0.00120 -0.00112 0.00066
Br4 -0.00016 0.00142 -0.00019
Br5 0.00062 0.00339 -0.00104
Br6 0.00306 -0.00054 0.00530
Br7 0.00006 -0.00057 -0.00057
Br8 -0.00021 0.00094 -0.00030
Br9 -0.00017 -0.00031 0.00080
Br10 0.00002 0.00007 0.00032
Br11 -0.00003 0.00189 0.00029
Br12 -0.00439 0.00667 0.00134
Br13 -0.00008 -0.00074 -0.00051
Br14 -0.00027 0.00053 0.00012
Br15 -0.00060 0.00066 0.00069
Br16 0.00066 0.00203 0.00076
Br17 0.00078 0.00066 -0.00017
Br18 0.00013 -0.00010 -0.00066
Br19 0.00505 -0.04221 0.00470
Br20 0.00049 0.00368 0.00050
Br21 0.00103 0.00057 -0.00283
Br22 0.00082 -0.00034 0.00220
Br23 0.00075 0.00026 0.00115
Br24 0.00018 0.00110 -0.00106
Tl1 0.00024 -0.00235 0.00089
Tl2 -0.00306 0.00160 0.00161
Tl3 0.00007 0.00114 -0.00035
Tl4 0.00005 -0.00063 0.00014
Tl5 -0.00023 -0.00016 -0.00086
Tl6 0.00002 0.00058 -0.00050
Tl7 0.00134 0.00128 -0.00074
Tl8 0.00506 0.01156 -0.00134
Tl9 0.00031 -0.00085 0.00030
Tl10 -0.00035 0.00002 0.00178
Tl11 0.00034 0.00085 0.00116
Tl12 0.00011 -0.00165 -0.00166
Tl13 0.00034 0.00161 0.00021
Tl14 -0.00008 -0.00123 0.00091
Tl15 -0.00005 -0.00076 -0.00088
Tl16 -0.00093 0.00289 -0.00008

Br19 moved by -0.00026 -0.01500 0.00000; energy -267913.693558
Cl1 -0.00110 0.00352 -0.00059
Cl2 0.00348 -0.00060 0.00203
Cl3 0.00055 0.00031 0.00021
Cl4 0.00070 -0.00279 0.00503
Sc1 0.00055 0.00379 -0.00017
Sc2 0.00688 -0.01165 0.00129
Fe1 0.00006 -0.00110 -0.00080
Fe2 -0.00045 0.00023 -0.00055
Br1 0.00019 0.00020 0.00026
Br2 -0.00039 -0.00274 -0.00164
Br3 -0.00018 0.00013 0.00092
Br4 0.00020 -0.00090 -0.00047
Br5 -0.00057 -0.00269 0.00073
Br6 -0.00172 0.00143 -0.00313
Br7 0.00020 0.00013 -0.00062
Br8 -0.00012 0.00017 -0.00007
Br9 -0.00021 -0.00008 -0.00005
Br10 0.00005 -0.00086 0.00093
Br11 -0.00002 -0.00201 -0.00015
Br12 0.00443 -0.00489 -0.00039
Br13 -0.00025 -0.00019 -0.00018
Br14 -0.00013 -0.00003 0.00008
Br15 -0.00034 -0.00013 0.00038
Br16 -0.00028 -0.00177 0.00100
Br17 0.00049 0.00015 -0.00011
Br18 0.00010 0.00047 -0.00030
Br19 -0.00631 0.04043 -0.00348
Br20 0.00012 -0.00275 -0.00043
Br21 -0.00117 -0.00255 0.00413
Br22 -0.00072 -0.00055 -0.00195
Br23 -0.00051 -0.00056 -0.00274
Br24 -0.00015 -0.00022 -0.00030
Tl1 0.00027 0.00177 -0.00029
Tl2 0.00273 -0.00148 -0.00067
Tl3 -0.00003 0.00052 0.00031
Tl4 0.00011 -0.00021 -0.00002
Tl5 -0.00021 -0.00019 -0.00006
Tl6 0.00010 0.00093 -0.00178
Tl7 -0.00097 -0.00142 0.00122
Tl8 -0.00484 -0.01159 0.00176
Tl9 0.00024 0.00018 0.00113
Tl10 -0.00056 0.00062 -0.00022
Tl11 -0.00049 -0.00095 -0.00049
Tl12 0.00042 0.00038 0.00043
Tl13 0.00017 -0.00136 -0.00031
Tl14 0.00004 0.00057 0.00086
Tl15 -0.00079 0.00190 -0.00130
Tl16 0.00041 -0.00161 0.00055

Br19 moved by 0.00006 0.00004 0.01500; energy -267913.693563
Cl1 0.00104 0.00108 -0.00410
Cl2 0.00458 -0.00150 0.00272
Cl3 0.00049 0.00061 0.00067
Cl4 0.00085 -0.00562 0.00561
Sc1 -0.00107 -0.00074 0.00196
Sc2 0.01181 -0.00597 0.01227
Fe1 -0.00015 -0.00042 -0.00294
Fe2 -0.00047 -0.00019 -0.00147
Br1 0.00026 -0.00016 0.00109
Br2 -0.00027 0.00176 -0.00148
Br3 -0.00027 -0.00049 0.00269
Br4 -0.00007 0.00038 -0.00076
Br5 0.00024 0.00054 -0.00065
Br6 0.00637 0.00627 0.01069
Br7 0.00044 -0.00043 0.00056
Br8 -0.00010 0.00039 0.00039
Br9 -0.00025 0.00029 0.00202
Br10 0.00008 -0.00116 0.00136
Br11 0.00034 -0.00085 -0.00097
Br12 -0.00081 0.00034 -0.00218
Br13 -0.00057 -0.00030 0.00064
Br14 -0.00029 0.00026 0.00061
Br15 -0.00036 0.00028 0.00078
Br16 0.00012 0.00014 0.00019
Br17 0.00072 0.00043 0.00050
Br18 0.00037 0.00027 0.00061
Br19 -0.01879 0.00321 -0.03918
Br20 0.00040 0.00037 -0.00058
Br21 -0.00181 -0.00478 0.00404
Br22 0.00149 0.00227 0.00190
Br23 0.00041 0.00040 0.00062
Br24 -0.00011 0.00045 -0.00036
Tl1 0.00025 0.00024 0.00087
Tl2 -0.00401 0.00234 0.00497
Tl3 0.00014 0.00114 -0.00125
Tl4 0.00001 -0.00056 -0.00056
Tl5 -0.00021 -0.00036 -0.00140
Tl6 0.00000 0.00127 -0.00232
Tl7 0.00108 0.00083 0.00282
Tl8 -0.00080 -0.00165 0.00227
Tl9 0.00031 -0.00138 -0.00026
Tl10 -0.00069 0.00091 -0.00053
Tl11 0.00001 0.00008 0.00076
Tl12 0.00006 -0.00149 -0.00015
Tl13 0.00059 0.00008 -0.00219
Tl14 -0.00001 -0.00058 0.00042
Tl15 -0.00065 0.00132 -0.00085
Tl16 -0.00073 0.00067 0.00017

Br19 moved by -0.00006 -0.00004 -0.01500; energy -267913.693542
Cl1 -0.00146 -0.00061 0.00512
Cl2 -0.00353 0.00035 -0.00331
Cl3 0.00052 0.00062 0.00017
Cl4 -0.00133 0.00419 -0.00332
Sc1 -0.00040 -0.00056 -0.00177
Sc2 -0.01066 0.00650 -0.01932
Fe1 0.00034 -0.00015 0.00165
Fe2 -0.00035 -0.00087 0.00035
Br1 0.00046 -0.00014 -0.00041
Br2 0.00067 -0.00133 -0.00026
Br3 -0.00111 -0.00050 -0.00115
Br4 0.00011 0.00014 0.00009
Br5 -0.00018 0.00019 0.00031
Br6 -0.00483 -0.00518 -0.00830
Br7 -0.00019 0.00000 -0.00175
Br8 -0.00023 0.00071 -0.00077
Br9 -0.00013 -0.00070 -0.00130
Br10 -0.00001 0.00039 -0.00012
Br11 -0.00038 0.00071 0.00113
Br12 0.00069 0.00161 0.00316
Br13 0.00026 -0.00062 -0.00135
Br14 -0.00012 0.00024 -0.00041
Br15 -0.00057 0.00025 0.00028
Br16 0.00025 0.00008 0.00159
Br17 0.00056 0.00039 -0.00079
Br18 -0.00014 0.00009 -0.00159
Br19 0.01667 -0.00545 0.04037
Br20 0.00020 0.00059 0.00068
Br21 0.00171 0.00291 -0.00277
Br22 -0.00143 -0.00324 -0.00169
Br23 -0.00018 -0.00070 -0.00225
Br24 0.00013 0.00042 -0.00102
Tl1 0.00025 -0.00081 -0.00024
Tl2 0.00364 -0.00212 -0.00401
Tl3 -0.00010 0.00051 0.00123
Tl4 0.00015 -0.00027 0.00069
Tl5 -0.00023 0.00002 0.00050
Tl6 0.00012 0.00023 0.00005
Tl7 -0.00084 -0.00120 -0.00233
Tl8 0.00141 0.00233 -0.00196
Tl9 0.00024 0.00069 0.00169
Tl10 -0.00022 -0.00025 0.00210
Tl11 -0.00022 -0.00016 -0.00016
Tl12 0.00048 0.00025 -0.00112
Tl13 -0.00007 0.00016 0.00209
Tl14 -0.00003 -0.00007 0.00137
Tl15 -0.00020 -0.00019 -0.00136
Tl16 0.00029 0.00056 0.00023

Br20 moved by 0.01500 0.00003 0.00001; energy -267913.693526
Cl1 -0.00018 0.00050 0.00060
Cl2 0.00043 -0.00040 -0.00002
Cl3 0.00068 0.00137 0.00071
Cl4 -0.00027 -0.00036 0.00117
Sc1 0.01525 0.01316 -0.01504
Sc2 0.00026 -0.00004 -0.00388
Fe1 0.00012 0.00027 -0.00070
Fe2 -0.00001 -0.00059 -0.00013
Br1 0.00045 -0.00029 0.00023
Br2 0.00308 0.00218 -0.00378
Br3 -0.00072 -0.00068 0.00066
Br4 -0.00087 -0.00052 0.00051
Br5 0.00204 -0.00147 -0.00584
Br6 0.00069 0.00075 0.00112
Br7 0.00013 -0.00035 -0.00073
Br8 -0.00018 0.00065 -0.00041
Br9 0.00000 -0.00104 0.00105
Br10 -0.00065 -0.00054 0.00005
Br11 -0.00073 0.00249 0.00076
Br12 -0.00017 0.00109 0.00061
Br13 -0.00023 -0.00050 -0.00039
Br14 -0.00016 0.00024 -0.00013
Br15 -0.00099 0.00008 0.00046
Br16 0.01893 0.00151 0.00230
Br17 0.00060 0.00041 -0.00038
Br18 0.00021 0.00019 -0.00047
Br19 -0.00064 -0.00097 0.00086
Br20 -0.04363 -0.01124 0.01988
Br21 0.00038 -0.00286 0.00121
Br22 -0.00030 -0.00008 -0.00023
Br23 0.00010 0.00003 -0.00100
Br24 0.00000 -0.00002 0.00049
Tl1 0.00008 0.00033 0.00004
Tl2 0.00006 -0.00042 0.00045
Tl3 -0.00001 0.00091 0.00025
Tl4 0.00000 -0.00058 -0.00002
Tl5 -0.00008 -0.00019 -0.00037
Tl6 -0.00009 0.00104 -0.00053
Tl7 -0.00014 -0.00082 -0.00040
Tl8 0.00072 -0.00156 -0.00133
Tl9 -0.00001 -0.00027 0.00115
Tl10 -0.00072 0.00039 0.00091
Tl11 -0.00001 -0.00020 0.00011
Tl12 0.00609 -0.00226 0.00198
Tl13 0.00028 0.00000 -0.00004
Tl14 0.00019 -0.00037 0.00150
Tl15 0.00040 0.00000 -0.00365
Tl16 -0.00036 0.00104 0.00039

Br20 moved by -0.01500 -0.00003 -0.00001; energy -267913.693514
Cl1 -0.00016 -0.00001 0.00037
Cl2 0.00067 -0.00076 -0.00058
Cl3 0.00033 -0.00014 0.00013
Cl4 -0.00026 -0.00098 0.00104
Sc1 -0.01702 -0.01510 0.01596
Sc2 0.00005 0.00092 -0.00350
Fe1 0.00006 -0.00085 -0.00062
Fe2 -0.00081 -0.00047 -0.00100
Br1 0.00027 -0.00002 0.00045
Br2 -0.00269 -0.00173 0.00202
Br3 -0.00066 -0.00031 0.00092
Br4 0.00090 0.00106 -0.00118
Br5 -0.00194 0.00218 0.00554
Br6 0.00066 0.00020 0.00106
Br7 0.00013 -0.00009 -0.00045
Br8 -0.00015 0.00045 0.00004
Br9 -0.00038 0.00065 -0.00031
Br10 0.00071 -0.00025 0.00120
Br11 0.00071 -0.00260 -0.00063
Br12 0.00009 0.00082 0.00035
Br13 -0.00009 -0.00042 -0.00030
Br14 -0.00025 0.00026 0.00032
Br15 0.00006 0.00046 0.00062
Br16 -0.01858 -0.00150 -0.00045
Br17 0.00068 0.00040 0.00010
Br18 0.00003 0.00018 -0.00049
Br19 -0.00065 -0.00135 0.00066
Br20 0.04465 0.01296 -0.02039
Br21 -0.00054 0.00088 0.00015
Br22 0.00040 -0.00083 0.00049
Br23 0.00014 -0.00033 -0.00061
Br24 0.00003 0.00089 -0.00184
Tl1 0.00046 -0.00088 0.00060
Tl2 -0.00029 0.00046 0.00040
Tl3 0.00005 0.00075 -0.00028
Tl4 0.00016 -0.00026 0.00014
Tl5 -0.00035 -0.00015 -0.00054
Tl6 0.00021 0.00047 -0.00175
Tl7 0.00039 0.00044 0.00090
Tl8 -0.00008 0.00219 0.00168
Tl9 0.00056 -0.00041 0.00027
Tl10 -0.00019 0.00027 0.00065
Tl11 -0.00014 0.00008 0.00058
Tl12 -0.00580 0.00114 -0.00346
Tl13 0.00023 0.00024 -0.00008
Tl14 -0.00023 -0.00029 0.00028
Tl15 -0.00122 0.00111 0.00142
Tl16 -0.00017 0.00024 0.00014

Br20 moved by 0.00026 0.01500 0.00000; energy -267913.693483
Cl1 0.00017 0.00176 0.00014
Cl2 -0.00093 0.00078 0.00174
Cl3 0.00007 -0.00051 0.00005
Cl4 0.00007 -0.00060 0.00179
Sc1 0.01083 0.02046 -0.01346
Sc2 0.00038 -0.00156 -0.00417
Fe1 0.00011 -0.00125 -0.00037
Fe2 -0.00025 0.00056 -0.00034
Br1 0.00028 0.00020 0.00029
Br2 0.00343 0.00332 -0.00497
Br3 -0.00059 -0.00002 0.00079
Br4 -0.00190 0.00195 -0.00437
Br5 -0.00072 -0.00235 0.00134
Br6 0.00060 0.00164 0.00140
Br7 0.00010 0.00034 -0.00069
Br8 -0.00016 0.00022 -0.00030
Br9 -0.00035 0.00070 -0.00038
Br10 0.00068 -0.00046 0.00124
Br11 0.00181 0.00961 0.00008
Br12 -0.00038 0.00140 0.00087
Br13 -0.00019 -0.00030 -0.00038
Br14 -0.00012 -0.00001 -0.00007
Br15 -0.00059 -0.00087 -0.00003
Br16 0.00357 -0.00055 0.00140
Br17 0.00046 0.00013 -0.00033
Br18 0.00010 0.00029 -0.00059
Br19 0.00080 0.00207 0.00063
Br20 -0.01211 -0.04923 0.01202
Br21 -0.00032 0.00148 0.00069
Br22 -0.00012 0.00165 -0.00111
Br23 0.00016 0.00030 -0.00131
Br24 -0.00022 -0.00023 -0.00022
Tl1 0.00047 0.00193 -0.00027
Tl2 0.00004 -0.00189 0.00073
Tl3 0.00002 0.00049 0.00012
Tl4 0.00008 -0.00015 0.00023
Tl5 -0.00025 -0.00020 0.00022
Tl6 0.00023 0.00038 -0.00186
Tl7 0.00011 -0.00210 0.00004
Tl8 -0.00122 0.00548 0.00225
Tl9 0.00012 -0.00063 0.00172
Tl10 -0.00040 0.00080 0.00032
Tl11 -0.00021 -0.00216 -0.00007
Tl12 -0.00018 0.00148 -0.00003
Tl13 0.00023 -0.00061 -0.00027
Tl14 -0.00004 0.00035 0.00166
Tl15 -0.00334 0.00667 0.00306
Tl16 -0.00034 -0.00072 0.00077

Br20 moved by -0.00026 -0.01500 0.00000; energy -267913.693466
Cl1 -0.00051 -0.00125 0.00083
Cl2 0.00198 -0.00192 -0.00229
Cl3 0.00094 0.00174 0.00079
Cl4 -0.00060 -0.00075 0.00044
Sc1 -0.01308 -0.02231 0.01467
Sc2 -0.00006 0.00245 -0.00321
Fe1 0.00007 0.00069 -0.00096
Fe2 -0.00058 -0.00162 -0.00080
Br1 0.00044 -0.00051 0.00039
Br2 -0.00303 -0.00290 0.00323
Br3 -0.00079 -0.00097 0.00079
Br4 0.00194 -0.00143 0.00373
Br5 0.00079 0.00303 -0.00173
Br6 0.00075 -0.00067 0.00078
Br7 0.00016 -0.00078 -0.00049
Br8 -0.00017 0.00087 -0.00006
Br9 -0.00003 -0.00111 0.00113
Br10 -0.00060 -0.00032 0.00001
Br11 -0.00194 -0.01002 0.00009
Br12 0.00029 0.00050 0.00008
Br13 -0.00014 -0.00062 -0.00031
Br14 -0.00029 0.00052 0.00027
Br15 -0.00034 0.00140 0.00113
Br16 -0.00319 0.00085 0.00035
Br17 0.00082 0.00069 0.00005
Br18 0.00014 0.00008 -0.00037
Br19 -0.00204 -0.00432 0.00088
Br20 0.01346 0.05070 -0.01288
Br21 0.00016 -0.00344 0.00066
Br22 0.00021 -0.00250 0.00133
Br23 0.00008 -0.00059 -0.00029
Br24 0.00025 0.00111 -0.00116
Tl1 0.00004 -0.00248 0.00090
Tl2 -0.00026 0.00192 0.00010
Tl3 0.00003 0.00116 -0.00016
Tl4 0.00009 -0.00068 -0.00011
Tl5 -0.00018 -0.00014 -0.00112
Tl6 -0.00011 0.00113 -0.00042
Tl7 0.00013 0.00167 0.00046
Tl8 0.00175 -0.00444 -0.00172
Tl9 0.00043 -0.00006 -0.00029
Tl10 -0.00050 -0.00012 0.00123
Tl11 0.00006 0.00204 0.00077
Tl12 0.00069 -0.00269 -0.00125
Tl13 0.00028 0.00085 0.00014
Tl14 0.00000 -0.00102 0.00012
Tl15 0.00266 -0.00577 -0.00553
Tl16 -0.00020 0.00201 -0.00022

Br20 moved by 0.00006 0.00004 0.01500; energy -267913.693472
Cl1 -0.00007 0.00017 -0.00023
Cl2 0.00023 -0.00045 -0.00025
Cl3 -0.00012 0.00118 0.00206
Cl4 -0.00018 -0.00008 0.00087
Sc1 -0.01309 -0.01570 0.02335
Sc2 0.00006 0.00079 -0.00239
Fe1 0.00008 0.00050 -0.00211
Fe2 -0.00061 -0.00180 -0.00317
Br1 0.00032 -0.00025 0.00056
Br2 -0.00306 -0.00284 0.00325
Br3 -0.00078 -0.00045 0.00105
Br4 0.00197 -0.00289 0.00347
Br5 -0.00496 0.00358 0.01070
Br6 0.00056 0.00012 0.00095
Br7 0.00033 -0.00057 0.00021
Br8 -0.00009 0.00024 0.00102
Br9 0.00012 -0.00158 0.00186
Br10 0.00063 -0.00003 0.00130
Br11 0.00060 -0.00168 -0.00302
Br12 -0.00022 0.00041 -0.00093
Br13 -0.00029 -0.00025 0.00048
Br14 -0.00055 0.00051 0.00115
Br15 -0.00008 0.00118 0.00520
Br16 -0.00194 0.00045 -0.00345
Br17 0.00094 0.00068 0.00111
Br18 0.00012 0.00031 0.00047
Br19 -0.00019 -0.00070 0.00013
Br20 0.02072 0.01288 -0.05086
Br21 -0.00072 0.00171 -0.00047
Br22 -0.00006 -0.00219 -0.00019
Br23 0.00002 -0.00090 0.00004
Br24 -0.00014 0.00031 0.00159
Tl1 0.00151 -0.00123 0.00267
Tl2 -0.00020 0.00112 0.00086
Tl3 0.00009 0.00088 -0.00097
Tl4 0.00008 -0.00038 -0.00164
Tl5 -0.00012 0.00036 -0.00123
Tl6 0.00019 0.00024 -0.00214
Tl7 0.00019 0.00081 0.00229
Tl8 -0.00107 0.00394 0.00396
Tl9 0.00037 0.00033 -0.00096
Tl10 -0.00023 -0.00070 -0.00088
Tl11 -0.00019 0.00039 0.00111
Tl12 0.00235 -0.00136 0.00077
Tl13 0.00019 0.00030 -0.00074
Tl14 0.00000 0.00010 -0.00149
Tl15 -0.00240 0.00151 0.00375
Tl16 -0.00031 0.00104 0.00088

Br20 moved by -0.00006 -0.00004 -0.01500; energy -267913.693475
Cl1 -0.00028 0.00032 0.00121
Cl2 0.00086 -0.00072 -0.00036
Cl3 0.00113 0.00005 -0.00122
Cl4 -0.00035 -0.00126 0.00134
Sc1 0.01071 0.01336 -0.02236
Sc2 0.00025 0.00012 -0.00498
Fe1 0.00011 -0.00108 0.00079
Fe2 -0.00019 0.00077 0.00205
Br1 0.00040 -0.00005 0.00013
Br2 0.00347 0.00328 -0.00497
Br3 -0.00059 -0.00053 0.00053
Br4 -0.00192 0.00336 -0.00408
Br5 0.00485 -0.00280 -0.01074
Br6 0.00080 0.00083 0.00123
Br7 -0.00007 0.00013 -0.00140
Br8 -0.00025 0.00086 -0.00140
Br9 -0.00050 0.00119 -0.00112
Br10 -0.00056 -0.00076 -0.00005
Br11 -0.00064 0.00159 0.00315
Br12 0.00013 0.00148 0.00189
Br13 -0.00003 -0.00068 -0.00118
Br14 0.00014 -0.00001 -0.00095
Br15 -0.00085 -0.00066 -0.00430
Br16 0.00235 -0.00016 0.00519
Br17 0.00034 0.00013 -0.00140
Br18 0.00011 0.00006 -0.00144
Br19 -0.00109 -0.00162 0.00139
Br20 -0.01916 -0.01100 0.05009
Br21 0.00057 -0.00372 0.00184
Br22 0.00016 0.00131 0.00045
Br23 0.00021 0.00060 -0.00165
Br24 0.00017 0.00056 -0.00296
Tl1 -0.00089 0.00068 -0.00190
Tl2 -0.00003 -0.00107 -0.00001
Tl3 -0.00004 0.00078 0.00094
Tl4 0.00008 -0.00046 0.00177
Tl5 -0.00031 -0.00071 0.00032
Tl6 -0.00007 0.00128 -0.00014
Tl7 0.00005 -0.00121 -0.00179
Tl8 0.00166 -0.00316 -0.00360
Tl9 0.00018 -0.00101 0.00239
Tl10 -0.00068 0.00135 0.00243
Tl11 0.00005 -0.00050 -0.00043
Tl12 -0.00197 0.00018 -0.00213
Tl13 0.00032 -0.00006 0.00063
Tl14 -0.00004 -0.00074 0.00327
Tl15 0.00165 -0.00052 -0.00608
Tl16 -0.00022 0.00025 -0.00036

Br21 moved by 0.01500 0.00003 0.00001; energy -267913.693768
Cl1 0.00160 -0.00085 0.00140
Cl2 0.00060 -0.00072 -0.00021
Cl3 0.00040 0.00056 0.00061
Cl4 -0.00032 -0.00062 0.00100
Sc1 -0.00055 -0.00074 0.00091
Sc2 0.00082 0.00060 -0.00366
Fe1 0.00084 -0.00036 -0.00070
Fe2 -0.00022 -0.00085 -0.00120
Br1 0.00036 0.00075 0.00166
Br2 0.00041 0.00036 -0.00102
Br3 0.00115 -0.00189 -0.00119
Br4 -0.00054 0.00093 -0.00010
Br5 0.00000 0.00037 -0.00032
Br6 0.00071 0.00003 0.00133
Br7 0.00017 -0.00065 -0.00073
Br8 -0.00019 0.00053 -0.00002
Br9 -0.00014 -0.00030 0.00002
Br10 0.00081 -0.00079 0.00094
Br11 0.00126 -0.00119 -0.00115
Br12 0.00004 0.00087 0.00073
Br13 -0.00018 -0.00061 -0.00048
Br14 -0.00064 0.00076 -0.00011
Br15 0.00012 -0.00002 0.00125
Br16 0.00010 0.00011 0.00065
Br17 0.00078 0.00053 0.00007
Br18 0.00011 0.00027 -0.00033
Br19 -0.00056 -0.00006 -0.00100
Br20 0.00076 0.00022 -0.00061
Br21 -0.01097 0.00390 0.00220
Br22 -0.00093 0.00057 0.00017
Br23 0.00012 -0.00014 -0.00081
Br24 0.00004 0.00049 -0.00066
Tl1 0.00025 -0.00036 0.00038
Tl2 -0.00007 0.00006 0.00053
Tl3 0.00005 0.00081 -0.00001
Tl4 0.00009 -0.00044 -0.00004
Tl5 -0.00036 -0.00006 -0.00064
Tl6 -0.00015 0.00057 -0.00031
Tl7 -0.00016 -0.00037 -0.00047
Tl8 0.00017 0.00037 0.00039
Tl9 0.00023 -0.00039 0.00066
Tl10 -0.00042 0.00036 0.00076
Tl11 0.00361 0.00084 0.00052
Tl12 0.00003 -0.00055 -0.00059
Tl13 0.00030 0.00021 -0.00008
Tl14 0.00003 -0.00041 0.00083
Tl15 0.00079 -0.00322 -0.00090
Tl16 -0.00037 0.00052 0.00034

Br21 moved by -0.01500 -0.00003 -0.00001; energy -267913.693767
Cl1 -0.00196 0.00130 -0.00032
Cl2 0.00048 -0.00045 -0.00038
Cl3 0.00060 0.00067 0.00023
Cl4 -0.00022 -0.00072 0.00122
Sc1 -0.00092 -0.00056 -0.00074
Sc2 -0.00050 0.00031 -0.00374
Fe1 -0.00063 -0.00020 -0.00061
Fe2 -0.00059 -0.00021 0.00009
Br1 0.00037 -0.00106 -0.00099
Br2 -0.00003 0.00006 -0.00073
Br3 -0.00255 0.00085 0.00268
Br4 0.00058 -0.00041 -0.00057
Br5 0.00005 0.00035 -0.00001
Br6 0.00064 0.00094 0.00084
Br7 0.00008 0.00023 -0.00045
Br8 -0.00014 0.00057 -0.00035
Br9 -0.00024 -0.00010 0.00074
Br10 -0.00075 0.00005 0.00028
Br11 -0.00133 0.00110 0.00134
Br12 -0.00013 0.00103 0.00022
Br13 -0.00014 -0.00032 -0.00022
Br14 0.00024 -0.00027 0.00030
Br15 -0.00104 0.00054 -0.00017
Br16 0.00027 0.00013 0.00112
Br17 0.00048 0.00027 -0.00034
Br18 0.00012 0.00009 -0.00064
Br19 -0.00071 -0.00225 0.00254
Br20 -0.00015 0.00071 0.00067
Br21 0.01133 -0.00575 -0.00085
Br22 0.00104 -0.00152 0.00008
Br23 0.00011 -0.00015 -0.00080
Br24 -0.00001 0.00039 -0.00071
Tl1 0.00025 -0.00020 0.00023
Tl2 -0.00015 -0.00002 0.00031
Tl3 -0.00001 0.00084 -0.00002
Tl4 0.00008 -0.00039 0.00016
Tl5 -0.00007 -0.00028 -0.00026
Tl6 0.00028 0.00092 -0.00193
Tl7 0.00040 -0.00004 0.00092
Tl8 0.00043 0.00029 -0.00003
Tl9 0.00032 -0.00029 0.00077
Tl10 -0.00049 0.00031 0.00079
Tl11 -0.00428 -0.00107 0.00016
Tl12 0.00050 -0.00070 -0.00066
Tl13 0.00021 0.00003 -0.00004
Tl14 -0.00007 -0.00025 0.00095
Tl15 -0.00162 0.00442 -0.00130
Tl16 -0.00016 0.00081 0.00020

Br21 moved by 0.00026 0.01500 0.00000; energy -267913.693564
Cl1 -0.00054 0.00064 -0.00288
Cl2 0.00013 -0.00053 -0.00101
Cl3 0.00077 0.00075 0.00015
Cl4 -0.00007 -0.00023 0.00025
Sc1 -0.00060 -0.00064 -0.00134
Sc2 0.00029 0.00108 -0.00050
Fe1 -0.00003 0.00029 -0.00330
Fe2 -0.00005 -0.00016 0.00068
Br1 0.00092 0.00125 0.00359
Br2 0.00062 0.00049 0.00002
Br3 -0.00144 0.00033 0.00464
Br4 0.00002 0.00075 0.00014
Br5 -0.00017 0.00131 0.00039
Br6 0.00064 -0.00131 0.00147
Br7 0.00015 -0.00204 -0.00101
Br8 -0.00036 0.00141 -0.00070
Br9 -0.00062 0.00085 0.00343
Br10 -0.00025 -0.00092 -0.00024
Br11 -0.00073 -0.00043 0.00100
Br12 -0.00055 0.00201 -0.00253
Br13 -0.00057 -0.00033 0.00033
Br14 -0.00024 0.00063 -0.00030
Br15 -0.00293 0.00308 -0.00269
Br16 0.00048 0.00021 0.00135
Br17 0.00115 0.00080 -0.00107
Br18 0.00030 0.00059 0.00030
Br19 0.00022 0.00041 -0.00310
Br20 -0.00159 0.00297 0.00278
Br21 0.00474 -0.03739 0.00035
Br22 0.00073 0.00049 0.00012
Br23 0.00011 -0.00066 -0.00077
Br24 0.00015 0.00076 -0.00071
Tl1 -0.00003 -0.00145 0.00022
Tl2 -0.00018 0.00148 0.00084
Tl3 0.00004 0.00230 -0.00041
Tl4 -0.00021 -0.00157 0.00021
Tl5 -0.00033 -0.00177 -0.00107
Tl6 0.00022 0.00308 -0.00611
Tl7 0.00041 0.00233 0.00539
Tl8 0.00015 -0.00126 0.00081
Tl9 0.00043 0.00000 0.00070
Tl10 -0.00038 -0.00035 0.00075
Tl11 0.00175 0.00256 0.00054
Tl12 0.00088 -0.00363 -0.00071
Tl13 0.00043 0.00071 -0.00009
Tl14 -0.00012 -0.00046 0.00093
Tl15 -0.00215 0.01022 -0.00104
Tl16 -0.00161 0.01133 0.00024

Br21 moved by -0.00026 -0.01500 0.00000; energy -267913.693592
Cl1 0.00022 -0.00012 0.00386
Cl2 0.00096 -0.00062 0.00041
Cl3 0.00024 0.00046 0.00068
Cl4 -0.00046 -0.00110 0.00197
Sc1 -0.00086 -0.00058 0.00150
Sc2 0.00002 -0.00025 -0.00688
Fe1 0.00021 -0.00091 0.00198
Fe2 -0.00075 -0.00083 -0.00178
Br1 -0.00022 -0.00156 -0.00295
Br2 -0.00025 -0.00008 -0.00177
Br3 0.00010 -0.00130 -0.00308
Br4 0.00003 -0.00024 -0.00081
Br5 0.00022 -0.00060 -0.00070
Br6 0.00071 0.00228 0.00071
Br7 0.00011 0.00161 -0.00017
Br8 0.00002 -0.00032 0.00032
Br9 0.00024 -0.00124 -0.00275
Br10 0.00032 0.00011 0.00149
Br11 0.00068 0.00026 -0.00086
Br12 0.00047 -0.00011 0.00355
Br13 0.00024 -0.00059 -0.00103
Br14 -0.00015 -0.00015 0.00050
Br15 0.00196 -0.00252 0.00368
Br16 -0.00011 0.00000 0.00043
Br17 0.00010 -0.00001 0.00081
Br18 -0.00006 -0.00021 -0.00127
Br19 -0.00152 -0.00271 0.00467
Br20 0.00215 -0.00200 -0.00264
Br21 -0.00467 0.03570 0.00105
Br22 -0.00064 -0.00136 0.00013
Br23 0.00012 0.00037 -0.00083
Br24 -0.00012 0.00011 -0.00066
Tl1 0.00054 0.00090 0.00038
Tl2 -0.00004 -0.00144 0.00001
Tl3 0.00001 -0.00065 0.00037
Tl4 0.00038 0.00074 -0.00008
Tl5 -0.00010 0.00141 0.00017
Tl6 -0.00009 -0.00159 0.00370
Tl7 -0.00015 -0.00273 -0.00476
Tl8 0.00046 0.00189 -0.00047
Tl9 0.00011 -0.00068 0.00073
Tl10 -0.00052 0.00101 0.00080
Tl11 -0.00195 -0.00274 0.00015
Tl12 -0.00036 0.00240 -0.00053
Tl13 0.00008 -0.00048 -0.00003
Tl14 0.00008 -0.00018 0.00085
Tl15 0.00108 -0.00838 -0.00117
Tl16 0.00117 -0.01095 0.00029

Br21 moved by 0.00006 0.00004 0.01500; energy -267913.693491
Cl1 0.00138 -0.00181 0.00235
Cl2 0.00109 -0.00117 0.00047
Cl3 0.00077 -0.00002 -0.00022
Cl4 -0.00048 -0.00131 0.00199
Sc1 -0.00087 -0.00308 0.00187
Sc2 -0.00050 0.00299 -0.00477
Fe1 0.00045 -0.00216 -0.00154
Fe2 -0.00016 0.00124 0.00084
Br1 0.00091 0.00266 0.00325
Br2 0.00227 0.00253 0.00168
Br3 -0.00279 0.00207 0.00362
Br4 -0.00154 0.00239 0.00095
Br5 -0.00007 0.00108 0.00037
Br6 0.00038 -0.00153 0.00375
Br7 0.00045 0.00168 0.00184
Br8 -0.00014 0.00004 0.00034
Br9 -0.00012 0.00005 -0.00032
Br10 -0.00023 -0.00103 0.00059
Br11 -0.00054 0.00088 0.00028
Br12 -0.00011 0.00063 -0.00038
Br13 -0.00059 0.00008 0.00044
Br14 0.00118 -0.00147 0.00125
Br15 -0.00088 0.00029 -0.00024
Br16 -0.00032 0.00076 -0.00004
Br17 -0.00160 -0.00193 0.00270
Br18 0.00030 0.00057 0.00030
Br19 -0.00171 -0.00465 0.00420
Br20 0.00083 0.00048 -0.00113
Br21 0.00134 -0.00164 -0.04875
Br22 0.00001 -0.00040 -0.00063
Br23 0.00015 -0.00012 0.00070
Br24 0.00004 0.00047 0.00023
Tl1 0.00016 -0.00083 -0.00006
Tl2 -0.00015 0.00019 -0.00088
Tl3 0.00005 0.00071 -0.00130
Tl4 0.00012 0.00008 -0.00033
Tl5 -0.00037 -0.00083 -0.00004
Tl6 -0.00005 -0.00206 0.01070
Tl7 0.00078 0.00307 0.01452
Tl8 0.00054 0.00109 0.00071
Tl9 0.00027 -0.00039 -0.00157
Tl10 -0.00046 0.00028 -0.00040
Tl11 -0.00011 0.00003 0.00308
Tl12 0.00021 -0.00064 0.00053
Tl13 0.00037 0.00025 -0.00181
Tl14 0.00003 -0.00039 -0.00176
Tl15 -0.00003 0.00011 0.00032
Tl16 -0.00028 0.00077 0.00233

Br21 moved by -0.00006 -0.00004 -0.01500; energy -267913.693471
Cl1 -0.00166 0.00227 -0.00137
Cl2 -0.00001 0.00001 -0.00108
Cl3 0.00023 0.00126 0.00108
Cl4 -0.00005 -0.00003 0.00022
Sc1 -0.00060 0.00178 -0.00160
Sc2 0.00080 -0.00208 -0.00256
Fe1 -0.00028 0.00160 0.00018
Fe2 -0.00067 -0.00231 -0.00203
Br1 -0.00022 -0.00304 -0.00263
Br2 -0.00183 -0.00206 -0.00339
Br3 0.00149 -0.00312 -0.00207
Br4 0.00154 -0.00182 -0.00161
Br5 0.00012 -0.00035 -0.00070
Br6 0.00097 0.00245 -0.00155
Br7 -0.00019 -0.00216 -0.00303
Br8 -0.00020 0.00107 -0.00069
Br9 -0.00027 -0.00044 0.00110
Br10 0.00030 0.00024 0.00067
Br11 0.00049 -0.00103 -0.00016
Br12 0.00002 0.00127 0.00130
Br13 0.00026 -0.00100 -0.00112
Br14 -0.00162 0.00199 -0.00105
Br15 -0.00003 0.00024 0.00134
Br16 0.00069 -0.00051 0.00178
Br17 0.00292 0.00279 -0.00301
Br18 -0.00006 -0.00021 -0.00125
Br19 0.00039 0.00225 -0.00261
Br20 -0.00022 0.00046 0.00118
Br21 -0.00169 -0.00076 0.05001
Br22 0.00010 -0.00047 0.00088
Br23 0.00008 -0.00019 -0.00230
Br24 -0.00001 0.00041 -0.00160
Tl1 0.00034 0.00025 0.00069
Tl2 -0.00007 -0.00013 0.00174
Tl3 -0.00001 0.00097 0.00125
Tl4 0.00004 -0.00093 0.00044
Tl5 -0.00006 0.00048 -0.00089
Tl6 0.00023 0.00387 -0.01382
Tl7 -0.00046 -0.00314 -0.01309
Tl8 0.00007 -0.00044 -0.00033
Tl9 0.00028 -0.00029 0.00299
Tl10 -0.00045 0.00038 0.00195
Tl11 -0.00003 -0.00016 -0.00238
Tl12 0.00032 -0.00063 -0.00178
Tl13 0.00015 0.00000 0.00169
Tl14 -0.00007 -0.00027 0.00354
Tl15 -0.00082 0.00103 -0.00251
Tl16 -0.00026 0.00050 -0.00180

Br22 moved by 0.01500 0.00003 0.00001; energy -267913.693788
Cl1 0.00039 0.00004 0.00075
Cl2 0.00033 -0.00037 0.00005
Cl3 0.00033 0.00184 0.00241
Cl4 -0.00022 -0.00089 0.00097
Sc1 0.00015 -0.00092 0.00087
Sc2 -0.00020 0.00126 -0.00363
Fe1 -0.00016 0.00044 -0.00055
Fe2 0.00051 -0.00087 -0.00127
Br1 0.00146 0.00045 -0.00112
Br2 0.00016 0.00046 -0.00112
Br3 0.00018 -0.00068 0.00034
Br4 -0.00003 0.00042 -0.00044
Br5 -0.00009 -0.00011 -0.00015
Br6 0.00079 0.00063 0.00123
Br7 0.00024 -0.00010 -0.00069
Br8 -0.00023 0.00025 -0.00016
Br9 0.00043 -0.00051 0.00090
Br10 0.00001 -0.00009 0.00058
Br11 -0.00006 0.00028 0.00015
Br12 0.00109 0.00064 -0.00058
Br13 -0.00024 -0.00035 -0.00065
Br14 -0.00025 0.00039 0.00019
Br15 -0.00089 0.00024 0.00075
Br16 0.00014 0.00136 -0.00098
Br17 0.00061 0.00064 0.00006
Br18 0.00007 -0.00004 -0.00032
Br19 0.00041 -0.00039 0.00224
Br20 -0.00005 0.00033 -0.00007
Br21 -0.00107 -0.00026 0.00063
Br22 -0.00847 -0.00623 -0.00037
Br23 0.00014 -0.00002 -0.00082
Br24 -0.00003 0.00045 -0.00069
Tl1 0.00014 -0.00013 0.00065
Tl2 -0.00001 -0.00033 0.00027
Tl3 0.00009 0.00049 0.00012
Tl4 0.00000 -0.00025 -0.00027
Tl5 0.00051 0.00019 -0.00025
Tl6 -0.00007 0.00031 -0.00104
Tl7 -0.00003 -0.00078 0.00015
Tl8 0.00127 0.00062 0.00028
Tl9 0.00023 -0.00050 0.00071
Tl10 -0.00037 0.00051 0.00075
Tl11 0.00026 -0.00120 0.00036
Tl12 0.00405 0.00245 -0.00054
Tl13 0.00021 0.00014 -0.00008
Tl14 -0.00002 -0.00032 0.00086
Tl15 -0.00059 0.00004 -0.00109
Tl16 -0.00115 0.00050 0.00064

Br22 moved by -0.01500 -0.00003 -0.00001; energy -267913.693786
Cl1 -0.00072 0.00047 0.00025
Cl2 0.00077 -0.00080 -0.00065
Cl3 0.00068 -0.00062 -0.00158
Cl4 -0.00033 -0.00045 0.00124
Sc1 -0.00163 -0.00037 -0.00067
Sc2 0.00051 -0.00037 -0.00377
Fe1 0.00034 -0.00101 -0.00075
Fe2 -0.00133 -0.00018 0.00015
Br1 -0.00075 -0.00074 0.00176
Br2 0.00024 -0.00003 -0.00062
Br3 -0.00155 -0.00028 0.00119
Br4 0.00006 0.00012 -0.00023
Br5 0.00014 0.00084 -0.00018
Br6 0.00056 0.00033 0.00096
Br7 0.00002 -0.00034 -0.00049
Br8 -0.00010 0.00086 -0.00020
Br9 -0.00083 0.00011 -0.00020
Br10 0.00006 -0.00070 0.00068
Br11 0.00001 -0.00044 -0.00002
Br12 -0.00121 0.00125 0.00159
Br13 -0.00008 -0.00059 -0.00004
Br14 -0.00015 0.00012 0.00001
Br15 -0.00004 0.00030 0.00031
Br16 0.00024 -0.00113 0.00276
Br17 0.00066 0.00017 -0.00034
Br18 0.00016 0.00040 -0.00064
Br19 -0.00170 -0.00190 -0.00068
Br20 0.00065 0.00063 0.00015
Br21 0.00090 -0.00167 0.00072
Br22 0.00857 0.00547 0.00063
Br23 0.00009 -0.00028 -0.00078
Br24 0.00006 0.00043 -0.00068
Tl1 0.00037 -0.00044 -0.00004
Tl2 -0.00021 0.00037 0.00057
Tl3 -0.00005 0.00116 -0.00014
Tl4 0.00016 -0.00059 0.00039
Tl5 -0.00095 -0.00052 -0.00065
Tl6 0.00019 0.00118 -0.00124
Tl7 0.00027 0.00038 0.00034
Tl8 -0.00068 0.00004 0.00007
Tl9 0.00031 -0.00018 0.00072
Tl10 -0.00053 0.00015 0.00080
Tl11 -0.00039 0.00107 0.00033
Tl12 -0.00364 -0.00391 -0.00071
Tl13 0.00030 0.00010 -0.00004
Tl14 -0.00002 -0.00034 0.00092
Tl15 -0.00025 0.00109 -0.00110
Tl16 0.00079 0.00079 -0.00009

Br22 moved by 0.00026 0.01500 0.00000; energy -267913.693651
Cl1 -0.00121 0.00019 0.00261
Cl2 0.00140 -0.00141 -0.00055
Cl3 0.00004 0.00276 0.00332
Cl4 -0.00073 -0.00136 0.00103
Sc1 0.00003 -0.00390 0.00098
Sc2 -0.00030 0.00336 -0.00548
Fe1 -0.00030 0.00236 0.00081
Fe2 0.00038 -0.00342 -0.00124
Br1 0.00188 -0.00018 -0.00229
Br2 0.00031 0.00094 -0.00117
Br3 -0.00182 -0.00011 -0.00130
Br4 -0.00007 0.00096 -0.00033
Br5 0.00011 0.00087 -0.00031
Br6 0.00078 0.00049 0.00159
Br7 0.00018 -0.00018 -0.00111
Br8 -0.00011 0.00114 -0.00018
Br9 0.00002 -0.00151 0.00086
Br10 -0.00023 0.00248 -0.00124
Br11 -0.00023 0.00367 0.00262
Br12 0.00036 -0.00036 -0.00014
Br13 0.00062 -0.00125 -0.00004
Br14 -0.00026 0.00079 0.00010
Br15 -0.00010 0.00151 0.00186
Br16 0.00005 0.00230 -0.00169
Br17 0.00068 0.00095 -0.00002
Br18 -0.00034 -0.00046 -0.00040
Br19 0.00091 -0.00106 0.00355
Br20 0.00067 0.00252 -0.00170
Br21 0.00096 -0.00008 0.00071
Br22 -0.00575 -0.02621 0.00106
Br23 0.00017 0.00016 -0.00083
Br24 0.00003 0.00066 -0.00076
Tl1 0.00028 -0.00032 0.00102
Tl2 -0.00006 -0.00037 -0.00043
Tl3 0.00002 0.00043 0.00068
Tl4 0.00010 -0.00038 -0.00054
Tl5 -0.00052 0.00219 0.00072
Tl6 0.00010 -0.00037 -0.00030
Tl7 0.00005 -0.00151 -0.00067
Tl8 -0.00006 0.00309 -0.00140
Tl9 0.00022 -0.00070 0.00075
Tl10 -0.00043 0.00041 0.00087
Tl11 -0.00199 0.00694 -0.00051
Tl12 0.00419 0.00295 -0.00065
Tl13 0.00034 0.00046 -0.00004
Tl14 0.00000 -0.00062 0.00095
Tl15 -0.00071 -0.00187 -0.00112
Tl16 0.00035 0.00307 0.00036

Br22 moved by -0.00026 -0.01500 0.00000; energy -267913.693666
Cl1 0.00086 0.00029 -0.00162
Cl2 -0.00030 0.00023 -0.00006
Cl3 0.00097 -0.00154 -0.00251
Cl4 0.00018 0.00002 0.00117
Sc1 -0.00150 0.00258 -0.00083
Sc2 0.00061 -0.00244 -0.00188
Fe1 0.00048 -0.00291 -0.00214
Fe2 -0.00120 0.00234 0.00015
Br1 -0.00114 -0.00013 0.00295
Br2 0.00009 -0.00051 -0.00055
Br3 0.00043 -0.00088 0.00287
Br4 0.00012 -0.00043 -0.00033
Br5 -0.00005 -0.00012 -0.00001
Br6 0.00057 0.00046 0.00059
Br7 0.00008 -0.00027 -0.00007
Br8 -0.00022 0.00000 -0.00020
Br9 -0.00040 0.00111 -0.00010
Br10 0.00029 -0.00324 0.00247
Br11 0.00018 -0.00377 -0.00243
Br12 -0.00044 0.00227 0.00109
Br13 -0.00093 0.00032 -0.00065
Br14 -0.00014 -0.00029 0.00009
Br15 -0.00084 -0.00099 -0.00082
Br16 0.00032 -0.00207 0.00349
Br17 0.00059 -0.00014 -0.00027
Br18 0.00056 0.00082 -0.00056
Br19 -0.00216 -0.00125 -0.00200
Br20 -0.00007 -0.00161 0.00182
Br21 -0.00109 -0.00192 0.00065
Br22 0.00616 0.02496 -0.00080
Br23 0.00006 -0.00046 -0.00078
Br24 0.00000 0.00022 -0.00062
Tl1 0.00022 -0.00027 -0.00041
Tl2 -0.00016 0.00043 0.00127
Tl3 0.00002 0.00124 -0.00071
Tl4 0.00006 -0.00047 0.00066
Tl5 0.00007 -0.00253 -0.00168
Tl6 0.00002 0.00189 -0.00197
Tl7 0.00019 0.00113 0.00116
Tl8 0.00065 -0.00243 0.00182
Tl9 0.00033 0.00002 0.00067
Tl10 -0.00047 0.00024 0.00069
Tl11 0.00179 -0.00636 0.00118
Tl12 -0.00397 -0.00457 -0.00062
Tl13 0.00018 -0.00021 -0.00008
Tl14 -0.00004 -0.00004 0.00084
Tl15 -0.00013 0.00301 -0.00107
Tl16 -0.00087 -0.00173 0.00017

Br22 moved by 0.00006 0.00004 0.01500; energy -267913.693597
Cl1 -0.00049 0.00166 0.00077
Cl2 -0.00079 0.00085 0.00188
Cl3 0.00059 0.00046 -0.00011
Cl4 0.00094 -0.00019 0.00333
Sc1 -0.00032 0.00113 0.00092
Sc2 0.00005 -0.00094 -0.00471
Fe1 0.00030 0.00038 -0.00123
Fe2 -0.00066 -0.00184 0.00000
Br1 -0.00139 -0.00168 0.00226
Br2 -0.00011 -0.00014 -0.00049
Br3 -0.00001 -0.00195 0.00137
Br4 0.00001 -0.00016 0.00000
Br5 -0.00094 -0.00225 0.00097
Br6 0.00029 0.00144 0.00222
Br7 0.00048 -0.00104 0.00031
Br8 0.00063 0.00284 0.00088
Br9 0.00046 -0.00028 0.00053
Br10 -0.00017 0.00007 0.00006
Br11 0.00014 -0.00069 -0.00056
Br12 -0.00108 0.00084 0.00081
Br13 0.00096 -0.00165 0.00187
Br14 -0.00018 0.00049 0.00043
Br15 -0.00008 0.00106 0.00021
Br16 0.00002 0.00042 -0.00011
Br17 0.00084 0.00068 0.00018
Br18 -0.00113 -0.00030 0.00170
Br19 0.00105 0.00092 0.00257
Br20 -0.00006 -0.00074 -0.00029
Br21 -0.00004 -0.00100 -0.00008
Br22 -0.00054 0.00054 -0.03400
Br23 0.00014 -0.00016 0.00012
Br24 0.00001 0.00037 0.00061
Tl1 -0.00001 0.00112 -0.00059
Tl2 -0.00009 -0.00081 -0.00041
Tl3 0.00004 0.00160 -0.00075
Tl4 0.00025 -0.00149 -0.00068
Tl5 -0.00224 0.00203 0.00649
Tl6 0.00000 0.00139 -0.00072
Tl7 0.00010 -0.00089 0.00068
Tl8 0.00315 -0.00239 0.00969
Tl9 0.00029 -0.00030 -0.00023
Tl10 -0.00039 0.00016 -0.00167
Tl11 -0.00001 -0.00004 0.00246
Tl12 0.00041 -0.00055 0.00195
Tl13 0.00030 0.00011 -0.00201
Tl14 -0.00002 -0.00029 -0.00067
Tl15 -0.00038 0.00059 0.00004
Tl16 -0.00033 0.00064 0.00402

Br22 moved by -0.00006 -0.00004 -0.01500; energy -267913.693594
Cl1 0.00015 -0.00114 0.00019
Cl2 0.00185 -0.00199 -0.00247
Cl3 0.00042 0.00078 0.00098
Cl4 -0.00144 -0.00113 -0.00110
Sc1 -0.00115 -0.00238 -0.00067
Sc2 0.00025 0.00181 -0.00261
Fe1 -0.00012 -0.00097 -0.00014
Fe2 -0.00015 0.00082 -0.00118
Br1 0.00215 0.00142 -0.00160
Br2 0.00051 0.00057 -0.00125
Br3 -0.00139 0.00100 0.00021
Br4 0.00002 0.00068 -0.00067
Br5 0.00098 0.00292 -0.00130
Br6 0.00106 -0.00048 -0.00004
Br7 -0.00022 0.00061 -0.00148
Br8 -0.00097 -0.00179 -0.00125
Br9 -0.00085 -0.00013 0.00022
Br10 0.00025 -0.00088 0.00121
Br11 -0.00018 0.00052 0.00067
Br12 0.00097 0.00105 0.00013
Br13 -0.00132 0.00076 -0.00257
Br14 -0.00023 0.00001 -0.00023
Br15 -0.00085 -0.00054 0.00087
Br16 0.00035 -0.00018 0.00185
Br17 0.00043 0.00013 -0.00045
Br18 0.00139 0.00069 -0.00267
Br19 -0.00230 -0.00318 -0.00102
Br20 0.00066 0.00167 0.00035
Br21 -0.00012 -0.00100 0.00143
Br22 0.00053 -0.00118 0.03415
Br23 0.00009 -0.00014 -0.00172
Br24 0.00001 0.00049 -0.00197
Tl1 0.00050 -0.00167 0.00122
Tl2 -0.00013 0.00085 0.00127
Tl3 0.00000 0.00005 0.00071
Tl4 -0.00009 0.00067 0.00079
Tl5 0.00186 -0.00255 -0.00806
Tl6 0.00012 0.00012 -0.00158
Tl7 0.00013 0.00050 -0.00016
Tl8 -0.00245 0.00283 -0.00856
Tl9 0.00026 -0.00038 0.00166
Tl10 -0.00052 0.00051 0.00322
Tl11 -0.00012 -0.00004 -0.00176
Tl12 0.00013 -0.00072 -0.00320
Tl13 0.00022 0.00011 0.00189
Tl14 -0.00002 -0.00035 0.00245
Tl15 -0.00047 0.00056 -0.00224
Tl16 -0.00021 0.00067 -0.00349

Br23 moved by 0.01500 0.00003 0.00001; energy -267913.693733
Cl1 0.00010 0.00047 0.00039
Cl2 0.00039 -0.00060 -0.00060
Cl3 0.00041 0.00049 0.00036
Cl4 0.00023 -0.00082 0.00045
Sc1 0.00002 -0.00054 0.00014
Sc2 0.00034 0.00016 -0.00290
Fe1 0.00020 -0.00032 -0.00135
Fe2 0.00004 -0.00078 -0.00077
Br1 -0.00016 0.00044 0.00015
Br2 0.00262 -0.00150 0.00067
Br3 -0.00046 -0.00033 0.00100
Br4 0.00009 0.00121 -0.00172
Br5 0.00007 0.00025 0.00008
Br6 0.00196 -0.00036 0.00032
Br7 0.00123 -0.00117 0.00044
Br8 -0.00013 0.00051 -0.00056
Br9 -0.00021 -0.00023 0.00055
Br10 0.00013 -0.00095 0.00051
Br11 -0.00001 -0.00060 0.00035
Br12 -0.00007 0.00099 0.00035
Br13 -0.00014 -0.00041 -0.00030
Br14 -0.00015 0.00085 0.00110
Br15 -0.00040 0.00044 0.00078
Br16 0.00024 -0.00006 0.00107
Br17 0.00271 -0.00059 -0.00122
Br18 0.00055 0.00004 0.00013
Br19 -0.00118 -0.00051 0.00106
Br20 0.00028 0.00051 -0.00006
Br21 -0.00007 -0.00100 0.00071
Br22 0.00008 -0.00039 0.00015
Br23 -0.01605 0.00424 -0.00181
Br24 -0.00074 0.00176 -0.00077
Tl1 0.00010 -0.00022 0.00059
Tl2 -0.00040 -0.00018 -0.00049
Tl3 -0.00032 0.00059 0.00120
Tl4 -0.00005 -0.00035 -0.00015
Tl5 -0.00020 -0.00025 -0.00052
Tl6 0.00013 0.00077 -0.00120
Tl7 0.00016 -0.00015 0.00030
Tl8 0.00029 0.00024 0.00026
Tl9 0.00778 0.00170 0.00121
Tl10 -0.00071 0.00029 0.00080
Tl11 -0.00012 -0.00010 0.00025
Tl12 0.00031 -0.00062 -0.00068
Tl13 0.00177 -0.00417 -0.00025
Tl14 -0.00008 0.00002 0.00098
Tl15 -0.00038 0.00068 -0.00118
Tl16 -0.00021 0.00055 0.00020

Br23 moved by -0.01500 -0.00003 -0.00001; energy -267913.693732
Cl1 -0.00042 0.00005 0.00060
Cl2 0.00070 -0.00056 0.00000
Cl3 0.00059 0.00074 0.00049
Cl4 -0.00078 -0.00050 0.00178
Sc1 -0.00151 -0.00076 0.00008
Sc2 -0.00003 0.00075 -0.00445
Fe1 -0.00002 -0.00024 0.00001
Fe2 -0.00089 -0.00028 -0.00038
Br1 0.00088 -0.00074 0.00054
Br2 -0.00220 0.00198 -0.00251
Br3 -0.00090 -0.00064 0.00056
Br4 -0.00006 -0.00068 0.00104
Br5 -0.00002 0.00047 -0.00040
Br6 -0.00060 0.00127 0.00181
Br7 -0.00095 0.00068 -0.00158
Br8 -0.00021 0.00060 0.00018
Br9 -0.00017 -0.00016 0.00020
Br10 -0.00006 0.00014 0.00074
Br11 -0.00003 0.00043 -0.00020
Br12 -0.00002 0.00091 0.00061
Br13 -0.00018 -0.00051 -0.00039
Br14 -0.00026 -0.00035 -0.00090
Br15 -0.00053 0.00010 0.00030
Br16 0.00013 0.00030 0.00069
Br17 -0.00141 0.00146 0.00103
Br18 -0.00032 0.00034 -0.00111
Br19 -0.00010 -0.00179 0.00046
Br20 0.00032 0.00044 0.00013
Br21 -0.00008 -0.00098 0.00064
Br22 0.00003 -0.00050 0.00010
Br23 0.01562 -0.00475 0.00022
Br24 0.00077 -0.00084 -0.00060
Tl1 0.00040 -0.00035 0.00003
Tl2 0.00018 0.00024 0.00138
Tl3 0.00035 0.00109 -0.00129
Tl4 0.00021 -0.00050 0.00027
Tl5 -0.00023 -0.00010 -0.00039
Tl6 -0.00001 0.00075 -0.00108
Tl7 0.00008 -0.00024 0.00021
Tl8 0.00031 0.00041 0.00010
Tl9 -0.00657 -0.00219 0.00024
Tl10 -0.00020 0.00036 0.00076
Tl11 -0.00003 -0.00001 0.00043
Tl12 0.00022 -0.00064 -0.00056
Tl13 -0.00126 0.00434 0.00012
Tl14 0.00003 -0.00071 0.00080
Tl15 -0.00046 0.00047 -0.00102
Tl16 -0.00033 0.00073 0.00034

Br23 moved by 0.00026 0.01500 0.00000; energy -267913.693600
Cl1 0.00031 0.00061 0.00147
Cl2 0.00096 -0.00041 0.00026
Cl3 0.00008 0.00080 0.00117
Cl4 -0.00258 0.00173 0.00416
Sc1 -0.00088 -0.00028 0.00333
Sc2 0.00044 0.00047 -0.00542
Fe1 0.00018 0.00018 0.00063
Fe2 -0.00064 -0.00013 -0.00317
Br1 0.00039 0.00022 -0.00007
Br2 -0.00055 0.00120 -0.00531
Br3 -0.00030 -0.00029 -0.00002
Br4 0.00057 0.00166 -0.00341
Br5 -0.00034 0.00136 -0.00279
Br6 0.00016 -0.00006 0.00201
Br7 -0.00035 -0.00066 -0.00149
Br8 -0.00056 0.00170 0.00270
Br9 -0.00039 0.00068 -0.00019
Br10 0.00011 -0.00216 0.00031
Br11 -0.00009 -0.00193 0.00046
Br12 -0.00021 0.00192 0.00104
Br13 0.00011 -0.00045 -0.00070
Br14 0.00031 0.00141 0.00297
Br15 -0.00025 0.00076 0.00132
Br16 -0.00020 0.00021 0.00009
Br17 0.00012 0.00137 0.00360
Br18 -0.00191 0.00239 -0.00373
Br19 -0.00067 -0.00071 0.00132
Br20 0.00048 0.00091 -0.00072
Br21 -0.00007 -0.00150 0.00071
Br22 0.00018 -0.00014 0.00012
Br23 0.00427 -0.03338 -0.00093
Br24 0.00057 0.00145 -0.00075
Tl1 0.00010 -0.00181 0.00093
Tl2 0.00024 0.00235 0.00497
Tl3 0.00005 0.00310 -0.00465
Tl4 0.00001 -0.00194 -0.00049
Tl5 -0.00050 -0.00135 -0.00026
Tl6 0.00008 0.00222 -0.00156
Tl7 0.00015 0.00131 0.00061
Tl8 0.00004 -0.00087 -0.00002
Tl9 0.00332 0.00226 0.00099
Tl10 0.00003 -0.00259 0.00075
Tl11 0.00005 0.00029 0.00027
Tl12 0.00034 -0.00132 -0.00067
Tl13 -0.00115 0.00921 0.00050
Tl14 -0.00143 0.00853 0.00058
Tl15 -0.00025 0.00116 -0.00118
Tl16 -0.00033 0.00052 0.00029

Br23 moved by -0.00026 -0.01500 0.00000; energy -267913.693606
Cl1 -0.00063 -0.00009 -0.00049
Cl2 0.00012 -0.00073 -0.00087
Cl3 0.00094 0.00042 -0.00032
Cl4 0.00209 -0.00308 -0.00201
Sc1 -0.00059 -0.00095 -0.00313
Sc2 -0.00014 0.00036 -0.00192
Fe1 0.00000 -0.00081 -0.00198
Fe2 -0.00018 -0.00087 0.00204
Br1 0.00031 -0.00050 0.00075
Br2 0.00092 -0.00079 0.00357
Br3 -0.00106 -0.00068 0.00158
Br4 -0.00052 -0.00113 0.00270
Br5 0.00039 -0.00065 0.00241
Br6 0.00120 0.00104 0.00017
Br7 0.00062 0.00025 0.00030
Br8 0.00022 -0.00060 -0.00300
Br9 0.00001 -0.00107 0.00095
Br10 -0.00004 0.00136 0.00093
Br11 0.00004 0.00177 -0.00031
Br12 0.00012 -0.00002 -0.00009
Br13 -0.00043 -0.00046 0.00002
Br14 -0.00069 -0.00090 -0.00273
Br15 -0.00069 -0.00023 -0.00025
Br16 0.00057 0.00002 0.00167
Br17 0.00112 -0.00058 -0.00387
Br18 0.00217 -0.00203 0.00283
Br19 -0.00062 -0.00156 0.00021
Br20 0.00012 0.00003 0.00079
Br21 -0.00008 -0.00047 0.00064
Br22 -0.00008 -0.00075 0.00014
Br23 -0.00429 0.03294 -0.00063
Br24 -0.00054 -0.00061 -0.00062
Tl1 0.00040 0.00127 -0.00031
Tl2 -0.00048 -0.00230 -0.00425
Tl3 -0.00002 -0.00143 0.00472
Tl4 0.00016 0.00112 0.00060
Tl5 0.00007 0.00099 -0.00066
Tl6 0.00004 -0.00071 -0.00072
Tl7 0.00009 -0.00170 -0.00011
Tl8 0.00056 0.00151 0.00039
Tl9 -0.00269 -0.00289 0.00044
Tl10 -0.00093 0.00323 0.00080
Tl11 -0.00019 -0.00040 0.00042
Tl12 0.00019 0.00006 -0.00057
Tl13 0.00190 -0.00967 -0.00064
Tl14 0.00131 -0.00843 0.00120
Tl15 -0.00059 -0.00001 -0.00101
Tl16 -0.00021 0.00075 0.00025

Br23 moved by 0.00006 0.00004 0.01500; energy -267913.693471
Cl1 0.00215 0.00269 0.00290
Cl2 0.00014 0.00016 -0.00113
Cl3 0.00008 0.00119 0.00111
Cl4 0.00017 -0.00039 0.00021
Sc1 -0.00119 0.00177 -0.00118
Sc2 -0.00025 -0.00199 -0.00206
Fe1 0.00030 0.00176 0.00098
Fe2 -0.00002 -0.00243 -0.00126
Br1 0.00195 -0.00217 0.00147
Br2 0.00253 -0.00261 0.00181
Br3 -0.00297 -0.00284 0.00337
Br4 -0.00053 -0.00254 0.00221
Br5 -0.00001 -0.00001 -0.00089
Br6 0.00065 0.00125 0.00112
Br7 0.00046 -0.00110 -0.00034
Br8 -0.00009 0.00077 -0.00088
Br9 -0.00014 -0.00078 0.00081
Br10 0.00024 0.00174 0.00314
Br11 -0.00042 -0.00207 0.00265
Br12 -0.00012 0.00161 0.00113
Br13 0.00025 -0.00111 -0.00112
Br14 0.00027 0.00286 0.00258
Br15 -0.00027 0.00066 0.00128
Br16 0.00073 -0.00044 0.00181
Br17 -0.00129 0.00267 0.00201
Br18 -0.00047 0.00031 -0.00166
Br19 -0.00220 0.00081 0.00219
Br20 0.00010 -0.00003 0.00088
Br21 -0.00008 -0.00096 0.00218
Br22 0.00003 -0.00048 0.00105
Br23 -0.00081 -0.00014 -0.04990
Br24 -0.00001 0.00048 -0.00146
Tl1 0.00040 0.00036 0.00078
Tl2 0.00068 0.00264 0.01244
Tl3 0.00000 -0.00207 0.01458
Tl4 -0.00005 -0.00108 0.00050
Tl5 -0.00015 0.00036 -0.00081
Tl6 0.00007 0.00058 -0.00241
Tl7 0.00002 0.00003 -0.00108
Tl8 0.00021 -0.00027 -0.00027
Tl9 0.00058 -0.00016 0.00345
Tl10 -0.00044 0.00035 0.00196
Tl11 -0.00011 -0.00017 -0.00193
Tl12 0.00030 -0.00063 -0.00181
Tl13 0.00007 0.00031 0.00158
Tl14 -0.00005 -0.00022 0.00311
Tl15 -0.00054 0.00059 -0.00284
Tl16 -0.00018 0.00071 -0.00227

Br23 moved by -0.00006 -0.00004 -0.01500; energy -267913.693495
Cl1 -0.00254 -0.00225 -0.00195
Cl2 0.00095 -0.00133 0.00055
Cl3 0.00093 0.00004 -0.00028
Cl4 -0.00072 -0.00095 0.00203
Sc1 -0.00027 -0.00307 0.00133
Sc2 0.00057 0.00291 -0.00538
Fe1 -0.00011 -0.00232 -0.00224
Fe2 -0.00078 0.00137 0.00017
Br1 -0.00120 0.00183 -0.00079
Br2 -0.00221 0.00311 -0.00357
Br3 0.00154 0.00181 -0.00177
Br4 0.00060 0.00314 -0.00293
Br5 0.00006 0.00072 0.00059
Br6 0.00070 -0.00029 0.00108
Br7 -0.00019 0.00066 -0.00085
Br8 -0.00024 0.00032 0.00048
Br9 -0.00024 0.00038 -0.00007
Br10 -0.00017 -0.00248 -0.00187
Br11 0.00038 0.00197 -0.00252
Br12 0.00003 0.00028 -0.00016
Br13 -0.00057 0.00018 0.00041
Br14 -0.00065 -0.00229 -0.00233
Br15 -0.00067 -0.00012 -0.00022
Br16 -0.00035 0.00068 -0.00004
Br17 0.00249 -0.00181 -0.00228
Br18 0.00069 0.00006 0.00067
Br19 0.00095 -0.00314 -0.00068
Br20 0.00049 0.00098 -0.00080
Br21 -0.00007 -0.00101 -0.00082
Br22 0.00007 -0.00043 -0.00079
Br23 0.00128 0.00025 0.04821
Br24 0.00003 0.00037 0.00009
Tl1 0.00010 -0.00092 -0.00018
Tl2 -0.00098 -0.00289 -0.01245
Tl3 -0.00001 0.00343 -0.01367
Tl4 0.00021 0.00025 -0.00036
Tl5 -0.00027 -0.00069 -0.00008
Tl6 0.00005 0.00090 0.00014
Tl7 0.00022 -0.00044 0.00157
Tl8 0.00040 0.00094 0.00062
Tl9 -0.00005 -0.00051 -0.00203
Tl10 -0.00046 0.00032 -0.00041
Tl11 -0.00004 0.00005 0.00262
Tl12 0.00023 -0.00062 0.00057
Tl13 0.00046 -0.00008 -0.00170
Tl14 0.00002 -0.00041 -0.00133
Tl15 -0.00031 0.00054 0.00065
Tl16 -0.00036 0.00059 0.00281

Br24 moved by 0.01500 0.00003 0.00001; energy -267913.693786
Cl1 -0.00019 0.00052 0.00023
Cl2 0.00050 0.00064 -0.00222
Cl3 0.00034 0.00075 0.00009
Cl4 -0.00068 -0.00072 0.00077
Sc1 -0.00118 0.00015 0.00003
Sc2 0.00104 -0.00001 -0.00278
Fe1 0.00098 -0.00059 -0.00132
Fe2 -0.00053 0.00019 -0.00047
Br1 0.00031 -0.00001 0.00045
Br2 0.00106 -0.00006 -0.00049
Br3 -0.00074 -0.00024 0.00103
Br4 0.00111 0.00106 0.00130
Br5 0.00090 0.00006 -0.00096
Br6 0.00064 0.00093 0.00122
Br7 0.00007 0.00017 -0.00072
Br8 0.00062 0.00025 0.00052
Br9 -0.00026 -0.00054 0.00038
Br10 0.00014 -0.00026 0.00055
Br11 0.00011 0.00009 0.00022
Br12 -0.00015 0.00051 0.00048
Br13 -0.00012 0.00087 0.00173
Br14 0.00075 0.00074 -0.00108
Br15 -0.00052 0.00002 0.00069
Br16 0.00009 0.00027 0.00123
Br17 0.00153 0.00018 -0.00060
Br18 -0.00031 0.00014 -0.00023
Br19 -0.00070 -0.00098 0.00064
Br20 0.00029 0.00024 -0.00011
Br21 -0.00005 -0.00085 0.00070
Br22 0.00001 -0.00043 0.00013
Br23 -0.00063 0.00040 -0.00082
Br24 -0.00869 -0.00594 -0.00121
Tl1 0.00107 0.00013 0.00018
Tl2 -0.00024 -0.00047 0.00036
Tl3 -0.00011 0.00029 0.00007
Tl4 0.00082 -0.00003 0.00030
Tl5 -0.00029 0.00003 -0.00080
Tl6 0.00013 0.00040 -0.00100
Tl7 0.00020 -0.00058 0.00008
Tl8 0.00020 0.00049 0.00053
Tl9 0.00056 -0.00131 0.00073
Tl10 0.00357 0.00400 0.00045
Tl11 -0.00011 -0.00023 0.00032
Tl12 0.00035 -0.00044 -0.00063
Tl13 0.00008 -0.00040 -0.00005
Tl14 -0.00127 -0.00064 0.00096
Tl15 -0.00048 0.00061 -0.00112
Tl16 -0.00027 0.00064 0.00024

Br24 moved by -0.01500 -0.00003 -0.00001; energy -267913.693785
Cl1 -0.00015 -0.00003 0.00074
Cl2 0.00059 -0.00180 0.00161
Cl3 0.00065 0.00049 0.00075
Cl4 0.00014 -0.00063 0.00144
Sc1 -0.00030 -0.00144 0.00020
Sc2 -0.00072 0.00091 -0.00459
Fe1 -0.00079 0.00002 0.00000
Fe2 -0.00029 -0.00124 -0.00069
Br1 0.00042 -0.00029 0.00023
Br2 -0.00066 0.00047 -0.00128
Br3 -0.00064 -0.00075 0.00055
Br4 -0.00106 -0.00054 -0.00200
Br5 -0.00083 0.00066 0.00059
Br6 0.00070 0.00003 0.00097
Br7 0.00018 -0.00060 -0.00047
Br8 -0.00094 0.00086 -0.00084
Br9 -0.00013 0.00014 0.00036
Br10 -0.00007 -0.00052 0.00070
Br11 -0.00016 -0.00024 -0.00008
Br12 0.00005 0.00137 0.00048
Br13 -0.00020 -0.00179 -0.00242
Br14 -0.00116 -0.00025 0.00131
Br15 -0.00040 0.00052 0.00037
Br16 0.00027 -0.00003 0.00054
Br17 -0.00026 0.00062 0.00036
Br18 0.00054 0.00022 -0.00073
Br19 -0.00058 -0.00132 0.00088
Br20 0.00032 0.00071 0.00019
Br21 -0.00010 -0.00113 0.00066
Br22 0.00009 -0.00046 0.00013
Br23 0.00088 -0.00073 -0.00078
Br24 0.00875 0.00669 -0.00015
Tl1 -0.00055 -0.00071 0.00044
Tl2 0.00002 0.00052 0.00049
Tl3 0.00015 0.00137 -0.00011
Tl4 -0.00065 -0.00083 -0.00019
Tl5 -0.00014 -0.00038 -0.00011
Tl6 -0.00001 0.00111 -0.00129
Tl7 0.00005 0.00019 0.00042
Tl8 0.00040 0.00016 -0.00016
Tl9 -0.00003 0.00064 0.00069
Tl10 -0.00436 -0.00312 0.00109
Tl11 -0.00004 0.00012 0.00036
Tl12 0.00019 -0.00081 -0.00061
Tl13 0.00043 0.00065 -0.00008
Tl14 0.00105 -0.00002 0.00082
Tl15 -0.00037 0.00053 -0.00107
Tl16 -0.00026 0.00065 0.00030

Br24 moved by 0.00026 0.01500 0.00000; energy -267913.693677
Cl1 -0.00006 0.00100 0.00021
Cl2 0.00035 0.00164 -0.00305
Cl3 0.00137 -0.00018 0.00059
Cl4 0.00000 0.00069 -0.00030
Sc1 -0.00121 0.00233 -0.00181
Sc2 0.00106 -0.00268 -0.00269
Fe1 0.00095 -0.00303 -0.00149
Fe2 -0.00071 0.00208 0.00099
Br1 0.00027 0.00039 0.00038
Br2 -0.00094 0.00070 0.00149
Br3 -0.00066 0.00009 0.00103
Br4 0.00156 0.00042 0.00265
Br5 0.00028 -0.00103 -0.00079
Br6 0.00044 0.00351 0.00313
Br7 -0.00030 0.00278 -0.00249
Br8 0.00005 -0.00076 0.00033
Br9 -0.00017 0.00026 0.00038
Br10 0.00006 -0.00034 0.00014
Br11 0.00008 -0.00004 0.00066
Br12 0.00004 0.00145 0.00030
Br13 -0.00028 0.00183 0.00278
Br14 0.00104 0.00021 -0.00214
Br15 -0.00096 -0.00039 0.00057
Br16 0.00094 -0.00072 0.00056
Br17 -0.00045 0.00092 -0.00238
Br18 0.00048 0.00155 0.00104
Br19 -0.00078 -0.00049 0.00077
Br20 -0.00015 -0.00019 -0.00008
Br21 -0.00003 -0.00066 0.00071
Br22 0.00006 -0.00023 0.00007
Br23 0.00139 0.00088 -0.00076
Br24 -0.00658 -0.02347 -0.00065
Tl1 -0.00010 0.00242 -0.00167
Tl2 -0.00006 -0.00127 -0.00040
Tl3 0.00000 -0.00046 0.00077
Tl4 -0.00012 0.00199 0.00186
Tl5 -0.00019 -0.00002 -0.00107
Tl6 0.00005 0.00026 -0.00045
Tl7 0.00011 -0.00063 -0.00055
Tl8 0.00028 0.00028 0.00088
Tl9 -0.00173 0.00421 0.00025
Tl10 0.00425 0.00499 0.00028
Tl11 -0.00012 -0.00045 0.00033
Tl12 0.00029 -0.00054 -0.00053
Tl13 -0.00001 -0.00225 -0.00001
Tl14 0.00075 0.00168 0.00092
Tl15 -0.00034 0.00093 -0.00104
Tl16 -0.00023 0.00034 0.00031

Br24 moved by -0.00026 -0.01500 0.00000; energy -267913.693663
Cl1 -0.00028 -0.00050 0.00076
Cl2 0.00074 -0.00279 0.00242
Cl3 -0.00038 0.00142 0.00024
Cl4 -0.00052 -0.00202 0.00250
Sc1 -0.00025 -0.00364 0.00200
Sc2 -0.00074 0.00360 -0.00464
Fe1 -0.00077 0.00249 0.00013
Fe2 -0.00011 -0.00316 -0.00212
Br1 0.00044 -0.00069 0.00031
Br2 0.00136 -0.00026 -0.00324
Br3 -0.00071 -0.00108 0.00056
Br4 -0.00155 0.00011 -0.00335
Br5 -0.00024 0.00174 0.00047
Br6 0.00091 -0.00259 -0.00099
Br7 0.00056 -0.00324 0.00134
Br8 -0.00039 0.00186 -0.00071
Br9 -0.00022 -0.00069 0.00037
Br10 0.00001 -0.00044 0.00112
Br11 -0.00012 -0.00009 -0.00052
Br12 -0.00014 0.00042 0.00066
Br13 -0.00005 -0.00274 -0.00344
Br14 -0.00146 0.00030 0.00236
Br15 0.00004 0.00093 0.00049
Br16 -0.00058 0.00097 0.00121
Br17 0.00174 -0.00010 0.00211
Br18 -0.00025 -0.00116 -0.00199
Br19 -0.00050 -0.00182 0.00074
Br20 0.00076 0.00115 0.00017
Br21 -0.00013 -0.00131 0.00065
Br22 0.00005 -0.00067 0.00019
Br23 -0.00118 -0.00115 -0.00085
Br24 0.00627 0.02460 -0.00071
Tl1 0.00062 -0.00300 0.00222
Tl2 -0.00017 0.00130 0.00125
Tl3 0.00004 0.00210 -0.00081
Tl4 0.00030 -0.00284 -0.00168
Tl5 -0.00024 -0.00031 0.00016
Tl6 0.00007 0.00123 -0.00184
Tl7 0.00013 0.00023 0.00106
Tl8 0.00032 0.00039 -0.00052
Tl9 0.00232 -0.00549 0.00121
Tl10 -0.00481 -0.00393 0.00128
Tl11 -0.00003 0.00033 0.00035
Tl12 0.00023 -0.00070 -0.00072
Tl13 0.00053 0.00249 -0.00012
Tl14 -0.00081 -0.00239 0.00086
Tl15 -0.00051 0.00020 -0.00116
Tl16 -0.00030 0.00095 0.00023

Br24 moved by 0.00006 0.00004 0.01500; energy -267913.693574
Cl1 -0.00046 -0.00018 0.00079
Cl2 0.00040 -0.00043 -0.00114
Cl3 0.00211 -0.00074 0.00257
Cl4 -0.00067 -0.00158 0.00054
Sc1 -0.00101 -0.00181 -0.00095
Sc2 0.00047 0.00227 -0.00275
Fe1 -0.00022 -0.00157 -0.00007
Fe2 -0.00043 0.00038 -0.00107
Br1 0.00040 0.00010 0.00069
Br2 -0.00035 0.00180 -0.00052
Br3 -0.00047 -0.00023 0.00110
Br4 0.00180 0.00242 0.00172
Br5 -0.00056 0.00038 0.00000
Br6 0.00092 -0.00010 0.00037
Br7 -0.00002 0.00017 -0.00104
Br8 0.00059 0.00045 0.00009
Br9 0.00064 0.00222 0.00146
Br10 0.00042 -0.00122 0.00160
Br11 -0.00037 0.00093 0.00115
Br12 -0.00105 -0.00166 0.00178
Br13 -0.00010 -0.00086 -0.00112
Br14 -0.00173 -0.00120 0.00168
Br15 -0.00197 -0.00028 0.00289
Br16 -0.00074 0.00147 0.00311
Br17 0.00140 -0.00117 0.00057
Br18 0.00051 0.00102 -0.00082
Br19 -0.00065 -0.00153 0.00109
Br20 0.00145 0.00091 0.00230
Br21 -0.00006 -0.00101 0.00159
Br22 0.00005 -0.00051 0.00142
Br23 0.00004 -0.00019 -0.00158
Br24 -0.00051 0.00027 -0.03621
Tl1 0.00275 -0.00298 0.00918
Tl2 -0.00007 -0.00060 0.00089
Tl3 -0.00005 0.00152 0.00035
Tl4 -0.00202 0.00224 0.00879
Tl5 -0.00002 -0.00135 -0.00121
Tl6 0.00011 0.00152 -0.00200
Tl7 0.00012 -0.00099 -0.00048
Tl8 0.00008 0.00163 -0.00065
Tl9 0.00033 -0.00030 0.00289
Tl10 -0.00059 0.00035 0.00331
Tl11 -0.00010 -0.00007 -0.00059
Tl12 0.00031 -0.00071 -0.00318
Tl13 0.00023 0.00014 0.00108
Tl14 0.00000 -0.00025 0.00469
Tl15 -0.00064 0.00059 -0.00303
Tl16 -0.00026 0.00074 -0.00130

Br24 moved by -0.00006 -0.00004 -0.01500; energy -267913.693595
Cl1 0.00013 0.00069 0.00019
Cl2 0.00069 -0.00074 0.00058
Cl3 -0.00106 0.00194 -0.00172
Cl4 0.00014 0.00025 0.00169
Sc1 -0.00045 0.00055 0.00108
Sc2 -0.00016 -0.00141 -0.00467
Fe1 0.00040 0.00097 -0.00121
Fe2 -0.00039 -0.00141 0.00000
Br1 0.00032 -0.00040 -0.00001
Br2 0.00077 -0.00140 -0.00119
Br3 -0.00091 -0.00075 0.00047
Br4 -0.00180 -0.00195 -0.00243
Br5 0.00062 0.00034 -0.00032
Br6 0.00042 0.00108 0.00184
Br7 0.00027 -0.00058 -0.00017
Br8 -0.00091 0.00066 -0.00047
Br9 -0.00101 -0.00256 -0.00072
Br10 -0.00035 0.00043 -0.00036
Br11 0.00032 -0.00108 -0.00100
Br12 0.00098 0.00361 -0.00083
Br13 -0.00022 -0.00008 0.00040
Br14 0.00129 0.00166 -0.00146
Br15 0.00101 0.00080 -0.00181
Br16 0.00113 -0.00126 -0.00135
Br17 -0.00010 0.00195 -0.00086
Br18 -0.00028 -0.00065 -0.00016
Br19 -0.00062 -0.00077 0.00043
Br20 -0.00088 0.00002 -0.00224
Br21 -0.00010 -0.00096 -0.00024
Br22 0.00006 -0.00038 -0.00116
Br23 0.00021 -0.00008 -0.00003
Br24 0.00063 0.00035 0.03490
Tl1 -0.00232 0.00263 -0.00935
Tl2 -0.00015 0.00064 -0.00007
Tl3 0.00009 0.00013 -0.00037
Tl4 0.00213 -0.00289 -0.00794
Tl5 -0.00040 0.00099 0.00031
Tl6 0.00002 -0.00001 -0.00027
Tl7 0.00011 0.00060 0.00097
Tl8 0.00054 -0.00101 0.00100
Tl9 0.00020 -0.00042 -0.00146
Tl10 -0.00031 0.00033 -0.00176
Tl11 -0.00005 -0.00005 0.00128
Tl12 0.00023 -0.00055 0.00194
Tl13 0.00028 0.00009 -0.00121
Tl14 -0.00004 -0.00043 -0.00291
Tl15 -0.00020 0.00057 0.00084
Tl16 -0.00028 0.00054 0.00184

Tl1 moved by 0.01500 0.00003 0.00001; energy -267913.693729
Cl1 -0.00032 -0.00029 0.00041
Cl2 0.00023 -0.00081 -0.00034
Cl3 0.00051 0.00061 0.00055
Cl4 0.00040 -0.00157 -0.00002
Sc1 0.00945 -0.00248 -0.00019
Sc2 -0.00034 0.00224 -0.00222
Fe1 0.00002 -0.00024 -0.00065
Fe2 -0.00040 -0.00054 -0.00072
Br1 0.00041 -0.00019 0.00043
Br2 -0.00064 0.00096 -0.00071
Br3 -0.00071 -0.00054 0.00085
Br4 0.00019 0.00442 -0.00137
Br5 0.00372 0.00145 0.00073
Br6 0.00077 0.00025 0.00085
Br7 0.00013 -0.00032 -0.00054
Br8 -0.00017 0.00066 -0.00014
Br9 -0.00018 -0.00011 0.00042
Br10 0.00010 -0.00040 0.00074
Br11 -0.00051 -0.00022 -0.00026
Br12 0.00043 0.00188 -0.00125
Br13 -0.00019 -0.00063 -0.00054
Br14 -0.00023 0.00025 0.00010
Br15 -0.00057 0.00024 0.00060
Br16 0.00121 -0.00125 -0.00176
Br17 0.00073 0.00038 0.00005
Br18 0.00026 0.00014 -0.00059
Br19 -0.00030 -0.00118 0.00076
Br20 0.00008 0.00069 0.00122
Br21 -0.00008 -0.00127 0.00058
Br22 -0.00006 -0.00042 -0.00012
Br23 -0.00003 -0.00029 -0.00065
Br24 0.00081 0.00006 0.00186
Tl1 -0.01656 -0.00397 0.00060
Tl2 0.00045 0.00058 0.00052
Tl3 0.00001 0.00095 -0.00012
Tl4 0.00009 -0.00052 -0.00024
Tl5 -0.00021 -0.00025 -0.00044
Tl6 0.00006 0.00082 -0.00121
Tl7 -0.00048 -0.00003 0.00078
Tl8 0.00185 -0.00104 0.00074
Tl9 -0.00016 0.00001 0.00036
Tl10 -0.00051 0.00106 0.00230
Tl11 -0.00008 0.00004 0.00033
Tl12 0.00111 -0.00064 -0.00102
Tl13 0.00029 0.00021 -0.00005
Tl14 0.00081 -0.00056 0.00069
Tl15 -0.00107 0.00087 -0.00108
Tl16 -0.00035 0.00100 -0.00022

Tl1 moved by -0.01500 -0.00003 -0.00001; energy -267913.693723
Cl1 -0.00001 0.00080 0.00056
Cl2 0.00086 -0.00036 -0.00026
Cl3 0.00051 0.00062 0.00030
Cl4 -0.00091 0.00027 0.00223
Sc1 -0.01091 0.00099 0.00025
Sc2 0.00061 -0.00138 -0.00512
Fe1 0.00017 -0.00034 -0.00067
Fe2 -0.00042 -0.00051 -0.00041
Br1 0.00031 -0.00011 0.00026
Br2 0.00105 -0.00051 -0.00103
Br3 -0.00066 -0.00044 0.00073
Br4 -0.00021 -0.00400 0.00070
Br5 -0.00329 -0.00068 -0.00097
Br6 0.00059 0.00072 0.00133
Br7 0.00013 -0.00012 -0.00064
Br8 -0.00016 0.00044 -0.00023
Br9 -0.00020 -0.00029 0.00033
Br10 -0.00003 -0.00039 0.00052
Br11 0.00046 0.00009 0.00042
Br12 -0.00052 0.00005 0.00218
Br13 -0.00014 -0.00029 -0.00016
Br14 -0.00018 0.00025 0.00010
Br15 -0.00037 0.00029 0.00047
Br16 -0.00080 0.00145 0.00348
Br17 0.00055 0.00043 -0.00033
Br18 -0.00002 0.00023 -0.00037
Br19 -0.00099 -0.00113 0.00076
Br20 0.00046 0.00024 -0.00118
Br21 -0.00008 -0.00070 0.00077
Br22 0.00017 -0.00048 0.00038
Br23 0.00026 0.00001 -0.00096
Br24 -0.00080 0.00080 -0.00321
Tl1 0.01674 0.00362 0.00014
Tl2 -0.00067 -0.00054 0.00032
Tl3 0.00003 0.00071 0.00009
Tl4 0.00007 -0.00032 0.00034
Tl5 -0.00022 -0.00010 -0.00047
Tl6 0.00006 0.00069 -0.00107
Tl7 0.00072 -0.00037 -0.00028
Tl8 -0.00122 0.00175 -0.00041
Tl9 0.00071 -0.00068 0.00108
Tl10 -0.00044 -0.00039 -0.00073
Tl11 -0.00006 -0.00016 0.00035
Tl12 -0.00059 -0.00062 -0.00023
Tl13 0.00023 0.00001 -0.00008
Tl14 -0.00084 -0.00012 0.00114
Tl15 0.00023 0.00026 -0.00112
Tl16 -0.00019 0.00028 0.00075

Tl1 moved by 0.00026 0.01500 0.00000; energy -267913.693642
Cl1 -0.00103 -0.00213 0.00121
Cl2 -0.00028 -0.00166 -0.00088
Cl3 0.00066 0.00074 0.00049
Cl4 -0.00194 0.00197 0.00342
Sc1 0.00129 -0.00484 0.00372
Sc2 0.00267 0.00907 -0.00559
Fe1 0.00001 0.00015 -0.00031
Fe2 -0.00048 -0.00088 -0.00062
Br1 0.00051 -0.00037 0.00053
Br2 0.00038 -0.00116 -0.00106
Br3 -0.00079 -0.00083 0.00092
Br4 0.00331 0.01058 -0.00246
Br5 -0.00179 0.00416 0.00142
Br6 0.00071 -0.00216 0.00052
Br7 0.00002 -0.00083 -0.00057
Br8 -0.00023 0.00121 -0.00017
Br9 -0.00021 0.00015 0.00037
Br10 -0.00010 -0.00058 0.00048
Br11 0.00003 -0.00129 -0.00123
Br12 0.00157 0.00271 -0.00119
Br13 0.00004 -0.00078 -0.00085
Br14 -0.00022 0.00027 0.00033
Br15 -0.00069 0.00057 0.00058
Br16 -0.00167 0.00310 0.00363
Br17 0.00077 0.00040 0.00025
Br18 0.00010 0.00007 -0.00097
Br19 0.00015 -0.00323 0.00129
Br20 0.00089 0.00267 -0.00090
Br21 -0.00015 -0.00217 0.00014
Br22 0.00021 -0.00048 0.00152
Br23 0.00018 -0.00170 -0.00016
Br24 0.00045 0.00313 -0.00341
Tl1 -0.00368 -0.02759 -0.00024
Tl2 0.00000 0.00351 0.00108
Tl3 0.00001 0.00144 -0.00027
Tl4 -0.00002 -0.00085 -0.00042
Tl5 -0.00030 -0.00057 -0.00064
Tl6 0.00004 0.00115 -0.00112
Tl7 -0.00020 0.00318 0.00198
Tl8 -0.00105 0.00100 -0.00211
Tl9 0.00021 0.00110 -0.00114
Tl10 0.00085 -0.00079 0.00400
Tl11 0.00000 0.00107 0.00022
Tl12 0.00039 -0.00266 -0.00082
Tl13 -0.00047 0.00248 0.00135
Tl14 0.00044 -0.00109 -0.00091
Tl15 -0.00015 0.00088 -0.00015
Tl16 -0.00045 0.00186 -0.00122

Tl1 moved by -0.00026 -0.01500 0.00000; energy -267913.693649
Cl1 0.00069 0.00262 -0.00022
Cl2 0.00135 0.00050 0.00028
Cl3 0.00036 0.00049 0.00035
Cl4 0.00137 -0.00296 -0.00107
Sc1 -0.00282 0.00368 -0.00358
Sc2 -0.00232 -0.00809 -0.00183
Fe1 0.00018 -0.00073 -0.00101
Fe2 -0.00033 -0.00017 -0.00050
Br1 0.00021 0.00006 0.00015
Br2 0.00002 0.00156 -0.00065
Br3 -0.00059 -0.00016 0.00066
Br4 -0.00360 -0.01069 0.00187
Br5 0.00187 -0.00347 -0.00176
Br6 0.00064 0.00310 0.00165
Br7 0.00024 0.00040 -0.00062
Br8 -0.00010 -0.00011 -0.00020
Br9 -0.00017 -0.00054 0.00037
Br10 0.00017 -0.00021 0.00077
Br11 -0.00007 0.00113 0.00138
Br12 -0.00158 -0.00067 0.00203
Br13 -0.00036 -0.00014 0.00016
Br14 -0.00019 0.00022 -0.00012
Br15 -0.00024 -0.00004 0.00049
Br16 0.00213 -0.00294 -0.00201
Br17 0.00051 0.00041 -0.00052
Br18 0.00013 0.00030 0.00001
Br19 -0.00142 0.00092 0.00024
Br20 -0.00030 -0.00173 0.00098
Br21 0.00000 0.00019 0.00122
Br22 -0.00010 -0.00042 -0.00126
Br23 0.00006 0.00139 -0.00145
Br24 -0.00041 -0.00226 0.00213
Tl1 0.00439 0.02718 0.00089
Tl2 -0.00022 -0.00346 -0.00024
Tl3 0.00003 0.00022 0.00024
Tl4 0.00018 0.00000 0.00051
Tl5 -0.00013 0.00022 -0.00027
Tl6 0.00009 0.00036 -0.00116
Tl7 0.00044 -0.00358 -0.00150
Tl8 0.00162 -0.00038 0.00245
Tl9 0.00034 -0.00176 0.00259
Tl10 -0.00174 0.00139 -0.00243
Tl11 -0.00014 -0.00118 0.00046
Tl12 0.00014 0.00139 -0.00042
Tl13 0.00098 -0.00223 -0.00145
Tl14 -0.00048 0.00047 0.00270
Tl15 -0.00069 0.00027 -0.00204
Tl16 -0.00009 -0.00057 0.00174

Tl1 moved by 0.00006 0.00004 0.01500; energy -267913.693670
Cl1 -0.00007 0.00086 0.00118
Cl2 0.00063 -0.00080 0.00164
Cl3 0.00062 0.00056 -0.00119
Cl4 -0.00172 -0.00001 0.00472
Sc1 -0.00387 0.00307 -0.00962
Sc2 0.00178 -0.00142 -0.01011
Fe1 0.00013 0.00000 0.00093
Fe2 -0.00047 -0.00054 0.00193
Br1 0.00051 -0.00025 -0.00035
Br2 -0.00058 -0.00014 0.00190
Br3 -0.00084 -0.00065 -0.00001
Br4 0.00080 -0.00079 0.00187
Br5 0.00152 0.00210 0.00373
Br6 0.00032 0.00093 0.00239
Br7 0.00006 0.00001 -0.00107
Br8 -0.00044 0.00105 -0.00135
Br9 -0.00044 -0.00011 -0.00077
Br10 -0.00041 -0.00014 -0.00049
Br11 0.00070 -0.00129 0.00084
Br12 -0.00150 0.00092 0.00451
Br13 -0.00018 -0.00102 -0.00137
Br14 0.00023 0.00050 -0.00083
Br15 -0.00035 0.00010 -0.00127
Br16 -0.00009 0.00154 0.00618
Br17 0.00043 0.00075 -0.00125
Br18 0.00005 -0.00050 -0.00132
Br19 -0.00058 -0.00056 0.00131
Br20 -0.00002 -0.00011 0.00226
Br21 -0.00001 -0.00107 0.00030
Br22 0.00040 0.00026 -0.00079
Br23 0.00040 0.00047 -0.00032
Br24 -0.00010 -0.00161 0.00899
Tl1 0.00032 -0.00084 -0.02449
Tl2 -0.00008 -0.00032 -0.00081
Tl3 0.00005 0.00059 0.00047
Tl4 0.00036 -0.00006 0.00386
Tl5 -0.00022 -0.00006 0.00081
Tl6 0.00002 0.00051 -0.00006
Tl7 0.00031 0.00082 -0.00075
Tl8 0.00084 -0.00190 -0.00125
Tl9 0.00001 -0.00357 0.00028
Tl10 0.00229 0.00453 0.00229
Tl11 -0.00002 -0.00019 0.00095
Tl12 -0.00011 -0.00169 0.00270
Tl13 0.00012 0.00066 -0.00023
Tl14 -0.00086 -0.00235 0.00079
Tl15 0.00021 0.00194 0.00114
Tl16 -0.00017 -0.00018 0.00176

Tl1 moved by -0.00006 -0.00004 -0.01500; energy -267913.693663
Cl1 -0.00026 -0.00036 -0.00022
Cl2 0.00046 -0.00036 -0.00223
Cl3 0.00039 0.00067 0.00203
Cl4 0.00119 -0.00123 -0.00250
Sc1 0.00245 -0.00434 0.00996
Sc2 -0.00150 0.00228 0.00277
Fe1 0.00005 -0.00057 -0.00225
Fe2 -0.00035 -0.00052 -0.00305
Br1 0.00021 -0.00006 0.00104
Br2 0.00098 0.00056 -0.00363
Br3 -0.00054 -0.00033 0.00159
Br4 -0.00077 0.00133 -0.00256
Br5 -0.00148 -0.00141 -0.00408
Br6 0.00102 0.00004 -0.00020
Br7 0.00020 -0.00045 -0.00011
Br8 0.00010 0.00005 0.00098
Br9 0.00005 -0.00029 0.00151
Br10 0.00049 -0.00064 0.00174
Br11 -0.00075 0.00115 -0.00071
Br12 0.00148 0.00111 -0.00367
Br13 -0.00015 0.00010 0.00067
Br14 -0.00064 0.00000 0.00103
Br15 -0.00059 0.00043 0.00233
Br16 0.00058 -0.00146 -0.00468
Br17 0.00085 0.00007 0.00097
Br18 0.00018 0.00086 0.00036
Br19 -0.00070 -0.00173 0.00020
Br20 0.00054 0.00104 -0.00232
Br21 -0.00015 -0.00091 0.00105
Br22 -0.00029 -0.00116 0.00102
Br23 -0.00016 -0.00076 -0.00128
Br24 0.00015 0.00227 -0.00955
Tl1 -0.00002 0.00045 0.02468
Tl2 -0.00013 0.00038 0.00165
Tl3 -0.00001 0.00106 -0.00050
Tl4 -0.00020 -0.00078 -0.00372
Tl5 -0.00020 -0.00028 -0.00172
Tl6 0.00010 0.00099 -0.00221
Tl7 -0.00008 -0.00121 0.00127
Tl8 -0.00023 0.00254 0.00166
Tl9 0.00053 0.00285 0.00113
Tl10 -0.00315 -0.00381 -0.00075
Tl11 -0.00013 0.00007 -0.00025
Tl12 0.00065 0.00045 -0.00396
Tl13 0.00040 -0.00043 0.00009
Tl14 0.00081 0.00168 0.00096
Tl15 -0.00106 -0.00081 -0.00334
Tl16 -0.00037 0.00146 -0.00121

Tl2 moved by 0.01500 0.00003 0.00001; energy -267913.693740
Cl1 0.00196 0.00278 0.00491
Cl2 0.00074 -0.00034 -0.00029
Cl3 0.00053 0.00060 0.00039
Cl4 -0.00070 -0.00079 0.00117
Sc1 -0.00429 -0.00191 0.00162
Sc2 0.00612 0.00316 -0.00347
Fe1 0.00011 -0.00026 -0.00066
Fe2 -0.00034 -0.00045 -0.00053
Br1 0.00034 -0.00012 0.00028
Br2 0.00364 -0.00314 -0.00257
Br3 -0.00065 -0.00048 0.00080
Br4 0.00128 0.00019 0.00047
Br5 0.00044 0.00077 -0.00025
Br6 -0.00075 0.00043 0.00155
Br7 0.00008 -0.00027 -0.00062
Br8 -0.00018 0.00054 -0.00016
Br9 -0.00020 -0.00015 0.00038
Br10 0.00001 -0.00045 0.00058
Br11 0.00017 -0.00018 -0.00033
Br12 -0.00038 0.00065 0.00043
Br13 -0.00013 -0.00043 -0.00032
Br14 -0.00021 0.00023 0.00019
Br15 -0.00049 0.00028 0.00050
Br16 0.00013 0.00018 0.00049
Br17 0.00064 0.00032 -0.00026
Br18 -0.00004 0.00035 -0.00062
Br19 0.00098 -0.00412 -0.00310
Br20 0.00047 0.00062 -0.00005
Br21 -0.00004 -0.00105 0.00065
Br22 0.00015 -0.00040 0.00015
Br23 -0.00017 0.00021 0.00003
Br24 -0.00012 0.00049 -0.00065
Tl1 0.00081 -0.00018 0.00033
Tl2 -0.01471 0.00280 -0.00251
Tl3 0.00004 0.00075 0.00023
Tl4 0.00007 -0.00045 0.00001
Tl5 -0.00022 -0.00020 -0.00045
Tl6 0.00004 0.00078 -0.00110
Tl7 0.00491 0.00001 0.00050
Tl8 -0.00043 -0.00017 0.00042
Tl9 0.00137 -0.00005 0.00054
Tl10 -0.00027 0.00041 0.00059
Tl11 -0.00072 -0.00007 0.00044
Tl12 0.00022 -0.00070 -0.00059
Tl13 0.00048 -0.00114 0.00118
Tl14 -0.00052 -0.00029 0.00056
Tl15 -0.00038 0.00055 -0.00103
Tl16 0.00020 0.00068 0.00016

Tl2 moved by -0.01500 -0.00003 -0.00001; energy -267913.693742
Cl1 -0.00239 -0.00240 -0.00407
Cl2 0.00031 -0.00083 -0.00031
Cl3 0.00049 0.00063 0.00045
Cl4 0.00018 -0.00053 0.00103
Sc1 0.00282 0.00058 -0.00144
Sc2 -0.00580 -0.00240 -0.00398
Fe1 0.00007 -0.00031 -0.00066
Fe2 -0.00047 -0.00060 -0.00060
Br1 0.00038 -0.00019 0.00040
Br2 -0.00335 0.00377 0.00087
Br3 -0.00073 -0.00051 0.00078
Br4 -0.00122 0.00039 -0.00113
Br5 -0.00038 -0.00006 -0.00008
Br6 0.00208 0.00052 0.00070
Br7 0.00018 -0.00017 -0.00057
Br8 -0.00016 0.00056 -0.00021
Br9 -0.00018 -0.00024 0.00037
Br10 0.00006 -0.00034 0.00067
Br11 -0.00021 0.00004 0.00049
Br12 0.00030 0.00126 0.00054
Br13 -0.00019 -0.00049 -0.00038
Br14 -0.00019 0.00027 0.00001
Br15 -0.00045 0.00026 0.00056
Br16 0.00024 0.00005 0.00128
Br17 0.00063 0.00049 -0.00002
Br18 0.00027 0.00002 -0.00035
Br19 -0.00217 0.00171 0.00453
Br20 0.00012 0.00034 0.00012
Br21 -0.00012 -0.00092 0.00072
Br22 -0.00004 -0.00049 0.00011
Br23 0.00041 -0.00053 -0.00165
Br24 0.00014 0.00038 -0.00072
Tl1 -0.00031 -0.00040 0.00029
Tl2 0.01465 -0.00266 0.00360
Tl3 0.00000 0.00092 -0.00029
Tl4 0.00009 -0.00039 0.00011
Tl5 -0.00021 -0.00015 -0.00046
Tl6 0.00008 0.00073 -0.00118
Tl7 -0.00467 -0.00035 -0.00008
Tl8 0.00103 0.00081 -0.00006
Tl9 -0.00083 -0.00060 0.00091
Tl10 -0.00063 0.00024 0.00097
Tl11 0.00057 -0.00003 0.00025
Tl12 0.00031 -0.00056 -0.00066
Tl13 -0.00002 0.00138 -0.00128
Tl14 0.00048 -0.00037 0.00122
Tl15 -0.00048 0.00059 -0.00116
Tl16 -0.00073 0.00060 0.00037

Tl2 moved by 0.00026 0.01500 0.00000; energy -267913.693688
Cl1 0.00089 0.00216 0.00209
Cl2 -0.00038 -0.00117 -0.00025
Cl3 0.00048 0.00045 0.00034
Cl4 -0.00096 -0.00264 0.00234
Sc1 -0.00114 0.00783 -0.00605
Sc2 0.00445 0.00471 -0.00533
Fe1 0.00018 -0.00083 -0.00093
Fe2 -0.00038 -0.00010 -0.00017
Br1 0.00015 0.00013 0.00005
Br2 -0.00407 0.00484 0.00089
Br3 -0.00055 -0.00008 0.00036
Br4 0.00083 -0.00016 0.00076
Br5 -0.00006 -0.00218 -0.00064
Br6 0.00023 0.00333 0.00246
Br7 0.00035 0.00063 -0.00048
Br8 -0.00007 -0.00004 -0.00040
Br9 -0.00013 -0.00054 0.00014
Br10 0.00009 -0.00018 0.00047
Br11 -0.00063 0.00405 -0.00258
Br12 -0.00009 -0.00139 -0.00038
Br13 -0.00051 -0.00037 0.00006
Br14 -0.00021 0.00009 -0.00039
Br15 -0.00038 -0.00007 0.00045
Br16 0.00121 -0.00065 0.00227
Br17 0.00054 0.00034 -0.00071
Br18 0.00044 -0.00021 0.00014
Br19 -0.00247 0.00033 0.00287
Br20 -0.00014 -0.00142 0.00115
Br21 -0.00004 0.00047 0.00083
Br22 -0.00029 -0.00085 -0.00070
Br23 -0.00009 0.00220 0.00202
Br24 -0.00048 -0.00083 -0.00130
Tl1 0.00082 0.00320 -0.00005
Tl2 0.00251 -0.02187 -0.00219
Tl3 -0.00008 -0.00018 0.00124
Tl4 0.00018 0.00018 0.00031
Tl5 -0.00015 0.00022 -0.00024
Tl6 0.00008 0.00020 -0.00085
Tl7 0.00021 -0.00547 -0.00212
Tl8 0.00043 0.00403 0.00139
Tl9 0.00031 -0.00153 0.00237
Tl10 0.00005 0.00245 -0.00034
Tl11 -0.00035 -0.00198 0.00189
Tl12 0.00030 0.00060 -0.00064
Tl13 -0.00082 -0.00034 -0.00394
Tl14 0.00016 0.00122 0.00299
Tl15 -0.00009 0.00051 -0.00183
Tl16 -0.00030 0.00089 0.00260

Tl2 moved by -0.00026 -0.01500 0.00000; energy -267913.693690
Cl1 -0.00128 -0.00171 -0.00119
Cl2 0.00145 -0.00014 -0.00032
Cl3 0.00053 0.00078 0.00050
Cl4 0.00044 0.00129 -0.00014
Sc1 -0.00035 -0.00902 0.00614
Sc2 -0.00422 -0.00377 -0.00204
Fe1 0.00000 0.00026 -0.00039
Fe2 -0.00044 -0.00096 -0.00097
Br1 0.00057 -0.00044 0.00064
Br2 0.00424 -0.00409 -0.00257
Br3 -0.00084 -0.00091 0.00122
Br4 -0.00072 0.00083 -0.00142
Br5 0.00012 0.00290 0.00031
Br6 0.00113 -0.00242 -0.00029
Br7 -0.00009 -0.00107 -0.00070
Br8 -0.00026 0.00114 0.00002
Br9 -0.00025 0.00014 0.00061
Br10 -0.00002 -0.00060 0.00078
Br11 0.00059 -0.00407 0.00256
Br12 0.00000 0.00328 0.00134
Br13 0.00018 -0.00056 -0.00075
Br14 -0.00019 0.00042 0.00059
Br15 -0.00055 0.00060 0.00062
Br16 -0.00083 0.00088 -0.00049
Br17 0.00074 0.00048 0.00043
Br18 -0.00020 0.00057 -0.00110
Br19 0.00128 -0.00271 -0.00146
Br20 0.00073 0.00237 -0.00105
Br21 -0.00012 -0.00245 0.00053
Br22 0.00040 -0.00005 0.00096
Br23 0.00035 -0.00247 -0.00353
Br24 0.00051 0.00172 -0.00008
Tl1 -0.00031 -0.00375 0.00067
Tl2 -0.00252 0.02150 0.00323
Tl3 0.00012 0.00185 -0.00130
Tl4 -0.00002 -0.00102 -0.00019
Tl5 -0.00028 -0.00056 -0.00067
Tl6 0.00004 0.00130 -0.00144
Tl7 0.00002 0.00504 0.00263
Tl8 0.00018 -0.00340 -0.00105
Tl9 0.00022 0.00081 -0.00093
Tl10 -0.00095 -0.00179 0.00190
Tl11 0.00020 0.00187 -0.00121
Tl12 0.00023 -0.00185 -0.00061
Tl13 0.00135 0.00064 0.00383
Tl14 -0.00020 -0.00189 -0.00118
Tl15 -0.00076 0.00062 -0.00037
Tl16 -0.00024 0.00040 -0.00207

Tl2 moved by 0.00006 0.00004 0.01500; energy -267913.693627
Cl1 0.00017 0.00029 0.00617
Cl2 0.00159 -0.00130 0.00286
Cl3 0.00092 0.00041 -0.00056
Cl4 -0.00116 -0.00099 0.00349
Sc1 0.00072 -0.00461 -0.00691
Sc2 0.00059 0.00341 -0.01553
Fe1 0.00011 -0.00066 0.00131
Fe2 -0.00037 0.00000 0.00157
Br1 0.00044 0.00007 -0.00081
Br2 -0.00086 -0.00094 0.00253
Br3 -0.00074 -0.00035 -0.00088
Br4 0.00053 -0.00057 0.00223
Br5 -0.00020 0.00025 0.00130
Br6 0.00054 0.00280 0.00527
Br7 -0.00029 0.00035 -0.00195
Br8 -0.00017 0.00037 -0.00082
Br9 -0.00024 0.00002 -0.00075
Br10 -0.00026 -0.00019 -0.00105
Br11 0.00060 0.00065 0.00529
Br12 -0.00002 -0.00036 0.00090
Br13 0.00020 -0.00015 -0.00102
Br14 0.00005 -0.00031 -0.00093
Br15 -0.00082 0.00018 -0.00046
Br16 -0.00003 0.00083 0.00178
Br17 0.00040 -0.00023 -0.00152
Br18 -0.00055 0.00085 -0.00170
Br19 -0.00167 -0.00006 0.00518
Br20 0.00033 0.00078 0.00047
Br21 0.00003 -0.00057 -0.00064
Br22 -0.00010 -0.00129 -0.00071
Br23 -0.00081 0.00465 0.01207
Br24 -0.00005 -0.00039 -0.00020
Tl1 0.00035 0.00038 -0.00093
Tl2 -0.00324 -0.00277 -0.03041
Tl3 -0.00032 -0.00033 0.00408
Tl4 0.00016 -0.00026 0.00053
Tl5 -0.00016 -0.00023 0.00060
Tl6 -0.00001 0.00047 0.00068
Tl7 0.00001 -0.00292 -0.00162
Tl8 0.00084 0.00235 -0.00063
Tl9 0.00211 0.00179 0.00080
Tl10 -0.00039 0.00041 0.00016
Tl11 -0.00034 0.00074 0.00401
Tl12 0.00036 -0.00033 0.00027
Tl13 0.00310 -0.00581 0.00209
Tl14 -0.00011 0.00276 0.00062
Tl15 -0.00104 -0.00060 0.00074
Tl16 -0.00022 0.00140 0.00301

Tl2 moved by -0.00006 -0.00004 -0.01500; energy -267913.693616
Cl1 -0.00065 0.00006 -0.00542
Cl2 -0.00054 0.00008 -0.00346
Cl3 0.00009 0.00082 0.00139
Cl4 0.00061 -0.00035 -0.00126
Sc1 -0.00220 0.00333 0.00720
Sc2 -0.00025 -0.00249 0.00824
Fe1 0.00007 0.00008 -0.00263
Fe2 -0.00045 -0.00104 -0.00269
Br1 0.00028 -0.00037 0.00149
Br2 0.00127 0.00138 -0.00427
Br3 -0.00063 -0.00063 0.00246
Br4 -0.00050 0.00112 -0.00291
Br5 0.00026 0.00047 -0.00162
Br6 0.00080 -0.00186 -0.00308
Br7 0.00055 -0.00078 0.00076
Br8 -0.00017 0.00072 0.00045
Br9 -0.00015 -0.00042 0.00149
Br10 0.00033 -0.00060 0.00229
Br11 -0.00064 -0.00061 -0.00547
Br12 -0.00007 0.00226 0.00005
Br13 -0.00053 -0.00077 0.00032
Br14 -0.00045 0.00081 0.00113
Br15 -0.00012 0.00035 0.00152
Br16 0.00040 -0.00059 -0.00003
Br17 0.00088 0.00104 0.00124
Br18 0.00078 -0.00048 0.00073
Br19 0.00050 -0.00236 -0.00378
Br20 0.00027 0.00016 -0.00040
Br21 -0.00019 -0.00140 0.00198
Br22 0.00020 0.00040 0.00096
Br23 0.00109 -0.00462 -0.01282
Br24 0.00008 0.00126 -0.00116
Tl1 0.00015 -0.00096 0.00154
Tl2 0.00295 0.00263 0.03088
Tl3 0.00036 0.00198 -0.00408
Tl4 0.00001 -0.00058 -0.00041
Tl5 -0.00027 -0.00012 -0.00151
Tl6 0.00013 0.00104 -0.00295
Tl7 0.00023 0.00254 0.00219
Tl8 -0.00024 -0.00169 0.00101
Tl9 -0.00154 -0.00245 0.00060
Tl10 -0.00051 0.00026 0.00137
Tl11 0.00020 -0.00087 -0.00334
Tl12 0.00017 -0.00092 -0.00150
Tl13 -0.00253 0.00596 -0.00222
Tl14 0.00007 -0.00338 0.00114
Tl15 0.00020 0.00175 -0.00294
Tl16 -0.00032 -0.00012 -0.00245

Tl3 moved by 0.01500 0.00003 0.00001; energy -267913.693737
Cl1 -0.00015 0.00028 0.00056
Cl2 0.00060 -0.00052 -0.00027
Cl3 0.00039 0.00078 0.00077
Cl4 -0.00039 -0.00053 0.00120
Sc1 -0.00067 -0.00052 -0.00007
Sc2 0.00016 0.00038 -0.00381
Fe1 0.00437 0.00011 0.00012
Fe2 -0.00358 -0.00178 -0.00136
Br1 0.00201 -0.00308 0.00382
Br2 0.00019 0.00008 -0.00064
Br3 0.00192 0.00290 -0.00492
Br4 0.00003 0.00022 -0.00037
Br5 0.00002 0.00033 -0.00017
Br6 0.00063 0.00047 0.00120
Br7 0.00020 -0.00049 -0.00224
Br8 0.00019 0.00089 -0.00018
Br9 -0.00047 -0.00033 0.00025
Br10 0.00025 -0.00032 0.00070
Br11 -0.00006 -0.00011 0.00020
Br12 -0.00004 0.00101 0.00052
Br13 -0.00022 0.00050 -0.00015
Br14 0.00156 0.00135 -0.00081
Br15 -0.00026 0.00040 0.00054
Br16 0.00024 0.00010 0.00098
Br17 0.00368 -0.00249 0.00129
Br18 -0.00012 0.00024 -0.00053
Br19 -0.00064 -0.00110 0.00088
Br20 0.00027 0.00047 0.00010
Br21 -0.00005 -0.00097 0.00070
Br22 0.00012 -0.00045 0.00014
Br23 -0.00021 -0.00012 -0.00078
Br24 -0.00012 0.00041 -0.00076
Tl1 0.00024 -0.00029 0.00033
Tl2 -0.00009 -0.00008 0.00009
Tl3 -0.01525 0.00204 0.00371
Tl4 0.00069 -0.00043 0.00009
Tl5 -0.00085 -0.00049 -0.00063
Tl6 0.00483 0.00093 -0.00093
Tl7 0.00010 -0.00017 0.00014
Tl8 0.00031 0.00029 0.00013
Tl9 0.00141 0.00029 0.00064
Tl10 -0.00026 0.00041 0.00095
Tl11 -0.00054 -0.00004 0.00013
Tl12 0.00023 -0.00070 -0.00068
Tl13 0.00016 -0.00087 -0.00105
Tl14 -0.00054 -0.00023 0.00117
Tl15 -0.00052 0.00052 -0.00124
Tl16 0.00020 0.00071 0.00024

Tl3 moved by -0.01500 -0.00003 -0.00001; energy -267913.693737
Cl1 -0.00020 0.00022 0.00041
Cl2 0.00049 -0.00064 -0.00033
Cl3 0.00061 0.00045 0.00007
Cl4 -0.00014 -0.00081 0.00102
Sc1 -0.00080 -0.00077 0.00027
Sc2 0.00015 0.00052 -0.00357
Fe1 -0.00418 -0.00080 -0.00138
Fe2 0.00278 0.00070 0.00024
Br1 -0.00122 0.00267 -0.00305
Br2 0.00021 0.00035 -0.00110
Br3 -0.00338 -0.00402 0.00665
Br4 0.00000 0.00031 -0.00031
Br5 0.00003 0.00039 -0.00016
Br6 0.00072 0.00048 0.00099
Br7 0.00021 0.00004 0.00098
Br8 -0.00052 0.00021 -0.00019
Br9 0.00009 -0.00006 0.00049
Br10 -0.00017 -0.00046 0.00054
Br11 0.00001 -0.00003 -0.00007
Br12 -0.00004 0.00089 0.00043
Br13 -0.00014 -0.00145 -0.00054
Br14 -0.00194 -0.00077 0.00101
Br15 -0.00068 0.00015 0.00052
Br16 0.00013 0.00013 0.00079
Br17 -0.00252 0.00349 -0.00160
Br18 0.00036 0.00014 -0.00043
Br19 -0.00063 -0.00120 0.00064
Br20 0.00033 0.00048 -0.00003
Br21 -0.00010 -0.00100 0.00064
Br22 -0.00002 -0.00044 0.00011
Br23 0.00047 -0.00020 -0.00079
Br24 0.00015 0.00046 -0.00061
Tl1 0.00026 -0.00027 0.00028
Tl2 -0.00013 0.00013 0.00077
Tl3 0.01526 -0.00030 -0.00400
Tl4 -0.00053 -0.00042 0.00003
Tl5 0.00042 0.00014 -0.00028
Tl6 -0.00471 0.00062 -0.00127
Tl7 0.00014 -0.00022 0.00036
Tl8 0.00030 0.00036 0.00023
Tl9 -0.00087 -0.00095 0.00076
Tl10 -0.00064 0.00025 0.00060
Tl11 0.00039 -0.00006 0.00057
Tl12 0.00030 -0.00055 -0.00056
Tl13 0.00031 0.00112 0.00091
Tl14 0.00051 -0.00044 0.00061
Tl15 -0.00034 0.00062 -0.00096
Tl16 -0.00074 0.00057 0.00030

Tl3 moved by 0.00026 0.01500 0.00000; energy -267913.693696
Cl1 0.00001 0.00065 0.00080
Cl2 0.00025 -0.00051 -0.00070
Cl3 0.00152 -0.00035 -0.00086
Cl4 -0.00004 -0.00087 0.00062
Sc1 -0.00070 -0.00018 -0.00028
Sc2 0.00019 -0.00007 -0.00331
Fe1 0.00221 0.00244 0.00055
Fe2 -0.00140 0.00635 0.00433
Br1 -0.00125 0.00125 -0.00200
Br2 0.00009 0.00021 -0.00028
Br3 0.00164 0.00211 -0.00218
Br4 -0.00001 0.00008 0.00012
Br5 0.00016 -0.00026 -0.00007
Br6 0.00101 0.00131 0.00094
Br7 -0.00050 0.00226 -0.00146
Br8 -0.00022 -0.00181 0.00041
Br9 -0.00018 -0.00232 0.00110
Br10 -0.00075 0.00332 0.00345
Br11 0.00000 0.00022 0.00023
Br12 0.00001 0.00059 0.00075
Br13 -0.00050 0.00005 0.00017
Br14 0.00183 0.00206 -0.00116
Br15 -0.00091 -0.00152 -0.00067
Br16 0.00010 -0.00006 0.00091
Br17 -0.00290 0.00436 -0.00158
Br18 -0.00046 -0.00143 -0.00150
Br19 -0.00086 -0.00084 0.00107
Br20 0.00038 0.00014 0.00008
Br21 -0.00009 0.00049 0.00054
Br22 -0.00028 -0.00085 0.00090
Br23 -0.00013 0.00213 -0.00359
Br24 -0.00052 -0.00083 0.00002
Tl1 0.00037 0.00033 0.00007
Tl2 -0.00019 -0.00099 -0.00072
Tl3 0.00103 -0.02154 0.00408
Tl4 0.00069 0.00314 0.00019
Tl5 -0.00011 0.00330 -0.00154
Tl6 0.00029 -0.00422 0.00121
Tl7 0.00012 -0.00071 -0.00003
Tl8 0.00034 0.00070 -0.00004
Tl9 0.00050 -0.00143 -0.00088
Tl10 0.00001 0.00253 0.00196
Tl11 -0.00034 -0.00171 -0.00093
Tl12 0.00021 0.00065 -0.00044
Tl13 -0.00056 -0.00065 0.00317
Tl14 0.00008 0.00114 -0.00127
Tl15 0.00009 0.00040 -0.00022
Tl16 -0.00020 0.00095 -0.00198

Tl3 moved by -0.00026 -0.01500 0.00000; energy -267913.693674
Cl1 -0.00035 -0.00016 0.00017
Cl2 0.00084 -0.00066 0.00010
Cl3 -0.00050 0.00158 0.00169
Cl4 -0.00049 -0.00047 0.00160
Sc1 -0.00077 -0.00111 0.00048
Sc2 0.00011 0.00097 -0.00406
Fe1 -0.00207 -0.00296 -0.00188
Fe2 0.00056 -0.00733 -0.00537
Br1 0.00206 -0.00163 0.00279
Br2 0.00031 0.00023 -0.00146
Br3 -0.00309 -0.00313 0.00386
Br4 0.00004 0.00046 -0.00080
Br5 -0.00011 0.00098 -0.00026
Br6 0.00033 -0.00036 0.00124
Br7 0.00078 -0.00274 0.00029
Br8 -0.00011 0.00291 -0.00077
Br9 -0.00020 0.00191 -0.00035
Br10 0.00081 -0.00399 -0.00205
Br11 -0.00004 -0.00036 -0.00009
Br12 -0.00010 0.00130 0.00020
Br13 0.00012 -0.00116 -0.00091
Br14 -0.00210 -0.00130 0.00134
Br15 -0.00002 0.00205 0.00172
Br16 0.00027 0.00030 0.00085
Br17 0.00398 -0.00328 0.00125
Br18 0.00070 0.00179 0.00054
Br19 -0.00041 -0.00147 0.00044
Br20 0.00022 0.00081 -0.00001
Br21 -0.00006 -0.00247 0.00081
Br22 0.00039 -0.00005 -0.00065
Br23 0.00039 -0.00241 0.00190
Br24 0.00055 0.00171 -0.00138
Tl1 0.00013 -0.00089 0.00054
Tl2 -0.00003 0.00104 0.00159
Tl3 -0.00085 0.02280 -0.00432
Tl4 -0.00052 -0.00396 -0.00007
Tl5 -0.00031 -0.00366 0.00065
Tl6 -0.00018 0.00569 -0.00351
Tl7 0.00012 0.00032 0.00054
Tl8 0.00026 -0.00005 0.00041
Tl9 0.00003 0.00071 0.00229
Tl10 -0.00091 -0.00188 -0.00043
Tl11 0.00019 0.00159 0.00162
Tl12 0.00032 -0.00190 -0.00079
Tl13 0.00108 0.00094 -0.00330
Tl14 -0.00012 -0.00181 0.00301
Tl15 -0.00094 0.00074 -0.00197
Tl16 -0.00034 0.00033 0.00253

Tl3 moved by 0.00006 0.00004 0.01500; energy -267913.693609
Cl1 -0.00021 -0.00001 -0.00109
Cl2 0.00024 -0.00098 -0.00091
Cl3 0.00077 -0.00002 0.00130
Cl4 0.00033 -0.00129 0.00018
Sc1 -0.00069 -0.00139 0.00258
Sc2 0.00018 0.00124 -0.00162
Fe1 0.00055 -0.00200 -0.01025
Fe2 -0.00120 0.00283 -0.00638
Br1 0.00118 -0.00125 0.00471
Br2 0.00044 0.00093 -0.00240
Br3 -0.00290 -0.00234 0.00702
Br4 -0.00021 0.00091 -0.00146
Br5 0.00002 0.00060 -0.00075
Br6 0.00098 -0.00007 -0.00015
Br7 0.00020 -0.00231 0.00317
Br8 -0.00005 0.00055 0.00124
Br9 -0.00021 0.00096 0.00086
Br10 -0.00078 -0.00099 0.00587
Br11 0.00024 -0.00017 -0.00159
Br12 -0.00003 0.00073 -0.00063
Br13 -0.00097 0.00034 0.00227
Br14 -0.00054 0.00151 0.00223
Br15 -0.00056 0.00009 0.00101
Br16 -0.00032 0.00027 -0.00021
Br17 0.00147 0.00106 0.00269
Br18 0.00077 0.00038 0.00154
Br19 -0.00064 -0.00148 -0.00047
Br20 0.00056 0.00061 -0.00092
Br21 -0.00007 -0.00137 -0.00059
Br22 0.00018 0.00024 -0.00060
Br23 0.00138 -0.00469 0.01284
Br24 0.00010 0.00122 -0.00033
Tl1 0.00015 -0.00053 0.00079
Tl2 0.00014 0.00128 0.00448
Tl3 0.00383 0.00483 -0.03217
Tl4 -0.00005 -0.00098 -0.00097
Tl5 -0.00066 -0.00183 -0.00133
Tl6 -0.00009 0.00300 -0.00273
Tl7 0.00024 0.00007 0.00205
Tl8 0.00025 0.00040 0.00116
Tl9 -0.00174 -0.00253 0.00081
Tl10 -0.00046 0.00021 0.00022
Tl11 0.00020 -0.00048 0.00325
Tl12 0.00019 -0.00086 0.00007
Tl13 -0.00216 0.00538 0.00165
Tl14 0.00012 -0.00352 0.00036
Tl15 0.00031 0.00155 0.00047
Tl16 -0.00048 -0.00012 0.00274

Tl3 moved by -0.00006 -0.00004 -0.01500; energy -267913.693607
Cl1 -0.00012 0.00051 0.00206
Cl2 0.00084 -0.00018 0.00031
Cl3 0.00024 0.00124 -0.00045
Cl4 -0.00086 -0.00004 0.00204
Sc1 -0.00077 0.00012 -0.00239
Sc2 0.00013 -0.00036 -0.00575
Fe1 -0.00036 0.00144 0.00886
Fe2 0.00039 -0.00386 0.00517
Br1 -0.00036 0.00083 -0.00391
Br2 -0.00004 -0.00051 0.00067
Br3 0.00136 0.00119 -0.00522
Br4 0.00025 -0.00039 0.00079
Br5 0.00003 0.00011 0.00043
Br6 0.00036 0.00104 0.00233
Br7 0.00008 0.00186 -0.00436
Br8 -0.00028 0.00055 -0.00161
Br9 -0.00017 -0.00136 -0.00011
Br10 0.00083 0.00036 -0.00433
Br11 -0.00028 0.00002 0.00174
Br12 -0.00007 0.00117 0.00159
Br13 0.00061 -0.00132 -0.00297
Br14 0.00012 -0.00099 -0.00203
Br15 -0.00038 0.00044 0.00006
Br16 0.00069 -0.00004 0.00197
Br17 -0.00019 -0.00024 -0.00297
Br18 -0.00055 -0.00001 -0.00252
Br19 -0.00064 -0.00082 0.00200
Br20 0.00004 0.00033 0.00100
Br21 -0.00009 -0.00060 0.00195
Br22 -0.00008 -0.00113 0.00086
Br23 -0.00111 0.00472 -0.01540
Br24 -0.00007 -0.00036 -0.00105
Tl1 0.00036 -0.00003 -0.00018
Tl2 -0.00037 -0.00124 -0.00367
Tl3 -0.00379 -0.00335 0.03264
Tl4 0.00021 0.00013 0.00109
Tl5 0.00023 0.00148 0.00040
Tl6 0.00021 -0.00149 0.00039
Tl7 0.00000 -0.00046 -0.00155
Tl8 0.00035 0.00025 -0.00080
Tl9 0.00232 0.00187 0.00064
Tl10 -0.00043 0.00046 0.00135
Tl11 -0.00035 0.00035 -0.00254
Tl12 0.00034 -0.00039 -0.00132
Tl13 0.00272 -0.00522 -0.00176
Tl14 -0.00016 0.00290 0.00144
Tl15 -0.00115 -0.00041 -0.00266
Tl16 -0.00006 0.00140 -0.00222

Tl4 moved by 0.01500 0.00003 0.00001; energy -267913.693706
Cl1 -0.00018 0.00022 0.00044
Cl2 0.00053 -0.00070 -0.00015
Cl3 0.00191 -0.00123 0.00444
Cl4 -0.00014 -0.00071 0.00121
Sc1 -0.00072 -0.00061 0.00021
Sc2 0.00010 0.00048 -0.00372
Fe1 -0.00036 0.00088 -0.00209
Fe2 0.00939 -0.00301 0.00007
Br1 0.00062 -0.00018 0.00037
Br2 0.00027 0.00018 -0.00101
Br3 -0.00083 -0.00093 0.00089
Br4 0.00000 0.00026 -0.00031
Br5 0.00002 0.00045 -0.00019
Br6 0.00066 0.00040 0.00106
Br7 0.00020 -0.00032 -0.00037
Br8 0.00529 0.00185 -0.00136
Br9 0.00013 0.00051 0.00191
Br10 -0.00051 -0.00034 0.00079
Br11 0.00001 -0.00010 -0.00001
Br12 -0.00003 0.00105 0.00044
Br13 -0.00035 -0.00062 -0.00039
Br14 0.00049 0.00550 0.00122
Br15 -0.00025 0.00047 -0.00190
Br16 0.00020 0.00010 0.00080
Br17 0.00002 0.00080 -0.00039
Br18 0.00059 -0.00104 0.00069
Br19 -0.00060 -0.00118 0.00069
Br20 0.00022 0.00047 0.00004
Br21 -0.00007 -0.00128 0.00072
Br22 -0.00003 -0.00043 0.00029
Br23 -0.00001 -0.00022 -0.00094
Br24 0.00075 0.00022 -0.00277
Tl1 0.00026 -0.00038 0.00060
Tl2 -0.00012 0.00012 0.00050
Tl3 0.00063 0.00143 -0.00016
Tl4 -0.01947 -0.00343 -0.00076
Tl5 0.00131 -0.00138 -0.00075
Tl6 -0.00060 0.00083 -0.00147
Tl7 0.00012 -0.00014 0.00030
Tl8 0.00031 0.00024 0.00018
Tl9 -0.00015 -0.00004 0.00094
Tl10 -0.00057 0.00094 -0.00053
Tl11 -0.00008 -0.00001 0.00038
Tl12 0.00120 -0.00053 -0.00019
Tl13 0.00032 0.00016 -0.00005
Tl14 0.00091 -0.00063 0.00096
Tl15 -0.00105 0.00098 -0.00126
Tl16 -0.00033 0.00093 0.00067

Tl4 moved by -0.01500 -0.00003 -0.00001; energy -267913.693706
Cl1 -0.00016 0.00028 0.00053
Cl2 0.00056 -0.00047 -0.00045
Cl3 -0.00083 0.00239 -0.00351
Cl4 -0.00038 -0.00063 0.00100
Sc1 -0.00075 -0.00067 -0.00001
Sc2 0.00021 0.00041 -0.00364
Fe1 0.00051 -0.00148 0.00073
Fe2 -0.01019 0.00178 -0.00107
Br1 0.00009 -0.00013 0.00032
Br2 0.00013 0.00025 -0.00072
Br3 -0.00054 -0.00004 0.00069
Br4 0.00003 0.00027 -0.00036
Br5 0.00004 0.00026 -0.00014
Br6 0.00069 0.00056 0.00112
Br7 0.00006 -0.00010 -0.00081
Br8 -0.00514 -0.00068 0.00091
Br9 -0.00051 -0.00089 -0.00115
Br10 0.00058 -0.00043 0.00045
Br11 -0.00005 -0.00004 0.00014
Br12 -0.00006 0.00085 0.00051
Br13 0.00003 -0.00031 -0.00030
Br14 -0.00096 -0.00515 -0.00102
Br15 -0.00077 0.00003 0.00305
Br16 0.00017 0.00013 0.00096
Br17 0.00128 0.00002 0.00012
Br18 -0.00033 0.00146 -0.00165
Br19 -0.00068 -0.00112 0.00083
Br20 0.00038 0.00048 0.00004
Br21 -0.00008 -0.00069 0.00063
Br22 0.00013 -0.00047 -0.00005
Br23 0.00024 -0.00006 -0.00067
Br24 -0.00073 0.00065 0.00137
Tl1 0.00024 -0.00019 0.00003
Tl2 -0.00010 -0.00008 0.00035
Tl3 -0.00059 0.00022 0.00012
Tl4 0.01919 0.00287 0.00071
Tl5 -0.00172 0.00108 -0.00013
Tl6 0.00072 0.00067 -0.00080
Tl7 0.00012 -0.00026 0.00021
Tl8 0.00029 0.00041 0.00019
Tl9 0.00070 -0.00063 0.00048
Tl10 -0.00037 -0.00027 0.00207
Tl11 -0.00007 -0.00011 0.00031
Tl12 -0.00067 -0.00072 -0.00104
Tl13 0.00020 0.00006 -0.00006
Tl14 -0.00094 -0.00005 0.00077
Tl15 0.00021 0.00016 -0.00092
Tl16 -0.00020 0.00035 -0.00014

Tl4 moved by 0.00026 0.01500 0.00000; energy -267913.693630
Cl1 -0.00026 -0.00003 0.00047
Cl2 0.00078 -0.00076 0.00019
Cl3 -0.00141 0.00378 -0.00284
Cl4 -0.00032 -0.00070 0.00163
Sc1 -0.00080 -0.00091 0.00009
Sc2 0.00008 0.00083 -0.00420
Fe1 0.00173 0.00618 0.00049
Fe2 0.00004 -0.00445 -0.00326
Br1 0.00110 -0.00183 -0.00018
Br2 0.00031 0.00014 -0.00120
Br3 -0.00131 -0.00255 0.00034
Br4 0.00004 0.00031 -0.00053
Br5 -0.00008 0.00097 -0.00010
Br6 0.00044 -0.00014 0.00114
Br7 0.00029 -0.00265 -0.00014
Br8 -0.00177 0.00389 -0.00161
Br9 0.00140 0.00164 0.00257
Br10 0.00014 -0.00148 0.00172
Br11 -0.00012 -0.00033 0.00020
Br12 -0.00007 0.00132 0.00053
Br13 -0.00075 -0.00120 -0.00001
Br14 0.00420 0.01125 0.00198
Br15 0.00034 0.00208 0.00112
Br16 0.00035 0.00022 0.00090
Br17 0.00087 -0.00072 0.00018
Br18 -0.00181 0.00487 -0.00344
Br19 -0.00049 -0.00137 0.00061
Br20 0.00013 0.00074 0.00008
Br21 -0.00010 -0.00215 0.00118
Br22 0.00022 -0.00040 -0.00096
Br23 0.00020 -0.00169 -0.00146
Br24 0.00042 0.00285 0.00179
Tl1 0.00015 -0.00071 0.00069
Tl2 -0.00014 0.00063 0.00058
Tl3 0.00002 0.00439 -0.00058
Tl4 -0.00324 -0.02896 0.00188
Tl5 -0.00140 0.00024 0.00141
Tl6 -0.00027 0.00419 -0.00287
Tl7 0.00010 0.00018 0.00022
Tl8 0.00025 -0.00005 0.00030
Tl9 0.00033 0.00107 0.00244
Tl10 0.00071 -0.00079 -0.00201
Tl11 0.00000 0.00091 0.00051
Tl12 0.00044 -0.00259 -0.00070
Tl13 -0.00028 0.00225 -0.00137
Tl14 0.00034 -0.00109 0.00273
Tl15 -0.00036 0.00097 -0.00214
Tl16 -0.00045 0.00166 0.00164

Tl4 moved by -0.00026 -0.01500 0.00000; energy -267913.693642
Cl1 -0.00008 0.00052 0.00051
Cl2 0.00031 -0.00040 -0.00078
Cl3 0.00253 -0.00261 0.00382
Cl4 -0.00021 -0.00063 0.00059
Sc1 -0.00066 -0.00037 0.00011
Sc2 0.00023 0.00006 -0.00318
Fe1 -0.00152 -0.00668 -0.00179
Fe2 -0.00091 0.00352 0.00220
Br1 -0.00037 0.00152 0.00085
Br2 0.00009 0.00029 -0.00054
Br3 -0.00007 0.00156 0.00123
Br4 0.00000 0.00022 -0.00015
Br5 0.00013 -0.00026 -0.00022
Br6 0.00090 0.00109 0.00105
Br7 -0.00003 0.00220 -0.00104
Br8 0.00146 -0.00281 0.00125
Br9 -0.00170 -0.00188 -0.00170
Br10 -0.00007 0.00068 -0.00047
Br11 0.00008 0.00018 -0.00006
Br12 -0.00002 0.00059 0.00043
Br13 0.00042 0.00027 -0.00068
Br14 -0.00497 -0.01137 -0.00185
Br15 -0.00128 -0.00155 -0.00007
Br16 0.00002 0.00001 0.00086
Br17 0.00042 0.00148 -0.00048
Br18 0.00198 -0.00413 0.00232
Br19 -0.00079 -0.00093 0.00091
Br20 0.00046 0.00021 -0.00001
Br21 -0.00005 0.00017 0.00017
Br22 -0.00011 -0.00049 0.00120
Br23 0.00004 0.00138 -0.00014
Br24 -0.00039 -0.00196 -0.00324
Tl1 0.00035 0.00014 -0.00005
Tl2 -0.00008 -0.00058 0.00026
Tl3 0.00002 -0.00273 0.00055
Tl4 0.00364 0.02824 -0.00178
Tl5 0.00095 -0.00061 -0.00230
Tl6 0.00039 -0.00269 0.00061
Tl7 0.00014 -0.00056 0.00029
Tl8 0.00035 0.00070 0.00006
Tl9 0.00022 -0.00173 -0.00104
Tl10 -0.00160 0.00140 0.00354
Tl11 -0.00014 -0.00102 0.00018
Tl12 0.00009 0.00131 -0.00055
Tl13 0.00079 -0.00200 0.00123
Tl14 -0.00038 0.00047 -0.00095
Tl15 -0.00048 0.00019 -0.00006
Tl16 -0.00009 -0.00037 -0.00108

Tl4 moved by 0.00006 0.00004 0.01500; energy -267913.693659
Cl1 0.00001 0.00044 -0.00025
Cl2 0.00052 -0.00012 -0.00117
Cl3 0.00068 -0.00129 0.00775
Cl4 -0.00018 0.00001 0.00030
Sc1 -0.00057 -0.00059 0.00289
Sc2 0.00016 0.00001 -0.00209
Fe1 -0.00140 0.00120 -0.00590
Fe2 0.00346 -0.00417 -0.00997
Br1 0.00023 -0.00053 0.00088
Br2 0.00041 -0.00010 -0.00192
Br3 -0.00077 -0.00093 0.00130
Br4 -0.00044 -0.00007 -0.00131
Br5 0.00029 -0.00012 -0.00130
Br6 0.00070 0.00028 0.00066
Br7 0.00047 -0.00046 0.00045
Br8 -0.00157 -0.00109 0.00328
Br9 0.00123 0.00013 0.00439
Br10 -0.00060 0.00076 0.00127
Br11 0.00032 -0.00032 -0.00100
Br12 0.00023 0.00095 -0.00068
Br13 -0.00022 -0.00017 0.00134
Br14 -0.00077 0.00127 0.00186
Br15 -0.00118 0.00065 0.00428
Br16 -0.00006 0.00010 -0.00066
Br17 0.00132 0.00075 0.00232
Br18 0.00142 -0.00095 0.00249
Br19 -0.00076 -0.00107 0.00013
Br20 0.00022 0.00064 -0.00167
Br21 -0.00018 -0.00084 0.00029
Br22 -0.00028 -0.00104 -0.00060
Br23 -0.00009 -0.00069 -0.00037
Br24 0.00026 0.00212 0.00730
Tl1 -0.00004 -0.00074 0.00408
Tl2 -0.00016 0.00027 0.00089
Tl3 0.00005 0.00098 -0.00105
Tl4 -0.00082 0.00143 -0.02560
Tl5 -0.00058 0.00182 -0.00196
Tl6 -0.00011 -0.00023 -0.00187
Tl7 0.00016 0.00003 0.00124
Tl8 0.00030 0.00016 0.00135
Tl9 0.00050 0.00268 0.00037
Tl10 -0.00289 -0.00347 0.00199
Tl11 -0.00009 0.00003 0.00086
Tl12 0.00062 0.00066 0.00259
Tl13 0.00040 -0.00038 -0.00017
Tl14 0.00076 0.00162 0.00063
Tl15 -0.00059 -0.00088 0.00098
Tl16 -0.00037 0.00126 0.00136

Tl4 moved by -0.00006 -0.00004 -0.01500; energy -267913.693656
Cl1 -0.00035 0.00006 0.00123
Cl2 0.00057 -0.00105 0.00058
Cl3 0.00050 0.00234 -0.00660
Cl4 -0.00035 -0.00136 0.00192
Sc1 -0.00090 -0.00070 -0.00270
Sc2 0.00015 0.00089 -0.00529
Fe1 0.00157 -0.00178 0.00456
Fe2 -0.00423 0.00313 0.00870
Br1 0.00049 0.00023 -0.00020
Br2 -0.00001 0.00054 0.00019
Br3 -0.00060 -0.00006 0.00028
Br4 0.00048 0.00061 0.00064
Br5 -0.00024 0.00084 0.00098
Br6 0.00065 0.00068 0.00152
Br7 -0.00021 0.00004 -0.00164
Br8 0.00124 0.00217 -0.00363
Br9 -0.00156 -0.00041 -0.00355
Br10 0.00066 -0.00154 -0.00001
Br11 -0.00036 0.00018 0.00115
Br12 -0.00032 0.00094 0.00163
Br13 -0.00011 -0.00076 -0.00204
Br14 0.00037 -0.00075 -0.00165
Br15 0.00012 -0.00014 -0.00303
Br16 0.00043 0.00014 0.00243
Br17 -0.00005 0.00005 -0.00260
Br18 -0.00118 0.00139 -0.00346
Br19 -0.00052 -0.00123 0.00139
Br20 0.00038 0.00031 0.00175
Br21 0.00002 -0.00113 0.00107
Br22 0.00038 0.00014 0.00087
Br23 0.00033 0.00040 -0.00124
Br24 -0.00022 -0.00142 -0.00941
Tl1 0.00055 0.00018 -0.00350
Tl2 -0.00006 -0.00023 -0.00005
Tl3 -0.00001 0.00069 0.00102
Tl4 0.00080 -0.00209 0.02599
Tl5 0.00015 -0.00218 0.00101
Tl6 0.00023 0.00174 -0.00043
Tl7 0.00008 -0.00043 -0.00074
Tl8 0.00030 0.00049 -0.00099
Tl9 0.00004 -0.00341 0.00107
Tl10 0.00202 0.00419 -0.00043
Tl11 -0.00006 -0.00015 -0.00018
Tl12 -0.00008 -0.00190 -0.00383
Tl13 0.00011 0.00061 0.00006
Tl14 -0.00081 -0.00229 0.00118
Tl15 -0.00026 0.00201 -0.00317
Tl16 -0.00016 0.00002 -0.00083

Tl5 moved by 0.01500 0.00003 0.00001; energy -267913.693708
Cl1 -0.00010 0.00022 0.00035
Cl2 0.00056 -0.00060 -0.00038
Cl3 0.00029 0.00044 0.00040
Cl4 -0.00034 -0.00068 0.00108
Sc1 -0.00082 -0.00062 0.00006
Sc2 0.00016 0.00047 -0.00356
Fe1 0.00893 -0.00204 -0.00022
Fe2 -0.00087 0.00070 -0.00199
Br1 0.00121 0.00559 0.00171
Br2 0.00018 0.00017 -0.00093
Br3 -0.00139 -0.00009 0.00049
Br4 0.00006 0.00024 -0.00040
Br5 0.00004 0.00046 -0.00018
Br6 0.00071 0.00046 0.00101
Br7 -0.00034 -0.00033 -0.00037
Br8 0.00011 0.00112 0.00127
Br9 0.00516 0.00102 -0.00067
Br10 0.00009 -0.00052 0.00084
Br11 -0.00003 -0.00016 0.00003
Br12 -0.00004 0.00106 0.00044
Br13 0.00122 -0.00242 0.00356
Br14 0.00007 0.00024 0.00011
Br15 -0.00002 -0.00117 0.00181
Br16 0.00018 -0.00004 0.00106
Br17 0.00049 -0.00002 -0.00005
Br18 0.00040 0.00039 -0.00257
Br19 -0.00067 -0.00116 0.00077
Br20 0.00043 0.00044 0.00013
Br21 -0.00023 -0.00111 0.00052
Br22 0.00079 -0.00074 -0.00191
Br23 0.00013 -0.00044 -0.00074
Br24 -0.00006 0.00046 -0.00049
Tl1 0.00026 -0.00036 0.00030
Tl2 -0.00012 0.00009 0.00047
Tl3 -0.00061 0.00095 -0.00046
Tl4 0.00159 -0.00165 -0.00032
Tl5 -0.01877 -0.00373 -0.00145
Tl6 0.00067 0.00126 -0.00127
Tl7 0.00012 -0.00008 0.00035
Tl8 0.00032 0.00023 0.00046
Tl9 0.00026 -0.00027 0.00073
Tl10 0.00041 0.00037 0.00103
Tl11 -0.00044 0.00026 0.00056
Tl12 0.00022 0.00010 -0.00208
Tl13 -0.00040 0.00053 -0.00018
Tl14 -0.00007 -0.00002 0.00133
Tl15 -0.00037 0.00063 -0.00109
Tl16 0.00063 0.00035 0.00043

Tl5 moved by -0.01500 -0.00003 -0.00001; energy -267913.693713
Cl1 -0.00024 0.00028 0.00063
Cl2 0.00052 -0.00056 -0.00022
Cl3 0.00071 0.00080 0.00044
Cl4 -0.00019 -0.00066 0.00114
Sc1 -0.00065 -0.00066 0.00014
Sc2 0.00015 0.00042 -0.00382
Fe1 -0.00875 0.00164 -0.00122
Fe2 0.00008 -0.00172 0.00089
Br1 -0.00042 -0.00574 -0.00102
Br2 0.00022 0.00026 -0.00081
Br3 -0.00001 -0.00090 0.00108
Br4 -0.00002 0.00029 -0.00027
Br5 0.00001 0.00025 -0.00015
Br6 0.00064 0.00050 0.00118
Br7 0.00059 -0.00013 -0.00080
Br8 -0.00045 -0.00004 -0.00166
Br9 -0.00603 -0.00148 0.00150
Br10 -0.00002 -0.00027 0.00041
Br11 -0.00002 0.00002 0.00011
Br12 -0.00005 0.00084 0.00052
Br13 -0.00158 0.00154 -0.00432
Br14 -0.00047 0.00027 0.00008
Br15 -0.00094 0.00166 -0.00074
Br16 0.00020 0.00027 0.00070
Br17 0.00078 0.00083 -0.00023
Br18 -0.00009 0.00001 0.00152
Br19 -0.00061 -0.00114 0.00075
Br20 0.00016 0.00051 -0.00006
Br21 0.00007 -0.00088 0.00083
Br22 -0.00067 -0.00014 0.00219
Br23 0.00010 0.00013 -0.00086
Br24 0.00009 0.00041 -0.00087
Tl1 0.00024 -0.00020 0.00031
Tl2 -0.00011 -0.00004 0.00037
Tl3 0.00066 0.00071 0.00043
Tl4 -0.00145 0.00075 0.00041
Tl5 0.01876 0.00311 0.00068
Tl6 -0.00055 0.00025 -0.00101
Tl7 0.00012 -0.00031 0.00015
Tl8 0.00028 0.00042 -0.00012
Tl9 0.00029 -0.00040 0.00069
Tl10 -0.00131 0.00028 0.00051
Tl11 0.00029 -0.00039 0.00013
Tl12 0.00035 -0.00137 0.00086
Tl13 0.00092 -0.00028 0.00005
Tl14 0.00003 -0.00064 0.00045
Tl15 -0.00048 0.00052 -0.00112
Tl16 -0.00118 0.00096 0.00015

Tl5 moved by 0.00026 0.01500 0.00000; energy -267913.693626
Cl1 -0.00006 0.00022 0.00022
Cl2 0.00071 -0.00049 -0.00022
Cl3 -0.00013 -0.00018 0.00082
Cl4 -0.00042 -0.00040 0.00118
Sc1 -0.00083 -0.00023 -0.00041
Sc2 0.00008 0.00015 -0.00379
Fe1 0.00135 -0.00429 -0.00353
Fe2 0.00137 0.00613 0.00062
Br1 0.00532 0.01196 0.00277
Br2 0.00009 -0.00012 -0.00094
Br3 -0.00048 -0.00170 0.00117
Br4 0.00016 0.00006 -0.00047
Br5 -0.00003 0.00073 -0.00005
Br6 0.00052 0.00023 0.00126
Br7 0.00028 -0.00138 0.00049
Br8 0.00121 0.00196 0.00165
Br9 -0.00186 0.00322 -0.00110
Br10 0.00003 -0.00280 0.00114
Br11 -0.00019 -0.00073 0.00009
Br12 -0.00013 0.00160 0.00051
Br13 -0.00252 0.00278 -0.00402
Br14 0.00057 -0.00157 -0.00047
Br15 -0.00251 0.00529 -0.00260
Br16 0.00041 -0.00011 0.00139
Br17 -0.00003 -0.00164 -0.00061
Br18 0.00083 0.00205 0.00022
Br19 -0.00062 -0.00113 0.00057
Br20 0.00028 0.00044 0.00057
Br21 0.00003 -0.00257 0.00002
Br22 0.00041 0.00190 0.00241
Br23 0.00004 -0.00131 -0.00027
Br24 0.00022 0.00058 -0.00185
Tl1 0.00018 -0.00067 0.00042
Tl2 -0.00014 0.00041 0.00037
Tl3 -0.00031 0.00432 -0.00170
Tl4 -0.00111 0.00002 0.00205
Tl5 -0.00404 -0.02986 0.00218
Tl6 0.00014 0.00424 -0.00181
Tl7 0.00012 0.00043 0.00046
Tl8 0.00022 -0.00013 0.00054
Tl9 0.00039 0.00068 0.00086
Tl10 -0.00039 -0.00168 0.00062
Tl11 -0.00009 0.00128 0.00200
Tl12 0.00158 -0.00164 -0.00365
Tl13 0.00045 0.00054 -0.00109
Tl14 -0.00016 0.00077 0.00235
Tl15 -0.00112 0.00286 -0.00242
Tl16 0.00015 -0.00021 0.00208

Tl5 moved by -0.00026 -0.01500 0.00000; energy -267913.693631
Cl1 -0.00027 0.00029 0.00076
Cl2 0.00037 -0.00067 -0.00038
Cl3 0.00115 0.00141 0.00001
Cl4 -0.00010 -0.00093 0.00104
Sc1 -0.00064 -0.00105 0.00061
Sc2 0.00023 0.00074 -0.00359
Fe1 -0.00111 0.00360 0.00215
Fe2 -0.00221 -0.00725 -0.00178
Br1 -0.00423 -0.01162 -0.00200
Br2 0.00031 0.00056 -0.00079
Br3 -0.00091 0.00076 0.00043
Br4 -0.00013 0.00047 -0.00019
Br5 0.00008 -0.00002 -0.00027
Br6 0.00083 0.00073 0.00092
Br7 -0.00003 0.00096 -0.00166
Br8 -0.00162 -0.00101 -0.00213
Br9 0.00145 -0.00360 0.00184
Br10 0.00004 0.00202 0.00010
Br11 0.00015 0.00058 0.00005
Br12 0.00003 0.00029 0.00044
Br13 0.00210 -0.00364 0.00318
Br14 -0.00099 0.00208 0.00068
Br15 0.00165 -0.00516 0.00383
Br16 -0.00004 0.00034 0.00038
Br17 0.00131 0.00246 0.00034
Br18 -0.00059 -0.00168 -0.00118
Br19 -0.00066 -0.00116 0.00095
Br20 0.00032 0.00050 -0.00050
Br21 -0.00019 0.00061 0.00133
Br22 -0.00031 -0.00280 -0.00208
Br23 0.00019 0.00103 -0.00133
Br24 -0.00019 0.00029 0.00049
Tl1 0.00033 0.00012 0.00019
Tl2 -0.00008 -0.00037 0.00047
Tl3 0.00035 -0.00266 0.00164
Tl4 0.00130 -0.00083 -0.00195
Tl5 0.00335 0.02940 -0.00309
Tl6 -0.00003 -0.00274 -0.00047
Tl7 0.00012 -0.00082 0.00005
Tl8 0.00038 0.00079 -0.00021
Tl9 0.00016 -0.00137 0.00056
Tl10 -0.00051 0.00236 0.00094
Tl11 -0.00006 -0.00142 -0.00129
Tl12 -0.00106 0.00044 0.00243
Tl13 0.00006 -0.00031 0.00097
Tl14 0.00012 -0.00143 -0.00059
Tl15 0.00028 -0.00174 0.00025
Tl16 -0.00068 0.00146 -0.00154

Tl5 moved by 0.00006 0.00004 0.01500; energy -267913.693660
Cl1 0.00005 -0.00004 -0.00056
Cl2 0.00036 -0.00063 -0.00187
Cl3 0.00043 0.00089 0.00215
Cl4 -0.00029 -0.00050 -0.00062
Sc1 -0.00077 -0.00109 0.00182
Sc2 0.00029 0.00063 -0.00085
Fe1 0.00295 -0.00339 -0.00945
Fe2 -0.00191 0.00087 -0.00587
Br1 -0.00021 0.00118 0.00222
Br2 0.00039 0.00040 -0.00171
Br3 0.00003 -0.00019 0.00317
Br4 -0.00013 0.00039 -0.00100
Br5 0.00033 0.00032 -0.00131
Br6 0.00107 0.00025 -0.00003
Br7 -0.00051 0.00087 0.00015
Br8 0.00113 0.00073 0.00374
Br9 -0.00168 -0.00183 0.00364
Br10 0.00039 -0.00067 0.00173
Br11 0.00001 -0.00030 -0.00045
Br12 0.00025 0.00052 -0.00067
Br13 0.00121 -0.00309 0.00672
Br14 -0.00028 -0.00007 0.00065
Br15 0.00100 -0.00120 0.00346
Br16 0.00016 0.00063 -0.00001
Br17 0.00054 -0.00004 0.00037
Br18 -0.00036 0.00064 0.00266
Br19 -0.00107 -0.00154 -0.00019
Br20 0.00039 0.00115 -0.00073
Br21 -0.00027 -0.00162 0.00110
Br22 0.00024 0.00083 0.00774
Br23 0.00005 0.00005 -0.00117
Br24 -0.00033 -0.00017 -0.00145
Tl1 0.00026 -0.00047 0.00158
Tl2 -0.00011 0.00025 0.00148
Tl3 -0.00015 -0.00026 -0.00088
Tl4 -0.00023 0.00144 -0.00140
Tl5 -0.00126 0.00231 -0.02509
Tl6 0.00007 0.00099 -0.00227
Tl7 0.00013 0.00003 0.00078
Tl8 0.00006 -0.00008 0.00380
Tl9 0.00021 -0.00031 0.00126
Tl10 -0.00013 0.00165 0.00376
Tl11 0.00005 0.00314 0.00012
Tl12 -0.00223 -0.00445 0.00064
Tl13 -0.00018 -0.00120 0.00211
Tl14 -0.00008 0.00033 0.00208
Tl15 -0.00033 0.00007 -0.00128
Tl16 0.00045 0.00254 -0.00005

Tl5 moved by -0.00006 -0.00004 -0.01500; energy -267913.693674
Cl1 -0.00039 0.00053 0.00153
Cl2 0.00073 -0.00053 0.00127
Cl3 0.00058 0.00035 -0.00130
Cl4 -0.00024 -0.00084 0.00283
Sc1 -0.00070 -0.00020 -0.00162
Sc2 0.00001 0.00027 -0.00652
Fe1 -0.00281 0.00280 0.00826
Fe2 0.00111 -0.00191 0.00477
Br1 0.00092 -0.00151 -0.00155
Br2 0.00001 0.00003 -0.00002
Br3 -0.00141 -0.00079 -0.00159
Br4 0.00017 0.00014 0.00033
Br5 -0.00027 0.00040 0.00098
Br6 0.00027 0.00070 0.00220
Br7 0.00078 -0.00132 -0.00134
Br8 -0.00152 0.00025 -0.00421
Br9 0.00131 0.00146 -0.00292
Br10 -0.00031 -0.00013 -0.00047
Br11 -0.00006 0.00015 0.00059
Br12 -0.00034 0.00138 0.00162
Br13 -0.00171 0.00236 -0.00774
Br14 -0.00013 0.00057 -0.00046
Br15 -0.00193 0.00165 -0.00239
Br16 0.00021 -0.00039 0.00177
Br17 0.00074 0.00085 -0.00065
Br18 0.00071 -0.00025 -0.00379
Br19 -0.00021 -0.00076 0.00171
Br20 0.00021 -0.00019 0.00081
Br21 0.00011 -0.00037 0.00026
Br22 -0.00015 -0.00157 -0.00681
Br23 0.00018 -0.00035 -0.00044
Br24 0.00036 0.00105 0.00007
Tl1 0.00024 -0.00010 -0.00096
Tl2 -0.00011 -0.00020 -0.00063
Tl3 0.00020 0.00191 0.00086
Tl4 0.00039 -0.00227 0.00156
Tl5 0.00102 -0.00283 0.02399
Tl6 0.00005 0.00050 -0.00001
Tl7 0.00011 -0.00042 -0.00028
Tl8 0.00055 0.00073 -0.00341
Tl9 0.00033 -0.00037 0.00018
Tl10 -0.00078 -0.00100 -0.00222
Tl11 -0.00020 -0.00321 0.00056
Tl12 0.00272 0.00314 -0.00190
Tl13 0.00070 0.00145 -0.00223
Tl14 0.00004 -0.00098 -0.00029
Tl15 -0.00052 0.00108 -0.00093
Tl16 -0.00098 -0.00124 0.00056

Tl6 moved by 0.01500 0.00003 0.00001; energy -267913.693746
Cl1 -0.00016 0.00015 0.00064
Cl2 0.00058 -0.00060 -0.00024
Cl3 0.00056 0.00080 0.00041
Cl4 -0.00029 -0.00068 0.00116
Sc1 -0.00071 -0.00065 0.00003
Sc2 0.00021 0.00057 -0.00379
Fe1 -0.00327 -0.00121 -0.00185
Fe2 0.00381 0.00116 -0.00108
Br1 0.00172 0.00001 -0.00056
Br2 0.00023 0.00024 -0.00083
Br3 0.00299 -0.00413 0.00244
Br4 0.00000 0.00031 -0.00024
Br5 0.00002 0.00041 -0.00013
Br6 0.00064 0.00043 0.00117
Br7 0.00030 -0.00031 -0.00037
Br8 -0.00048 0.00032 -0.00017
Br9 0.00018 0.00019 0.00041
Br10 -0.00092 -0.00056 0.00034
Br11 -0.00009 -0.00012 0.00011
Br12 -0.00005 0.00092 0.00047
Br13 -0.00023 -0.00043 -0.00002
Br14 0.00094 -0.00222 0.00347
Br15 -0.00081 0.00012 0.00044
Br16 0.00023 0.00016 0.00088
Br17 0.00344 0.00401 -0.00598
Br18 0.00028 0.00027 -0.00043
Br19 -0.00065 -0.00119 0.00070
Br20 0.00015 0.00065 0.00017
Br21 -0.00030 -0.00082 0.00053
Br22 -0.00008 -0.00041 0.00007
Br23 0.00019 -0.00013 -0.00078
Br24 0.00008 0.00042 -0.00064
Tl1 0.00025 -0.00031 0.00026
Tl2 -0.00013 0.00004 0.00035
Tl3 0.00479 0.00095 -0.00022
Tl4 -0.00058 -0.00073 -0.00011
Tl5 0.00040 -0.00009 -0.00044
Tl6 -0.01414 0.00313 0.00329
Tl7 0.00013 -0.00033 -0.00009
Tl8 0.00029 0.00031 0.00021
Tl9 -0.00025 -0.00044 0.00059
Tl10 -0.00049 0.00029 0.00073
Tl11 0.00092 0.00017 0.00061
Tl12 0.00042 -0.00052 -0.00042
Tl13 0.00029 0.00010 -0.00014
Tl14 0.00046 -0.00026 0.00089
Tl15 -0.00009 -0.00078 -0.00237
Tl16 -0.00080 0.00078 0.00055

Tl6 moved by -0.01500 -0.00003 -0.00001; energy -267913.693745
Cl1 -0.00018 0.00035 0.00034
Cl2 0.00051 -0.00056 -0.00036
Cl3 0.00048 0.00044 0.00043
Cl4 -0.00024 -0.00066 0.00105
Sc1 -0.00076 -0.00064 0.00017
Sc2 0.00010 0.00033 -0.00358
Fe1 0.00344 0.00067 0.00051
Fe2 -0.00464 -0.00210 -0.00012
Br1 -0.00102 -0.00037 0.00124
Br2 0.00017 0.00019 -0.00090
Br3 -0.00425 0.00294 -0.00083
Br4 0.00004 0.00022 -0.00043
Br5 0.00003 0.00031 -0.00020
Br6 0.00071 0.00053 0.00102
Br7 -0.00005 -0.00014 -0.00081
Br8 0.00014 0.00077 -0.00019
Br9 -0.00057 -0.00058 0.00033
Br10 0.00102 -0.00023 0.00098
Br11 0.00004 -0.00002 0.00003
Br12 -0.00004 0.00097 0.00049
Br13 -0.00009 -0.00048 -0.00068
Br14 -0.00142 0.00282 -0.00335
Br15 -0.00012 0.00040 0.00062
Br16 0.00014 0.00008 0.00088
Br17 -0.00209 -0.00308 0.00555
Br18 -0.00005 0.00009 -0.00053
Br19 -0.00063 -0.00111 0.00082
Br20 0.00044 0.00030 -0.00009
Br21 0.00013 -0.00114 0.00080
Br22 0.00018 -0.00049 0.00019
Br23 0.00005 -0.00017 -0.00080
Br24 -0.00006 0.00045 -0.00073
Tl1 0.00025 -0.00026 0.00035
Tl2 -0.00009 0.00000 0.00049
Tl3 -0.00475 0.00066 0.00011
Tl4 0.00074 -0.00010 0.00023
Tl5 -0.00083 -0.00025 -0.00046
Tl6 0.01409 -0.00167 -0.00532
Tl7 0.00010 -0.00008 0.00057
Tl8 0.00031 0.00035 0.00015
Tl9 0.00080 -0.00025 0.00084
Tl10 -0.00041 0.00037 0.00082
Tl11 -0.00106 -0.00030 0.00010
Tl12 0.00011 -0.00072 -0.00082
Tl13 0.00024 0.00013 0.00002
Tl14 -0.00050 -0.00040 0.00089
Tl15 -0.00071 0.00191 0.00020
Tl16 0.00026 0.00052 -0.00002

Tl6 moved by 0.00026 0.01500 0.00000; energy -267913.693708
Cl1 -0.00024 0.00018 0.00106
Cl2 0.00049 -0.00075 -0.00027
Cl3 -0.00053 -0.00039 0.00049
Cl4 -0.00019 -0.00102 0.00118
Sc1 -0.00065 -0.00116 0.00041
Sc2 0.00014 0.00091 -0.00409
Fe1 -0.00027 0.00645 0.00442
Fe2 0.00231 0.00269 0.00102
Br1 0.00164 0.00046 -0.00090
Br2 0.00035 0.00066 -0.00046
Br3 -0.00491 0.00423 -0.00082
Br4 -0.00020 0.00056 -0.00001
Br5 0.00010 0.00002 0.00006
Br6 0.00075 0.00076 0.00124
Br7 -0.00059 0.00380 0.00251
Br8 -0.00018 -0.00156 0.00052
Br9 -0.00029 -0.00250 0.00085
Br10 -0.00033 0.00193 -0.00033
Br11 0.00025 0.00083 -0.00007
Br12 0.00006 0.00035 0.00067
Br13 0.00081 -0.00122 -0.00158
Br14 -0.00159 0.00141 -0.00208
Br15 -0.00099 -0.00138 -0.00048
Br16 -0.00017 0.00013 0.00048
Br17 0.00267 0.00260 -0.00297
Br18 -0.00029 -0.00148 -0.00166
Br19 -0.00069 -0.00133 0.00128
Br20 0.00058 0.00010 -0.00048
Br21 -0.00027 0.00134 -0.00225
Br22 -0.00038 -0.00158 0.00076
Br23 0.00013 0.00132 -0.00096
Br24 -0.00034 -0.00004 0.00009
Tl1 0.00031 0.00011 0.00006
Tl2 -0.00008 -0.00053 0.00013
Tl3 0.00027 -0.00411 0.00224
Tl4 0.00014 0.00302 -0.00094
Tl5 0.00029 0.00330 -0.00022
Tl6 0.00216 -0.01984 0.00247
Tl7 0.00001 -0.00127 -0.00106
Tl8 0.00041 0.00096 -0.00009
Tl9 -0.00013 -0.00211 -0.00064
Tl10 -0.00045 0.00162 0.00096
Tl11 -0.00001 -0.00111 -0.00115
Tl12 0.00055 0.00141 0.00044
Tl13 0.00062 -0.00008 0.00073
Tl14 0.00014 -0.00004 -0.00151
Tl15 -0.00126 0.00013 0.00273
Tl16 -0.00013 0.00224 -0.00174

Tl6 moved by -0.00026 -0.01500 0.00000; energy -267913.693682
Cl1 -0.00009 0.00031 -0.00008
Cl2 0.00060 -0.00042 -0.00033
Cl3 0.00155 0.00172 0.00037
Cl4 -0.00034 -0.00033 0.00104
Sc1 -0.00082 -0.00013 -0.00021
Sc2 0.00016 -0.00001 -0.00329
Fe1 0.00047 -0.00710 -0.00583
Fe2 -0.00307 -0.00378 -0.00214
Br1 -0.00102 -0.00095 0.00160
Br2 0.00005 -0.00022 -0.00126
Br3 0.00378 -0.00555 0.00245
Br4 0.00024 -0.00002 -0.00066
Br5 -0.00005 0.00070 -0.00039
Br6 0.00060 0.00020 0.00095
Br7 0.00085 -0.00436 -0.00386
Br8 -0.00015 0.00267 -0.00089
Br9 -0.00010 0.00211 -0.00011
Br10 0.00040 -0.00267 0.00157
Br11 -0.00030 -0.00098 0.00022
Br12 -0.00015 0.00155 0.00028
Br13 -0.00114 0.00030 0.00090
Br14 0.00111 -0.00085 0.00219
Br15 0.00005 0.00193 0.00154
Br16 0.00054 0.00011 0.00129
Br17 -0.00133 -0.00176 0.00260
Br18 0.00053 0.00185 0.00071
Br19 -0.00059 -0.00098 0.00024
Br20 0.00001 0.00085 0.00056
Br21 0.00009 -0.00334 0.00370
Br22 0.00049 0.00067 -0.00051
Br23 0.00011 -0.00161 -0.00064
Br24 0.00037 0.00092 -0.00145
Tl1 0.00019 -0.00067 0.00055
Tl2 -0.00014 0.00057 0.00071
Tl3 -0.00022 0.00580 -0.00226
Tl4 0.00002 -0.00384 0.00105
Tl5 -0.00073 -0.00366 -0.00069
Tl6 -0.00222 0.02187 -0.00453
Tl7 0.00023 0.00087 0.00153
Tl8 0.00019 -0.00031 0.00045
Tl9 0.00068 0.00143 0.00206
Tl10 -0.00045 -0.00096 0.00059
Tl11 -0.00012 0.00103 0.00185
Tl12 -0.00001 -0.00266 -0.00167
Tl13 -0.00010 0.00032 -0.00086
Tl14 -0.00018 -0.00061 0.00328
Tl15 0.00041 0.00095 -0.00492
Tl16 -0.00041 -0.00094 0.00231

Tl6 moved by 0.00006 0.00004 0.01500; energy -267913.693601
Cl1 0.00000 0.00092 -0.00106
Cl2 0.00009 -0.00044 -0.00132
Cl3 -0.00035 0.00113 0.00300
Cl4 0.00002 -0.00051 0.00010
Sc1 -0.00073 0.00000 0.00233
Sc2 0.00026 -0.00021 -0.00121
Fe1 -0.00102 0.00315 -0.00665
Fe2 -0.00049 -0.00238 -0.01008
Br1 0.00001 0.00111 0.00258
Br2 0.00025 0.00000 -0.00255
Br3 -0.00011 0.00074 0.00363
Br4 -0.00003 -0.00001 -0.00159
Br5 0.00008 0.00011 -0.00130
Br6 0.00095 0.00035 -0.00060
Br7 -0.00043 -0.00088 0.00460
Br8 -0.00013 0.00178 0.00023
Br9 -0.00002 -0.00017 0.00178
Br10 0.00028 -0.00262 0.00444
Br11 0.00042 -0.00063 -0.00129
Br12 -0.00007 0.00116 -0.00013
Br13 0.00002 -0.00106 0.00042
Br14 0.00055 -0.00070 0.00406
Br15 0.00042 0.00041 0.00269
Br16 -0.00020 -0.00029 0.00016
Br17 -0.00147 -0.00136 0.00604
Br18 0.00005 -0.00006 -0.00003
Br19 -0.00082 -0.00050 -0.00043
Br20 0.00091 -0.00026 -0.00096
Br21 0.00071 -0.00608 0.01335
Br22 0.00015 0.00039 0.00056
Br23 0.00006 -0.00057 -0.00208
Br24 0.00016 0.00113 -0.00155
Tl1 0.00018 -0.00026 0.00138
Tl2 -0.00007 0.00031 0.00224
Tl3 0.00020 0.00317 -0.00155
Tl4 -0.00025 -0.00214 -0.00065
Tl5 -0.00034 -0.00083 -0.00158
Tl6 0.00432 0.00423 -0.03232
Tl7 0.00044 0.00108 0.00443
Tl8 0.00018 0.00011 0.00066
Tl9 0.00062 -0.00084 0.00388
Tl10 -0.00054 0.00010 0.00155
Tl11 -0.00154 -0.00202 0.00044
Tl12 0.00024 -0.00082 -0.00139
Tl13 0.00084 0.00105 0.00157
Tl14 -0.00029 -0.00103 0.00354
Tl15 -0.00340 0.00688 0.00095
Tl16 -0.00010 -0.00266 -0.00025

Tl6 moved by -0.00006 -0.00004 -0.01500; energy -267913.693637
Cl1 -0.00034 -0.00041 0.00202
Cl2 0.00100 -0.00072 0.00072
Cl3 0.00139 0.00015 -0.00216
Cl4 -0.00055 -0.00083 0.00211
Sc1 -0.00074 -0.00127 -0.00213
Sc2 0.00005 0.00109 -0.00616
Fe1 0.00120 -0.00373 0.00541
Fe2 -0.00035 0.00131 0.00902
Br1 0.00072 -0.00144 -0.00190
Br2 0.00014 0.00042 0.00081
Br3 -0.00128 -0.00173 -0.00205
Br4 0.00007 0.00054 0.00092
Br5 -0.00003 0.00060 0.00097
Br6 0.00040 0.00061 0.00277
Br7 0.00069 0.00026 -0.00610
Br8 -0.00020 -0.00068 -0.00061
Br9 -0.00036 -0.00023 -0.00103
Br10 -0.00020 0.00185 -0.00317
Br11 -0.00046 0.00048 0.00143
Br12 -0.00002 0.00074 0.00109
Br13 -0.00034 0.00014 -0.00113
Br14 -0.00105 0.00130 -0.00396
Br15 -0.00134 0.00012 -0.00161
Br16 0.00058 0.00053 0.00161
Br17 0.00293 0.00235 -0.00657
Br18 0.00019 0.00043 -0.00094
Br19 -0.00045 -0.00179 0.00194
Br20 -0.00031 0.00120 0.00104
Br21 -0.00091 0.00376 -0.01117
Br22 -0.00004 -0.00128 -0.00029
Br23 0.00018 0.00027 0.00046
Br24 -0.00013 -0.00026 0.00017
Tl1 0.00032 -0.00030 -0.00077
Tl2 -0.00015 -0.00027 -0.00139
Tl3 -0.00016 -0.00152 0.00157
Tl4 0.00042 0.00130 0.00079
Tl5 -0.00009 0.00049 0.00067
Tl6 -0.00420 -0.00255 0.02971
Tl7 -0.00020 -0.00146 -0.00389
Tl8 0.00043 0.00054 -0.00030
Tl9 -0.00007 0.00017 -0.00247
Tl10 -0.00037 0.00056 0.00001
Tl11 0.00137 0.00188 0.00023
Tl12 0.00029 -0.00044 0.00012
Tl13 -0.00033 -0.00082 -0.00169
Tl14 0.00026 0.00037 -0.00175
Tl15 0.00250 -0.00564 -0.00315
Tl16 -0.00044 0.00391 0.00077

Tl7 moved by 0.01500 0.00003 0.00001; energy -267913.693746
Cl1 0.00271 -0.00157 -0.00117
Cl2 0.00045 -0.00041 -0.00063
Cl3 0.00054 0.00065 0.00041
Cl4 0.00000 -0.00051 0.00110
Sc1 0.00431 0.00059 -0.00048
Sc2 -0.00374 -0.00145 -0.00238
Fe1 0.00015 -0.00020 -0.00052
Fe2 -0.00040 -0.00054 -0.00048
Br1 0.00037 -0.00018 0.00035
Br2 0.00233 0.00318 0.00398
Br3 -0.00069 -0.00060 0.00057
Br4 0.00161 -0.00253 -0.00359
Br5 -0.00028 0.00009 -0.00009
Br6 0.00093 0.00059 0.00083
Br7 0.00009 -0.00025 -0.00071
Br8 -0.00017 0.00058 -0.00023
Br9 -0.00019 -0.00023 0.00035
Br10 -0.00001 -0.00039 0.00053
Br11 -0.00060 -0.00034 0.00136
Br12 0.00032 0.00128 0.00049
Br13 -0.00012 -0.00048 -0.00043
Br14 -0.00021 0.00029 -0.00001
Br15 -0.00061 0.00041 0.00043
Br16 0.00015 0.00079 0.00086
Br17 0.00067 0.00043 -0.00020
Br18 0.00009 0.00019 -0.00055
Br19 0.00115 -0.00007 0.00171
Br20 0.00003 0.00045 0.00011
Br21 -0.00037 -0.00068 0.00132
Br22 -0.00010 -0.00052 0.00011
Br23 0.00015 -0.00012 -0.00091
Br24 0.00009 0.00043 -0.00068
Tl1 -0.00035 -0.00058 0.00051
Tl2 0.00468 0.00000 0.00033
Tl3 0.00000 0.00083 0.00011
Tl4 0.00008 -0.00043 0.00010
Tl5 -0.00022 -0.00017 -0.00045
Tl6 0.00007 0.00063 -0.00081
Tl7 -0.01408 0.00032 -0.00357
Tl8 0.00094 0.00056 0.00013
Tl9 -0.00029 -0.00032 0.00087
Tl10 -0.00049 0.00029 0.00081
Tl11 0.00110 0.00036 0.00029
Tl12 0.00048 -0.00047 -0.00082
Tl13 0.00021 0.00002 0.00005
Tl14 0.00043 -0.00020 0.00098
Tl15 -0.00048 -0.00051 -0.00012
Tl16 -0.00074 0.00080 0.00014

Tl7 moved by -0.01500 -0.00003 -0.00001; energy -267913.693743
Cl1 -0.00295 0.00190 0.00212
Cl2 0.00064 -0.00075 0.00003
Cl3 0.00047 0.00058 0.00043
Cl4 -0.00053 -0.00084 0.00111
Sc1 -0.00578 -0.00175 0.00075
Sc2 0.00404 0.00238 -0.00498
Fe1 0.00003 -0.00037 -0.00080
Fe2 -0.00042 -0.00050 -0.00065
Br1 0.00035 -0.00013 0.00033
Br2 -0.00186 -0.00264 -0.00559
Br3 -0.00068 -0.00039 0.00101
Br4 -0.00165 0.00316 0.00299
Br5 0.00033 0.00062 -0.00025
Br6 0.00042 0.00037 0.00134
Br7 0.00016 -0.00019 -0.00047
Br8 -0.00017 0.00052 -0.00013
Br9 -0.00019 -0.00017 0.00040
Br10 0.00008 -0.00039 0.00072
Br11 0.00042 0.00020 -0.00129
Br12 -0.00041 0.00062 0.00047
Br13 -0.00021 -0.00045 -0.00026
Br14 -0.00020 0.00022 0.00021
Br15 -0.00032 0.00012 0.00064
Br16 0.00024 -0.00054 0.00091
Br17 0.00061 0.00039 -0.00008
Br18 0.00015 0.00018 -0.00041
Br19 -0.00247 -0.00231 -0.00020
Br20 0.00056 0.00048 -0.00003
Br21 0.00020 -0.00127 0.00007
Br22 0.00020 -0.00037 0.00014
Br23 0.00008 -0.00019 -0.00072
Br24 -0.00006 0.00045 -0.00069
Tl1 0.00086 0.00002 0.00011
Tl2 -0.00490 0.00000 0.00060
Tl3 0.00005 0.00083 -0.00014
Tl4 0.00008 -0.00040 0.00002
Tl5 -0.00021 -0.00017 -0.00046
Tl6 0.00004 0.00086 -0.00146
Tl7 0.01436 -0.00079 0.00384
Tl8 -0.00033 0.00010 0.00023
Tl9 0.00084 -0.00037 0.00056
Tl10 -0.00041 0.00037 0.00074
Tl11 -0.00123 -0.00050 0.00037
Tl12 0.00005 -0.00078 -0.00042
Tl13 0.00031 0.00021 -0.00018
Tl14 -0.00047 -0.00046 0.00080
Tl15 -0.00032 0.00165 -0.00210
Tl16 0.00020 0.00050 0.00039

Tl7 moved by 0.00026 0.01500 0.00000; energy -267913.693680
Cl1 -0.00254 0.00248 0.00224
Cl2 0.00168 -0.00157 0.00115
Cl3 0.00024 0.00071 0.00076
Cl4 -0.00081 -0.00274 0.00247
Sc1 0.00214 0.00275 -0.00115
Sc2 -0.00058 0.00972 -0.01024
Fe1 0.00016 0.00014 -0.00029
Fe2 -0.00035 -0.00100 -0.00080
Br1 0.00036 -0.00034 -0.00014
Br2 0.00198 0.00245 0.00110
Br3 -0.00082 -0.00055 0.00018
Br4 -0.00162 0.00170 0.00185
Br5 0.00004 -0.00190 -0.00092
Br6 -0.00001 0.00426 -0.00100
Br7 0.00013 0.00003 -0.00073
Br8 -0.00011 0.00021 -0.00048
Br9 -0.00008 -0.00085 0.00022
Br10 0.00040 0.00039 0.00076
Br11 -0.00078 0.00282 0.00130
Br12 -0.00010 -0.00170 -0.00012
Br13 -0.00026 -0.00060 -0.00037
Br14 -0.00040 0.00054 -0.00022
Br15 -0.00023 -0.00002 0.00102
Br16 -0.00025 0.00097 0.00048
Br17 0.00082 0.00081 -0.00060
Br18 0.00021 -0.00014 -0.00053
Br19 0.00072 0.00007 0.00177
Br20 -0.00033 -0.00139 0.00106
Br21 -0.00026 0.00154 0.00373
Br22 -0.00053 -0.00177 -0.00055
Br23 0.00016 0.00136 -0.00057
Br24 -0.00037 0.00001 -0.00149
Tl1 0.00040 0.00309 0.00132
Tl2 0.00017 -0.00521 -0.00230
Tl3 0.00005 0.00031 0.00025
Tl4 0.00014 -0.00005 0.00029
Tl5 -0.00010 0.00045 -0.00023
Tl6 -0.00006 -0.00033 0.00016
Tl7 0.00042 -0.02258 -0.00281
Tl8 0.00106 0.00411 0.00007
Tl9 -0.00005 -0.00221 0.00212
Tl10 -0.00041 0.00161 0.00070
Tl11 0.00007 -0.00125 0.00211
Tl12 0.00081 0.00158 -0.00181
Tl13 0.00073 0.00007 -0.00096
Tl14 0.00002 -0.00002 0.00322
Tl15 -0.00152 -0.00027 -0.00441
Tl16 -0.00032 0.00230 0.00242

Tl7 moved by -0.00026 -0.01500 0.00000; energy -267913.693684
Cl1 0.00238 -0.00224 -0.00130
Cl2 -0.00061 0.00041 -0.00177
Cl3 0.00077 0.00052 0.00008
Cl4 0.00028 0.00140 -0.00027
Sc1 -0.00355 -0.00409 0.00134
Sc2 0.00091 -0.00894 0.00298
Fe1 0.00002 -0.00070 -0.00103
Fe2 -0.00046 -0.00005 -0.00032
Br1 0.00037 0.00003 0.00082
Br2 -0.00152 -0.00199 -0.00276
Br3 -0.00055 -0.00045 0.00139
Br4 0.00157 -0.00109 -0.00241
Br5 0.00001 0.00263 0.00059
Br6 0.00137 -0.00342 0.00332
Br7 0.00013 -0.00047 -0.00045
Br8 -0.00022 0.00089 0.00011
Br9 -0.00030 0.00045 0.00053
Br10 -0.00032 -0.00117 0.00049
Br11 0.00071 -0.00292 -0.00114
Br12 0.00000 0.00360 0.00108
Br13 -0.00007 -0.00032 -0.00032
Br14 -0.00001 -0.00003 0.00041
Br15 -0.00071 0.00056 0.00005
Br16 0.00066 -0.00053 0.00123
Br17 0.00046 0.00001 0.00032
Br18 0.00003 0.00051 -0.00043
Br19 -0.00213 -0.00262 -0.00027
Br20 0.00093 0.00235 -0.00097
Br21 0.00008 -0.00354 -0.00249
Br22 0.00063 0.00086 0.00082
Br23 0.00007 -0.00165 -0.00104
Br24 0.00040 0.00086 0.00011
Tl1 0.00010 -0.00364 -0.00069
Tl2 -0.00038 0.00530 0.00314
Tl3 0.00000 0.00135 -0.00028
Tl4 0.00002 -0.00079 -0.00017
Tl5 -0.00033 -0.00079 -0.00068
Tl6 0.00018 0.00182 -0.00241
Tl7 -0.00027 0.02258 0.00313
Tl8 -0.00046 -0.00348 0.00029
Tl9 0.00060 0.00152 -0.00069
Tl10 -0.00049 -0.00095 0.00086
Tl11 -0.00020 0.00117 -0.00144
Tl12 -0.00027 -0.00283 0.00056
Tl13 -0.00021 0.00018 0.00084
Tl14 -0.00006 -0.00064 -0.00144
Tl15 0.00067 0.00135 0.00221
Tl16 -0.00022 -0.00100 -0.00192

Tl7 moved by 0.00006 0.00004 0.01500; energy -267913.693614
Cl1 -0.00106 -0.00077 0.00434
Cl2 0.00022 0.00021 0.00062
Cl3 0.00078 0.00089 -0.00019
Cl4 -0.00014 -0.00019 0.00165
Sc1 -0.00127 0.00157 -0.01104
Sc2 0.00119 -0.00392 -0.01056
Fe1 0.00008 0.00029 0.00155
Fe2 -0.00036 -0.00099 0.00134
Br1 0.00067 -0.00076 -0.00083
Br2 0.00174 0.00134 0.00495
Br3 -0.00093 -0.00118 -0.00067
Br4 -0.00065 0.00101 0.00409
Br5 0.00006 -0.00094 0.00041
Br6 0.00149 0.00104 0.00635
Br7 -0.00017 -0.00006 -0.00227
Br8 -0.00018 0.00069 -0.00128
Br9 -0.00019 -0.00037 -0.00032
Br10 -0.00029 0.00022 -0.00071
Br11 -0.00011 0.00215 0.00417
Br12 -0.00015 0.00103 0.00206
Br13 0.00032 -0.00067 -0.00139
Br14 -0.00016 0.00049 -0.00103
Br15 -0.00115 0.00095 -0.00056
Br16 0.00115 -0.00075 0.00390
Br17 0.00067 0.00062 -0.00183
Br18 -0.00019 0.00009 -0.00151
Br19 -0.00020 -0.00214 0.00335
Br20 -0.00035 0.00027 0.00208
Br21 -0.00082 0.00393 0.01401
Br22 -0.00004 -0.00136 0.00055
Br23 0.00017 0.00021 -0.00212
Br24 -0.00016 -0.00037 -0.00140
Tl1 0.00078 0.00145 -0.00072
Tl2 0.00021 -0.00238 -0.00152
Tl3 -0.00009 0.00054 0.00178
Tl4 0.00013 -0.00045 0.00105
Tl5 -0.00012 0.00003 0.00008
Tl6 -0.00027 -0.00054 0.00302
Tl7 -0.00360 -0.00304 -0.03179
Tl8 0.00049 0.00083 -0.00099
Tl9 -0.00004 0.00034 0.00406
Tl10 -0.00037 0.00058 0.00158
Tl11 0.00138 0.00208 0.00039
Tl12 0.00031 -0.00049 -0.00105
Tl13 -0.00059 -0.00108 0.00175
Tl14 0.00013 0.00051 0.00365
Tl15 0.00212 -0.00500 0.00107
Tl16 -0.00044 0.00409 -0.00003

Tl7 moved by -0.00006 -0.00004 -0.01500; energy -267913.693604
Cl1 0.00071 0.00124 -0.00336
Cl2 0.00087 -0.00137 -0.00120
Cl3 0.00024 0.00033 0.00103
Cl4 -0.00039 -0.00114 0.00058
Sc1 -0.00021 -0.00288 0.01116
Sc2 -0.00087 0.00481 0.00308
Fe1 0.00010 -0.00088 -0.00288
Fe2 -0.00046 -0.00004 -0.00247
Br1 0.00005 0.00046 0.00152
Br2 -0.00120 -0.00077 -0.00647
Br3 -0.00045 0.00020 0.00225
Br4 0.00058 -0.00037 -0.00465
Br5 -0.00001 0.00166 -0.00073
Br6 -0.00013 -0.00025 -0.00385
Br7 0.00043 -0.00037 0.00110
Br8 -0.00015 0.00041 0.00092
Br9 -0.00019 -0.00002 0.00107
Br10 0.00036 -0.00101 0.00197
Br11 0.00005 -0.00228 -0.00403
Br12 0.00006 0.00087 -0.00111
Br13 -0.00064 -0.00025 0.00070
Br14 -0.00024 0.00000 0.00124
Br15 0.00022 -0.00042 0.00163
Br16 -0.00074 0.00105 -0.00213
Br17 0.00060 0.00018 0.00155
Br18 0.00043 0.00029 0.00055
Br19 -0.00107 -0.00018 -0.00182
Br20 0.00096 0.00067 -0.00202
Br21 0.00060 -0.00626 -0.01361
Br22 0.00015 0.00047 -0.00030
Br23 0.00007 -0.00051 0.00053
Br24 0.00018 0.00124 0.00004
Tl1 -0.00028 -0.00202 0.00131
Tl2 -0.00042 0.00241 0.00230
Tl3 0.00013 0.00112 -0.00182
Tl4 0.00003 -0.00038 -0.00093
Tl5 -0.00031 -0.00038 -0.00098
Tl6 0.00039 0.00205 -0.00533
Tl7 0.00388 0.00287 0.03277
Tl8 0.00012 -0.00017 0.00135
Tl9 0.00058 -0.00101 -0.00262
Tl10 -0.00054 0.00007 -0.00003
Tl11 -0.00155 -0.00222 0.00032
Tl12 0.00021 -0.00077 -0.00017
Tl13 0.00110 0.00131 -0.00188
Tl14 -0.00017 -0.00116 -0.00188
Tl15 -0.00300 0.00622 -0.00326
Tl16 -0.00010 -0.00284 0.00059

Tl8 moved by 0.01500 0.00003 0.00001; energy -267913.693719
Cl1 -0.00116 0.00139 0.00060
Cl2 0.00175 -0.00197 -0.00343
Cl3 0.00050 0.00049 0.00027
Cl4 -0.00099 -0.00055 0.00203
Sc1 -0.00120 0.00112 0.00157
Sc2 0.01189 -0.00189 -0.00437
Fe1 0.00008 -0.00034 -0.00081
Fe2 -0.00047 -0.00045 -0.00056
Br1 0.00034 -0.00012 0.00032
Br2 0.00007 -0.00034 -0.00098
Br3 -0.00060 -0.00050 0.00098
Br4 0.00033 0.00018 -0.00037
Br5 0.00048 0.00118 -0.00186
Br6 0.00013 0.00046 0.00081
Br7 0.00017 -0.00022 -0.00052
Br8 -0.00015 0.00061 -0.00013
Br9 -0.00020 -0.00010 0.00043
Br10 0.00003 -0.00049 0.00068
Br11 0.00006 -0.00034 -0.00017
Br12 0.00352 0.00212 0.00144
Br13 -0.00016 -0.00046 -0.00024
Br14 -0.00016 0.00021 0.00017
Br15 -0.00034 0.00021 0.00045
Br16 -0.00002 -0.00012 0.00087
Br17 0.00061 0.00036 -0.00007
Br18 0.00003 0.00019 -0.00037
Br19 0.00000 0.00388 -0.00036
Br20 0.00068 -0.00103 -0.00132
Br21 -0.00020 -0.00115 0.00091
Br22 0.00104 -0.00081 0.00291
Br23 0.00010 -0.00041 -0.00090
Br24 -0.00008 0.00042 -0.00092
Tl1 0.00178 -0.00168 0.00085
Tl2 -0.00084 0.00017 0.00097
Tl3 0.00003 0.00087 -0.00007
Tl4 0.00009 -0.00047 0.00006
Tl5 -0.00019 -0.00025 -0.00069
Tl6 0.00005 0.00086 -0.00127
Tl7 0.00075 0.00056 0.00043
Tl8 -0.01786 -0.00326 0.00157
Tl9 0.00026 -0.00026 0.00070
Tl10 0.00045 0.00036 0.00036
Tl11 -0.00059 0.00019 -0.00001
Tl12 0.00021 -0.00002 0.00064
Tl13 -0.00041 0.00038 0.00007
Tl14 -0.00007 0.00001 0.00045
Tl15 -0.00038 0.00072 -0.00111
Tl16 0.00064 0.00028 -0.00003

Tl8 moved by -0.01500 -0.00003 -0.00001; energy -267913.693708
Cl1 0.00080 -0.00093 0.00038
Cl2 -0.00073 0.00086 0.00289
Cl3 0.00051 0.00074 0.00057
Cl4 0.00053 -0.00077 0.00022
Sc1 -0.00024 -0.00237 -0.00140
Sc2 -0.01160 0.00300 -0.00286
Fe1 0.00010 -0.00024 -0.00051
Fe2 -0.00035 -0.00059 -0.00056
Br1 0.00038 -0.00018 0.00037
Br2 0.00033 0.00076 -0.00075
Br3 -0.00078 -0.00049 0.00060
Br4 -0.00029 0.00036 -0.00029
Br5 -0.00043 -0.00049 0.00156
Br6 0.00122 0.00048 0.00136
Br7 0.00009 -0.00022 -0.00067
Br8 -0.00018 0.00049 -0.00024
Br9 -0.00019 -0.00030 0.00031
Br10 0.00004 -0.00030 0.00057
Br11 -0.00011 0.00018 0.00032
Br12 -0.00406 -0.00028 -0.00057
Br13 -0.00017 -0.00046 -0.00046
Br14 -0.00024 0.00029 0.00002
Br15 -0.00060 0.00033 0.00062
Br16 0.00038 0.00036 0.00089
Br17 0.00067 0.00045 -0.00021
Br18 0.00020 0.00018 -0.00060
Br19 -0.00122 -0.00605 0.00188
Br20 -0.00011 0.00194 0.00140
Br21 0.00005 -0.00084 0.00044
Br22 -0.00092 -0.00008 -0.00268
Br23 0.00013 0.00011 -0.00071
Br24 0.00011 0.00046 -0.00046
Tl1 -0.00130 0.00105 -0.00020
Tl2 0.00062 -0.00012 -0.00012
Tl3 0.00002 0.00079 0.00004
Tl4 0.00007 -0.00037 0.00006
Tl5 -0.00023 -0.00009 -0.00020
Tl6 0.00007 0.00064 -0.00101
Tl7 -0.00051 -0.00095 0.00007
Tl8 0.01889 0.00366 -0.00132
Tl9 0.00029 -0.00042 0.00072
Tl10 -0.00135 0.00030 0.00120
Tl11 0.00044 -0.00032 0.00069
Tl12 0.00036 -0.00125 -0.00191
Tl13 0.00092 -0.00014 -0.00019
Tl14 0.00003 -0.00066 0.00133
Tl15 -0.00047 0.00044 -0.00108
Tl16 -0.00119 0.00103 0.00051

Tl8 moved by 0.00026 0.01500 0.00000; energy -267913.693623
Cl1 0.00043 -0.00133 0.00024
Cl2 -0.00111 0.00248 0.00236
Cl3 0.00073 0.00038 -0.00002
Cl4 0.00018 0.00172 -0.00019
Sc1 0.00125 0.00726 -0.00167
Sc2 0.00108 -0.00399 -0.00034
Fe1 -0.00001 -0.00061 -0.00069
Fe2 -0.00043 -0.00006 -0.00016
Br1 0.00036 -0.00011 0.00054
Br2 -0.00053 -0.00208 -0.00023
Br3 -0.00053 -0.00052 0.00117
Br4 0.00079 -0.00168 0.00025
Br5 0.00151 0.00202 -0.00188
Br6 0.00074 -0.00081 -0.00025
Br7 0.00003 -0.00043 -0.00076
Br8 -0.00018 0.00086 -0.00020
Br9 -0.00027 0.00048 0.00037
Br10 -0.00019 -0.00099 0.00060
Br11 0.00009 -0.00275 -0.00036
Br12 -0.00185 0.00497 0.00213
Br13 0.00003 -0.00034 -0.00033
Br14 -0.00006 0.00003 0.00025
Br15 -0.00054 0.00017 0.00000
Br16 -0.00048 -0.00096 0.00045
Br17 0.00051 0.00009 -0.00002
Br18 -0.00010 0.00051 -0.00048
Br19 0.00394 0.01078 -0.00133
Br20 -0.00155 0.00523 0.00346
Br21 -0.00004 -0.00256 0.00146
Br22 0.00035 0.00230 -0.00248
Br23 0.00003 -0.00134 -0.00141
Br24 0.00017 0.00038 0.00063
Tl1 -0.00111 0.00043 -0.00189
Tl2 -0.00062 0.00375 0.00245
Tl3 -0.00002 0.00120 0.00006
Tl4 0.00000 -0.00079 -0.00010
Tl5 -0.00031 -0.00063 -0.00085
Tl6 0.00004 0.00139 -0.00136
Tl7 0.00035 0.00361 0.00074
Tl8 -0.00356 -0.03069 -0.00100
Tl9 0.00038 0.00074 0.00063
Tl10 -0.00033 -0.00178 0.00068
Tl11 -0.00026 0.00148 -0.00173
Tl12 0.00140 -0.00188 0.00210
Tl13 0.00042 0.00046 0.00113
Tl14 -0.00013 0.00081 -0.00047
Tl15 -0.00096 0.00302 0.00014
Tl16 0.00031 -0.00022 -0.00163

Tl8 moved by -0.00026 -0.01500 0.00000; energy -267913.693614
Cl1 -0.00076 0.00185 0.00071
Cl2 0.00210 -0.00357 -0.00282
Cl3 0.00028 0.00085 0.00086
Cl4 -0.00070 -0.00305 0.00241
Sc1 -0.00275 -0.00862 0.00190
Sc2 -0.00071 0.00474 -0.00697
Fe1 0.00019 0.00004 -0.00063
Fe2 -0.00039 -0.00099 -0.00097
Br1 0.00036 -0.00019 0.00013
Br2 0.00094 0.00251 -0.00151
Br3 -0.00085 -0.00046 0.00040
Br4 -0.00076 0.00222 -0.00093
Br5 -0.00154 -0.00146 0.00166
Br6 0.00060 0.00178 0.00242
Br7 0.00023 -0.00001 -0.00042
Br8 -0.00015 0.00023 -0.00017
Br9 -0.00012 -0.00088 0.00038
Br10 0.00026 0.00021 0.00065
Br11 -0.00014 0.00261 0.00051
Br12 0.00173 -0.00305 -0.00117
Br13 -0.00036 -0.00058 -0.00037
Br14 -0.00035 0.00047 -0.00006
Br15 -0.00039 0.00036 0.00107
Br16 0.00086 0.00120 0.00132
Br17 0.00076 0.00073 -0.00026
Br18 0.00034 -0.00014 -0.00048
Br19 -0.00484 -0.01239 0.00277
Br20 0.00221 -0.00470 -0.00358
Br21 -0.00012 0.00060 -0.00010
Br22 -0.00025 -0.00320 0.00265
Br23 0.00020 0.00105 -0.00020
Br24 -0.00015 0.00049 -0.00200
Tl1 0.00164 -0.00096 0.00253
Tl2 0.00039 -0.00370 -0.00159
Tl3 0.00006 0.00045 -0.00009
Tl4 0.00016 -0.00004 0.00022
Tl5 -0.00012 0.00029 -0.00003
Tl6 0.00008 0.00011 -0.00093
Tl7 -0.00012 -0.00400 -0.00024
Tl8 0.00390 0.03123 0.00139
Tl9 0.00017 -0.00143 0.00081
Tl10 -0.00058 0.00246 0.00087
Tl11 0.00011 -0.00162 0.00239
Tl12 -0.00088 0.00067 -0.00336
Tl13 0.00009 -0.00024 -0.00126
Tl14 0.00009 -0.00146 0.00226
Tl15 0.00012 -0.00189 -0.00235
Tl16 -0.00085 0.00147 0.00216

Tl8 moved by 0.00006 0.00004 0.01500; energy -267913.693670
Cl1 -0.00099 -0.00041 0.00346
Cl2 0.00106 0.00061 0.00581
Cl3 0.00056 0.00017 -0.00048
Cl4 -0.00107 -0.00129 0.00310
Sc1 0.00093 -0.00234 -0.00628
Sc2 -0.00411 0.00472 -0.01402
Fe1 -0.00005 -0.00021 0.00172
Fe2 -0.00037 -0.00023 0.00091
Br1 0.00086 0.00006 -0.00064
Br2 0.00024 0.00065 -0.00021
Br3 -0.00094 -0.00020 -0.00028
Br4 0.00013 0.00079 0.00027
Br5 -0.00157 0.00011 0.00414
Br6 0.00140 -0.00085 0.00164
Br7 -0.00024 0.00001 -0.00162
Br8 -0.00039 0.00059 -0.00124
Br9 -0.00044 0.00026 -0.00071
Br10 -0.00003 -0.00017 0.00018
Br11 -0.00033 0.00028 0.00136
Br12 0.00173 0.00282 0.00453
Br13 0.00003 -0.00055 -0.00191
Br14 -0.00007 0.00016 -0.00052
Br15 -0.00055 -0.00031 -0.00019
Br16 0.00027 -0.00012 0.00266
Br17 0.00050 0.00028 -0.00088
Br18 0.00022 0.00001 -0.00221
Br19 -0.00015 -0.00267 0.00288
Br20 -0.00121 0.00244 0.00382
Br21 0.00013 -0.00036 0.00119
Br22 0.00014 -0.00196 0.00886
Br23 0.00020 -0.00036 -0.00125
Br24 0.00036 0.00114 -0.00150
Tl1 0.00083 -0.00257 -0.00117
Tl2 0.00012 0.00124 -0.00041
Tl3 -0.00003 0.00061 0.00096
Tl4 0.00008 -0.00030 0.00123
Tl5 0.00007 0.00019 0.00314
Tl6 0.00009 0.00048 -0.00066
Tl7 0.00007 -0.00030 -0.00092
Tl8 0.00180 -0.00105 -0.02427
Tl9 0.00032 -0.00040 0.00131
Tl10 -0.00099 -0.00077 0.00410
Tl11 -0.00025 -0.00344 -0.00022
Tl12 0.00257 0.00286 0.00062
Tl13 0.00068 0.00159 0.00230
Tl14 0.00003 -0.00102 0.00223
Tl15 -0.00060 0.00110 -0.00111
Tl16 -0.00105 -0.00129 0.00027

Tl8 moved by -0.00006 -0.00004 -0.01500; energy -267913.693662
Cl1 0.00065 0.00092 -0.00249
Cl2 -0.00011 -0.00162 -0.00612
Cl3 0.00045 0.00107 0.00133
Cl4 0.00060 -0.00004 -0.00076
Sc1 -0.00238 0.00108 0.00645
Sc2 0.00436 -0.00383 0.00648
Fe1 0.00024 -0.00036 -0.00304
Fe2 -0.00045 -0.00082 -0.00204
Br1 -0.00014 -0.00037 0.00132
Br2 0.00016 -0.00023 -0.00152
Br3 -0.00044 -0.00079 0.00186
Br4 -0.00010 -0.00027 -0.00094
Br5 0.00156 0.00048 -0.00437
Br6 -0.00005 0.00180 0.00056
Br7 0.00050 -0.00045 0.00044
Br8 0.00005 0.00052 0.00088
Br9 0.00006 -0.00066 0.00145
Br10 0.00010 -0.00062 0.00107
Br11 0.00029 -0.00044 -0.00123
Br12 -0.00180 -0.00090 -0.00355
Br13 -0.00035 -0.00038 0.00121
Br14 -0.00034 0.00034 0.00073
Br15 -0.00038 0.00085 0.00126
Br16 0.00010 0.00036 -0.00091
Br17 0.00078 0.00054 0.00060
Br18 0.00001 0.00036 0.00125
Br19 -0.00113 0.00036 -0.00134
Br20 0.00181 -0.00160 -0.00375
Br21 -0.00029 -0.00163 0.00015
Br22 -0.00008 0.00125 -0.00941
Br23 0.00004 0.00006 -0.00035
Br24 -0.00033 -0.00026 0.00015
Tl1 -0.00033 0.00202 0.00174
Tl2 -0.00034 -0.00120 0.00123
Tl3 0.00007 0.00106 -0.00100
Tl4 0.00008 -0.00054 -0.00111
Tl5 -0.00050 -0.00054 -0.00407
Tl6 0.00003 0.00103 -0.00162
Tl7 0.00017 -0.00010 0.00142
Tl8 -0.00096 0.00155 0.02506
Tl9 0.00023 -0.00028 0.00011
Tl10 0.00008 0.00142 -0.00254
Tl11 0.00011 0.00336 0.00093
Tl12 -0.00208 -0.00417 -0.00186
Tl13 -0.00016 -0.00134 -0.00241
Tl14 -0.00007 0.00036 -0.00047
Tl15 -0.00024 0.00004 -0.00107
Tl16 0.00052 0.00260 0.00029

Tl9 moved by 0.01500 0.00003 0.00001; energy -267913.693720
Cl1 -0.00035 0.00005 0.00023
Cl2 0.00047 -0.00070 -0.00041
Cl3 0.00057 0.00030 -0.00006
Cl4 -0.00012 -0.00082 0.00088
Sc1 0.00327 0.00088 -0.00127
Sc2 0.00053 0.00038 -0.00361
Fe1 0.00049 -0.00021 -0.00079
Fe2 0.00335 0.00079 0.00075
Br1 0.00044 -0.00013 0.00033
Br2 0.00066 0.00067 -0.00340
Br3 -0.00084 -0.00068 0.00110
Br4 -0.00104 0.00072 -0.00018
Br5 -0.00022 0.00011 -0.00044
Br6 0.00069 -0.00003 0.00043
Br7 -0.00008 -0.00078 0.00004
Br8 -0.00037 0.00036 0.00013
Br9 -0.00017 -0.00032 0.00049
Br10 -0.00032 -0.00013 0.00063
Br11 -0.00038 0.00016 0.00004
Br12 -0.00002 0.00084 0.00038
Br13 -0.00019 -0.00061 -0.00026
Br14 -0.00134 0.00073 0.00011
Br15 -0.00069 0.00026 0.00058
Br16 0.00022 -0.00012 0.00129
Br17 0.00114 0.00098 0.00246
Br18 0.00022 0.00000 -0.00026
Br19 -0.00056 -0.00111 0.00079
Br20 0.00002 0.00032 0.00014
Br21 -0.00012 -0.00083 0.00067
Br22 0.00001 -0.00050 0.00014
Br23 0.00694 0.00263 -0.00053
Br24 0.00031 -0.00156 -0.00062
Tl1 -0.00019 -0.00034 0.00006
Tl2 0.00099 0.00004 0.00221
Tl3 0.00116 0.00103 -0.00202
Tl4 -0.00035 -0.00035 0.00029
Tl5 -0.00023 -0.00006 -0.00051
Tl6 -0.00047 0.00035 -0.00079
Tl7 -0.00044 -0.00051 -0.00005
Tl8 0.00029 0.00043 0.00023
Tl9 -0.01762 -0.00314 0.00031
Tl10 -0.00025 0.00066 0.00079
Tl11 -0.00015 -0.00014 0.00034
Tl12 0.00036 -0.00044 -0.00062
Tl13 -0.00039 0.00205 0.00002
Tl14 0.00548 -0.00240 0.00087
Tl15 -0.00051 0.00056 -0.00109
Tl16 -0.00023 0.00063 0.00024

Tl9 moved by -0.01500 -0.00003 -0.00001; energy -267913.693709
Cl1 0.00002 0.00046 0.00075
Cl2 0.00062 -0.00046 -0.00019
Cl3 0.00044 0.00093 0.00090
Cl4 -0.00042 -0.00051 0.00134
Sc1 -0.00473 -0.00216 0.00146
Sc2 -0.00023 0.00052 -0.00374
Fe1 -0.00031 -0.00034 -0.00056
Fe2 -0.00416 -0.00185 -0.00188
Br1 0.00027 -0.00017 0.00036
Br2 -0.00019 -0.00019 0.00150
Br3 -0.00053 -0.00030 0.00048
Br4 0.00106 -0.00018 -0.00052
Br5 0.00027 0.00060 0.00013
Br6 0.00065 0.00099 0.00176
Br7 0.00033 0.00034 -0.00122
Br8 0.00003 0.00074 -0.00051
Br9 -0.00021 -0.00008 0.00026
Br10 0.00039 -0.00066 0.00062
Br11 0.00033 -0.00031 0.00011
Br12 -0.00007 0.00105 0.00057
Br13 -0.00013 -0.00031 -0.00043
Br14 0.00091 -0.00022 0.00011
Br15 -0.00024 0.00027 0.00049
Br16 0.00015 0.00035 0.00048
Br17 0.00022 -0.00010 -0.00258
Br18 0.00000 0.00037 -0.00071
Br19 -0.00073 -0.00118 0.00073
Br20 0.00058 0.00062 -0.00006
Br21 -0.00003 -0.00115 0.00068
Br22 0.00009 -0.00039 0.00011
Br23 -0.00740 -0.00315 -0.00109
Br24 -0.00028 0.00248 -0.00076
Tl1 0.00069 -0.00023 0.00058
Tl2 -0.00122 -0.00002 -0.00143
Tl3 -0.00112 0.00060 0.00206
Tl4 0.00051 -0.00049 -0.00019
Tl5 -0.00020 -0.00029 -0.00039
Tl6 0.00059 0.00115 -0.00149
Tl7 0.00068 0.00012 0.00055
Tl8 0.00032 0.00022 0.00013
Tl9 0.01876 0.00247 0.00114
Tl10 -0.00067 -0.00002 0.00076
Tl11 0.00000 0.00003 0.00035
Tl12 0.00017 -0.00081 -0.00063
Tl13 0.00093 -0.00186 -0.00014
Tl14 -0.00554 0.00188 0.00091
Tl15 -0.00033 0.00058 -0.00110
Tl16 -0.00031 0.00065 0.00030

Tl9 moved by 0.00026 0.01500 0.00000; energy -267913.693700
Cl1 0.00007 0.00012 -0.00052
Cl2 0.00102 -0.00193 -0.00006
Cl3 0.00057 0.00078 -0.00020
Cl4 -0.00039 -0.00272 0.00145
Sc1 -0.00109 -0.00019 -0.00203
Sc2 -0.00050 0.00610 -0.00037
Fe1 -0.00055 0.00470 -0.00349
Fe2 -0.00061 0.00013 0.00130
Br1 -0.00023 -0.00062 0.00127
Br2 0.00088 0.00120 -0.00130
Br3 -0.00050 -0.00054 0.00163
Br4 -0.00016 0.00095 -0.00040
Br5 -0.00004 0.00018 0.00046
Br6 0.00059 0.00120 0.00089
Br7 0.00020 0.00017 -0.00019
Br8 -0.00028 0.00038 -0.00084
Br9 -0.00021 -0.00154 0.00081
Br10 0.00000 0.00063 0.00011
Br11 -0.00008 0.00108 0.00061
Br12 -0.00011 -0.00060 -0.00007
Br13 0.00011 -0.00159 -0.00072
Br14 -0.00033 0.00074 -0.00002
Br15 -0.00032 0.00005 -0.00007
Br16 0.00038 0.00041 0.00153
Br17 0.00144 0.00121 0.00040
Br18 0.00009 -0.00153 -0.00078
Br19 -0.00125 -0.00165 -0.00027
Br20 0.00036 0.00019 0.00071
Br21 -0.00013 -0.00064 0.00062
Br22 -0.00011 -0.00081 0.00017
Br23 0.00214 0.00243 -0.00064
Br24 -0.00097 0.00558 -0.00063
Tl1 0.00059 0.00114 -0.00294
Tl2 0.00018 -0.00114 0.00259
Tl3 0.00066 -0.00024 -0.00226
Tl4 0.00037 0.00098 0.00313
Tl5 -0.00015 0.00085 -0.00042
Tl6 -0.00004 -0.00102 -0.00164
Tl7 0.00014 -0.00206 0.00093
Tl8 0.00038 0.00141 0.00011
Tl9 -0.00276 -0.01984 0.00062
Tl10 0.00087 0.00419 0.00090
Tl11 -0.00014 -0.00060 0.00037
Tl12 0.00016 0.00004 -0.00061
Tl13 0.00150 0.00356 -0.00023
Tl14 -0.00112 -0.00203 0.00096
Tl15 -0.00033 0.00004 -0.00107
Tl16 -0.00029 0.00088 0.00022

Tl9 moved by -0.00026 -0.01500 0.00000; energy -267913.693711
Cl1 -0.00041 0.00037 0.00150
Cl2 0.00006 0.00077 -0.00053
Cl3 0.00042 0.00046 0.00104
Cl4 -0.00014 0.00138 0.00077
Sc1 -0.00038 -0.00113 0.00226
Sc2 0.00081 -0.00523 -0.00703
Fe1 0.00073 -0.00530 0.00219
Fe2 -0.00021 -0.00122 -0.00245
Br1 0.00096 0.00032 -0.00059
Br2 -0.00047 -0.00077 -0.00044
Br3 -0.00088 -0.00044 -0.00005
Br4 0.00017 -0.00041 -0.00030
Br5 0.00009 0.00056 -0.00078
Br6 0.00078 -0.00043 0.00113
Br7 0.00007 -0.00078 -0.00084
Br8 -0.00005 0.00074 0.00046
Br9 -0.00018 0.00114 -0.00006
Br10 0.00008 -0.00142 0.00115
Br11 0.00004 -0.00123 -0.00048
Br12 0.00002 0.00250 0.00103
Br13 -0.00043 0.00067 0.00001
Br14 -0.00009 -0.00022 0.00024
Br15 -0.00060 0.00050 0.00115
Br16 -0.00002 -0.00017 0.00023
Br17 -0.00014 -0.00039 -0.00067
Br18 0.00014 0.00189 -0.00019
Br19 -0.00002 -0.00065 0.00180
Br20 0.00024 0.00077 -0.00064
Br21 -0.00002 -0.00134 0.00073
Br22 0.00022 -0.00009 0.00009
Br23 -0.00198 -0.00275 -0.00097
Br24 0.00099 -0.00409 -0.00074
Tl1 -0.00008 -0.00171 0.00350
Tl2 -0.00040 0.00121 -0.00173
Tl3 -0.00062 0.00192 0.00221
Tl4 -0.00020 -0.00182 -0.00296
Tl5 -0.00028 -0.00120 -0.00048
Tl6 0.00016 0.00254 -0.00064
Tl7 0.00010 0.00168 -0.00042
Tl8 0.00022 -0.00076 0.00024
Tl9 0.00340 0.01895 0.00084
Tl10 -0.00176 -0.00351 0.00065
Tl11 -0.00001 0.00049 0.00032
Tl12 0.00037 -0.00130 -0.00064
Tl13 -0.00102 -0.00334 0.00011
Tl14 0.00107 0.00131 0.00082
Tl15 -0.00051 0.00111 -0.00112
Tl16 -0.00025 0.00041 0.00032

Tl9 moved by 0.00006 0.00004 0.01500; energy -267913.693698
Cl1 0.00018 -0.00005 -0.00044
Cl2 0.00118 -0.00131 0.00019
Cl3 0.00140 -0.00019 -0.00104
Cl4 -0.00056 -0.00117 0.00180
Sc1 0.00008 -0.00476 0.00598
Sc2 -0.00033 0.00359 -0.00163
Fe1 0.00066 -0.00323 0.00127
Fe2 -0.00097 0.00322 0.00477
Br1 0.00054 0.00021 -0.00046
Br2 -0.00319 -0.00058 0.00335
Br3 -0.00096 -0.00019 0.00000
Br4 -0.00024 0.00118 0.00011
Br5 -0.00002 0.00169 0.00076
Br6 0.00012 0.00172 0.00248
Br7 0.00037 -0.00117 0.00020
Br8 -0.00022 -0.00053 0.00075
Br9 -0.00024 0.00003 -0.00024
Br10 -0.00040 0.00037 -0.00101
Br11 0.00029 -0.00098 -0.00179
Br12 0.00002 0.00057 -0.00038
Br13 -0.00071 0.00018 0.00016
Br14 0.00038 -0.00063 0.00025
Br15 -0.00083 -0.00052 -0.00092
Br16 -0.00089 0.00079 -0.00078
Br17 0.00403 0.00152 0.00376
Br18 0.00038 0.00045 0.00020
Br19 -0.00088 -0.00156 -0.00022
Br20 0.00074 0.00147 -0.00164
Br21 -0.00013 -0.00100 -0.00160
Br22 0.00004 -0.00041 -0.00082
Br23 0.00061 0.00012 0.00194
Br24 0.00004 -0.00003 0.00149
Tl1 -0.00010 -0.00213 -0.00011
Tl2 -0.00029 0.00167 0.00055
Tl3 -0.00003 -0.00076 0.00005
Tl4 0.00031 0.00133 -0.00029
Tl5 -0.00020 -0.00002 0.00008
Tl6 -0.00006 -0.00061 0.00206
Tl7 0.00027 0.00119 0.00357
Tl8 0.00029 0.00024 0.00078
Tl9 -0.00038 -0.00049 -0.02109
Tl10 -0.00045 0.00031 -0.00070
Tl11 -0.00003 0.00002 0.00176
Tl12 0.00021 -0.00060 0.00104
Tl13 0.00047 0.00033 -0.00258
Tl14 0.00005 -0.00043 -0.00416
Tl15 -0.00023 0.00056 0.00091
Tl16 -0.00031 0.00062 0.00164

Tl9 moved by -0.00006 -0.00004 -0.01500; energy -267913.693676
Cl1 -0.00052 0.00055 0.00140
Cl2 -0.00010 0.00016 -0.00079
Cl3 -0.00039 0.00141 0.00188
Cl4 0.00003 -0.00017 0.00041
Sc1 -0.00157 0.00351 -0.00584
Sc2 0.00064 -0.00270 -0.00574
Fe1 -0.00048 0.00265 -0.00260
Fe2 0.00014 -0.00424 -0.00585
Br1 0.00018 -0.00051 0.00115
Br2 0.00383 0.00110 -0.00535
Br3 -0.00041 -0.00079 0.00158
Br4 0.00021 -0.00061 -0.00089
Br5 0.00008 -0.00099 -0.00109
Br6 0.00125 -0.00090 -0.00038
Br7 -0.00010 0.00061 -0.00132
Br8 -0.00011 0.00162 -0.00111
Br9 -0.00014 -0.00043 0.00100
Br10 0.00048 -0.00115 0.00226
Br11 -0.00034 0.00084 0.00193
Br12 -0.00011 0.00133 0.00133
Br13 0.00038 -0.00110 -0.00086
Br14 -0.00083 0.00116 0.00002
Br15 -0.00009 0.00105 0.00199
Br16 0.00127 -0.00056 0.00255
Br17 -0.00253 -0.00060 -0.00381
Br18 -0.00014 -0.00008 -0.00116
Br19 -0.00040 -0.00074 0.00173
Br20 -0.00014 -0.00053 0.00172
Br21 -0.00002 -0.00097 0.00295
Br22 0.00006 -0.00049 0.00108
Br23 -0.00042 -0.00045 -0.00354
Br24 0.00000 0.00093 -0.00286
Tl1 0.00061 0.00158 0.00075
Tl2 0.00007 -0.00164 0.00032
Tl3 0.00008 0.00240 -0.00011
Tl4 -0.00014 -0.00215 0.00040
Tl5 -0.00023 -0.00032 -0.00099
Tl6 0.00019 0.00210 -0.00431
Tl7 -0.00003 -0.00160 -0.00310
Tl8 0.00031 0.00041 -0.00042
Tl9 0.00058 -0.00018 0.02259
Tl10 -0.00047 0.00034 0.00225
Tl11 -0.00012 -0.00014 -0.00107
Tl12 0.00032 -0.00065 -0.00228
Tl13 0.00003 -0.00007 0.00246
Tl14 -0.00006 -0.00025 0.00594
Tl15 -0.00061 0.00059 -0.00310
Tl16 -0.00023 0.00066 -0.00111

Tl10 moved by 0.01500 0.00003 0.00001; energy -267913.693715
Cl1 0.00024 0.00015 0.00071
Cl2 0.00328 -0.00051 0.00087
Cl3 0.00098 0.00048 0.00045
Cl4 0.00504 -0.00069 0.00236
Sc1 -0.00050 -0.00255 -0.00084
Sc2 -0.00589 -0.00155 -0.00257
Fe1 -0.00467 -0.00194 -0.00139
Fe2 -0.00029 -0.00213 0.00030
Br1 0.00025 0.00005 0.00066
Br2 0.00051 0.00041 -0.00117
Br3 -0.00036 -0.00061 0.00046
Br4 -0.00060 0.00014 -0.00059
Br5 0.00065 0.00109 -0.00037
Br6 0.00098 0.00052 0.00095
Br7 0.00043 -0.00016 -0.00047
Br8 0.00033 0.00155 -0.00050
Br9 0.00009 -0.00012 0.00065
Br10 0.00001 -0.00024 0.00051
Br11 -0.00007 0.00011 0.00018
Br12 0.00031 0.00105 0.00017
Br13 0.00186 0.00075 -0.00042
Br14 -0.00079 0.00012 0.00031
Br15 -0.00078 0.00025 0.00037
Br16 0.00056 0.00000 0.00080
Br17 0.00097 0.00053 0.00017
Br18 0.00603 -0.00048 -0.00296
Br19 -0.00069 -0.00105 0.00053
Br20 0.00004 0.00053 0.00026
Br21 -0.00004 -0.00092 0.00067
Br22 0.00013 -0.00043 0.00019
Br23 -0.00013 0.00033 -0.00079
Br24 0.00391 0.00480 -0.00085
Tl1 0.00022 0.00101 0.00302
Tl2 0.00007 0.00052 0.00048
Tl3 0.00021 0.00129 -0.00003
Tl4 -0.00001 0.00073 -0.00239
Tl5 0.00065 -0.00013 -0.00013
Tl6 0.00002 0.00076 -0.00123
Tl7 0.00008 -0.00015 0.00034
Tl8 0.00120 0.00043 -0.00036
Tl9 0.00048 0.00098 0.00072
Tl10 -0.01764 -0.00278 0.00121
Tl11 0.00002 -0.00014 0.00033
Tl12 0.00019 -0.00055 -0.00064
Tl13 0.00285 -0.00091 -0.00006
Tl14 0.00057 -0.00156 0.00095
Tl15 -0.00037 0.00052 -0.00109
Tl16 -0.00031 0.00052 0.00025

Tl10 moved by -0.01500 -0.00003 -0.00001; energy -267913.693726
Cl1 -0.00059 0.00034 0.00027
Cl2 -0.00219 -0.00061 -0.00150
Cl3 0.00002 0.00075 0.00039
Cl4 -0.00579 -0.00056 -0.00033
Sc1 -0.00097 0.00128 0.00104
Sc2 0.00624 0.00245 -0.00481
Fe1 0.00489 0.00139 0.00008
Fe2 -0.00052 0.00110 -0.00144
Br1 0.00048 -0.00035 0.00002
Br2 -0.00011 0.00001 -0.00057
Br3 -0.00102 -0.00038 0.00112
Br4 0.00064 0.00039 -0.00008
Br5 -0.00058 -0.00041 0.00000
Br6 0.00036 0.00043 0.00123
Br7 -0.00017 -0.00028 -0.00071
Br8 -0.00065 -0.00048 0.00017
Br9 -0.00047 -0.00027 0.00009
Br10 0.00007 -0.00054 0.00075
Br11 0.00003 -0.00025 -0.00004
Br12 -0.00041 0.00085 0.00079
Br13 -0.00220 -0.00163 -0.00024
Br14 0.00039 0.00038 -0.00011
Br15 -0.00015 0.00028 0.00070
Br16 -0.00020 0.00024 0.00096
Br17 0.00031 0.00028 -0.00045
Br18 -0.00603 0.00095 0.00220
Br19 -0.00059 -0.00125 0.00099
Br20 0.00056 0.00042 -0.00019
Br21 -0.00011 -0.00106 0.00068
Br22 -0.00003 -0.00047 0.00007
Br23 0.00037 -0.00063 -0.00081
Br24 -0.00401 -0.00413 -0.00052
Tl1 0.00030 -0.00158 -0.00243
Tl2 -0.00029 -0.00048 0.00036
Tl3 -0.00017 0.00037 0.00000
Tl4 0.00018 -0.00158 0.00253
Tl5 -0.00108 -0.00022 -0.00078
Tl6 0.00010 0.00075 -0.00105
Tl7 0.00016 -0.00024 0.00016
Tl8 -0.00060 0.00022 0.00072
Tl9 0.00006 -0.00166 0.00071
Tl10 0.01723 0.00341 0.00034
Tl11 -0.00016 0.00003 0.00036
Tl12 0.00034 -0.00070 -0.00061
Tl13 -0.00235 0.00118 -0.00007
Tl14 -0.00062 0.00091 0.00083
Tl15 -0.00047 0.00062 -0.00110
Tl16 -0.00023 0.00076 0.00029

Tl10 moved by 0.00026 0.01500 0.00000; energy -267913.693700
Cl1 -0.00032 -0.00064 0.00152
Cl2 0.00298 0.00154 -0.00006
Cl3 0.00043 0.00041 0.00108
Cl4 -0.00159 0.00169 0.00048
Sc1 -0.00067 0.00171 0.00266
Sc2 -0.00313 0.00250 -0.00907
Fe1 -0.00275 0.00138 0.00330
Fe2 -0.00038 0.00126 -0.00254
Br1 0.00097 -0.00046 -0.00022
Br2 0.00016 -0.00096 -0.00157
Br3 -0.00083 -0.00138 -0.00018
Br4 0.00003 -0.00073 -0.00115
Br5 -0.00036 0.00003 -0.00028
Br6 0.00081 -0.00134 0.00132
Br7 0.00037 -0.00179 -0.00067
Br8 -0.00027 0.00005 0.00054
Br9 -0.00008 0.00108 -0.00035
Br10 0.00007 -0.00127 0.00094
Br11 0.00008 -0.00114 -0.00042
Br12 0.00008 0.00236 0.00119
Br13 0.00297 0.00313 0.00119
Br14 -0.00020 -0.00062 0.00092
Br15 -0.00047 0.00073 0.00145
Br16 0.00001 -0.00016 0.00010
Br17 0.00064 -0.00056 0.00068
Br18 -0.00166 0.00203 0.00043
Br19 0.00001 -0.00146 0.00133
Br20 0.00035 0.00093 -0.00098
Br21 -0.00005 -0.00166 0.00063
Br22 0.00023 -0.00036 -0.00004
Br23 0.00009 -0.00304 -0.00078
Br24 0.00348 0.00472 -0.00070
Tl1 0.00098 -0.00135 0.00451
Tl2 -0.00002 0.00214 0.00049
Tl3 0.00010 0.00303 -0.00014
Tl4 0.00069 -0.00149 -0.00379
Tl5 -0.00015 -0.00219 0.00088
Tl6 0.00002 0.00204 -0.00137
Tl7 0.00007 0.00108 0.00050
Tl8 0.00035 -0.00179 -0.00091
Tl9 0.00061 0.00352 0.00069
Tl10 -0.00370 -0.02042 -0.00132
Tl11 0.00007 0.00061 0.00043
Tl12 0.00037 -0.00159 -0.00054
Tl13 0.00066 0.00298 -0.00013
Tl14 -0.00032 0.00369 0.00064
Tl15 -0.00045 0.00113 -0.00107
Tl16 -0.00029 0.00063 0.00043

Tl10 moved by -0.00026 -0.01500 0.00000; energy -267913.693690
Cl1 -0.00002 0.00115 -0.00055
Cl2 -0.00182 -0.00255 -0.00070
Cl3 0.00058 0.00083 -0.00024
Cl4 0.00101 -0.00298 0.00164
Sc1 -0.00080 -0.00299 -0.00247
Sc2 0.00341 -0.00164 0.00171
Fe1 0.00291 -0.00198 -0.00463
Fe2 -0.00044 -0.00230 0.00142
Br1 -0.00025 0.00016 0.00091
Br2 0.00024 0.00139 -0.00015
Br3 -0.00054 0.00040 0.00176
Br4 0.00000 0.00126 0.00050
Br5 0.00043 0.00065 -0.00011
Br6 0.00054 0.00230 0.00088
Br7 -0.00011 0.00137 -0.00052
Br8 -0.00005 0.00102 -0.00087
Br9 -0.00030 -0.00149 0.00110
Br10 0.00000 0.00049 0.00031
Br11 -0.00012 0.00100 0.00056
Br12 -0.00017 -0.00047 -0.00024
Br13 -0.00320 -0.00387 -0.00167
Br14 -0.00021 0.00112 -0.00073
Br15 -0.00046 -0.00019 -0.00039
Br16 0.00036 0.00040 0.00166
Br17 0.00064 0.00138 -0.00097
Br18 0.00185 -0.00163 -0.00132
Br19 -0.00130 -0.00083 0.00019
Br20 0.00024 0.00001 0.00107
Br21 -0.00010 -0.00031 0.00073
Br22 -0.00013 -0.00053 0.00030
Br23 0.00015 0.00277 -0.00083
Br24 -0.00376 -0.00424 -0.00067
Tl1 -0.00047 0.00081 -0.00393
Tl2 -0.00020 -0.00211 0.00035
Tl3 -0.00006 -0.00139 0.00012
Tl4 -0.00052 0.00067 0.00395
Tl5 -0.00028 0.00185 -0.00179
Tl6 0.00011 -0.00054 -0.00090
Tl7 0.00016 -0.00148 -0.00001
Tl8 0.00025 0.00244 0.00128
Tl9 -0.00007 -0.00422 0.00074
Tl10 0.00303 0.02115 0.00285
Tl11 -0.00022 -0.00073 0.00026
Tl12 0.00016 0.00034 -0.00070
Tl13 -0.00014 -0.00277 0.00000
Tl14 0.00030 -0.00439 0.00114
Tl15 -0.00039 0.00001 -0.00113
Tl16 -0.00025 0.00065 0.00010

Tl10 moved by 0.00006 0.00004 0.01500; energy -267913.693707
Cl1 0.00046 0.00141 -0.00115
Cl2 -0.00095 -0.00174 0.00176
Cl3 0.00071 0.00076 -0.00064
Cl4 0.00173 0.00019 0.00237
Sc1 -0.00080 0.00336 0.00297
Sc2 0.00144 -0.00511 0.00247
Fe1 -0.00073 0.00331 0.00396
Fe2 -0.00042 -0.00366 0.00180
Br1 0.00084 -0.00095 -0.00085
Br2 -0.00026 -0.00038 -0.00025
Br3 -0.00117 -0.00134 -0.00053
Br4 0.00022 -0.00094 0.00015
Br5 -0.00079 -0.00099 0.00037
Br6 -0.00017 0.00200 0.00211
Br7 0.00084 -0.00154 0.00021
Br8 0.00023 0.00234 -0.00037
Br9 -0.00007 0.00012 -0.00102
Br10 -0.00032 0.00006 -0.00020
Br11 0.00034 -0.00085 -0.00092
Br12 -0.00016 0.00068 -0.00136
Br13 0.00216 0.00337 0.00323
Br14 -0.00037 0.00113 0.00061
Br15 -0.00062 0.00069 -0.00089
Br16 -0.00014 -0.00015 -0.00041
Br17 0.00099 0.00078 0.00043
Br18 -0.00280 -0.00014 0.00124
Br19 -0.00121 -0.00014 -0.00056
Br20 0.00043 0.00002 -0.00161
Br21 -0.00009 -0.00102 -0.00050
Br22 0.00003 -0.00036 -0.00231
Br23 0.00013 -0.00019 0.00038
Br24 -0.00031 -0.00007 0.00185
Tl1 0.00175 0.00288 0.00185
Tl2 -0.00030 -0.00108 -0.00018
Tl3 0.00019 0.00203 -0.00059
Tl4 -0.00122 -0.00319 0.00126
Tl5 0.00005 -0.00034 0.00255
Tl6 0.00001 0.00095 -0.00037
Tl7 0.00016 -0.00027 0.00106
Tl8 -0.00012 0.00023 0.00349
Tl9 0.00029 -0.00018 -0.00076
Tl10 -0.00002 -0.00200 -0.01992
Tl11 -0.00002 -0.00003 0.00197
Tl12 0.00025 -0.00063 0.00147
Tl13 0.00041 -0.00006 -0.00491
Tl14 -0.00001 -0.00010 -0.00217
Tl15 -0.00028 0.00063 0.00039
Tl16 -0.00030 0.00053 0.00255

Tl10 moved by -0.00006 -0.00004 -0.01500; energy -267913.693684
Cl1 -0.00080 -0.00092 0.00212
Cl2 0.00211 0.00073 -0.00249
Cl3 0.00030 0.00048 0.00149
Cl4 -0.00240 -0.00143 -0.00030
Sc1 -0.00067 -0.00467 -0.00278
Sc2 -0.00116 0.00605 -0.00987
Fe1 0.00089 -0.00386 -0.00526
Fe2 -0.00039 0.00259 -0.00293
Br1 -0.00011 0.00064 0.00154
Br2 0.00067 0.00081 -0.00150
Br3 -0.00021 0.00035 0.00212
Br4 -0.00019 0.00148 -0.00083
Br5 0.00091 0.00163 -0.00081
Br6 0.00153 -0.00106 0.00007
Br7 -0.00058 0.00109 -0.00139
Br8 -0.00052 -0.00129 0.00009
Br9 -0.00031 -0.00052 0.00176
Br10 0.00039 -0.00085 0.00146
Br11 -0.00038 0.00071 0.00106
Br12 0.00007 0.00121 0.00233
Br13 -0.00239 -0.00409 -0.00377
Br14 -0.00004 -0.00062 -0.00041
Br15 -0.00031 -0.00015 0.00196
Br16 0.00051 0.00039 0.00217
Br17 0.00029 0.00003 -0.00070
Br18 0.00289 0.00060 -0.00207
Br19 -0.00007 -0.00216 0.00207
Br20 0.00017 0.00093 0.00169
Br21 -0.00006 -0.00096 0.00185
Br22 0.00008 -0.00054 0.00257
Br23 0.00010 -0.00012 -0.00199
Br24 0.00028 0.00086 -0.00322
Tl1 -0.00127 -0.00349 -0.00121
Tl2 0.00008 0.00114 0.00103
Tl3 -0.00015 -0.00037 0.00055
Tl4 0.00136 0.00231 -0.00115
Tl5 -0.00047 0.00000 -0.00344
Tl6 0.00011 0.00056 -0.00191
Tl7 0.00008 -0.00012 -0.00056
Tl8 0.00073 0.00042 -0.00315
Tl9 0.00026 -0.00046 0.00219
Tl10 -0.00076 0.00231 0.02150
Tl11 -0.00012 -0.00008 -0.00128
Tl12 0.00028 -0.00062 -0.00272
Tl13 0.00011 0.00029 0.00479
Tl14 -0.00002 -0.00052 0.00395
Tl15 -0.00056 0.00051 -0.00258
Tl16 -0.00024 0.00076 -0.00201

Tl11 moved by 0.01500 0.00003 0.00001; energy -267913.693750
Cl1 -0.00069 0.00001 0.00017
Cl2 0.00051 -0.00082 0.00001
Cl3 0.00046 0.00054 0.00053
Cl4 -0.00062 -0.00076 0.00113
Sc1 -0.00040 -0.00059 0.00023
Sc2 0.00440 0.00197 -0.00509
Fe1 0.00341 0.00087 0.00044
Fe2 -0.00005 -0.00066 -0.00053
Br1 -0.00068 0.00029 0.00037
Br2 0.00010 0.00005 -0.00113
Br3 -0.00071 -0.00013 0.00283
Br4 0.00006 0.00029 -0.00033
Br5 0.00006 0.00026 -0.00028
Br6 0.00030 0.00063 0.00101
Br7 -0.00017 -0.00005 -0.00059
Br8 -0.00015 0.00052 -0.00015
Br9 -0.00036 -0.00039 0.00060
Br10 -0.00006 -0.00065 0.00098
Br11 -0.00021 -0.00023 -0.00030
Br12 -0.00027 0.00077 0.00027
Br13 -0.00008 -0.00070 -0.00075
Br14 -0.00011 0.00030 0.00002
Br15 -0.00034 0.00014 0.00074
Br16 0.00015 0.00000 0.00080
Br17 0.00049 0.00023 0.00008
Br18 -0.00007 0.00016 -0.00048
Br19 -0.00161 -0.00072 0.00090
Br20 0.00037 0.00033 -0.00008
Br21 0.00414 0.00088 0.00062
Br22 0.00037 -0.00236 0.00018
Br23 0.00007 -0.00003 -0.00084
Br24 -0.00002 0.00039 -0.00071
Tl1 0.00024 -0.00021 0.00036
Tl2 -0.00075 -0.00024 0.00015
Tl3 -0.00045 0.00057 0.00026
Tl4 0.00007 -0.00035 0.00004
Tl5 -0.00058 -0.00018 -0.00031
Tl6 0.00105 0.00080 -0.00263
Tl7 0.00129 -0.00007 0.00174
Tl8 -0.00021 0.00015 -0.00002
Tl9 0.00020 -0.00041 0.00076
Tl10 -0.00036 0.00047 0.00083
Tl11 -0.01355 -0.00165 -0.00096
Tl12 0.00041 -0.00042 -0.00067
Tl13 0.00017 0.00012 0.00002
Tl14 0.00003 -0.00033 0.00093
Tl15 -0.00089 0.00223 -0.00122
Tl16 0.00501 -0.00106 0.00008

Tl11 moved by -0.01500 -0.00003 -0.00001; energy -267913.693754
Cl1 0.00029 0.00045 0.00093
Cl2 0.00057 -0.00034 -0.00061
Cl3 0.00055 0.00069 0.00031
Cl4 0.00009 -0.00058 0.00109
Sc1 -0.00106 -0.00071 -0.00006
Sc2 -0.00409 -0.00108 -0.00228
Fe1 -0.00323 -0.00144 -0.00176
Fe2 -0.00076 -0.00041 -0.00058
Br1 0.00142 -0.00060 0.00029
Br2 0.00030 0.00037 -0.00061
Br3 -0.00073 -0.00091 -0.00139
Br4 -0.00002 0.00024 -0.00034
Br5 -0.00001 0.00045 -0.00004
Br6 0.00104 0.00033 0.00117
Br7 0.00042 -0.00038 -0.00059
Br8 -0.00018 0.00059 -0.00022
Br9 -0.00003 0.00000 0.00016
Br10 0.00013 -0.00014 0.00027
Br11 0.00017 0.00007 0.00043
Br12 0.00018 0.00114 0.00067
Br13 -0.00025 -0.00022 0.00006
Br14 -0.00029 0.00020 0.00017
Br15 -0.00058 0.00039 0.00034
Br16 0.00021 0.00023 0.00096
Br17 0.00078 0.00058 -0.00036
Br18 0.00030 0.00020 -0.00049
Br19 0.00036 -0.00159 0.00066
Br20 0.00023 0.00061 0.00015
Br21 -0.00375 -0.00270 0.00074
Br22 -0.00027 0.00142 0.00007
Br23 0.00016 -0.00027 -0.00076
Br24 0.00005 0.00048 -0.00066
Tl1 0.00026 -0.00035 0.00025
Tl2 0.00053 0.00029 0.00069
Tl3 0.00049 0.00109 -0.00030
Tl4 0.00009 -0.00049 0.00008
Tl5 0.00015 -0.00017 -0.00058
Tl6 -0.00092 0.00073 0.00029
Tl7 -0.00104 -0.00030 -0.00118
Tl8 0.00081 0.00049 0.00036
Tl9 0.00035 -0.00028 0.00067
Tl10 -0.00054 0.00019 0.00073
Tl11 0.01292 0.00157 0.00166
Tl12 0.00013 -0.00081 -0.00058
Tl13 0.00034 0.00011 -0.00014
Tl14 -0.00006 -0.00032 0.00084
Tl15 0.00002 -0.00103 -0.00097
Tl16 -0.00554 0.00222 0.00046

Tl11 moved by 0.00026 0.01500 0.00000; energy -267913.693694
Cl1 0.00015 0.00169 0.00045
Cl2 0.00070 -0.00030 0.00037
Cl3 0.00097 -0.00062 0.00003
Cl4 -0.00021 -0.00095 0.00181
Sc1 -0.00161 0.00550 0.00346
Sc2 -0.00009 0.00078 -0.00588
Fe1 -0.00020 0.00026 0.00115
Fe2 -0.00086 0.00427 -0.00327
Br1 0.00040 0.00017 -0.00003
Br2 0.00042 0.00013 -0.00180
Br3 -0.00023 0.00034 0.00111
Br4 -0.00063 -0.00043 -0.00151
Br5 0.00000 -0.00126 -0.00075
Br6 0.00070 0.00160 0.00160
Br7 0.00000 0.00083 -0.00110
Br8 -0.00021 -0.00077 0.00022
Br9 -0.00030 -0.00034 -0.00027
Br10 0.00013 -0.00105 0.00186
Br11 0.00012 0.00143 0.00081
Br12 -0.00021 0.00069 0.00117
Br13 -0.00004 -0.00024 -0.00097
Br14 -0.00077 -0.00012 0.00089
Br15 -0.00049 -0.00140 0.00025
Br16 0.00059 -0.00119 0.00116
Br17 0.00081 0.00036 0.00064
Br18 0.00024 -0.00001 -0.00114
Br19 -0.00079 -0.00025 0.00089
Br20 0.00016 -0.00163 0.00049
Br21 0.00096 0.00169 0.00076
Br22 -0.00108 0.00582 0.00012
Br23 0.00007 0.00020 -0.00091
Br24 -0.00016 0.00005 -0.00069
Tl1 0.00035 0.00084 0.00018
Tl2 -0.00014 -0.00192 0.00123
Tl3 0.00003 -0.00084 -0.00043
Tl4 0.00013 0.00055 0.00014
Tl5 0.00010 0.00117 0.00270
Tl6 0.00031 -0.00033 -0.00310
Tl7 0.00057 -0.00143 0.00242
Tl8 0.00055 0.00187 -0.00320
Tl9 0.00019 -0.00089 0.00080
Tl10 -0.00054 0.00101 0.00080
Tl11 -0.00192 -0.02081 -0.00184
Tl12 0.00160 0.00328 -0.00053
Tl13 0.00034 -0.00043 -0.00001
Tl14 -0.00002 -0.00009 0.00093
Tl15 0.00090 0.00396 -0.00147
Tl16 -0.00101 -0.00117 0.00047

Tl11 moved by -0.00026 -0.01500 0.00000; energy -267913.693694
Cl1 -0.00051 -0.00121 0.00055
Cl2 0.00040 -0.00087 -0.00096
Cl3 0.00004 0.00185 0.00083
Cl4 -0.00033 -0.00041 0.00041
Sc1 0.00013 -0.00675 -0.00323
Sc2 0.00040 0.00015 -0.00153
Fe1 0.00039 -0.00079 -0.00244
Fe2 0.00004 -0.00530 0.00212
Br1 0.00034 -0.00049 0.00070
Br2 -0.00001 0.00031 0.00006
Br3 -0.00117 -0.00135 0.00045
Br4 0.00066 0.00096 0.00083
Br5 0.00006 0.00197 0.00042
Br6 0.00065 -0.00063 0.00059
Br7 0.00026 -0.00126 -0.00009
Br8 -0.00012 0.00188 -0.00058
Br9 -0.00008 -0.00007 0.00103
Br10 -0.00007 0.00039 -0.00071
Br11 -0.00017 -0.00134 -0.00046
Br12 0.00012 0.00119 -0.00023
Br13 -0.00027 -0.00069 0.00027
Br14 0.00036 0.00062 -0.00069
Br15 -0.00044 0.00194 0.00083
Br16 -0.00022 0.00142 0.00059
Br17 0.00047 0.00046 -0.00092
Br18 -0.00001 0.00036 0.00017
Br19 -0.00047 -0.00207 0.00065
Br20 0.00043 0.00258 -0.00041
Br21 -0.00107 -0.00363 0.00059
Br22 0.00121 -0.00745 0.00013
Br23 0.00016 -0.00049 -0.00069
Br24 0.00019 0.00082 -0.00068
Tl1 0.00016 -0.00140 0.00044
Tl2 -0.00008 0.00194 -0.00039
Tl3 0.00002 0.00248 0.00040
Tl4 0.00004 -0.00138 -0.00003
Tl5 -0.00053 -0.00152 -0.00365
Tl6 -0.00019 0.00181 0.00084
Tl7 -0.00033 0.00100 -0.00194
Tl8 0.00006 -0.00122 0.00361
Tl9 0.00036 0.00020 0.00063
Tl10 -0.00037 -0.00034 0.00075
Tl11 0.00168 0.02105 0.00241
Tl12 -0.00108 -0.00455 -0.00072
Tl13 0.00018 0.00067 -0.00011
Tl14 -0.00002 -0.00057 0.00085
Tl15 -0.00171 -0.00282 -0.00073
Tl16 0.00048 0.00253 0.00006

Tl11 moved by 0.00006 0.00004 0.01500; energy -267913.693715
Cl1 -0.00158 0.00031 0.00253
Cl2 -0.00061 0.00025 -0.00201
Cl3 -0.00001 0.00122 0.00078
Cl4 0.00030 0.00050 -0.00066
Sc1 -0.00138 0.00268 0.00215
Sc2 0.00045 -0.00420 0.00249
Fe1 -0.00021 0.00323 0.00441
Fe2 -0.00006 -0.00301 0.00119
Br1 0.00102 -0.00111 0.00015
Br2 0.00056 -0.00016 -0.00181
Br3 0.00147 0.00019 0.00370
Br4 -0.00021 -0.00016 -0.00127
Br5 0.00011 -0.00004 -0.00094
Br6 0.00112 -0.00038 -0.00082
Br7 -0.00027 0.00059 -0.00215
Br8 -0.00020 0.00071 -0.00080
Br9 -0.00022 -0.00129 0.00122
Br10 0.00036 -0.00052 0.00095
Br11 -0.00030 0.00229 0.00221
Br12 -0.00006 0.00225 0.00153
Br13 0.00074 -0.00116 -0.00177
Br14 -0.00004 0.00058 -0.00065
Br15 -0.00020 0.00042 0.00111
Br16 0.00080 -0.00059 0.00147
Br17 0.00038 0.00062 -0.00089
Br18 -0.00024 -0.00055 -0.00194
Br19 -0.00096 -0.00033 0.00127
Br20 0.00006 0.00005 0.00082
Br21 0.00014 -0.00077 0.00341
Br22 0.00006 -0.00130 0.00224
Br23 0.00002 -0.00023 -0.00308
Br24 -0.00001 0.00042 -0.00162
Tl1 0.00024 -0.00040 0.00090
Tl2 -0.00002 0.00157 0.00411
Tl3 -0.00020 -0.00044 0.00287
Tl4 0.00012 -0.00025 0.00058
Tl5 0.00000 0.00146 -0.00066
Tl6 0.00032 -0.00075 -0.00103
Tl7 0.00008 0.00159 0.00028
Tl8 -0.00005 -0.00174 -0.00041
Tl9 0.00027 -0.00032 0.00213
Tl10 -0.00047 0.00041 0.00240
Tl11 -0.00131 -0.00225 -0.01854
Tl12 0.00036 -0.00044 -0.00207
Tl13 0.00022 -0.00003 0.00196
Tl14 -0.00003 -0.00026 0.00227
Tl15 -0.00041 0.00058 -0.00354
Tl16 -0.00018 0.00077 -0.00446

Tl11 moved by -0.00006 -0.00004 -0.01500; energy -267913.693705
Cl1 0.00107 0.00012 -0.00134
Cl2 0.00169 -0.00140 0.00140
Cl3 0.00102 0.00001 0.00006
Cl4 -0.00083 -0.00183 0.00288
Sc1 -0.00009 -0.00395 -0.00196
Sc2 -0.00014 0.00505 -0.00981
Fe1 0.00040 -0.00384 -0.00578
Fe2 -0.00076 0.00197 -0.00231
Br1 -0.00026 0.00079 0.00048
Br2 -0.00016 0.00059 0.00008
Br3 -0.00304 -0.00126 -0.00233
Br4 0.00025 0.00069 0.00061
Br5 -0.00006 0.00077 0.00061
Br6 0.00023 0.00133 0.00300
Br7 0.00053 -0.00103 0.00097
Br8 -0.00013 0.00040 0.00042
Br9 -0.00016 0.00090 -0.00048
Br10 -0.00030 -0.00017 0.00024
Br11 0.00025 -0.00226 -0.00197
Br12 -0.00003 -0.00034 -0.00056
Br13 -0.00107 0.00024 0.00107
Br14 -0.00036 -0.00008 0.00084
Br15 -0.00074 0.00011 -0.00005
Br16 -0.00043 0.00082 0.00030
Br17 0.00089 0.00019 0.00061
Br18 0.00047 0.00092 0.00097
Br19 -0.00025 -0.00201 0.00035
Br20 0.00053 0.00090 -0.00073
Br21 -0.00025 -0.00118 -0.00205
Br22 0.00003 0.00038 -0.00199
Br23 0.00021 -0.00008 0.00147
Br24 0.00003 0.00045 0.00025
Tl1 0.00026 -0.00017 -0.00029
Tl2 -0.00020 -0.00151 -0.00324
Tl3 0.00024 0.00211 -0.00293
Tl4 0.00004 -0.00059 -0.00046
Tl5 -0.00043 -0.00183 -0.00023
Tl6 -0.00020 0.00227 -0.00123
Tl7 0.00016 -0.00196 0.00019
Tl8 0.00065 0.00237 0.00075
Tl9 0.00028 -0.00036 -0.00070
Tl10 -0.00043 0.00024 -0.00085
Tl11 0.00140 0.00207 0.01914
Tl12 0.00018 -0.00080 0.00082
Tl13 0.00030 0.00027 -0.00208
Tl14 -0.00001 -0.00039 -0.00049
Tl15 -0.00042 0.00054 0.00135
Tl16 -0.00038 0.00054 0.00500

Tl12 moved by 0.01500 0.00003 0.00001; energy -267913.693716
Cl1 0.00015 0.00047 0.00019
Cl2 0.00098 -0.00069 -0.00032
Cl3 0.00302 0.00087 -0.00069
Cl4 -0.00055 -0.00065 0.00137
Sc1 -0.00607 -0.00255 0.00116
Sc2 0.00032 -0.00130 -0.00461
Fe1 0.00031 -0.00213 0.00032
Fe2 -0.00560 -0.00195 -0.00116
Br1 -0.00026 -0.00023 0.00054
Br2 0.00059 0.00011 -0.00055
Br3 -0.00036 -0.00028 0.00107
Br4 -0.00004 0.00039 -0.00056
Br5 0.00036 0.00044 -0.00047
Br6 0.00062 0.00066 0.00125
Br7 0.00009 -0.00003 -0.00069
Br8 0.00011 0.00059 0.00009
Br9 0.00035 0.00075 0.00029
Br10 0.00029 -0.00033 0.00069
Br11 0.00033 -0.00004 -0.00014
Br12 0.00049 0.00175 0.00045
Br13 0.00026 -0.00059 -0.00027
Br14 -0.00035 0.00051 0.00051
Br15 0.00611 -0.00095 -0.00250
Br16 0.00242 0.00087 0.00126
Br17 0.00096 0.00035 -0.00036
Br18 -0.00018 0.00015 -0.00069
Br19 -0.00125 -0.00130 0.00055
Br20 0.00637 -0.00012 0.00228
Br21 -0.00032 -0.00036 0.00062
Br22 0.00396 0.00367 0.00025
Br23 0.00016 -0.00007 -0.00077
Br24 0.00009 0.00047 -0.00065
Tl1 0.00110 -0.00018 -0.00008
Tl2 -0.00016 0.00006 0.00052
Tl3 -0.00001 0.00078 -0.00009
Tl4 0.00102 -0.00027 0.00041
Tl5 -0.00029 0.00115 -0.00295
Tl6 0.00021 0.00103 -0.00117
Tl7 0.00033 0.00034 0.00030
Tl8 0.00022 0.00147 0.00252
Tl9 0.00037 -0.00045 0.00066
Tl10 -0.00053 0.00044 0.00076
Tl11 0.00007 0.00129 0.00043
Tl12 -0.01831 -0.00244 0.00009
Tl13 0.00030 0.00006 -0.00007
Tl14 -0.00007 -0.00046 0.00082
Tl15 0.00196 -0.00042 -0.00089
Tl16 0.00041 -0.00089 0.00029

Tl12 moved by -0.01500 -0.00003 -0.00001; energy -267913.693711
Cl1 -0.00049 0.00003 0.00078
Cl2 0.00011 -0.00047 -0.00028
Cl3 -0.00200 0.00033 0.00150
Cl4 0.00001 -0.00069 0.00085
Sc1 0.00456 0.00125 -0.00095
Sc2 -0.00002 0.00217 -0.00277
Fe1 -0.00013 0.00154 -0.00164
Fe2 0.00474 0.00089 0.00002
Br1 0.00098 -0.00007 0.00014
Br2 -0.00019 0.00032 -0.00118
Br3 -0.00101 -0.00070 0.00051
Br4 0.00008 0.00014 -0.00011
Br5 -0.00030 0.00027 0.00014
Br6 0.00073 0.00030 0.00094
Br7 0.00017 -0.00041 -0.00049
Br8 -0.00044 0.00051 -0.00045
Br9 -0.00074 -0.00111 0.00041
Br10 -0.00022 -0.00045 0.00056
Br11 -0.00037 -0.00009 0.00028
Br12 -0.00059 0.00018 0.00055
Br13 -0.00058 -0.00033 -0.00043
Br14 -0.00006 0.00000 -0.00031
Br15 -0.00678 0.00137 0.00336
Br16 -0.00204 -0.00067 0.00054
Br17 0.00032 0.00047 0.00008
Br18 0.00042 0.00022 -0.00028
Br19 -0.00004 -0.00100 0.00097
Br20 -0.00552 0.00096 -0.00200
Br21 0.00016 -0.00161 0.00073
Br22 -0.00373 -0.00437 0.00002
Br23 0.00007 -0.00022 -0.00084
Br24 -0.00007 0.00041 -0.00072
Tl1 -0.00059 -0.00039 0.00069
Tl2 -0.00006 -0.00001 0.00033
Tl3 0.00005 0.00088 0.00006
Tl4 -0.00085 -0.00057 -0.00029
Tl5 -0.00015 -0.00149 0.00202
Tl6 -0.00009 0.00047 -0.00111
Tl7 -0.00009 -0.00073 0.00021
Tl8 0.00038 -0.00081 -0.00214
Tl9 0.00018 -0.00023 0.00077
Tl10 -0.00038 0.00022 0.00079
Tl11 -0.00021 -0.00140 0.00026
Tl12 0.01827 0.00123 -0.00133
Tl13 0.00021 0.00017 -0.00006
Tl14 0.00004 -0.00020 0.00096
Tl15 -0.00279 0.00153 -0.00130
Tl16 -0.00094 0.00217 0.00025

Tl12 moved by 0.00026 0.01500 0.00000; energy -267913.693688
Cl1 -0.00018 -0.00083 -0.00018
Cl2 0.00035 -0.00082 -0.00100
Cl3 0.00338 0.00315 0.00057
Cl4 -0.00014 -0.00021 0.00006
Sc1 -0.00383 0.00099 -0.00419
Sc2 0.00019 0.00274 -0.00119
Fe1 0.00014 0.00161 -0.00279
Fe2 -0.00367 0.00146 0.00384
Br1 0.00035 -0.00097 0.00121
Br2 0.00010 -0.00064 0.00009
Br3 -0.00066 -0.00149 0.00157
Br4 0.00058 -0.00001 0.00022
Br5 0.00012 0.00165 0.00055
Br6 0.00072 -0.00054 0.00065
Br7 0.00023 -0.00110 -0.00024
Br8 -0.00001 0.00178 -0.00085
Br9 -0.00059 -0.00042 0.00042
Br10 0.00015 -0.00195 0.00042
Br11 0.00019 -0.00182 0.00008
Br12 -0.00031 0.00074 0.00039
Br13 -0.00028 -0.00068 0.00033
Br14 0.00035 -0.00005 -0.00036
Br15 -0.00240 0.00218 0.00151
Br16 0.00289 0.00316 -0.00020
Br17 0.00048 -0.00045 -0.00105
Br18 0.00014 0.00059 0.00054
Br19 -0.00056 -0.00217 -0.00012
Br20 -0.00128 0.00256 -0.00066
Br21 0.00000 -0.00401 0.00068
Br22 0.00343 0.00350 0.00020
Br23 0.00013 -0.00084 -0.00080
Br24 0.00020 0.00052 -0.00077
Tl1 0.00026 -0.00231 -0.00077
Tl2 -0.00018 0.00125 0.00072
Tl3 -0.00006 0.00211 -0.00025
Tl4 0.00019 -0.00237 0.00135
Tl5 0.00052 -0.00121 -0.00431
Tl6 0.00016 0.00280 -0.00134
Tl7 0.00027 0.00202 0.00039
Tl8 0.00092 -0.00095 0.00375
Tl9 0.00046 0.00032 0.00073
Tl10 -0.00038 -0.00064 0.00077
Tl11 0.00012 0.00389 0.00051
Tl12 -0.00196 -0.02115 -0.00042
Tl13 0.00022 0.00067 -0.00007
Tl14 -0.00006 -0.00033 0.00097
Tl15 0.00014 0.00342 -0.00106
Tl16 -0.00086 0.00490 0.00009

Tl12 moved by -0.00026 -0.01500 0.00000; energy -267913.693707
Cl1 -0.00015 0.00132 0.00115
Cl2 0.00073 -0.00034 0.00040
Cl3 -0.00244 -0.00208 0.00009
Cl4 -0.00040 -0.00112 0.00215
Sc1 0.00238 -0.00224 0.00436
Sc2 0.00012 -0.00185 -0.00617
Fe1 0.00004 -0.00220 0.00146
Fe2 0.00288 -0.00248 -0.00496
Br1 0.00036 0.00066 -0.00051
Br2 0.00030 0.00106 -0.00181
Br3 -0.00072 0.00050 0.00002
Br4 -0.00055 0.00053 -0.00089
Br5 -0.00006 -0.00093 -0.00088
Br6 0.00062 0.00150 0.00153
Br7 0.00003 0.00067 -0.00094
Br8 -0.00032 -0.00068 0.00049
Br9 0.00019 0.00006 0.00027
Br10 -0.00008 0.00116 0.00085
Br11 -0.00024 0.00167 0.00005
Br12 0.00020 0.00119 0.00062
Br13 -0.00004 -0.00024 -0.00102
Br14 -0.00075 0.00055 0.00055
Br15 0.00152 -0.00168 -0.00052
Br16 -0.00260 -0.00311 0.00216
Br17 0.00080 0.00126 0.00076
Br18 0.00009 -0.00022 -0.00150
Br19 -0.00071 -0.00013 0.00163
Br20 0.00192 -0.00165 0.00081
Br21 -0.00015 0.00201 0.00067
Br22 -0.00304 -0.00404 0.00007
Br23 0.00010 0.00054 -0.00080
Br24 -0.00017 0.00036 -0.00060
Tl1 0.00024 0.00174 0.00138
Tl2 -0.00004 -0.00120 0.00013
Tl3 0.00010 -0.00044 0.00022
Tl4 -0.00004 0.00153 -0.00123
Tl5 -0.00095 0.00084 0.00336
Tl6 -0.00004 -0.00128 -0.00095
Tl7 -0.00003 -0.00240 0.00012
Tl8 -0.00031 0.00158 -0.00336
Tl9 0.00009 -0.00100 0.00070
Tl10 -0.00053 0.00129 0.00078
Tl11 -0.00026 -0.00398 0.00017
Tl12 0.00228 0.01984 -0.00085
Tl13 0.00029 -0.00043 -0.00005
Tl14 0.00002 -0.00032 0.00080
Tl15 -0.00099 -0.00225 -0.00113
Tl16 0.00030 -0.00356 0.00044

Tl12 moved by 0.00006 0.00004 0.01500; energy -267913.693683
Cl1 -0.00067 -0.00047 0.00098
Cl2 0.00017 -0.00084 -0.00162
Cl3 0.00269 0.00279 0.00251
Cl4 -0.00001 -0.00107 -0.00063
Sc1 0.00032 -0.00511 0.00546
Sc2 0.00009 0.00448 -0.00056
Fe1 0.00016 -0.00372 0.00175
Fe2 -0.00214 0.00366 0.00439
Br1 0.00023 0.00087 0.00091
Br2 0.00079 0.00112 -0.00249
Br3 -0.00032 -0.00004 0.00139
Br4 -0.00048 0.00120 -0.00166
Br5 -0.00005 0.00010 -0.00184
Br6 0.00113 -0.00025 -0.00004
Br7 -0.00019 0.00029 -0.00131
Br8 0.00003 0.00075 -0.00161
Br9 0.00050 0.00127 0.00073
Br10 0.00086 -0.00170 0.00158
Br11 -0.00079 0.00144 0.00092
Br12 -0.00074 -0.00040 0.00126
Br13 0.00004 -0.00034 -0.00144
Br14 0.00025 -0.00061 -0.00105
Br15 -0.00316 -0.00001 0.00222
Br16 -0.00173 -0.00250 0.00417
Br17 0.00016 -0.00055 -0.00153
Br18 -0.00002 0.00063 -0.00196
Br19 -0.00037 -0.00221 0.00125
Br20 0.00311 0.00099 0.00155
Br21 -0.00004 -0.00108 0.00183
Br22 0.00019 -0.00040 0.00271
Br23 0.00006 -0.00020 -0.00199
Br24 0.00000 0.00053 -0.00324
Tl1 -0.00014 -0.00048 0.00364
Tl2 -0.00007 0.00001 0.00131
Tl3 -0.00004 0.00100 0.00068
Tl4 0.00050 -0.00051 0.00327
Tl5 -0.00166 -0.00317 0.00082
Tl6 0.00026 0.00180 -0.00190
Tl7 -0.00007 -0.00137 -0.00019
Tl8 0.00158 0.00305 0.00142
Tl9 0.00028 -0.00033 0.00237
Tl10 -0.00047 0.00041 0.00287
Tl11 -0.00012 0.00004 -0.00110
Tl12 0.00084 -0.00032 -0.02181
Tl13 0.00020 0.00008 0.00148
Tl14 -0.00004 -0.00030 0.00323
Tl15 -0.00086 0.00052 -0.00580
Tl16 -0.00026 0.00094 -0.00291

Tl12 moved by -0.00006 -0.00004 -0.01500; energy -267913.693702
Cl1 0.00032 0.00096 0.00000
Cl2 0.00091 -0.00033 0.00102
Cl3 -0.00175 -0.00174 -0.00182
Cl4 -0.00052 -0.00027 0.00284
Sc1 -0.00177 0.00380 -0.00525
Sc2 0.00022 -0.00356 -0.00681
Fe1 0.00002 0.00317 -0.00309
Fe2 0.00136 -0.00474 -0.00554
Br1 0.00050 -0.00118 -0.00024
Br2 -0.00039 -0.00069 0.00076
Br3 -0.00106 -0.00095 0.00018
Br4 0.00052 -0.00067 0.00100
Br5 0.00010 0.00062 0.00151
Br6 0.00022 0.00121 0.00223
Br7 0.00045 -0.00072 0.00012
Br8 -0.00036 0.00035 0.00124
Br9 -0.00093 -0.00158 -0.00009
Br10 -0.00079 0.00093 -0.00033
Br11 0.00074 -0.00158 -0.00078
Br12 0.00059 0.00237 -0.00018
Br13 -0.00037 -0.00059 0.00074
Br14 -0.00066 0.00112 0.00124
Br15 0.00237 0.00045 -0.00127
Br16 0.00203 0.00256 -0.00225
Br17 0.00112 0.00137 0.00125
Br18 0.00025 -0.00027 0.00100
Br19 -0.00091 -0.00010 0.00028
Br20 -0.00237 -0.00013 -0.00135
Br21 -0.00011 -0.00088 -0.00048
Br22 -0.00003 -0.00042 -0.00245
Br23 0.00018 -0.00010 0.00039
Br24 0.00002 0.00035 0.00187
Tl1 0.00064 -0.00009 -0.00301
Tl2 -0.00015 0.00004 -0.00047
Tl3 0.00008 0.00065 -0.00071
Tl4 -0.00035 -0.00033 -0.00316
Tl5 0.00126 0.00286 -0.00171
Tl6 -0.00014 -0.00031 -0.00038
Tl7 0.00031 0.00098 0.00069
Tl8 -0.00096 -0.00237 -0.00107
Tl9 0.00027 -0.00036 -0.00095
Tl10 -0.00044 0.00025 -0.00132
Tl11 -0.00003 -0.00019 0.00178
Tl12 -0.00044 -0.00061 0.02055
Tl13 0.00031 0.00015 -0.00160
Tl14 0.00000 -0.00036 -0.00145
Tl15 0.00001 0.00062 0.00361
Tl16 -0.00028 0.00032 0.00344

Tl13 moved by 0.01500 0.00003 0.00001; energy -267913.693733
Cl1 -0.00081 0.00029 0.00055
Cl2 -0.00116 0.00069 -0.00077
Cl3 0.00032 0.00065 0.00044
Cl4 0.00061 -0.00316 -0.00064
Sc1 -0.00061 -0.00075 0.00031
Sc2 0.00613 -0.00211 -0.00606
Fe1 0.00465 -0.00234 0.00036
Fe2 -0.00029 -0.00062 -0.00076
Br1 0.00059 -0.00012 0.00017
Br2 -0.00010 0.00028 -0.00103
Br3 -0.00112 -0.00040 0.00091
Br4 0.00022 0.00057 -0.00056
Br5 -0.00001 0.00034 -0.00042
Br6 0.00453 0.00341 -0.00077
Br7 0.00192 0.00150 -0.00023
Br8 -0.00022 0.00056 0.00008
Br9 -0.00043 -0.00009 0.00039
Br10 0.00003 -0.00022 0.00095
Br11 0.00004 0.00016 -0.00028
Br12 -0.00030 0.00115 0.00068
Br13 -0.00112 0.00051 -0.00032
Br14 0.00001 0.00057 0.00030
Br15 -0.00044 0.00024 0.00062
Br16 -0.00001 0.00008 0.00090
Br17 0.00040 0.00047 -0.00004
Br18 0.00126 -0.00381 0.00274
Br19 -0.00036 -0.00107 0.00109
Br20 0.00032 0.00045 -0.00003
Br21 -0.00003 -0.00081 0.00078
Br22 0.00001 -0.00037 0.00017
Br23 0.00163 -0.00167 -0.00100
Br24 -0.00016 0.00017 -0.00071
Tl1 0.00028 -0.00100 0.00017
Tl2 0.00014 -0.00107 0.00323
Tl3 -0.00005 0.00001 -0.00245
Tl4 0.00014 -0.00095 0.00020
Tl5 -0.00087 0.00003 -0.00089
Tl6 0.00009 0.00111 -0.00056
Tl7 0.00007 0.00027 -0.00060
Tl8 -0.00036 0.00050 0.00060
Tl9 -0.00039 0.00094 0.00093
Tl10 0.00214 0.00067 0.00092
Tl11 -0.00016 0.00002 0.00030
Tl12 0.00031 -0.00066 -0.00068
Tl13 -0.01611 0.00564 0.00103
Tl14 0.00005 -0.00134 0.00089
Tl15 -0.00059 0.00070 -0.00112
Tl16 -0.00022 0.00058 0.00019

Tl13 moved by -0.01500 -0.00003 -0.00001; energy -267913.693726
Cl1 0.00047 0.00020 0.00043
Cl2 0.00218 -0.00189 0.00011
Cl3 0.00070 0.00058 0.00040
Cl4 -0.00109 0.00175 0.00276
Sc1 -0.00086 -0.00053 -0.00011
Sc2 -0.00588 0.00299 -0.00134
Fe1 -0.00451 0.00174 -0.00168
Fe2 -0.00053 -0.00043 -0.00036
Br1 0.00013 -0.00019 0.00051
Br2 0.00050 0.00015 -0.00071
Br3 -0.00025 -0.00059 0.00067
Br4 -0.00019 -0.00004 -0.00011
Br5 0.00006 0.00038 0.00009
Br6 -0.00294 -0.00232 0.00274
Br7 -0.00153 -0.00185 -0.00083
Br8 -0.00012 0.00054 -0.00045
Br9 0.00006 -0.00030 0.00036
Br10 0.00004 -0.00056 0.00030
Br11 -0.00009 -0.00030 0.00042
Br12 0.00021 0.00075 0.00028
Br13 0.00073 -0.00146 -0.00030
Br14 -0.00042 -0.00007 -0.00010
Br15 -0.00049 0.00030 0.00045
Br16 0.00038 0.00015 0.00086
Br17 0.00088 0.00035 -0.00024
Br18 -0.00099 0.00410 -0.00360
Br19 -0.00092 -0.00123 0.00043
Br20 0.00027 0.00050 0.00010
Br21 -0.00013 -0.00117 0.00057
Br22 0.00010 -0.00053 0.00009
Br23 -0.00139 0.00139 -0.00061
Br24 0.00019 0.00071 -0.00066
Tl1 0.00022 0.00044 0.00044
Tl2 -0.00035 0.00112 -0.00238
Tl3 0.00010 0.00165 0.00241
Tl4 0.00002 0.00012 -0.00009
Tl5 0.00045 -0.00039 -0.00001
Tl6 0.00004 0.00039 -0.00173
Tl7 0.00017 -0.00066 0.00110
Tl8 0.00097 0.00015 -0.00025
Tl9 0.00093 -0.00162 0.00049
Tl10 -0.00306 -0.00005 0.00064
Tl11 0.00001 -0.00014 0.00038
Tl12 0.00022 -0.00059 -0.00057
Tl13 0.01634 -0.00537 -0.00107
Tl14 -0.00009 0.00068 0.00089
Tl15 -0.00025 0.00044 -0.00107
Tl16 -0.00031 0.00071 0.00034

Tl13 moved by 0.00026 0.01500 0.00000; energy -267913.693640
Cl1 0.00058 0.00204 0.00048
Cl2 0.00035 0.00169 -0.00080
Cl3 0.00084 0.00009 0.00033
Cl4 0.00001 0.00514 0.00106
Sc1 -0.00062 0.00156 -0.00085
Sc2 -0.00114 -0.00912 0.00031
Fe1 -0.00082 -0.00786 -0.00403
Fe2 -0.00031 0.00125 0.00017
Br1 -0.00024 0.00111 0.00059
Br2 -0.00002 -0.00108 0.00033
Br3 -0.00009 0.00098 0.00076
Br4 -0.00002 -0.00099 0.00034
Br5 0.00018 -0.00100 -0.00049
Br6 0.00270 0.00543 0.00137
Br7 0.00060 0.00361 -0.00179
Br8 -0.00002 -0.00071 -0.00001
Br9 0.00008 -0.00034 0.00153
Br10 0.00002 -0.00083 0.00010
Br11 -0.00009 -0.00064 0.00077
Br12 0.00016 0.00093 -0.00056
Br13 0.00010 0.00114 -0.00004
Br14 -0.00026 -0.00082 -0.00055
Br15 -0.00060 -0.00039 0.00035
Br16 0.00044 -0.00046 0.00103
Br17 0.00038 -0.00067 -0.00121
Br18 -0.00120 0.00694 -0.00273
Br19 -0.00126 0.00035 0.00072
Br20 0.00018 -0.00026 0.00023
Br21 0.00001 -0.00039 0.00080
Br22 0.00007 -0.00011 0.00013
Br23 -0.00425 0.00968 -0.00060
Br24 -0.00051 -0.00193 -0.00065
Tl1 0.00035 0.00206 0.00084
Tl2 -0.00137 -0.00049 -0.00544
Tl3 -0.00098 0.00002 0.00528
Tl4 0.00013 0.00170 -0.00043
Tl5 0.00017 0.00025 -0.00179
Tl6 0.00005 0.00055 -0.00019
Tl7 0.00002 -0.00025 -0.00096
Tl8 0.00055 0.00067 0.00165
Tl9 0.00223 0.00312 0.00090
Tl10 -0.00145 0.00324 0.00060
Tl11 -0.00007 -0.00061 0.00019
Tl12 0.00021 -0.00008 -0.00066
Tl13 0.00549 -0.02842 0.00290
Tl14 0.00001 0.00297 0.00101
Tl15 -0.00031 0.00088 -0.00114
Tl16 -0.00027 0.00004 0.00016

Tl13 moved by -0.00026 -0.01500 0.00000; energy -267913.693638
Cl1 -0.00092 -0.00153 0.00049
Cl2 0.00066 -0.00287 0.00013
Cl3 0.00017 0.00114 0.00051
Cl4 -0.00040 -0.00669 0.00096
Sc1 -0.00085 -0.00284 0.00103
Sc2 0.00148 0.01002 -0.00764
Fe1 0.00104 0.00727 0.00269
Fe2 -0.00051 -0.00228 -0.00129
Br1 0.00095 -0.00141 0.00009
Br2 0.00042 0.00150 -0.00205
Br3 -0.00128 -0.00195 0.00081
Br4 0.00006 0.00151 -0.00100
Br5 -0.00012 0.00171 0.00017
Br6 -0.00127 -0.00443 0.00075
Br7 -0.00030 -0.00401 0.00065
Br8 -0.00032 0.00181 -0.00036
Br9 -0.00047 -0.00007 -0.00078
Br10 0.00005 0.00005 0.00114
Br11 0.00004 0.00050 -0.00062
Br12 -0.00025 0.00096 0.00150
Br13 -0.00048 -0.00205 -0.00060
Br14 -0.00015 0.00131 0.00073
Br15 -0.00034 0.00092 0.00072
Br16 -0.00007 0.00070 0.00074
Br17 0.00089 0.00148 0.00091
Br18 0.00159 -0.00681 0.00202
Br19 -0.00003 -0.00264 0.00079
Br20 0.00042 0.00120 -0.00014
Br21 -0.00017 -0.00159 0.00055
Br22 0.00003 -0.00078 0.00013
Br23 0.00424 -0.00930 -0.00098
Br24 0.00053 0.00280 -0.00072
Tl1 0.00016 -0.00262 -0.00023
Tl2 0.00113 0.00049 0.00621
Tl3 0.00101 0.00160 -0.00525
Tl4 0.00004 -0.00253 0.00056
Tl5 -0.00061 -0.00059 0.00087
Tl6 0.00008 0.00094 -0.00209
Tl7 0.00022 -0.00015 0.00146
Tl8 0.00005 -0.00002 -0.00128
Tl9 -0.00164 -0.00376 0.00053
Tl10 0.00056 -0.00256 0.00095
Tl11 -0.00008 0.00049 0.00049
Tl12 0.00032 -0.00117 -0.00059
Tl13 -0.00506 0.02836 -0.00306
Tl14 -0.00005 -0.00360 0.00077
Tl15 -0.00053 0.00025 -0.00105
Tl16 -0.00027 0.00124 0.00038

Tl13 moved by 0.00006 0.00004 0.01500; energy -267913.693661
Cl1 0.00044 0.00083 -0.00171
Cl2 0.00153 -0.00005 0.00061
Cl3 0.00045 0.00048 -0.00015
Cl4 -0.00210 0.00250 0.00519
Sc1 -0.00084 -0.00103 0.00086
Sc2 -0.00080 0.00048 0.00367
Fe1 0.00030 -0.00030 0.00527
Fe2 -0.00033 -0.00035 -0.00001
Br1 0.00089 -0.00041 -0.00117
Br2 -0.00003 0.00120 -0.00055
Br3 -0.00121 -0.00099 -0.00101
Br4 -0.00011 0.00042 -0.00008
Br5 0.00001 0.00033 0.00020
Br6 -0.00219 -0.00026 0.00284
Br7 0.00169 0.00013 0.00022
Br8 -0.00021 0.00071 0.00009
Br9 -0.00018 0.00087 -0.00134
Br10 -0.00022 -0.00076 -0.00023
Br11 0.00021 0.00031 -0.00099
Br12 -0.00001 -0.00021 -0.00146
Br13 -0.00171 -0.00095 0.00075
Br14 -0.00008 0.00007 0.00036
Br15 -0.00048 0.00052 0.00000
Br16 0.00012 0.00033 0.00018
Br17 0.00085 -0.00021 0.00016
Br18 0.00375 -0.00610 0.00609
Br19 -0.00130 -0.00088 -0.00137
Br20 0.00032 0.00027 -0.00064
Br21 -0.00010 -0.00102 -0.00107
Br22 0.00003 -0.00042 -0.00182
Br23 -0.00008 0.00049 0.00084
Br24 0.00003 0.00049 0.00046
Tl1 0.00026 0.00111 0.00015
Tl2 0.00111 -0.00386 0.00258
Tl3 -0.00098 0.00410 0.00168
Tl4 0.00009 -0.00172 -0.00005
Tl5 -0.00033 -0.00121 0.00172
Tl6 -0.00002 0.00155 0.00049
Tl7 0.00024 -0.00110 0.00206
Tl8 0.00043 0.00152 0.00253
Tl9 0.00035 -0.00051 -0.00181
Tl10 -0.00043 0.00027 -0.00408
Tl11 0.00001 -0.00001 0.00236
Tl12 0.00026 -0.00064 0.00092
Tl13 0.00110 0.00319 -0.02529
Tl14 -0.00003 -0.00037 -0.00045
Tl15 -0.00036 0.00057 0.00017
Tl16 -0.00034 0.00061 0.00285

Tl13 moved by -0.00006 -0.00004 -0.01500; energy -267913.693663
Cl1 -0.00078 -0.00034 0.00268
Cl2 -0.00055 -0.00118 -0.00130
Cl3 0.00056 0.00075 0.00099
Cl4 0.00168 -0.00401 -0.00309
Sc1 -0.00063 -0.00026 -0.00066
Sc2 0.00115 0.00043 -0.01109
Fe1 -0.00009 -0.00028 -0.00655
Fe2 -0.00048 -0.00070 -0.00113
Br1 -0.00017 0.00010 0.00185
Br2 0.00043 -0.00077 -0.00120
Br3 -0.00017 0.00000 0.00259
Br4 0.00015 0.00011 -0.00060
Br5 0.00004 0.00039 -0.00053
Br6 0.00369 0.00129 -0.00077
Br7 -0.00131 -0.00051 -0.00130
Br8 -0.00013 0.00040 -0.00045
Br9 -0.00020 -0.00126 0.00209
Br10 0.00029 -0.00002 0.00148
Br11 -0.00025 -0.00046 0.00113
Br12 -0.00008 0.00211 0.00242
Br13 0.00127 -0.00002 -0.00136
Br14 -0.00033 0.00043 -0.00016
Br15 -0.00045 0.00002 0.00107
Br16 0.00025 -0.00010 0.00158
Br17 0.00043 0.00103 -0.00042
Br18 -0.00335 0.00620 -0.00687
Br19 0.00002 -0.00143 0.00290
Br20 0.00028 0.00068 0.00072
Br21 -0.00006 -0.00096 0.00243
Br22 0.00008 -0.00047 0.00208
Br23 0.00031 -0.00069 -0.00244
Br24 0.00000 0.00039 -0.00183
Tl1 0.00024 -0.00169 0.00047
Tl2 -0.00136 0.00396 -0.00173
Tl3 0.00100 -0.00240 -0.00173
Tl4 0.00007 0.00087 0.00017
Tl5 -0.00010 0.00085 -0.00262
Tl6 0.00015 -0.00004 -0.00277
Tl7 0.00000 0.00071 -0.00155
Tl8 0.00017 -0.00088 -0.00218
Tl9 0.00018 -0.00019 0.00323
Tl10 -0.00046 0.00039 0.00563
Tl11 -0.00015 -0.00010 -0.00168
Tl12 0.00027 -0.00062 -0.00216
Tl13 -0.00091 -0.00266 0.02511
Tl14 -0.00001 -0.00032 0.00223
Tl15 -0.00049 0.00057 -0.00236
Tl16 -0.00019 0.00067 -0.00232

Tl14 moved by 0.01500 0.00003 0.00001; energy -267913.693780
Cl1 -0.00018 0.00029 0.00056
Cl2 0.00052 -0.00063 -0.00020
Cl3 0.00039 0.00087 0.00061
Cl4 -0.00035 -0.00078 0.00111
Sc1 -0.00371 -0.00091 0.00094
Sc2 0.00011 0.00055 -0.00381
Fe1 0.00005 -0.00023 -0.00053
Fe2 -0.00321 -0.00066 -0.00142
Br1 0.00044 -0.00022 0.00031
Br2 0.00211 0.00109 -0.00025
Br3 -0.00071 -0.00045 0.00070
Br4 0.00175 -0.00042 -0.00078
Br5 0.00039 -0.00014 0.00058
Br6 0.00064 0.00050 0.00124
Br7 0.00013 -0.00019 -0.00072
Br8 0.00014 -0.00012 -0.00107
Br9 -0.00023 -0.00026 0.00028
Br10 0.00034 -0.00037 0.00058
Br11 0.00026 0.00002 0.00017
Br12 -0.00009 0.00086 0.00057
Br13 -0.00017 -0.00051 -0.00046
Br14 0.00155 -0.00044 0.00071
Br15 -0.00021 0.00022 0.00052
Br16 0.00009 0.00033 0.00073
Br17 0.00253 0.00127 -0.00086
Br18 0.00004 0.00012 -0.00048
Br19 -0.00056 -0.00122 0.00077
Br20 0.00051 0.00045 0.00006
Br21 -0.00003 -0.00109 0.00073
Br22 0.00005 -0.00043 0.00013
Br23 0.00007 -0.00151 -0.00083
Br24 -0.00104 0.00128 -0.00066
Tl1 0.00108 0.00017 -0.00056
Tl2 -0.00061 0.00021 0.00035
Tl3 -0.00050 0.00094 0.00011
Tl4 0.00101 -0.00007 0.00087
Tl5 -0.00026 -0.00031 -0.00051
Tl6 0.00054 0.00090 -0.00142
Tl7 0.00057 -0.00016 0.00041
Tl8 0.00025 0.00022 0.00023
Tl9 0.00578 -0.00160 0.00075
Tl10 0.00016 0.00003 0.00078
Tl11 -0.00003 -0.00006 0.00034
Tl12 0.00021 -0.00066 -0.00064
Tl13 0.00032 0.00016 -0.00007
Tl14 -0.00947 0.00176 0.00099
Tl15 -0.00037 0.00052 -0.00111
Tl16 -0.00030 0.00069 0.00027

Tl14 moved by -0.01500 -0.00003 -0.00001; energy -267913.693782
Cl1 -0.00016 0.00020 0.00041
Cl2 0.00056 -0.00053 -0.00040
Cl3 0.00062 0.00037 0.00023
Cl4 -0.00018 -0.00057 0.00110
Sc1 0.00224 -0.00036 -0.00072
Sc2 0.00020 0.00035 -0.00357
Fe1 0.00014 -0.00035 -0.00079
Fe2 0.00240 -0.00037 0.00027
Br1 0.00028 -0.00009 0.00037
Br2 -0.00176 -0.00071 -0.00157
Br3 -0.00067 -0.00054 0.00088
Br4 -0.00168 0.00093 0.00005
Br5 -0.00033 0.00085 -0.00091
Br6 0.00071 0.00046 0.00095
Br7 0.00013 -0.00024 -0.00047
Br8 -0.00047 0.00121 0.00071
Br9 -0.00015 -0.00014 0.00046
Br10 -0.00027 -0.00042 0.00067
Br11 -0.00031 -0.00016 -0.00002
Br12 0.00000 0.00103 0.00039
Br13 -0.00016 -0.00042 -0.00024
Br14 -0.00192 0.00092 -0.00045
Br15 -0.00072 0.00031 0.00054
Br16 0.00028 -0.00009 0.00104
Br17 -0.00131 -0.00050 0.00068
Br18 0.00020 0.00024 -0.00048
Br19 -0.00071 -0.00108 0.00075
Br20 0.00009 0.00050 0.00002
Br21 -0.00013 -0.00089 0.00063
Br22 0.00005 -0.00047 0.00013
Br23 0.00018 0.00119 -0.00077
Br24 0.00128 -0.00033 -0.00071
Tl1 -0.00057 -0.00072 0.00112
Tl2 0.00039 -0.00017 0.00051
Tl3 0.00055 0.00072 -0.00016
Tl4 -0.00084 -0.00076 -0.00070
Tl5 -0.00017 -0.00004 -0.00040
Tl6 -0.00042 0.00061 -0.00087
Tl7 -0.00033 -0.00023 0.00010
Tl8 0.00035 0.00043 0.00013
Tl9 -0.00523 0.00079 0.00067
Tl10 -0.00103 0.00066 0.00077
Tl11 -0.00012 -0.00006 0.00035
Tl12 0.00032 -0.00059 -0.00060
Tl13 0.00019 0.00010 -0.00005
Tl14 0.00919 -0.00228 0.00078
Tl15 -0.00047 0.00062 -0.00108
Tl16 -0.00024 0.00060 0.00026

Tl14 moved by 0.00026 0.01500 0.00000; energy -267913.693677
Cl1 -0.00050 -0.00047 0.00025
Cl2 0.00051 -0.00160 0.00011
Cl3 0.00047 0.00148 0.00031
Cl4 0.00017 -0.00203 0.00149
Sc1 -0.00071 -0.00692 0.00015
Sc2 0.00008 0.00262 -0.00373
Fe1 0.00009 0.00140 -0.00059
Fe2 -0.00038 -0.00630 -0.00026
Br1 0.00043 -0.00096 0.00050
Br2 0.00224 0.00248 -0.00098
Br3 -0.00097 -0.00112 0.00104
Br4 -0.00101 0.00238 -0.00041
Br5 -0.00022 0.00462 -0.00028
Br6 0.00082 -0.00050 0.00034
Br7 0.00035 -0.00118 0.00018
Br8 -0.00049 0.00505 0.00031
Br9 -0.00008 -0.00090 0.00036
Br10 0.00002 0.00037 0.00094
Br11 -0.00001 0.00066 -0.00037
Br12 0.00006 0.00022 0.00054
Br13 -0.00028 -0.00135 -0.00084
Br14 -0.00128 0.00225 -0.00006
Br15 -0.00048 0.00093 0.00013
Br16 0.00014 0.00094 0.00086
Br17 0.00262 0.00263 -0.00035
Br18 0.00057 -0.00106 -0.00083
Br19 -0.00054 -0.00205 0.00051
Br20 0.00026 0.00116 0.00046
Br21 -0.00016 -0.00113 0.00062
Br22 0.00006 -0.00073 0.00016
Br23 0.00049 0.00793 -0.00073
Br24 -0.00031 0.00251 -0.00060
Tl1 0.00005 -0.00105 -0.00172
Tl2 -0.00008 0.00157 0.00346
Tl3 0.00012 0.00230 -0.00320
Tl4 -0.00020 -0.00119 0.00202
Tl5 0.00009 0.00092 0.00020
Tl6 0.00014 0.00105 -0.00185
Tl7 0.00025 0.00012 0.00109
Tl8 0.00064 0.00145 -0.00051
Tl9 -0.00175 -0.00196 0.00063
Tl10 -0.00170 0.00439 0.00098
Tl11 -0.00008 0.00019 0.00041
Tl12 0.00013 -0.00063 -0.00059
Tl13 -0.00076 0.00341 -0.00009
Tl14 0.00188 -0.02287 0.00075
Tl15 -0.00046 -0.00005 -0.00105
Tl16 -0.00026 0.00107 0.00025

Tl14 moved by -0.00026 -0.01500 0.00000; energy -267913.693683
Cl1 0.00017 0.00097 0.00074
Cl2 0.00058 0.00044 -0.00070
Cl3 0.00054 -0.00025 0.00053
Cl4 -0.00070 0.00069 0.00074
Sc1 -0.00075 0.00564 0.00007
Sc2 0.00023 -0.00173 -0.00365
Fe1 0.00009 -0.00198 -0.00072
Fe2 -0.00042 0.00525 -0.00089
Br1 0.00029 0.00066 0.00018
Br2 -0.00187 -0.00208 -0.00080
Br3 -0.00041 0.00013 0.00053
Br4 0.00106 -0.00186 -0.00029
Br5 0.00025 -0.00382 -0.00020
Br6 0.00052 0.00146 0.00185
Br7 -0.00010 0.00075 -0.00137
Br8 0.00013 -0.00386 -0.00051
Br9 -0.00031 0.00051 0.00038
Br10 0.00005 -0.00116 0.00031
Br11 -0.00004 -0.00082 0.00051
Br12 -0.00015 0.00169 0.00042
Br13 -0.00004 0.00043 0.00014
Br14 0.00089 -0.00176 0.00029
Br15 -0.00046 -0.00039 0.00094
Br16 0.00023 -0.00071 0.00091
Br17 -0.00138 -0.00184 0.00011
Br18 -0.00033 0.00143 -0.00014
Br19 -0.00074 -0.00025 0.00101
Br20 0.00034 -0.00021 -0.00038
Br21 0.00000 -0.00085 0.00074
Br22 0.00004 -0.00016 0.00010
Br23 -0.00020 -0.00897 -0.00088
Br24 0.00036 -0.00160 -0.00077
Tl1 0.00046 0.00048 0.00234
Tl2 -0.00014 -0.00154 -0.00266
Tl3 -0.00008 -0.00065 0.00322
Tl4 0.00035 0.00034 -0.00192
Tl5 -0.00052 -0.00127 -0.00110
Tl6 -0.00002 0.00047 -0.00044
Tl7 -0.00002 -0.00050 -0.00058
Tl8 -0.00003 -0.00081 0.00087
Tl9 0.00233 0.00134 0.00079
Tl10 0.00077 -0.00373 0.00057
Tl11 -0.00007 -0.00030 0.00028
Tl12 0.00040 -0.00062 -0.00065
Tl13 0.00128 -0.00320 -0.00003
Tl14 -0.00193 0.02282 0.00101
Tl15 -0.00038 0.00119 -0.00114
Tl16 -0.00028 0.00022 0.00028

Tl14 moved by 0.00006 0.00004 0.01500; energy -267913.693709
Cl1 0.00008 -0.00004 0.00002
Cl2 0.00054 -0.00064 0.00020
Cl3 0.00166 0.00006 -0.00155
Cl4 -0.00017 -0.00031 0.00172
Sc1 0.00005 -0.00050 0.01001
Sc2 0.00019 0.00029 -0.00389
Fe1 0.00010 -0.00018 -0.00097
Fe2 -0.00127 -0.00075 0.00773
Br1 0.00012 -0.00019 0.00004
Br2 0.00139 -0.00019 -0.00012
Br3 -0.00091 -0.00010 0.00042
Br4 -0.00055 0.00024 -0.00074
Br5 0.00022 -0.00167 0.00228
Br6 0.00032 0.00029 0.00171
Br7 0.00035 -0.00008 -0.00005
Br8 -0.00068 0.00375 0.00350
Br9 -0.00010 -0.00070 -0.00015
Br10 -0.00041 0.00097 -0.00122
Br11 0.00035 -0.00151 -0.00203
Br12 -0.00011 0.00142 -0.00025
Br13 -0.00014 -0.00022 0.00022
Br14 0.00078 0.00008 0.00045
Br15 -0.00108 -0.00049 -0.00163
Br16 -0.00104 0.00050 -0.00130
Br17 -0.00073 0.00047 0.00130
Br18 0.00003 -0.00024 0.00018
Br19 -0.00048 -0.00113 0.00028
Br20 0.00091 0.00123 -0.00234
Br21 -0.00014 -0.00094 -0.00197
Br22 0.00002 -0.00039 -0.00143
Br23 0.00021 -0.00049 0.00141
Br24 0.00010 0.00049 0.00311
Tl1 0.00003 -0.00207 0.00024
Tl2 -0.00044 0.00211 0.00019
Tl3 0.00031 -0.00132 -0.00058
Tl4 0.00018 0.00143 -0.00022
Tl5 0.00022 0.00129 0.00072
Tl6 0.00007 -0.00165 0.00151
Tl7 0.00021 0.00212 0.00301
Tl8 -0.00013 -0.00103 0.00154
Tl9 0.00026 -0.00026 -0.00434
Tl10 -0.00039 0.00007 -0.00228
Tl11 -0.00003 -0.00002 0.00172
Tl12 0.00019 -0.00054 0.00171
Tl13 0.00025 0.00026 -0.00140
Tl14 0.00012 -0.00054 -0.01991
Tl15 -0.00016 0.00053 0.00151
Tl16 -0.00030 0.00059 0.00166

Tl14 moved by -0.00006 -0.00004 -0.01500; energy -267913.693682
Cl1 -0.00042 0.00053 0.00094
Cl2 0.00054 -0.00052 -0.00081
Cl3 -0.00065 0.00117 0.00239
Cl4 -0.00036 -0.00103 0.00048
Sc1 -0.00154 -0.00078 -0.00993
Sc2 0.00012 0.00060 -0.00346
Fe1 0.00008 -0.00039 -0.00038
Fe2 0.00043 -0.00030 -0.00876
Br1 0.00060 -0.00011 0.00065
Br2 -0.00108 0.00055 -0.00176
Br3 -0.00047 -0.00089 0.00117
Br4 0.00065 0.00026 -0.00006
Br5 -0.00020 0.00253 -0.00283
Br6 0.00103 0.00067 0.00046
Br7 -0.00009 -0.00036 -0.00113
Br8 0.00030 -0.00246 -0.00360
Br9 -0.00028 0.00030 0.00090
Br10 0.00049 -0.00174 0.00247
Br11 -0.00039 0.00138 0.00217
Br12 0.00002 0.00048 0.00120
Br13 -0.00018 -0.00070 -0.00091
Br14 -0.00110 0.00037 -0.00009
Br15 0.00015 0.00102 0.00269
Br16 0.00141 -0.00027 0.00307
Br17 0.00191 0.00027 -0.00142
Br18 0.00021 0.00060 -0.00112
Br19 -0.00080 -0.00117 0.00123
Br20 -0.00031 -0.00029 0.00242
Br21 -0.00002 -0.00103 0.00333
Br22 0.00008 -0.00050 0.00169
Br23 0.00003 0.00010 -0.00302
Br24 -0.00003 0.00042 -0.00449
Tl1 0.00047 0.00153 0.00041
Tl2 0.00022 -0.00208 0.00069
Tl3 -0.00026 0.00297 0.00051
Tl4 -0.00001 -0.00225 0.00032
Tl5 -0.00065 -0.00163 -0.00163
Tl6 0.00006 0.00314 -0.00379
Tl7 0.00003 -0.00253 -0.00251
Tl8 0.00074 0.00169 -0.00117
Tl9 0.00026 -0.00039 0.00577
Tl10 -0.00052 0.00056 0.00384
Tl11 -0.00012 -0.00010 -0.00104
Tl12 0.00034 -0.00071 -0.00296
Tl13 0.00025 0.00000 0.00128
Tl14 -0.00004 -0.00019 0.02162
Tl15 -0.00068 0.00061 -0.00370
Tl16 -0.00024 0.00069 -0.00113

Tl15 moved by 0.01500 0.00003 0.00001; energy -267913.693730
Cl1 -0.00045 0.00030 0.00033
Cl2 0.00032 -0.00057 -0.00033
Cl3 -0.00156 0.00141 0.00164
Cl4 -0.00024 -0.00072 0.00098
Sc1 0.00463 -0.00313 -0.00103
Sc2 0.00032 0.00038 -0.00338
Fe1 0.00022 -0.00043 -0.00084
Fe2 0.00403 -0.00286 0.00125
Br1 0.00058 0.00020 0.00061
Br2 -0.00023 0.00040 -0.00114
Br3 -0.00100 -0.00037 0.00090
Br4 0.00011 0.00046 -0.00027
Br5 -0.00022 0.00038 -0.00025
Br6 0.00069 0.00067 0.00071
Br7 0.00019 0.00001 -0.00023
Br8 -0.00039 0.00083 -0.00043
Br9 -0.00024 -0.00017 0.00068
Br10 0.00286 0.00186 0.00163
Br11 0.00263 0.00211 -0.00123
Br12 -0.00009 0.00089 0.00021
Br13 -0.00036 -0.00048 -0.00040
Br14 0.00019 0.00017 -0.00029
Br15 0.00076 -0.00375 0.00371
Br16 -0.00046 0.00160 0.00162
Br17 0.00006 0.00027 -0.00029
Br18 0.00015 0.00022 -0.00044
Br19 -0.00037 -0.00079 0.00053
Br20 0.00109 -0.00249 -0.00194
Br21 0.00112 -0.00261 0.00108
Br22 -0.00012 -0.00074 0.00017
Br23 0.00016 0.00002 -0.00092
Br24 -0.00004 0.00052 -0.00091
Tl1 -0.00040 0.00000 0.00095
Tl2 -0.00006 0.00035 -0.00021
Tl3 -0.00007 0.00135 0.00071
Tl4 -0.00055 -0.00035 -0.00011
Tl5 -0.00016 -0.00088 -0.00035
Tl6 0.00036 -0.00009 -0.00408
Tl7 0.00003 -0.00129 0.00281
Tl8 0.00035 -0.00022 0.00000
Tl9 0.00019 -0.00025 0.00090
Tl10 -0.00040 0.00030 0.00092
Tl11 -0.00053 0.00126 0.00035
Tl12 0.00265 -0.00008 -0.00107
Tl13 0.00008 0.00023 0.00000
Tl14 0.00003 -0.00037 0.00115
Tl15 -0.01569 0.00690 -0.00384
Tl16 -0.00019 -0.00043 0.00015

Tl15 moved by -0.01500 -0.00003 -0.00001; energy -267913.693741
Cl1 0.00011 0.00020 0.00065
Cl2 0.00076 -0.00059 -0.00027
Cl3 0.00261 -0.00016 -0.00083
Cl4 -0.00029 -0.00062 0.00123
Sc1 -0.00605 0.00186 0.00124
Sc2 -0.00001 0.00051 -0.00399
Fe1 -0.00004 -0.00014 -0.00048
Fe2 -0.00481 0.00185 -0.00240
Br1 0.00014 -0.00050 0.00007
Br2 0.00063 0.00003 -0.00059
Br3 -0.00038 -0.00062 0.00068
Br4 -0.00008 0.00007 -0.00040
Br5 0.00026 0.00034 -0.00007
Br6 0.00066 0.00029 0.00147
Br7 0.00007 -0.00044 -0.00095
Br8 0.00005 0.00027 0.00006
Br9 -0.00014 -0.00023 0.00007
Br10 -0.00300 -0.00276 -0.00055
Br11 -0.00284 -0.00236 0.00155
Br12 0.00000 0.00101 0.00074
Br13 0.00003 -0.00045 -0.00029
Br14 -0.00060 0.00033 0.00049
Br15 -0.00173 0.00437 -0.00273
Br16 0.00090 -0.00131 0.00024
Br17 0.00121 0.00055 0.00001
Br18 0.00009 0.00015 -0.00052
Br19 -0.00091 -0.00151 0.00098
Br20 -0.00054 0.00350 0.00209
Br21 -0.00128 0.00062 0.00028
Br22 0.00022 -0.00016 0.00008
Br23 0.00008 -0.00032 -0.00068
Br24 0.00007 0.00035 -0.00046
Tl1 0.00090 -0.00056 -0.00033
Tl2 -0.00016 -0.00031 0.00105
Tl3 0.00011 0.00031 -0.00075
Tl4 0.00070 -0.00049 0.00023
Tl5 -0.00027 0.00052 -0.00055
Tl6 -0.00026 0.00159 0.00180
Tl7 0.00020 0.00090 -0.00231
Tl8 0.00026 0.00086 0.00036
Tl9 0.00036 -0.00043 0.00052
Tl10 -0.00050 0.00036 0.00064
Tl11 0.00039 -0.00138 0.00034
Tl12 -0.00210 -0.00114 -0.00017
Tl13 0.00043 0.00001 -0.00013
Tl14 -0.00007 -0.00028 0.00063
Tl15 0.01516 -0.00580 0.00159
Tl16 -0.00034 0.00172 0.00039

Tl15 moved by 0.00026 0.01500 0.00000; energy -267913.693639
Cl1 -0.00043 -0.00097 0.00176
Cl2 0.00088 -0.00118 -0.00026
Cl3 -0.00008 0.00245 0.00143
Cl4 -0.00040 -0.00140 0.00129
Sc1 -0.00163 -0.00959 0.00368
Sc2 0.00018 0.00261 -0.00459
Fe1 0.00018 0.00156 0.00013
Fe2 -0.00166 -0.00862 -0.00393
Br1 0.00029 -0.00134 -0.00037
Br2 0.00082 0.00180 -0.00092
Br3 -0.00083 -0.00172 -0.00029
Br4 -0.00056 0.00173 -0.00047
Br5 0.00030 0.00036 -0.00129
Br6 0.00065 0.00000 0.00167
Br7 0.00008 -0.00078 -0.00128
Br8 0.00007 0.00049 0.00092
Br9 -0.00003 -0.00151 0.00055
Br10 0.00136 0.00379 -0.00028
Br11 0.00072 0.00427 0.00108
Br12 0.00015 -0.00035 0.00029
Br13 0.00013 -0.00098 -0.00042
Br14 -0.00078 0.00158 0.00027
Br15 -0.00214 0.00811 -0.00238
Br16 0.00114 0.00236 0.00148
Br17 0.00135 0.00197 -0.00040
Br18 0.00001 -0.00049 -0.00068
Br19 -0.00076 -0.00247 0.00150
Br20 -0.00033 0.00677 0.00112
Br21 -0.00377 0.00801 0.00023
Br22 -0.00047 -0.00288 0.00015
Br23 0.00022 0.00044 -0.00079
Br24 0.00005 0.00080 -0.00068
Tl1 0.00054 0.00002 0.00169
Tl2 -0.00013 -0.00002 -0.00076
Tl3 -0.00003 0.00067 0.00098
Tl4 0.00048 -0.00004 -0.00139
Tl5 -0.00016 0.00211 -0.00097
Tl6 -0.00127 0.00037 0.00504
Tl7 -0.00095 -0.00099 -0.00528
Tl8 0.00044 0.00276 0.00070
Tl9 0.00027 -0.00087 0.00070
Tl10 -0.00050 0.00089 0.00084
Tl11 0.00153 0.00331 0.00035
Tl12 -0.00068 0.00223 -0.00068
Tl13 0.00038 0.00043 -0.00006
Tl14 -0.00007 -0.00094 0.00086
Tl15 0.00577 -0.02894 -0.00080
Tl16 -0.00032 0.00418 0.00027

Tl15 moved by -0.00026 -0.01500 0.00000; energy -267913.693621
Cl1 0.00009 0.00147 -0.00080
Cl2 0.00020 0.00002 -0.00034
Cl3 0.00115 -0.00121 -0.00063
Cl4 -0.00012 0.00006 0.00092
Sc1 0.00012 0.00831 -0.00352
Sc2 0.00013 -0.00172 -0.00276
Fe1 0.00000 -0.00214 -0.00147
Fe2 0.00082 0.00757 0.00282
Br1 0.00043 0.00104 0.00106
Br2 -0.00042 -0.00138 -0.00081
Br3 -0.00054 0.00073 0.00188
Br4 0.00060 -0.00121 -0.00019
Br5 -0.00024 0.00036 0.00097
Br6 0.00070 0.00096 0.00050
Br7 0.00018 0.00034 0.00010
Br8 -0.00040 0.00061 -0.00129
Br9 -0.00035 0.00112 0.00020
Br10 -0.00135 -0.00461 0.00149
Br11 -0.00081 -0.00445 -0.00088
Br12 -0.00024 0.00225 0.00066
Br13 -0.00046 0.00006 -0.00027
Br14 0.00038 -0.00108 -0.00008
Br15 0.00102 -0.00729 0.00318
Br16 -0.00069 -0.00212 0.00036
Br17 -0.00008 -0.00116 0.00012
Br18 0.00023 0.00086 -0.00028
Br19 -0.00052 0.00017 0.00000
Br20 0.00078 -0.00558 -0.00082
Br21 0.00386 -0.01066 0.00115
Br22 0.00058 0.00199 0.00010
Br23 0.00001 -0.00073 -0.00082
Br24 -0.00002 0.00008 -0.00069
Tl1 -0.00004 -0.00059 -0.00108
Tl2 -0.00009 0.00008 0.00161
Tl3 0.00007 0.00099 -0.00101
Tl4 -0.00031 -0.00081 0.00151
Tl5 -0.00027 -0.00247 0.00005
Tl6 0.00141 0.00118 -0.00739
Tl7 0.00120 0.00063 0.00584
Tl8 0.00016 -0.00212 -0.00034
Tl9 0.00028 0.00019 0.00072
Tl10 -0.00040 -0.00023 0.00071
Tl11 -0.00171 -0.00346 0.00034
Tl12 0.00120 -0.00349 -0.00056
Tl13 0.00013 -0.00020 -0.00006
Tl14 0.00003 0.00029 0.00092
Tl15 -0.00650 0.03027 -0.00139
Tl16 -0.00022 -0.00293 0.00026

Tl15 moved by 0.00006 0.00004 0.01500; energy -267913.693648
Cl1 -0.00033 0.00102 0.00062
Cl2 0.00053 -0.00042 -0.00102
Cl3 0.00029 0.00066 0.00057
Cl4 -0.00023 -0.00080 0.00042
Sc1 -0.00081 -0.00026 0.00680
Sc2 0.00005 0.00014 -0.00280
Fe1 0.00018 0.00004 -0.00020
Fe2 0.00025 -0.00074 0.00507
Br1 0.00050 -0.00031 0.00062
Br2 0.00076 0.00069 -0.00301
Br3 -0.00038 -0.00133 0.00113
Br4 -0.00065 0.00051 -0.00227
Br5 0.00004 -0.00070 -0.00192
Br6 0.00097 0.00077 0.00003
Br7 -0.00006 -0.00071 -0.00149
Br8 -0.00017 0.00156 -0.00186
Br9 -0.00023 -0.00016 0.00076
Br10 0.00217 0.00027 0.00153
Br11 -0.00256 -0.00068 0.00196
Br12 -0.00004 0.00083 0.00079
Br13 -0.00021 -0.00065 -0.00093
Br14 0.00021 0.00006 -0.00151
Br15 0.00272 -0.00574 0.00600
Br16 0.00245 0.00131 0.00287
Br17 0.00018 0.00002 -0.00194
Br18 0.00010 0.00040 -0.00101
Br19 -0.00076 -0.00094 0.00102
Br20 -0.00230 0.00491 0.00501
Br21 0.00012 -0.00095 0.00210
Br22 0.00006 -0.00048 0.00127
Br23 0.00004 -0.00023 -0.00254
Br24 -0.00001 0.00050 -0.00262
Tl1 0.00027 0.00067 0.00255
Tl2 -0.00005 -0.00071 0.00226
Tl3 -0.00012 0.00171 0.00155
Tl4 -0.00008 -0.00145 0.00213
Tl5 -0.00020 -0.00150 -0.00062
Tl6 -0.00122 0.00457 0.00091
Tl7 0.00112 -0.00356 0.00241
Tl8 0.00028 0.00158 0.00016
Tl9 0.00028 -0.00032 0.00272
Tl10 -0.00045 0.00036 0.00226
Tl11 -0.00019 -0.00041 -0.00210
Tl12 0.00048 -0.00059 -0.00533
Tl13 0.00023 0.00008 0.00120
Tl14 -0.00004 -0.00028 0.00349
Tl15 -0.00301 0.00072 -0.02599
Tl16 -0.00022 0.00055 -0.00103

Tl15 moved by -0.00006 -0.00004 -0.01500; energy -267913.693681
Cl1 -0.00002 -0.00052 0.00036
Cl2 0.00056 -0.00075 0.00042
Cl3 0.00079 0.00061 0.00022
Cl4 -0.00030 -0.00054 0.00179
Sc1 -0.00069 -0.00103 -0.00657
Sc2 0.00026 0.00076 -0.00458
Fe1 0.00000 -0.00061 -0.00112
Fe2 -0.00110 -0.00031 -0.00623
Br1 0.00022 0.00001 0.00006
Br2 -0.00036 -0.00026 0.00128
Br3 -0.00101 0.00035 0.00044
Br4 0.00069 0.00002 0.00160
Br5 0.00001 0.00141 0.00159
Br6 0.00038 0.00019 0.00216
Br7 0.00032 0.00027 0.00031
Br8 -0.00017 -0.00046 0.00149
Br9 -0.00015 -0.00024 -0.00002
Br10 -0.00223 -0.00111 -0.00037
Br11 0.00236 0.00046 -0.00168
Br12 -0.00005 0.00107 0.00017
Br13 -0.00012 -0.00027 0.00024
Br14 -0.00061 0.00045 0.00172
Br15 -0.00379 0.00652 -0.00506
Br16 -0.00194 -0.00099 -0.00100
Br17 0.00110 0.00080 0.00166
Br18 0.00013 -0.00004 0.00004
Br19 -0.00052 -0.00136 0.00051
Br20 0.00278 -0.00377 -0.00480
Br21 -0.00027 -0.00111 -0.00074
Br22 0.00005 -0.00042 -0.00101
Br23 0.00020 -0.00006 0.00094
Br24 0.00003 0.00037 0.00125
Tl1 0.00023 -0.00123 -0.00193
Tl2 -0.00017 0.00075 -0.00142
Tl3 0.00016 -0.00006 -0.00158
Tl4 0.00025 0.00062 -0.00202
Tl5 -0.00023 0.00116 -0.00028
Tl6 0.00137 -0.00312 -0.00319
Tl7 -0.00086 0.00311 -0.00191
Tl8 0.00032 -0.00093 0.00020
Tl9 0.00027 -0.00037 -0.00129
Tl10 -0.00046 0.00030 -0.00071
Tl11 0.00006 0.00030 0.00279
Tl12 0.00005 -0.00066 0.00409
Tl13 0.00029 0.00016 -0.00132
Tl14 0.00000 -0.00037 -0.00172
Tl15 0.00249 0.00013 0.02369
Tl16 -0.00032 0.00077 0.00157

Tl16 moved by 0.01500 0.00003 0.00001; energy -267913.693785
Cl1 0.00080 0.00030 -0.00035
Cl2 0.00044 -0.00045 -0.00043
Cl3 0.00050 0.00060 0.00035
Cl4 -0.00001 -0.00077 0.00110
Sc1 -0.00075 -0.00064 0.00002
Sc2 -0.00264 0.00060 -0.00263
Fe1 -0.00266 -0.00020 -0.00145
Fe2 -0.00044 -0.00050 -0.00049
Br1 0.00220 -0.00100 0.00098
Br2 0.00019 0.00031 -0.00078
Br3 0.00116 0.00026 0.00014
Br4 0.00008 0.00029 -0.00030
Br5 -0.00003 0.00031 -0.00008
Br6 0.00094 0.00049 0.00122
Br7 0.00041 -0.00017 -0.00064
Br8 -0.00021 0.00051 -0.00024
Br9 -0.00001 -0.00065 0.00004
Br10 0.00002 -0.00039 0.00053
Br11 -0.00002 -0.00003 0.00016
Br12 0.00019 0.00009 0.00132
Br13 -0.00026 -0.00029 -0.00020
Br14 -0.00013 0.00021 0.00010
Br15 -0.00058 0.00025 0.00056
Br16 0.00017 0.00014 0.00093
Br17 0.00063 0.00048 -0.00020
Br18 0.00034 0.00011 -0.00044
Br19 0.00094 -0.00183 0.00028
Br20 0.00020 0.00041 0.00000
Br21 -0.00018 -0.00235 0.00067
Br22 -0.00102 0.00015 0.00007
Br23 0.00017 -0.00021 -0.00071
Br24 0.00001 0.00047 -0.00067
Tl1 0.00017 -0.00046 0.00040
Tl2 0.00035 -0.00002 0.00047
Tl3 0.00049 0.00089 -0.00022
Tl4 0.00002 -0.00059 -0.00004
Tl5 0.00069 0.00022 0.00024
Tl6 -0.00047 0.00090 -0.00097
Tl7 -0.00035 -0.00024 0.00008
Tl8 0.00121 0.00088 -0.00058
Tl9 0.00032 -0.00037 0.00068
Tl10 -0.00049 0.00031 0.00074
Tl11 0.00520 -0.00084 0.00043
Tl12 0.00093 -0.00123 -0.00061
Tl13 0.00030 0.00012 -0.00014
Tl14 -0.00005 -0.00032 0.00086
Tl15 -0.00034 0.00052 -0.00104
Tl16 -0.00846 0.00370 0.00087

Tl16 moved by -0.01500 -0.00003 -0.00001; energy -267913.693792
Cl1 -0.00110 0.00022 0.00137
Cl2 0.00065 -0.00072 -0.00017
Cl3 0.00052 0.00063 0.00049
Cl4 -0.00053 -0.00057 0.00112
Sc1 -0.00072 -0.00064 0.00018
Sc2 0.00294 0.00027 -0.00477
Fe1 0.00284 -0.00039 0.00014
Fe2 -0.00037 -0.00055 -0.00065
Br1 -0.00152 0.00072 -0.00037
Br2 0.00021 0.00012 -0.00095
Br3 -0.00249 -0.00120 0.00135
Br4 -0.00004 0.00024 -0.00037
Br5 0.00008 0.00041 -0.00025
Br6 0.00040 0.00046 0.00097
Br7 -0.00015 -0.00027 -0.00054
Br8 -0.00012 0.00060 -0.00012
Br9 -0.00038 0.00027 0.00072
Br10 0.00005 -0.00040 0.00072
Br11 -0.00003 -0.00012 -0.00003
Br12 -0.00029 0.00182 -0.00037
Br13 -0.00006 -0.00064 -0.00049
Br14 -0.00028 0.00029 0.00010
Br15 -0.00035 0.00030 0.00050
Br16 0.00020 0.00010 0.00083
Br17 0.00065 0.00034 -0.00008
Br18 -0.00011 0.00025 -0.00052
Br19 -0.00226 -0.00044 0.00130
Br20 0.00039 0.00055 0.00008
Br21 0.00001 0.00039 0.00068
Br22 0.00091 -0.00112 0.00018
Br23 0.00006 -0.00009 -0.00089
Br24 0.00002 0.00040 -0.00070
Tl1 0.00033 -0.00010 0.00021
Tl2 -0.00057 0.00006 0.00037
Tl3 -0.00045 0.00077 0.00019
Tl4 0.00015 -0.00025 0.00016
Tl5 -0.00112 -0.00058 -0.00120
Tl6 0.00059 0.00060 -0.00129
Tl7 0.00059 -0.00016 0.00040
Tl8 -0.00061 -0.00024 0.00100
Tl9 0.00023 -0.00032 0.00075
Tl10 -0.00041 0.00035 0.00081
Tl11 -0.00535 0.00085 0.00026
Tl12 -0.00043 -0.00007 -0.00063
Tl13 0.00021 0.00012 0.00001
Tl14 0.00001 -0.00034 0.00092
Tl15 -0.00049 0.00060 -0.00115
Tl16 0.00818 -0.00252 -0.00030

Tl16 moved by 0.00026 0.01500 0.00000; energy -267913.693668
Cl1 0.00090 0.00241 -0.00085
Cl2 0.00055 0.00028 -0.00010
Cl3 0.00053 -0.00033 -0.00015
Cl4 -0.00038 0.00007 0.00166
Sc1 -0.00077 0.00157 -0.00001
Sc2 0.00044 -0.00611 -0.00405
Fe1 0.00030 -0.00584 -0.00063
Fe2 -0.00047 0.00125 -0.00043
Br1 -0.00069 0.00179 0.00048
Br2 -0.00013 -0.00049 -0.00109
Br3 0.00118 0.00164 0.00059
Br4 0.00013 -0.00067 -0.00053
Br5 0.00014 -0.00042 -0.00010
Br6 0.00062 0.00130 0.00074
Br7 0.00012 0.00050 -0.00017
Br8 -0.00005 -0.00012 -0.00019
Br9 -0.00041 0.00389 0.00057
Br10 0.00015 -0.00134 0.00139
Br11 0.00021 -0.00116 -0.00074
Br12 -0.00041 0.00522 0.00013
Br13 -0.00022 0.00030 -0.00036
Br14 -0.00011 -0.00057 0.00027
Br15 0.00012 -0.00106 0.00016
Br16 0.00008 -0.00092 0.00126
Br17 0.00031 -0.00027 0.00020
Br18 0.00008 0.00085 -0.00084
Br19 -0.00176 0.00111 0.00082
Br20 0.00070 -0.00090 0.00043
Br21 -0.00029 0.01058 0.00079
Br22 -0.00013 0.00195 0.00011
Br23 0.00003 -0.00026 -0.00074
Br24 0.00001 0.00014 -0.00058
Tl1 0.00061 0.00093 -0.00052
Tl2 -0.00006 0.00026 0.00118
Tl3 0.00010 0.00113 -0.00078
Tl4 0.00037 0.00059 0.00068
Tl5 -0.00051 -0.00099 0.00146
Tl6 0.00018 0.00235 -0.00445
Tl7 0.00026 0.00146 0.00374
Tl8 -0.00005 -0.00049 -0.00178
Tl9 0.00026 -0.00011 0.00069
Tl10 -0.00057 0.00032 0.00066
Tl11 -0.00163 -0.00193 0.00047
Tl12 -0.00125 0.00362 -0.00032
Tl13 0.00019 -0.00048 -0.00009
Tl14 0.00003 0.00010 0.00084
Tl15 -0.00151 0.00416 -0.00121
Tl16 0.00276 -0.02529 0.00144

Tl16 moved by -0.00026 -0.01500 0.00000; energy -267913.693652
Cl1 -0.00122 -0.00188 0.00184
Cl2 0.00054 -0.00144 -0.00050
Cl3 0.00048 0.00156 0.00099
Cl4 -0.00015 -0.00141 0.00056
Sc1 -0.00070 -0.00284 0.00022
Sc2 -0.00015 0.00700 -0.00335
Fe1 -0.00013 0.00526 -0.00067
Fe2 -0.00035 -0.00229 -0.00071
Br1 0.00140 -0.00208 0.00018
Br2 0.00052 0.00092 -0.00065
Br3 -0.00253 -0.00260 0.00095
Br4 -0.00009 0.00119 -0.00014
Br5 -0.00009 0.00113 -0.00022
Br6 0.00073 -0.00034 0.00145
Br7 0.00014 -0.00092 -0.00101
Br8 -0.00028 0.00122 -0.00017
Br9 0.00005 -0.00437 0.00002
Br10 -0.00008 0.00055 -0.00013
Br11 -0.00025 0.00101 0.00088
Br12 0.00035 -0.00341 0.00099
Br13 -0.00011 -0.00122 -0.00034
Br14 -0.00030 0.00107 -0.00006
Br15 -0.00105 0.00160 0.00092
Br16 0.00029 0.00116 0.00050
Br17 0.00096 0.00108 -0.00047
Br18 0.00016 -0.00048 -0.00012
Br19 0.00047 -0.00340 0.00073
Br20 -0.00010 0.00185 -0.00036
Br21 0.00005 -0.01166 0.00057
Br22 0.00020 -0.00288 0.00015
Br23 0.00020 -0.00003 -0.00086
Br24 0.00002 0.00074 -0.00078
Tl1 -0.00010 -0.00148 0.00113
Tl2 -0.00016 -0.00022 -0.00034
Tl3 -0.00006 0.00051 0.00075
Tl4 -0.00020 -0.00142 -0.00056
Tl5 0.00008 0.00065 -0.00235
Tl6 -0.00005 -0.00083 0.00212
Tl7 -0.00002 -0.00184 -0.00318
Tl8 0.00066 0.00116 0.00213
Tl9 0.00028 -0.00058 0.00074
Tl10 -0.00033 0.00034 0.00089
Tl11 0.00146 0.00175 0.00022
Tl12 0.00181 -0.00487 -0.00093
Tl13 0.00032 0.00072 -0.00003
Tl14 -0.00007 -0.00075 0.00094
Tl15 0.00065 -0.00299 -0.00099
Tl16 -0.00326 0.02580 -0.00091

Tl16 moved by 0.00006 0.00004 0.01500; energy -267913.693706
Cl1 -0.00047 -0.00116 -0.00047
Cl2 -0.00073 -0.00022 -0.00253
Cl3 0.00053 0.00076 0.00095
Cl4 0.00043 0.00016 -0.00146
Sc1 -0.00071 -0.00094 -0.00004
Sc2 0.00110 0.00096 0.00645
Fe1 -0.00072 -0.00048 0.00719
Fe2 -0.00039 -0.00040 -0.00090
Br1 0.00141 -0.00044 0.00051
Br2 0.00051 -0.00014 -0.00143
Br3 -0.00190 -0.00025 0.00182
Br4 0.00017 0.00043 -0.00075
Br5 -0.00002 0.00086 -0.00084
Br6 0.00116 -0.00097 -0.00107
Br7 -0.00022 0.00110 -0.00228
Br8 -0.00008 0.00003 -0.00068
Br9 -0.00061 0.00260 0.00400
Br10 0.00033 -0.00024 0.00117
Br11 -0.00025 -0.00013 0.00064
Br12 0.00044 -0.00191 0.00405
Br13 0.00093 -0.00098 -0.00216
Br14 -0.00041 0.00029 -0.00019
Br15 -0.00057 -0.00013 0.00115
Br16 0.00023 0.00002 0.00141
Br17 0.00043 0.00073 -0.00050
Br18 -0.00042 -0.00049 -0.00256
Br19 -0.00103 -0.00144 0.00080
Br20 0.00042 0.00097 0.00067
Br21 -0.00002 -0.00095 0.00274
Br22 0.00039 -0.00036 0.00388
Br23 0.00005 -0.00013 -0.00334
Br24 -0.00002 0.00048 -0.00226
Tl1 -0.00023 -0.00176 0.00179
Tl2 -0.00022 0.00236 0.00315
Tl3 -0.00001 -0.00142 0.00246
Tl4 0.00048 0.00093 0.00115
Tl5 -0.00008 0.00162 -0.00075
Tl6 0.00035 -0.00127 -0.00164
Tl7 -0.00001 0.00199 -0.00008
Tl8 0.00004 -0.00158 0.00016
Tl9 0.00024 -0.00039 0.00209
Tl10 -0.00048 0.00049 0.00306
Tl11 -0.00024 0.00012 -0.00439
Tl12 0.00029 -0.00078 -0.00380
Tl13 0.00018 0.00001 0.00252
Tl14 -0.00001 -0.00034 0.00228
Tl15 -0.00053 0.00057 -0.00240
Tl16 0.00027 0.00183 -0.01960

Tl16 moved by -0.00006 -0.00004 -0.01500; energy -267913.693698
Cl1 0.00016 0.00167 0.00152
Cl2 0.00181 -0.00094 0.00193
Cl3 0.00048 0.00046 -0.00012
Cl4 -0.00096 -0.00149 0.00367
Sc1 -0.00075 -0.00035 0.00022
Sc2 -0.00077 -0.00007 -0.01370
Fe1 0.00093 -0.00009 -0.00861
Fe2 -0.00042 -0.00065 -0.00021
Br1 -0.00077 0.00019 0.00002
Br2 -0.00010 0.00057 -0.00030
Br3 0.00061 -0.00067 -0.00039
Br4 -0.00013 0.00010 0.00008
Br5 0.00007 -0.00014 0.00052
Br6 0.00018 0.00191 0.00325
Br7 0.00048 -0.00154 0.00109
Br8 -0.00026 0.00107 0.00031
Br9 0.00027 -0.00318 -0.00352
Br10 -0.00026 -0.00054 0.00007
Br11 0.00020 -0.00001 -0.00048
Br12 -0.00048 0.00364 -0.00284
Br13 -0.00126 0.00006 0.00146
Br14 0.00001 0.00021 0.00039
Br15 -0.00037 0.00067 -0.00010
Br16 0.00015 0.00022 0.00037
Br17 0.00085 0.00008 0.00021
Br18 0.00066 0.00086 0.00160
Br19 -0.00032 -0.00082 0.00086
Br20 0.00017 -0.00001 -0.00057
Br21 -0.00015 -0.00093 -0.00139
Br22 -0.00032 -0.00056 -0.00362
Br23 0.00018 -0.00017 0.00174
Br24 0.00004 0.00040 0.00089
Tl1 0.00073 0.00119 -0.00118
Tl2 0.00000 -0.00230 -0.00230
Tl3 0.00005 0.00309 -0.00250
Tl4 -0.00032 -0.00178 -0.00103
Tl5 -0.00035 -0.00199 -0.00014
Tl6 -0.00023 0.00279 -0.00061
Tl7 0.00025 -0.00237 0.00054
Tl8 0.00056 0.00221 0.00018
Tl9 0.00031 -0.00029 -0.00066
Tl10 -0.00043 0.00016 -0.00151
Tl11 0.00011 -0.00028 0.00507
Tl12 0.00025 -0.00044 0.00255
Tl13 0.00033 0.00023 -0.00265
Tl14 -0.00002 -0.00031 -0.00050
Tl15 -0.00029 0.00054 0.00021
Tl16 -0.00086 -0.00041 0.02021
```

The force constants are Φ(iα, jβ) = −ΔF(jβ)/Δu(iα), with the forces at rest taken off. In the first cell the force on Cl1 changes by -0.05560 eV/Å along its shift, so its spring that way is 0.05560/0.015 = 3.707 eV/Å² from this one sense. The two senses are averaged, and symmetry supplies the other atoms.

An exact Φ is symmetric, and each row sums to zero over the atoms, since moving the whole crystal costs nothing. The raw one is asymmetric by 8e-05 eV/Å² in root mean square and 0.0023 at most, and its sums miss zero by up to 0.00027. Both faults were taken out. That repair, weighted by the masses and applied to a mode's eigenvector, measures the mode's noise, which is taken as no less than the root-mean-square asymmetry divided by the mode's mean mass, weighted by the squared displacements. For the lowest mode its size is 1.33e-06 eV/Å²/amu, which is worth 521.47 × √1.33e-06 = 0.6 cm⁻¹. A mode whose frequency is under its own noise can't be told from zero.

Each site's own block of Φ gives the springs that hold it when all other atoms stand still, and the frequencies at which it would rattle alone:

| Site | Atoms | Principal springs (eV/Å²) | Lone frequencies (cm⁻¹) |
| --- | --- | --- | --- |
| Cl1 | 1 | 1.59 2.30 6.47 | 110 133 223 |
| Cl2 | 1 | 1.56 1.91 6.34 | 110 121 221 |
| Cl3 | 1 | 1.76 2.31 5.99 | 116 133 214 |
| Cl4 | 1 | 1.54 2.43 5.86 | 109 137 212 |
| Sc1 | 1 | 7.04 7.81 8.89 | 206 217 232 |
| Sc2 | 1 | 7.32 8.60 10.09 | 210 228 247 |
| Fe1 | 1 | 5.88 6.91 7.63 | 169 183 193 |
| Fe2 | 1 | 5.66 7.34 8.33 | 166 189 201 |
| Br1 | 1 | 2.20 2.71 5.34 | 87 96 135 |
| Br2 | 1 | 1.81 2.67 6.30 | 79 95 146 |
| Br3 | 1 | 1.98 2.89 5.52 | 82 99 137 |
| Br4 | 1 | 2.01 2.37 5.91 | 83 90 142 |
| Br5 | 1 | 1.22 2.31 4.84 | 64 89 128 |
| Br6 | 1 | 1.28 1.91 5.27 | 66 81 134 |
| Br7 | 1 | 1.42 1.97 4.73 | 69 82 127 |
| Br8 | 1 | 1.58 2.49 4.07 | 73 92 118 |
| Br9 | 1 | 1.53 2.50 4.24 | 72 92 120 |
| Br10 | 1 | 1.49 1.92 4.42 | 71 81 123 |
| Br11 | 1 | 1.29 1.80 5.29 | 66 78 134 |
| Br12 | 1 | 1.28 2.35 4.83 | 66 89 128 |
| Br13 | 1 | 1.77 2.35 5.11 | 78 89 132 |
| Br14 | 1 | 2.12 2.77 5.17 | 85 97 133 |
| Br15 | 1 | 1.99 2.96 4.76 | 82 100 127 |
| Br16 | 1 | 1.58 1.97 5.74 | 73 82 140 |
| Br17 | 1 | 1.92 2.82 5.57 | 81 98 138 |
| Br18 | 1 | 1.98 2.85 4.65 | 82 98 126 |
| Br19 | 1 | 2.05 2.64 5.05 | 83 95 131 |
| Br20 | 1 | 1.79 2.64 5.20 | 78 95 133 |
| Br21 | 1 | 0.68 2.50 3.30 | 48 92 106 |
| Br22 | 1 | 0.45 1.81 2.28 | 39 79 88 |
| Br23 | 1 | 0.98 2.29 3.27 | 58 88 106 |
| Br24 | 1 | 0.43 1.74 2.37 | 38 77 90 |
| Tl1 | 1 | 1.03 1.64 1.90 | 37 47 50 |
| Tl2 | 1 | 0.86 1.50 2.11 | 34 45 53 |
| Tl3 | 1 | 0.92 1.44 2.30 | 35 44 55 |
| Tl4 | 1 | 1.21 1.69 2.00 | 40 47 52 |
| Tl5 | 1 | 1.16 1.61 2.09 | 39 46 53 |
| Tl6 | 1 | 0.79 1.43 2.18 | 33 44 54 |
| Tl7 | 1 | 0.89 1.47 2.24 | 34 44 55 |
| Tl8 | 1 | 1.14 1.66 2.12 | 39 47 53 |
| Tl9 | 1 | 1.06 1.42 1.47 | 38 44 44 |
| Tl10 | 1 | 1.01 1.34 1.57 | 37 42 46 |
| Tl11 | 1 | 0.85 1.17 1.51 | 34 39 45 |
| Tl12 | 1 | 1.15 1.39 1.46 | 39 43 44 |
| Tl13 | 1 | 0.91 1.64 2.10 | 35 47 53 |
| Tl14 | 1 | 0.60 1.38 1.55 | 28 43 45 |
| Tl15 | 1 | 0.83 1.67 2.16 | 33 47 54 |
| Tl16 | 1 | 0.51 1.32 1.76 | 26 42 48 |

#### The modes

Dividing Φ by the square roots of the two masses gives the dynamical matrix, whose eigenvalues are the squared frequencies. Three are the crystal's rigid translations, which leaves 141 optical modes. The matrix was first split by the point group's representations, so that each mode has a label however close two frequencies lie. By symmetry the optical modes are 141A, allowed in both Raman and infrared spectra.

For the highest mode the eigenvalue is 0.3305 eV/Å²/amu, and 521.47 × √0.3305 = 299.8 cm⁻¹. These are transverse frequencies, without the field of a long polar wave. The number of atoms that take part is the inverse of the sum of the squares of their shares of the kinetic energy.

| Mode | cm⁻¹ | THz | Symmetry | Allowed in | Atoms taking part | Kinetic energy and motion |
| --- | --- | --- | --- | --- | --- | --- |
| 1 | 16.1 | 0.48 | A | Raman and infrared | 5.6 | Tl 83%, Br 15% |
| 2 | 17.3 | 0.52 | A | Raman and infrared | 13.0 | Tl 78%, Br 19% |
| 3 | 18.5 | 0.55 | A | Raman and infrared | 7.4 | Tl 78%, Br 19% |
| 4 | 18.9 | 0.57 | A | Raman and infrared | 23.1 | Tl 57%, Br 35% |
| 5 | 20.0 | 0.60 | A | Raman and infrared | 14.7 | Tl 71%, Br 25% |
| 6 | 21.6 | 0.65 | A | Raman and infrared | 10.4 | Tl 81%, Br 17% |
| 7 | 22.7 | 0.68 | A | Raman and infrared | 18.6 | Tl 66%, Br 29% |
| 8 | 24.0 | 0.72 | A | Raman and infrared | 15.8 | Tl 66%, Br 32% |
| 9 | 24.7 | 0.74 | A | Raman and infrared | 13.1 | Tl 74%, Br 23% |
| 10 | 25.3 | 0.76 | A | Raman and infrared | 20.3 | Tl 67%, Br 30% |
| 11 | 25.7 | 0.77 | A | Raman and infrared | 14.8 | Tl 79%, Br 20% |
| 12 | 26.5 | 0.79 | A | Raman and infrared | 16.0 | Tl 79%, Br 19% |
| 13 | 26.8 | 0.80 | A | Raman and infrared | 14.4 | Tl 73%, Br 23% |
| 14 | 27.4 | 0.82 | A | Raman and infrared | 18.4 | Tl 79%, Br 19% |
| 15 | 28.8 | 0.86 | A | Raman and infrared | 18.0 | Tl 74%, Br 21% |
| 16 | 29.1 | 0.87 | A | Raman and infrared | 13.6 | Tl 83% |
| 17 | 29.6 | 0.89 | A | Raman and infrared | 19.3 | Tl 78%, Br 20% |
| 18 | 30.2 | 0.91 | A | Raman and infrared | 12.9 | Tl 89% |
| 19 | 30.6 | 0.92 | A | Raman and infrared | 11.6 | Tl 88% |
| 20 | 31.1 | 0.93 | A | Raman and infrared | 13.5 | Tl 83%, Br 15% |
| 21 | 31.4 | 0.94 | A | Raman and infrared | 13.6 | Tl 88% |
| 22 | 32.1 | 0.96 | A | Raman and infrared | 8.6 | Tl 89% |
| 23 | 32.5 | 0.97 | A | Raman and infrared | 13.6 | Tl 86% |
| 24 | 33.0 | 0.99 | A | Raman and infrared | 13.0 | Tl 92% |
| 25 | 33.1 | 0.99 | A | Raman and infrared | 6.5 | Tl 90% |
| 26 | 33.9 | 1.02 | A | Raman and infrared | 13.2 | Tl 91% |
| 27 | 34.6 | 1.04 | A | Raman and infrared | 15.3 | Tl 85% |
| 28 | 34.7 | 1.04 | A | Raman and infrared | 15.1 | Tl 86% |
| 29 | 35.7 | 1.07 | A | Raman and infrared | 8.2 | Tl 89% |
| 30 | 36.3 | 1.09 | A | Raman and infrared | 14.4 | Tl 85% |
| 31 | 36.7 | 1.10 | A | Raman and infrared | 11.0 | Tl 78%, Br 20% |
| 32 | 37.7 | 1.13 | A | Raman and infrared | 17.5 | Tl 77%, Br 22% |
| 33 | 37.9 | 1.14 | A | Raman and infrared | 17.4 | Tl 78%, Br 22% |
| 34 | 39.5 | 1.18 | A | Raman and infrared | 14.2 | Tl 70%, Br 27% |
| 35 | 39.9 | 1.19 | A | Raman and infrared | 12.7 | Tl 85% |
| 36 | 41.0 | 1.23 | A | Raman and infrared | 13.9 | Tl 64%, Br 35% |
| 37 | 42.0 | 1.26 | A | Raman and infrared | 13.7 | Tl 81%, Br 18% |
| 38 | 42.5 | 1.28 | A | Raman and infrared | 14.1 | Tl 82%, Br 17% |
| 39 | 42.8 | 1.28 | A | Raman and infrared | 11.6 | Tl 83% |
| 40 | 43.0 | 1.29 | A | Raman and infrared | 18.0 | Tl 67%, Br 32% |
| 41 | 43.2 | 1.29 | A | Raman and infrared | 14.1 | Tl 80%, Br 18% |
| 42 | 46.2 | 1.38 | A | Raman and infrared | 21.9 | Tl 55%, Br 43% |
| 43 | 47.0 | 1.41 | A | Raman and infrared | 25.0 | Tl 48%, Br 47% |
| 44 | 47.6 | 1.43 | A | Raman and infrared | 20.0 | Br 50%, Tl 46% |
| 45 | 47.9 | 1.44 | A | Raman and infrared | 20.3 | Tl 62%, Br 36% |
| 46 | 48.4 | 1.45 | A | Raman and infrared | 14.8 | Tl 58%, Br 39% |
| 47 | 49.7 | 1.49 | A | Raman and infrared | 17.5 | Br 51%, Tl 43% |
| 48 | 50.3 | 1.51 | A | Raman and infrared | 20.5 | Tl 68%, Br 30% |
| 49 | 50.8 | 1.52 | A | Raman and infrared | 20.3 | Tl 58%, Br 37% |
| 50 | 51.3 | 1.54 | A | Raman and infrared | 25.5 | Br 51%, Tl 44% |
| 51 | 52.3 | 1.57 | A | Raman and infrared | 26.4 | Br 53%, Tl 43% |
| 52 | 53.0 | 1.59 | A | Raman and infrared | 24.0 | Br 52%, Tl 43% |
| 53 | 53.3 | 1.60 | A | Raman and infrared | 26.2 | Br 52%, Tl 45% |
| 54 | 54.3 | 1.63 | A | Raman and infrared | 25.7 | Br 55%, Tl 41% |
| 55 | 55.9 | 1.68 | A | Raman and infrared | 26.3 | Br 56%, Tl 39% |
| 56 | 56.1 | 1.68 | A | Raman and infrared | 24.8 | Br 54%, Tl 41% |
| 57 | 57.1 | 1.71 | A | Raman and infrared | 27.3 | Br 57%, Tl 34% |
| 58 | 57.6 | 1.73 | A | Raman and infrared | 19.5 | Br 63%, Tl 33% |
| 59 | 58.8 | 1.76 | A | Raman and infrared | 22.4 | Br 48%, Tl 45% |
| 60 | 59.6 | 1.79 | A | Raman and infrared | 24.4 | Br 52%, Tl 44% |
| 61 | 61.4 | 1.84 | A | Raman and infrared | 19.2 | Br 73%, Tl 22% |
| 62 | 62.3 | 1.87 | A | Raman and infrared | 30.9 | Br 64%, Tl 29% |
| 63 | 63.2 | 1.89 | A | Raman and infrared | 26.6 | Br 57%, Tl 41% |
| 64 | 64.1 | 1.92 | A | Raman and infrared | 23.3 | Br 73%, Tl 22% |
| 65 | 64.5 | 1.93 | A | Raman and infrared | 23.4 | Br 68%, Tl 25% |
| 66 | 65.3 | 1.96 | A | Raman and infrared | 13.8 | Br 78%, Tl 20% |
| 67 | 66.7 | 2.00 | A | Raman and infrared | 13.7 | Br 81% |
| 68 | 67.4 | 2.02 | A | Raman and infrared | 22.0 | Br 73%, Tl 21% |
| 69 | 68.8 | 2.06 | A | Raman and infrared | 15.9 | Br 75% |
| 70 | 70.2 | 2.11 | A | Raman and infrared | 15.9 | Br 71%, Tl 20% |
| 71 | 70.4 | 2.11 | A | Raman and infrared | 20.4 | Br 67%, Tl 15% |
| 72 | 71.4 | 2.14 | A | Raman and infrared | 16.9 | Br 73%, Tl 19% |
| 73 | 74.6 | 2.24 | A | Raman and infrared | 20.9 | Br 75% |
| 74 | 76.1 | 2.28 | A | Raman and infrared | 19.5 | Br 78% |
| 75 | 77.5 | 2.32 | A | Raman and infrared | 9.2 | Br 80% |
| 76 | 78.2 | 2.34 | A | Raman and infrared | 17.7 | Br 78% |
| 77 | 78.5 | 2.35 | A | Raman and infrared | 17.2 | Br 85% |
| 78 | 78.9 | 2.37 | A | Raman and infrared | 12.3 | Br 80% |
| 79 | 79.9 | 2.40 | A | Raman and infrared | 16.5 | Br 75% |
| 80 | 80.8 | 2.42 | A | Raman and infrared | 11.7 | Br 76% |
| 81 | 81.8 | 2.45 | A | Raman and infrared | 10.6 | Br 85% |
| 82 | 83.6 | 2.51 | A | Raman and infrared | 8.7 | Br 89% |
| 83 | 85.5 | 2.56 | A | Raman and infrared | 10.3 | Br 89% |
| 84 | 87.0 | 2.61 | A | Raman and infrared | 11.9 | Br 84% |
| 85 | 88.7 | 2.66 | A | Raman and infrared | 8.7 | Br 83% |
| 86 | 89.1 | 2.67 | A | Raman and infrared | 8.2 | Br 93% |
| 87 | 89.8 | 2.69 | A | Raman and infrared | 9.9 | Br 85% |
| 88 | 92.5 | 2.77 | A | Raman and infrared | 8.7 | Br 92% |
| 89 | 93.7 | 2.81 | A | Raman and infrared | 11.2 | Br 89% |
| 90 | 94.7 | 2.84 | A | Raman and infrared | 7.1 | Br 88% |
| 91 | 96.3 | 2.89 | A | Raman and infrared | 9.0 | Br 81% |
| 92 | 97.1 | 2.91 | A | Raman and infrared | 5.7 | Br 76%, Cl 17% |
| 93 | 98.9 | 2.96 | A | Raman and infrared | 8.1 | Br 95% |
| 94 | 100.3 | 3.01 | A | Raman and infrared | 10.1 | Br 90% |
| 95 | 101.7 | 3.05 | A | Raman and infrared | 10.6 | Br 92% |
| 96 | 104.3 | 3.13 | A | Raman and infrared | 13.9 | Br 91% |
| 97 | 105.7 | 3.17 | A | Raman and infrared | 10.7 | Br 91% |
| 98 | 106.5 | 3.19 | A | Raman and infrared | 9.1 | Br 90% |
| 99 | 108.6 | 3.26 | A | Raman and infrared | 12.1 | Br 95% |
| 100 | 109.5 | 3.28 | A | Raman and infrared | 10.2 | Br 92% |
| 101 | 110.0 | 3.30 | A | Raman and infrared | 16.6 | Br 88% |
| 102 | 110.7 | 3.32 | A | Raman and infrared | 8.2 | Br 84% |
| 103 | 111.0 | 3.33 | A | Raman and infrared | 12.2 | Br 79%, Cl 16% |
| 104 | 112.7 | 3.38 | A | Raman and infrared | 11.1 | Br 92% |
| 105 | 114.1 | 3.42 | A | Raman and infrared | 17.5 | Br 82% |
| 106 | 115.9 | 3.47 | A | Raman and infrared | 14.4 | Br 80% |
| 107 | 116.6 | 3.49 | A | Raman and infrared | 13.6 | Br 89% |
| 108 | 117.6 | 3.53 | A | Raman and infrared | 13.4 | Br 88% |
| 109 | 118.3 | 3.55 | A | Raman and infrared | 8.1 | Br 88% |
| 110 | 120.7 | 3.62 | A | Raman and infrared | 10.9 | Br 90% |
| 111 | 122.1 | 3.66 | A | Raman and infrared | 13.6 | Br 83% |
| 112 | 123.3 | 3.70 | A | Raman and infrared | 14.0 | Br 88% |
| 113 | 124.3 | 3.73 | A | Raman and infrared | 6.7 | Cl 48%, Br 45% |
| 114 | 127.5 | 3.82 | A | Raman and infrared | 7.8 | Br 83% |
| 115 | 128.7 | 3.86 | A | Raman and infrared | 10.7 | Br 78%, Cl 19% |
| 116 | 130.2 | 3.90 | A | Raman and infrared | 8.0 | Br 85% |
| 117 | 131.0 | 3.93 | A | Raman and infrared | 11.5 | Br 67%, Cl 24% |
| 118 | 131.9 | 3.95 | A | Raman and infrared | 15.0 | Br 68%, Cl 26% |
| 119 | 136.0 | 4.08 | A | Raman and infrared | 8.0 | Br 78%, Cl 17% |
| 120 | 136.7 | 4.10 | A | Raman and infrared | 6.5 | Br 57%, Cl 34% |
| 121 | 144.4 | 4.33 | A | Raman and infrared | 4.7 | Cl 68%, Br 25% |
| 122 | 147.2 | 4.41 | A | Raman and infrared | 2.1 | Cl 70%, Br 27% |
| 123 | 148.2 | 4.44 | A | Raman and infrared | 2.7 | Cl 72%, Br 21% |
| 124 | 154.1 | 4.62 | A | Raman and infrared | 2.4 | Cl 82%, Br 16% |
| 125 | 167.8 | 5.03 | A | Raman and infrared | 7.2 | Br 91% |
| 126 | 168.6 | 5.06 | A | Raman and infrared | 5.2 | Cl 51%, Br 29%, Sc 20% |
| 127 | 173.3 | 5.20 | A | Raman and infrared | 5.7 | Br 98% |
| 128 | 180.9 | 5.42 | A | Raman and infrared | 5.4 | Br 56%, Fe 29% |
| 129 | 182.2 | 5.46 | A | Raman and infrared | 2.5 | Fe 71%, Br 26% |
| 130 | 187.0 | 5.61 | A | Raman and infrared | 2.2 | Fe 76%, Br 23% |
| 131 | 202.9 | 6.08 | A | Raman and infrared | 1.7 | Fe 77%, Br 22% |
| 132 | 211.7 | 6.35 | A | Raman and infrared | 2.1 | Fe 70%, Br 23% |
| 133 | 215.9 | 6.47 | A | Raman and infrared | 2.9 | Fe 60%, Br 23%, Sc 15% |
| 134 | 223.8 | 6.71 | A | Raman and infrared | 4.5 | Sc 61%, Br 19% |
| 135 | 228.9 | 6.86 | A | Raman and infrared | 3.1 | Sc 79%, Br 16% |
| 136 | 237.2 | 7.11 | A | Raman and infrared | 1.6 | Sc 81%, Br 18% |
| 137 | 240.2 | 7.20 | A | Raman and infrared | 3.3 | Cl 76%, Sc 16% |
| 138 | 254.5 | 7.63 | A | Raman and infrared | 3.6 | Sc 48%, Cl 23%, Fe 17% |
| 139 | 264.5 | 7.93 | A | Raman and infrared | 4.0 | Cl 33%, Sc 30%, Fe 28%; stretches Fe–Cl |
| 140 | 282.0 | 8.45 | A | Raman and infrared | 2.4 | Sc 50%, Cl 49%; stretches Sc–Cl |
| 141 | 299.8 | 8.99 | A | Raman and infrared | 2.3 | Sc 62%, Cl 36%; stretches Sc–Cl |

The eigenvectors of the lowest and highest modes follow, weighted by mass and of unit length, with one partner of any degenerate set:

| Atom | 16 cm⁻¹ (A) | 17 cm⁻¹ (A) | 18 cm⁻¹ (A) | 282 cm⁻¹ (A) | 300 cm⁻¹ (A) |
| --- | --- | --- | --- | --- | --- |
| Cl1 | -0.019 -0.035 -0.023 | 0.072 0.002 0.009 | -0.009 0.048 -0.017 | 0.152 0.145 -0.180 | -0.238 -0.186 0.272 |
| Cl2 | -0.023 -0.014 -0.014 | 0.031 0.003 0.015 | 0.041 0.068 -0.017 | 0.525 -0.132 0.349 | 0.146 -0.054 0.112 |
| Cl3 | -0.020 -0.017 -0.032 | -0.058 -0.023 0.015 | 0.017 -0.027 0.022 | 0.023 -0.010 -0.023 | 0.013 -0.001 -0.017 |
| Cl4 | -0.026 -0.009 -0.005 | 0.024 0.018 -0.010 | 0.054 0.023 0.014 | -0.002 0.010 0.016 | -0.225 -0.212 0.241 |
| Sc1 | -0.066 -0.021 0.004 | 0.060 0.009 0.008 | -0.025 0.027 0.003 | -0.011 0.017 -0.051 | 0.004 -0.066 -0.065 |
| Sc2 | -0.028 -0.021 -0.013 | 0.053 0.015 0.002 | 0.025 0.037 -0.005 | -0.664 -0.051 -0.222 | 0.204 0.454 -0.603 |
| Fe1 | 0.045 0.023 0.014 | -0.069 -0.019 0.014 | 0.073 -0.022 -0.003 | -0.002 0.003 0.033 | -0.002 0.029 0.062 |
| Fe2 | -0.001 0.009 -0.022 | -0.080 -0.025 0.009 | 0.000 -0.040 0.003 | -0.016 0.007 0.030 | -0.007 -0.015 0.034 |
| Br1 | 0.082 0.014 0.067 | -0.084 0.001 0.011 | 0.038 -0.047 -0.053 | 0.003 -0.001 -0.006 | 0.012 -0.007 -0.016 |
| Br2 | -0.067 -0.039 0.017 | 0.092 -0.005 0.008 | -0.066 0.035 -0.013 | -0.006 -0.003 0.011 | -0.003 0.006 0.011 |
| Br3 | 0.082 0.033 -0.006 | -0.082 -0.006 0.002 | 0.019 0.023 0.018 | -0.004 -0.002 -0.011 | -0.012 -0.009 -0.020 |
| Br4 | -0.080 -0.006 0.014 | 0.089 -0.006 -0.013 | -0.057 0.039 0.040 | 0.007 -0.010 0.008 | 0.003 0.016 0.009 |
| Br5 | -0.099 -0.018 -0.013 | 0.084 0.002 0.020 | -0.015 0.039 0.003 | -0.001 0.006 0.013 | -0.004 0.023 0.022 |
| Br6 | -0.032 -0.033 -0.008 | 0.010 0.007 -0.011 | 0.004 0.059 -0.020 | -0.012 0.046 0.040 | -0.006 -0.002 0.020 |
| Br7 | 0.020 0.012 0.014 | -0.077 -0.034 -0.009 | 0.094 -0.034 -0.034 | -0.005 -0.001 -0.011 | -0.005 -0.003 -0.011 |
| Br8 | -0.008 0.009 -0.015 | -0.125 -0.015 0.027 | -0.002 -0.029 0.020 | -0.001 0.003 -0.004 | -0.002 0.011 -0.012 |
| Br9 | 0.060 0.020 0.005 | -0.102 -0.008 0.033 | 0.107 -0.014 0.001 | 0.000 0.004 -0.009 | 0.000 0.000 -0.012 |
| Br10 | -0.004 0.011 -0.013 | -0.031 -0.015 -0.004 | 0.057 -0.037 -0.022 | -0.002 0.003 -0.005 | -0.002 0.013 -0.014 |
| Br11 | -0.062 -0.026 0.004 | 0.074 0.018 -0.011 | -0.035 0.051 -0.012 | -0.002 -0.003 0.007 | 0.000 0.030 0.018 |
| Br12 | -0.071 -0.039 -0.006 | 0.072 0.001 0.022 | 0.056 0.043 0.010 | 0.006 -0.009 -0.004 | 0.004 -0.006 0.010 |
| Br13 | 0.037 0.015 0.002 | -0.080 -0.025 0.017 | 0.131 -0.010 0.053 | 0.005 -0.001 -0.009 | 0.011 -0.007 -0.019 |
| Br14 | 0.028 0.025 0.004 | -0.115 0.001 -0.041 | -0.037 -0.019 -0.078 | 0.004 -0.001 -0.004 | 0.002 0.002 -0.005 |
| Br15 | -0.040 0.020 -0.001 | -0.089 -0.021 0.002 | 0.030 -0.066 -0.006 | -0.003 -0.003 -0.008 | -0.003 0.001 -0.007 |
| Br16 | -0.101 -0.046 0.024 | 0.059 -0.008 0.025 | -0.022 0.076 0.011 | 0.010 -0.004 0.007 | 0.003 0.007 0.013 |
| Br17 | 0.039 -0.017 -0.039 | -0.110 -0.035 0.022 | -0.045 -0.039 0.027 | -0.002 -0.001 -0.003 | -0.001 0.002 -0.006 |
| Br18 | 0.034 0.040 0.019 | -0.082 -0.029 0.022 | 0.135 -0.045 -0.021 | -0.002 0.001 -0.012 | -0.008 -0.010 -0.023 |
| Br19 | -0.029 -0.016 -0.032 | 0.108 0.007 -0.068 | 0.004 0.016 0.009 | 0.018 -0.007 0.025 | 0.056 -0.027 0.038 |
| Br20 | -0.105 -0.026 -0.006 | 0.054 0.028 0.003 | -0.005 0.016 0.010 | -0.005 -0.005 0.008 | 0.000 0.005 0.007 |
| Br21 | 0.143 0.068 0.012 | 0.110 0.055 -0.013 | -0.030 -0.009 -0.011 | 0.002 0.003 -0.003 | 0.000 0.013 -0.012 |
| Br22 | -0.150 -0.014 -0.013 | -0.094 0.025 0.018 | 0.117 -0.016 -0.008 | 0.000 -0.001 -0.002 | -0.001 -0.016 0.001 |
| Br23 | -0.039 -0.034 -0.007 | -0.023 -0.017 -0.012 | -0.137 -0.043 -0.012 | 0.002 -0.002 0.001 | 0.004 -0.007 0.013 |
| Br24 | -0.016 0.006 0.000 | -0.023 -0.011 0.024 | 0.171 0.026 0.006 | 0.007 0.007 0.005 | 0.004 0.013 -0.003 |
| Tl1 | -0.183 -0.002 0.013 | 0.127 0.008 0.042 | -0.034 0.068 0.079 | 0.001 0.008 -0.006 | 0.000 -0.016 -0.013 |
| Tl2 | -0.135 -0.077 -0.008 | 0.334 0.041 -0.084 | -0.046 0.050 -0.034 | 0.010 0.005 -0.010 | -0.006 -0.009 -0.029 |
| Tl3 | 0.217 0.016 0.031 | -0.265 -0.050 -0.052 | -0.057 -0.072 -0.020 | 0.000 0.000 0.004 | 0.000 0.001 0.006 |
| Tl4 | -0.028 0.073 -0.014 | -0.185 -0.017 0.052 | 0.066 -0.087 -0.013 | 0.000 -0.001 0.004 | 0.000 -0.003 0.007 |
| Tl5 | 0.086 0.044 0.033 | -0.171 -0.001 0.076 | 0.231 -0.149 -0.008 | 0.000 -0.001 0.005 | 0.001 0.001 0.009 |
| Tl6 | 0.171 0.094 0.013 | -0.372 -0.078 -0.102 | -0.218 -0.106 -0.054 | 0.000 0.000 0.005 | 0.000 -0.003 0.010 |
| Tl7 | -0.147 -0.019 0.065 | 0.290 0.040 -0.037 | -0.129 0.076 -0.009 | -0.007 -0.007 -0.003 | 0.007 -0.022 -0.012 |
| Tl8 | -0.101 -0.020 -0.090 | 0.114 0.046 0.004 | 0.090 0.014 0.021 | 0.019 0.003 -0.018 | -0.004 0.012 -0.025 |
| Tl9 | -0.117 -0.005 0.027 | -0.049 -0.017 -0.074 | -0.342 0.101 0.012 | 0.001 -0.001 -0.002 | 0.000 -0.002 -0.001 |
| Tl10 | -0.029 0.014 -0.007 | -0.070 -0.015 0.037 | 0.261 0.086 -0.020 | -0.015 -0.010 0.002 | 0.006 -0.008 0.016 |
| Tl11 | 0.412 -0.045 -0.017 | 0.243 0.040 -0.093 | -0.001 -0.007 0.031 | 0.006 -0.003 0.008 | -0.006 -0.001 0.013 |
| Tl12 | -0.163 -0.087 -0.027 | -0.044 -0.020 0.054 | 0.095 0.028 -0.016 | -0.002 0.002 0.005 | 0.000 0.002 0.000 |
| Tl13 | -0.034 -0.031 -0.005 | -0.036 -0.031 -0.004 | 0.187 0.038 0.052 | 0.012 -0.002 -0.002 | -0.002 0.022 0.009 |
| Tl14 | -0.117 -0.027 -0.031 | -0.094 -0.021 0.065 | -0.553 -0.085 0.000 | 0.000 0.000 0.000 | 0.000 -0.005 0.001 |
| Tl15 | -0.131 -0.002 0.007 | 0.072 0.061 -0.028 | 0.065 0.007 0.049 | 0.001 0.001 0.002 | 0.000 -0.008 0.003 |
| Tl16 | 0.594 0.133 0.035 | 0.331 0.084 0.068 | -0.017 -0.014 -0.017 | -0.004 -0.003 0.011 | 0.004 0.009 0.014 |

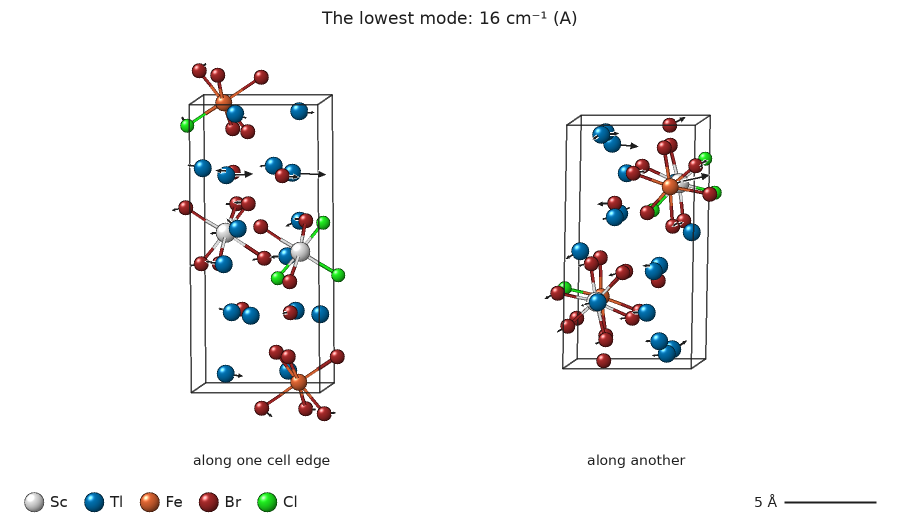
The lowest mode of ordering F1-833 (P1), at 16 cm⁻¹ (A). Its kinetic energy and motion: Tl 83%, Br 15%. The arrows give the atoms' displacements, much enlarged and seen along two edges of the cell. Those under 15% of the largest are left out.

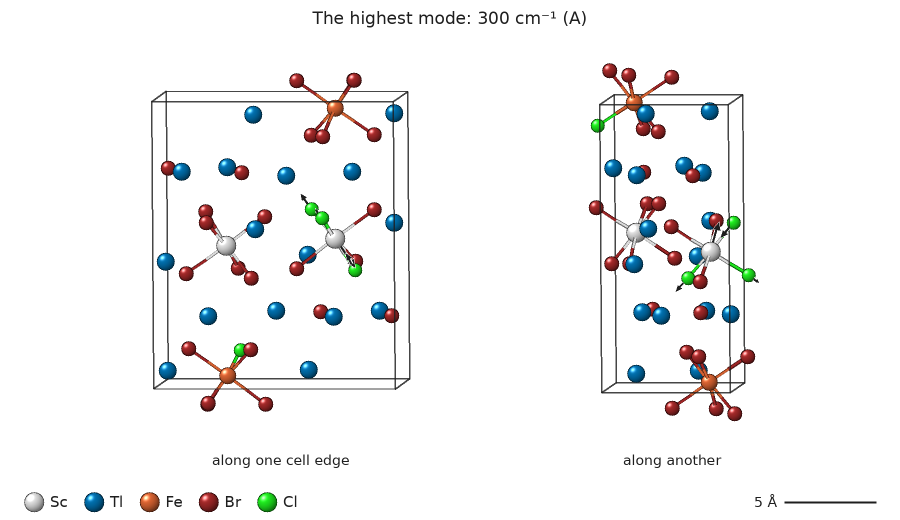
The highest mode of ordering F1-833 (P1), at 300 cm⁻¹ (A). Its kinetic energy and motion: Sc 62%, Cl 36%; stretches Sc–Cl. The arrows give the atoms' displacements, much enlarged and seen along two edges of the cell. Those under 15% of the largest are left out.

#### Convergence and error bars

To test the settings, a mode was frozen in, by 0.03 Å for the atom that moves most, in both senses. The table has its normal coordinate Q in Å √amu, and the returned forces projected on it, in eV/(Å √amu). The frequency is 521.47 times the root of (F₋ − F₊)/2Q.

| Mode | k-mesh | Cutoff (eV) | Q | F₊ | F₋ | cm⁻¹ |
| --- | --- | --- | --- | --- | --- | --- |
| 58 cm⁻¹ (A) | 4×2×2 | 500 | 0.67176 | -0.008245 | 0.008180 | 57.66 |
| 58 cm⁻¹ (A) | 6×4×3 | 500 | 0.67176 | -0.008246 | 0.008179 | 57.66 |
| 58 cm⁻¹ (A) | 4×2×2 | 650 | 0.67176 | -0.008250 | 0.008181 | 57.67 |
| 300 cm⁻¹ (A) | 4×2×2 | 500 | 0.25730 | -0.085248 | 0.085865 | 300.70 |
| 300 cm⁻¹ (A) | 6×4×3 | 500 | 0.25730 | -0.085247 | 0.085866 | 300.70 |
| 300 cm⁻¹ (A) | 4×2×2 | 650 | 0.25730 | -0.085258 | 0.085921 | 300.76 |

So the mode at 58 cm⁻¹ (A) moves by 0.00 for the finer mesh, 0.01 for the higher cutoff, 0.02 for freezing the mode in place of single atoms and 0.01 for the noise in the force constants, which add in quadrature to ±0.1 cm⁻¹.

So the mode at 300 cm⁻¹ (A) moves by 0.00 for the finer mesh, 0.06 for the higher cutoff, 0.91 for freezing the mode in place of single atoms and 0.02 for the noise in the force constants, which add in quadrature to ±1.0 cm⁻¹.

The error bars are numerical, and rounded up. They leave out the functional's own error, which is usually the larger, and all effects of temperature.

#### Against the learned potential

The search kept no frequencies for this cell, so they can't be compared.

### Ordering F1-1 (P2_1)

#### The relaxed cell

A calculation with spin can converge on a state that isn't the lowest. With a U, here 4.16 eV on Fe, several fillings of a partly filled shell can each be self-consistent too. So a single point in r²SCAN+rVV10+U came before the relaxation, on a coarse k-mesh and with scf.lower_state_search set to standard. At that setting our DFT code can try other magnetic orders of the same cell and keep a lower one. It doesn't always try any, and no setting proves that a state is the lowest.

That run ended at an energy of -267913.8173 eV, with a net moment of 0.00 μB in its cell. It left the order that it started from, going from parallel moments on 2 Fe to opposed moments (1 Fe up, 1 Fe down). The relaxed cell has a net moment of 0.00 μB, with opposed moments (1 Fe up, 1 Fe down). The table has each atom that was given a starting moment or ended either run with at least 0.3 μB. These moments needn't add up to the cell's.

| Atom | Start (μB) | After the single point (μB) | Relaxed (μB) |
|---|---:|---:|---:|
| Fe1 | 3.88 | -4.04 | -4.04 |
| Fe2 | 3.88 | 4.04 | 4.04 |

Frequencies are curvatures of the energy at its minimum, and a low one moves a lot with a small error in the structure. So the cell and the atoms were relaxed again with the settings that give the forces: r²SCAN+rVV10 with a Hubbard U of 4.16 eV on Fe in our DFT code, with projector-augmented waves up to 500 eV and a mesh of 4×2×2 k-points through Γ. All the runs here are without spin–orbit coupling. Our DFT code's steps follow, between which the energy can also shift slightly as the basis follows the cell. The aim was forces under 0.004 eV/Å and stresses under 0.01 GPa.

| Step | Energy above the lowest (meV/atom) | Largest force component (eV/Å) | Pressure (GPa) |
| --- | --- | --- | --- |
| 1 | 0.526 | 0.0631 | 0.075 |
| 2 | 0.187 | 0.0353 | -0.008 |
| 3 | 0.084 | 0.0276 | -0.020 |
| 4 | 0.025 | 0.0217 | -0.011 |
| 5 | 0.007 | 0.0094 | 0.005 |
| 6 | 0.002 | 0.0074 | 0.004 |
| 7 | 0.001 | 0.0042 | 0.001 |
| 8 | 0.000 | 0.0028 | 0.000 |
| 9 | 0.007 | 0.0028 | 0.000 |

The volume went from 31.253 to 31.197 Å³ per atom. The total energy at rest is -5581.5384 eV per atom, which compares only with runs of the same build and settings and the same U. The space group is P2_1 and the point group 2. The gap on this mesh is 1.34 eV. The primitive cell that it returned, averaged over that symmetry, has these vectors, as rows in Å. They fix the Cartesian axes x, y and z of every tensor below:

```
 -7.0504    0.0000    0.0146
  0.1224    0.0000  -13.3848
  0.0000  -15.8685    0.0000
```

The conventional cell, to whose axes a, b and c the modes' labels refer, is:

```
 7.0504   0.0000  -0.0146
 0.0000  15.8685   0.0000
-0.1224   0.0000  13.3848
```

| Atom | Fractional coordinates in the primitive cell | Moment (μB) |
| --- | --- | --- |
| Cl1 | 0.52458 0.19141 0.44255 | 0.00 |
| Cl2 | 0.99434 0.84225 0.92656 | 0.00 |
| Cl3 | 0.00566 0.15775 0.42656 | 0.00 |
| Cl4 | 0.47542 0.80859 0.94255 | 0.00 |
| Sc1 | 0.80204 0.24886 0.52555 | 0.00 |
| Sc2 | 0.19796 0.75114 0.02555 | 0.00 |
| Fe1 | 0.18517 0.74424 0.48456 | -4.04 |
| Fe2 | 0.81483 0.25576 0.98456 | 4.04 |
| Br1 | 0.16160 0.58942 0.92750 | 0.00 |
| Br2 | 0.76342 0.09853 0.88895 | 0.09 |
| Br3 | 0.73617 0.08954 0.62390 | 0.00 |
| Br4 | 0.15584 0.58840 0.58233 | -0.09 |
| Br5 | 0.83840 0.41058 0.42750 | 0.00 |
| Br6 | 0.23658 0.90147 0.38895 | -0.09 |
| Br7 | 0.26383 0.91046 0.12390 | 0.00 |
| Br8 | 0.84416 0.41160 0.08233 | 0.09 |
| Br9 | 0.10972 0.28245 0.61889 | 0.00 |
| Br10 | 0.47060 0.80678 0.56880 | -0.10 |
| Br11 | 0.37530 0.63321 0.38477 | -0.09 |
| Br12 | 0.89028 0.71755 0.11889 | 0.00 |
| Br13 | 0.01857 0.16162 0.09054 | 0.10 |
| Br14 | 0.11241 0.29145 0.89772 | 0.09 |
| Br15 | 0.98143 0.83838 0.59054 | -0.10 |
| Br16 | 0.61374 0.36653 0.63172 | 0.00 |
| Br17 | 0.88759 0.70855 0.39772 | -0.09 |
| Br18 | 0.52940 0.19322 0.06880 | 0.10 |
| Br19 | 0.38626 0.63347 0.13172 | 0.00 |
| Br20 | 0.62470 0.36679 0.88477 | 0.09 |
| Br21 | 0.71018 0.02923 0.25626 | 0.00 |
| Br22 | 0.30321 0.34652 0.25817 | 0.00 |
| Br23 | 0.28982 0.97077 0.75626 | 0.00 |
| Br24 | 0.69679 0.65348 0.75817 | 0.00 |
| Tl1 | 0.68902 0.60319 0.95690 | 0.00 |
| Tl2 | 0.25507 0.04420 0.94449 | 0.00 |
| Tl3 | 0.26100 0.04218 0.56498 | 0.00 |
| Tl4 | 0.68396 0.59785 0.55793 | 0.00 |
| Tl5 | 0.31098 0.39681 0.45690 | 0.00 |
| Tl6 | 0.74493 0.95580 0.44449 | 0.00 |
| Tl7 | 0.73900 0.95782 0.06498 | 0.00 |
| Tl8 | 0.31604 0.40215 0.05793 | 0.00 |
| Tl9 | 0.73184 0.89542 0.76465 | 0.00 |
| Tl10 | 0.95851 0.45314 0.75501 | 0.00 |
| Tl11 | 0.26816 0.10458 0.26465 | 0.00 |
| Tl12 | 0.04149 0.54686 0.25501 | 0.00 |
| Tl13 | 0.44482 0.20018 0.75891 | 0.01 |
| Tl14 | 0.23881 0.73369 0.75474 | 0.00 |
| Tl15 | 0.55518 0.79982 0.25891 | -0.01 |
| Tl16 | 0.76119 0.26631 0.25474 | 0.00 |

The spins are collinear and not all parallel, with 0.0 μB in the cell: opposed moments (1 Fe up, 1 Fe down), reached from a parallel start; the lowest order of the magnetic calculations needs a larger cell.

The U is the same as in the magnetic calculations, where it is calculated by linear response. A U belongs to its program's projectors, so this one is our DFT code's alone.

The tensors are averaged over the crystal's symmetry without its spins, which this order may break slightly.

#### Displaced cells and force constants

Each atom that symmetry doesn't relate to an earlier one was moved by 0.015 Å, in as many directions as its site's symmetry needs, and in both senses unless symmetry turns one into the other. That takes 144 cells, where there would be 288 without symmetry. Our DFT code returned these energies in eV (at zero smearing) and forces along x, y and z in eV/Å, with the shifts in Å:

```
at rest; energy -267913.845176
Cl1 -0.00049 0.00100 0.00040
Cl2 -0.00055 -0.00043 0.00050
Cl3 0.00055 -0.00043 -0.00050
Cl4 0.00049 0.00100 -0.00040
Sc1 0.00018 0.00040 -0.00158
Sc2 -0.00018 0.00040 0.00158
Fe1 -0.00199 0.00030 0.00276
Fe2 0.00199 0.00030 -0.00276
Br1 0.00009 -0.00023 -0.00139
Br2 0.00034 0.00000 0.00151
Br3 0.00038 -0.00018 -0.00009
Br4 0.00021 -0.00046 -0.00003
Br5 -0.00009 -0.00023 0.00139
Br6 -0.00034 0.00000 -0.00151
Br7 -0.00038 -0.00018 0.00009
Br8 -0.00021 -0.00046 0.00003
Br9 -0.00021 -0.00047 0.00016
Br10 0.00080 0.00063 -0.00012
Br11 0.00040 -0.00038 -0.00179
Br12 0.00021 -0.00047 -0.00016
Br13 -0.00052 -0.00034 -0.00052
Br14 0.00009 -0.00024 0.00011
Br15 0.00052 -0.00034 0.00052
Br16 0.00006 -0.00001 0.00071
Br17 -0.00009 -0.00024 -0.00011
Br18 -0.00080 0.00063 0.00012
Br19 -0.00006 -0.00001 -0.00071
Br20 -0.00040 -0.00038 0.00179
Br21 0.00025 0.00015 -0.00008
Br22 -0.00010 -0.00017 0.00006
Br23 -0.00025 0.00015 0.00008
Br24 0.00010 -0.00017 -0.00006
Tl1 -0.00039 0.00031 0.00083
Tl2 0.00023 -0.00022 -0.00068
Tl3 0.00011 -0.00038 0.00054
Tl4 0.00039 0.00009 -0.00030
Tl5 0.00039 0.00031 -0.00083
Tl6 -0.00023 -0.00022 0.00068
Tl7 -0.00011 -0.00038 -0.00054
Tl8 -0.00039 0.00009 0.00030
Tl9 0.00021 0.00026 -0.00003
Tl10 -0.00010 0.00011 -0.00045
Tl11 -0.00021 0.00026 0.00003
Tl12 0.00010 0.00011 0.00045
Tl13 -0.00011 -0.00018 0.00013
Tl14 -0.00002 0.00045 0.00007
Tl15 0.00011 -0.00018 -0.00013
Tl16 0.00002 0.00045 -0.00007

Cl1 moved by -0.01500 0.00000 0.00003; energy -267913.844641
Cl1 0.07233 0.03064 0.01350
Cl2 -0.00067 -0.00061 0.00054
Cl3 -0.02079 0.00316 0.00331
Cl4 0.00060 0.00089 -0.00047
Sc1 -0.03557 -0.02225 -0.01695
Sc2 -0.00008 0.00081 0.00193
Fe1 -0.00174 -0.00001 0.00281
Fe2 0.00210 0.00104 -0.00310
Br1 0.00000 -0.00047 -0.00157
Br2 0.00010 -0.00049 0.00156
Br3 -0.00064 -0.00672 0.00464
Br4 -0.00027 0.00045 0.00071
Br5 -0.00451 0.00200 -0.00590
Br6 -0.00053 0.00028 -0.00174
Br7 -0.00042 -0.00069 -0.00042
Br8 -0.00029 -0.00036 -0.00011
Br9 -0.00819 -0.00464 -0.00020
Br10 0.00120 0.00069 -0.00034
Br11 0.00047 -0.00072 -0.00042
Br12 0.00023 -0.00057 -0.00023
Br13 -0.00108 -0.00096 -0.00006
Br14 0.00027 -0.00069 0.00017
Br15 -0.00022 -0.00023 -0.00028
Br16 0.00139 -0.00206 -0.00145
Br17 -0.00042 -0.00015 -0.00021
Br18 -0.00059 0.00056 0.00026
Br19 -0.00015 -0.00006 -0.00080
Br20 -0.00049 -0.00082 0.00182
Br21 0.00029 0.00053 0.00029
Br22 -0.00095 -0.00180 0.00150
Br23 0.00028 0.00166 0.00005
Br24 0.00020 -0.00020 -0.00018
Tl1 -0.00042 0.00050 0.00096
Tl2 0.00025 -0.00010 -0.00092
Tl3 -0.00039 -0.00115 0.00026
Tl4 0.00009 0.00000 0.00059
Tl5 0.00056 -0.00082 0.00082
Tl6 -0.00156 -0.00086 0.00081
Tl7 -0.00013 -0.00009 -0.00057
Tl8 -0.00035 0.00065 0.00031
Tl9 0.00016 0.00055 -0.00066
Tl10 -0.00008 0.00069 0.00022
Tl11 0.00120 0.00151 0.00049
Tl12 0.00075 -0.00014 0.00043
Tl13 -0.00024 0.00063 -0.00048
Tl14 -0.00011 0.00027 0.00018
Tl15 -0.00011 -0.00005 -0.00016
Tl16 -0.00144 0.00022 -0.00092

Cl1 moved by 0.01500 0.00000 -0.00003; energy -267913.844638
Cl1 -0.07078 -0.02670 -0.01155
Cl2 -0.00044 -0.00025 0.00045
Cl3 0.02163 -0.00397 -0.00419
Cl4 0.00038 0.00111 -0.00033
Sc1 0.03360 0.02109 0.01264
Sc2 -0.00029 -0.00002 0.00123
Fe1 -0.00224 0.00060 0.00271
Fe2 0.00187 -0.00044 -0.00241
Br1 0.00018 0.00000 -0.00120
Br2 0.00057 0.00049 0.00146
Br3 0.00145 0.00635 -0.00481
Br4 0.00069 -0.00138 -0.00078
Br5 0.00431 -0.00244 0.00858
Br6 -0.00014 -0.00027 -0.00128
Br7 -0.00034 0.00034 0.00061
Br8 -0.00012 -0.00058 0.00018
Br9 0.00770 0.00366 0.00052
Br10 0.00041 0.00058 0.00010
Br11 0.00034 -0.00003 -0.00318
Br12 0.00020 -0.00036 -0.00009
Br13 0.00004 0.00028 -0.00099
Br14 -0.00008 0.00021 0.00006
Br15 0.00128 -0.00045 0.00133
Br16 -0.00123 0.00204 0.00287
Br17 0.00024 -0.00033 -0.00003
Br18 -0.00102 0.00071 -0.00001
Br19 0.00003 0.00003 -0.00061
Br20 -0.00032 0.00007 0.00177
Br21 0.00021 -0.00026 -0.00047
Br22 0.00073 0.00148 -0.00139
Br23 -0.00077 -0.00139 0.00011
Br24 0.00001 -0.00014 0.00006
Tl1 -0.00036 0.00012 0.00071
Tl2 0.00021 -0.00034 -0.00044
Tl3 0.00067 0.00037 0.00087
Tl4 0.00068 0.00018 -0.00120
Tl5 0.00028 0.00141 -0.00260
Tl6 0.00106 0.00039 0.00064
Tl7 -0.00009 -0.00065 -0.00051
Tl8 -0.00042 -0.00048 0.00030
Tl9 0.00026 -0.00002 0.00060
Tl10 -0.00013 -0.00045 -0.00111
Tl11 -0.00159 -0.00099 -0.00043
Tl12 -0.00055 0.00036 0.00046
Tl13 0.00003 -0.00099 0.00074
Tl14 0.00006 0.00063 -0.00004
Tl15 0.00034 -0.00031 -0.00010
Tl16 0.00144 0.00077 0.00073

Cl1 moved by 0.00014 0.00000 -0.01500; energy -267913.844897
Cl1 0.01147 0.00792 0.03693
Cl2 -0.00042 -0.00037 0.00025
Cl3 0.00175 0.00081 0.00245
Cl4 0.00042 0.00102 -0.00071
Sc1 -0.01210 -0.00837 -0.01685
Sc2 -0.00012 0.00039 0.00240
Fe1 -0.00280 0.00049 0.00601
Fe2 0.00207 0.00056 -0.00355
Br1 0.00002 -0.00040 -0.00176
Br2 0.00022 -0.00002 0.00186
Br3 0.00334 0.00513 0.00025
Br4 0.00060 -0.00124 -0.00261
Br5 -0.00492 0.00065 -0.00462
Br6 0.00001 0.00029 -0.00269
Br7 -0.00040 -0.00052 -0.00039
Br8 -0.00019 -0.00023 0.00018
Br9 -0.00321 -0.00293 0.00024
Br10 0.00068 0.00071 -0.00121
Br11 0.00050 -0.00012 -0.00437
Br12 0.00023 -0.00032 -0.00049
Br13 -0.00098 -0.00060 0.00004
Br14 0.00018 -0.00044 0.00038
Br15 0.00090 0.00034 -0.00180
Br16 -0.00072 -0.00341 -0.00123
Br17 0.00016 -0.00033 -0.00160
Br18 -0.00067 0.00069 0.00044
Br19 -0.00019 0.00011 -0.00109
Br20 -0.00043 -0.00065 0.00208
Br21 0.00090 -0.00222 -0.00109
Br22 0.00046 0.00162 0.00020
Br23 0.00029 0.00201 -0.00038
Br24 0.00026 -0.00048 -0.00074
Tl1 -0.00041 0.00041 0.00103
Tl2 0.00027 -0.00046 -0.00101
Tl3 -0.00120 -0.00068 -0.00005
Tl4 0.00032 0.00052 0.00165
Tl5 0.00422 -0.00080 -0.00972
Tl6 -0.00085 -0.00107 0.00221
Tl7 -0.00016 0.00021 -0.00038
Tl8 -0.00040 -0.00021 0.00027
Tl9 0.00020 -0.00014 0.00063
Tl10 0.00006 0.00103 -0.00008
Tl11 0.00053 0.00160 -0.00069
Tl12 0.00005 -0.00092 0.00138
Tl13 0.00012 0.00009 -0.00142
Tl14 -0.00006 0.00049 0.00094
Tl15 0.00037 -0.00004 0.00106
Tl16 -0.00038 -0.00007 -0.00232

Cl1 moved by -0.00014 0.00000 0.01500; energy -267913.844912
Cl1 -0.01239 -0.00561 -0.03568
Cl2 -0.00069 -0.00048 0.00074
Cl3 -0.00056 -0.00168 -0.00351
Cl4 0.00056 0.00098 -0.00009
Sc1 0.01212 0.00892 0.01380
Sc2 -0.00025 0.00040 0.00076
Fe1 -0.00116 0.00011 -0.00051
Fe2 0.00190 0.00003 -0.00196
Br1 0.00016 -0.00007 -0.00100
Br2 0.00046 0.00003 0.00116
Br3 -0.00259 -0.00550 -0.00050
Br4 -0.00018 0.00029 0.00253
Br5 0.00460 -0.00111 0.00727
Br6 -0.00068 -0.00029 -0.00031
Br7 -0.00035 0.00017 0.00058
Br8 -0.00022 -0.00070 -0.00011
Br9 0.00284 0.00204 0.00008
Br10 0.00093 0.00055 0.00096
Br11 0.00030 -0.00062 0.00077
Br12 0.00019 -0.00061 0.00017
Br13 -0.00006 -0.00008 -0.00110
Br14 0.00001 -0.00003 -0.00015
Br15 0.00013 -0.00105 0.00287
Br16 0.00082 0.00336 0.00266
Br17 -0.00035 -0.00014 0.00140
Br18 -0.00094 0.00057 -0.00020
Br19 0.00008 -0.00013 -0.00032
Br20 -0.00038 -0.00010 0.00151
Br21 -0.00042 0.00255 0.00093
Br22 -0.00067 -0.00195 -0.00008
Br23 -0.00079 -0.00173 0.00053
Br24 -0.00005 0.00014 0.00063
Tl1 -0.00037 0.00021 0.00063
Tl2 0.00019 0.00002 -0.00035
Tl3 0.00149 -0.00013 0.00120
Tl4 0.00045 -0.00034 -0.00227
Tl5 -0.00312 0.00138 0.00752
Tl6 0.00035 0.00064 -0.00074
Tl7 -0.00006 -0.00096 -0.00070
Tl8 -0.00037 0.00039 0.00034
Tl9 0.00021 0.00067 -0.00068
Tl10 -0.00026 -0.00081 -0.00082
Tl11 -0.00095 -0.00107 0.00077
Tl12 0.00016 0.00114 -0.00050
Tl13 -0.00034 -0.00046 0.00169
Tl14 0.00001 0.00042 -0.00079
Tl15 -0.00015 -0.00034 -0.00132
Tl16 0.00041 0.00103 0.00216

Cl1 moved by 0.00000 -0.01500 0.00000; energy -267913.844833
Cl1 0.02880 0.04476 0.00753
Cl2 -0.00070 -0.00113 0.00055
Cl3 -0.00023 0.00421 0.00057
Cl4 0.00060 0.00043 -0.00042
Sc1 -0.02156 -0.02374 -0.01185
Sc2 -0.00008 0.00147 0.00198
Fe1 -0.00184 -0.00124 0.00288
Fe2 0.00218 0.00252 -0.00296
Br1 -0.00002 -0.00088 -0.00160
Br2 -0.00003 -0.00117 0.00135
Br3 -0.00509 -0.01013 0.00677
Br4 0.00003 0.00012 0.00003
Br5 0.00075 0.00274 0.00072
Br6 -0.00057 0.00099 -0.00209
Br7 -0.00041 -0.00100 -0.00067
Br8 -0.00014 -0.00191 0.00043
Br9 -0.00413 -0.00369 -0.00049
Br10 0.00094 0.00105 0.00001
Br11 0.00034 0.00016 -0.00184
Br12 0.00022 -0.00075 -0.00018
Br13 -0.00091 -0.00216 -0.00041
Br14 0.00049 -0.00123 0.00026
Br15 0.00085 0.00040 0.00141
Br16 -0.00069 -0.00399 -0.00378
Br17 -0.00007 0.00038 -0.00018
Br18 -0.00068 -0.00012 0.00014
Br19 -0.00015 -0.00029 -0.00072
Br20 -0.00064 -0.00146 0.00189
Br21 0.00132 -0.00212 -0.00284
Br22 -0.00160 -0.00198 0.00267
Br23 -0.00035 -0.00090 0.00057
Br24 0.00024 -0.00045 -0.00005
Tl1 -0.00035 0.00099 0.00075
Tl2 0.00015 0.00101 -0.00046
Tl3 0.00231 -0.00442 0.00185
Tl4 0.00046 -0.00061 0.00036
Tl5 0.00159 -0.00250 -0.00314
Tl6 -0.00114 -0.00308 0.00188
Tl7 -0.00012 0.00080 -0.00016
Tl8 -0.00036 0.00115 0.00014
Tl9 0.00026 0.00120 -0.00109
Tl10 0.00015 0.00139 0.00018
Tl11 0.00061 0.00115 0.00079
Tl12 0.00037 -0.00031 -0.00041
Tl13 -0.00034 0.00188 -0.00004
Tl14 -0.00006 0.00069 -0.00012
Tl15 0.00033 -0.00045 0.00064
Tl16 -0.00071 0.00225 -0.00083

Cl1 moved by 0.00000 0.01500 0.00000; energy -267913.844866
Cl1 -0.02854 -0.04221 -0.00652
Cl2 -0.00040 0.00028 0.00044
Cl3 0.00142 -0.00510 -0.00158
Cl4 0.00038 0.00158 -0.00038
Sc1 0.02066 0.02409 0.00818
Sc2 -0.00029 -0.00068 0.00117
Fe1 -0.00213 0.00183 0.00263
Fe2 0.00179 -0.00196 -0.00255
Br1 0.00020 0.00042 -0.00117
Br2 0.00071 0.00118 0.00167
Br3 0.00567 0.00956 -0.00681
Br4 0.00038 -0.00104 -0.00008
Br5 -0.00089 -0.00322 0.00210
Br6 -0.00010 -0.00099 -0.00093
Br7 -0.00035 0.00065 0.00088
Br8 -0.00028 0.00101 -0.00037
Br9 0.00373 0.00275 0.00082
Br10 0.00066 0.00022 -0.00026
Br11 0.00047 -0.00092 -0.00173
Br12 0.00021 -0.00019 -0.00014
Br13 -0.00013 0.00151 -0.00064
Br14 -0.00030 0.00077 -0.00004
Br15 0.00019 -0.00107 -0.00037
Br16 0.00077 0.00390 0.00512
Br17 -0.00012 -0.00087 -0.00006
Br18 -0.00092 0.00140 0.00010
Br19 0.00004 0.00026 -0.00069
Br20 -0.00017 0.00072 0.00170
Br21 -0.00086 0.00247 0.00276
Br22 0.00144 0.00169 -0.00262
Br23 -0.00014 0.00121 -0.00042
Br24 -0.00004 0.00012 -0.00006
Tl1 -0.00044 -0.00038 0.00092
Tl2 0.00031 -0.00148 -0.00091
Tl3 -0.00197 0.00357 -0.00062
Tl4 0.00031 0.00078 -0.00097
Tl5 -0.00081 0.00317 0.00148
Tl6 0.00068 0.00265 -0.00049
Tl7 -0.00010 -0.00156 -0.00094
Tl8 -0.00041 -0.00098 0.00048
Tl9 0.00015 -0.00068 0.00103
Tl10 -0.00035 -0.00118 -0.00107
Tl11 -0.00100 -0.00057 -0.00072
Tl12 -0.00017 0.00056 0.00131
Tl13 0.00011 -0.00226 0.00030
Tl14 0.00001 0.00020 0.00027
Tl15 -0.00011 0.00010 -0.00092
Tl16 0.00072 -0.00129 0.00067

Cl2 moved by -0.01500 0.00000 0.00003; energy -267913.844752
Cl1 -0.00061 0.00085 0.00054
Cl2 0.05717 0.02633 -0.02332
Cl3 0.00067 -0.00059 -0.00045
Cl4 -0.02087 0.00179 0.00061
Sc1 0.00005 0.00084 -0.00227
Sc2 -0.02474 -0.02204 0.01828
Fe1 -0.00198 0.00106 0.00339
Fe2 0.00148 -0.00047 -0.00379
Br1 0.00002 0.00111 0.00343
Br2 -0.00060 0.00050 0.00364
Br3 0.00041 -0.00092 0.00092
Br4 0.00027 -0.00024 -0.00005
Br5 -0.00004 -0.00049 0.00159
Br6 -0.00018 -0.00035 -0.00148
Br7 -0.00329 -0.00412 -0.00284
Br8 -0.00012 -0.00030 0.00034
Br9 -0.00017 -0.00046 0.00033
Br10 0.00039 0.00040 -0.00047
Br11 0.00055 -0.00082 -0.00198
Br12 0.00225 0.00174 -0.00183
Br13 -0.00017 -0.00037 -0.00045
Br14 0.00053 -0.00004 -0.00008
Br15 0.00104 -0.00083 0.00007
Br16 0.00011 0.00006 0.00086
Br17 -0.00031 -0.00064 -0.00024
Br18 -0.00162 0.00032 0.00081
Br19 -0.00339 -0.00419 0.00343
Br20 -0.00040 -0.00030 0.00210
Br21 -0.00002 0.00224 0.00036
Br22 -0.00007 -0.00045 0.00017
Br23 -0.00231 0.00177 -0.00025
Br24 -0.00043 -0.00041 -0.00116
Tl1 0.00074 -0.00067 0.00156
Tl2 -0.00289 -0.00114 -0.00336
Tl3 0.00013 -0.00012 0.00046
Tl4 0.00032 0.00036 -0.00019
Tl5 0.00040 0.00052 -0.00093
Tl6 -0.00026 -0.00011 0.00089
Tl7 -0.00134 -0.00035 0.00040
Tl8 -0.00025 0.00006 -0.00064
Tl9 0.00055 -0.00143 0.00014
Tl10 -0.00045 -0.00036 -0.00046
Tl11 -0.00009 0.00062 0.00028
Tl12 -0.00040 0.00073 0.00032
Tl13 0.00021 -0.00040 -0.00017
Tl14 -0.00100 0.00018 0.00128
Tl15 0.00068 0.00052 0.00060
Tl16 0.00003 0.00067 -0.00041

Cl2 moved by 0.01500 0.00000 -0.00003; energy -267913.844741
Cl1 -0.00037 0.00115 0.00027
Cl2 -0.05725 -0.02585 0.02350
Cl3 0.00043 -0.00026 -0.00054
Cl4 0.02157 0.00013 -0.00130
Sc1 0.00032 -0.00005 -0.00088
Sc2 0.02360 0.02151 -0.01410
Fe1 -0.00199 -0.00047 0.00212
Fe2 0.00250 0.00106 -0.00172
Br1 0.00020 -0.00157 -0.00623
Br2 0.00128 -0.00050 -0.00065
Br3 0.00035 0.00057 -0.00112
Br4 0.00015 -0.00069 -0.00002
Br5 -0.00014 0.00002 0.00118
Br6 -0.00049 0.00035 -0.00153
Br7 0.00255 0.00375 0.00302
Br8 -0.00030 -0.00063 -0.00027
Br9 -0.00026 -0.00048 -0.00001
Br10 0.00123 0.00086 0.00022
Br11 0.00026 0.00007 -0.00161
Br12 -0.00184 -0.00262 0.00147
Br13 -0.00088 -0.00030 -0.00061
Br14 -0.00034 -0.00043 0.00031
Br15 0.00000 0.00015 0.00099
Br16 0.00001 -0.00009 0.00055
Br17 0.00012 0.00016 0.00002
Br18 0.00002 0.00095 -0.00057
Br19 0.00324 0.00415 -0.00483
Br20 -0.00041 -0.00044 0.00149
Br21 0.00052 -0.00198 -0.00052
Br22 -0.00013 0.00011 -0.00006
Br23 0.00184 -0.00148 0.00039
Br24 0.00064 0.00009 0.00105
Tl1 -0.00150 0.00129 0.00009
Tl2 0.00326 0.00066 0.00181
Tl3 0.00009 -0.00063 0.00063
Tl4 0.00045 -0.00019 -0.00042
Tl5 0.00038 0.00010 -0.00073
Tl6 -0.00020 -0.00033 0.00047
Tl7 0.00119 -0.00047 -0.00153
Tl8 -0.00052 0.00011 0.00125
Tl9 -0.00011 0.00203 -0.00021
Tl10 0.00026 0.00060 -0.00044
Tl11 -0.00033 -0.00009 -0.00023
Tl12 0.00059 -0.00050 0.00057
Tl13 -0.00044 0.00004 0.00043
Tl14 0.00091 0.00079 -0.00109
Tl15 -0.00045 -0.00088 -0.00087
Tl16 0.00002 0.00023 0.00027

Cl2 moved by 0.00014 0.00000 -0.01500; energy -267913.844854
Cl1 -0.00044 0.00106 0.00016
Cl2 -0.02392 -0.02450 0.04222
Cl3 0.00060 -0.00039 -0.00066
Cl4 0.00447 -0.00006 0.00258
Sc1 0.00020 0.00003 -0.00074
Sc2 0.01434 0.01527 -0.01782
Fe1 -0.00200 -0.00017 0.00199
Fe2 0.00261 0.00094 0.00001
Br1 0.00502 -0.00083 -0.01340
Br2 0.00115 -0.00015 -0.00222
Br3 0.00021 0.00042 -0.00060
Br4 0.00013 -0.00076 -0.00005
Br5 -0.00019 0.00003 0.00086
Br6 -0.00051 0.00023 -0.00116
Br7 -0.00050 -0.00094 0.00341
Br8 -0.00037 -0.00081 -0.00126
Br9 -0.00010 -0.00041 -0.00018
Br10 0.00117 0.00055 0.00032
Br11 0.00036 0.00000 -0.00152
Br12 -0.00241 0.00721 -0.00201
Br13 -0.00035 -0.00069 -0.00077
Br14 0.00031 -0.00020 -0.00151
Br15 0.00015 -0.00010 0.00108
Br16 -0.00015 0.00006 0.00022
Br17 0.00005 0.00009 0.00013
Br18 -0.00156 -0.00054 -0.00250
Br19 0.00192 0.00354 -0.00421
Br20 -0.00016 -0.00026 0.00037
Br21 0.00041 -0.00196 -0.00035
Br22 0.00019 0.00017 -0.00069
Br23 -0.00122 0.00234 -0.00041
Br24 0.00002 -0.00136 0.00014
Tl1 0.00056 0.00081 0.00240
Tl2 -0.00173 0.00113 -0.00298
Tl3 -0.00002 -0.00110 0.00057
Tl4 0.00036 0.00030 -0.00024
Tl5 0.00036 0.00009 -0.00053
Tl6 -0.00020 -0.00009 0.00022
Tl7 0.00171 -0.00024 -0.00253
Tl8 -0.00083 -0.00027 0.00263
Tl9 0.00017 0.00051 -0.00129
Tl10 0.00012 0.00070 0.00068
Tl11 -0.00032 0.00053 0.00016
Tl12 0.00002 -0.00091 0.00140
Tl13 -0.00007 -0.00105 0.00138
Tl14 0.00007 0.00177 -0.00211
Tl15 0.00033 -0.00076 -0.00185
Tl16 0.00005 0.00081 0.00065

Cl2 moved by -0.00014 0.00000 0.01500; energy -267913.844867
Cl1 -0.00054 0.00094 0.00065
Cl2 0.02377 0.02455 -0.04146
Cl3 0.00051 -0.00047 -0.00033
Cl4 -0.00343 0.00210 -0.00344
Sc1 0.00017 0.00076 -0.00243
Sc2 -0.01551 -0.01540 0.02129
Fe1 -0.00198 0.00077 0.00352
Fe2 0.00138 -0.00033 -0.00550
Br1 -0.00500 0.00035 0.01095
Br2 -0.00042 0.00018 0.00512
Br3 0.00054 -0.00078 0.00042
Br4 0.00029 -0.00017 -0.00002
Br5 0.00002 -0.00049 0.00191
Br6 -0.00017 -0.00023 -0.00185
Br7 -0.00024 0.00061 -0.00320
Br8 -0.00005 -0.00012 0.00131
Br9 -0.00033 -0.00052 0.00050
Br10 0.00044 0.00072 -0.00056
Br11 0.00044 -0.00076 -0.00207
Br12 0.00284 -0.00818 0.00167
Br13 -0.00070 0.00001 -0.00026
Br14 -0.00011 -0.00027 0.00172
Br15 0.00090 -0.00059 -0.00003
Br16 0.00026 -0.00008 0.00119
Br17 -0.00024 -0.00057 -0.00036
Br18 -0.00007 0.00179 0.00272
Br19 -0.00202 -0.00354 0.00279
Br20 -0.00064 -0.00048 0.00320
Br21 0.00008 0.00224 0.00020
Br22 -0.00040 -0.00051 0.00081
Br23 0.00071 -0.00203 0.00058
Br24 0.00020 0.00103 -0.00026
Tl1 -0.00132 -0.00019 -0.00067
Tl2 0.00201 -0.00159 0.00137
Tl3 0.00024 0.00035 0.00051
Tl4 0.00041 -0.00012 -0.00036
Tl5 0.00042 0.00053 -0.00113
Tl6 -0.00026 -0.00035 0.00113
Tl7 -0.00186 -0.00058 0.00139
Tl8 0.00006 0.00046 -0.00201
Tl9 0.00025 0.00003 0.00121
Tl10 -0.00033 -0.00049 -0.00156
Tl11 -0.00010 0.00001 -0.00011
Tl12 0.00018 0.00114 -0.00050
Tl13 -0.00016 0.00066 -0.00112
Tl14 -0.00015 -0.00082 0.00229
Tl15 -0.00011 0.00040 0.00158
Tl16 0.00000 0.00009 -0.00080

Cl2 moved by 0.00000 -0.01500 0.00000; energy -267913.844732
Cl1 -0.00067 0.00030 0.00046
Cl2 0.02607 0.05978 -0.02434
Cl3 0.00071 -0.00133 -0.00054
Cl4 -0.00305 0.00567 -0.00170
Sc1 0.00004 0.00197 -0.00249
Sc2 -0.02220 -0.03194 0.01907
Fe1 -0.00167 0.00298 0.00335
Fe2 0.00184 -0.00183 -0.00358
Br1 0.00067 0.00350 -0.00027
Br2 0.00000 0.00125 0.00334
Br3 0.00057 -0.00168 0.00138
Br4 0.00000 -0.00180 -0.00039
Br5 0.00006 -0.00112 0.00181
Br6 0.00007 -0.00126 -0.00137
Br7 -0.00429 -0.00581 -0.00285
Br8 -0.00006 0.00019 0.00050
Br9 -0.00021 -0.00079 0.00031
Br10 0.00040 -0.00080 -0.00031
Br11 0.00069 -0.00172 -0.00203
Br12 0.00384 -0.01086 0.00630
Br13 -0.00058 0.00048 -0.00077
Br14 0.00009 0.00044 0.00016
Br15 0.00100 -0.00162 0.00012
Br16 0.00019 -0.00035 0.00085
Br17 -0.00072 -0.00150 -0.00030
Br18 -0.00082 0.00132 -0.00037
Br19 -0.00280 -0.00434 0.00365
Br20 -0.00031 0.00028 0.00216
Br21 0.00007 -0.00183 -0.00092
Br22 -0.00042 -0.00047 0.00043
Br23 0.00034 -0.00199 0.00367
Br24 0.00066 -0.00021 -0.00210
Tl1 -0.00015 -0.00272 0.00106
Tl2 -0.00137 -0.00404 -0.00244
Tl3 0.00032 0.00120 0.00006
Tl4 0.00025 0.00115 -0.00004
Tl5 0.00036 0.00114 -0.00085
Tl6 -0.00018 0.00142 0.00046
Tl7 0.00401 -0.00589 -0.00176
Tl8 -0.00050 -0.00068 -0.00047
Tl9 -0.00084 -0.00237 -0.00003
Tl10 -0.00039 -0.00041 0.00021
Tl11 -0.00046 0.00114 0.00088
Tl12 0.00042 0.00169 -0.00067
Tl13 -0.00025 -0.00047 -0.00121
Tl14 -0.00077 0.00124 0.00141
Tl15 -0.00005 0.00202 0.00001
Tl16 0.00010 0.00073 0.00011

Cl2 moved by 0.00000 0.01500 0.00000; energy -267913.844726
Cl1 -0.00031 0.00171 0.00035
Cl2 -0.02601 -0.05931 0.02424
Cl3 0.00039 0.00049 -0.00046
Cl4 0.00409 -0.00364 0.00086
Sc1 0.00033 -0.00118 -0.00066
Sc2 0.02032 0.03159 -0.01461
Fe1 -0.00231 -0.00241 0.00216
Fe2 0.00214 0.00242 -0.00194
Br1 -0.00045 -0.00397 -0.00259
Br2 0.00067 -0.00127 -0.00031
Br3 0.00018 0.00134 -0.00159
Br4 0.00043 0.00089 0.00033
Br5 -0.00024 0.00066 0.00097
Br6 -0.00074 0.00127 -0.00165
Br7 0.00344 0.00534 0.00300
Br8 -0.00035 -0.00111 -0.00044
Br9 -0.00022 -0.00014 0.00001
Br10 0.00121 0.00209 0.00006
Br11 0.00012 0.00098 -0.00155
Br12 -0.00335 0.00969 -0.00644
Br13 -0.00047 -0.00116 -0.00027
Br14 0.00009 -0.00092 0.00008
Br15 0.00005 0.00094 0.00093
Br16 -0.00007 0.00032 0.00056
Br17 0.00053 0.00103 0.00007
Br18 -0.00077 -0.00004 0.00063
Br19 0.00269 0.00429 -0.00507
Br20 -0.00051 -0.00104 0.00142
Br21 0.00042 0.00215 0.00076
Br22 0.00021 0.00014 -0.00031
Br23 -0.00086 0.00233 -0.00360
Br24 -0.00046 -0.00013 0.00202
Tl1 -0.00062 0.00336 0.00065
Tl2 0.00182 0.00362 0.00103
Tl3 -0.00011 -0.00196 0.00103
Tl4 0.00053 -0.00098 -0.00057
Tl5 0.00042 -0.00053 -0.00082
Tl6 -0.00028 -0.00188 0.00091
Tl7 -0.00402 0.00492 0.00048
Tl8 -0.00027 0.00084 0.00107
Tl9 0.00138 0.00309 -0.00006
Tl10 0.00019 0.00065 -0.00112
Tl11 0.00004 -0.00062 -0.00082
Tl12 -0.00021 -0.00147 0.00155
Tl13 0.00004 0.00013 0.00149
Tl14 0.00069 -0.00026 -0.00124
Tl15 0.00028 -0.00239 -0.00027
Tl16 -0.00005 0.00015 -0.00027

Sc1 moved by -0.01500 0.00000 0.00003; energy -267913.844229
Cl1 -0.03386 -0.01913 -0.01143
Cl2 -0.00069 -0.00057 0.00051
Cl3 -0.02397 0.02146 0.01471
Cl4 0.00060 0.00089 -0.00034
Sc1 0.12606 0.00109 -0.00572
Sc2 -0.00018 0.00052 0.00149
Fe1 -0.00127 -0.00011 0.00287
Fe2 0.00224 0.00000 -0.00293
Br1 0.00019 -0.00017 -0.00131
Br2 0.00071 0.00041 0.00117
Br3 -0.00519 0.00294 -0.00346
Br4 0.00027 -0.00107 0.00006
Br5 -0.00531 0.00114 0.00001
Br6 -0.00033 -0.00029 -0.00222
Br7 -0.00043 -0.00024 0.00005
Br8 -0.00020 -0.00030 -0.00001
Br9 -0.02722 -0.01674 -0.00426
Br10 0.00113 0.00092 -0.00141
Br11 0.00031 -0.00014 -0.00183
Br12 0.00024 -0.00047 -0.00021
Br13 -0.00047 0.00013 -0.00054
Br14 0.00006 0.00006 0.00023
Br15 0.00007 -0.00014 0.00127
Br16 -0.01336 0.00859 0.00931
Br17 -0.00043 0.00029 -0.00013
Br18 -0.00074 0.00045 0.00014
Br19 -0.00006 -0.00005 -0.00067
Br20 -0.00074 -0.00033 0.00209
Br21 -0.00028 0.00059 -0.00020
Br22 0.00027 0.00019 -0.00035
Br23 -0.00035 0.00041 0.00022
Br24 -0.00076 -0.00044 0.00083
Tl1 -0.00032 0.00035 0.00075
Tl2 0.00020 -0.00021 -0.00060
Tl3 -0.00650 -0.00004 0.00339
Tl4 0.00097 -0.00161 0.00160
Tl5 -0.01150 0.00329 0.00160
Tl6 0.00377 -0.00158 0.00038
Tl7 -0.00016 -0.00041 -0.00049
Tl8 -0.00041 -0.00012 0.00022
Tl9 -0.00006 0.00092 -0.00081
Tl10 0.00500 -0.00090 -0.00357
Tl11 -0.00480 0.00010 -0.00033
Tl12 -0.00014 0.00018 0.00048
Tl13 -0.00536 0.00032 -0.00083
Tl14 0.00002 0.00049 0.00009
Tl15 -0.00003 -0.00009 -0.00001
Tl16 0.00301 -0.00054 0.00019

Sc1 moved by 0.01500 0.00000 -0.00003; energy -267913.844235
Cl1 0.03531 0.02307 0.01339
Cl2 -0.00042 -0.00029 0.00049
Cl3 0.02438 -0.02112 -0.01478
Cl4 0.00038 0.00111 -0.00047
Sc1 -0.12571 -0.00135 0.00143
Sc2 -0.00019 0.00027 0.00167
Fe1 -0.00270 0.00071 0.00264
Fe2 0.00174 0.00059 -0.00258
Br1 -0.00001 -0.00029 -0.00146
Br2 -0.00004 -0.00041 0.00184
Br3 0.00585 -0.00315 0.00309
Br4 0.00014 0.00014 -0.00011
Br5 0.00514 -0.00173 0.00298
Br6 -0.00035 0.00029 -0.00080
Br7 -0.00033 -0.00011 0.00014
Br8 -0.00022 -0.00063 0.00008
Br9 0.02486 0.01429 0.00415
Br10 0.00049 0.00035 0.00115
Br11 0.00050 -0.00062 -0.00174
Br12 0.00019 -0.00046 -0.00011
Br13 -0.00058 -0.00081 -0.00051
Br14 0.00013 -0.00053 0.00000
Br15 0.00097 -0.00053 -0.00023
Br16 0.01379 -0.00915 -0.00837
Br17 0.00024 -0.00078 -0.00010
Br18 -0.00087 0.00082 0.00010
Br19 -0.00006 0.00002 -0.00074
Br20 -0.00008 -0.00042 0.00149
Br21 0.00077 -0.00031 0.00004
Br22 -0.00049 -0.00055 0.00047
Br23 -0.00013 -0.00010 -0.00006
Br24 0.00096 0.00010 -0.00093
Tl1 -0.00046 0.00027 0.00091
Tl2 0.00026 -0.00024 -0.00076
Tl3 0.00670 -0.00074 -0.00220
Tl4 -0.00021 0.00179 -0.00219
Tl5 0.01229 -0.00258 -0.00342
Tl6 -0.00424 0.00110 0.00098
Tl7 -0.00006 -0.00034 -0.00059
Tl8 -0.00036 0.00030 0.00039
Tl9 0.00048 -0.00038 0.00073
Tl10 -0.00517 0.00110 0.00265
Tl11 0.00439 0.00042 0.00039
Tl12 0.00036 0.00004 0.00042
Tl13 0.00513 -0.00070 0.00110
Tl14 -0.00007 0.00041 0.00006
Tl15 0.00025 -0.00027 -0.00025
Tl16 -0.00298 0.00143 -0.00037

Sc1 moved by 0.00014 0.00000 -0.01500; energy -267913.844291
Cl1 -0.01494 -0.00878 -0.01507
Cl2 -0.00125 -0.00134 0.00134
Cl3 0.01655 -0.01703 -0.01987
Cl4 0.00084 0.00060 0.00042
Sc1 -0.00447 0.01570 0.11963
Sc2 -0.00028 0.00099 -0.00080
Fe1 -0.00187 -0.00057 -0.00302
Fe2 0.00170 -0.00021 -0.00055
Br1 0.00033 0.00042 -0.00034
Br2 0.00083 -0.00053 0.00028
Br3 -0.00103 0.01319 -0.02492
Br4 0.00084 -0.00113 0.00277
Br5 -0.00169 0.01338 -0.02751
Br6 -0.00042 -0.00018 0.00094
Br7 -0.00026 0.00047 0.00113
Br8 -0.00029 -0.00040 -0.00072
Br9 -0.00262 -0.00231 -0.00806
Br10 0.00065 0.00053 0.00380
Br11 -0.00011 0.00025 0.00006
Br12 0.00015 -0.00107 0.00086
Br13 0.00010 -0.00015 -0.00144
Br14 0.00030 0.00014 -0.00069
Br15 -0.00043 0.00035 0.00367
Br16 0.01256 -0.01282 -0.01895
Br17 0.00023 -0.00023 0.00261
Br18 -0.00109 0.00046 -0.00064
Br19 0.00054 -0.00073 0.00038
Br20 -0.00050 0.00072 0.00060
Br21 0.00024 0.00262 -0.00085
Br22 0.00057 -0.00142 -0.00262
Br23 -0.00029 -0.00240 0.00006
Br24 -0.00020 0.00140 0.00297
Tl1 -0.00035 0.00000 0.00041
Tl2 0.00022 0.00051 0.00005
Tl3 0.00109 0.00251 -0.00315
Tl4 0.00177 -0.00139 -0.00816
Tl5 -0.00104 0.00387 0.00333
Tl6 -0.00165 -0.00461 -0.00929
Tl7 0.00002 -0.00103 -0.00094
Tl8 -0.00036 0.00022 0.00058
Tl9 0.00034 0.00348 -0.00527
Tl10 -0.00207 -0.00406 -0.00217
Tl11 0.00148 -0.00443 -0.00037
Tl12 -0.00165 0.00371 -0.00201
Tl13 -0.00269 0.00027 0.00929
Tl14 0.00010 0.00045 -0.00208
Tl15 0.00003 -0.00065 -0.00224
Tl16 0.00005 0.00126 0.00656

Sc1 moved by -0.00014 0.00000 0.01500; energy -267913.844245
Cl1 0.01406 0.01086 0.01563
Cl2 0.00014 0.00048 -0.00034
Cl3 -0.01619 0.01703 0.01922
Cl4 0.00014 0.00141 -0.00123
Sc1 0.00450 -0.01523 -0.12242
Sc2 -0.00009 -0.00020 0.00396
Fe1 -0.00211 0.00118 0.00852
Fe2 0.00227 0.00080 -0.00496
Br1 -0.00015 -0.00089 -0.00243
Br2 -0.00015 0.00054 0.00274
Br3 0.00216 -0.01503 0.02647
Br4 -0.00042 0.00021 -0.00284
Br5 0.00127 -0.01236 0.02846
Br6 -0.00025 0.00017 -0.00395
Br7 -0.00050 -0.00082 -0.00094
Br8 -0.00013 -0.00052 0.00079
Br9 0.00240 0.00151 0.00842
Br10 0.00095 0.00074 -0.00404
Br11 0.00092 -0.00100 -0.00365
Br12 0.00028 0.00013 -0.00118
Br13 -0.00114 -0.00053 0.00039
Br14 -0.00012 -0.00062 0.00092
Br15 0.00149 -0.00103 -0.00263
Br16 -0.01184 0.01202 0.01986
Br17 -0.00042 -0.00025 -0.00285
Br18 -0.00052 0.00081 0.00088
Br19 -0.00065 0.00070 -0.00179
Br20 -0.00031 -0.00146 0.00299
Br21 0.00024 -0.00234 0.00070
Br22 -0.00077 0.00108 0.00273
Br23 -0.00021 0.00268 0.00009
Br24 0.00041 -0.00172 -0.00309
Tl1 -0.00043 0.00062 0.00126
Tl2 0.00024 -0.00096 -0.00141
Tl3 -0.00089 -0.00324 0.00422
Tl4 -0.00098 0.00154 0.00750
Tl5 0.00180 -0.00325 -0.00491
Tl6 0.00121 0.00424 0.01075
Tl7 -0.00024 0.00028 -0.00015
Tl8 -0.00041 -0.00005 0.00003
Tl9 0.00008 -0.00295 0.00521
Tl10 0.00184 0.00428 0.00129
Tl11 -0.00189 0.00492 0.00041
Tl12 0.00186 -0.00347 0.00290
Tl13 0.00249 -0.00062 -0.00904
Tl14 -0.00015 0.00044 0.00223
Tl15 0.00019 0.00030 0.00197
Tl16 0.00001 -0.00039 -0.00668

Sc1 moved by 0.00000 -0.01500 0.00000; energy -267913.844194
Cl1 -0.02162 -0.02269 -0.00822
Cl2 -0.00011 0.00115 0.00014
Cl3 0.02162 -0.03165 -0.01504
Cl4 0.00008 0.00208 -0.00041
Sc1 0.00154 0.13039 0.01368
Sc2 -0.00031 -0.00288 0.00098
Fe1 -0.00226 0.00486 0.00206
Fe2 0.00224 -0.00537 -0.00196
Br1 0.00051 0.00165 -0.00021
Br2 0.00140 0.00269 0.00137
Br3 0.00198 -0.01920 0.01331
Br4 0.00045 -0.00328 0.00023
Br5 0.00093 -0.01748 0.01622
Br6 -0.00039 -0.00203 0.00011
Br7 -0.00011 0.00162 0.00111
Br8 -0.00026 0.00225 0.00031
Br9 -0.01743 -0.01995 -0.00453
Br10 0.00052 -0.00091 0.00017
Br11 0.00059 -0.00176 -0.00241
Br12 0.00007 0.00096 -0.00055
Br13 0.00007 0.00270 -0.00094
Br14 -0.00117 0.00267 -0.00029
Br15 0.00109 -0.00273 0.00002
Br16 0.01341 -0.02063 -0.01111
Br17 -0.00009 -0.00205 -0.00037
Br18 -0.00133 0.00299 -0.00005
Br19 -0.00012 0.00164 -0.00093
Br20 0.00018 0.00252 0.00164
Br21 0.00007 0.00124 0.00321
Br22 0.00023 0.00074 -0.00191
Br23 -0.00102 -0.00128 -0.00132
Br24 -0.00069 -0.00081 0.00073
Tl1 -0.00035 -0.00144 0.00035
Tl2 0.00029 -0.00258 -0.00029
Tl3 0.00123 0.01103 -0.00057
Tl4 -0.00120 0.00619 -0.00195
Tl5 0.00053 0.01077 0.00337
Tl6 -0.00175 0.00665 -0.00617
Tl7 0.00008 -0.00284 -0.00077
Tl8 -0.00054 -0.00275 0.00023
Tl9 -0.00004 -0.00177 0.00284
Tl10 -0.00103 -0.00484 -0.00468
Tl11 0.00120 -0.00606 -0.00258
Tl12 0.00097 -0.00251 0.00304
Tl13 0.00138 -0.00723 0.00345
Tl14 0.00010 0.00083 0.00001
Tl15 -0.00014 -0.00073 -0.00114
Tl16 -0.00079 -0.01016 -0.00020

Sc1 moved by 0.00000 0.01500 0.00000; energy -267913.844203
Cl1 0.02174 0.02514 0.00948
Cl2 -0.00100 -0.00200 0.00086
Cl3 -0.02187 0.03188 0.01524
Cl4 0.00090 -0.00007 -0.00040
Sc1 -0.00090 -0.13014 -0.01732
Sc2 -0.00005 0.00367 0.00218
Fe1 -0.00171 -0.00426 0.00345
Fe2 0.00173 0.00596 -0.00355
Br1 -0.00033 -0.00211 -0.00256
Br2 -0.00073 -0.00268 0.00165
Br3 -0.00103 0.01835 -0.01260
Br4 -0.00002 0.00235 -0.00029
Br5 -0.00122 0.01754 -0.01443
Br6 -0.00028 0.00203 -0.00312
Br7 -0.00065 -0.00197 -0.00092
Br8 -0.00016 -0.00319 -0.00024
Br9 0.01616 0.01866 0.00468
Br10 0.00109 0.00218 -0.00041
Br11 0.00022 0.00101 -0.00117
Br12 0.00035 -0.00190 0.00023
Br13 -0.00112 -0.00339 -0.00012
Br14 0.00136 -0.00314 0.00052
Br15 -0.00004 0.00204 0.00102
Br16 -0.01260 0.01990 0.01165
Br17 -0.00009 0.00157 0.00014
Br18 -0.00027 -0.00173 0.00029
Br19 0.00000 -0.00166 -0.00048
Br20 -0.00099 -0.00327 0.00195
Br21 0.00042 -0.00095 -0.00337
Br22 -0.00044 -0.00108 0.00203
Br23 0.00053 0.00157 0.00147
Br24 0.00090 0.00047 -0.00085
Tl1 -0.00043 0.00206 0.00131
Tl2 0.00017 0.00213 -0.00107
Tl3 -0.00100 -0.01174 0.00163
Tl4 0.00197 -0.00601 0.00135
Tl5 0.00024 -0.01019 -0.00501
Tl6 0.00129 -0.00711 0.00751
Tl7 -0.00030 0.00209 -0.00031
Tl8 -0.00023 0.00292 0.00038
Tl9 0.00045 0.00231 -0.00291
Tl10 0.00082 0.00506 0.00376
Tl11 -0.00161 0.00657 0.00263
Tl12 -0.00076 0.00273 -0.00215
Tl13 -0.00156 0.00683 -0.00318
Tl14 -0.00016 0.00006 0.00014
Tl15 0.00036 0.00037 0.00087
Tl16 0.00085 0.01117 0.00005

Fe1 moved by -0.01500 0.00000 0.00003; energy -267913.844407
Cl1 -0.00024 0.00115 -0.00042
Cl2 -0.00055 -0.00011 0.00049
Cl3 0.00005 -0.00028 0.00011
Cl4 0.00061 0.00081 -0.00031
Sc1 0.00089 0.00012 -0.00144
Sc2 0.00006 0.00014 0.00129
Fe1 0.10439 0.00524 0.00032
Fe2 0.00202 0.00038 -0.00275
Br1 0.00013 0.00001 -0.00138
Br2 0.00029 -0.00007 0.00141
Br3 0.00062 -0.00049 -0.00069
Br4 -0.00547 0.00016 -0.00088
Br5 -0.00001 -0.00075 0.00165
Br6 -0.00586 0.00130 -0.00279
Br7 -0.00006 0.00022 -0.00019
Br8 -0.00015 -0.00045 0.00006
Br9 -0.00060 0.00001 0.00018
Br10 -0.02653 -0.01460 -0.00960
Br11 -0.01480 0.00937 0.00806
Br12 0.00018 -0.00025 -0.00002
Br13 -0.00063 -0.00044 -0.00053
Br14 0.00011 -0.00018 0.00002
Br15 -0.01419 0.01199 0.00920
Br16 -0.00006 0.00018 0.00082
Br17 -0.02690 -0.01452 -0.00544
Br18 -0.00073 0.00058 0.00014
Br19 -0.00037 -0.00010 -0.00045
Br20 -0.00044 -0.00035 0.00179
Br21 0.00011 0.00039 0.00004
Br22 -0.00086 -0.00051 0.00075
Br23 -0.00097 0.00067 0.00004
Br24 0.00031 0.00013 -0.00033
Tl1 -0.00041 0.00014 0.00071
Tl2 0.00018 -0.00028 -0.00062
Tl3 0.00311 -0.00119 -0.00044
Tl4 -0.00847 0.00284 0.00103
Tl5 0.00083 -0.00118 0.00086
Tl6 -0.00439 -0.00001 0.00331
Tl7 -0.00012 -0.00036 -0.00043
Tl8 -0.00032 0.00013 0.00025
Tl9 -0.00284 0.00034 -0.00026
Tl10 -0.00027 0.00009 -0.00042
Tl11 -0.00063 0.00071 -0.00049
Tl12 0.00485 -0.00069 -0.00222
Tl13 -0.00028 -0.00014 0.00026
Tl14 0.00279 -0.00071 0.00031
Tl15 -0.00444 0.00011 -0.00096
Tl16 0.00003 0.00049 -0.00004

Fe1 moved by 0.01500 0.00000 -0.00003; energy -267913.844345
Cl1 -0.00074 0.00086 0.00123
Cl2 -0.00056 -0.00075 0.00051
Cl3 0.00106 -0.00058 -0.00110
Cl4 0.00038 0.00120 -0.00049
Sc1 -0.00053 0.00066 -0.00172
Sc2 -0.00043 0.00065 0.00187
Fe1 -0.10881 -0.00469 0.00554
Fe2 0.00195 0.00021 -0.00275
Br1 0.00005 -0.00046 -0.00140
Br2 0.00038 0.00007 0.00161
Br3 0.00013 0.00014 0.00049
Br4 0.00588 -0.00094 0.00060
Br5 -0.00017 0.00029 0.00111
Br6 0.00523 -0.00143 -0.00006
Br7 -0.00069 -0.00056 0.00038
Br8 -0.00027 -0.00049 -0.00001
Br9 0.00017 -0.00094 0.00015
Br10 0.02638 0.01450 0.00850
Br11 0.01531 -0.00956 -0.01112
Br12 0.00025 -0.00069 -0.00029
Br13 -0.00041 -0.00024 -0.00052
Br14 0.00008 -0.00030 0.00021
Br15 0.01565 -0.01341 -0.00870
Br16 0.00017 -0.00020 0.00058
Br17 0.02874 0.01558 0.00574
Br18 -0.00087 0.00069 0.00010
Br19 0.00026 0.00008 -0.00096
Br20 -0.00037 -0.00041 0.00180
Br21 0.00038 -0.00011 -0.00019
Br22 0.00066 0.00018 -0.00065
Br23 0.00048 -0.00036 0.00012
Br24 -0.00009 -0.00045 0.00021
Tl1 -0.00037 0.00049 0.00096
Tl2 0.00028 -0.00017 -0.00075
Tl3 -0.00288 0.00047 0.00153
Tl4 0.00924 -0.00272 -0.00155
Tl5 -0.00005 0.00180 -0.00255
Tl6 0.00394 -0.00043 -0.00200
Tl7 -0.00010 -0.00039 -0.00065
Tl8 -0.00045 0.00004 0.00036
Tl9 0.00325 0.00021 0.00021
Tl10 0.00005 0.00015 -0.00048
Tl11 0.00022 -0.00019 0.00057
Tl12 -0.00467 0.00093 0.00312
Tl13 0.00006 -0.00023 0.00000
Tl14 -0.00283 0.00161 -0.00014
Tl15 0.00467 -0.00047 0.00070
Tl16 0.00003 0.00041 -0.00010

Fe1 moved by 0.00014 0.00000 -0.01500; energy -267913.844419
Cl1 -0.00043 0.00113 0.00367
Cl2 0.00008 0.00016 -0.00026
Cl3 -0.00047 0.00039 0.00224
Cl4 0.00014 0.00121 -0.00121
Sc1 0.00028 -0.00030 -0.00735
Sc2 -0.00036 -0.00040 0.00379
Fe1 -0.00510 0.01555 0.09803
Fe2 0.00198 0.00073 -0.00475
Br1 -0.00002 -0.00006 -0.00205
Br2 0.00040 0.00053 0.00249
Br3 0.00076 -0.00024 0.00184
Br4 -0.00042 0.00727 -0.02036
Br5 0.00046 -0.00072 0.00355
Br6 -0.00011 0.00944 -0.02038
Br7 0.00018 -0.00051 -0.00101
Br8 -0.00004 0.00016 0.00097
Br9 -0.00011 -0.00052 0.00273
Br10 -0.01037 -0.00658 -0.01276
Br11 0.01214 -0.01168 -0.01970
Br12 0.00039 -0.00013 -0.00097
Br13 -0.00107 -0.00095 0.00024
Br14 0.00009 -0.00095 0.00101
Br15 0.01153 -0.01086 -0.01346
Br16 -0.00034 0.00034 0.00224
Br17 -0.00456 -0.00337 -0.00834
Br18 -0.00059 0.00046 0.00071
Br19 -0.00016 0.00116 -0.00170
Br20 0.00013 -0.00124 0.00278
Br21 0.00000 -0.00180 -0.00037
Br22 -0.00032 0.00121 0.00310
Br23 -0.00028 0.00207 -0.00055
Br24 0.00078 -0.00078 -0.00271
Tl1 -0.00038 0.00022 0.00110
Tl2 0.00033 -0.00081 -0.00118
Tl3 -0.00118 -0.00403 -0.00641
Tl4 -0.00121 0.00314 0.00381
Tl5 0.00148 -0.00112 -0.00714
Tl6 0.00140 0.00172 -0.00184
Tl7 -0.00016 0.00006 -0.00008
Tl8 -0.00037 -0.00017 -0.00012
Tl9 0.00137 -0.00314 -0.00040
Tl10 -0.00176 0.00355 -0.00241
Tl11 -0.00035 0.00306 -0.00550
Tl12 -0.00158 -0.00355 -0.00109
Tl13 -0.00015 -0.00044 -0.00169
Tl14 -0.00002 0.00048 0.00575
Tl15 -0.00211 0.00017 0.00760
Tl16 0.00007 0.00018 -0.00188

Fe1 moved by -0.00014 0.00000 0.01500; energy -267913.844501
Cl1 -0.00054 0.00088 -0.00287
Cl2 -0.00119 -0.00102 0.00126
Cl3 0.00157 -0.00125 -0.00323
Cl4 0.00084 0.00079 0.00040
Sc1 0.00008 0.00108 0.00419
Sc2 -0.00001 0.00119 -0.00063
Fe1 0.00170 -0.01491 -0.09278
Fe2 0.00199 -0.00014 -0.00076
Br1 0.00020 -0.00041 -0.00072
Br2 0.00027 -0.00052 0.00052
Br3 0.00000 -0.00011 -0.00204
Br4 0.00100 -0.00948 0.02184
Br5 -0.00065 0.00025 -0.00078
Br6 -0.00084 -0.00822 0.01585
Br7 -0.00094 0.00015 0.00120
Br8 -0.00037 -0.00109 -0.00090
Br9 -0.00032 -0.00041 -0.00239
Br10 0.01188 0.00778 0.01266
Br11 -0.01197 0.01170 0.01661
Br12 0.00004 -0.00080 0.00064
Br13 0.00003 0.00027 -0.00129
Br14 0.00009 0.00047 -0.00078
Br15 -0.01003 0.00962 0.01429
Br16 0.00046 -0.00036 -0.00082
Br17 0.00419 0.00278 0.00801
Br18 -0.00102 0.00081 -0.00047
Br19 0.00004 -0.00119 0.00028
Br20 -0.00094 0.00048 0.00081
Br21 0.00049 0.00209 0.00023
Br22 0.00011 -0.00156 -0.00299
Br23 -0.00021 -0.00176 0.00071
Br24 -0.00057 0.00046 0.00259
Tl1 -0.00041 0.00040 0.00057
Tl2 0.00013 0.00036 -0.00019
Tl3 0.00138 0.00323 0.00742
Tl4 0.00198 -0.00296 -0.00446
Tl5 -0.00071 0.00175 0.00549
Tl6 -0.00183 -0.00217 0.00320
Tl7 -0.00006 -0.00081 -0.00101
Tl8 -0.00040 0.00035 0.00073
Tl9 -0.00096 0.00369 0.00034
Tl10 0.00155 -0.00332 0.00152
Tl11 -0.00007 -0.00252 0.00556
Tl12 0.00179 0.00378 0.00197
Tl13 -0.00007 0.00007 0.00195
Tl14 -0.00003 0.00045 -0.00561
Tl15 0.00232 -0.00056 -0.00784
Tl16 -0.00002 0.00073 0.00173

Fe1 moved by 0.00000 -0.01500 0.00000; energy -267913.844375
Cl1 -0.00080 -0.00053 0.00059
Cl2 0.00021 0.00227 0.00004
Cl3 0.00132 -0.00255 -0.00112
Cl4 -0.00025 0.00324 -0.00068
Sc1 -0.00023 0.00495 -0.00246
Sc2 0.00011 -0.00527 0.00209
Fe1 0.00286 0.10652 0.01807
Fe2 0.00190 -0.00227 -0.00319
Br1 0.00008 0.00229 -0.00116
Br2 0.00064 0.00145 0.00242
Br3 0.00018 -0.00185 0.00174
Br4 0.00058 -0.01481 0.01106
Br5 0.00011 -0.00277 0.00202
Br6 0.00038 -0.01438 0.00546
Br7 0.00035 0.00213 -0.00007
Br8 0.00006 0.00107 0.00104
Br9 -0.00011 -0.00195 0.00001
Br10 -0.01610 -0.01752 -0.00680
Br11 0.01297 -0.01958 -0.01255
Br12 -0.00084 0.00217 -0.00038
Br13 -0.00018 0.00098 -0.00085
Br14 -0.00005 0.00102 -0.00029
Br15 0.01592 -0.02334 -0.00982
Br16 0.00016 -0.00113 0.00036
Br17 -0.01665 -0.01880 -0.00469
Br18 -0.00111 0.00135 0.00010
Br19 0.00032 0.00255 -0.00078
Br20 -0.00044 0.00109 0.00152
Br21 -0.00047 -0.00150 -0.00114
Br22 -0.00070 -0.00090 0.00039
Br23 -0.00021 0.00095 0.00273
Br24 0.00034 0.00051 -0.00152
Tl1 -0.00048 -0.00224 0.00077
Tl2 0.00032 -0.00240 -0.00103
Tl3 -0.00068 0.00514 -0.00403
Tl4 0.00080 0.00873 0.00250
Tl5 -0.00097 0.00588 -0.00212
Tl6 -0.00060 0.00972 -0.00048
Tl7 0.00001 -0.00210 -0.00008
Tl8 -0.00039 -0.00141 -0.00016
Tl9 0.00132 -0.00449 -0.00163
Tl10 0.00081 -0.00254 0.00171
Tl11 -0.00021 -0.00152 0.00319
Tl12 -0.00073 -0.00431 -0.00315
Tl13 -0.00025 -0.00096 -0.00063
Tl14 -0.00106 -0.00744 0.00006
Tl15 0.00158 -0.00592 0.00313
Tl16 0.00014 0.00050 -0.00015

Fe1 moved by 0.00000 0.01500 0.00000; energy -267913.844385
Cl1 -0.00018 0.00253 0.00022
Cl2 -0.00132 -0.00312 0.00096
Cl3 -0.00021 0.00170 0.00013
Cl4 0.00123 -0.00124 -0.00013
Sc1 0.00059 -0.00417 -0.00070
Sc2 -0.00048 0.00606 0.00107
Fe1 -0.00707 -0.10574 -0.01254
Fe2 0.00207 0.00286 -0.00232
Br1 0.00009 -0.00275 -0.00162
Br2 0.00003 -0.00145 0.00060
Br3 0.00058 0.00150 -0.00193
Br4 -0.00008 0.01338 -0.01026
Br5 -0.00029 0.00230 0.00075
Br6 -0.00119 0.01480 -0.00925
Br7 -0.00110 -0.00248 0.00026
Br8 -0.00048 -0.00201 -0.00098
Br9 -0.00032 0.00103 0.00032
Br10 0.01696 0.01852 0.00623
Br11 -0.01290 0.01947 0.00982
Br12 0.00127 -0.00311 0.00005
Br13 -0.00087 -0.00166 -0.00020
Br14 0.00023 -0.00150 0.00052
Br15 -0.01392 0.02180 0.01001
Br16 -0.00005 0.00111 0.00105
Br17 0.01732 0.01863 0.00465
Br18 -0.00050 -0.00008 0.00015
Br19 -0.00044 -0.00257 -0.00063
Br20 -0.00037 -0.00185 0.00207
Br21 0.00095 0.00177 0.00099
Br22 0.00050 0.00056 -0.00028
Br23 -0.00027 -0.00064 -0.00257
Br24 -0.00013 -0.00083 0.00141
Tl1 -0.00030 0.00286 0.00090
Tl2 0.00014 0.00195 -0.00034
Tl3 0.00089 -0.00588 0.00513
Tl4 -0.00003 -0.00851 -0.00312
Tl5 0.00175 -0.00525 0.00044
Tl6 0.00013 -0.01017 0.00187
Tl7 -0.00023 0.00135 -0.00100
Tl8 -0.00038 0.00159 0.00077
Tl9 -0.00090 0.00504 0.00157
Tl10 -0.00103 0.00278 -0.00260
Tl11 -0.00020 0.00205 -0.00312
Tl12 0.00093 0.00455 0.00406
Tl13 0.00003 0.00060 0.00090
Tl14 0.00100 0.00826 0.00010
Tl15 -0.00138 0.00557 -0.00339
Tl16 -0.00009 0.00040 -0.00001

Br1 moved by -0.01500 0.00000 0.00003; energy -267913.845022
Cl1 -0.00058 0.00089 0.00034
Cl2 -0.00067 0.00013 0.00553
Cl3 0.00060 -0.00058 -0.00060
Cl4 -0.00391 0.00017 -0.00526
Sc1 0.00028 0.00081 -0.00134
Sc2 -0.00540 -0.00064 0.00013
Fe1 -0.00195 0.00029 0.00265
Fe2 0.00207 0.00010 -0.00221
Br1 0.02036 0.00616 0.00174
Br2 0.00032 0.00005 0.00149
Br3 0.00037 -0.00021 -0.00018
Br4 0.00026 -0.00051 0.00022
Br5 -0.00007 -0.00033 0.00142
Br6 -0.00033 -0.00002 -0.00149
Br7 -0.00088 -0.00040 -0.00037
Br8 -0.00093 0.00034 -0.00089
Br9 -0.00015 -0.00091 -0.00021
Br10 0.00071 0.00069 -0.00010
Br11 0.00043 -0.00045 -0.00180
Br12 -0.00094 0.00084 0.00097
Br13 -0.00047 -0.00025 -0.00064
Br14 0.00007 -0.00015 -0.00032
Br15 0.00063 -0.00005 0.00040
Br16 -0.00022 -0.00040 0.00047
Br17 -0.00011 -0.00030 -0.00007
Br18 -0.00125 0.00079 0.00055
Br19 -0.00250 -0.00505 -0.00147
Br20 -0.00024 -0.00052 0.00161
Br21 0.00025 0.00010 -0.00028
Br22 -0.00006 -0.00095 0.00015
Br23 -0.00033 0.00010 -0.00033
Br24 -0.00076 -0.00076 0.00014
Tl1 -0.00411 0.00170 -0.00064
Tl2 -0.00010 -0.00037 -0.00070
Tl3 0.00011 -0.00038 0.00069
Tl4 0.00040 0.00034 -0.00042
Tl5 0.00038 0.00059 -0.00089
Tl6 -0.00022 -0.00018 0.00076
Tl7 0.00023 -0.00036 -0.00055
Tl8 -0.00072 -0.00122 0.00149
Tl9 0.00042 0.00026 -0.00013
Tl10 -0.00066 -0.00051 -0.00065
Tl11 -0.00024 0.00034 0.00002
Tl12 -0.00020 0.00001 0.00055
Tl13 -0.00009 -0.00020 0.00031
Tl14 -0.00023 0.00081 -0.00022
Tl15 0.00035 -0.00017 0.00013
Tl16 0.00008 0.00039 0.00003

Br1 moved by 0.01500 0.00000 -0.00003; energy -267913.845023
Cl1 -0.00040 0.00112 0.00047
Cl2 -0.00048 -0.00099 -0.00453
Cl3 0.00050 -0.00028 -0.00039
Cl4 0.00490 0.00181 0.00431
Sc1 0.00009 -0.00002 -0.00182
Sc2 0.00505 0.00145 0.00307
Fe1 -0.00202 0.00030 0.00286
Fe2 0.00190 0.00050 -0.00332
Br1 -0.02058 -0.00653 -0.00452
Br2 0.00036 -0.00005 0.00154
Br3 0.00038 -0.00015 0.00000
Br4 0.00015 -0.00042 -0.00029
Br5 -0.00010 -0.00013 0.00136
Br6 -0.00034 0.00003 -0.00153
Br7 0.00014 0.00009 0.00062
Br8 0.00052 -0.00129 0.00099
Br9 -0.00028 -0.00003 0.00053
Br10 0.00090 0.00057 -0.00014
Br11 0.00038 -0.00030 -0.00179
Br12 0.00134 -0.00181 -0.00132
Br13 -0.00058 -0.00044 -0.00040
Br14 0.00011 -0.00033 0.00055
Br15 0.00042 -0.00063 0.00065
Br16 0.00034 0.00037 0.00094
Br17 -0.00008 -0.00018 -0.00016
Br18 -0.00036 0.00047 -0.00031
Br19 0.00244 0.00495 0.00002
Br20 -0.00059 -0.00023 0.00200
Br21 0.00025 0.00020 0.00013
Br22 -0.00015 0.00061 -0.00003
Br23 -0.00016 0.00019 0.00050
Br24 0.00098 0.00047 -0.00028
Tl1 0.00369 -0.00111 0.00233
Tl2 0.00056 -0.00008 -0.00067
Tl3 0.00011 -0.00037 0.00039
Tl4 0.00037 -0.00018 -0.00019
Tl5 0.00040 0.00004 -0.00078
Tl6 -0.00024 -0.00027 0.00060
Tl7 -0.00044 -0.00039 -0.00053
Tl8 -0.00005 0.00139 -0.00085
Tl9 0.00000 0.00027 0.00007
Tl10 0.00046 0.00075 -0.00023
Tl11 -0.00017 0.00019 0.00003
Tl12 0.00040 0.00022 0.00034
Tl13 -0.00014 -0.00016 -0.00005
Tl14 0.00018 0.00009 0.00038
Tl15 -0.00013 -0.00019 -0.00039
Tl16 -0.00004 0.00051 -0.00019

Br1 moved by 0.00014 0.00000 -0.01500; energy -267913.844732
Cl1 -0.00068 0.00079 0.00002
Cl2 0.00432 0.00073 -0.01185
Cl3 0.00076 -0.00085 -0.00102
Cl4 -0.00679 0.00170 -0.00642
Sc1 0.00026 0.00156 -0.00054
Sc2 -0.00180 -0.01572 -0.02730
Fe1 -0.00198 0.00053 0.00209
Fe2 0.00226 -0.00034 -0.00058
Br1 0.00331 0.01729 0.06100
Br2 0.00026 -0.00016 0.00011
Br3 0.00038 -0.00013 -0.00069
Br4 0.00042 -0.00058 0.00099
Br5 -0.00006 -0.00048 0.00160
Br6 -0.00015 -0.00035 -0.00156
Br7 -0.00194 -0.00418 -0.00592
Br8 -0.00117 0.00087 -0.00129
Br9 -0.00014 -0.00140 -0.00080
Br10 0.00057 0.00116 -0.00008
Br11 0.00052 -0.00068 -0.00146
Br12 0.00353 -0.00293 0.00037
Br13 -0.00029 0.00002 -0.00166
Br14 -0.00014 0.00010 -0.00330
Br15 0.00059 0.00004 0.00047
Br16 -0.00073 -0.00125 -0.00015
Br17 -0.00025 -0.00050 0.00004
Br18 -0.00009 0.00050 -0.00246
Br19 -0.00188 -0.00318 0.00205
Br20 -0.00020 0.00035 0.00132
Br21 0.00022 -0.00044 -0.00099
Br22 -0.00045 0.00210 -0.00050
Br23 -0.00032 0.00038 -0.00090
Br24 -0.00019 -0.00019 0.00118
Tl1 0.00095 -0.00165 -0.00295
Tl2 0.00056 -0.00034 0.00199
Tl3 0.00008 -0.00050 0.00119
Tl4 0.00047 0.00057 -0.00097
Tl5 0.00049 0.00038 -0.00122
Tl6 -0.00019 0.00001 0.00100
Tl7 -0.00028 0.00066 0.00173
Tl8 -0.00004 0.00010 -0.00098
Tl9 -0.00006 -0.00099 0.00027
Tl10 0.00070 0.00155 0.00000
Tl11 -0.00034 0.00069 0.00152
Tl12 0.00021 0.00036 -0.00084
Tl13 -0.00015 -0.00008 0.00137
Tl14 -0.00071 0.00359 -0.00436
Tl15 0.00019 0.00091 -0.00015
Tl16 -0.00006 0.00000 0.00062

Br1 moved by -0.00014 0.00000 0.01500; energy -267913.844700
Cl1 -0.00030 0.00121 0.00078
Cl2 -0.00528 -0.00157 0.01251
Cl3 0.00035 -0.00001 0.00002
Cl4 0.00763 0.00030 0.00551
Sc1 0.00011 -0.00077 -0.00262
Sc2 0.00120 0.01492 0.02866
Fe1 -0.00200 0.00007 0.00342
Fe2 0.00171 0.00093 -0.00491
Br1 -0.00283 -0.01623 -0.06180
Br2 0.00042 0.00016 0.00291
Br3 0.00037 -0.00022 0.00050
Br4 0.00000 -0.00036 -0.00106
Br5 -0.00012 0.00001 0.00117
Br6 -0.00053 0.00035 -0.00146
Br7 0.00117 0.00379 0.00604
Br8 0.00077 -0.00182 0.00136
Br9 -0.00029 0.00047 0.00112
Br10 0.00104 0.00010 -0.00016
Br11 0.00029 -0.00007 -0.00212
Br12 -0.00309 0.00200 -0.00067
Br13 -0.00075 -0.00070 0.00061
Br14 0.00034 -0.00057 0.00366
Br15 0.00046 -0.00074 0.00059
Br16 0.00086 0.00123 0.00157
Br17 0.00006 0.00002 -0.00027
Br18 -0.00154 0.00077 0.00273
Br19 0.00177 0.00323 -0.00341
Br20 -0.00061 -0.00110 0.00227
Br21 0.00028 0.00072 0.00085
Br22 0.00025 -0.00247 0.00062
Br23 -0.00017 -0.00008 0.00109
Br24 0.00040 -0.00016 -0.00130
Tl1 -0.00174 0.00225 0.00463
Tl2 -0.00010 -0.00012 -0.00336
Tl3 0.00013 -0.00024 -0.00011
Tl4 0.00030 -0.00038 0.00038
Tl5 0.00029 0.00024 -0.00045
Tl6 -0.00027 -0.00045 0.00035
Tl7 0.00006 -0.00140 -0.00282
Tl8 -0.00080 -0.00004 0.00171
Tl9 0.00048 0.00151 -0.00035
Tl10 -0.00090 -0.00129 -0.00086
Tl11 -0.00008 -0.00015 -0.00146
Tl12 -0.00001 -0.00014 0.00175
Tl13 -0.00007 -0.00029 -0.00111
Tl14 0.00062 -0.00249 0.00439
Tl15 0.00003 -0.00127 -0.00013
Tl16 0.00011 0.00090 -0.00077

Br1 moved by 0.00000 -0.01500 0.00000; energy -267913.844853
Cl1 -0.00072 0.00036 0.00024
Cl2 0.00077 0.00331 -0.00004
Cl3 0.00081 -0.00131 -0.00076
Cl4 -0.00172 0.00398 -0.00126
Sc1 0.00024 0.00227 -0.00093
Sc2 -0.00171 -0.01739 -0.01186
Fe1 -0.00175 0.00280 0.00293
Fe2 0.00251 -0.00223 -0.00226
Br1 0.00662 0.04337 0.01596
Br2 0.00041 0.00070 0.00130
Br3 0.00037 -0.00040 -0.00021
Br4 0.00023 -0.00142 0.00014
Br5 0.00001 -0.00104 0.00163
Br6 0.00008 -0.00108 -0.00136
Br7 -0.00155 -0.00321 -0.00450
Br8 0.00056 -0.00059 0.00140
Br9 -0.00008 -0.00164 -0.00069
Br10 0.00107 -0.00116 0.00017
Br11 0.00065 -0.00159 -0.00188
Br12 0.00414 -0.00389 -0.00193
Br13 -0.00045 0.00020 -0.00084
Br14 -0.00022 0.00081 -0.00124
Br15 0.00008 -0.00194 0.00100
Br16 -0.00072 -0.00154 -0.00011
Br17 -0.00053 -0.00132 -0.00025
Br18 -0.00169 0.00114 0.00093
Br19 -0.00622 -0.01146 -0.00236
Br20 -0.00027 0.00098 0.00143
Br21 0.00008 -0.00047 -0.00066
Br22 -0.00014 -0.00132 0.00026
Br23 0.00006 0.00095 0.00318
Br24 -0.00035 -0.00021 0.00035
Tl1 0.00071 -0.00370 -0.00075
Tl2 0.00020 -0.00178 -0.00010
Tl3 0.00011 0.00026 0.00046
Tl4 0.00034 0.00125 -0.00035
Tl5 0.00037 0.00149 -0.00091
Tl6 -0.00020 0.00102 0.00044
Tl7 -0.00001 -0.00086 0.00043
Tl8 -0.00178 -0.00395 0.00175
Tl9 -0.00004 -0.00070 -0.00069
Tl10 -0.00020 -0.00055 -0.00003
Tl11 -0.00034 0.00102 0.00051
Tl12 -0.00022 0.00181 -0.00033
Tl13 -0.00039 -0.00062 0.00026
Tl14 0.00070 -0.00299 0.00060
Tl15 0.00008 0.00173 0.00101
Tl16 0.00011 0.00097 -0.00008

Br1 moved by 0.00000 0.01500 0.00000; energy -267913.844849
Cl1 -0.00025 0.00165 0.00057
Cl2 -0.00190 -0.00417 0.00112
Cl3 0.00030 0.00047 -0.00024
Cl4 0.00273 -0.00197 0.00054
Sc1 0.00012 -0.00149 -0.00224
Sc2 0.00122 0.01764 0.01389
Fe1 -0.00222 -0.00224 0.00258
Fe2 0.00147 0.00284 -0.00324
Br1 -0.00615 -0.04322 -0.01766
Br2 0.00025 -0.00071 0.00171
Br3 0.00038 0.00005 0.00003
Br4 0.00019 0.00049 -0.00021
Br5 -0.00019 0.00058 0.00114
Br6 -0.00075 0.00109 -0.00167
Br7 0.00080 0.00285 0.00471
Br8 -0.00097 -0.00035 -0.00134
Br9 -0.00035 0.00072 0.00103
Br10 0.00053 0.00246 -0.00042
Br11 0.00016 0.00084 -0.00170
Br12 -0.00366 0.00291 0.00156
Br13 -0.00059 -0.00088 -0.00021
Br14 0.00041 -0.00131 0.00146
Br15 0.00097 0.00127 0.00004
Br16 0.00085 0.00154 0.00153
Br17 0.00034 0.00085 0.00002
Br18 0.00008 0.00013 -0.00069
Br19 0.00591 0.01116 0.00087
Br20 -0.00053 -0.00175 0.00215
Br21 0.00041 0.00077 0.00049
Br22 -0.00007 0.00101 -0.00015
Br23 -0.00056 -0.00067 -0.00308
Br24 0.00057 -0.00013 -0.00047
Tl1 -0.00149 0.00436 0.00241
Tl2 0.00026 0.00134 -0.00127
Tl3 0.00011 -0.00101 0.00063
Tl4 0.00044 -0.00108 -0.00026
Tl5 0.00041 -0.00089 -0.00076
Tl6 -0.00026 -0.00148 0.00093
Tl7 -0.00021 0.00010 -0.00153
Tl8 0.00093 0.00402 -0.00097
Tl9 0.00046 0.00126 0.00064
Tl10 0.00004 0.00087 -0.00081
Tl11 -0.00007 -0.00050 -0.00045
Tl12 0.00042 -0.00160 0.00121
Tl13 0.00018 0.00028 0.00002
Tl14 -0.00080 0.00412 -0.00061
Tl15 0.00014 -0.00210 -0.00127
Tl16 -0.00006 -0.00008 -0.00006

Br2 moved by -0.01500 0.00000 0.00003; energy -267913.844998
Cl1 -0.00073 0.00063 0.00028
Cl2 -0.00149 -0.00077 0.00130
Cl3 0.00071 -0.00083 -0.00067
Cl4 0.00030 0.00123 -0.00005
Sc1 0.00056 0.00145 -0.00109
Sc2 -0.00017 0.00047 0.00148
Fe1 -0.00203 0.00059 0.00282
Fe2 -0.00355 -0.00049 -0.00241
Br1 0.00007 -0.00015 -0.00146
Br2 0.02346 0.00259 0.00456
Br3 0.00052 -0.00031 -0.00025
Br4 0.00022 -0.00049 0.00000
Br5 -0.00008 -0.00064 0.00158
Br6 -0.00027 -0.00024 -0.00147
Br7 -0.00009 -0.00039 0.00025
Br8 -0.00029 -0.00103 -0.00078
Br9 -0.00147 -0.00173 0.00056
Br10 0.00073 0.00059 -0.00014
Br11 0.00040 -0.00055 -0.00178
Br12 0.00031 -0.00049 -0.00014
Br13 -0.00328 -0.00481 -0.00102
Br14 -0.00800 -0.00044 -0.00994
Br15 0.00061 -0.00056 0.00036
Br16 0.00080 -0.00070 0.00147
Br17 -0.00010 -0.00043 -0.00016
Br18 -0.00343 0.00756 0.00316
Br19 -0.00006 -0.00008 -0.00081
Br20 -0.00007 0.00023 0.00436
Br21 0.00019 -0.00006 -0.00002
Br22 -0.00020 -0.00054 0.00010
Br23 -0.00109 0.00035 -0.00019
Br24 0.00011 0.00002 -0.00042
Tl1 -0.00045 -0.00003 0.00087
Tl2 0.00054 -0.00050 -0.00108
Tl3 0.00016 -0.00004 0.00093
Tl4 0.00039 0.00016 -0.00053
Tl5 0.00034 0.00077 -0.00097
Tl6 -0.00020 0.00007 0.00073
Tl7 -0.00018 0.00052 -0.00136
Tl8 0.00007 0.00077 0.00045
Tl9 0.00040 -0.00030 -0.00014
Tl10 -0.00041 -0.00071 -0.00035
Tl11 0.00007 0.00074 -0.00003
Tl12 0.00012 0.00047 0.00051
Tl13 -0.00326 -0.00298 0.00151
Tl14 -0.00001 0.00019 0.00021
Tl15 0.00012 0.00009 -0.00018
Tl16 -0.00027 0.00084 -0.00006

Br2 moved by 0.01500 0.00000 -0.00003; energy -267913.845008
Cl1 -0.00025 0.00137 0.00053
Cl2 0.00039 -0.00009 -0.00026
Cl3 0.00040 -0.00002 -0.00033
Cl4 0.00068 0.00076 -0.00074
Sc1 -0.00020 -0.00067 -0.00208
Sc2 -0.00020 0.00034 0.00166
Fe1 -0.00194 -0.00001 0.00269
Fe2 0.00753 0.00105 -0.00312
Br1 0.00011 -0.00031 -0.00131
Br2 -0.02277 -0.00259 -0.00125
Br3 0.00023 -0.00005 0.00006
Br4 0.00020 -0.00044 -0.00007
Br5 -0.00010 0.00018 0.00120
Br6 -0.00040 0.00024 -0.00155
Br7 -0.00067 0.00002 -0.00005
Br8 -0.00013 0.00012 0.00087
Br9 0.00106 0.00081 -0.00024
Br10 0.00088 0.00068 -0.00011
Br11 0.00041 -0.00019 -0.00181
Br12 0.00013 -0.00045 -0.00019
Br13 0.00225 0.00407 -0.00007
Br14 0.00809 -0.00006 0.00996
Br15 0.00044 -0.00012 0.00070
Br16 -0.00070 0.00068 -0.00007
Br17 -0.00008 -0.00005 -0.00006
Br18 0.00177 -0.00636 -0.00296
Br19 -0.00006 0.00006 -0.00060
Br20 -0.00077 -0.00099 -0.00073
Br21 0.00030 0.00037 -0.00013
Br22 0.00000 0.00021 0.00002
Br23 0.00060 -0.00003 0.00035
Br24 0.00009 -0.00036 0.00031
Tl1 -0.00033 0.00066 0.00078
Tl2 -0.00009 0.00003 -0.00024
Tl3 0.00005 -0.00072 0.00015
Tl4 0.00039 0.00001 -0.00007
Tl5 0.00044 -0.00015 -0.00070
Tl6 -0.00026 -0.00053 0.00063
Tl7 -0.00005 -0.00125 0.00028
Tl8 -0.00084 -0.00060 0.00015
Tl9 0.00002 0.00081 0.00005
Tl10 0.00020 0.00095 -0.00055
Tl11 -0.00049 -0.00022 0.00009
Tl12 0.00008 -0.00025 0.00038
Tl13 0.00319 0.00279 -0.00133
Tl14 -0.00004 0.00071 -0.00007
Tl15 0.00010 -0.00045 -0.00009
Tl16 0.00032 0.00005 -0.00009

Br2 moved by 0.00014 0.00000 -0.01500; energy -267913.844760
Cl1 -0.00044 0.00084 0.00076
Cl2 0.00156 0.00139 -0.00311
Cl3 0.00058 -0.00057 -0.00015
Cl4 0.00027 0.00157 -0.00160
Sc1 -0.00016 0.00026 -0.00282
Sc2 -0.00089 -0.00121 0.00402
Fe1 -0.00209 0.00120 0.00373
Fe2 0.00049 -0.00772 -0.02168
Br1 0.00006 -0.00044 -0.00279
Br2 0.00331 0.01784 0.05421
Br3 0.00023 -0.00060 0.00090
Br4 0.00015 -0.00035 -0.00058
Br5 -0.00007 -0.00039 0.00134
Br6 -0.00029 -0.00030 -0.00117
Br7 -0.00069 0.00026 0.00009
Br8 -0.00045 -0.00295 -0.00275
Br9 0.00049 0.00021 0.00023
Br10 0.00046 0.00020 -0.00047
Br11 0.00033 -0.00079 -0.00235
Br12 0.00041 -0.00029 -0.00176
Br13 -0.00284 -0.00303 0.00194
Br14 -0.01106 0.00003 -0.00860
Br15 0.00131 -0.00150 -0.00009
Br16 -0.00014 0.00044 0.00069
Br17 -0.00017 -0.00061 -0.00047
Br18 0.00476 -0.00693 0.00053
Br19 0.00015 0.00030 -0.00174
Br20 0.00292 0.00108 -0.00973
Br21 -0.00024 0.00223 0.00175
Br22 0.00005 -0.00098 0.00005
Br23 -0.00078 -0.00052 0.00064
Br24 0.00037 0.00031 -0.00355
Tl1 -0.00048 0.00001 0.00316
Tl2 -0.00004 -0.00243 -0.00334
Tl3 0.00011 0.00010 -0.00025
Tl4 0.00032 0.00032 0.00029
Tl5 0.00039 0.00052 -0.00060
Tl6 -0.00027 -0.00011 0.00051
Tl7 -0.00003 -0.00032 -0.00433
Tl8 -0.00043 0.00126 0.00142
Tl9 -0.00017 -0.00121 -0.00051
Tl10 -0.00011 -0.00119 0.00113
Tl11 0.00001 0.00093 -0.00099
Tl12 0.00021 0.00063 0.00139
Tl13 0.00254 0.00084 -0.00404
Tl14 0.00000 0.00053 0.00108
Tl15 0.00033 -0.00056 0.00041
Tl16 0.00006 0.00172 -0.00081

Br2 moved by -0.00014 0.00000 0.01500; energy -267913.844814
Cl1 -0.00055 0.00115 0.00005
Cl2 -0.00274 -0.00228 0.00421
Cl3 0.00053 -0.00029 -0.00085
Cl4 0.00073 0.00042 0.00080
Sc1 0.00053 0.00055 -0.00034
Sc2 0.00053 0.00202 -0.00086
Fe1 -0.00189 -0.00062 0.00177
Fe2 0.00320 0.00699 0.01458
Br1 0.00012 -0.00003 0.00002
Br2 -0.00230 -0.01658 -0.04958
Br3 0.00053 0.00022 -0.00110
Br4 0.00027 -0.00058 0.00052
Br5 -0.00011 -0.00008 0.00144
Br6 -0.00038 0.00031 -0.00185
Br7 -0.00006 -0.00061 0.00009
Br8 0.00003 0.00200 0.00280
Br9 -0.00093 -0.00116 0.00010
Br10 0.00115 0.00108 0.00023
Br11 0.00047 0.00004 -0.00123
Br12 0.00002 -0.00064 0.00143
Br13 0.00180 0.00239 -0.00296
Br14 0.01100 -0.00051 0.00869
Br15 -0.00027 0.00083 0.00114
Br16 0.00026 -0.00047 0.00073
Br17 -0.00002 0.00014 0.00025
Br18 -0.00635 0.00819 -0.00022
Br19 -0.00027 -0.00033 0.00033
Br20 -0.00361 -0.00182 0.01297
Br21 0.00074 -0.00195 -0.00192
Br22 -0.00026 0.00064 0.00007
Br23 0.00030 0.00081 -0.00050
Br24 -0.00016 -0.00065 0.00348
Tl1 -0.00030 0.00062 -0.00149
Tl2 0.00049 0.00196 0.00200
Tl3 0.00011 -0.00084 0.00135
Tl4 0.00046 -0.00015 -0.00091
Tl5 0.00039 0.00011 -0.00107
Tl6 -0.00018 -0.00033 0.00086
Tl7 -0.00019 -0.00055 0.00333
Tl8 -0.00034 -0.00108 -0.00082
Tl9 0.00061 0.00190 0.00063
Tl10 -0.00009 0.00141 -0.00205
Tl11 -0.00043 -0.00041 0.00105
Tl12 0.00000 -0.00040 -0.00050
Tl13 -0.00267 -0.00112 0.00427
Tl14 -0.00006 0.00036 -0.00093
Tl15 -0.00011 0.00020 -0.00068
Tl16 -0.00001 -0.00082 0.00066

Br2 moved by 0.00000 -0.01500 0.00000; energy -267913.844843
Cl1 -0.00098 -0.00017 0.00037
Cl2 -0.00005 0.00084 0.00031
Cl3 0.00090 -0.00169 -0.00073
Cl4 0.00021 0.00199 -0.00070
Sc1 0.00059 0.00308 -0.00210
Sc2 0.00010 -0.00165 0.00177
Fe1 -0.00206 0.00174 0.00328
Fe2 0.00052 -0.01454 -0.01208
Br1 0.00014 0.00047 -0.00155
Br2 0.00288 0.04455 0.01911
Br3 0.00024 -0.00275 0.00016
Br4 0.00023 -0.00071 -0.00009
Br5 -0.00007 -0.00131 0.00173
Br6 -0.00010 -0.00088 -0.00120
Br7 -0.00009 0.00028 0.00044
Br8 -0.00029 -0.00141 -0.00174
Br9 -0.00163 -0.00216 0.00071
Br10 0.00046 0.00014 -0.00035
Br11 0.00051 -0.00117 -0.00193
Br12 -0.00048 -0.00019 0.00097
Br13 -0.00507 -0.00774 -0.00181
Br14 -0.00234 0.00369 -0.00062
Br15 0.00103 -0.00151 -0.00003
Br16 0.00071 -0.00080 0.00144
Br17 -0.00029 -0.00094 -0.00036
Br18 0.00727 -0.01112 -0.00549
Br19 -0.00009 0.00019 -0.00092
Br20 0.00021 0.00232 0.00140
Br21 0.00044 -0.00232 -0.00048
Br22 -0.00001 -0.00112 -0.00042
Br23 -0.00074 0.00025 -0.00064
Br24 0.00013 0.00038 -0.00242
Tl1 -0.00061 -0.00094 0.00128
Tl2 0.00065 -0.00406 -0.00162
Tl3 0.00025 0.00086 0.00080
Tl4 0.00034 0.00059 -0.00038
Tl5 0.00029 0.00146 -0.00100
Tl6 -0.00016 0.00140 0.00054
Tl7 -0.00013 -0.00649 0.00280
Tl8 -0.00061 -0.00059 0.00136
Tl9 -0.00029 -0.00106 0.00027
Tl10 -0.00025 -0.00084 -0.00051
Tl11 -0.00022 0.00178 -0.00039
Tl12 0.00023 0.00104 0.00075
Tl13 -0.00171 -0.00185 -0.00046
Tl14 0.00008 0.00002 0.00087
Tl15 -0.00025 0.00086 -0.00074
Tl16 0.00006 0.00212 0.00038

Br2 moved by 0.00000 0.01500 0.00000; energy -267913.844848
Cl1 0.00001 0.00218 0.00043
Cl2 -0.00104 -0.00168 0.00064
Cl3 0.00020 0.00084 -0.00027
Cl4 0.00076 0.00001 -0.00012
Sc1 -0.00023 -0.00230 -0.00105
Sc2 -0.00047 0.00241 0.00141
Fe1 -0.00191 -0.00116 0.00223
Fe2 0.00328 0.01464 0.00559
Br1 0.00004 -0.00094 -0.00123
Br2 -0.00238 -0.04352 -0.01534
Br3 0.00052 0.00247 -0.00035
Br4 0.00018 -0.00022 0.00002
Br5 -0.00011 0.00085 0.00104
Br6 -0.00058 0.00089 -0.00182
Br7 -0.00066 -0.00062 -0.00026
Br8 -0.00012 0.00048 0.00181
Br9 0.00122 0.00124 -0.00039
Br10 0.00115 0.00113 0.00010
Br11 0.00030 0.00042 -0.00165
Br12 0.00090 -0.00073 -0.00128
Br13 0.00389 0.00687 0.00072
Br14 0.00261 -0.00416 0.00094
Br15 0.00001 0.00084 0.00109
Br16 -0.00059 0.00077 -0.00003
Br17 0.00010 0.00046 0.00013
Br18 -0.00866 0.01213 0.00558
Br19 -0.00003 -0.00021 -0.00050
Br20 -0.00104 -0.00308 0.00227
Br21 0.00006 0.00262 0.00031
Br22 -0.00020 0.00079 0.00054
Br23 0.00026 0.00004 0.00081
Br24 0.00008 -0.00072 0.00234
Tl1 -0.00017 0.00156 0.00038
Tl2 -0.00018 0.00361 0.00027
Tl3 -0.00003 -0.00161 0.00028
Tl4 0.00043 -0.00041 -0.00023
Tl5 0.00049 -0.00084 -0.00066
Tl6 -0.00030 -0.00185 0.00082
Tl7 -0.00007 0.00539 -0.00364
Tl8 -0.00017 0.00075 -0.00075
Tl9 0.00072 0.00166 -0.00026
Tl10 0.00005 0.00108 -0.00038
Tl11 -0.00020 -0.00125 0.00045
Tl12 -0.00003 -0.00082 0.00014
Tl13 0.00161 0.00158 0.00067
Tl14 -0.00013 0.00089 -0.00073
Tl15 0.00046 -0.00123 0.00047
Tl16 -0.00001 -0.00123 -0.00053

Br3 moved by -0.01500 0.00000 0.00003; energy -267913.845002
Cl1 -0.00156 -0.00437 0.00334
Cl2 -0.00053 -0.00024 0.00033
Cl3 -0.00235 0.00346 -0.00069
Cl4 0.00045 0.00103 -0.00042
Sc1 -0.00531 0.00188 -0.00316
Sc2 -0.00023 0.00013 0.00170
Fe1 -0.00174 0.00008 0.00313
Fe2 0.00230 -0.00043 -0.00219
Br1 0.00009 -0.00024 -0.00138
Br2 0.00048 -0.00014 0.00136
Br3 0.02272 -0.00453 0.00467
Br4 0.00014 -0.00050 -0.00007
Br5 -0.00060 0.00091 -0.00014
Br6 -0.00004 -0.00027 -0.00181
Br7 -0.00032 0.00003 0.00008
Br8 -0.00021 -0.00012 0.00021
Br9 -0.00700 -0.00035 -0.00794
Br10 0.00045 0.00030 -0.00013
Br11 0.00040 -0.00031 -0.00195
Br12 0.00020 -0.00030 -0.00021
Br13 -0.00045 -0.00004 -0.00063
Br14 -0.00099 0.00069 0.00033
Br15 -0.00120 0.00052 0.00155
Br16 0.00075 -0.00059 0.00244
Br17 -0.00010 -0.00022 -0.00003
Br18 -0.00094 0.00089 0.00004
Br19 -0.00007 0.00016 -0.00071
Br20 0.00034 0.00020 0.00252
Br21 0.00021 0.00050 -0.00015
Br22 -0.00018 0.00022 0.00013
Br23 -0.00154 0.00074 -0.00057
Br24 0.00015 -0.00032 -0.00025
Tl1 -0.00038 0.00028 0.00065
Tl2 0.00030 -0.00067 -0.00041
Tl3 -0.00048 -0.00074 -0.00027
Tl4 0.00030 0.00038 -0.00015
Tl5 0.00089 -0.00043 -0.00074
Tl6 -0.00028 -0.00092 0.00006
Tl7 -0.00008 -0.00061 -0.00050
Tl8 -0.00042 -0.00026 0.00018
Tl9 0.00031 0.00045 0.00006
Tl10 -0.00045 0.00093 -0.00019
Tl11 0.00010 -0.00009 -0.00008
Tl12 0.00015 -0.00025 0.00054
Tl13 -0.00310 0.00285 0.00142
Tl14 -0.00003 0.00067 0.00030
Tl15 0.00003 -0.00040 -0.00016
Tl16 -0.00018 0.00005 -0.00011

Br3 moved by 0.01500 0.00000 -0.00003; energy -267913.845012
Cl1 0.00053 0.00641 -0.00256
Cl2 -0.00058 -0.00062 0.00066
Cl3 0.00348 -0.00426 -0.00036
Cl4 0.00053 0.00097 -0.00038
Sc1 0.00572 -0.00107 0.00002
Sc2 -0.00013 0.00066 0.00146
Fe1 -0.00223 0.00049 0.00237
Fe2 0.00166 0.00103 -0.00332
Br1 0.00009 -0.00023 -0.00139
Br2 0.00019 0.00014 0.00166
Br3 -0.02224 0.00422 -0.00471
Br4 0.00027 -0.00043 0.00002
Br5 0.00042 -0.00142 0.00296
Br6 -0.00063 0.00029 -0.00119
Br7 -0.00043 -0.00039 0.00011
Br8 -0.00021 -0.00081 -0.00014
Br9 0.00648 -0.00057 0.00808
Br10 0.00116 0.00098 -0.00009
Br11 0.00041 -0.00044 -0.00163
Br12 0.00022 -0.00063 -0.00011
Br13 -0.00060 -0.00065 -0.00042
Br14 0.00119 -0.00117 -0.00010
Br15 0.00225 -0.00120 -0.00043
Br16 -0.00065 0.00057 -0.00098
Br17 -0.00008 -0.00026 -0.00020
Br18 -0.00067 0.00038 0.00020
Br19 -0.00005 -0.00019 -0.00071
Br20 -0.00116 -0.00096 0.00105
Br21 0.00028 -0.00022 0.00000
Br22 -0.00003 -0.00056 -0.00001
Br23 0.00107 -0.00048 0.00074
Br24 0.00006 -0.00001 0.00013
Tl1 -0.00040 0.00034 0.00102
Tl2 0.00016 0.00022 -0.00095
Tl3 0.00093 0.00004 0.00139
Tl4 0.00047 -0.00020 -0.00047
Tl5 -0.00011 0.00105 -0.00094
Tl6 -0.00019 0.00045 0.00129
Tl7 -0.00014 -0.00014 -0.00059
Tl8 -0.00035 0.00044 0.00043
Tl9 0.00011 0.00011 -0.00014
Tl10 0.00024 -0.00070 -0.00070
Tl11 -0.00051 0.00062 0.00014
Tl12 0.00005 0.00049 0.00035
Tl13 0.00300 -0.00338 -0.00123
Tl14 -0.00002 0.00023 -0.00016
Tl15 0.00020 0.00004 -0.00010
Tl16 0.00023 0.00085 -0.00004

Br3 moved by 0.00014 0.00000 -0.01500; energy -267913.844730
Cl1 0.00425 0.00784 0.00083
Cl2 0.00046 0.00105 0.00000
Cl3 -0.00234 0.00244 0.00281
Cl4 -0.00002 0.00177 -0.00089
Sc1 -0.00331 0.01409 -0.02814
Sc2 -0.00023 -0.00061 0.00261
Fe1 -0.00257 0.00213 0.00470
Fe2 0.00169 0.00046 -0.00387
Br1 0.00000 -0.00035 -0.00198
Br2 0.00018 0.00027 0.00251
Br3 0.00522 -0.02417 0.05985
Br4 0.00016 -0.00019 -0.00169
Br5 -0.00060 0.00437 -0.00461
Br6 -0.00019 -0.00035 -0.00151
Br7 -0.00039 0.00004 0.00036
Br8 -0.00020 -0.00034 -0.00003
Br9 -0.00884 -0.00101 -0.00552
Br10 0.00040 0.00005 -0.00164
Br11 0.00069 -0.00082 -0.00290
Br12 0.00016 -0.00017 -0.00049
Br13 -0.00056 -0.00015 -0.00019
Br14 0.00080 -0.00092 0.00024
Br15 0.00329 -0.00276 -0.00383
Br16 0.00244 -0.00172 -0.00903
Br17 -0.00010 -0.00039 -0.00157
Br18 -0.00070 0.00077 0.00046
Br19 -0.00017 0.00026 -0.00123
Br20 -0.00068 -0.00091 0.00176
Br21 -0.00021 -0.00177 0.00173
Br22 0.00005 0.00075 0.00009
Br23 -0.00152 0.00122 0.00037
Br24 0.00038 -0.00075 -0.00312
Tl1 -0.00047 0.00008 0.00147
Tl2 0.00018 -0.00079 -0.00162
Tl3 -0.00019 0.00159 -0.00234
Tl4 0.00026 0.00025 0.00227
Tl5 0.00019 -0.00093 0.00053
Tl6 -0.00027 -0.00013 -0.00319
Tl7 -0.00013 -0.00051 -0.00081
Tl8 -0.00040 -0.00009 0.00053
Tl9 0.00002 0.00164 -0.00047
Tl10 0.00000 0.00153 0.00125
Tl11 -0.00002 -0.00054 -0.00112
Tl12 0.00027 -0.00047 0.00149
Tl13 0.00266 -0.00137 -0.00461
Tl14 -0.00006 0.00030 0.00111
Tl15 0.00033 0.00030 0.00039
Tl16 0.00008 -0.00098 -0.00091

Br3 moved by -0.00014 0.00000 0.01500; energy -267913.844735
Cl1 -0.00522 -0.00583 0.00004
Cl2 -0.00158 -0.00192 0.00100
Cl3 0.00345 -0.00333 -0.00375
Cl4 0.00101 0.00022 0.00009
Sc1 0.00326 -0.01180 0.02327
Sc2 -0.00014 0.00141 0.00055
Fe1 -0.00140 -0.00156 0.00083
Fe2 0.00228 0.00011 -0.00165
Br1 0.00018 -0.00011 -0.00079
Br2 0.00049 -0.00025 0.00051
Br3 -0.00401 0.02239 -0.05840
Br4 0.00026 -0.00074 0.00163
Br5 0.00042 -0.00481 0.00733
Br6 -0.00049 0.00035 -0.00152
Br7 -0.00036 -0.00039 -0.00017
Br8 -0.00022 -0.00058 0.00011
Br9 0.00825 0.00007 0.00577
Br10 0.00123 0.00123 0.00142
Br11 0.00011 0.00008 -0.00068
Br12 0.00026 -0.00076 0.00016
Br13 -0.00049 -0.00053 -0.00086
Br14 -0.00063 0.00046 -0.00001
Br15 -0.00234 0.00214 0.00500
Br16 -0.00226 0.00169 0.01018
Br17 -0.00009 -0.00009 0.00134
Br18 -0.00092 0.00050 -0.00021
Br19 0.00005 -0.00029 -0.00018
Br20 -0.00012 0.00017 0.00184
Br21 0.00071 0.00208 -0.00189
Br22 -0.00026 -0.00108 0.00004
Br23 0.00105 -0.00093 -0.00023
Br24 -0.00017 0.00042 0.00303
Tl1 -0.00031 0.00055 0.00019
Tl2 0.00028 0.00033 0.00027
Tl3 0.00040 -0.00232 0.00346
Tl4 0.00051 -0.00008 -0.00287
Tl5 0.00059 0.00155 -0.00221
Tl6 -0.00019 -0.00020 0.00464
Tl7 -0.00009 -0.00025 -0.00027
Tl8 -0.00037 0.00026 0.00007
Tl9 0.00040 -0.00125 0.00054
Tl10 -0.00019 -0.00129 -0.00216
Tl11 -0.00040 0.00107 0.00119
Tl12 -0.00007 0.00069 -0.00060
Tl13 -0.00277 0.00089 0.00482
Tl14 0.00001 0.00060 -0.00096
Tl15 -0.00011 -0.00067 -0.00065
Tl16 -0.00003 0.00188 0.00075

Br3 moved by 0.00000 -0.01500 0.00000; energy -267913.844824
Cl1 -0.00694 -0.00874 0.00558
Cl2 -0.00130 -0.00194 0.00110
Cl3 0.00445 -0.00596 0.00029
Cl4 0.00101 0.00017 -0.00005
Sc1 0.00314 -0.01811 0.01199
Sc2 -0.00012 0.00219 0.00093
Fe1 -0.00230 -0.00137 0.00270
Fe2 0.00159 0.00261 -0.00242
Br1 0.00006 -0.00046 -0.00134
Br2 0.00020 -0.00265 0.00109
Br3 -0.00408 0.04693 -0.02295
Br4 0.00020 0.00022 0.00015
Br5 0.00017 -0.00326 0.00538
Br6 -0.00013 0.00044 -0.00195
Br7 -0.00059 -0.00117 -0.00012
Br8 -0.00021 -0.00154 -0.00036
Br9 0.00163 0.00350 0.00017
Br10 0.00093 0.00148 0.00003
Br11 0.00038 -0.00014 -0.00153
Br12 0.00043 -0.00124 0.00005
Br13 -0.00080 -0.00161 -0.00033
Br14 0.00159 -0.00179 -0.00025
Br15 0.00021 0.00088 0.00012
Br16 -0.00065 0.00312 0.00093
Br17 0.00061 0.00004 -0.00116
Br18 -0.00042 -0.00041 0.00014
Br19 -0.00017 -0.00086 -0.00064
Br20 -0.00119 -0.00119 0.00099
Br21 -0.00001 -0.00242 0.00048
Br22 -0.00021 -0.00112 0.00050
Br23 0.00115 -0.00021 0.00104
Br24 0.00009 0.00054 0.00224
Tl1 -0.00035 0.00085 0.00089
Tl2 0.00019 0.00121 -0.00083
Tl3 -0.00178 -0.00445 0.00169
Tl4 0.00064 -0.00115 -0.00071
Tl5 0.00068 -0.00040 -0.00206
Tl6 0.00014 -0.00586 -0.00192
Tl7 -0.00026 0.00128 -0.00048
Tl8 -0.00029 0.00116 0.00053
Tl9 0.00058 -0.00145 -0.00005
Tl10 0.00006 -0.00085 -0.00043
Tl11 -0.00019 0.00202 0.00049
Tl12 -0.00006 0.00115 0.00007
Tl13 0.00164 -0.00254 0.00068
Tl14 -0.00015 -0.00027 -0.00074
Tl15 0.00048 0.00091 0.00054
Tl16 -0.00007 0.00251 -0.00044

Br3 moved by 0.00000 0.01500 0.00000; energy -267913.844814
Cl1 0.00612 0.01096 -0.00493
Cl2 0.00019 0.00108 -0.00009
Cl3 -0.00343 0.00520 -0.00133
Cl4 -0.00003 0.00182 -0.00075
Sc1 -0.00302 0.01944 -0.01627
Sc2 -0.00025 -0.00139 0.00222
Fe1 -0.00167 0.00199 0.00283
Fe2 0.00237 -0.00201 -0.00308
Br1 0.00012 0.00000 -0.00143
Br2 0.00047 0.00257 0.00192
Br3 0.00477 -0.04821 0.02367
Br4 0.00022 -0.00114 -0.00022
Br5 -0.00034 0.00280 -0.00260
Br6 -0.00054 -0.00045 -0.00108
Br7 -0.00017 0.00081 0.00031
Br8 -0.00021 0.00061 0.00042
Br9 -0.00199 -0.00442 0.00023
Br10 0.00066 -0.00021 -0.00029
Br11 0.00043 -0.00062 -0.00206
Br12 0.00000 0.00030 -0.00037
Br13 -0.00026 0.00092 -0.00072
Br14 -0.00138 0.00130 0.00047
Br15 0.00085 -0.00157 0.00089
Br16 0.00076 -0.00313 0.00056
Br17 -0.00081 -0.00053 0.00095
Br18 -0.00119 0.00167 0.00011
Br19 0.00005 0.00083 -0.00077
Br20 0.00038 0.00045 0.00259
Br21 0.00050 0.00271 -0.00064
Br22 0.00001 0.00077 -0.00039
Br23 -0.00161 0.00050 -0.00087
Br24 0.00012 -0.00086 -0.00232
Tl1 -0.00043 -0.00023 0.00078
Tl2 0.00027 -0.00166 -0.00053
Tl3 0.00203 0.00369 -0.00058
Tl4 0.00013 0.00132 0.00010
Tl5 0.00009 0.00104 0.00039
Tl6 -0.00061 0.00577 0.00354
Tl7 0.00004 -0.00203 -0.00060
Tl8 -0.00048 -0.00098 0.00008
Tl9 -0.00016 0.00191 0.00008
Tl10 -0.00027 0.00106 -0.00047
Tl11 -0.00023 -0.00148 -0.00044
Tl12 0.00026 -0.00091 0.00082
Tl13 -0.00173 0.00205 -0.00049
Tl14 0.00010 0.00115 0.00088
Tl15 -0.00027 -0.00126 -0.00081
Tl16 0.00012 -0.00160 0.00029

Br4 moved by -0.01500 0.00000 0.00003; energy -267913.844989
Cl1 -0.00097 0.00083 0.00079
Cl2 -0.00049 -0.00064 0.00042
Cl3 0.00064 -0.00057 -0.00065
Cl4 0.00041 0.00094 -0.00039
Sc1 0.00025 0.00063 -0.00096
Sc2 -0.00017 0.00045 0.00150
Fe1 -0.00766 0.00061 0.00204
Fe2 0.00205 0.00003 -0.00259
Br1 0.00014 -0.00021 -0.00118
Br2 0.00035 0.00003 0.00145
Br3 0.00031 -0.00019 -0.00013
Br4 0.02470 -0.00655 0.00155
Br5 -0.00081 -0.00099 0.00042
Br6 -0.00041 0.00008 -0.00173
Br7 -0.00038 -0.00018 0.00010
Br8 -0.00019 -0.00040 0.00005
Br9 -0.00027 -0.00059 -0.00008
Br10 -0.00448 0.00139 -0.00598
Br11 -0.00258 0.00625 -0.00276
Br12 0.00021 -0.00044 -0.00011
Br13 -0.00048 -0.00025 -0.00059
Br14 0.00014 0.00012 -0.00014
Br15 -0.00011 -0.00047 0.00687
Br16 0.00026 0.00017 0.00044
Br17 -0.00200 -0.00261 0.00144
Br18 -0.00087 0.00070 0.00007
Br19 -0.00005 0.00007 -0.00071
Br20 -0.00061 -0.00008 0.00162
Br21 0.00027 0.00018 -0.00026
Br22 -0.00006 0.00064 0.00009
Br23 -0.00031 0.00024 -0.00043
Br24 -0.00048 0.00041 0.00012
Tl1 -0.00038 0.00008 0.00076
Tl2 0.00023 -0.00021 -0.00056
Tl3 -0.00023 -0.00026 0.00049
Tl4 -0.00502 -0.00148 -0.00202
Tl5 0.00009 0.00160 0.00071
Tl6 0.00004 -0.00021 0.00068
Tl7 -0.00011 -0.00040 -0.00048
Tl8 -0.00040 -0.00014 0.00026
Tl9 0.00035 0.00018 -0.00011
Tl10 -0.00065 0.00078 -0.00077
Tl11 -0.00023 0.00023 -0.00001
Tl12 -0.00018 0.00025 0.00054
Tl13 -0.00006 -0.00023 0.00030
Tl14 -0.00026 -0.00010 -0.00019
Tl15 0.00036 -0.00017 0.00011
Tl16 0.00008 0.00053 0.00002

Br4 moved by 0.01500 0.00000 -0.00003; energy -267913.844993
Cl1 0.00000 0.00118 0.00002
Cl2 -0.00061 -0.00021 0.00058
Cl3 0.00046 -0.00028 -0.00034
Cl4 0.00058 0.00107 -0.00042
Sc1 0.00011 0.00016 -0.00221
Sc2 -0.00019 0.00034 0.00166
Fe1 0.00369 0.00000 0.00347
Fe2 0.00193 0.00057 -0.00292
Br1 0.00004 -0.00025 -0.00159
Br2 0.00033 -0.00002 0.00157
Br3 0.00044 -0.00017 -0.00005
Br4 -0.02470 0.00545 -0.00154
Br5 0.00064 0.00054 0.00238
Br6 -0.00026 -0.00009 -0.00126
Br7 -0.00038 -0.00017 0.00009
Br8 -0.00023 -0.00053 0.00002
Br9 -0.00016 -0.00035 0.00041
Br10 0.00607 -0.00010 0.00557
Br11 0.00346 -0.00692 -0.00086
Br12 0.00021 -0.00050 -0.00021
Br13 -0.00057 -0.00043 -0.00046
Br14 0.00005 -0.00060 0.00037
Br15 0.00110 -0.00020 -0.00582
Br16 -0.00015 -0.00020 0.00100
Br17 0.00179 0.00218 -0.00171
Br18 -0.00074 0.00057 0.00017
Br19 -0.00007 -0.00009 -0.00070
Br20 -0.00020 -0.00068 0.00197
Br21 0.00023 0.00011 0.00010
Br22 -0.00015 -0.00097 0.00003
Br23 -0.00018 0.00005 0.00060
Br24 0.00070 -0.00078 -0.00025
Tl1 -0.00040 0.00054 0.00091
Tl2 0.00023 -0.00024 -0.00080
Tl3 0.00044 -0.00049 0.00059
Tl4 0.00621 0.00169 0.00145
Tl5 0.00069 -0.00097 -0.00236
Tl6 -0.00050 -0.00024 0.00068
Tl7 -0.00011 -0.00035 -0.00060
Tl8 -0.00038 0.00031 0.00035
Tl9 0.00007 0.00035 0.00006
Tl10 0.00044 -0.00056 -0.00010
Tl11 -0.00019 0.00030 0.00006
Tl12 0.00038 -0.00002 0.00035
Tl13 -0.00016 -0.00012 -0.00004
Tl14 0.00021 0.00099 0.00034
Tl15 -0.00014 -0.00018 -0.00037
Tl16 -0.00003 0.00037 -0.00018

Br4 moved by 0.00014 0.00000 -0.01500; energy -267913.844752
Cl1 0.00024 0.00105 -0.00215
Cl2 -0.00057 -0.00078 0.00048
Cl3 0.00085 -0.00090 -0.00178
Cl4 0.00035 0.00061 -0.00026
Sc1 0.00027 0.00065 0.00122
Sc2 -0.00023 0.00012 0.00083
Fe1 -0.00281 0.01167 -0.01914
Fe2 0.00202 -0.00071 -0.00182
Br1 0.00035 -0.00006 -0.00037
Br2 0.00037 -0.00005 0.00096
Br3 0.00033 0.00001 -0.00175
Br4 0.00176 -0.01230 0.05696
Br5 -0.00101 -0.00158 0.00006
Br6 -0.00117 0.00177 -0.00430
Br7 -0.00020 0.00021 0.00003
Br8 -0.00019 -0.00028 0.00020
Br9 -0.00028 -0.00069 -0.00227
Br10 -0.00734 0.00027 -0.00786
Br11 -0.00221 0.00394 0.00089
Br12 0.00010 -0.00021 0.00003
Br13 -0.00033 -0.00003 -0.00101
Br14 0.00019 0.00084 -0.00085
Br15 0.00655 -0.00206 -0.01465
Br16 0.00033 -0.00058 0.00015
Br17 0.00337 0.00283 -0.00004
Br18 -0.00095 0.00077 -0.00020
Br19 0.00006 0.00036 -0.00036
Br20 -0.00125 0.00099 0.00086
Br21 0.00022 0.00075 -0.00093
Br22 -0.00043 -0.00273 -0.00065
Br23 -0.00036 -0.00010 -0.00108
Br24 -0.00023 -0.00005 0.00124
Tl1 -0.00030 -0.00016 0.00021
Tl2 0.00020 -0.00003 -0.00003
Tl3 0.00045 -0.00026 0.00296
Tl4 0.00160 0.00175 -0.00382
Tl5 0.00098 0.00044 -0.00260
Tl6 -0.00043 -0.00141 0.00262
Tl7 -0.00006 -0.00060 -0.00020
Tl8 -0.00029 0.00001 -0.00007
Tl9 0.00000 0.00127 0.00008
Tl10 0.00069 -0.00144 -0.00005
Tl11 -0.00026 0.00012 0.00147
Tl12 0.00016 -0.00011 -0.00081
Tl13 -0.00016 -0.00029 0.00145
Tl14 -0.00063 -0.00265 -0.00422
Tl15 0.00028 -0.00127 -0.00008
Tl16 -0.00005 0.00096 0.00066

Br4 moved by -0.00014 0.00000 0.01500; energy -267913.844760
Cl1 -0.00124 0.00094 0.00299
Cl2 -0.00054 -0.00007 0.00052
Cl3 0.00025 0.00004 0.00079
Cl4 0.00063 0.00140 -0.00054
Sc1 0.00009 0.00014 -0.00437
Sc2 -0.00014 0.00067 0.00233
Fe1 -0.00134 -0.00966 0.02305
Fe2 0.00195 0.00131 -0.00369
Br1 -0.00017 -0.00041 -0.00241
Br2 0.00030 0.00006 0.00206
Br3 0.00043 -0.00036 0.00156
Br4 -0.00111 0.01005 -0.05509
Br5 0.00086 0.00114 0.00272
Br6 0.00049 -0.00177 0.00127
Br7 -0.00055 -0.00056 0.00017
Br8 -0.00022 -0.00065 -0.00014
Br9 -0.00014 -0.00025 0.00268
Br10 0.00876 0.00101 0.00745
Br11 0.00304 -0.00476 -0.00443
Br12 0.00033 -0.00072 -0.00035
Br13 -0.00072 -0.00065 -0.00003
Br14 0.00000 -0.00132 0.00109
Br15 -0.00531 0.00135 0.01527
Br16 -0.00022 0.00056 0.00126
Br17 -0.00354 -0.00330 -0.00017
Br18 -0.00066 0.00050 0.00045
Br19 -0.00018 -0.00038 -0.00106
Br20 0.00045 -0.00175 0.00274
Br21 0.00028 -0.00045 0.00078
Br22 0.00023 0.00244 0.00077
Br23 -0.00013 0.00039 0.00127
Br24 0.00044 -0.00026 -0.00136
Tl1 -0.00049 0.00077 0.00146
Tl2 0.00026 -0.00042 -0.00134
Tl3 -0.00023 -0.00048 -0.00189
Tl4 -0.00085 -0.00156 0.00323
Tl5 -0.00027 0.00030 0.00106
Tl6 -0.00003 0.00095 -0.00126
Tl7 -0.00016 -0.00016 -0.00089
Tl8 -0.00048 0.00016 0.00069
Tl9 0.00042 -0.00073 -0.00015
Tl10 -0.00089 0.00165 -0.00081
Tl11 -0.00016 0.00040 -0.00142
Tl12 0.00004 0.00034 0.00171
Tl13 -0.00007 -0.00007 -0.00119
Tl14 0.00055 0.00337 0.00426
Tl15 -0.00007 0.00091 -0.00020
Tl16 0.00010 -0.00006 -0.00081

Br4 moved by 0.00000 -0.01500 0.00000; energy -267913.844871
Cl1 0.00043 0.00158 -0.00036
Cl2 -0.00032 -0.00178 0.00020
Cl3 0.00039 0.00022 -0.00015
Cl4 0.00038 -0.00047 -0.00064
Sc1 -0.00042 -0.00243 -0.00225
Sc2 -0.00035 0.00313 0.00152
Fe1 -0.00147 -0.01351 0.01060
Fe2 0.00197 0.00185 -0.00338
Br1 0.00004 -0.00119 -0.00150
Br2 0.00031 -0.00025 0.00162
Br3 0.00034 0.00051 0.00017
Br4 -0.00566 0.04100 -0.01074
Br5 -0.00090 -0.00035 0.00004
Br6 0.00025 -0.00094 0.00097
Br7 -0.00072 -0.00125 -0.00003
Br8 -0.00027 -0.00114 -0.00015
Br9 0.00001 0.00059 0.00147
Br10 0.00273 0.00314 0.00101
Br11 0.00830 -0.01447 0.00030
Br12 0.00061 -0.00152 -0.00012
Br13 -0.00072 -0.00114 -0.00030
Br14 -0.00003 -0.00147 0.00092
Br15 -0.00031 0.00306 0.00069
Br16 -0.00013 0.00133 0.00109
Br17 -0.00464 -0.00480 0.00230
Br18 -0.00066 0.00012 0.00026
Br19 -0.00026 -0.00125 -0.00067
Br20 0.00030 -0.00193 0.00258
Br21 0.00042 -0.00024 0.00043
Br22 -0.00009 -0.00129 0.00017
Br23 -0.00062 0.00086 -0.00323
Br24 0.00046 -0.00031 -0.00040
Tl1 -0.00037 0.00150 0.00089
Tl2 0.00023 0.00050 -0.00056
Tl3 0.00011 -0.00183 -0.00008
Tl4 -0.00056 -0.00328 0.00115
Tl5 0.00176 -0.00351 -0.00273
Tl6 -0.00022 -0.00075 -0.00006
Tl7 -0.00017 0.00060 -0.00043
Tl8 -0.00034 0.00120 0.00038
Tl9 0.00046 -0.00050 0.00067
Tl10 -0.00002 -0.00022 -0.00071
Tl11 -0.00013 0.00078 -0.00039
Tl12 0.00039 0.00149 0.00106
Tl13 0.00018 -0.00042 0.00002
Tl14 -0.00064 -0.00371 -0.00036
Tl15 0.00001 0.00150 -0.00123
Tl16 -0.00008 0.00102 -0.00005

Br4 moved by 0.00000 0.01500 0.00000; energy -267913.844853
Cl1 -0.00141 0.00043 0.00115
Cl2 -0.00077 0.00091 0.00079
Cl3 0.00072 -0.00107 -0.00084
Cl4 0.00060 0.00245 -0.00017
Sc1 0.00079 0.00320 -0.00089
Sc2 -0.00002 -0.00231 0.00164
Fe1 -0.00260 0.01468 -0.00615
Fe2 0.00201 -0.00123 -0.00214
Br1 0.00014 0.00072 -0.00128
Br2 0.00036 0.00025 0.00140
Br3 0.00041 -0.00085 -0.00037
Br4 0.00639 -0.04271 0.01171
Br5 0.00073 -0.00011 0.00274
Br6 -0.00092 0.00095 -0.00399
Br7 -0.00003 0.00089 0.00021
Br8 -0.00014 0.00020 0.00022
Br9 -0.00044 -0.00150 -0.00115
Br10 -0.00109 -0.00188 -0.00117
Br11 -0.00775 0.01409 -0.00398
Br12 -0.00018 0.00058 -0.00020
Br13 -0.00033 0.00045 -0.00074
Br14 0.00021 0.00097 -0.00069
Br15 0.00133 -0.00373 0.00046
Br16 0.00025 -0.00134 0.00032
Br17 0.00454 0.00441 -0.00260
Br18 -0.00095 0.00114 -0.00002
Br19 0.00014 0.00121 -0.00074
Br20 -0.00109 0.00116 0.00102
Br21 0.00008 0.00053 -0.00059
Br22 -0.00012 0.00093 -0.00005
Br23 0.00012 -0.00056 0.00333
Br24 -0.00024 -0.00002 0.00028
Tl1 -0.00041 -0.00087 0.00078
Tl2 0.00023 -0.00094 -0.00080
Tl3 0.00010 0.00107 0.00115
Tl4 0.00131 0.00341 -0.00178
Tl5 -0.00105 0.00422 0.00122
Tl6 -0.00024 0.00031 0.00142
Tl7 -0.00004 -0.00134 -0.00065
Tl8 -0.00043 -0.00101 0.00023
Tl9 -0.00004 0.00101 -0.00071
Tl10 -0.00015 0.00038 -0.00013
Tl11 -0.00028 -0.00024 0.00045
Tl12 -0.00018 -0.00124 -0.00018
Tl13 -0.00040 0.00005 0.00025
Tl14 0.00054 0.00438 0.00036
Tl15 0.00020 -0.00185 0.00097
Tl16 0.00012 -0.00011 -0.00010

Br9 moved by -0.01500 0.00000 0.00003; energy -267913.844704
Cl1 -0.00840 -0.00290 -0.00267
Cl2 -0.00051 -0.00043 0.00062
Cl3 0.00257 -0.00403 -0.00311
Cl4 0.00050 0.00099 -0.00038
Sc1 -0.02490 -0.01561 -0.00410
Sc2 -0.00016 0.00053 0.00151
Fe1 -0.00237 0.00041 0.00285
Fe2 0.00196 0.00134 -0.00257
Br1 0.00015 -0.00009 -0.00131
Br2 -0.00094 -0.00143 0.00221
Br3 -0.00632 0.00163 -0.00861
Br4 0.00016 -0.00025 -0.00009
Br5 -0.00123 -0.00412 0.00467
Br6 -0.00024 0.00069 -0.00131
Br7 -0.00039 -0.00039 0.00005
Br8 -0.00021 -0.00086 -0.00008
Br9 0.06280 0.02066 0.00770
Br10 0.00040 0.00066 0.00043
Br11 0.00048 -0.00020 -0.00293
Br12 0.00017 -0.00058 -0.00008
Br13 -0.00064 -0.00089 -0.00044
Br14 0.00031 -0.00053 0.00007
Br15 0.00091 -0.00038 0.00073
Br16 -0.01957 0.00204 0.00393
Br17 0.00011 -0.00028 -0.00010
Br18 -0.00074 0.00033 0.00014
Br19 -0.00001 -0.00014 -0.00073
Br20 -0.00077 -0.00103 0.00092
Br21 0.00021 -0.00035 -0.00047
Br22 -0.00006 0.00085 0.00079
Br23 -0.00021 0.00056 0.00031
Br24 0.00001 -0.00004 -0.00001
Tl1 -0.00037 0.00028 0.00103
Tl2 0.00020 0.00012 -0.00100
Tl3 -0.00004 -0.00105 0.00059
Tl4 0.00058 0.00006 -0.00102
Tl5 -0.00096 0.00159 -0.00306
Tl6 -0.00015 0.00005 0.00176
Tl7 -0.00017 0.00008 -0.00066
Tl8 -0.00039 0.00028 0.00049
Tl9 0.00023 -0.00031 0.00020
Tl10 -0.00203 0.00183 0.00222
Tl11 -0.00025 0.00126 0.00025
Tl12 -0.00027 0.00042 0.00027
Tl13 0.00010 -0.00266 0.00103
Tl14 -0.00001 0.00042 -0.00008
Tl15 0.00032 -0.00016 0.00012
Tl16 0.00014 0.00165 -0.00005

Br9 moved by 0.01500 0.00000 -0.00003; energy -267913.844688
Cl1 0.00750 0.00496 0.00352
Cl2 -0.00060 -0.00043 0.00038
Cl3 -0.00152 0.00313 0.00210
Cl4 0.00048 0.00101 -0.00042
Sc1 0.02716 0.01799 0.00137
Sc2 -0.00021 0.00025 0.00164
Fe1 -0.00160 0.00020 0.00265
Fe2 0.00202 -0.00076 -0.00293
Br1 0.00003 -0.00036 -0.00146
Br2 0.00159 0.00142 0.00081
Br3 0.00716 -0.00199 0.00858
Br4 0.00026 -0.00069 0.00004
Br5 0.00105 0.00369 -0.00193
Br6 -0.00043 -0.00069 -0.00171
Br7 -0.00037 0.00004 0.00015
Br8 -0.00021 -0.00006 0.00015
Br9 -0.06517 -0.02310 -0.00769
Br10 0.00121 0.00060 -0.00068
Br11 0.00033 -0.00055 -0.00066
Br12 0.00026 -0.00035 -0.00024
Br13 -0.00041 0.00021 -0.00061
Br14 -0.00012 0.00007 0.00016
Br15 0.00013 -0.00031 0.00033
Br16 0.01977 -0.00210 -0.00274
Br17 -0.00030 -0.00020 -0.00013
Br18 -0.00087 0.00094 0.00010
Br19 -0.00011 0.00012 -0.00069
Br20 -0.00005 0.00028 0.00264
Br21 0.00028 0.00064 0.00032
Br22 -0.00015 -0.00118 -0.00067
Br23 -0.00028 -0.00027 -0.00014
Br24 0.00017 -0.00030 -0.00008
Tl1 -0.00041 0.00033 0.00064
Tl2 0.00026 -0.00057 -0.00036
Tl3 0.00024 0.00031 0.00051
Tl4 0.00019 0.00012 0.00042
Tl5 0.00171 -0.00087 0.00135
Tl6 -0.00030 -0.00049 -0.00040
Tl7 -0.00005 -0.00083 -0.00043
Tl8 -0.00038 -0.00012 0.00012
Tl9 0.00019 0.00084 -0.00027
Tl10 0.00185 -0.00166 -0.00319
Tl11 -0.00017 -0.00073 -0.00019
Tl12 0.00047 -0.00020 0.00063
Tl13 -0.00039 0.00221 -0.00072
Tl14 -0.00003 0.00048 0.00022
Tl15 -0.00010 -0.00020 -0.00039
Tl16 -0.00008 -0.00076 -0.00010

Br9 moved by 0.00014 0.00000 -0.01500; energy -267913.844960
Cl1 -0.00082 0.00036 0.00049
Cl2 -0.00039 -0.00028 0.00016
Cl3 -0.00111 -0.00674 -0.00235
Cl4 0.00042 0.00102 -0.00073
Sc1 -0.00381 -0.00406 -0.00986
Sc2 -0.00023 0.00079 0.00260
Fe1 -0.00196 0.00013 0.00531
Fe2 0.00212 0.00050 -0.00356
Br1 -0.00028 -0.00110 -0.00235
Br2 0.00075 0.00057 0.00157
Br3 -0.00750 -0.00022 -0.00570
Br4 -0.00004 0.00086 -0.00255
Br5 0.00107 0.00155 0.00190
Br6 -0.00031 -0.00112 -0.00310
Br7 -0.00043 -0.00038 -0.00023
Br8 -0.00016 -0.00050 0.00023
Br9 0.00694 0.00794 0.02863
Br10 0.00083 0.00058 -0.00202
Br11 0.00058 -0.00041 -0.00307
Br12 0.00029 -0.00059 -0.00035
Br13 -0.00062 -0.00037 -0.00026
Br14 -0.00001 -0.00029 0.00060
Br15 0.00030 -0.00031 -0.00101
Br16 0.00223 0.00040 0.00132
Br17 -0.00011 -0.00025 -0.00054
Br18 -0.00080 0.00058 0.00037
Br19 -0.00013 -0.00022 -0.00090
Br20 0.00050 -0.00085 0.00325
Br21 0.00012 -0.00040 -0.00005
Br22 0.00002 0.00127 0.00088
Br23 -0.00024 0.00089 -0.00006
Br24 0.00154 0.00007 -0.00251
Tl1 -0.00054 0.00087 0.00107
Tl2 0.00028 -0.00068 -0.00082
Tl3 0.00135 -0.00155 -0.00081
Tl4 0.00018 -0.00025 0.00085
Tl5 -0.00132 0.00236 -0.00399
Tl6 -0.00023 0.00058 0.00155
Tl7 -0.00012 -0.00026 -0.00040
Tl8 -0.00041 0.00008 0.00019
Tl9 0.00010 -0.00039 0.00125
Tl10 0.00088 -0.00285 -0.00405
Tl11 -0.00046 0.00103 -0.00034
Tl12 -0.00001 -0.00007 0.00076
Tl13 0.00136 0.00076 -0.00205
Tl14 -0.00009 0.00015 0.00117
Tl15 0.00005 0.00008 0.00042
Tl16 0.00020 0.00073 -0.00088

Br9 moved by -0.00014 0.00000 0.01500; energy -267913.844965
Cl1 -0.00024 0.00160 0.00028
Cl2 -0.00072 -0.00058 0.00084
Cl3 0.00224 0.00593 0.00131
Cl4 0.00056 0.00098 -0.00007
Sc1 0.00415 0.00485 0.00664
Sc2 -0.00013 0.00001 0.00056
Fe1 -0.00202 0.00044 0.00019
Fe2 0.00185 0.00009 -0.00195
Br1 0.00046 0.00062 -0.00043
Br2 -0.00007 -0.00056 0.00145
Br3 0.00842 -0.00013 0.00558
Br4 0.00045 -0.00176 0.00241
Br5 -0.00124 -0.00201 0.00090
Br6 -0.00036 0.00115 0.00010
Br7 -0.00033 0.00003 0.00042
Br8 -0.00026 -0.00043 -0.00016
Br9 -0.00739 -0.00888 -0.02833
Br10 0.00077 0.00070 0.00180
Br11 0.00023 -0.00034 -0.00050
Br12 0.00014 -0.00035 0.00002
Br13 -0.00042 -0.00032 -0.00079
Br14 0.00020 -0.00019 -0.00037
Br15 0.00075 -0.00037 0.00207
Br16 -0.00213 -0.00041 0.00015
Br17 -0.00007 -0.00023 0.00032
Br18 -0.00081 0.00069 -0.00012
Br19 0.00001 0.00019 -0.00051
Br20 -0.00130 0.00009 0.00035
Br21 0.00037 0.00069 -0.00011
Br22 -0.00023 -0.00160 -0.00076
Br23 -0.00026 -0.00060 0.00021
Br24 -0.00132 -0.00040 0.00238
Tl1 -0.00025 -0.00024 0.00060
Tl2 0.00018 0.00023 -0.00054
Tl3 -0.00124 0.00087 0.00214
Tl4 0.00059 0.00042 -0.00147
Tl5 0.00204 -0.00164 0.00228
Tl6 -0.00022 -0.00104 -0.00017
Tl7 -0.00009 -0.00049 -0.00068
Tl8 -0.00037 0.00010 0.00041
Tl9 0.00031 0.00092 -0.00130
Tl10 -0.00100 0.00288 0.00300
Tl11 0.00004 -0.00049 0.00041
Tl12 0.00022 0.00030 0.00013
Tl13 -0.00159 -0.00115 0.00230
Tl14 0.00004 0.00075 -0.00102
Tl15 0.00017 -0.00044 -0.00069
Tl16 -0.00015 0.00018 0.00073

Br9 moved by 0.00000 -0.01500 0.00000; energy -267913.844854
Cl1 -0.00465 -0.00221 -0.00212
Cl2 -0.00054 -0.00075 0.00055
Cl3 -0.00160 -0.01058 -0.00812
Cl4 0.00059 0.00072 -0.00055
Sc1 -0.01478 -0.01868 -0.00353
Sc2 -0.00018 0.00183 0.00218
Fe1 -0.00151 -0.00119 0.00271
Fe2 0.00176 0.00294 -0.00309
Br1 -0.00035 -0.00142 -0.00233
Br2 -0.00094 -0.00171 0.00219
Br3 0.00045 0.00380 -0.00067
Br4 0.00009 0.00058 -0.00025
Br5 -0.00139 -0.00361 0.00383
Br6 -0.00031 0.00026 -0.00169
Br7 -0.00055 -0.00095 -0.00021
Br8 -0.00024 -0.00152 -0.00022
Br9 0.02126 0.04319 0.00877
Br10 0.00084 0.00118 -0.00028
Br11 0.00017 -0.00034 0.00027
Br12 0.00032 -0.00117 -0.00004
Br13 -0.00083 -0.00157 -0.00029
Br14 0.00040 -0.00185 0.00011
Br15 0.00035 0.00034 0.00039
Br16 -0.00119 0.00449 0.00121
Br17 -0.00009 0.00000 -0.00012
Br18 -0.00051 -0.00025 0.00026
Br19 -0.00009 -0.00086 -0.00071
Br20 -0.00033 -0.00205 0.00178
Br21 0.00018 -0.00063 -0.00073
Br22 -0.00042 -0.00254 -0.00029
Br23 -0.00009 0.00101 0.00050
Br24 0.00199 0.00051 -0.00267
Tl1 -0.00054 0.00124 0.00132
Tl2 0.00025 0.00048 -0.00116
Tl3 0.00028 -0.00341 -0.00011
Tl4 0.00037 -0.00164 -0.00070
Tl5 0.00349 -0.00586 0.00220
Tl6 0.00011 -0.00095 0.00203
Tl7 -0.00021 0.00065 -0.00063
Tl8 -0.00027 0.00171 0.00039
Tl9 0.00032 -0.00027 0.00022
Tl10 -0.00039 -0.00301 -0.00179
Tl11 -0.00057 0.00188 0.00075
Tl12 0.00018 0.00136 -0.00028
Tl13 -0.00085 -0.00202 0.00040
Tl14 -0.00015 -0.00023 0.00050
Tl15 0.00007 0.00051 -0.00008
Tl16 0.00009 0.00259 0.00011

Br9 moved by 0.00000 0.01500 0.00000; energy -267913.844836
Cl1 0.00366 0.00424 0.00293
Cl2 -0.00056 -0.00010 0.00044
Cl3 0.00280 0.00998 0.00732
Cl4 0.00039 0.00128 -0.00026
Sc1 0.01624 0.01992 0.00057
Sc2 -0.00019 -0.00103 0.00099
Fe1 -0.00246 0.00179 0.00281
Fe2 0.00220 -0.00233 -0.00242
Br1 0.00053 0.00094 -0.00045
Br2 0.00160 0.00169 0.00084
Br3 0.00022 -0.00413 0.00041
Br4 0.00033 -0.00151 0.00020
Br5 0.00125 0.00319 -0.00108
Br6 -0.00036 -0.00027 -0.00134
Br7 -0.00021 0.00059 0.00039
Br8 -0.00018 0.00058 0.00029
Br9 -0.02252 -0.04501 -0.00846
Br10 0.00077 0.00008 0.00002
Br11 0.00064 -0.00042 -0.00387
Br12 0.00010 0.00023 -0.00028
Br13 -0.00022 0.00088 -0.00076
Br14 -0.00021 0.00133 0.00011
Br15 0.00069 -0.00102 0.00064
Br16 0.00126 -0.00447 0.00024
Br17 -0.00010 -0.00048 -0.00011
Br18 -0.00110 0.00151 -0.00001
Br19 -0.00003 0.00083 -0.00070
Br20 -0.00048 0.00130 0.00181
Br21 0.00031 0.00092 0.00058
Br22 0.00021 0.00219 0.00042
Br23 -0.00040 -0.00071 -0.00034
Br24 -0.00176 -0.00084 0.00252
Tl1 -0.00024 -0.00061 0.00035
Tl2 0.00021 -0.00093 -0.00021
Tl3 -0.00007 0.00265 0.00126
Tl4 0.00040 0.00181 0.00009
Tl5 -0.00291 0.00680 -0.00410
Tl6 -0.00058 0.00052 -0.00067
Tl7 -0.00001 -0.00140 -0.00046
Tl8 -0.00050 -0.00153 0.00022
Tl9 0.00010 0.00078 -0.00027
Tl10 0.00023 0.00311 0.00076
Tl11 0.00015 -0.00134 -0.00069
Tl12 0.00002 -0.00113 0.00118
Tl13 0.00055 0.00158 -0.00011
Tl14 0.00010 0.00111 -0.00034
Tl15 0.00015 -0.00086 -0.00019
Tl16 -0.00004 -0.00168 -0.00026

Br10 moved by -0.01500 0.00000 0.00003; energy -267913.844628
Cl1 -0.00010 0.00114 0.00028
Cl2 -0.00097 -0.00083 0.00086
Cl3 -0.00027 -0.00041 -0.00124
Cl4 0.00071 0.00088 -0.00027
Sc1 0.00051 0.00011 -0.00174
Sc2 -0.00012 0.00092 0.00130
Fe1 -0.02756 -0.01550 -0.00813
Fe2 0.00206 0.00060 -0.00254
Br1 -0.00001 0.00004 -0.00162
Br2 0.00026 -0.00034 0.00116
Br3 0.00002 -0.00004 -0.00051
Br4 -0.00504 0.00143 -0.00805
Br5 -0.00054 0.00065 0.00212
Br6 -0.00295 -0.00794 0.00400
Br7 -0.00051 -0.00056 0.00020
Br8 -0.00027 -0.00061 -0.00011
Br9 -0.00062 -0.00043 0.00020
Br10 0.07199 0.01930 0.00623
Br11 0.00128 -0.00282 -0.00415
Br12 0.00027 -0.00076 -0.00016
Br13 -0.00061 -0.00048 -0.00048
Br14 0.00013 -0.00032 0.00005
Br15 -0.02814 0.00348 0.00373
Br16 0.00016 -0.00047 0.00225
Br17 -0.00354 -0.00108 -0.00016
Br18 -0.00073 0.00061 0.00006
Br19 -0.00009 -0.00035 -0.00070
Br20 -0.00051 -0.00043 0.00171
Br21 0.00078 0.00166 -0.00010
Br22 -0.00004 -0.00012 0.00008
Br23 -0.00013 0.00055 0.00056
Br24 -0.00090 -0.00193 0.00128
Tl1 -0.00037 0.00081 0.00086
Tl2 0.00022 0.00008 -0.00070
Tl3 -0.00150 -0.00083 0.00219
Tl4 -0.00042 -0.00049 0.00452
Tl5 0.00012 0.00012 -0.00017
Tl6 -0.00145 0.00042 -0.00097
Tl7 -0.00010 -0.00036 -0.00076
Tl8 -0.00042 0.00022 0.00046
Tl9 0.00145 0.00108 0.00011
Tl10 0.00049 0.00004 -0.00044
Tl11 -0.00029 0.00035 -0.00059
Tl12 0.00024 0.00053 0.00099
Tl13 -0.00032 0.00007 0.00006
Tl14 -0.00190 0.00163 -0.00094
Tl15 -0.00019 0.00020 -0.00072
Tl16 -0.00005 0.00023 0.00001

Br10 moved by 0.01500 0.00000 -0.00003; energy -267913.844642
Cl1 -0.00088 0.00086 0.00052
Cl2 -0.00014 -0.00002 0.00014
Cl3 0.00136 -0.00045 0.00025
Cl4 0.00028 0.00112 -0.00053
Sc1 -0.00014 0.00068 -0.00143
Sc2 -0.00024 -0.00014 0.00186
Fe1 0.02537 0.01756 0.01457
Fe2 0.00192 -0.00001 -0.00297
Br1 0.00019 -0.00049 -0.00116
Br2 0.00041 0.00034 0.00185
Br3 0.00073 -0.00031 0.00031
Br4 0.00552 -0.00239 0.00812
Br5 0.00036 -0.00112 0.00066
Br6 0.00225 0.00802 -0.00706
Br7 -0.00024 0.00021 -0.00001
Br8 -0.00015 -0.00032 0.00018
Br9 0.00019 -0.00050 0.00014
Br10 -0.07242 -0.01946 -0.00737
Br11 -0.00050 0.00205 0.00055
Br12 0.00015 -0.00017 -0.00017
Br13 -0.00044 -0.00020 -0.00057
Br14 0.00006 -0.00015 0.00018
Br15 0.02951 -0.00428 -0.00284
Br16 -0.00004 0.00044 -0.00083
Br17 0.00336 0.00062 -0.00006
Br18 -0.00088 0.00066 0.00019
Br19 -0.00003 0.00033 -0.00071
Br20 -0.00030 -0.00032 0.00188
Br21 -0.00028 -0.00134 -0.00005
Br22 -0.00016 -0.00021 0.00004
Br23 -0.00038 -0.00022 -0.00037
Br24 0.00112 0.00158 -0.00139
Tl1 -0.00041 -0.00019 0.00081
Tl2 0.00024 -0.00054 -0.00067
Tl3 0.00175 0.00010 -0.00121
Tl4 0.00116 0.00069 -0.00498
Tl5 0.00066 0.00050 -0.00150
Tl6 0.00094 -0.00081 0.00226
Tl7 -0.00011 -0.00039 -0.00032
Tl8 -0.00035 -0.00005 0.00015
Tl9 -0.00105 -0.00054 -0.00017
Tl10 -0.00070 0.00019 -0.00045
Tl11 -0.00013 0.00018 0.00065
Tl12 -0.00004 -0.00030 -0.00010
Tl13 0.00009 -0.00043 0.00020
Tl14 0.00189 -0.00084 0.00113
Tl15 0.00041 -0.00057 0.00045
Tl16 0.00010 0.00067 -0.00016

Br10 moved by 0.00014 0.00000 -0.01500; energy -267913.844850
Cl1 -0.00072 0.00114 -0.00068
Cl2 -0.00090 -0.00061 0.00094
Cl3 0.00125 0.00009 -0.00311
Cl4 0.00063 0.00099 -0.00009
Sc1 -0.00110 0.00069 0.00233
Sc2 -0.00016 0.00056 0.00082
Fe1 -0.01065 -0.00596 -0.00995
Fe2 0.00201 0.00032 -0.00217
Br1 0.00011 0.00006 -0.00135
Br2 0.00032 -0.00022 0.00116
Br3 0.00035 -0.00003 -0.00163
Br4 -0.00546 0.00060 -0.00758
Br5 0.00034 -0.00104 -0.00120
Br6 0.00275 0.00561 -0.00112
Br7 -0.00045 -0.00019 0.00043
Br8 -0.00026 -0.00060 -0.00029
Br9 0.00035 -0.00062 -0.00177
Br10 0.00701 0.00430 0.04358
Br11 -0.00070 -0.00540 -0.00501
Br12 0.00023 -0.00060 0.00009
Br13 -0.00041 -0.00040 -0.00075
Br14 0.00011 -0.00011 -0.00014
Br15 0.00135 0.00039 0.00337
Br16 0.00008 0.00043 -0.00224
Br17 -0.00097 -0.00121 0.00032
Br18 -0.00087 0.00062 -0.00013
Br19 -0.00004 -0.00023 -0.00047
Br20 -0.00051 -0.00028 0.00148
Br21 0.00083 0.00199 -0.00054
Br22 0.00004 -0.00042 -0.00045
Br23 0.00058 -0.00286 -0.00131
Br24 0.00067 0.00126 0.00002
Tl1 -0.00039 0.00012 0.00083
Tl2 0.00019 0.00039 -0.00045
Tl3 0.00086 -0.00105 -0.00024
Tl4 0.00608 -0.00099 -0.01259
Tl5 0.00041 0.00059 0.00080
Tl6 -0.00275 0.00058 -0.00072
Tl7 -0.00006 -0.00062 -0.00081
Tl8 -0.00041 0.00019 0.00051
Tl9 0.00079 0.00138 -0.00038
Tl10 -0.00029 -0.00083 0.00041
Tl11 -0.00014 -0.00019 0.00059
Tl12 0.00031 0.00091 0.00068
Tl13 0.00023 0.00001 0.00128
Tl14 -0.00079 0.00084 -0.00182
Tl15 0.00015 -0.00009 -0.00142
Tl16 0.00001 0.00055 0.00075

Br10 moved by -0.00014 0.00000 0.01500; energy -267913.844843
Cl1 -0.00026 0.00087 0.00149
Cl2 -0.00021 -0.00025 0.00006
Cl3 -0.00013 -0.00092 0.00209
Cl4 0.00036 0.00102 -0.00072
Sc1 0.00145 0.00011 -0.00549
Sc2 -0.00020 0.00023 0.00233
Fe1 0.00701 0.00677 0.01542
Fe2 0.00196 0.00028 -0.00334
Br1 0.00007 -0.00052 -0.00144
Br2 0.00035 0.00022 0.00186
Br3 0.00040 -0.00034 0.00142
Br4 0.00603 -0.00154 0.00768
Br5 -0.00052 0.00059 0.00399
Br6 -0.00342 -0.00561 -0.00182
Br7 -0.00030 -0.00017 -0.00024
Br8 -0.00016 -0.00032 0.00035
Br9 -0.00076 -0.00032 0.00205
Br10 -0.00543 -0.00341 -0.04448
Br11 0.00153 0.00471 0.00143
Br12 0.00020 -0.00033 -0.00041
Br13 -0.00064 -0.00028 -0.00030
Br14 0.00008 -0.00037 0.00036
Br15 -0.00043 -0.00104 -0.00223
Br16 0.00004 -0.00047 0.00367
Br17 0.00078 0.00072 -0.00055
Br18 -0.00074 0.00065 0.00038
Br19 -0.00008 0.00020 -0.00094
Br20 -0.00030 -0.00047 0.00210
Br21 -0.00033 -0.00168 0.00038
Br22 -0.00024 0.00009 0.00056
Br23 -0.00106 0.00310 0.00146
Br24 -0.00046 -0.00158 -0.00016
Tl1 -0.00039 0.00049 0.00085
Tl2 0.00027 -0.00083 -0.00091
Tl3 -0.00054 0.00029 0.00111
Tl4 -0.00572 0.00121 0.01268
Tl5 0.00037 0.00002 -0.00245
Tl6 0.00219 -0.00095 0.00202
Tl7 -0.00016 -0.00013 -0.00029
Tl8 -0.00036 -0.00002 0.00010
Tl9 -0.00037 -0.00085 0.00030
Tl10 0.00008 0.00108 -0.00129
Tl11 -0.00027 0.00071 -0.00055
Tl12 -0.00011 -0.00068 0.00023
Tl13 -0.00045 -0.00035 -0.00102
Tl14 0.00077 0.00000 0.00197
Tl15 0.00007 -0.00025 0.00115
Tl16 0.00004 0.00033 -0.00090

Br10 moved by 0.00000 -0.01500 0.00000; energy -267913.844856
Cl1 -0.00043 0.00142 0.00049
Cl2 -0.00078 -0.00189 0.00041
Cl3 0.00087 0.00025 0.00067
Cl4 0.00056 0.00024 -0.00046
Sc1 0.00047 -0.00115 -0.00168
Sc2 0.00001 0.00277 0.00176
Fe1 -0.01606 -0.01755 -0.00436
Fe2 0.00204 0.00101 -0.00258
Br1 0.00015 -0.00206 -0.00085
Br2 0.00029 -0.00050 0.00106
Br3 0.00003 0.00067 -0.00069
Br4 0.00094 0.00206 -0.00043
Br5 -0.00025 0.00027 0.00151
Br6 -0.00717 -0.01149 0.00590
Br7 -0.00063 -0.00122 -0.00005
Br8 -0.00027 -0.00097 -0.00010
Br9 -0.00019 0.00009 0.00011
Br10 0.01966 0.04194 0.00383
Br11 -0.00097 -0.00616 -0.00769
Br12 0.00052 -0.00135 -0.00010
Br13 -0.00058 -0.00088 -0.00050
Br14 0.00013 -0.00045 0.00013
Br15 -0.00079 0.00398 0.00106
Br16 0.00000 0.00047 0.00069
Br17 -0.00091 -0.00114 -0.00073
Br18 -0.00078 0.00027 0.00013
Br19 -0.00023 -0.00105 -0.00064
Br20 -0.00052 -0.00063 0.00184
Br21 0.00001 -0.00088 0.00034
Br22 0.00000 -0.00040 0.00012
Br23 0.00106 -0.00290 -0.00323
Br24 -0.00138 -0.00227 0.00239
Tl1 -0.00042 0.00135 0.00068
Tl2 0.00025 0.00089 -0.00022
Tl3 -0.00079 -0.00238 0.00175
Tl4 0.00162 -0.00160 -0.00243
Tl5 0.00042 -0.00033 -0.00032
Tl6 0.00319 -0.00439 0.00296
Tl7 -0.00021 0.00058 -0.00035
Tl8 -0.00031 0.00069 0.00015
Tl9 0.00066 0.00080 0.00056
Tl10 0.00008 -0.00027 -0.00130
Tl11 -0.00029 0.00094 -0.00096
Tl12 0.00043 0.00124 0.00094
Tl13 0.00011 -0.00032 0.00075
Tl14 0.00063 0.00026 -0.00003
Tl15 -0.00015 0.00135 -0.00028
Tl16 -0.00002 0.00074 -0.00026

Br10 moved by 0.00000 0.01500 0.00000; energy -267913.844872
Cl1 -0.00055 0.00058 0.00032
Cl2 -0.00032 0.00100 0.00058
Cl3 0.00024 -0.00111 -0.00166
Cl4 0.00042 0.00176 -0.00035
Sc1 -0.00011 0.00193 -0.00147
Sc2 -0.00036 -0.00195 0.00141
Fe1 0.01304 0.01848 0.01027
Fe2 0.00194 -0.00041 -0.00293
Br1 0.00003 0.00156 -0.00191
Br2 0.00038 0.00049 0.00195
Br3 0.00072 -0.00102 0.00049
Br4 -0.00055 -0.00297 0.00030
Br5 0.00007 -0.00074 0.00125
Br6 0.00672 0.01176 -0.00909
Br7 -0.00013 0.00086 0.00023
Br8 -0.00014 0.00004 0.00017
Br9 -0.00024 -0.00101 0.00023
Br10 -0.01910 -0.04120 -0.00423
Br11 0.00182 0.00552 0.00423
Br12 -0.00009 0.00041 -0.00022
Br13 -0.00047 0.00019 -0.00055
Br14 0.00005 -0.00003 0.00010
Br15 0.00175 -0.00458 0.00002
Br16 0.00011 -0.00048 0.00070
Br17 0.00070 0.00068 0.00050
Br18 -0.00083 0.00100 0.00011
Br19 0.00011 0.00101 -0.00077
Br20 -0.00029 -0.00012 0.00174
Br21 0.00048 0.00115 -0.00049
Br22 -0.00020 0.00006 0.00000
Br23 -0.00152 0.00312 0.00330
Br24 0.00155 0.00189 -0.00244
Tl1 -0.00037 -0.00072 0.00098
Tl2 0.00021 -0.00132 -0.00114
Tl3 0.00101 0.00161 -0.00067
Tl4 -0.00083 0.00172 0.00177
Tl5 0.00036 0.00096 -0.00134
Tl6 -0.00377 0.00404 -0.00174
Tl7 -0.00001 -0.00132 -0.00073
Tl8 -0.00046 -0.00051 0.00045
Tl9 -0.00026 -0.00029 -0.00062
Tl10 -0.00029 0.00048 0.00039
Tl11 -0.00012 -0.00040 0.00102
Tl12 -0.00024 -0.00100 -0.00004
Tl13 -0.00032 -0.00005 -0.00048
Tl14 -0.00058 0.00050 0.00023
Tl15 0.00038 -0.00169 0.00002
Tl16 0.00007 0.00017 0.00011

Br11 moved by -0.01500 0.00000 0.00003; energy -267913.844826
Cl1 -0.00042 0.00093 0.00051
Cl2 -0.00041 -0.00014 0.00046
Cl3 0.00055 -0.00053 -0.00026
Cl4 0.00040 0.00124 -0.00043
Sc1 0.00009 0.00058 -0.00210
Sc2 -0.00051 -0.00019 0.00149
Fe1 -0.01685 0.01289 0.01436
Fe2 0.00195 0.00033 -0.00222
Br1 0.00012 0.00001 -0.00127
Br2 0.00033 0.00011 0.00144
Br3 0.00037 -0.00020 0.00020
Br4 -0.00284 0.00753 -0.00269
Br5 0.00008 -0.00037 0.00160
Br6 0.00001 -0.00062 0.00179
Br7 0.00038 0.00061 -0.00018
Br8 -0.00042 -0.00116 -0.00081
Br9 -0.00014 -0.00070 0.00034
Br10 0.00170 -0.00074 -0.00121
Br11 0.04608 -0.01749 -0.01035
Br12 -0.00014 -0.00055 0.00073
Br13 -0.00048 -0.00019 -0.00067
Br14 0.00018 -0.00018 0.00006
Br15 -0.00055 0.00081 0.00137
Br16 0.00010 -0.00005 0.00103
Br17 -0.02162 -0.00226 0.00289
Br18 -0.00091 0.00075 0.00001
Br19 0.00037 0.00029 -0.00082
Br20 -0.00052 -0.00039 0.00180
Br21 -0.00025 -0.00028 -0.00212
Br22 0.00026 0.00023 0.00052
Br23 -0.00024 0.00030 0.00025
Br24 0.00017 -0.00139 -0.00057
Tl1 -0.00031 0.00038 0.00065
Tl2 0.00025 -0.00051 -0.00058
Tl3 -0.00006 -0.00047 0.00015
Tl4 0.00022 -0.00031 0.00040
Tl5 -0.00008 0.00166 -0.00282
Tl6 0.00004 0.00048 0.00008
Tl7 0.00004 -0.00095 -0.00029
Tl8 -0.00052 0.00000 0.00024
Tl9 0.00038 -0.00006 0.00012
Tl10 0.00018 0.00000 -0.00042
Tl11 -0.00032 0.00050 -0.00008
Tl12 -0.00563 -0.00273 -0.00143
Tl13 -0.00012 -0.00018 0.00001
Tl14 -0.00028 -0.00004 0.00006
Tl15 -0.00075 0.00278 -0.00160
Tl16 0.00013 0.00031 0.00035

Br11 moved by 0.01500 0.00000 -0.00003; energy -267913.844835
Cl1 -0.00055 0.00107 0.00029
Cl2 -0.00069 -0.00071 0.00054
Cl3 0.00055 -0.00033 -0.00074
Cl4 0.00058 0.00077 -0.00037
Sc1 0.00028 0.00021 -0.00106
Sc2 0.00015 0.00098 0.00167
Fe1 0.01325 -0.01302 -0.00954
Fe2 0.00202 0.00026 -0.00329
Br1 0.00006 -0.00048 -0.00150
Br2 0.00034 -0.00010 0.00158
Br3 0.00038 -0.00015 -0.00039
Br4 0.00321 -0.00851 0.00263
Br5 -0.00027 -0.00010 0.00118
Br6 -0.00070 0.00063 -0.00479
Br7 -0.00112 -0.00096 0.00036
Br8 0.00000 0.00023 0.00089
Br9 -0.00030 -0.00022 -0.00002
Br10 -0.00008 0.00203 0.00099
Br11 -0.04596 0.01738 0.00756
Br12 0.00057 -0.00040 -0.00106
Br13 -0.00057 -0.00049 -0.00038
Br14 0.00001 -0.00029 0.00017
Br15 0.00160 -0.00148 -0.00032
Br16 0.00002 0.00003 0.00039
Br17 0.02164 0.00170 -0.00334
Br18 -0.00070 0.00052 0.00023
Br19 -0.00048 -0.00032 -0.00059
Br20 -0.00029 -0.00036 0.00178
Br21 0.00075 0.00057 0.00196
Br22 -0.00046 -0.00058 -0.00041
Br23 -0.00026 0.00000 -0.00009
Br24 0.00004 0.00104 0.00044
Tl1 -0.00047 0.00025 0.00102
Tl2 0.00021 0.00006 -0.00078
Tl3 0.00027 -0.00028 0.00093
Tl4 0.00051 0.00044 -0.00099
Tl5 0.00083 -0.00104 0.00114
Tl6 -0.00050 -0.00093 0.00129
Tl7 -0.00026 0.00019 -0.00079
Tl8 -0.00025 0.00018 0.00037
Tl9 0.00004 0.00059 -0.00017
Tl10 -0.00038 0.00023 -0.00048
Tl11 -0.00009 0.00004 0.00013
Tl12 0.00604 0.00318 0.00244
Tl13 -0.00010 -0.00019 0.00025
Tl14 0.00023 0.00094 0.00009
Tl15 0.00097 -0.00310 0.00130
Tl16 -0.00008 0.00059 -0.00050

Br11 moved by 0.00014 0.00000 -0.01500; energy -267913.844844
Cl1 0.00087 0.00095 -0.00214
Cl2 -0.00074 -0.00067 0.00077
Cl3 0.00085 -0.00080 -0.00191
Cl4 0.00052 0.00090 -0.00012
Sc1 0.00014 -0.00022 0.00028
Sc2 0.00012 0.00056 0.00039
Fe1 0.00809 -0.01148 -0.01571
Fe2 0.00198 0.00057 -0.00178
Br1 0.00008 -0.00033 -0.00106
Br2 0.00035 -0.00014 0.00095
Br3 0.00022 0.00009 -0.00120
Br4 -0.00072 0.00164 0.00262
Br5 -0.00029 0.00013 0.00091
Br6 0.00224 0.00044 -0.01303
Br7 0.00035 0.00062 0.00006
Br8 -0.00038 -0.00124 -0.00091
Br9 -0.00134 0.00158 -0.00112
Br10 -0.00157 -0.00535 -0.00337
Br11 -0.00924 0.00796 0.04611
Br12 -0.00064 -0.00045 0.00127
Br13 -0.00037 -0.00030 -0.00095
Br14 0.00006 -0.00026 -0.00003
Br15 0.00187 -0.00200 -0.00061
Br16 0.00037 0.00065 0.00076
Br17 0.00467 0.00039 0.00042
Br18 -0.00089 0.00058 -0.00019
Br19 -0.00018 -0.00086 0.00041
Br20 -0.00039 -0.00048 0.00170
Br21 -0.00003 0.00019 -0.00264
Br22 -0.00012 -0.00108 -0.00133
Br23 -0.00014 -0.00029 -0.00035
Br24 -0.00015 0.00032 0.00063
Tl1 -0.00044 0.00047 0.00058
Tl2 0.00023 -0.00014 -0.00032
Tl3 0.00023 -0.00002 0.00238
Tl4 0.00054 -0.00035 -0.00233
Tl5 -0.00082 0.00118 -0.00520
Tl6 -0.00032 -0.00034 0.00216
Tl7 0.00007 -0.00106 -0.00024
Tl8 -0.00043 0.00069 0.00040
Tl9 0.00018 0.00099 0.00015
Tl10 -0.00012 -0.00032 -0.00091
Tl11 -0.00030 0.00000 0.00193
Tl12 -0.00054 0.00053 -0.00160
Tl13 -0.00019 -0.00040 0.00082
Tl14 -0.00007 0.00120 -0.00063
Tl15 -0.00356 0.00505 -0.00732
Tl16 -0.00006 0.00092 0.00129

Br11 moved by -0.00014 0.00000 0.01500; energy -267913.844794
Cl1 -0.00189 0.00106 0.00299
Cl2 -0.00037 -0.00019 0.00023
Cl3 0.00026 -0.00006 0.00092
Cl4 0.00046 0.00110 -0.00069
Sc1 0.00022 0.00103 -0.00344
Sc2 -0.00048 0.00024 0.00277
Fe1 -0.01129 0.01113 0.02064
Fe2 0.00199 0.00002 -0.00373
Br1 0.00010 -0.00014 -0.00172
Br2 0.00032 0.00014 0.00207
Br3 0.00054 -0.00045 0.00103
Br4 0.00111 -0.00249 -0.00273
Br5 0.00011 -0.00060 0.00187
Br6 -0.00281 -0.00044 0.00968
Br7 -0.00111 -0.00098 0.00013
Br8 -0.00004 0.00031 0.00096
Br9 0.00094 -0.00256 0.00147
Br10 0.00316 0.00653 0.00310
Br11 0.00932 -0.00792 -0.04900
Br12 0.00107 -0.00048 -0.00159
Br13 -0.00068 -0.00038 -0.00010
Br14 0.00013 -0.00022 0.00026
Br15 -0.00082 0.00132 0.00166
Br16 -0.00026 -0.00068 0.00063
Br17 -0.00487 -0.00085 -0.00058
Br18 -0.00072 0.00069 0.00043
Br19 0.00006 0.00081 -0.00182
Br20 -0.00042 -0.00028 0.00188
Br21 0.00053 0.00010 0.00251
Br22 -0.00008 0.00078 0.00147
Br23 -0.00035 0.00057 0.00051
Br24 0.00036 -0.00064 -0.00074
Tl1 -0.00034 0.00015 0.00110
Tl2 0.00023 -0.00031 -0.00105
Tl3 -0.00001 -0.00071 -0.00132
Tl4 0.00023 0.00051 0.00174
Tl5 0.00167 -0.00069 0.00388
Tl6 -0.00015 -0.00010 -0.00082
Tl7 -0.00028 0.00031 -0.00084
Tl8 -0.00035 -0.00052 0.00022
Tl9 0.00024 -0.00046 -0.00021
Tl10 -0.00008 0.00056 0.00004
Tl11 -0.00011 0.00051 -0.00189
Tl12 0.00076 -0.00027 0.00253
Tl13 -0.00003 0.00005 -0.00056
Tl14 0.00002 -0.00031 0.00078
Tl15 0.00361 -0.00512 0.00681
Tl16 0.00011 -0.00004 -0.00145

Br11 moved by 0.00000 -0.01500 0.00000; energy -267913.844800
Cl1 -0.00083 0.00154 0.00064
Cl2 -0.00099 -0.00177 0.00087
Cl3 0.00048 0.00023 -0.00061
Cl4 0.00093 -0.00009 -0.00013
Sc1 0.00043 -0.00099 -0.00095
Sc2 -0.00023 0.00329 0.00050
Fe1 0.00788 -0.01960 -0.00934
Fe2 0.00196 0.00176 -0.00190
Br1 0.00001 -0.00144 -0.00169
Br2 0.00016 -0.00079 0.00109
Br3 0.00044 0.00006 -0.00055
Br4 0.00692 -0.01494 0.00443
Br5 0.00005 0.00112 0.00066
Br6 -0.00095 0.00270 -0.00294
Br7 -0.00096 -0.00100 0.00062
Br8 -0.00051 -0.00201 -0.00134
Br9 -0.00004 -0.00042 0.00013
Br10 -0.00166 -0.00526 -0.00526
Br11 -0.01745 0.05072 0.00644
Br12 0.00087 -0.00214 0.00031
Br13 -0.00041 -0.00063 -0.00053
Br14 0.00021 -0.00105 0.00033
Br15 0.00195 -0.00151 -0.00104
Br16 0.00010 0.00032 0.00124
Br17 0.00247 0.00393 0.00012
Br18 -0.00075 0.00038 0.00003
Br19 0.00001 -0.00396 -0.00007
Br20 -0.00039 -0.00129 0.00189
Br21 0.00091 0.00105 0.00276
Br22 0.00007 0.00023 -0.00136
Br23 -0.00010 -0.00061 -0.00073
Br24 0.00022 -0.00230 -0.00016
Tl1 -0.00037 0.00207 0.00089
Tl2 0.00018 0.00078 -0.00062
Tl3 0.00012 -0.00076 0.00166
Tl4 -0.00163 -0.00307 -0.00105
Tl5 0.00154 -0.00273 0.00225
Tl6 -0.00033 -0.00234 0.00165
Tl7 -0.00022 0.00059 -0.00113
Tl8 -0.00047 0.00086 0.00086
Tl9 0.00025 0.00160 0.00057
Tl10 -0.00030 0.00166 -0.00146
Tl11 0.00001 -0.00037 0.00040
Tl12 -0.00222 -0.00153 -0.00059
Tl13 -0.00004 0.00045 0.00034
Tl14 0.00000 0.00245 0.00041
Tl15 0.00264 -0.00518 0.00206
Tl16 0.00005 0.00003 0.00030

Br11 moved by 0.00000 0.01500 0.00000; energy -267913.844793
Cl1 -0.00014 0.00046 0.00015
Cl2 -0.00011 0.00093 0.00012
Cl3 0.00062 -0.00109 -0.00039
Cl4 0.00004 0.00210 -0.00068
Sc1 -0.00006 0.00178 -0.00220
Sc2 -0.00014 -0.00251 0.00268
Fe1 -0.01100 0.01945 0.01388
Fe2 0.00201 -0.00118 -0.00362
Br1 0.00017 0.00099 -0.00108
Br2 0.00052 0.00080 0.00193
Br3 0.00031 -0.00041 0.00035
Br4 -0.00628 0.01363 -0.00439
Br5 -0.00023 -0.00160 0.00211
Br6 0.00027 -0.00270 -0.00002
Br7 0.00021 0.00064 -0.00044
Br8 0.00010 0.00109 0.00141
Br9 -0.00039 -0.00049 0.00019
Br10 0.00323 0.00642 0.00490
Br11 0.01739 -0.05047 -0.00912
Br12 -0.00044 0.00121 -0.00064
Br13 -0.00063 -0.00005 -0.00051
Br14 -0.00002 0.00057 -0.00010
Br15 -0.00091 0.00083 0.00209
Br16 0.00003 -0.00033 0.00018
Br17 -0.00272 -0.00438 -0.00030
Br18 -0.00085 0.00088 0.00022
Br19 -0.00013 0.00409 -0.00135
Br20 -0.00041 0.00054 0.00169
Br21 -0.00043 -0.00077 -0.00296
Br22 -0.00028 -0.00057 0.00150
Br23 -0.00040 0.00090 0.00088
Br24 -0.00001 0.00196 0.00004
Tl1 -0.00041 -0.00146 0.00078
Tl2 0.00028 -0.00124 -0.00074
Tl3 0.00009 0.00000 -0.00057
Tl4 0.00226 0.00307 0.00047
Tl5 -0.00075 0.00337 -0.00384
Tl6 -0.00013 0.00191 -0.00030
Tl7 0.00000 -0.00135 0.00005
Tl8 -0.00030 -0.00068 -0.00026
Tl9 0.00017 -0.00108 -0.00062
Tl10 0.00009 -0.00144 0.00055
Tl11 -0.00043 0.00091 -0.00034
Tl12 0.00257 0.00187 0.00155
Tl13 -0.00018 -0.00082 -0.00007
Tl14 -0.00005 -0.00156 -0.00025
Tl15 -0.00253 0.00495 -0.00249
Tl16 -0.00001 0.00088 -0.00045

Br13 moved by -0.01500 0.00000 0.00003; energy -267913.844754
Cl1 -0.00105 0.00061 -0.00007
Cl2 -0.00019 -0.00048 0.00068
Cl3 0.00108 -0.00090 -0.00087
Cl4 -0.00026 0.00067 -0.00002
Sc1 0.00024 0.00099 -0.00095
Sc2 -0.00064 -0.00017 0.00061
Fe1 -0.00210 0.00064 0.00220
Fe2 -0.01268 -0.01418 0.00757
Br1 0.00014 -0.00016 -0.00116
Br2 -0.00244 -0.00446 -0.00083
Br3 0.00045 -0.00045 -0.00013
Br4 0.00025 -0.00066 0.00017
Br5 0.00002 0.00022 0.00145
Br6 -0.00025 -0.00051 -0.00071
Br7 -0.00210 0.00014 0.00292
Br8 -0.00084 0.00035 0.00599
Br9 -0.00033 -0.00077 0.00006
Br10 0.00072 0.00058 -0.00001
Br11 0.00045 -0.00026 -0.00163
Br12 0.00060 -0.00030 -0.00038
Br13 0.05665 0.01274 -0.01802
Br14 0.00183 0.00158 -0.00110
Br15 0.00064 -0.00046 0.00054
Br16 0.00011 -0.00031 0.00057
Br17 -0.00003 -0.00016 0.00004
Br18 -0.02947 0.00198 0.00067
Br19 -0.00003 0.00005 -0.00040
Br20 -0.00148 -0.00181 0.00313
Br21 -0.00168 0.00230 -0.00097
Br22 -0.00115 -0.00094 -0.00106
Br23 -0.00047 0.00254 0.00064
Br24 0.00012 -0.00041 -0.00005
Tl1 -0.00026 0.00041 0.00024
Tl2 -0.00252 0.00187 0.00150
Tl3 0.00009 -0.00038 0.00073
Tl4 0.00041 0.00023 -0.00045
Tl5 0.00031 0.00054 -0.00073
Tl6 -0.00024 -0.00004 0.00058
Tl7 -0.00295 -0.00135 -0.00364
Tl8 0.00032 -0.00062 0.00051
Tl9 0.00037 0.00052 0.00018
Tl10 -0.00043 0.00062 -0.00059
Tl11 -0.00005 -0.00176 0.00055
Tl12 -0.00021 -0.00029 0.00044
Tl13 0.00042 0.00028 0.00082
Tl14 -0.00001 0.00068 -0.00029
Tl15 0.00039 -0.00035 -0.00037
Tl16 -0.00175 0.00169 0.00164

Br13 moved by 0.01500 0.00000 -0.00003; energy -267913.844734
Cl1 0.00006 0.00139 0.00087
Cl2 -0.00091 -0.00037 0.00032
Cl3 0.00003 0.00005 -0.00013
Cl4 0.00123 0.00133 -0.00078
Sc1 0.00013 -0.00020 -0.00220
Sc2 0.00027 0.00096 0.00255
Fe1 -0.00188 -0.00005 0.00330
Fe2 0.01716 0.01570 -0.01378
Br1 0.00004 -0.00030 -0.00162
Br2 0.00310 0.00449 0.00387
Br3 0.00030 0.00009 -0.00006
Br4 0.00017 -0.00027 -0.00023
Br5 -0.00019 -0.00068 0.00132
Br6 -0.00042 0.00051 -0.00229
Br7 0.00134 -0.00049 -0.00269
Br8 0.00038 -0.00129 -0.00592
Br9 -0.00010 -0.00016 0.00026
Br10 0.00089 0.00069 -0.00024
Br11 0.00036 -0.00048 -0.00195
Br12 -0.00018 -0.00064 0.00006
Br13 -0.05854 -0.01443 0.01748
Br14 -0.00163 -0.00212 0.00136
Br15 0.00041 -0.00022 0.00051
Br16 0.00001 0.00028 0.00084
Br17 -0.00016 -0.00032 -0.00027
Br18 0.02819 -0.00057 -0.00057
Br19 -0.00009 -0.00008 -0.00101
Br20 0.00068 0.00106 0.00045
Br21 0.00214 -0.00201 0.00082
Br22 0.00094 0.00059 0.00117
Br23 -0.00002 -0.00222 -0.00048
Br24 0.00009 0.00007 -0.00006
Tl1 -0.00051 0.00021 0.00143
Tl2 0.00293 -0.00221 -0.00278
Tl3 0.00013 -0.00037 0.00036
Tl4 0.00036 -0.00005 -0.00016
Tl5 0.00047 0.00008 -0.00094
Tl6 -0.00022 -0.00042 0.00078
Tl7 0.00283 0.00064 0.00274
Tl8 -0.00111 0.00080 0.00010
Tl9 0.00005 0.00001 -0.00024
Tl10 0.00023 -0.00039 -0.00031
Tl11 -0.00037 0.00222 -0.00047
Tl12 0.00041 0.00052 0.00045
Tl13 -0.00063 -0.00064 -0.00055
Tl14 -0.00004 0.00022 0.00044
Tl15 -0.00016 -0.00001 0.00011
Tl16 0.00185 -0.00091 -0.00186

Br13 moved by 0.00014 0.00000 -0.01500; energy -267913.844871
Cl1 -0.00002 0.00112 0.00098
Cl2 -0.00048 -0.00067 0.00024
Cl3 0.00009 -0.00002 0.00005
Cl4 -0.00030 0.00012 -0.00274
Sc1 0.00016 -0.00002 -0.00250
Sc2 0.00057 0.00090 0.00474
Fe1 -0.00198 -0.00003 0.00353
Fe2 0.01133 0.01068 -0.01677
Br1 -0.00003 -0.00055 -0.00252
Br2 -0.00012 -0.00124 0.00397
Br3 0.00027 0.00002 0.00024
Br4 0.00014 -0.00024 -0.00052
Br5 -0.00022 -0.00071 0.00133
Br6 -0.00051 0.00057 -0.00213
Br7 0.00059 0.00019 -0.00426
Br8 0.00622 -0.00057 -0.01514
Br9 -0.00013 -0.00023 0.00042
Br10 0.00085 0.00066 -0.00035
Br11 0.00026 -0.00039 -0.00222
Br12 0.00040 -0.00035 -0.00169
Br13 -0.01910 -0.01587 0.04099
Br14 -0.00265 0.00842 -0.00262
Br15 0.00054 -0.00023 0.00036
Br16 0.00007 0.00025 0.00097
Br17 -0.00003 -0.00027 -0.00039
Br18 0.00273 0.00008 0.00298
Br19 0.00016 0.00006 -0.00208
Br20 0.00044 0.00119 0.00066
Br21 -0.00115 0.00251 -0.00087
Br22 -0.00022 -0.00167 -0.00038
Br23 -0.00006 -0.00234 -0.00040
Br24 0.00034 0.00014 -0.00055
Tl1 -0.00077 -0.00008 0.00276
Tl2 0.00370 -0.00179 -0.00304
Tl3 0.00013 -0.00022 0.00015
Tl4 0.00034 -0.00009 0.00003
Tl5 0.00037 0.00058 -0.00081
Tl6 -0.00033 -0.00088 0.00080
Tl7 -0.00269 -0.00010 -0.00384
Tl8 0.00005 0.00045 0.00146
Tl9 0.00002 0.00060 0.00010
Tl10 -0.00021 -0.00075 0.00035
Tl11 0.00008 0.00076 -0.00086
Tl12 0.00025 0.00056 0.00145
Tl13 -0.00010 -0.00057 -0.00144
Tl14 0.00000 0.00063 0.00076
Tl15 0.00012 -0.00092 0.00099
Tl16 0.00085 0.00035 -0.00214

Br13 moved by -0.00014 0.00000 0.01500; energy -267913.844857
Cl1 -0.00096 0.00088 -0.00018
Cl2 -0.00063 -0.00018 0.00075
Cl3 0.00102 -0.00083 -0.00105
Cl4 0.00131 0.00190 0.00196
Sc1 0.00021 0.00081 -0.00065
Sc2 -0.00095 -0.00011 -0.00160
Fe1 -0.00199 0.00062 0.00198
Fe2 -0.00679 -0.00940 0.01100
Br1 0.00021 0.00009 -0.00024
Br2 0.00077 0.00121 -0.00097
Br3 0.00048 -0.00037 -0.00043
Br4 0.00028 -0.00069 0.00046
Br5 0.00004 0.00025 0.00145
Br6 -0.00016 -0.00056 -0.00088
Br7 -0.00141 -0.00057 0.00459
Br8 -0.00642 -0.00033 0.01477
Br9 -0.00030 -0.00070 -0.00010
Br10 0.00076 0.00061 0.00010
Br11 0.00055 -0.00037 -0.00137
Br12 0.00002 -0.00059 0.00138
Br13 0.01728 0.01446 -0.04178
Br14 0.00283 -0.00884 0.00287
Br15 0.00051 -0.00045 0.00069
Br16 0.00004 -0.00028 0.00044
Br17 -0.00016 -0.00021 0.00017
Br18 -0.00438 0.00115 -0.00267
Br19 -0.00028 -0.00009 0.00067
Br20 -0.00126 -0.00196 0.00294
Br21 0.00166 -0.00224 0.00070
Br22 0.00001 0.00133 0.00050
Br23 -0.00044 0.00265 0.00056
Br24 -0.00013 -0.00046 0.00043
Tl1 -0.00001 0.00069 -0.00110
Tl2 -0.00333 0.00144 0.00171
Tl3 0.00008 -0.00053 0.00094
Tl4 0.00043 0.00026 -0.00064
Tl5 0.00041 0.00003 -0.00087
Tl6 -0.00013 0.00044 0.00057
Tl7 0.00267 -0.00062 0.00301
Tl8 -0.00086 -0.00026 -0.00092
Tl9 0.00040 -0.00008 -0.00015
Tl10 0.00000 0.00098 -0.00125
Tl11 -0.00050 -0.00025 0.00094
Tl12 -0.00005 -0.00032 -0.00057
Tl13 -0.00012 0.00021 0.00171
Tl14 -0.00005 0.00026 -0.00061
Tl15 0.00010 0.00058 -0.00125
Tl16 -0.00075 0.00048 0.00198

Br13 moved by 0.00000 -0.01500 0.00000; energy -267913.844767
Cl1 -0.00112 -0.00085 0.00013
Cl2 -0.00059 0.00039 0.00015
Cl3 0.00105 -0.00171 -0.00074
Cl4 0.00037 0.00173 -0.00110
Sc1 0.00066 0.00346 -0.00139
Sc2 -0.00038 -0.00199 0.00090
Fe1 -0.00209 0.00162 0.00214
Fe2 -0.01013 -0.02177 0.00687
Br1 0.00019 0.00030 -0.00103
Br2 -0.00405 -0.00721 -0.00121
Br3 0.00068 -0.00145 0.00010
Br4 0.00030 -0.00126 0.00028
Br5 -0.00038 -0.00185 0.00099
Br6 -0.00011 -0.00118 -0.00033
Br7 -0.00123 0.00106 0.00253
Br8 -0.00009 0.00293 0.00180
Br9 -0.00077 -0.00169 0.00013
Br10 0.00066 0.00010 -0.00018
Br11 0.00055 -0.00066 -0.00175
Br12 0.00025 0.00022 -0.00020
Br13 0.01261 0.05468 -0.01518
Br14 0.00404 -0.01229 0.00768
Br15 0.00065 -0.00121 0.00042
Br16 0.00027 -0.00130 0.00059
Br17 -0.00009 -0.00049 -0.00004
Br18 -0.00471 0.00488 -0.00061
Br19 0.00003 0.00064 -0.00037
Br20 -0.00155 -0.00154 0.00344
Br21 0.00213 -0.00235 0.00359
Br22 0.00053 -0.00091 -0.00224
Br23 -0.00039 -0.00273 -0.00093
Br24 -0.00011 -0.00042 0.00002
Tl1 -0.00045 -0.00029 0.00034
Tl2 0.00585 -0.00660 -0.00338
Tl3 0.00020 0.00122 0.00023
Tl4 0.00032 0.00086 -0.00024
Tl5 0.00024 0.00154 -0.00054
Tl6 -0.00007 0.00122 0.00010
Tl7 -0.00152 -0.00326 -0.00188
Tl8 -0.00011 -0.00238 0.00056
Tl9 -0.00006 0.00098 0.00093
Tl10 0.00022 0.00144 -0.00134
Tl11 -0.00206 -0.00269 0.00038
Tl12 -0.00021 -0.00041 0.00127
Tl13 -0.00015 0.00167 -0.00007
Tl14 0.00007 0.00088 0.00042
Tl15 0.00005 -0.00035 -0.00121
Tl16 0.00051 -0.00092 -0.00006

Br13 moved by 0.00000 0.01500 0.00000; energy -267913.844750
Cl1 0.00012 0.00282 0.00067
Cl2 -0.00052 -0.00125 0.00084
Cl3 0.00006 0.00085 -0.00026
Cl4 0.00059 0.00026 0.00029
Sc1 -0.00028 -0.00263 -0.00177
Sc2 0.00001 0.00278 0.00228
Fe1 -0.00189 -0.00102 0.00336
Fe2 0.01524 0.02337 -0.01338
Br1 -0.00001 -0.00077 -0.00174
Br2 0.00485 0.00740 0.00429
Br3 0.00007 0.00108 -0.00029
Br4 0.00012 0.00033 -0.00034
Br5 0.00020 0.00136 0.00177
Br6 -0.00056 0.00117 -0.00267
Br7 0.00048 -0.00139 -0.00236
Br8 -0.00037 -0.00386 -0.00162
Br9 0.00034 0.00075 0.00019
Br10 0.00094 0.00117 -0.00006
Br11 0.00026 -0.00008 -0.00184
Br12 0.00018 -0.00114 -0.00014
Br13 -0.01450 -0.05667 0.01492
Br14 -0.00393 0.01210 -0.00767
Br15 0.00040 0.00052 0.00063
Br16 -0.00015 0.00127 0.00082
Br17 -0.00010 0.00001 -0.00019
Br18 0.00305 -0.00368 0.00090
Br19 -0.00014 -0.00066 -0.00103
Br20 0.00073 0.00079 0.00014
Br21 -0.00158 0.00261 -0.00366
Br22 -0.00073 0.00057 0.00231
Br23 -0.00010 0.00301 0.00108
Br24 0.00032 0.00007 -0.00014
Tl1 -0.00033 0.00092 0.00132
Tl2 -0.00565 0.00645 0.00226
Tl3 0.00002 -0.00196 0.00085
Tl4 0.00045 -0.00067 -0.00036
Tl5 0.00053 -0.00091 -0.00113
Tl6 -0.00038 -0.00166 0.00125
Tl7 0.00132 0.00248 0.00082
Tl8 -0.00067 0.00254 0.00000
Tl9 0.00048 -0.00044 -0.00099
Tl10 -0.00043 -0.00119 0.00045
Tl11 0.00151 0.00304 -0.00028
Tl12 0.00041 0.00062 -0.00037
Tl13 -0.00008 -0.00202 0.00034
Tl14 -0.00012 0.00003 -0.00027
Tl15 0.00016 -0.00003 0.00093
Tl16 -0.00037 0.00169 -0.00017

Br14 moved by -0.01500 0.00000 0.00003; energy -267913.844691
Cl1 -0.00032 0.00139 0.00049
Cl2 -0.00011 -0.00043 0.00072
Cl3 0.00034 0.00020 -0.00035
Cl4 0.00016 0.00098 -0.00015
Sc1 0.00015 -0.00087 -0.00136
Sc2 -0.00052 0.00039 0.00190
Fe1 -0.00197 0.00016 0.00275
Fe2 -0.02479 0.01645 -0.00711
Br1 0.00007 -0.00053 -0.00161
Br2 -0.00765 -0.00246 -0.00947
Br3 -0.00072 0.00132 0.00061
Br4 0.00026 -0.00059 0.00007
Br5 -0.00011 0.00020 0.00123
Br6 -0.00035 0.00020 -0.00158
Br7 -0.00039 -0.00089 0.00009
Br8 -0.00210 0.00410 0.00345
Br9 0.00000 -0.00017 0.00005
Br10 0.00084 0.00067 -0.00010
Br11 0.00049 -0.00026 -0.00183
Br12 0.00042 -0.00047 -0.00018
Br13 0.00118 0.00365 -0.00326
Br14 0.06427 -0.01718 0.00953
Br15 0.00059 -0.00035 0.00059
Br16 -0.00022 0.00065 -0.00006
Br17 -0.00018 -0.00013 -0.00005
Br18 -0.00426 0.00142 -0.00078
Br19 -0.00002 -0.00029 -0.00206
Br20 -0.02192 -0.00294 0.00625
Br21 0.00026 0.00058 -0.00048
Br22 -0.00004 -0.00122 0.00086
Br23 -0.00016 -0.00018 0.00035
Br24 0.00005 -0.00025 -0.00024
Tl1 -0.00023 0.00033 0.00026
Tl2 0.00004 0.00059 -0.00077
Tl3 0.00003 -0.00069 0.00017
Tl4 0.00042 0.00010 -0.00008
Tl5 0.00038 0.00009 -0.00063
Tl6 -0.00026 -0.00070 0.00057
Tl7 0.00002 -0.00063 0.00041
Tl8 -0.00181 -0.00181 -0.00218
Tl9 0.00025 0.00080 0.00032
Tl10 -0.00209 -0.00210 0.00249
Tl11 -0.00029 -0.00058 0.00012
Tl12 -0.00031 -0.00011 0.00033
Tl13 0.00013 0.00191 0.00071
Tl14 0.00000 0.00043 -0.00004
Tl15 0.00031 -0.00014 0.00014
Tl16 0.00017 -0.00061 -0.00013

Br14 moved by 0.01500 0.00000 -0.00003; energy -267913.844682
Cl1 -0.00066 0.00061 0.00031
Cl2 -0.00099 -0.00043 0.00028
Cl3 0.00077 -0.00105 -0.00065
Cl4 0.00082 0.00103 -0.00066
Sc1 0.00023 0.00166 -0.00178
Sc2 0.00015 0.00039 0.00125
Fe1 -0.00200 0.00044 0.00275
Fe2 0.03084 -0.01751 0.00213
Br1 0.00011 0.00008 -0.00114
Br2 0.00844 0.00248 0.01271
Br3 0.00145 -0.00165 -0.00080
Br4 0.00016 -0.00035 -0.00012
Br5 -0.00007 -0.00067 0.00154
Br6 -0.00033 -0.00019 -0.00143
Br7 -0.00037 0.00054 0.00010
Br8 0.00169 -0.00509 -0.00343
Br9 -0.00043 -0.00078 0.00026
Br10 0.00077 0.00059 -0.00014
Br11 0.00032 -0.00049 -0.00176
Br12 0.00001 -0.00046 -0.00014
Br13 -0.00227 -0.00428 0.00218
Br14 -0.06636 0.01827 -0.00975
Br15 0.00046 -0.00033 0.00046
Br16 0.00033 -0.00068 0.00145
Br17 -0.00001 -0.00035 -0.00018
Br18 0.00265 -0.00019 0.00104
Br19 -0.00009 0.00027 0.00065
Br20 0.02134 0.00225 -0.00290
Br21 0.00024 -0.00029 0.00032
Br22 -0.00017 0.00088 -0.00075
Br23 -0.00033 0.00047 -0.00019
Br24 0.00013 -0.00008 0.00015
Tl1 -0.00055 0.00028 0.00142
Tl2 0.00041 -0.00105 -0.00058
Tl3 0.00018 -0.00006 0.00091
Tl4 0.00036 0.00008 -0.00053
Tl5 0.00040 0.00054 -0.00104
Tl6 -0.00020 0.00025 0.00079
Tl7 -0.00023 -0.00012 -0.00150
Tl8 0.00102 0.00189 0.00275
Tl9 0.00017 -0.00028 -0.00040
Tl10 0.00192 0.00239 -0.00346
Tl11 -0.00013 0.00111 -0.00007
Tl12 0.00051 0.00034 0.00057
Tl13 -0.00042 -0.00220 -0.00041
Tl14 -0.00005 0.00047 0.00018
Tl15 -0.00009 -0.00022 -0.00041
Tl16 -0.00012 0.00152 -0.00002

Br14 moved by 0.00014 0.00000 -0.01500; energy -267913.844928
Cl1 -0.00044 0.00115 0.00067
Cl2 -0.00075 -0.00039 -0.00112
Cl3 0.00042 -0.00025 -0.00026
Cl4 0.00040 0.00106 -0.00190
Sc1 0.00030 0.00000 -0.00239
Sc2 -0.00019 0.00066 0.00430
Fe1 -0.00208 -0.00011 0.00366
Fe2 -0.00335 0.00480 -0.01098
Br1 -0.00036 -0.00160 -0.00493
Br2 -0.00945 -0.00075 -0.00706
Br3 0.00060 -0.00056 0.00002
Br4 -0.00005 0.00035 -0.00101
Br5 -0.00005 -0.00010 0.00155
Br6 -0.00039 0.00025 -0.00187
Br7 -0.00030 0.00087 -0.00135
Br8 0.00139 -0.00296 0.00009
Br9 -0.00026 -0.00047 0.00065
Br10 0.00074 0.00065 -0.00037
Br11 0.00035 -0.00016 -0.00194
Br12 0.00023 -0.00046 -0.00059
Br13 -0.00177 0.00727 -0.00327
Br14 0.00914 -0.00805 0.03304
Br15 0.00068 -0.00041 0.00024
Br16 0.00086 0.00048 0.00194
Br17 -0.00002 -0.00010 -0.00022
Br18 -0.00083 0.00125 0.00056
Br19 0.00008 -0.00008 -0.00204
Br20 0.00289 -0.00057 0.00231
Br21 0.00010 0.00073 -0.00017
Br22 0.00001 -0.00139 0.00090
Br23 -0.00026 -0.00061 0.00015
Br24 0.00131 -0.00050 -0.00215
Tl1 -0.00053 0.00062 0.00157
Tl2 0.00134 0.00067 -0.00207
Tl3 0.00016 -0.00009 0.00045
Tl4 0.00023 -0.00043 -0.00003
Tl5 0.00036 0.00025 -0.00091
Tl6 -0.00025 -0.00045 0.00086
Tl7 -0.00007 -0.00110 0.00022
Tl8 -0.00244 -0.00280 -0.00295
Tl9 0.00012 0.00099 0.00121
Tl10 0.00086 0.00358 -0.00398
Tl11 -0.00043 -0.00045 -0.00029
Tl12 -0.00005 0.00026 0.00067
Tl13 0.00151 -0.00109 -0.00180
Tl14 -0.00006 0.00053 0.00102
Tl15 0.00008 -0.00042 0.00045
Tl16 0.00024 -0.00003 -0.00089

Br14 moved by -0.00014 0.00000 0.01500; energy -267913.844931
Cl1 -0.00054 0.00086 0.00014
Cl2 -0.00035 -0.00047 0.00212
Cl3 0.00068 -0.00061 -0.00074
Cl4 0.00058 0.00094 0.00111
Sc1 0.00007 0.00079 -0.00078
Sc2 -0.00018 0.00016 -0.00115
Fe1 -0.00189 0.00069 0.00186
Fe2 0.00734 -0.00423 0.00539
Br1 0.00052 0.00110 0.00203
Br2 0.01034 0.00076 0.01021
Br3 0.00016 0.00020 -0.00022
Br4 0.00047 -0.00127 0.00094
Br5 -0.00013 -0.00036 0.00123
Br6 -0.00029 -0.00024 -0.00115
Br7 -0.00046 -0.00125 0.00155
Br8 -0.00180 0.00202 0.00000
Br9 -0.00017 -0.00047 -0.00032
Br10 0.00087 0.00062 0.00013
Br11 0.00046 -0.00058 -0.00165
Br12 0.00021 -0.00048 0.00027
Br13 0.00074 -0.00801 0.00219
Br14 -0.00907 0.00765 -0.03288
Br15 0.00037 -0.00027 0.00080
Br16 -0.00073 -0.00050 -0.00051
Br17 -0.00016 -0.00038 -0.00001
Br18 -0.00080 0.00003 -0.00032
Br19 -0.00020 0.00006 0.00064
Br20 -0.00374 -0.00020 0.00134
Br21 0.00040 -0.00044 0.00001
Br22 -0.00021 0.00106 -0.00078
Br23 -0.00024 0.00090 0.00000
Br24 -0.00109 0.00016 0.00202
Tl1 -0.00025 0.00000 0.00008
Tl2 -0.00097 -0.00117 0.00094
Tl3 0.00006 -0.00066 0.00064
Tl4 0.00054 0.00060 -0.00057
Tl5 0.00042 0.00037 -0.00076
Tl6 -0.00021 0.00000 0.00050
Tl7 -0.00014 0.00036 -0.00129
Tl8 0.00161 0.00287 0.00353
Tl9 0.00030 -0.00046 -0.00126
Tl10 -0.00098 -0.00316 0.00295
Tl11 0.00002 0.00097 0.00035
Tl12 0.00025 -0.00003 0.00022
Tl13 -0.00175 0.00075 0.00205
Tl14 0.00001 0.00037 -0.00087
Tl15 0.00014 0.00006 -0.00072
Tl16 -0.00019 0.00092 0.00074

Br14 moved by 0.00000 -0.01500 0.00000; energy -267913.844833
Cl1 -0.00094 0.00001 0.00020
Cl2 -0.00036 0.00025 0.00053
Cl3 0.00095 -0.00168 -0.00082
Cl4 0.00040 0.00162 -0.00031
Sc1 0.00048 0.00329 -0.00120
Sc2 -0.00072 -0.00142 0.00157
Fe1 -0.00192 0.00155 0.00205
Fe2 0.01757 -0.01864 0.00056
Br1 0.00018 0.00083 -0.00104
Br2 0.00010 0.00391 0.00173
Br3 0.00130 -0.00172 -0.00077
Br4 0.00057 -0.00168 0.00105
Br5 -0.00003 -0.00132 0.00165
Br6 -0.00015 -0.00070 -0.00113
Br7 -0.00040 0.00011 0.00024
Br8 0.00221 -0.00512 -0.00304
Br9 -0.00051 -0.00203 0.00010
Br10 0.00072 0.00042 0.00000
Br11 0.00046 -0.00118 -0.00182
Br12 0.00025 -0.00023 -0.00015
Br13 0.00139 -0.01269 0.00824
Br14 -0.01803 0.04613 -0.00788
Br15 0.00045 -0.00059 0.00055
Br16 -0.00023 -0.00164 0.00052
Br17 -0.00020 -0.00089 -0.00025
Br18 0.00005 -0.00028 0.00110
Br19 0.00012 -0.00004 -0.00292
Br20 0.00154 0.00375 0.00121
Br21 0.00038 -0.00060 0.00061
Br22 0.00024 -0.00236 0.00044
Br23 -0.00041 0.00095 -0.00014
Br24 -0.00168 0.00064 0.00262
Tl1 -0.00031 -0.00140 0.00116
Tl2 0.00002 -0.00289 -0.00005
Tl3 0.00014 0.00018 0.00104
Tl4 0.00055 0.00100 -0.00084
Tl5 0.00030 0.00195 -0.00090
Tl6 -0.00017 0.00082 0.00067
Tl7 -0.00038 -0.00107 -0.00165
Tl8 -0.00475 -0.00783 -0.00371
Tl9 0.00008 -0.00022 -0.00037
Tl10 0.00005 -0.00333 0.00105
Tl11 0.00015 0.00163 -0.00053
Tl12 0.00000 0.00131 0.00111
Tl13 0.00044 -0.00162 0.00019
Tl14 0.00006 0.00007 -0.00038
Tl15 0.00015 0.00055 -0.00016
Tl16 -0.00010 0.00221 -0.00009

Br14 moved by 0.00000 0.01500 0.00000; energy -267913.844831
Cl1 -0.00004 0.00201 0.00061
Cl2 -0.00075 -0.00111 0.00046
Cl3 0.00015 0.00084 -0.00017
Cl4 0.00058 0.00038 -0.00050
Sc1 -0.00012 -0.00252 -0.00196
Sc2 0.00035 0.00219 0.00160
Fe1 -0.00205 -0.00097 0.00347
Fe2 -0.01252 0.01879 -0.00586
Br1 0.00000 -0.00130 -0.00172
Br2 0.00048 -0.00394 0.00120
Br3 -0.00056 0.00138 0.00059
Br4 -0.00016 0.00076 -0.00112
Br5 -0.00015 0.00086 0.00112
Br6 -0.00053 0.00071 -0.00189
Br7 -0.00036 -0.00045 -0.00006
Br8 -0.00257 0.00410 0.00305
Br9 0.00009 0.00115 0.00022
Br10 0.00089 0.00085 -0.00025
Br11 0.00035 0.00044 -0.00177
Br12 0.00017 -0.00070 -0.00017
Br13 -0.00235 0.01171 -0.00905
Br14 0.01742 -0.04558 0.00814
Br15 0.00060 -0.00009 0.00050
Br16 0.00035 0.00162 0.00090
Br17 0.00001 0.00042 0.00003
Br18 -0.00166 0.00154 -0.00085
Br19 -0.00023 0.00001 0.00148
Br20 -0.00242 -0.00456 0.00242
Br21 0.00012 0.00089 -0.00076
Br22 -0.00045 0.00203 -0.00032
Br23 -0.00009 -0.00068 0.00030
Br24 0.00192 -0.00099 -0.00278
Tl1 -0.00047 0.00203 0.00051
Tl2 0.00043 0.00246 -0.00126
Tl3 0.00008 -0.00093 0.00004
Tl4 0.00022 -0.00083 0.00024
Tl5 0.00048 -0.00134 -0.00077
Tl6 -0.00029 -0.00127 0.00069
Tl7 0.00016 0.00030 0.00057
Tl8 0.00374 0.00764 0.00406
Tl9 0.00034 0.00076 0.00033
Tl10 -0.00020 0.00371 -0.00209
Tl11 -0.00056 -0.00111 0.00059
Tl12 0.00020 -0.00109 -0.00022
Tl13 -0.00072 0.00132 0.00010
Tl14 -0.00011 0.00084 0.00054
Tl15 0.00007 -0.00092 -0.00010
Tl16 0.00015 -0.00133 -0.00006

Br16 moved by -0.01500 0.00000 0.00003; energy -267913.844848
Cl1 0.00082 0.00028 -0.00035
Cl2 -0.00050 -0.00030 0.00030
Cl3 -0.00276 0.00232 0.00144
Cl4 0.00040 0.00110 -0.00054
Sc1 -0.01352 0.01374 0.01083
Sc2 -0.00019 0.00046 0.00218
Fe1 -0.00210 0.00040 0.00235
Fe2 0.00167 -0.00008 -0.00285
Br1 -0.00020 -0.00102 -0.00219
Br2 0.00108 0.00065 0.00132
Br3 0.00109 -0.00089 0.00226
Br4 0.00042 -0.00065 0.00024
Br5 -0.00254 0.00584 -0.00047
Br6 -0.00034 0.00003 -0.00130
Br7 -0.00039 -0.00007 -0.00001
Br8 -0.00020 -0.00027 0.00015
Br9 -0.01991 -0.00166 0.00228
Br10 0.00089 0.00058 -0.00009
Br11 0.00045 -0.00034 -0.00148
Br12 0.00026 -0.00043 -0.00023
Br13 -0.00048 -0.00013 -0.00051
Br14 -0.00018 -0.00053 0.00091
Br15 0.00056 -0.00043 0.00075
Br16 0.04372 -0.01795 -0.00894
Br17 -0.00005 -0.00042 0.00003
Br18 -0.00084 0.00080 0.00014
Br19 -0.00014 -0.00004 -0.00072
Br20 0.00002 -0.00044 0.00168
Br21 0.00026 0.00034 0.00010
Br22 -0.00002 -0.00154 -0.00039
Br23 -0.00073 -0.00033 -0.00181
Br24 0.00044 0.00020 0.00025
Tl1 -0.00051 0.00028 0.00083
Tl2 0.00037 -0.00082 -0.00046
Tl3 0.00037 0.00019 -0.00005
Tl4 -0.00004 0.00165 -0.00249
Tl5 0.00016 -0.00010 -0.00020
Tl6 -0.00037 -0.00031 0.00028
Tl7 -0.00008 -0.00063 -0.00044
Tl8 -0.00031 0.00025 0.00011
Tl9 0.00013 0.00048 -0.00005
Tl10 -0.00618 -0.00276 -0.00251
Tl11 0.00004 -0.00017 0.00013
Tl12 0.00037 -0.00002 0.00046
Tl13 -0.00093 0.00273 -0.00106
Tl14 0.00008 0.00034 0.00052
Tl15 0.00009 -0.00021 -0.00023
Tl16 -0.00019 -0.00010 -0.00014

Br16 moved by 0.01500 0.00000 -0.00003; energy -267913.844852
Cl1 -0.00180 0.00171 0.00115
Cl2 -0.00060 -0.00055 0.00070
Cl3 0.00387 -0.00320 -0.00245
Cl4 0.00058 0.00091 -0.00027
Sc1 0.01362 -0.01231 -0.01340
Sc2 -0.00018 0.00034 0.00099
Fe1 -0.00187 0.00019 0.00316
Fe2 0.00230 0.00067 -0.00265
Br1 0.00037 0.00055 -0.00060
Br2 -0.00042 -0.00065 0.00171
Br3 -0.00031 0.00053 -0.00248
Br4 0.00001 -0.00027 -0.00031
Br5 0.00241 -0.00628 0.00324
Br6 -0.00033 -0.00003 -0.00172
Br7 -0.00037 -0.00029 0.00020
Br8 -0.00022 -0.00066 -0.00009
Br9 0.01943 0.00080 -0.00171
Br10 0.00070 0.00069 -0.00014
Br11 0.00036 -0.00041 -0.00212
Br12 0.00016 -0.00050 -0.00009
Br13 -0.00057 -0.00055 -0.00054
Br14 0.00037 0.00005 -0.00068
Br15 0.00050 -0.00025 0.00030
Br16 -0.04320 0.01741 0.00968
Br17 -0.00013 -0.00007 -0.00025
Br18 -0.00077 0.00046 0.00011
Br19 0.00002 0.00001 -0.00070
Br20 -0.00083 -0.00030 0.00191
Br21 0.00023 -0.00005 -0.00025
Br22 -0.00019 0.00122 0.00052
Br23 0.00023 0.00063 0.00196
Br24 -0.00023 -0.00053 -0.00037
Tl1 -0.00027 0.00034 0.00084
Tl2 0.00009 0.00037 -0.00091
Tl3 -0.00015 -0.00094 0.00113
Tl4 0.00084 -0.00148 0.00189
Tl5 0.00067 0.00077 -0.00148
Tl6 -0.00009 -0.00013 0.00108
Tl7 -0.00014 -0.00012 -0.00064
Tl8 -0.00046 -0.00007 0.00050
Tl9 0.00029 0.00004 -0.00001
Tl10 0.00574 0.00276 0.00148
Tl11 -0.00046 0.00070 -0.00008
Tl12 -0.00017 0.00025 0.00044
Tl13 0.00072 -0.00312 0.00135
Tl14 -0.00012 0.00055 -0.00037
Tl15 0.00014 -0.00015 -0.00003
Tl16 0.00024 0.00100 -0.00001

Br16 moved by 0.00014 0.00000 -0.01500; energy -267913.844793
Cl1 -0.00267 -0.00342 -0.00155
Cl2 -0.00040 -0.00028 0.00002
Cl3 0.00471 -0.00481 -0.00397
Cl4 0.00039 0.00101 -0.00079
Sc1 0.00875 -0.01062 -0.02072
Sc2 -0.00015 0.00062 0.00266
Fe1 -0.00186 -0.00006 0.00429
Fe2 0.00224 0.00037 -0.00374
Br1 -0.00014 -0.00104 -0.00224
Br2 0.00110 0.00074 0.00149
Br3 0.00202 0.00003 -0.00958
Br4 -0.00008 -0.00007 -0.00059
Br5 -0.00079 0.00130 0.00414
Br6 -0.00045 0.00021 -0.00255
Br7 -0.00038 -0.00024 -0.00043
Br8 -0.00021 -0.00050 0.00038
Br9 0.00331 0.00002 0.00073
Br10 0.00235 0.00063 -0.00309
Br11 0.00072 0.00016 -0.00172
Br12 0.00019 -0.00046 -0.00035
Br13 -0.00066 -0.00046 -0.00026
Br14 -0.00066 -0.00043 0.00133
Br15 0.00082 -0.00067 -0.00085
Br16 -0.00919 0.00862 0.05013
Br17 -0.00147 0.00199 -0.00147
Br18 -0.00080 0.00057 0.00036
Br19 -0.00007 -0.00010 -0.00081
Br20 -0.00052 -0.00100 0.00291
Br21 0.00028 -0.00028 -0.00043
Br22 -0.00036 0.00026 0.00064
Br23 -0.00059 0.00020 -0.00260
Br24 0.00000 -0.00102 -0.00142
Tl1 -0.00044 0.00092 0.00085
Tl2 0.00040 -0.00106 -0.00041
Tl3 0.00026 -0.00048 0.00256
Tl4 -0.00131 0.00182 -0.00617
Tl5 0.00071 0.00004 -0.00298
Tl6 -0.00012 0.00021 0.00266
Tl7 -0.00010 -0.00035 -0.00022
Tl8 -0.00040 0.00021 0.00000
Tl9 0.00000 -0.00012 0.00183
Tl10 -0.00094 0.00041 -0.00274
Tl11 -0.00037 0.00124 0.00035
Tl12 0.00012 -0.00031 -0.00008
Tl13 -0.00323 0.00470 -0.00691
Tl14 -0.00013 0.00083 0.00147
Tl15 0.00005 -0.00041 0.00055
Tl16 0.00000 0.00114 -0.00068

Br16 moved by -0.00014 0.00000 0.01500; energy -267913.844812
Cl1 0.00169 0.00547 0.00236
Cl2 -0.00071 -0.00058 0.00098
Cl3 -0.00361 0.00396 0.00299
Cl4 0.00059 0.00099 -0.00002
Sc1 -0.00910 0.01237 0.01814
Sc2 -0.00022 0.00017 0.00050
Fe1 -0.00211 0.00064 0.00122
Fe2 0.00173 0.00021 -0.00177
Br1 0.00032 0.00058 -0.00053
Br2 -0.00042 -0.00073 0.00152
Br3 -0.00135 -0.00036 0.00965
Br4 0.00050 -0.00085 0.00053
Br5 0.00064 -0.00182 -0.00134
Br6 -0.00023 -0.00021 -0.00048
Br7 -0.00038 -0.00011 0.00061
Br8 -0.00020 -0.00042 -0.00031
Br9 -0.00372 -0.00097 -0.00047
Br10 -0.00071 0.00064 0.00280
Br11 0.00009 -0.00090 -0.00185
Br12 0.00023 -0.00047 0.00003
Br13 -0.00039 -0.00022 -0.00079
Br14 0.00085 -0.00005 -0.00110
Br15 0.00022 -0.00001 0.00189
Br16 0.01002 -0.00948 -0.04928
Br17 0.00125 -0.00242 0.00123
Br18 -0.00081 0.00070 -0.00011
Br19 -0.00005 0.00008 -0.00060
Br20 -0.00029 0.00027 0.00068
Br21 0.00021 0.00057 0.00027
Br22 0.00015 -0.00061 -0.00053
Br23 0.00009 0.00009 0.00274
Br24 0.00020 0.00066 0.00128
Tl1 -0.00034 -0.00029 0.00081
Tl2 0.00006 0.00061 -0.00095
Tl3 -0.00004 -0.00027 -0.00145
Tl4 0.00199 -0.00149 0.00515
Tl5 0.00007 0.00061 0.00129
Tl6 -0.00034 -0.00068 -0.00128
Tl7 -0.00011 -0.00040 -0.00086
Tl8 -0.00037 -0.00004 0.00060
Tl9 0.00041 0.00066 -0.00188
Tl10 0.00070 -0.00022 0.00181
Tl11 -0.00005 -0.00071 -0.00028
Tl12 0.00008 0.00054 0.00095
Tl13 0.00319 -0.00537 0.00744
Tl14 0.00007 0.00008 -0.00132
Tl15 0.00016 0.00004 -0.00082
Tl16 0.00005 -0.00023 0.00054

Br16 moved by 0.00000 -0.01500 0.00000; energy -267913.844807
Cl1 -0.00254 -0.00291 -0.00297
Cl2 -0.00048 -0.00076 0.00057
Cl3 0.00472 -0.00473 -0.00400
Cl4 0.00053 0.00073 -0.00052
Sc1 0.00862 -0.01950 -0.01342
Sc2 -0.00015 0.00205 0.00230
Fe1 -0.00179 -0.00082 0.00310
Fe2 0.00208 0.00286 -0.00394
Br1 -0.00030 -0.00178 -0.00263
Br2 -0.00035 -0.00078 0.00196
Br3 -0.00020 0.00295 -0.00184
Br4 0.00039 0.00087 -0.00060
Br5 0.00483 -0.01139 0.00461
Br6 -0.00026 0.00020 -0.00182
Br7 -0.00055 -0.00103 -0.00018
Br8 -0.00029 -0.00170 -0.00034
Br9 0.00188 0.00401 0.00056
Br10 0.00034 0.00111 0.00034
Br11 0.00037 -0.00006 -0.00113
Br12 0.00035 -0.00132 0.00004
Br13 -0.00082 -0.00163 -0.00026
Br14 0.00076 -0.00187 0.00061
Br15 0.00046 0.00031 0.00045
Br16 -0.01720 0.04907 0.00913
Br17 0.00019 -0.00028 -0.00004
Br18 -0.00046 -0.00040 0.00034
Br19 -0.00003 -0.00098 -0.00062
Br20 -0.00071 -0.00447 0.00263
Br21 0.00035 -0.00060 -0.00082
Br22 0.00011 -0.00265 -0.00011
Br23 0.00046 0.00118 0.00308
Br24 0.00024 0.00022 -0.00136
Tl1 -0.00049 0.00110 0.00136
Tl2 0.00010 0.00090 -0.00129
Tl3 0.00003 -0.00237 0.00157
Tl4 0.00186 -0.00330 0.00304
Tl5 -0.00147 -0.00273 -0.00183
Tl6 -0.00014 -0.00057 0.00183
Tl7 -0.00018 0.00056 -0.00060
Tl8 -0.00035 0.00185 0.00037
Tl9 0.00039 -0.00040 0.00028
Tl10 -0.00245 -0.00146 -0.00154
Tl11 -0.00031 0.00185 0.00081
Tl12 -0.00011 0.00175 -0.00060
Tl13 0.00242 -0.00606 0.00247
Tl14 -0.00002 -0.00030 0.00045
Tl15 0.00017 0.00045 0.00001
Tl16 0.00001 0.00287 0.00055

Br16 moved by 0.00000 0.01500 0.00000; energy -267913.844802
Cl1 0.00158 0.00497 0.00383
Cl2 -0.00063 -0.00009 0.00043
Cl3 -0.00362 0.00390 0.00300
Cl4 0.00045 0.00128 -0.00028
Sc1 -0.00906 0.02103 0.01127
Sc2 -0.00022 -0.00125 0.00087
Fe1 -0.00218 0.00142 0.00240
Fe2 0.00190 -0.00226 -0.00159
Br1 0.00047 0.00130 -0.00015
Br2 0.00102 0.00079 0.00106
Br3 0.00097 -0.00331 0.00159
Br4 0.00003 -0.00180 0.00054
Br5 -0.00519 0.01122 -0.00190
Br6 -0.00041 -0.00020 -0.00119
Br7 -0.00020 0.00067 0.00037
Br8 -0.00013 0.00076 0.00040
Br9 -0.00226 -0.00496 -0.00029
Br10 0.00125 0.00016 -0.00056
Br11 0.00044 -0.00071 -0.00246
Br12 0.00008 0.00038 -0.00037
Br13 -0.00023 0.00094 -0.00079
Br14 -0.00057 0.00139 -0.00038
Br15 0.00059 -0.00099 0.00060
Br16 0.01814 -0.04996 -0.00865
Br17 -0.00037 -0.00022 -0.00018
Br18 -0.00115 0.00167 -0.00010
Br19 -0.00008 0.00095 -0.00080
Br20 -0.00010 0.00358 0.00097
Br21 0.00015 0.00089 0.00067
Br22 -0.00032 0.00231 0.00023
Br23 -0.00095 -0.00088 -0.00289
Br24 -0.00004 -0.00055 0.00123
Tl1 -0.00029 -0.00048 0.00031
Tl2 0.00036 -0.00134 -0.00008
Tl3 0.00019 0.00162 -0.00048
Tl4 -0.00110 0.00347 -0.00376
Tl5 0.00240 0.00355 0.00014
Tl6 -0.00032 0.00014 -0.00047
Tl7 -0.00004 -0.00130 -0.00048
Tl8 -0.00043 -0.00167 0.00024
Tl9 0.00003 0.00091 -0.00033
Tl10 0.00211 0.00159 0.00057
Tl11 -0.00011 -0.00131 -0.00076
Tl12 0.00031 -0.00152 0.00151
Tl13 -0.00253 0.00553 -0.00201
Tl14 -0.00003 0.00118 -0.00030
Tl15 0.00005 -0.00080 -0.00028
Tl16 0.00004 -0.00197 -0.00071

Br21 moved by -0.01500 0.00000 0.00003; energy -267913.845078
Cl1 -0.00045 0.00209 0.00107
Cl2 -0.00081 -0.00061 0.00065
Cl3 -0.00151 -0.00107 -0.00151
Cl4 0.00101 0.00110 0.00014
Sc1 -0.00035 0.00023 -0.00158
Sc2 -0.00029 0.00116 0.00153
Fe1 -0.00212 -0.00041 0.00250
Fe2 0.00125 0.00027 -0.00279
Br1 0.00009 -0.00039 -0.00142
Br2 0.00028 0.00019 0.00102
Br3 0.00034 -0.00043 -0.00055
Br4 0.00023 -0.00030 -0.00006
Br5 -0.00017 -0.00053 0.00131
Br6 -0.00118 0.00048 -0.00204
Br7 -0.00167 -0.00152 -0.00118
Br8 -0.00027 -0.00011 -0.00008
Br9 -0.00025 -0.00053 0.00004
Br10 0.00133 0.00040 0.00046
Br11 -0.00010 0.00030 -0.00208
Br12 0.00025 -0.00062 -0.00015
Br13 -0.00243 0.00155 -0.00197
Br14 0.00010 -0.00011 -0.00004
Br15 0.00031 -0.00019 0.00071
Br16 0.00007 0.00009 0.00074
Br17 -0.00001 -0.00008 -0.00012
Br18 -0.00068 -0.00066 0.00095
Br19 -0.00054 -0.00072 -0.00105
Br20 -0.00039 -0.00052 0.00190
Br21 0.01278 0.00043 0.00562
Br22 0.00103 -0.00026 0.00104
Br23 -0.00025 0.00017 0.00010
Br24 0.00008 -0.00017 -0.00002
Tl1 -0.00042 0.00037 0.00079
Tl2 0.00021 -0.00019 -0.00074
Tl3 0.00002 -0.00046 0.00059
Tl4 0.00038 0.00001 -0.00034
Tl5 0.00049 0.00009 -0.00079
Tl6 0.00020 0.00070 0.00050
Tl7 -0.00013 -0.00133 -0.00072
Tl8 -0.00024 0.00028 0.00045
Tl9 0.00025 0.00023 -0.00010
Tl10 -0.00013 0.00012 -0.00041
Tl11 -0.00508 0.00015 0.00129
Tl12 0.00035 0.00012 0.00050
Tl13 -0.00017 -0.00017 0.00022
Tl14 -0.00007 0.00046 -0.00001
Tl15 -0.00140 -0.00009 -0.00401
Tl16 0.00007 0.00050 -0.00038

Br21 moved by 0.01500 0.00000 -0.00003; energy -267913.845082
Cl1 -0.00054 -0.00010 -0.00026
Cl2 -0.00028 -0.00026 0.00033
Cl3 0.00264 0.00011 0.00047
Cl4 -0.00004 0.00090 -0.00095
Sc1 0.00069 0.00059 -0.00157
Sc2 -0.00007 -0.00039 0.00161
Fe1 -0.00185 0.00101 0.00299
Fe2 0.00270 0.00031 -0.00271
Br1 0.00009 -0.00007 -0.00136
Br2 0.00039 -0.00019 0.00202
Br3 0.00041 0.00008 0.00038
Br4 0.00019 -0.00063 0.00000
Br5 0.00000 0.00008 0.00146
Br6 0.00052 -0.00052 -0.00093
Br7 0.00095 0.00123 0.00142
Br8 -0.00015 -0.00083 0.00014
Br9 -0.00018 -0.00041 0.00028
Br10 0.00027 0.00087 -0.00071
Br11 0.00090 -0.00103 -0.00152
Br12 0.00018 -0.00031 -0.00017
Br13 0.00140 -0.00214 0.00087
Br14 0.00008 -0.00036 0.00026
Br15 0.00076 -0.00048 0.00033
Br16 0.00005 -0.00012 0.00067
Br17 -0.00017 -0.00040 -0.00011
Br18 -0.00093 0.00193 -0.00071
Br19 0.00041 0.00068 -0.00037
Br20 -0.00041 -0.00022 0.00168
Br21 -0.01287 -0.00016 -0.00565
Br22 -0.00124 -0.00007 -0.00097
Br23 -0.00024 0.00012 0.00006
Br24 0.00013 -0.00017 -0.00010
Tl1 -0.00036 0.00025 0.00089
Tl2 0.00025 -0.00027 -0.00063
Tl3 0.00020 -0.00028 0.00049
Tl4 0.00039 0.00016 -0.00026
Tl5 0.00029 0.00053 -0.00088
Tl6 -0.00067 -0.00110 0.00085
Tl7 -0.00009 0.00055 -0.00038
Tl8 -0.00053 -0.00011 0.00017
Tl9 0.00017 0.00030 0.00004
Tl10 -0.00007 0.00011 -0.00048
Tl11 0.00525 0.00037 -0.00136
Tl12 -0.00015 0.00011 0.00040
Tl13 -0.00005 -0.00019 0.00004
Tl14 0.00002 0.00043 0.00016
Tl15 0.00161 -0.00028 0.00381
Tl16 -0.00003 0.00039 0.00027

Br21 moved by 0.00014 0.00000 -0.01500; energy -267913.844907
Cl1 -0.00011 -0.00183 -0.00061
Cl2 -0.00010 -0.00127 0.00021
Cl3 0.00023 -0.00405 -0.00097
Cl4 0.00045 0.00051 -0.00087
Sc1 0.00007 0.00369 -0.00239
Sc2 -0.00004 0.00177 0.00160
Fe1 -0.00187 -0.00075 0.00249
Fe2 0.00195 -0.00236 -0.00341
Br1 -0.00012 -0.00080 -0.00231
Br2 0.00040 -0.00040 0.00336
Br3 0.00031 0.00039 0.00173
Br4 0.00003 0.00004 -0.00089
Br5 -0.00051 -0.00339 0.00039
Br6 -0.00060 0.00072 -0.00095
Br7 -0.00102 -0.00112 0.00039
Br8 -0.00073 0.00284 -0.00115
Br9 -0.00061 -0.00112 0.00019
Br10 0.00076 0.00106 -0.00060
Br11 -0.00162 0.00245 -0.00437
Br12 0.00044 -0.00088 -0.00030
Br13 -0.00142 0.00327 -0.00130
Br14 -0.00031 0.00044 0.00002
Br15 0.00109 0.00067 0.00003
Br16 0.00023 -0.00076 0.00036
Br17 0.00018 -0.00002 -0.00004
Br18 -0.00033 0.00393 -0.00127
Br19 -0.00193 -0.00296 -0.00338
Br20 -0.00024 0.00043 0.00137
Br21 0.00574 -0.00217 0.03607
Br22 0.00088 -0.00025 -0.00072
Br23 -0.00023 0.00027 0.00056
Br24 0.00025 -0.00015 -0.00034
Tl1 -0.00068 0.00049 0.00203
Tl2 0.00025 -0.00063 -0.00215
Tl3 0.00016 -0.00012 -0.00082
Tl4 0.00010 -0.00003 0.00088
Tl5 0.00031 0.00110 0.00059
Tl6 0.00006 0.00476 -0.00170
Tl7 -0.00007 -0.00421 -0.00314
Tl8 -0.00048 -0.00053 0.00187
Tl9 0.00035 0.00028 -0.00033
Tl10 -0.00002 0.00003 0.00022
Tl11 0.00188 0.00031 -0.00284
Tl12 0.00072 0.00011 0.00350
Tl13 0.00010 -0.00032 -0.00049
Tl14 -0.00012 0.00033 0.00021
Tl15 -0.00176 -0.00001 -0.00861
Tl16 -0.00202 0.00029 -0.01210

Br21 moved by -0.00014 0.00000 0.01500; energy -267913.844906
Cl1 -0.00086 0.00380 0.00142
Cl2 -0.00098 0.00041 0.00076
Cl3 0.00084 0.00321 0.00000
Cl4 0.00052 0.00149 0.00004
Sc1 0.00030 -0.00289 -0.00083
Sc2 -0.00033 -0.00101 0.00162
Fe1 -0.00211 0.00137 0.00308
Fe2 0.00203 0.00294 -0.00215
Br1 0.00030 0.00035 -0.00047
Br2 0.00028 0.00039 -0.00033
Br3 0.00044 -0.00074 -0.00190
Br4 0.00039 -0.00098 0.00082
Br5 0.00033 0.00286 0.00239
Br6 -0.00007 -0.00071 -0.00209
Br7 0.00027 0.00077 -0.00022
Br8 0.00031 -0.00371 0.00122
Br9 0.00018 0.00018 0.00014
Br10 0.00083 0.00022 0.00033
Br11 0.00246 -0.00326 0.00081
Br12 -0.00001 -0.00004 -0.00004
Br13 0.00034 -0.00394 0.00027
Br14 0.00050 -0.00092 0.00021
Br15 -0.00002 -0.00133 0.00099
Br16 -0.00012 0.00073 0.00106
Br17 -0.00036 -0.00046 -0.00021
Br18 -0.00126 -0.00262 0.00151
Br19 0.00185 0.00299 0.00199
Br20 -0.00057 -0.00118 0.00222
Br21 -0.00545 0.00246 -0.03591
Br22 -0.00108 -0.00008 0.00088
Br23 -0.00026 0.00003 -0.00041
Br24 -0.00004 -0.00018 0.00022
Tl1 -0.00010 0.00012 -0.00035
Tl2 0.00021 0.00019 0.00078
Tl3 0.00006 -0.00064 0.00190
Tl4 0.00067 0.00021 -0.00147
Tl5 0.00047 -0.00047 -0.00228
Tl6 -0.00053 -0.00535 0.00306
Tl7 -0.00016 0.00358 0.00206
Tl8 -0.00029 0.00069 -0.00128
Tl9 0.00007 0.00025 0.00028
Tl10 -0.00018 0.00020 -0.00111
Tl11 -0.00225 0.00022 0.00284
Tl12 -0.00051 0.00012 -0.00258
Tl13 -0.00031 -0.00004 0.00075
Tl14 0.00007 0.00056 -0.00005
Tl15 0.00221 -0.00037 0.00900
Tl16 0.00196 0.00062 0.01103

Br21 moved by 0.00000 -0.01500 0.00000; energy -267913.844834
Cl1 -0.00009 -0.00131 -0.00201
Cl2 0.00153 -0.00241 -0.00156
Cl3 -0.00111 -0.00260 -0.00272
Cl4 -0.00102 -0.00005 -0.00227
Sc1 0.00064 0.00147 0.00091
Sc2 -0.00043 -0.00100 0.00411
Fe1 -0.00174 -0.00137 0.00081
Fe2 0.00147 0.00111 -0.00467
Br1 0.00004 -0.00086 -0.00196
Br2 0.00012 -0.00246 0.00358
Br3 0.00074 -0.00275 -0.00204
Br4 0.00025 -0.00084 0.00057
Br5 -0.00004 0.00060 0.00116
Br6 -0.00052 0.00011 -0.00085
Br7 -0.00098 -0.00054 -0.00098
Br8 -0.00030 0.00023 0.00028
Br9 -0.00071 -0.00124 -0.00039
Br10 0.00232 -0.00038 0.00174
Br11 -0.00003 0.00055 -0.00176
Br12 -0.00020 0.00039 -0.00090
Br13 0.00160 -0.00281 0.00184
Br14 0.00053 -0.00099 0.00070
Br15 -0.00188 -0.00323 0.00302
Br16 0.00025 -0.00075 0.00028
Br17 0.00024 0.00058 0.00065
Br18 -0.00116 -0.00235 0.00306
Br19 0.00041 0.00100 -0.00076
Br20 -0.00055 -0.00113 0.00222
Br21 0.00064 0.04545 -0.00262
Br22 -0.00012 0.00048 -0.00004
Br23 -0.00027 -0.00127 -0.00005
Br24 0.00004 -0.00099 -0.00002
Tl1 -0.00044 0.00077 0.00133
Tl2 0.00021 0.00114 -0.00087
Tl3 0.00012 0.00081 0.00084
Tl4 0.00044 0.00042 -0.00092
Tl5 0.00027 -0.00013 -0.00034
Tl6 -0.00061 -0.01344 0.00394
Tl7 -0.00018 -0.01097 -0.00321
Tl8 -0.00023 -0.00034 -0.00043
Tl9 0.00022 0.00240 0.00005
Tl10 -0.00011 0.00124 -0.00053
Tl11 0.00016 -0.00240 -0.00003
Tl12 0.00007 -0.00105 0.00043
Tl13 -0.00009 0.00156 0.00022
Tl14 0.00010 0.00271 -0.00005
Tl15 0.00037 -0.00182 0.00040
Tl16 0.00004 -0.00151 -0.00018

Br21 moved by 0.00000 0.01500 0.00000; energy -267913.844839
Cl1 -0.00087 0.00327 0.00275
Cl2 -0.00268 0.00157 0.00260
Cl3 0.00215 0.00173 0.00168
Cl4 0.00203 0.00206 0.00150
Sc1 -0.00027 -0.00072 -0.00406
Sc2 0.00007 0.00186 -0.00097
Fe1 -0.00223 0.00190 0.00469
Fe2 0.00251 -0.00048 -0.00083
Br1 0.00014 0.00038 -0.00080
Br2 0.00055 0.00248 -0.00060
Br3 0.00002 0.00238 0.00181
Br4 0.00017 -0.00007 -0.00063
Br5 -0.00013 -0.00103 0.00162
Br6 -0.00015 -0.00009 -0.00217
Br7 0.00024 0.00017 0.00118
Br8 -0.00012 -0.00119 -0.00021
Br9 0.00029 0.00031 0.00071
Br10 -0.00069 0.00165 -0.00196
Br11 0.00083 -0.00127 -0.00184
Br12 0.00063 -0.00134 0.00059
Br13 -0.00272 0.00215 -0.00295
Br14 -0.00034 0.00050 -0.00048
Br15 0.00287 0.00251 -0.00193
Br16 -0.00014 0.00073 0.00113
Br17 -0.00042 -0.00105 -0.00086
Br18 -0.00041 0.00368 -0.00290
Br19 -0.00054 -0.00106 -0.00066
Br20 -0.00026 0.00038 0.00136
Br21 0.00006 -0.04511 0.00201
Br22 -0.00009 -0.00082 0.00018
Br23 -0.00022 0.00156 0.00019
Br24 0.00016 0.00066 -0.00009
Tl1 -0.00033 -0.00013 0.00032
Tl2 0.00024 -0.00157 -0.00048
Tl3 0.00010 -0.00158 0.00026
Tl4 0.00033 -0.00026 0.00029
Tl5 0.00051 0.00073 -0.00133
Tl6 0.00009 0.01214 -0.00225
Tl7 -0.00009 0.01100 0.00241
Tl8 -0.00054 0.00053 0.00104
Tl9 0.00020 -0.00188 -0.00011
Tl10 -0.00009 -0.00101 -0.00036
Tl11 -0.00060 0.00293 0.00008
Tl12 0.00013 0.00128 0.00044
Tl13 -0.00014 -0.00192 0.00005
Tl14 -0.00014 -0.00181 0.00019
Tl15 -0.00014 0.00146 -0.00066
Tl16 0.00002 0.00241 0.00002

Br22 moved by -0.01500 0.00000 0.00003; energy -267913.845105
Cl1 -0.00133 -0.00054 0.00097
Cl2 -0.00052 -0.00074 0.00080
Cl3 0.00002 -0.00101 -0.00059
Cl4 0.00058 0.00086 -0.00024
Sc1 0.00056 0.00076 -0.00090
Sc2 -0.00104 0.00119 0.00126
Fe1 -0.00275 -0.00031 0.00252
Fe2 0.00219 0.00004 -0.00207
Br1 0.00014 -0.00027 -0.00173
Br2 0.00024 0.00010 0.00166
Br3 0.00030 -0.00029 0.00006
Br4 0.00025 -0.00045 -0.00036
Br5 -0.00095 0.00020 0.00108
Br6 -0.00033 -0.00002 -0.00124
Br7 -0.00033 -0.00017 0.00037
Br8 -0.00079 -0.00080 -0.00031
Br9 -0.00017 -0.00078 0.00028
Br10 0.00087 0.00073 0.00002
Br11 0.00076 -0.00020 -0.00180
Br12 0.00013 -0.00234 0.00127
Br13 -0.00157 0.00032 -0.00064
Br14 0.00015 0.00010 0.00022
Br15 0.00054 -0.00012 0.00077
Br16 0.00015 0.00020 0.00045
Br17 -0.00014 0.00156 0.00109
Br18 -0.00181 0.00213 0.00069
Br19 0.00027 -0.00015 -0.00080
Br20 -0.00034 -0.00049 0.00154
Br21 0.00139 0.00013 0.00094
Br22 0.00956 -0.00003 -0.00576
Br23 -0.00027 0.00021 0.00022
Br24 0.00014 -0.00017 -0.00004
Tl1 -0.00032 0.00064 0.00107
Tl2 0.00017 -0.00041 -0.00108
Tl3 0.00005 -0.00026 0.00020
Tl4 0.00044 -0.00022 -0.00012
Tl5 -0.00024 0.00041 -0.00046
Tl6 -0.00013 -0.00006 0.00013
Tl7 0.00004 -0.00049 -0.00116
Tl8 -0.00108 -0.00002 0.00067
Tl9 0.00025 0.00027 -0.00021
Tl10 -0.00018 0.00008 -0.00027
Tl11 -0.00053 0.00038 -0.00130
Tl12 -0.00331 0.00001 0.00330
Tl13 -0.00005 -0.00022 0.00017
Tl14 -0.00002 0.00043 0.00006
Tl15 0.00024 -0.00020 -0.00069
Tl16 -0.00122 0.00003 -0.00003

Br22 moved by 0.01500 0.00000 -0.00003; energy -267913.845103
Cl1 0.00035 0.00251 -0.00015
Cl2 -0.00058 -0.00011 0.00020
Cl3 0.00108 0.00012 -0.00039
Cl4 0.00040 0.00114 -0.00056
Sc1 -0.00020 0.00007 -0.00226
Sc2 0.00068 -0.00040 0.00189
Fe1 -0.00122 0.00090 0.00299
Fe2 0.00178 0.00052 -0.00344
Br1 0.00004 -0.00020 -0.00103
Br2 0.00044 -0.00009 0.00135
Br3 0.00045 -0.00007 -0.00025
Br4 0.00016 -0.00047 0.00030
Br5 0.00079 -0.00072 0.00169
Br6 -0.00035 0.00004 -0.00179
Br7 -0.00042 -0.00020 -0.00019
Br8 0.00039 -0.00009 0.00037
Br9 -0.00027 -0.00015 0.00003
Br10 0.00075 0.00053 -0.00026
Br11 0.00004 -0.00055 -0.00178
Br12 0.00029 0.00142 -0.00160
Br13 0.00052 -0.00095 -0.00039
Br14 0.00003 -0.00059 0.00000
Br15 0.00050 -0.00056 0.00029
Br16 -0.00002 -0.00022 0.00096
Br17 -0.00006 -0.00205 -0.00132
Br18 0.00021 -0.00082 -0.00043
Br19 -0.00040 0.00013 -0.00061
Br20 -0.00046 -0.00027 0.00204
Br21 -0.00088 0.00016 -0.00104
Br22 -0.00960 -0.00033 0.00596
Br23 -0.00023 0.00009 -0.00006
Br24 0.00007 -0.00017 -0.00008
Tl1 -0.00046 -0.00002 0.00060
Tl2 0.00029 -0.00004 -0.00029
Tl3 0.00016 -0.00049 0.00089
Tl4 0.00033 0.00040 -0.00048
Tl5 0.00103 0.00023 -0.00120
Tl6 -0.00033 -0.00038 0.00123
Tl7 -0.00026 -0.00027 0.00007
Tl8 0.00032 0.00020 -0.00005
Tl9 0.00017 0.00026 0.00015
Tl10 -0.00002 0.00015 -0.00063
Tl11 0.00010 0.00015 0.00134
Tl12 0.00363 0.00022 -0.00260
Tl13 -0.00017 -0.00015 0.00010
Tl14 -0.00003 0.00046 0.00009
Tl15 -0.00002 -0.00016 0.00042
Tl16 0.00095 0.00086 -0.00008

Br22 moved by 0.00014 0.00000 -0.01500; energy -267913.844985
Cl1 0.00095 0.00365 0.00055
Cl2 -0.00044 -0.00005 -0.00025
Cl3 -0.00054 0.00163 -0.00031
Cl4 0.00037 0.00100 -0.00109
Sc1 -0.00024 -0.00158 -0.00425
Sc2 0.00071 -0.00042 0.00461
Fe1 -0.00127 0.00066 0.00579
Fe2 0.00171 0.00177 -0.00540
Br1 0.00017 -0.00003 -0.00193
Br2 0.00038 -0.00048 0.00149
Br3 0.00045 0.00027 -0.00008
Br4 0.00023 -0.00036 -0.00071
Br5 0.00013 -0.00064 0.00263
Br6 -0.00071 0.00237 -0.00501
Br7 -0.00057 -0.00244 -0.00297
Br8 -0.00002 -0.00013 0.00134
Br9 0.00051 -0.00081 0.00098
Br10 0.00082 0.00069 -0.00063
Br11 0.00087 -0.00182 -0.00320
Br12 0.00024 0.00216 -0.00263
Br13 -0.00162 -0.00262 -0.00097
Br14 0.00090 0.00013 0.00095
Br15 0.00053 -0.00042 0.00003
Br16 -0.00039 -0.00018 0.00129
Br17 -0.00029 -0.00297 -0.00222
Br18 0.00053 -0.00178 0.00022
Br19 0.00025 0.00130 -0.00206
Br20 -0.00090 -0.00028 0.00247
Br21 0.00123 0.00004 -0.00090
Br22 -0.00616 0.00030 0.02524
Br23 -0.00021 0.00011 -0.00021
Br24 0.00012 -0.00009 -0.00029
Tl1 -0.00035 -0.00037 0.00076
Tl2 0.00023 0.00055 -0.00037
Tl3 0.00009 -0.00113 0.00082
Tl4 0.00040 0.00062 -0.00028
Tl5 0.00015 -0.00136 -0.00319
Tl6 -0.00022 -0.00113 0.00189
Tl7 -0.00018 0.00043 0.00074
Tl8 -0.00079 0.00138 -0.00227
Tl9 0.00016 0.00021 0.00031
Tl10 -0.00006 0.00010 -0.00047
Tl11 -0.00238 0.00056 -0.00695
Tl12 0.00413 0.00037 -0.00311
Tl13 -0.00003 -0.00014 -0.00023
Tl14 0.00000 0.00034 0.00037
Tl15 -0.00023 -0.00007 0.00222
Tl16 0.00134 0.00068 -0.00270

Br22 moved by -0.00014 0.00000 0.01500; energy -267913.844985
Cl1 -0.00195 -0.00167 0.00026
Cl2 -0.00067 -0.00079 0.00125
Cl3 0.00166 -0.00250 -0.00070
Cl4 0.00061 0.00101 0.00029
Sc1 0.00060 0.00237 0.00112
Sc2 -0.00107 0.00117 -0.00148
Fe1 -0.00270 -0.00003 -0.00032
Fe2 0.00226 -0.00117 -0.00009
Br1 0.00000 -0.00043 -0.00081
Br2 0.00030 0.00048 0.00152
Br3 0.00030 -0.00062 -0.00012
Br4 0.00018 -0.00058 0.00069
Br5 -0.00031 0.00018 0.00014
Br6 0.00004 -0.00239 0.00203
Br7 -0.00018 0.00212 0.00319
Br8 -0.00041 -0.00081 -0.00127
Br9 -0.00095 -0.00011 -0.00067
Br10 0.00078 0.00057 0.00038
Br11 -0.00006 0.00105 -0.00040
Br12 0.00018 -0.00306 0.00229
Br13 0.00059 0.00194 -0.00008
Br14 -0.00072 -0.00062 -0.00074
Br15 0.00052 -0.00027 0.00101
Br16 0.00052 0.00016 0.00012
Br17 0.00011 0.00247 0.00198
Br18 -0.00216 0.00307 0.00002
Br19 -0.00036 -0.00129 0.00063
Br20 0.00011 -0.00048 0.00111
Br21 -0.00076 0.00026 0.00071
Br22 0.00563 -0.00064 -0.02551
Br23 -0.00029 0.00018 0.00036
Br24 0.00008 -0.00025 0.00018
Tl1 -0.00043 0.00099 0.00090
Tl2 0.00023 -0.00100 -0.00098
Tl3 0.00012 0.00039 0.00028
Tl4 0.00037 -0.00045 -0.00036
Tl5 0.00065 0.00192 0.00152
Tl6 -0.00024 0.00069 -0.00051
Tl7 -0.00003 -0.00119 -0.00180
Tl8 0.00004 -0.00114 0.00288
Tl9 0.00025 0.00032 -0.00036
Tl10 -0.00015 0.00013 -0.00043
Tl11 0.00203 -0.00007 0.00774
Tl12 -0.00363 -0.00013 0.00366
Tl13 -0.00019 -0.00023 0.00051
Tl14 -0.00005 0.00056 -0.00023
Tl15 0.00045 -0.00029 -0.00249
Tl16 -0.00132 0.00023 0.00260

Br22 moved by 0.00000 -0.01500 0.00000; energy -267913.844926
Cl1 -0.00214 -0.00084 0.00219
Cl2 -0.00083 -0.00074 0.00083
Cl3 0.00081 -0.00045 0.00071
Cl4 0.00052 0.00071 -0.00010
Sc1 0.00055 0.00128 -0.00284
Sc2 0.00009 -0.00022 0.00004
Fe1 -0.00233 -0.00046 0.00416
Fe2 0.00170 0.00099 -0.00215
Br1 -0.00068 -0.00140 0.00087
Br2 -0.00004 -0.00096 0.00070
Br3 0.00077 -0.00112 0.00083
Br4 0.00102 -0.00157 -0.00264
Br5 0.00053 -0.00026 0.00140
Br6 -0.00053 0.00057 -0.00200
Br7 -0.00023 0.00051 0.00067
Br8 -0.00080 -0.00061 -0.00008
Br9 0.00082 -0.00283 0.00162
Br10 0.00085 0.00041 -0.00038
Br11 0.00081 0.00003 -0.00273
Br12 0.00008 0.00019 -0.00039
Br13 -0.00129 -0.00108 -0.00202
Br14 -0.00095 -0.00243 -0.00111
Br15 0.00076 -0.00058 0.00022
Br16 -0.00134 -0.00250 0.00114
Br17 -0.00001 0.00059 0.00022
Br18 0.00093 -0.00143 -0.00126
Br19 -0.00042 0.00036 0.00013
Br20 0.00080 -0.00250 0.00133
Br21 0.00016 0.00079 -0.00018
Br22 0.00009 0.03353 0.00067
Br23 -0.00025 -0.00068 0.00006
Br24 0.00011 -0.00127 -0.00014
Tl1 -0.00059 0.00105 -0.00022
Tl2 0.00018 0.00055 0.00008
Tl3 0.00012 0.00025 -0.00027
Tl4 0.00061 0.00073 0.00093
Tl5 -0.00153 -0.00922 -0.00360
Tl6 -0.00026 -0.00068 0.00015
Tl7 -0.00003 -0.00077 0.00012
Tl8 0.00167 -0.00681 0.00287
Tl9 0.00024 0.00110 0.00000
Tl10 -0.00007 0.00253 -0.00036
Tl11 -0.00011 -0.00172 0.00018
Tl12 0.00009 -0.00224 0.00043
Tl13 -0.00005 0.00175 0.00005
Tl14 0.00000 0.00186 0.00007
Tl15 0.00015 -0.00129 -0.00017
Tl16 0.00002 -0.00310 -0.00005

Br22 moved by 0.00000 0.01500 0.00000; energy -267913.844921
Cl1 0.00113 0.00282 -0.00134
Cl2 -0.00027 -0.00013 0.00016
Cl3 0.00030 -0.00038 -0.00168
Cl4 0.00046 0.00128 -0.00071
Sc1 -0.00018 -0.00055 -0.00034
Sc2 -0.00045 0.00106 0.00315
Fe1 -0.00164 0.00100 0.00139
Fe2 0.00227 -0.00035 -0.00338
Br1 0.00087 0.00093 -0.00369
Br2 0.00072 0.00095 0.00232
Br3 -0.00001 0.00077 -0.00101
Br4 -0.00059 0.00064 0.00252
Br5 -0.00070 -0.00019 0.00136
Br6 -0.00015 -0.00054 -0.00104
Br7 -0.00053 -0.00089 -0.00050
Br8 0.00039 -0.00032 0.00014
Br9 -0.00122 0.00189 -0.00127
Br10 0.00076 0.00087 0.00013
Br11 0.00000 -0.00077 -0.00087
Br12 0.00034 -0.00115 0.00008
Br13 0.00026 0.00039 0.00100
Br14 0.00116 0.00196 0.00136
Br15 0.00029 -0.00009 0.00082
Br16 0.00142 0.00246 0.00029
Br17 -0.00018 -0.00104 -0.00044
Br18 -0.00258 0.00273 0.00155
Br19 0.00031 -0.00041 -0.00155
Br20 -0.00163 0.00176 0.00227
Br21 0.00035 -0.00050 0.00000
Br22 -0.00022 -0.03377 -0.00027
Br23 -0.00025 0.00097 0.00009
Br24 0.00010 0.00093 0.00002
Tl1 -0.00019 -0.00042 0.00190
Tl2 0.00027 -0.00099 -0.00145
Tl3 0.00010 -0.00101 0.00135
Tl4 0.00017 -0.00056 -0.00152
Tl5 0.00226 0.00908 0.00173
Tl6 -0.00020 0.00022 0.00121
Tl7 -0.00018 0.00004 -0.00120
Tl8 -0.00249 0.00763 -0.00246
Tl9 0.00018 -0.00058 -0.00006
Tl10 -0.00013 -0.00230 -0.00052
Tl11 -0.00032 0.00225 -0.00009
Tl12 0.00011 0.00246 0.00044
Tl13 -0.00017 -0.00211 0.00020
Tl14 -0.00005 -0.00097 0.00009
Tl15 0.00007 0.00093 -0.00008
Tl16 0.00003 0.00401 -0.00007

Tl1 moved by -0.01500 0.00000 0.00003; energy -267913.845044
Cl1 -0.00052 0.00105 0.00038
Cl2 0.00055 -0.00020 0.00146
Cl3 0.00057 -0.00040 -0.00053
Cl4 0.00067 -0.00021 0.00323
Sc1 0.00025 0.00044 -0.00154
Sc2 -0.01209 0.00019 -0.00007
Fe1 -0.00201 0.00021 0.00277
Fe2 0.00244 0.00166 -0.00165
Br1 -0.00401 0.00092 -0.00003
Br2 0.00028 -0.00022 0.00142
Br3 0.00039 -0.00014 -0.00018
Br4 0.00022 -0.00045 0.00006
Br5 -0.00010 -0.00021 0.00149
Br6 -0.00039 0.00010 -0.00151
Br7 0.00012 -0.00047 -0.00010
Br8 -0.00051 -0.00188 0.00067
Br9 -0.00020 -0.00062 0.00002
Br10 0.00083 0.00061 -0.00012
Br11 0.00049 -0.00036 -0.00184
Br12 -0.00114 -0.00368 -0.00187
Br13 -0.00040 -0.00040 -0.00091
Br14 0.00025 -0.00016 -0.00003
Br15 0.00045 -0.00020 0.00050
Br16 -0.00007 -0.00012 0.00066
Br17 -0.00011 -0.00015 -0.00014
Br18 -0.00107 0.00061 0.00013
Br19 -0.00027 0.00188 -0.00040
Br20 -0.00087 -0.00152 0.00057
Br21 0.00022 0.00009 -0.00036
Br22 -0.00004 -0.00036 0.00010
Br23 -0.00014 0.00027 0.00000
Br24 -0.00053 0.00173 -0.00031
Tl1 0.01808 0.00069 -0.00180
Tl2 -0.00026 -0.00012 -0.00020
Tl3 0.00011 -0.00045 0.00064
Tl4 0.00038 -0.00018 -0.00039
Tl5 0.00038 0.00033 -0.00090
Tl6 -0.00023 -0.00028 0.00073
Tl7 0.00058 0.00010 -0.00051
Tl8 -0.00186 0.00033 -0.00098
Tl9 0.00069 0.00001 0.00029
Tl10 0.00003 0.00141 0.00021
Tl11 -0.00020 0.00026 0.00009
Tl12 -0.00081 -0.00020 0.00054
Tl13 -0.00017 -0.00019 0.00019
Tl14 -0.00089 0.00031 -0.00022
Tl15 0.00083 -0.00008 0.00028
Tl16 0.00010 0.00007 0.00019

Tl1 moved by 0.01500 0.00000 -0.00003; energy -267913.845034
Cl1 -0.00046 0.00096 0.00043
Cl2 -0.00168 -0.00067 -0.00043
Cl3 0.00054 -0.00046 -0.00046
Cl4 0.00039 0.00220 -0.00415
Sc1 0.00012 0.00035 -0.00162
Sc2 0.01172 0.00046 0.00300
Fe1 -0.00197 0.00038 0.00274
Fe2 0.00156 -0.00105 -0.00388
Br1 0.00378 -0.00129 -0.00268
Br2 0.00039 0.00022 0.00161
Br3 0.00037 -0.00021 -0.00001
Br4 0.00019 -0.00048 -0.00013
Br5 -0.00008 -0.00026 0.00128
Br6 -0.00029 -0.00009 -0.00150
Br7 -0.00088 0.00013 0.00031
Br8 0.00009 0.00094 -0.00058
Br9 -0.00023 -0.00031 0.00031
Br10 0.00079 0.00066 -0.00012
Br11 0.00032 -0.00039 -0.00174
Br12 0.00153 0.00270 0.00151
Br13 -0.00065 -0.00028 -0.00014
Br14 -0.00007 -0.00032 0.00025
Br15 0.00060 -0.00049 0.00055
Br16 0.00018 0.00009 0.00075
Br17 -0.00008 -0.00033 -0.00009
Br18 -0.00053 0.00066 0.00011
Br19 0.00024 -0.00198 -0.00104
Br20 0.00004 0.00077 0.00306
Br21 0.00027 0.00020 0.00021
Br22 -0.00017 0.00004 0.00002
Br23 -0.00035 0.00002 0.00017
Br24 0.00075 -0.00205 0.00019
Tl1 -0.01853 0.00008 0.00371
Tl2 0.00072 -0.00032 -0.00117
Tl3 0.00010 -0.00030 0.00045
Tl4 0.00039 0.00033 -0.00022
Tl5 0.00040 0.00029 -0.00077
Tl6 -0.00023 -0.00017 0.00063
Tl7 -0.00079 -0.00085 -0.00058
Tl8 0.00107 -0.00019 0.00164
Tl9 -0.00027 0.00052 -0.00033
Tl10 -0.00020 -0.00116 -0.00109
Tl11 -0.00021 0.00027 -0.00003
Tl12 0.00101 0.00042 0.00035
Tl13 -0.00005 -0.00018 0.00007
Tl14 0.00083 0.00064 0.00034
Tl15 -0.00062 -0.00028 -0.00055
Tl16 -0.00005 0.00083 -0.00035

Tl1 moved by 0.00014 0.00000 -0.01500; energy -267913.844965
Cl1 -0.00036 0.00091 0.00060
Cl2 0.00018 -0.00021 0.00201
Cl3 0.00045 -0.00041 -0.00020
Cl4 0.00232 0.00336 -0.00932
Sc1 0.00010 -0.00008 -0.00201
Sc2 0.00248 -0.00383 0.00580
Fe1 -0.00211 0.00023 0.00302
Fe2 0.00366 0.00155 -0.00903
Br1 -0.00139 -0.00183 -0.00521
Br2 0.00038 0.00045 0.00383
Br3 0.00020 -0.00013 0.00054
Br4 0.00013 -0.00041 -0.00066
Br5 -0.00014 -0.00016 0.00101
Br6 -0.00047 0.00017 -0.00128
Br7 -0.00028 0.00106 0.00146
Br8 0.00129 0.00147 -0.00171
Br9 -0.00002 0.00002 0.00040
Br10 0.00083 0.00048 -0.00013
Br11 0.00022 -0.00032 -0.00205
Br12 -0.00204 -0.00367 -0.00334
Br13 -0.00111 -0.00082 0.00140
Br14 -0.00048 0.00008 0.00085
Br15 0.00063 -0.00064 0.00055
Br16 0.00006 0.00051 0.00073
Br17 0.00011 -0.00017 -0.00019
Br18 -0.00013 0.00013 0.00175
Br19 0.00058 0.00096 -0.00284
Br20 -0.00236 -0.00333 -0.00256
Br21 0.00020 0.00066 0.00111
Br22 0.00013 -0.00122 -0.00001
Br23 -0.00020 -0.00035 0.00150
Br24 0.00047 0.00252 -0.00241
Tl1 -0.00336 0.00228 0.02725
Tl2 0.00036 -0.00068 -0.00403
Tl3 0.00009 -0.00026 -0.00004
Tl4 0.00030 0.00046 0.00015
Tl5 0.00032 0.00039 -0.00045
Tl6 -0.00025 -0.00029 0.00033
Tl7 -0.00047 -0.00199 -0.00425
Tl8 -0.00154 0.00198 -0.00012
Tl9 0.00015 0.00224 -0.00176
Tl10 0.00098 -0.00258 0.00063
Tl11 -0.00010 0.00035 -0.00096
Tl12 0.00016 0.00005 0.00248
Tl13 -0.00066 -0.00147 -0.00195
Tl14 0.00045 0.00209 0.00071
Tl15 0.00039 -0.00126 -0.00053
Tl16 -0.00015 0.00174 -0.00108

Tl1 moved by -0.00014 0.00000 0.01500; energy -267913.844990
Cl1 -0.00062 0.00109 0.00020
Cl2 -0.00127 -0.00062 -0.00105
Cl3 0.00065 -0.00044 -0.00080
Cl4 -0.00106 -0.00129 0.00797
Sc1 0.00026 0.00088 -0.00116
Sc2 -0.00278 0.00455 -0.00250
Fe1 -0.00187 0.00036 0.00250
Fe2 0.00029 -0.00099 0.00358
Br1 0.00154 0.00135 0.00242
Br2 0.00029 -0.00045 -0.00083
Br3 0.00056 -0.00023 -0.00073
Br4 0.00029 -0.00052 0.00059
Br5 -0.00004 -0.00030 0.00178
Br6 -0.00020 -0.00017 -0.00175
Br7 -0.00048 -0.00140 -0.00128
Br8 -0.00178 -0.00252 0.00193
Br9 -0.00041 -0.00095 -0.00008
Br10 0.00078 0.00079 -0.00011
Br11 0.00059 -0.00043 -0.00153
Br12 0.00237 0.00258 0.00294
Br13 0.00007 0.00015 -0.00245
Br14 0.00068 -0.00057 -0.00062
Br15 0.00042 -0.00004 0.00049
Br16 0.00006 -0.00054 0.00069
Br17 -0.00030 -0.00031 -0.00004
Br18 -0.00148 0.00115 -0.00151
Br19 -0.00069 -0.00098 0.00142
Br20 0.00162 0.00274 0.00653
Br21 0.00030 -0.00035 -0.00127
Br22 -0.00034 0.00090 0.00013
Br23 -0.00030 0.00064 -0.00136
Br24 -0.00027 -0.00277 0.00229
Tl1 0.00238 -0.00163 -0.02557
Tl2 0.00010 0.00023 0.00267
Tl3 0.00013 -0.00048 0.00113
Tl4 0.00047 -0.00031 -0.00077
Tl5 0.00046 0.00022 -0.00122
Tl6 -0.00021 -0.00016 0.00104
Tl7 0.00025 0.00122 0.00316
Tl8 0.00080 -0.00183 0.00070
Tl9 0.00026 -0.00168 0.00172
Tl10 -0.00119 0.00283 -0.00157
Tl11 -0.00032 0.00017 0.00102
Tl12 0.00004 0.00018 -0.00161
Tl13 0.00045 0.00113 0.00223
Tl14 -0.00051 -0.00119 -0.00053
Tl15 -0.00018 0.00090 0.00028
Tl16 0.00020 -0.00086 0.00093

Tl1 moved by 0.00000 -0.01500 0.00000; energy -267913.844976
Cl1 -0.00030 0.00169 0.00050
Cl2 -0.00153 -0.00347 0.00098
Cl3 0.00034 0.00041 -0.00028
Cl4 0.00161 -0.00184 0.00070
Sc1 0.00022 -0.00135 -0.00189
Sc2 -0.00315 0.01096 -0.00200
Fe1 -0.00216 -0.00225 0.00266
Fe2 0.00349 0.00587 -0.00132
Br1 0.00149 -0.00428 -0.00334
Br2 -0.00001 -0.00125 0.00121
Br3 0.00035 0.00036 -0.00033
Br4 -0.00002 0.00072 -0.00050
Br5 -0.00036 0.00096 0.00131
Br6 -0.00079 0.00115 -0.00171
Br7 0.00037 -0.00090 0.00134
Br8 -0.00152 -0.00437 0.00001
Br9 -0.00024 0.00046 0.00071
Br10 0.00130 0.00167 -0.00030
Br11 0.00047 0.00139 -0.00164
Br12 -0.00110 -0.00695 -0.00227
Br13 -0.00042 -0.00095 -0.00091
Br14 0.00012 -0.00195 0.00042
Br15 0.00029 0.00088 0.00025
Br16 0.00003 0.00078 0.00131
Br17 0.00013 0.00140 -0.00005
Br18 -0.00062 -0.00001 -0.00016
Br19 0.00044 -0.00324 -0.00043
Br20 -0.00176 -0.00342 0.00089
Br21 0.00031 0.00059 0.00011
Br22 0.00022 0.00056 -0.00062
Br23 -0.00003 -0.00028 -0.00070
Br24 0.00001 -0.00892 0.00149
Tl1 0.00000 0.02632 0.00290
Tl2 0.00022 0.00105 -0.00050
Tl3 0.00012 -0.00091 0.00071
Tl4 0.00068 -0.00359 -0.00068
Tl5 0.00037 -0.00094 -0.00092
Tl6 -0.00027 -0.00138 0.00087
Tl7 0.00011 0.00062 -0.00202
Tl8 0.00009 0.00180 0.00244
Tl9 0.00016 0.00058 0.00353
Tl10 0.00230 -0.00127 -0.00438
Tl11 -0.00013 -0.00029 0.00008
Tl12 -0.00020 -0.00319 0.00185
Tl13 -0.00023 0.00000 -0.00029
Tl14 -0.00115 0.00013 0.00206
Tl15 0.00064 -0.00268 -0.00165
Tl16 0.00012 -0.00062 0.00055

Tl1 moved by 0.00000 0.01500 0.00000; energy -267913.844983
Cl1 -0.00068 0.00031 0.00030
Cl2 0.00043 0.00261 0.00000
Cl3 0.00077 -0.00127 -0.00071
Cl4 -0.00062 0.00383 -0.00150
Sc1 0.00014 0.00215 -0.00127
Sc2 0.00273 -0.01001 0.00517
Fe1 -0.00181 0.00285 0.00285
Fe2 0.00050 -0.00526 -0.00421
Br1 -0.00131 0.00379 0.00053
Br2 0.00068 0.00126 0.00182
Br3 0.00040 -0.00071 0.00014
Br4 0.00044 -0.00165 0.00043
Br5 0.00019 -0.00142 0.00146
Br6 0.00012 -0.00115 -0.00130
Br7 -0.00112 0.00053 -0.00115
Br8 0.00104 0.00335 0.00018
Br9 -0.00019 -0.00139 -0.00039
Br10 0.00030 -0.00040 0.00006
Br11 0.00034 -0.00214 -0.00195
Br12 0.00137 0.00571 0.00176
Br13 -0.00063 0.00026 -0.00014
Br14 0.00007 0.00148 -0.00020
Br15 0.00076 -0.00157 0.00080
Br16 0.00009 -0.00080 0.00010
Br17 -0.00032 -0.00188 -0.00017
Br18 -0.00099 0.00128 0.00041
Br19 -0.00044 0.00303 -0.00100
Br20 0.00095 0.00268 0.00278
Br21 0.00019 -0.00031 -0.00026
Br22 -0.00043 -0.00091 0.00074
Br23 -0.00047 0.00058 0.00087
Br24 0.00019 0.00937 -0.00179
Tl1 -0.00062 -0.02603 -0.00102
Tl2 0.00024 -0.00150 -0.00085
Tl3 0.00009 0.00015 0.00037
Tl4 0.00009 0.00379 0.00007
Tl5 0.00041 0.00157 -0.00075
Tl6 -0.00019 0.00093 0.00049
Tl7 -0.00032 -0.00135 0.00093
Tl8 -0.00087 -0.00158 -0.00184
Tl9 0.00026 -0.00007 -0.00363
Tl10 -0.00253 0.00149 0.00354
Tl11 -0.00029 0.00083 -0.00002
Tl12 0.00039 0.00341 -0.00095
Tl13 0.00001 -0.00038 0.00055
Tl14 0.00112 0.00075 -0.00193
Tl15 -0.00041 0.00231 0.00137
Tl16 -0.00007 0.00153 -0.00070

Tl2 moved by -0.01500 0.00000 0.00003; energy -267913.845071
Cl1 -0.00047 0.00092 0.00044
Cl2 -0.00358 -0.00201 -0.00131
Cl3 0.00052 -0.00047 -0.00047
Cl4 -0.00083 0.00192 -0.00100
Sc1 0.00015 0.00046 -0.00159
Sc2 0.00381 0.00190 0.00018
Fe1 -0.00203 0.00039 0.00286
Fe2 -0.00218 0.00062 -0.00123
Br1 -0.00024 -0.00026 -0.00106
Br2 0.00067 0.00046 0.00125
Br3 0.00045 -0.00022 -0.00014
Br4 0.00021 -0.00046 -0.00006
Br5 -0.00008 -0.00026 0.00143
Br6 -0.00031 -0.00007 -0.00155
Br7 -0.00042 -0.00055 0.00007
Br8 0.00006 -0.00047 -0.00016
Br9 -0.00025 -0.00045 0.00021
Br10 0.00080 0.00066 -0.00016
Br11 0.00042 -0.00043 -0.00180
Br12 0.00029 -0.00081 -0.00017
Br13 -0.00321 0.00534 0.00291
Br14 -0.00008 -0.00045 0.00126
Br15 0.00052 -0.00050 0.00042
Br16 0.00020 -0.00014 0.00088
Br17 -0.00013 -0.00030 -0.00014
Br18 -0.00204 -0.00288 -0.00241
Br19 -0.00020 -0.00010 -0.00060
Br20 -0.00014 -0.00027 0.00171
Br21 0.00022 0.00014 -0.00005
Br22 -0.00016 -0.00021 0.00005
Br23 0.00018 0.00049 0.00037
Br24 0.00020 -0.00014 -0.00005
Tl1 -0.00088 0.00030 0.00096
Tl2 0.01375 -0.00444 0.00024
Tl3 0.00010 -0.00006 0.00042
Tl4 0.00039 0.00006 -0.00031
Tl5 0.00039 0.00035 -0.00085
Tl6 -0.00021 -0.00015 0.00069
Tl7 -0.00472 -0.00031 -0.00033
Tl8 0.00023 0.00028 -0.00002
Tl9 -0.00106 0.00004 0.00023
Tl10 -0.00027 -0.00010 -0.00034
Tl11 0.00022 0.00048 -0.00008
Tl12 0.00013 0.00016 0.00042
Tl13 -0.00038 0.00107 -0.00120
Tl14 0.00035 0.00019 0.00025
Tl15 0.00006 -0.00012 -0.00015
Tl16 -0.00044 0.00044 -0.00002

Tl2 moved by 0.01500 0.00000 -0.00003; energy -267913.845077
Cl1 -0.00051 0.00108 0.00036
Cl2 0.00257 0.00117 0.00248
Cl3 0.00058 -0.00038 -0.00053
Cl4 0.00179 0.00009 0.00024
Sc1 0.00022 0.00034 -0.00156
Sc2 -0.00419 -0.00112 0.00293
Fe1 -0.00194 0.00020 0.00265
Fe2 0.00614 -0.00011 -0.00440
Br1 0.00042 -0.00020 -0.00171
Br2 0.00003 -0.00038 0.00176
Br3 0.00031 -0.00014 -0.00005
Br4 0.00021 -0.00046 0.00000
Br5 -0.00010 -0.00020 0.00134
Br6 -0.00036 0.00008 -0.00146
Br7 -0.00034 0.00021 0.00013
Br8 -0.00048 -0.00044 0.00024
Br9 -0.00018 -0.00049 0.00012
Br10 0.00081 0.00062 -0.00008
Br11 0.00039 -0.00032 -0.00179
Br12 0.00015 -0.00013 -0.00016
Br13 0.00224 -0.00617 -0.00408
Br14 0.00029 -0.00004 -0.00105
Br15 0.00053 -0.00019 0.00063
Br16 -0.00008 0.00011 0.00053
Br17 -0.00006 -0.00018 -0.00009
Br18 0.00035 0.00407 0.00255
Br19 0.00008 0.00007 -0.00081
Br20 -0.00067 -0.00049 0.00189
Br21 0.00027 0.00017 -0.00010
Br22 -0.00004 -0.00012 0.00007
Br23 -0.00069 -0.00022 -0.00024
Br24 0.00000 -0.00020 -0.00007
Tl1 0.00010 0.00032 0.00070
Tl2 -0.01342 0.00423 -0.00148
Tl3 0.00011 -0.00071 0.00067
Tl4 0.00038 0.00011 -0.00030
Tl5 0.00039 0.00027 -0.00082
Tl6 -0.00025 -0.00030 0.00068
Tl7 0.00451 -0.00052 -0.00070
Tl8 -0.00100 -0.00011 0.00062
Tl9 0.00149 0.00052 -0.00026
Tl10 0.00007 0.00033 -0.00056
Tl11 -0.00063 0.00005 0.00015
Tl12 0.00007 0.00006 0.00047
Tl13 0.00021 -0.00141 0.00147
Tl14 -0.00040 0.00070 -0.00011
Tl15 0.00017 -0.00024 -0.00012
Tl16 0.00049 0.00046 -0.00013

Tl2 moved by 0.00014 0.00000 -0.01500; energy -267913.845027
Cl1 -0.00073 0.00123 0.00007
Cl2 -0.00302 -0.00213 -0.00155
Cl3 0.00077 -0.00020 -0.00095
Cl4 0.00057 -0.00018 0.00113
Sc1 0.00026 0.00078 -0.00084
Sc2 -0.00053 0.00716 -0.00837
Fe1 -0.00192 -0.00005 0.00226
Fe2 0.00470 0.00147 -0.00524
Br1 0.00008 0.00035 0.00128
Br2 -0.00010 -0.00095 -0.00118
Br3 0.00065 -0.00033 -0.00104
Br4 0.00033 -0.00034 0.00062
Br5 -0.00001 0.00002 0.00171
Br6 -0.00029 0.00015 -0.00168
Br7 -0.00100 0.00247 -0.00376
Br8 -0.00021 0.00028 0.00197
Br9 -0.00053 -0.00095 0.00002
Br10 0.00079 0.00110 0.00011
Br11 0.00051 -0.00031 -0.00143
Br12 0.00129 -0.00180 0.00071
Br13 0.00166 -0.00326 -0.00292
Br14 0.00003 0.00040 -0.00152
Br15 0.00042 0.00024 0.00064
Br16 0.00028 -0.00061 0.00097
Br17 -0.00020 -0.00023 0.00007
Br18 -0.00245 -0.00173 -0.00127
Br19 -0.00045 -0.00116 0.00126
Br20 -0.00101 -0.00136 0.00328
Br21 0.00019 -0.00004 -0.00155
Br22 -0.00050 0.00060 0.00036
Br23 -0.00044 -0.00289 -0.00230
Br24 -0.00045 0.00036 0.00114
Tl1 0.00009 0.00048 -0.00251
Tl2 0.00091 0.00235 0.02054
Tl3 -0.00001 -0.00167 0.00160
Tl4 0.00049 -0.00007 -0.00096
Tl5 0.00044 0.00012 -0.00119
Tl6 -0.00022 -0.00048 0.00116
Tl7 0.00018 0.00193 0.00419
Tl8 -0.00040 -0.00115 -0.00297
Tl9 0.00031 -0.00149 0.00096
Tl10 0.00036 0.00136 -0.00256
Tl11 -0.00056 -0.00069 0.00177
Tl12 0.00012 0.00016 -0.00080
Tl13 -0.00115 0.00356 0.00104
Tl14 0.00008 -0.00141 -0.00171
Tl15 0.00050 0.00066 -0.00019
Tl16 0.00017 -0.00171 -0.00034

Tl2 moved by -0.00014 0.00000 0.01500; energy -267913.845005
Cl1 -0.00025 0.00077 0.00073
Cl2 0.00210 0.00131 0.00281
Cl3 0.00034 -0.00065 -0.00005
Cl4 0.00036 0.00220 -0.00183
Sc1 0.00010 0.00001 -0.00231
Sc2 0.00019 -0.00650 0.01165
Fe1 -0.00205 0.00064 0.00324
Fe2 -0.00067 -0.00087 -0.00022
Br1 0.00009 -0.00082 -0.00406
Br2 0.00076 0.00094 0.00417
Br3 0.00011 -0.00003 0.00085
Br4 0.00009 -0.00059 -0.00069
Br5 -0.00017 -0.00048 0.00106
Br6 -0.00039 -0.00014 -0.00133
Br7 0.00024 -0.00299 0.00408
Br8 -0.00021 -0.00120 -0.00191
Br9 0.00011 0.00001 0.00030
Br10 0.00082 0.00018 -0.00035
Br11 0.00030 -0.00043 -0.00216
Br12 -0.00087 0.00089 -0.00103
Br13 -0.00265 0.00249 0.00185
Br14 0.00022 -0.00082 0.00152
Br15 0.00062 -0.00092 0.00041
Br16 -0.00017 0.00059 0.00043
Br17 0.00001 -0.00025 -0.00029
Br18 0.00076 0.00290 0.00145
Br19 0.00034 0.00115 -0.00267
Br20 0.00019 0.00060 0.00030
Br21 0.00030 0.00034 0.00139
Br22 0.00029 -0.00093 -0.00024
Br23 -0.00008 0.00330 0.00248
Br24 0.00065 -0.00070 -0.00125
Tl1 -0.00088 0.00014 0.00419
Tl2 -0.00065 -0.00258 -0.02218
Tl3 0.00023 0.00089 -0.00050
Tl4 0.00028 0.00024 0.00035
Tl5 0.00034 0.00050 -0.00048
Tl6 -0.00024 0.00002 0.00021
Tl7 -0.00039 -0.00267 -0.00532
Tl8 -0.00037 0.00130 0.00357
Tl9 0.00012 0.00204 -0.00105
Tl10 -0.00056 -0.00111 0.00166
Tl11 0.00014 0.00121 -0.00171
Tl12 0.00008 0.00006 0.00169
Tl13 0.00092 -0.00391 -0.00072
Tl14 -0.00014 0.00234 0.00184
Tl15 -0.00027 -0.00102 -0.00008
Tl16 -0.00012 0.00260 0.00019

Tl2 moved by 0.00000 -0.01500 0.00000; energy -267913.844934
Cl1 -0.00037 0.00224 0.00016
Cl2 -0.00145 -0.00426 0.00186
Cl3 0.00044 0.00122 -0.00063
Cl4 0.00112 -0.00187 0.00047
Sc1 0.00020 -0.00196 -0.00085
Sc2 0.00118 0.00733 0.00602
Fe1 -0.00204 -0.00188 0.00218
Fe2 0.00176 0.01028 -0.00469
Br1 -0.00006 -0.00179 -0.00150
Br2 0.00006 -0.00383 -0.00069
Br3 -0.00007 0.00126 -0.00066
Br4 0.00023 0.00026 0.00016
Br5 -0.00013 0.00101 0.00115
Br6 -0.00064 0.00163 -0.00162
Br7 0.00030 -0.00617 0.00016
Br8 -0.00022 -0.00100 0.00121
Br9 0.00013 0.00024 -0.00028
Br10 0.00112 0.00174 0.00048
Br11 0.00012 0.00063 -0.00171
Br12 -0.00006 -0.00120 -0.00098
Br13 0.00161 -0.00700 -0.00221
Br14 0.00094 -0.00292 0.00101
Br15 0.00034 0.00109 0.00118
Br16 -0.00054 0.00111 -0.00013
Br17 0.00039 0.00080 0.00011
Br18 -0.00147 -0.00363 -0.00070
Br19 0.00003 -0.00037 -0.00115
Br20 -0.00110 -0.00249 0.00191
Br21 0.00029 0.00150 -0.00049
Br22 -0.00029 0.00060 0.00084
Br23 -0.00118 -0.01221 -0.00481
Br24 -0.00006 -0.00061 0.00084
Tl1 -0.00029 0.00159 0.00038
Tl2 -0.00410 0.03249 0.00164
Tl3 -0.00026 -0.00430 0.00159
Tl4 0.00049 -0.00044 -0.00046
Tl5 0.00044 -0.00084 -0.00077
Tl6 -0.00030 -0.00213 0.00093
Tl7 -0.00047 0.00122 0.00162
Tl8 0.00003 0.00099 -0.00133
Tl9 0.00186 0.00032 -0.00217
Tl10 -0.00008 0.00078 -0.00060
Tl11 -0.00046 -0.00270 -0.00062
Tl12 0.00018 -0.00075 0.00019
Tl13 0.00282 -0.00248 0.00626
Tl14 -0.00016 0.00072 -0.00340
Tl15 -0.00063 -0.00215 0.00105
Tl16 0.00034 -0.00201 -0.00096

Tl2 moved by 0.00000 0.01500 0.00000; energy -267913.844925
Cl1 -0.00061 -0.00024 0.00065
Cl2 0.00034 0.00340 -0.00084
Cl3 0.00066 -0.00208 -0.00036
Cl4 -0.00014 0.00386 -0.00125
Sc1 0.00017 0.00275 -0.00232
Sc2 -0.00153 -0.00644 -0.00285
Fe1 -0.00193 0.00248 0.00335
Fe2 0.00219 -0.00961 -0.00080
Br1 0.00023 0.00133 -0.00127
Br2 0.00061 0.00384 0.00369
Br3 0.00082 -0.00162 0.00047
Br4 0.00019 -0.00119 -0.00023
Br5 -0.00004 -0.00149 0.00162
Br6 -0.00004 -0.00163 -0.00140
Br7 -0.00106 0.00546 0.00022
Br8 -0.00020 0.00006 -0.00115
Br9 -0.00056 -0.00117 0.00061
Br10 0.00049 -0.00047 -0.00073
Br11 0.00069 -0.00139 -0.00188
Br12 0.00048 0.00026 0.00065
Br13 -0.00248 0.00605 0.00099
Br14 -0.00071 0.00244 -0.00085
Br15 0.00071 -0.00178 -0.00014
Br16 0.00066 -0.00113 0.00155
Br17 -0.00057 -0.00128 -0.00034
Br18 -0.00023 0.00480 0.00084
Br19 -0.00015 0.00034 -0.00026
Br20 0.00030 0.00176 0.00168
Br21 0.00021 -0.00122 0.00033
Br22 0.00008 -0.00094 -0.00072
Br23 0.00063 0.01337 0.00532
Br24 0.00027 0.00029 -0.00097
Tl1 -0.00049 -0.00097 0.00128
Tl2 0.00457 -0.03326 -0.00322
Tl3 0.00048 0.00358 -0.00052
Tl4 0.00028 0.00061 -0.00014
Tl5 0.00034 0.00147 -0.00090
Tl6 -0.00016 0.00169 0.00043
Tl7 0.00025 -0.00191 -0.00270
Tl8 -0.00079 -0.00080 0.00194
Tl9 -0.00147 0.00018 0.00214
Tl10 -0.00013 -0.00057 -0.00028
Tl11 0.00004 0.00321 0.00066
Tl12 0.00003 0.00099 0.00071
Tl13 -0.00310 0.00212 -0.00609
Tl14 0.00011 0.00016 0.00359
Tl15 0.00085 0.00179 -0.00131
Tl16 -0.00029 0.00292 0.00080

Tl3 moved by -0.01500 0.00000 0.00003; energy -267913.845061
Cl1 -0.00106 0.00316 -0.00098
Cl2 -0.00053 -0.00021 0.00037
Cl3 -0.00066 -0.00439 0.00122
Cl4 0.00047 0.00101 -0.00045
Sc1 -0.00643 0.00155 -0.00072
Sc2 -0.00024 0.00021 0.00171
Fe1 0.00100 -0.00047 0.00150
Fe2 0.00198 0.00017 -0.00280
Br1 0.00009 -0.00023 -0.00141
Br2 0.00039 0.00014 0.00151
Br3 -0.00044 -0.00214 -0.00040
Br4 -0.00012 -0.00046 0.00030
Br5 0.00024 -0.00034 0.00122
Br6 -0.00040 0.00003 -0.00142
Br7 -0.00034 -0.00002 0.00007
Br8 -0.00021 -0.00040 0.00008
Br9 -0.00034 -0.00029 0.00144
Br10 -0.00084 -0.00027 0.00059
Br11 0.00024 -0.00036 -0.00167
Br12 0.00016 -0.00037 -0.00018
Br13 -0.00054 -0.00025 -0.00050
Br14 0.00002 -0.00021 0.00016
Br15 -0.00231 0.00106 -0.00208
Br16 0.00032 -0.00009 0.00087
Br17 0.00003 0.00003 -0.00008
Br18 -0.00080 0.00074 0.00017
Br19 -0.00003 0.00006 -0.00070
Br20 -0.00025 -0.00027 0.00197
Br21 0.00016 0.00014 -0.00002
Br22 -0.00016 -0.00016 0.00004
Br23 -0.00028 0.00020 0.00012
Br24 0.00025 -0.00024 -0.00014
Tl1 -0.00039 0.00033 0.00082
Tl2 0.00022 -0.00059 -0.00080
Tl3 0.01518 0.00310 0.00130
Tl4 -0.00018 0.00012 -0.00027
Tl5 0.00108 0.00009 -0.00118
Tl6 -0.00485 0.00018 0.00093
Tl7 -0.00009 -0.00050 -0.00051
Tl8 -0.00039 0.00003 0.00027
Tl9 -0.00064 0.00026 0.00061
Tl10 -0.00034 0.00034 -0.00032
Tl11 0.00044 0.00000 0.00006
Tl12 0.00013 0.00006 0.00039
Tl13 0.00016 -0.00147 -0.00115
Tl14 0.00047 0.00069 0.00022
Tl15 0.00019 -0.00033 -0.00020
Tl16 -0.00040 0.00038 0.00002

Tl3 moved by 0.01500 0.00000 -0.00003; energy -267913.845065
Cl1 0.00000 -0.00111 0.00171
Cl2 -0.00057 -0.00064 0.00063
Cl3 0.00187 0.00365 -0.00233
Cl4 0.00051 0.00099 -0.00035
Sc1 0.00678 -0.00068 -0.00259
Sc2 -0.00013 0.00059 0.00145
Fe1 -0.00499 0.00108 0.00397
Fe2 0.00199 0.00041 -0.00271
Br1 0.00009 -0.00023 -0.00136
Br2 0.00028 -0.00013 0.00150
Br3 0.00097 0.00169 0.00019
Br4 0.00054 -0.00047 -0.00037
Br5 -0.00042 -0.00014 0.00157
Br6 -0.00028 -0.00004 -0.00159
Br7 -0.00041 -0.00033 0.00012
Br8 -0.00021 -0.00053 -0.00002
Br9 -0.00006 -0.00064 -0.00115
Br10 0.00242 0.00153 -0.00077
Br11 0.00057 -0.00039 -0.00191
Br12 0.00027 -0.00056 -0.00015
Br13 -0.00050 -0.00043 -0.00055
Br14 0.00017 -0.00027 0.00006
Br15 0.00347 -0.00177 0.00332
Br16 -0.00021 0.00008 0.00057
Br17 -0.00021 -0.00051 -0.00015
Br18 -0.00081 0.00053 0.00007
Br19 -0.00009 -0.00009 -0.00071
Br20 -0.00055 -0.00048 0.00162
Br21 0.00033 0.00013 -0.00013
Br22 -0.00005 -0.00018 0.00008
Br23 -0.00024 0.00012 0.00001
Br24 -0.00004 -0.00010 0.00002
Tl1 -0.00039 0.00030 0.00085
Tl2 0.00024 0.00016 -0.00056
Tl3 -0.01487 -0.00402 -0.00014
Tl4 0.00095 0.00005 -0.00035
Tl5 -0.00029 0.00053 -0.00049
Tl6 0.00438 -0.00054 0.00048
Tl7 -0.00013 -0.00025 -0.00057
Tl8 -0.00039 0.00014 0.00034
Tl9 0.00106 0.00024 -0.00064
Tl10 0.00013 -0.00011 -0.00058
Tl11 -0.00085 0.00052 0.00001
Tl12 0.00007 0.00017 0.00050
Tl13 -0.00034 0.00108 0.00142
Tl14 -0.00052 0.00021 -0.00008
Tl15 0.00004 -0.00004 -0.00007
Tl16 0.00044 0.00053 -0.00017

Tl3 moved by 0.00014 0.00000 -0.01500; energy -267913.845003
Cl1 -0.00082 0.00225 -0.00025
Cl2 -0.00064 -0.00092 0.00053
Cl3 0.00155 0.00076 -0.00248
Cl4 0.00046 0.00061 -0.00024
Sc1 0.00306 -0.00072 -0.00521
Sc2 -0.00014 0.00063 0.00118
Fe1 -0.00300 -0.00424 -0.00412
Fe2 0.00210 -0.00016 -0.00229
Br1 0.00024 -0.00032 -0.00073
Br2 0.00072 0.00026 0.00071
Br3 -0.00047 0.00098 -0.00302
Br4 0.00017 -0.00108 0.00239
Br5 -0.00010 -0.00121 0.00366
Br6 -0.00116 -0.00313 -0.00529
Br7 -0.00033 -0.00024 -0.00018
Br8 -0.00015 -0.00057 0.00038
Br9 -0.00014 -0.00119 -0.00146
Br10 0.00246 0.00185 -0.00068
Br11 0.00002 0.00073 0.00005
Br12 0.00010 -0.00038 -0.00002
Br13 -0.00034 -0.00066 -0.00092
Br14 -0.00027 0.00026 0.00001
Br15 -0.00256 0.00098 -0.00278
Br16 -0.00053 0.00101 0.00270
Br17 0.00086 0.00086 0.00065
Br18 -0.00103 0.00044 -0.00014
Br19 0.00004 0.00004 -0.00038
Br20 -0.00016 0.00022 0.00209
Br21 0.00030 0.00044 -0.00144
Br22 -0.00045 -0.00099 0.00032
Br23 -0.00043 0.00290 -0.00251
Br24 -0.00051 -0.00082 0.00121
Tl1 -0.00030 0.00048 0.00025
Tl2 0.00010 0.00085 0.00038
Tl3 0.00066 -0.00111 0.02244
Tl4 0.00095 0.00010 -0.00390
Tl5 0.00041 0.00180 -0.00454
Tl6 0.00001 -0.00239 0.00541
Tl7 -0.00008 -0.00025 -0.00005
Tl8 -0.00034 0.00020 -0.00008
Tl9 0.00029 0.00153 0.00103
Tl10 0.00046 -0.00123 -0.00287
Tl11 -0.00052 0.00172 0.00196
Tl12 0.00010 -0.00006 -0.00081
Tl13 -0.00131 -0.00394 0.00079
Tl14 0.00009 0.00244 -0.00150
Tl15 0.00057 -0.00114 -0.00004
Tl16 0.00004 0.00242 -0.00021

Tl3 moved by -0.00014 0.00000 0.01500; energy -267913.845018
Cl1 -0.00022 -0.00017 0.00098
Cl2 -0.00047 0.00005 0.00047
Cl3 -0.00040 -0.00155 0.00145
Cl4 0.00052 0.00139 -0.00056
Sc1 -0.00264 0.00151 0.00212
Sc2 -0.00023 0.00017 0.00197
Fe1 -0.00094 0.00491 0.00970
Fe2 0.00187 0.00075 -0.00322
Br1 -0.00006 -0.00015 -0.00204
Br2 -0.00005 -0.00026 0.00230
Br3 0.00119 -0.00132 0.00279
Br4 0.00025 0.00015 -0.00245
Br5 -0.00008 0.00074 -0.00090
Br6 0.00050 0.00331 0.00240
Br7 -0.00042 -0.00012 0.00037
Br8 -0.00027 -0.00036 -0.00031
Br9 -0.00022 0.00018 0.00152
Br10 -0.00097 -0.00060 0.00065
Br11 0.00079 -0.00149 -0.00364
Br12 0.00033 -0.00055 -0.00030
Br13 -0.00071 -0.00003 -0.00013
Br14 0.00046 -0.00074 0.00021
Br15 0.00379 -0.00170 0.00408
Br16 0.00065 -0.00103 -0.00130
Br17 -0.00105 -0.00135 -0.00087
Br18 -0.00058 0.00082 0.00038
Br19 -0.00016 -0.00007 -0.00103
Br20 -0.00066 -0.00097 0.00149
Br21 0.00020 -0.00015 0.00128
Br22 0.00024 0.00064 -0.00021
Br23 -0.00008 -0.00271 0.00269
Br24 0.00072 0.00049 -0.00132
Tl1 -0.00048 0.00014 0.00142
Tl2 0.00035 -0.00127 -0.00173
Tl3 -0.00060 0.00023 -0.02165
Tl4 -0.00018 0.00007 0.00331
Tl5 0.00037 -0.00116 0.00285
Tl6 -0.00046 0.00193 -0.00409
Tl7 -0.00014 -0.00050 -0.00103
Tl8 -0.00043 -0.00002 0.00069
Tl9 0.00014 -0.00101 -0.00112
Tl10 -0.00065 0.00145 0.00197
Tl11 0.00011 -0.00119 -0.00190
Tl12 0.00010 0.00029 0.00170
Tl13 0.00107 0.00357 -0.00047
Tl14 -0.00014 -0.00157 0.00163
Tl15 -0.00034 0.00078 -0.00023
Tl16 0.00000 -0.00152 0.00006

Tl3 moved by 0.00000 -0.01500 0.00000; energy -267913.844965
Cl1 -0.00129 -0.00294 0.00007
Cl2 -0.00030 0.00116 -0.00022
Cl3 0.00056 -0.00574 -0.00072
Cl4 0.00021 0.00218 -0.00099
Sc1 0.00053 0.01174 0.00131
Sc2 -0.00015 -0.00207 0.00224
Fe1 -0.00282 0.00576 -0.00087
Fe2 0.00197 -0.00143 -0.00319
Br1 0.00008 0.00040 -0.00152
Br2 0.00068 0.00124 0.00199
Br3 -0.00002 -0.00425 0.00185
Br4 0.00032 -0.00191 0.00008
Br5 -0.00011 -0.00071 0.00035
Br6 -0.00121 -0.00578 -0.00154
Br7 -0.00014 0.00148 0.00022
Br8 -0.00018 0.00051 0.00025
Br9 -0.00088 -0.00349 -0.00110
Br10 0.00034 -0.00136 -0.00079
Br11 0.00031 -0.00075 -0.00145
Br12 -0.00025 0.00056 -0.00028
Br13 -0.00054 0.00125 -0.00037
Br14 -0.00022 0.00032 0.00040
Br15 0.00151 -0.00321 0.00028
Br16 0.00063 -0.00201 0.00061
Br17 0.00016 -0.00092 0.00062
Br18 -0.00082 0.00159 0.00037
Br19 0.00019 0.00092 -0.00073
Br20 0.00017 0.00059 0.00249
Br21 0.00016 0.00135 0.00018
Br22 0.00001 0.00047 -0.00070
Br23 0.00068 -0.01124 0.00414
Br24 0.00022 -0.00058 -0.00088
Tl1 -0.00046 -0.00022 0.00095
Tl2 0.00055 -0.00418 -0.00196
Tl3 0.00368 0.02859 -0.00021
Tl4 0.00028 0.00116 -0.00003
Tl5 -0.00008 0.00128 0.00077
Tl6 -0.00034 0.00131 -0.00162
Tl7 0.00002 -0.00204 -0.00067
Tl8 -0.00044 -0.00084 0.00019
Tl9 -0.00135 0.00008 0.00195
Tl10 -0.00014 0.00056 -0.00040
Tl11 0.00012 -0.00320 0.00077
Tl12 0.00002 -0.00061 0.00060
Tl13 -0.00257 -0.00240 -0.00520
Tl14 0.00012 0.00106 0.00326
Tl15 0.00083 -0.00184 -0.00115
Tl16 -0.00006 -0.00180 0.00062

Tl3 moved by 0.00000 0.01500 0.00000; energy -267913.844955
Cl1 0.00023 0.00505 0.00064
Cl2 -0.00081 -0.00200 0.00121
Cl3 0.00067 0.00507 -0.00038
Cl4 0.00077 -0.00017 0.00018
Sc1 -0.00018 -0.01103 -0.00445
Sc2 -0.00022 0.00285 0.00093
Fe1 -0.00115 -0.00525 0.00640
Fe2 0.00201 0.00202 -0.00233
Br1 0.00009 -0.00087 -0.00126
Br2 0.00000 -0.00123 0.00104
Br3 0.00075 0.00389 -0.00206
Br4 0.00009 0.00098 -0.00015
Br5 -0.00007 0.00025 0.00242
Br6 0.00056 0.00611 -0.00129
Br7 -0.00061 -0.00183 -0.00004
Br8 -0.00023 -0.00143 -0.00019
Br9 0.00048 0.00256 0.00135
Br10 0.00128 0.00264 0.00056
Br11 0.00050 0.00001 -0.00214
Br12 0.00067 -0.00149 -0.00005
Br13 -0.00052 -0.00193 -0.00068
Br14 0.00041 -0.00080 -0.00017
Br15 -0.00047 0.00253 0.00078
Br16 -0.00050 0.00198 0.00081
Br17 -0.00035 0.00045 -0.00085
Br18 -0.00079 -0.00032 -0.00012
Br19 -0.00031 -0.00094 -0.00069
Br20 -0.00097 -0.00134 0.00111
Br21 0.00034 -0.00104 -0.00034
Br22 -0.00022 -0.00079 0.00082
Br23 -0.00122 0.01073 -0.00368
Br24 0.00000 0.00024 0.00075
Tl1 -0.00032 0.00084 0.00072
Tl2 -0.00009 0.00370 0.00059
Tl3 -0.00344 -0.02899 0.00107
Tl4 0.00049 -0.00099 -0.00059
Tl5 0.00086 -0.00068 -0.00243
Tl6 -0.00012 -0.00182 0.00299
Tl7 -0.00023 0.00128 -0.00042
Tl8 -0.00033 0.00102 0.00042
Tl9 0.00175 0.00047 -0.00199
Tl10 -0.00007 -0.00031 -0.00048
Tl11 -0.00054 0.00375 -0.00073
Tl12 0.00019 0.00083 0.00029
Tl13 0.00231 0.00204 0.00538
Tl14 -0.00017 -0.00015 -0.00308
Tl15 -0.00061 0.00148 0.00089
Tl16 0.00011 0.00269 -0.00077

Tl4 moved by -0.01500 0.00000 0.00003; energy -267913.845029
Cl1 -0.00079 0.00108 0.00033
Cl2 -0.00062 -0.00057 0.00047
Cl3 0.00068 -0.00031 -0.00094
Cl4 0.00052 0.00098 -0.00042
Sc1 0.00078 -0.00120 -0.00020
Sc2 -0.00021 0.00055 0.00160
Fe1 -0.01085 0.00076 0.00098
Fe2 0.00205 0.00030 -0.00274
Br1 0.00010 -0.00028 -0.00130
Br2 0.00034 -0.00005 0.00144
Br3 0.00029 0.00008 -0.00022
Br4 -0.00563 -0.00145 0.00118
Br5 -0.00043 0.00113 0.00178
Br6 0.00012 0.00022 -0.00154
Br7 -0.00042 -0.00027 0.00008
Br8 -0.00022 -0.00051 0.00013
Br9 -0.00002 -0.00048 -0.00005
Br10 0.00005 0.00187 0.00571
Br11 0.00030 -0.00228 -0.00165
Br12 0.00021 -0.00059 -0.00018
Br13 -0.00050 -0.00041 -0.00057
Br14 0.00012 -0.00007 -0.00004
Br15 0.00123 -0.00061 0.00099
Br16 -0.00039 0.00146 -0.00091
Br17 -0.00152 0.00403 -0.00217
Br18 -0.00084 0.00056 0.00010
Br19 0.00002 -0.00006 -0.00072
Br20 -0.00054 -0.00029 0.00175
Br21 0.00024 0.00020 -0.00036
Br22 -0.00005 0.00005 0.00008
Br23 -0.00010 -0.00001 -0.00001
Br24 -0.00059 -0.00225 -0.00048
Tl1 -0.00039 0.00062 0.00074
Tl2 0.00023 -0.00012 -0.00058
Tl3 -0.00045 -0.00048 0.00110
Tl4 0.01930 -0.00157 -0.00341
Tl5 -0.00109 -0.00015 -0.00199
Tl6 0.00039 -0.00064 0.00067
Tl7 -0.00011 -0.00032 -0.00049
Tl8 -0.00040 0.00009 0.00023
Tl9 0.00052 0.00038 0.00026
Tl10 -0.00002 -0.00126 0.00033
Tl11 -0.00020 0.00028 0.00009
Tl12 -0.00078 0.00044 0.00049
Tl13 -0.00019 -0.00011 0.00014
Tl14 -0.00100 0.00069 -0.00015
Tl15 0.00077 -0.00027 0.00020
Tl16 0.00009 0.00089 0.00023

Tl4 moved by 0.01500 0.00000 -0.00003; energy -267913.845042
Cl1 -0.00019 0.00093 0.00047
Cl2 -0.00049 -0.00029 0.00052
Cl3 0.00041 -0.00054 -0.00004
Cl4 0.00046 0.00102 -0.00039
Sc1 -0.00039 0.00197 -0.00300
Sc2 -0.00016 0.00025 0.00156
Fe1 0.00687 -0.00005 0.00435
Fe2 0.00192 0.00029 -0.00277
Br1 0.00007 -0.00018 -0.00148
Br2 0.00034 0.00005 0.00158
Br3 0.00046 -0.00043 0.00004
Br4 0.00559 0.00043 -0.00118
Br5 0.00024 -0.00158 0.00102
Br6 -0.00079 -0.00022 -0.00146
Br7 -0.00034 -0.00009 0.00011
Br8 -0.00020 -0.00042 -0.00006
Br9 -0.00041 -0.00045 0.00037
Br10 0.00162 -0.00060 -0.00611
Br11 0.00059 0.00161 -0.00197
Br12 0.00022 -0.00035 -0.00014
Br13 -0.00055 -0.00028 -0.00048
Br14 0.00007 -0.00041 0.00027
Br15 -0.00020 -0.00006 0.00007
Br16 0.00048 -0.00149 0.00237
Br17 0.00130 -0.00444 0.00189
Br18 -0.00077 0.00071 0.00015
Br19 -0.00014 0.00003 -0.00070
Br20 -0.00027 -0.00046 0.00183
Br21 0.00025 0.00009 0.00021
Br22 -0.00016 -0.00039 0.00004
Br23 -0.00039 0.00031 0.00018
Br24 0.00081 0.00189 0.00035
Tl1 -0.00038 0.00003 0.00092
Tl2 0.00023 -0.00033 -0.00079
Tl3 0.00067 -0.00027 -0.00003
Tl4 -0.01814 0.00160 0.00308
Tl5 0.00185 0.00080 0.00037
Tl6 -0.00085 0.00019 0.00068
Tl7 -0.00011 -0.00043 -0.00059
Tl8 -0.00037 0.00009 0.00038
Tl9 -0.00010 0.00014 -0.00030
Tl10 -0.00014 0.00147 -0.00121
Tl11 -0.00022 0.00025 -0.00004
Tl12 0.00099 -0.00020 0.00040
Tl13 -0.00004 -0.00024 0.00011
Tl14 0.00093 0.00016 0.00028
Tl15 -0.00055 -0.00009 -0.00047
Tl16 -0.00005 0.00001 -0.00039

Tl4 moved by 0.00014 0.00000 -0.01500; energy -267913.844946
Cl1 0.00041 0.00166 0.00237
Cl2 -0.00043 -0.00016 0.00056
Cl3 -0.00038 0.00034 0.00181
Cl4 0.00050 0.00117 -0.00044
Sc1 0.00204 -0.00122 -0.00937
Sc2 -0.00027 0.00047 0.00186
Fe1 -0.00058 0.00313 0.00697
Fe2 0.00193 0.00076 -0.00318
Br1 -0.00003 -0.00028 -0.00206
Br2 0.00011 -0.00007 0.00211
Br3 0.00054 -0.00058 0.00247
Br4 -0.00149 0.00101 -0.00360
Br5 0.00105 -0.00155 0.00012
Br6 -0.00020 -0.00106 -0.00039
Br7 -0.00050 -0.00040 0.00032
Br8 -0.00025 -0.00054 -0.00034
Br9 -0.00093 -0.00086 0.00131
Br10 0.00573 -0.00151 -0.01311
Br11 0.00110 -0.00112 -0.00382
Br12 0.00040 -0.00055 -0.00027
Br13 -0.00067 -0.00028 -0.00019
Br14 0.00032 -0.00078 0.00039
Br15 0.00072 -0.00063 0.00169
Br16 -0.00210 0.00328 -0.00474
Br17 -0.00260 0.00369 -0.00339
Br18 -0.00064 0.00078 0.00033
Br19 -0.00025 -0.00008 -0.00101
Br20 -0.00046 -0.00093 0.00189
Br21 0.00021 -0.00046 0.00110
Br22 0.00008 0.00105 0.00010
Br23 -0.00011 0.00088 0.00164
Br24 0.00046 -0.00285 -0.00263
Tl1 -0.00047 -0.00006 0.00129
Tl2 0.00022 -0.00039 -0.00133
Tl3 0.00015 -0.00009 -0.00306
Tl4 -0.00311 -0.00316 0.03101
Tl5 -0.00089 -0.00182 -0.00126
Tl6 -0.00057 0.00142 -0.00259
Tl7 -0.00015 -0.00026 -0.00093
Tl8 -0.00046 0.00001 0.00071
Tl9 0.00025 -0.00120 -0.00125
Tl10 0.00130 0.00319 0.00064
Tl11 -0.00012 0.00016 -0.00110
Tl12 0.00022 0.00016 0.00253
Tl13 -0.00067 0.00121 -0.00230
Tl14 0.00044 -0.00138 0.00095
Tl15 0.00029 0.00093 -0.00050
Tl16 -0.00014 -0.00099 -0.00126

Tl4 moved by -0.00014 0.00000 0.01500; energy -267913.844937
Cl1 -0.00140 0.00033 -0.00157
Cl2 -0.00067 -0.00070 0.00043
Cl3 0.00149 -0.00120 -0.00282
Cl4 0.00049 0.00083 -0.00037
Sc1 -0.00171 0.00205 0.00629
Sc2 -0.00010 0.00033 0.00131
Fe1 -0.00334 -0.00248 -0.00135
Fe2 0.00204 -0.00017 -0.00233
Br1 0.00021 -0.00019 -0.00071
Br2 0.00057 0.00008 0.00091
Br3 0.00021 0.00024 -0.00267
Br4 0.00188 -0.00193 0.00351
Br5 -0.00129 0.00119 0.00280
Br6 -0.00048 0.00106 -0.00264
Br7 -0.00026 0.00005 -0.00014
Br8 -0.00017 -0.00039 0.00042
Br9 0.00051 -0.00007 -0.00100
Br10 -0.00374 0.00272 0.01218
Br11 -0.00028 0.00037 0.00023
Br12 0.00002 -0.00038 -0.00005
Br13 -0.00038 -0.00040 -0.00086
Br14 -0.00014 0.00030 -0.00016
Br15 0.00032 -0.00007 -0.00068
Br16 0.00230 -0.00350 0.00659
Br17 0.00231 -0.00401 0.00310
Br18 -0.00096 0.00048 -0.00008
Br19 0.00014 0.00005 -0.00040
Br20 -0.00034 0.00019 0.00170
Br21 0.00028 0.00075 -0.00126
Br22 -0.00029 -0.00139 0.00002
Br23 -0.00039 -0.00058 -0.00150
Br24 -0.00026 0.00243 0.00251
Tl1 -0.00030 0.00070 0.00037
Tl2 0.00024 -0.00006 -0.00003
Tl3 0.00007 -0.00066 0.00416
Tl4 0.00359 0.00334 -0.03150
Tl5 0.00170 0.00246 -0.00043
Tl6 0.00010 -0.00185 0.00395
Tl7 -0.00007 -0.00049 -0.00015
Tl8 -0.00031 0.00017 -0.00011
Tl9 0.00017 0.00171 0.00122
Tl10 -0.00151 -0.00298 -0.00158
Tl11 -0.00030 0.00038 0.00117
Tl12 -0.00002 0.00006 -0.00166
Tl13 0.00045 -0.00159 0.00259
Tl14 -0.00049 0.00228 -0.00076
Tl15 -0.00007 -0.00129 0.00025
Tl16 0.00019 0.00190 0.00112

Tl4 moved by 0.00000 -0.01500 0.00000; energy -267913.844986
Cl1 -0.00058 0.00031 0.00083
Cl2 -0.00028 0.00064 0.00071
Cl3 0.00058 -0.00118 -0.00013
Cl4 -0.00008 0.00207 -0.00010
Sc1 -0.00151 0.00648 -0.00307
Sc2 0.00003 -0.00244 0.00144
Fe1 0.00077 0.00885 0.00584
Fe2 0.00194 -0.00121 -0.00249
Br1 0.00035 0.00093 -0.00091
Br2 0.00041 0.00050 0.00175
Br3 0.00067 -0.00142 0.00008
Br4 -0.00137 -0.00379 0.00159
Br5 0.00119 -0.00416 0.00139
Br6 -0.00102 -0.00066 -0.00268
Br7 -0.00002 0.00090 0.00028
Br8 0.00001 0.00064 0.00011
Br9 -0.00024 -0.00220 -0.00017
Br10 0.00021 -0.00101 -0.00121
Br11 0.00008 -0.00336 -0.00224
Br12 0.00001 0.00116 -0.00016
Br13 -0.00038 0.00043 -0.00070
Br14 0.00010 0.00068 -0.00040
Br15 0.00124 -0.00280 0.00017
Br16 0.00163 -0.00340 0.00242
Br17 0.00167 -0.00781 0.00264
Br18 -0.00094 0.00124 0.00002
Br19 -0.00022 0.00175 -0.00083
Br20 -0.00032 0.00039 0.00119
Br21 0.00017 0.00049 -0.00020
Br22 -0.00041 0.00049 0.00059
Br23 -0.00044 -0.00029 0.00069
Br24 0.00020 -0.00773 -0.00141
Tl1 -0.00065 -0.00339 0.00122
Tl2 0.00020 -0.00075 -0.00084
Tl3 0.00014 0.00070 0.00056
Tl4 -0.00111 0.02528 -0.00348
Tl5 0.00012 0.00198 -0.00275
Tl6 -0.00042 0.00066 0.00190
Tl7 -0.00006 -0.00131 -0.00065
Tl8 -0.00038 -0.00109 0.00039
Tl9 0.00028 0.00062 -0.00321
Tl10 -0.00264 -0.00144 0.00335
Tl11 -0.00025 -0.00023 0.00000
Tl12 0.00047 -0.00294 -0.00069
Tl13 0.00007 -0.00021 0.00069
Tl14 0.00109 0.00085 -0.00193
Tl15 -0.00028 -0.00230 0.00119
Tl16 -0.00004 -0.00085 -0.00077

Tl4 moved by 0.00000 0.01500 0.00000; energy -267913.844989
Cl1 -0.00040 0.00170 -0.00002
Cl2 -0.00083 -0.00149 0.00029
Cl3 0.00052 0.00034 -0.00086
Cl4 0.00105 -0.00006 -0.00070
Sc1 0.00190 -0.00572 -0.00011
Sc2 -0.00039 0.00323 0.00171
Fe1 -0.00480 -0.00840 -0.00032
Fe2 0.00203 0.00180 -0.00301
Br1 -0.00017 -0.00139 -0.00186
Br2 0.00026 -0.00050 0.00127
Br3 0.00009 0.00106 -0.00026
Br4 0.00180 0.00289 -0.00169
Br5 -0.00142 0.00380 0.00151
Br6 0.00035 0.00068 -0.00033
Br7 -0.00073 -0.00125 -0.00008
Br8 -0.00043 -0.00157 -0.00005
Br9 -0.00018 0.00126 0.00049
Br10 0.00139 0.00230 0.00100
Br11 0.00083 0.00278 -0.00137
Br12 0.00041 -0.00209 -0.00016
Br13 -0.00066 -0.00110 -0.00035
Br14 0.00009 -0.00115 0.00063
Br15 -0.00019 0.00212 0.00087
Br16 -0.00151 0.00336 -0.00091
Br17 -0.00204 0.00767 -0.00307
Br18 -0.00067 0.00003 0.00023
Br19 0.00010 -0.00177 -0.00058
Br20 -0.00049 -0.00114 0.00239
Br21 0.00032 -0.00019 0.00005
Br22 0.00021 -0.00081 -0.00048
Br23 -0.00005 0.00058 -0.00052
Br24 -0.00001 0.00672 0.00111
Tl1 -0.00013 0.00399 0.00045
Tl2 0.00026 0.00030 -0.00053
Tl3 0.00007 -0.00145 0.00054
Tl4 0.00208 -0.02493 0.00305
Tl5 0.00065 -0.00140 0.00107
Tl6 -0.00004 -0.00113 -0.00054
Tl7 -0.00016 0.00055 -0.00044
Tl8 -0.00039 0.00126 0.00023
Tl9 0.00014 -0.00007 0.00312
Tl10 0.00240 0.00168 -0.00418
Tl11 -0.00016 0.00075 0.00006
Tl12 -0.00027 0.00318 0.00159
Tl13 -0.00029 -0.00013 -0.00044
Tl14 -0.00112 0.00008 0.00206
Tl15 0.00051 0.00194 -0.00147
Tl16 0.00009 0.00174 0.00062

Tl9 moved by -0.01500 0.00000 0.00003; energy -267913.845068
Cl1 -0.00053 0.00106 0.00040
Cl2 -0.00027 -0.00161 0.00048
Cl3 0.00066 -0.00017 -0.00060
Cl4 0.00190 0.00018 0.00035
Sc1 -0.00008 0.00014 -0.00143
Sc2 -0.00477 -0.00102 0.00323
Fe1 -0.00502 0.00141 0.00389
Fe2 0.00157 0.00032 -0.00288
Br1 0.00030 -0.00047 -0.00166
Br2 0.00053 -0.00050 0.00113
Br3 0.00048 0.00019 -0.00028
Br4 0.00035 -0.00022 -0.00024
Br5 -0.00012 -0.00010 0.00125
Br6 -0.00006 0.00001 -0.00129
Br7 -0.00007 -0.00019 0.00029
Br8 -0.00023 -0.00054 -0.00002
Br9 -0.00020 -0.00036 0.00006
Br10 0.00206 0.00109 0.00047
Br11 0.00057 -0.00033 -0.00182
Br12 0.00018 -0.00010 -0.00041
Br13 -0.00037 -0.00061 -0.00070
Br14 0.00013 -0.00037 0.00002
Br15 0.00066 0.00151 0.00084
Br16 -0.00002 0.00017 0.00050
Br17 -0.00018 -0.00060 -0.00034
Br18 -0.00088 0.00071 0.00019
Br19 0.00019 0.00009 -0.00087
Br20 -0.00052 -0.00059 0.00169
Br21 0.00028 0.00016 0.00006
Br22 -0.00006 -0.00014 0.00002
Br23 -0.00510 -0.00022 0.00201
Br24 -0.00021 -0.00028 -0.00223
Tl1 0.00009 0.00027 0.00079
Tl2 -0.00104 0.00141 -0.00062
Tl3 -0.00074 -0.00190 0.00060
Tl4 0.00070 0.00015 -0.00026
Tl5 0.00040 0.00023 -0.00072
Tl6 0.00019 0.00002 0.00033
Tl7 0.00054 -0.00070 -0.00086
Tl8 -0.00038 0.00013 0.00039
Tl9 0.01416 0.00083 -0.00209
Tl10 -0.00020 0.00015 -0.00029
Tl11 -0.00014 0.00022 -0.00006
Tl12 0.00001 0.00009 0.00062
Tl13 0.00036 -0.00010 0.00187
Tl14 -0.00531 0.00040 -0.00156
Tl15 0.00019 -0.00020 -0.00014
Tl16 -0.00002 0.00043 -0.00009

Tl9 moved by 0.01500 0.00000 -0.00003; energy -267913.845071
Cl1 -0.00044 0.00095 0.00041
Cl2 -0.00092 0.00061 0.00055
Cl3 0.00043 -0.00068 -0.00039
Cl4 -0.00089 0.00179 -0.00116
Sc1 0.00045 0.00064 -0.00172
Sc2 0.00441 0.00180 -0.00006
Fe1 0.00106 -0.00082 0.00162
Fe2 0.00241 0.00030 -0.00261
Br1 -0.00012 0.00002 -0.00112
Br2 0.00015 0.00051 0.00190
Br3 0.00028 -0.00056 0.00010
Br4 0.00007 -0.00072 0.00017
Br5 -0.00005 -0.00037 0.00152
Br6 -0.00062 -0.00001 -0.00174
Br7 -0.00069 -0.00015 -0.00010
Br8 -0.00019 -0.00039 0.00009
Br9 -0.00024 -0.00058 0.00027
Br10 -0.00045 0.00018 -0.00072
Br11 0.00023 -0.00042 -0.00176
Br12 0.00025 -0.00083 0.00008
Br13 -0.00069 -0.00006 -0.00033
Br14 0.00005 -0.00011 0.00021
Br15 0.00034 -0.00206 0.00026
Br16 0.00014 -0.00020 0.00092
Br17 -0.00001 0.00012 0.00011
Br18 -0.00072 0.00055 0.00006
Br19 -0.00031 -0.00012 -0.00055
Br20 -0.00029 -0.00016 0.00190
Br21 0.00021 0.00014 -0.00022
Br22 -0.00015 -0.00020 0.00010
Br23 0.00522 0.00054 -0.00203
Br24 0.00042 -0.00006 0.00216
Tl1 -0.00087 0.00038 0.00088
Tl2 0.00151 -0.00193 -0.00078
Tl3 0.00096 0.00121 0.00046
Tl4 0.00007 0.00000 -0.00035
Tl5 0.00038 0.00039 -0.00095
Tl6 -0.00065 -0.00047 0.00103
Tl7 -0.00075 -0.00004 -0.00023
Tl8 -0.00040 0.00004 0.00021
Tl9 -0.01428 -0.00029 0.00202
Tl10 0.00001 0.00007 -0.00062
Tl11 -0.00028 0.00030 0.00011
Tl12 0.00019 0.00014 0.00027
Tl13 -0.00061 -0.00026 -0.00166
Tl14 0.00527 0.00051 0.00184
Tl15 0.00002 -0.00016 -0.00013
Tl16 0.00007 0.00047 -0.00006

Tl9 moved by 0.00014 0.00000 -0.01500; energy -267913.845012
Cl1 -0.00112 -0.00006 0.00105
Cl2 -0.00040 -0.00042 -0.00074
Cl3 0.00081 -0.00128 -0.00036
Cl4 0.00094 0.00024 -0.00113
Sc1 -0.00060 0.00329 -0.00684
Sc2 -0.00050 0.00303 0.00115
Fe1 -0.00219 -0.00133 0.00236
Fe2 0.00145 -0.00287 -0.00830
Br1 -0.00001 -0.00089 -0.00107
Br2 0.00022 0.00019 0.00083
Br3 0.00048 -0.00017 -0.00067
Br4 0.00013 0.00022 0.00009
Br5 -0.00009 -0.00072 0.00288
Br6 -0.00040 0.00042 -0.00253
Br7 -0.00049 -0.00064 -0.00106
Br8 -0.00024 -0.00005 0.00148
Br9 0.00003 -0.00023 0.00144
Br10 0.00094 0.00122 -0.00046
Br11 0.00054 0.00022 -0.00161
Br12 0.00044 -0.00119 -0.00053
Br13 -0.00032 0.00062 -0.00040
Br14 0.00046 -0.00058 0.00135
Br15 0.00102 -0.00068 -0.00036
Br16 0.00004 0.00029 0.00256
Br17 0.00000 0.00032 -0.00043
Br18 -0.00142 0.00163 0.00069
Br19 0.00004 -0.00080 -0.00039
Br20 -0.00050 -0.00074 0.00370
Br21 0.00018 0.00023 -0.00039
Br22 -0.00028 -0.00014 0.00039
Br23 0.00114 0.00021 -0.00278
Br24 -0.00120 -0.00029 -0.00701
Tl1 -0.00008 0.00387 -0.00090
Tl2 0.00049 -0.00239 0.00034
Tl3 0.00075 0.00160 0.00164
Tl4 0.00066 -0.00306 -0.00154
Tl5 0.00045 0.00026 -0.00183
Tl6 -0.00035 0.00041 0.00243
Tl7 -0.00009 -0.00112 0.00140
Tl8 -0.00033 0.00012 -0.00083
Tl9 -0.00199 0.00081 0.02186
Tl10 0.00124 0.00011 -0.00445
Tl11 -0.00029 0.00027 0.00054
Tl12 0.00000 0.00011 -0.00023
Tl13 0.00136 -0.00007 -0.00339
Tl14 -0.00112 -0.00010 0.00194
Tl15 0.00017 -0.00018 0.00044
Tl16 0.00002 0.00033 -0.00033

Tl9 moved by -0.00014 0.00000 0.01500; energy -267913.845009
Cl1 0.00013 0.00206 -0.00024
Cl2 -0.00074 -0.00047 0.00175
Cl3 0.00030 0.00042 -0.00064
Cl4 0.00006 0.00174 0.00034
Sc1 0.00096 -0.00247 0.00366
Sc2 0.00014 -0.00220 0.00197
Fe1 -0.00177 0.00189 0.00312
Fe2 0.00252 0.00344 0.00277
Br1 0.00019 0.00044 -0.00169
Br2 0.00043 -0.00036 0.00196
Br3 0.00028 -0.00003 0.00033
Br4 0.00029 -0.00116 -0.00014
Br5 -0.00009 0.00025 -0.00010
Br6 -0.00027 -0.00042 -0.00049
Br7 -0.00027 0.00028 0.00125
Br8 -0.00018 -0.00088 -0.00142
Br9 -0.00045 -0.00071 -0.00112
Br10 0.00068 0.00005 0.00023
Br11 0.00026 -0.00097 -0.00197
Br12 0.00000 0.00025 0.00021
Br13 -0.00073 -0.00130 -0.00065
Br14 -0.00027 0.00011 -0.00113
Br15 0.00001 0.00001 0.00143
Br16 0.00007 -0.00032 -0.00115
Br17 -0.00018 -0.00080 0.00021
Br18 -0.00019 -0.00035 -0.00044
Br19 -0.00016 0.00077 -0.00102
Br20 -0.00030 -0.00001 -0.00012
Br21 0.00032 0.00006 0.00023
Br22 0.00007 -0.00020 -0.00027
Br23 -0.00159 0.00009 0.00292
Br24 0.00146 -0.00002 0.00766
Tl1 -0.00070 -0.00330 0.00257
Tl2 -0.00003 0.00196 -0.00167
Tl3 -0.00053 -0.00237 -0.00053
Tl4 0.00011 0.00328 0.00093
Tl5 0.00033 0.00036 0.00015
Tl6 -0.00011 -0.00086 -0.00105
Tl7 -0.00013 0.00038 -0.00247
Tl8 -0.00045 0.00005 0.00144
Tl9 0.00229 -0.00026 -0.02230
Tl10 -0.00146 0.00012 0.00358
Tl11 -0.00012 0.00026 -0.00047
Tl12 0.00021 0.00012 0.00112
Tl13 -0.00155 -0.00028 0.00364
Tl14 0.00109 0.00100 -0.00185
Tl15 0.00006 -0.00018 -0.00071
Tl16 0.00003 0.00057 0.00018

Tl9 moved by 0.00000 -0.01500 0.00000; energy -267913.845031
Cl1 -0.00020 0.00194 0.00000
Cl2 -0.00238 -0.00328 0.00076
Cl3 0.00020 0.00046 -0.00076
Cl4 -0.00074 0.00182 -0.00174
Sc1 0.00084 -0.00164 0.00164
Sc2 -0.00002 -0.00595 0.00628
Fe1 -0.00192 -0.00445 -0.00064
Fe2 0.00154 -0.00148 -0.00555
Br1 0.00008 -0.00122 -0.00265
Br2 -0.00023 -0.00140 -0.00012
Br3 0.00055 -0.00181 0.00128
Br4 0.00013 -0.00121 0.00096
Br5 -0.00017 0.00053 0.00096
Br6 -0.00082 0.00152 -0.00218
Br7 -0.00002 0.00157 0.00091
Br8 -0.00017 0.00004 0.00017
Br9 -0.00079 -0.00099 -0.00049
Br10 0.00162 0.00119 0.00100
Br11 0.00008 0.00096 -0.00107
Br12 -0.00079 0.00115 -0.00093
Br13 -0.00027 0.00036 -0.00018
Br14 0.00064 -0.00073 0.00085
Br15 0.00242 -0.00309 0.00008
Br16 0.00028 -0.00066 0.00032
Br17 0.00075 0.00113 0.00060
Br18 -0.00088 0.00130 0.00057
Br19 0.00038 0.00157 -0.00168
Br20 -0.00064 -0.00102 0.00205
Br21 0.00021 0.00229 -0.00006
Br22 -0.00010 0.00067 0.00001
Br23 -0.00011 -0.00252 0.00002
Br24 -0.00002 -0.00215 -0.00036
Tl1 -0.00064 0.00065 0.00280
Tl2 -0.00002 -0.00014 -0.00245
Tl3 0.00012 -0.00058 0.00180
Tl4 0.00050 0.00042 -0.00175
Tl5 0.00040 -0.00025 -0.00092
Tl6 -0.00044 -0.00317 0.00162
Tl7 0.00015 -0.00387 -0.00201
Tl8 -0.00040 -0.00040 0.00042
Tl9 0.00093 0.01913 0.00056
Tl10 -0.00008 0.00150 -0.00047
Tl11 -0.00017 -0.00101 0.00002
Tl12 0.00008 -0.00143 0.00048
Tl13 -0.00005 0.00237 0.00036
Tl14 -0.00004 0.00479 -0.00026
Tl15 0.00018 -0.00212 -0.00009
Tl16 0.00005 -0.00076 -0.00013

Tl9 moved by 0.00000 0.01500 0.00000; energy -267913.845039
Cl1 -0.00078 0.00007 0.00081
Cl2 0.00108 0.00219 0.00031
Cl3 0.00091 -0.00131 -0.00023
Cl4 0.00177 0.00011 0.00095
Sc1 -0.00047 0.00244 -0.00481
Sc2 -0.00035 0.00668 -0.00307
Fe1 -0.00204 0.00508 0.00618
Fe2 0.00244 0.00208 0.00004
Br1 0.00009 0.00074 -0.00014
Br2 0.00088 0.00132 0.00300
Br3 0.00020 0.00155 -0.00162
Br4 0.00029 0.00030 -0.00104
Br5 -0.00001 -0.00099 0.00181
Br6 0.00014 -0.00151 -0.00083
Br7 -0.00073 -0.00192 -0.00071
Br8 -0.00024 -0.00098 -0.00011
Br9 0.00037 0.00006 0.00082
Br10 0.00000 0.00010 -0.00124
Br11 0.00072 -0.00171 -0.00252
Br12 0.00121 -0.00207 0.00060
Br13 -0.00078 -0.00105 -0.00086
Br14 -0.00045 0.00025 -0.00061
Br15 -0.00156 0.00264 0.00105
Br16 -0.00017 0.00065 0.00110
Br17 -0.00094 -0.00161 -0.00084
Br18 -0.00072 -0.00004 -0.00032
Br19 -0.00049 -0.00159 0.00026
Br20 -0.00018 0.00026 0.00154
Br21 0.00028 -0.00199 -0.00008
Br22 -0.00011 -0.00101 0.00011
Br23 -0.00033 0.00281 0.00010
Br24 0.00021 0.00181 0.00027
Tl1 -0.00014 -0.00001 -0.00111
Tl2 0.00047 -0.00028 0.00108
Tl3 0.00009 -0.00019 -0.00073
Tl4 0.00027 -0.00027 0.00116
Tl5 0.00038 0.00087 -0.00075
Tl6 -0.00002 0.00274 -0.00027
Tl7 -0.00036 0.00308 0.00090
Tl8 -0.00037 0.00058 0.00020
Tl9 -0.00019 -0.01857 -0.00051
Tl10 -0.00011 -0.00127 -0.00045
Tl11 -0.00025 0.00154 0.00003
Tl12 0.00012 0.00166 0.00042
Tl13 -0.00015 -0.00273 -0.00007
Tl14 -0.00004 -0.00390 0.00038
Tl15 0.00004 0.00176 -0.00018
Tl16 0.00000 0.00166 -0.00002

Tl10 moved by -0.01500 0.00000 0.00003; energy -267913.845047
Cl1 -0.00047 0.00125 0.00056
Cl2 -0.00091 -0.00071 0.00072
Cl3 0.00006 -0.00074 -0.00058
Cl4 0.00113 0.00073 -0.00045
Sc1 0.00525 -0.00051 -0.00348
Sc2 -0.00044 -0.00046 -0.00016
Fe1 -0.00215 0.00121 0.00111
Fe2 0.00673 0.00111 -0.00439
Br1 -0.00047 -0.00038 -0.00061
Br2 0.00003 -0.00015 0.00149
Br3 0.00004 -0.00001 -0.00001
Br4 -0.00034 -0.00037 0.00074
Br5 -0.00038 0.00009 0.00150
Br6 -0.00032 -0.00013 -0.00141
Br7 -0.00033 -0.00002 0.00026
Br8 -0.00048 -0.00074 0.00010
Br9 -0.00215 -0.00076 0.00111
Br10 0.00140 0.00082 -0.00030
Br11 0.00069 -0.00057 -0.00181
Br12 -0.00015 -0.00055 -0.00028
Br13 -0.00086 -0.00002 -0.00063
Br14 -0.00191 -0.00014 0.00104
Br15 0.00021 -0.00003 0.00067
Br16 -0.00578 -0.00219 -0.00011
Br17 -0.00050 -0.00014 -0.00027
Br18 -0.00067 0.00030 0.00033
Br19 0.00021 0.00019 -0.00068
Br20 -0.00613 0.00193 0.00114
Br21 0.00022 0.00014 0.00000
Br22 -0.00018 -0.00014 0.00010
Br23 0.00000 0.00017 0.00069
Br24 -0.00331 -0.00016 0.00370
Tl1 -0.00028 0.00273 0.00191
Tl2 0.00006 -0.00020 -0.00022
Tl3 -0.00013 -0.00041 0.00110
Tl4 0.00044 -0.00243 0.00109
Tl5 -0.00052 0.00061 -0.00079
Tl6 -0.00020 -0.00030 0.00071
Tl7 -0.00008 -0.00029 -0.00054
Tl8 -0.00127 -0.00028 0.00041
Tl9 0.00011 0.00028 0.00133
Tl10 0.01717 0.00028 -0.00297
Tl11 -0.00030 0.00029 -0.00007
Tl12 0.00017 0.00011 0.00054
Tl13 -0.00249 -0.00015 -0.00088
Tl14 -0.00085 0.00051 -0.00130
Tl15 0.00006 -0.00017 -0.00017
Tl16 0.00007 0.00045 -0.00022

Tl10 moved by 0.01500 0.00000 -0.00003; energy -267913.845041
Cl1 -0.00051 0.00075 0.00024
Cl2 -0.00020 -0.00014 0.00028
Cl3 0.00105 -0.00011 -0.00041
Cl4 -0.00016 0.00127 -0.00035
Sc1 -0.00492 0.00132 0.00033
Sc2 0.00007 0.00126 0.00334
Fe1 -0.00183 -0.00062 0.00442
Fe2 -0.00279 -0.00053 -0.00111
Br1 0.00064 -0.00013 -0.00220
Br2 0.00064 0.00015 0.00152
Br3 0.00072 -0.00034 -0.00019
Br4 0.00075 -0.00051 -0.00084
Br5 0.00021 -0.00056 0.00128
Br6 -0.00035 0.00013 -0.00161
Br7 -0.00042 -0.00034 -0.00007
Br8 0.00007 -0.00018 -0.00003
Br9 0.00173 -0.00014 -0.00075
Br10 0.00021 0.00045 0.00006
Br11 0.00012 -0.00018 -0.00178
Br12 0.00058 -0.00038 -0.00004
Br13 -0.00019 -0.00066 -0.00042
Br14 0.00211 -0.00038 -0.00078
Br15 0.00084 -0.00065 0.00038
Br16 0.00615 0.00237 0.00163
Br17 0.00032 -0.00034 0.00004
Br18 -0.00095 0.00097 -0.00009
Br19 -0.00033 -0.00022 -0.00073
Br20 0.00554 -0.00287 0.00254
Br21 0.00028 0.00016 -0.00016
Br22 -0.00002 -0.00020 0.00002
Br23 -0.00050 0.00012 -0.00054
Br24 0.00363 -0.00018 -0.00400
Tl1 -0.00051 -0.00212 -0.00025
Tl2 0.00040 -0.00025 -0.00115
Tl3 0.00035 -0.00034 -0.00002
Tl4 0.00032 0.00263 -0.00172
Tl5 0.00130 0.00001 -0.00088
Tl6 -0.00026 -0.00015 0.00066
Tl7 -0.00014 -0.00046 -0.00055
Tl8 0.00050 0.00046 0.00019
Tl9 0.00031 0.00025 -0.00139
Tl10 -0.01790 -0.00005 0.00201
Tl11 -0.00012 0.00024 0.00013
Tl12 0.00003 0.00012 0.00035
Tl13 0.00229 -0.00021 0.00119
Tl14 0.00081 0.00039 0.00145
Tl15 0.00016 -0.00019 -0.00009
Tl16 -0.00002 0.00045 0.00007

Tl10 moved by 0.00014 0.00000 -0.01500; energy -267913.845023
Cl1 0.00018 0.00163 0.00078
Cl2 -0.00056 0.00025 0.00162
Cl3 0.00043 0.00069 0.00046
Cl4 0.00047 0.00187 0.00054
Sc1 -0.00296 -0.00382 -0.00334
Sc2 -0.00015 -0.00220 -0.00085
Fe1 -0.00196 0.00245 0.00081
Fe2 -0.00072 0.00390 -0.00431
Br1 -0.00012 0.00014 -0.00098
Br2 0.00044 -0.00006 0.00311
Br3 0.00064 -0.00016 0.00161
Br4 -0.00013 -0.00073 0.00032
Br5 0.00001 0.00054 0.00009
Br6 -0.00027 -0.00030 -0.00057
Br7 -0.00028 0.00020 0.00114
Br8 -0.00012 -0.00108 -0.00123
Br9 0.00245 -0.00163 -0.00324
Br10 0.00080 -0.00022 0.00073
Br11 0.00043 -0.00138 -0.00227
Br12 0.00004 0.00027 0.00016
Br13 -0.00066 -0.00124 0.00027
Br14 0.00304 0.00123 -0.00324
Br15 0.00053 -0.00117 0.00153
Br16 -0.00186 -0.00101 -0.00156
Br17 -0.00021 -0.00090 0.00011
Br18 -0.00026 0.00014 0.00035
Br19 -0.00005 0.00104 -0.00123
Br20 -0.00226 0.00063 -0.00026
Br21 0.00028 0.00006 0.00059
Br22 0.00008 -0.00009 0.00004
Br23 -0.00019 0.00015 0.00313
Br24 0.00321 -0.00016 -0.00362
Tl1 0.00026 -0.00369 0.00195
Tl2 0.00034 -0.00039 -0.00280
Tl3 0.00024 -0.00033 -0.00188
Tl4 0.00115 0.00389 0.00081
Tl5 0.00049 -0.00109 0.00122
Tl6 -0.00026 0.00004 -0.00057
Tl7 -0.00017 -0.00053 -0.00180
Tl8 -0.00033 0.00124 0.00240
Tl9 0.00037 0.00025 -0.00407
Tl10 -0.00280 0.00006 0.02085
Tl11 -0.00004 0.00023 -0.00065
Tl12 0.00020 0.00012 0.00145
Tl13 0.00047 0.00000 -0.00266
Tl14 -0.00033 0.00086 -0.00415
Tl15 0.00011 -0.00014 -0.00070
Tl16 0.00000 0.00049 -0.00009

Tl10 moved by -0.00014 0.00000 0.01500; energy -267913.845009
Cl1 -0.00116 0.00038 0.00003
Cl2 -0.00055 -0.00109 -0.00062
Cl3 0.00067 -0.00153 -0.00145
Cl4 0.00051 0.00015 -0.00135
Sc1 0.00336 0.00460 0.00015
Sc2 -0.00021 0.00298 0.00402
Fe1 -0.00202 -0.00185 0.00471
Fe2 0.00471 -0.00330 -0.00123
Br1 0.00028 -0.00065 -0.00182
Br2 0.00023 0.00007 -0.00008
Br3 0.00012 -0.00020 -0.00179
Br4 0.00053 -0.00015 -0.00042
Br5 -0.00019 -0.00100 0.00268
Br6 -0.00040 0.00031 -0.00245
Br7 -0.00047 -0.00055 -0.00095
Br8 -0.00030 0.00015 0.00129
Br9 -0.00297 0.00091 0.00377
Br10 0.00080 0.00148 -0.00097
Br11 0.00037 0.00062 -0.00132
Br12 0.00039 -0.00120 -0.00048
Br13 -0.00039 0.00055 -0.00132
Br14 -0.00294 -0.00192 0.00365
Br15 0.00053 0.00048 -0.00048
Br16 0.00203 0.00106 0.00301
Br17 0.00002 0.00042 -0.00034
Br18 -0.00134 0.00112 -0.00010
Br19 -0.00007 -0.00106 -0.00019
Br20 0.00150 -0.00146 0.00389
Br21 0.00021 0.00023 -0.00074
Br22 -0.00029 -0.00025 0.00008
Br23 -0.00030 0.00014 -0.00295
Br24 -0.00274 -0.00018 0.00317
Tl1 -0.00104 0.00428 -0.00025
Tl2 0.00012 -0.00007 0.00143
Tl3 -0.00002 -0.00042 0.00296
Tl4 -0.00038 -0.00369 -0.00139
Tl5 0.00028 0.00171 -0.00288
Tl6 -0.00020 -0.00048 0.00192
Tl7 -0.00005 -0.00022 0.00071
Tl8 -0.00044 -0.00105 -0.00179
Tl9 0.00005 0.00028 0.00398
Tl10 0.00242 0.00018 -0.02177
Tl11 -0.00038 0.00030 0.00070
Tl12 0.00001 0.00011 -0.00055
Tl13 -0.00070 -0.00036 0.00291
Tl14 0.00026 0.00004 0.00424
Tl15 0.00010 -0.00022 0.00043
Tl16 0.00005 0.00041 -0.00006

Tl10 moved by 0.00000 -0.01500 0.00000; energy -267913.845015
Cl1 0.00009 0.00229 0.00133
Cl2 -0.00103 -0.00096 0.00109
Cl3 -0.00006 0.00115 0.00052
Cl4 0.00074 0.00056 0.00063
Sc1 -0.00081 -0.00455 -0.00575
Sc2 -0.00026 -0.00223 -0.00202
Fe1 -0.00201 -0.00236 0.00618
Fe2 0.00282 -0.00414 0.00093
Br1 -0.00057 -0.00100 -0.00001
Br2 -0.00050 -0.00096 0.00019
Br3 0.00120 -0.00113 0.00132
Br4 0.00085 -0.00071 -0.00161
Br5 0.00002 0.00147 0.00114
Br6 -0.00070 0.00094 -0.00203
Br7 0.00000 0.00085 0.00067
Br8 -0.00034 0.00090 0.00026
Br9 0.00149 -0.00346 -0.00260
Br10 0.00073 0.00026 -0.00107
Br11 0.00029 0.00117 -0.00223
Br12 -0.00010 0.00078 0.00002
Br13 -0.00002 0.00097 -0.00139
Br14 -0.00219 -0.00384 0.00357
Br15 0.00093 -0.00085 0.00009
Br16 -0.00263 -0.00148 0.00104
Br17 0.00013 0.00096 -0.00026
Br18 -0.00122 0.00175 -0.00068
Br19 0.00008 0.00162 -0.00028
Br20 0.00262 -0.00214 0.00147
Br21 0.00025 0.00127 -0.00016
Br22 -0.00014 0.00224 0.00004
Br23 -0.00025 -0.00102 0.00007
Br24 0.00024 -0.00252 -0.00035
Tl1 0.00090 -0.00106 -0.00188
Tl2 0.00002 0.00045 0.00056
Tl3 0.00033 0.00006 -0.00079
Tl4 -0.00096 -0.00147 0.00275
Tl5 0.00069 -0.00299 -0.00077
Tl6 -0.00028 -0.00110 0.00063
Tl7 -0.00006 -0.00110 -0.00037
Tl8 -0.00071 -0.00298 0.00025
Tl9 0.00025 0.00165 -0.00001
Tl10 0.00001 0.02133 -0.00068
Tl11 -0.00018 -0.00128 0.00003
Tl12 0.00010 -0.00198 0.00044
Tl13 0.00004 0.00471 0.00000
Tl14 0.00002 0.00347 0.00000
Tl15 0.00016 -0.00176 -0.00011
Tl16 0.00006 -0.00175 -0.00017

Tl10 moved by 0.00000 0.01500 0.00000; energy -267913.845019
Cl1 -0.00107 -0.00028 -0.00052
Cl2 -0.00008 0.00010 -0.00009
Cl3 0.00116 -0.00200 -0.00152
Cl4 0.00024 0.00143 -0.00143
Sc1 0.00120 0.00535 0.00261
Sc2 -0.00011 0.00302 0.00516
Fe1 -0.00197 0.00296 -0.00069
Fe2 0.00118 0.00471 -0.00642
Br1 0.00069 0.00042 -0.00284
Br2 0.00117 0.00096 0.00282
Br3 -0.00044 0.00078 -0.00152
Br4 -0.00048 -0.00011 0.00147
Br5 -0.00020 -0.00194 0.00164
Br6 0.00003 -0.00093 -0.00099
Br7 -0.00075 -0.00121 -0.00048
Br8 -0.00008 -0.00183 -0.00019
Br9 -0.00199 0.00266 0.00310
Br10 0.00088 0.00101 0.00084
Br11 0.00052 -0.00193 -0.00135
Br12 0.00053 -0.00171 -0.00034
Br13 -0.00102 -0.00166 0.00034
Br14 0.00229 0.00320 -0.00314
Br15 0.00012 0.00018 0.00096
Br16 0.00289 0.00157 0.00046
Br17 -0.00032 -0.00144 0.00003
Br18 -0.00039 -0.00048 0.00092
Br19 -0.00019 -0.00165 -0.00113
Br20 -0.00328 0.00126 0.00221
Br21 0.00025 -0.00098 0.00001
Br22 -0.00007 -0.00258 0.00007
Br23 -0.00024 0.00132 0.00006
Br24 0.00002 0.00218 0.00015
Tl1 -0.00166 0.00170 0.00351
Tl2 0.00044 -0.00089 -0.00191
Tl3 -0.00011 -0.00081 0.00188
Tl4 0.00176 0.00164 -0.00339
Tl5 0.00008 0.00362 -0.00090
Tl6 -0.00018 0.00065 0.00074
Tl7 -0.00016 0.00035 -0.00072
Tl8 -0.00007 0.00314 0.00036
Tl9 0.00017 -0.00112 -0.00001
Tl10 -0.00032 -0.02104 -0.00057
Tl11 -0.00023 0.00181 0.00003
Tl12 0.00010 0.00221 0.00045
Tl13 -0.00027 -0.00507 0.00026
Tl14 -0.00007 -0.00257 0.00018
Tl15 0.00006 0.00140 -0.00016
Tl16 -0.00001 0.00264 0.00003

Tl13 moved by -0.01500 0.00000 0.00003; energy -267913.845044
Cl1 -0.00063 0.00078 0.00064
Cl2 -0.00023 -0.00057 0.00054
Cl3 0.00111 -0.00026 -0.00027
Cl4 0.00027 0.00078 -0.00015
Sc1 -0.00504 0.00187 -0.00424
Sc2 -0.00033 0.00064 0.00151
Fe1 -0.00215 0.00016 0.00272
Fe2 -0.00255 -0.00119 -0.00504
Br1 0.00011 -0.00052 -0.00143
Br2 -0.00298 -0.00175 0.00415
Br3 -0.00276 0.00160 0.00266
Br4 0.00026 -0.00017 -0.00008
Br5 0.00014 -0.00020 0.00147
Br6 -0.00032 0.00036 -0.00129
Br7 -0.00046 -0.00055 0.00031
Br8 0.00004 -0.00037 0.00021
Br9 0.00007 -0.00112 0.00162
Br10 0.00060 0.00085 0.00021
Br11 0.00040 -0.00031 -0.00187
Br12 0.00042 -0.00043 -0.00022
Br13 0.00000 -0.00037 -0.00051
Br14 0.00041 0.00030 0.00173
Br15 0.00080 -0.00029 0.00054
Br16 -0.00079 0.00250 -0.00253
Br17 0.00010 -0.00028 -0.00015
Br18 -0.00110 0.00090 0.00017
Br19 -0.00008 -0.00008 -0.00076
Br20 -0.00128 -0.00300 -0.00182
Br21 0.00019 0.00017 0.00013
Br22 -0.00005 -0.00010 0.00014
Br23 -0.00175 -0.00011 -0.00189
Br24 0.00023 -0.00021 -0.00040
Tl1 -0.00045 0.00019 0.00029
Tl2 -0.00007 0.00272 -0.00172
Tl3 0.00035 -0.00280 -0.00064
Tl4 0.00031 0.00026 -0.00085
Tl5 0.00111 -0.00021 -0.00054
Tl6 -0.00028 0.00052 0.00106
Tl7 -0.00003 -0.00110 -0.00009
Tl8 0.00027 0.00048 0.00049
Tl9 0.00070 0.00031 0.00144
Tl10 -0.00248 0.00027 0.00011
Tl11 -0.00012 0.00019 0.00008
Tl12 0.00005 0.00007 0.00045
Tl13 0.01779 -0.00048 0.00492
Tl14 -0.00007 0.00041 -0.00093
Tl15 0.00029 -0.00019 -0.00001
Tl16 -0.00002 0.00037 -0.00016

Tl13 moved by 0.01500 0.00000 -0.00003; energy -267913.845042
Cl1 -0.00035 0.00122 0.00017
Cl2 -0.00088 -0.00029 0.00045
Cl3 -0.00001 -0.00059 -0.00073
Cl4 0.00071 0.00122 -0.00066
Sc1 0.00546 -0.00106 0.00107
Sc2 -0.00004 0.00015 0.00165
Fe1 -0.00182 0.00043 0.00279
Fe2 0.00656 0.00176 -0.00050
Br1 0.00007 0.00005 -0.00135
Br2 0.00346 0.00157 -0.00102
Br3 0.00334 -0.00177 -0.00274
Br4 0.00016 -0.00076 0.00002
Br5 -0.00033 -0.00026 0.00130
Br6 -0.00035 -0.00035 -0.00173
Br7 -0.00029 0.00020 -0.00012
Br8 -0.00046 -0.00056 -0.00014
Br9 -0.00042 0.00028 -0.00135
Br10 0.00101 0.00042 -0.00046
Br11 0.00041 -0.00044 -0.00171
Br12 0.00001 -0.00051 -0.00010
Br13 -0.00105 -0.00031 -0.00054
Br14 -0.00015 -0.00086 -0.00155
Br15 0.00025 -0.00039 0.00051
Br16 0.00087 -0.00244 0.00388
Br17 -0.00029 -0.00019 -0.00008
Br18 -0.00051 0.00037 0.00008
Br19 -0.00003 0.00005 -0.00065
Br20 0.00044 0.00216 0.00533
Br21 0.00031 0.00013 -0.00028
Br22 -0.00016 -0.00023 -0.00002
Br23 0.00125 0.00040 0.00207
Br24 -0.00003 -0.00013 0.00029
Tl1 -0.00033 0.00043 0.00139
Tl2 0.00052 -0.00317 0.00036
Tl3 -0.00015 0.00205 0.00173
Tl4 0.00046 -0.00009 0.00026
Tl5 -0.00034 0.00084 -0.00113
Tl6 -0.00018 -0.00097 0.00030
Tl7 -0.00019 0.00034 -0.00100
Tl8 -0.00105 -0.00031 0.00012
Tl9 -0.00028 0.00022 -0.00149
Tl10 0.00230 -0.00004 -0.00103
Tl11 -0.00029 0.00034 -0.00003
Tl12 0.00016 0.00016 0.00044
Tl13 -0.01778 0.00012 -0.00461
Tl14 0.00002 0.00049 0.00107
Tl15 -0.00007 -0.00017 -0.00025
Tl16 0.00007 0.00052 0.00001

Tl13 moved by 0.00014 0.00000 -0.01500; energy -267913.844948
Cl1 -0.00110 0.00083 -0.00116
Cl2 -0.00086 -0.00177 0.00174
Cl3 0.00127 -0.00057 -0.00220
Cl4 0.00046 0.00023 0.00078
Sc1 -0.00073 0.00369 0.00760
Sc2 -0.00007 0.00139 -0.00052
Fe1 -0.00186 -0.00046 0.00094
Fe2 0.00120 -0.00294 0.00497
Br1 0.00027 -0.00011 -0.00014
Br2 0.00175 -0.00057 -0.00264
Br3 0.00169 0.00043 -0.00480
Br4 0.00038 -0.00058 0.00129
Br5 0.00017 -0.00137 0.00138
Br6 -0.00038 0.00060 -0.00097
Br7 -0.00040 -0.00084 0.00061
Br8 0.00003 0.00063 0.00009
Br9 0.00069 -0.00017 -0.00202
Br10 0.00074 0.00124 0.00102
Br11 0.00028 -0.00017 -0.00111
Br12 0.00046 -0.00052 0.00039
Br13 0.00015 -0.00054 -0.00209
Br14 0.00068 -0.00023 -0.00182
Br15 0.00028 0.00072 0.00164
Br16 -0.00123 0.00234 -0.00659
Br17 0.00018 -0.00021 0.00048
Br18 -0.00138 0.00078 -0.00117
Br19 -0.00016 -0.00015 -0.00002
Br20 -0.00194 -0.00275 -0.00539
Br21 0.00034 0.00023 -0.00070
Br22 -0.00007 -0.00025 -0.00031
Br23 -0.00404 -0.00037 -0.00842
Br24 -0.00045 -0.00012 0.00229
Tl1 -0.00034 -0.00011 -0.00124
Tl2 -0.00109 0.00589 0.00017
Tl3 -0.00117 -0.00562 0.00115
Tl4 0.00040 0.00065 -0.00274
Tl5 0.00080 0.00182 -0.00124
Tl6 -0.00024 -0.00141 0.00062
Tl7 -0.00017 0.00065 -0.00046
Tl8 -0.00005 -0.00124 -0.00006
Tl9 0.00195 0.00048 -0.00352
Tl10 -0.00112 -0.00002 -0.00324
Tl11 -0.00021 0.00022 0.00060
Tl12 0.00006 0.00009 -0.00012
Tl13 0.00462 -0.00045 0.03027
Tl14 0.00002 0.00041 -0.00344
Tl15 0.00023 -0.00022 -0.00048
Tl16 -0.00001 0.00048 0.00057

Tl13 moved by -0.00014 0.00000 0.01500; energy -267913.844951
Cl1 0.00012 0.00117 0.00197
Cl2 -0.00025 0.00093 -0.00075
Cl3 -0.00017 -0.00029 0.00122
Cl4 0.00052 0.00178 -0.00159
Sc1 0.00107 -0.00292 -0.01077
Sc2 -0.00030 -0.00061 0.00369
Fe1 -0.00212 0.00107 0.00458
Fe2 0.00275 0.00355 -0.01049
Br1 -0.00009 -0.00035 -0.00263
Br2 -0.00113 0.00053 0.00570
Br3 -0.00099 -0.00072 0.00465
Br4 0.00004 -0.00035 -0.00136
Br5 -0.00034 0.00091 0.00139
Br6 -0.00029 -0.00060 -0.00205
Br7 -0.00035 0.00049 -0.00042
Br8 -0.00045 -0.00157 -0.00003
Br9 -0.00105 -0.00069 0.00234
Br10 0.00087 0.00002 -0.00127
Br11 0.00053 -0.00058 -0.00249
Br12 -0.00004 -0.00041 -0.00072
Br13 -0.00120 -0.00014 0.00105
Br14 -0.00042 -0.00031 0.00205
Br15 0.00077 -0.00142 -0.00060
Br16 0.00119 -0.00210 0.00773
Br17 -0.00037 -0.00027 -0.00071
Br18 -0.00022 0.00049 0.00142
Br19 0.00004 0.00013 -0.00139
Br20 0.00097 0.00176 0.00871
Br21 0.00016 0.00006 0.00054
Br22 -0.00014 -0.00009 0.00043
Br23 0.00379 0.00068 0.00922
Br24 0.00066 -0.00021 -0.00242
Tl1 -0.00045 0.00072 0.00292
Tl2 0.00157 -0.00641 -0.00158
Tl3 0.00140 0.00492 -0.00010
Tl4 0.00037 -0.00047 0.00214
Tl5 -0.00001 -0.00121 -0.00042
Tl6 -0.00022 0.00096 0.00074
Tl7 -0.00004 -0.00140 -0.00063
Tl8 -0.00071 0.00142 0.00068
Tl9 -0.00156 0.00005 0.00350
Tl10 0.00091 0.00025 0.00236
Tl11 -0.00020 0.00031 -0.00055
Tl12 0.00014 0.00014 0.00101
Tl13 -0.00473 0.00004 -0.03017
Tl14 -0.00007 0.00048 0.00362
Tl15 -0.00001 -0.00014 0.00021
Tl16 0.00006 0.00042 -0.00072

Tl13 moved by 0.00000 -0.01500 0.00000; energy -267913.844968
Cl1 0.00032 0.00306 0.00068
Cl2 -0.00078 -0.00073 -0.00036
Cl3 -0.00014 0.00178 0.00007
Cl4 0.00036 0.00072 -0.00055
Sc1 0.00067 -0.00661 -0.00113
Sc2 -0.00027 -0.00015 0.00205
Fe1 -0.00194 -0.00049 0.00250
Fe2 0.00167 -0.00547 -0.00313
Br1 0.00007 -0.00068 -0.00128
Br2 -0.00263 -0.00177 0.00250
Br3 0.00341 -0.00240 -0.00115
Br4 0.00016 -0.00070 -0.00014
Br5 -0.00010 0.00168 0.00030
Br6 -0.00061 0.00105 -0.00114
Br7 -0.00016 0.00091 -0.00039
Br8 -0.00021 0.00121 0.00112
Br9 -0.00257 -0.00222 0.00105
Br10 0.00105 0.00050 0.00006
Br11 0.00041 0.00026 -0.00202
Br12 0.00020 0.00022 -0.00042
Br13 -0.00006 0.00150 -0.00091
Br14 0.00221 -0.00175 -0.00082
Br15 0.00070 -0.00050 0.00128
Br16 0.00293 -0.00573 0.00565
Br17 -0.00013 0.00050 0.00013
Br18 -0.00119 0.00216 0.00004
Br19 -0.00003 0.00061 -0.00048
Br20 -0.00342 -0.00550 -0.00343
Br21 0.00026 0.00189 -0.00022
Br22 -0.00014 0.00176 0.00010
Br23 -0.00034 -0.00149 -0.00006
Br24 0.00012 -0.00128 -0.00017
Tl1 -0.00040 0.00050 -0.00046
Tl2 0.00149 -0.00252 0.00309
Tl3 -0.00116 -0.00260 -0.00319
Tl4 0.00045 0.00005 0.00110
Tl5 0.00030 -0.00218 0.00024
Tl6 -0.00029 -0.00220 -0.00016
Tl7 0.00004 -0.00204 0.00042
Tl8 -0.00030 -0.00203 -0.00081
Tl9 0.00030 0.00281 0.00007
Tl10 -0.00007 0.00500 -0.00027
Tl11 -0.00019 -0.00168 0.00003
Tl12 0.00009 -0.00147 0.00040
Tl13 -0.00026 0.02794 0.00003
Tl14 -0.00001 0.00171 0.00003
Tl15 0.00012 -0.00156 -0.00009
Tl16 0.00006 -0.00206 -0.00018

Tl13 moved by 0.00000 0.01500 0.00000; energy -267913.844962
Cl1 -0.00130 -0.00107 0.00012
Cl2 -0.00033 -0.00013 0.00135
Cl3 0.00125 -0.00263 -0.00107
Cl4 0.00062 0.00127 -0.00025
Sc1 -0.00035 0.00745 -0.00204
Sc2 -0.00009 0.00095 0.00111
Fe1 -0.00203 0.00107 0.00301
Fe2 0.00226 0.00602 -0.00239
Br1 0.00011 0.00021 -0.00149
Br2 0.00315 0.00166 0.00059
Br3 -0.00282 0.00220 0.00106
Br4 0.00026 -0.00022 0.00008
Br5 -0.00008 -0.00215 0.00248
Br6 -0.00007 -0.00104 -0.00189
Br7 -0.00059 -0.00126 0.00058
Br8 -0.00021 -0.00214 -0.00105
Br9 0.00229 0.00139 -0.00080
Br10 0.00055 0.00077 -0.00030
Br11 0.00040 -0.00101 -0.00157
Br12 0.00023 -0.00116 0.00010
Br13 -0.00099 -0.00219 -0.00014
Br14 -0.00190 0.00119 0.00098
Br15 0.00035 -0.00017 -0.00023
Br16 -0.00295 0.00586 -0.00448
Br17 -0.00006 -0.00098 -0.00035
Br18 -0.00042 -0.00088 0.00021
Br19 -0.00009 -0.00064 -0.00093
Br20 0.00248 0.00463 0.00680
Br21 0.00024 -0.00159 0.00006
Br22 -0.00007 -0.00210 0.00001
Br23 -0.00015 0.00178 0.00030
Br24 0.00008 0.00094 0.00006
Tl1 -0.00039 0.00012 0.00213
Tl2 -0.00100 0.00207 -0.00439
Tl3 0.00140 0.00185 0.00433
Tl4 0.00032 0.00013 -0.00171
Tl5 0.00049 0.00281 -0.00192
Tl6 -0.00017 0.00175 0.00153
Tl7 -0.00026 0.00129 -0.00150
Tl8 -0.00047 0.00220 0.00141
Tl9 0.00014 -0.00228 -0.00014
Tl10 -0.00014 -0.00478 -0.00063
Tl11 -0.00022 0.00221 0.00003
Tl12 0.00011 0.00170 0.00049
Tl13 0.00034 -0.02840 0.00053
Tl14 -0.00004 -0.00081 0.00009
Tl15 0.00010 0.00120 -0.00018
Tl16 -0.00002 0.00296 0.00003

Tl14 moved by -0.01500 0.00000 0.00003; energy -267913.845100
Cl1 -0.00058 0.00097 0.00036
Cl2 -0.00149 -0.00118 0.00059
Cl3 0.00056 -0.00050 -0.00048
Cl4 -0.00097 0.00170 -0.00081
Sc1 0.00023 0.00053 -0.00145
Sc2 0.00282 0.00123 0.00162
Fe1 0.00082 -0.00075 0.00278
Fe2 0.00199 0.00018 -0.00271
Br1 -0.00012 0.00052 -0.00205
Br2 0.00035 0.00011 0.00154
Br3 0.00037 -0.00030 -0.00013
Br4 -0.00003 -0.00105 -0.00062
Br5 -0.00003 -0.00031 0.00130
Br6 -0.00063 -0.00004 -0.00147
Br7 -0.00058 -0.00009 0.00015
Br8 -0.00015 -0.00036 -0.00005
Br9 -0.00020 -0.00060 0.00009
Br10 -0.00111 0.00127 -0.00093
Br11 0.00014 -0.00035 -0.00184
Br12 0.00033 -0.00053 0.00002
Br13 -0.00050 -0.00025 -0.00051
Br14 0.00012 -0.00015 0.00007
Br15 -0.00125 -0.00074 0.00129
Br16 0.00016 -0.00001 0.00060
Br17 0.00006 -0.00012 0.00010
Br18 -0.00088 0.00068 0.00010
Br19 -0.00028 0.00000 -0.00073
Br20 -0.00030 -0.00041 0.00170
Br21 0.00021 0.00027 -0.00018
Br22 -0.00010 -0.00014 0.00008
Br23 -0.00021 0.00013 -0.00190
Br24 -0.00116 -0.00016 0.00133
Tl1 -0.00125 -0.00086 0.00131
Tl2 0.00061 -0.00034 -0.00056
Tl3 0.00060 -0.00025 0.00066
Tl4 -0.00058 0.00122 0.00016
Tl5 0.00047 0.00022 -0.00101
Tl6 -0.00069 -0.00054 0.00083
Tl7 -0.00053 -0.00029 -0.00052
Tl8 -0.00031 0.00015 0.00014
Tl9 -0.00508 0.00026 -0.00125
Tl10 -0.00095 0.00016 -0.00072
Tl11 -0.00025 0.00024 0.00003
Tl12 0.00014 0.00008 0.00042
Tl13 -0.00015 -0.00016 0.00019
Tl14 0.01029 0.00041 0.00261
Tl15 0.00007 -0.00022 -0.00017
Tl16 0.00005 0.00042 -0.00003

Tl14 moved by 0.01500 0.00000 -0.00003; energy -267913.845101
Cl1 -0.00041 0.00104 0.00044
Cl2 0.00042 0.00029 0.00038
Cl3 0.00055 -0.00036 -0.00052
Cl4 0.00191 0.00027 -0.00001
Sc1 0.00013 0.00027 -0.00171
Sc2 -0.00318 -0.00040 0.00155
Fe1 -0.00479 0.00132 0.00274
Fe2 0.00198 0.00041 -0.00280
Br1 0.00029 -0.00098 -0.00073
Br2 0.00032 -0.00010 0.00149
Br3 0.00038 -0.00006 -0.00005
Br4 0.00044 0.00012 0.00054
Br5 -0.00015 -0.00015 0.00147
Br6 -0.00004 0.00004 -0.00154
Br7 -0.00017 -0.00027 0.00004
Br8 -0.00026 -0.00056 0.00011
Br9 -0.00022 -0.00034 0.00023
Br10 0.00268 0.00006 0.00066
Br11 0.00066 -0.00040 -0.00175
Br12 0.00011 -0.00040 -0.00034
Br13 -0.00054 -0.00043 -0.00055
Br14 0.00007 -0.00033 0.00015
Br15 0.00235 0.00014 -0.00029
Br16 -0.00004 -0.00001 0.00080
Br17 -0.00024 -0.00037 -0.00033
Br18 -0.00073 0.00059 0.00014
Br19 0.00016 -0.00003 -0.00068
Br20 -0.00051 -0.00035 0.00188
Br21 0.00029 0.00003 0.00002
Br22 -0.00010 -0.00019 0.00004
Br23 -0.00030 0.00016 0.00203
Br24 0.00100 -0.00017 -0.00132
Tl1 0.00046 0.00142 0.00037
Tl2 -0.00015 -0.00009 -0.00079
Tl3 -0.00039 -0.00052 0.00043
Tl4 0.00135 -0.00099 -0.00075
Tl5 0.00031 0.00040 -0.00066
Tl6 0.00024 0.00009 0.00054
Tl7 0.00031 -0.00046 -0.00056
Tl8 -0.00045 0.00002 0.00046
Tl9 0.00549 0.00026 0.00106
Tl10 0.00071 0.00007 -0.00014
Tl11 -0.00017 0.00029 0.00003
Tl12 0.00006 0.00015 0.00047
Tl13 -0.00006 -0.00020 0.00010
Tl14 -0.00993 0.00043 -0.00241
Tl15 0.00015 -0.00014 -0.00010
Tl16 0.00000 0.00047 -0.00012

Tl14 moved by 0.00014 0.00000 -0.01500; energy -267913.844979
Cl1 -0.00038 0.00080 0.00127
Cl2 0.00065 0.00090 -0.00171
Cl3 0.00021 -0.00062 0.00023
Cl4 -0.00033 0.00173 -0.00266
Sc1 0.00019 0.00034 -0.00374
Sc2 0.00007 0.00053 0.00821
Fe1 -0.00178 0.00027 0.00844
Fe2 0.00201 0.00036 -0.00456
Br1 -0.00021 0.00028 -0.00572
Br2 0.00048 0.00081 0.00252
Br3 0.00061 -0.00099 0.00094
Br4 -0.00005 -0.00074 -0.00422
Br5 0.00002 -0.00023 0.00209
Br6 -0.00032 -0.00045 -0.00225
Br7 -0.00042 0.00019 -0.00074
Br8 -0.00011 -0.00049 0.00077
Br9 -0.00036 -0.00005 0.00126
Br10 -0.00022 0.00051 -0.00203
Br11 0.00039 -0.00005 -0.00250
Br12 0.00024 -0.00065 -0.00097
Br13 -0.00089 0.00001 0.00016
Br14 -0.00001 -0.00070 0.00106
Br15 0.00230 -0.00038 -0.00154
Br16 0.00051 0.00036 0.00211
Br17 -0.00015 -0.00023 -0.00093
Br18 -0.00072 0.00082 0.00095
Br19 -0.00013 -0.00064 -0.00132
Br20 0.00002 -0.00074 0.00317
Br21 0.00016 0.00003 0.00006
Br22 -0.00012 -0.00018 0.00036
Br23 -0.00064 0.00025 -0.01193
Br24 0.00012 -0.00018 -0.00271
Tl1 -0.00066 0.00232 0.00144
Tl2 0.00040 -0.00375 -0.00246
Tl3 0.00025 0.00282 -0.00103
Tl4 0.00018 -0.00193 0.00054
Tl5 0.00066 -0.00031 -0.00184
Tl6 -0.00017 0.00066 0.00042
Tl7 -0.00001 -0.00107 -0.00067
Tl8 -0.00008 0.00078 -0.00089
Tl9 -0.00146 -0.00006 0.00189
Tl10 -0.00146 0.00002 -0.00465
Tl11 -0.00023 0.00032 -0.00022
Tl12 -0.00004 0.00021 0.00043
Tl13 -0.00112 -0.00021 -0.00343
Tl14 0.00248 -0.00100 0.02637
Tl15 0.00003 -0.00007 0.00051
Tl16 0.00007 0.00042 -0.00050

Tl14 moved by -0.00014 0.00000 0.01500; energy -267913.844985
Cl1 -0.00060 0.00119 -0.00046
Cl2 -0.00173 -0.00177 0.00267
Cl3 0.00089 -0.00024 -0.00122
Cl4 0.00130 0.00025 0.00183
Sc1 0.00017 0.00047 0.00057
Sc2 -0.00045 0.00030 -0.00504
Fe1 -0.00220 0.00029 -0.00293
Fe2 0.00196 0.00022 -0.00096
Br1 0.00041 -0.00092 0.00303
Br2 0.00019 -0.00079 0.00050
Br3 0.00015 0.00062 -0.00113
Br4 0.00050 -0.00002 0.00425
Br5 -0.00020 -0.00024 0.00069
Br6 -0.00035 0.00045 -0.00078
Br7 -0.00034 -0.00054 0.00092
Br8 -0.00031 -0.00044 -0.00070
Br9 -0.00007 -0.00089 -0.00093
Br10 0.00182 0.00078 0.00177
Br11 0.00042 -0.00070 -0.00109
Br12 0.00019 -0.00029 0.00065
Br13 -0.00016 -0.00068 -0.00120
Br14 0.00020 0.00023 -0.00083
Br15 -0.00122 -0.00027 0.00256
Br16 -0.00039 -0.00040 -0.00069
Br17 -0.00003 -0.00026 0.00070
Br18 -0.00089 0.00045 -0.00070
Br19 0.00001 0.00061 -0.00010
Br20 -0.00083 0.00000 0.00042
Br21 0.00033 0.00027 -0.00021
Br22 -0.00009 -0.00016 -0.00024
Br23 0.00006 0.00004 0.01117
Br24 0.00005 -0.00016 0.00262
Tl1 -0.00012 -0.00168 0.00021
Tl2 0.00006 0.00324 0.00108
Tl3 -0.00003 -0.00352 0.00210
Tl4 0.00059 0.00208 -0.00116
Tl5 0.00012 0.00094 0.00016
Tl6 -0.00029 -0.00111 0.00095
Tl7 -0.00020 0.00032 -0.00040
Tl8 -0.00069 -0.00061 0.00148
Tl9 0.00184 0.00059 -0.00188
Tl10 0.00129 0.00021 0.00376
Tl11 -0.00019 0.00021 0.00028
Tl12 0.00024 0.00002 0.00046
Tl13 0.00089 -0.00015 0.00366
Tl14 -0.00247 0.00189 -0.02544
Tl15 0.00019 -0.00029 -0.00077
Tl16 -0.00002 0.00047 0.00035

Tl14 moved by 0.00000 -0.01500 0.00000; energy -267913.845019
Cl1 -0.00067 0.00125 0.00044
Cl2 -0.00084 0.00028 0.00178
Cl3 0.00033 -0.00013 -0.00086
Cl4 0.00076 0.00274 0.00014
Sc1 0.00022 0.00077 -0.00158
Sc2 0.00081 -0.01034 0.00077
Fe1 -0.00314 -0.00751 0.00276
Fe2 0.00195 0.00035 -0.00248
Br1 0.00048 -0.00392 0.00175
Br2 0.00008 -0.00044 0.00159
Br3 0.00060 -0.00088 -0.00024
Br4 -0.00032 -0.00438 -0.00295
Br5 -0.00003 0.00029 0.00183
Br6 -0.00074 0.00168 -0.00278
Br7 0.00003 0.00188 0.00154
Br8 -0.00029 0.00010 -0.00048
Br9 -0.00025 -0.00113 -0.00014
Br10 0.00200 0.00059 0.00028
Br11 -0.00008 0.00162 -0.00104
Br12 -0.00099 0.00167 -0.00045
Br13 -0.00030 0.00008 -0.00034
Br14 0.00007 -0.00063 0.00020
Br15 -0.00073 -0.00157 0.00054
Br16 -0.00005 -0.00074 0.00108
Br17 0.00097 0.00153 0.00037
Br18 -0.00058 0.00092 0.00001
Br19 0.00049 0.00241 -0.00139
Br20 -0.00027 -0.00081 0.00131
Br21 0.00026 0.00240 -0.00019
Br22 -0.00012 0.00125 -0.00005
Br23 -0.00031 -0.00181 0.00019
Br24 0.00049 -0.00372 -0.00027
Tl1 -0.00055 0.00001 0.00248
Tl2 -0.00003 0.00008 -0.00256
Tl3 0.00035 0.00021 0.00254
Tl4 0.00065 0.00046 -0.00212
Tl5 0.00076 -0.00076 -0.00213
Tl6 -0.00022 -0.00269 0.00283
Tl7 -0.00004 -0.00263 -0.00252
Tl8 -0.00082 -0.00121 0.00175
Tl9 0.00016 0.00462 -0.00056
Tl10 -0.00003 0.00314 -0.00005
Tl11 -0.00018 -0.00094 0.00014
Tl12 0.00010 -0.00208 0.00041
Tl13 -0.00014 0.00108 0.00011
Tl14 -0.00009 0.02040 -0.00146
Tl15 0.00019 -0.00269 -0.00017
Tl16 0.00005 -0.00075 -0.00005

Tl14 moved by 0.00000 0.01500 0.00000; energy -267913.845032
Cl1 -0.00031 0.00076 0.00037
Cl2 -0.00024 -0.00122 -0.00080
Cl3 0.00077 -0.00071 -0.00013
Cl4 0.00020 -0.00081 -0.00097
Sc1 0.00014 0.00000 -0.00158
Sc2 -0.00116 0.01099 0.00239
Fe1 -0.00081 0.00820 0.00275
Fe2 0.00203 0.00026 -0.00303
Br1 -0.00026 0.00319 -0.00434
Br2 0.00059 0.00043 0.00142
Br3 0.00015 0.00054 0.00005
Br4 0.00079 0.00371 0.00307
Br5 -0.00015 -0.00075 0.00094
Br6 0.00006 -0.00167 -0.00023
Br7 -0.00078 -0.00223 -0.00133
Br8 -0.00013 -0.00103 0.00054
Br9 -0.00018 0.00021 0.00047
Br10 -0.00048 0.00083 -0.00058
Br11 0.00089 -0.00238 -0.00255
Br12 0.00141 -0.00260 0.00013
Br13 -0.00075 -0.00077 -0.00071
Br14 0.00012 0.00014 0.00003
Br15 0.00187 0.00104 0.00044
Br16 0.00016 0.00074 0.00033
Br17 -0.00116 -0.00201 -0.00060
Br18 -0.00102 0.00034 0.00023
Br19 -0.00060 -0.00243 -0.00003
Br20 -0.00055 0.00004 0.00227
Br21 0.00023 -0.00211 0.00004
Br22 -0.00009 -0.00158 0.00017
Br23 -0.00020 0.00210 -0.00013
Br24 -0.00033 0.00338 0.00018
Tl1 -0.00023 0.00063 -0.00080
Tl2 0.00049 -0.00048 0.00119
Tl3 -0.00013 -0.00100 -0.00147
Tl4 0.00012 -0.00031 0.00153
Tl5 0.00002 0.00138 0.00046
Tl6 -0.00025 0.00225 -0.00148
Tl7 -0.00018 0.00187 0.00142
Tl8 0.00005 0.00138 -0.00113
Tl9 0.00028 -0.00408 0.00054
Tl10 -0.00016 -0.00291 -0.00087
Tl11 -0.00023 0.00147 -0.00009
Tl12 0.00010 0.00231 0.00049
Tl13 -0.00006 -0.00144 0.00018
Tl14 -0.00006 -0.01962 0.00144
Tl15 0.00003 0.00233 -0.00010
Tl16 0.00000 0.00165 -0.00010
```

The force constants are Φ(iα, jβ) = −ΔF(jβ)/Δu(iα), with the forces at rest taken off. In the first cell the force on Cl1 changes by -0.07280 eV/Å along its shift, so its spring that way is 0.07280/0.015 = 4.853 eV/Å² from this one sense. The two senses are averaged, and symmetry supplies the other atoms.

An exact Φ is symmetric, and each row sums to zero over the atoms, since moving the whole crystal costs nothing. The raw one is asymmetric by 8e-05 eV/Å² in root mean square and 0.0021 at most, and its sums miss zero by up to 0.00015. Both faults were taken out. That repair, weighted by the masses and applied to a mode's eigenvector, measures the mode's noise, which is taken as no less than the root-mean-square asymmetry divided by the mode's mean mass, weighted by the squared displacements. For the lowest mode its size is 1.08e-06 eV/Å²/amu, which is worth 521.47 × √1.08e-06 = 0.5 cm⁻¹. A mode whose frequency is under its own noise can't be told from zero.

Each site's own block of Φ gives the springs that hold it when all other atoms stand still, and the frequencies at which it would rattle alone:

| Site | Atoms | Principal springs (eV/Å²) | Lone frequencies (cm⁻¹) |
| --- | --- | --- | --- |
| Cl1 | 2 | 1.70 2.19 6.21 | 114 130 218 |
| Cl2 | 2 | 1.54 2.15 6.86 | 109 128 229 |
| Sc1 | 2 | 7.25 8.43 9.46 | 209 226 239 |
| Fe1 | 2 | 5.57 7.13 7.84 | 165 186 195 |
| Br1 | 2 | 1.25 2.28 4.81 | 65 88 128 |
| Br2 | 2 | 1.52 2.02 4.40 | 72 83 122 |
| Br3 | 2 | 1.45 1.96 5.21 | 70 82 133 |
| Br4 | 2 | 1.51 2.48 4.18 | 72 92 119 |
| Br9 | 2 | 1.64 2.11 5.37 | 75 85 135 |
| Br10 | 2 | 2.14 2.83 5.55 | 85 98 137 |
| Br11 | 2 | 2.04 2.80 4.77 | 83 98 127 |
| Br13 | 2 | 1.89 2.87 5.54 | 80 99 137 |
| Br14 | 2 | 1.94 2.40 5.28 | 81 90 134 |
| Br16 | 2 | 1.90 2.83 4.78 | 80 98 128 |
| Br21 | 2 | 0.77 2.45 3.06 | 51 91 102 |
| Br22 | 2 | 0.51 1.81 2.25 | 42 79 87 |
| Tl1 | 2 | 1.16 1.66 1.90 | 39 47 50 |
| Tl2 | 2 | 0.83 1.41 2.28 | 33 43 55 |
| Tl3 | 2 | 0.94 1.48 1.98 | 35 44 51 |
| Tl4 | 2 | 1.15 1.65 2.20 | 39 47 54 |
| Tl9 | 2 | 0.91 1.26 1.51 | 35 41 45 |
| Tl10 | 2 | 1.09 1.41 1.50 | 38 43 45 |
| Tl13 | 2 | 1.08 1.88 2.13 | 38 50 53 |
| Tl14 | 2 | 0.65 1.31 1.78 | 29 42 49 |

#### The modes

Dividing Φ by the square roots of the two masses gives the dynamical matrix, whose eigenvalues are the squared frequencies. Three are the crystal's rigid translations, which leaves 141 optical modes. The matrix was first split by the point group's representations, so that each mode has a label however close two frequencies lie. By symmetry the optical modes are 71A + 70B, allowed in both Raman and infrared spectra.

For the highest mode the eigenvalue is 0.3287 eV/Å²/amu, and 521.47 × √0.3287 = 299.0 cm⁻¹. These are transverse frequencies, without the field of a long polar wave. The number of atoms that take part is the inverse of the sum of the squares of their shares of the kinetic energy.

| Mode | cm⁻¹ | THz | Symmetry | Allowed in | Atoms taking part | Kinetic energy and motion |
| --- | --- | --- | --- | --- | --- | --- |
| 1 | 16.9 | 0.51 | A | Raman and infrared | 23.2 | Tl 64%, Br 31% |
| 2 | 18.5 | 0.55 | A | Raman and infrared | 11.9 | Tl 76%, Br 21% |
| 3 | 19.0 | 0.57 | A | Raman and infrared | 21.8 | Tl 67%, Br 28% |
| 4 | 20.6 | 0.62 | B | Raman and infrared | 11.3 | Tl 84% |
| 5 | 20.6 | 0.62 | A | Raman and infrared | 24.4 | Tl 70%, Br 27% |
| 6 | 21.9 | 0.66 | B | Raman and infrared | 22.7 | Tl 62%, Br 33% |
| 7 | 23.1 | 0.69 | B | Raman and infrared | 8.1 | Tl 89% |
| 8 | 23.9 | 0.72 | A | Raman and infrared | 22.5 | Tl 70%, Br 27% |
| 9 | 25.0 | 0.75 | A | Raman and infrared | 20.9 | Tl 69%, Br 28% |
| 10 | 25.6 | 0.77 | B | Raman and infrared | 21.3 | Tl 61%, Br 37% |
| 11 | 27.1 | 0.81 | A | Raman and infrared | 14.9 | Tl 84% |
| 12 | 27.2 | 0.82 | A | Raman and infrared | 9.8 | Tl 75%, Br 22% |
| 13 | 27.7 | 0.83 | B | Raman and infrared | 16.5 | Tl 68%, Br 29% |
| 14 | 28.7 | 0.86 | A | Raman and infrared | 12.3 | Tl 88% |
| 15 | 28.9 | 0.87 | B | Raman and infrared | 15.6 | Tl 80%, Br 15% |
| 16 | 30.0 | 0.90 | B | Raman and infrared | 11.2 | Tl 91% |
| 17 | 30.5 | 0.91 | A | Raman and infrared | 20.7 | Tl 75%, Br 23% |
| 18 | 31.2 | 0.93 | B | Raman and infrared | 13.7 | Tl 88% |
| 19 | 31.4 | 0.94 | A | Raman and infrared | 15.1 | Tl 90% |
| 20 | 31.6 | 0.95 | B | Raman and infrared | 11.6 | Tl 87% |
| 21 | 31.9 | 0.96 | A | Raman and infrared | 9.7 | Tl 88% |
| 22 | 32.5 | 0.97 | B | Raman and infrared | 14.1 | Tl 93% |
| 23 | 32.9 | 0.99 | A | Raman and infrared | 12.0 | Tl 90% |
| 24 | 33.5 | 1.01 | A | Raman and infrared | 13.1 | Tl 89% |
| 25 | 33.8 | 1.01 | B | Raman and infrared | 14.3 | Tl 92% |
| 26 | 34.2 | 1.02 | B | Raman and infrared | 15.5 | Tl 91% |
| 27 | 34.9 | 1.05 | A | Raman and infrared | 14.3 | Tl 88% |
| 28 | 35.1 | 1.05 | B | Raman and infrared | 10.7 | Tl 90% |
| 29 | 35.9 | 1.08 | A | Raman and infrared | 14.2 | Tl 88% |
| 30 | 36.4 | 1.09 | B | Raman and infrared | 11.8 | Tl 82%, Br 16% |
| 31 | 37.2 | 1.12 | B | Raman and infrared | 12.9 | Tl 74%, Br 25% |
| 32 | 38.2 | 1.15 | A | Raman and infrared | 19.7 | Tl 72%, Br 27% |
| 33 | 38.9 | 1.17 | B | Raman and infrared | 17.7 | Tl 80%, Br 19% |
| 34 | 40.5 | 1.22 | A | Raman and infrared | 12.7 | Tl 89% |
| 35 | 40.6 | 1.22 | B | Raman and infrared | 15.0 | Tl 82%, Br 16% |
| 36 | 41.9 | 1.26 | B | Raman and infrared | 9.0 | Tl 50%, Br 49% |
| 37 | 42.4 | 1.27 | B | Raman and infrared | 16.7 | Tl 82%, Br 16% |
| 38 | 42.5 | 1.27 | A | Raman and infrared | 18.6 | Tl 82%, Br 16% |
| 39 | 42.7 | 1.28 | B | Raman and infrared | 9.6 | Tl 85% |
| 40 | 43.3 | 1.30 | A | Raman and infrared | 16.1 | Tl 70%, Br 29% |
| 41 | 44.2 | 1.33 | A | Raman and infrared | 15.7 | Tl 79%, Br 19% |
| 42 | 47.4 | 1.42 | B | Raman and infrared | 24.6 | Tl 54%, Br 42% |
| 43 | 48.0 | 1.44 | A | Raman and infrared | 24.5 | Tl 49%, Br 48% |
| 44 | 48.6 | 1.46 | B | Raman and infrared | 23.5 | Br 53%, Tl 43% |
| 45 | 49.0 | 1.47 | A | Raman and infrared | 18.6 | Tl 57%, Br 41% |
| 46 | 49.4 | 1.48 | A | Raman and infrared | 14.3 | Tl 54%, Br 45% |
| 47 | 49.6 | 1.49 | B | Raman and infrared | 15.0 | Tl 78%, Br 21% |
| 48 | 50.7 | 1.52 | B | Raman and infrared | 16.7 | Br 61%, Tl 34% |
| 49 | 51.0 | 1.53 | A | Raman and infrared | 23.1 | Br 52%, Tl 43% |
| 50 | 52.6 | 1.58 | A | Raman and infrared | 26.2 | Br 50%, Tl 44% |
| 51 | 52.9 | 1.59 | B | Raman and infrared | 27.9 | Br 65%, Tl 32% |
| 52 | 54.3 | 1.63 | B | Raman and infrared | 17.6 | Tl 58%, Br 41% |
| 53 | 54.7 | 1.64 | A | Raman and infrared | 29.0 | Br 54%, Tl 40% |
| 54 | 55.2 | 1.66 | A | Raman and infrared | 28.9 | Tl 51%, Br 39% |
| 55 | 55.5 | 1.66 | B | Raman and infrared | 18.3 | Br 68%, Tl 24% |
| 56 | 56.0 | 1.68 | B | Raman and infrared | 23.0 | Br 51%, Tl 45% |
| 57 | 57.1 | 1.71 | A | Raman and infrared | 23.2 | Br 59%, Tl 36% |
| 58 | 58.5 | 1.75 | A | Raman and infrared | 25.6 | Tl 52%, Br 41% |
| 59 | 58.6 | 1.76 | B | Raman and infrared | 28.3 | Br 57%, Tl 30% |
| 60 | 59.4 | 1.78 | A | Raman and infrared | 32.2 | Br 59%, Tl 36% |
| 61 | 61.5 | 1.84 | A | Raman and infrared | 34.7 | Br 66%, Tl 24% |
| 62 | 62.5 | 1.87 | B | Raman and infrared | 30.6 | Tl 57%, Br 40% |
| 63 | 63.9 | 1.92 | B | Raman and infrared | 23.4 | Br 82% |
| 64 | 64.2 | 1.92 | A | Raman and infrared | 23.2 | Br 80%, Tl 20% |
| 65 | 64.8 | 1.94 | B | Raman and infrared | 31.6 | Br 65%, Tl 21% |
| 66 | 65.6 | 1.97 | A | Raman and infrared | 19.8 | Br 72%, Tl 18% |
| 67 | 66.1 | 1.98 | B | Raman and infrared | 25.7 | Br 77%, Tl 20% |
| 68 | 67.2 | 2.01 | A | Raman and infrared | 27.9 | Br 76%, Tl 17% |
| 69 | 68.7 | 2.06 | B | Raman and infrared | 24.8 | Br 78%, Tl 16% |
| 70 | 69.6 | 2.09 | B | Raman and infrared | 10.1 | Br 79% |
| 71 | 70.4 | 2.11 | A | Raman and infrared | 15.6 | Br 72%, Tl 21% |
| 72 | 71.5 | 2.14 | B | Raman and infrared | 30.3 | Br 65%, Tl 20% |
| 73 | 72.4 | 2.17 | A | Raman and infrared | 27.7 | Br 73%, Tl 19% |
| 74 | 75.9 | 2.28 | A | Raman and infrared | 23.3 | Br 81% |
| 75 | 77.3 | 2.32 | B | Raman and infrared | 19.4 | Br 86% |
| 76 | 78.0 | 2.34 | B | Raman and infrared | 14.3 | Br 84% |
| 77 | 80.0 | 2.40 | B | Raman and infrared | 7.1 | Br 85% |
| 78 | 80.3 | 2.41 | A | Raman and infrared | 20.3 | Br 82% |
| 79 | 80.8 | 2.42 | A | Raman and infrared | 6.9 | Br 83% |
| 80 | 83.0 | 2.49 | B | Raman and infrared | 22.9 | Br 91% |
| 81 | 83.1 | 2.49 | A | Raman and infrared | 16.2 | Br 89% |
| 82 | 83.9 | 2.51 | B | Raman and infrared | 14.2 | Br 89% |
| 83 | 85.5 | 2.56 | A | Raman and infrared | 17.0 | Br 88% |
| 84 | 87.2 | 2.62 | A | Raman and infrared | 22.2 | Br 84% |
| 85 | 87.9 | 2.64 | B | Raman and infrared | 18.0 | Br 61%, Cl 29% |
| 86 | 88.9 | 2.66 | A | Raman and infrared | 3.9 | Br 89% |
| 87 | 89.2 | 2.67 | A | Raman and infrared | 19.6 | Br 77%, Cl 16% |
| 88 | 89.5 | 2.68 | B | Raman and infrared | 22.0 | Br 91% |
| 89 | 93.6 | 2.81 | B | Raman and infrared | 6.5 | Br 87% |
| 90 | 94.6 | 2.84 | A | Raman and infrared | 4.5 | Br 88% |
| 91 | 96.7 | 2.90 | B | Raman and infrared | 9.0 | Br 86% |
| 92 | 99.1 | 2.97 | A | Raman and infrared | 12.3 | Br 96% |
| 93 | 99.1 | 2.97 | B | Raman and infrared | 11.5 | Br 96% |
| 94 | 100.5 | 3.01 | A | Raman and infrared | 7.8 | Br 91% |
| 95 | 101.8 | 3.05 | B | Raman and infrared | 11.1 | Br 87% |
| 96 | 105.4 | 3.16 | A | Raman and infrared | 11.0 | Br 94% |
| 97 | 107.8 | 3.23 | B | Raman and infrared | 17.2 | Br 87% |
| 98 | 108.7 | 3.26 | A | Raman and infrared | 17.0 | Br 92% |
| 99 | 109.2 | 3.27 | B | Raman and infrared | 11.3 | Br 97% |
| 100 | 110.5 | 3.31 | A | Raman and infrared | 16.1 | Br 93% |
| 101 | 111.1 | 3.33 | A | Raman and infrared | 16.1 | Br 88% |
| 102 | 111.4 | 3.34 | B | Raman and infrared | 16.9 | Br 61%, Cl 35% |
| 103 | 112.4 | 3.37 | B | Raman and infrared | 19.5 | Br 92% |
| 104 | 113.0 | 3.39 | A | Raman and infrared | 19.9 | Br 77%, Cl 17% |
| 105 | 113.9 | 3.42 | A | Raman and infrared | 18.5 | Br 67%, Cl 28% |
| 106 | 114.2 | 3.42 | B | Raman and infrared | 18.2 | Br 75%, Cl 17% |
| 107 | 115.0 | 3.45 | A | Raman and infrared | 18.2 | Br 81% |
| 108 | 115.8 | 3.47 | B | Raman and infrared | 17.5 | Br 90% |
| 109 | 116.9 | 3.51 | B | Raman and infrared | 17.6 | Br 76%, Cl 19% |
| 110 | 117.7 | 3.53 | A | Raman and infrared | 19.3 | Br 76%, Cl 20% |
| 111 | 117.9 | 3.53 | B | Raman and infrared | 17.8 | Br 86% |
| 112 | 119.2 | 3.57 | A | Raman and infrared | 18.2 | Br 68%, Cl 28% |
| 113 | 121.3 | 3.64 | B | Raman and infrared | 14.2 | Br 90% |
| 114 | 121.4 | 3.64 | A | Raman and infrared | 13.9 | Br 91% |
| 115 | 121.7 | 3.65 | B | Raman and infrared | 18.9 | Br 70%, Cl 25% |
| 116 | 127.2 | 3.81 | B | Raman and infrared | 11.0 | Br 87% |
| 117 | 128.1 | 3.84 | A | Raman and infrared | 10.6 | Br 91% |
| 118 | 130.8 | 3.92 | A | Raman and infrared | 6.5 | Br 83% |
| 119 | 136.2 | 4.08 | B | Raman and infrared | 7.5 | Br 84% |
| 120 | 141.8 | 4.25 | A | Raman and infrared | 5.2 | Cl 69%, Br 29% |
| 121 | 142.1 | 4.26 | B | Raman and infrared | 5.3 | Cl 69%, Br 29% |
| 122 | 151.7 | 4.55 | A | Raman and infrared | 6.9 | Cl 70%, Br 29% |
| 123 | 151.8 | 4.55 | B | Raman and infrared | 6.9 | Cl 70%, Br 28% |
| 124 | 162.5 | 4.87 | B | Raman and infrared | 8.9 | Cl 54%, Sc 24%, Br 21% |
| 125 | 162.6 | 4.87 | A | Raman and infrared | 8.9 | Cl 54%, Sc 24%, Br 21% |
| 126 | 168.3 | 5.04 | A | Raman and infrared | 11.5 | Br 98% |
| 127 | 168.4 | 5.05 | B | Raman and infrared | 11.5 | Br 98% |
| 128 | 181.4 | 5.44 | A | Raman and infrared | 3.5 | Fe 74%, Br 22%; stretches Fe–Br |
| 129 | 181.6 | 5.45 | B | Raman and infrared | 3.6 | Fe 74%, Br 23%; stretches Fe–Br |
| 130 | 203.0 | 6.09 | A | Raman and infrared | 13.1 | Br 32%, Cl 30%, Sc 26% |
| 131 | 204.6 | 6.13 | B | Raman and infrared | 11.3 | Cl 36%, Br 33%, Sc 27% |
| 132 | 206.0 | 6.18 | B | Raman and infrared | 3.3 | Fe 77%, Br 22%; stretches Fe–Br |
| 133 | 206.5 | 6.19 | A | Raman and infrared | 4.4 | Fe 66%, Br 23%; stretches Fe–Br |
| 134 | 216.4 | 6.49 | B | Raman and infrared | 6.0 | Fe 51%, Sc 25%, Br 22%; stretches Fe–Br |
| 135 | 218.3 | 6.54 | A | Raman and infrared | 4.7 | Fe 63%, Br 25%; stretches Fe–Br |
| 136 | 230.9 | 6.92 | A | Raman and infrared | 4.1 | Sc 69%, Br 17% |
| 137 | 234.5 | 7.03 | B | Raman and infrared | 5.5 | Sc 56%, Fe 21%, Br 19% |
| 138 | 269.9 | 8.09 | B | Raman and infrared | 4.6 | Sc 60%, Cl 38%; stretches Sc–Cl |
| 139 | 270.0 | 8.09 | A | Raman and infrared | 4.6 | Sc 60%, Cl 38%; stretches Sc–Cl |
| 140 | 296.4 | 8.89 | A | Raman and infrared | 5.4 | Sc 49%, Cl 48%; stretches Sc–Cl |
| 141 | 299.0 | 8.96 | B | Raman and infrared | 5.4 | Sc 49%, Cl 48%; stretches Sc–Cl |

The eigenvectors of the lowest and highest modes follow, weighted by mass and of unit length, with one partner of any degenerate set:

| Atom | 17 cm⁻¹ (A) | 18 cm⁻¹ (A) | 19 cm⁻¹ (A) | 296 cm⁻¹ (A) | 299 cm⁻¹ (B) |
| --- | --- | --- | --- | --- | --- |
| Cl1 | -0.059 0.005 -0.024 | 0.044 0.001 0.031 | -0.059 0.010 0.025 | -0.227 -0.146 -0.090 | 0.224 0.155 0.079 |
| Cl2 | 0.057 -0.005 0.011 | -0.038 -0.015 -0.023 | 0.055 -0.002 -0.038 | -0.249 -0.252 0.189 | -0.243 -0.260 0.179 |
| Cl3 | -0.057 -0.005 -0.011 | 0.038 -0.015 0.023 | -0.055 -0.002 0.038 | 0.249 -0.252 -0.189 | -0.243 0.260 0.179 |
| Cl4 | 0.059 0.005 0.024 | -0.044 0.001 -0.031 | 0.059 0.010 -0.025 | 0.227 -0.146 0.090 | 0.224 -0.155 0.079 |
| Sc1 | -0.063 0.000 -0.023 | 0.060 -0.006 0.035 | -0.064 -0.015 0.059 | -0.032 0.377 0.321 | 0.033 -0.424 -0.255 |
| Sc2 | 0.063 0.000 0.023 | -0.060 -0.006 -0.035 | 0.064 -0.015 -0.059 | 0.032 0.377 -0.321 | 0.033 0.424 -0.255 |
| Fe1 | -0.111 -0.015 -0.021 | -0.009 0.012 0.060 | 0.038 0.011 0.061 | -0.004 -0.019 -0.048 | 0.000 -0.066 0.003 |
| Fe2 | 0.111 -0.015 0.021 | 0.009 0.012 -0.060 | -0.038 0.011 -0.061 | 0.004 -0.019 0.048 | 0.000 0.066 0.003 |
| Br1 | 0.090 0.004 0.029 | -0.075 -0.010 -0.046 | 0.098 -0.049 -0.059 | -0.001 -0.014 -0.010 | -0.004 -0.035 -0.030 |
| Br2 | 0.139 -0.026 0.034 | -0.047 0.029 -0.068 | -0.134 0.042 -0.064 | 0.005 -0.002 -0.019 | -0.002 -0.018 -0.015 |
| Br3 | -0.091 -0.015 -0.044 | 0.091 0.023 0.063 | -0.036 0.018 0.088 | -0.004 0.021 -0.042 | 0.001 0.005 0.014 |
| Br4 | -0.138 -0.018 -0.028 | -0.026 -0.007 0.056 | 0.017 -0.007 0.059 | 0.003 -0.003 0.011 | -0.002 0.018 -0.008 |
| Br5 | -0.090 0.004 -0.029 | 0.075 -0.010 0.046 | -0.098 -0.049 0.059 | 0.001 -0.014 0.010 | -0.004 0.035 -0.030 |
| Br6 | -0.139 -0.026 -0.034 | 0.047 0.029 0.068 | 0.134 0.042 0.064 | -0.005 -0.002 0.019 | -0.002 0.018 -0.015 |
| Br7 | 0.091 -0.015 0.044 | -0.091 0.023 -0.063 | 0.036 0.018 -0.088 | 0.004 0.021 0.042 | 0.001 -0.005 0.014 |
| Br8 | 0.138 -0.018 0.028 | 0.026 -0.007 -0.056 | -0.017 -0.007 -0.059 | -0.003 -0.003 -0.011 | -0.002 -0.018 -0.008 |
| Br9 | -0.080 0.021 -0.066 | 0.088 -0.041 0.078 | -0.080 -0.038 0.113 | -0.006 -0.006 -0.011 | 0.011 0.015 0.007 |
| Br10 | -0.139 -0.007 -0.032 | -0.023 0.060 0.048 | 0.002 0.085 0.058 | 0.007 0.005 0.014 | 0.010 0.015 -0.003 |
| Br11 | -0.109 -0.008 -0.016 | -0.013 0.010 0.072 | 0.067 0.027 0.066 | -0.006 0.011 0.010 | -0.005 0.018 0.004 |
| Br12 | 0.080 0.021 0.066 | -0.088 -0.041 -0.078 | 0.080 -0.038 -0.113 | 0.006 -0.006 0.011 | 0.011 -0.015 0.007 |
| Br13 | 0.139 -0.015 0.023 | 0.021 0.007 -0.064 | 0.000 -0.018 -0.065 | 0.009 0.009 -0.012 | -0.010 -0.021 0.003 |
| Br14 | 0.124 0.000 0.059 | 0.001 -0.017 -0.101 | -0.077 -0.039 -0.099 | -0.007 0.006 -0.009 | 0.008 -0.018 0.000 |
| Br15 | -0.139 -0.015 -0.023 | -0.021 0.007 0.064 | 0.000 -0.018 0.065 | -0.009 0.009 0.012 | -0.010 0.021 0.003 |
| Br16 | -0.068 0.010 -0.027 | 0.077 -0.009 0.045 | -0.089 -0.035 0.094 | 0.028 -0.029 -0.028 | -0.029 0.034 0.021 |
| Br17 | -0.124 0.000 -0.059 | -0.001 -0.017 0.101 | 0.077 -0.039 0.099 | 0.007 0.006 0.009 | 0.008 0.018 0.000 |
| Br18 | 0.139 -0.007 0.032 | 0.023 0.060 -0.048 | -0.002 0.085 -0.058 | -0.007 0.005 -0.014 | 0.010 -0.015 -0.003 |
| Br19 | 0.068 0.010 0.027 | -0.077 -0.009 -0.045 | 0.089 -0.035 -0.094 | -0.028 -0.029 0.028 | -0.029 -0.034 0.021 |
| Br20 | 0.109 -0.008 0.016 | 0.013 0.010 -0.072 | -0.067 0.027 -0.066 | 0.006 0.011 -0.010 | -0.005 -0.018 0.004 |
| Br21 | 0.042 -0.006 0.010 | 0.104 0.004 -0.052 | -0.004 0.026 -0.030 | 0.001 0.000 0.013 | 0.004 -0.016 -0.008 |
| Br22 | 0.055 -0.011 0.020 | 0.074 0.000 0.050 | -0.056 -0.012 -0.058 | 0.006 0.003 -0.021 | 0.000 0.001 0.007 |
| Br23 | -0.042 -0.006 -0.010 | -0.104 0.004 0.052 | 0.004 0.026 0.030 | -0.001 0.000 -0.013 | 0.004 0.016 -0.008 |
| Br24 | -0.055 -0.011 -0.020 | -0.074 0.000 -0.050 | 0.056 -0.012 0.058 | -0.006 0.003 0.021 | 0.000 -0.001 0.007 |
| Tl1 | 0.177 0.001 0.071 | -0.186 -0.035 -0.138 | 0.126 -0.063 -0.107 | 0.001 0.013 -0.010 | 0.001 0.022 -0.006 |
| Tl2 | 0.276 0.018 0.029 | 0.070 0.051 -0.090 | 0.258 0.096 -0.116 | 0.003 0.005 0.016 | 0.003 0.015 0.014 |
| Tl3 | -0.248 0.019 -0.064 | 0.035 -0.006 0.123 | -0.239 0.073 0.161 | 0.002 0.012 -0.001 | -0.003 -0.025 0.004 |
| Tl4 | -0.261 -0.010 -0.065 | 0.000 -0.017 0.106 | 0.106 -0.051 0.158 | 0.001 0.000 -0.012 | 0.001 -0.012 0.009 |
| Tl5 | -0.177 0.001 -0.071 | 0.186 -0.035 0.138 | -0.126 -0.063 0.107 | -0.001 0.013 0.010 | 0.001 -0.022 -0.006 |
| Tl6 | -0.276 0.018 -0.029 | -0.070 0.051 0.090 | -0.258 0.096 0.116 | -0.003 0.005 -0.016 | 0.003 -0.015 0.014 |
| Tl7 | 0.248 0.019 0.064 | -0.035 -0.006 -0.123 | 0.239 0.073 -0.161 | -0.002 0.012 0.001 | -0.003 0.025 0.004 |
| Tl8 | 0.261 -0.010 0.065 | 0.000 -0.017 -0.106 | -0.106 -0.051 -0.158 | -0.001 0.000 0.012 | 0.001 0.012 0.009 |
| Tl9 | -0.113 0.099 -0.042 | -0.349 -0.030 -0.086 | 0.114 0.005 0.093 | -0.001 -0.007 0.001 | -0.001 -0.005 0.001 |
| Tl10 | 0.011 -0.058 0.003 | 0.034 0.041 -0.011 | -0.140 0.022 0.005 | -0.001 -0.008 -0.007 | 0.004 0.010 0.005 |
| Tl11 | 0.113 0.099 0.042 | 0.349 -0.030 0.086 | -0.114 0.005 -0.093 | 0.001 -0.007 -0.001 | -0.001 0.005 0.001 |
| Tl12 | -0.011 -0.058 -0.003 | -0.034 0.041 0.011 | 0.140 0.022 -0.005 | 0.001 -0.008 0.007 | 0.004 -0.010 0.005 |
| Tl13 | 0.043 0.049 -0.028 | 0.058 -0.065 0.009 | -0.156 -0.079 0.076 | 0.000 -0.010 0.018 | 0.000 0.008 -0.006 |
| Tl14 | -0.176 -0.066 -0.003 | -0.370 0.031 0.070 | 0.100 -0.006 0.038 | 0.001 -0.008 -0.012 | 0.001 -0.009 -0.005 |
| Tl15 | -0.043 0.049 0.028 | -0.058 -0.065 -0.009 | 0.156 -0.079 -0.076 | 0.000 -0.010 -0.018 | 0.000 -0.008 -0.006 |
| Tl16 | 0.176 -0.066 0.003 | 0.370 0.031 -0.070 | -0.100 -0.006 -0.038 | -0.001 -0.008 0.012 | 0.001 0.009 -0.005 |

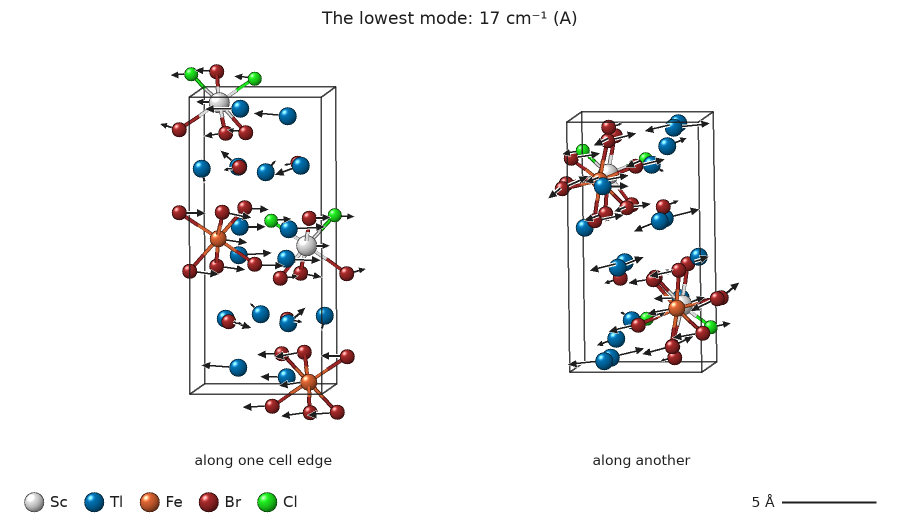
The lowest mode of ordering F1-1 (P2_1), at 17 cm⁻¹ (A). Its kinetic energy and motion: Tl 64%, Br 31%. The arrows give the atoms' displacements, much enlarged and seen along two edges of the cell. Those under 15% of the largest are left out.

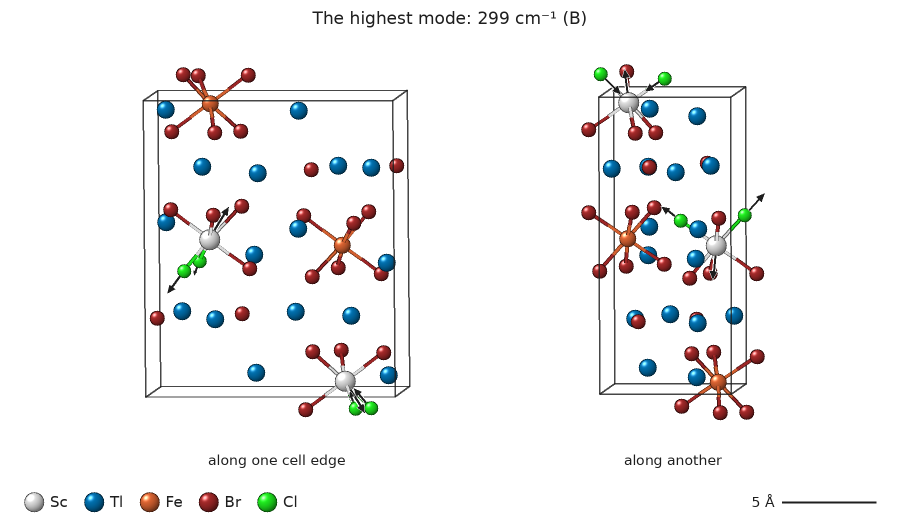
The highest mode of ordering F1-1 (P2_1), at 299 cm⁻¹ (B). Its kinetic energy and motion: Sc 49%, Cl 48%; stretches Sc–Cl. The arrows give the atoms' displacements, much enlarged and seen along two edges of the cell. Those under 15% of the largest are left out.

#### Convergence and error bars

To test the settings, a mode was frozen in, by 0.03 Å for the atom that moves most, in both senses. The table has its normal coordinate Q in Å √amu, and the returned forces projected on it, in eV/(Å √amu). The frequency is 521.47 times the root of (F₋ − F₊)/2Q.

| Mode | k-mesh | Cutoff (eV) | Q | F₊ | F₋ | cm⁻¹ |
| --- | --- | --- | --- | --- | --- | --- |
| 56 cm⁻¹ (B) | 4×2×2 | 500 | 1.27087 | -0.014674 | 0.014674 | 56.03 |
| 56 cm⁻¹ (B) | 6×4×3 | 500 | 1.27087 | -0.014675 | 0.014675 | 56.04 |
| 56 cm⁻¹ (B) | 4×2×2 | 650 | 1.27087 | -0.014678 | 0.014679 | 56.04 |
| 299 cm⁻¹ (B) | 4×2×2 | 500 | 0.40562 | -0.134016 | 0.134016 | 299.74 |
| 299 cm⁻¹ (B) | 6×4×3 | 500 | 0.40562 | -0.134016 | 0.134016 | 299.74 |
| 299 cm⁻¹ (B) | 4×2×2 | 650 | 0.40562 | -0.134051 | 0.134051 | 299.78 |

So the mode at 56 cm⁻¹ (B) moves by 0.00 for the finer mesh, 0.01 for the higher cutoff, 0.07 for freezing the mode in place of single atoms and 0.01 for the noise in the force constants, which add in quadrature to ±0.1 cm⁻¹.

So the mode at 299 cm⁻¹ (B) moves by 0.00 for the finer mesh, 0.04 for the higher cutoff, 0.79 for freezing the mode in place of single atoms and 0.02 for the noise in the force constants, which add in quadrature to ±0.8 cm⁻¹.

The error bars are numerical, and rounded up. They leave out the functional's own error, which is usually the larger, and all effects of temperature.

#### Against the learned potential

The search for structures calculated the same modes in its learned interatomic potential, which is neither PET-MAD nor PET-OMat, and returned the frequencies in the last column.

| Place | DFT (cm⁻¹) | Potential (cm⁻¹) |
| --- | --- | --- |
| 1 | 17 | 17 |
| 2 | 18 | 19 |
| 3 | 19 | 20 |
| 4 | 21 | 21 |
| 5 | 21 | 21 |
| 6 | 22 | 22 |
| 7 | 23 | 23 |
| 8 | 24 | 24 |
| 9 | 25 | 25 |
| 10 | 26 | 26 |
| 11 | 27 | 27 |
| 12 | 27 | 27 |
| 13 | 28 | 28 |
| 14 | 29 | 29 |
| 15 | 29 | 29 |
| 16 | 30 | 30 |
| 17 | 30 | 30 |
| 18 | 31 | 31 |
| 19 | 31 | 32 |
| 20 | 32 | 32 |
| 21 | 32 | 32 |
| 22 | 32 | 33 |
| 23 | 33 | 34 |
| 24 | 34 | 34 |
| 25 | 34 | 34 |
| 26 | 34 | 35 |
| 27 | 35 | 35 |
| 28 | 35 | 36 |
| 29 | 36 | 36 |
| 30 | 36 | 37 |
| 31 | 37 | 38 |
| 32 | 38 | 38 |
| 33 | 39 | 39 |
| 34 | 41 | 40 |
| 35 | 41 | 41 |
| 36 | 42 | 41 |
| 37 | 42 | 42 |
| 38 | 42 | 42 |
| 39 | 43 | 43 |
| 40 | 43 | 43 |
| 41 | 44 | 44 |
| 42 | 47 | 47 |
| 43 | 48 | 47 |
| 44 | 49 | 49 |
| 45 | 49 | 49 |
| 46 | 49 | 50 |
| 47 | 50 | 50 |
| 48 | 51 | 51 |
| 49 | 51 | 52 |
| 50 | 53 | 52 |
| 51 | 53 | 53 |
| 52 | 54 | 54 |
| 53 | 55 | 55 |
| 54 | 55 | 55 |
| 55 | 56 | 56 |
| 56 | 56 | 56 |
| 57 | 57 | 57 |
| 58 | 59 | 58 |
| 59 | 59 | 59 |
| 60 | 59 | 59 |
| 61 | 62 | 61 |
| 62 | 63 | 63 |
| 63 | 64 | 64 |
| 64 | 64 | 64 |
| 65 | 65 | 65 |
| 66 | 66 | 65 |
| 67 | 66 | 66 |
| 68 | 67 | 67 |
| 69 | 69 | 68 |
| 70 | 70 | 69 |
| 71 | 70 | 70 |
| 72 | 72 | 71 |
| 73 | 72 | 72 |
| 74 | 76 | 76 |
| 75 | 77 | 77 |
| 76 | 78 | 77 |
| 77 | 80 | 79 |
| 78 | 80 | 80 |
| 79 | 81 | 80 |
| 80 | 83 | 82 |
| 81 | 83 | 83 |
| 82 | 84 | 84 |
| 83 | 85 | 85 |
| 84 | 87 | 87 |
| 85 | 88 | 87 |
| 86 | 89 | 88 |
| 87 | 89 | 89 |
| 88 | 90 | 89 |
| 89 | 94 | 93 |
| 90 | 95 | 93 |
| 91 | 97 | 96 |
| 92 | 99 | 99 |
| 93 | 99 | 100 |
| 94 | 101 | 102 |
| 95 | 102 | 102 |
| 96 | 105 | 106 |
| 97 | 108 | 108 |
| 98 | 109 | 109 |
| 99 | 109 | 109 |
| 100 | 111 | 110 |
| 101 | 111 | 112 |
| 102 | 111 | 112 |
| 103 | 112 | 113 |
| 104 | 113 | 114 |
| 105 | 114 | 115 |
| 106 | 114 | 116 |
| 107 | 115 | 116 |
| 108 | 116 | 116 |
| 109 | 117 | 119 |
| 110 | 118 | 119 |
| 111 | 118 | 120 |
| 112 | 119 | 120 |
| 113 | 121 | 122 |
| 114 | 121 | 124 |
| 115 | 122 | 124 |
| 116 | 127 | 129 |
| 117 | 128 | 130 |
| 118 | 131 | 134 |
| 119 | 136 | 140 |
| 120 | 142 | 143 |
| 121 | 142 | 143 |
| 122 | 152 | 152 |
| 123 | 152 | 152 |
| 124 | 163 | 166 |
| 125 | 163 | 167 |
| 126 | 168 | 171 |
| 127 | 168 | 172 |
| 128 | 181 | 175 |
| 129 | 182 | 176 |
| 130 | 203 | 196 |
| 131 | 205 | 196 |
| 132 | 206 | 207 |
| 133 | 206 | 208 |
| 134 | 216 | 213 |
| 135 | 218 | 213 |
| 136 | 231 | 243 |
| 137 | 234 | 245 |
| 138 | 270 | 283 |
| 139 | 270 | 284 |
| 140 | 296 | 308 |
| 141 | 299 | 311 |

Paired in order of frequency, the learned potential's 141 optical modes differ from DFT's by 3 cm⁻¹ in root mean square, and by 14 at most. Above 100 cm⁻¹ the potential is 1.1% higher at the median. Its lowest is 17 cm⁻¹ and its highest 311. Each method is on its own relaxed cell.

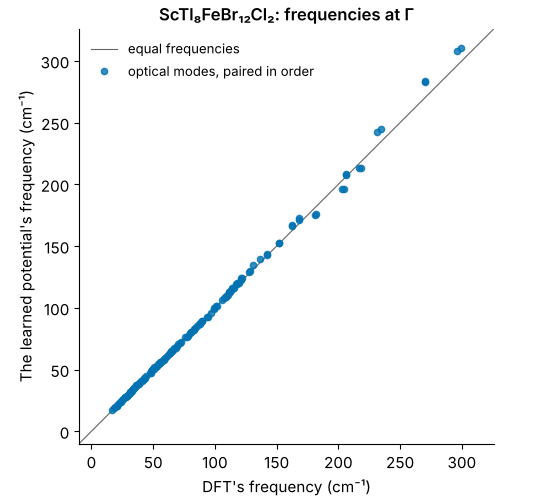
The optical frequencies at Γ of ordering F1-1 (P2_1), in the learned potential against DFT, paired in order of frequency and not by symmetry. An imaginary frequency is drawn as negative.

```
Our DFT code, r²SCAN+rVV10+U with spin, the search for a lower electronic state: 48 atoms (P1 at rest), 3×2×1 k-points, 500 eV, 17 s on one NVIDIA GB200 GPU
Our DFT code, r²SCAN+rVV10+U with spin, a relaxation of the cell and the atoms: 48 atoms (P1 at rest), 4×3×2 k-points, 500 eV, 120 s on one NVIDIA GB200 GPU
Our DFT code, r²SCAN+rVV10+U with spin, the forces and stress at rest: 48 atoms (P1 at rest), 4×3×2 k-points, 500 eV, 18 s on one NVIDIA GB200 GPU
Our DFT code, r²SCAN+rVV10+U with spin, the forces of a displaced cell: 48 atoms (P1 at rest), 4×3×2 k-points, 500 eV, 17 s (median of 288 runs) on one NVIDIA GB200 GPU
Our DFT code, r²SCAN+rVV10+U with spin, the forces of a frozen mode: 48 atoms (P1 at rest), 4×3×2 k-points, 500 eV, 17 s (median of 4 runs) on one NVIDIA GB200 GPU
Our DFT code, r²SCAN+rVV10+U with spin, the forces of a frozen mode: 48 atoms (P1 at rest), 6×4×3 k-points, 500 eV, 38 s (median of 4 runs) on one NVIDIA GB200 GPU
Our DFT code, r²SCAN+rVV10+U with spin, the forces of a frozen mode: 48 atoms (P1 at rest), 4×3×2 k-points, 650 eV, 23 s (median of 4 runs) on one NVIDIA GB200 GPU
Our DFT code, r²SCAN+rVV10+U with spin, the search for a lower electronic state: 48 atoms (P1 at rest), 3×2×1 k-points, 500 eV, 17 s on one NVIDIA GB200 GPU
Our DFT code, r²SCAN+rVV10+U with spin, a relaxation of the cell and the atoms: 48 atoms (P1 at rest), 4×2×2 k-points, 500 eV, 108 s on one NVIDIA GB200 GPU
Our DFT code, r²SCAN+rVV10+U with spin, the forces and stress at rest: 48 atoms (P1 at rest), 4×2×2 k-points, 500 eV, 15 s on one NVIDIA GB200 GPU
Our DFT code, r²SCAN+rVV10+U with spin, the forces of a displaced cell: 48 atoms (P1 at rest), 4×2×2 k-points, 500 eV, 14 s (median of 288 runs) on one NVIDIA GB200 GPU
Our DFT code, r²SCAN+rVV10+U with spin, the forces of a frozen mode: 48 atoms (P1 at rest), 4×2×2 k-points, 500 eV, 14 s (median of 4 runs) on one NVIDIA GB200 GPU
Our DFT code, r²SCAN+rVV10+U with spin, the forces of a frozen mode: 48 atoms (P1 at rest), 6×4×3 k-points, 500 eV, 36 s (median of 4 runs) on one NVIDIA GB200 GPU
Our DFT code, r²SCAN+rVV10+U with spin, the forces of a frozen mode: 48 atoms (P1 at rest), 4×2×2 k-points, 650 eV, 18 s (median of 4 runs) on one NVIDIA GB200 GPU
Our DFT code, r²SCAN+rVV10+U with spin, the search for a lower electronic state: 48 atoms (P2_1 at rest), 3×2×1 k-points, 500 eV, 18 s on one NVIDIA GB200 GPU
Our DFT code, r²SCAN+rVV10+U with spin, a relaxation of the cell and the atoms: 48 atoms (P2_1 at rest), 4×2×2 k-points, 500 eV, 96 s on one NVIDIA GB200 GPU
Our DFT code, r²SCAN+rVV10+U with spin, the forces and stress at rest: 48 atoms (P2_1 at rest), 4×2×2 k-points, 500 eV, 15 s on one NVIDIA GB200 GPU
Our DFT code, r²SCAN+rVV10+U with spin, the forces of a displaced cell: 48 atoms (P2_1 at rest), 4×2×2 k-points, 500 eV, 14 s (median of 144 runs) on one NVIDIA GB200 GPU
Our DFT code, r²SCAN+rVV10+U with spin, the forces of a frozen mode: 48 atoms (P2_1 at rest), 4×2×2 k-points, 500 eV, 14 s (median of 4 runs) on one NVIDIA GB200 GPU
Our DFT code, r²SCAN+rVV10+U with spin, the forces of a frozen mode: 48 atoms (P2_1 at rest), 6×4×3 k-points, 500 eV, 39 s (median of 4 runs) on one NVIDIA GB200 GPU
Our DFT code, r²SCAN+rVV10+U with spin, the forces of a frozen mode: 48 atoms (P2_1 at rest), 4×2×2 k-points, 650 eV, 19 s (median of 4 runs) on one NVIDIA GB200 GPU
```

### Limits

Only Γ was calculated, so these modes say nothing of distortions that enlarge the cell. They are harmonic, at 0 K.

## Permittivity and Born charges: polymorph F1 of ScTl8FeBr12Cl2

Polymorph F1 of ScTl8FeBr12Cl2 has several orderings, and each that is calculated stands for those nearest to it. At 300 K, ordering F1-131 (P1) stands for 50%, ordering F1-833 (P1) stands for 26% and ordering F1-1 (P2_1) stands for 21% of the polymorph. Orderings that stand for the other 2% weren't taken further.

### Ordering F1-131 (P1)

#### The electrons' response

A steady field polarises the electrons while the nuclei stay where they are. Density-functional perturbation theory gives that response, local fields included, here in HSE06 in our DFT code, starting from a mesh of 3×2×2 k-points. The cell is the one that was relaxed for the vibrations, in r²SCAN+rVV10 with a Hubbard U of 4.16 eV on Fe, and the axes are its Cartesian ones. The gap in this run is 2.08 eV. Our DFT code warns that this mesh is coarse for a field, which can put ε∞ off by several percent.

It printed the following, with the sites numbered from 0 in the order Br1, Br2, Br3, Br4, Br5, Br6, Br7, Br8, Br9, Br10, Br11, Br12, Br13, Br14, Br15, Br16, Br17, Br18, Br19, Br20, Br21, Br22, Br23, Br24, Sc1, Sc2, Fe1, Fe2, Cl1, Cl2, Cl3, Cl4, Tl1, Tl2, Tl3, Tl4, Tl5, Tl6, Tl7, Tl8, Tl9, Tl10, Tl11, Tl12, Tl13, Tl14, Tl15, Tl16.

```
  ε∞ (high-frequency dielectric tensor):
        4.396276    -0.030011    -0.006344
       -0.030010     4.694512    -0.003513
       -0.006344    -0.003513     4.719678
  Born effective charges Z* (e; rows j = field, columns β = displacement):
    site 0:
        -1.77583   -0.13480    0.38333
        -0.06428   -1.72132    0.01714
         0.31061    0.05541   -1.40521
    site 1:
        -1.53771    0.43853    0.36989
         0.38513   -1.35606   -0.24365
         0.33164   -0.24047   -1.84080
    site 2:
        -1.52091    0.30506   -0.31595
         0.37664   -1.59451    0.28834
        -0.33073    0.19612   -1.78143
    site 3:
        -1.87074   -0.24229   -0.49389
        -0.06615   -1.42162   -0.04814
        -0.41154   -0.15088   -1.37783
    site 4:
        -1.32400   -0.18962    0.18871
        -0.10023   -1.81518    0.41176
         0.15382    0.43726   -1.63003
    site 5:
        -1.19948   -0.06265    0.36762
        -0.03484   -1.92662    0.42914
         0.42948    0.36839   -1.69584
    site 6:
        -1.19333   -0.14449   -0.33120
        -0.12130   -1.95268   -0.49657
        -0.35411   -0.44035   -1.63795
    site 7:
        -1.31854   -0.14418   -0.16838
        -0.06738   -1.82143   -0.33471
        -0.12368   -0.33593   -1.55619
    site 8:
        -1.39047   -0.14891   -0.19034
        -0.09003   -1.91244   -0.34119
        -0.17144   -0.34075   -1.55873
    site 9:
        -1.20254   -0.12764   -0.40670
        -0.09444   -1.77791   -0.45088
        -0.45311   -0.42222   -1.65645
    site 10:
        -1.18140   -0.10624    0.39713
        -0.07109   -1.82780    0.45464
         0.46604    0.44685   -1.73626
    site 11:
        -1.34130   -0.14954    0.18512
        -0.09854   -1.90099    0.29062
         0.15869    0.31436   -1.66019
    site 12:
        -1.78313    0.04412    0.46096
        -0.03570   -1.36606    0.27860
         0.44916    0.19468   -1.61710
    site 13:
        -1.85390   -0.20304    0.47631
        -0.04936   -1.48366    0.04505
         0.39490    0.11520   -1.41223
    site 14:
        -1.26508    0.11969   -0.30042
         0.05451   -1.67387    0.19903
        -0.25774    0.22654   -1.72150
    site 15:
        -1.82748   -0.01878   -0.50731
        -0.10726   -1.12782   -0.30287
        -0.51724   -0.23833   -1.57463
    site 16:
        -1.58322    0.39174   -0.38225
         0.34801   -1.41566    0.25819
        -0.35337    0.23608   -1.78586
    site 17:
        -1.21572    0.04112   -0.17144
        -0.01148   -1.82759    0.16766
        -0.17061    0.16252   -1.71144
    site 18:
        -1.81507   -0.00601    0.53525
        -0.09049   -1.16987    0.30189
         0.50317    0.24884   -1.56545
    site 19:
        -1.29236    0.11918    0.26321
         0.04490   -1.59290   -0.23958
         0.21898   -0.26874   -1.78918
    site 20:
        -1.30774   -0.17584   -0.00327
        -0.08166   -2.09270    0.06531
        -0.01018    0.07955   -2.03107
    site 21:
        -1.42473    0.38459   -0.01082
         0.54250   -2.16725   -0.02615
         0.01028    0.00033   -1.94711
    site 22:
        -1.33836   -0.12942    0.01638
        -0.03703   -1.98795   -0.01393
         0.01222   -0.00910   -2.09476
    site 23:
        -1.41614    0.43240   -0.00899
         0.51102   -1.89951   -0.02511
        -0.00885   -0.01237   -2.07492
    site 24:
         3.49408    0.31225   -0.09598
        -0.03353    3.79880   -0.17210
        -0.06689   -0.12408    3.45032
    site 25:
         3.47407    0.28139    0.02412
        -0.03050    3.98970    0.02536
         0.04262   -0.04924    3.56241
    site 26:
         3.57336    0.25629    0.02573
        -0.06064    3.35653    0.12821
         0.06998    0.16405    3.51649
    site 27:
         3.54573    0.26610   -0.02150
        -0.05033    3.36022   -0.13477
        -0.06230   -0.17481    3.42796
    site 28:
        -1.52088    0.35217    0.33685
         0.42409   -1.63469   -0.28447
         0.34284   -0.17454   -1.78212
    site 29:
        -1.79081   -0.03219   -0.38309
        -0.12836   -1.35817   -0.20667
        -0.40169   -0.12612   -1.62011
    site 30:
        -1.79473   -0.14132   -0.38054
        -0.06799   -1.71246   -0.01179
        -0.34722   -0.02941   -1.41842
    site 31:
        -1.25373    0.06849    0.19707
         0.03520   -1.81387   -0.17413
         0.21397   -0.17162   -1.76652
    site 32:
         1.90135   -0.30393   -0.10983
        -0.23139    1.93432    0.09739
        -0.09064    0.04468    1.93818
    site 33:
         1.62045   -0.02062    0.21952
         0.03395    2.02378   -0.28602
         0.13797   -0.24502    2.08132
    site 34:
         1.60470   -0.02976   -0.22348
         0.05440    2.14897    0.37068
        -0.13022    0.29864    2.02593
    site 35:
         1.90018   -0.26783    0.11743
        -0.19003    2.03428   -0.03560
         0.09655    0.02433    1.85741
    site 36:
         1.82658   -0.25541    0.09334
        -0.22374    2.27057   -0.12006
         0.09262   -0.02528    1.81220
    site 37:
         1.70604   -0.09092   -0.18534
         0.01549    2.11204    0.38467
        -0.10236    0.33341    1.95794
    site 38:
         1.61601   -0.11855    0.20257
        -0.00944    1.98065   -0.37046
         0.12929   -0.34036    2.16484
    site 39:
         1.84623   -0.25756   -0.08052
        -0.23243    2.09126    0.11306
        -0.08443    0.00716    1.90758
    site 40:
         1.94244   -0.24712    0.01287
        -0.24353    2.06584    0.01158
        -0.01263    0.01382    2.09124
    site 41:
         1.43335   -0.20772   -0.05131
        -0.14412    2.26187   -0.11051
        -0.04952   -0.09538    2.19281
    site 42:
         1.85410   -0.19730   -0.02487
        -0.17262    2.21798   -0.07629
        -0.02194   -0.10404    1.96089
    site 43:
         1.35019   -0.08832    0.00002
        -0.11490    2.22777    0.00845
         0.02501    0.00936    2.31821
    site 44:
         1.69726    0.08587   -0.05446
         0.16657    2.15487    0.05749
        -0.08309    0.06584    2.07957
    site 45:
         1.56305    0.10351    0.02128
        -0.02840    1.56237   -0.01019
         0.01832   -0.00703    2.60631
    site 46:
         1.78250    0.12504    0.00996
         0.22871    1.84184   -0.00095
         0.01014   -0.02069    2.21679
    site 47:
         1.60764    0.11449   -0.00279
        -0.03788    1.91895    0.11249
        -0.00276    0.10332    2.28093
  Z* charge neutrality: 8.862e-4 e pre-enforcement
```

The principal values of the electronic permittivity ε∞ are 4.393, 4.697 and 4.720, with a mean of 4.603. Their square roots, 2.096, 2.167 and 2.173, are the refractive indices well below the gap and above the vibrations.

The log of the vibrations tells of the spins and the U.

With spin, this code has no perturbation theory for an electric field in r²SCAN, so that is in the hybrid HSE06, without a U, on the same structure and in the same spin order.

#### Born charges

A Born charge Z*(αβ) is the dipole along α that appears for each Å that the atom moves along β, which is also the force along β in a field along α. The charges have to sum to zero over the cell. Our DFT code's raw ones missed that by 0.00089 e, which it took off itself. The printed tensors come to the following in e, for one atom of each site:

| Site | Atoms | Mean | Principal values of the symmetric part |
| --- | --- | --- | --- |
| Br1 | 1 | -1.634 | -2.02 -1.69 -1.20 |
| Br2 | 1 | -1.578 | -2.28 -1.43 -1.02 |
| Br3 | 1 | -1.632 | -2.24 -1.45 -1.20 |
| Br4 | 1 | -1.557 | -2.18 -1.38 -1.11 |
| Br5 | 1 | -1.590 | -2.21 -1.32 -1.24 |
| Br6 | 1 | -1.607 | -2.30 -1.57 -0.95 |
| Br7 | 1 | -1.595 | -2.37 -1.42 -0.99 |
| Br8 | 1 | -1.565 | -2.09 -1.37 -1.24 |
| Br9 | 1 | -1.621 | -2.17 -1.44 -1.26 |
| Br10 | 1 | -1.546 | -2.29 -1.43 -0.92 |
| Br11 | 1 | -1.582 | -2.35 -1.48 -0.92 |
| Br12 | 1 | -1.634 | -2.16 -1.48 -1.27 |
| Br13 | 1 | -1.589 | -2.19 -1.48 -1.10 |
| Br14 | 1 | -1.583 | -2.15 -1.45 -1.14 |
| Br15 | 1 | -1.553 | -2.01 -1.52 -1.13 |
| Br16 | 1 | -1.510 | -2.27 -1.31 -0.95 |
| Br17 | 1 | -1.595 | -2.28 -1.39 -1.12 |
| Br18 | 1 | -1.585 | -1.96 -1.63 -1.16 |
| Br19 | 1 | -1.517 | -2.27 -1.33 -0.96 |
| Br20 | 1 | -1.558 | -2.04 -1.44 -1.19 |
| Br21 | 1 | -1.811 | -2.15 -1.99 -1.29 |
| Br22 | 1 | -1.846 | -2.39 -1.95 -1.20 |
| Br23 | 1 | -1.807 | -2.10 -2.00 -1.33 |
| Br24 | 1 | -1.797 | -2.19 -2.07 -1.13 |
| Sc1 | 1 | 3.581 | 3.38 3.45 3.91 |
| Sc2 | 1 | 3.675 | 3.44 3.57 4.02 |
| Fe1 | 1 | 3.482 | 3.26 3.50 3.68 |
| Fe2 | 1 | 3.445 | 3.22 3.46 3.65 |
| Cl1 | 1 | -1.646 | -2.29 -1.49 -1.16 |
| Cl2 | 1 | -1.590 | -2.14 -1.39 -1.24 |
| Cl3 | 1 | -1.642 | -2.05 -1.68 -1.19 |
| Cl4 | 1 | -1.611 | -2.01 -1.65 -1.18 |
| Tl1 | 1 | 1.925 | 1.65 1.89 2.24 |
| Tl2 | 1 | 1.909 | 1.54 1.85 2.34 |
| Tl3 | 1 | 1.927 | 1.51 1.83 2.44 |
| Tl4 | 1 | 1.931 | 1.69 1.89 2.22 |
| Tl5 | 1 | 1.970 | 1.69 1.82 2.39 |
| Tl6 | 1 | 1.925 | 1.59 1.76 2.42 |
| Tl7 | 1 | 1.920 | 1.56 1.72 2.47 |
| Tl8 | 1 | 1.948 | 1.69 1.89 2.27 |
| Tl9 | 1 | 2.033 | 1.75 2.09 2.26 |
| Tl10 | 1 | 1.963 | 1.39 2.15 2.35 |
| Tl11 | 1 | 2.011 | 1.76 1.96 2.31 |
| Tl12 | 1 | 1.965 | 1.34 2.24 2.32 |
| Tl13 | 1 | 1.977 | 1.65 2.08 2.20 |
| Tl14 | 1 | 1.911 | 1.52 1.60 2.61 |
| Tl15 | 1 | 1.947 | 1.63 1.99 2.22 |
| Tl16 | 1 | 1.936 | 1.60 1.89 2.31 |

The mean Born charges are -1.62 on Br (nominally -1), +3.63 on Sc (nominally +3), +3.46 on Fe (nominally +3), -1.62 on Cl (nominally -1) and +1.95 on Tl (nominally +1). A Born charge differs from the ion's own charge because electrons shift along the bonds as their lengths change. The nominal charges are only those assumed for the formula, and needn't be the ions' own.

#### The lattice's part

In a slow field the ions move too, along the modes that were calculated for the vibrations at Γ. A mode with the mass-weighted eigenvector e has the dipole p(α) = Σ Z*(αβ) e(β)/√m, summed over the atoms, and adds 4π(e²/4πε₀) p(α) p(β)/(V ω²) to the permittivity, where e²/4πε₀ = 14.400 eV Å.

For the mode that adds most, at 52 cm⁻¹ (A), |p|² is 0.19340 e²/amu, ω² is 0.00977 eV/Å²/amu and V is 1499.51 Å³. So it adds 4π × 14.400 × 0.19340/(1499.51 × 0.00977) = 2.389 to the trace, or 0.796 to the mean. All the real modes that carry a dipole follow.

| cm⁻¹ | Symmetry | Dipole p (e/√amu) | Δε xx | yy | zz | yz | xz | xy | Mean |
| --- | --- | --- | --- | --- | --- | --- | --- | --- | --- |
| 16.7 | A | -0.0327 0.0095 0.0006 | 0.125 | 0.011 | 0.000 | 0.001 | -0.002 | -0.036 | 0.045 |
| 18.0 | A | 0.0728 -0.0296 -0.0022 | 0.536 | 0.088 | 0.000 | 0.007 | -0.016 | -0.218 | 0.208 |
| 18.5 | A | -0.0036 0.0181 -0.0239 | 0.001 | 0.031 | 0.055 | -0.041 | 0.008 | -0.006 | 0.029 |
| 19.1 | A | -0.1484 0.0428 0.0007 | 1.983 | 0.165 | 0.000 | 0.003 | -0.010 | -0.573 | 0.716 |
| 20.4 | A | 0.0414 -0.0219 -0.0001 | 0.134 | 0.038 | 0.000 | 0.000 | 0.000 | -0.071 | 0.057 |
| 22.1 | A | 0.0050 -0.0050 0.0128 | 0.002 | 0.002 | 0.011 | -0.004 | 0.004 | -0.002 | 0.005 |
| 22.5 | A | 0.0236 -0.0168 -0.0024 | 0.036 | 0.018 | 0.000 | 0.003 | -0.004 | -0.026 | 0.018 |
| 23.9 | A | -0.0122 0.0152 -0.0152 | 0.009 | 0.013 | 0.013 | -0.013 | 0.011 | -0.011 | 0.012 |
| 25.1 | A | -0.0042 -0.0308 -0.0570 | 0.001 | 0.050 | 0.170 | 0.092 | 0.013 | 0.007 | 0.073 |
| 25.6 | A | -0.0049 -0.0025 -0.0447 | 0.001 | 0.000 | 0.100 | 0.006 | 0.011 | 0.001 | 0.034 |
| 26.1 | A | 0.0369 0.0571 -0.0226 | 0.066 | 0.158 | 0.025 | -0.062 | -0.040 | 0.102 | 0.083 |
| 26.6 | A | -0.0103 -0.0225 -0.0618 | 0.005 | 0.024 | 0.177 | 0.065 | 0.030 | 0.011 | 0.069 |
| 27.4 | A | 0.0198 0.0038 -0.0061 | 0.017 | 0.001 | 0.002 | -0.001 | -0.005 | 0.003 | 0.006 |
| 27.5 | A | -0.0146 -0.0202 0.0077 | 0.009 | 0.018 | 0.003 | -0.007 | -0.005 | 0.013 | 0.010 |
| 28.7 | A | 0.0030 0.0214 0.0275 | 0.000 | 0.018 | 0.030 | 0.023 | 0.003 | 0.003 | 0.016 |
| 29.4 | A | 0.0139 -0.0253 -0.0098 | 0.007 | 0.024 | 0.004 | 0.009 | -0.005 | -0.013 | 0.012 |
| 29.7 | A | 0.0103 -0.0173 -0.0132 | 0.004 | 0.011 | 0.006 | 0.009 | -0.005 | -0.007 | 0.007 |
| 30.6 | A | 0.0130 0.0538 0.0001 | 0.006 | 0.102 | 0.000 | 0.000 | 0.000 | 0.025 | 0.036 |
| 31.1 | A | 0.0498 -0.0148 -0.0257 | 0.084 | 0.007 | 0.022 | 0.013 | -0.043 | -0.025 | 0.038 |
| 31.4 | A | 0.0142 0.0232 -0.0159 | 0.007 | 0.018 | 0.008 | -0.012 | -0.008 | 0.011 | 0.011 |
| 31.6 | A | -0.0112 -0.0106 -0.0002 | 0.004 | 0.004 | 0.000 | 0.000 | 0.000 | 0.004 | 0.003 |
| 32.1 | A | 0.0210 -0.0023 -0.0060 | 0.014 | 0.000 | 0.001 | 0.000 | -0.004 | -0.002 | 0.005 |
| 32.8 | A | -0.0379 0.0196 0.0075 | 0.044 | 0.012 | 0.002 | 0.004 | -0.009 | -0.023 | 0.019 |
| 33.2 | A | -0.0676 0.0485 0.0060 | 0.136 | 0.070 | 0.001 | 0.009 | -0.012 | -0.097 | 0.069 |
| 33.5 | A | 0.0196 -0.0032 0.0083 | 0.011 | 0.000 | 0.002 | -0.001 | 0.005 | -0.002 | 0.004 |
| 34.1 | A | -0.0823 0.0499 -0.0040 | 0.191 | 0.070 | 0.000 | -0.006 | 0.009 | -0.116 | 0.087 |
| 34.5 | A | -0.0238 -0.0144 0.0001 | 0.016 | 0.006 | 0.000 | 0.000 | 0.000 | 0.009 | 0.007 |
| 35.1 | A | 0.0405 -0.0275 -0.0177 | 0.044 | 0.020 | 0.008 | 0.013 | -0.019 | -0.030 | 0.024 |
| 35.5 | A | -0.0082 -0.0173 0.0329 | 0.002 | 0.008 | 0.028 | -0.015 | -0.007 | 0.004 | 0.013 |
| 36.1 | A | 0.0245 -0.0629 -0.0118 | 0.015 | 0.100 | 0.004 | 0.019 | -0.007 | -0.039 | 0.039 |
| 36.7 | A | 0.0608 0.0557 -0.0136 | 0.090 | 0.076 | 0.004 | -0.018 | -0.020 | 0.082 | 0.057 |
| 38.0 | A | -0.0120 -0.0170 -0.0179 | 0.003 | 0.007 | 0.007 | 0.007 | 0.005 | 0.005 | 0.006 |
| 38.5 | A | -0.0095 -0.0331 0.0064 | 0.002 | 0.024 | 0.001 | -0.005 | -0.001 | 0.007 | 0.009 |
| 39.7 | A | -0.2013 -0.0548 -0.0245 | 0.844 | 0.063 | 0.013 | 0.028 | 0.103 | 0.230 | 0.306 |
| 39.9 | A | -0.0030 0.0275 0.0221 | 0.000 | 0.016 | 0.010 | 0.013 | -0.001 | -0.002 | 0.009 |
| 40.9 | A | 0.1824 0.0521 0.0446 | 0.652 | 0.053 | 0.039 | 0.046 | 0.160 | 0.186 | 0.248 |
| 42.0 | A | -0.0073 -0.0399 0.0891 | 0.001 | 0.030 | 0.148 | -0.066 | -0.012 | 0.005 | 0.059 |
| 42.5 | A | 0.0090 -0.0527 -0.0767 | 0.001 | 0.050 | 0.107 | 0.073 | -0.013 | -0.009 | 0.053 |
| 42.7 | A | 0.0749 -0.0095 0.0178 | 0.101 | 0.002 | 0.006 | -0.003 | 0.024 | -0.013 | 0.036 |
| 43.2 | A | -0.0561 0.0222 0.0948 | 0.055 | 0.009 | 0.158 | 0.037 | -0.094 | -0.022 | 0.074 |
| 43.8 | A | -0.0028 0.0402 -0.0012 | 0.000 | 0.028 | 0.000 | -0.001 | 0.000 | -0.002 | 0.009 |
| 46.7 | A | 0.2719 0.1028 -0.0499 | 1.111 | 0.159 | 0.037 | -0.077 | -0.204 | 0.420 | 0.436 |
| 47.1 | A | 0.2190 0.0911 -0.2225 | 0.708 | 0.123 | 0.731 | -0.299 | -0.720 | 0.295 | 0.521 |
| 48.1 | A | -0.2477 -0.1055 -0.0827 | 0.870 | 0.158 | 0.097 | 0.124 | 0.291 | 0.371 | 0.375 |
| 48.9 | A | 0.0315 0.0670 -0.0549 | 0.014 | 0.062 | 0.041 | -0.050 | -0.024 | 0.029 | 0.039 |
| 49.1 | A | -0.0163 -0.0255 0.0710 | 0.004 | 0.009 | 0.069 | -0.025 | -0.016 | 0.006 | 0.027 |
| 49.9 | A | -0.1081 0.1513 0.0455 | 0.154 | 0.302 | 0.027 | 0.091 | -0.065 | -0.216 | 0.161 |
| 50.1 | A | 0.0039 0.1111 0.0826 | 0.000 | 0.161 | 0.089 | 0.120 | 0.004 | 0.006 | 0.083 |
| 51.5 | A | -0.0781 0.0830 -0.4247 | 0.075 | 0.085 | 2.229 | -0.436 | 0.410 | -0.080 | 0.796 |
| 51.7 | A | -0.0973 0.1183 0.0907 | 0.116 | 0.172 | 0.101 | 0.132 | -0.108 | -0.141 | 0.130 |
| 52.4 | A | -0.2903 0.2051 -0.1985 | 1.006 | 0.502 | 0.470 | -0.486 | 0.688 | -0.710 | 0.659 |
| 53.6 | A | 0.1633 0.0543 -0.0788 | 0.304 | 0.034 | 0.071 | -0.049 | -0.147 | 0.101 | 0.136 |
| 54.0 | A | -0.1760 0.1471 0.0727 | 0.348 | 0.243 | 0.059 | 0.120 | -0.144 | -0.291 | 0.217 |
| 54.6 | A | 0.2228 0.2604 0.0925 | 0.547 | 0.747 | 0.094 | 0.266 | 0.227 | 0.640 | 0.463 |
| 55.6 | A | 0.0837 -0.1366 0.2351 | 0.074 | 0.198 | 0.588 | -0.342 | 0.209 | -0.122 | 0.287 |
| 56.5 | A | 0.0861 -0.1942 -0.3620 | 0.076 | 0.388 | 1.350 | 0.724 | -0.321 | -0.172 | 0.605 |
| 56.9 | A | -0.0258 0.2726 0.2058 | 0.007 | 0.753 | 0.429 | 0.569 | -0.054 | -0.071 | 0.396 |
| 57.4 | A | 0.0172 0.4046 -0.2676 | 0.003 | 1.629 | 0.713 | -1.078 | -0.046 | 0.069 | 0.782 |
| 58.9 | A | 0.0043 -0.0547 -0.0274 | 0.000 | 0.028 | 0.007 | 0.014 | -0.001 | -0.002 | 0.012 |
| 59.6 | A | 0.1208 -0.3332 -0.0942 | 0.135 | 1.027 | 0.082 | 0.290 | -0.105 | -0.372 | 0.415 |
| 61.0 | A | 0.0179 0.0124 -0.1794 | 0.003 | 0.001 | 0.284 | -0.020 | -0.028 | 0.002 | 0.096 |
| 62.3 | A | 0.0538 -0.0611 0.0899 | 0.025 | 0.032 | 0.068 | -0.047 | 0.041 | -0.028 | 0.042 |
| 63.0 | A | -0.0971 0.0825 0.0004 | 0.078 | 0.056 | 0.000 | 0.000 | 0.000 | -0.066 | 0.045 |
| 63.9 | A | 0.0007 0.0630 -0.0753 | 0.000 | 0.032 | 0.046 | -0.038 | 0.000 | 0.000 | 0.026 |
| 64.7 | A | -0.0082 0.0875 -0.0026 | 0.001 | 0.060 | 0.000 | -0.002 | 0.000 | -0.006 | 0.020 |
| 65.5 | A | 0.0310 0.0541 0.0050 | 0.007 | 0.022 | 0.000 | 0.002 | 0.001 | 0.013 | 0.010 |
| 66.6 | A | -0.0390 -0.1532 -0.0775 | 0.011 | 0.173 | 0.044 | 0.088 | 0.022 | 0.044 | 0.076 |
| 68.5 | A | -0.0556 0.1289 0.1065 | 0.022 | 0.116 | 0.079 | 0.096 | -0.041 | -0.050 | 0.072 |
| 69.0 | A | 0.0690 -0.0804 0.0683 | 0.033 | 0.045 | 0.032 | -0.038 | 0.033 | -0.038 | 0.037 |
| 69.5 | A | 0.0755 0.0918 0.0491 | 0.039 | 0.057 | 0.016 | 0.031 | 0.025 | 0.047 | 0.037 |
| 71.0 | A | -0.0320 0.0273 0.1445 | 0.007 | 0.005 | 0.136 | 0.026 | -0.030 | -0.006 | 0.049 |
| 72.8 | A | -0.0302 0.0457 0.0821 | 0.006 | 0.013 | 0.042 | 0.023 | -0.015 | -0.009 | 0.020 |
| 73.7 | A | -0.0624 0.0163 0.0950 | 0.024 | 0.002 | 0.054 | 0.009 | -0.036 | -0.006 | 0.027 |
| 76.2 | A | 0.0033 -0.0072 -0.1254 | 0.000 | 0.000 | 0.089 | 0.005 | -0.002 | 0.000 | 0.030 |
| 77.4 | A | -0.0846 0.1685 0.0737 | 0.039 | 0.156 | 0.030 | 0.068 | -0.034 | -0.078 | 0.075 |
| 77.8 | A | -0.0491 0.0139 -0.1129 | 0.013 | 0.001 | 0.069 | -0.009 | 0.030 | -0.004 | 0.028 |
| 78.8 | A | 0.0315 -0.2286 -0.0179 | 0.005 | 0.276 | 0.002 | 0.022 | -0.003 | -0.038 | 0.094 |
| 79.8 | A | -0.0997 -0.1486 -0.0174 | 0.051 | 0.114 | 0.002 | 0.013 | 0.009 | 0.076 | 0.056 |
| 80.5 | A | -0.0163 -0.0523 0.0584 | 0.001 | 0.014 | 0.017 | -0.015 | -0.005 | 0.004 | 0.011 |
| 82.3 | A | -0.0400 0.0143 0.0196 | 0.008 | 0.001 | 0.002 | 0.001 | -0.004 | -0.003 | 0.004 |
| 83.3 | A | -0.0232 -0.0907 0.0667 | 0.003 | 0.039 | 0.021 | -0.029 | -0.007 | 0.010 | 0.021 |
| 84.4 | A | 0.0277 0.0509 0.0436 | 0.004 | 0.012 | 0.009 | 0.010 | 0.006 | 0.006 | 0.008 |
| 85.0 | A | -0.0327 -0.0450 -0.0111 | 0.005 | 0.009 | 0.001 | 0.002 | 0.002 | 0.007 | 0.005 |
| 86.4 | A | -0.0938 0.1060 -0.0819 | 0.039 | 0.049 | 0.030 | -0.038 | 0.034 | -0.044 | 0.039 |
| 87.3 | A | -0.0261 0.0961 -0.0278 | 0.003 | 0.040 | 0.003 | -0.012 | 0.003 | -0.011 | 0.015 |
| 89.2 | A | 0.0305 -0.0123 -0.2142 | 0.004 | 0.001 | 0.189 | 0.011 | -0.027 | -0.002 | 0.065 |
| 91.4 | A | -0.0074 0.1524 0.0331 | 0.000 | 0.091 | 0.004 | 0.020 | -0.001 | -0.004 | 0.032 |
| 92.7 | A | -0.0236 0.0103 -0.0098 | 0.002 | 0.000 | 0.000 | 0.000 | 0.001 | -0.001 | 0.001 |
| 93.4 | A | 0.0515 0.1362 0.0257 | 0.010 | 0.070 | 0.002 | 0.013 | 0.005 | 0.026 | 0.027 |
| 94.9 | A | -0.0560 -0.0087 -0.0634 | 0.011 | 0.000 | 0.015 | 0.002 | 0.013 | 0.002 | 0.009 |
| 98.1 | A | 0.0545 0.0521 -0.0813 | 0.010 | 0.009 | 0.023 | -0.014 | -0.015 | 0.010 | 0.014 |
| 98.6 | A | 0.0550 0.0402 0.0224 | 0.010 | 0.005 | 0.002 | 0.003 | 0.004 | 0.007 | 0.006 |
| 99.2 | A | 0.0319 0.0056 -0.0488 | 0.003 | 0.000 | 0.008 | -0.001 | -0.005 | 0.001 | 0.004 |
| 100.0 | A | 0.0485 -0.0521 0.1231 | 0.008 | 0.009 | 0.050 | -0.021 | 0.020 | -0.008 | 0.022 |
| 101.2 | A | -0.0183 -0.0579 -0.1081 | 0.001 | 0.011 | 0.037 | 0.020 | 0.006 | 0.003 | 0.016 |
| 103.4 | A | 0.0571 -0.0369 0.0094 | 0.010 | 0.004 | 0.000 | -0.001 | 0.002 | -0.006 | 0.005 |
| 105.3 | A | -0.0011 -0.0706 0.0298 | 0.000 | 0.015 | 0.003 | -0.006 | 0.000 | 0.000 | 0.006 |
| 106.6 | A | 0.1206 -0.0229 -0.0501 | 0.042 | 0.002 | 0.007 | 0.003 | -0.017 | -0.008 | 0.017 |
| 107.9 | A | -0.0333 0.0246 0.0831 | 0.003 | 0.002 | 0.019 | 0.006 | -0.008 | -0.002 | 0.008 |
| 108.7 | A | 0.0522 -0.0659 0.1671 | 0.008 | 0.012 | 0.078 | -0.031 | 0.024 | -0.010 | 0.032 |
| 109.2 | A | -0.0248 0.0136 -0.1385 | 0.002 | 0.001 | 0.053 | -0.005 | 0.009 | -0.001 | 0.018 |
| 109.3 | A | 0.0167 0.0151 -0.0529 | 0.001 | 0.001 | 0.008 | -0.002 | -0.002 | 0.001 | 0.003 |
| 110.8 | A | -0.0733 0.0293 0.0438 | 0.014 | 0.002 | 0.005 | 0.003 | -0.009 | -0.006 | 0.007 |
| 113.4 | A | 0.0520 -0.0281 0.0017 | 0.007 | 0.002 | 0.000 | 0.000 | 0.000 | -0.004 | 0.003 |
| 113.6 | A | -0.0379 -0.1501 -0.0029 | 0.004 | 0.057 | 0.000 | 0.001 | 0.000 | 0.014 | 0.020 |
| 113.8 | A | -0.0248 -0.0110 0.0022 | 0.002 | 0.000 | 0.000 | 0.000 | 0.000 | 0.001 | 0.001 |
| 115.7 | A | -0.0420 0.0777 -0.0479 | 0.004 | 0.015 | 0.006 | -0.009 | 0.005 | -0.008 | 0.008 |
| 116.7 | A | 0.0107 -0.0377 0.0167 | 0.000 | 0.003 | 0.001 | -0.002 | 0.000 | -0.001 | 0.001 |
| 117.4 | A | 0.0505 -0.0354 -0.0593 | 0.006 | 0.003 | 0.008 | 0.005 | -0.007 | -0.004 | 0.006 |
| 118.0 | A | 0.0120 0.0547 0.0768 | 0.000 | 0.007 | 0.014 | 0.010 | 0.002 | 0.002 | 0.007 |
| 119.4 | A | -0.0204 -0.0017 -0.0531 | 0.001 | 0.000 | 0.006 | 0.000 | 0.002 | 0.000 | 0.002 |
| 121.6 | A | 0.0155 -0.1664 -0.0045 | 0.001 | 0.061 | 0.000 | 0.002 | 0.000 | -0.006 | 0.021 |
| 122.7 | A | 0.0256 0.0373 -0.0355 | 0.001 | 0.003 | 0.003 | -0.003 | -0.002 | 0.002 | 0.002 |
| 124.2 | A | -0.0159 -0.0326 0.0173 | 0.001 | 0.002 | 0.001 | -0.001 | -0.001 | 0.001 | 0.001 |
| 126.6 | A | 0.0199 0.0343 0.0407 | 0.001 | 0.002 | 0.003 | 0.003 | 0.002 | 0.001 | 0.002 |
| 127.7 | A | 0.0283 0.0896 -0.0275 | 0.002 | 0.016 | 0.002 | -0.005 | -0.002 | 0.005 | 0.006 |
| 128.6 | A | -0.0051 0.0186 -0.0032 | 0.000 | 0.001 | 0.000 | 0.000 | 0.000 | 0.000 | 0.000 |
| 132.0 | A | -0.0077 0.0160 -0.0369 | 0.000 | 0.000 | 0.003 | -0.001 | 0.001 | 0.000 | 0.001 |
| 136.9 | A | -0.0272 -0.0485 0.0379 | 0.001 | 0.004 | 0.003 | -0.003 | -0.002 | 0.002 | 0.003 |
| 139.4 | A | 0.0886 0.0551 0.0384 | 0.013 | 0.005 | 0.002 | 0.004 | 0.006 | 0.008 | 0.007 |
| 141.1 | A | -0.1175 0.0960 -0.0323 | 0.023 | 0.015 | 0.002 | -0.005 | 0.006 | -0.019 | 0.013 |
| 149.0 | A | 0.0483 0.1274 -0.1796 | 0.003 | 0.024 | 0.048 | -0.034 | -0.013 | 0.009 | 0.025 |
| 153.1 | A | 0.0485 -0.2052 -0.0241 | 0.003 | 0.059 | 0.001 | 0.007 | -0.002 | -0.014 | 0.021 |
| 162.1 | A | -0.0505 -0.1241 -0.0585 | 0.003 | 0.019 | 0.004 | 0.009 | 0.004 | 0.008 | 0.009 |
| 167.3 | A | -0.0018 0.0435 -0.0509 | 0.000 | 0.002 | 0.003 | -0.003 | 0.000 | 0.000 | 0.002 |
| 168.1 | A | 0.0115 -0.0454 -0.0492 | 0.000 | 0.002 | 0.003 | 0.003 | -0.001 | -0.001 | 0.002 |
| 172.7 | A | -0.0114 -0.0310 0.0303 | 0.000 | 0.001 | 0.001 | -0.001 | 0.000 | 0.000 | 0.001 |
| 181.1 | A | -0.0160 -0.0258 0.4551 | 0.000 | 0.001 | 0.207 | -0.012 | -0.007 | 0.000 | 0.069 |
| 186.6 | A | -0.2665 -0.6966 0.0243 | 0.067 | 0.457 | 0.001 | -0.016 | -0.006 | 0.175 | 0.175 |
| 199.3 | A | -0.1052 0.1348 -0.0238 | 0.009 | 0.015 | 0.000 | -0.003 | 0.002 | -0.012 | 0.008 |
| 203.4 | A | 0.4221 -0.1948 0.0228 | 0.141 | 0.030 | 0.000 | -0.004 | 0.008 | -0.065 | 0.057 |
| 205.9 | A | -0.5873 0.2242 -0.0272 | 0.267 | 0.039 | 0.001 | -0.005 | 0.012 | -0.102 | 0.102 |
| 212.0 | A | 0.0701 0.0834 -0.5395 | 0.004 | 0.005 | 0.213 | -0.033 | -0.028 | 0.004 | 0.074 |
| 218.2 | A | -0.2659 -0.6494 -0.1782 | 0.049 | 0.291 | 0.022 | 0.080 | 0.033 | 0.119 | 0.120 |
| 226.0 | A | -0.0513 0.0593 -0.6238 | 0.002 | 0.002 | 0.250 | -0.024 | 0.021 | -0.002 | 0.085 |
| 234.8 | A | 0.6018 0.0183 -0.1425 | 0.216 | 0.000 | 0.012 | -0.002 | -0.051 | 0.007 | 0.076 |
| 240.9 | A | -0.0102 0.5137 -0.2075 | 0.000 | 0.149 | 0.024 | -0.060 | 0.001 | -0.003 | 0.058 |
| 254.0 | A | 0.0648 0.1416 -0.5373 | 0.002 | 0.010 | 0.147 | -0.039 | -0.018 | 0.005 | 0.053 |
| 256.0 | A | 0.0888 -0.0620 0.1175 | 0.004 | 0.002 | 0.007 | -0.004 | 0.005 | -0.003 | 0.004 |
| 280.8 | A | -0.6745 0.0685 -0.1003 | 0.189 | 0.002 | 0.004 | -0.003 | 0.028 | -0.019 | 0.065 |
| 301.9 | A | 0.0359 -0.4586 -0.4881 | 0.000 | 0.076 | 0.086 | 0.081 | -0.006 | -0.006 | 0.054 |

With ε∞, the static permittivity is:

```
16.800  -0.986  -0.098
-0.986  15.863  -0.089
-0.098  -0.089  15.836
```

Its principal values are 15.21, 15.86 and 17.42, with a mean of 16.17, of which the lattice gives 72%. It is the value at fixed cell shape, harmonic and at 0 K.

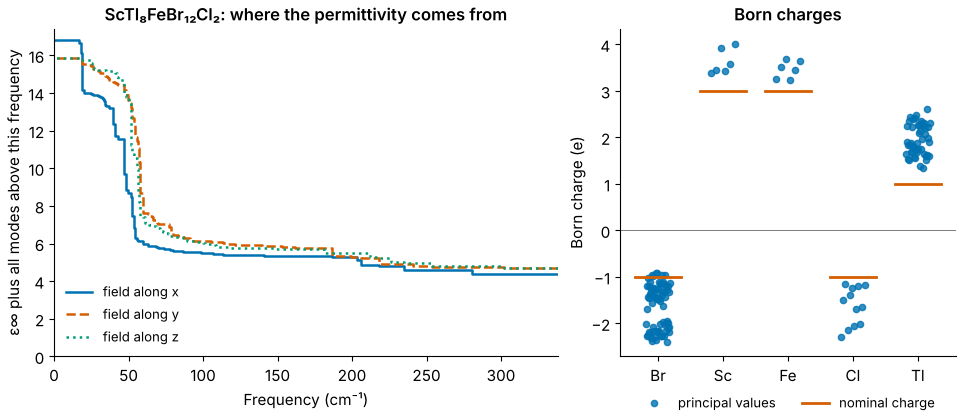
Left: the diagonal entries of the permittivity of ordering F1-131 (P1), as ε∞ plus what each real polar mode adds, summed from the highest mode down, so that they reach the static values at zero frequency. Right: the three principal values of the Born charge of each site, by element.

#### Longitudinal modes

A long longitudinal wave of polarisation carries its own field, which stiffens it. For a wave along the unit vector q, the dynamical matrix gains 4π(e²/4πε₀) (q·p)(q·p)′/(V q·ε∞·q) between any two polar modes. The table has the polar modes' frequencies in cm⁻¹, in order, without that field and for waves along each axis. A row needn't be one mode throughout, since the field mixes them.

| No field | q along x | q along y | q along z |
| --- | --- | --- | --- |
| 16.7 | 16.8 | 16.7 | 16.7 |
| 18.0 | 18.2 | 18.1 | 18.0 |
| 18.5 | 18.5 | 18.6 | 18.6 |
| 19.1 | 20.1 | 19.2 | 19.1 |
| 20.4 | 20.8 | 20.5 | 20.4 |
| 22.1 | 22.1 | 22.1 | 22.1 |
| 22.5 | 22.5 | 22.5 | 22.5 |
| 23.9 | 23.9 | 23.9 | 23.9 |
| 25.1 | 25.1 | 25.1 | 25.2 |
| 25.6 | 25.6 | 25.6 | 25.7 |
| 26.1 | 26.1 | 26.2 | 26.1 |
| 26.6 | 26.6 | 26.6 | 26.7 |
| 27.4 | 27.4 | 27.4 | 27.4 |
| 27.5 | 27.5 | 27.5 | 27.5 |
| 28.7 | 28.7 | 28.7 | 28.7 |
| 29.4 | 29.4 | 29.4 | 29.4 |
| 29.7 | 29.7 | 29.7 | 29.7 |
| 30.6 | 30.6 | 30.7 | 30.6 |
| 31.1 | 31.2 | 31.1 | 31.2 |
| 31.4 | 31.4 | 31.4 | 31.4 |
| 31.6 | 31.6 | 31.6 | 31.6 |
| 32.1 | 32.1 | 32.1 | 32.1 |
| 32.8 | 32.9 | 32.8 | 32.8 |
| 33.2 | 33.3 | 33.3 | 33.2 |
| 33.5 | 33.5 | 33.5 | 33.5 |
| 34.1 | 34.3 | 34.2 | 34.1 |
| 34.5 | 34.6 | 34.5 | 34.5 |
| 35.1 | 35.2 | 35.2 | 35.1 |
| 35.5 | 35.5 | 35.5 | 35.6 |
| 36.1 | 36.1 | 36.2 | 36.1 |
| 36.7 | 36.8 | 36.8 | 36.7 |
| 38.0 | 38.0 | 38.0 | 38.0 |
| 38.5 | 38.5 | 38.5 | 38.5 |
| 39.7 | 39.9 | 39.7 | 39.7 |
| 39.9 | 40.1 | 40.0 | 39.9 |
| 40.9 | 41.6 | 41.0 | 40.9 |
| 42.0 | 42.0 | 42.0 | 42.1 |
| 42.5 | 42.5 | 42.6 | 42.6 |
| 42.7 | 42.8 | 42.7 | 42.7 |
| 43.2 | 43.3 | 43.2 | 43.3 |
| 43.8 | 43.8 | 43.8 | 43.8 |
| 46.7 | 46.9 | 46.8 | 46.7 |
| 47.1 | 47.6 | 47.2 | 47.5 |
| 48.1 | 48.9 | 48.2 | 48.2 |
| 48.9 | 49.1 | 49.0 | 49.0 |
| 49.1 | 49.5 | 49.1 | 49.1 |
| 49.9 | 50.1 | 50.0 | 49.9 |
| 50.1 | 50.3 | 50.3 | 50.2 |
| 51.5 | 51.6 | 51.6 | 51.7 |
| 51.7 | 51.8 | 51.8 | 52.2 |
| 52.4 | 53.2 | 52.8 | 53.4 |
| 53.6 | 53.8 | 53.6 | 53.8 |
| 54.0 | 54.3 | 54.1 | 54.1 |
| 54.6 | 55.5 | 55.0 | 54.6 |
| 55.6 | 56.4 | 55.7 | 55.8 |
| 56.5 | 56.9 | 56.6 | 56.8 |
| 56.9 | 57.4 | 57.1 | 57.2 |
| 57.4 | 58.9 | 58.8 | 58.9 |
| 58.9 | 59.2 | 59.0 | 59.5 |
| 59.6 | 60.9 | 61.0 | 60.6 |
| 61.0 | 62.1 | 62.2 | 62.2 |
| 62.3 | 62.7 | 62.9 | 63.0 |
| 63.0 | 63.9 | 63.8 | 63.8 |
| 63.9 | 64.7 | 64.5 | 64.7 |
| 64.7 | 65.4 | 65.4 | 65.5 |
| 65.5 | 66.5 | 66.1 | 66.4 |
| 66.6 | 67.9 | 68.0 | 67.9 |
| 68.5 | 68.7 | 68.9 | 68.9 |
| 69.0 | 69.3 | 69.4 | 69.4 |
| 69.5 | 71.0 | 71.0 | 70.3 |
| 71.0 | 72.5 | 72.6 | 72.5 |
| 72.8 | 73.1 | 73.6 | 73.4 |
| 73.7 | 75.0 | 74.0 | 75.2 |
| 76.2 | 76.2 | 76.2 | 77.0 |
| 77.4 | 77.7 | 77.8 | 77.5 |
| 77.8 | 78.3 | 77.9 | 78.8 |
| 78.8 | 78.9 | 79.5 | 79.7 |
| 79.8 | 80.5 | 80.5 | 80.2 |
| 80.5 | 81.4 | 82.3 | 81.9 |
| 82.3 | 82.7 | 82.8 | 82.4 |
| 83.3 | 83.4 | 84.2 | 83.8 |
| 84.4 | 84.5 | 84.8 | 84.6 |
| 85.0 | 85.1 | 85.5 | 85.0 |
| 86.4 | 87.1 | 86.9 | 86.7 |
| 87.3 | 87.6 | 89.0 | 87.3 |
| 89.2 | 89.3 | 89.2 | 91.3 |
| 91.4 | 91.4 | 92.5 | 92.6 |
| 92.7 | 92.8 | 92.7 | 92.8 |
| 93.4 | 93.6 | 94.9 | 93.5 |
| 94.9 | 95.1 | 96.4 | 95.3 |
| 98.1 | 98.2 | 98.3 | 98.3 |
| 98.6 | 98.8 | 98.9 | 98.6 |
| 99.2 | 99.3 | 99.2 | 99.3 |
| 100.0 | 100.1 | 100.2 | 100.5 |
| 101.2 | 101.2 | 101.6 | 102.3 |
| 103.4 | 103.5 | 103.5 | 103.4 |
| 105.3 | 105.3 | 105.6 | 105.3 |
| 106.6 | 107.2 | 106.6 | 106.7 |
| 107.9 | 108.0 | 107.9 | 108.0 |
| 108.7 | 108.8 | 108.9 | 109.0 |
| 109.2 | 109.2 | 109.2 | 109.3 |
| 109.3 | 109.3 | 109.3 | 110.7 |
| 110.8 | 111.1 | 110.8 | 112.2 |
| 113.4 | 113.5 | 113.5 | 113.4 |
| 113.6 | 113.7 | 113.8 | 113.6 |
| 113.8 | 113.9 | 114.4 | 113.8 |
| 115.7 | 115.8 | 116.0 | 115.8 |
| 116.7 | 116.7 | 116.8 | 116.8 |
| 117.4 | 117.5 | 117.5 | 117.5 |
| 118.0 | 118.0 | 118.2 | 118.4 |
| 119.4 | 119.4 | 119.4 | 119.6 |
| 121.6 | 121.7 | 122.5 | 121.7 |
| 122.7 | 122.7 | 123.0 | 122.8 |
| 124.2 | 124.2 | 124.3 | 124.2 |
| 126.6 | 126.6 | 126.6 | 126.6 |
| 127.7 | 127.7 | 128.0 | 127.8 |
| 128.6 | 128.6 | 128.6 | 128.6 |
| 132.0 | 132.0 | 132.0 | 132.0 |
| 136.9 | 136.9 | 137.0 | 136.9 |
| 139.4 | 139.5 | 139.4 | 139.4 |
| 141.1 | 141.5 | 141.3 | 141.1 |
| 149.0 | 149.1 | 149.3 | 149.7 |
| 153.1 | 153.1 | 154.0 | 153.1 |
| 162.1 | 162.1 | 162.3 | 162.1 |
| 167.3 | 167.3 | 167.4 | 167.4 |
| 168.1 | 168.1 | 168.1 | 168.1 |
| 172.7 | 172.7 | 172.7 | 172.7 |
| 181.1 | 181.1 | 181.2 | 184.4 |
| 186.6 | 187.5 | 193.3 | 186.6 |
| 199.3 | 199.4 | 199.6 | 199.3 |
| 203.4 | 204.1 | 203.9 | 203.4 |
| 205.9 | 211.5 | 206.8 | 205.9 |
| 212.0 | 212.6 | 212.1 | 214.9 |
| 218.2 | 219.9 | 225.4 | 218.7 |
| 226.0 | 226.0 | 226.7 | 232.2 |
| 234.8 | 240.9 | 234.8 | 235.6 |
| 240.9 | 242.2 | 247.5 | 241.9 |
| 254.0 | 254.1 | 254.7 | 255.8 |
| 256.0 | 256.1 | 256.2 | 260.7 |
| 280.8 | 289.2 | 280.9 | 281.0 |
| 301.9 | 301.9 | 305.3 | 305.8 |

The Lyddane–Sachs–Teller relation checks the bookkeeping: the product of the squared frequencies with the field, over that without it, has to equal ε(0)/ε∞ along q. Along x the product is 3.822, and 16.800/4.396 = 3.822. Along y the product is 3.379, and 15.863/4.695 = 3.379. Along z the product is 3.355, and 15.836/4.720 = 3.355.

Over all directions the highest polar vibration reaches 309 cm⁻¹, against 302 without the field.

#### Error bars

The response was calculated again on the same structure on a mesh of 2×1×1, to see how much rests on the k-points. That run printed:

```
  ε∞ (high-frequency dielectric tensor):
        4.286421    -0.019881    -0.004761
       -0.019880     4.540787    -0.000702
       -0.004761    -0.000702     4.635196
  Born effective charges Z* (e; rows j = field, columns β = displacement):
    site 0:
        -1.77617   -0.13367    0.38256
        -0.06760   -1.71271    0.02056
         0.30038    0.05710   -1.40110
    site 1:
        -1.53842    0.43620    0.37179
         0.39264   -1.36829   -0.25128
         0.33212   -0.24463   -1.84950
    site 2:
        -1.52373    0.30418   -0.31545
         0.37533   -1.59470    0.28657
        -0.32565    0.19557   -1.78140
    site 3:
        -1.87374   -0.23848   -0.49356
        -0.07105   -1.42372   -0.05060
        -0.40395   -0.15052   -1.37672
    site 4:
        -1.32440   -0.18908    0.18686
        -0.09730   -1.81232    0.41401
         0.15703    0.44227   -1.63533
    site 5:
        -1.19740   -0.06400    0.37114
        -0.03560   -1.92802    0.42233
         0.42816    0.37070   -1.69589
    site 6:
        -1.19332   -0.14699   -0.33470
        -0.12078   -1.95411   -0.48931
        -0.35385   -0.44165   -1.63797
    site 7:
        -1.31946   -0.14287   -0.16514
        -0.06269   -1.82398   -0.33575
        -0.12576   -0.33940   -1.56159
    site 8:
        -1.39317   -0.14628   -0.18902
        -0.08497   -1.90792   -0.34652
        -0.17348   -0.34296   -1.56062
    site 9:
        -1.19993   -0.12793   -0.40907
        -0.09291   -1.79355   -0.45298
        -0.45362   -0.41973   -1.65238
    site 10:
        -1.17882   -0.10673    0.39955
        -0.07091   -1.85709    0.46610
         0.46514    0.44410   -1.73290
    site 11:
        -1.34399   -0.14706    0.18342
        -0.09357   -1.89465    0.29688
         0.15976    0.31642   -1.65983
    site 12:
        -1.78396    0.04302    0.46200
        -0.03760   -1.35299    0.27397
         0.45121    0.19423   -1.61599
    site 13:
        -1.85765   -0.19791    0.47489
        -0.05130   -1.48198    0.04570
         0.38707    0.11623   -1.40987
    site 14:
        -1.26114    0.12098   -0.29426
         0.05941   -1.67670    0.19643
        -0.25874    0.22195   -1.71937
    site 15:
        -1.83355   -0.02125   -0.51006
        -0.10889   -1.12269   -0.29449
        -0.51940   -0.23834   -1.56579
    site 16:
        -1.58484    0.38815   -0.38297
         0.34971   -1.42209    0.26200
        -0.35212    0.24021   -1.79469
    site 17:
        -1.21498    0.04433   -0.17156
        -0.00706   -1.82550    0.16454
        -0.17030    0.15728   -1.71419
    site 18:
        -1.82123   -0.00829    0.53728
        -0.09332   -1.16275    0.29707
         0.50567    0.24894   -1.55804
    site 19:
        -1.28946    0.12122    0.25685
         0.05146   -1.59401   -0.23664
         0.22039   -0.26304   -1.78699
    site 20:
        -1.30809   -0.17655   -0.00355
        -0.08980   -2.13458    0.06406
        -0.01164    0.07793   -2.03882
    site 21:
        -1.42811    0.39064   -0.01148
         0.54956   -2.14329   -0.02459
         0.01077    0.00143   -1.95780
    site 22:
        -1.33373   -0.12870    0.01618
        -0.04535   -2.02008   -0.01296
         0.01227   -0.00787   -2.10536
    site 23:
        -1.41805    0.43932   -0.00938
         0.51616   -1.90483   -0.02688
        -0.00887   -0.01340   -2.09643
    site 24:
         3.49784    0.31236   -0.09789
        -0.03448    3.80320   -0.17257
        -0.06182   -0.11785    3.45724
    site 25:
         3.47673    0.28116    0.02540
        -0.03044    3.98830    0.02755
         0.03913   -0.05330    3.56673
    site 26:
         3.57785    0.25962    0.03423
        -0.06746    3.38209    0.13157
         0.05877    0.16069    3.52226
    site 27:
         3.55032    0.26903   -0.03139
        -0.05391    3.37856   -0.13831
        -0.05246   -0.17301    3.43456
    site 28:
        -1.52192    0.35146    0.33786
         0.42374   -1.63308   -0.28412
         0.34146   -0.17558   -1.77982
    site 29:
        -1.79079   -0.03353   -0.38485
        -0.12831   -1.34782   -0.20314
        -0.40309   -0.12756   -1.61717
    site 30:
        -1.79339   -0.14045   -0.38064
        -0.07232   -1.70488   -0.01344
        -0.34101   -0.03197   -1.41492
    site 31:
        -1.25345    0.07059    0.19583
         0.03861   -1.80737   -0.17166
         0.21329   -0.16736   -1.76483
    site 32:
         1.89747   -0.30501   -0.10801
        -0.23157    1.92998    0.08932
        -0.09178    0.04096    1.94760
    site 33:
         1.62096   -0.02462    0.21546
         0.03729    2.02280   -0.27982
         0.13691   -0.24070    2.08412
    site 34:
         1.60839   -0.03324   -0.21887
         0.05728    2.14505    0.36243
        -0.12997    0.29344    2.02946
    site 35:
         1.89656   -0.26934    0.11559
        -0.19110    2.02991   -0.02766
         0.09777    0.02741    1.86838
    site 36:
         1.82578   -0.25731    0.09107
        -0.22377    2.26356   -0.10905
         0.09471   -0.02062    1.81964
    site 37:
         1.70971   -0.09455   -0.18403
         0.01888    2.10854    0.37915
        -0.10161    0.32679    1.95772
    site 38:
         1.61732   -0.12131    0.20178
        -0.00871    1.98059   -0.36660
         0.12841   -0.33403    2.16383
    site 39:
         1.84480   -0.26024   -0.07820
        -0.23304    2.08167    0.09917
        -0.08542    0.00379    1.91245
    site 40:
         1.94132   -0.24879    0.01247
        -0.24408    2.07350    0.01209
        -0.01250    0.01334    2.08720
    site 41:
         1.43536   -0.20918   -0.05067
        -0.15012    2.24987   -0.10923
        -0.05012   -0.09462    2.19473
    site 42:
         1.85122   -0.19842   -0.02493
        -0.17653    2.22330   -0.07979
        -0.02181   -0.10174    1.95703
    site 43:
         1.35405   -0.09292    0.00079
        -0.12183    2.20841    0.00678
         0.02517    0.00824    2.31194
    site 44:
         1.69928    0.09118   -0.05299
         0.16516    2.16169    0.05694
        -0.08223    0.06646    2.07901
    site 45:
         1.56109    0.10024    0.02131
        -0.02752    1.57974   -0.00823
         0.01808   -0.00788    2.60830
    site 46:
         1.78296    0.12972    0.01049
         0.22705    1.85418   -0.00141
         0.01097   -0.01985    2.20754
    site 47:
         1.60785    0.11132   -0.00214
        -0.03637    1.94074    0.11181
        -0.00342    0.10207    2.27555
  Z* charge neutrality: 9.548e-4 e pre-enforcement
```

Its mean ε∞ is 4.4875, and its Born charges differ from the first run's by at most 0.042 e. Our DFT code warns that this run's mesh is coarse for a field.

The mean of ε∞ is 4.60 ± 0.12. Worked out again, it changes by 0.116 with the field's response from the other k-mesh.

The mean static permittivity is 16.17 ± 0.12. Worked out again, it changes by 0.013 with every frequency raised by 0.04%, as the tests moved the first frozen mode, with its noise added in quadrature; by 0.115 with the field's response from the other k-mesh. In quadrature those give 0.116.

By our DFT code's own warning the response is unsettled on its k-mesh, so the true error from the mesh may be several times these bars.

The error bars are numerical, and rounded up. They leave out the functional's own error, which is usually the larger, and all effects of temperature.

### Ordering F1-833 (P1)

#### The electrons' response

A steady field polarises the electrons while the nuclei stay where they are. Density-functional perturbation theory gives that response, local fields included, here in HSE06 in our DFT code, starting from a mesh of 3×2×2 k-points. The cell is the one that was relaxed for the vibrations, in r²SCAN+rVV10 with a Hubbard U of 4.15 eV on Fe, and the axes are its Cartesian ones. The gap in this run is 2.10 eV. Our DFT code warns that this mesh is coarse for a field, which can put ε∞ off by several percent.

It printed the following, with the sites numbered from 0 in the order Cl1, Cl2, Cl3, Cl4, Sc1, Sc2, Fe1, Fe2, Br1, Br2, Br3, Br4, Br5, Br6, Br7, Br8, Br9, Br10, Br11, Br12, Br13, Br14, Br15, Br16, Br17, Br18, Br19, Br20, Br21, Br22, Br23, Br24, Tl1, Tl2, Tl3, Tl4, Tl5, Tl6, Tl7, Tl8, Tl9, Tl10, Tl11, Tl12, Tl13, Tl14, Tl15, Tl16.

```
  ε∞ (high-frequency dielectric tensor):
        4.368586     0.027204     0.021442
        0.027204     4.720831    -0.014175
        0.021441    -0.014174     4.690719
  Born effective charges Z* (e; rows j = field, columns β = displacement):
    site 0:
        -1.56183   -0.35140    0.35486
        -0.37179   -1.53498    0.27050
         0.33656    0.19469   -1.84893
    site 1:
        -1.81565    0.03785   -0.41998
         0.13591   -1.27077    0.20858
        -0.45844    0.13326   -1.66087
    site 2:
        -1.84754    0.14249    0.45757
         0.27831   -1.19844   -0.33803
         0.42488   -0.21957   -1.46384
    site 3:
        -1.22839   -0.06101    0.19943
        -0.04089   -1.77144    0.18948
         0.23899    0.22190   -1.84129
    site 4:
         3.55033   -0.29480    0.09975
         0.05949    3.58162   -0.18486
         0.08633   -0.17241    3.75387
    site 5:
         3.49283   -0.27794    0.07218
        -0.00431    3.74116   -0.06502
         0.11385    0.01395    3.72414
    site 6:
         3.52271   -0.27019   -0.03556
         0.04586    3.59019    0.13624
        -0.04033    0.12227    3.22928
    site 7:
         3.46676   -0.20379    0.01679
         0.03624    3.61867    0.18032
         0.01346    0.13975    3.25803
    site 8:
        -1.84130    0.18198    0.47755
         0.05193   -1.54175   -0.03598
         0.35106   -0.09896   -1.31228
    site 9:
        -1.51756   -0.33259    0.33780
        -0.35983   -1.50097    0.25410
         0.37407    0.20771   -1.95062
    site 10:
        -1.56836   -0.37767   -0.36401
        -0.38352   -1.51460   -0.27417
        -0.31966   -0.21751   -1.65891
    site 11:
        -1.79117    0.19322   -0.43109
         0.08476   -1.56013    0.04249
        -0.37449    0.10698   -1.53839
    site 12:
        -1.38827    0.14980    0.19449
         0.07542   -1.83237   -0.31685
         0.18725   -0.35623   -1.68674
    site 13:
        -1.22583    0.01879    0.36186
         0.00565   -1.80337   -0.43806
         0.47599   -0.41804   -1.79297
    site 14:
        -1.13824    0.16670   -0.35186
         0.16361   -1.92649    0.51527
        -0.38299    0.45075   -1.55348
    site 15:
        -1.30984    0.17328   -0.20116
         0.06829   -1.89484    0.36053
        -0.11816    0.30980   -1.49249
    site 16:
        -1.32684    0.18332   -0.18803
         0.09469   -1.93258    0.40334
        -0.14836    0.39859   -1.50679
    site 17:
        -1.19007    0.02811   -0.35753
         0.00592   -1.85340    0.48699
        -0.43288    0.44433   -1.57545
    site 18:
        -1.17639    0.12434    0.33250
         0.08073   -1.87814   -0.46061
         0.40905   -0.44844   -1.79696
    site 19:
        -1.36379    0.15654    0.16942
         0.07763   -1.82128   -0.27610
         0.13837   -0.31695   -1.69800
    site 20:
        -1.81179    0.02483    0.52347
         0.10981   -1.23809   -0.32310
         0.46209   -0.23386   -1.49812
    site 21:
        -1.83459    0.18644    0.42606
         0.07976   -1.59337   -0.05553
         0.33391   -0.10212   -1.30252
    site 22:
        -1.24262   -0.08204   -0.23008
        -0.03556   -1.72858   -0.23277
        -0.25775   -0.21835   -1.66632
    site 23:
        -1.82113   -0.07017   -0.49304
         0.02764   -1.25188    0.27481
        -0.53162    0.18437   -1.70518
    site 24:
        -1.60433   -0.43539   -0.38658
        -0.40934   -1.48478   -0.23770
        -0.30504   -0.17047   -1.69068
    site 25:
        -1.27885   -0.13117   -0.28295
        -0.03465   -1.68965   -0.22896
        -0.22623   -0.21576   -1.66625
    site 26:
        -1.72438    0.12450   -0.32894
         0.04358   -1.74869   -0.01813
        -0.33115    0.02162   -1.52505
    site 27:
        -1.21612   -0.05908    0.17968
         0.00156   -1.75191    0.16365
         0.19626    0.21135   -1.82446
    site 28:
        -1.28905    0.19574    0.04251
         0.08401   -2.07839   -0.01954
        -0.02950   -0.04818   -2.10846
    site 29:
        -1.41236   -0.39283   -0.03816
        -0.49564   -2.04091    0.01812
        -0.02480    0.04154   -1.98529
    site 30:
        -1.33214    0.12113   -0.00221
         0.02526   -1.97904   -0.00112
        -0.06422   -0.01951   -2.08652
    site 31:
        -1.39627   -0.40753   -0.01534
        -0.53587   -1.99942    0.02526
        -0.03668    0.03381   -2.06800
    site 32:
         1.80620    0.27530   -0.06779
         0.24191    2.04857   -0.16360
        -0.10223   -0.09100    2.07008
    site 33:
         1.65315    0.02219    0.13373
        -0.03572    2.00057    0.39399
         0.04516    0.38453    2.22603
    site 34:
         1.63558    0.07284   -0.23031
        -0.03655    2.12750   -0.38838
        -0.12739   -0.31650    1.88734
    site 35:
         1.95216    0.26153    0.07079
         0.21373    2.10345    0.11478
         0.06553    0.03349    1.70928
    site 36:
         1.91929    0.28006    0.10793
         0.21140    2.13777    0.07200
         0.06994   -0.00312    1.71004
    site 37:
         1.66070    0.05172   -0.19242
        -0.01305    2.07308   -0.40921
        -0.09330   -0.33623    1.93085
    site 38:
         1.59579    0.12202    0.22919
         0.03123    2.07091    0.38246
         0.14710    0.38254    2.24873
    site 39:
         1.80787    0.29496   -0.09483
         0.27479    2.15324   -0.10989
        -0.10815   -0.03870    1.95755
    site 40:
         1.94396    0.24979    0.00420
         0.23529    2.08078   -0.00460
        -0.00395   -0.03349    2.08825
    site 41:
         1.36642    0.14329   -0.03734
         0.12786    2.25428    0.11343
         0.00003    0.13129    2.23373
    site 42:
         1.87143    0.18120    0.02908
         0.15555    2.15879    0.09329
         0.06732    0.07574    2.04669
    site 43:
         1.41440    0.11440   -0.04476
         0.07413    2.20956   -0.01466
        -0.01989   -0.01590    2.25728
    site 44:
         1.72973   -0.10145   -0.05551
        -0.21647    1.97456   -0.06305
        -0.08406   -0.11613    2.12423
    site 45:
         1.58898   -0.09807   -0.00835
         0.04610    1.68524    0.02011
        -0.01616    0.03445    2.51521
    site 46:
         1.70399   -0.17077    0.12478
        -0.25223    2.05126   -0.00852
         0.15679   -0.01332    2.10780
    site 47:
         1.57242   -0.16048   -0.08775
        -0.02261    1.75909   -0.05131
        -0.05657   -0.05797    2.42643
  Z* charge neutrality: 8.807e-4 e pre-enforcement
```

The principal values of the electronic permittivity ε∞ are 4.365, 4.688 and 4.727, with a mean of 4.593. Their square roots, 2.089, 2.165 and 2.174, are the refractive indices well below the gap and above the vibrations.

The log of the vibrations tells of the spins and the U.

With spin, this code has no perturbation theory for an electric field in r²SCAN, so that is in the hybrid HSE06, without a U, on the same structure and in the same spin order.

#### Born charges

A Born charge Z*(αβ) is the dipole along α that appears for each Å that the atom moves along β, which is also the force along β in a field along α. The charges have to sum to zero over the cell. Our DFT code's raw ones missed that by 0.00088 e, which it took off itself. The printed tensors come to the following in e, for one atom of each site:

| Site | Atoms | Mean | Principal values of the symmetric part |
| --- | --- | --- | --- |
| Cl1 | 1 | -1.649 | -2.29 -1.48 -1.17 |
| Cl2 | 1 | -1.582 | -2.22 -1.34 -1.19 |
| Cl3 | 1 | -1.503 | -2.24 -1.25 -1.02 |
| Cl4 | 1 | -1.614 | -2.06 -1.62 -1.16 |
| Sc1 | 1 | 3.629 | 3.43 3.53 3.92 |
| Sc2 | 1 | 3.653 | 3.41 3.71 3.84 |
| Fe1 | 1 | 3.447 | 3.19 3.45 3.71 |
| Fe2 | 1 | 3.448 | 3.19 3.45 3.70 |
| Br1 | 1 | -1.565 | -2.10 -1.51 -1.09 |
| Br2 | 1 | -1.656 | -2.33 -1.49 -1.15 |
| Br3 | 1 | -1.581 | -2.23 -1.36 -1.15 |
| Br4 | 1 | -1.630 | -2.13 -1.52 -1.24 |
| Br5 | 1 | -1.636 | -2.16 -1.46 -1.29 |
| Br6 | 1 | -1.607 | -2.32 -1.55 -0.95 |
| Br7 | 1 | -1.539 | -2.36 -1.35 -0.91 |
| Br8 | 1 | -1.566 | -2.13 -1.36 -1.21 |
| Br9 | 1 | -1.589 | -2.22 -1.34 -1.20 |
| Br10 | 1 | -1.540 | -2.26 -1.48 -0.88 |
| Br11 | 1 | -1.617 | -2.38 -1.48 -0.99 |
| Br12 | 1 | -1.628 | -2.11 -1.47 -1.30 |
| Br13 | 1 | -1.516 | -2.22 -1.35 -0.98 |
| Br14 | 1 | -1.577 | -2.08 -1.54 -1.10 |
| Br15 | 1 | -1.546 | -1.98 -1.52 -1.13 |
| Br16 | 1 | -1.593 | -2.30 -1.42 -1.06 |
| Br17 | 1 | -1.593 | -2.25 -1.42 -1.10 |
| Br18 | 1 | -1.545 | -1.98 -1.50 -1.15 |
| Br19 | 1 | -1.666 | -1.99 -1.73 -1.27 |
| Br20 | 1 | -1.597 | -2.01 -1.62 -1.16 |
| Br21 | 1 | -1.825 | -2.14 -2.07 -1.26 |
| Br22 | 1 | -1.813 | -2.27 -1.99 -1.18 |
| Br23 | 1 | -1.799 | -2.09 -1.99 -1.32 |
| Br24 | 1 | -1.821 | -2.26 -2.07 -1.14 |
| Tl1 | 1 | 1.975 | 1.64 1.97 2.31 |
| Tl2 | 1 | 1.960 | 1.61 1.74 2.52 |
| Tl3 | 1 | 1.883 | 1.49 1.76 2.40 |
| Tl4 | 1 | 1.922 | 1.69 1.78 2.29 |
| Tl5 | 1 | 1.922 | 1.67 1.79 2.31 |
| Tl6 | 1 | 1.888 | 1.54 1.73 2.40 |
| Tl7 | 1 | 1.972 | 1.54 1.78 2.59 |
| Tl8 | 1 | 1.973 | 1.64 1.93 2.35 |
| Tl9 | 1 | 2.038 | 1.76 2.09 2.27 |
| Tl10 | 1 | 1.951 | 1.34 2.14 2.37 |
| Tl11 | 1 | 2.026 | 1.79 2.01 2.28 |
| Tl12 | 1 | 1.960 | 1.40 2.21 2.27 |
| Tl13 | 1 | 1.943 | 1.63 2.03 2.17 |
| Tl14 | 1 | 1.930 | 1.58 1.69 2.52 |
| Tl15 | 1 | 1.954 | 1.58 2.08 2.21 |
| Tl16 | 1 | 1.919 | 1.53 1.80 2.44 |

The mean Born charges are -1.59 on Cl (nominally -1), +3.64 on Sc (nominally +3), +3.45 on Fe (nominally +3), -1.63 on Br (nominally -1) and +1.95 on Tl (nominally +1). A Born charge differs from the ion's own charge because electrons shift along the bonds as their lengths change. The nominal charges are only those assumed for the formula, and needn't be the ions' own.

#### The lattice's part

In a slow field the ions move too, along the modes that were calculated for the vibrations at Γ. A mode with the mass-weighted eigenvector e has the dipole p(α) = Σ Z*(αβ) e(β)/√m, summed over the atoms, and adds 4π(e²/4πε₀) p(α) p(β)/(V ω²) to the permittivity, where e²/4πε₀ = 14.400 eV Å.

For the mode that adds most, at 58 cm⁻¹ (A), |p|² is 0.24749 e²/amu, ω² is 0.01222 eV/Å²/amu and V is 1499.95 Å³. So it adds 4π × 14.400 × 0.24749/(1499.95 × 0.01222) = 2.444 to the trace, or 0.815 to the mean. All the real modes that carry a dipole follow.

| cm⁻¹ | Symmetry | Dipole p (e/√amu) | Δε xx | yy | zz | yz | xz | xy | Mean |
| --- | --- | --- | --- | --- | --- | --- | --- | --- | --- |
| 16.1 | A | 0.0947 0.0295 0.0004 | 1.137 | 0.110 | 0.000 | 0.002 | 0.005 | 0.354 | 0.416 |
| 17.3 | A | 0.0588 0.0165 0.0017 | 0.380 | 0.030 | 0.000 | 0.003 | 0.011 | 0.107 | 0.137 |
| 18.5 | A | -0.1270 -0.0427 0.0196 | 1.546 | 0.175 | 0.037 | -0.080 | -0.239 | 0.520 | 0.586 |
| 18.9 | A | 0.0400 0.0223 0.0173 | 0.147 | 0.046 | 0.028 | 0.036 | 0.064 | 0.082 | 0.074 |
| 20.0 | A | 0.0606 0.0183 0.0146 | 0.300 | 0.027 | 0.018 | 0.022 | 0.072 | 0.091 | 0.115 |
| 21.6 | A | 0.0004 -0.0175 0.0015 | 0.000 | 0.021 | 0.000 | -0.002 | 0.000 | 0.000 | 0.007 |
| 22.7 | A | -0.0090 -0.0232 0.0101 | 0.005 | 0.034 | 0.006 | -0.015 | -0.006 | 0.013 | 0.015 |
| 24.0 | A | -0.0211 -0.0020 -0.0017 | 0.025 | 0.000 | 0.000 | 0.000 | 0.002 | 0.002 | 0.009 |
| 24.7 | A | 0.0100 0.0338 -0.0482 | 0.005 | 0.061 | 0.125 | -0.087 | -0.026 | 0.018 | 0.064 |
| 25.3 | A | 0.0120 -0.0049 0.0356 | 0.007 | 0.001 | 0.065 | -0.009 | 0.022 | -0.003 | 0.025 |
| 25.7 | A | -0.0231 0.0306 -0.0325 | 0.026 | 0.047 | 0.053 | -0.050 | 0.037 | -0.035 | 0.042 |
| 26.5 | A | 0.0183 -0.0384 -0.0667 | 0.016 | 0.069 | 0.209 | 0.120 | -0.057 | -0.033 | 0.098 |
| 26.8 | A | -0.0275 0.0195 -0.0280 | 0.034 | 0.017 | 0.036 | -0.025 | 0.035 | -0.024 | 0.029 |
| 27.4 | A | -0.0087 0.0118 0.0013 | 0.003 | 0.006 | 0.000 | 0.001 | 0.000 | -0.004 | 0.003 |
| 28.8 | A | 0.0020 -0.0106 -0.0063 | 0.000 | 0.004 | 0.002 | 0.003 | 0.000 | -0.001 | 0.002 |
| 29.1 | A | -0.0358 0.0258 -0.0029 | 0.050 | 0.026 | 0.000 | -0.003 | 0.004 | -0.036 | 0.025 |
| 29.6 | A | -0.0275 -0.0042 -0.0268 | 0.028 | 0.001 | 0.027 | 0.004 | 0.027 | 0.004 | 0.019 |
| 30.2 | A | -0.0239 -0.0600 0.0078 | 0.021 | 0.130 | 0.002 | -0.017 | -0.007 | 0.052 | 0.051 |
| 30.6 | A | -0.0102 0.0526 -0.0287 | 0.004 | 0.097 | 0.029 | -0.053 | 0.010 | -0.019 | 0.043 |
| 31.1 | A | -0.0161 0.0098 0.0116 | 0.009 | 0.003 | 0.005 | 0.004 | -0.006 | -0.005 | 0.006 |
| 31.4 | A | 0.0474 0.0205 -0.0149 | 0.075 | 0.014 | 0.007 | -0.010 | -0.023 | 0.032 | 0.032 |
| 32.1 | A | -0.0683 -0.0215 0.0007 | 0.149 | 0.015 | 0.000 | -0.001 | -0.002 | 0.047 | 0.054 |
| 32.5 | A | 0.1082 0.0575 -0.0024 | 0.364 | 0.103 | 0.000 | -0.004 | -0.008 | 0.193 | 0.156 |
| 33.0 | A | 0.0030 0.0247 -0.0222 | 0.000 | 0.018 | 0.015 | -0.017 | -0.002 | 0.002 | 0.011 |
| 33.1 | A | 0.0497 0.0006 0.0142 | 0.074 | 0.000 | 0.006 | 0.000 | 0.021 | 0.001 | 0.027 |
| 33.9 | A | 0.0035 0.0005 0.0067 | 0.000 | 0.000 | 0.001 | 0.000 | 0.001 | 0.000 | 0.001 |
| 34.6 | A | -0.0715 -0.0251 0.0069 | 0.140 | 0.017 | 0.001 | -0.005 | -0.014 | 0.049 | 0.053 |
| 34.7 | A | 0.0152 -0.0573 0.0221 | 0.006 | 0.089 | 0.013 | -0.034 | 0.009 | -0.024 | 0.036 |
| 35.7 | A | -0.0110 0.0480 0.0296 | 0.003 | 0.059 | 0.023 | 0.037 | -0.008 | -0.014 | 0.028 |
| 36.3 | A | -0.0374 0.0751 -0.0084 | 0.035 | 0.140 | 0.002 | -0.016 | 0.008 | -0.070 | 0.059 |
| 36.7 | A | -0.0344 0.0120 0.0467 | 0.029 | 0.004 | 0.053 | 0.014 | -0.039 | -0.010 | 0.029 |
| 37.7 | A | 0.0359 -0.0174 0.0012 | 0.030 | 0.007 | 0.000 | 0.000 | 0.001 | -0.014 | 0.012 |
| 37.9 | A | 0.0132 -0.0014 0.0192 | 0.004 | 0.000 | 0.008 | -0.001 | 0.006 | 0.000 | 0.004 |
| 39.5 | A | 0.1764 -0.0507 0.0020 | 0.655 | 0.054 | 0.000 | -0.002 | 0.008 | -0.188 | 0.237 |
| 39.9 | A | 0.0742 -0.0256 0.0298 | 0.114 | 0.014 | 0.018 | -0.016 | 0.046 | -0.039 | 0.049 |
| 41.0 | A | 0.1569 -0.0615 0.0540 | 0.481 | 0.074 | 0.057 | -0.065 | 0.165 | -0.188 | 0.204 |
| 42.0 | A | 0.1212 0.0005 0.0313 | 0.273 | 0.000 | 0.018 | 0.000 | 0.071 | 0.001 | 0.097 |
| 42.5 | A | 0.0276 0.0143 -0.1122 | 0.014 | 0.004 | 0.228 | -0.029 | -0.056 | 0.007 | 0.082 |
| 42.8 | A | -0.0440 0.0309 -0.0609 | 0.035 | 0.017 | 0.066 | -0.034 | 0.048 | -0.024 | 0.039 |
| 43.0 | A | -0.1014 0.0153 0.0312 | 0.183 | 0.004 | 0.017 | 0.008 | -0.056 | -0.027 | 0.068 |
| 43.2 | A | -0.0892 -0.0360 0.0881 | 0.140 | 0.023 | 0.136 | -0.056 | -0.138 | 0.057 | 0.100 |
| 46.2 | A | -0.3303 0.1142 -0.0391 | 1.679 | 0.201 | 0.024 | -0.069 | 0.199 | -0.581 | 0.635 |
| 47.0 | A | 0.1686 -0.0602 -0.1596 | 0.423 | 0.054 | 0.379 | 0.143 | -0.400 | -0.151 | 0.285 |
| 47.6 | A | -0.0059 0.1036 -0.0158 | 0.001 | 0.155 | 0.004 | -0.024 | 0.001 | -0.009 | 0.053 |
| 47.9 | A | -0.0755 0.0520 0.0419 | 0.081 | 0.039 | 0.025 | 0.031 | -0.045 | -0.056 | 0.048 |
| 48.4 | A | -0.1130 0.0185 -0.1870 | 0.179 | 0.005 | 0.490 | -0.049 | 0.296 | -0.029 | 0.225 |
| 49.7 | A | -0.1431 -0.0613 0.0682 | 0.272 | 0.050 | 0.062 | -0.056 | -0.130 | 0.117 | 0.128 |
| 50.3 | A | -0.0542 0.0453 -0.1708 | 0.038 | 0.027 | 0.379 | -0.101 | 0.120 | -0.032 | 0.148 |
| 50.8 | A | 0.0198 -0.0824 0.1519 | 0.005 | 0.086 | 0.293 | -0.159 | 0.038 | -0.021 | 0.128 |
| 51.3 | A | -0.0817 -0.1060 -0.4165 | 0.083 | 0.140 | 2.166 | 0.551 | 0.425 | 0.108 | 0.797 |
| 52.3 | A | 0.3277 0.2260 -0.1355 | 1.287 | 0.612 | 0.220 | -0.367 | -0.532 | 0.888 | 0.707 |
| 53.0 | A | -0.1254 0.2056 -0.0050 | 0.184 | 0.495 | 0.000 | -0.012 | 0.007 | -0.302 | 0.226 |
| 53.3 | A | 0.0532 0.1272 0.2226 | 0.033 | 0.187 | 0.572 | 0.327 | 0.137 | 0.078 | 0.264 |
| 54.3 | A | 0.2338 -0.2008 -0.0289 | 0.608 | 0.449 | 0.009 | 0.065 | -0.075 | -0.523 | 0.356 |
| 55.9 | A | 0.0234 0.1846 0.4034 | 0.006 | 0.358 | 1.710 | 0.783 | 0.099 | 0.045 | 0.691 |
| 56.1 | A | -0.0121 -0.1414 0.1740 | 0.002 | 0.208 | 0.316 | -0.256 | -0.022 | 0.018 | 0.175 |
| 57.1 | A | -0.0674 -0.1481 0.2065 | 0.046 | 0.221 | 0.429 | -0.308 | -0.140 | 0.101 | 0.232 |
| 57.6 | A | 0.0454 0.4944 0.0318 | 0.020 | 2.414 | 0.010 | 0.155 | 0.014 | 0.222 | 0.815 |
| 58.8 | A | 0.0434 0.2936 -0.0078 | 0.018 | 0.819 | 0.001 | -0.022 | -0.003 | 0.121 | 0.279 |
| 59.6 | A | 0.0923 0.1726 -0.0460 | 0.079 | 0.275 | 0.020 | -0.073 | -0.039 | 0.147 | 0.124 |
| 61.4 | A | -0.0632 -0.0864 0.1735 | 0.035 | 0.065 | 0.262 | -0.130 | -0.095 | 0.048 | 0.121 |
| 62.3 | A | 0.0748 0.1048 0.1428 | 0.047 | 0.093 | 0.172 | 0.126 | 0.090 | 0.066 | 0.104 |
| 63.2 | A | -0.0956 -0.0838 -0.0536 | 0.075 | 0.058 | 0.024 | 0.037 | 0.042 | 0.066 | 0.052 |
| 64.1 | A | 0.0107 -0.0417 -0.0580 | 0.001 | 0.014 | 0.027 | 0.019 | -0.005 | -0.004 | 0.014 |
| 64.5 | A | 0.0591 -0.0049 0.0382 | 0.028 | 0.000 | 0.012 | -0.001 | 0.018 | -0.002 | 0.013 |
| 65.3 | A | -0.0891 0.1031 -0.0633 | 0.061 | 0.082 | 0.031 | -0.050 | 0.043 | -0.071 | 0.058 |
| 66.7 | A | 0.0829 0.1367 -0.0017 | 0.051 | 0.138 | 0.000 | -0.002 | -0.001 | 0.084 | 0.063 |
| 67.4 | A | -0.0335 -0.1254 0.1655 | 0.008 | 0.114 | 0.198 | -0.150 | -0.040 | 0.030 | 0.107 |
| 68.8 | A | 0.0742 0.0374 0.0427 | 0.038 | 0.010 | 0.013 | 0.011 | 0.022 | 0.019 | 0.020 |
| 70.2 | A | -0.0292 0.1412 -0.2030 | 0.006 | 0.133 | 0.274 | -0.191 | 0.039 | -0.027 | 0.138 |
| 70.4 | A | -0.1035 -0.0351 0.0519 | 0.071 | 0.008 | 0.018 | -0.012 | -0.036 | 0.024 | 0.032 |
| 71.4 | A | 0.0028 -0.0220 0.0746 | 0.000 | 0.003 | 0.036 | -0.011 | 0.001 | 0.000 | 0.013 |
| 74.6 | A | 0.0497 -0.0303 -0.1221 | 0.015 | 0.005 | 0.088 | 0.022 | -0.036 | -0.009 | 0.036 |
| 76.1 | A | 0.0162 0.0371 -0.0296 | 0.001 | 0.008 | 0.005 | -0.006 | -0.003 | 0.003 | 0.005 |
| 77.5 | A | -0.0422 -0.1466 0.0404 | 0.010 | 0.117 | 0.009 | -0.032 | -0.009 | 0.034 | 0.045 |
| 78.2 | A | -0.0238 0.0294 -0.0073 | 0.003 | 0.005 | 0.000 | -0.001 | 0.001 | -0.004 | 0.003 |
| 78.5 | A | -0.1007 -0.0686 0.0224 | 0.054 | 0.025 | 0.003 | -0.008 | -0.012 | 0.037 | 0.027 |
| 78.9 | A | -0.0378 0.1069 -0.0353 | 0.008 | 0.060 | 0.007 | -0.020 | 0.007 | -0.021 | 0.025 |
| 79.9 | A | 0.0164 -0.2237 -0.0745 | 0.001 | 0.257 | 0.029 | 0.086 | -0.006 | -0.019 | 0.096 |
| 80.8 | A | 0.0764 0.1223 0.0452 | 0.029 | 0.075 | 0.010 | 0.028 | 0.017 | 0.047 | 0.038 |
| 81.8 | A | -0.0265 -0.0154 0.0002 | 0.003 | 0.001 | 0.000 | 0.000 | 0.000 | 0.002 | 0.002 |
| 83.6 | A | 0.0069 0.0890 -0.0413 | 0.000 | 0.037 | 0.008 | -0.017 | -0.001 | 0.003 | 0.015 |
| 85.5 | A | -0.0228 -0.0060 0.0320 | 0.002 | 0.000 | 0.005 | -0.001 | -0.003 | 0.001 | 0.002 |
| 87.0 | A | -0.0515 0.1105 0.0085 | 0.012 | 0.053 | 0.000 | 0.004 | -0.002 | -0.025 | 0.022 |
| 88.7 | A | 0.0053 -0.0009 -0.1329 | 0.000 | 0.000 | 0.074 | 0.001 | -0.003 | 0.000 | 0.025 |
| 89.1 | A | 0.0042 -0.0176 0.1124 | 0.000 | 0.001 | 0.052 | -0.008 | 0.002 | 0.000 | 0.018 |
| 89.8 | A | -0.0140 0.0159 -0.1478 | 0.001 | 0.001 | 0.089 | -0.010 | 0.008 | -0.001 | 0.030 |
| 92.5 | A | 0.0163 -0.0532 0.0575 | 0.001 | 0.011 | 0.013 | -0.012 | 0.004 | -0.003 | 0.008 |
| 93.7 | A | -0.0075 -0.0533 0.0032 | 0.000 | 0.011 | 0.000 | -0.001 | 0.000 | 0.001 | 0.004 |
| 94.7 | A | -0.0243 -0.0196 -0.0241 | 0.002 | 0.001 | 0.002 | 0.002 | 0.002 | 0.002 | 0.002 |
| 96.3 | A | 0.0597 -0.1633 -0.0338 | 0.013 | 0.094 | 0.004 | 0.020 | -0.007 | -0.035 | 0.037 |
| 97.1 | A | 0.0647 -0.0417 -0.0951 | 0.015 | 0.006 | 0.031 | 0.014 | -0.021 | -0.009 | 0.017 |
| 98.9 | A | -0.0305 -0.0093 0.0046 | 0.003 | 0.000 | 0.000 | 0.000 | 0.000 | 0.001 | 0.001 |
| 100.3 | A | -0.0100 -0.0708 0.1107 | 0.000 | 0.016 | 0.040 | -0.026 | -0.004 | 0.002 | 0.019 |
| 101.7 | A | -0.0392 -0.0338 -0.0762 | 0.005 | 0.004 | 0.018 | 0.008 | 0.009 | 0.004 | 0.009 |
| 104.3 | A | -0.0267 -0.0608 -0.0619 | 0.002 | 0.011 | 0.012 | 0.011 | 0.005 | 0.005 | 0.008 |
| 105.7 | A | 0.0728 -0.0151 0.1275 | 0.016 | 0.001 | 0.048 | -0.006 | 0.027 | -0.003 | 0.021 |
| 106.5 | A | 0.1062 0.0688 0.0316 | 0.033 | 0.014 | 0.003 | 0.006 | 0.010 | 0.021 | 0.016 |
| 108.6 | A | -0.0405 -0.0523 0.0440 | 0.005 | 0.008 | 0.005 | -0.006 | -0.005 | 0.006 | 0.006 |
| 109.5 | A | 0.0297 0.0092 -0.2364 | 0.002 | 0.000 | 0.153 | -0.006 | -0.019 | 0.001 | 0.052 |
| 110.0 | A | 0.0382 0.0268 0.0168 | 0.004 | 0.002 | 0.001 | 0.001 | 0.002 | 0.003 | 0.002 |
| 110.7 | A | 0.0336 0.0076 -0.0147 | 0.003 | 0.000 | 0.001 | 0.000 | -0.001 | 0.001 | 0.001 |
| 111.0 | A | 0.0273 0.0752 0.0278 | 0.002 | 0.015 | 0.002 | 0.006 | 0.002 | 0.005 | 0.006 |
| 112.7 | A | 0.0303 -0.0161 -0.0027 | 0.002 | 0.001 | 0.000 | 0.000 | 0.000 | -0.001 | 0.001 |
| 114.1 | A | 0.0159 0.0938 0.0855 | 0.001 | 0.022 | 0.018 | 0.020 | 0.003 | 0.004 | 0.014 |
| 115.9 | A | 0.0202 -0.1313 0.0127 | 0.001 | 0.042 | 0.000 | -0.004 | 0.001 | -0.006 | 0.014 |
| 116.6 | A | 0.0506 -0.0164 0.0312 | 0.006 | 0.001 | 0.002 | -0.001 | 0.004 | -0.002 | 0.003 |
| 117.6 | A | 0.0253 -0.0394 -0.0132 | 0.002 | 0.004 | 0.000 | 0.001 | -0.001 | -0.002 | 0.002 |
| 118.3 | A | -0.0319 0.0036 -0.0449 | 0.002 | 0.000 | 0.005 | 0.000 | 0.003 | 0.000 | 0.002 |
| 120.7 | A | 0.0425 0.0889 -0.0331 | 0.004 | 0.018 | 0.002 | -0.007 | -0.003 | 0.008 | 0.008 |
| 122.1 | A | -0.0792 -0.0308 0.0087 | 0.014 | 0.002 | 0.000 | -0.001 | -0.002 | 0.005 | 0.005 |
| 123.3 | A | 0.0369 -0.1220 0.0265 | 0.003 | 0.032 | 0.002 | -0.007 | 0.002 | -0.010 | 0.012 |
| 124.3 | A | 0.0453 -0.0187 0.0460 | 0.004 | 0.001 | 0.004 | -0.002 | 0.004 | -0.002 | 0.003 |
| 127.5 | A | -0.0118 0.1150 0.0372 | 0.000 | 0.027 | 0.003 | 0.009 | -0.001 | -0.003 | 0.010 |
| 128.7 | A | 0.0155 -0.0249 0.0030 | 0.000 | 0.001 | 0.000 | 0.000 | 0.000 | -0.001 | 0.001 |
| 130.2 | A | 0.0490 0.0298 0.0128 | 0.005 | 0.002 | 0.000 | 0.001 | 0.001 | 0.003 | 0.002 |
| 131.0 | A | -0.0422 0.1341 0.0221 | 0.003 | 0.034 | 0.001 | 0.006 | -0.002 | -0.011 | 0.013 |
| 131.9 | A | 0.0070 0.0401 -0.0109 | 0.000 | 0.003 | 0.000 | -0.001 | 0.000 | 0.001 | 0.001 |
| 136.0 | A | 0.0028 -0.0223 0.0536 | 0.000 | 0.001 | 0.005 | -0.002 | 0.000 | 0.000 | 0.002 |
| 136.7 | A | 0.0915 0.0556 -0.0121 | 0.015 | 0.005 | 0.000 | -0.001 | -0.002 | 0.009 | 0.007 |
| 144.4 | A | -0.0439 0.0325 0.1875 | 0.003 | 0.002 | 0.055 | 0.010 | -0.013 | -0.002 | 0.020 |
| 147.2 | A | -0.0613 -0.0745 -0.0945 | 0.006 | 0.008 | 0.014 | 0.011 | 0.009 | 0.007 | 0.009 |
| 148.2 | A | -0.0171 0.1670 0.0124 | 0.000 | 0.042 | 0.000 | 0.003 | 0.000 | -0.004 | 0.014 |
| 154.1 | A | -0.1158 -0.0105 -0.0133 | 0.019 | 0.000 | 0.000 | 0.000 | 0.002 | 0.002 | 0.006 |
| 167.8 | A | 0.0523 0.0581 0.0703 | 0.003 | 0.004 | 0.006 | 0.005 | 0.004 | 0.004 | 0.004 |
| 168.6 | A | 0.1530 -0.0556 0.1400 | 0.027 | 0.004 | 0.023 | -0.009 | 0.025 | -0.010 | 0.018 |
| 173.3 | A | 0.0225 -0.0230 0.0522 | 0.001 | 0.001 | 0.003 | -0.001 | 0.001 | -0.001 | 0.001 |
| 180.9 | A | -0.1450 -0.1888 0.1397 | 0.021 | 0.036 | 0.020 | -0.026 | -0.020 | 0.027 | 0.025 |
| 182.2 | A | -0.1946 0.5842 -0.3059 | 0.037 | 0.337 | 0.093 | -0.177 | 0.059 | -0.112 | 0.156 |
| 187.0 | A | -0.0675 0.3119 -0.1590 | 0.004 | 0.091 | 0.024 | -0.047 | 0.010 | -0.020 | 0.040 |
| 202.9 | A | -0.5563 -0.1286 -0.0157 | 0.247 | 0.013 | 0.000 | 0.002 | 0.007 | 0.057 | 0.087 |
| 211.7 | A | 0.2489 0.3921 0.5728 | 0.045 | 0.113 | 0.240 | 0.164 | 0.104 | 0.071 | 0.133 |
| 215.9 | A | 0.2248 -0.4655 -0.5551 | 0.036 | 0.153 | 0.217 | 0.182 | -0.088 | -0.074 | 0.135 |
| 223.8 | A | 0.2994 -0.5985 -0.0048 | 0.059 | 0.235 | 0.000 | 0.002 | -0.001 | -0.117 | 0.098 |
| 228.9 | A | 0.0786 0.1930 0.0003 | 0.004 | 0.023 | 0.000 | 0.000 | 0.000 | 0.010 | 0.009 |
| 237.2 | A | -0.5619 -0.1202 -0.0665 | 0.184 | 0.008 | 0.003 | 0.005 | 0.022 | 0.039 | 0.065 |
| 240.2 | A | -0.0691 -0.2203 -0.0656 | 0.003 | 0.028 | 0.002 | 0.008 | 0.003 | 0.009 | 0.011 |
| 254.5 | A | -0.3193 -0.0935 0.6381 | 0.052 | 0.004 | 0.206 | -0.030 | -0.103 | 0.015 | 0.087 |
| 264.5 | A | -0.2988 0.2028 -0.0418 | 0.042 | 0.019 | 0.001 | -0.004 | 0.006 | -0.028 | 0.021 |
| 282.0 | A | -0.6152 -0.0181 -0.2156 | 0.156 | 0.000 | 0.019 | 0.002 | 0.055 | 0.005 | 0.058 |
| 299.8 | A | 0.1573 0.3853 -0.5606 | 0.009 | 0.054 | 0.115 | -0.079 | -0.032 | 0.022 | 0.059 |

With ε∞, the static permittivity is:

```
17.645   1.213   0.056
 1.213  16.005  -0.106
 0.056  -0.106  15.972
```

Its principal values are 15.34, 15.99 and 18.29, with a mean of 16.54, of which the lattice gives 72%. It is the value at fixed cell shape, harmonic and at 0 K.

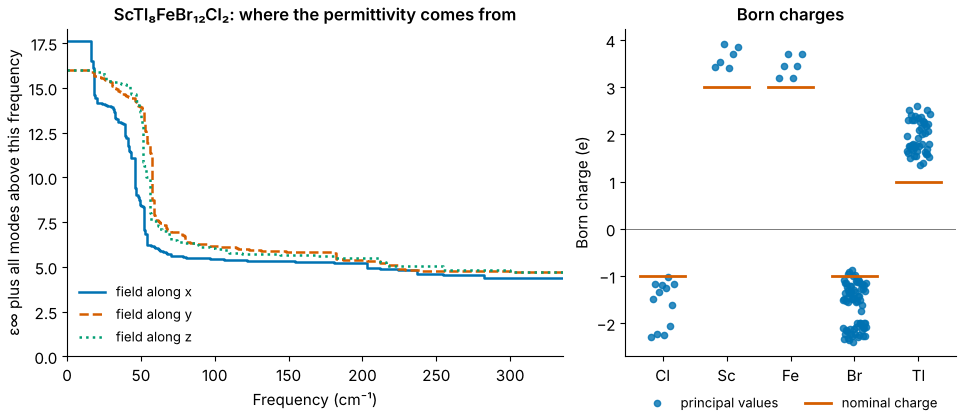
Left: the diagonal entries of the permittivity of ordering F1-833 (P1), as ε∞ plus what each real polar mode adds, summed from the highest mode down, so that they reach the static values at zero frequency. Right: the three principal values of the Born charge of each site, by element.

#### Longitudinal modes

A long longitudinal wave of polarisation carries its own field, which stiffens it. For a wave along the unit vector q, the dynamical matrix gains 4π(e²/4πε₀) (q·p)(q·p)′/(V q·ε∞·q) between any two polar modes. The table has the polar modes' frequencies in cm⁻¹, in order, without that field and for waves along each axis. A row needn't be one mode throughout, since the field mixes them.

| No field | q along x | q along y | q along z |
| --- | --- | --- | --- |
| 16.1 | 16.4 | 16.1 | 16.1 |
| 17.3 | 17.4 | 17.3 | 17.3 |
| 18.5 | 18.8 | 18.6 | 18.5 |
| 18.9 | 19.4 | 18.9 | 18.9 |
| 20.0 | 20.5 | 20.1 | 20.1 |
| 21.6 | 21.6 | 21.7 | 21.6 |
| 22.7 | 22.7 | 22.7 | 22.7 |
| 24.0 | 24.0 | 24.0 | 24.0 |
| 24.7 | 24.7 | 24.8 | 24.8 |
| 25.3 | 25.3 | 25.3 | 25.3 |
| 25.7 | 25.7 | 25.7 | 25.7 |
| 26.5 | 26.5 | 26.5 | 26.6 |
| 26.8 | 26.9 | 26.9 | 26.9 |
| 27.4 | 27.4 | 27.4 | 27.4 |
| 28.8 | 28.8 | 28.8 | 28.8 |
| 29.1 | 29.2 | 29.2 | 29.1 |
| 29.6 | 29.6 | 29.6 | 29.6 |
| 30.2 | 30.2 | 30.3 | 30.2 |
| 30.6 | 30.6 | 30.7 | 30.6 |
| 31.1 | 31.1 | 31.1 | 31.1 |
| 31.4 | 31.5 | 31.5 | 31.4 |
| 32.1 | 32.2 | 32.1 | 32.1 |
| 32.5 | 32.8 | 32.6 | 32.5 |
| 33.0 | 33.0 | 33.0 | 33.0 |
| 33.1 | 33.3 | 33.1 | 33.2 |
| 33.9 | 33.9 | 33.9 | 33.9 |
| 34.6 | 34.7 | 34.6 | 34.6 |
| 34.7 | 34.8 | 34.8 | 34.7 |
| 35.7 | 35.7 | 35.8 | 35.7 |
| 36.3 | 36.4 | 36.5 | 36.3 |
| 36.7 | 36.7 | 36.7 | 36.7 |
| 37.7 | 37.7 | 37.7 | 37.7 |
| 37.9 | 37.9 | 37.9 | 37.9 |
| 39.5 | 39.7 | 39.5 | 39.5 |
| 39.9 | 40.0 | 39.9 | 39.9 |
| 41.0 | 41.3 | 41.1 | 41.0 |
| 42.0 | 42.2 | 42.0 | 42.0 |
| 42.5 | 42.6 | 42.5 | 42.7 |
| 42.8 | 42.8 | 42.8 | 42.8 |
| 43.0 | 43.1 | 43.0 | 43.0 |
| 43.2 | 43.5 | 43.2 | 43.3 |
| 46.2 | 46.8 | 46.3 | 46.2 |
| 47.0 | 47.6 | 47.0 | 47.1 |
| 47.6 | 47.8 | 47.7 | 47.6 |
| 47.9 | 48.1 | 48.0 | 47.9 |
| 48.4 | 49.0 | 48.4 | 48.6 |
| 49.7 | 50.1 | 49.7 | 49.7 |
| 50.3 | 50.4 | 50.3 | 50.4 |
| 50.8 | 50.8 | 50.9 | 50.9 |
| 51.3 | 51.3 | 51.3 | 52.2 |
| 52.3 | 52.9 | 52.5 | 52.8 |
| 53.0 | 53.3 | 53.2 | 53.0 |
| 53.3 | 53.8 | 53.6 | 54.1 |
| 54.3 | 55.9 | 54.6 | 54.3 |
| 55.9 | 56.1 | 56.0 | 56.1 |
| 56.1 | 57.0 | 56.3 | 56.9 |
| 57.1 | 57.6 | 57.1 | 57.6 |
| 57.6 | 58.7 | 58.5 | 58.8 |
| 58.8 | 59.4 | 59.5 | 59.6 |
| 59.6 | 61.2 | 61.3 | 60.8 |
| 61.4 | 62.0 | 62.2 | 62.0 |
| 62.3 | 62.9 | 63.1 | 63.2 |
| 63.2 | 64.1 | 64.0 | 64.0 |
| 64.1 | 64.3 | 64.5 | 64.5 |
| 64.5 | 65.0 | 65.0 | 65.2 |
| 65.3 | 66.4 | 66.2 | 66.4 |
| 66.7 | 67.3 | 67.2 | 66.7 |
| 67.4 | 68.4 | 68.8 | 68.7 |
| 68.8 | 69.7 | 69.6 | 69.1 |
| 70.2 | 70.2 | 70.4 | 70.4 |
| 70.4 | 71.4 | 71.4 | 71.3 |
| 71.4 | 74.0 | 74.2 | 74.0 |
| 74.6 | 75.6 | 74.8 | 76.1 |
| 76.1 | 76.2 | 76.2 | 77.4 |
| 77.5 | 77.6 | 78.0 | 78.2 |
| 78.2 | 78.2 | 78.2 | 78.4 |
| 78.5 | 78.8 | 78.6 | 78.7 |
| 78.9 | 79.8 | 79.1 | 79.3 |
| 79.9 | 80.1 | 80.7 | 80.6 |
| 80.8 | 81.7 | 81.8 | 81.8 |
| 81.8 | 82.9 | 83.3 | 82.3 |
| 83.6 | 83.6 | 85.5 | 83.8 |
| 85.5 | 85.6 | 86.1 | 85.6 |
| 87.0 | 87.3 | 88.7 | 87.0 |
| 88.7 | 88.7 | 89.0 | 88.9 |
| 89.1 | 89.1 | 89.8 | 89.4 |
| 89.8 | 89.9 | 90.3 | 92.0 |
| 92.5 | 92.5 | 92.8 | 93.4 |
| 93.7 | 93.7 | 93.9 | 93.7 |
| 94.7 | 94.8 | 94.8 | 94.8 |
| 96.3 | 96.4 | 97.0 | 96.3 |
| 97.1 | 97.4 | 98.5 | 97.6 |
| 98.9 | 99.0 | 98.9 | 98.9 |
| 100.3 | 100.3 | 100.8 | 100.8 |
| 101.7 | 101.7 | 101.8 | 102.0 |
| 104.3 | 104.4 | 104.5 | 104.4 |
| 105.7 | 105.8 | 105.7 | 106.2 |
| 106.5 | 107.0 | 106.7 | 106.6 |
| 108.6 | 108.7 | 108.7 | 108.6 |
| 109.5 | 109.6 | 109.5 | 110.0 |
| 110.0 | 110.1 | 110.0 | 110.6 |
| 110.7 | 110.7 | 110.7 | 111.0 |
| 111.0 | 111.0 | 111.2 | 112.5 |
| 112.7 | 112.8 | 112.7 | 112.7 |
| 114.1 | 114.1 | 114.3 | 114.9 |
| 115.9 | 115.9 | 116.5 | 115.9 |
| 116.6 | 116.7 | 116.7 | 116.7 |
| 117.6 | 117.6 | 117.7 | 117.6 |
| 118.3 | 118.3 | 118.3 | 118.5 |
| 120.7 | 120.8 | 121.0 | 120.8 |
| 122.1 | 122.3 | 122.1 | 122.1 |
| 123.3 | 123.3 | 123.8 | 123.3 |
| 124.3 | 124.3 | 124.3 | 124.4 |
| 127.5 | 127.5 | 127.9 | 127.5 |
| 128.7 | 128.7 | 128.7 | 128.7 |
| 130.2 | 130.2 | 130.2 | 130.2 |
| 131.0 | 131.1 | 131.6 | 131.0 |
| 131.9 | 131.9 | 132.0 | 131.9 |
| 136.0 | 136.0 | 136.0 | 136.1 |
| 136.7 | 136.9 | 136.8 | 136.7 |
| 144.4 | 144.5 | 144.5 | 145.2 |
| 147.2 | 147.3 | 147.3 | 147.5 |
| 148.2 | 148.2 | 148.9 | 148.2 |
| 154.1 | 154.4 | 154.1 | 154.1 |
| 167.8 | 167.8 | 167.8 | 167.8 |
| 168.6 | 169.1 | 168.7 | 169.0 |
| 173.3 | 173.3 | 173.3 | 173.4 |
| 180.9 | 181.1 | 181.0 | 181.1 |
| 182.2 | 182.8 | 185.3 | 183.6 |
| 187.0 | 187.0 | 190.7 | 187.5 |
| 202.9 | 206.6 | 203.1 | 202.9 |
| 211.7 | 212.7 | 212.8 | 213.4 |
| 215.9 | 216.9 | 218.4 | 223.7 |
| 223.8 | 225.1 | 228.2 | 223.9 |
| 228.9 | 229.0 | 234.1 | 228.9 |
| 237.2 | 240.1 | 237.8 | 237.2 |
| 240.2 | 242.6 | 243.1 | 240.3 |
| 254.5 | 256.3 | 254.7 | 261.5 |
| 264.5 | 266.0 | 265.4 | 264.5 |
| 282.0 | 289.4 | 282.0 | 282.7 |
| 299.8 | 300.5 | 302.2 | 305.2 |

The Lyddane–Sachs–Teller relation checks the bookkeeping: the product of the squared frequencies with the field, over that without it, has to equal ε(0)/ε∞ along q. Along x the product is 4.039, and 17.645/4.369 = 4.039. Along y the product is 3.390, and 16.005/4.721 = 3.390. Along z the product is 3.405, and 15.972/4.691 = 3.405.

Over all directions the highest polar vibration reaches 307 cm⁻¹, against 300 without the field.

#### Error bars

The response was calculated again on the same structure on a mesh of 2×1×1, to see how much rests on the k-points. That run printed:

```
  ε∞ (high-frequency dielectric tensor):
        4.262929     0.014539     0.019653
        0.014539     4.563189    -0.010335
        0.019653    -0.010335     4.610826
  Born effective charges Z* (e; rows j = field, columns β = displacement):
    site 0:
        -1.56205   -0.35121    0.35438
        -0.37090   -1.53523    0.27150
         0.33424    0.19545   -1.84623
    site 1:
        -1.81517    0.03869   -0.42099
         0.13667   -1.26304    0.20354
        -0.45754    0.13470   -1.65655
    site 2:
        -1.85075    0.14359    0.46036
         0.27498   -1.19083   -0.33247
         0.42986   -0.22281   -1.45710
    site 3:
        -1.22747   -0.06366    0.19798
        -0.04464   -1.76598    0.18761
         0.23866    0.21817   -1.83811
    site 4:
         3.55176   -0.29549    0.10026
         0.06028    3.58948   -0.18397
         0.08114   -0.16533    3.75560
    site 5:
         3.49472   -0.27561    0.07364
        -0.00351    3.74413   -0.06580
         0.10810    0.01785    3.72440
    site 6:
         3.52674   -0.27489   -0.04454
         0.04875    3.60751    0.13852
        -0.03252    0.12091    3.23723
    site 7:
         3.47065   -0.20620    0.00995
         0.03886    3.63458    0.18086
         0.01962    0.13754    3.26526
    site 8:
        -1.84230    0.17746    0.47443
         0.05815   -1.53336   -0.03810
         0.34321   -0.09894   -1.30944
    site 9:
        -1.51894   -0.33187    0.33865
        -0.36101   -1.50409    0.25487
         0.36937    0.20609   -1.94840
    site 10:
        -1.56876   -0.37479   -0.36230
        -0.38586   -1.52170   -0.27758
        -0.31802   -0.22176   -1.66643
    site 11:
        -1.79121    0.19355   -0.42997
         0.08592   -1.55930    0.04513
        -0.36468    0.10745   -1.53380
    site 12:
        -1.39017    0.14891    0.19356
         0.07168   -1.82802   -0.32176
         0.18951   -0.35868   -1.68558
    site 13:
        -1.22406    0.02130    0.36481
         0.00728   -1.80671   -0.43140
         0.47346   -0.41986   -1.79045
    site 14:
        -1.13643    0.16757   -0.35462
         0.16161   -1.94642    0.52081
        -0.38306    0.45017   -1.55348
    site 15:
        -1.31013    0.17165   -0.19855
         0.06261   -1.89532    0.36000
        -0.11900    0.31164   -1.49650
    site 16:
        -1.32760    0.18306   -0.18547
         0.08931   -1.92851    0.40565
        -0.14991    0.40329   -1.51154
    site 17:
        -1.18800    0.02869   -0.36196
         0.00715   -1.87017    0.48932
        -0.43384    0.44366   -1.57574
    site 18:
        -1.17722    0.12707    0.33605
         0.08146   -1.88382   -0.45552
         0.40766   -0.44927   -1.79440
    site 19:
        -1.36630    0.15331    0.16720
         0.07380   -1.81659   -0.28177
         0.14020   -0.31868   -1.69858
    site 20:
        -1.81924    0.02679    0.52698
         0.10977   -1.22645   -0.31810
         0.46804   -0.23433   -1.49172
    site 21:
        -1.83715    0.18026    0.42525
         0.08238   -1.58724   -0.05536
         0.32416   -0.10233   -1.29876
    site 22:
        -1.24109   -0.08439   -0.22600
        -0.03884   -1.73071   -0.22711
        -0.25788   -0.21320   -1.66741
    site 23:
        -1.81991   -0.06802   -0.49322
         0.03194   -1.24444    0.26740
        -0.53141    0.18353   -1.70197
    site 24:
        -1.60618   -0.43173   -0.38542
        -0.40888   -1.49088   -0.24082
        -0.30278   -0.17292   -1.69819
    site 25:
        -1.27635   -0.13191   -0.27874
        -0.03872   -1.69144   -0.22625
        -0.22742   -0.21217   -1.66697
    site 26:
        -1.72601    0.12199   -0.32978
         0.04556   -1.74707   -0.01497
        -0.32175    0.02446   -1.51982
    site 27:
        -1.21477   -0.06238    0.17954
        -0.00325   -1.74988    0.16073
         0.19573    0.20532   -1.82526
    site 28:
        -1.28709    0.19542    0.04057
         0.09127   -2.11483   -0.01591
        -0.02980   -0.04230   -2.11850
    site 29:
        -1.41513   -0.39796   -0.03922
        -0.50037   -2.03273    0.01990
        -0.02785    0.03909   -2.00220
    site 30:
        -1.33103    0.12077   -0.00310
         0.03314   -2.01409   -0.00180
        -0.06406   -0.01842   -2.09618
    site 31:
        -1.39863   -0.41360   -0.01542
        -0.54163   -1.98934    0.02860
        -0.04026    0.03436   -2.08392
    site 32:
         1.80522    0.27667   -0.06677
         0.24294    2.04352   -0.15279
        -0.10365   -0.08719    2.07629
    site 33:
         1.65508    0.02445    0.12987
        -0.03820    2.00061    0.38698
         0.04299    0.37891    2.22655
    site 34:
         1.63947    0.07718   -0.22819
        -0.04019    2.12230   -0.38069
        -0.12679   -0.31085    1.88925
    site 35:
         1.94869    0.26350    0.06808
         0.21374    2.09647    0.10372
         0.06718    0.02920    1.71812
    site 36:
         1.91551    0.28113    0.10505
         0.21192    2.13141    0.06281
         0.07262   -0.00806    1.72114
    site 37:
         1.66448    0.05700   -0.19039
        -0.01599    2.07105   -0.40168
        -0.09406   -0.33121    1.93250
    site 38:
         1.59780    0.12334    0.22629
         0.02829    2.06857    0.37508
         0.14570    0.37714    2.24897
    site 39:
         1.80586    0.29819   -0.09299
         0.27510    2.14762   -0.09981
        -0.10929   -0.03522    1.96458
    site 40:
         1.94127    0.25076    0.00686
         0.23610    2.08745   -0.01410
        -0.00175   -0.03321    2.08363
    site 41:
         1.36936    0.14611   -0.03658
         0.13506    2.23949    0.11279
        -0.00043    0.13034    2.23087
    site 42:
         1.86907    0.18276    0.03361
         0.15710    2.16550    0.08400
         0.06801    0.07333    2.04372
    site 43:
         1.41667    0.11751   -0.04516
         0.08139    2.19285   -0.01427
        -0.01919   -0.01368    2.25646
    site 44:
         1.73088   -0.10673   -0.05536
        -0.21412    1.98319   -0.06266
        -0.08401   -0.11581    2.11844
    site 45:
         1.58792   -0.09567   -0.00741
         0.04510    1.70282    0.01787
        -0.01709    0.03477    2.51161
    site 46:
         1.70574   -0.17536    0.12356
        -0.24938    2.06060   -0.01068
         0.15611   -0.01288    2.10396
    site 47:
         1.57223   -0.15718   -0.08476
        -0.02384    1.77903   -0.05232
        -0.05751   -0.05827    2.42464
  Z* charge neutrality: 8.830e-4 e pre-enforcement
```

Its mean ε∞ is 4.4790, and its Born charges differ from the first run's by at most 0.037 e. Our DFT code warns that this run's mesh is coarse for a field.

The mean of ε∞ is 4.59 ± 0.12. Worked out again, it changes by 0.114 with the field's response from the other k-mesh.

The mean static permittivity is 16.54 ± 0.12. Worked out again, it changes by 0.014 with every frequency raised by 0.04%, as the tests moved the first frozen mode, with its noise added in quadrature; by 0.115 with the field's response from the other k-mesh. In quadrature those give 0.115.

By our DFT code's own warning the response is unsettled on its k-mesh, so the true error from the mesh may be several times these bars.

The error bars are numerical, and rounded up. They leave out the functional's own error, which is usually the larger, and all effects of temperature.

### Ordering F1-1 (P2_1)

#### The electrons' response

A steady field polarises the electrons while the nuclei stay where they are. Density-functional perturbation theory gives that response, local fields included, here in HSE06 in our DFT code, starting from a mesh of 3×2×2 k-points. The cell is the one that was relaxed for the vibrations, in r²SCAN+rVV10 with a Hubbard U of 4.16 eV on Fe, and the axes are its Cartesian ones. The gap in this run is 2.13 eV. Our DFT code warns that this mesh is coarse for a field, which can put ε∞ off by several percent.

It printed the following, with the sites numbered from 0 in the order Cl1, Cl2, Cl3, Cl4, Sc1, Sc2, Fe1, Fe2, Br1, Br2, Br3, Br4, Br5, Br6, Br7, Br8, Br9, Br10, Br11, Br12, Br13, Br14, Br15, Br16, Br17, Br18, Br19, Br20, Br21, Br22, Br23, Br24, Tl1, Tl2, Tl3, Tl4, Tl5, Tl6, Tl7, Tl8, Tl9, Tl10, Tl11, Tl12, Tl13, Tl14, Tl15, Tl16.

```
  ε∞ (high-frequency dielectric tensor):
        4.397589     0.000000    -0.028421
        0.000000     4.706692     0.000000
       -0.028420     0.000000     4.735375
  Born effective charges Z* (e; rows j = field, columns β = displacement):
    site 0:
        -1.82106   -0.45981   -0.18304
        -0.43386   -1.46103   -0.09791
        -0.07893   -0.05712   -1.61657
    site 1:
        -1.49984   -0.37180    0.33360
        -0.40709   -1.80534    0.26265
         0.41112    0.35215   -1.59675
    site 2:
        -1.49984    0.37180    0.33360
         0.40709   -1.80535   -0.26265
         0.41112   -0.35215   -1.59674
    site 3:
        -1.82106    0.45981   -0.18304
         0.43386   -1.46102    0.09791
        -0.07893    0.05712   -1.61658
    site 4:
         3.52691    0.06779    0.32222
         0.08418    3.56545    0.06206
        -0.07115    0.09283    3.76629
    site 5:
         3.52691   -0.06780    0.32222
        -0.08418    3.56542   -0.06206
        -0.07115   -0.09283    3.76630
    site 6:
         3.52291    0.05999    0.24697
         0.06070    3.39220    0.12432
        -0.08160    0.13677    3.48245
    site 7:
         3.52295   -0.05998    0.24697
        -0.06070    3.39221   -0.12433
        -0.08161   -0.13677    3.48248
    site 8:
        -1.37026   -0.18011   -0.15024
        -0.14516   -1.65858   -0.31554
        -0.11559   -0.28451   -1.81504
    site 9:
        -1.21045   -0.39056   -0.09225
        -0.43623   -1.65472   -0.49204
        -0.05462   -0.49909   -1.89527
    site 10:
        -1.23629    0.38385   -0.11604
         0.40717   -1.69556    0.27608
        -0.08596    0.35379   -1.87982
    site 11:
        -1.33123    0.15895   -0.17329
         0.14116   -1.58392    0.43687
        -0.10105    0.42091   -1.87519
    site 12:
        -1.37026    0.18011   -0.15024
         0.14516   -1.65859    0.31554
        -0.11559    0.28451   -1.81503
    site 13:
        -1.21046    0.39055   -0.09225
         0.43623   -1.65473    0.49203
        -0.05462    0.49909   -1.89527
    site 14:
        -1.23629   -0.38385   -0.11604
        -0.40717   -1.69555   -0.27608
        -0.08596   -0.35379   -1.87983
    site 15:
        -1.33123   -0.15896   -0.17329
        -0.14115   -1.58391   -0.43689
        -0.10105   -0.42093   -1.87520
    site 16:
        -1.76649   -0.43558    0.07655
        -0.44930   -1.62382   -0.16608
         0.00309   -0.20529   -1.38890
    site 17:
        -1.82538   -0.43303   -0.20076
        -0.34515   -1.28831   -0.09268
        -0.03998   -0.01823   -1.49781
    site 18:
        -1.27612    0.27280    0.11991
         0.20354   -1.70946   -0.23985
         0.03670   -0.27016   -1.66503
    site 19:
        -1.76649    0.43558    0.07655
         0.44930   -1.62381    0.16608
         0.00309    0.20529   -1.38890
    site 20:
        -1.52777   -0.33565    0.40850
        -0.31393   -1.79065    0.24980
         0.40694    0.29302   -1.43099
    site 21:
        -1.81039    0.51320   -0.01792
         0.46713   -1.57363    0.24383
        -0.11163    0.31288   -1.19382
    site 22:
        -1.52777    0.33564    0.40849
         0.31392   -1.79067   -0.24979
         0.40694   -0.29301   -1.43100
    site 23:
        -1.23352    0.14432    0.01114
         0.13666   -1.76073   -0.08905
        -0.00676   -0.07428   -1.77243
    site 24:
        -1.81037   -0.51318   -0.01791
        -0.46712   -1.57364   -0.24383
        -0.11162   -0.31288   -1.19384
    site 25:
        -1.82539    0.43304   -0.20077
         0.34516   -1.28830    0.09269
        -0.03999    0.01824   -1.49779
    site 26:
        -1.23352   -0.14432    0.01114
        -0.13666   -1.76072    0.08905
        -0.00676    0.07428   -1.77244
    site 27:
        -1.27612   -0.27282    0.11993
        -0.20356   -1.70946    0.23987
         0.03672    0.27018   -1.66502
    site 28:
        -1.33668    0.01100   -0.17925
         0.00993   -1.98872    0.18116
        -0.09119    0.16114   -2.07912
    site 29:
        -1.45740    0.01828    0.39968
         0.05096   -1.98261   -0.01813
         0.52267   -0.07014   -2.06389
    site 30:
        -1.33668   -0.01100   -0.17926
        -0.00993   -1.98871   -0.18116
        -0.09119   -0.16114   -2.07912
    site 31:
        -1.45740   -0.01828    0.39968
        -0.05096   -1.98260    0.01813
         0.52267    0.07015   -2.06391
    site 32:
         1.82024    0.05954   -0.24373
         0.06481    1.99339    0.01367
        -0.19433   -0.09655    2.05140
    site 33:
         1.65118   -0.16369   -0.11218
        -0.10044    2.10988    0.30838
        -0.01190    0.37385    2.03213
    site 34:
         1.63347    0.22351   -0.04560
         0.15147    1.93700   -0.13863
         0.02509   -0.17666    2.16094
    site 35:
         1.91554   -0.12386   -0.26409
        -0.09257    1.83277   -0.06298
        -0.18364   -0.00877    2.05247
    site 36:
         1.82024   -0.05954   -0.24373
        -0.06481    1.99340   -0.01367
        -0.19433    0.09655    2.05140
    site 37:
         1.65119    0.16369   -0.11218
         0.10044    2.10990   -0.30838
        -0.01190   -0.37385    2.03213
    site 38:
         1.63347   -0.22351   -0.04559
        -0.15147    1.93698    0.13863
         0.02510    0.17665    2.16095
    site 39:
         1.91554    0.12386   -0.26409
         0.09257    1.83276    0.06298
        -0.18364    0.00877    2.05247
    site 40:
         1.87370    0.04690   -0.18778
         0.01325    1.96588    0.10856
        -0.18087    0.06377    2.19182
    site 41:
         1.41997   -0.00526   -0.15376
        -0.00413    2.25786   -0.07859
        -0.12685   -0.10765    2.24414
    site 42:
         1.87370   -0.04691   -0.18777
        -0.01325    1.96588   -0.10856
        -0.18087   -0.06377    2.19182
    site 43:
         1.41997    0.00526   -0.15377
         0.00413    2.25786    0.07859
        -0.12685    0.10766    2.24414
    site 44:
         1.74714    0.02212    0.10402
         0.02801    2.16829    0.06518
         0.17750    0.01237    2.01813
    site 45:
         1.59178    0.05561    0.09734
         0.05234    2.35436   -0.08152
        -0.04707   -0.10442    1.77086
    site 46:
         1.74714   -0.02212    0.10402
        -0.02801    2.16828   -0.06518
         0.17750   -0.01237    2.01815
    site 47:
         1.59177   -0.05561    0.09734
        -0.05234    2.35436    0.08152
        -0.04707    0.10442    1.77085
  Z* charge neutrality: 9.494e-4 e pre-enforcement
```

The principal values of the electronic permittivity ε∞ are 4.395, 4.707 and 4.738, with a mean of 4.613. Their square roots, 2.096, 2.169 and 2.177, are the refractive indices well below the gap and above the vibrations.

The log of the vibrations tells of the spins and the U.

With spin, this code has no perturbation theory for an electric field in r²SCAN, so that is in the hybrid HSE06, without a U, on the same structure and in the same spin order.

#### Born charges

A Born charge Z*(αβ) is the dipole along α that appears for each Å that the atom moves along β, which is also the force along β in a field along α. The charges have to sum to zero over the cell. Our DFT code's raw ones missed that by 0.00095 e, which it took off itself. The printed tensors come to the following in e, for one atom of each site:

| Site | Atoms | Mean | Principal values of the symmetric part |
| --- | --- | --- | --- |
| Cl1 | 2 | -1.633 | -2.16 -1.57 -1.16 |
| Cl2 | 2 | -1.634 | -2.36 -1.39 -1.15 |
| Sc1 | 2 | 3.620 | 3.45 3.55 3.86 |
| Fe1 | 2 | 3.466 | 3.30 3.44 3.65 |
| Br1 | 2 | -1.615 | -2.10 -1.44 -1.30 |
| Br2 | 2 | -1.587 | -2.37 -1.47 -0.92 |
| Br3 | 2 | -1.604 | -2.23 -1.58 -1.00 |
| Br4 | 2 | -1.597 | -2.23 -1.32 -1.24 |
| Br9 | 2 | -1.593 | -2.15 -1.49 -1.13 |
| Br10 | 2 | -1.537 | -2.06 -1.47 -1.08 |
| Br11 | 2 | -1.550 | -2.02 -1.47 -1.17 |
| Br13 | 2 | -1.583 | -2.27 -1.41 -1.07 |
| Br14 | 2 | -1.526 | -2.24 -1.34 -0.99 |
| Br16 | 2 | -1.589 | -1.86 -1.70 -1.20 |
| Br21 | 2 | -1.802 | -2.23 -1.87 -1.31 |
| Br22 | 2 | -1.835 | -2.32 -1.97 -1.21 |
| Tl1 | 2 | 1.955 | 1.68 1.98 2.21 |
| Tl2 | 2 | 1.931 | 1.61 1.74 2.44 |
| Tl3 | 2 | 1.910 | 1.54 1.93 2.26 |
| Tl4 | 2 | 1.934 | 1.67 1.90 2.22 |
| Tl9 | 2 | 2.010 | 1.77 1.97 2.29 |
| Tl10 | 2 | 1.974 | 1.40 2.17 2.35 |
| Tl13 | 2 | 1.978 | 1.69 2.06 2.19 |
| Tl14 | 2 | 1.906 | 1.58 1.76 2.37 |

The mean Born charges are -1.63 on Cl (nominally -1), +3.62 on Sc (nominally +3), +3.47 on Fe (nominally +3), -1.62 on Br (nominally -1) and +1.95 on Tl (nominally +1). A Born charge differs from the ion's own charge because electrons shift along the bonds as their lengths change. The nominal charges are only those assumed for the formula, and needn't be the ions' own.

#### The lattice's part

In a slow field the ions move too, along the modes that were calculated for the vibrations at Γ. A mode with the mass-weighted eigenvector e has the dipole p(α) = Σ Z*(αβ) e(β)/√m, summed over the atoms, and adds 4π(e²/4πε₀) p(α) p(β)/(V ω²) to the permittivity, where e²/4πε₀ = 14.400 eV Å.

For the mode that adds most, at 56 cm⁻¹ (B), |p|² is 0.37280 e²/amu, ω² is 0.01152 eV/Å²/amu and V is 1497.45 Å³. So it adds 4π × 14.400 × 0.37280/(1497.45 × 0.01152) = 3.911 to the trace, or 1.304 to the mean. All the real modes that carry a dipole follow.

| cm⁻¹ | Symmetry | Dipole p (e/√amu) | Δε xx | yy | zz | yz | xz | xy | Mean |
| --- | --- | --- | --- | --- | --- | --- | --- | --- | --- |
| 16.9 | A | 0.0000 0.0043 0.0000 | 0.000 | 0.002 | 0.000 | 0.000 | 0.000 | 0.000 | 0.001 |
| 18.5 | A | 0.0000 -0.0114 0.0000 | 0.000 | 0.013 | 0.000 | 0.000 | 0.000 | 0.000 | 0.004 |
| 19.0 | A | 0.0000 -0.0123 0.0000 | 0.000 | 0.014 | 0.000 | 0.000 | 0.000 | 0.000 | 0.005 |
| 20.6 | B | 0.1585 0.0000 -0.0476 | 1.951 | 0.000 | 0.176 | 0.000 | -0.586 | 0.000 | 0.709 |
| 20.6 | A | 0.0000 0.0190 0.0000 | 0.000 | 0.028 | 0.000 | 0.000 | 0.000 | 0.000 | 0.009 |
| 21.9 | B | 0.0283 0.0000 -0.0089 | 0.055 | 0.000 | 0.005 | 0.000 | -0.017 | 0.000 | 0.020 |
| 23.1 | B | -0.0516 0.0000 0.0262 | 0.164 | 0.000 | 0.042 | 0.000 | -0.083 | 0.000 | 0.069 |
| 23.9 | A | 0.0000 0.0569 0.0000 | 0.000 | 0.187 | 0.000 | 0.000 | 0.000 | 0.000 | 0.062 |
| 25.0 | A | 0.0000 -0.0485 0.0000 | 0.000 | 0.124 | 0.000 | 0.000 | 0.000 | 0.000 | 0.041 |
| 25.6 | B | 0.0376 0.0000 0.0527 | 0.071 | 0.000 | 0.140 | 0.000 | 0.100 | 0.000 | 0.070 |
| 27.1 | A | 0.0000 0.0544 0.0000 | 0.000 | 0.133 | 0.000 | 0.000 | 0.000 | 0.000 | 0.044 |
| 27.2 | A | 0.0000 -0.0057 0.0000 | 0.000 | 0.001 | 0.000 | 0.000 | 0.000 | 0.000 | 0.000 |
| 27.7 | B | -0.0274 0.0000 -0.0108 | 0.032 | 0.000 | 0.005 | 0.000 | 0.013 | 0.000 | 0.012 |
| 28.7 | A | 0.0000 -0.0001 0.0000 | 0.000 | 0.000 | 0.000 | 0.000 | 0.000 | 0.000 | 0.000 |
| 28.9 | B | 0.0146 0.0000 0.0031 | 0.008 | 0.000 | 0.000 | 0.000 | 0.002 | 0.000 | 0.003 |
| 30.0 | B | 0.0011 0.0000 -0.0260 | 0.000 | 0.000 | 0.025 | 0.000 | -0.001 | 0.000 | 0.008 |
| 30.5 | A | 0.0000 0.0039 0.0000 | 0.000 | 0.001 | 0.000 | 0.000 | 0.000 | 0.000 | 0.000 |
| 31.2 | B | 0.0634 0.0000 0.0258 | 0.136 | 0.000 | 0.022 | 0.000 | 0.055 | 0.000 | 0.053 |
| 31.4 | A | 0.0000 -0.0073 0.0000 | 0.000 | 0.002 | 0.000 | 0.000 | 0.000 | 0.000 | 0.001 |
| 31.6 | B | 0.0033 0.0000 -0.0085 | 0.000 | 0.000 | 0.002 | 0.000 | -0.001 | 0.000 | 0.001 |
| 31.9 | A | 0.0000 0.0050 0.0000 | 0.000 | 0.001 | 0.000 | 0.000 | 0.000 | 0.000 | 0.000 |
| 32.5 | B | -0.0198 0.0000 0.0606 | 0.012 | 0.000 | 0.114 | 0.000 | -0.037 | 0.000 | 0.042 |
| 32.9 | A | 0.0000 0.0207 0.0000 | 0.000 | 0.013 | 0.000 | 0.000 | 0.000 | 0.000 | 0.004 |
| 33.5 | A | 0.0000 0.0145 0.0000 | 0.000 | 0.006 | 0.000 | 0.000 | 0.000 | 0.000 | 0.002 |
| 33.8 | B | 0.0528 0.0000 -0.0209 | 0.080 | 0.000 | 0.013 | 0.000 | -0.032 | 0.000 | 0.031 |
| 34.2 | B | -0.0462 0.0000 0.0947 | 0.060 | 0.000 | 0.252 | 0.000 | -0.123 | 0.000 | 0.104 |
| 34.9 | A | 0.0000 0.0199 0.0000 | 0.000 | 0.011 | 0.000 | 0.000 | 0.000 | 0.000 | 0.004 |
| 35.1 | B | -0.0486 0.0000 0.0295 | 0.063 | 0.000 | 0.023 | 0.000 | -0.038 | 0.000 | 0.029 |
| 35.9 | A | 0.0000 0.0314 0.0000 | 0.000 | 0.025 | 0.000 | 0.000 | 0.000 | 0.000 | 0.008 |
| 36.4 | B | 0.0676 0.0000 -0.0434 | 0.114 | 0.000 | 0.047 | 0.000 | -0.073 | 0.000 | 0.053 |
| 37.2 | B | 0.0664 0.0000 0.0336 | 0.105 | 0.000 | 0.027 | 0.000 | 0.053 | 0.000 | 0.044 |
| 38.2 | A | 0.0000 0.0414 0.0000 | 0.000 | 0.039 | 0.000 | 0.000 | 0.000 | 0.000 | 0.013 |
| 38.9 | B | -0.0501 0.0000 -0.0554 | 0.055 | 0.000 | 0.067 | 0.000 | 0.060 | 0.000 | 0.040 |
| 40.5 | A | 0.0000 -0.0639 0.0000 | 0.000 | 0.082 | 0.000 | 0.000 | 0.000 | 0.000 | 0.027 |
| 40.6 | B | -0.0408 0.0000 -0.0003 | 0.033 | 0.000 | 0.000 | 0.000 | 0.000 | 0.000 | 0.011 |
| 41.9 | B | -0.2631 0.0000 -0.0525 | 1.295 | 0.000 | 0.052 | 0.000 | 0.259 | 0.000 | 0.449 |
| 42.4 | B | 0.0075 0.0000 -0.0392 | 0.001 | 0.000 | 0.028 | 0.000 | -0.005 | 0.000 | 0.010 |
| 42.5 | A | 0.0000 0.1133 0.0000 | 0.000 | 0.233 | 0.000 | 0.000 | 0.000 | 0.000 | 0.078 |
| 42.7 | B | -0.0458 0.0000 0.0304 | 0.038 | 0.000 | 0.017 | 0.000 | -0.025 | 0.000 | 0.018 |
| 43.3 | A | 0.0000 -0.1083 0.0000 | 0.000 | 0.206 | 0.000 | 0.000 | 0.000 | 0.000 | 0.069 |
| 44.2 | A | 0.0000 0.0346 0.0000 | 0.000 | 0.020 | 0.000 | 0.000 | 0.000 | 0.000 | 0.007 |
| 47.4 | B | -0.2941 0.0000 -0.1491 | 1.263 | 0.000 | 0.325 | 0.000 | 0.640 | 0.000 | 0.529 |
| 48.0 | A | 0.0000 0.2202 0.0000 | 0.000 | 0.693 | 0.000 | 0.000 | 0.000 | 0.000 | 0.231 |
| 48.6 | B | 0.2618 0.0000 0.2083 | 0.954 | 0.000 | 0.604 | 0.000 | 0.759 | 0.000 | 0.519 |
| 49.0 | A | 0.0000 0.1989 0.0000 | 0.000 | 0.541 | 0.000 | 0.000 | 0.000 | 0.000 | 0.180 |
| 49.4 | A | 0.0000 -0.0779 0.0000 | 0.000 | 0.082 | 0.000 | 0.000 | 0.000 | 0.000 | 0.027 |
| 49.6 | B | -0.0608 0.0000 -0.0503 | 0.049 | 0.000 | 0.034 | 0.000 | 0.041 | 0.000 | 0.028 |
| 50.7 | B | 0.2983 0.0000 -0.0452 | 1.138 | 0.000 | 0.026 | 0.000 | -0.172 | 0.000 | 0.388 |
| 51.0 | A | 0.0000 0.3703 0.0000 | 0.000 | 1.729 | 0.000 | 0.000 | 0.000 | 0.000 | 0.576 |
| 52.6 | A | 0.0000 -0.0776 0.0000 | 0.000 | 0.071 | 0.000 | 0.000 | 0.000 | 0.000 | 0.024 |
| 52.9 | B | -0.2912 0.0000 0.2218 | 0.995 | 0.000 | 0.577 | 0.000 | -0.758 | 0.000 | 0.524 |
| 54.3 | B | -0.3402 0.0000 0.0575 | 1.290 | 0.000 | 0.037 | 0.000 | -0.218 | 0.000 | 0.442 |
| 54.7 | A | 0.0000 -0.2660 0.0000 | 0.000 | 0.777 | 0.000 | 0.000 | 0.000 | 0.000 | 0.259 |
| 55.2 | A | 0.0000 -0.1634 0.0000 | 0.000 | 0.288 | 0.000 | 0.000 | 0.000 | 0.000 | 0.096 |
| 55.5 | B | -0.1116 0.0000 0.0335 | 0.133 | 0.000 | 0.012 | 0.000 | -0.040 | 0.000 | 0.048 |
| 56.0 | B | -0.0780 0.0000 0.6056 | 0.064 | 0.000 | 3.847 | 0.000 | -0.496 | 0.000 | 1.304 |
| 57.1 | A | 0.0000 0.4567 0.0000 | 0.000 | 2.104 | 0.000 | 0.000 | 0.000 | 0.000 | 0.701 |
| 58.5 | A | 0.0000 -0.3364 0.0000 | 0.000 | 1.085 | 0.000 | 0.000 | 0.000 | 0.000 | 0.362 |
| 58.6 | B | -0.0196 0.0000 -0.3794 | 0.004 | 0.000 | 1.378 | 0.000 | 0.071 | 0.000 | 0.461 |
| 59.4 | A | 0.0000 0.1441 0.0000 | 0.000 | 0.194 | 0.000 | 0.000 | 0.000 | 0.000 | 0.065 |
| 61.5 | A | 0.0000 0.1184 0.0000 | 0.000 | 0.122 | 0.000 | 0.000 | 0.000 | 0.000 | 0.041 |
| 62.5 | B | -0.0699 0.0000 0.0299 | 0.041 | 0.000 | 0.008 | 0.000 | -0.018 | 0.000 | 0.016 |
| 63.9 | B | -0.0386 0.0000 0.0872 | 0.012 | 0.000 | 0.061 | 0.000 | -0.027 | 0.000 | 0.024 |
| 64.2 | A | 0.0000 -0.1119 0.0000 | 0.000 | 0.100 | 0.000 | 0.000 | 0.000 | 0.000 | 0.033 |
| 64.8 | B | 0.0530 0.0000 0.1508 | 0.022 | 0.000 | 0.178 | 0.000 | 0.063 | 0.000 | 0.067 |
| 65.6 | A | 0.0000 -0.0939 0.0000 | 0.000 | 0.067 | 0.000 | 0.000 | 0.000 | 0.000 | 0.022 |
| 66.1 | B | -0.0261 0.0000 -0.0971 | 0.005 | 0.000 | 0.071 | 0.000 | 0.019 | 0.000 | 0.025 |
| 67.2 | A | 0.0000 0.0340 0.0000 | 0.000 | 0.008 | 0.000 | 0.000 | 0.000 | 0.000 | 0.003 |
| 68.7 | B | 0.0534 0.0000 -0.2345 | 0.020 | 0.000 | 0.382 | 0.000 | -0.087 | 0.000 | 0.134 |
| 69.6 | B | 0.0170 0.0000 0.0896 | 0.002 | 0.000 | 0.054 | 0.000 | 0.010 | 0.000 | 0.019 |
| 70.4 | A | 0.0000 0.1073 0.0000 | 0.000 | 0.076 | 0.000 | 0.000 | 0.000 | 0.000 | 0.025 |
| 71.5 | B | -0.0963 0.0000 -0.0203 | 0.060 | 0.000 | 0.003 | 0.000 | 0.013 | 0.000 | 0.021 |
| 72.4 | A | 0.0000 0.0733 0.0000 | 0.000 | 0.034 | 0.000 | 0.000 | 0.000 | 0.000 | 0.011 |
| 75.9 | A | 0.0000 -0.0991 0.0000 | 0.000 | 0.056 | 0.000 | 0.000 | 0.000 | 0.000 | 0.019 |
| 77.3 | B | -0.0018 0.0000 -0.0957 | 0.000 | 0.000 | 0.050 | 0.000 | 0.001 | 0.000 | 0.017 |
| 78.0 | B | -0.0457 0.0000 -0.1534 | 0.011 | 0.000 | 0.127 | 0.000 | 0.038 | 0.000 | 0.046 |
| 80.0 | B | 0.1227 0.0000 -0.2314 | 0.077 | 0.000 | 0.275 | 0.000 | -0.146 | 0.000 | 0.117 |
| 80.3 | A | 0.0000 -0.0447 0.0000 | 0.000 | 0.010 | 0.000 | 0.000 | 0.000 | 0.000 | 0.003 |
| 80.8 | A | 0.0000 -0.0251 0.0000 | 0.000 | 0.003 | 0.000 | 0.000 | 0.000 | 0.000 | 0.001 |
| 83.0 | B | 0.0131 0.0000 0.0071 | 0.001 | 0.000 | 0.000 | 0.000 | 0.000 | 0.000 | 0.000 |
| 83.1 | A | 0.0000 0.0579 0.0000 | 0.000 | 0.016 | 0.000 | 0.000 | 0.000 | 0.000 | 0.005 |
| 83.9 | B | 0.0427 0.0000 0.0820 | 0.009 | 0.000 | 0.031 | 0.000 | 0.016 | 0.000 | 0.013 |
| 85.5 | A | 0.0000 0.0172 0.0000 | 0.000 | 0.001 | 0.000 | 0.000 | 0.000 | 0.000 | 0.000 |
| 87.2 | A | 0.0000 0.0030 0.0000 | 0.000 | 0.000 | 0.000 | 0.000 | 0.000 | 0.000 | 0.000 |
| 87.9 | B | 0.0131 0.0000 -0.1903 | 0.001 | 0.000 | 0.154 | 0.000 | -0.011 | 0.000 | 0.052 |
| 88.9 | A | 0.0000 0.2718 0.0000 | 0.000 | 0.307 | 0.000 | 0.000 | 0.000 | 0.000 | 0.102 |
| 89.2 | A | 0.0000 0.0556 0.0000 | 0.000 | 0.013 | 0.000 | 0.000 | 0.000 | 0.000 | 0.004 |
| 89.5 | B | -0.0329 0.0000 -0.0701 | 0.004 | 0.000 | 0.020 | 0.000 | 0.009 | 0.000 | 0.008 |
| 93.6 | B | 0.0260 0.0000 -0.0015 | 0.003 | 0.000 | 0.000 | 0.000 | 0.000 | 0.000 | 0.001 |
| 94.6 | A | 0.0000 0.0073 0.0000 | 0.000 | 0.000 | 0.000 | 0.000 | 0.000 | 0.000 | 0.000 |
| 96.7 | B | -0.0754 0.0000 -0.1773 | 0.020 | 0.000 | 0.111 | 0.000 | 0.047 | 0.000 | 0.044 |
| 99.1 | A | 0.0000 -0.1285 0.0000 | 0.000 | 0.055 | 0.000 | 0.000 | 0.000 | 0.000 | 0.018 |
| 99.1 | B | -0.0143 0.0000 -0.0478 | 0.001 | 0.000 | 0.008 | 0.000 | 0.002 | 0.000 | 0.003 |
| 100.5 | A | 0.0000 -0.1765 0.0000 | 0.000 | 0.101 | 0.000 | 0.000 | 0.000 | 0.000 | 0.034 |
| 101.8 | B | -0.0043 0.0000 0.1303 | 0.000 | 0.000 | 0.054 | 0.000 | -0.002 | 0.000 | 0.018 |
| 105.4 | A | 0.0000 -0.0065 0.0000 | 0.000 | 0.000 | 0.000 | 0.000 | 0.000 | 0.000 | 0.000 |
| 107.8 | B | -0.1192 0.0000 -0.0183 | 0.040 | 0.000 | 0.001 | 0.000 | 0.006 | 0.000 | 0.014 |
| 108.7 | A | 0.0000 -0.2172 0.0000 | 0.000 | 0.131 | 0.000 | 0.000 | 0.000 | 0.000 | 0.044 |
| 109.2 | B | -0.0210 0.0000 0.0543 | 0.001 | 0.000 | 0.008 | 0.000 | -0.003 | 0.000 | 0.003 |
| 110.5 | A | 0.0000 0.0205 0.0000 | 0.000 | 0.001 | 0.000 | 0.000 | 0.000 | 0.000 | 0.000 |
| 111.1 | A | 0.0000 -0.0477 0.0000 | 0.000 | 0.006 | 0.000 | 0.000 | 0.000 | 0.000 | 0.002 |
| 111.4 | B | 0.0405 0.0000 -0.1555 | 0.004 | 0.000 | 0.064 | 0.000 | -0.017 | 0.000 | 0.023 |
| 112.4 | B | 0.0324 0.0000 0.0211 | 0.003 | 0.000 | 0.001 | 0.000 | 0.002 | 0.000 | 0.001 |
| 113.0 | A | 0.0000 -0.0158 0.0000 | 0.000 | 0.001 | 0.000 | 0.000 | 0.000 | 0.000 | 0.000 |
| 113.9 | A | 0.0000 -0.0033 0.0000 | 0.000 | 0.000 | 0.000 | 0.000 | 0.000 | 0.000 | 0.000 |
| 114.2 | B | 0.2103 0.0000 -0.0756 | 0.111 | 0.000 | 0.014 | 0.000 | -0.040 | 0.000 | 0.042 |
| 115.0 | A | 0.0000 0.0138 0.0000 | 0.000 | 0.000 | 0.000 | 0.000 | 0.000 | 0.000 | 0.000 |
| 115.8 | B | -0.0128 0.0000 0.0061 | 0.000 | 0.000 | 0.000 | 0.000 | 0.000 | 0.000 | 0.000 |
| 116.9 | B | -0.0888 0.0000 0.0204 | 0.019 | 0.000 | 0.001 | 0.000 | -0.004 | 0.000 | 0.007 |
| 117.7 | A | 0.0000 0.0282 0.0000 | 0.000 | 0.002 | 0.000 | 0.000 | 0.000 | 0.000 | 0.001 |
| 117.9 | B | 0.0231 0.0000 -0.0008 | 0.001 | 0.000 | 0.000 | 0.000 | 0.000 | 0.000 | 0.000 |
| 119.2 | A | 0.0000 0.1175 0.0000 | 0.000 | 0.032 | 0.000 | 0.000 | 0.000 | 0.000 | 0.011 |
| 121.3 | B | 0.0257 0.0000 -0.1527 | 0.001 | 0.000 | 0.052 | 0.000 | -0.009 | 0.000 | 0.018 |
| 121.4 | A | 0.0000 0.0315 0.0000 | 0.000 | 0.002 | 0.000 | 0.000 | 0.000 | 0.000 | 0.001 |
| 121.7 | B | -0.0175 0.0000 -0.0296 | 0.001 | 0.000 | 0.002 | 0.000 | 0.001 | 0.000 | 0.001 |
| 127.2 | B | -0.0202 0.0000 -0.1488 | 0.001 | 0.000 | 0.045 | 0.000 | 0.006 | 0.000 | 0.015 |
| 128.1 | A | 0.0000 0.0621 0.0000 | 0.000 | 0.008 | 0.000 | 0.000 | 0.000 | 0.000 | 0.003 |
| 130.8 | A | 0.0000 0.0135 0.0000 | 0.000 | 0.000 | 0.000 | 0.000 | 0.000 | 0.000 | 0.000 |
| 136.2 | B | -0.0223 0.0000 0.0495 | 0.001 | 0.000 | 0.004 | 0.000 | -0.002 | 0.000 | 0.002 |
| 141.8 | A | 0.0000 -0.1189 0.0000 | 0.000 | 0.023 | 0.000 | 0.000 | 0.000 | 0.000 | 0.008 |
| 142.1 | B | -0.0406 0.0000 0.2618 | 0.003 | 0.000 | 0.112 | 0.000 | -0.017 | 0.000 | 0.038 |
| 151.7 | A | 0.0000 -0.0978 0.0000 | 0.000 | 0.014 | 0.000 | 0.000 | 0.000 | 0.000 | 0.005 |
| 151.8 | B | 0.0000 0.0000 0.1106 | 0.000 | 0.000 | 0.017 | 0.000 | 0.000 | 0.000 | 0.006 |
| 162.5 | B | 0.2013 0.0000 0.1545 | 0.050 | 0.000 | 0.030 | 0.000 | 0.039 | 0.000 | 0.027 |
| 162.6 | A | 0.0000 0.0152 0.0000 | 0.000 | 0.000 | 0.000 | 0.000 | 0.000 | 0.000 | 0.000 |
| 168.3 | A | 0.0000 -0.0694 0.0000 | 0.000 | 0.006 | 0.000 | 0.000 | 0.000 | 0.000 | 0.002 |
| 168.4 | B | -0.0106 0.0000 -0.0655 | 0.000 | 0.000 | 0.005 | 0.000 | 0.001 | 0.000 | 0.002 |
| 181.4 | A | 0.0000 -0.4907 0.0000 | 0.000 | 0.240 | 0.000 | 0.000 | 0.000 | 0.000 | 0.080 |
| 181.6 | B | -0.1796 0.0000 -0.6583 | 0.032 | 0.000 | 0.432 | 0.000 | 0.118 | 0.000 | 0.155 |
| 203.0 | A | 0.0000 -0.3773 0.0000 | 0.000 | 0.113 | 0.000 | 0.000 | 0.000 | 0.000 | 0.038 |
| 204.6 | B | 0.0182 0.0000 -0.0928 | 0.000 | 0.000 | 0.007 | 0.000 | -0.001 | 0.000 | 0.002 |
| 206.0 | B | 0.7188 0.0000 -0.3318 | 0.400 | 0.000 | 0.085 | 0.000 | -0.185 | 0.000 | 0.162 |
| 206.5 | A | 0.0000 -0.1220 0.0000 | 0.000 | 0.011 | 0.000 | 0.000 | 0.000 | 0.000 | 0.004 |
| 216.4 | B | 0.3166 0.0000 0.6887 | 0.070 | 0.000 | 0.333 | 0.000 | 0.153 | 0.000 | 0.134 |
| 218.3 | A | 0.0000 -0.4006 0.0000 | 0.000 | 0.111 | 0.000 | 0.000 | 0.000 | 0.000 | 0.037 |
| 230.9 | A | 0.0000 -0.7102 0.0000 | 0.000 | 0.311 | 0.000 | 0.000 | 0.000 | 0.000 | 0.104 |
| 234.5 | B | -0.0196 0.0000 -0.4756 | 0.000 | 0.000 | 0.135 | 0.000 | 0.006 | 0.000 | 0.045 |
| 269.9 | B | -0.9271 0.0000 0.0633 | 0.388 | 0.000 | 0.002 | 0.000 | -0.026 | 0.000 | 0.130 |
| 270.0 | A | 0.0000 0.0775 0.0000 | 0.000 | 0.003 | 0.000 | 0.000 | 0.000 | 0.000 | 0.001 |
| 296.4 | A | 0.0000 0.6975 0.0000 | 0.000 | 0.182 | 0.000 | 0.000 | 0.000 | 0.000 | 0.061 |
| 299.0 | B | 0.0174 0.0000 -0.4996 | 0.000 | 0.000 | 0.092 | 0.000 | -0.003 | 0.000 | 0.031 |

With ε∞, the static permittivity is:

```
15.974   0.000  -0.729
 0.000  15.578   0.000
-0.729   0.000  15.660
```

Its principal values are 15.07, 15.58 and 16.56, with a mean of 15.74, of which the lattice gives 71%. It is the value at fixed cell shape, harmonic and at 0 K.

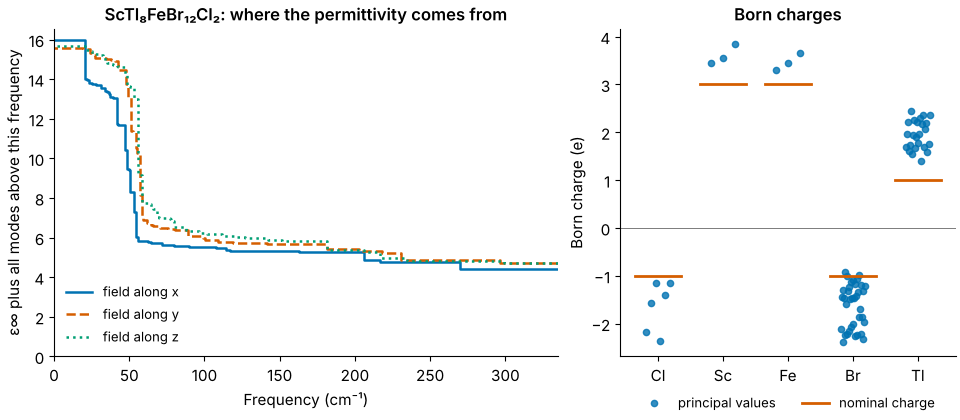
Left: the diagonal entries of the permittivity of ordering F1-1 (P2_1), as ε∞ plus what each real polar mode adds, summed from the highest mode down, so that they reach the static values at zero frequency. Right: the three principal values of the Born charge of each site, by element.

#### Longitudinal modes

A long longitudinal wave of polarisation carries its own field, which stiffens it. For a wave along the unit vector q, the dynamical matrix gains 4π(e²/4πε₀) (q·p)(q·p)′/(V q·ε∞·q) between any two polar modes. The table has the polar modes' frequencies in cm⁻¹, in order, without that field and for waves along each axis. A row needn't be one mode throughout, since the field mixes them.

| No field | q along x | q along y | q along z |
| --- | --- | --- | --- |
| 16.9 | 16.9 | 16.9 | 16.9 |
| 18.5 | 18.5 | 18.5 | 18.5 |
| 19.0 | 19.0 | 19.0 | 19.0 |
| 20.6 | 20.6 | 20.6 | 20.6 |
| 20.6 | 21.6 | 20.6 | 20.7 |
| 21.9 | 22.0 | 21.9 | 21.9 |
| 23.1 | 23.3 | 23.1 | 23.1 |
| 23.9 | 23.9 | 24.0 | 23.9 |
| 25.0 | 25.0 | 25.1 | 25.0 |
| 25.6 | 25.6 | 25.6 | 25.7 |
| 27.1 | 27.1 | 27.2 | 27.1 |
| 27.2 | 27.2 | 27.2 | 27.2 |
| 27.7 | 27.7 | 27.7 | 27.7 |
| 28.7 | 28.7 | 28.7 | 28.7 |
| 28.9 | 28.9 | 28.9 | 28.9 |
| 30.0 | 30.0 | 30.0 | 30.0 |
| 30.5 | 30.5 | 30.5 | 30.5 |
| 31.2 | 31.3 | 31.2 | 31.2 |
| 31.4 | 31.4 | 31.4 | 31.4 |
| 31.6 | 31.6 | 31.6 | 31.6 |
| 31.9 | 31.9 | 31.9 | 31.9 |
| 32.5 | 32.5 | 32.5 | 32.6 |
| 32.9 | 32.9 | 33.0 | 32.9 |
| 33.5 | 33.5 | 33.5 | 33.5 |
| 33.8 | 33.9 | 33.8 | 33.8 |
| 34.2 | 34.2 | 34.2 | 34.4 |
| 34.9 | 34.9 | 34.9 | 34.9 |
| 35.1 | 35.1 | 35.1 | 35.1 |
| 35.9 | 35.9 | 35.9 | 35.9 |
| 36.4 | 36.5 | 36.4 | 36.4 |
| 37.2 | 37.3 | 37.2 | 37.3 |
| 38.2 | 38.2 | 38.2 | 38.2 |
| 38.9 | 38.9 | 38.9 | 38.9 |
| 40.5 | 40.5 | 40.6 | 40.5 |
| 40.6 | 40.6 | 40.6 | 40.6 |
| 41.9 | 42.4 | 41.9 | 42.0 |
| 42.4 | 42.5 | 42.4 | 42.4 |
| 42.5 | 42.6 | 42.6 | 42.5 |
| 42.7 | 43.0 | 42.7 | 42.7 |
| 43.3 | 43.3 | 43.5 | 43.3 |
| 44.2 | 44.2 | 44.3 | 44.2 |
| 47.4 | 47.9 | 47.4 | 47.6 |
| 48.0 | 48.0 | 48.3 | 48.0 |
| 48.6 | 49.0 | 48.6 | 49.0 |
| 49.0 | 49.4 | 49.3 | 49.1 |
| 49.4 | 49.4 | 49.5 | 49.4 |
| 49.6 | 49.7 | 49.6 | 49.6 |
| 50.7 | 51.0 | 50.7 | 50.7 |
| 51.0 | 51.8 | 52.3 | 51.0 |
| 52.6 | 52.6 | 52.8 | 52.6 |
| 52.9 | 53.6 | 52.9 | 53.2 |
| 54.3 | 54.7 | 54.3 | 54.3 |
| 54.7 | 55.2 | 55.0 | 54.7 |
| 55.2 | 55.5 | 55.5 | 55.2 |
| 55.5 | 55.9 | 55.6 | 55.5 |
| 56.0 | 57.1 | 56.0 | 57.1 |
| 57.1 | 58.5 | 58.1 | 57.8 |
| 58.5 | 58.6 | 58.6 | 58.5 |
| 58.6 | 59.4 | 59.3 | 59.4 |
| 59.4 | 61.5 | 61.4 | 61.5 |
| 61.5 | 62.3 | 62.5 | 62.5 |
| 62.5 | 63.9 | 63.9 | 63.6 |
| 63.9 | 64.2 | 64.0 | 64.2 |
| 64.2 | 64.6 | 64.8 | 64.3 |
| 64.8 | 65.6 | 65.5 | 65.6 |
| 65.6 | 66.0 | 66.1 | 65.8 |
| 66.1 | 67.2 | 67.1 | 67.2 |
| 67.2 | 68.5 | 68.7 | 67.4 |
| 68.7 | 69.6 | 69.6 | 69.5 |
| 69.6 | 70.4 | 69.9 | 70.4 |
| 70.4 | 70.6 | 71.5 | 71.5 |
| 71.5 | 72.4 | 72.2 | 72.4 |
| 72.4 | 75.6 | 75.2 | 74.7 |
| 75.9 | 75.9 | 77.3 | 75.9 |
| 77.3 | 77.3 | 78.0 | 77.5 |
| 78.0 | 78.3 | 79.2 | 78.8 |
| 80.0 | 80.3 | 80.0 | 80.3 |
| 80.3 | 80.8 | 80.6 | 80.8 |
| 80.8 | 82.3 | 81.0 | 83.0 |
| 83.0 | 83.0 | 83.0 | 83.1 |
| 83.1 | 83.1 | 83.4 | 83.4 |
| 83.9 | 84.3 | 83.9 | 85.3 |
| 85.5 | 85.5 | 85.5 | 85.5 |
| 87.2 | 87.2 | 87.2 | 87.2 |
| 87.9 | 88.0 | 87.9 | 88.9 |
| 88.9 | 88.9 | 89.2 | 89.2 |
| 89.2 | 89.2 | 89.5 | 89.3 |
| 89.5 | 89.6 | 93.3 | 92.0 |
| 93.6 | 93.7 | 93.6 | 93.6 |
| 94.6 | 94.6 | 94.6 | 94.6 |
| 96.7 | 97.0 | 96.7 | 98.5 |
| 99.1 | 99.1 | 99.1 | 99.1 |
| 99.1 | 99.1 | 99.5 | 99.5 |
| 100.5 | 100.5 | 101.8 | 100.5 |
| 101.8 | 101.8 | 102.7 | 103.2 |
| 105.4 | 105.4 | 105.4 | 105.4 |
| 107.8 | 108.2 | 107.8 | 107.8 |
| 108.7 | 108.7 | 109.2 | 108.7 |
| 109.2 | 109.2 | 110.5 | 109.3 |
| 110.5 | 110.5 | 110.8 | 110.5 |
| 111.1 | 111.1 | 111.4 | 111.1 |
| 111.4 | 111.4 | 111.9 | 112.3 |
| 112.4 | 112.5 | 112.4 | 112.5 |
| 113.0 | 113.0 | 113.0 | 113.0 |
| 113.9 | 113.9 | 113.9 | 113.9 |
| 114.2 | 115.0 | 114.2 | 114.5 |
| 115.0 | 115.6 | 115.0 | 115.0 |
| 115.8 | 115.8 | 115.8 | 115.8 |
| 116.9 | 117.5 | 116.9 | 116.9 |
| 117.7 | 117.7 | 117.8 | 117.7 |
| 117.9 | 118.0 | 117.9 | 117.9 |
| 119.2 | 119.2 | 120.0 | 119.2 |
| 121.3 | 121.3 | 121.3 | 121.4 |
| 121.4 | 121.4 | 121.4 | 121.7 |
| 121.7 | 121.7 | 121.7 | 122.1 |
| 127.2 | 127.2 | 127.2 | 128.0 |
| 128.1 | 128.1 | 128.2 | 128.1 |
| 130.8 | 130.8 | 130.8 | 130.8 |
| 136.2 | 136.2 | 136.2 | 136.3 |
| 141.8 | 141.8 | 142.1 | 141.8 |
| 142.1 | 142.1 | 142.2 | 143.7 |
| 151.7 | 151.7 | 151.8 | 151.7 |
| 151.8 | 151.8 | 152.0 | 152.1 |
| 162.5 | 162.6 | 162.5 | 162.6 |
| 162.6 | 163.3 | 162.6 | 162.9 |
| 168.3 | 168.3 | 168.4 | 168.3 |
| 168.4 | 168.4 | 168.4 | 168.5 |
| 181.4 | 181.4 | 181.6 | 181.4 |
| 181.6 | 182.1 | 185.1 | 188.3 |
| 203.0 | 203.0 | 204.6 | 203.0 |
| 204.6 | 204.6 | 204.8 | 204.6 |
| 206.0 | 206.5 | 206.0 | 206.5 |
| 206.5 | 212.3 | 206.9 | 207.3 |
| 216.4 | 218.3 | 216.4 | 218.3 |
| 218.3 | 220.1 | 220.1 | 224.5 |
| 230.9 | 230.9 | 234.5 | 230.9 |
| 234.5 | 234.5 | 241.0 | 241.8 |
| 269.9 | 270.0 | 269.9 | 270.0 |
| 270.0 | 284.5 | 270.1 | 270.0 |
| 296.4 | 296.4 | 299.0 | 296.4 |
| 299.0 | 299.0 | 304.0 | 302.9 |

The Lyddane–Sachs–Teller relation checks the bookkeeping: the product of the squared frequencies with the field, over that without it, has to equal ε(0)/ε∞ along q. Along x the product is 3.633, and 15.974/4.398 = 3.633. Along y the product is 3.310, and 15.578/4.707 = 3.310. Along z the product is 3.307, and 15.660/4.735 = 3.307.

Over all directions the highest polar vibration reaches 304 cm⁻¹, against 299 without the field.

#### Error bars

The response was calculated again on the same structure on a mesh of 2×1×1, to see how much rests on the k-points. That run printed:

```
  ε∞ (high-frequency dielectric tensor):
        4.288333    -0.000000    -0.022055
       -0.000000     4.628857     0.000000
       -0.022054     0.000000     4.576038
  Born effective charges Z* (e; rows j = field, columns β = displacement):
    site 0:
        -1.81931   -0.46046   -0.18236
        -0.42734   -1.45850   -0.09957
        -0.08328   -0.05779   -1.60908
    site 1:
        -1.50141   -0.37177    0.33314
        -0.40412   -1.80455    0.26287
         0.41150    0.35110   -1.59571
    site 2:
        -1.50141    0.37177    0.33314
         0.40411   -1.80454   -0.26287
         0.41150   -0.35110   -1.59571
    site 3:
        -1.81931    0.46046   -0.18236
         0.42734   -1.45850    0.09957
        -0.08328    0.05779   -1.60907
    site 4:
         3.52930    0.07140    0.31970
         0.07989    3.56984    0.05794
        -0.06980    0.09505    3.76928
    site 5:
         3.52930   -0.07139    0.31970
        -0.07989    3.56987   -0.05794
        -0.06980   -0.09505    3.76927
    site 6:
         3.52437    0.06936    0.24994
         0.05156    3.40192    0.12096
        -0.08919    0.13589    3.50625
    site 7:
         3.52433   -0.06936    0.24994
        -0.05156    3.40190   -0.12095
        -0.08919   -0.13588    3.50623
    site 8:
        -1.37349   -0.17808   -0.14735
        -0.14790   -1.65819   -0.31623
        -0.11003   -0.29013   -1.81189
    site 9:
        -1.20843   -0.39413   -0.09300
        -0.43633   -1.65407   -0.49096
        -0.05538   -0.51223   -1.92623
    site 10:
        -1.23487    0.38461   -0.11775
         0.40681   -1.69423    0.27930
        -0.08433    0.34794   -1.87942
    site 11:
        -1.33307    0.15556   -0.17128
         0.14322   -1.58917    0.44001
        -0.09652    0.42217   -1.87130
    site 12:
        -1.37349    0.17808   -0.14735
         0.14790   -1.65818    0.31622
        -0.11003    0.29013   -1.81189
    site 13:
        -1.20842    0.39413   -0.09301
         0.43633   -1.65405    0.49097
        -0.05538    0.51223   -1.92623
    site 14:
        -1.23487   -0.38461   -0.11775
        -0.40681   -1.69424   -0.27930
        -0.08433   -0.34794   -1.87941
    site 15:
        -1.33308   -0.15556   -0.17128
        -0.14323   -1.58918   -0.44000
        -0.09652   -0.42215   -1.87129
    site 16:
        -1.76592   -0.43607    0.07564
        -0.45033   -1.62120   -0.16708
         0.00018   -0.20393   -1.37644
    site 17:
        -1.82993   -0.43136   -0.19459
        -0.33446   -1.28487   -0.09344
        -0.04525   -0.01895   -1.49920
    site 18:
        -1.27433    0.26702    0.12277
         0.20469   -1.71299   -0.23758
         0.04180   -0.26404   -1.66560
    site 19:
        -1.76592    0.43607    0.07564
         0.45034   -1.62121    0.16708
         0.00018    0.20393   -1.37643
    site 20:
        -1.52346   -0.33259    0.40405
        -0.31244   -1.79795    0.25225
         0.40989    0.29532   -1.44165
    site 21:
        -1.81539    0.51580   -0.01938
         0.47175   -1.56777    0.24227
        -0.10870    0.30206   -1.18802
    site 22:
        -1.52346    0.33261    0.40406
         0.31245   -1.79793   -0.25226
         0.40990   -0.29533   -1.44164
    site 23:
        -1.23160    0.14360    0.01482
         0.13655   -1.76076   -0.08441
        -0.00314   -0.07310   -1.77177
    site 24:
        -1.81541   -0.51582   -0.01939
        -0.47177   -1.56775   -0.24227
        -0.10871   -0.30207   -1.18800
    site 25:
        -1.82992    0.43135   -0.19458
         0.33445   -1.28488    0.09344
        -0.04525    0.01895   -1.49922
    site 26:
        -1.23160   -0.14360    0.01482
        -0.13655   -1.76077    0.08441
        -0.00314    0.07310   -1.77177
    site 27:
        -1.27433   -0.26701    0.12276
        -0.20467   -1.71299    0.23756
         0.04179    0.26402   -1.66561
    site 28:
        -1.33514    0.01118   -0.17872
         0.00994   -1.99759    0.17754
        -0.09839    0.16171   -2.11793
    site 29:
        -1.46049    0.01615    0.40658
         0.05342   -1.99745   -0.01380
         0.52799   -0.06302   -2.04983
    site 30:
        -1.33515   -0.01118   -0.17872
        -0.00994   -1.99759   -0.17754
        -0.09839   -0.16171   -2.11793
    site 31:
        -1.46049   -0.01615    0.40658
        -0.05342   -1.99745    0.01380
         0.52798    0.06302   -2.04981
    site 32:
         1.81928    0.05660   -0.24693
         0.06640    2.00035    0.01627
        -0.19518   -0.08436    2.04245
    site 33:
         1.65142   -0.16324   -0.11523
        -0.09990    2.11149    0.30295
        -0.01213    0.37256    2.03247
    site 34:
         1.63565    0.22123   -0.04968
         0.15003    1.94002   -0.13611
         0.02953   -0.17277    2.15835
    site 35:
         1.91274   -0.12103   -0.26531
        -0.09445    1.84131   -0.06520
        -0.18354   -0.01620    2.04864
    site 36:
         1.81928   -0.05659   -0.24693
        -0.06640    2.00034   -0.01627
        -0.19519    0.08436    2.04245
    site 37:
         1.65142    0.16324   -0.11523
         0.09990    2.11148   -0.30294
        -0.01213   -0.37256    2.03247
    site 38:
         1.63566   -0.22123   -0.04968
        -0.15003    1.94003    0.13612
         0.02953    0.17277    2.15834
    site 39:
         1.91274    0.12102   -0.26530
         0.09445    1.84132    0.06520
        -0.18354    0.01620    2.04865
    site 40:
         1.87067    0.04461   -0.18972
         0.01336    1.96169    0.10620
        -0.18346    0.07688    2.19937
    site 41:
         1.42259   -0.00556   -0.15727
        -0.00455    2.25613   -0.07701
        -0.13359   -0.10219    2.22655
    site 42:
         1.87067   -0.04461   -0.18972
        -0.01336    1.96169   -0.10620
        -0.18346   -0.07687    2.19938
    site 43:
         1.42258    0.00556   -0.15726
         0.00455    2.25613    0.07701
        -0.13360    0.10219    2.22655
    site 44:
         1.74882    0.02002    0.10847
         0.02731    2.16453    0.06351
         0.17688    0.01564    2.02901
    site 45:
         1.59202    0.05357    0.09347
         0.05353    2.35198   -0.07931
        -0.04585   -0.10161    1.79169
    site 46:
         1.74882   -0.02002    0.10847
        -0.02731    2.16453   -0.06351
         0.17688   -0.01564    2.02899
    site 47:
         1.59202   -0.05357    0.09347
        -0.05354    2.35198    0.07931
        -0.04585    0.10161    1.79170
  Z* charge neutrality: 9.697e-4 e pre-enforcement
```

Its mean ε∞ is 4.4977, and its Born charges differ from the first run's by at most 0.039 e. Our DFT code warns that this run's mesh is coarse for a field.

The mean of ε∞ is 4.61 ± 0.12. Worked out again, it changes by 0.115 with the field's response from the other k-mesh.

The mean static permittivity is 15.74 ± 0.12. Worked out again, it changes by 0.030 with every frequency raised by 0.12%, as the tests moved the first frozen mode, with its noise added in quadrature; by 0.113 with the field's response from the other k-mesh. In quadrature those give 0.117.

By our DFT code's own warning the response is unsettled on its k-mesh, so the true error from the mesh may be several times these bars.

The error bars are numerical, and rounded up. They leave out the functional's own error, which is usually the larger, and all effects of temperature.

Weighted over these orderings, which stand for 98% of the polymorph, the mean of ε∞ is 4.60 ± 0.12, with a spread among them of 0.01, and that of the static permittivity is 16.2 ± 0.2, with a spread among them of 0.3. They were run with different values of U, which the spread includes.

```
Our DFT code, HSE06 with spin, ε∞ and the Born charges: 48 atoms (P1 at rest), 2×1×1 k-points, 500 eV, 3.3 min on one NVIDIA GB200 GPU
Our DFT code, HSE06 with spin, ε∞ and the Born charges on the finer mesh: 48 atoms (P1 at rest), 3×2×2 k-points, 500 eV, 16.0 min on one NVIDIA GB200 GPU
Our DFT code, HSE06 with spin, ε∞ and the Born charges: 48 atoms (P1 at rest), 2×1×1 k-points, 500 eV, 3.4 min on one NVIDIA GB200 GPU
Our DFT code, HSE06 with spin, ε∞ and the Born charges on the finer mesh: 48 atoms (P1 at rest), 3×2×2 k-points, 500 eV, 16.5 min on one NVIDIA GB200 GPU
Our DFT code, HSE06 with spin, ε∞ and the Born charges: 48 atoms (P2_1 at rest), 2×1×1 k-points, 500 eV, 3.6 min on one NVIDIA GB200 GPU
Our DFT code, HSE06 with spin, ε∞ and the Born charges on the finer mesh: 48 atoms (P2_1 at rest), 3×2×2 k-points, 500 eV, 21.2 min on one NVIDIA GB200 GPU
```

### Limits

The static value is harmonic, at 0 K and fixed cell shape, and leaves out any conduction by ions or electrons.

## Piezoelectricity, polarisation and second harmonics: polymorph F1 of ScTl8FeBr12Cl2

Polymorph F1 of ScTl8FeBr12Cl2 has several orderings, and each that is calculated stands for those nearest to it. At 300 K, ordering F1-131 (P1) stands for 50%, ordering F1-833 (P1) stands for 26% and ordering F1-1 (P2_1) stands for 21% of the polymorph. Orderings that stand for the other 2% weren't taken further.

### Ordering F1-131 (P1)

#### Strained cells

The point group 1 has no inversion centre, so a strain can polarise the crystal. The relaxed cell was strained in each of the six ways, in both senses, with the atoms held at their fractional places. Each cell gave its polarisation as a Berry phase, its stress and its forces, in r²SCAN+rVV10 with a Hubbard U of 4.16 eV on Fe in our DFT code, on a mesh of 5×3×2 k-points. Shears are engineering strains, and a positive stress is a tension. The phases are along the cell's three vectors, in cycles, and only their changes mean anything. For each cell our DFT code printed the axis, the mesh, and the electronic, ionic and total phases, and returned the stress in GPa, as xx, yy, zz, yz, xz and xy, and the forces in eV/Å:

```
strain xx +1%
b1 5×3×2 -0.12754855 232.17276442 232.04521587
b2 5×3×2 -0.56430334 226.56310683 225.99880349
b3 5×3×2 -0.67174768 234.67377720 234.00202952
stress 0.4452 0.1951 0.2061 0.0014 -0.0023 -0.0032
Br1 -0.06786 -0.02056 0.02738
Br2 -0.04627 0.00962 0.02303
Br3 0.04360 -0.01152 0.02201
Br4 0.06571 0.01302 0.02022
Br5 0.00747 -0.02033 0.02049
Br6 0.00338 -0.02218 0.01127
Br7 0.00148 -0.02370 -0.01450
Br8 0.01086 -0.02180 -0.02118
Br9 -0.00997 0.01894 0.01599
Br10 0.00205 0.02876 0.01549
Br11 0.00335 0.02855 -0.01525
Br12 -0.00835 0.01691 -0.01542
Br13 0.07444 0.00152 -0.02638
Br14 0.06379 0.01459 -0.01900
Br15 0.04203 -0.02747 0.02400
Br16 -0.07088 -0.00214 -0.01991
Br17 -0.04778 0.00797 -0.02281
Br18 -0.03633 0.03128 -0.02483
Br19 -0.07139 -0.00269 0.01994
Br20 0.04277 -0.02668 -0.02260
Br21 0.02294 -0.00455 0.00153
Br22 -0.00048 0.00285 -0.00129
Br23 -0.02629 0.00097 0.00141
Br24 -0.00338 0.00120 0.00088
Sc1 -0.01121 0.00664 0.00244
Sc2 -0.01140 0.00533 -0.00326
Fe1 0.00765 -0.00279 -0.00032
Fe2 0.00762 -0.00149 -0.00165
Cl1 0.05036 -0.01275 -0.02648
Cl2 0.08918 0.00858 0.03509
Cl3 -0.08141 -0.02501 -0.03412
Cl4 -0.04698 0.02879 0.02754
Tl1 -0.00861 -0.01608 0.00478
Tl2 0.00254 0.00253 0.00573
Tl3 -0.00180 0.00368 -0.00506
Tl4 -0.01190 -0.01697 -0.00405
Tl5 0.01116 0.01459 0.00395
Tl6 -0.00113 0.00042 0.00853
Tl7 -0.00456 0.00207 -0.01153
Tl8 0.00983 0.01540 -0.00549
Tl9 0.01855 0.00908 0.00160
Tl10 0.01454 0.00605 0.00038
Tl11 -0.01762 -0.01061 0.00040
Tl12 -0.01562 -0.00916 -0.00226
Tl13 -0.00584 -0.00017 0.00176
Tl14 -0.01041 -0.01771 0.00067
Tl15 0.00696 0.00371 -0.00075
Tl16 0.01525 0.01333 0.00164

strain xx -1%
b1 5×3×2 -0.12858780 232.17276442 232.04417663
b2 5×3×2 -0.56465200 226.56310683 225.99845483
b3 5×3×2 -0.67192020 234.67377720 234.00185700
stress -0.4775 -0.2063 -0.2208 -0.0018 0.0039 0.0015
Br1 0.06640 0.02052 -0.03281
Br2 0.04764 -0.01124 -0.02603
Br3 -0.03847 0.01028 -0.02652
Br4 -0.07068 -0.01115 -0.02156
Br5 -0.00892 0.02071 -0.02002
Br6 -0.00506 0.02123 -0.01116
Br7 -0.00239 0.02034 0.01195
Br8 -0.01288 0.02320 0.02186
Br9 0.01136 -0.01727 -0.01661
Br10 -0.00137 -0.03023 -0.01582
Br11 -0.00368 -0.03113 0.01633
Br12 0.01056 -0.01631 0.01535
Br13 -0.07972 -0.00347 0.03223
Br14 -0.06488 -0.01347 0.02133
Br15 -0.04005 0.03069 -0.02469
Br16 0.07662 0.00586 0.02423
Br17 0.04671 -0.00871 0.02588
Br18 0.03449 -0.03353 0.02480
Br19 0.07494 0.00550 -0.02512
Br20 -0.04229 0.03032 0.02428
Br21 -0.02460 0.00206 0.00058
Br22 0.00024 -0.00412 0.00195
Br23 0.02662 -0.00478 -0.00026
Br24 0.00296 0.00263 -0.00058
Sc1 0.01633 -0.00555 0.00017
Sc2 0.01750 -0.00490 0.00285
Fe1 -0.01037 0.00421 -0.00220
Fe2 -0.01247 0.00327 0.00220
Cl1 -0.05468 0.01309 0.02900
Cl2 -0.09542 -0.00826 -0.03800
Cl3 0.08531 0.02562 0.03703
Cl4 0.04882 -0.03295 -0.02957
Tl1 0.01198 0.01211 -0.00354
Tl2 -0.00241 0.00158 -0.00996
Tl3 0.00119 0.00023 0.01058
Tl4 0.01571 0.01415 0.00350
Tl5 -0.01336 -0.01625 -0.00390
Tl6 0.00097 0.00088 -0.00892
Tl7 0.00342 -0.00048 0.00795
Tl8 -0.01164 -0.01801 0.00503
Tl9 -0.01949 -0.01024 0.00027
Tl10 -0.01664 -0.00610 -0.00097
Tl11 0.01922 0.01054 -0.00182
Tl12 0.01755 0.00556 0.00138
Tl13 0.00677 0.00624 -0.00082
Tl14 0.01045 0.01226 0.00053
Tl15 -0.00718 -0.00393 0.00054
Tl16 -0.01510 -0.01104 -0.00090

strain yy +1%
b1 5×3×2 -0.12887916 232.17276442 232.04388526
b2 5×3×2 -0.56428947 226.56310683 225.99881736
b3 5×3×2 -0.67179859 234.67377720 234.00197861
stress 0.1977 0.5094 0.2393 -0.0005 0.0018 -0.0153
Br1 -0.01275 -0.04121 0.01931
Br2 -0.02276 0.02651 0.02129
Br3 0.03051 -0.02485 0.02431
Br4 0.01170 0.04618 0.02310
Br5 -0.00074 -0.07007 0.01670
Br6 -0.00904 -0.05638 0.03350
Br7 -0.01073 -0.06136 -0.03223
Br8 -0.00140 -0.06837 -0.01674
Br9 -0.00022 0.07579 0.02464
Br10 0.00739 0.05245 0.02343
Br11 0.00558 0.04709 -0.02024
Br12 0.00250 0.07231 -0.02520
Br13 0.01829 0.00720 -0.01032
Br14 0.01241 0.04337 -0.02304
Br15 0.02164 -0.04166 0.01649
Br16 -0.02304 -0.00563 -0.01407
Br17 -0.02621 0.02594 -0.02110
Br18 -0.02306 0.03849 -0.02004
Br19 -0.02319 -0.00820 0.01410
Br20 0.01884 -0.04283 -0.01546
Br21 0.01201 0.00226 0.00091
Br22 0.00887 0.00619 0.00114
Br23 -0.01454 -0.00805 0.00239
Br24 -0.01028 -0.00484 0.00038
Sc1 0.01516 0.01314 -0.00470
Sc2 0.01430 0.01120 0.00626
Fe1 -0.00760 -0.00633 -0.00757
Fe2 -0.00998 -0.00658 0.00414
Cl1 0.02670 -0.03203 -0.03043
Cl2 0.02101 0.00923 0.01372
Cl3 -0.01527 -0.04070 -0.02276
Cl4 -0.02420 0.04597 0.02230
Tl1 0.00755 -0.01029 -0.00147
Tl2 0.00663 0.01660 -0.00124
Tl3 0.00488 0.01605 0.00260
Tl4 0.00990 -0.00513 0.00466
Tl5 -0.00924 0.00236 -0.00462
Tl6 -0.00719 -0.01362 0.00024
Tl7 -0.00754 -0.01033 -0.00352
Tl8 -0.00668 0.00130 0.00420
Tl9 0.00837 0.00030 0.00164
Tl10 0.01217 -0.00403 -0.00048
Tl11 -0.00726 -0.00500 -0.00332
Tl12 -0.00902 -0.00150 -0.00179
Tl13 -0.01013 0.01383 -0.00142
Tl14 -0.00093 -0.01527 0.00132
Tl15 0.01272 -0.00927 -0.00019
Tl16 0.00388 0.01978 -0.00078

strain yy -1%
b1 5×3×2 -0.12721642 232.17276442 232.04554801
b2 5×3×2 -0.56466708 226.56310683 225.99843975
b3 5×3×2 -0.67186104 234.67377720 234.00191616
stress -0.2038 -0.5519 -0.2568 0.0006 -0.0005 0.0163
Br1 0.00673 0.04154 -0.02310
Br2 0.02422 -0.02813 -0.02383
Br3 -0.02631 0.02308 -0.02855
Br4 -0.01111 -0.04567 -0.02338
Br5 0.00107 0.07532 -0.01802
Br6 0.00955 0.05896 -0.03614
Br7 0.01226 0.06195 0.03217
Br8 0.00165 0.07426 0.01911
Br9 -0.00031 -0.07857 -0.02760
Br10 -0.00841 -0.05746 -0.02578
Br11 -0.00699 -0.05303 0.02298
Br12 -0.00227 -0.07600 0.02748
Br13 -0.01825 -0.00937 0.01308
Br14 -0.00856 -0.04311 0.02448
Br15 -0.01964 0.04343 -0.01719
Br16 0.02359 0.00927 0.01607
Br17 0.02531 -0.02689 0.02362
Br18 0.02176 -0.03897 0.02023
Br19 0.02158 0.01118 -0.01698
Br20 -0.01804 0.04533 0.01707
Br21 -0.01226 -0.00530 0.00106
Br22 -0.01177 -0.00883 -0.00048
Br23 0.01341 0.00519 -0.00138
Br24 0.01199 0.01028 -0.00003
Sc1 -0.01336 -0.01187 0.00793
Sc2 -0.01102 -0.01047 -0.00739
Fe1 0.00684 0.00782 0.00583
Fe2 0.00747 0.00856 -0.00429
Cl1 -0.03100 0.03219 0.03288
Cl2 -0.02076 -0.00799 -0.01281
Cl3 0.01293 0.04079 0.02321
Cl4 0.02571 -0.04898 -0.02419
Tl1 -0.00723 0.00591 0.00305
Tl2 -0.00758 -0.01410 -0.00319
Tl3 -0.00701 -0.01355 0.00307
Tl4 -0.00972 0.00149 -0.00581
Tl5 0.01045 -0.00333 0.00523
Tl6 0.00836 0.01638 -0.00058
Tl7 0.00718 0.01315 -0.00006
Tl8 0.00778 -0.00298 -0.00521
Tl9 -0.00728 -0.00384 0.00026
Tl10 -0.01395 0.00487 -0.00010
Tl11 0.00691 0.00751 0.00217
Tl12 0.01047 -0.00279 0.00085
Tl13 0.01063 -0.00997 0.00275
Tl14 0.00015 0.01344 -0.00017
Tl15 -0.01260 0.01127 -0.00001
Tl16 -0.00259 -0.02193 0.00169

strain zz +1%
b1 5×3×2 -0.12917538 232.17276442 232.04358904
b2 5×3×2 -0.56443524 226.56310683 225.99867159
b3 5×3×2 -0.67197714 234.67377720 234.00180006
stress 0.2088 0.2386 0.5307 0.0027 0.0010 -0.0103
Br1 -0.03611 -0.00101 0.03963
Br2 -0.01452 0.01450 0.05989
Br3 0.02217 -0.02042 0.05664
Br4 0.02936 0.00111 0.03906
Br5 -0.00980 -0.02493 0.04369
Br6 0.01008 -0.02537 0.05265
Br7 0.00946 -0.02878 -0.05190
Br8 -0.01206 -0.02562 -0.04623
Br9 0.00885 0.02747 0.04445
Br10 -0.01284 0.02216 0.05373
Br11 -0.01296 0.01568 -0.05405
Br12 0.00944 0.03120 -0.04086
Br13 0.02520 0.00358 -0.05035
Br14 0.03236 0.00025 -0.03944
Br15 0.02687 -0.01507 0.04738
Br16 -0.02082 -0.00273 -0.05248
Br17 -0.01328 0.01518 -0.05739
Br18 -0.03255 0.02049 -0.04821
Br19 -0.02115 -0.00105 0.05426
Br20 0.02667 -0.01477 -0.04876
Br21 0.00274 0.00931 -0.00249
Br22 -0.00211 -0.00552 -0.00238
Br23 -0.00403 -0.00813 -0.00138
Br24 0.00104 0.00854 0.00121
Sc1 -0.00515 0.00558 -0.00642
Sc2 -0.00584 0.00137 0.00449
Fe1 0.00616 -0.00202 -0.00571
Fe2 0.00407 -0.00247 0.00392
Cl1 0.01966 -0.02171 -0.06664
Cl2 0.02824 0.00818 0.05629
Cl3 -0.03489 -0.00327 -0.04420
Cl4 -0.02959 0.02264 0.05426
Tl1 -0.01073 -0.00948 -0.00349
Tl2 0.00345 0.00846 -0.00920
Tl3 -0.00044 0.00449 0.01093
Tl4 -0.01035 -0.00673 0.00321
Tl5 0.01051 0.00361 -0.00361
Tl6 -0.00153 -0.00059 -0.00810
Tl7 -0.00430 -0.00371 0.00815
Tl8 0.01155 0.00608 0.00949
Tl9 -0.00939 -0.00684 0.00014
Tl10 0.01410 0.00965 -0.00060
Tl11 0.01047 0.00244 0.00094
Tl12 -0.01063 -0.00920 -0.00226
Tl13 -0.00931 0.00045 -0.00247
Tl14 0.00394 -0.00483 -0.00085
Tl15 0.00982 0.00308 0.00199
Tl16 -0.00179 -0.00126 0.00307

strain zz -1%
b1 5×3×2 -0.12687818 232.17276442 232.04588624
b2 5×3×2 -0.56450193 226.56310683 225.99860490
b3 5×3×2 -0.67167590 234.67377720 234.00210130
stress -0.2181 -0.2574 -0.5668 -0.0030 0.0002 0.0102
Br1 0.03262 -0.00045 -0.04273
Br2 0.01485 -0.01636 -0.06395
Br3 -0.01688 0.01963 -0.06188
Br4 -0.03116 0.00162 -0.03865
Br5 0.01090 0.02684 -0.04379
Br6 -0.01124 0.02506 -0.05457
Br7 -0.00983 0.02629 0.05095
Br8 0.01319 0.02852 0.04756
Br9 -0.01006 -0.02705 -0.04544
Br10 0.01356 -0.02411 -0.05626
Br11 0.01303 -0.01841 0.05737
Br12 -0.00973 -0.03211 0.04078
Br13 -0.02563 -0.00498 0.05458
Br14 -0.03098 0.00176 0.04028
Br15 -0.02480 0.01714 -0.04896
Br16 0.02181 0.00595 0.05599
Br17 0.01089 -0.01628 0.06140
Br18 0.03155 -0.02201 0.04919
Br19 0.02004 0.00328 -0.05897
Br20 -0.02610 0.01731 0.05150
Br21 -0.00124 -0.01582 0.00480
Br22 0.00120 0.00680 0.00338
Br23 0.00125 0.00800 0.00286
Br24 -0.00133 -0.00728 -0.00085
Sc1 0.00864 -0.00432 0.01134
Sc2 0.01069 -0.00084 -0.00688
Fe1 -0.00819 0.00356 0.00481
Fe2 -0.00797 0.00455 -0.00514
Cl1 -0.02289 0.02263 0.06996
Cl2 -0.02849 -0.00657 -0.05681
Cl3 0.03485 0.00179 0.04404
Cl4 0.03129 -0.02631 -0.05692
Tl1 0.01318 0.00655 0.00688
Tl2 -0.00402 -0.00604 0.00693
Tl3 -0.00100 -0.00193 -0.00739
Tl4 0.01286 0.00484 -0.00585
Tl5 -0.01155 -0.00627 0.00541
Tl6 0.00191 0.00327 0.00962
Tl7 0.00332 0.00709 -0.01389
Tl8 -0.01244 -0.00962 -0.01256
Tl9 0.01174 0.00485 0.00187
Tl10 -0.01504 -0.01032 -0.00003
Tl11 -0.01244 -0.00159 -0.00269
Tl12 0.01103 0.00595 0.00139
Tl13 0.01050 0.00611 0.00388
Tl14 -0.00532 -0.00074 0.00219
Tl15 -0.01032 -0.00371 -0.00238
Tl16 0.00376 0.00375 -0.00244

strain yz +2%
b1 5×3×2 -0.12751142 232.17276442 232.04525300
b2 5×3×2 -0.56418517 226.56310683 225.99892166
b3 5×3×2 -0.67120765 234.67377720 234.00256955
stress -0.0022 -0.0172 -0.0142 0.3417 -0.0086 0.0022
Br1 0.02446 0.03861 -0.00397
Br2 -0.02297 0.04107 0.01983
Br3 -0.03404 0.04754 -0.04390
Br4 0.01522 0.04123 -0.00143
Br5 -0.00550 0.04483 -0.04175
Br6 0.01397 0.06061 -0.06020
Br7 -0.01155 -0.05261 -0.05806
Br8 0.00516 -0.03990 -0.03784
Br9 -0.00688 0.06254 0.04420
Br10 0.00900 0.03252 0.04435
Br11 -0.00746 -0.03025 0.04393
Br12 0.00684 -0.07041 0.05671
Br13 -0.02785 -0.02466 0.01480
Br14 -0.01288 -0.03944 -0.00282
Br15 -0.02122 0.04306 -0.03662
Br16 -0.02170 -0.02699 -0.00548
Br17 0.02007 -0.04259 0.02726
Br18 0.03412 -0.05598 0.04466
Br19 0.02342 0.02794 -0.00760
Br20 0.02285 -0.03629 -0.03268
Br21 0.00205 0.00191 0.02396
Br22 -0.00186 0.00138 0.00253
Br23 0.00161 -0.00061 -0.01183
Br24 -0.00185 -0.00022 -0.00015
Sc1 0.01035 -0.01136 0.01009
Sc2 -0.00682 0.01360 0.00253
Fe1 0.00429 -0.01968 -0.00388
Fe2 -0.00841 0.01310 -0.00544
Cl1 0.03673 -0.05298 -0.04011
Cl2 0.02467 0.02782 0.01532
Cl3 -0.02562 -0.04080 -0.00616
Cl4 -0.03253 0.05545 0.04976
Tl1 0.00753 -0.00560 -0.00754
Tl2 -0.00613 0.01326 0.01104
Tl3 0.00130 -0.00936 0.01095
Tl4 -0.00450 0.00636 -0.00322
Tl5 0.00473 -0.00862 0.00342
Tl6 -0.00332 0.01339 -0.00457
Tl7 0.00449 -0.01832 -0.01287
Tl8 -0.00785 0.00750 0.00603
Tl9 0.00124 0.00253 -0.00286
Tl10 0.00450 0.00007 0.01069
Tl11 -0.00088 -0.00646 -0.00031
Tl12 -0.00220 -0.00154 -0.00638
Tl13 -0.00039 0.00015 -0.01200
Tl14 -0.00282 -0.00173 0.01066
Tl15 -0.00094 -0.00024 0.01507
Tl16 -0.00041 0.00016 -0.01814

strain yz -2%
b1 5×3×2 -0.12854247 232.17276442 232.04422196
b2 5×3×2 -0.56480920 226.56310683 225.99829763
b3 5×3×2 -0.67248297 234.67377720 234.00129423
stress -0.0086 -0.0150 -0.0255 -0.3421 0.0097 -0.0027
Br1 -0.02902 -0.04003 0.00009
Br2 0.02468 -0.04366 -0.02614
Br3 0.03700 -0.04729 0.03574
Br4 -0.01661 -0.03892 0.00044
Br5 0.00605 -0.03859 0.03884
Br6 -0.01506 -0.05544 0.05365
Br7 0.01163 0.05572 0.06130
Br8 -0.00433 0.04670 0.04225
Br9 0.00594 -0.06865 -0.05020
Br10 -0.00816 -0.03804 -0.04964
Br11 0.00789 0.02451 -0.03770
Br12 -0.00708 0.06310 -0.05210
Br13 0.02717 0.02347 -0.01021
Br14 0.01506 0.04090 0.00509
Br15 0.02211 -0.03766 0.03376
Br16 0.02339 0.02977 0.01036
Br17 -0.02116 0.04078 -0.02125
Br18 -0.03299 0.05173 -0.04165
Br19 -0.02383 -0.02621 0.00195
Br20 -0.02339 0.04208 0.03693
Br21 -0.00075 -0.00490 -0.02193
Br22 0.00102 -0.00244 -0.00243
Br23 -0.00447 -0.00308 0.01304
Br24 0.00141 0.00419 0.00026
Sc1 -0.00898 0.01560 -0.00685
Sc2 0.01008 -0.01017 -0.00261
Fe1 -0.00517 0.01868 0.00135
Fe2 0.00620 -0.01344 0.00620
Cl1 -0.04234 0.05529 0.04700
Cl2 -0.02537 -0.02621 -0.01687
Cl3 0.02485 0.03953 0.00702
Cl4 0.03697 -0.06269 -0.05540
Tl1 -0.00436 -0.00077 0.00661
Tl2 0.00540 -0.00913 -0.01610
Tl3 -0.00278 0.01406 -0.00397
Tl4 0.00751 -0.01244 0.00483
Tl5 -0.00622 0.00961 -0.00538
Tl6 0.00390 -0.01275 0.00308
Tl7 -0.00500 0.01930 0.01039
Tl8 0.00662 -0.00753 -0.00491
Tl9 0.00116 -0.00003 0.00485
Tl10 -0.00383 -0.00199 -0.01146
Tl11 -0.00083 0.00327 -0.00098
Tl12 0.00043 -0.00015 0.00555
Tl13 0.00514 0.00791 0.01350
Tl14 0.00037 -0.00513 -0.00940
Tl15 -0.00339 -0.00257 -0.01561
Tl16 0.00317 0.00370 0.01871

strain xz +2%
b1 5×3×2 -0.12803293 232.17276442 232.04473150
b2 5×3×2 -0.56415605 226.56310683 225.99895078
b3 5×3×2 -0.67309360 234.67377720 234.00068360
stress -0.0168 -0.0050 -0.0162 -0.0095 0.3204 0.0016
Br1 0.06601 0.02803 -0.07274
Br2 0.04736 -0.02333 -0.02667
Br3 0.06091 -0.03272 0.03325
Br4 0.04457 0.01128 0.05121
Br5 0.03493 0.00069 -0.01541
Br6 0.01398 0.00768 0.01173
Br7 -0.02202 -0.00648 0.01332
Br8 -0.03598 -0.00073 -0.01758
Br9 0.02868 0.00088 0.01459
Br10 0.02256 0.00076 -0.01930
Br11 -0.02043 -0.00335 -0.01528
Br12 -0.02875 0.00202 0.01279
Br13 -0.07233 -0.03170 0.05218
Br14 -0.04669 -0.01035 0.05822
Br15 0.03430 -0.02251 0.03939
Br16 -0.04783 -0.02511 -0.03456
Br17 -0.04496 0.01786 -0.01483
Br18 -0.03634 0.03480 -0.05380
Br19 0.05324 0.02908 -0.04130
Br20 -0.03243 0.02589 0.04461
Br21 0.00304 0.00071 -0.02623
Br22 0.00070 -0.00158 -0.00048
Br23 0.00046 -0.00065 0.02387
Br24 0.00019 0.00135 0.00259
Sc1 -0.00317 -0.00499 -0.00878
Sc2 0.00846 -0.00125 -0.01015
Fe1 -0.00866 0.00283 0.01203
Fe2 -0.00081 0.00343 0.00917
Cl1 -0.06674 0.03666 0.04562
Cl2 0.07261 0.03086 0.05472
Cl3 -0.06807 -0.02392 -0.06846
Cl4 0.04743 -0.04113 -0.05624
Tl1 0.01395 0.00209 -0.00891
Tl2 0.01452 -0.00549 -0.01008
Tl3 -0.01722 0.00881 -0.00643
Tl4 -0.01158 -0.00480 -0.00784
Tl5 0.01251 0.00129 0.00670
Tl6 0.01667 -0.00738 0.00618
Tl7 -0.01765 0.00723 0.00565
Tl8 -0.01635 -0.00367 0.00806
Tl9 0.00186 -0.00077 -0.02906
Tl10 -0.00519 0.00005 0.00729
Tl11 0.00052 0.00007 0.03240
Tl12 -0.00160 -0.00209 -0.00315
Tl13 0.00294 0.00323 -0.01788
Tl14 -0.00113 -0.00284 0.00009
Tl15 -0.00083 0.00017 0.01921
Tl16 0.00435 -0.00092 0.00032

strain xz -2%
b1 5×3×2 -0.12798670 232.17276442 232.04477773
b2 5×3×2 -0.56478993 226.56310683 225.99831691
b3 5×3×2 -0.67059701 234.67377720 234.00318019
stress -0.0044 -0.0096 -0.0178 0.0090 -0.3188 -0.0028
Br1 -0.06368 -0.02623 0.06415
Br2 -0.04479 0.02165 0.02194
Br3 -0.05909 0.03257 -0.04041
Br4 -0.05047 -0.01038 -0.05453
Br5 -0.03571 -0.00038 0.01482
Br6 -0.01699 -0.00723 -0.01221
Br7 0.01991 0.00440 -0.01514
Br8 0.03511 0.00222 0.01945
Br9 -0.02805 0.00177 -0.01523
Br10 -0.02047 -0.00422 0.01773
Br11 0.02185 -0.00115 0.01785
Br12 0.03031 -0.00058 -0.01301
Br13 0.06501 0.02811 -0.04350
Br14 0.04429 0.01042 -0.05369
Br15 -0.03443 0.02535 -0.04329
Br16 0.05333 0.02981 0.04206
Br17 0.04524 -0.01885 0.01958
Br18 0.03805 -0.03753 0.05709
Br19 -0.04965 -0.02535 0.03285
Br20 0.03058 -0.02275 -0.03981
Br21 -0.00183 -0.00381 0.02797
Br22 -0.00241 0.00125 0.00111
Br23 -0.00298 -0.00256 -0.02281
Br24 0.00061 0.00185 -0.00236
Sc1 0.01008 0.00309 0.01257
Sc2 -0.00047 -0.00070 0.00961
Fe1 0.00451 0.00066 -0.01432
Fe2 -0.00549 0.00048 -0.00905
Cl1 0.05998 -0.03447 -0.03962
Cl2 -0.08067 -0.03159 -0.06052
Cl3 0.07452 0.02563 0.07348
Cl4 -0.04301 0.03524 0.05029
Tl1 -0.01257 -0.00623 0.00753
Tl2 -0.01559 0.01019 0.00480
Tl3 0.01531 -0.00385 0.01376
Tl4 0.01297 0.00180 0.00989
Tl5 -0.01256 -0.00288 -0.00880
Tl6 -0.01559 0.00795 -0.00815
Tl7 0.01760 -0.00640 -0.00798
Tl8 0.01632 0.00121 -0.00641
Tl9 0.00179 -0.00207 0.03104
Tl10 0.00092 -0.00284 -0.00777
Tl11 -0.00344 0.00161 -0.03404
Tl12 0.00588 0.00099 0.00243
Tl13 -0.00180 0.00484 0.01917
Tl14 0.00036 -0.00077 0.00137
Tl15 0.00029 -0.00206 -0.01962
Tl16 -0.00311 0.00180 -0.00029

strain xy +2%
b1 5×3×2 -0.12722891 232.17276442 232.04553552
b2 5×3×2 -0.56455655 226.56310683 225.99855028
b3 5×3×2 -0.67163628 234.67377720 234.00214092
stress -0.0095 -0.0431 -0.0294 0.0023 0.0030 0.2864
Br1 -0.03273 -0.02334 0.02069
Br2 0.01667 -0.04738 -0.01942
Br3 -0.02558 0.05437 -0.03310
Br4 0.02226 0.01906 0.01033
Br5 -0.03926 -0.00726 -0.00523
Br6 -0.03847 -0.01659 0.00524
Br7 -0.03508 -0.02168 -0.00405
Br8 -0.04158 -0.00890 0.00451
Br9 0.03596 0.01397 -0.00458
Br10 0.04611 0.01536 0.00160
Br11 0.04934 0.01100 -0.00121
Br12 0.03384 0.01377 0.00636
Br13 0.01034 0.03629 -0.03239
Br14 0.02427 0.01941 -0.00920
Br15 -0.04936 0.03595 -0.02579
Br16 -0.00585 -0.04402 -0.02458
Br17 0.01328 -0.05051 0.01610
Br18 0.05756 -0.04461 0.03700
Br19 -0.00557 -0.04341 0.02405
Br20 -0.04861 0.03406 0.02812
Br21 -0.00214 0.01907 0.00260
Br22 -0.01218 0.01926 0.00033
Br23 0.00200 -0.02256 0.00311
Br24 0.01349 -0.02064 -0.00297
Sc1 0.02033 0.01504 0.00491
Sc2 0.01843 0.00797 -0.00838
Fe1 -0.01515 0.00134 0.00100
Fe2 -0.01392 -0.00228 -0.00080
Cl1 -0.03357 0.05457 0.03739
Cl2 0.01967 0.04485 0.03357
Cl3 -0.03892 -0.02735 -0.02157
Cl4 0.05902 -0.04801 -0.03931
Tl1 -0.01107 0.01362 0.01219
Tl2 -0.00988 0.00947 -0.00691
Tl3 -0.00819 0.00925 0.00552
Tl4 -0.01368 0.01896 -0.01151
Tl5 0.01665 -0.01947 0.01110
Tl6 0.00589 -0.00805 -0.00430
Tl7 0.01082 -0.00637 0.00296
Tl8 0.01653 -0.01493 -0.01353
Tl9 0.01177 0.00093 0.00120
Tl10 -0.00478 0.01278 0.00376
Tl11 -0.01222 -0.00071 -0.00033
Tl12 0.00170 -0.00907 -0.00208
Tl13 -0.00560 -0.00084 -0.00091
Tl14 -0.02109 -0.00020 -0.00039
Tl15 0.00241 0.00497 0.00077
Tl16 0.01614 0.00287 -0.00187

strain xy -2%
b1 5×3×2 -0.12873910 232.17276442 232.04402533
b2 5×3×2 -0.56435103 226.56310683 225.99875580
b3 5×3×2 -0.67202037 234.67377720 234.00175683
stress -0.0001 0.0200 0.0119 -0.0025 -0.0014 -0.2872
Br1 0.02998 0.02518 -0.02702
Br2 -0.01455 0.04748 0.01563
Br3 0.02820 -0.05698 0.02654
Br4 -0.02476 -0.01969 -0.01256
Br5 0.04104 0.00891 0.00513
Br6 0.03866 0.01753 -0.00448
Br7 0.03658 0.02041 0.00087
Br8 0.04323 0.01151 -0.00326
Br9 -0.03764 -0.01283 0.00371
Br10 -0.04786 -0.01943 -0.00143
Br11 -0.05157 -0.01652 0.00176
Br12 -0.03434 -0.01329 -0.00605
Br13 -0.01210 -0.03982 0.03426
Br14 -0.02322 -0.02082 0.01272
Br15 0.05046 -0.03259 0.02491
Br16 0.00859 0.04979 0.02592
Br17 -0.01356 0.05127 -0.01234
Br18 -0.05808 0.04186 -0.03580
Br19 0.00631 0.04851 -0.02627
Br20 0.04818 -0.03005 -0.02636
Br21 0.00196 -0.02459 -0.00067
Br22 0.00950 -0.01717 0.00014
Br23 -0.00297 0.02137 -0.00213
Br24 -0.01172 0.02094 0.00307
Sc1 -0.01870 -0.01566 0.00112
Sc2 -0.01522 -0.00915 0.00488
Fe1 0.01539 0.00138 -0.00108
Fe2 0.01227 0.00554 -0.00105
Cl1 0.02770 -0.05456 -0.03205
Cl2 -0.02161 -0.04502 -0.03229
Cl3 0.03942 0.02925 0.02445
Cl4 -0.05596 0.04228 0.03607
Tl1 0.01175 -0.01584 -0.01210
Tl2 0.00833 -0.00628 0.00109
Tl3 0.00576 -0.00685 0.00182
Tl4 0.01435 -0.01963 0.01182
Tl5 -0.01601 0.01587 -0.01193
Tl6 -0.00448 0.01099 0.00235
Tl7 -0.01095 0.00845 -0.00500
Tl8 -0.01565 0.01092 0.01406
Tl9 -0.01121 -0.00203 0.00070
Tl10 0.00116 -0.01130 -0.00432
Tl11 0.01203 0.00066 -0.00106
Tl12 0.00183 0.00423 0.00133
Tl13 0.00775 0.00603 0.00182
Tl14 0.02046 -0.00497 0.00156
Tl15 -0.00372 -0.00435 -0.00092
Tl16 -0.01500 -0.00098 0.00248
```

A change of one cycle is a polarisation of one electron's charge times that vector over the volume. For the strain xz the phases change by -0.00005, 0.00063, -0.00250 over 4%. Multiplying by the unstrained vectors, dividing by 1499.51 Å³ and by the strain, and taking 1 e/Å² as 16.022 C/m² gives 0.000, 0.002, -0.011 C/m² along x, y and z. Here and below a 3×6 matrix has the polarisation along x, y and z as rows and the strains xx, yy, zz, yz, xz and xy as columns. With the atoms held, and averaged over the symmetry, the piezoelectric tensor e in C/m² is:

```
 0.004  -0.006  -0.009   0.002   0.000   0.003
 0.002   0.003   0.000   0.002   0.002  -0.001
 0.001   0.001  -0.003   0.005  -0.011   0.002
```

Real atoms don't stay put. The strain's forces on them, Λ, shift them by Φ⁻¹Λ, where Φ is the force constants, and the Born charges turn those shifts into a polarisation. The shifts, in Å for a strain of 1, are the following for one atom of each site, along x, y and z:

| Site | xx | yy | zz | yz | xz | xy |
| --- | --- | --- | --- | --- | --- | --- |
| Br1 | -0.55 -0.59 -0.07 | 1.12 -2.14 1.07 | 0.00 0.40 0.31 | 0.12 0.59 0.29 | 1.22 0.56 -0.94 | 0.76 -0.41 0.40 |
| Br2 | -1.05 -1.08 0.34 | -1.15 -1.12 0.02 | -0.21 -0.41 1.00 | -0.02 0.82 -0.19 | 0.61 -0.33 -0.35 | -0.69 -1.10 -0.25 |
| Br3 | 0.95 1.31 0.37 | 1.16 1.77 0.11 | 0.05 0.17 1.00 | -0.05 1.15 0.14 | 1.32 -0.27 0.25 | 0.81 1.23 -0.13 |
| Br4 | 0.80 0.14 -0.28 | -1.15 1.70 1.01 | -0.33 -0.37 -0.43 | 0.10 0.59 -0.64 | 0.62 0.48 0.79 | -0.55 0.23 0.49 |
| Br5 | 0.82 -0.64 -0.28 | 0.74 -2.30 -0.10 | -1.07 -0.29 0.36 | -0.44 0.84 -0.91 | 1.40 -0.11 0.35 | -1.70 -0.36 -0.72 |
| Br6 | 2.04 0.01 0.23 | -0.57 -0.58 0.48 | 2.17 0.13 1.66 | 1.29 0.84 -0.04 | 0.66 0.33 0.01 | -0.61 -0.59 -0.43 |
| Br7 | 0.95 -0.33 -0.09 | -0.96 -0.77 -0.17 | 0.99 -0.30 -1.36 | -0.76 -0.85 -0.31 | -0.76 -0.36 -0.02 | -0.53 -0.75 0.49 |
| Br8 | 0.82 -0.78 0.06 | 0.71 -2.24 -0.04 | -1.33 -0.45 -0.70 | 0.31 -0.95 -0.87 | -1.48 0.08 0.30 | -1.93 -0.55 0.61 |
| Br9 | -1.32 0.53 -0.30 | -1.68 2.28 0.14 | 0.77 0.05 0.41 | -0.66 1.02 0.49 | 1.87 -0.11 -0.56 | 1.82 0.40 -0.87 |
| Br10 | -1.50 0.31 0.22 | 0.84 1.02 0.11 | -1.52 0.03 1.48 | 0.79 0.84 0.32 | 0.91 0.29 0.04 | 0.46 0.48 -0.35 |
| Br11 | -0.79 0.55 0.08 | 0.85 0.93 -0.01 | -2.18 -0.20 -1.99 | -0.95 -0.66 0.22 | -1.13 -0.28 -0.10 | 1.10 0.65 0.48 |
| Br12 | -1.48 0.60 0.15 | -0.66 1.99 -0.12 | 1.22 0.60 0.15 | 0.78 -1.09 0.70 | -1.89 0.11 -0.38 | 1.47 0.46 0.75 |
| Br13 | 2.25 -0.23 0.27 | -1.08 0.22 -1.17 | 0.42 -0.41 -1.61 | -0.30 -1.43 -0.08 | -0.16 -1.02 -0.09 | 0.76 0.29 -0.95 |
| Br14 | 0.56 0.25 0.60 | -1.19 1.76 -1.00 | -0.12 -0.61 -0.02 | -0.26 -0.59 -0.47 | -0.76 -0.45 1.03 | -0.82 0.24 -0.32 |
| Br15 | -0.53 -0.15 1.38 | 0.90 -1.36 -0.55 | -0.75 -0.19 1.41 | -0.01 0.89 -0.94 | 0.27 -0.29 1.00 | -1.53 0.63 0.06 |
| Br16 | -2.19 0.12 0.36 | 0.56 0.10 -1.21 | -1.10 -0.23 -1.41 | -0.40 -1.27 -0.10 | -0.54 -0.84 -0.20 | -0.53 -0.31 -0.93 |
| Br17 | -1.24 -1.30 -0.47 | -1.15 -1.18 -0.03 | -0.01 -0.23 -1.28 | -0.20 -1.06 -0.06 | -0.81 0.23 -0.20 | -0.94 -1.30 0.20 |
| Br18 | 0.59 0.09 -1.72 | -1.25 1.36 0.43 | 0.15 0.02 -1.56 | 0.10 -0.91 0.72 | -0.05 0.08 -1.09 | 1.55 -0.85 -0.13 |
| Br19 | -2.50 -0.27 -0.52 | 0.78 0.00 1.26 | -0.88 0.23 1.35 | 0.43 1.25 0.20 | 0.42 0.77 -0.09 | -0.85 -0.59 0.76 |
| Br20 | -0.22 0.02 -1.34 | 0.68 -1.38 0.38 | -0.80 -0.18 -1.82 | 0.01 -0.79 -1.02 | -0.42 0.24 0.90 | -1.23 0.74 -0.04 |
| Br21 | 4.06 0.42 0.11 | 3.15 -0.22 -0.02 | 1.26 0.29 0.08 | -0.01 0.29 0.14 | 0.40 0.06 -0.32 | 0.50 1.22 0.10 |
| Br22 | -1.72 -0.04 -0.36 | 2.78 0.64 0.08 | 0.83 0.71 0.12 | -0.15 -0.11 0.33 | 0.23 0.19 -0.68 | 0.81 0.92 -0.14 |
| Br23 | -2.95 -0.63 0.22 | -2.17 -0.15 0.08 | -0.83 -0.29 -0.29 | 0.23 -0.14 0.15 | 0.02 -0.11 0.24 | -0.46 -1.21 0.10 |
| Br24 | 1.24 -0.01 0.05 | -3.58 -1.00 -0.07 | -1.31 -0.56 0.05 | -0.55 -0.24 -0.38 | -0.19 0.12 0.66 | -0.41 -0.78 -0.06 |
| Sc1 | 0.11 0.24 -0.36 | -0.52 0.61 0.03 | 0.30 -0.06 -0.74 | -0.06 -0.26 0.18 | 0.54 -0.26 -0.46 | 0.99 -0.05 -0.18 |
| Sc2 | 0.39 0.44 0.29 | 0.05 0.42 -0.02 | 0.91 0.34 1.01 | 0.26 0.25 0.47 | -0.54 0.20 -0.31 | 0.81 0.15 0.23 |
| Fe1 | -0.23 -0.23 -0.27 | 0.08 -0.46 0.00 | -0.87 -0.24 -0.97 | -0.11 -0.28 -0.44 | 0.00 -0.21 0.29 | -0.73 -0.03 -0.15 |
| Fe2 | -0.47 -0.35 0.27 | 0.18 -0.46 -0.02 | -0.71 -0.13 0.57 | 0.01 0.22 -0.33 | -0.14 0.16 0.42 | -1.03 -0.17 0.13 |
| Cl1 | 1.71 1.70 -0.33 | 1.53 1.18 0.00 | 0.29 0.66 -1.12 | 0.22 -1.15 0.41 | -1.01 0.46 0.35 | 0.83 1.37 0.29 |
| Cl2 | 2.44 0.77 -0.26 | -0.63 0.40 1.21 | 1.10 0.41 1.64 | 0.55 1.45 0.16 | -0.07 1.06 0.31 | 0.65 0.75 0.91 |
| Cl3 | -0.73 -0.72 0.37 | 1.38 -2.00 -0.99 | 0.43 0.80 0.09 | -0.06 -0.59 0.83 | -1.12 -0.67 -0.97 | 0.52 -0.31 -0.27 |
| Cl4 | -0.04 0.01 1.10 | -0.79 1.40 -0.56 | 0.94 0.37 1.96 | 0.38 1.00 1.09 | -0.24 -0.21 -0.98 | 1.30 -0.62 0.18 |
| Tl1 | -1.57 -1.06 1.13 | 0.64 1.13 -0.18 | -1.65 -0.84 -0.62 | -0.40 -0.17 -0.31 | 0.99 0.44 0.19 | -1.42 0.45 0.12 |
| Tl2 | -0.54 -0.32 0.75 | 0.19 0.83 0.52 | 0.24 -0.17 -1.20 | -0.27 0.44 0.44 | 0.43 -0.49 -0.13 | -0.47 0.39 0.26 |
| Tl3 | -0.81 -0.52 -0.42 | -0.58 1.01 -0.54 | 0.02 -0.15 0.75 | 0.06 -0.64 0.28 | -0.45 0.05 -0.14 | -0.54 0.18 -0.15 |
| Tl4 | -1.89 -1.11 -1.02 | 0.83 1.59 0.17 | -1.59 -1.01 0.98 | 0.36 0.23 -0.17 | -1.09 -0.41 0.24 | -1.83 0.44 -0.21 |
| Tl5 | 1.38 0.78 1.03 | -1.22 -1.76 0.12 | 1.11 0.54 -0.87 | -0.46 -0.17 0.18 | 1.30 0.33 -0.30 | 1.82 -0.64 0.01 |
| Tl6 | 0.64 0.58 0.58 | -0.03 -0.69 0.28 | 0.14 0.12 -0.87 | -0.41 0.65 -0.17 | 1.08 -0.13 0.21 | 0.41 -0.33 0.25 |
| Tl7 | 0.13 0.78 -0.28 | -0.36 -0.50 -0.24 | 0.17 0.07 1.02 | 0.43 -0.44 -0.32 | -1.08 0.25 0.16 | 0.50 -0.39 -0.18 |
| Tl8 | 1.36 0.85 -1.43 | -0.51 -1.43 0.06 | 1.55 1.13 1.08 | 0.49 0.17 0.37 | -1.33 -0.43 -0.15 | 1.50 -0.52 -0.27 |
| Tl9 | 0.05 0.59 -0.04 | -0.60 -0.02 0.06 | -2.04 -1.31 -0.17 | 0.06 -0.07 -0.83 | 0.06 0.03 -1.33 | -0.58 -0.34 -0.04 |
| Tl10 | 3.21 0.01 0.22 | -0.03 1.00 0.15 | 2.34 2.31 0.68 | 0.45 0.38 1.28 | -0.11 0.18 0.73 | 0.95 0.97 0.21 |
| Tl11 | 0.23 -0.79 0.09 | 1.27 -0.68 -0.36 | 2.60 1.22 0.13 | -0.31 -0.25 0.65 | 0.74 0.43 1.94 | 0.45 0.42 0.08 |
| Tl12 | -3.07 0.30 -0.01 | 0.29 -0.84 -0.09 | -1.88 -1.75 -0.35 | -0.11 -0.15 -0.79 | -0.19 -0.09 -0.46 | -0.73 -0.73 -0.09 |
| Tl13 | -0.33 -0.99 -0.17 | -0.67 0.83 -0.14 | -0.65 -0.83 -0.48 | 0.07 -0.02 -0.75 | -0.13 -0.04 -1.00 | 0.01 -0.54 -0.06 |
| Tl14 | -1.54 -1.07 0.03 | -0.21 -1.58 -0.08 | 0.18 -0.30 -0.17 | -0.10 0.00 0.06 | -0.07 -0.08 0.90 | -2.40 -0.59 0.01 |
| Tl15 | 0.32 1.09 -0.09 | 0.74 -0.75 -0.01 | 0.61 0.99 0.05 | -0.05 0.15 0.70 | -0.19 0.12 0.97 | -0.04 0.60 -0.08 |
| Tl16 | 2.22 0.70 -0.18 | 1.29 1.47 -0.05 | 1.03 -0.07 0.70 | -0.39 0.23 -0.67 | 0.85 -0.05 -1.03 | 1.76 0.86 -0.11 |

They add this to e, in C/m²:

```
-0.010   0.030   0.048  -0.016   0.020  -0.017
-0.001  -0.003  -0.005   0.003  -0.007  -0.003
 0.009  -0.011   0.021  -0.006   0.021  -0.006
```

So the whole tensor is:

```
-0.006   0.024   0.039  -0.015   0.020  -0.014
 0.002   0.000  -0.004   0.005  -0.005  -0.003
 0.010  -0.011   0.018  -0.001   0.011  -0.004
```

Its largest entry has a size of 0.04 ± 0.01 C/m². None of the tests changes it in these digits.

The same shifts lower the elastic constants by ΛᵀΦ⁻¹Λ/V, from a mean of 51.4 GPa for C₁₁, C₂₂ and C₃₃ with the atoms held to 31.7. At zero field, in GPa, they are:

```
26.3  13.1  13.3  -0.2  -0.8  -0.7
13.1  33.6  18.6  -0.6   0.1  -2.8
13.3  18.6  35.4  -0.3  -0.3  -0.7
-0.2  -0.6  -0.3   9.1   0.2  -0.2
-0.8   0.1  -0.3   0.2   6.6  -0.1
-0.7  -2.8  -0.7  -0.2  -0.1   5.6
```

The response to a stress is d = e C⁻¹, in pC/N:

```
-0.96   0.07   1.41  -1.69   3.02  -2.38
 0.11   0.00  -0.18   0.56  -0.71  -0.59
 0.50  -1.12   0.91  -0.16   1.70  -1.10
```

Over all directions, the largest longitudinal coefficient, the charge on two faces for a force across them, is 2.8 ± 0.1 pC/N, along (0.61, -0.27, 0.74). Worked out again, it changes by 0.01 with every frequency raised by 0.04%, as the tests moved the first frozen mode, with its noise added in quadrature; by 0.01 with the field's response from the other k-mesh. In quadrature those give 0.02. The strained cells' mesh, cutoff and step weren't tested, and aren't in these error bars. In Kelvin's form, which doubles the shear constants, the lowest eigenvalue of the elastic constants is 10.0 GPa.

The log of the vibrations tells of the spins and the U.

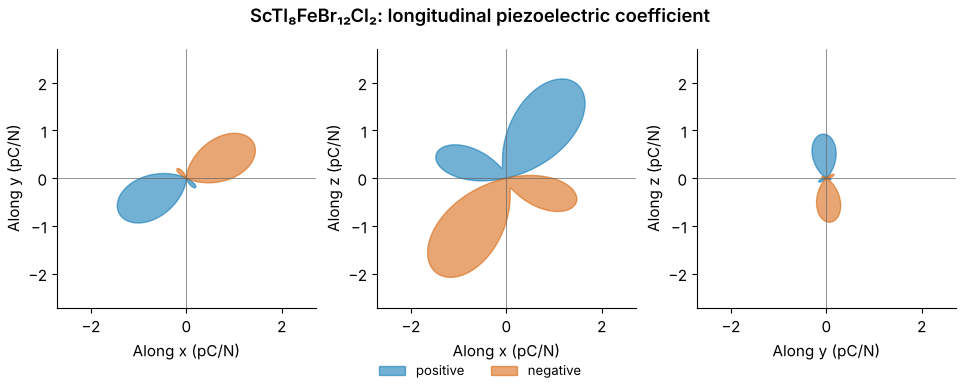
The longitudinal piezoelectric coefficient of ordering F1-131 (P1) in the three Cartesian planes. The distance from the centre is its size along that direction, and the colour its sign. A plane that looks empty has almost none.

#### Polarisation

The point group 1 is polar. A polarisation has a meaning only against a non-polar reference, and the nearest centrosymmetric arrangement that was found in this cell needs an atom to move by 1.57 Å, so none is given.

#### Second harmonics

The second-harmonic coefficients weren't calculated, since third-order perturbation theory was used only without spin.

### Ordering F1-833 (P1)

#### Strained cells

The point group 1 has no inversion centre, so a strain can polarise the crystal. The relaxed cell was strained in each of the six ways, in both senses, with the atoms held at their fractional places. Each cell gave its polarisation as a Berry phase, its stress and its forces, in r²SCAN+rVV10 with a Hubbard U of 4.15 eV on Fe in our DFT code, on a mesh of 5×3×2 k-points. Shears are engineering strains, and a positive stress is a tension. The phases are along the cell's three vectors, in cycles, and only their changes mean anything. For each cell our DFT code printed the axis, the mesh, and the electronic, ionic and total phases, and returned the stress in GPa, as xx, yy, zz, yz, xz and xy, and the forces in eV/Å:

```
strain xx +1%
b1 5×3×2 0.13784813 228.84456770 228.98241583
b2 5×3×2 0.05494077 228.93269393 228.98763470
b3 5×3×2 -0.04169176 226.04602660 226.00433484
stress 0.4421 0.1947 0.2070 -0.0073 0.0049 0.0030
Cl1 -0.04781 -0.01290 0.02861
Cl2 -0.09509 0.01034 -0.03833
Cl3 0.08778 -0.00625 -0.02896
Cl4 0.04789 0.02957 -0.02686
Sc1 -0.01448 -0.00704 -0.00163
Sc2 0.03152 -0.00054 0.01241
Fe1 0.00836 0.00185 0.00000
Fe2 -0.02224 0.00245 0.01112
Br1 0.06384 -0.01372 -0.01989
Br2 0.03957 0.01111 -0.02445
Br3 -0.04804 -0.00947 -0.02327
Br4 -0.06660 0.01843 -0.02799
Br5 -0.00713 -0.01694 -0.01656
Br6 0.00024 -0.02246 -0.01063
Br7 0.00323 -0.02726 0.01695
Br8 -0.01145 -0.02139 0.02086
Br9 0.01038 0.02147 -0.01962
Br10 -0.00198 0.02889 -0.01651
Br11 -0.00030 0.02270 0.01265
Br12 0.00937 0.01742 0.01631
Br13 -0.06972 0.00121 0.01964
Br14 -0.06140 0.01154 0.01686
Br15 -0.04812 -0.02622 -0.02359
Br16 0.07605 -0.00296 0.02865
Br17 0.04566 0.00902 0.02107
Br18 0.04056 0.02857 0.02208
Br19 0.06402 -0.01751 0.02656
Br20 -0.03471 -0.03048 0.02608
Br21 -0.01970 -0.00205 0.00013
Br22 -0.00405 0.00147 0.00117
Br23 0.02646 0.00311 -0.00184
Br24 0.00279 -0.00038 -0.00065
Tl1 0.00934 -0.01414 -0.00307
Tl2 -0.00577 -0.00139 -0.00807
Tl3 -0.00044 0.00282 0.00931
Tl4 0.01395 -0.01615 0.00546
Tl5 -0.01288 0.01468 -0.00410
Tl6 0.00608 -0.00163 -0.01120
Tl7 0.00024 0.00011 0.00890
Tl8 -0.01274 0.01605 0.00429
Tl9 -0.01819 0.00987 -0.00008
Tl10 -0.01537 0.00665 0.00088
Tl11 0.01504 -0.01156 -0.00046
Tl12 0.01765 -0.00744 -0.00198
Tl13 0.00780 -0.00347 -0.00257
Tl14 0.01016 -0.01504 0.00242
Tl15 -0.00903 0.00447 0.00209
Tl16 -0.01070 0.01456 -0.00220

strain xx -1%
b1 5×3×2 0.13801458 228.84456770 228.98258228
b2 5×3×2 0.05454981 228.93269393 228.98724374
b3 5×3×2 -0.04182414 226.04602660 226.00420246
stress -0.4789 -0.2044 -0.2195 0.0078 -0.0048 -0.0008
Cl1 0.04873 0.01401 -0.02851
Cl2 0.10293 -0.01266 0.04177
Cl3 -0.09314 0.00839 0.03300
Cl4 -0.04989 -0.03235 0.03003
Sc1 0.01492 0.00620 0.00273
Sc2 -0.03378 0.00184 -0.02179
Fe1 -0.00957 -0.00254 -0.00063
Fe2 0.02337 -0.00403 -0.01380
Br1 -0.06742 0.01428 0.02221
Br2 -0.03987 -0.01148 0.02365
Br3 0.04846 0.00943 0.02631
Br4 0.07050 -0.01911 0.02954
Br5 0.00886 0.01779 0.01674
Br6 0.00154 0.02343 0.01275
Br7 -0.00234 0.02707 -0.01863
Br8 0.01323 0.02286 -0.02187
Br9 -0.01292 -0.02218 0.02091
Br10 0.00184 -0.03000 0.01804
Br11 -0.00043 -0.02276 -0.01265
Br12 -0.01142 -0.01568 -0.01590
Br13 0.07457 -0.00248 -0.02276
Br14 0.06533 -0.01196 -0.01813
Br15 0.04930 0.02845 0.02587
Br16 -0.08097 0.00353 -0.03001
Br17 -0.04611 -0.00901 -0.02263
Br18 -0.04176 -0.03011 -0.02409
Br19 -0.06963 0.01648 -0.02735
Br20 0.03595 0.03308 -0.02678
Br21 0.02175 0.00109 0.00109
Br22 0.00360 -0.00306 -0.00098
Br23 -0.02901 -0.00467 0.00027
Br24 -0.00204 0.00192 -0.00070
Tl1 -0.01041 0.01404 0.00377
Tl2 0.00558 0.00150 0.00907
Tl3 -0.00011 -0.00112 -0.00952
Tl4 -0.01578 0.01594 -0.00551
Tl5 0.01447 -0.01564 0.00335
Tl6 -0.00607 0.00311 0.00912
Tl7 0.00056 -0.00055 -0.00850
Tl8 0.01521 -0.01589 -0.00406
Tl9 0.02135 -0.00987 0.00160
Tl10 0.01555 -0.00587 0.00064
Tl11 -0.01737 0.01097 0.00118
Tl12 -0.01846 0.00607 0.00071
Tl13 -0.00754 0.00348 0.00265
Tl14 -0.01129 0.01417 -0.00065
Tl15 0.00860 -0.00306 -0.00436
Tl16 0.01114 -0.01302 0.00287

strain yy +1%
b1 5×3×2 0.13800382 228.84456770 228.98257152
b2 5×3×2 0.05479423 228.93269393 228.98748816
b3 5×3×2 -0.04188285 226.04602660 226.00414375
stress 0.1944 0.5102 0.2402 0.0062 -0.0031 0.0163
Cl1 -0.02854 -0.03346 0.03330
Cl2 -0.02098 0.00748 -0.01363
Cl3 0.02754 -0.01108 -0.01509
Cl4 0.02554 0.04676 -0.02111
Sc1 0.01220 -0.01060 0.00840
Sc2 -0.00928 0.01120 -0.01039
Fe1 -0.00866 0.01114 0.00418
Fe2 0.00607 -0.00938 -0.00404
Br1 0.01105 -0.04610 -0.02402
Br2 0.02744 0.02232 -0.02679
Br3 -0.02527 -0.02517 -0.02182
Br4 -0.00974 0.04164 -0.02054
Br5 0.00089 -0.07490 -0.02646
Br6 0.01101 -0.05671 -0.03126
Br7 0.00732 -0.05409 0.02260
Br8 0.00012 -0.06689 0.01614
Br9 -0.00113 0.06931 -0.01536
Br10 -0.00717 0.05325 -0.02430
Br11 -0.00904 0.05684 0.02736
Br12 -0.00203 0.07230 0.02702
Br13 -0.02244 0.00764 0.01393
Br14 -0.01326 0.04301 0.02393
Br15 -0.02031 -0.04213 -0.01467
Br16 0.01836 -0.00565 0.01184
Br17 0.02390 0.02775 0.02336
Br18 0.01904 0.04255 0.01395
Br19 0.00661 -0.03783 0.02000
Br20 -0.02103 -0.03765 0.02270
Br21 -0.01232 0.00459 -0.00113
Br22 -0.00880 0.00620 0.00036
Br23 0.01337 -0.00724 -0.00194
Br24 0.01021 -0.00268 -0.00197
Tl1 -0.00579 -0.00649 0.00414
Tl2 -0.00855 0.01562 -0.00235
Tl3 -0.00475 0.01464 0.00002
Tl4 -0.00791 -0.00589 -0.00358
Tl5 0.00896 0.00490 0.00418
Tl6 0.00756 -0.01749 -0.00290
Tl7 0.00351 -0.01545 0.00118
Tl8 0.00877 0.00406 -0.00658
Tl9 -0.00700 -0.00026 -0.00097
Tl10 -0.01233 -0.00365 0.00158
Tl11 0.00670 -0.00446 0.00673
Tl12 0.01166 0.00232 0.00040
Tl13 0.01195 0.01211 0.00348
Tl14 0.00070 -0.01293 0.00241
Tl15 -0.01271 -0.00787 -0.00194
Tl16 -0.00144 0.01841 -0.00039

strain yy -1%
b1 5×3×2 0.13785051 228.84456770 228.98241821
b2 5×3×2 0.05470809 228.93269393 228.98740202
b3 5×3×2 -0.04163697 226.04602660 226.00438963
stress -0.2049 -0.5513 -0.2555 -0.0068 0.0040 -0.0170
Cl1 0.03007 0.03463 -0.03338
Cl2 0.02187 -0.00874 0.01300
Cl3 -0.02685 0.01258 0.01580
Cl4 -0.02722 -0.04842 0.02415
Sc1 -0.01498 0.00963 -0.00820
Sc2 0.01081 -0.01057 0.00308
Fe1 0.00992 -0.01206 -0.00532
Fe2 -0.00787 0.00888 0.00284
Br1 -0.00959 0.04796 0.02547
Br2 -0.02889 -0.02196 0.02590
Br3 0.02579 0.02488 0.02426
Br4 0.00860 -0.04320 0.02040
Br5 -0.00083 0.08051 0.02904
Br6 -0.01093 0.06119 0.03621
Br7 -0.00817 0.05763 -0.02597
Br8 -0.00043 0.07264 -0.01869
Br9 0.00081 -0.07471 0.01841
Br10 0.00823 -0.05788 0.02796
Br11 0.01029 -0.06088 -0.02963
Br12 0.00202 -0.07478 -0.02896
Br13 0.02227 -0.00914 -0.01475
Br14 0.01231 -0.04420 -0.02442
Br15 0.02071 0.04309 0.01664
Br16 -0.01772 0.00622 -0.01001
Br17 -0.02436 -0.02795 -0.02458
Br18 -0.02016 -0.04269 -0.01599
Br19 -0.00680 0.03700 -0.01902
Br20 0.02265 0.03856 -0.02365
Br21 0.01332 -0.00609 0.00267
Br22 0.01035 -0.00936 -0.00016
Br23 -0.01436 0.00678 0.00051
Br24 -0.01165 0.00544 0.00061
Tl1 0.00763 0.00603 -0.00380
Tl2 0.00917 -0.01721 0.00355
Tl3 0.00535 -0.01446 -0.00028
Tl4 0.00957 0.00500 0.00405
Tl5 -0.01098 -0.00513 -0.00555
Tl6 -0.00813 0.02089 0.00098
Tl7 -0.00367 0.01656 -0.00092
Tl8 -0.00977 -0.00332 0.00751
Tl9 0.00798 -0.00191 0.00260
Tl10 0.01226 0.00536 -0.00017
Tl11 -0.00737 0.00631 -0.00652
Tl12 -0.01191 -0.00453 -0.00178
Tl13 -0.01125 -0.01451 -0.00378
Tl14 -0.00097 0.01564 -0.00064
Tl15 0.01175 0.01136 -0.00035
Tl16 0.00113 -0.02106 0.00088

strain zz +1%
b1 5×3×2 0.13808096 228.84456770 228.98264866
b2 5×3×2 0.05465803 228.93269393 228.98735196
b3 5×3×2 -0.04190744 226.04602660 226.00411915
stress 0.2065 0.2392 0.5335 -0.0018 -0.0039 0.0097
Cl1 -0.02225 -0.02280 0.07241
Cl2 -0.03063 0.00804 -0.05493
Cl3 0.02941 -0.00436 -0.05984
Cl4 0.03260 0.02245 -0.05288
Sc1 -0.00799 -0.00552 0.00698
Sc2 0.01381 0.00085 -0.00596
Fe1 0.00586 0.00169 0.00212
Fe2 -0.01289 -0.00028 -0.00267
Br1 0.03123 0.00268 -0.04138
Br2 0.02010 0.01989 -0.06053
Br3 -0.01379 -0.01380 -0.05599
Br4 -0.03214 0.00043 -0.03886
Br5 0.00932 -0.02611 -0.04394
Br6 -0.00917 -0.02609 -0.05118
Br7 -0.01016 -0.02068 0.05384
Br8 0.00972 -0.02638 0.04535
Br9 -0.01075 0.02412 -0.04240
Br10 0.01197 0.01972 -0.05351
Br11 0.00921 0.02429 0.05106
Br12 -0.00923 0.03130 0.04383
Br13 -0.02128 0.00104 0.05626
Br14 -0.03083 0.00061 0.03861
Br15 -0.02368 -0.01673 -0.04453
Br16 0.02619 -0.00593 0.05198
Br17 0.01240 0.01471 0.05784
Br18 0.02508 0.01725 0.04809
Br19 0.02747 0.00007 0.03317
Br20 -0.03118 -0.01960 0.04815
Br21 -0.00263 0.00804 0.00184
Br22 0.00130 -0.00529 0.00110
Br23 0.00247 -0.00901 0.00206
Br24 -0.00048 0.00740 -0.00222
Tl1 0.01206 -0.00604 0.00917
Tl2 0.00024 0.00444 0.00865
Tl3 -0.00272 0.00209 -0.01181
Tl4 0.01065 -0.00539 -0.00355
Tl5 -0.01097 0.00561 0.00019
Tl6 0.00384 -0.00287 0.00551
Tl7 0.00084 -0.00428 -0.01141
Tl8 -0.01283 0.00456 -0.00960
Tl9 0.01184 -0.00326 -0.00111
Tl10 -0.01395 0.00865 0.00017
Tl11 -0.00779 0.00302 0.00300
Tl12 0.01410 -0.00835 0.00054
Tl13 0.01026 -0.00228 0.00207
Tl14 -0.00492 -0.00207 0.00153
Tl15 -0.01076 0.00406 0.00361
Tl16 0.00103 0.00010 -0.00084

strain zz -1%
b1 5×3×2 0.13778289 228.84456770 228.98235059
b2 5×3×2 0.05484393 228.93269393 228.98753786
b3 5×3×2 -0.04162108 226.04602660 226.00440552
stress -0.2201 -0.2567 -0.5678 0.0022 0.0048 -0.0092
Cl1 0.02269 0.02465 -0.07360
Cl2 0.03213 -0.00898 0.05552
Cl3 -0.02914 0.00530 0.06241
Cl4 -0.03466 -0.02472 0.05668
Sc1 0.00685 0.00436 -0.00828
Sc2 -0.01406 -0.00021 0.00009
Fe1 -0.00605 -0.00251 -0.00431
Fe2 0.01273 -0.00041 0.00273
Br1 -0.03236 -0.00307 0.04235
Br2 -0.02047 -0.02081 0.06076
Br3 0.01297 0.01390 0.05966
Br4 0.03350 0.00032 0.03783
Br5 -0.00997 0.02831 0.04442
Br6 0.01101 0.02771 0.05542
Br7 0.01086 0.02099 -0.05749
Br8 -0.01092 0.02941 -0.04702
Br9 0.01120 -0.02619 0.04416
Br10 -0.01243 -0.02126 0.05737
Br11 -0.00966 -0.02497 -0.05270
Br12 0.00982 -0.03110 -0.04356
Br13 0.02155 -0.00179 -0.05909
Br14 0.03205 -0.00021 -0.03829
Br15 0.02390 0.01794 0.04734
Br16 -0.02612 0.00610 -0.05151
Br17 -0.01167 -0.01489 -0.06046
Br18 -0.02618 -0.01774 -0.05132
Br19 -0.02998 -0.00265 -0.03108
Br20 0.03327 0.02154 -0.04949
Br21 0.00193 -0.01278 -0.00079
Br22 -0.00177 0.00612 -0.00109
Br23 -0.00162 0.01137 -0.00412
Br24 0.00097 -0.00839 0.00103
Tl1 -0.01232 0.00698 -0.01076
Tl2 -0.00066 -0.00586 -0.00960
Tl3 0.00297 -0.00181 0.01416
Tl4 -0.01102 0.00600 0.00575
Tl5 0.01122 -0.00748 -0.00278
Tl6 -0.00387 0.00584 -0.00952
Tl7 -0.00056 0.00540 0.01396
Tl8 0.01437 -0.00529 0.01229
Tl9 -0.01214 0.00216 0.00278
Tl10 0.01295 -0.00844 0.00148
Tl11 0.00837 -0.00276 -0.00244
Tl12 -0.01336 0.00736 -0.00196
Tl13 -0.01020 0.00280 -0.00243
Tl14 0.00526 0.00112 0.00025
Tl15 0.01038 -0.00309 -0.00616
Tl16 -0.00175 0.00170 0.00142

strain yz +2%
b1 5×3×2 0.13783388 228.84456770 228.98240158
b2 5×3×2 0.05409821 228.93269393 228.98679214
b3 5×3×2 -0.04156889 226.04602660 226.00445770
stress -0.0227 -0.0024 -0.0228 0.3418 0.0090 -0.0101
Cl1 0.04109 0.05890 -0.04910
Cl2 0.02653 -0.02826 0.01663
Cl3 0.02109 -0.02602 -0.00895
Cl4 -0.03741 -0.06081 0.05386
Sc1 0.00579 0.01664 -0.00346
Sc2 -0.01440 -0.01102 -0.00402
Fe1 0.00872 0.01493 0.00685
Fe2 -0.01193 -0.01152 -0.00374
Br1 0.01496 -0.04163 0.00447
Br2 -0.03638 -0.04980 0.04128
Br3 -0.02234 -0.04181 -0.02067
Br4 0.02530 -0.03860 0.00052
Br5 -0.00595 -0.06199 -0.04592
Br6 0.01700 -0.05397 -0.05372
Br7 -0.00387 0.03498 -0.04909
Br8 0.00663 0.04562 -0.04416
Br9 -0.00659 -0.04520 0.03922
Br10 0.00869 -0.04104 0.04806
Br11 -0.01243 0.04587 0.05213
Br12 0.00694 0.06541 0.05219
Br13 -0.02287 0.02634 0.00446
Br14 -0.01333 0.04040 -0.00094
Br15 -0.02307 -0.03725 -0.03547
Br16 -0.02646 0.02388 -0.01476
Br17 0.02139 0.04394 0.02192
Br18 0.02040 0.03694 0.03087
Br19 -0.02429 0.03498 0.00382
Br20 0.03624 0.05940 -0.04567
Br21 0.00358 -0.00456 0.01834
Br22 -0.00072 0.00404 0.00098
Br23 0.00130 -0.00174 -0.01763
Br24 -0.00026 -0.00019 -0.00198
Tl1 0.00437 0.00224 -0.00434
Tl2 -0.00164 -0.01472 0.01155
Tl3 0.00364 0.01395 0.00512
Tl4 -0.00657 -0.00921 -0.00412
Tl5 0.00741 0.01066 0.00610
Tl6 -0.00730 -0.01380 -0.00577
Tl7 0.00045 0.01507 -0.01099
Tl8 -0.00458 -0.00928 0.00102
Tl9 0.00100 -0.00015 0.00213
Tl10 0.00274 -0.00043 0.00944
Tl11 -0.00070 0.00437 0.00202
Tl12 0.00243 0.00106 -0.00580
Tl13 -0.00758 0.00579 -0.01334
Tl14 -0.00001 0.00011 0.01091
Tl15 0.00712 -0.00248 0.01524
Tl16 -0.00410 -0.00005 -0.01546

strain yz -2%
b1 5×3×2 0.13801352 228.84456770 228.98258122
b2 5×3×2 0.05542061 228.93269393 228.98811454
b3 5×3×2 -0.04189835 226.04602660 226.00412824
stress 0.0076 -0.0284 -0.0149 -0.3434 -0.0069 0.0111
Cl1 -0.03825 -0.05547 0.04391
Cl2 -0.02460 0.02730 -0.01473
Cl3 -0.02190 0.02681 0.01290
Cl4 0.03273 0.05516 -0.04719
Sc1 -0.00876 -0.02110 0.00369
Sc2 0.01584 0.01433 -0.00339
Fe1 -0.00723 -0.01335 -0.00727
Fe2 0.01038 0.00885 0.00214
Br1 -0.01542 0.04182 -0.00235
Br2 0.03363 0.04812 -0.03804
Br3 0.02295 0.04254 0.02630
Br4 -0.02496 0.03940 -0.00063
Br5 0.00554 0.07086 0.05134
Br6 -0.01552 0.06113 0.06227
Br7 0.00474 -0.03133 0.04258
Br8 -0.00732 -0.03863 0.03952
Br9 0.00647 0.03910 -0.03452
Br10 -0.00915 0.03587 -0.04115
Br11 0.01226 -0.05161 -0.05780
Br12 -0.00648 -0.07163 -0.05706
Br13 0.02381 -0.02673 -0.00801
Br14 0.01408 -0.04070 -0.00039
Br15 0.02448 0.04176 0.03972
Br16 0.02640 -0.02408 0.01461
Br17 -0.02186 -0.04513 -0.02694
Br18 -0.02268 -0.04040 -0.03510
Br19 0.02274 -0.03735 -0.00260
Br20 -0.03196 -0.05480 0.04138
Br21 -0.00402 0.00344 -0.01721
Br22 0.00017 -0.00553 -0.00063
Br23 -0.00045 0.00018 0.01614
Br24 0.00088 0.00210 0.00103
Tl1 -0.00515 -0.00471 0.00710
Tl2 0.00153 0.01505 -0.00952
Tl3 -0.00321 -0.01139 -0.00658
Tl4 0.00560 0.00617 0.00226
Tl5 -0.00666 -0.00896 -0.00475
Tl6 0.00690 0.01477 0.00470
Tl7 -0.00039 -0.01624 0.01028
Tl8 0.00641 0.01261 -0.00242
Tl9 -0.00140 0.00344 -0.00053
Tl10 -0.00558 -0.00050 -0.00776
Tl11 0.00113 -0.00834 -0.00207
Tl12 0.00002 -0.00079 0.00430
Tl13 0.00404 -0.00383 0.01291
Tl14 0.00144 -0.00256 -0.00943
Tl15 -0.00385 0.00124 -0.01741
Tl16 0.00262 0.00312 0.01640

strain xz +2%
b1 5×3×2 0.13841333 228.84456770 228.98298103
b2 5×3×2 0.05464045 228.93269393 228.98733438
b3 5×3×2 -0.04162060 226.04602660 226.00440599
stress -0.0030 -0.0138 -0.0247 0.0089 0.3207 -0.0147
Cl1 0.06438 0.03839 -0.04720
Cl2 -0.07925 0.02908 -0.05863
Cl3 -0.06777 0.02637 0.05553
Cl4 -0.04919 -0.03891 0.06021
Sc1 0.00511 -0.00109 -0.01182
Sc2 0.02100 -0.01094 0.01928
Fe1 0.00586 -0.00441 0.00842
Fe2 0.01665 -0.00466 -0.02214
Br1 -0.05055 0.01360 0.05875
Br2 -0.05971 -0.03298 0.03913
Br3 -0.04525 -0.01973 -0.01812
Br4 -0.05995 0.02235 -0.06365
Br5 -0.02755 0.00006 0.01314
Br6 -0.01551 0.01064 -0.01050
Br7 0.02596 0.00265 -0.01674
Br8 0.03723 0.00092 0.01438
Br9 -0.03568 -0.00031 -0.01691
Br10 -0.02395 0.00090 0.01849
Br11 0.01926 -0.00693 0.01118
Br12 0.02776 0.00379 -0.01121
Br13 0.05129 -0.02746 -0.03904
Br14 0.04206 -0.00991 -0.05438
Br15 -0.03349 -0.02595 -0.03541
Br16 0.06661 -0.02877 0.04749
Br17 0.04111 0.01872 0.01840
Br18 0.02965 0.02504 0.03856
Br19 0.05468 -0.02123 0.05810
Br20 0.04359 0.03676 -0.05831
Br21 0.00050 0.00322 0.02314
Br22 0.00026 0.00162 0.00251
Br23 -0.00279 -0.00173 -0.02712
Br24 0.00011 -0.00082 -0.00167
Tl1 -0.01290 0.00181 0.00907
Tl2 -0.01654 -0.00586 0.01437
Tl3 0.01865 0.00719 0.00495
Tl4 0.01384 -0.00254 0.00373
Tl5 -0.01214 0.00389 -0.00664
Tl6 -0.01823 -0.00853 -0.00639
Tl7 0.01657 0.00616 -0.00852
Tl8 0.01278 -0.00230 -0.01057
Tl9 -0.00212 0.00056 0.03397
Tl10 0.00400 0.00210 -0.00525
Tl11 -0.00114 -0.00279 -0.02570
Tl12 -0.00294 0.00230 0.00684
Tl13 -0.00696 -0.00339 0.01956
Tl14 0.00188 0.00064 0.00070
Tl15 0.00598 0.00644 -0.02059
Tl16 -0.00314 -0.00397 -0.00337

strain xz -2%
b1 5×3×2 0.13748457 228.84456770 228.98205227
b2 5×3×2 0.05485630 228.93269393 228.98755023
b3 5×3×2 -0.04185847 226.04602660 226.00416812
stress -0.0225 0.0004 -0.0072 -0.0070 -0.3204 0.0163
Cl1 -0.06103 -0.03532 0.04351
Cl2 0.08903 -0.03261 0.06464
Cl3 0.06182 -0.02355 -0.04827
Cl4 0.04427 0.03429 -0.05330
Sc1 -0.00298 0.00321 0.01211
Sc2 -0.02550 0.00986 -0.02826
Fe1 -0.00830 0.00159 -0.00963
Fe2 -0.01361 0.00473 0.02000
Br1 0.04546 -0.01201 -0.05399
Br2 0.05637 0.03165 -0.03755
Br3 0.04730 0.01964 0.02285
Br4 0.06723 -0.02489 0.06787
Br5 0.02887 -0.00015 -0.01301
Br6 0.01916 -0.00819 0.01347
Br7 -0.02416 -0.00110 0.01338
Br8 -0.03658 0.00052 -0.01645
Br9 0.03424 -0.00031 0.01931
Br10 0.02214 -0.00385 -0.01543
Br11 -0.02146 0.00553 -0.01205
Br12 -0.02913 -0.00129 0.01173
Br13 -0.04646 0.02534 0.03276
Br14 -0.03706 0.00882 0.05121
Br15 0.03649 0.02813 0.04085
Br16 -0.07337 0.03117 -0.05159
Br17 -0.04277 -0.01882 -0.02128
Br18 -0.03316 -0.02610 -0.04360
Br19 -0.06215 0.02122 -0.06036
Br20 -0.03894 -0.03349 0.05394
Br21 -0.00097 -0.00468 -0.02171
Br22 0.00038 -0.00254 -0.00211
Br23 0.00332 0.00074 0.02574
Br24 -0.00059 0.00170 0.00016
Tl1 0.01376 -0.00212 -0.00615
Tl2 0.01716 0.00658 -0.01208
Tl3 -0.01795 -0.00445 -0.00668
Tl4 -0.01337 0.00218 -0.00640
Tl5 0.01133 -0.00477 0.00843
Tl6 0.01739 0.00906 0.00573
Tl7 -0.01696 -0.00731 0.00739
Tl8 -0.01229 0.00274 0.00886
Tl9 0.00041 -0.00271 -0.03210
Tl10 -0.00168 -0.00390 0.00685
Tl11 0.00258 0.00378 0.02617
Tl12 -0.00034 -0.00118 -0.00833
Tl13 0.00688 0.00529 -0.01933
Tl14 -0.00208 0.00044 0.00086
Tl15 -0.00590 -0.00692 0.01756
Tl16 0.00321 0.00406 0.00431

strain xy +2%
b1 5×3×2 0.13889405 228.84456770 228.98346175
b2 5×3×2 0.05463829 228.93269393 228.98733222
b3 5×3×2 -0.04182315 226.04602660 226.00420345
stress -0.0030 0.0221 0.0113 -0.0102 -0.0149 0.2883
Cl1 -0.02820 -0.05611 0.03568
Cl2 0.02645 -0.04545 0.03207
Cl3 -0.01428 0.05445 0.02459
Cl4 0.05719 0.04400 -0.03522
Sc1 -0.02077 0.01153 -0.00203
Sc2 0.00410 -0.00368 -0.01612
Fe1 0.01490 -0.00561 0.00052
Fe2 -0.00165 -0.00182 -0.00820
Br1 -0.02632 0.02170 0.01387
Br2 0.02368 0.05740 -0.02928
Br3 -0.01359 -0.05217 -0.01595
Br4 0.03175 -0.02242 0.02224
Br5 -0.03536 0.01424 -0.00151
Br6 -0.03999 0.01910 0.00791
Br7 -0.04334 0.01961 0.00073
Br8 -0.04381 0.00898 0.00618
Br9 0.04355 -0.01079 -0.00677
Br10 0.04874 -0.01635 0.00361
Br11 0.03978 -0.01738 -0.00116
Br12 0.03378 -0.01315 0.00450
Br13 0.00508 -0.04767 -0.02612
Br14 0.02158 -0.02461 -0.01187
Br15 -0.04794 -0.03225 -0.02699
Br16 -0.01308 0.03862 -0.03022
Br17 0.01292 0.04981 0.01441
Br18 0.04812 0.03362 0.02435
Br19 -0.02719 0.01883 -0.02134
Br20 -0.05688 -0.03993 0.03699
Br21 0.00145 -0.02501 0.00247
Br22 -0.01155 -0.01609 0.00105
Br23 0.00585 0.02319 0.00055
Br24 0.01079 0.01941 -0.00275
Tl1 -0.01254 -0.01192 0.01270
Tl2 -0.00984 -0.01191 -0.00005
Tl3 -0.00460 -0.00615 0.00262
Tl4 -0.01363 -0.01555 -0.01353
Tl5 0.01329 0.01798 0.01233
Tl6 0.00295 0.00930 -0.00427
Tl7 0.00967 0.00302 0.00135
Tl8 0.01619 0.01711 -0.01330
Tl9 0.01206 -0.00198 0.00036
Tl10 -0.00197 -0.01027 0.00481
Tl11 -0.01425 0.00056 -0.00099
Tl12 0.00011 0.00878 0.00329
Tl13 -0.00537 0.00246 -0.00638
Tl14 -0.02104 -0.00213 0.00019
Tl15 0.00471 -0.00365 0.00568
Tl16 0.01848 0.00035 -0.00099

strain xy -2%
b1 5×3×2 0.13700100 228.84456770 228.98156870
b2 5×3×2 0.05485567 228.93269393 228.98754959
b3 5×3×2 -0.04171742 226.04602660 226.00430918
stress -0.0106 -0.0444 -0.0267 0.0110 0.0160 -0.2870
Cl1 0.03084 0.05679 -0.03865
Cl2 -0.02329 0.04276 -0.03300
Cl3 0.01259 -0.05090 -0.02394
Cl4 -0.06061 -0.04849 0.03986
Sc1 0.01746 -0.01095 -0.00033
Sc2 -0.00245 0.00257 0.01052
Fe1 -0.01312 0.00343 -0.00357
Fe2 -0.00072 0.00225 0.00837
Br1 0.02498 -0.01838 -0.01041
Br2 -0.02644 -0.05600 0.03056
Br3 0.01501 0.05036 0.01986
Br4 -0.02947 0.01977 -0.02002
Br5 0.03439 -0.01272 0.00201
Br6 0.04032 -0.01629 -0.00636
Br7 0.04176 -0.01701 -0.00201
Br8 0.04210 -0.00639 -0.00784
Br9 -0.04244 0.00883 0.00867
Br10 -0.04727 0.01245 -0.00251
Br11 -0.03845 0.01514 0.00186
Br12 -0.03277 0.01471 -0.00442
Br13 -0.00305 0.04418 0.02596
Br14 -0.01996 0.02170 0.00937
Br15 0.04973 0.03534 0.02920
Br16 0.01200 -0.03649 0.03288
Br17 -0.01417 -0.04836 -0.01676
Br18 -0.05019 -0.03515 -0.02644
Br19 0.02405 -0.01843 0.02014
Br20 0.05946 0.04328 -0.03888
Br21 -0.00065 0.02122 -0.00108
Br22 0.01320 0.01781 -0.00064
Br23 -0.00696 -0.02194 -0.00202
Br24 -0.01227 -0.02124 0.00159
Tl1 0.01411 0.01348 -0.01086
Tl2 0.01091 0.01093 0.00285
Tl3 0.00564 0.00620 -0.00434
Tl4 0.01473 0.01738 0.01254
Tl5 -0.01479 -0.02101 -0.01224
Tl6 -0.00408 -0.00602 0.00397
Tl7 -0.00995 -0.00249 -0.00277
Tl8 -0.01671 -0.01877 0.01238
Tl9 -0.01046 0.00190 0.00112
Tl10 0.00375 0.01257 -0.00343
Tl11 0.01341 -0.00121 0.00164
Tl12 -0.00244 -0.01167 -0.00474
Tl13 0.00435 -0.00342 0.00649
Tl14 0.02058 0.00163 0.00168
Tl15 -0.00398 0.00563 -0.00792
Tl16 -0.01866 0.00101 0.00167
```

A change of one cycle is a polarisation of one electron's charge times that vector over the volume. For the strain yz the phases change by -0.00018, -0.00132, 0.00033 over 4%. Multiplying by the unstrained vectors, dividing by 1499.95 Å³ and by the strain, and taking 1 e/Å² as 16.022 C/m² gives 0.000, -0.005, 0.001 C/m² along x, y and z. Here and below a 3×6 matrix has the polarisation along x, y and z as rows and the strains xx, yy, zz, yz, xz and xy as columns. With the atoms held, and averaged over the symmetry, the piezoelectric tensor e in C/m² is:

```
-0.001   0.001   0.001   0.000   0.002   0.004
 0.003   0.001  -0.001  -0.005  -0.001  -0.001
 0.001  -0.002  -0.002   0.001   0.001   0.000
```

Real atoms don't stay put. The strain's forces on them, Λ, shift them by Φ⁻¹Λ, where Φ is the force constants, and the Born charges turn those shifts into a polarisation. The shifts, in Å for a strain of 1, are the following for one atom of each site, along x, y and z:

| Site | xx | yy | zz | yz | xz | xy |
| --- | --- | --- | --- | --- | --- | --- |
| Cl1 | -1.70 1.31 0.21 | -1.57 1.19 0.00 | -0.19 0.95 1.50 | 0.08 1.36 0.45 | 0.90 0.37 -0.33 | 0.88 -1.45 0.28 |
| Cl2 | -2.48 0.43 0.11 | 0.60 0.06 -1.31 | -1.34 0.89 -1.34 | 0.52 -1.54 0.03 | -0.37 0.85 -0.41 | 0.74 -0.74 0.92 |
| Cl3 | 2.85 0.01 0.14 | -0.58 0.11 -1.03 | 1.71 -0.33 -1.56 | 0.42 -0.99 0.02 | -0.50 0.81 0.53 | -0.80 0.51 0.81 |
| Cl4 | 0.05 -0.08 -1.09 | 0.76 1.52 0.54 | -0.99 0.58 -1.83 | 0.27 -1.00 1.00 | -0.17 -0.18 0.88 | 1.30 0.61 0.20 |
| Sc1 | -0.28 -0.35 0.38 | -0.35 -0.54 -0.06 | 0.33 0.09 1.07 | 0.04 0.26 -0.36 | 0.20 -0.22 -0.39 | -0.85 0.07 -0.16 |
| Sc2 | -0.51 0.33 -0.24 | 0.03 0.42 0.02 | -1.06 0.54 -0.97 | 0.22 -0.27 0.43 | 0.16 0.22 0.18 | 0.87 -0.24 0.26 |
| Fe1 | 0.00 0.20 0.25 | 0.59 0.46 -0.13 | -0.42 -0.11 0.96 | -0.17 0.20 0.22 | -0.28 -0.30 0.34 | 0.90 -0.01 -0.16 |
| Fe2 | 0.78 -0.17 -0.35 | -0.24 -0.36 0.08 | 1.31 -0.43 -0.93 | 0.07 -0.22 -0.30 | -0.01 0.11 -0.12 | -0.92 0.08 0.17 |
| Br1 | 1.02 -0.38 0.40 | -0.82 -2.03 -1.23 | -0.12 0.47 -0.21 | -0.03 -0.65 0.28 | -0.98 0.44 0.81 | 0.72 0.37 0.46 |
| Br2 | 0.35 -1.01 -0.26 | 1.11 -1.67 -0.30 | 0.12 -0.46 -0.95 | 0.11 -1.11 -0.25 | -0.68 -0.20 0.24 | -0.72 1.14 -0.26 |
| Br3 | -0.78 1.01 -0.35 | -0.73 1.23 -0.05 | -0.05 0.16 -0.84 | -0.17 -1.06 0.12 | -0.98 -0.36 -0.29 | 0.83 -1.11 -0.28 |
| Br4 | -1.09 0.36 0.16 | 1.12 2.24 -0.85 | 0.08 -0.27 0.01 | 0.26 -0.49 -0.47 | -0.62 0.54 -0.64 | -0.61 -0.17 0.40 |
| Br5 | -1.41 -0.56 0.24 | -1.48 -2.25 -0.22 | 0.72 -0.01 -0.16 | -0.58 -0.98 -0.75 | -1.22 -0.05 -0.51 | -1.67 0.43 -0.75 |
| Br6 | -1.23 -0.12 0.01 | 1.03 -0.71 -0.23 | -2.99 0.32 -1.95 | 1.16 -0.98 0.01 | -0.90 0.31 -0.02 | -0.61 0.49 -0.37 |
| Br7 | -0.79 -0.25 0.28 | 0.97 -0.95 -0.06 | -0.73 -0.27 1.54 | -0.73 0.73 -0.29 | 0.98 -0.39 -0.12 | -0.58 0.62 0.42 |
| Br8 | -0.32 -0.58 -0.27 | -0.60 -2.12 -0.05 | 1.65 -0.57 0.60 | 0.38 0.91 -0.91 | 1.35 0.02 -0.11 | -1.92 0.44 0.71 |
| Br9 | 1.27 0.50 0.06 | 1.39 2.18 -0.15 | -0.96 0.02 -0.12 | -0.58 -0.95 0.61 | -1.70 -0.18 0.37 | 1.82 -0.38 -0.78 |
| Br10 | 1.37 0.27 -0.31 | -1.08 1.10 0.00 | 2.49 -0.55 -2.10 | 0.86 -0.82 0.29 | -0.86 0.35 0.17 | 0.81 -0.52 -0.38 |
| Br11 | 0.33 0.12 0.22 | -0.80 0.78 0.20 | 1.00 0.29 1.60 | -0.69 0.74 0.33 | 1.53 -0.27 0.06 | 0.85 -0.59 0.48 |
| Br12 | 0.92 0.66 -0.31 | 0.49 2.14 0.03 | -1.22 0.73 0.14 | 0.75 1.15 0.62 | 1.39 0.14 0.24 | 1.42 -0.54 0.73 |
| Br13 | -2.08 0.06 -0.50 | 1.09 0.20 1.09 | -0.65 -0.98 1.97 | -0.45 1.25 -0.11 | 0.34 -1.04 -0.06 | 0.69 -0.47 -0.85 |
| Br14 | -0.24 0.08 -0.50 | 1.05 1.62 1.14 | 0.49 -0.79 -0.68 | -0.18 0.63 -0.51 | 0.51 -0.40 -0.95 | -0.81 -0.31 -0.54 |
| Br15 | 0.52 0.05 -1.25 | -0.83 -1.24 0.50 | 1.52 -0.73 -1.53 | 0.08 -0.84 -0.96 | -0.35 -0.29 -0.81 | -1.39 -0.71 0.04 |
| Br16 | 1.98 0.12 -0.46 | -0.85 -0.02 1.05 | 0.46 0.32 1.84 | -0.18 1.37 -0.12 | 0.78 -0.99 0.08 | -0.66 0.34 -0.91 |
| Br17 | 1.55 -0.95 0.14 | 0.97 -0.94 0.09 | 0.38 -0.46 0.93 | -0.12 0.98 0.02 | 0.57 0.25 0.53 | -0.92 1.16 0.30 |
| Br18 | -0.12 0.08 1.38 | 1.24 1.25 -0.58 | -0.58 -0.08 1.98 | -0.05 0.85 0.68 | 0.17 0.16 0.89 | 1.34 0.83 -0.08 |
| Br19 | 0.20 -0.35 0.22 | -1.48 -1.70 1.07 | -0.28 0.75 -0.96 | -0.13 0.51 0.81 | 0.87 -0.38 0.83 | 0.70 0.28 -0.41 |
| Br20 | 0.27 -0.26 1.63 | -0.96 -1.28 -0.25 | 0.01 0.17 1.76 | 0.21 0.94 -0.89 | 0.72 0.15 -1.04 | -1.47 -0.62 -0.08 |
| Br21 | -3.71 0.48 -0.17 | -3.16 -0.09 -0.10 | -0.73 0.41 -0.29 | -0.13 -0.22 0.05 | 0.20 0.12 0.24 | 1.06 -1.00 0.03 |
| Br22 | 1.61 0.00 0.17 | -2.28 0.61 -0.05 | -1.08 0.61 0.01 | -0.03 0.52 0.29 | -0.07 0.35 0.54 | 0.00 -0.52 -0.03 |
| Br23 | 3.17 -0.59 -0.13 | 2.31 0.02 0.02 | 0.86 -0.44 -0.11 | 0.26 0.06 0.15 | -0.21 -0.04 -0.20 | -0.25 1.24 -0.07 |
| Br24 | -1.38 0.10 -0.08 | 3.26 -0.75 -0.06 | 1.37 -0.46 -0.08 | -0.09 -0.09 -0.43 | 0.23 -0.03 -0.51 | -0.63 0.81 -0.03 |
| Tl1 | 1.18 -0.98 -1.26 | -0.76 1.42 0.03 | 1.14 -0.45 0.95 | -0.25 0.19 -0.31 | -0.78 0.33 -0.12 | -1.57 -0.39 0.20 |
| Tl2 | -0.75 -0.75 -0.38 | -0.66 0.56 -0.25 | 1.05 -0.10 0.76 | -0.16 -0.58 0.49 | -0.84 -0.32 0.27 | -0.49 -0.40 0.19 |
| Tl3 | 1.07 -0.45 0.54 | 0.56 1.35 0.61 | -0.40 -0.68 -1.23 | 0.00 0.60 0.31 | 0.53 0.26 0.18 | -0.46 -0.25 -0.27 |
| Tl4 | 2.12 -1.18 0.85 | -0.60 1.23 -0.09 | 1.93 -1.20 -0.79 | 0.37 -0.14 -0.33 | 1.04 -0.46 -0.15 | -1.78 -0.49 -0.12 |
| Tl5 | -1.37 1.09 -1.08 | 1.25 -1.62 -0.12 | -0.99 0.38 1.04 | -0.55 0.18 0.10 | -1.14 0.30 0.29 | 1.67 0.62 0.20 |
| Tl6 | 0.48 0.65 -0.49 | 0.22 -1.39 -0.49 | -0.10 0.32 0.76 | -0.66 -0.79 -0.29 | -1.44 -0.75 -0.37 | 0.11 0.23 0.08 |
| Tl7 | -1.26 0.40 0.53 | -1.05 -1.07 0.48 | 0.16 0.33 -1.23 | 0.15 0.42 -0.23 | 0.81 0.20 -0.12 | 0.43 0.10 -0.11 |
| Tl8 | -1.72 0.76 1.19 | 0.57 -1.45 -0.21 | -1.96 1.23 -0.88 | 0.53 -0.23 0.22 | 1.04 -0.31 -0.10 | 1.51 0.55 -0.33 |
| Tl9 | -0.10 0.90 0.17 | 0.77 0.32 -0.23 | 1.99 -1.08 -0.21 | 0.29 -0.12 -0.50 | -0.17 0.04 1.43 | -0.40 0.31 -0.05 |
| Tl10 | -2.79 -0.17 -0.19 | 0.17 0.83 -0.08 | -2.34 2.22 -0.61 | 0.33 -0.29 1.03 | -0.02 0.15 -0.72 | 0.81 -0.98 0.27 |
| Tl11 | 0.18 -0.80 0.05 | -0.61 -0.61 0.95 | -2.16 1.17 0.49 | -0.85 0.62 0.81 | -0.24 0.38 -1.23 | 0.65 -0.15 -0.11 |
| Tl12 | 3.26 0.26 -0.01 | -0.04 -0.59 0.22 | 2.21 -1.95 -0.01 | 0.36 0.25 -0.81 | 0.14 0.08 0.75 | -0.90 0.74 0.04 |
| Tl13 | 0.82 -0.85 -0.03 | 0.93 1.01 0.23 | 0.73 -0.86 0.74 | -0.24 -0.08 -0.77 | -0.30 -0.16 0.97 | -0.06 0.48 -0.15 |
| Tl14 | 1.67 -0.98 0.01 | 0.29 -1.46 0.08 | -0.21 -0.40 0.20 | 0.07 -0.03 0.07 | -0.17 -0.01 -0.81 | -2.30 0.64 -0.04 |
| Tl15 | -1.14 0.75 0.60 | -0.88 -0.63 -0.01 | -1.16 0.69 1.29 | 0.36 -0.01 0.73 | 1.09 0.43 -1.29 | 0.11 -0.48 0.16 |
| Tl16 | -1.76 0.82 -0.24 | -0.35 1.61 -0.22 | -0.99 0.00 -0.61 | -1.14 -0.26 -0.58 | -0.54 -0.03 0.62 | 2.52 -0.56 -0.01 |

They add this to e, in C/m²:

```
-0.005  -0.005  -0.026  -0.039  -0.027  -0.003
-0.013  -0.023  -0.006  -0.008  -0.008  -0.007
-0.007   0.028   0.018  -0.004  -0.009   0.002
```

So the whole tensor is:

```
-0.005  -0.004  -0.025  -0.040  -0.025   0.001
-0.011  -0.023  -0.007  -0.012  -0.008  -0.008
-0.006   0.026   0.016  -0.003  -0.008   0.001
```

Its largest entry has a size of 0.04 ± 0.01 C/m². None of the tests changes it in these digits.

The same shifts lower the elastic constants by ΛᵀΦ⁻¹Λ/V, from a mean of 51.4 GPa for C₁₁, C₂₂ and C₃₃ with the atoms held to 31.6. At zero field, in GPa, they are:

```
26.3  12.9  13.1  -0.1   0.2   0.6
12.9  33.4  18.7   0.2   0.5   2.8
13.1  18.7  35.1   0.4   0.3   0.6
-0.1   0.2   0.4   9.1  -0.4  -0.1
 0.2   0.5   0.3  -0.4   6.7   0.0
 0.6   2.8   0.6  -0.1   0.0   5.6
```

The response to a stress is d = e C⁻¹, in pC/N:

```
 0.03   0.46  -0.89  -4.53  -3.95  -0.10
-0.19  -0.61   0.23  -1.44  -1.30  -1.05
-0.80   0.99   0.23  -0.41  -1.33  -0.22
```

Over all directions, the largest longitudinal coefficient, the charge on two faces for a force across them, is 3.1 ± 0.1 pC/N, along (-0.69, -0.39, -0.62). Worked out again, it changes by 0.01 with every frequency raised by 0.04%, as the tests moved the first frozen mode, with its noise added in quadrature; by 0.01 with the field's response from the other k-mesh. In quadrature those give 0.01. The strained cells' mesh, cutoff and step weren't tested, and aren't in these error bars. In Kelvin's form, which doubles the shear constants, the lowest eigenvalue of the elastic constants is 10.0 GPa.

The log of the vibrations tells of the spins and the U.

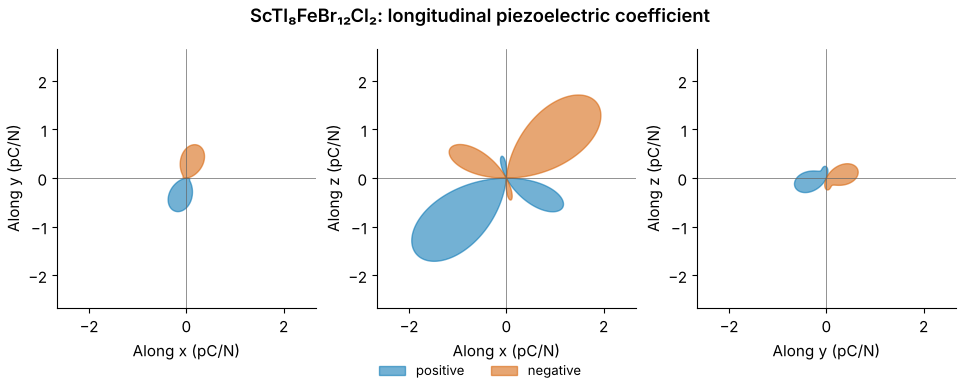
The longitudinal piezoelectric coefficient of ordering F1-833 (P1) in the three Cartesian planes. The distance from the centre is its size along that direction, and the colour its sign. A plane that looks empty has almost none.

#### Polarisation

The point group 1 is polar. A polarisation has a meaning only against a non-polar reference, and the nearest centrosymmetric arrangement that was found in this cell needs an atom to move by 2.31 Å, so none is given.

#### Second harmonics

The second-harmonic coefficients weren't calculated, since third-order perturbation theory was used only without spin.

### Ordering F1-1 (P2_1)

#### Strained cells

The point group 2 has no inversion centre, so a strain can polarise the crystal. The relaxed cell was strained in each of the six ways, in both senses, with the atoms held at their fractional places. Each cell gave its polarisation as a Berry phase, its stress and its forces, in r²SCAN+rVV10 with a Hubbard U of 4.16 eV on Fe in our DFT code, on a mesh of 5×3×2 k-points. Shears are engineering strains, and a positive stress is a tension. The phases are along the cell's three vectors, in cycles, and only their changes mean anything. For each cell our DFT code printed the axis, the mesh, and the electronic, ionic and total phases, and returned the stress in GPa, as xx, yy, zz, yz, xz and xy, and the forces in eV/Å:

```
strain xx +1%
b1 5×3×2 -0.00000008 229.00000008 229.00000000
b2 5×3×2 -0.00000009 229.00000010 229.00000000
b3 5×3×2 -0.46631451 234.44746674 233.98115223
stress 0.4475 0.2050 0.1950 0.0000 -0.0037 0.0000
Cl1 -0.08616 -0.03654 -0.02574
Cl2 -0.05429 -0.02987 0.01484
Cl3 0.05429 -0.02987 -0.01484
Cl4 0.08616 -0.03654 0.02574
Sc1 -0.00276 0.01607 0.01554
Sc2 0.00276 0.01607 -0.01554
Fe1 0.00331 0.00092 -0.00093
Fe2 -0.00331 0.00092 0.00093
Br1 0.00872 -0.01600 -0.01918
Br2 -0.00376 -0.01595 -0.02881
Br3 0.00404 0.01076 -0.02160
Br4 0.01004 0.01912 -0.02110
Br5 -0.00872 -0.01600 0.01918
Br6 0.00376 -0.01595 0.02881
Br7 -0.00404 0.01076 0.02160
Br8 -0.01004 0.01912 0.02110
Br9 0.06826 0.02608 0.00121
Br10 0.06747 0.02256 0.01449
Br11 0.04184 -0.02396 -0.03107
Br12 -0.06826 0.02608 -0.00121
Br13 0.04634 0.02367 -0.01011
Br14 0.07043 -0.02062 0.00377
Br15 -0.04634 0.02367 0.01011
Br16 -0.03333 0.02438 0.03014
Br17 -0.07043 -0.02062 -0.00377
Br18 -0.06747 0.02256 -0.01449
Br19 0.03333 0.02438 -0.03014
Br20 -0.04184 -0.02396 0.03107
Br21 0.02273 0.00069 -0.00229
Br22 -0.00082 -0.00019 0.00323
Br23 -0.02273 0.00069 0.00229
Br24 0.00082 -0.00019 -0.00323
Tl1 -0.00908 -0.00472 -0.01477
Tl2 0.00463 -0.00860 -0.00207
Tl3 -0.00186 0.00597 0.00079
Tl4 -0.01118 0.00422 -0.01572
Tl5 0.00908 -0.00472 0.01477
Tl6 -0.00463 -0.00860 0.00207
Tl7 0.00186 0.00597 -0.00079
Tl8 0.01118 0.00422 0.01572
Tl9 0.01740 -0.00090 0.01022
Tl10 0.01583 -0.00113 0.00678
Tl11 -0.01740 -0.00090 -0.01022
Tl12 -0.01583 -0.00113 -0.00678
Tl13 -0.00516 0.00042 -0.00340
Tl14 -0.01515 0.00365 -0.01234
Tl15 0.00516 0.00042 0.00340
Tl16 0.01515 0.00365 0.01234

strain xx -1%
b1 5×3×2 -0.00000008 229.00000008 229.00000000
b2 5×3×2 -0.00000010 229.00000010 229.00000000
b3 5×3×2 -0.46561712 234.44746674 233.98184962
stress -0.4830 -0.2198 -0.2085 0.0000 0.0015 0.0000
Cl1 0.09067 0.04170 0.02849
Cl2 0.05486 0.03012 -0.01461
Cl3 -0.05486 0.03012 0.01461
Cl4 -0.09067 0.04170 -0.02849
Sc1 0.00367 -0.01579 -0.01992
Sc2 -0.00367 -0.01579 0.01992
Fe1 -0.00831 -0.00090 0.00667
Fe2 0.00831 -0.00090 -0.00667
Br1 -0.01040 0.01606 0.01658
Br2 0.00435 0.01625 0.03219
Br3 -0.00438 -0.01130 0.02131
Br4 -0.01160 -0.02067 0.02133
Br5 0.01040 0.01606 -0.01658
Br6 -0.00435 0.01625 -0.03219
Br7 0.00438 -0.01130 -0.02131
Br8 0.01160 -0.02067 -0.02133
Br9 -0.07333 -0.02987 -0.00100
Br10 -0.07046 -0.02305 -0.01575
Br11 -0.04253 0.02428 0.02937
Br12 0.07333 -0.02987 0.00100
Br13 -0.04917 -0.02591 0.00996
Br14 -0.07553 0.02258 -0.00392
Br15 0.04917 -0.02591 -0.00996
Br16 0.03408 -0.02515 -0.03039
Br17 0.07553 0.02258 0.00392
Br18 0.07046 -0.02305 0.01575
Br19 -0.03408 -0.02515 0.03039
Br20 0.04253 0.02428 -0.02937
Br21 -0.02470 -0.00033 0.00326
Br22 0.00182 -0.00012 -0.00398
Br23 0.02470 -0.00033 -0.00326
Br24 -0.00182 -0.00012 0.00398
Tl1 0.00999 0.00549 0.01699
Tl2 -0.00418 0.00834 0.00089
Tl3 0.00302 -0.00669 0.00039
Tl4 0.01380 -0.00419 0.01568
Tl5 -0.00999 0.00549 -0.01699
Tl6 0.00418 0.00834 -0.00089
Tl7 -0.00302 -0.00669 -0.00039
Tl8 -0.01380 -0.00419 -0.01568
Tl9 -0.01944 0.00141 -0.00970
Tl10 -0.01720 0.00134 -0.00756
Tl11 0.01944 0.00141 0.00970
Tl12 0.01720 0.00134 0.00756
Tl13 0.00506 -0.00076 0.00344
Tl14 0.01667 -0.00282 0.01210
Tl15 -0.00506 -0.00076 -0.00344
Tl16 -0.01667 -0.00282 -0.01210

strain yy +1%
b1 5×3×2 -0.00000008 229.00000008 229.00000000
b2 5×3×2 -0.00000010 229.00000010 229.00000000
b3 5×3×2 -0.46550059 234.44746678 233.98196619
stress 0.2065 0.5286 0.2379 0.0000 -0.0105 0.0000
Cl1 -0.03660 -0.04500 -0.00225
Cl2 -0.02465 -0.06776 0.02458
Cl3 0.02465 -0.06776 -0.02458
Cl4 0.03660 -0.04500 0.00225
Sc1 -0.00812 0.01715 0.01061
Sc2 0.00812 0.01715 -0.01061
Fe1 0.00452 -0.00580 0.00024
Fe2 -0.00452 -0.00580 -0.00024
Br1 -0.01051 -0.04187 -0.03282
Br2 0.01414 -0.05366 -0.01662
Br3 0.01072 0.05147 -0.02668
Br4 -0.01087 0.04429 -0.02374
Br5 0.01051 -0.04187 0.03282
Br6 -0.01414 -0.05366 0.01662
Br7 -0.01072 0.05147 0.02668
Br8 0.01087 0.04429 0.02374
Br9 0.02206 0.05105 0.00448
Br10 0.03345 0.04115 0.00102
Br11 0.02547 -0.04851 -0.01815
Br12 -0.02206 0.05105 -0.00448
Br13 0.01344 0.06069 -0.01530
Br14 0.01873 -0.05434 0.00400
Br15 -0.01344 0.06069 0.01530
Br16 -0.02732 0.04725 0.01911
Br17 -0.01873 -0.05434 -0.00400
Br18 -0.03346 0.04115 -0.00102
Br19 0.02732 0.04725 -0.01911
Br20 -0.02547 -0.04851 0.01815
Br21 0.00285 -0.00370 0.00893
Br22 -0.00167 -0.00260 -0.00592
Br23 -0.00285 -0.00370 -0.00893
Br24 0.00167 -0.00260 0.00592
Tl1 -0.00979 0.00693 -0.00511
Tl2 0.00366 0.00645 0.00325
Tl3 0.00149 -0.00707 0.00555
Tl4 -0.01062 -0.00065 -0.00649
Tl5 0.00979 0.00693 0.00511
Tl6 -0.00366 0.00645 -0.00325
Tl7 -0.00149 -0.00707 -0.00555
Tl8 0.01062 -0.00065 0.00649
Tl9 -0.00983 -0.00134 -0.00484
Tl10 0.01236 -0.00085 0.00884
Tl11 0.00983 -0.00134 0.00484
Tl12 -0.01236 -0.00085 -0.00884
Tl13 -0.00936 0.00369 -0.00361
Tl14 0.00292 0.00304 0.00198
Tl15 0.00936 0.00369 0.00361
Tl16 -0.00292 0.00304 -0.00198

strain yy -1%
b1 5×3×2 -0.00000008 229.00000008 229.00000000
b2 5×3×2 -0.00000010 229.00000010 229.00000000
b3 5×3×2 -0.46645089 234.44746682 233.98101593
stress -0.2182 -0.5646 -0.2589 0.0000 0.0099 0.0000
Cl1 0.03695 0.04692 0.00273
Cl2 0.02427 0.06871 -0.02499
Cl3 -0.02427 0.06871 0.02499
Cl4 -0.03695 0.04692 -0.00273
Sc1 0.00892 -0.01733 -0.01426
Sc2 -0.00892 -0.01733 0.01426
Fe1 -0.00894 0.00735 0.00559
Fe2 0.00894 0.00735 -0.00559
Br1 0.01150 0.04201 0.03174
Br2 -0.01413 0.05627 0.02031
Br3 -0.01028 -0.05373 0.02717
Br4 0.01214 -0.04652 0.02531
Br5 -0.01150 0.04201 -0.03174
Br6 0.01413 0.05627 -0.02031
Br7 0.01028 -0.05373 -0.02717
Br8 -0.01214 -0.04652 -0.02531
Br9 -0.02279 -0.05337 -0.00388
Br10 -0.03377 -0.03994 -0.00146
Br11 -0.02607 0.04975 0.01528
Br12 0.02279 -0.05337 0.00388
Br13 -0.01502 -0.06385 0.01525
Br14 -0.01905 0.05568 -0.00364
Br15 0.01502 -0.06385 -0.01525
Br16 0.02863 -0.04892 -0.01856
Br17 0.01905 0.05568 0.00364
Br18 0.03377 -0.03994 0.00146
Br19 -0.02863 -0.04892 0.01856
Br20 0.02607 0.04975 -0.01528
Br21 -0.00179 0.00424 -0.01177
Br22 0.00190 0.00266 0.00791
Br23 0.00179 0.00424 0.01177
Br24 -0.00190 0.00266 -0.00791
Tl1 0.00951 -0.00833 0.00836
Tl2 -0.00327 -0.00842 -0.00615
Tl3 -0.00138 0.00801 -0.00604
Tl4 0.01211 0.00237 0.00748
Tl5 -0.00951 -0.00833 -0.00836
Tl6 0.00327 -0.00842 0.00615
Tl7 0.00138 0.00801 0.00604
Tl8 -0.01211 0.00237 -0.00748
Tl9 0.01126 0.00177 0.00461
Tl10 -0.01231 0.00122 -0.01007
Tl11 -0.01126 0.00177 -0.00461
Tl12 0.01231 0.00122 0.01007
Tl13 0.00963 -0.00431 0.00405
Tl14 -0.00338 -0.00225 -0.00240
Tl15 -0.00963 -0.00431 -0.00405
Tl16 0.00338 -0.00225 0.00240

strain zz +1%
b1 5×3×2 -0.00000008 229.00000008 229.00000000
b2 5×3×2 -0.00000009 229.00000010 229.00000000
b3 5×3×2 -0.46594312 234.44746674 233.98152362
stress 0.1975 0.2395 0.5120 0.0000 -0.0134 0.0000
Cl1 -0.01563 -0.02122 -0.03938
Cl2 -0.03122 -0.03059 0.03133
Cl3 0.03122 -0.03059 -0.03133
Cl4 0.01563 -0.02122 0.03938
Sc1 0.00692 0.01423 0.01199
Sc2 -0.00692 0.01423 -0.01199
Fe1 -0.00937 -0.00501 -0.00376
Fe2 0.00937 -0.00501 0.00376
Br1 -0.00261 -0.02467 -0.07608
Br2 -0.00602 -0.02057 -0.04566
Br3 -0.00992 0.03182 -0.05639
Br4 -0.00077 0.01406 -0.06969
Br5 0.00261 -0.02467 0.07608
Br6 0.00602 -0.02057 0.04566
Br7 0.00992 0.03182 0.05639
Br8 0.00077 0.01406 0.06969
Br9 0.01745 0.01269 0.00994
Br10 0.01335 0.02408 0.04470
Br11 0.01878 -0.01721 -0.04483
Br12 -0.01745 0.01269 -0.00994
Br13 0.02255 0.02197 -0.02771
Br14 0.02261 -0.01573 0.01033
Br15 -0.02255 0.02197 0.02771
Br16 -0.02029 0.01973 0.03957
Br17 -0.02261 -0.01573 -0.01033
Br18 -0.01335 0.02408 -0.04470
Br19 0.02029 0.01973 -0.03957
Br20 -0.01878 -0.01721 0.04483
Br21 0.01176 -0.00060 0.00372
Br22 0.00972 -0.00094 0.00822
Br23 -0.01176 -0.00060 -0.00372
Br24 -0.00972 -0.00094 -0.00822
Tl1 0.00628 0.00396 0.00038
Tl2 0.00879 -0.00185 0.00995
Tl3 0.00680 -0.00254 0.01177
Tl4 0.01051 -0.00372 -0.00506
Tl5 -0.00628 0.00396 -0.00038
Tl6 -0.00879 -0.00185 -0.00995
Tl7 -0.00680 -0.00254 -0.01177
Tl8 -0.01051 -0.00372 0.00506
Tl9 0.00738 0.00007 0.00487
Tl10 0.01022 0.00006 -0.00042
Tl11 -0.00738 0.00007 -0.00487
Tl12 -0.01022 0.00006 0.00042
Tl13 -0.01093 0.00006 0.00760
Tl14 -0.00298 0.00195 -0.01782
Tl15 0.01093 0.00006 -0.00760
Tl16 0.00298 0.00195 0.01782

strain zz -1%
b1 5×3×2 -0.00000008 229.00000008 229.00000000
b2 5×3×2 -0.00000010 229.00000010 229.00000000
b3 5×3×2 -0.46601542 234.44746674 233.98145132
stress -0.2061 -0.2572 -0.5571 0.0000 0.0136 0.0000
Cl1 0.01370 0.02363 0.04172
Cl2 0.03197 0.03058 -0.03070
Cl3 -0.03197 0.03058 0.03070
Cl4 -0.01370 0.02363 -0.04172
Sc1 -0.00752 -0.01363 -0.01474
Sc2 0.00752 -0.01363 0.01474
Fe1 0.00627 0.00557 0.00945
Fe2 -0.00627 0.00557 -0.00945
Br1 0.00299 0.02719 0.07809
Br2 0.00759 0.02248 0.05224
Br3 0.01223 -0.03496 0.05991
Br4 0.00123 -0.01731 0.07457
Br5 -0.00299 0.02719 -0.07809
Br6 -0.00759 0.02248 -0.05224
Br7 -0.01223 -0.03496 -0.05991
Br8 -0.00123 -0.01731 -0.07457
Br9 -0.01754 -0.01363 -0.01025
Br10 -0.01107 -0.02347 -0.04683
Br11 -0.01928 0.01749 0.04174
Br12 0.01754 -0.01363 0.01025
Br13 -0.02534 -0.02357 0.02767
Br14 -0.02262 0.01546 -0.01074
Br15 0.02534 -0.02357 -0.02767
Br16 0.02151 -0.02073 -0.03821
Br17 0.02262 0.01546 0.01074
Br18 0.01107 -0.02347 0.04683
Br19 -0.02151 -0.02073 0.03821
Br20 0.01928 0.01749 -0.04174
Br21 -0.01232 0.00096 -0.00321
Br22 -0.01155 0.00073 -0.01039
Br23 0.01232 0.00096 0.00321
Br24 0.01155 0.00073 0.01039
Tl1 -0.00840 -0.00360 0.00083
Tl2 -0.00923 0.00167 -0.01229
Tl3 -0.00733 0.00182 -0.01181
Tl4 -0.01144 0.00433 0.00431
Tl5 0.00840 -0.00360 -0.00083
Tl6 0.00923 0.00167 0.01229
Tl7 0.00733 0.00182 0.01181
Tl8 0.01144 0.00433 -0.00431
Tl9 -0.00762 0.00049 -0.00702
Tl10 -0.01108 0.00009 0.00031
Tl11 0.00762 0.00049 0.00702
Tl12 0.01108 0.00009 -0.00031
Tl13 0.01055 -0.00055 -0.00958
Tl14 0.00328 -0.00103 0.02203
Tl15 -0.01055 -0.00055 0.00958
Tl16 -0.00328 -0.00103 -0.02203

strain yz +2%
b1 5×3×2 -0.00129303 229.00000008 228.99870705
b2 5×3×2 0.00047618 229.00000010 229.00047627
b3 5×3×2 -0.46597375 234.44746674 233.98149299
stress -0.0066 -0.0199 -0.0174 0.3412 -0.0004 -0.0104
Cl1 -0.02603 -0.00326 -0.03930
Cl2 0.04137 0.04681 -0.05435
Cl3 0.03919 -0.04255 -0.05273
Cl4 -0.02549 0.00611 -0.03997
Sc1 -0.01443 0.02079 0.02890
Sc2 -0.01419 -0.01905 0.02934
Fe1 0.00295 -0.00499 -0.01194
Fe2 0.00601 0.00469 -0.01529
Br1 0.00491 -0.05108 -0.06372
Br2 -0.00825 -0.03868 -0.02635
Br3 0.01522 -0.06376 0.05680
Br4 -0.00585 -0.03941 0.04359
Br5 0.00386 0.05563 -0.06907
Br6 -0.00799 0.04409 -0.03313
Br7 0.01474 0.05723 0.05074
Br8 -0.00665 0.03441 0.03798
Br9 0.02625 0.00912 0.02551
Br10 0.01716 0.00172 0.03902
Br11 0.02134 -0.03551 -0.04090
Br12 0.02714 -0.01195 0.02452
Br13 -0.02616 -0.02702 0.04194
Br14 -0.02522 0.00681 -0.02800
Br15 -0.02327 0.02160 0.04119
Br16 -0.02911 0.04196 0.05168
Br17 -0.02422 -0.00438 -0.02875
Br18 0.01699 -0.00194 0.03989
Br19 -0.03261 -0.04580 0.05449
Br20 0.02305 0.03837 -0.04145
Br21 0.00364 0.01910 0.00267
Br22 -0.00022 -0.00029 0.00379
Br23 0.00268 -0.01866 0.00244
Br24 -0.00058 -0.00025 0.00416
Tl1 -0.00516 -0.00500 0.00580
Tl2 0.00462 0.01057 -0.01813
Tl3 -0.00273 0.01192 0.00769
Tl4 0.00760 -0.00756 -0.01107
Tl5 -0.00553 0.00779 0.00631
Tl6 0.00462 -0.00963 -0.01751
Tl7 -0.00270 -0.01367 0.00626
Tl8 0.00558 0.00543 -0.00809
Tl9 -0.00033 -0.00445 -0.00106
Tl10 0.00267 0.00937 -0.00301
Tl11 -0.00153 0.00498 -0.00502
Tl12 0.00067 -0.00914 -0.00010
Tl13 0.00118 -0.01477 0.00238
Tl14 -0.00176 0.01811 0.00021
Tl15 -0.00293 0.01398 -0.00021
Tl16 -0.00053 -0.01778 0.00187

strain yz -2%
b1 5×3×2 0.00129286 229.00000008 229.00129294
b2 5×3×2 -0.00047637 229.00000010 228.99952373
b3 5×3×2 -0.46597379 234.44746677 233.98149298
stress -0.0066 -0.0199 -0.0174 -0.3412 -0.0004 0.0104
Cl1 0.02549 0.00611 0.03997
Cl2 -0.03919 -0.04255 0.05273
Cl3 -0.04137 0.04681 0.05435
Cl4 0.02603 -0.00326 0.03930
Sc1 0.01419 -0.01905 -0.02934
Sc2 0.01443 0.02079 -0.02890
Fe1 -0.00601 0.00469 0.01529
Fe2 -0.00295 -0.00499 0.01194
Br1 -0.00386 0.05563 0.06907
Br2 0.00799 0.04409 0.03313
Br3 -0.01474 0.05723 -0.05074
Br4 0.00665 0.03441 -0.03798
Br5 -0.00491 -0.05108 0.06372
Br6 0.00825 -0.03868 0.02635
Br7 -0.01522 -0.06376 -0.05680
Br8 0.00585 -0.03941 -0.04359
Br9 -0.02714 -0.01195 -0.02452
Br10 -0.01699 -0.00194 -0.03989
Br11 -0.02305 0.03837 0.04145
Br12 -0.02625 0.00912 -0.02551
Br13 0.02327 0.02160 -0.04119
Br14 0.02422 -0.00438 0.02875
Br15 0.02616 -0.02702 -0.04194
Br16 0.03261 -0.04580 -0.05449
Br17 0.02522 0.00681 0.02800
Br18 -0.01716 0.00172 -0.03902
Br19 0.02911 0.04196 -0.05168
Br20 -0.02134 -0.03551 0.04090
Br21 -0.00268 -0.01866 -0.00244
Br22 0.00058 -0.00025 -0.00416
Br23 -0.00364 0.01910 -0.00267
Br24 0.00022 -0.00029 -0.00379
Tl1 0.00553 0.00779 -0.00631
Tl2 -0.00462 -0.00963 0.01751
Tl3 0.00270 -0.01367 -0.00626
Tl4 -0.00558 0.00543 0.00809
Tl5 0.00516 -0.00500 -0.00580
Tl6 -0.00462 0.01057 0.01813
Tl7 0.00273 0.01192 -0.00769
Tl8 -0.00760 -0.00756 0.01107
Tl9 0.00153 0.00498 0.00502
Tl10 -0.00067 -0.00914 0.00010
Tl11 0.00033 -0.00445 0.00106
Tl12 -0.00267 0.00937 0.00301
Tl13 0.00293 0.01398 0.00021
Tl14 0.00053 -0.01778 -0.00187
Tl15 -0.00118 -0.01477 -0.00238
Tl16 0.00176 0.01811 -0.00021

strain xz +2%
b1 5×3×2 -0.00000008 229.00000008 229.00000000
b2 5×3×2 -0.00000009 229.00000010 229.00000000
b3 5×3×2 -0.46624609 234.44746674 233.98122065
stress -0.0113 -0.0290 -0.0393 0.0000 0.2844 0.0000
Cl1 -0.04172 -0.02021 -0.02597
Cl2 0.03570 0.03553 -0.05654
Cl3 -0.03570 0.03553 0.05654
Cl4 0.04172 -0.02021 0.02597
Sc1 0.04177 -0.00793 0.00058
Sc2 -0.04177 -0.00793 -0.00058
Fe1 -0.01753 -0.00016 0.00070
Fe2 0.01753 -0.00016 -0.00070
Br1 -0.03453 0.00329 -0.01733
Br2 -0.05003 -0.00182 -0.01251
Br3 -0.03697 0.00369 -0.01991
Br4 -0.04070 -0.00760 -0.00875
Br5 0.03453 0.00329 0.01733
Br6 0.05003 -0.00182 0.01251
Br7 0.03697 0.00369 0.01991
Br8 0.04070 -0.00760 0.00875
Br9 0.00665 0.03295 0.03848
Br10 0.02665 0.01273 0.02097
Br11 -0.05190 0.02512 0.03118
Br12 -0.00665 0.03295 -0.03848
Br13 -0.01901 -0.01736 0.04599
Br14 0.00532 -0.02709 0.04453
Br15 0.01901 -0.01736 -0.04599
Br16 0.05551 -0.03656 -0.03976
Br17 -0.00532 -0.02709 -0.04453
Br18 -0.02665 0.01273 -0.02097
Br19 -0.05551 -0.03656 0.03976
Br20 0.05190 0.02512 -0.03118
Br21 0.00097 0.00393 0.02013
Br22 -0.01121 0.00126 0.02080
Br23 -0.00097 0.00393 -0.02013
Br24 0.01121 0.00126 -0.02080
Tl1 -0.01573 -0.01114 0.01467
Tl2 -0.01089 0.00443 0.00791
Tl3 -0.00896 -0.00524 0.00885
Tl4 -0.01440 0.01177 0.02198
Tl5 0.01573 -0.01114 -0.01467
Tl6 0.01089 0.00443 -0.00791
Tl7 0.00896 -0.00524 -0.00885
Tl8 0.01440 0.01177 -0.02198
Tl9 0.01243 0.00077 0.00169
Tl10 -0.00136 0.00119 0.00737
Tl11 -0.01243 0.00077 -0.00169
Tl12 0.00136 0.00119 -0.00737
Tl13 -0.00422 -0.00014 -0.00551
Tl14 -0.01476 -0.00140 -0.00108
Tl15 0.00422 -0.00014 0.00551
Tl16 0.01476 -0.00140 0.00108

strain xz -2%
b1 5×3×2 -0.00000008 229.00000008 229.00000000
b2 5×3×2 -0.00000009 229.00000010 229.00000000
b3 5×3×2 -0.46571311 234.44746674 233.98175363
stress -0.0010 0.0119 0.0147 0.0000 -0.2857 0.0000
Cl1 0.04298 0.02500 0.02981
Cl2 -0.03324 -0.03245 0.05710
Cl3 0.03324 -0.03245 -0.05710
Cl4 -0.04298 0.02500 -0.02981
Sc1 -0.04224 0.00522 -0.00626
Sc2 0.04224 0.00522 0.00626
Fe1 0.01542 0.00254 0.00632
Fe2 -0.01542 0.00254 -0.00632
Br1 0.03573 -0.00301 0.01492
Br2 0.05241 0.00149 0.01883
Br3 0.03921 -0.00342 0.02166
Br4 0.04264 0.00561 0.01013
Br5 -0.03573 -0.00301 -0.01492
Br6 -0.05241 0.00149 -0.01883
Br7 -0.03921 -0.00342 -0.02166
Br8 -0.04264 0.00561 -0.01013
Br9 -0.00876 -0.03314 -0.04006
Br10 -0.02745 -0.01432 -0.02456
Br11 0.05046 -0.02465 -0.03267
Br12 0.00876 -0.03314 0.04006
Br13 0.01549 0.01454 -0.04759
Br14 -0.00751 0.02609 -0.04707
Br15 -0.01549 0.01454 0.04759
Br16 -0.05354 0.03486 0.03914
Br17 0.00751 0.02609 0.04707
Br18 0.02745 -0.01432 0.02456
Br19 0.05354 0.03486 -0.03914
Br20 -0.05046 -0.02465 0.03267
Br21 -0.00157 -0.00364 -0.02206
Br22 0.00981 -0.00176 -0.01809
Br23 0.00157 -0.00364 0.02206
Br24 -0.00981 -0.00176 0.01809
Tl1 0.01393 0.01285 -0.01106
Tl2 0.01037 -0.00305 -0.00958
Tl3 0.00808 0.00301 -0.00877
Tl4 0.01409 -0.01268 -0.01994
Tl5 -0.01393 0.01285 0.01106
Tl6 -0.01037 -0.00305 0.00958
Tl7 -0.00808 0.00301 0.00877
Tl8 -0.01409 -0.01268 0.01994
Tl9 -0.01270 -0.00009 -0.00116
Tl10 -0.00149 -0.00088 -0.00693
Tl11 0.01270 -0.00009 0.00116
Tl12 0.00149 -0.00088 0.00693
Tl13 0.00514 -0.00017 0.00472
Tl14 0.01522 0.00207 0.00122
Tl15 -0.00514 -0.00017 -0.00472
Tl16 -0.01522 0.00207 -0.00122

strain xy +2%
b1 5×3×2 -0.00020477 229.00000008 228.99979531
b2 5×3×2 -0.00119840 229.00000010 228.99880170
b3 5×3×2 -0.46595994 234.44746677 233.98150684
stress -0.0119 -0.0168 -0.0082 -0.0104 -0.0008 0.3178
Cl1 -0.07652 -0.06839 -0.02381
Cl2 -0.06692 -0.04240 0.03593
Cl3 -0.07036 0.04634 0.03783
Cl4 -0.08404 0.07594 -0.02783
Sc1 0.04389 -0.01180 -0.00710
Sc2 0.04044 0.01142 0.00089
Fe1 -0.01101 0.01020 0.00213
Fe2 -0.00440 -0.00997 -0.00551
Br1 -0.03087 -0.01693 -0.00313
Br2 -0.02120 0.02059 0.00161
Br3 0.01607 0.01179 0.00928
Br4 0.03484 -0.01873 -0.00075
Br5 -0.02989 0.01701 0.00007
Br6 -0.01988 -0.01900 -0.00381
Br7 0.01762 -0.01243 0.00809
Br8 0.03546 0.01615 -0.00093
Br9 0.05945 0.04288 0.03126
Br10 0.04765 0.05743 0.01238
Br11 -0.03413 0.04272 0.02169
Br12 0.06643 -0.05005 0.03273
Br13 0.04645 0.02044 -0.02183
Br14 -0.05248 0.03698 -0.02963
Br15 0.05090 -0.02454 -0.02188
Br16 0.03884 -0.05197 -0.03452
Br17 -0.04758 -0.03164 -0.02831
Br18 0.05201 -0.06037 0.01468
Br19 0.03518 0.04743 -0.03417
Br20 -0.03139 -0.03935 0.02381
Br21 0.00211 -0.02419 0.00459
Br22 0.00334 -0.00200 -0.00208
Br23 0.00134 0.02427 0.00435
Br24 0.00397 0.00146 -0.00233
Tl1 -0.01788 -0.00438 0.00112
Tl2 -0.01565 -0.00687 0.00750
Tl3 0.01048 -0.00867 -0.00630
Tl4 0.01216 -0.01032 0.00504
Tl5 -0.01664 0.00771 -0.00103
Tl6 -0.01520 0.00810 0.00786
Tl7 0.01078 0.00681 -0.00793
Tl8 0.01173 0.00772 0.00518
Tl9 -0.00195 -0.03044 -0.00165
Tl10 -0.00200 0.00523 -0.00015
Tl11 -0.00428 0.03170 -0.00067
Tl12 0.00174 -0.00491 0.00328
Tl13 0.00042 -0.01798 -0.00062
Tl14 0.00537 0.00056 -0.00086
Tl15 0.00048 0.01724 -0.00246
Tl16 0.00515 -0.00076 -0.00199

strain xy -2%
b1 5×3×2 0.00020462 229.00000008 229.00020470
b2 5×3×2 0.00119822 229.00000010 229.00119831
b3 5×3×2 -0.46595992 234.44746676 233.98150684
stress -0.0119 -0.0168 -0.0082 0.0104 -0.0008 -0.3178
Cl1 0.08404 0.07594 0.02783
Cl2 0.07036 0.04634 -0.03783
Cl3 0.06692 -0.04240 -0.03593
Cl4 0.07652 -0.06839 0.02381
Sc1 -0.04044 0.01142 -0.00089
Sc2 -0.04389 -0.01180 0.00710
Fe1 0.00440 -0.00997 0.00551
Fe2 0.01101 0.01020 -0.00213
Br1 0.02989 0.01701 -0.00007
Br2 0.01988 -0.01900 0.00381
Br3 -0.01762 -0.01243 -0.00809
Br4 -0.03546 0.01615 0.00093
Br5 0.03087 -0.01693 0.00313
Br6 0.02120 0.02059 -0.00161
Br7 -0.01607 0.01179 -0.00928
Br8 -0.03484 -0.01873 0.00075
Br9 -0.06643 -0.05005 -0.03273
Br10 -0.05201 -0.06037 -0.01468
Br11 0.03139 -0.03935 -0.02381
Br12 -0.05945 0.04288 -0.03126
Br13 -0.05090 -0.02454 0.02188
Br14 0.04758 -0.03164 0.02831
Br15 -0.04645 0.02044 0.02183
Br16 -0.03518 0.04743 0.03417
Br17 0.05248 0.03698 0.02963
Br18 -0.04765 0.05743 -0.01238
Br19 -0.03884 -0.05197 0.03452
Br20 0.03413 0.04272 -0.02169
Br21 -0.00134 0.02427 -0.00435
Br22 -0.00397 0.00146 0.00233
Br23 -0.00211 -0.02419 -0.00459
Br24 -0.00334 -0.00200 0.00208
Tl1 0.01664 0.00771 0.00103
Tl2 0.01520 0.00810 -0.00786
Tl3 -0.01078 0.00681 0.00793
Tl4 -0.01173 0.00772 -0.00518
Tl5 0.01788 -0.00438 -0.00112
Tl6 0.01565 -0.00687 -0.00750
Tl7 -0.01048 -0.00867 0.00630
Tl8 -0.01216 -0.01032 -0.00504
Tl9 0.00428 0.03170 0.00067
Tl10 -0.00174 -0.00491 -0.00328
Tl11 0.00195 -0.03044 0.00165
Tl12 0.00200 0.00523 0.00015
Tl13 -0.00048 0.01724 0.00246
Tl14 -0.00515 -0.00076 0.00199
Tl15 -0.00042 -0.01798 0.00062
Tl16 -0.00537 0.00056 0.00086
```

A change of one cycle is a polarisation of one electron's charge times that vector over the volume. For the strain xy the phases change by -0.00041, -0.00240, 0.00000 over 4%. Multiplying by the unstrained vectors, dividing by 1497.45 Å³ and by the strain, and taking 1 e/Å² as 16.022 C/m² gives 0.001, 0.000, 0.009 C/m² along x, y and z. Here and below a 3×6 matrix has the polarisation along x, y and z as rows and the strains xx, yy, zz, yz, xz and xy as columns. With the atoms held, and averaged over the symmetry, the piezoelectric tensor e in C/m² is:

```
 0.000   0.000   0.000   0.005   0.000   0.001
 0.006  -0.008  -0.001   0.000   0.002   0.000
 0.000   0.000   0.000  -0.003   0.000   0.009
```

Real atoms don't stay put. The strain's forces on them, Λ, shift them by Φ⁻¹Λ, where Φ is the force constants, and the Born charges turn those shifts into a polarisation. The shifts, in Å for a strain of 1, are the following for one atom of each site, along x, y and z:

| Site | xx | yy | zz | yz | xz | xy |
| --- | --- | --- | --- | --- | --- | --- |
| Cl1 | -1.44 0.26 -0.71 | 0.11 -0.83 0.77 | 1.17 -0.88 -2.21 | -0.23 0.55 -0.54 | 0.56 -0.20 -0.30 | -1.36 -0.81 -0.64 |
| Cl2 | -0.91 -0.57 -1.62 | 0.14 -1.52 -0.50 | -1.32 0.10 -1.35 | 0.00 -0.34 -1.22 | -0.87 0.15 -1.26 | -1.27 -0.06 0.26 |
| Sc1 | -0.29 0.23 0.38 | 0.31 0.55 0.18 | -0.22 0.14 0.48 | 0.05 0.36 0.20 | 0.96 0.08 0.08 | -0.55 -0.52 0.18 |
| Fe1 | -0.63 -0.22 -0.24 | -0.74 -0.57 -0.20 | 0.14 -0.08 -0.55 | -0.15 -0.30 -0.29 | -0.78 -0.18 0.00 | 0.50 0.51 -0.21 |
| Br1 | 1.90 0.11 -0.63 | -0.93 -0.02 -0.67 | 1.13 -0.02 -2.11 | 0.66 -0.77 -1.05 | -1.75 0.64 -0.47 | -1.92 0.54 0.07 |
| Br2 | 1.12 -0.06 -0.42 | 2.22 -1.94 0.27 | -0.83 -0.10 -0.86 | -1.05 -0.21 -0.80 | -1.08 0.51 -0.70 | -0.64 -0.17 -0.32 |
| Br3 | 0.92 -0.02 -0.24 | 0.75 0.98 -0.16 | -0.69 0.46 -0.77 | 0.88 -0.30 0.76 | -0.40 -0.44 -0.62 | 0.74 -0.11 0.28 |
| Br4 | 0.53 -0.12 -0.65 | -1.05 0.92 -0.13 | 0.74 -0.22 -2.37 | -0.44 -0.64 0.91 | -1.80 -0.85 -0.46 | 1.86 0.47 -0.14 |
| Br9 | 1.77 -0.36 -0.03 | 0.35 1.49 -0.54 | -1.00 1.35 0.41 | 0.44 -0.08 1.34 | 0.67 0.86 0.61 | 0.15 -0.17 0.94 |
| Br10 | 0.22 -0.08 0.27 | -0.21 -0.14 -0.19 | -1.25 1.13 1.61 | 0.07 -0.51 0.56 | -0.64 0.53 0.35 | 1.00 1.27 0.51 |
| Br11 | -0.57 -1.16 -0.07 | -0.78 -1.30 -0.38 | 0.86 0.39 -1.46 | -0.08 -0.94 -0.82 | -1.31 -0.14 0.81 | 0.05 1.04 0.28 |
| Br13 | 1.65 0.26 1.14 | 0.18 1.13 0.16 | 1.33 -0.21 1.21 | -0.03 0.09 0.94 | 0.69 -0.15 1.24 | 1.03 0.19 -0.38 |
| Br14 | 2.47 0.34 -0.02 | 0.90 -1.12 0.44 | -0.71 -1.35 0.12 | -0.47 -0.12 -1.42 | 0.60 -0.96 0.19 | -0.07 0.01 -0.90 |
| Br16 | 0.21 1.45 0.21 | 0.13 1.57 -0.07 | -1.12 -0.39 1.32 | 0.07 0.98 0.96 | 1.53 -0.02 -0.62 | 0.08 -1.11 -0.16 |
| Br21 | 3.72 -0.07 0.32 | 1.33 -0.54 -0.10 | 2.77 0.00 0.07 | 0.22 0.04 0.16 | 0.58 0.26 1.20 | 0.01 -0.29 0.13 |
| Br22 | -1.63 -0.04 0.09 | 0.59 0.19 0.64 | 3.06 -0.07 0.77 | -0.05 0.28 0.13 | 0.83 -0.01 0.94 | 0.34 -0.85 -0.04 |
| Tl1 | -0.77 -1.21 -0.82 | -0.90 1.19 -0.92 | 0.95 -0.03 1.73 | 0.45 -0.32 0.27 | -1.71 -0.16 0.43 | -1.34 0.45 -0.29 |
| Tl2 | 0.55 -0.38 -0.80 | -0.35 0.51 0.25 | 0.78 -0.28 0.29 | 0.43 0.39 -0.66 | -0.54 -0.08 0.43 | -0.95 -0.22 -0.01 |
| Tl3 | -1.43 0.51 -0.39 | 0.23 -1.39 0.13 | -0.31 0.32 0.59 | -0.09 0.24 0.41 | -0.59 0.41 0.38 | 0.20 -0.07 0.00 |
| Tl4 | -1.83 1.04 -0.87 | -1.68 -0.30 -0.71 | 0.95 -0.22 1.43 | -0.47 -0.16 -0.19 | -1.57 0.02 0.67 | 1.33 0.31 0.46 |
| Tl9 | -0.15 0.12 0.54 | -2.67 -0.19 -1.21 | -1.05 -0.07 0.28 | -0.05 -1.00 0.03 | -0.49 0.01 -0.42 | 0.11 -1.72 0.02 |
| Tl10 | 3.20 -0.10 -0.19 | 1.94 -0.22 1.85 | -0.25 0.03 1.09 | 0.08 1.03 0.00 | 0.80 0.03 0.81 | 0.08 0.52 -0.01 |
| Tl13 | -0.10 0.10 -1.03 | -0.50 0.67 -0.90 | -0.65 0.06 0.59 | -0.09 -0.72 0.16 | 0.08 -0.22 -0.63 | 0.05 -0.93 0.07 |
| Tl14 | -2.22 -0.05 -0.65 | -0.80 0.88 0.35 | -1.48 -0.06 -1.58 | -0.14 0.61 0.16 | -1.66 -0.11 -0.87 | 0.55 1.12 -0.09 |

They add this to e, in C/m²:

```
 0.000   0.000   0.000  -0.004   0.000   0.001
-0.004   0.083  -0.004   0.000  -0.012   0.000
 0.000   0.000   0.000  -0.006   0.000   0.002
```

So the whole tensor is:

```
 0.000   0.000   0.000   0.000   0.000   0.002
 0.002   0.075  -0.005   0.000  -0.010   0.000
 0.000   0.000   0.000  -0.009   0.000   0.010
```

Its largest entry has a size of 0.08 ± 0.01 C/m². None of the tests changes it in these digits.

The same shifts lower the elastic constants by ΛᵀΦ⁻¹Λ/V, from a mean of 51.5 GPa for C₁₁, C₂₂ and C₃₃ with the atoms held to 31.9. At zero field, in GPa, they are:

```
26.4  13.4  13.1   0.0  -0.8   0.0
13.4  35.3  18.6   0.0  -0.6   0.0
13.1  18.6  34.0   0.0  -2.8   0.0
 0.0   0.0   0.0   8.9   0.0   0.0
-0.8  -0.6  -2.8   0.0   5.4   0.0
 0.0   0.0   0.0   0.0   0.0   6.2
```

The response to a stress is d = e C⁻¹, in pC/N:

```
 0.00   0.00   0.00   0.06   0.00   0.27
-0.77   3.39  -1.92   0.00  -2.55   0.00
 0.00   0.00   0.00  -1.00   0.00   1.65
```

Over all directions, the largest longitudinal coefficient, the charge on two faces for a force across them, is 3.4 ± 0.1 pC/N, along (0.00, 1.00, 0.00). Worked out again, it changes by 0.02 with every frequency raised by 0.12%, as the tests moved the first frozen mode, with its noise added in quadrature. The strained cells' mesh, cutoff and step weren't tested, and aren't in these error bars. In Kelvin's form, which doubles the shear constants, the lowest eigenvalue of the elastic constants is 9.7 GPa.

The log of the vibrations tells of the spins and the U.

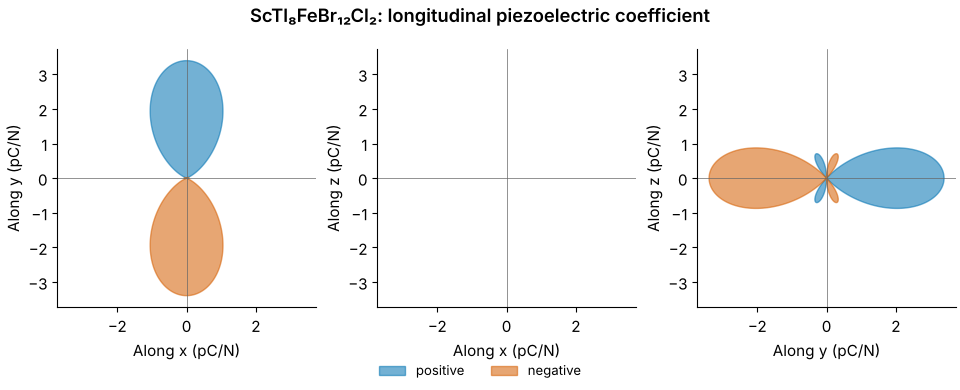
The longitudinal piezoelectric coefficient of ordering F1-1 (P2_1) in the three Cartesian planes. The distance from the centre is its size along that direction, and the colour its sign. A plane that looks empty has almost none.

#### Polarisation

The point group 2 is polar. A polarisation has a meaning only against a non-polar reference, and the nearest centrosymmetric arrangement that was found in this cell needs an atom to move by 1.30 Å, so none is given.

#### Second harmonics

The second-harmonic coefficients weren't calculated, since third-order perturbation theory was used only without spin.

These values belong to single orderings and aren't averaged. A disordered crystal that holds each ordering and its inverse equally has no net piezoelectricity, polarisation or second harmonic.

The error bars are numerical, and rounded up. They leave out the functional's own error, which is usually the larger, and all effects of temperature.

```
Our DFT code, r²SCAN+rVV10+U with spin, the stress and forces of a strained cell: 48 atoms (P1 at rest), 5×3×2 k-points, 500 eV, 55 s (median of 12 runs) on one NVIDIA GB200 GPU
Our DFT code, r²SCAN+rVV10+U with spin, the stress and forces of a strained cell: 48 atoms (P1 at rest), 5×3×2 k-points, 500 eV, 55 s (median of 12 runs) on one NVIDIA GB200 GPU
Our DFT code, r²SCAN+rVV10+U with spin, the stress and forces of a strained cell: 48 atoms (P2_1 at rest), 5×3×2 k-points, 500 eV, 52 s (median of 12 runs) on one NVIDIA GB200 GPU
```

### Limits

All values are at 0 K, for a single domain.

## Infrared spectrum and reflectivity: polymorph F1 of ScTl8FeBr12Cl2

Polymorph F1 of ScTl8FeBr12Cl2 has several orderings, and each that is calculated stands for those nearest to it. At 300 K, ordering F1-131 (P1) stands for 50%, ordering F1-833 (P1) stands for 26% and ordering F1-1 (P2_1) stands for 21% of the polymorph. Orderings that stand for the other 2% weren't taken further.

### Ordering F1-131 (P1)

#### The lines

A vibration absorbs infrared light if it moves charge. Its dipole p is the sum over the atoms of the Born charge times the mass-weighted eigenvector over the root of the mass. The modes are from r²SCAN+rVV10 with a Hubbard U of 4.16 eV on Fe and the Born charges from HSE06, both in our DFT code. A line's strength, averaged over directions, is 974.88 |p|² in km/mol of cells, with p in e/√amu. For the strongest, at 187 cm⁻¹ (A), that is 974.88 × 0.55678 = 542.8 km/mol, or 271.4 for each of the cell's 2 formula units.

The log of the vibrations tells of the spins and the U.

| cm⁻¹ | µm | Symmetry | Strength (km/mol per formula unit) | Share of all (%) | Share along x, y, z (%) | Kinetic energy and motion |
| --- | --- | --- | --- | --- | --- | --- |
| 16.7 | 597.3 | A | 0.565 | 0.0 | 92 8 0 | Tl 77%, Br 19% |
| 18.0 | 554.8 | A | 3.01 | 0.1 | 86 14 0 | Tl 80%, Br 16% |
| 18.5 | 539.5 | A | 0.445 | 0.0 | 1 36 63 | Tl 62%, Br 33% |
| 19.1 | 523.9 | A | 11.6 | 0.3 | 92 8 0 | Tl 75%, Br 23% |
| 20.4 | 489.3 | A | 1.07 | 0.0 | 78 22 0 | Tl 72%, Br 24% |
| 22.1 | 452.3 | A | 0.104 | 0.0 | 12 12 77 | Tl 63%, Br 31% |
| 22.5 | 444.5 | A | 0.413 | 0.0 | 66 33 1 | Tl 84% |
| 23.9 | 419.3 | A | 0.298 | 0.0 | 25 38 38 | Tl 70%, Br 29% |
| 25.1 | 399.1 | A | 2.05 | 0.1 | 0 23 77 | Tl 67%, Br 30% |
| 25.6 | 390.4 | A | 0.988 | 0.0 | 1 0 99 | Tl 77%, Br 19% |
| 26.1 | 383.8 | A | 2.50 | 0.1 | 27 64 10 | Tl 72%, Br 27% |
| 26.6 | 376.4 | A | 2.16 | 0.1 | 2 11 86 | Tl 80%, Br 19% |
| 27.4 | 365.4 | A | 0.216 | 0.0 | 88 3 8 | Tl 79%, Br 19% |
| 27.5 | 363.4 | A | 0.331 | 0.0 | 31 60 9 | Tl 75%, Br 23% |
| 28.7 | 348.5 | A | 0.596 | 0.0 | 1 37 62 | Tl 81% |
| 29.4 | 339.9 | A | 0.454 | 0.0 | 21 69 10 | Tl 84% |
| 29.7 | 336.9 | A | 0.283 | 0.0 | 18 52 30 | Tl 76%, Br 23% |
| 30.6 | 326.9 | A | 1.50 | 0.0 | 6 94 0 | Tl 88% |
| 31.1 | 321.1 | A | 1.64 | 0.0 | 74 7 20 | Tl 87% |
| 31.4 | 318.6 | A | 0.484 | 0.0 | 20 54 26 | Tl 88% |
| 31.6 | 316.1 | A | 0.116 | 0.0 | 53 47 0 | Tl 87% |
| 32.1 | 311.5 | A | 0.236 | 0.0 | 91 1 8 | Tl 89% |
| 32.8 | 304.5 | A | 0.915 | 0.0 | 76 21 3 | Tl 90% |
| 33.2 | 301.0 | A | 3.39 | 0.1 | 66 34 1 | Tl 89% |
| 33.5 | 298.3 | A | 0.225 | 0.0 | 83 2 15 | Tl 91% |
| 34.1 | 293.2 | A | 4.52 | 0.1 | 73 27 0 | Tl 89% |
| 34.5 | 289.6 | A | 0.378 | 0.0 | 73 27 0 | Tl 87% |
| 35.1 | 284.6 | A | 1.32 | 0.0 | 60 28 12 | Tl 89% |
| 35.5 | 281.5 | A | 0.706 | 0.0 | 5 21 75 | Tl 88% |
| 36.1 | 276.7 | A | 2.29 | 0.1 | 13 84 3 | Tl 86% |
| 36.7 | 272.3 | A | 3.40 | 0.1 | 53 44 3 | Tl 70%, Br 28% |
| 38.0 | 263.3 | A | 0.367 | 0.0 | 19 38 43 | Tl 79%, Br 19% |
| 38.5 | 259.6 | A | 0.598 | 0.0 | 7 89 3 | Tl 76%, Br 22% |
| 39.7 | 252.0 | A | 21.5 | 0.6 | 92 7 1 | Tl 67%, Br 31% |
| 39.9 | 250.4 | A | 0.612 | 0.0 | 1 60 39 | Tl 89% |
| 40.9 | 244.4 | A | 18.5 | 0.5 | 88 7 5 | Tl 68%, Br 31% |
| 42.0 | 238.0 | A | 4.67 | 0.1 | 1 17 83 | Tl 81%, Br 18% |
| 42.5 | 235.1 | A | 4.26 | 0.1 | 1 32 67 | Tl 80%, Br 18% |
| 42.7 | 234.0 | A | 2.93 | 0.1 | 93 1 5 | Tl 78%, Br 20% |
| 43.2 | 231.6 | A | 6.16 | 0.2 | 25 4 71 | Tl 81%, Br 18% |
| 43.8 | 228.4 | A | 0.793 | 0.0 | 0 99 0 | Tl 78%, Br 21% |
| 46.7 | 214.0 | A | 42.4 | 1.2 | 85 12 3 | Tl 49%, Br 48% |
| 47.1 | 212.2 | A | 51.5 | 1.4 | 45 8 47 | Br 49%, Tl 47% |
| 48.1 | 207.9 | A | 38.7 | 1.1 | 77 14 9 | Tl 56%, Br 42% |
| 48.9 | 204.3 | A | 4.14 | 0.1 | 12 53 35 | Tl 56%, Br 41% |
| 49.1 | 203.7 | A | 2.91 | 0.1 | 4 11 85 | Tl 60%, Br 38% |
| 49.9 | 200.6 | A | 17.9 | 0.5 | 32 62 6 | Br 50%, Tl 46% |
| 50.1 | 199.4 | A | 9.35 | 0.3 | 0 64 36 | Tl 70%, Br 29% |
| 51.5 | 194.0 | A | 94.3 | 2.6 | 3 4 93 | Br 51%, Tl 44% |
| 51.7 | 193.5 | A | 15.4 | 0.4 | 30 44 26 | Br 55%, Tl 39% |
| 52.4 | 190.7 | A | 80.8 | 2.2 | 51 25 24 | Br 49%, Tl 43% |
| 53.6 | 186.5 | A | 17.5 | 0.5 | 74 8 17 | Br 56%, Tl 42% |
| 54.0 | 185.2 | A | 28.2 | 0.8 | 53 37 9 | Br 57%, Tl 40% |
| 54.6 | 183.3 | A | 61.4 | 1.7 | 39 54 7 | Tl 53%, Br 45% |
| 55.6 | 180.0 | A | 39.5 | 1.1 | 9 23 68 | Br 59%, Tl 34% |
| 56.5 | 177.1 | A | 85.9 | 2.4 | 4 21 74 | Br 62%, Tl 32% |
| 56.9 | 175.7 | A | 57.2 | 1.6 | 1 63 36 | Br 53%, Tl 40% |
| 57.4 | 174.2 | A | 115 | 3.1 | 0 69 30 | Br 57%, Tl 36% |
| 58.9 | 169.8 | A | 1.83 | 0.1 | 0 80 20 | Br 51%, Tl 43% |
| 59.6 | 167.9 | A | 65.6 | 1.8 | 11 83 7 | Br 53%, Tl 44% |
| 61.0 | 164.1 | A | 15.9 | 0.4 | 1 0 99 | Br 68%, Tl 24% |
| 62.3 | 160.6 | A | 7.17 | 0.2 | 20 25 55 | Br 77%, Tl 21% |
| 63.0 | 158.8 | A | 7.92 | 0.2 | 58 42 0 | Br 53%, Tl 46% |
| 63.9 | 156.6 | A | 4.70 | 0.1 | 0 41 59 | Br 66%, Tl 30% |
| 64.7 | 154.5 | A | 3.77 | 0.1 | 1 99 0 | Br 84% |
| 65.5 | 152.8 | A | 1.91 | 0.1 | 25 75 1 | Br 68%, Tl 17% |
| 66.6 | 150.1 | A | 15.1 | 0.4 | 5 76 19 | Br 75%, Tl 22% |
| 68.5 | 146.0 | A | 15.1 | 0.4 | 10 54 37 | Br 71%, Tl 21% |
| 69.0 | 145.0 | A | 7.75 | 0.2 | 30 41 29 | Br 77%, Tl 16% |
| 69.5 | 143.8 | A | 8.06 | 0.2 | 35 51 15 | Br 75%, Tl 18% |
| 71.0 | 140.7 | A | 11.0 | 0.3 | 5 3 92 | Br 67%, Cl 18% |
| 72.8 | 137.3 | A | 4.75 | 0.1 | 9 21 69 | Br 68%, Tl 19% |
| 73.7 | 135.6 | A | 6.43 | 0.2 | 30 2 68 | Br 72% |
| 76.2 | 131.2 | A | 7.69 | 0.2 | 0 0 100 | Br 88% |
| 77.4 | 129.2 | A | 20.0 | 0.5 | 17 69 13 | Br 74% |
| 77.8 | 128.5 | A | 7.48 | 0.2 | 16 1 83 | Br 89% |
| 78.8 | 126.9 | A | 26.1 | 0.7 | 2 98 1 | Br 89% |
| 79.8 | 125.4 | A | 15.8 | 0.4 | 31 68 1 | Br 44%, Cl 44% |
| 80.5 | 124.2 | A | 3.13 | 0.1 | 4 43 53 | Br 82% |
| 82.3 | 121.4 | A | 1.07 | 0.0 | 73 9 18 | Br 86% |
| 83.3 | 120.1 | A | 6.44 | 0.2 | 4 62 34 | Br 91% |
| 84.4 | 118.5 | A | 2.56 | 0.1 | 15 49 36 | Br 92% |
| 85.0 | 117.6 | A | 1.57 | 0.0 | 33 63 4 | Br 89% |
| 86.4 | 115.8 | A | 13.0 | 0.4 | 33 42 25 | Br 56%, Cl 35% |
| 87.3 | 114.6 | A | 5.21 | 0.1 | 6 86 7 | Br 80% |
| 89.2 | 112.1 | A | 22.9 | 0.6 | 2 0 98 | Br 90% |
| 91.4 | 109.4 | A | 11.9 | 0.3 | 0 95 4 | Br 76%, Cl 15% |
| 92.7 | 107.8 | A | 0.370 | 0.0 | 73 14 13 | Br 85% |
| 93.4 | 107.1 | A | 10.7 | 0.3 | 12 85 3 | Br 87% |
| 94.9 | 105.3 | A | 3.53 | 0.1 | 43 1 56 | Br 87% |
| 98.1 | 102.0 | A | 5.99 | 0.2 | 24 22 54 | Br 83% |
| 98.6 | 101.4 | A | 2.51 | 0.1 | 59 31 10 | Br 81% |
| 99.2 | 100.8 | A | 1.67 | 0.0 | 30 1 69 | Br 96% |
| 100.0 | 100.0 | A | 9.86 | 0.3 | 12 13 75 | Br 91% |
| 101.2 | 98.8 | A | 7.50 | 0.2 | 2 22 76 | Br 87% |
| 103.4 | 96.7 | A | 2.30 | 0.1 | 69 29 2 | Br 91% |
| 105.3 | 95.0 | A | 2.87 | 0.1 | 0 85 15 | Br 84% |
| 106.6 | 93.8 | A | 8.57 | 0.2 | 83 3 14 | Br 93% |
| 107.9 | 92.7 | A | 4.20 | 0.1 | 13 7 80 | Br 64%, Cl 32% |
| 108.7 | 92.0 | A | 17.1 | 0.5 | 8 12 80 | Br 78%, Cl 17% |
| 109.2 | 91.6 | A | 9.75 | 0.3 | 3 1 96 | Br 95% |
| 109.3 | 91.5 | A | 1.61 | 0.0 | 8 7 85 | Br 89% |
| 110.8 | 90.3 | A | 3.97 | 0.1 | 66 11 24 | Br 92% |
| 113.4 | 88.1 | A | 1.70 | 0.0 | 77 23 0 | Br 92% |
| 113.6 | 88.0 | A | 11.7 | 0.3 | 6 94 0 | Br 93% |
| 113.8 | 87.9 | A | 0.360 | 0.0 | 83 16 1 | Br 94% |
| 115.7 | 86.4 | A | 4.92 | 0.1 | 17 60 23 | Br 90% |
| 116.7 | 85.7 | A | 0.885 | 0.0 | 6 78 15 | Br 88% |
| 117.4 | 85.2 | A | 3.57 | 0.1 | 35 17 48 | Br 91% |
| 118.0 | 84.7 | A | 4.41 | 0.1 | 2 33 65 | Br 92% |
| 119.4 | 83.8 | A | 1.58 | 0.0 | 13 0 87 | Br 91% |
| 121.6 | 82.2 | A | 13.6 | 0.4 | 1 99 0 | Br 91% |
| 122.7 | 81.5 | A | 1.61 | 0.0 | 20 42 38 | Cl 74%, Br 24% |
| 124.2 | 80.5 | A | 0.787 | 0.0 | 16 66 18 | Br 92% |
| 126.6 | 79.0 | A | 1.57 | 0.0 | 12 37 51 | Br 90% |
| 127.7 | 78.3 | A | 4.67 | 0.1 | 8 84 8 | Br 91% |
| 128.6 | 77.7 | A | 0.186 | 0.0 | 7 90 3 | Br 98% |
| 132.0 | 75.8 | A | 0.817 | 0.0 | 4 15 81 | Br 94% |
| 136.9 | 73.0 | A | 2.21 | 0.1 | 16 52 32 | Br 77%, Cl 18% |
| 139.4 | 71.8 | A | 6.02 | 0.2 | 64 25 12 | Cl 61%, Br 28% |
| 141.1 | 70.9 | A | 11.7 | 0.3 | 57 38 4 | Cl 80% |
| 149.0 | 67.1 | A | 24.8 | 0.7 | 5 32 63 | Cl 75%, Br 22% |
| 153.1 | 65.3 | A | 22.0 | 0.6 | 5 94 1 | Cl 82% |
| 162.1 | 61.7 | A | 10.4 | 0.3 | 12 72 16 | Cl 85% |
| 167.3 | 59.8 | A | 2.19 | 0.1 | 0 42 58 | Br 98% |
| 168.1 | 59.5 | A | 2.25 | 0.1 | 3 45 52 | Br 98% |
| 172.7 | 57.9 | A | 0.979 | 0.0 | 6 48 46 | Br 99% |
| 181.1 | 55.2 | A | 101 | 2.8 | 0 0 100 | Fe 76%, Br 22%; stretches Fe–Br |
| 186.6 | 53.6 | A | 271 | 7.4 | 13 87 0 | Fe 72%, Br 22%; stretches Fe–Br |
| 199.3 | 50.2 | A | 14.5 | 0.4 | 37 61 2 | Cl 88% |
| 203.4 | 49.2 | A | 106 | 2.9 | 82 18 0 | Fe 77%, Br 22%; stretches Fe–Br |
| 205.9 | 48.6 | A | 193 | 5.3 | 87 13 0 | Fe 76%, Br 22%; stretches Fe–Br |
| 212.0 | 47.2 | A | 148 | 4.0 | 2 2 96 | Fe 70%, Br 24%; stretches Fe–Br |
| 218.2 | 45.8 | A | 255 | 7.0 | 13 80 6 | Fe 54%, Br 22%, Sc 21%; stretches Fe–Br |
| 226.0 | 44.3 | A | 193 | 5.3 | 1 1 98 | Sc 72%, Br 16% |
| 234.8 | 42.6 | A | 187 | 5.1 | 95 0 5 | Sc 79%, Br 17% |
| 240.9 | 41.5 | A | 150 | 4.1 | 0 86 14 | Sc 62%, Br 18% |
| 254.0 | 39.4 | A | 153 | 4.2 | 1 6 92 | Sc 72%, Br 18% |
| 256.0 | 39.1 | A | 12.4 | 0.3 | 31 15 54 | Cl 87%; stretches Sc–Cl |
| 280.8 | 35.6 | A | 229 | 6.3 | 97 1 2 | Sc 62%, Cl 38%; stretches Sc–Cl |
| 301.9 | 33.1 | A | 219 | 6.0 | 0 47 53 | Sc 62%, Cl 36%; stretches Sc–Cl |

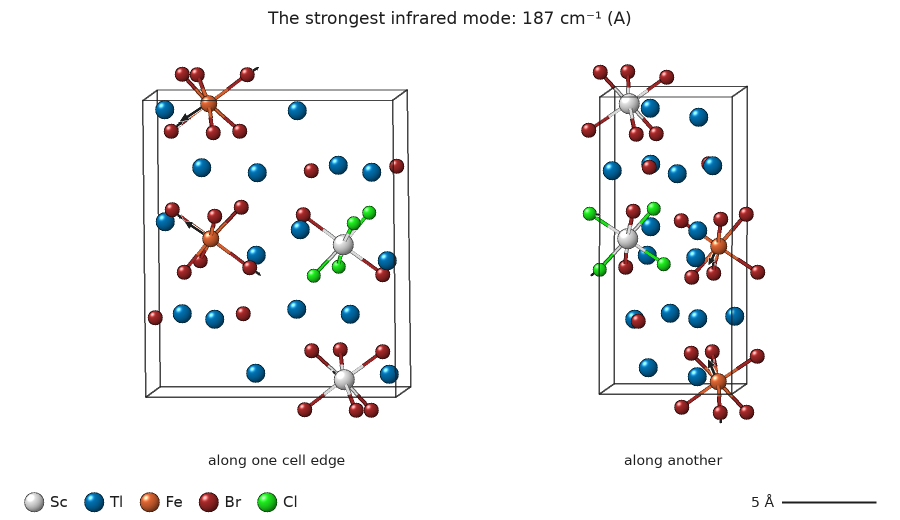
The strongest infrared mode of ordering F1-131 (P1), at 187 cm⁻¹ (A). Its kinetic energy and motion: Fe 72%, Br 22%; stretches Fe–Br. The arrows give the atoms' displacements, much enlarged and seen along two edges of the cell. Those under 15% of the largest are left out.

#### The spectrum

A line's oscillator tensor is S(αβ) = 4π(e²/4πε₀) p(α) p(β)/V, with e²/4πε₀ = 14.400 eV Å and V = 1499.51 Å³, times 521.47² to put it in cm⁻². With ε∞, from the permittivity's run, in the last row:

| cm⁻¹ | S xx | yy | zz | yz | xz | xy |
| --- | --- | --- | --- | --- | --- | --- |
| 16.7 | 35 | 3 | 0 | 0 | -1 | -10 |
| 18.0 | 174 | 29 | 0 | 2 | -5 | -71 |
| 18.5 | 0 | 11 | 19 | -14 | 3 | -2 |
| 19.1 | 723 | 60 | 0 | 1 | -3 | -209 |
| 20.4 | 56 | 16 | 0 | 0 | 0 | -30 |
| 22.1 | 1 | 1 | 5 | -2 | 2 | -1 |
| 22.5 | 18 | 9 | 0 | 1 | -2 | -13 |
| 23.9 | 5 | 8 | 8 | -8 | 6 | -6 |
| 25.1 | 1 | 31 | 106 | 58 | 8 | 4 |
| 25.6 | 1 | 0 | 66 | 4 | 7 | 0 |
| 26.1 | 45 | 107 | 17 | -42 | -27 | 69 |
| 26.6 | 4 | 17 | 125 | 46 | 21 | 8 |
| 27.4 | 13 | 0 | 1 | -1 | -4 | 2 |
| 27.5 | 7 | 13 | 2 | -5 | -4 | 10 |
| 28.7 | 0 | 15 | 25 | 19 | 3 | 2 |
| 29.4 | 6 | 21 | 3 | 8 | -4 | -12 |
| 29.7 | 4 | 10 | 6 | 7 | -4 | -6 |
| 30.6 | 6 | 95 | 0 | 0 | 0 | 23 |
| 31.1 | 81 | 7 | 22 | 13 | -42 | -24 |
| 31.4 | 7 | 18 | 8 | -12 | -7 | 11 |
| 31.6 | 4 | 4 | 0 | 0 | 0 | 4 |
| 32.1 | 15 | 0 | 1 | 0 | -4 | -2 |
| 32.8 | 47 | 13 | 2 | 5 | -9 | -24 |
| 33.2 | 150 | 77 | 1 | 10 | -13 | -108 |
| 33.5 | 13 | 0 | 2 | -1 | 5 | -2 |
| 34.1 | 222 | 82 | 1 | -7 | 11 | -135 |
| 34.5 | 19 | 7 | 0 | 0 | 0 | 11 |
| 35.1 | 54 | 25 | 10 | 16 | -23 | -37 |
| 35.5 | 2 | 10 | 36 | -19 | -9 | 5 |
| 36.1 | 20 | 130 | 5 | 24 | -10 | -51 |
| 36.7 | 121 | 102 | 6 | -25 | -27 | 111 |
| 38.0 | 5 | 9 | 11 | 10 | 7 | 7 |
| 38.5 | 3 | 36 | 1 | -7 | -2 | 10 |
| 39.7 | 1330 | 99 | 20 | 44 | 162 | 362 |
| 39.9 | 0 | 25 | 16 | 20 | -2 | -3 |
| 40.9 | 1091 | 89 | 65 | 76 | 267 | 312 |
| 42.0 | 2 | 52 | 260 | -117 | -21 | 10 |
| 42.5 | 3 | 91 | 193 | 133 | -23 | -16 |
| 42.7 | 184 | 3 | 10 | -6 | 44 | -23 |
| 43.2 | 103 | 16 | 295 | 69 | -175 | -41 |
| 43.8 | 0 | 53 | 0 | -2 | 0 | -4 |
| 46.7 | 2427 | 347 | 82 | -168 | -445 | 917 |
| 47.1 | 1573 | 272 | 1625 | -665 | -1599 | 655 |
| 48.1 | 2013 | 365 | 225 | 286 | 672 | 857 |
| 48.9 | 32 | 147 | 99 | -121 | -57 | 69 |
| 49.1 | 9 | 21 | 166 | -59 | -38 | 14 |
| 49.9 | 383 | 751 | 68 | 226 | -162 | -537 |
| 50.1 | 1 | 405 | 224 | 301 | 11 | 14 |
| 51.5 | 200 | 226 | 5920 | -1157 | 1089 | -213 |
| 51.7 | 311 | 459 | 270 | 352 | -290 | -378 |
| 52.4 | 2766 | 1380 | 1293 | -1336 | 1891 | -1954 |
| 53.6 | 875 | 97 | 204 | -140 | -422 | 291 |
| 54.0 | 1016 | 710 | 174 | 351 | -420 | -849 |
| 54.6 | 1629 | 2224 | 281 | 790 | 676 | 1903 |
| 55.6 | 230 | 612 | 1814 | -1054 | 646 | -375 |
| 56.5 | 244 | 1238 | 4301 | 2307 | -1023 | -549 |
| 56.9 | 22 | 2438 | 1390 | 1841 | -174 | -231 |
| 57.4 | 10 | 5372 | 2351 | -3553 | -151 | 228 |
| 58.9 | 1 | 98 | 25 | 49 | -4 | -8 |
| 59.6 | 479 | 3643 | 291 | 1030 | -373 | -1321 |
| 61.0 | 11 | 5 | 1056 | -73 | -106 | 7 |
| 62.3 | 95 | 123 | 265 | -180 | 159 | -108 |
| 63.0 | 309 | 223 | 0 | 1 | -1 | -263 |
| 63.9 | 0 | 130 | 186 | -156 | -2 | 1 |
| 64.7 | 2 | 251 | 0 | -7 | 1 | -23 |
| 65.5 | 32 | 96 | 1 | 9 | 5 | 55 |
| 66.6 | 50 | 770 | 197 | 390 | 99 | 196 |
| 68.5 | 101 | 545 | 372 | 450 | -194 | -235 |
| 69.0 | 156 | 212 | 153 | -180 | 155 | -182 |
| 69.5 | 187 | 276 | 79 | 148 | 122 | 228 |
| 71.0 | 34 | 24 | 685 | 129 | -152 | -29 |
| 72.8 | 30 | 69 | 221 | 123 | -81 | -45 |
| 73.7 | 128 | 9 | 296 | 51 | -195 | -33 |
| 76.2 | 0 | 2 | 516 | 30 | -13 | -1 |
| 77.4 | 235 | 932 | 178 | 407 | -204 | -468 |
| 77.8 | 79 | 6 | 418 | -52 | 182 | -22 |
| 78.8 | 33 | 1715 | 11 | 134 | -19 | -236 |
| 79.8 | 326 | 725 | 10 | 85 | 57 | 487 |
| 80.5 | 9 | 90 | 112 | -100 | -31 | 28 |
| 82.3 | 53 | 7 | 13 | 9 | -26 | -19 |
| 83.3 | 18 | 270 | 146 | -199 | -51 | 69 |
| 84.4 | 25 | 85 | 62 | 73 | 40 | 46 |
| 85.0 | 35 | 67 | 4 | 16 | 12 | 48 |
| 86.4 | 288 | 369 | 220 | -285 | 252 | -326 |
| 87.3 | 22 | 303 | 25 | -88 | 24 | -82 |
| 89.2 | 31 | 5 | 1506 | 87 | -215 | -12 |
| 91.4 | 2 | 763 | 36 | 166 | -8 | -37 |
| 92.7 | 18 | 3 | 3 | -3 | 8 | -8 |
| 93.4 | 87 | 608 | 22 | 115 | 43 | 230 |
| 94.9 | 103 | 2 | 132 | 18 | 117 | 16 |
| 98.1 | 98 | 89 | 217 | -139 | -146 | 93 |
| 98.6 | 99 | 53 | 16 | 30 | 40 | 73 |
| 99.2 | 33 | 1 | 78 | -9 | -51 | 6 |
| 100.0 | 77 | 89 | 498 | -211 | 196 | -83 |
| 101.2 | 11 | 110 | 384 | 205 | 65 | 35 |
| 103.4 | 107 | 45 | 3 | -11 | 18 | -69 |
| 105.3 | 0 | 164 | 29 | -69 | -1 | 3 |
| 106.6 | 477 | 17 | 82 | 38 | -198 | -91 |
| 107.9 | 36 | 20 | 226 | 67 | -91 | -27 |
| 108.7 | 89 | 143 | 917 | -361 | 286 | -113 |
| 109.2 | 20 | 6 | 630 | -62 | 113 | -11 |
| 109.3 | 9 | 7 | 92 | -26 | -29 | 8 |
| 110.8 | 176 | 28 | 63 | 42 | -105 | -70 |
| 113.4 | 89 | 26 | 0 | -2 | 3 | -48 |
| 113.6 | 47 | 739 | 0 | 14 | 4 | 186 |
| 113.8 | 20 | 4 | 0 | -1 | -2 | 9 |
| 115.7 | 58 | 198 | 75 | -122 | 66 | -107 |
| 116.7 | 4 | 47 | 9 | -21 | 6 | -13 |
| 117.4 | 84 | 41 | 116 | 69 | -98 | -59 |
| 118.0 | 5 | 98 | 194 | 138 | 30 | 22 |
| 119.4 | 14 | 0 | 93 | 3 | 35 | 1 |
| 121.6 | 8 | 908 | 1 | 25 | -2 | -85 |
| 122.7 | 21 | 46 | 41 | -43 | -30 | 31 |
| 124.2 | 8 | 35 | 10 | -19 | -9 | 17 |
| 126.6 | 13 | 39 | 54 | 46 | 27 | 22 |
| 127.7 | 26 | 263 | 25 | -81 | -26 | 83 |
| 128.6 | 1 | 11 | 0 | -2 | 1 | -3 |
| 132.0 | 2 | 8 | 45 | -19 | 9 | -4 |
| 136.9 | 24 | 77 | 47 | -60 | -34 | 43 |
| 139.4 | 258 | 100 | 48 | 69 | 112 | 160 |
| 141.1 | 453 | 302 | 34 | -102 | 125 | -370 |
| 149.0 | 76 | 532 | 1059 | -751 | -284 | 202 |
| 153.1 | 77 | 1382 | 19 | 162 | -38 | -326 |
| 162.1 | 84 | 505 | 112 | 238 | 97 | 206 |
| 167.3 | 0 | 62 | 85 | -73 | 3 | -3 |
| 168.1 | 4 | 68 | 79 | 73 | -19 | -17 |
| 172.7 | 4 | 32 | 30 | -31 | -11 | 12 |
| 181.1 | 8 | 22 | 6797 | -385 | -239 | 14 |
| 186.6 | 2330 | 15921 | 19 | -555 | -212 | 6091 |
| 199.3 | 363 | 596 | 19 | -105 | 82 | -465 |
| 203.4 | 5846 | 1245 | 17 | -146 | 315 | -2698 |
| 205.9 | 11320 | 1649 | 24 | -200 | 524 | -4321 |
| 212.0 | 161 | 228 | 9551 | -1476 | -1241 | 192 |
| 218.2 | 2321 | 13838 | 1042 | 3797 | 1555 | 5667 |
| 226.0 | 86 | 115 | 12768 | -1213 | 1050 | -100 |
| 234.8 | 11884 | 11 | 667 | -85 | -2814 | 360 |
| 240.9 | 3 | 8658 | 1413 | -3498 | 69 | -171 |
| 254.0 | 138 | 658 | 9472 | -2496 | -1143 | 301 |
| 256.0 | 259 | 126 | 453 | -239 | 343 | -181 |
| 280.8 | 14931 | 154 | 330 | -225 | 2219 | -1515 |
| 301.9 | 42 | 6902 | 7819 | 7346 | -575 | -540 |
| ε∞ | 4.396 | 4.695 | 4.720 | -0.004 | -0.006 | -0.030 |

Each line is a damped oscillator, which adds S/(ω₀² − ω² − iγω) to ε∞. A harmonic calculation gives no γ, so for drawing and tabulating the curves it is set to 3 cm⁻¹ plus 2% of ω₀, which is a setting and not a result. The peaks' heights rest on that, and their areas don't. With the complex index N = √ε, the reflectivity at normal incidence is |(N − 1)/(N + 1)|² and the absorption coefficient is 4πω Im N, with ω in cm⁻¹. Where a line is strong enough for its longitudinal frequency to lie well above it compared with the damping, the real part of the permittivity along its polarisation is negative over much of the range between the two, so light of that polarisation is strongly reflected there (a reststrahlen band), with a peak reflectivity that depends on the assumed damping. The permittivity has off-diagonal entries, which mix the polarisations, so these curves from its diagonal are approximate.

| cm⁻¹ | ε xx (real, imaginary) | ε yy (real, imaginary) | ε zz (real, imaginary) | Reflectivity along x, y, z (%) | Mean absorption (cm⁻¹) |
| --- | --- | --- | --- | --- | --- |
| 4 | 16.99, 0.18 | 15.94, 0.07 | 15.90, 0.07 | 37.2 35.9 35.9 | 0.669 |
| 8 | 17.66, 0.46 | 16.17, 0.16 | 16.12, 0.15 | 37.9 36.2 36.1 | 3.11 |
| 12 | 19.20, 1.12 | 16.64, 0.32 | 16.51, 0.25 | 39.5 36.8 36.6 | 9.94 |
| 16 | 22.74, 4.91 | 17.53, 0.89 | 17.17, 0.48 | 43.3 37.8 37.4 | 45.3 |
| 20 | 10.52, 11.07 | 16.87, 1.81 | 17.89, 0.89 | 38.8 37.2 38.2 | 156 |
| 24 | 13.42, 2.81 | 18.17, 1.85 | 19.37, 2.57 | 33.3 38.6 39.9 | 89.5 |
| 28 | 16.76, 2.62 | 18.19, 2.41 | 17.41, 2.56 | 37.2 38.7 37.9 | 106 |
| 32 | 20.15, 5.26 | 19.21, 3.14 | 19.48, 1.82 | 41.4 39.9 39.9 | 153 |
| 36 | 21.62, 7.44 | 19.98, 4.26 | 22.37, 2.55 | 43.3 40.9 42.6 | 231 |
| 40 | 21.40, 18.76 | 21.96, 4.52 | 27.00, 5.19 | 49.4 42.6 46.4 | 478 |
| 44 | 21.70, 15.82 | 25.99, 6.07 | 29.63, 10.22 | 47.7 45.9 49.1 | 576 |
| 48 | 6.46, 33.95 | 30.57, 14.47 | 32.58, 22.50 | 59.4 50.8 54.3 | 1387 |
| 52 | 3.25, 29.81 | 30.64, 26.88 | 17.07, 46.39 | 58.3 55.5 62.8 | 2162 |
| 56 | -15.27, 17.21 | 18.46, 48.05 | 2.11, 47.42 | 71.8 63.2 65.9 | 3097 |
| 60 | -8.65, 6.85 | -18.80, 31.93 | -17.71, 19.99 | 69.3 72.6 73.5 | 3301 |
| 64 | -5.05, 3.86 | -10.41, 11.60 | -10.67, 8.24 | 64.0 67.5 71.9 | 2538 |
| 68 | -2.01, 2.98 | -6.03, 9.00 | -4.23, 6.34 | 44.1 58.5 53.6 | 1997 |
| 72 | -0.96, 2.09 | -2.92, 4.76 | -3.06, 5.97 | 33.7 48.1 48.1 | 1674 |
| 76 | 0.60, 1.98 | 2.19, 6.38 | -1.71, 5.11 | 14.1 29.4 40.4 | 1353 |
| 80 | 0.56, 2.16 | -3.04, 8.62 | -1.35, 3.15 | 15.5 48.7 37.0 | 1651 |
| 84 | 1.34, 1.43 | -1.58, 4.24 | 0.91, 2.67 | 7.1 39.0 16.6 | 1154 |
| 88 | 1.54, 1.20 | -0.46, 3.48 | 1.90, 4.31 | 5.5 29.2 22.2 | 1124 |
| 92 | 2.40, 0.87 | 0.13, 3.81 | 0.25, 2.61 | 6.1 26.3 20.4 | 1050 |
| 96 | 2.83, 0.98 | 0.13, 1.97 | 1.99, 2.01 | 7.8 18.4 10.4 | 762 |
| 100 | 3.00, 1.05 | 1.36, 1.50 | 2.26, 2.93 | 8.6 7.5 15.3 | 721 |
| 104 | 3.47, 1.11 | 2.26, 1.25 | 2.53, 2.03 | 10.4 7.0 11.0 | 564 |
| 108 | 3.10, 1.41 | 2.99, 1.28 | 2.84, 3.76 | 10.0 9.2 19.0 | 779 |
| 112 | 3.09, 0.97 | 3.70, 1.77 | 1.07, 1.94 | 8.7 12.7 11.3 | 694 |
| 116 | 3.26, 0.68 | 3.12, 1.89 | 2.15, 1.24 | 8.8 11.6 6.7 | 539 |
| 120 | 3.52, 0.41 | 3.56, 1.84 | 2.33, 0.94 | 9.5 12.6 6.0 | 444 |
| 124 | 3.86, 0.31 | 2.94, 1.47 | 2.90, 0.57 | 10.7 9.7 7.2 | 343 |
| 128 | 4.15, 0.28 | 3.37, 1.02 | 3.35, 0.46 | 11.7 9.8 8.8 | 250 |
| 132 | 4.45, 0.27 | 3.90, 0.60 | 3.77, 0.39 | 12.8 11.1 10.4 | 174 |
| 136 | 4.80, 0.45 | 4.53, 0.63 | 4.16, 0.39 | 14.0 13.3 11.8 | 197 |
| 140 | 4.69, 0.95 | 4.87, 0.89 | 4.48, 0.45 | 14.1 14.6 13.0 | 308 |
| 144 | 4.38, 0.53 | 5.13, 0.80 | 4.91, 0.56 | 12.7 15.3 14.5 | 258 |
| 148 | 4.69, 0.35 | 5.69, 1.27 | 5.04, 1.29 | 13.6 17.5 15.6 | 392 |
| 152 | 4.89, 0.32 | 5.45, 1.96 | 4.39, 0.83 | 14.3 17.8 13.0 | 434 |
| 156 | 5.08, 0.25 | 4.78, 1.28 | 4.85, 0.46 | 14.9 14.8 14.2 | 293 |
| 160 | 5.34, 0.27 | 5.48, 0.99 | 5.32, 0.45 | 15.7 16.6 15.7 | 246 |
| 164 | 5.52, 0.28 | 5.71, 0.96 | 5.69, 0.53 | 16.3 17.2 16.9 | 254 |
| 168 | 5.81, 0.27 | 6.35, 0.86 | 6.13, 0.69 | 17.1 18.9 18.2 | 258 |
| 172 | 6.14, 0.33 | 7.18, 0.96 | 6.77, 0.92 | 18.1 21.1 20.1 | 304 |
| 176 | 6.55, 0.44 | 8.36, 1.43 | 7.77, 1.90 | 19.3 24.1 23.1 | 494 |
| 180 | 7.11, 0.72 | 10.13, 2.90 | 7.16, 5.31 | 20.8 28.4 27.2 | 1149 |
| 184 | 7.66, 1.61 | 11.39, 8.29 | 2.91, 3.48 | 22.7 35.8 17.8 | 1813 |
| 188 | 6.66, 2.20 | 1.07, 11.08 | 3.80, 1.37 | 21.0 42.1 12.0 | 2371 |
| 192 | 7.30, 1.52 | 0.39, 4.00 | 4.80, 0.86 | 21.8 25.7 14.4 | 1466 |
| 196 | 8.76, 2.14 | 2.60, 2.27 | 5.65, 0.79 | 25.4 12.3 16.9 | 967 |
| 200 | 10.32, 4.74 | 3.96, 2.35 | 6.52, 0.97 | 30.5 15.1 19.4 | 1238 |
| 204 | 7.58, 10.44 | 4.41, 3.00 | 7.59, 1.55 | 36.9 17.8 22.5 | 2212 |
| 208 | 0.09, 7.64 | 4.44, 2.67 | 8.85, 3.42 | 37.4 17.0 26.8 | 2715 |
| 212 | 1.09, 3.28 | 5.98, 3.16 | 6.33, 7.07 | 19.3 21.2 30.2 | 2639 |
| 216 | 2.66, 2.60 | 6.55, 6.91 | 4.10, 4.35 | 13.8 30.0 21.7 | 2636 |
| 220 | 2.69, 2.33 | -0.11, 7.46 | 5.43, 3.90 | 12.6 37.6 21.9 | 3130 |
| 224 | 3.69, 1.68 | -0.16, 3.00 | 5.90, 6.85 | 12.4 25.4 29.5 | 2758 |
| 228 | 5.00, 2.18 | 1.35, 1.69 | 0.38, 6.50 | 17.1 8.8 33.8 | 2737 |
| 232 | 5.74, 4.74 | 2.65, 1.50 | 0.75, 2.91 | 24.4 9.0 18.7 | 2361 |
| 236 | 1.06, 6.26 | 3.81, 2.32 | 1.90, 2.00 | 31.3 14.6 10.4 | 2819 |
| 240 | 0.14, 2.57 | 2.95, 4.78 | 2.67, 1.88 | 21.0 23.0 10.7 | 2816 |
| 244 | 1.21, 1.22 | 0.13, 3.10 | 3.13, 1.63 | 5.8 23.5 10.8 | 2219 |
| 248 | 2.04, 0.78 | 0.75, 1.39 | 4.18, 2.02 | 4.5 8.8 14.6 | 1447 |
| 252 | 2.64, 0.66 | 1.46, 0.98 | 4.29, 4.19 | 6.4 4.2 21.3 | 1596 |
| 256 | 3.01, 0.65 | 1.69, 0.77 | 0.83, 4.19 | 7.8 3.5 24.5 | 1915 |
| 260 | 3.39, 0.56 | 2.02, 0.46 | 0.69, 1.77 | 9.1 3.6 12.0 | 1186 |
| 264 | 3.88, 0.59 | 2.37, 0.32 | 1.47, 0.89 | 11.0 4.7 3.7 | 671 |
| 268 | 4.45, 0.79 | 2.65, 0.26 | 2.06, 0.57 | 13.2 5.8 4.0 | 518 |
| 272 | 5.17, 1.32 | 2.90, 0.24 | 2.51, 0.43 | 16.0 6.8 5.4 | 561 |
| 276 | 5.93, 2.85 | 3.12, 0.24 | 2.87, 0.40 | 20.5 7.8 6.9 | 873 |
| 280 | 4.09, 6.05 | 3.31, 0.28 | 3.13, 0.44 | 27.0 8.6 8.0 | 1724 |
| 284 | 0.11, 4.06 | 3.49, 0.29 | 3.34, 0.42 | 27.3 9.3 8.8 | 1901 |
| 288 | 0.43, 1.70 | 3.74, 0.35 | 3.66, 0.44 | 13.7 10.3 10.0 | 1229 |
| 292 | 1.15, 0.86 | 4.05, 0.53 | 4.04, 0.63 | 3.4 11.5 11.6 | 811 |
| 296 | 1.67, 0.52 | 4.41, 1.02 | 4.46, 1.18 | 2.5 13.3 13.7 | 890 |
| 300 | 2.03, 0.36 | 4.14, 2.24 | 4.17, 2.55 | 3.4 15.1 16.1 | 1579 |
| 304 | 2.28, 0.26 | 2.34, 2.11 | 2.14, 2.41 | 4.3 11.2 12.6 | 1858 |
| 308 | 2.48, 0.20 | 2.19, 0.94 | 1.97, 1.07 | 5.1 5.6 5.5 | 955 |
| 312 | 2.64, 0.15 | 2.51, 0.46 | 2.35, 0.53 | 5.7 5.5 5.0 | 479 |
| 316 | 2.78, 0.13 | 2.77, 0.28 | 2.64, 0.32 | 6.3 6.3 5.9 | 290 |
| 320 | 2.89, 0.11 | 2.96, 0.19 | 2.86, 0.22 | 6.7 7.1 6.7 | 200 |
| 324 | 2.99, 0.09 | 3.10, 0.14 | 3.02, 0.16 | 7.1 7.6 7.3 | 150 |
| 328 | 3.07, 0.08 | 3.21, 0.11 | 3.15, 0.12 | 7.5 8.1 7.8 | 120 |
| 332 | 3.14, 0.07 | 3.31, 0.09 | 3.26, 0.10 | 7.8 8.4 8.2 | 98.9 |
| 336 | 3.21, 0.06 | 3.39, 0.07 | 3.35, 0.08 | 8.0 8.8 8.6 | 84.1 |
| 340 | 3.27, 0.05 | 3.45, 0.06 | 3.42, 0.07 | 8.3 9.0 8.9 | 73.0 |
| 344 | 3.32, 0.05 | 3.51, 0.05 | 3.49, 0.06 | 8.5 9.3 9.2 | 64.4 |
| 348 | 3.37, 0.04 | 3.57, 0.05 | 3.55, 0.06 | 8.7 9.5 9.4 | 57.6 |
| 352 | 3.41, 0.04 | 3.61, 0.04 | 3.60, 0.05 | 8.9 9.6 9.6 | 52.0 |
| 356 | 3.45, 0.04 | 3.66, 0.04 | 3.65, 0.04 | 9.0 9.8 9.8 | 47.3 |

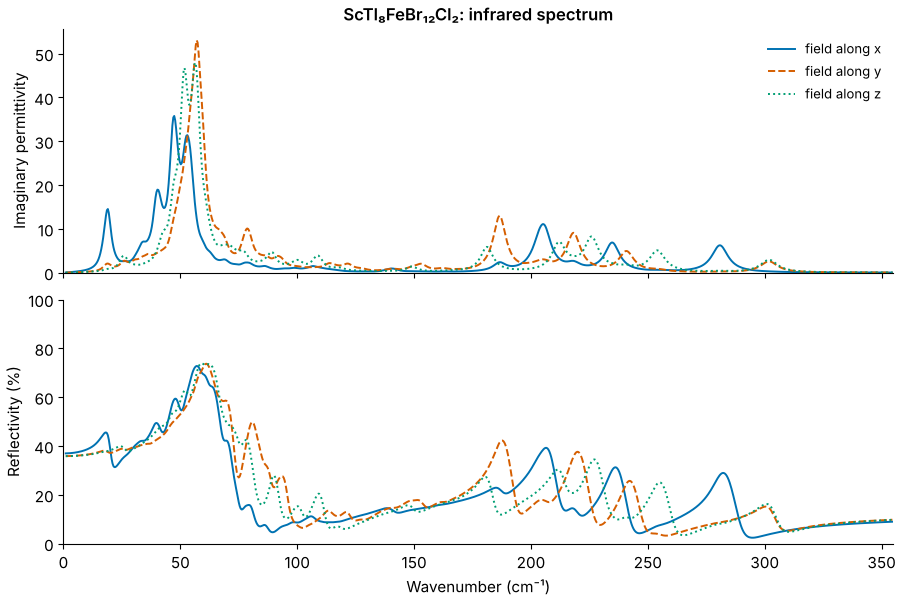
The imaginary permittivity (top) and the reflectivity at normal incidence (bottom) of ordering F1-131 (P1), for light polarised along each Cartesian axis. Each line has an assumed width of 3 cm⁻¹ plus 2% of its frequency.

Without damping, the widest bands of negative permittivity are 281–289 cm⁻¹ along x; 218–225 cm⁻¹ along y; 254–260 cm⁻¹ along z.

#### Error bars

The whole strength is 3651 ± 8 km/mol per formula unit. Worked out again, it changes by 7.5 with the field's response from the other k-mesh.

The error bars are numerical, and rounded up. They leave out the functional's own error, which is usually the larger, and all effects of temperature.

### Ordering F1-833 (P1)

#### The lines

A vibration absorbs infrared light if it moves charge. Its dipole p is the sum over the atoms of the Born charge times the mass-weighted eigenvector over the root of the mass. The modes are from r²SCAN+rVV10 with a Hubbard U of 4.15 eV on Fe and the Born charges from HSE06, both in our DFT code. A line's strength, averaged over directions, is 974.88 |p|² in km/mol of cells, with p in e/√amu. For the strongest, at 216 cm⁻¹ (A), that is 974.88 × 0.57533 = 560.9 km/mol, or 280.4 for each of the cell's 2 formula units.

The log of the vibrations tells of the spins and the U.

| cm⁻¹ | µm | Symmetry | Strength (km/mol per formula unit) | Share of all (%) | Share along x, y, z (%) | Kinetic energy and motion |
| --- | --- | --- | --- | --- | --- | --- |
| 16.1 | 621.7 | A | 4.79 | 0.1 | 91 9 0 | Tl 83%, Br 15% |
| 17.3 | 578.8 | A | 1.82 | 0.0 | 93 7 0 | Tl 78%, Br 19% |
| 18.5 | 540.6 | A | 8.94 | 0.2 | 88 10 2 | Tl 78%, Br 19% |
| 18.9 | 530.1 | A | 1.17 | 0.0 | 67 21 12 | Tl 57%, Br 35% |
| 20.0 | 499.0 | A | 2.06 | 0.1 | 87 8 5 | Tl 71%, Br 25% |
| 21.6 | 461.9 | A | 0.150 | 0.0 | 0 99 1 | Tl 81%, Br 17% |
| 22.7 | 441.3 | A | 0.351 | 0.0 | 11 75 14 | Tl 66%, Br 29% |
| 24.0 | 417.4 | A | 0.220 | 0.0 | 98 1 1 | Tl 66%, Br 32% |
| 24.7 | 404.4 | A | 1.74 | 0.0 | 3 32 65 | Tl 74%, Br 23% |
| 25.3 | 396.0 | A | 0.700 | 0.0 | 10 2 88 | Tl 67%, Br 30% |
| 25.7 | 389.6 | A | 1.23 | 0.0 | 21 37 42 | Tl 79%, Br 20% |
| 26.5 | 377.9 | A | 3.05 | 0.1 | 5 24 71 | Tl 79%, Br 19% |
| 26.8 | 372.5 | A | 0.935 | 0.0 | 39 20 41 | Tl 73%, Br 23% |
| 27.4 | 365.0 | A | 0.106 | 0.0 | 35 65 1 | Tl 79%, Br 19% |
| 28.8 | 347.3 | A | 0.0763 | 0.0 | 3 72 26 | Tl 74%, Br 21% |
| 29.1 | 343.1 | A | 0.955 | 0.0 | 66 34 0 | Tl 83% |
| 29.6 | 337.6 | A | 0.725 | 0.0 | 51 1 48 | Tl 78%, Br 20% |
| 30.2 | 331.1 | A | 2.06 | 0.1 | 14 85 1 | Tl 89% |
| 30.6 | 326.7 | A | 1.80 | 0.0 | 3 75 22 | Tl 88% |
| 31.1 | 321.3 | A | 0.238 | 0.0 | 53 20 28 | Tl 83%, Br 15% |
| 31.4 | 318.0 | A | 1.41 | 0.0 | 78 15 8 | Tl 88% |
| 32.1 | 311.6 | A | 2.50 | 0.1 | 91 9 0 | Tl 89% |
| 32.5 | 307.9 | A | 7.32 | 0.2 | 78 22 0 | Tl 86% |
| 33.0 | 303.4 | A | 0.542 | 0.0 | 1 55 44 | Tl 92% |
| 33.1 | 301.7 | A | 1.30 | 0.0 | 92 0 8 | Tl 90% |
| 33.9 | 295.3 | A | 0.0283 | 0.0 | 22 0 78 | Tl 91% |
| 34.6 | 289.0 | A | 2.82 | 0.1 | 88 11 1 | Tl 85% |
| 34.7 | 288.2 | A | 1.95 | 0.1 | 6 82 12 | Tl 86% |
| 35.7 | 280.1 | A | 1.61 | 0.0 | 4 70 27 | Tl 89% |
| 36.3 | 275.3 | A | 3.47 | 0.1 | 20 79 1 | Tl 85% |
| 36.7 | 272.7 | A | 1.71 | 0.0 | 34 4 62 | Tl 78%, Br 20% |
| 37.7 | 265.3 | A | 0.775 | 0.0 | 81 19 0 | Tl 77%, Br 22% |
| 37.9 | 263.6 | A | 0.266 | 0.0 | 32 0 68 | Tl 78%, Br 22% |
| 39.5 | 253.4 | A | 16.4 | 0.5 | 92 8 0 | Tl 70%, Br 27% |
| 39.9 | 250.9 | A | 3.44 | 0.1 | 78 9 13 | Tl 85% |
| 41.0 | 243.9 | A | 15.3 | 0.4 | 79 12 9 | Tl 64%, Br 35% |
| 42.0 | 238.3 | A | 7.63 | 0.2 | 94 0 6 | Tl 81%, Br 18% |
| 42.5 | 235.0 | A | 6.61 | 0.2 | 6 2 93 | Tl 82%, Br 17% |
| 42.8 | 233.8 | A | 3.21 | 0.1 | 29 15 56 | Tl 83% |
| 43.0 | 232.7 | A | 5.60 | 0.2 | 89 2 8 | Tl 67%, Br 32% |
| 43.2 | 231.6 | A | 8.29 | 0.2 | 47 8 46 | Tl 80%, Br 18% |
| 46.2 | 216.6 | A | 60.3 | 1.7 | 88 11 1 | Tl 55%, Br 43% |
| 47.0 | 213.0 | A | 28.0 | 0.8 | 49 6 44 | Tl 48%, Br 47% |
| 47.6 | 210.1 | A | 5.37 | 0.1 | 0 97 2 | Br 50%, Tl 46% |
| 47.9 | 208.7 | A | 4.95 | 0.1 | 56 27 17 | Tl 62%, Br 36% |
| 48.4 | 206.7 | A | 23.4 | 0.6 | 27 1 73 | Tl 58%, Br 39% |
| 49.7 | 201.2 | A | 14.1 | 0.4 | 71 13 16 | Br 51%, Tl 43% |
| 50.3 | 199.0 | A | 16.7 | 0.5 | 9 6 85 | Tl 68%, Br 30% |
| 50.8 | 196.7 | A | 14.7 | 0.4 | 1 22 76 | Tl 58%, Br 37% |
| 51.3 | 195.1 | A | 93.3 | 2.6 | 3 6 91 | Br 51%, Tl 44% |
| 52.3 | 191.2 | A | 86.2 | 2.4 | 61 29 10 | Br 53%, Tl 43% |
| 53.0 | 188.8 | A | 28.3 | 0.8 | 27 73 0 | Br 52%, Tl 43% |
| 53.3 | 187.6 | A | 33.4 | 0.9 | 4 24 72 | Br 52%, Tl 45% |
| 54.3 | 184.2 | A | 46.7 | 1.3 | 57 42 1 | Br 55%, Tl 41% |
| 55.9 | 179.0 | A | 96.2 | 2.6 | 0 17 82 | Br 56%, Tl 39% |
| 56.1 | 178.2 | A | 24.6 | 0.7 | 0 40 60 | Br 54%, Tl 41% |
| 57.1 | 175.2 | A | 33.7 | 0.9 | 7 32 62 | Br 57%, Tl 34% |
| 57.6 | 173.5 | A | 121 | 3.3 | 1 99 0 | Br 63%, Tl 33% |
| 58.8 | 170.2 | A | 43.0 | 1.2 | 2 98 0 | Br 48%, Tl 45% |
| 59.6 | 167.7 | A | 19.7 | 0.5 | 21 74 5 | Br 52%, Tl 44% |
| 61.4 | 162.9 | A | 20.3 | 0.6 | 10 18 72 | Br 73%, Tl 22% |
| 62.3 | 160.5 | A | 18.0 | 0.5 | 15 30 55 | Br 64%, Tl 29% |
| 63.2 | 158.2 | A | 9.27 | 0.3 | 48 37 15 | Br 57%, Tl 41% |
| 64.1 | 156.1 | A | 2.54 | 0.1 | 2 33 64 | Br 73%, Tl 22% |
| 64.5 | 155.1 | A | 2.42 | 0.1 | 70 0 29 | Br 68%, Tl 25% |
| 65.3 | 153.2 | A | 11.0 | 0.3 | 35 47 18 | Br 78%, Tl 20% |
| 66.7 | 149.9 | A | 12.5 | 0.3 | 27 73 0 | Br 81% |
| 67.4 | 148.5 | A | 21.6 | 0.6 | 3 36 62 | Br 73%, Tl 21% |
| 68.8 | 145.3 | A | 4.25 | 0.1 | 63 16 21 | Br 75% |
| 70.2 | 142.4 | A | 30.2 | 0.8 | 1 32 66 | Br 71%, Tl 20% |
| 70.4 | 142.1 | A | 7.13 | 0.2 | 73 8 18 | Br 67%, Tl 15% |
| 71.4 | 140.0 | A | 2.95 | 0.1 | 0 8 92 | Br 73%, Tl 19% |
| 74.6 | 134.1 | A | 8.92 | 0.2 | 13 5 81 | Br 75% |
| 76.1 | 131.3 | A | 1.23 | 0.0 | 10 55 35 | Br 78% |
| 77.5 | 129.0 | A | 12.1 | 0.3 | 7 86 7 | Br 80% |
| 78.2 | 127.9 | A | 0.723 | 0.0 | 38 58 4 | Br 78% |
| 78.5 | 127.4 | A | 7.48 | 0.2 | 66 31 3 | Br 85% |
| 78.9 | 126.7 | A | 6.88 | 0.2 | 10 81 9 | Br 80% |
| 79.9 | 125.2 | A | 27.2 | 0.7 | 0 90 10 | Br 75% |
| 80.8 | 123.7 | A | 11.1 | 0.3 | 26 65 9 | Br 76% |
| 81.8 | 122.3 | A | 0.458 | 0.0 | 75 25 0 | Br 85% |
| 83.6 | 119.7 | A | 4.72 | 0.1 | 0 82 18 | Br 89% |
| 85.5 | 116.9 | A | 0.769 | 0.0 | 33 2 65 | Br 89% |
| 87.0 | 114.9 | A | 7.28 | 0.2 | 18 82 0 | Br 84% |
| 88.7 | 112.7 | A | 8.63 | 0.2 | 0 0 100 | Br 83% |
| 89.1 | 112.2 | A | 6.32 | 0.2 | 0 2 97 | Br 93% |
| 89.8 | 111.3 | A | 10.9 | 0.3 | 1 1 98 | Br 85% |
| 92.5 | 108.1 | A | 3.12 | 0.1 | 4 44 52 | Br 92% |
| 93.7 | 106.7 | A | 1.41 | 0.0 | 2 98 0 | Br 89% |
| 94.7 | 105.6 | A | 0.759 | 0.0 | 38 25 37 | Br 88% |
| 96.3 | 103.9 | A | 15.3 | 0.4 | 11 85 4 | Br 81% |
| 97.1 | 103.0 | A | 7.30 | 0.2 | 28 12 60 | Br 76%, Cl 17% |
| 98.9 | 101.1 | A | 0.506 | 0.0 | 90 8 2 | Br 95% |
| 100.3 | 99.7 | A | 8.46 | 0.2 | 1 29 71 | Br 90% |
| 101.7 | 98.4 | A | 4.14 | 0.1 | 18 13 68 | Br 92% |
| 104.3 | 95.9 | A | 4.02 | 0.1 | 9 45 46 | Br 91% |
| 105.7 | 94.6 | A | 10.6 | 0.3 | 24 1 75 | Br 91% |
| 106.5 | 93.9 | A | 8.29 | 0.2 | 66 28 6 | Br 90% |
| 108.6 | 92.1 | A | 3.08 | 0.1 | 26 43 31 | Br 95% |
| 109.5 | 91.3 | A | 27.7 | 0.8 | 2 0 98 | Br 92% |
| 110.0 | 90.9 | A | 1.20 | 0.0 | 59 29 11 | Br 88% |
| 110.7 | 90.4 | A | 0.682 | 0.0 | 80 4 15 | Br 84% |
| 111.0 | 90.1 | A | 3.50 | 0.1 | 10 79 11 | Br 79%, Cl 16% |
| 112.7 | 88.7 | A | 0.576 | 0.0 | 77 22 1 | Br 92% |
| 114.1 | 87.7 | A | 7.98 | 0.2 | 2 54 45 | Br 82% |
| 115.9 | 86.3 | A | 8.68 | 0.2 | 2 97 1 | Br 80% |
| 116.6 | 85.8 | A | 1.85 | 0.1 | 67 7 26 | Br 89% |
| 117.6 | 85.0 | A | 1.15 | 0.0 | 27 66 7 | Br 88% |
| 118.3 | 84.5 | A | 1.49 | 0.0 | 33 0 66 | Br 88% |
| 120.7 | 82.8 | A | 5.26 | 0.1 | 17 73 10 | Br 90% |
| 122.1 | 81.9 | A | 3.55 | 0.1 | 86 13 1 | Br 83% |
| 123.3 | 81.1 | A | 8.26 | 0.2 | 8 88 4 | Br 88% |
| 124.3 | 80.5 | A | 2.20 | 0.1 | 45 8 47 | Cl 48%, Br 45% |
| 127.5 | 78.5 | A | 7.18 | 0.2 | 1 90 9 | Br 83% |
| 128.7 | 77.7 | A | 0.423 | 0.0 | 28 71 1 | Br 78%, Cl 19% |
| 130.2 | 76.8 | A | 1.68 | 0.0 | 70 26 5 | Br 85% |
| 131.0 | 76.3 | A | 9.88 | 0.3 | 9 89 2 | Br 67%, Cl 24% |
| 131.9 | 75.8 | A | 0.867 | 0.0 | 3 91 7 | Br 68%, Cl 26% |
| 136.0 | 73.5 | A | 1.65 | 0.0 | 0 15 85 | Br 78%, Cl 17% |
| 136.7 | 73.2 | A | 5.66 | 0.2 | 72 27 1 | Br 57%, Cl 34% |
| 144.4 | 69.2 | A | 18.6 | 0.5 | 5 3 92 | Cl 68%, Br 25% |
| 147.2 | 67.9 | A | 8.89 | 0.2 | 21 30 49 | Cl 70%, Br 27% |
| 148.2 | 67.5 | A | 13.8 | 0.4 | 1 98 1 | Cl 72%, Br 21% |
| 154.1 | 64.9 | A | 6.67 | 0.2 | 98 1 1 | Cl 82%, Br 16% |
| 167.8 | 59.6 | A | 5.39 | 0.1 | 25 31 45 | Br 91% |
| 168.6 | 59.3 | A | 22.5 | 0.6 | 51 7 42 | Cl 51%, Br 29%, Sc 20% |
| 173.3 | 57.7 | A | 1.83 | 0.1 | 13 14 73 | Br 98% |
| 180.9 | 55.3 | A | 37.1 | 1.0 | 28 47 26 | Br 56%, Fe 29% |
| 182.2 | 54.9 | A | 230 | 6.3 | 8 72 20 | Fe 71%, Br 26% |
| 187.0 | 53.5 | A | 62.0 | 1.7 | 4 77 20 | Fe 76%, Br 23% |
| 202.9 | 49.3 | A | 159 | 4.4 | 95 5 0 | Fe 77%, Br 22% |
| 211.7 | 47.2 | A | 265 | 7.3 | 11 28 60 | Fe 70%, Br 23% |
| 215.9 | 46.3 | A | 280 | 7.7 | 9 38 54 | Fe 60%, Br 23%, Sc 15% |
| 223.8 | 44.7 | A | 218 | 6.0 | 20 80 0 | Sc 61%, Br 19% |
| 228.9 | 43.7 | A | 21.2 | 0.6 | 14 86 0 | Sc 79%, Br 16% |
| 237.2 | 42.2 | A | 163 | 4.5 | 94 4 1 | Sc 81%, Br 18% |
| 240.2 | 41.6 | A | 28.1 | 0.8 | 8 84 7 | Cl 76%, Sc 16% |
| 254.5 | 39.3 | A | 252 | 6.9 | 20 2 79 | Sc 48%, Cl 23%, Fe 17% |
| 264.5 | 37.8 | A | 64.4 | 1.8 | 68 31 1 | Cl 33%, Sc 30%, Fe 28%; stretches Fe–Cl |
| 282.0 | 35.5 | A | 207 | 5.7 | 89 0 11 | Sc 50%, Cl 49%; stretches Sc–Cl |
| 299.8 | 33.4 | A | 238 | 6.5 | 5 30 64 | Sc 62%, Cl 36%; stretches Sc–Cl |

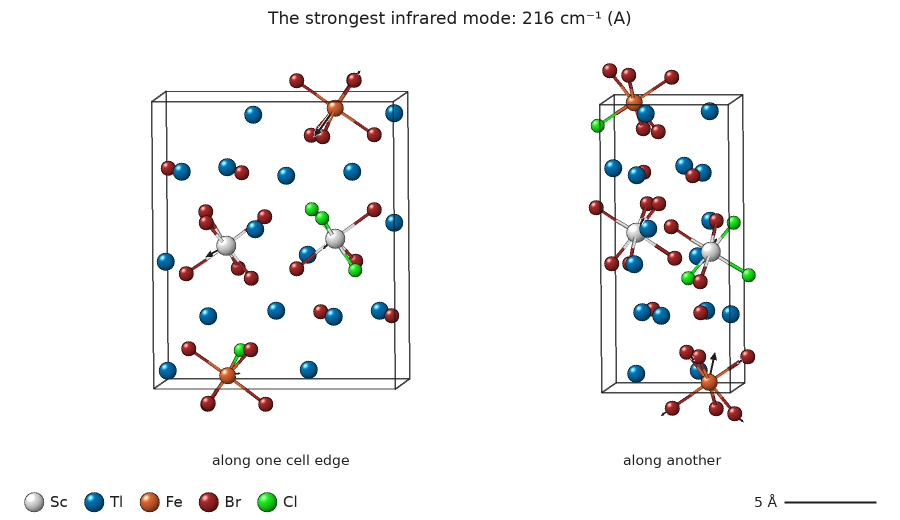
The strongest infrared mode of ordering F1-833 (P1), at 216 cm⁻¹ (A). Its kinetic energy and motion: Fe 60%, Br 23%, Sc 15%. The arrows give the atoms' displacements, much enlarged and seen along two edges of the cell. Those under 15% of the largest are left out.

#### The spectrum

A line's oscillator tensor is S(αβ) = 4π(e²/4πε₀) p(α) p(β)/V, with e²/4πε₀ = 14.400 eV Å and V = 1499.95 Å³, times 521.47² to put it in cm⁻². With ε∞, from the permittivity's run, in the last row:

| cm⁻¹ | S xx | yy | zz | yz | xz | xy |
| --- | --- | --- | --- | --- | --- | --- |
| 16.1 | 294 | 29 | 0 | 0 | 1 | 92 |
| 17.3 | 113 | 9 | 0 | 1 | 3 | 32 |
| 18.5 | 529 | 60 | 13 | -27 | -82 | 178 |
| 18.9 | 52 | 16 | 10 | 13 | 23 | 29 |
| 20.0 | 120 | 11 | 7 | 9 | 29 | 36 |
| 21.6 | 0 | 10 | 0 | -1 | 0 | 0 |
| 22.7 | 3 | 18 | 3 | -8 | -3 | 7 |
| 24.0 | 15 | 0 | 0 | 0 | 1 | 1 |
| 24.7 | 3 | 37 | 76 | -53 | -16 | 11 |
| 25.3 | 5 | 1 | 42 | -6 | 14 | -2 |
| 25.7 | 17 | 31 | 35 | -33 | 25 | -23 |
| 26.5 | 11 | 48 | 146 | 84 | -40 | -23 |
| 26.8 | 25 | 13 | 26 | -18 | 25 | -18 |
| 27.4 | 2 | 5 | 0 | 0 | 0 | -3 |
| 28.8 | 0 | 4 | 1 | 2 | 0 | -1 |
| 29.1 | 42 | 22 | 0 | -2 | 3 | -30 |
| 29.6 | 25 | 1 | 23 | 4 | 24 | 4 |
| 30.2 | 19 | 118 | 2 | -15 | -6 | 47 |
| 30.6 | 3 | 91 | 27 | -49 | 10 | -18 |
| 31.1 | 8 | 3 | 4 | 4 | -6 | -5 |
| 31.4 | 74 | 14 | 7 | -10 | -23 | 32 |
| 32.1 | 153 | 15 | 0 | -1 | -2 | 48 |
| 32.5 | 384 | 108 | 0 | -4 | -8 | 204 |
| 33.0 | 0 | 20 | 16 | -18 | -2 | 2 |
| 33.1 | 81 | 0 | 7 | 0 | 23 | 1 |
| 33.9 | 0 | 0 | 1 | 0 | 1 | 0 |
| 34.6 | 168 | 21 | 2 | -6 | -16 | 59 |
| 34.7 | 8 | 108 | 16 | -41 | 11 | -29 |
| 35.7 | 4 | 75 | 29 | 47 | -11 | -17 |
| 36.3 | 46 | 185 | 2 | -21 | 10 | -92 |
| 36.7 | 39 | 5 | 72 | 18 | -53 | -14 |
| 37.7 | 42 | 10 | 0 | -1 | 1 | -20 |
| 37.9 | 6 | 0 | 12 | -1 | 8 | -1 |
| 39.5 | 1021 | 84 | 0 | -3 | 12 | -293 |
| 39.9 | 181 | 21 | 29 | -25 | 73 | -62 |
| 41.0 | 808 | 124 | 96 | -109 | 278 | -316 |
| 42.0 | 482 | 0 | 32 | 1 | 124 | 2 |
| 42.5 | 25 | 7 | 413 | -53 | -102 | 13 |
| 42.8 | 63 | 31 | 122 | -62 | 88 | -45 |
| 43.0 | 337 | 8 | 32 | 16 | -104 | -51 |
| 43.2 | 261 | 43 | 254 | -104 | -258 | 105 |
| 46.2 | 3579 | 428 | 50 | -147 | 424 | -1238 |
| 47.0 | 933 | 119 | 836 | 315 | -883 | -333 |
| 47.6 | 1 | 352 | 8 | -54 | 3 | -20 |
| 47.9 | 187 | 89 | 58 | 71 | -104 | -129 |
| 48.4 | 419 | 11 | 1147 | -114 | 693 | -69 |
| 49.7 | 672 | 123 | 153 | -137 | -320 | 288 |
| 50.3 | 96 | 67 | 957 | -254 | 304 | -81 |
| 50.8 | 13 | 223 | 757 | -411 | 99 | -54 |
| 51.3 | 219 | 368 | 5691 | 1448 | 1117 | 284 |
| 52.3 | 3522 | 1675 | 602 | -1004 | -1456 | 2429 |
| 53.0 | 516 | 1387 | 1 | -34 | 20 | -846 |
| 53.3 | 93 | 531 | 1626 | 929 | 389 | 222 |
| 54.3 | 1792 | 1323 | 27 | 191 | -222 | -1540 |
| 55.9 | 18 | 1118 | 5339 | 2444 | 310 | 142 |
| 56.1 | 5 | 656 | 994 | -807 | -69 | 56 |
| 57.1 | 149 | 720 | 1398 | -1003 | -456 | 327 |
| 57.6 | 68 | 8018 | 33 | 515 | 47 | 736 |
| 58.8 | 62 | 2828 | 2 | -75 | -11 | 418 |
| 59.6 | 279 | 977 | 69 | -260 | -139 | 522 |
| 61.4 | 131 | 245 | 988 | -492 | -360 | 179 |
| 62.3 | 184 | 360 | 669 | 491 | 350 | 257 |
| 63.2 | 300 | 230 | 94 | 147 | 168 | 263 |
| 64.1 | 4 | 57 | 110 | 79 | -20 | -15 |
| 64.5 | 115 | 1 | 48 | -6 | 74 | -9 |
| 65.3 | 261 | 348 | 132 | -214 | 185 | -301 |
| 66.7 | 225 | 613 | 0 | -8 | -5 | 372 |
| 67.4 | 37 | 516 | 899 | -681 | -182 | 138 |
| 68.8 | 181 | 46 | 60 | 52 | 104 | 91 |
| 70.2 | 28 | 654 | 1352 | -940 | 194 | -135 |
| 70.4 | 351 | 40 | 88 | -60 | -176 | 119 |
| 71.4 | 0 | 16 | 182 | -54 | 7 | -2 |
| 74.6 | 81 | 30 | 489 | 122 | -199 | -49 |
| 76.1 | 9 | 45 | 29 | -36 | -16 | 20 |
| 77.5 | 58 | 705 | 54 | -194 | -56 | 203 |
| 78.2 | 19 | 28 | 2 | -7 | 6 | -23 |
| 78.5 | 333 | 154 | 16 | -50 | -74 | 227 |
| 78.9 | 47 | 375 | 41 | -124 | 44 | -133 |
| 79.9 | 9 | 1641 | 182 | 547 | -40 | -120 |
| 80.8 | 192 | 490 | 67 | 181 | 113 | 306 |
| 81.8 | 23 | 8 | 0 | 0 | 0 | 13 |
| 83.6 | 2 | 260 | 56 | -121 | -9 | 20 |
| 85.5 | 17 | 1 | 34 | -6 | -24 | 4 |
| 87.0 | 87 | 401 | 2 | 31 | -14 | -187 |
| 88.7 | 1 | 0 | 580 | 4 | -23 | 0 |
| 89.1 | 1 | 10 | 415 | -65 | 15 | -2 |
| 89.8 | 6 | 8 | 717 | -77 | 68 | -7 |
| 92.5 | 9 | 93 | 108 | -100 | 31 | -28 |
| 93.7 | 2 | 93 | 0 | -6 | -1 | 13 |
| 94.7 | 19 | 13 | 19 | 16 | 19 | 16 |
| 96.3 | 117 | 875 | 38 | 181 | -66 | -320 |
| 97.1 | 138 | 57 | 297 | 130 | -202 | -89 |
| 98.9 | 31 | 3 | 1 | -1 | -5 | 9 |
| 100.3 | 3 | 165 | 402 | -257 | -36 | 23 |
| 101.7 | 50 | 38 | 191 | 85 | 98 | 43 |
| 104.3 | 23 | 121 | 126 | 124 | 54 | 53 |
| 105.7 | 174 | 7 | 533 | -63 | 305 | -36 |
| 106.5 | 370 | 155 | 33 | 71 | 110 | 240 |
| 108.6 | 54 | 90 | 63 | -75 | -58 | 69 |
| 109.5 | 29 | 3 | 1834 | -71 | -230 | 9 |
| 110.0 | 48 | 24 | 9 | 15 | 21 | 34 |
| 110.7 | 37 | 2 | 7 | -4 | -16 | 8 |
| 111.0 | 24 | 185 | 25 | 69 | 25 | 67 |
| 112.7 | 30 | 9 | 0 | 1 | -3 | -16 |
| 114.1 | 8 | 289 | 240 | 263 | 45 | 49 |
| 115.9 | 13 | 565 | 5 | -55 | 8 | -87 |
| 116.6 | 84 | 9 | 32 | -17 | 52 | -27 |
| 117.6 | 21 | 51 | 6 | 17 | -11 | -33 |
| 118.3 | 33 | 0 | 66 | -5 | 47 | -4 |
| 120.7 | 59 | 259 | 36 | -97 | -46 | 124 |
| 122.1 | 206 | 31 | 2 | -9 | -22 | 80 |
| 123.3 | 45 | 488 | 23 | -106 | 32 | -147 |
| 124.3 | 67 | 12 | 69 | -28 | 68 | -28 |
| 127.5 | 5 | 433 | 45 | 140 | -14 | -44 |
| 128.7 | 8 | 20 | 0 | -2 | 2 | -13 |
| 130.2 | 79 | 29 | 5 | 12 | 21 | 48 |
| 131.0 | 58 | 590 | 16 | 97 | -31 | -185 |
| 131.9 | 2 | 53 | 4 | -14 | -3 | 9 |
| 136.0 | 0 | 16 | 94 | -39 | 5 | -2 |
| 136.7 | 275 | 102 | 5 | -22 | -36 | 167 |
| 144.4 | 63 | 35 | 1154 | 200 | -270 | -47 |
| 147.2 | 123 | 182 | 293 | 231 | 190 | 150 |
| 148.2 | 10 | 915 | 5 | 68 | -7 | -93 |
| 154.1 | 440 | 4 | 6 | 5 | 51 | 40 |
| 167.8 | 90 | 111 | 162 | 134 | 121 | 100 |
| 168.6 | 768 | 101 | 643 | -255 | 703 | -279 |
| 173.3 | 17 | 17 | 89 | -39 | 38 | -17 |
| 180.9 | 690 | 1169 | 640 | -865 | -665 | 898 |
| 182.2 | 1243 | 11197 | 3070 | -5863 | 1953 | -3730 |
| 187.0 | 150 | 3192 | 830 | -1627 | 352 | -691 |
| 202.9 | 10152 | 543 | 8 | 66 | 286 | 2348 |
| 211.7 | 2032 | 5043 | 10763 | 7367 | 4677 | 3201 |
| 215.9 | 1657 | 7107 | 10109 | 8476 | -4093 | -3432 |
| 223.8 | 2940 | 11753 | 1 | 93 | -47 | -5879 |
| 228.9 | 203 | 1221 | 0 | 2 | 1 | 498 |
| 237.2 | 10359 | 474 | 145 | 262 | 1225 | 2215 |
| 240.2 | 157 | 1593 | 141 | 474 | 149 | 499 |
| 254.5 | 3344 | 287 | 13358 | -1958 | -6683 | 980 |
| 264.5 | 2929 | 1349 | 57 | -278 | 410 | -1988 |
| 282.0 | 12416 | 11 | 1524 | 128 | 4350 | 366 |
| 299.8 | 811 | 4871 | 10308 | -7086 | -2892 | 1988 |
| ε∞ | 4.369 | 4.721 | 4.691 | -0.014 | 0.021 | 0.027 |

Each line is a damped oscillator, which adds S/(ω₀² − ω² − iγω) to ε∞. A harmonic calculation gives no γ, so for drawing and tabulating the curves it is set to 3 cm⁻¹ plus 2% of ω₀, which is a setting and not a result. The peaks' heights rest on that, and their areas don't. With the complex index N = √ε, the reflectivity at normal incidence is |(N − 1)/(N + 1)|² and the absorption coefficient is 4πω Im N, with ω in cm⁻¹. Where a line is strong enough for its longitudinal frequency to lie well above it compared with the damping, the real part of the permittivity along its polarisation is negative over much of the range between the two, so light of that polarisation is strongly reflected there (a reststrahlen band), with a peak reflectivity that depends on the assumed damping. The permittivity has off-diagonal entries, which mix the polarisations, so these curves from its diagonal are approximate.

| cm⁻¹ | ε xx (real, imaginary) | ε yy (real, imaginary) | ε zz (real, imaginary) | Reflectivity along x, y, z (%) | Mean absorption (cm⁻¹) |
| --- | --- | --- | --- | --- | --- |
| 4 | 17.90, 0.24 | 16.09, 0.08 | 16.04, 0.07 | 38.2 36.1 36.1 | 0.791 |
| 8 | 18.81, 0.64 | 16.35, 0.18 | 16.26, 0.15 | 39.1 36.4 36.3 | 3.84 |
| 12 | 21.07, 1.87 | 16.89, 0.39 | 16.68, 0.26 | 41.4 37.0 36.8 | 14.2 |
| 16 | 22.35, 10.47 | 17.56, 1.39 | 17.38, 0.51 | 45.2 37.9 37.6 | 87.6 |
| 20 | 9.86, 8.83 | 16.90, 1.66 | 18.03, 1.04 | 35.4 37.2 38.3 | 136 |
| 24 | 14.06, 2.88 | 18.15, 1.85 | 19.53, 2.59 | 34.1 38.6 40.1 | 89.6 |
| 28 | 17.82, 3.41 | 18.88, 2.58 | 17.76, 2.59 | 38.6 39.4 38.3 | 118 |
| 32 | 19.58, 8.50 | 18.79, 4.03 | 19.91, 2.09 | 42.4 39.7 40.3 | 219 |
| 36 | 20.65, 7.63 | 19.15, 4.59 | 22.80, 3.08 | 42.7 40.3 43.0 | 252 |
| 40 | 21.93, 18.45 | 21.43, 4.12 | 27.43, 5.54 | 49.3 42.1 46.7 | 470 |
| 44 | 19.18, 20.87 | 25.87, 5.72 | 29.84, 11.01 | 50.1 45.8 49.4 | 680 |
| 48 | 2.66, 26.00 | 29.66, 11.88 | 36.46, 25.97 | 56.3 49.6 56.4 | 1314 |
| 52 | 0.76, 29.47 | 33.90, 29.08 | 9.71, 47.65 | 59.3 56.9 64.3 | 2292 |
| 56 | -12.86, 12.97 | 22.95, 46.02 | -7.45, 42.78 | 70.8 62.3 67.9 | 2994 |
| 60 | -6.13, 6.29 | -21.86, 33.72 | -12.43, 15.45 | 61.9 74.4 68.8 | 3096 |
| 64 | -3.67, 5.19 | -11.84, 12.13 | -8.29, 9.52 | 52.1 69.8 64.5 | 2484 |
| 68 | -2.51, 3.72 | -7.33, 8.72 | -4.17, 8.63 | 46.8 62.6 52.6 | 2151 |
| 72 | -1.71, 2.32 | -4.05, 4.98 | -5.51, 6.28 | 43.4 54.6 59.3 | 1941 |
| 76 | 0.18, 1.81 | 1.04, 5.49 | -3.19, 3.47 | 17.0 28.8 53.2 | 1401 |
| 80 | 0.22, 2.00 | -2.03, 9.14 | -0.87, 2.48 | 17.6 46.0 31.8 | 1560 |
| 84 | 0.87, 0.96 | -2.78, 3.85 | 1.17, 2.01 | 4.9 48.7 11.4 | 1112 |
| 88 | 1.67, 0.73 | -0.96, 2.45 | 2.63, 4.05 | 3.3 33.0 20.3 | 982 |
| 92 | 2.45, 0.58 | 1.01, 1.88 | 0.42, 2.84 | 5.5 11.1 20.3 | 786 |
| 96 | 2.95, 0.91 | 1.46, 2.92 | 2.02, 2.01 | 8.1 16.2 10.5 | 747 |
| 100 | 3.11, 0.73 | 1.36, 1.68 | 2.68, 2.34 | 8.3 8.7 12.7 | 629 |
| 104 | 3.64, 1.02 | 2.33, 1.29 | 3.22, 2.52 | 10.8 7.4 14.2 | 579 |
| 108 | 3.10, 1.17 | 2.98, 1.29 | 3.10, 3.76 | 9.3 9.2 19.1 | 739 |
| 112 | 3.28, 0.68 | 3.57, 1.51 | 0.84, 2.54 | 8.9 11.6 16.2 | 721 |
| 116 | 3.69, 0.60 | 3.39, 1.97 | 1.61, 1.21 | 10.3 12.5 5.7 | 544 |
| 120 | 3.91, 0.67 | 3.68, 1.54 | 2.37, 0.74 | 11.2 12.0 5.6 | 400 |
| 124 | 3.81, 0.64 | 3.65, 1.65 | 2.95, 0.59 | 10.8 12.3 7.5 | 393 |
| 128 | 4.09, 0.43 | 3.81, 1.60 | 3.40, 0.46 | 11.6 12.6 9.0 | 340 |
| 132 | 4.27, 0.44 | 3.51, 1.40 | 3.86, 0.42 | 12.2 11.2 10.7 | 320 |
| 136 | 4.45, 0.55 | 3.96, 0.77 | 4.29, 0.52 | 12.9 11.5 12.4 | 256 |
| 140 | 4.48, 0.37 | 4.53, 0.58 | 4.77, 0.71 | 12.9 13.2 14.1 | 226 |
| 144 | 4.77, 0.37 | 5.17, 0.80 | 4.68, 1.69 | 13.9 15.5 15.3 | 390 |
| 148 | 4.91, 0.44 | 5.00, 1.54 | 3.86, 1.06 | 14.4 15.9 11.6 | 438 |
| 152 | 5.14, 0.55 | 4.79, 0.77 | 4.28, 0.49 | 15.2 14.3 12.3 | 264 |
| 156 | 4.98, 0.55 | 5.41, 0.51 | 4.75, 0.36 | 14.7 16.0 13.9 | 207 |
| 160 | 5.29, 0.37 | 6.01, 0.51 | 5.19, 0.38 | 15.6 17.8 15.3 | 180 |
| 164 | 5.70, 0.51 | 6.68, 0.65 | 5.67, 0.56 | 16.9 19.7 16.8 | 241 |
| 168 | 5.76, 1.05 | 7.38, 1.00 | 5.82, 1.11 | 17.4 21.6 17.7 | 444 |
| 172 | 5.59, 0.75 | 8.37, 1.41 | 5.83, 0.93 | 16.7 24.1 17.5 | 428 |
| 176 | 6.15, 0.78 | 10.05, 2.85 | 6.54, 1.16 | 18.3 28.3 19.6 | 612 |
| 180 | 6.44, 1.63 | 10.72, 8.18 | 6.93, 2.72 | 19.8 35.1 22.3 | 1509 |
| 184 | 5.52, 1.55 | 2.37, 9.24 | 4.70, 2.89 | 17.3 36.7 18.1 | 2204 |
| 188 | 6.00, 1.01 | 0.82, 5.03 | 4.62, 1.67 | 18.1 27.9 15.1 | 1614 |
| 192 | 6.86, 1.06 | 2.04, 2.20 | 5.34, 0.97 | 20.4 11.5 16.1 | 887 |
| 196 | 8.03, 1.82 | 3.65, 1.43 | 6.24, 0.89 | 23.6 11.7 18.6 | 710 |
| 200 | 8.99, 4.66 | 5.00, 1.47 | 7.25, 1.17 | 28.6 15.8 21.4 | 1087 |
| 204 | 3.90, 6.99 | 6.06, 1.97 | 8.61, 2.03 | 29.7 19.3 25.0 | 1857 |
| 208 | 3.18, 3.40 | 7.52, 3.25 | 10.24, 4.82 | 17.7 24.2 30.4 | 1893 |
| 212 | 3.76, 3.11 | 6.88, 6.36 | 6.91, 10.15 | 17.2 29.0 36.4 | 3111 |
| 216 | 3.71, 2.67 | 4.20, 7.43 | 0.88, 9.39 | 15.6 30.8 39.3 | 3797 |
| 220 | 4.29, 2.22 | 3.64, 6.31 | -0.94, 4.05 | 15.4 27.9 34.1 | 3195 |
| 224 | 4.22, 2.82 | 0.78, 8.46 | 0.69, 1.81 | 17.0 37.6 12.3 | 3196 |
| 228 | 4.41, 2.13 | -1.52, 4.47 | 1.93, 1.08 | 15.5 38.7 5.5 | 2519 |
| 232 | 5.60, 2.75 | -0.53, 2.28 | 2.84, 0.83 | 19.6 27.4 7.5 | 1949 |
| 236 | 4.92, 5.72 | 0.63, 1.69 | 3.57, 0.82 | 26.2 11.9 10.1 | 2102 |
| 240 | 1.10, 4.16 | 0.86, 1.69 | 4.19, 0.91 | 23.5 10.4 12.4 | 2218 |
| 244 | 1.76, 1.90 | 0.99, 0.99 | 4.95, 1.16 | 9.8 4.7 15.2 | 1384 |
| 248 | 2.87, 1.40 | 1.57, 0.61 | 5.96, 2.08 | 9.3 2.6 19.2 | 1106 |
| 252 | 3.56, 1.90 | 2.03, 0.53 | 6.12, 4.98 | 12.8 3.8 25.4 | 1705 |
| 256 | 2.91, 2.13 | 2.32, 0.52 | 1.26, 5.82 | 12.1 4.8 29.3 | 2457 |
| 260 | 3.25, 1.61 | 2.63, 0.57 | 0.57, 2.42 | 11.0 6.2 17.0 | 1729 |
| 264 | 3.31, 2.03 | 2.63, 0.83 | 1.50, 1.19 | 12.6 6.8 5.5 | 1374 |
| 268 | 3.11, 1.49 | 2.48, 0.54 | 2.22, 0.75 | 10.2 5.5 5.1 | 933 |
| 272 | 3.86, 1.32 | 2.71, 0.32 | 2.79, 0.60 | 12.1 6.1 6.9 | 689 |
| 276 | 4.75, 2.07 | 2.95, 0.24 | 3.28, 0.63 | 16.2 7.1 8.8 | 821 |
| 280 | 4.48, 4.46 | 3.17, 0.23 | 3.59, 0.92 | 22.3 8.0 10.4 | 1484 |
| 284 | 0.79, 4.34 | 3.39, 0.25 | 3.49, 0.97 | 25.3 8.8 10.1 | 1987 |
| 288 | 0.52, 1.89 | 3.62, 0.32 | 3.86, 0.84 | 14.1 9.8 11.2 | 1381 |
| 292 | 1.22, 0.97 | 3.90, 0.54 | 4.44, 1.17 | 4.1 11.0 13.6 | 1007 |
| 296 | 1.76, 0.70 | 4.09, 1.13 | 4.82, 2.40 | 3.4 12.5 17.1 | 1327 |
| 300 | 1.96, 0.65 | 3.18, 1.86 | 2.87, 3.93 | 3.9 11.7 19.7 | 2176 |
| 304 | 2.09, 0.41 | 2.45, 1.01 | 1.28, 2.12 | 3.7 6.7 11.8 | 1571 |
| 308 | 2.32, 0.26 | 2.65, 0.47 | 1.67, 0.96 | 4.4 6.1 4.4 | 756 |
| 312 | 2.51, 0.19 | 2.88, 0.26 | 2.12, 0.53 | 5.2 6.8 4.1 | 413 |
| 316 | 2.67, 0.15 | 3.06, 0.17 | 2.44, 0.33 | 5.8 7.4 5.0 | 266 |
| 320 | 2.79, 0.12 | 3.19, 0.12 | 2.68, 0.23 | 6.3 8.0 5.9 | 191 |
| 324 | 2.90, 0.10 | 3.29, 0.10 | 2.86, 0.18 | 6.8 8.4 6.7 | 147 |
| 328 | 2.99, 0.09 | 3.38, 0.08 | 3.01, 0.14 | 7.2 8.7 7.2 | 119 |
| 332 | 3.07, 0.07 | 3.45, 0.07 | 3.12, 0.11 | 7.5 9.0 7.7 | 99.2 |
| 336 | 3.14, 0.07 | 3.51, 0.06 | 3.22, 0.10 | 7.8 9.2 8.1 | 84.9 |
| 340 | 3.21, 0.06 | 3.57, 0.05 | 3.31, 0.08 | 8.0 9.5 8.5 | 74.0 |
| 344 | 3.26, 0.05 | 3.62, 0.04 | 3.38, 0.07 | 8.3 9.7 8.7 | 65.5 |
| 348 | 3.31, 0.05 | 3.66, 0.04 | 3.45, 0.06 | 8.5 9.8 9.0 | 58.6 |
| 352 | 3.36, 0.04 | 3.70, 0.04 | 3.51, 0.06 | 8.6 10.0 9.2 | 53.0 |
| 356 | 3.40, 0.04 | 3.74, 0.03 | 3.56, 0.05 | 8.8 10.1 9.4 | 48.3 |

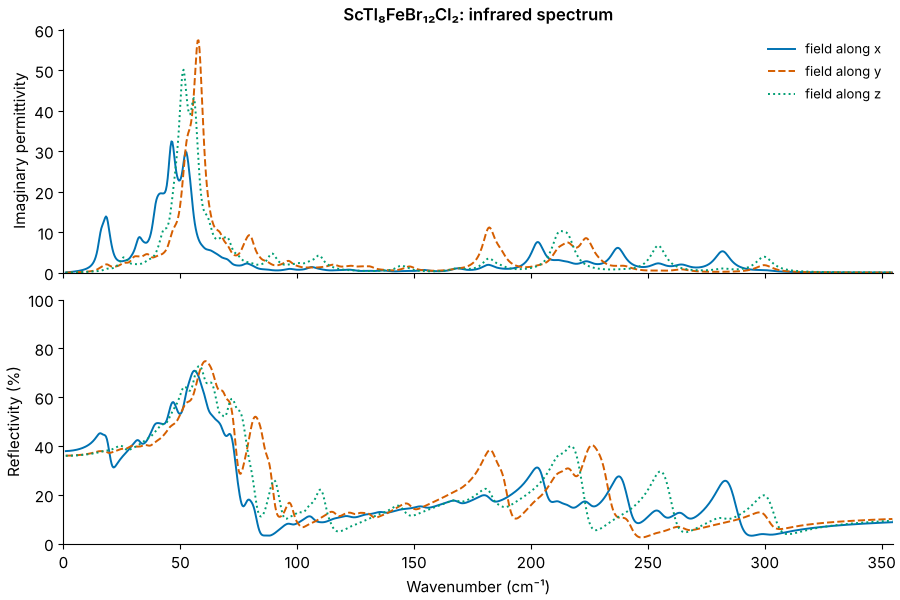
The imaginary permittivity (top) and the reflectivity at normal incidence (bottom) of ordering F1-833 (P1), for light polarised along each Cartesian axis. Each line has an assumed width of 3 cm⁻¹ plus 2% of its frequency.

Without damping, the widest bands of negative permittivity are 282–289 cm⁻¹ along x; 81–86 cm⁻¹ along y; 216–223 cm⁻¹ along z.

#### Error bars

The whole strength is 3648 ± 7 km/mol per formula unit. Worked out again, it changes by 6.4 with the field's response from the other k-mesh.

The error bars are numerical, and rounded up. They leave out the functional's own error, which is usually the larger, and all effects of temperature.

### Ordering F1-1 (P2_1)

#### The lines

A vibration absorbs infrared light if it moves charge. Its dipole p is the sum over the atoms of the Born charge times the mass-weighted eigenvector over the root of the mass. The modes are from r²SCAN+rVV10 with a Hubbard U of 4.16 eV on Fe and the Born charges from HSE06, both in our DFT code. A line's strength, averaged over directions, is 974.88 |p|² in km/mol of cells, with p in e/√amu. For the strongest, at 270 cm⁻¹ (B), that is 974.88 × 0.86346 = 841.8 km/mol, or 420.9 for each of the cell's 2 formula units.

The log of the vibrations tells of the spins and the U.

| cm⁻¹ | µm | Symmetry | Strength (km/mol per formula unit) | Share of all (%) | Share along x, y, z (%) | Kinetic energy and motion |
| --- | --- | --- | --- | --- | --- | --- |
| 16.9 | 593.2 | A (∥ b) | 0.0089 | 0.0 | 0 100 0 | Tl 64%, Br 31% |
| 18.5 | 541.0 | A (∥ b) | 0.0634 | 0.0 | 0 100 0 | Tl 76%, Br 21% |
| 19.0 | 525.7 | A (∥ b) | 0.0734 | 0.0 | 0 100 0 | Tl 67%, Br 28% |
| 20.6 | 486.1 | B (⊥ b) | 13.3 | 0.4 | 92 0 8 | Tl 84% |
| 20.6 | 485.2 | A (∥ b) | 0.175 | 0.0 | 0 100 0 | Tl 70%, Br 27% |
| 21.9 | 456.2 | B (⊥ b) | 0.428 | 0.0 | 91 0 9 | Tl 62%, Br 33% |
| 23.1 | 432.5 | B (⊥ b) | 1.63 | 0.0 | 80 0 20 | Tl 89% |
| 23.9 | 418.9 | A (∥ b) | 1.58 | 0.0 | 0 100 0 | Tl 70%, Br 27% |
| 25.0 | 399.9 | A (∥ b) | 1.15 | 0.0 | 0 100 0 | Tl 69%, Br 28% |
| 25.6 | 391.0 | B (⊥ b) | 2.05 | 0.1 | 34 0 66 | Tl 61%, Br 37% |
| 27.1 | 369.4 | A (∥ b) | 1.44 | 0.0 | 0 100 0 | Tl 84% |
| 27.2 | 367.7 | A (∥ b) | 0.0158 | 0.0 | 0 100 0 | Tl 75%, Br 22% |
| 27.7 | 361.5 | B (⊥ b) | 0.423 | 0.0 | 86 0 14 | Tl 68%, Br 29% |
| 28.7 | 348.1 | A (∥ b) | 0 | 0.0 | 0 100 0 | Tl 88% |
| 28.9 | 345.7 | B (⊥ b) | 0.108 | 0.0 | 96 0 4 | Tl 80%, Br 15% |
| 30.0 | 333.3 | B (⊥ b) | 0.331 | 0.0 | 0 0 100 | Tl 91% |
| 30.5 | 328.4 | A (∥ b) | 0.0076 | 0.0 | 0 100 0 | Tl 75%, Br 23% |
| 31.2 | 320.8 | B (⊥ b) | 2.28 | 0.1 | 86 0 14 | Tl 88% |
| 31.4 | 318.1 | A (∥ b) | 0.0258 | 0.0 | 0 100 0 | Tl 90% |
| 31.6 | 316.3 | B (⊥ b) | 0.0402 | 0.0 | 13 0 87 | Tl 87% |
| 31.9 | 313.4 | A (∥ b) | 0.0124 | 0.0 | 0 100 0 | Tl 88% |
| 32.5 | 307.7 | B (⊥ b) | 1.98 | 0.1 | 10 0 90 | Tl 93% |
| 32.9 | 303.6 | A (∥ b) | 0.209 | 0.0 | 0 100 0 | Tl 90% |
| 33.5 | 298.2 | A (∥ b) | 0.103 | 0.0 | 0 100 0 | Tl 89% |
| 33.8 | 295.6 | B (⊥ b) | 1.57 | 0.0 | 86 0 14 | Tl 92% |
| 34.2 | 292.6 | B (⊥ b) | 5.41 | 0.1 | 19 0 81 | Tl 91% |
| 34.9 | 286.7 | A (∥ b) | 0.193 | 0.0 | 0 100 0 | Tl 88% |
| 35.1 | 285.3 | B (⊥ b) | 1.58 | 0.0 | 73 0 27 | Tl 90% |
| 35.9 | 278.5 | A (∥ b) | 0.481 | 0.0 | 0 100 0 | Tl 88% |
| 36.4 | 274.9 | B (⊥ b) | 3.15 | 0.1 | 71 0 29 | Tl 82%, Br 16% |
| 37.2 | 268.5 | B (⊥ b) | 2.70 | 0.1 | 80 0 20 | Tl 74%, Br 25% |
| 38.2 | 261.8 | A (∥ b) | 0.836 | 0.0 | 0 100 0 | Tl 72%, Br 27% |
| 38.9 | 257.3 | B (⊥ b) | 2.72 | 0.1 | 45 0 55 | Tl 80%, Br 19% |
| 40.5 | 246.7 | A (∥ b) | 1.99 | 0.1 | 0 100 0 | Tl 89% |
| 40.6 | 246.3 | B (⊥ b) | 0.813 | 0.0 | 100 0 0 | Tl 82%, Br 16% |
| 41.9 | 238.6 | B (⊥ b) | 35.1 | 1.0 | 96 0 4 | Tl 50%, Br 49% |
| 42.4 | 235.8 | B (⊥ b) | 0.776 | 0.0 | 4 0 96 | Tl 82%, Br 16% |
| 42.5 | 235.3 | A (∥ b) | 6.25 | 0.2 | 0 100 0 | Tl 82%, Br 16% |
| 42.7 | 234.2 | B (⊥ b) | 1.47 | 0.0 | 69 0 31 | Tl 85% |
| 43.3 | 230.9 | A (∥ b) | 5.72 | 0.2 | 0 100 0 | Tl 70%, Br 29% |
| 44.2 | 226.1 | A (∥ b) | 0.583 | 0.0 | 0 100 0 | Tl 79%, Br 19% |
| 47.4 | 210.8 | B (⊥ b) | 53.0 | 1.5 | 80 0 20 | Tl 54%, Br 42% |
| 48.0 | 208.4 | A (∥ b) | 23.6 | 0.6 | 0 100 0 | Tl 49%, Br 48% |
| 48.6 | 205.8 | B (⊥ b) | 54.5 | 1.5 | 61 0 39 | Br 53%, Tl 43% |
| 49.0 | 204.1 | A (∥ b) | 19.3 | 0.5 | 0 100 0 | Tl 57%, Br 41% |
| 49.4 | 202.4 | A (∥ b) | 2.96 | 0.1 | 0 100 0 | Tl 54%, Br 45% |
| 49.6 | 201.6 | B (⊥ b) | 3.04 | 0.1 | 59 0 41 | Tl 78%, Br 21% |
| 50.7 | 197.3 | B (⊥ b) | 44.4 | 1.2 | 98 0 2 | Br 61%, Tl 34% |
| 51.0 | 195.9 | A (∥ b) | 66.8 | 1.8 | 0 100 0 | Br 52%, Tl 43% |
| 52.6 | 190.0 | A (∥ b) | 2.94 | 0.1 | 0 100 0 | Br 50%, Tl 44% |
| 52.9 | 188.9 | B (⊥ b) | 65.3 | 1.8 | 63 0 37 | Br 65%, Tl 32% |
| 54.3 | 184.2 | B (⊥ b) | 58.0 | 1.6 | 97 0 3 | Tl 58%, Br 41% |
| 54.7 | 182.8 | A (∥ b) | 34.5 | 0.9 | 0 100 0 | Br 54%, Tl 40% |
| 55.2 | 181.1 | A (∥ b) | 13.0 | 0.4 | 0 100 0 | Tl 51%, Br 39% |
| 55.5 | 180.1 | B (⊥ b) | 6.62 | 0.2 | 92 0 8 | Br 68%, Tl 24% |
| 56.0 | 178.7 | B (⊥ b) | 182 | 5.0 | 2 0 98 | Br 51%, Tl 45% |
| 57.1 | 175.2 | A (∥ b) | 102 | 2.8 | 0 100 0 | Br 59%, Tl 36% |
| 58.5 | 170.8 | A (∥ b) | 55.2 | 1.5 | 0 100 0 | Tl 52%, Br 41% |
| 58.6 | 170.7 | B (⊥ b) | 70.3 | 1.9 | 0 0 100 | Br 57%, Tl 30% |
| 59.4 | 168.4 | A (∥ b) | 10.1 | 0.3 | 0 100 0 | Br 59%, Tl 36% |
| 61.5 | 162.6 | A (∥ b) | 6.84 | 0.2 | 0 100 0 | Br 66%, Tl 24% |
| 62.5 | 160.0 | B (⊥ b) | 2.82 | 0.1 | 85 0 15 | Tl 57%, Br 40% |
| 63.9 | 156.4 | B (⊥ b) | 4.43 | 0.1 | 16 0 84 | Br 82% |
| 64.2 | 155.8 | A (∥ b) | 6.11 | 0.2 | 0 100 0 | Br 80%, Tl 20% |
| 64.8 | 154.4 | B (⊥ b) | 12.4 | 0.3 | 11 0 89 | Br 65%, Tl 21% |
| 65.6 | 152.3 | A (∥ b) | 4.30 | 0.1 | 0 100 0 | Br 72%, Tl 18% |
| 66.1 | 151.4 | B (⊥ b) | 4.92 | 0.1 | 7 0 93 | Br 77%, Tl 20% |
| 67.2 | 148.9 | A (∥ b) | 0.564 | 0.0 | 0 100 0 | Br 76%, Tl 17% |
| 68.7 | 145.5 | B (⊥ b) | 28.2 | 0.8 | 5 0 95 | Br 78%, Tl 16% |
| 69.6 | 143.6 | B (⊥ b) | 4.05 | 0.1 | 3 0 97 | Br 79% |
| 70.4 | 142.1 | A (∥ b) | 5.61 | 0.2 | 0 100 0 | Br 72%, Tl 21% |
| 71.5 | 139.8 | B (⊥ b) | 4.72 | 0.1 | 96 0 4 | Br 65%, Tl 20% |
| 72.4 | 138.0 | A (∥ b) | 2.62 | 0.1 | 0 100 0 | Br 73%, Tl 19% |
| 75.9 | 131.7 | A (∥ b) | 4.78 | 0.1 | 0 100 0 | Br 81% |
| 77.3 | 129.4 | B (⊥ b) | 4.46 | 0.1 | 0 0 100 | Br 86% |
| 78.0 | 128.2 | B (⊥ b) | 12.5 | 0.3 | 8 0 92 | Br 84% |
| 80.0 | 125.0 | B (⊥ b) | 33.4 | 0.9 | 22 0 78 | Br 85% |
| 80.3 | 124.5 | A (∥ b) | 0.973 | 0.0 | 0 100 0 | Br 82% |
| 80.8 | 123.8 | A (∥ b) | 0.307 | 0.0 | 0 100 0 | Br 83% |
| 83.0 | 120.5 | B (⊥ b) | 0.108 | 0.0 | 77 0 23 | Br 91% |
| 83.1 | 120.3 | A (∥ b) | 1.64 | 0.0 | 0 100 0 | Br 89% |
| 83.9 | 119.2 | B (⊥ b) | 4.16 | 0.1 | 21 0 79 | Br 89% |
| 85.5 | 117.0 | A (∥ b) | 0.145 | 0.0 | 0 100 0 | Br 88% |
| 87.2 | 114.6 | A (∥ b) | 0.0043 | 0.0 | 0 100 0 | Br 84% |
| 87.9 | 113.7 | B (⊥ b) | 17.7 | 0.5 | 0 0 100 | Br 61%, Cl 29% |
| 88.9 | 112.5 | A (∥ b) | 36.0 | 1.0 | 0 100 0 | Br 89% |
| 89.2 | 112.1 | A (∥ b) | 1.51 | 0.0 | 0 100 0 | Br 77%, Cl 16% |
| 89.5 | 111.7 | B (⊥ b) | 2.93 | 0.1 | 18 0 82 | Br 91% |
| 93.6 | 106.8 | B (⊥ b) | 0.331 | 0.0 | 100 0 0 | Br 87% |
| 94.6 | 105.7 | A (∥ b) | 0.0263 | 0.0 | 0 100 0 | Br 88% |
| 96.7 | 103.4 | B (⊥ b) | 18.1 | 0.5 | 15 0 85 | Br 86% |
| 99.1 | 100.9 | A (∥ b) | 8.04 | 0.2 | 0 100 0 | Br 96% |
| 99.1 | 100.9 | B (⊥ b) | 1.21 | 0.0 | 8 0 92 | Br 96% |
| 100.5 | 99.5 | A (∥ b) | 15.2 | 0.4 | 0 100 0 | Br 91% |
| 101.8 | 98.2 | B (⊥ b) | 8.28 | 0.2 | 0 0 100 | Br 87% |
| 105.4 | 94.9 | A (∥ b) | 0.0206 | 0.0 | 0 100 0 | Br 94% |
| 107.8 | 92.8 | B (⊥ b) | 7.09 | 0.2 | 98 0 2 | Br 87% |
| 108.7 | 92.0 | A (∥ b) | 23.0 | 0.6 | 0 100 0 | Br 92% |
| 109.2 | 91.6 | B (⊥ b) | 1.65 | 0.0 | 13 0 87 | Br 97% |
| 110.5 | 90.5 | A (∥ b) | 0.204 | 0.0 | 0 100 0 | Br 93% |
| 111.1 | 90.0 | A (∥ b) | 1.11 | 0.0 | 0 100 0 | Br 88% |
| 111.4 | 89.8 | B (⊥ b) | 12.6 | 0.3 | 6 0 94 | Br 61%, Cl 35% |
| 112.4 | 88.9 | B (⊥ b) | 0.729 | 0.0 | 70 0 30 | Br 92% |
| 113.0 | 88.5 | A (∥ b) | 0.122 | 0.0 | 0 100 0 | Br 77%, Cl 17% |
| 113.9 | 87.8 | A (∥ b) | 0.0053 | 0.0 | 0 100 0 | Br 67%, Cl 28% |
| 114.2 | 87.6 | B (⊥ b) | 24.3 | 0.7 | 89 0 11 | Br 75%, Cl 17% |
| 115.0 | 87.0 | A (∥ b) | 0.0925 | 0.0 | 0 100 0 | Br 81% |
| 115.8 | 86.4 | B (⊥ b) | 0.0977 | 0.0 | 82 0 18 | Br 90% |
| 116.9 | 85.5 | B (⊥ b) | 4.05 | 0.1 | 95 0 5 | Br 76%, Cl 19% |
| 117.7 | 84.9 | A (∥ b) | 0.387 | 0.0 | 0 100 0 | Br 76%, Cl 20% |
| 117.9 | 84.8 | B (⊥ b) | 0.261 | 0.0 | 100 0 0 | Br 86% |
| 119.2 | 83.9 | A (∥ b) | 6.73 | 0.2 | 0 100 0 | Br 68%, Cl 28% |
| 121.3 | 82.4 | B (⊥ b) | 11.7 | 0.3 | 3 0 97 | Br 90% |
| 121.4 | 82.4 | A (∥ b) | 0.485 | 0.0 | 0 100 0 | Br 91% |
| 121.7 | 82.2 | B (⊥ b) | 0.575 | 0.0 | 26 0 74 | Br 70%, Cl 25% |
| 127.2 | 78.6 | B (⊥ b) | 11.0 | 0.3 | 2 0 98 | Br 87% |
| 128.1 | 78.1 | A (∥ b) | 1.88 | 0.1 | 0 100 0 | Br 91% |
| 130.8 | 76.5 | A (∥ b) | 0.0893 | 0.0 | 0 100 0 | Br 83% |
| 136.2 | 73.4 | B (⊥ b) | 1.44 | 0.0 | 17 0 83 | Br 84% |
| 141.8 | 70.5 | A (∥ b) | 6.90 | 0.2 | 0 100 0 | Cl 69%, Br 29% |
| 142.1 | 70.4 | B (⊥ b) | 34.2 | 0.9 | 2 0 98 | Cl 69%, Br 29% |
| 151.7 | 65.9 | A (∥ b) | 4.66 | 0.1 | 0 100 0 | Cl 70%, Br 29% |
| 151.8 | 65.9 | B (⊥ b) | 5.96 | 0.2 | 0 0 100 | Cl 70%, Br 28% |
| 162.5 | 61.5 | B (⊥ b) | 31.4 | 0.9 | 63 0 37 | Cl 54%, Sc 24%, Br 21% |
| 162.6 | 61.5 | A (∥ b) | 0.113 | 0.0 | 0 100 0 | Cl 54%, Sc 24%, Br 21% |
| 168.3 | 59.4 | A (∥ b) | 2.35 | 0.1 | 0 100 0 | Br 98% |
| 168.4 | 59.4 | B (⊥ b) | 2.14 | 0.1 | 3 0 97 | Br 98% |
| 181.4 | 55.1 | A (∥ b) | 117 | 3.2 | 0 100 0 | Fe 74%, Br 22%; stretches Fe–Br |
| 181.6 | 55.1 | B (⊥ b) | 227 | 6.2 | 7 0 93 | Fe 74%, Br 23%; stretches Fe–Br |
| 203.0 | 49.3 | A (∥ b) | 69.4 | 1.9 | 0 100 0 | Br 32%, Cl 30%, Sc 26% |
| 204.6 | 48.9 | B (⊥ b) | 4.36 | 0.1 | 4 0 96 | Cl 36%, Br 33%, Sc 27% |
| 206.0 | 48.5 | B (⊥ b) | 305 | 8.4 | 82 0 18 | Fe 77%, Br 22%; stretches Fe–Br |
| 206.5 | 48.4 | A (∥ b) | 7.25 | 0.2 | 0 100 0 | Fe 66%, Br 23%; stretches Fe–Br |
| 216.4 | 46.2 | B (⊥ b) | 280 | 7.7 | 17 0 83 | Fe 51%, Sc 25%, Br 22%; stretches Fe–Br |
| 218.3 | 45.8 | A (∥ b) | 78.2 | 2.1 | 0 100 0 | Fe 63%, Br 25%; stretches Fe–Br |
| 230.9 | 43.3 | A (∥ b) | 246 | 6.7 | 0 100 0 | Sc 69%, Br 17% |
| 234.5 | 42.6 | B (⊥ b) | 110 | 3.0 | 0 0 100 | Sc 56%, Fe 21%, Br 19% |
| 269.9 | 37.0 | B (⊥ b) | 421 | 11.5 | 100 0 0 | Sc 60%, Cl 38%; stretches Sc–Cl |
| 270.0 | 37.0 | A (∥ b) | 2.93 | 0.1 | 0 100 0 | Sc 60%, Cl 38%; stretches Sc–Cl |
| 296.4 | 33.7 | A (∥ b) | 237 | 6.5 | 0 100 0 | Sc 49%, Cl 48%; stretches Sc–Cl |
| 299.0 | 33.5 | B (⊥ b) | 122 | 3.3 | 0 0 100 | Sc 49%, Cl 48%; stretches Sc–Cl |

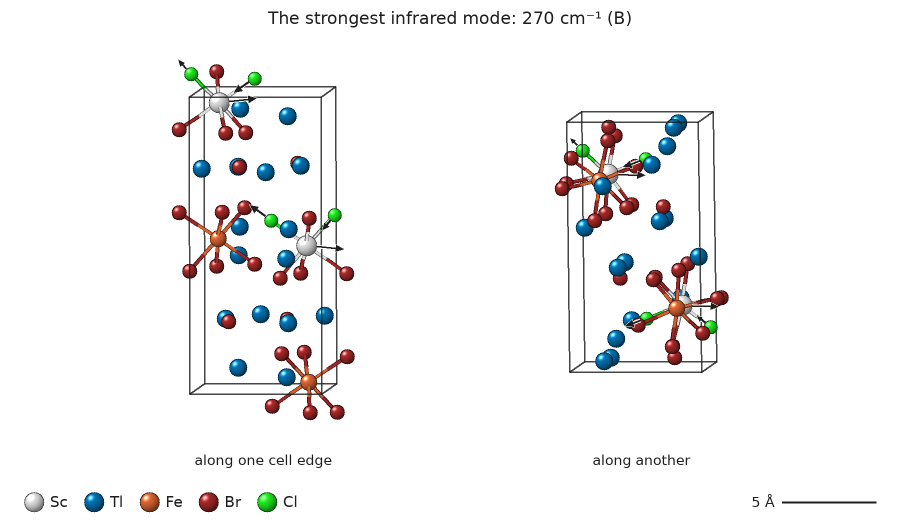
The strongest infrared mode of ordering F1-1 (P2_1), at 270 cm⁻¹ (B). Its kinetic energy and motion: Sc 60%, Cl 38%; stretches Sc–Cl. The arrows give the atoms' displacements, much enlarged and seen along two edges of the cell. Those under 15% of the largest are left out.

#### The spectrum

A line's oscillator tensor is S(αβ) = 4π(e²/4πε₀) p(α) p(β)/V, with e²/4πε₀ = 14.400 eV Å and V = 1497.45 Å³, times 521.47² to put it in cm⁻². With ε∞, from the permittivity's run, in the last row:

| cm⁻¹ | S xx | yy | zz | yz | xz | xy |
| --- | --- | --- | --- | --- | --- | --- |
| 16.9 | 0 | 1 | 0 | 0 | 0 | 0 |
| 18.5 | 0 | 4 | 0 | 0 | 0 | 0 |
| 19.0 | 0 | 5 | 0 | 0 | 0 | 0 |
| 20.6 | 825 | 0 | 74 | 0 | -248 | 0 |
| 20.6 | 0 | 12 | 0 | 0 | 0 | 0 |
| 21.9 | 26 | 0 | 3 | 0 | -8 | 0 |
| 23.1 | 88 | 0 | 23 | 0 | -44 | 0 |
| 23.9 | 0 | 106 | 0 | 0 | 0 | 0 |
| 25.0 | 0 | 77 | 0 | 0 | 0 | 0 |
| 25.6 | 47 | 0 | 91 | 0 | 65 | 0 |
| 27.1 | 0 | 97 | 0 | 0 | 0 | 0 |
| 27.2 | 0 | 1 | 0 | 0 | 0 | 0 |
| 27.7 | 25 | 0 | 4 | 0 | 10 | 0 |
| 28.7 | 0 | 0 | 0 | 0 | 0 | 0 |
| 28.9 | 7 | 0 | 0 | 0 | 1 | 0 |
| 30.0 | 0 | 0 | 22 | 0 | -1 | 0 |
| 30.5 | 0 | 1 | 0 | 0 | 0 | 0 |
| 31.2 | 132 | 0 | 22 | 0 | 54 | 0 |
| 31.4 | 0 | 2 | 0 | 0 | 0 | 0 |
| 31.6 | 0 | 0 | 2 | 0 | -1 | 0 |
| 31.9 | 0 | 1 | 0 | 0 | 0 | 0 |
| 32.5 | 13 | 0 | 121 | 0 | -39 | 0 |
| 32.9 | 0 | 14 | 0 | 0 | 0 | 0 |
| 33.5 | 0 | 7 | 0 | 0 | 0 | 0 |
| 33.8 | 92 | 0 | 14 | 0 | -36 | 0 |
| 34.2 | 70 | 0 | 294 | 0 | -144 | 0 |
| 34.9 | 0 | 13 | 0 | 0 | 0 | 0 |
| 35.1 | 78 | 0 | 29 | 0 | -47 | 0 |
| 35.9 | 0 | 32 | 0 | 0 | 0 | 0 |
| 36.4 | 150 | 0 | 62 | 0 | -96 | 0 |
| 37.2 | 145 | 0 | 37 | 0 | 73 | 0 |
| 38.2 | 0 | 56 | 0 | 0 | 0 | 0 |
| 38.9 | 83 | 0 | 101 | 0 | 91 | 0 |
| 40.5 | 0 | 134 | 0 | 0 | 0 | 0 |
| 40.6 | 55 | 0 | 0 | 0 | 0 | 0 |
| 41.9 | 2274 | 0 | 91 | 0 | 454 | 0 |
| 42.4 | 2 | 0 | 50 | 0 | -10 | 0 |
| 42.5 | 0 | 422 | 0 | 0 | 0 | 0 |
| 42.7 | 69 | 0 | 30 | 0 | -46 | 0 |
| 43.3 | 0 | 386 | 0 | 0 | 0 | 0 |
| 44.2 | 0 | 39 | 0 | 0 | 0 | 0 |
| 47.4 | 2841 | 0 | 731 | 0 | 1441 | 0 |
| 48.0 | 0 | 1594 | 0 | 0 | 0 | 0 |
| 48.6 | 2252 | 0 | 1425 | 0 | 1792 | 0 |
| 49.0 | 0 | 1300 | 0 | 0 | 0 | 0 |
| 49.4 | 0 | 199 | 0 | 0 | 0 | 0 |
| 49.6 | 122 | 0 | 83 | 0 | 101 | 0 |
| 50.7 | 2923 | 0 | 67 | 0 | -443 | 0 |
| 51.0 | 0 | 4506 | 0 | 0 | 0 | 0 |
| 52.6 | 0 | 198 | 0 | 0 | 0 | 0 |
| 52.9 | 2786 | 0 | 1617 | 0 | -2122 | 0 |
| 54.3 | 3803 | 0 | 108 | 0 | -642 | 0 |
| 54.7 | 0 | 2325 | 0 | 0 | 0 | 0 |
| 55.2 | 0 | 877 | 0 | 0 | 0 | 0 |
| 55.5 | 409 | 0 | 37 | 0 | -123 | 0 |
| 56.0 | 200 | 0 | 12050 | 0 | -1553 | 0 |
| 57.1 | 0 | 6853 | 0 | 0 | 0 | 0 |
| 58.5 | 0 | 3719 | 0 | 0 | 0 | 0 |
| 58.6 | 13 | 0 | 4729 | 0 | 244 | 0 |
| 59.4 | 0 | 683 | 0 | 0 | 0 | 0 |
| 61.5 | 0 | 461 | 0 | 0 | 0 | 0 |
| 62.5 | 161 | 0 | 29 | 0 | -69 | 0 |
| 63.9 | 49 | 0 | 250 | 0 | -111 | 0 |
| 64.2 | 0 | 412 | 0 | 0 | 0 | 0 |
| 64.8 | 92 | 0 | 747 | 0 | 262 | 0 |
| 65.6 | 0 | 290 | 0 | 0 | 0 | 0 |
| 66.1 | 22 | 0 | 310 | 0 | 83 | 0 |
| 67.2 | 0 | 38 | 0 | 0 | 0 | 0 |
| 68.7 | 94 | 0 | 1807 | 0 | -411 | 0 |
| 69.6 | 10 | 0 | 264 | 0 | 50 | 0 |
| 70.4 | 0 | 378 | 0 | 0 | 0 | 0 |
| 71.5 | 305 | 0 | 14 | 0 | 64 | 0 |
| 72.4 | 0 | 177 | 0 | 0 | 0 | 0 |
| 75.9 | 0 | 323 | 0 | 0 | 0 | 0 |
| 77.3 | 0 | 0 | 301 | 0 | 6 | 0 |
| 78.0 | 69 | 0 | 774 | 0 | 230 | 0 |
| 80.0 | 495 | 0 | 1759 | 0 | -933 | 0 |
| 80.3 | 0 | 66 | 0 | 0 | 0 | 0 |
| 80.8 | 0 | 21 | 0 | 0 | 0 | 0 |
| 83.0 | 6 | 0 | 2 | 0 | 3 | 0 |
| 83.1 | 0 | 110 | 0 | 0 | 0 | 0 |
| 83.9 | 60 | 0 | 221 | 0 | 115 | 0 |
| 85.5 | 0 | 10 | 0 | 0 | 0 | 0 |
| 87.2 | 0 | 0 | 0 | 0 | 0 | 0 |
| 87.9 | 6 | 0 | 1190 | 0 | -82 | 0 |
| 88.9 | 0 | 2427 | 0 | 0 | 0 | 0 |
| 89.2 | 0 | 102 | 0 | 0 | 0 | 0 |
| 89.5 | 36 | 0 | 162 | 0 | 76 | 0 |
| 93.6 | 22 | 0 | 0 | 0 | -1 | 0 |
| 94.6 | 0 | 2 | 0 | 0 | 0 | 0 |
| 96.7 | 187 | 0 | 1033 | 0 | 439 | 0 |
| 99.1 | 0 | 542 | 0 | 0 | 0 | 0 |
| 99.1 | 7 | 0 | 75 | 0 | 22 | 0 |
| 100.5 | 0 | 1024 | 0 | 0 | 0 | 0 |
| 101.8 | 1 | 0 | 558 | 0 | -19 | 0 |
| 105.4 | 0 | 1 | 0 | 0 | 0 | 0 |
| 107.8 | 467 | 0 | 11 | 0 | 72 | 0 |
| 108.7 | 0 | 1551 | 0 | 0 | 0 | 0 |
| 109.2 | 15 | 0 | 97 | 0 | -37 | 0 |
| 110.5 | 0 | 14 | 0 | 0 | 0 | 0 |
| 111.1 | 0 | 75 | 0 | 0 | 0 | 0 |
| 111.4 | 54 | 0 | 794 | 0 | -207 | 0 |
| 112.4 | 34 | 0 | 15 | 0 | 22 | 0 |
| 113.0 | 0 | 8 | 0 | 0 | 0 | 0 |
| 113.9 | 0 | 0 | 0 | 0 | 0 | 0 |
| 114.2 | 1454 | 0 | 188 | 0 | -522 | 0 |
| 115.0 | 0 | 6 | 0 | 0 | 0 | 0 |
| 115.8 | 5 | 0 | 1 | 0 | -3 | 0 |
| 116.9 | 259 | 0 | 14 | 0 | -59 | 0 |
| 117.7 | 0 | 26 | 0 | 0 | 0 | 0 |
| 117.9 | 18 | 0 | 0 | 0 | -1 | 0 |
| 119.2 | 0 | 454 | 0 | 0 | 0 | 0 |
| 121.3 | 22 | 0 | 766 | 0 | -129 | 0 |
| 121.4 | 0 | 33 | 0 | 0 | 0 | 0 |
| 121.7 | 10 | 0 | 29 | 0 | 17 | 0 |
| 127.2 | 13 | 0 | 728 | 0 | 99 | 0 |
| 128.1 | 0 | 127 | 0 | 0 | 0 | 0 |
| 130.8 | 0 | 6 | 0 | 0 | 0 | 0 |
| 136.2 | 16 | 0 | 81 | 0 | -36 | 0 |
| 141.8 | 0 | 465 | 0 | 0 | 0 | 0 |
| 142.1 | 54 | 0 | 2252 | 0 | -349 | 0 |
| 151.7 | 0 | 314 | 0 | 0 | 0 | 0 |
| 151.8 | 0 | 0 | 402 | 0 | 0 | 0 |
| 162.5 | 1332 | 0 | 784 | 0 | 1022 | 0 |
| 162.6 | 0 | 8 | 0 | 0 | 0 | 0 |
| 168.3 | 0 | 158 | 0 | 0 | 0 | 0 |
| 168.4 | 4 | 0 | 141 | 0 | 23 | 0 |
| 181.4 | 0 | 7914 | 0 | 0 | 0 | 0 |
| 181.6 | 1060 | 0 | 14239 | 0 | 3884 | 0 |
| 203.0 | 0 | 4678 | 0 | 0 | 0 | 0 |
| 204.6 | 11 | 0 | 283 | 0 | -56 | 0 |
| 206.0 | 16977 | 0 | 3617 | 0 | -7836 | 0 |
| 206.5 | 0 | 489 | 0 | 0 | 0 | 0 |
| 216.4 | 3295 | 0 | 15587 | 0 | 7166 | 0 |
| 218.3 | 0 | 5273 | 0 | 0 | 0 | 0 |
| 230.9 | 0 | 16576 | 0 | 0 | 0 | 0 |
| 234.5 | 13 | 0 | 7432 | 0 | 306 | 0 |
| 269.9 | 28242 | 0 | 132 | 0 | -1928 | 0 |
| 270.0 | 0 | 198 | 0 | 0 | 0 | 0 |
| 296.4 | 0 | 15986 | 0 | 0 | 0 | 0 |
| 299.0 | 10 | 0 | 8203 | 0 | -286 | 0 |
| ε∞ | 4.398 | 4.707 | 4.735 | 0.000 | -0.028 | 0.000 |

Each line is a damped oscillator, which adds S/(ω₀² − ω² − iγω) to ε∞. A harmonic calculation gives no γ, so for drawing and tabulating the curves it is set to 3 cm⁻¹ plus 2% of ω₀, which is a setting and not a result. The peaks' heights rest on that, and their areas don't. With the complex index N = √ε, the reflectivity at normal incidence is |(N − 1)/(N + 1)|² and the absorption coefficient is 4πω Im N, with ω in cm⁻¹. Where a line is strong enough for its longitudinal frequency to lie well above it compared with the damping, the real part of the permittivity along its polarisation is negative over much of the range between the two, so light of that polarisation is strongly reflected there (a reststrahlen band), with a peak reflectivity that depends on the assumed damping. The permittivity has off-diagonal entries, which mix the polarisations, so these curves from its diagonal are approximate.

| cm⁻¹ | ε xx (real, imaginary) | ε yy (real, imaginary) | ε zz (real, imaginary) | Reflectivity along x, y, z (%) | Mean absorption (cm⁻¹) |
| --- | --- | --- | --- | --- | --- |
| 4 | 16.12, 0.14 | 15.64, 0.07 | 15.72, 0.06 | 36.1 35.6 35.7 | 0.555 |
| 8 | 16.59, 0.32 | 15.85, 0.14 | 15.92, 0.14 | 36.7 35.8 35.9 | 2.47 |
| 12 | 17.59, 0.67 | 16.22, 0.24 | 16.28, 0.24 | 37.8 36.3 36.3 | 6.99 |
| 16 | 19.81, 1.87 | 16.85, 0.44 | 16.92, 0.44 | 40.2 37.0 37.1 | 21.3 |
| 20 | 20.14, 11.80 | 17.69, 0.99 | 17.64, 1.54 | 44.6 38.0 38.0 | 131 |
| 24 | 12.29, 4.30 | 18.11, 2.78 | 17.78, 1.61 | 32.7 38.7 38.1 | 113 |
| 28 | 15.79, 2.57 | 17.41, 1.97 | 18.47, 1.59 | 36.1 37.8 38.9 | 87.1 |
| 32 | 18.61, 3.92 | 19.70, 1.57 | 20.31, 3.42 | 39.5 40.1 41.0 | 135 |
| 36 | 21.12, 6.23 | 22.42, 2.53 | 19.24, 3.80 | 42.5 42.6 40.1 | 206 |
| 40 | 26.50, 11.85 | 26.57, 5.27 | 22.08, 3.53 | 48.0 46.1 42.5 | 336 |
| 44 | 20.43, 15.41 | 28.57, 10.18 | 26.92, 5.48 | 47.0 48.5 46.4 | 566 |
| 48 | 18.81, 35.64 | 34.56, 25.58 | 30.31, 16.42 | 58.3 55.9 51.4 | 1362 |
| 52 | 1.25, 35.34 | 15.48, 33.81 | 35.79, 22.90 | 61.9 57.6 55.3 | 2016 |
| 56 | -20.58, 20.20 | 11.75, 45.84 | 12.52, 64.10 | 76.0 63.3 68.3 | 3360 |
| 60 | -11.05, 5.43 | -23.63, 27.41 | -21.45, 26.11 | 78.7 76.3 75.0 | 3554 |
| 64 | -5.79, 3.27 | -13.66, 9.45 | -8.25, 11.56 | 70.7 75.8 63.0 | 2609 |
| 68 | -2.77, 2.14 | -7.59, 4.67 | -4.67, 10.72 | 57.7 71.8 54.4 | 2138 |
| 72 | -1.42, 2.05 | -4.16, 3.54 | -4.60, 5.07 | 40.9 60.0 57.5 | 1805 |
| 76 | 0.16, 1.30 | -1.78, 2.69 | 0.81, 5.03 | 14.8 42.6 27.9 | 1211 |
| 80 | 0.64, 2.05 | 0.36, 1.89 | -1.38, 7.87 | 14.3 15.5 42.4 | 1314 |
| 84 | 0.91, 0.96 | 2.49, 2.29 | -0.97, 3.77 | 4.8 12.2 33.9 | 944 |
| 88 | 1.82, 0.60 | 3.25, 6.07 | -0.02, 4.52 | 3.2 27.3 29.6 | 1133 |
| 92 | 2.53, 0.53 | -0.23, 2.93 | 0.47, 2.20 | 5.7 25.7 16.5 | 913 |
| 96 | 3.04, 0.74 | 2.15, 1.96 | 1.91, 3.10 | 8.1 10.3 16.4 | 708 |
| 100 | 3.35, 0.54 | 2.14, 3.70 | 1.52, 2.25 | 8.9 19.1 12.1 | 817 |
| 104 | 4.09, 0.68 | 1.91, 1.98 | 1.84, 1.52 | 11.8 10.3 7.6 | 584 |
| 108 | 4.27, 1.48 | 2.53, 3.29 | 3.16, 1.39 | 13.7 17.0 10.1 | 740 |
| 112 | 4.53, 2.08 | 1.23, 1.65 | 2.95, 2.12 | 15.7 8.8 12.2 | 800 |
| 116 | 2.49, 2.28 | 2.33, 0.98 | 3.21, 1.24 | 12.2 6.2 9.8 | 640 |
| 120 | 2.67, 0.82 | 2.48, 1.12 | 4.04, 1.62 | 6.8 7.2 13.3 | 497 |
| 124 | 3.25, 0.39 | 2.89, 0.56 | 3.77, 1.43 | 8.4 7.2 12.0 | 330 |
| 128 | 3.66, 0.27 | 3.36, 0.51 | 3.73, 1.51 | 9.9 8.9 12.1 | 318 |
| 132 | 3.98, 0.21 | 3.71, 0.36 | 4.28, 0.82 | 11.1 10.1 12.6 | 189 |
| 136 | 4.25, 0.20 | 4.16, 0.35 | 5.15, 0.99 | 12.1 11.8 15.6 | 201 |
| 140 | 4.48, 0.21 | 4.52, 0.63 | 5.78, 2.20 | 12.9 13.2 19.0 | 380 |
| 144 | 4.65, 0.21 | 4.32, 0.60 | 3.71, 2.22 | 13.5 12.5 14.1 | 450 |
| 148 | 4.90, 0.20 | 4.70, 0.44 | 4.38, 1.00 | 14.3 13.7 13.2 | 238 |
| 152 | 5.17, 0.24 | 4.86, 0.60 | 4.91, 1.01 | 15.2 14.3 14.9 | 264 |
| 156 | 5.51, 0.39 | 5.06, 0.38 | 5.41, 0.75 | 16.3 14.9 16.2 | 214 |
| 160 | 5.83, 0.95 | 5.48, 0.36 | 6.14, 1.02 | 17.5 16.2 18.5 | 320 |
| 164 | 4.88, 1.24 | 5.93, 0.45 | 6.16, 1.29 | 15.1 17.5 18.8 | 432 |
| 168 | 5.06, 0.54 | 6.40, 0.68 | 6.92, 1.18 | 15.0 19.0 20.6 | 335 |
| 172 | 5.52, 0.41 | 7.05, 0.95 | 8.12, 1.58 | 16.3 20.8 23.7 | 392 |
| 176 | 5.97, 0.52 | 8.16, 2.00 | 9.98, 3.32 | 17.7 24.1 28.6 | 717 |
| 180 | 6.29, 1.03 | 7.84, 5.81 | 9.78, 9.81 | 18.9 28.9 36.7 | 1969 |
| 184 | 5.92, 0.98 | 2.56, 4.34 | -0.15, 8.09 | 17.8 21.5 39.0 | 2577 |
| 188 | 6.49, 0.73 | 3.46, 1.68 | 0.99, 2.87 | 19.2 11.8 17.4 | 1254 |
| 192 | 7.28, 0.90 | 4.67, 1.11 | 2.84, 1.56 | 21.3 14.3 9.8 | 698 |
| 196 | 8.38, 1.48 | 5.75, 1.26 | 4.28, 1.30 | 24.1 17.6 13.3 | 678 |
| 200 | 10.00, 3.21 | 6.67, 2.49 | 5.63, 1.65 | 28.5 21.4 17.8 | 1106 |
| 204 | 10.10, 9.05 | 4.78, 3.81 | 6.59, 3.22 | 35.8 20.8 22.5 | 2343 |
| 208 | 0.51, 9.23 | 4.49, 2.13 | 5.68, 3.86 | 39.8 15.7 22.2 | 2920 |
| 212 | 0.73, 3.97 | 5.73, 1.86 | 7.24, 5.03 | 24.0 18.3 26.8 | 2270 |
| 216 | 1.44, 3.46 | 6.65, 3.33 | 4.04, 10.34 | 19.2 22.8 37.5 | 3239 |
| 220 | 1.20, 1.86 | 4.91, 3.95 | -1.28, 5.51 | 10.3 21.3 38.5 | 3142 |
| 224 | 2.11, 0.95 | 5.98, 3.35 | 0.38, 2.54 | 5.4 21.6 19.0 | 1901 |
| 228 | 2.83, 0.62 | 7.11, 6.56 | 2.08, 2.13 | 7.1 29.6 11.1 | 1897 |
| 232 | 3.39, 0.49 | 0.43, 9.01 | 2.94, 3.58 | 9.0 39.5 18.3 | 3038 |
| 236 | 3.85, 0.44 | -1.21, 3.60 | 0.19, 3.98 | 10.7 35.7 26.6 | 3036 |
| 240 | 4.28, 0.43 | 0.19, 1.59 | 0.11, 1.67 | 12.3 15.8 17.1 | 1837 |
| 244 | 4.72, 0.47 | 1.21, 0.90 | 0.94, 0.84 | 13.8 3.6 3.7 | 912 |
| 248 | 5.21, 0.56 | 1.91, 0.60 | 1.55, 0.52 | 15.4 3.5 2.2 | 565 |
| 252 | 5.80, 0.75 | 2.42, 0.44 | 1.99, 0.38 | 17.3 5.1 3.3 | 454 |
| 256 | 6.59, 1.13 | 2.82, 0.36 | 2.34, 0.30 | 19.7 6.6 4.5 | 453 |
| 260 | 7.71, 1.97 | 3.16, 0.32 | 2.62, 0.25 | 23.1 8.0 5.7 | 566 |
| 264 | 9.20, 4.24 | 3.47, 0.32 | 2.87, 0.23 | 28.3 9.2 6.7 | 925 |
| 268 | 8.08, 10.38 | 3.74, 0.36 | 3.08, 0.25 | 36.9 10.3 7.6 | 1972 |
| 272 | -1.52, 10.03 | 3.96, 0.39 | 3.24, 0.25 | 45.7 11.1 8.2 | 2941 |
| 276 | -2.32, 4.06 | 4.27, 0.41 | 3.44, 0.23 | 44.7 12.2 9.0 | 2349 |
| 280 | -0.87, 1.88 | 4.66, 0.52 | 3.67, 0.26 | 32.9 13.6 9.9 | 1641 |
| 284 | 0.19, 1.05 | 5.16, 0.78 | 3.93, 0.34 | 13.2 15.4 10.9 | 1094 |
| 288 | 0.90, 0.67 | 5.82, 1.40 | 4.25, 0.52 | 2.7 18.0 12.2 | 901 |
| 292 | 1.39, 0.46 | 6.42, 3.13 | 4.65, 0.97 | 1.6 22.0 14.0 | 1246 |
| 296 | 1.76, 0.34 | 4.01, 6.05 | 4.72, 2.21 | 2.3 27.0 16.5 | 2354 |
| 300 | 2.04, 0.27 | 0.58, 3.71 | 2.70, 2.94 | 3.3 23.5 15.4 | 2712 |
| 304 | 2.26, 0.21 | 0.95, 1.60 | 1.94, 1.39 | 4.1 9.3 7.0 | 1549 |
| 308 | 2.44, 0.17 | 1.61, 0.82 | 2.30, 0.64 | 4.9 3.6 5.0 | 748 |
| 312 | 2.59, 0.14 | 2.09, 0.50 | 2.62, 0.36 | 5.5 3.9 5.8 | 427 |
| 316 | 2.72, 0.12 | 2.42, 0.33 | 2.86, 0.24 | 6.0 4.9 6.7 | 282 |
| 320 | 2.83, 0.10 | 2.67, 0.24 | 3.03, 0.17 | 6.5 5.9 7.3 | 205 |
| 324 | 2.93, 0.09 | 2.86, 0.18 | 3.16, 0.13 | 6.9 6.6 7.9 | 158 |
| 328 | 3.02, 0.08 | 3.01, 0.15 | 3.27, 0.10 | 7.3 7.2 8.3 | 128 |
| 332 | 3.09, 0.07 | 3.13, 0.12 | 3.36, 0.08 | 7.6 7.7 8.7 | 107 |
| 336 | 3.16, 0.06 | 3.23, 0.10 | 3.44, 0.07 | 7.8 8.1 9.0 | 91.1 |
| 340 | 3.22, 0.06 | 3.32, 0.09 | 3.50, 0.06 | 8.1 8.5 9.2 | 79.2 |
| 344 | 3.28, 0.05 | 3.40, 0.07 | 3.56, 0.05 | 8.3 8.8 9.4 | 69.9 |
| 348 | 3.33, 0.05 | 3.47, 0.07 | 3.61, 0.05 | 8.5 9.1 9.6 | 62.4 |
| 352 | 3.37, 0.04 | 3.53, 0.06 | 3.66, 0.04 | 8.7 9.3 9.8 | 56.2 |
| 356 | 3.42, 0.04 | 3.58, 0.05 | 3.70, 0.04 | 8.9 9.5 10.0 | 51.1 |

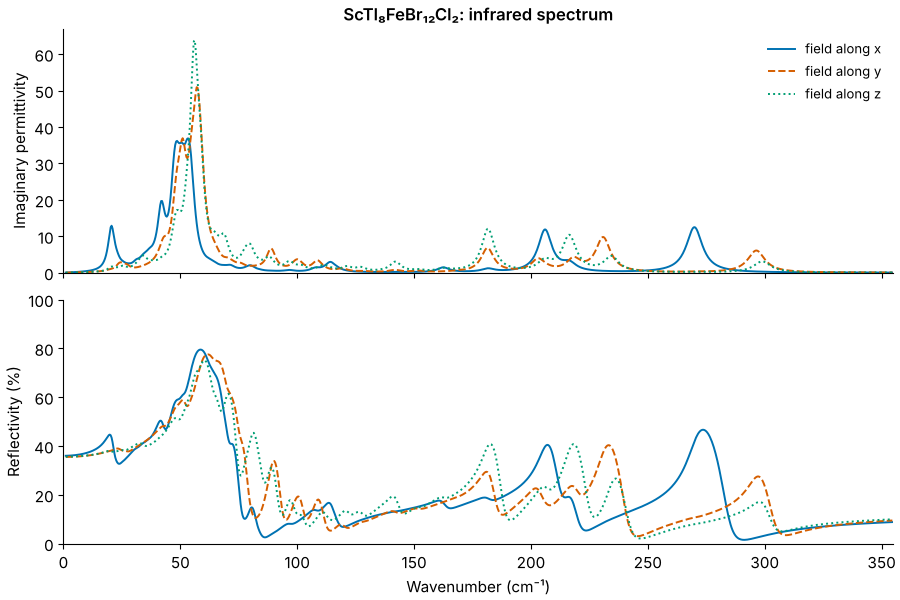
The imaginary permittivity (top) and the reflectivity at normal incidence (bottom) of ordering F1-1 (P2_1), for light polarised along each Cartesian axis. Each line has an assumed width of 3 cm⁻¹ plus 2% of its frequency.

Without damping, the widest bands of negative permittivity are 270–284 cm⁻¹ along x; 59–70 cm⁻¹ along y; 217–224 cm⁻¹ along z.

#### Error bars

The whole strength is 3651 ± 9 km/mol per formula unit. Worked out again, it changes by 8.5 with the field's response from the other k-mesh.

The error bars are numerical, and rounded up. They leave out the functional's own error, which is usually the larger, and all effects of temperature.

### The polymorph's average

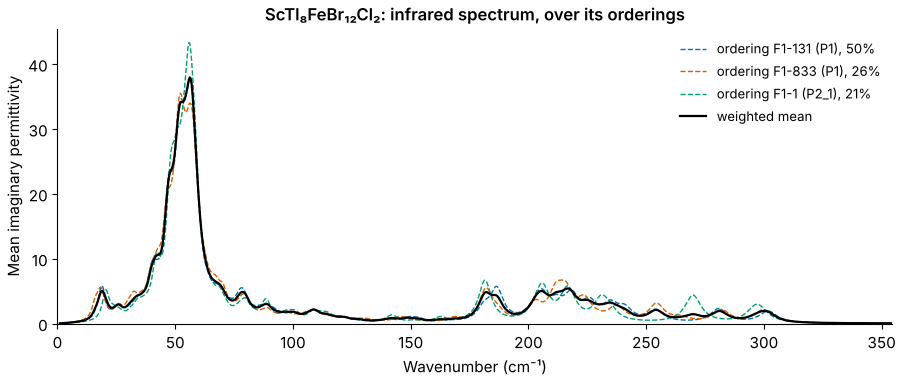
The infrared spectrum of each ordering that was calculated, with the share of the polymorph that it stands for at 300 K, and their mean, weighted by those shares alone. Real disorder would also widen the lines.

### Limits

Widths are assumed. Overtones, combinations, free carriers and the shifts that a powder's grains cause are left out.
